# Simulated properties of Rb3SrCaCdCl9, polymorph F4 (part 4 of 7)

The nominal charges in Rb3SrCaCdCl9 are Rb +1, Sr +2, Ca +2, Cd +2 and Cl -1. A structure search gave the polymorphs and their orderings their names. Our DFT code, like VASP, is a plane-wave DFT code. These logs supplement a report on the compound, whose other calculations supply the inputs that aren't derived here.

F4-294, an ordering of polymorph F4, as relaxed in r²SCAN+rVV10 with no U, in fractional coordinates:
P1; a 10.451, b 12.120, c 16.546, α 82.1, β 71.6, γ 64.5
Rb 0.828 0.007 0.337
Rb 0.009 0.998 0.999
Rb 0.626 0.000 0.668
Rb 0.913 0.506 0.669
Rb 0.250 0.508 0.998
Rb 0.081 0.502 0.333
Rb 0.341 0.003 0.337
Rb 0.502 0.995 0.999
Rb 0.164 0.999 0.668
Rb 0.419 0.509 0.664
Rb 0.733 0.507 0.004
Rb 0.575 0.502 0.330
Sr 0.124 0.754 0.496
Sr 0.784 0.759 0.172
Sr 0.703 0.254 0.837
Sr 0.044 0.246 0.165
Ca 0.208 0.253 0.831
Ca 0.957 0.749 0.834
Ca 0.375 0.248 0.499
Ca 0.870 0.259 0.502
Cd 0.292 0.747 0.162
Cd 0.534 0.258 0.170
Cd 0.622 0.752 0.505
Cd 0.453 0.756 0.834
Cl 0.835 0.996 0.841
Cl 0.006 0.011 0.493
Cl 0.170 0.989 0.163
Cl 0.430 0.752 0.999
Cl 0.715 0.757 0.797
Cl 0.073 0.750 0.120
Cl 0.143 0.749 0.322
Cl 0.838 0.756 0.547
Cl 0.102 0.752 0.670
Cl 0.415 0.504 0.167
Cl 0.084 0.502 0.828
Cl 0.253 0.495 0.500
Cl 0.143 0.256 0.456
Cl 0.937 0.256 0.885
Cl 0.520 0.253 0.331
Cl 0.545 0.258 0.011
Cl 0.229 0.244 0.665
Cl 0.277 0.253 0.215
Cl 0.328 0.999 0.836
Cl 0.495 0.998 0.500
Cl 0.657 0.016 0.169
Cl 0.813 0.745 0.998
Cl 0.193 0.752 0.870
Cl 0.503 0.754 0.208
Cl 0.767 0.755 0.346
Cl 0.411 0.748 0.459
Cl 0.478 0.761 0.669
Cl 0.912 0.503 0.170
Cl 0.575 0.516 0.832
Cl 0.743 0.509 0.508
Cl 0.603 0.248 0.542
Cl 0.476 0.253 0.782
Cl 0.881 0.260 0.338
Cl 0.204 0.252 0.993
Cl 0.865 0.254 0.665
Cl 0.797 0.254 0.124
Rb has 8 Cl at 3.27–3.94 Å; Sr has 6 Cl at 2.80–2.86 Å; Ca has 6 Cl at 2.66–2.78 Å; Cd has 6 Cl at 2.58–2.70 Å.
By those neighbours, the Rb polyhedra share corners, edges and faces with one another and form a three-dimensional network; the Sr polyhedra share corners with one another and form isolated groups; the Ca polyhedra share corners with one another and form chains; the Cd polyhedra share corners with one another and form isolated groups. All the bonds between cations and anions together form a three-dimensional network.

F4-1518, an ordering of polymorph F4, as relaxed in r²SCAN+rVV10 with no U, in fractional coordinates:
P1; a 10.495, b 12.033, c 16.583, α 82.0, β 72.1, γ 64.3
Rb 0.147 0.983 0.688
Rb 0.002 0.986 0.009
Rb 0.340 0.989 0.334
Rb 0.098 0.502 0.316
Rb 0.744 0.512 0.000
Rb 0.927 0.514 0.663
Rb 0.621 0.989 0.676
Rb 0.490 0.986 0.013
Rb 0.829 0.993 0.334
Rb 0.596 0.499 0.316
Rb 0.248 0.511 0.995
Rb 0.436 0.511 0.653
Sr 0.202 0.250 0.833
Sr 0.133 0.744 0.499
Sr 0.699 0.249 0.835
Sr 0.883 0.252 0.500
Ca 0.383 0.238 0.496
Ca 0.541 0.248 0.168
Ca 0.793 0.747 0.168
Ca 0.044 0.245 0.164
Cd 0.293 0.747 0.162
Cd 0.948 0.750 0.836
Cd 0.451 0.749 0.833
Cd 0.628 0.751 0.499
Cl 0.673 0.996 0.173
Cl 0.503 0.989 0.483
Cl 0.338 0.987 0.846
Cl 0.198 0.249 0.004
Cl 0.275 0.239 0.208
Cl 0.927 0.241 0.893
Cl 0.240 0.219 0.660
Cl 0.162 0.259 0.440
Cl 0.528 0.254 0.332
Cl 0.061 0.511 0.847
Cl 0.418 0.502 0.166
Cl 0.256 0.486 0.509
Cl 0.840 0.771 0.535
Cl 0.065 0.738 0.134
Cl 0.092 0.729 0.677
Cl 0.824 0.760 0.999
Cl 0.163 0.751 0.323
Cl 0.718 0.738 0.806
Cl 0.165 0.991 0.161
Cl 0.050 0.996 0.504
Cl 0.818 0.987 0.824
Cl 0.546 0.244 0.006
Cl 0.809 0.253 0.124
Cl 0.476 0.262 0.771
Cl 0.875 0.260 0.671
Cl 0.614 0.228 0.541
Cl 0.896 0.245 0.328
Cl 0.557 0.513 0.832
Cl 0.916 0.498 0.163
Cl 0.757 0.513 0.513
Cl 0.425 0.721 0.460
Cl 0.521 0.754 0.192
Cl 0.484 0.768 0.667
Cl 0.418 0.741 0.000
Cl 0.770 0.736 0.335
Cl 0.179 0.764 0.864
Rb has 6 to 9 Cl at 3.27–3.97 Å (uncounted ones from 3.97); Sr has 6 Cl at 2.78–2.86 Å; Ca has 6 Cl at 2.66–2.75 Å; Cd has 6 Cl at 2.57–2.71 Å.
By those neighbours, the Rb polyhedra share corners, edges and faces with one another and form a three-dimensional network; the Sr polyhedra share corners with one another and form chains; the Ca polyhedra share corners with one another and form sheets; the Cd polyhedra share corners with one another and form chains. All the bonds between cations and anions together form a three-dimensional network.

F4-916, an ordering of polymorph F4, as relaxed in r²SCAN+rVV10 with no U, in fractional coordinates:
P1; a 10.531, b 12.037, c 16.603, α 81.9, β 71.6, γ 64.2
Rb 0.174 0.992 0.662
Rb 0.023 0.989 0.999
Rb 0.305 0.990 0.340
Rb 0.583 0.515 0.336
Rb 0.212 0.524 0.002
Rb 0.413 0.516 0.665
Rb 0.644 0.994 0.666
Rb 0.509 0.981 0.997
Rb 0.827 0.989 0.362
Rb 0.071 0.527 0.336
Rb 0.747 0.499 0.984
Rb 0.921 0.510 0.663
Sr 0.543 0.255 0.166
Sr 0.372 0.257 0.501
Sr 0.047 0.250 0.165
Sr 0.711 0.250 0.831
Ca 0.961 0.745 0.833
Ca 0.459 0.753 0.833
Ca 0.789 0.756 0.167
Ca 0.874 0.256 0.500
Cd 0.121 0.759 0.501
Cd 0.213 0.250 0.833
Cd 0.294 0.750 0.169
Cd 0.623 0.752 0.500
Cl 0.187 0.988 0.154
Cl 0.998 0.000 0.508
Cl 0.828 0.991 0.852
Cl 0.844 0.719 0.000
Cl 0.520 0.759 0.199
Cl 0.197 0.748 0.861
Cl 0.086 0.753 0.664
Cl 0.387 0.752 0.475
Cl 0.159 0.774 0.337
Cl 0.087 0.496 0.825
Cl 0.400 0.517 0.193
Cl 0.240 0.519 0.498
Cl 0.607 0.254 0.551
Cl 0.824 0.256 0.106
Cl 0.227 0.243 0.675
Cl 0.208 0.253 0.990
Cl 0.554 0.245 0.334
Cl 0.473 0.251 0.784
Cl 0.685 0.998 0.134
Cl 0.498 0.994 0.502
Cl 0.337 0.001 0.839
Cl 0.423 0.734 0.003
Cl 0.059 0.752 0.142
Cl 0.723 0.755 0.801
Cl 0.496 0.762 0.663
Cl 0.859 0.757 0.526
Cl 0.739 0.765 0.337
Cl 0.604 0.510 0.811
Cl 0.913 0.509 0.183
Cl 0.746 0.511 0.499
Cl 0.139 0.260 0.452
Cl 0.268 0.248 0.225
Cl 0.877 0.250 0.661
Cl 0.531 0.308 0.998
Cl 0.895 0.237 0.338
Cl 0.958 0.241 0.874
Rb has 7 to 10 Cl at 3.22–4.04 Å (uncounted ones from 3.99); Sr has 6 Cl at 2.79–2.87 Å; Ca has 6 Cl at 2.66–2.77 Å; Cd has 6 Cl at 2.56–2.70 Å.
By those neighbours, the Rb polyhedra share corners, edges and faces with one another and form a three-dimensional network; the Sr polyhedra share corners with one another and form chains; the Ca polyhedra share corners with one another and form isolated groups and chains; the Cd polyhedra share corners with one another and form isolated groups and chains. All the bonds between cations and anions together form a three-dimensional network.

A calculation below may use another cell or other axes, or relax the structure again.

## The vibrations under pressure: polymorph F4 of Rb3SrCaCdCl9

### Ordering F4-294 (P1)

It stands for 46% of the polymorph at 300 K. Its modes are its own, so what follows isn't averaged with other orderings.

The modes are from r²SCAN+rVV10, in our DFT code.

Pressure shortens bonds and usually raises their frequencies, and a mode that falls instead may point to a coming distortion. The elastic constants and the atoms' shifts under strain, from strained cells, gave the cell and the atoms for a small pressure of each sign. Each of those cells then had its force constants calculated as the relaxed one had, by displacements of 0.015 Å in r²SCAN+rVV10, in our DFT code.

### The squeezed cell

Its vectors, as rows in Å, are:

```
10.3938  -0.0006  -0.0027
 5.1887  10.9168   0.0024
 5.1914   0.0280  15.6136
```

It returned this stress in GPa, positive in tension:

```
-0.3477  -0.0004  -0.0002
-0.0004  -0.3460   0.0007
-0.0002   0.0007  -0.3481
```

So its pressure is +0.3474 GPa from the relaxed cell's -0.0001, at a volume -1.20% from it. The largest force left on an atom is 2.2 meV/Å. Its displaced cells returned these forces in eV/Å, with the shifts in Å:

```
at rest
Cl1 -0.00015 0.00016 0.00042
Cl2 0.00027 0.00022 0.00020
Cl3 0.00010 -0.00040 -0.00041
Cl4 -0.00032 -0.00054 -0.00011
Cl5 -0.00094 0.00068 0.00017
Cl6 -0.00028 -0.00091 0.00059
Cl7 0.00048 0.00092 -0.00010
Cl8 -0.00050 0.00082 -0.00003
Cl9 0.00002 -0.00009 0.00039
Cl10 -0.00068 0.00097 -0.00016
Cl11 -0.00073 0.00027 -0.00077
Cl12 0.00047 0.00040 0.00058
Cl13 0.00008 0.00000 0.00062
Cl14 0.00102 -0.00019 -0.00044
Cl15 0.00006 0.00022 0.00050
Cl16 0.00024 0.00031 -0.00009
Cl17 0.00139 -0.00160 -0.00015
Cl18 0.00024 0.00022 -0.00031
Cl19 0.00066 -0.00185 -0.00057
Cl20 0.00039 -0.00015 0.00058
Cl21 0.00050 0.00142 0.00014
Cl22 0.00078 0.00079 -0.00016
Cl23 0.00046 0.00010 -0.00128
Cl24 -0.00023 -0.00016 -0.00055
Cl25 -0.00065 0.00012 0.00088
Cl26 0.00098 0.00000 0.00111
Cl27 0.00026 -0.00008 0.00045
Cl28 0.00020 -0.00007 0.00070
Cl29 0.00028 0.00037 -0.00051
Cl30 -0.00149 0.00001 -0.00025
Cl31 -0.00024 -0.00006 -0.00034
Cl32 -0.00008 -0.00070 0.00000
Cl33 0.00061 -0.00071 0.00016
Cl34 -0.00036 -0.00018 -0.00073
Cl35 -0.00113 0.00030 0.00012
Cl36 -0.00021 0.00047 0.00079
Ca1 -0.00108 0.00078 0.00090
Ca2 0.00045 -0.00023 -0.00032
Ca3 -0.00032 0.00014 -0.00025
Ca4 0.00057 -0.00060 -0.00005
Rb1 -0.00086 -0.00028 0.00025
Rb2 -0.00037 0.00106 -0.00023
Rb3 0.00011 -0.00084 -0.00108
Rb4 -0.00010 -0.00024 0.00079
Rb5 0.00113 -0.00007 0.00151
Rb6 0.00025 -0.00143 -0.00166
Rb7 -0.00032 0.00026 -0.00006
Rb8 -0.00071 -0.00005 -0.00003
Rb9 -0.00079 0.00034 -0.00029
Rb10 -0.00119 0.00105 -0.00057
Rb11 -0.00091 -0.00108 -0.00025
Rb12 0.00015 0.00037 -0.00053
Sr1 0.00020 -0.00014 -0.00044
Sr2 -0.00046 -0.00095 0.00050
Sr3 0.00116 -0.00111 0.00079
Sr4 -0.00043 0.00114 -0.00049
Cd1 0.00088 -0.00073 0.00055
Cd2 0.00033 -0.00136 0.00021
Cd3 0.00059 0.00100 -0.00085
Cd4 0.00022 0.00189 0.00015

Cl1 moved by 0.01500 0.00000 0.00000
Cl1 -0.01048 0.00014 0.00150
Cl2 0.00003 0.00023 0.00015
Cl3 0.00049 -0.00040 -0.00040
Cl4 0.00017 -0.00035 -0.00019
Cl5 0.00208 0.00418 0.00076
Cl6 -0.00025 -0.00112 0.00083
Cl7 0.00049 0.00091 -0.00012
Cl8 -0.00048 0.00098 0.00019
Cl9 -0.00072 -0.00092 -0.00033
Cl10 -0.00069 0.00089 -0.00021
Cl11 -0.00054 0.00032 -0.00083
Cl12 0.00047 0.00035 0.00054
Cl13 0.00011 0.00004 0.00054
Cl14 0.00265 0.00242 -0.00006
Cl15 0.00006 0.00022 0.00051
Cl16 -0.00031 -0.00032 -0.00075
Cl17 0.00182 -0.00141 -0.00022
Cl18 0.00030 0.00019 -0.00041
Cl19 0.00192 -0.00185 -0.00062
Cl20 0.00071 -0.00015 0.00058
Cl21 0.00023 0.00141 0.00011
Cl22 -0.00002 0.00179 -0.00106
Cl23 0.00363 -0.00364 -0.00072
Cl24 -0.00020 -0.00012 -0.00063
Cl25 -0.00065 0.00012 0.00085
Cl26 0.00101 -0.00004 0.00104
Cl27 0.00075 -0.00026 0.00037
Cl28 0.00019 -0.00001 0.00064
Cl29 0.00073 0.00031 -0.00062
Cl30 -0.00149 0.00008 -0.00029
Cl31 -0.00027 -0.00021 -0.00013
Cl32 0.00152 -0.00324 0.00044
Cl33 0.00060 -0.00070 0.00012
Cl34 0.00011 -0.00040 -0.00080
Cl35 -0.00172 0.00100 -0.00048
Cl36 -0.00037 0.00066 0.00102
Ca1 -0.00360 0.00076 0.00135
Ca2 0.00382 0.00003 -0.00059
Ca3 -0.00059 0.00015 -0.00021
Ca4 0.00090 -0.00060 0.00019
Rb1 -0.00084 -0.00028 0.00020
Rb2 -0.00038 0.00111 -0.00148
Rb3 -0.00086 -0.00086 -0.00290
Rb4 -0.00008 -0.00070 0.00068
Rb5 0.00114 0.00040 0.00139
Rb6 0.00025 -0.00142 -0.00166
Rb7 -0.00034 0.00026 0.00004
Rb8 -0.00071 -0.00006 0.00064
Rb9 -0.00086 0.00034 0.00053
Rb10 -0.00119 0.00150 -0.00061
Rb11 -0.00092 -0.00155 -0.00029
Rb12 0.00015 0.00036 -0.00052
Sr1 0.00051 -0.00014 -0.00021
Sr2 -0.00010 -0.00092 0.00076
Sr3 0.00386 -0.00142 0.00079
Sr4 -0.00074 0.00111 -0.00045
Cd1 0.00057 -0.00071 0.00061
Cd2 0.00069 -0.00138 0.00048
Cd3 0.00031 0.00099 -0.00079
Cd4 -0.00287 0.00190 0.00065

Cl1 moved by -0.01500 0.00000 0.00000
Cl1 0.01015 0.00023 -0.00072
Cl2 0.00051 0.00021 0.00026
Cl3 -0.00030 -0.00041 -0.00042
Cl4 -0.00081 -0.00073 -0.00004
Cl5 -0.00399 -0.00289 -0.00044
Cl6 -0.00031 -0.00071 0.00036
Cl7 0.00047 0.00093 -0.00008
Cl8 -0.00052 0.00065 -0.00024
Cl9 0.00074 0.00075 0.00114
Cl10 -0.00067 0.00106 -0.00012
Cl11 -0.00092 0.00026 -0.00071
Cl12 0.00047 0.00046 0.00063
Cl13 0.00005 -0.00004 0.00069
Cl14 -0.00059 -0.00275 -0.00082
Cl15 0.00006 0.00023 0.00048
Cl16 0.00080 0.00092 0.00055
Cl17 0.00095 -0.00180 -0.00008
Cl18 0.00019 0.00025 -0.00022
Cl19 -0.00060 -0.00184 -0.00053
Cl20 0.00008 -0.00016 0.00057
Cl21 0.00076 0.00142 0.00017
Cl22 0.00160 -0.00020 0.00072
Cl23 -0.00267 0.00377 -0.00182
Cl24 -0.00027 -0.00021 -0.00046
Cl25 -0.00065 0.00011 0.00090
Cl26 0.00095 0.00004 0.00119
Cl27 -0.00022 0.00009 0.00053
Cl28 0.00022 -0.00013 0.00076
Cl29 -0.00016 0.00040 -0.00040
Cl30 -0.00148 -0.00005 -0.00020
Cl31 -0.00020 0.00009 -0.00056
Cl32 -0.00170 0.00188 -0.00046
Cl33 0.00062 -0.00072 0.00019
Cl34 -0.00082 0.00005 -0.00065
Cl35 -0.00055 -0.00040 0.00073
Cl36 -0.00006 0.00029 0.00056
Ca1 0.00144 0.00079 0.00045
Ca2 -0.00292 -0.00027 -0.00005
Ca3 -0.00005 0.00012 -0.00029
Ca4 0.00023 -0.00060 -0.00029
Rb1 -0.00087 -0.00027 0.00031
Rb2 -0.00030 0.00101 0.00107
Rb3 0.00105 -0.00082 0.00073
Rb4 -0.00011 0.00022 0.00090
Rb5 0.00111 -0.00055 0.00163
Rb6 0.00024 -0.00143 -0.00167
Rb7 -0.00031 0.00026 -0.00016
Rb8 -0.00079 -0.00005 -0.00064
Rb9 -0.00066 0.00035 -0.00118
Rb10 -0.00119 0.00060 -0.00052
Rb11 -0.00090 -0.00062 -0.00020
Rb12 0.00016 0.00037 -0.00053
Sr1 -0.00012 -0.00014 -0.00068
Sr2 -0.00083 -0.00098 0.00024
Sr3 -0.00153 -0.00104 0.00079
Sr4 -0.00012 0.00116 -0.00054
Cd1 0.00119 -0.00074 0.00049
Cd2 -0.00003 -0.00135 -0.00006
Cd3 0.00087 0.00101 -0.00091
Cd4 0.00331 0.00188 -0.00036

Cl1 moved by 0.00644 0.01355 0.00000
Cl1 -0.00459 -0.09700 0.00061
Cl2 0.00016 -0.00059 0.00014
Cl3 0.00027 -0.00082 -0.00041
Cl4 -0.00011 -0.00031 -0.00069
Cl5 0.00597 0.00445 0.00102
Cl6 -0.00064 -0.00100 0.00045
Cl7 0.00052 0.00094 0.00015
Cl8 -0.00015 0.00088 0.00031
Cl9 -0.00129 0.00190 0.00484
Cl10 -0.00063 0.00187 -0.00002
Cl11 -0.00063 0.00614 -0.00070
Cl12 0.00052 0.00099 0.00077
Cl13 0.00034 0.00001 0.00033
Cl14 0.00557 0.00278 0.00039
Cl15 0.00006 0.00023 0.00056
Cl16 -0.00056 0.00163 0.00365
Cl17 0.00162 -0.00142 -0.00053
Cl18 -0.00008 0.00019 -0.00002
Cl19 0.00121 -0.00345 -0.00059
Cl20 0.00053 -0.00057 0.00059
Cl21 0.00039 0.00046 0.00019
Cl22 0.00156 0.00397 -0.00572
Cl23 -0.00403 0.00100 -0.00163
Cl24 0.00008 -0.00015 -0.00083
Cl25 -0.00069 0.00012 0.00065
Cl26 0.00072 -0.00002 0.00132
Cl27 0.00047 -0.00005 0.00095
Cl28 0.00014 0.00057 0.00044
Cl29 0.00044 0.00731 -0.00068
Cl30 -0.00154 0.00081 -0.00043
Cl31 -0.00056 -0.00011 -0.00054
Cl32 -0.00316 -0.00004 -0.00063
Cl33 0.00056 -0.00069 -0.00004
Cl34 -0.00023 -0.00014 -0.00045
Cl35 -0.00067 0.00231 -0.00395
Cl36 0.00010 0.00058 0.00119
Ca1 -0.00218 -0.00021 0.00116
Ca2 0.00211 0.03133 -0.00005
Ca3 -0.00042 0.00001 0.00002
Ca4 0.00116 -0.00052 0.00182
Rb1 -0.00086 -0.00004 0.00021
Rb2 -0.00050 0.00320 -0.00085
Rb3 -0.00022 0.00102 -0.00179
Rb4 -0.00083 -0.00176 0.00059
Rb5 0.00186 -0.00122 0.00161
Rb6 0.00026 -0.00169 -0.00167
Rb7 -0.00032 0.00055 -0.00004
Rb8 -0.00064 0.00215 0.00022
Rb9 -0.00087 0.00255 0.00010
Rb10 -0.00047 -0.00010 -0.00049
Rb11 -0.00165 -0.00268 -0.00035
Rb12 0.00014 0.00011 -0.00054
Sr1 -0.00007 0.00008 -0.00214
Sr2 0.00012 -0.00060 0.00246
Sr3 0.00208 0.03473 0.00117
Sr4 -0.00057 0.00099 -0.00074
Cd1 0.00079 -0.00094 0.00090
Cd2 0.00002 -0.00131 -0.00156
Cd3 0.00044 0.00083 -0.00114
Cd4 -0.00105 0.00070 0.00035

Cl1 moved by -0.00644 -0.01355 0.00000
Cl1 0.00435 0.09748 0.00023
Cl2 0.00037 0.00102 0.00027
Cl3 -0.00008 0.00001 -0.00042
Cl4 -0.00053 -0.00076 0.00048
Cl5 -0.00795 -0.00316 -0.00071
Cl6 0.00008 -0.00082 0.00074
Cl7 0.00044 0.00090 -0.00035
Cl8 -0.00085 0.00076 -0.00036
Cl9 0.00134 -0.00207 -0.00409
Cl10 -0.00074 0.00008 -0.00030
Cl11 -0.00083 -0.00567 -0.00083
Cl12 0.00042 -0.00018 0.00039
Cl13 -0.00018 -0.00001 0.00091
Cl14 -0.00347 -0.00312 -0.00126
Cl15 0.00006 0.00021 0.00043
Cl16 0.00104 -0.00104 -0.00382
Cl17 0.00115 -0.00179 0.00022
Cl18 0.00057 0.00024 -0.00061
Cl19 0.00012 -0.00024 -0.00055
Cl20 0.00026 0.00026 0.00056
Cl21 0.00060 0.00237 0.00008
Cl22 0.00001 -0.00242 0.00548
Cl23 0.00495 -0.00076 -0.00093
Cl24 -0.00054 -0.00018 -0.00027
Cl25 -0.00061 0.00012 0.00110
Cl26 0.00124 0.00002 0.00090
Cl27 0.00005 -0.00011 -0.00005
Cl28 0.00027 -0.00071 0.00097
Cl29 0.00012 -0.00649 -0.00034
Cl30 -0.00143 -0.00078 -0.00006
Cl31 0.00009 -0.00001 -0.00015
Cl32 0.00299 -0.00140 0.00062
Cl33 0.00067 -0.00074 0.00035
Cl34 -0.00048 -0.00022 -0.00100
Cl35 -0.00158 -0.00170 0.00414
Cl36 -0.00052 0.00036 0.00040
Ca1 -0.00001 0.00180 0.00065
Ca2 -0.00107 -0.03437 -0.00064
Ca3 -0.00022 0.00026 -0.00052
Ca4 -0.00001 -0.00067 -0.00191
Rb1 -0.00085 -0.00051 0.00030
Rb2 -0.00021 -0.00107 0.00041
Rb3 0.00041 -0.00271 -0.00040
Rb4 0.00064 0.00129 0.00100
Rb5 0.00039 0.00107 0.00140
Rb6 0.00024 -0.00116 -0.00165
Rb7 -0.00032 -0.00002 -0.00008
Rb8 -0.00082 -0.00226 -0.00026
Rb9 -0.00067 -0.00186 -0.00072
Rb10 -0.00191 0.00221 -0.00063
Rb11 -0.00017 0.00052 -0.00016
Rb12 0.00017 0.00063 -0.00051
Sr1 0.00047 -0.00036 0.00126
Sr2 -0.00105 -0.00131 -0.00148
Sr3 0.00009 -0.03454 0.00043
Sr4 -0.00029 0.00129 -0.00024
Cd1 0.00098 -0.00052 0.00021
Cd2 0.00064 -0.00141 0.00198
Cd3 0.00074 0.00116 -0.00055
Cd4 0.00151 0.00304 -0.00006

Cl1 moved by 0.00473 0.00003 0.01423
Cl1 -0.00239 -0.00031 -0.00913
Cl2 0.00024 0.00019 0.00091
Cl3 0.00023 -0.00047 0.00005
Cl4 -0.00033 -0.00066 -0.00066
Cl5 0.00103 0.00249 -0.00063
Cl6 0.00005 -0.00120 0.00096
Cl7 0.00049 0.00096 0.00080
Cl8 -0.00017 0.00103 0.00034
Cl9 -0.00081 0.00305 0.00211
Cl10 -0.00065 0.00122 0.00013
Cl11 -0.00057 0.00043 -0.00132
Cl12 0.00051 0.00062 0.00094
Cl13 -0.00008 -0.00005 0.00099
Cl14 0.00213 0.00121 -0.00121
Cl15 0.00007 0.00025 0.00131
Cl16 -0.00028 0.00246 0.00089
Cl17 0.00133 -0.00175 -0.00046
Cl18 0.00007 0.00027 0.00007
Cl19 0.00110 -0.00186 -0.00136
Cl20 0.00047 -0.00013 0.00102
Cl21 0.00043 0.00150 0.00085
Cl22 -0.00021 -0.00281 0.00159
Cl23 0.00216 -0.00163 -0.00218
Cl24 -0.00042 -0.00021 -0.00021
Cl25 -0.00065 0.00008 0.00176
Cl26 0.00078 0.00004 0.00146
Cl27 0.00026 0.00005 0.00002
Cl28 0.00025 -0.00028 0.00105
Cl29 0.00053 0.00043 -0.00098
Cl30 -0.00146 -0.00020 0.00005
Cl31 -0.00002 -0.00027 0.00003
Cl32 0.00104 -0.00215 -0.00068
Cl33 0.00065 -0.00075 0.00093
Cl34 -0.00041 -0.00003 -0.00116
Cl35 -0.00167 -0.00194 0.00104
Cl36 -0.00004 0.00072 0.00115
Ca1 -0.00236 0.00075 0.00240
Ca2 0.00129 0.00038 0.00388
Ca3 -0.00041 0.00020 -0.00092
Ca4 0.00046 -0.00021 -0.00147
Rb1 -0.00097 -0.00027 -0.00036
Rb2 -0.00120 0.00115 -0.00026
Rb3 -0.00172 -0.00085 -0.00204
Rb4 -0.00006 -0.00032 0.00099
Rb5 0.00116 0.00000 0.00178
Rb6 0.00025 -0.00143 -0.00216
Rb7 -0.00022 0.00027 -0.00073
Rb8 0.00030 -0.00004 0.00084
Rb9 0.00044 0.00037 0.00028
Rb10 -0.00106 0.00107 -0.00038
Rb11 -0.00079 -0.00111 0.00000
Rb12 0.00014 0.00036 -0.00103
Sr1 0.00003 -0.00052 -0.00212
Sr2 -0.00059 -0.00056 -0.00115
Sr3 0.00207 -0.00104 0.00399
Sr4 -0.00055 0.00101 -0.00109
Cd1 0.00072 -0.00064 0.00005
Cd2 0.00028 -0.00175 -0.00118
Cd3 0.00045 0.00095 -0.00142
Cd4 -0.00133 0.00189 0.00159

Cl1 moved by -0.00473 -0.00003 -0.01423
Cl1 0.00202 0.00068 0.00990
Cl2 0.00030 0.00024 -0.00050
Cl3 -0.00003 -0.00034 -0.00087
Cl4 -0.00032 -0.00042 0.00042
Cl5 -0.00290 -0.00114 0.00097
Cl6 -0.00061 -0.00064 0.00023
Cl7 0.00048 0.00088 -0.00100
Cl8 -0.00083 0.00060 -0.00040
Cl9 0.00086 -0.00328 -0.00134
Cl10 -0.00072 0.00073 -0.00045
Cl11 -0.00089 0.00014 -0.00022
Cl12 0.00043 0.00019 0.00022
Cl13 0.00024 0.00004 0.00024
Cl14 -0.00008 -0.00158 0.00031
Cl15 0.00005 0.00019 -0.00032
Cl16 0.00075 -0.00182 -0.00107
Cl17 0.00144 -0.00146 0.00016
Cl18 0.00042 0.00017 -0.00070
Cl19 0.00022 -0.00183 0.00021
Cl20 0.00031 -0.00018 0.00013
Cl21 0.00056 0.00134 -0.00057
Cl22 0.00175 0.00433 -0.00189
Cl23 -0.00124 0.00183 -0.00039
Cl24 -0.00005 -0.00011 -0.00089
Cl25 -0.00065 0.00016 -0.00001
Cl26 0.00118 -0.00004 0.00076
Cl27 0.00026 -0.00022 0.00089
Cl28 0.00016 0.00014 0.00035
Cl29 0.00003 0.00029 -0.00003
Cl30 -0.00152 0.00023 -0.00055
Cl31 -0.00045 0.00015 -0.00071
Cl32 -0.00121 0.00076 0.00068
Cl33 0.00057 -0.00068 -0.00061
Cl34 -0.00030 -0.00032 -0.00031
Cl35 -0.00057 0.00257 -0.00081
Cl36 -0.00038 0.00022 0.00043
Ca1 0.00019 0.00081 -0.00060
Ca2 -0.00040 -0.00060 -0.00451
Ca3 -0.00023 0.00008 0.00042
Ca4 0.00068 -0.00099 0.00137
Rb1 -0.00074 -0.00028 0.00087
Rb2 0.00055 0.00097 -0.00011
Rb3 0.00191 -0.00083 -0.00016
Rb4 -0.00013 -0.00015 0.00059
Rb5 0.00109 -0.00015 0.00125
Rb6 0.00024 -0.00142 -0.00117
Rb7 -0.00043 0.00025 0.00061
Rb8 -0.00175 -0.00006 -0.00088
Rb9 -0.00199 0.00031 -0.00090
Rb10 -0.00132 0.00104 -0.00076
Rb11 -0.00104 -0.00105 -0.00049
Rb12 0.00017 0.00038 -0.00003
Sr1 0.00036 0.00024 0.00124
Sr2 -0.00034 -0.00134 0.00214
Sr3 0.00026 -0.00142 -0.00240
Sr4 -0.00032 0.00125 0.00011
Cd1 0.00104 -0.00081 0.00106
Cd2 0.00038 -0.00098 0.00160
Cd3 0.00073 0.00105 -0.00028
Cd4 0.00176 0.00188 -0.00130

Cl2 moved by 0.01500 0.00000 0.00000
Cl1 -0.00039 0.00016 0.00046
Cl2 -0.01025 -0.00028 -0.00083
Cl3 -0.00017 -0.00039 -0.00037
Cl4 -0.00032 -0.00054 -0.00013
Cl5 -0.00092 0.00081 -0.00002
Cl6 -0.00023 -0.00088 0.00068
Cl7 -0.00006 0.00153 0.00054
Cl8 0.00129 0.00323 -0.00047
Cl9 -0.00060 -0.00066 0.00086
Cl10 -0.00069 0.00106 -0.00011
Cl11 -0.00073 0.00022 -0.00072
Cl12 0.00090 0.00053 0.00068
Cl13 0.00310 0.00421 -0.00011
Cl14 0.00105 -0.00015 -0.00037
Cl15 0.00054 0.00002 0.00060
Cl16 0.00025 0.00031 -0.00008
Cl17 0.00185 -0.00141 -0.00007
Cl18 0.00028 0.00043 -0.00058
Cl19 0.00096 -0.00184 -0.00057
Cl20 0.00167 -0.00016 0.00063
Cl21 0.00090 0.00142 0.00013
Cl22 0.00078 0.00078 -0.00012
Cl23 0.00049 0.00006 -0.00121
Cl24 -0.00039 -0.00037 -0.00078
Cl25 -0.00016 0.00031 0.00092
Cl26 0.00272 -0.00249 0.00083
Cl27 0.00070 -0.00027 0.00051
Cl28 0.00018 -0.00015 0.00077
Cl29 0.00027 0.00042 -0.00047
Cl30 -0.00129 -0.00009 -0.00018
Cl31 0.00258 -0.00366 -0.00100
Cl32 -0.00010 -0.00086 -0.00024
Cl33 -0.00013 -0.00190 0.00123
Cl34 -0.00036 -0.00018 -0.00069
Cl35 -0.00183 0.00119 0.00088
Cl36 -0.00017 0.00044 0.00088
Ca1 -0.00138 0.00077 0.00084
Ca2 0.00072 -0.00023 -0.00053
Ca3 -0.00337 0.00007 -0.00078
Ca4 0.00433 -0.00124 0.00010
Rb1 -0.00079 -0.00028 -0.00034
Rb2 -0.00039 0.00106 -0.00033
Rb3 -0.00097 -0.00091 0.00079
Rb4 -0.00010 -0.00068 0.00084
Rb5 0.00113 -0.00008 0.00151
Rb6 0.00027 -0.00192 -0.00153
Rb7 -0.00020 0.00026 0.00105
Rb8 -0.00070 -0.00005 0.00002
Rb9 -0.00083 0.00039 -0.00112
Rb10 -0.00118 0.00154 -0.00047
Rb11 -0.00092 -0.00107 -0.00025
Rb12 0.00013 0.00082 -0.00049
Sr1 0.00251 0.00075 -0.00031
Sr2 -0.00077 -0.00092 0.00047
Sr3 0.00151 -0.00111 0.00058
Sr4 -0.00001 0.00110 -0.00080
Cd1 0.00122 -0.00072 0.00027
Cd2 -0.00001 -0.00139 0.00015
Cd3 -0.00192 0.00106 -0.00125
Cd4 -0.00002 0.00188 0.00009

Cl2 moved by -0.01500 0.00000 0.00000
Cl1 0.00009 0.00016 0.00037
Cl2 0.01073 0.00062 0.00132
Cl3 0.00036 -0.00042 -0.00045
Cl4 -0.00032 -0.00055 -0.00010
Cl5 -0.00095 0.00054 0.00035
Cl6 -0.00033 -0.00095 0.00051
Cl7 0.00103 0.00031 -0.00072
Cl8 -0.00230 -0.00163 0.00043
Cl9 0.00063 0.00049 -0.00009
Cl10 -0.00068 0.00089 -0.00021
Cl11 -0.00073 0.00033 -0.00081
Cl12 0.00005 0.00031 0.00049
Cl13 -0.00291 -0.00413 0.00133
Cl14 0.00099 -0.00023 -0.00052
Cl15 -0.00042 0.00042 0.00040
Cl16 0.00023 0.00030 -0.00011
Cl17 0.00092 -0.00180 -0.00024
Cl18 0.00021 0.00001 -0.00005
Cl19 0.00036 -0.00185 -0.00057
Cl20 -0.00089 -0.00015 0.00053
Cl21 0.00009 0.00142 0.00015
Cl22 0.00079 0.00080 -0.00020
Cl23 0.00044 0.00015 -0.00135
Cl24 -0.00007 0.00004 -0.00032
Cl25 -0.00114 -0.00008 0.00083
Cl26 -0.00075 0.00245 0.00138
Cl27 -0.00017 0.00010 0.00039
Cl28 0.00023 0.00001 0.00064
Cl29 0.00029 0.00032 -0.00055
Cl30 -0.00169 0.00008 -0.00031
Cl31 -0.00309 0.00361 0.00033
Cl32 -0.00006 -0.00054 0.00024
Cl33 0.00137 0.00046 -0.00089
Cl34 -0.00035 -0.00017 -0.00077
Cl35 -0.00044 -0.00060 -0.00067
Cl36 -0.00025 0.00051 0.00070
Ca1 -0.00078 0.00078 0.00096
Ca2 0.00017 -0.00023 -0.00010
Ca3 0.00273 0.00019 0.00029
Ca4 -0.00318 -0.00017 -0.00021
Rb1 -0.00100 -0.00028 0.00077
Rb2 -0.00036 0.00106 -0.00013
Rb3 0.00117 -0.00078 -0.00294
Rb4 -0.00009 0.00020 0.00074
Rb5 0.00112 -0.00007 0.00151
Rb6 0.00023 -0.00094 -0.00180
Rb7 -0.00037 0.00026 -0.00123
Rb8 -0.00073 -0.00005 -0.00009
Rb9 -0.00069 0.00029 0.00059
Rb10 -0.00121 0.00056 -0.00066
Rb11 -0.00091 -0.00109 -0.00024
Rb12 0.00018 -0.00009 -0.00057
Sr1 -0.00211 -0.00079 -0.00057
Sr2 -0.00016 -0.00098 0.00053
Sr3 0.00082 -0.00112 0.00102
Sr4 -0.00085 0.00117 -0.00020
Cd1 0.00054 -0.00073 0.00083
Cd2 0.00066 -0.00134 0.00027
Cd3 0.00310 0.00095 -0.00044
Cd4 0.00046 0.00189 0.00020

Cl2 moved by 0.00644 0.01355 0.00000
Cl1 -0.00025 -0.00065 0.00041
Cl2 -0.00464 -0.09824 -0.00093
Cl3 -0.00003 -0.00134 -0.00032
Cl4 -0.00033 -0.00052 -0.00005
Cl5 -0.00060 0.00074 -0.00014
Cl6 0.00007 -0.00090 0.00097
Cl7 0.00088 0.00273 0.00413
Cl8 0.00447 0.00342 -0.00086
Cl9 -0.00082 0.00127 -0.00317
Cl10 -0.00075 0.00191 0.00003
Cl11 -0.00067 0.00089 -0.00095
Cl12 0.00066 0.00703 0.00051
Cl13 0.00688 0.00484 -0.00071
Cl14 0.00126 -0.00019 -0.00016
Cl15 0.00023 0.00025 0.00012
Cl16 0.00022 0.00034 0.00016
Cl17 0.00167 -0.00145 0.00026
Cl18 0.00063 0.00030 -0.00071
Cl19 0.00078 -0.00226 -0.00058
Cl20 0.00093 -0.00166 0.00062
Cl21 0.00067 0.00101 0.00015
Cl22 0.00084 0.00079 -0.00032
Cl23 0.00018 0.00008 -0.00150
Cl24 -0.00067 -0.00023 -0.00037
Cl25 -0.00043 0.00037 0.00134
Cl26 -0.00263 0.00072 0.00125
Cl27 0.00046 -0.00004 -0.00005
Cl28 0.00026 0.00053 0.00049
Cl29 0.00023 0.00111 -0.00032
Cl30 -0.00140 0.00621 -0.00007
Cl31 -0.00400 0.00077 0.00020
Cl32 -0.00041 -0.00077 0.00019
Cl33 -0.00097 0.00168 -0.00460
Cl34 -0.00030 -0.00018 -0.00092
Cl35 -0.00038 0.00302 0.00520
Cl36 -0.00050 0.00045 0.00060
Ca1 -0.00117 0.00066 0.00057
Ca2 0.00013 -0.00008 0.00133
Ca3 -0.00177 -0.00075 -0.00048
Ca4 0.00155 0.03089 0.00086
Rb1 -0.00085 0.00196 0.00000
Rb2 -0.00040 0.00134 -0.00030
Rb3 -0.00040 0.00092 -0.00020
Rb4 -0.00084 -0.00176 0.00092
Rb5 0.00112 -0.00034 0.00150
Rb6 -0.00046 -0.00304 -0.00145
Rb7 -0.00018 0.00240 0.00037
Rb8 -0.00069 0.00018 -0.00003
Rb9 -0.00078 0.00256 -0.00058
Rb10 -0.00045 -0.00010 -0.00063
Rb11 -0.00090 -0.00133 -0.00026
Rb12 0.00090 -0.00080 -0.00064
Sr1 0.00189 0.03666 0.00014
Sr2 -0.00062 -0.00109 0.00020
Sr3 0.00173 -0.00097 -0.00110
Sr4 -0.00070 0.00147 0.00127
Cd1 0.00149 -0.00067 -0.00142
Cd2 0.00012 -0.00158 0.00048
Cd3 -0.00043 -0.00030 -0.00089
Cd4 0.00011 0.00172 0.00040

Cl2 moved by -0.00644 -0.01355 0.00000
Cl1 -0.00006 0.00097 0.00042
Cl2 0.00518 0.09885 0.00130
Cl3 0.00023 0.00054 -0.00050
Cl4 -0.00031 -0.00056 -0.00018
Cl5 -0.00128 0.00062 0.00048
Cl6 -0.00064 -0.00093 0.00021
Cl7 0.00008 -0.00089 -0.00437
Cl8 -0.00552 -0.00181 0.00082
Cl9 0.00087 -0.00144 0.00397
Cl10 -0.00062 0.00004 -0.00036
Cl11 -0.00079 -0.00034 -0.00058
Cl12 0.00028 -0.00631 0.00066
Cl13 -0.00660 -0.00474 0.00191
Cl14 0.00078 -0.00019 -0.00073
Cl15 -0.00011 0.00019 0.00087
Cl16 0.00026 0.00028 -0.00034
Cl17 0.00110 -0.00177 -0.00056
Cl18 -0.00015 0.00013 0.00008
Cl19 0.00054 -0.00143 -0.00057
Cl20 -0.00014 0.00135 0.00054
Cl21 0.00032 0.00183 0.00013
Cl22 0.00073 0.00078 0.00000
Cl23 0.00074 0.00013 -0.00106
Cl24 0.00021 -0.00010 -0.00072
Cl25 -0.00087 -0.00013 0.00040
Cl26 0.00458 -0.00069 0.00097
Cl27 0.00005 -0.00012 0.00096
Cl28 0.00015 -0.00067 0.00092
Cl29 0.00034 -0.00036 -0.00069
Cl30 -0.00157 -0.00612 -0.00043
Cl31 0.00353 -0.00093 -0.00089
Cl32 0.00024 -0.00064 -0.00020
Cl33 0.00217 -0.00312 0.00487
Cl34 -0.00041 -0.00017 -0.00053
Cl35 -0.00187 -0.00240 -0.00490
Cl36 0.00007 0.00049 0.00099
Ca1 -0.00100 0.00090 0.00123
Ca2 0.00076 -0.00038 -0.00197
Ca3 0.00110 0.00106 -0.00003
Ca4 -0.00060 -0.02969 -0.00087
Rb1 -0.00090 -0.00252 0.00048
Rb2 -0.00035 0.00078 -0.00017
Rb3 0.00059 -0.00261 -0.00194
Rb4 0.00064 0.00128 0.00065
Rb5 0.00113 0.00019 0.00152
Rb6 0.00096 0.00018 -0.00187
Rb7 -0.00043 -0.00187 -0.00052
Rb8 -0.00073 -0.00028 -0.00004
Rb9 -0.00077 -0.00187 0.00003
Rb10 -0.00193 0.00220 -0.00051
Rb11 -0.00093 -0.00083 -0.00024
Rb12 -0.00059 0.00154 -0.00041
Sr1 -0.00138 -0.03956 -0.00105
Sr2 -0.00031 -0.00082 0.00079
Sr3 0.00060 -0.00126 0.00268
Sr4 -0.00017 0.00080 -0.00226
Cd1 0.00027 -0.00079 0.00253
Cd2 0.00054 -0.00114 -0.00006
Cd3 0.00163 0.00226 -0.00080
Cd4 0.00032 0.00204 -0.00011

Cl2 moved by 0.00473 0.00003 0.01423
Cl1 -0.00028 0.00012 0.00116
Cl2 -0.00407 -0.00083 -0.00981
Cl3 0.00000 -0.00029 0.00033
Cl4 -0.00032 -0.00051 0.00079
Cl5 -0.00123 0.00059 0.00041
Cl6 -0.00009 -0.00085 0.00103
Cl7 0.00068 0.00340 0.00124
Cl8 -0.00052 0.00106 -0.00097
Cl9 0.00011 -0.00274 0.00166
Cl10 -0.00072 0.00123 0.00017
Cl11 -0.00076 0.00005 -0.00041
Cl12 0.00050 0.00057 0.00018
Cl13 0.00022 0.00048 -0.00072
Cl14 0.00118 -0.00013 0.00001
Cl15 0.00039 -0.00004 0.00012
Cl16 0.00024 0.00035 0.00082
Cl17 0.00175 -0.00134 -0.00045
Cl18 -0.00005 0.00006 -0.00011
Cl19 0.00079 -0.00192 -0.00013
Cl20 0.00076 -0.00015 -0.00019
Cl21 0.00062 0.00137 0.00060
Cl22 0.00074 0.00075 0.00063
Cl23 0.00069 0.00003 -0.00089
Cl24 -0.00049 -0.00003 -0.00030
Cl25 -0.00032 0.00040 0.00039
Cl26 0.00097 -0.00037 0.00012
Cl27 0.00055 -0.00034 0.00010
Cl28 0.00015 -0.00033 0.00106
Cl29 0.00024 0.00066 -0.00016
Cl30 -0.00151 0.00019 -0.00074
Cl31 -0.00041 -0.00032 -0.00152
Cl32 -0.00034 -0.00058 0.00021
Cl33 0.00118 -0.00495 0.00235
Cl34 -0.00038 -0.00022 0.00008
Cl35 -0.00072 0.00399 0.00238
Cl36 -0.00002 0.00040 0.00119
Ca1 -0.00117 0.00074 0.00022
Ca2 0.00076 0.00015 -0.00189
Ca3 -0.00075 0.00011 0.00094
Ca4 0.00184 -0.00005 0.00434
Rb1 -0.00182 -0.00025 0.00079
Rb2 -0.00049 0.00107 -0.00096
Rb3 0.00136 -0.00078 -0.00098
Rb4 -0.00019 -0.00054 0.00102
Rb5 0.00112 -0.00007 0.00102
Rb6 0.00021 -0.00164 -0.00135
Rb7 0.00045 0.00032 0.00077
Rb8 -0.00058 -0.00006 -0.00062
Rb9 -0.00203 0.00046 -0.00023
Rb10 -0.00125 0.00123 -0.00031
Rb11 -0.00089 -0.00108 -0.00075
Rb12 0.00005 0.00064 -0.00024
Sr1 0.00102 0.00052 0.00261
Sr2 -0.00053 -0.00106 -0.00009
Sr3 0.00155 -0.00151 -0.00103
Sr4 -0.00007 0.00152 -0.00224
Cd1 0.00116 -0.00111 -0.00106
Cd2 0.00028 -0.00129 -0.00040
Cd3 0.00030 0.00095 0.00030
Cd4 0.00015 0.00194 -0.00051

Cl2 moved by -0.00473 -0.00003 -0.01423
Cl1 -0.00002 0.00021 -0.00032
Cl2 0.00461 0.00119 0.01025
Cl3 0.00019 -0.00052 -0.00115
Cl4 -0.00032 -0.00057 -0.00102
Cl5 -0.00065 0.00077 -0.00008
Cl6 -0.00048 -0.00098 0.00016
Cl7 0.00028 -0.00160 -0.00145
Cl8 -0.00045 0.00058 0.00091
Cl9 -0.00007 0.00252 -0.00086
Cl10 -0.00064 0.00071 -0.00050
Cl11 -0.00070 0.00050 -0.00113
Cl12 0.00045 0.00026 0.00099
Cl13 -0.00009 -0.00051 0.00196
Cl14 0.00086 -0.00025 -0.00090
Cl15 -0.00027 0.00049 0.00088
Cl16 0.00024 0.00026 -0.00100
Cl17 0.00103 -0.00186 0.00013
Cl18 0.00054 0.00038 -0.00052
Cl19 0.00054 -0.00177 -0.00101
Cl20 0.00003 -0.00015 0.00135
Cl21 0.00037 0.00147 -0.00032
Cl22 0.00083 0.00083 -0.00095
Cl23 0.00024 0.00017 -0.00167
Cl24 0.00003 -0.00030 -0.00080
Cl25 -0.00098 -0.00017 0.00137
Cl26 0.00098 0.00037 0.00210
Cl27 -0.00002 0.00017 0.00079
Cl28 0.00026 0.00019 0.00034
Cl29 0.00033 0.00008 -0.00086
Cl30 -0.00146 -0.00018 0.00025
Cl31 -0.00004 0.00019 0.00083
Cl32 0.00016 -0.00082 -0.00022
Cl33 0.00003 0.00361 -0.00206
Cl34 -0.00034 -0.00013 -0.00153
Cl35 -0.00153 -0.00332 -0.00211
Cl36 -0.00041 0.00055 0.00040
Ca1 -0.00099 0.00082 0.00158
Ca2 0.00013 -0.00060 0.00125
Ca3 0.00012 0.00016 -0.00143
Ca4 -0.00070 -0.00136 -0.00445
Rb1 -0.00001 -0.00031 -0.00039
Rb2 -0.00026 0.00105 0.00050
Rb3 -0.00115 -0.00090 -0.00115
Rb4 0.00000 0.00006 0.00057
Rb5 0.00113 -0.00007 0.00200
Rb6 0.00029 -0.00121 -0.00198
Rb7 -0.00107 0.00021 -0.00092
Rb8 -0.00084 -0.00004 0.00055
Rb9 0.00054 0.00022 -0.00025
Rb10 -0.00113 0.00087 -0.00082
Rb11 -0.00093 -0.00108 0.00025
Rb12 0.00026 0.00009 -0.00082
Sr1 -0.00062 -0.00055 -0.00348
Sr2 -0.00040 -0.00084 0.00108
Sr3 0.00079 -0.00072 0.00261
Sr4 -0.00080 0.00074 0.00126
Cd1 0.00060 -0.00034 0.00217
Cd2 0.00038 -0.00144 0.00082
Cd3 0.00088 0.00105 -0.00200
Cd4 0.00028 0.00184 0.00081

Cl3 moved by 0.01500 0.00000 0.00000
Cl1 0.00025 0.00016 0.00042
Cl2 0.00000 0.00020 0.00019
Cl3 -0.01174 -0.00071 -0.00100
Cl4 -0.00116 -0.00150 -0.00148
Cl5 -0.00086 0.00064 0.00007
Cl6 0.00393 0.00370 0.00169
Cl7 -0.00028 0.00218 -0.00157
Cl8 -0.00046 0.00085 -0.00010
Cl9 0.00002 -0.00008 0.00035
Cl10 -0.00072 0.00094 -0.00024
Cl11 -0.00074 0.00032 -0.00081
Cl12 0.00046 0.00048 0.00053
Cl13 0.00004 0.00017 0.00081
Cl14 0.00095 -0.00043 -0.00020
Cl15 0.00045 0.00005 0.00044
Cl16 0.00067 0.00051 -0.00013
Cl17 0.00138 -0.00160 -0.00016
Cl18 0.00171 0.00233 0.00004
Cl19 0.00035 -0.00182 -0.00058
Cl20 0.00069 -0.00015 0.00059
Cl21 0.00174 0.00143 0.00010
Cl22 0.00130 0.00058 -0.00025
Cl23 0.00031 0.00030 -0.00103
Cl24 0.00440 -0.00524 0.00095
Cl25 -0.00025 0.00029 0.00077
Cl26 0.00101 -0.00014 0.00135
Cl27 0.00026 -0.00008 0.00050
Cl28 0.00060 -0.00002 0.00060
Cl29 0.00025 0.00024 -0.00058
Cl30 -0.00148 -0.00002 -0.00028
Cl31 -0.00022 -0.00010 -0.00041
Cl32 -0.00006 -0.00066 -0.00008
Cl33 0.00012 -0.00122 -0.00023
Cl34 -0.00089 0.00054 -0.00134
Cl35 -0.00113 0.00029 0.00011
Cl36 0.00139 -0.00184 0.00103
Ca1 -0.00070 0.00081 0.00113
Ca2 0.00014 -0.00025 -0.00028
Ca3 -0.00057 0.00011 -0.00022
Ca4 0.00084 -0.00060 0.00012
Rb1 -0.00122 -0.00025 0.00141
Rb2 0.00066 0.00104 -0.00060
Rb3 0.00010 -0.00084 -0.00100
Rb4 -0.00010 -0.00023 0.00079
Rb5 0.00114 -0.00058 0.00135
Rb6 0.00022 -0.00186 -0.00168
Rb7 -0.00091 0.00021 -0.00172
Rb8 -0.00049 0.00007 0.00048
Rb9 -0.00078 0.00034 -0.00037
Rb10 -0.00118 0.00105 -0.00058
Rb11 -0.00092 -0.00062 -0.00025
Rb12 0.00019 0.00087 -0.00066
Sr1 0.00056 -0.00011 -0.00017
Sr2 -0.00357 -0.00099 0.00109
Sr3 0.00085 -0.00109 0.00080
Sr4 0.00146 0.00142 -0.00060
Cd1 0.00305 -0.00058 0.00053
Cd2 -0.00197 -0.00136 0.00060
Cd3 0.00032 0.00101 -0.00081
Cd4 0.00061 0.00182 0.00049

Cl3 moved by -0.01500 0.00000 0.00000
Cl1 -0.00055 0.00016 0.00041
Cl2 0.00053 0.00024 0.00022
Cl3 0.01197 0.00005 0.00028
Cl4 0.00050 0.00044 0.00130
Cl5 -0.00102 0.00072 0.00026
Cl6 -0.00452 -0.00562 -0.00053
Cl7 0.00126 -0.00032 0.00133
Cl8 -0.00053 0.00079 0.00004
Cl9 0.00002 -0.00010 0.00043
Cl10 -0.00064 0.00101 -0.00009
Cl11 -0.00072 0.00023 -0.00073
Cl12 0.00049 0.00033 0.00063
Cl13 0.00011 -0.00017 0.00042
Cl14 0.00109 0.00006 -0.00069
Cl15 -0.00033 0.00039 0.00056
Cl16 -0.00018 0.00011 -0.00006
Cl17 0.00139 -0.00161 -0.00014
Cl18 -0.00121 -0.00187 -0.00066
Cl19 0.00097 -0.00188 -0.00057
Cl20 0.00009 -0.00016 0.00056
Cl21 -0.00074 0.00141 0.00018
Cl22 0.00027 0.00099 -0.00007
Cl23 0.00062 -0.00010 -0.00153
Cl24 -0.00483 0.00481 -0.00202
Cl25 -0.00105 -0.00005 0.00098
Cl26 0.00094 0.00013 0.00088
Cl27 0.00027 -0.00008 0.00041
Cl28 -0.00019 -0.00014 0.00080
Cl29 0.00032 0.00050 -0.00044
Cl30 -0.00150 0.00005 -0.00022
Cl31 -0.00025 -0.00002 -0.00028
Cl32 -0.00011 -0.00074 0.00007
Cl33 0.00111 -0.00022 0.00054
Cl34 0.00017 -0.00090 -0.00010
Cl35 -0.00112 0.00031 0.00012
Cl36 -0.00183 0.00282 0.00054
Ca1 -0.00146 0.00076 0.00066
Ca2 0.00075 -0.00021 -0.00036
Ca3 -0.00007 0.00016 -0.00028
Ca4 0.00029 -0.00060 -0.00022
Rb1 -0.00054 -0.00030 -0.00086
Rb2 -0.00149 0.00109 0.00004
Rb3 0.00012 -0.00084 -0.00116
Rb4 -0.00009 -0.00025 0.00079
Rb5 0.00111 0.00043 0.00167
Rb6 0.00028 -0.00099 -0.00164
Rb7 0.00030 0.00031 0.00162
Rb8 -0.00086 -0.00017 -0.00062
Rb9 -0.00080 0.00034 -0.00022
Rb10 -0.00120 0.00105 -0.00055
Rb11 -0.00090 -0.00154 -0.00024
Rb12 0.00012 -0.00013 -0.00039
Sr1 -0.00017 -0.00017 -0.00070
Sr2 0.00264 -0.00090 -0.00010
Sr3 0.00148 -0.00114 0.00079
Sr4 -0.00233 0.00062 -0.00039
Cd1 -0.00129 -0.00068 0.00058
Cd2 0.00263 -0.00138 -0.00018
Cd3 0.00086 0.00099 -0.00089
Cd4 -0.00018 0.00195 -0.00021

Cl3 moved by 0.00644 0.01355 0.00000
Cl1 0.00002 -0.00025 0.00036
Cl2 0.00016 -0.00074 0.00031
Cl3 -0.00530 -0.09686 -0.00061
Cl4 -0.00203 0.00259 0.00849
Cl5 -0.00151 0.00060 0.00063
Cl6 0.01079 0.00554 0.00301
Cl7 0.00215 0.00551 -0.00959
Cl8 -0.00016 0.00079 -0.00032
Cl9 -0.00005 -0.00008 0.00011
Cl10 -0.00074 0.00335 -0.00024
Cl11 -0.00080 0.00104 -0.00101
Cl12 0.00040 0.00119 0.00037
Cl13 0.00037 0.00011 0.00103
Cl14 0.00066 -0.00025 -0.00070
Cl15 0.00024 0.00027 0.00121
Cl16 0.00044 0.00057 -0.00082
Cl17 0.00133 -0.00161 -0.00033
Cl18 0.00500 0.00275 0.00046
Cl19 0.00054 -0.00311 -0.00059
Cl20 0.00052 -0.00066 0.00067
Cl21 0.00101 -0.00027 0.00012
Cl22 0.00108 0.00078 0.00024
Cl23 0.00091 0.00013 -0.00088
Cl24 -0.00818 0.00231 -0.00250
Cl25 -0.00044 0.00022 0.00037
Cl26 0.00062 -0.00009 0.00093
Cl27 0.00027 -0.00011 0.00060
Cl28 0.00028 0.00710 0.00085
Cl29 0.00038 0.00147 -0.00019
Cl30 -0.00143 0.00078 -0.00004
Cl31 -0.00048 -0.00008 -0.00005
Cl32 0.00017 -0.00067 -0.00037
Cl33 -0.00023 0.00062 0.00375
Cl34 0.00025 0.00197 -0.00517
Cl35 -0.00107 0.00034 0.00032
Cl36 -0.00392 0.00133 0.00049
Ca1 -0.00042 0.00100 0.00299
Ca2 0.00035 -0.00037 -0.00056
Ca3 -0.00041 -0.00004 -0.00070
Ca4 0.00024 -0.00055 -0.00184
Rb1 -0.00057 0.00185 0.00026
Rb2 0.00038 0.00334 0.00005
Rb3 0.00012 -0.00048 -0.00109
Rb4 -0.00007 -0.00056 0.00076
Rb5 0.00047 -0.00198 0.00135
Rb6 -0.00048 -0.00319 -0.00190
Rb7 -0.00097 0.00223 -0.00122
Rb8 -0.00097 0.00229 0.00061
Rb9 -0.00080 0.00063 -0.00036
Rb10 -0.00121 0.00074 -0.00061
Rb11 -0.00020 -0.00247 0.00000
Rb12 0.00083 -0.00105 -0.00050
Sr1 0.00092 0.00022 0.00175
Sr2 -0.00177 -0.00152 0.00089
Sr3 0.00101 -0.00140 0.00128
Sr4 0.00079 0.03897 -0.00016
Cd1 0.00191 0.02460 0.00067
Cd2 -0.00059 -0.00210 0.00034
Cd3 0.00048 0.00090 -0.00058
Cd4 -0.00031 0.00234 -0.00236

Cl3 moved by -0.00644 -0.01355 0.00000
Cl1 -0.00032 0.00058 0.00048
Cl2 0.00037 0.00117 0.00009
Cl3 0.00558 0.09612 -0.00025
Cl4 0.00142 -0.00369 -0.00884
Cl5 -0.00036 0.00076 -0.00030
Cl6 -0.01163 -0.00753 -0.00190
Cl7 -0.00122 -0.00374 0.00957
Cl8 -0.00084 0.00085 0.00026
Cl9 0.00009 -0.00010 0.00068
Cl10 -0.00062 -0.00135 -0.00009
Cl11 -0.00066 -0.00049 -0.00053
Cl12 0.00055 -0.00039 0.00080
Cl13 -0.00021 -0.00012 0.00021
Cl14 0.00138 -0.00013 -0.00019
Cl15 -0.00012 0.00017 -0.00022
Cl16 0.00004 0.00004 0.00064
Cl17 0.00144 -0.00160 0.00003
Cl18 -0.00446 -0.00228 -0.00107
Cl19 0.00078 -0.00058 -0.00055
Cl20 0.00027 0.00035 0.00048
Cl21 -0.00002 0.00311 0.00016
Cl22 0.00049 0.00080 -0.00056
Cl23 0.00001 0.00008 -0.00168
Cl24 0.00779 -0.00261 0.00143
Cl25 -0.00086 0.00002 0.00139
Cl26 0.00134 0.00009 0.00130
Cl27 0.00025 -0.00005 0.00030
Cl28 0.00012 -0.00715 0.00056
Cl29 0.00019 -0.00073 -0.00083
Cl30 -0.00154 -0.00075 -0.00045
Cl31 0.00000 -0.00005 -0.00063
Cl32 -0.00034 -0.00073 0.00036
Cl33 0.00145 -0.00206 -0.00341
Cl34 -0.00096 -0.00231 0.00367
Cl35 -0.00119 0.00026 -0.00008
Cl36 0.00350 -0.00042 0.00109
Ca1 -0.00174 0.00056 -0.00118
Ca2 0.00054 -0.00009 -0.00008
Ca3 -0.00023 0.00032 0.00020
Ca4 0.00090 -0.00064 0.00174
Rb1 -0.00117 -0.00241 0.00029
Rb2 -0.00116 -0.00122 -0.00056
Rb3 0.00010 -0.00120 -0.00107
Rb4 -0.00012 0.00008 0.00083
Rb5 0.00177 0.00184 0.00169
Rb6 0.00097 0.00034 -0.00144
Rb7 0.00035 -0.00170 0.00112
Rb8 -0.00042 -0.00238 -0.00071
Rb9 -0.00078 0.00005 -0.00023
Rb10 -0.00117 0.00136 -0.00053
Rb11 -0.00162 0.00031 -0.00049
Rb12 -0.00052 0.00178 -0.00056
Sr1 -0.00054 -0.00051 -0.00264
Sr2 0.00087 -0.00041 0.00010
Sr3 0.00132 -0.00082 0.00030
Sr4 -0.00178 -0.03410 -0.00078
Cd1 0.00005 -0.02860 0.00043
Cd2 0.00122 -0.00063 0.00009
Cd3 0.00070 0.00110 -0.00112
Cd4 0.00075 0.00142 0.00265

Cl3 moved by 0.00473 0.00003 0.01423
Cl1 -0.00002 0.00016 0.00088
Cl2 0.00022 0.00028 0.00093
Cl3 -0.00420 -0.00053 -0.01163
Cl4 -0.00147 0.00318 0.00304
Cl5 -0.00120 0.00073 0.00059
Cl6 0.00243 0.00164 -0.00016
Cl7 -0.00085 -0.00313 0.00296
Cl8 -0.00073 0.00078 0.00036
Cl9 0.00004 -0.00012 0.00123
Cl10 -0.00063 0.00096 -0.00082
Cl11 -0.00070 0.00012 -0.00048
Cl12 0.00052 0.00018 0.00093
Cl13 0.00028 0.00022 0.00098
Cl14 0.00121 -0.00052 -0.00009
Cl15 0.00004 0.00035 0.00015
Cl16 0.00019 0.00018 -0.00063
Cl17 0.00141 -0.00165 0.00063
Cl18 0.00138 0.00143 -0.00093
Cl19 0.00056 -0.00184 0.00014
Cl20 0.00049 -0.00021 0.00105
Cl21 0.00092 0.00140 -0.00063
Cl22 0.00078 0.00093 -0.00055
Cl23 0.00070 0.00039 -0.00086
Cl24 0.00270 -0.00304 -0.00116
Cl25 -0.00072 0.00001 0.00061
Cl26 0.00131 -0.00020 0.00151
Cl27 0.00027 -0.00003 0.00142
Cl28 0.00043 0.00011 0.00025
Cl29 0.00033 0.00069 -0.00013
Cl30 -0.00146 0.00021 0.00009
Cl31 -0.00039 -0.00001 0.00002
Cl32 -0.00021 -0.00075 0.00036
Cl33 0.00021 0.00113 0.00092
Cl34 -0.00092 -0.00232 -0.00004
Cl35 -0.00108 0.00035 0.00089
Cl36 0.00066 -0.00060 0.00001
Ca1 -0.00111 0.00119 -0.00043
Ca2 0.00035 -0.00037 -0.00090
Ca3 -0.00043 0.00009 -0.00086
Ca4 0.00048 -0.00102 -0.00142
Rb1 0.00049 -0.00029 0.00051
Rb2 0.00002 0.00102 0.00083
Rb3 0.00021 -0.00083 -0.00176
Rb4 -0.00009 -0.00026 0.00028
Rb5 0.00115 -0.00024 0.00173
Rb6 0.00035 -0.00141 -0.00146
Rb7 -0.00188 0.00027 -0.00097
Rb8 0.00023 -0.00007 0.00084
Rb9 -0.00091 0.00036 -0.00093
Rb10 -0.00121 0.00104 -0.00107
Rb11 -0.00078 -0.00112 0.00011
Rb12 0.00021 0.00050 -0.00037
Sr1 0.00003 0.00027 -0.00213
Sr2 -0.00196 -0.00096 0.00205
Sr3 0.00101 -0.00102 0.00025
Sr4 0.00007 0.00172 0.00212
Cd1 0.00157 -0.00061 0.00333
Cd2 -0.00088 -0.00137 0.00157
Cd3 0.00049 0.00105 -0.00160
Cd4 0.00008 0.00156 -0.00158

Cl3 moved by -0.00473 -0.00003 -0.01423
Cl1 -0.00029 0.00016 -0.00004
Cl2 0.00031 0.00015 -0.00052
Cl3 0.00451 -0.00013 0.01094
Cl4 0.00085 -0.00432 -0.00327
Cl5 -0.00068 0.00062 -0.00025
Cl6 -0.00297 -0.00348 0.00136
Cl7 0.00179 0.00491 -0.00316
Cl8 -0.00027 0.00086 -0.00042
Cl9 0.00000 -0.00006 -0.00045
Cl10 -0.00073 0.00099 0.00050
Cl11 -0.00076 0.00043 -0.00106
Cl12 0.00043 0.00063 0.00023
Cl13 -0.00012 -0.00022 0.00026
Cl14 0.00084 0.00015 -0.00080
Cl15 0.00008 0.00009 0.00084
Cl16 0.00029 0.00044 0.00045
Cl17 0.00137 -0.00156 -0.00094
Cl18 -0.00090 -0.00098 0.00029
Cl19 0.00077 -0.00185 -0.00129
Cl20 0.00030 -0.00010 0.00011
Cl21 0.00007 0.00143 0.00090
Cl22 0.00079 0.00064 0.00024
Cl23 0.00023 -0.00019 -0.00170
Cl24 -0.00319 0.00270 0.00004
Cl25 -0.00058 0.00023 0.00114
Cl26 0.00065 0.00020 0.00071
Cl27 0.00025 -0.00013 -0.00052
Cl28 -0.00002 -0.00026 0.00115
Cl29 0.00023 0.00005 -0.00089
Cl30 -0.00151 -0.00018 -0.00058
Cl31 -0.00008 -0.00011 -0.00071
Cl32 0.00004 -0.00065 -0.00037
Cl33 0.00101 -0.00254 -0.00060
Cl34 0.00021 0.00199 -0.00142
Cl35 -0.00117 0.00026 -0.00065
Cl36 -0.00108 0.00155 0.00158
Ca1 -0.00105 0.00036 0.00223
Ca2 0.00055 -0.00009 0.00025
Ca3 -0.00021 0.00018 0.00036
Ca4 0.00066 -0.00018 0.00133
Rb1 -0.00222 -0.00026 0.00002
Rb2 -0.00093 0.00110 -0.00145
Rb3 0.00001 -0.00085 -0.00040
Rb4 -0.00010 -0.00022 0.00130
Rb5 0.00110 0.00009 0.00129
Rb6 0.00014 -0.00144 -0.00186
Rb7 0.00127 0.00026 0.00090
Rb8 -0.00163 -0.00004 -0.00093
Rb9 -0.00067 0.00032 0.00035
Rb10 -0.00118 0.00107 -0.00006
Rb11 -0.00104 -0.00104 -0.00061
Rb12 0.00010 0.00023 -0.00067
Sr1 0.00036 -0.00054 0.00125
Sr2 0.00103 -0.00093 -0.00106
Sr3 0.00132 -0.00121 0.00134
Sr4 -0.00094 0.00032 -0.00312
Cd1 0.00019 -0.00064 -0.00222
Cd2 0.00154 -0.00136 -0.00115
Cd3 0.00069 0.00095 -0.00010
Cd4 0.00035 0.00221 0.00187

Cl4 moved by 0.01500 0.00000 0.00000
Cl1 0.00034 0.00017 0.00025
Cl2 0.00027 0.00021 0.00020
Cl3 -0.00073 -0.00195 -0.00136
Cl4 -0.02952 0.00032 0.00174
Cl5 0.00068 0.00069 -0.00295
Cl6 0.00794 -0.00099 -0.00346
Cl7 0.00019 0.00094 -0.00010
Cl8 -0.00055 0.00082 -0.00015
Cl9 0.00034 -0.00009 0.00052
Cl10 -0.00139 0.00226 -0.00080
Cl11 -0.00030 0.00025 -0.00093
Cl12 0.00047 0.00041 0.00058
Cl13 0.00008 0.00002 0.00063
Cl14 0.00102 -0.00060 -0.00065
Cl15 0.00004 0.00027 0.00047
Cl16 0.00040 0.00078 -0.00005
Cl17 0.00140 -0.00168 -0.00014
Cl18 0.00026 0.00029 -0.00028
Cl19 -0.00008 -0.00336 0.00023
Cl20 0.00039 -0.00017 0.00059
Cl21 0.00087 0.00138 0.00027
Cl22 0.00461 0.00079 -0.00031
Cl23 0.00745 0.00014 0.00191
Cl24 0.00117 -0.00010 0.00210
Cl25 -0.00045 0.00011 0.00077
Cl26 0.00103 0.00000 0.00125
Cl27 0.00004 -0.00008 0.00050
Cl28 0.00068 -0.00006 0.00087
Cl29 -0.00055 0.00203 0.00048
Cl30 -0.00149 0.00003 -0.00023
Cl31 -0.00023 -0.00004 -0.00035
Cl32 -0.00010 -0.00064 -0.00004
Cl33 0.00063 -0.00077 0.00016
Cl34 -0.00044 0.00003 -0.00075
Cl35 -0.00114 0.00034 0.00013
Cl36 -0.00028 0.00013 0.00100
Ca1 -0.00116 0.00117 0.00110
Ca2 -0.00230 -0.00024 0.00045
Ca3 -0.00032 0.00014 -0.00026
Ca4 0.00057 -0.00060 -0.00007
Rb1 -0.00091 -0.00015 0.00038
Rb2 -0.00133 0.00256 -0.00024
Rb3 0.00021 -0.00104 -0.00096
Rb4 -0.00002 -0.00004 0.00091
Rb5 0.00014 -0.00159 0.00150
Rb6 0.00020 -0.00156 -0.00151
Rb7 -0.00028 0.00007 -0.00019
Rb8 0.00285 0.00370 -0.00001
Rb9 -0.00085 0.00048 -0.00045
Rb10 -0.00125 0.00092 -0.00074
Rb11 0.00319 -0.00561 -0.00006
Rb12 0.00021 0.00056 -0.00066
Sr1 0.00021 -0.00014 -0.00042
Sr2 -0.00306 -0.00094 -0.00009
Sr3 0.00121 -0.00151 0.00103
Sr4 -0.00048 0.00148 -0.00068
Cd1 0.00497 -0.00053 -0.00970
Cd2 0.00038 -0.00173 -0.00001
Cd3 0.00060 0.00100 -0.00091
Cd4 0.00417 0.00169 0.00942

Cl4 moved by -0.01500 0.00000 0.00000
Cl1 -0.00064 0.00016 0.00059
Cl2 0.00027 0.00022 0.00020
Cl3 0.00093 0.00110 0.00053
Cl4 0.02847 -0.00139 -0.00201
Cl5 -0.00256 0.00066 0.00324
Cl6 -0.00863 -0.00084 0.00477
Cl7 0.00077 0.00091 -0.00009
Cl8 -0.00045 0.00082 0.00010
Cl9 -0.00031 -0.00009 0.00026
Cl10 0.00003 -0.00028 0.00046
Cl11 -0.00116 0.00029 -0.00061
Cl12 0.00047 0.00039 0.00058
Cl13 0.00008 -0.00002 0.00061
Cl14 0.00102 0.00022 -0.00024
Cl15 0.00008 0.00018 0.00052
Cl16 0.00009 -0.00016 -0.00014
Cl17 0.00137 -0.00153 -0.00016
Cl18 0.00023 0.00015 -0.00035
Cl19 0.00141 -0.00036 -0.00136
Cl20 0.00039 -0.00014 0.00056
Cl21 0.00012 0.00146 0.00001
Cl22 -0.00293 0.00079 -0.00001
Cl23 -0.00662 0.00007 -0.00456
Cl24 -0.00165 -0.00022 -0.00317
Cl25 -0.00085 0.00012 0.00099
Cl26 0.00093 0.00000 0.00097
Cl27 0.00049 -0.00008 0.00039
Cl28 -0.00027 -0.00008 0.00054
Cl29 0.00112 -0.00125 -0.00148
Cl30 -0.00148 0.00000 -0.00026
Cl31 -0.00024 -0.00008 -0.00034
Cl32 -0.00007 -0.00076 0.00004
Cl33 0.00060 -0.00065 0.00015
Cl34 -0.00028 -0.00039 -0.00070
Cl35 -0.00111 0.00026 0.00010
Cl36 -0.00015 0.00082 0.00059
Ca1 -0.00100 0.00040 0.00070
Ca2 0.00320 -0.00022 -0.00108
Ca3 -0.00032 0.00014 -0.00024
Ca4 0.00057 -0.00060 -0.00003
Rb1 -0.00080 -0.00040 0.00013
Rb2 0.00057 -0.00044 -0.00023
Rb3 0.00001 -0.00064 -0.00119
Rb4 -0.00017 -0.00044 0.00067
Rb5 0.00210 0.00144 0.00152
Rb6 0.00029 -0.00129 -0.00181
Rb7 -0.00037 0.00045 0.00007
Rb8 -0.00418 -0.00362 -0.00006
Rb9 -0.00074 0.00020 -0.00014
Rb10 -0.00114 0.00118 -0.00039
Rb11 -0.00492 0.00325 -0.00042
Rb12 0.00010 0.00017 -0.00039
Sr1 0.00018 -0.00014 -0.00046
Sr2 0.00213 -0.00096 0.00107
Sr3 0.00112 -0.00072 0.00056
Sr4 -0.00038 0.00080 -0.00031
Cd1 -0.00303 -0.00093 0.01082
Cd2 0.00028 -0.00101 0.00042
Cd3 0.00058 0.00100 -0.00079
Cd4 -0.00356 0.00209 -0.00913

Cl4 moved by 0.00644 0.01355 0.00000
Cl1 0.00023 0.00030 0.00017
Cl2 0.00027 0.00023 0.00023
Cl3 -0.00114 0.00250 0.00306
Cl4 -0.01234 -0.02318 0.00033
Cl5 0.00002 -0.00029 -0.00134
Cl6 0.00355 -0.00216 -0.00120
Cl7 0.00034 0.00059 -0.00008
Cl8 -0.00052 0.00076 -0.00011
Cl9 0.00017 -0.00017 0.00040
Cl10 -0.00042 0.00497 -0.00336
Cl11 -0.00068 0.00038 -0.00067
Cl12 0.00048 0.00040 0.00052
Cl13 0.00009 0.00006 0.00060
Cl14 0.00061 0.00036 -0.00030
Cl15 0.00000 0.00053 0.00012
Cl16 0.00071 0.00142 0.00005
Cl17 0.00132 -0.00136 -0.00043
Cl18 0.00077 0.00066 -0.00028
Cl19 -0.00039 0.00113 -0.00361
Cl20 0.00039 -0.00016 0.00052
Cl21 0.00080 0.00152 0.00036
Cl22 0.00240 0.00010 -0.00016
Cl23 0.00322 -0.00089 0.00008
Cl24 0.00023 -0.00103 0.00050
Cl25 -0.00057 0.00005 0.00079
Cl26 0.00100 -0.00006 0.00114
Cl27 0.00016 -0.00041 0.00042
Cl28 0.00023 0.00009 0.00060
Cl29 0.00072 0.00440 0.00369
Cl30 -0.00148 -0.00001 -0.00022
Cl31 -0.00023 0.00001 -0.00037
Cl32 0.00032 -0.00026 -0.00007
Cl33 0.00056 -0.00051 0.00034
Cl34 -0.00049 0.00070 -0.00070
Cl35 -0.00118 0.00056 0.00033
Cl36 -0.00065 0.00102 0.00074
Ca1 -0.00088 -0.00059 0.00102
Ca2 -0.00075 0.00010 -0.00004
Ca3 -0.00039 0.00005 0.00004
Ca4 0.00051 -0.00069 -0.00022
Rb1 -0.00065 -0.00024 0.00014
Rb2 0.00067 0.00103 -0.00031
Rb3 -0.00005 -0.00092 -0.00071
Rb4 0.00016 -0.00011 0.00063
Rb5 -0.00076 -0.00137 0.00145
Rb6 0.00005 -0.00146 -0.00139
Rb7 -0.00049 0.00019 -0.00030
Rb8 0.00438 0.00711 -0.00009
Rb9 -0.00059 0.00040 -0.00014
Rb10 -0.00142 0.00102 -0.00083
Rb11 -0.00336 0.00336 -0.00045
Rb12 0.00039 0.00047 -0.00031
Sr1 0.00019 -0.00003 -0.00038
Sr2 -0.00160 -0.00058 0.00021
Sr3 0.00097 -0.00280 0.00087
Sr4 -0.00021 -0.00029 -0.00071
Cd1 0.00261 0.00125 -0.00401
Cd2 0.00015 -0.00312 0.00006
Cd3 0.00060 0.00109 -0.00080
Cd4 0.00195 0.00383 0.00414

Cl4 moved by -0.00644 -0.01355 0.00000
Cl1 -0.00053 0.00001 0.00066
Cl2 0.00026 0.00020 0.00018
Cl3 0.00132 -0.00330 -0.00383
Cl4 0.01101 0.02154 -0.00056
Cl5 -0.00191 0.00164 0.00168
Cl6 -0.00408 0.00035 0.00239
Cl7 0.00062 0.00125 -0.00012
Cl8 -0.00048 0.00088 0.00006
Cl9 -0.00013 -0.00001 0.00038
Cl10 -0.00094 -0.00304 0.00310
Cl11 -0.00078 0.00018 -0.00086
Cl12 0.00046 0.00040 0.00064
Cl13 0.00007 -0.00007 0.00063
Cl14 0.00144 -0.00074 -0.00059
Cl15 0.00011 -0.00008 0.00087
Cl16 -0.00022 -0.00080 -0.00023
Cl17 0.00145 -0.00185 0.00013
Cl18 -0.00028 -0.00022 -0.00034
Cl19 0.00169 -0.00482 0.00242
Cl20 0.00039 -0.00015 0.00063
Cl21 0.00020 0.00132 -0.00009
Cl22 -0.00083 0.00147 -0.00016
Cl23 -0.00226 0.00111 -0.00263
Cl24 -0.00071 0.00069 -0.00160
Cl25 -0.00073 0.00019 0.00096
Cl26 0.00096 0.00005 0.00108
Cl27 0.00036 0.00024 0.00048
Cl28 0.00018 -0.00022 0.00080
Cl29 -0.00016 -0.00369 -0.00479
Cl30 -0.00149 0.00004 -0.00028
Cl31 -0.00025 -0.00013 -0.00031
Cl32 -0.00049 -0.00114 0.00006
Cl33 0.00066 -0.00092 -0.00002
Cl34 -0.00023 -0.00105 -0.00076
Cl35 -0.00107 0.00004 -0.00010
Cl36 0.00023 -0.00007 0.00085
Ca1 -0.00128 0.00215 0.00078
Ca2 0.00164 -0.00055 -0.00060
Ca3 -0.00025 0.00023 -0.00054
Ca4 0.00063 -0.00050 0.00013
Rb1 -0.00106 -0.00031 0.00037
Rb2 -0.00142 0.00110 -0.00016
Rb3 0.00027 -0.00076 -0.00145
Rb4 -0.00035 -0.00037 0.00096
Rb5 0.00301 0.00121 0.00157
Rb6 0.00045 -0.00139 -0.00194
Rb7 -0.00016 0.00034 0.00018
Rb8 -0.00540 -0.00669 0.00002
Rb9 -0.00099 0.00029 -0.00044
Rb10 -0.00096 0.00108 -0.00030
Rb11 0.00165 -0.00561 -0.00004
Rb12 -0.00008 0.00026 -0.00074
Sr1 0.00020 -0.00025 -0.00050
Sr2 0.00066 -0.00132 0.00078
Sr3 0.00136 0.00057 0.00072
Sr4 -0.00065 0.00256 -0.00028
Cd1 -0.00076 -0.00263 0.00495
Cd2 0.00050 0.00039 0.00034
Cd3 0.00058 0.00091 -0.00090
Cd4 -0.00142 0.00000 -0.00367

Cl4 moved by 0.00473 0.00003 0.01423
Cl1 -0.00007 -0.00042 -0.00015
Cl2 0.00025 0.00029 0.00111
Cl3 -0.00149 0.00891 0.00289
Cl4 -0.00702 -0.00068 -0.08457
Cl5 -0.01007 0.00074 0.00614
Cl6 -0.00842 -0.00079 0.00022
Cl7 0.00038 0.00087 0.00108
Cl8 -0.00067 0.00082 0.00116
Cl9 -0.00013 -0.00008 0.00212
Cl10 -0.00177 -0.00807 0.00251
Cl11 -0.00068 0.00087 -0.00125
Cl12 0.00042 0.00036 0.00152
Cl13 0.00006 0.00005 0.00138
Cl14 0.00110 -0.00041 -0.00132
Cl15 0.00011 -0.00020 0.00210
Cl16 0.00015 0.00032 -0.00258
Cl17 0.00137 -0.00194 0.00108
Cl18 0.00001 0.00009 -0.00031
Cl19 0.00148 -0.01163 0.00274
Cl20 0.00045 -0.00035 0.00156
Cl21 0.00068 0.00217 -0.00018
Cl22 0.00203 0.00075 -0.00358
Cl23 0.01217 0.00023 0.00062
Cl24 0.00910 0.00017 0.00742
Cl25 -0.00043 0.00011 0.00252
Cl26 0.00132 0.00000 0.00247
Cl27 0.00024 -0.00007 0.00215
Cl28 0.00042 -0.00047 0.00038
Cl29 0.00129 0.01082 0.00352
Cl30 -0.00145 0.00018 0.00068
Cl31 -0.00022 -0.00009 0.00042
Cl32 -0.00008 -0.00070 -0.00007
Cl33 0.00068 -0.00050 0.00131
Cl34 -0.00042 -0.00015 -0.00287
Cl35 -0.00108 0.00064 0.00121
Cl36 -0.00002 0.00028 0.00015
Ca1 -0.00106 0.00302 0.00205
Ca2 0.00030 -0.00033 0.00159
Ca3 -0.00022 0.00026 -0.00233
Ca4 0.00048 -0.00076 -0.00200
Rb1 -0.00048 -0.00047 -0.00076
Rb2 -0.00072 0.00154 0.00266
Rb3 0.00043 -0.00015 -0.00253
Rb4 0.00027 -0.00092 -0.00050
Rb5 0.00078 -0.00056 0.00419
Rb6 0.00062 -0.00120 -0.00273
Rb7 -0.00065 -0.00049 -0.00153
Rb8 0.00048 0.00123 0.00248
Rb9 -0.00120 0.00072 -0.00138
Rb10 -0.00161 0.00070 -0.00179
Rb11 0.00040 -0.00259 0.00247
Rb12 -0.00017 0.00114 -0.00190
Sr1 0.00026 -0.00014 -0.00341
Sr2 -0.00209 -0.00105 0.00145
Sr3 0.00118 -0.00323 0.00224
Sr4 -0.00055 -0.00074 0.00049
Cd1 -0.00304 -0.00138 0.02431
Cd2 0.00035 0.00117 0.00118
Cd3 0.00044 0.00100 -0.00395
Cd4 0.00610 0.00110 0.02611

Cl4 moved by -0.00473 -0.00003 -0.01423
Cl1 -0.00024 0.00074 0.00099
Cl2 0.00028 0.00015 -0.00071
Cl3 0.00166 -0.00960 -0.00368
Cl4 0.00775 -0.00043 0.08527
Cl5 0.00837 0.00062 -0.00590
Cl6 0.00785 -0.00104 0.00092
Cl7 0.00059 0.00097 -0.00134
Cl8 -0.00033 0.00081 -0.00122
Cl9 0.00017 -0.00010 -0.00135
Cl10 0.00038 0.00992 -0.00282
Cl11 -0.00078 -0.00032 -0.00028
Cl12 0.00052 0.00045 -0.00035
Cl13 0.00010 -0.00006 -0.00014
Cl14 0.00094 0.00004 0.00044
Cl15 0.00001 0.00064 -0.00110
Cl16 0.00033 0.00029 0.00240
Cl17 0.00140 -0.00127 -0.00138
Cl18 0.00048 0.00034 -0.00032
Cl19 -0.00016 0.00812 -0.00393
Cl20 0.00033 0.00004 -0.00040
Cl21 0.00031 0.00066 0.00045
Cl22 -0.00048 0.00083 0.00327
Cl23 -0.01148 -0.00002 -0.00321
Cl24 -0.00934 -0.00049 -0.00831
Cl25 -0.00087 0.00013 -0.00077
Cl26 0.00064 0.00000 -0.00025
Cl27 0.00029 -0.00009 -0.00118
Cl28 -0.00001 0.00033 0.00102
Cl29 -0.00074 -0.01028 -0.00460
Cl30 -0.00152 -0.00015 -0.00118
Cl31 -0.00026 -0.00003 -0.00111
Cl32 -0.00009 -0.00070 0.00007
Cl33 0.00054 -0.00093 -0.00100
Cl34 -0.00029 -0.00021 0.00142
Cl35 -0.00118 -0.00004 -0.00098
Cl36 -0.00040 0.00067 0.00143
Ca1 -0.00110 -0.00147 -0.00026
Ca2 0.00060 -0.00012 -0.00225
Ca3 -0.00042 0.00001 0.00183
Ca4 0.00066 -0.00044 0.00190
Rb1 -0.00123 -0.00008 0.00128
Rb2 -0.00005 0.00060 -0.00314
Rb3 -0.00021 -0.00153 0.00038
Rb4 -0.00046 0.00045 0.00209
Rb5 0.00145 0.00040 -0.00118
Rb6 -0.00013 -0.00166 -0.00059
Rb7 0.00001 0.00100 0.00141
Rb8 -0.00190 -0.00131 -0.00257
Rb9 -0.00038 -0.00003 0.00080
Rb10 -0.00077 0.00141 0.00066
Rb11 -0.00222 0.00040 -0.00299
Rb12 0.00048 -0.00040 0.00085
Sr1 0.00014 -0.00014 0.00254
Sr2 0.00113 -0.00085 -0.00043
Sr3 0.00115 0.00101 -0.00066
Sr4 -0.00031 0.00301 -0.00147
Cd1 0.00406 -0.00013 -0.02101
Cd2 0.00030 -0.00389 -0.00076
Cd3 0.00074 0.00100 0.00225
Cd4 -0.00634 0.00275 -0.02886

Cl5 moved by 0.01500 0.00000 0.00000
Cl1 0.00289 0.00645 0.00147
Cl2 0.00028 0.00059 -0.00011
Cl3 0.00018 -0.00108 -0.00071
Cl4 0.00130 -0.00024 -0.01031
Cl5 -0.09473 0.00138 0.00009
Cl6 0.00104 -0.00095 0.00063
Cl7 0.00048 0.00092 -0.00054
Cl8 -0.00214 0.00086 -0.00018
Cl9 0.00453 -0.00016 -0.00466
Cl10 -0.00062 0.00168 -0.00043
Cl11 0.00173 -0.00561 -0.00014
Cl12 0.00049 0.00001 0.00025
Cl13 0.00008 -0.00002 0.00058
Cl14 0.00119 -0.00040 -0.00045
Cl15 0.00006 0.00023 0.00045
Cl16 0.00025 0.00081 -0.00009
Cl17 0.00143 -0.00219 -0.00009
Cl18 0.00027 0.00024 -0.00032
Cl19 0.00456 -0.01194 -0.00162
Cl20 0.00026 -0.00073 0.00087
Cl21 0.00052 0.00174 0.00037
Cl22 0.00189 0.00084 0.00584
Cl23 0.00624 0.00025 -0.00058
Cl24 -0.00124 -0.00019 -0.00079
Cl25 -0.00067 0.00012 0.00118
Cl26 0.00215 0.00003 0.00146
Cl27 0.00726 -0.00016 0.01064
Cl28 0.00025 -0.00040 0.00096
Cl29 0.00472 0.01103 -0.00178
Cl30 -0.00164 0.00059 0.00001
Cl31 -0.00024 -0.00008 -0.00036
Cl32 0.00005 -0.00069 0.00002
Cl33 0.00060 -0.00070 0.00013
Cl34 -0.00041 -0.00079 -0.00072
Cl35 -0.00122 0.00070 0.00013
Cl36 -0.00023 0.00048 0.00083
Ca1 -0.00085 0.00551 0.00077
Ca2 0.02809 -0.00113 0.00491
Ca3 -0.00034 0.00065 -0.00018
Ca4 0.00059 -0.00107 0.00004
Rb1 -0.00084 -0.00028 0.00029
Rb2 -0.00151 0.00092 -0.00036
Rb3 0.00192 -0.00171 -0.00048
Rb4 0.00180 0.00047 0.00133
Rb5 -0.00002 0.00009 0.00142
Rb6 0.00025 -0.00143 -0.00162
Rb7 -0.00034 0.00034 -0.00005
Rb8 0.00100 -0.00036 -0.00038
Rb9 -0.00244 0.00033 -0.00017
Rb10 -0.00276 0.00104 -0.00051
Rb11 0.00067 -0.00082 -0.00059
Rb12 0.00015 0.00029 -0.00050
Sr1 0.00043 -0.00017 0.00213
Sr2 -0.00083 -0.00100 -0.00141
Sr3 0.00140 -0.00556 0.00074
Sr4 -0.00044 0.00157 -0.00052
Cd1 0.00003 -0.00076 0.00330
Cd2 0.00035 -0.00184 0.00018
Cd3 0.00191 0.00088 -0.00378
Cd4 0.03019 0.00142 -0.00661

Cl5 moved by -0.01500 0.00000 0.00000
Cl1 -0.00318 -0.00606 -0.00062
Cl2 0.00025 -0.00015 0.00052
Cl3 0.00002 0.00027 -0.00011
Cl4 -0.00193 -0.00085 0.01020
Cl5 0.09361 0.00002 -0.00129
Cl6 -0.00161 -0.00088 0.00056
Cl7 0.00048 0.00092 0.00034
Cl8 0.00115 0.00078 0.00016
Cl9 -0.00443 -0.00002 0.00536
Cl10 -0.00074 0.00027 0.00011
Cl11 -0.00318 0.00610 -0.00139
Cl12 0.00045 0.00080 0.00091
Cl13 0.00007 0.00002 0.00065
Cl14 0.00085 0.00003 -0.00044
Cl15 0.00006 0.00022 0.00054
Cl16 0.00023 -0.00020 -0.00009
Cl17 0.00134 -0.00101 -0.00022
Cl18 0.00022 0.00020 -0.00031
Cl19 -0.00327 0.00843 0.00049
Cl20 0.00053 0.00043 0.00029
Cl21 0.00048 0.00110 -0.00009
Cl22 -0.00034 0.00074 -0.00611
Cl23 -0.00515 -0.00004 -0.00198
Cl24 0.00078 -0.00013 -0.00031
Cl25 -0.00063 0.00012 0.00058
Cl26 -0.00020 -0.00004 0.00075
Cl27 -0.00688 -0.00001 -0.00997
Cl28 0.00016 0.00026 0.00044
Cl29 -0.00419 -0.01049 0.00078
Cl30 -0.00132 -0.00056 -0.00050
Cl31 -0.00023 -0.00004 -0.00032
Cl32 -0.00022 -0.00071 -0.00004
Cl33 0.00062 -0.00073 0.00019
Cl34 -0.00030 0.00043 -0.00073
Cl35 -0.00104 -0.00009 0.00010
Cl36 -0.00019 0.00046 0.00075
Ca1 -0.00132 -0.00395 0.00103
Ca2 -0.02464 0.00060 -0.00493
Ca3 -0.00030 -0.00037 -0.00032
Ca4 0.00055 -0.00013 -0.00014
Rb1 -0.00087 -0.00027 0.00022
Rb2 0.00076 0.00119 -0.00011
Rb3 -0.00169 0.00004 -0.00167
Rb4 -0.00199 -0.00096 0.00025
Rb5 0.00227 -0.00023 0.00160
Rb6 0.00024 -0.00143 -0.00171
Rb7 -0.00031 0.00018 -0.00006
Rb8 -0.00242 0.00027 0.00034
Rb9 0.00086 0.00034 -0.00042
Rb10 0.00038 0.00107 -0.00061
Rb11 -0.00249 -0.00136 0.00011
Rb12 0.00015 0.00045 -0.00055
Sr1 -0.00001 -0.00012 -0.00300
Sr2 -0.00010 -0.00090 0.00240
Sr3 0.00093 0.00332 0.00085
Sr4 -0.00042 0.00070 -0.00047
Cd1 0.00174 -0.00070 -0.00220
Cd2 0.00031 -0.00089 0.00024
Cd3 -0.00077 0.00112 0.00210
Cd4 -0.03312 0.00238 0.00781

Cl5 moved by 0.00644 0.01355 0.00000
Cl1 0.00441 0.00518 0.00155
Cl2 0.00040 0.00038 -0.00006
Cl3 0.00010 -0.00076 -0.00047
Cl4 0.00039 -0.00137 -0.00448
Cl5 -0.04062 -0.01891 0.00138
Cl6 0.00027 -0.00102 0.00060
Cl7 0.00048 0.00087 -0.00027
Cl8 -0.00116 0.00014 -0.00006
Cl9 0.00183 -0.00087 -0.00164
Cl10 -0.00062 0.00125 -0.00033
Cl11 -0.00244 0.00006 -0.00100
Cl12 0.00030 0.00027 0.00064
Cl13 0.00006 0.00013 0.00067
Cl14 0.00098 0.00061 -0.00045
Cl15 0.00004 0.00029 0.00045
Cl16 0.00032 0.00090 -0.00013
Cl17 0.00110 -0.00116 -0.00019
Cl18 0.00026 0.00028 -0.00029
Cl19 -0.00131 -0.00217 -0.00027
Cl20 0.00015 -0.00045 0.00048
Cl21 0.00054 0.00156 0.00029
Cl22 0.00120 -0.00022 0.00221
Cl23 0.00276 -0.00037 -0.00100
Cl24 -0.00065 -0.00024 -0.00065
Cl25 -0.00066 0.00005 0.00099
Cl26 0.00145 -0.00007 0.00126
Cl27 0.00316 -0.00114 0.00467
Cl28 0.00019 -0.00021 0.00076
Cl29 0.00619 0.00905 -0.00192
Cl30 -0.00137 0.00021 0.00006
Cl31 -0.00017 0.00045 -0.00063
Cl32 0.00004 0.00032 0.00019
Cl33 0.00063 -0.00065 0.00014
Cl34 -0.00044 0.00004 -0.00069
Cl35 -0.00088 0.00113 0.00015
Cl36 -0.00022 0.00063 0.00076
Ca1 -0.00077 0.00006 0.00094
Ca2 0.01148 0.00239 0.00177
Ca3 0.00000 -0.00004 -0.00021
Ca4 0.00023 -0.00113 -0.00012
Rb1 -0.00085 -0.00026 0.00033
Rb2 -0.00081 0.00104 -0.00071
Rb3 0.00046 0.00365 -0.00385
Rb4 0.00051 0.00414 0.00339
Rb5 0.00060 0.00000 0.00188
Rb6 0.00025 -0.00142 -0.00170
Rb7 -0.00032 0.00029 -0.00004
Rb8 0.00000 -0.00077 -0.00173
Rb9 -0.00143 0.00031 0.00013
Rb10 -0.00189 0.00100 -0.00092
Rb11 -0.00028 -0.00160 0.00108
Rb12 0.00016 0.00031 -0.00052
Sr1 0.00029 0.00022 0.00059
Sr2 -0.00062 -0.00084 -0.00028
Sr3 0.00101 -0.00565 0.00087
Sr4 -0.00037 0.00115 -0.00054
Cd1 0.00053 -0.00064 0.00172
Cd2 0.00029 -0.00169 0.00021
Cd3 0.00112 0.00134 -0.00205
Cd4 0.01374 0.00390 -0.00294

Cl5 moved by -0.00644 -0.01355 0.00000
Cl1 -0.00459 -0.00477 -0.00068
Cl2 0.00014 0.00005 0.00047
Cl3 0.00010 -0.00006 -0.00035
Cl4 -0.00102 0.00030 0.00422
Cl5 0.03895 0.02027 -0.00084
Cl6 -0.00083 -0.00081 0.00059
Cl7 0.00048 0.00098 0.00007
Cl8 0.00017 0.00149 0.00003
Cl9 -0.00179 0.00068 0.00242
Cl10 -0.00074 0.00071 0.00001
Cl11 0.00098 0.00050 -0.00054
Cl12 0.00064 0.00053 0.00052
Cl13 0.00009 -0.00013 0.00056
Cl14 0.00108 -0.00098 -0.00043
Cl15 0.00008 0.00016 0.00054
Cl16 0.00017 -0.00029 -0.00005
Cl17 0.00168 -0.00205 -0.00011
Cl18 0.00023 0.00016 -0.00033
Cl19 0.00263 -0.00156 -0.00087
Cl20 0.00064 0.00014 0.00067
Cl21 0.00045 0.00127 -0.00001
Cl22 0.00035 0.00178 -0.00254
Cl23 -0.00182 0.00058 -0.00156
Cl24 0.00018 -0.00009 -0.00045
Cl25 -0.00064 0.00018 0.00076
Cl26 0.00051 0.00006 0.00097
Cl27 -0.00263 0.00099 -0.00378
Cl28 0.00022 0.00007 0.00065
Cl29 -0.00579 -0.00848 0.00094
Cl30 -0.00161 -0.00018 -0.00056
Cl31 -0.00031 -0.00057 -0.00006
Cl32 -0.00022 -0.00172 -0.00020
Cl33 0.00059 -0.00078 0.00018
Cl34 -0.00028 -0.00039 -0.00076
Cl35 -0.00138 -0.00053 0.00008
Cl36 -0.00021 0.00032 0.00083
Ca1 -0.00139 0.00150 0.00086
Ca2 -0.01032 -0.00295 -0.00236
Ca3 -0.00064 0.00032 -0.00029
Ca4 0.00090 -0.00007 0.00003
Rb1 -0.00086 -0.00029 0.00018
Rb2 0.00006 0.00108 0.00024
Rb3 -0.00028 -0.00511 0.00150
Rb4 -0.00068 -0.00484 -0.00200
Rb5 0.00166 -0.00015 0.00114
Rb6 0.00025 -0.00144 -0.00162
Rb7 -0.00032 0.00024 -0.00007
Rb8 -0.00141 0.00068 0.00166
Rb9 -0.00016 0.00038 -0.00071
Rb10 -0.00049 0.00110 -0.00020
Rb11 -0.00155 -0.00058 -0.00158
Rb12 0.00015 0.00042 -0.00053
Sr1 0.00010 -0.00050 -0.00147
Sr2 -0.00031 -0.00106 0.00128
Sr3 0.00132 0.00342 0.00071
Sr4 -0.00049 0.00112 -0.00044
Cd1 0.00123 -0.00081 -0.00060
Cd2 0.00037 -0.00104 0.00020
Cd3 0.00005 0.00066 0.00035
Cd4 -0.01371 0.00008 0.00334

Cl5 moved by 0.00473 0.00003 0.01423
Cl1 0.00138 0.00279 -0.00025
Cl2 0.00010 0.00009 0.00041
Cl3 0.00003 -0.00008 -0.00006
Cl4 -0.00277 -0.00064 0.00365
Cl5 -0.03037 0.00171 -0.02398
Cl6 -0.00020 -0.00092 0.00102
Cl7 0.00037 0.00093 0.00081
Cl8 -0.00082 0.00083 0.00364
Cl9 -0.00040 -0.00007 -0.00115
Cl10 -0.00074 0.00060 0.00019
Cl11 0.00041 -0.00211 -0.00153
Cl12 0.00030 0.00053 0.00080
Cl13 0.00007 0.00004 0.00083
Cl14 0.00107 -0.00026 -0.00076
Cl15 0.00007 0.00019 0.00116
Cl16 0.00029 0.00051 -0.00022
Cl17 0.00126 -0.00162 -0.00062
Cl18 0.00024 0.00024 -0.00008
Cl19 0.00106 -0.00331 -0.00197
Cl20 0.00058 -0.00066 0.00103
Cl21 0.00056 0.00182 0.00057
Cl22 0.00453 0.00078 0.00590
Cl23 0.00292 0.00017 -0.00159
Cl24 -0.00035 -0.00017 0.00004
Cl25 -0.00050 0.00011 0.00229
Cl26 0.00132 0.00001 0.00165
Cl27 0.00561 -0.00017 0.00460
Cl28 0.00029 -0.00043 0.00117
Cl29 0.00077 0.00203 -0.00203
Cl30 -0.00133 0.00054 0.00014
Cl31 -0.00028 -0.00037 -0.00007
Cl32 -0.00006 -0.00092 -0.00051
Cl33 0.00061 -0.00069 0.00073
Cl34 -0.00045 -0.00026 -0.00089
Cl35 -0.00096 0.00064 -0.00033
Cl36 -0.00022 0.00038 0.00098
Ca1 -0.00112 0.00207 0.00175
Ca2 0.01638 -0.00066 0.00660
Ca3 -0.00040 0.00037 -0.00067
Ca4 0.00065 -0.00082 -0.00041
Rb1 -0.00082 -0.00017 -0.00032
Rb2 -0.00069 0.00073 -0.00017
Rb3 0.00092 -0.00390 0.00243
Rb4 0.00036 0.00229 0.00396
Rb5 0.00080 0.00028 0.00161
Rb6 0.00029 -0.00152 -0.00225
Rb7 -0.00036 0.00026 -0.00063
Rb8 -0.00016 -0.00168 -0.00085
Rb9 -0.00133 0.00068 0.00016
Rb10 -0.00169 0.00071 -0.00013
Rb11 -0.00039 0.00047 -0.00106
Rb12 0.00012 0.00038 -0.00106
Sr1 0.00120 -0.00015 -0.00103
Sr2 -0.00090 -0.00103 -0.00200
Sr3 0.00129 -0.00242 0.00166
Sr4 -0.00043 0.00118 -0.00099
Cd1 0.00103 -0.00069 -0.00117
Cd2 0.00036 -0.00139 -0.00030
Cd3 -0.00009 0.00094 -0.00315
Cd4 0.00056 0.00183 0.00235

Cl5 moved by -0.00473 -0.00003 -0.01423
Cl1 -0.00168 -0.00245 0.00107
Cl2 0.00044 0.00034 0.00000
Cl3 0.00016 -0.00073 -0.00077
Cl4 0.00208 -0.00044 -0.00387
Cl5 0.02772 -0.00038 0.02454
Cl6 -0.00035 -0.00091 0.00017
Cl7 0.00059 0.00091 -0.00102
Cl8 -0.00016 0.00081 -0.00383
Cl9 0.00043 -0.00011 0.00193
Cl10 -0.00062 0.00135 -0.00051
Cl11 -0.00187 0.00265 -0.00001
Cl12 0.00064 0.00028 0.00037
Cl13 0.00008 -0.00004 0.00041
Cl14 0.00097 -0.00012 -0.00014
Cl15 0.00004 0.00026 -0.00017
Cl16 0.00019 0.00011 0.00003
Cl17 0.00151 -0.00159 0.00032
Cl18 0.00025 0.00020 -0.00056
Cl19 0.00030 -0.00043 0.00082
Cl20 0.00020 0.00035 0.00012
Cl21 0.00043 0.00102 -0.00030
Cl22 -0.00285 0.00079 -0.00606
Cl23 -0.00199 0.00004 -0.00096
Cl24 -0.00012 -0.00016 -0.00114
Cl25 -0.00080 0.00013 -0.00053
Cl26 0.00064 -0.00002 0.00057
Cl27 -0.00520 0.00000 -0.00375
Cl28 0.00012 0.00028 0.00023
Cl29 -0.00017 -0.00124 0.00101
Cl30 -0.00164 -0.00051 -0.00063
Cl31 -0.00020 0.00026 -0.00062
Cl32 -0.00011 -0.00048 0.00050
Cl33 0.00062 -0.00073 -0.00041
Cl34 -0.00027 -0.00009 -0.00058
Cl35 -0.00130 -0.00003 0.00057
Cl36 -0.00020 0.00056 0.00060
Ca1 -0.00104 -0.00050 0.00004
Ca2 -0.01495 0.00019 -0.00731
Ca3 -0.00024 -0.00009 0.00017
Ca4 0.00049 -0.00037 0.00031
Rb1 -0.00090 -0.00038 0.00083
Rb2 -0.00006 0.00139 -0.00030
Rb3 -0.00070 0.00239 -0.00468
Rb4 -0.00053 -0.00291 -0.00245
Rb5 0.00144 -0.00042 0.00141
Rb6 0.00021 -0.00133 -0.00107
Rb7 -0.00029 0.00026 0.00051
Rb8 -0.00125 0.00157 0.00080
Rb9 -0.00025 0.00000 -0.00075
Rb10 -0.00069 0.00140 -0.00100
Rb11 -0.00143 -0.00263 0.00058
Rb12 0.00019 0.00036 0.00001
Sr1 -0.00082 -0.00013 0.00014
Sr2 -0.00003 -0.00088 0.00298
Sr3 0.00104 0.00017 -0.00008
Sr4 -0.00043 0.00110 0.00001
Cd1 0.00072 -0.00076 0.00229
Cd2 0.00029 -0.00134 0.00072
Cd3 0.00127 0.00106 0.00146
Cd4 0.00007 0.00194 -0.00210

Cl6 moved by 0.01500 0.00000 0.00000
Cl1 -0.00012 -0.00025 0.00076
Cl2 0.00032 0.00058 0.00039
Cl3 0.00434 0.01009 0.00103
Cl4 0.00805 -0.00025 -0.01158
Cl5 0.00039 0.00065 -0.00020
Cl6 -0.11051 -0.00059 -0.00206
Cl7 0.00177 0.00111 0.01054
Cl8 -0.00123 0.00082 -0.00015
Cl9 0.00006 -0.00010 0.00106
Cl10 0.00277 -0.00895 0.00127
Cl11 -0.00072 0.00067 -0.00044
Cl12 0.00053 0.00005 0.00077
Cl13 0.00007 0.00000 0.00060
Cl14 0.00104 -0.00025 -0.00040
Cl15 0.00009 -0.00042 0.00076
Cl16 0.00014 -0.00021 -0.00028
Cl17 0.00138 -0.00158 -0.00016
Cl18 0.00028 0.00008 -0.00028
Cl19 0.00050 -0.00123 -0.00088
Cl20 0.00042 -0.00054 0.00037
Cl21 0.00195 -0.00318 -0.00048
Cl22 0.00512 0.00089 0.00426
Cl23 -0.00115 0.00009 -0.00105
Cl24 0.00558 -0.00001 -0.00119
Cl25 -0.00069 0.00013 -0.00308
Cl26 0.00185 0.00000 0.00100
Cl27 0.00021 -0.00008 0.00030
Cl28 0.00242 0.00495 -0.00001
Cl29 0.00011 -0.00025 -0.00084
Cl30 -0.00145 0.00036 -0.00047
Cl31 -0.00022 -0.00006 -0.00034
Cl32 -0.00009 -0.00068 0.00000
Cl33 0.00058 -0.00023 0.00017
Cl34 -0.00034 0.00032 -0.00080
Cl35 -0.00113 0.00029 0.00011
Cl36 0.00016 0.00009 0.00068
Ca1 -0.00105 0.00029 0.00088
Ca2 0.00068 -0.00022 -0.00295
Ca3 -0.00028 0.00047 -0.00030
Ca4 0.00057 -0.00094 -0.00002
Rb1 0.00045 -0.00004 0.00061
Rb2 0.00112 0.00181 -0.00076
Rb3 0.00009 -0.00088 -0.00101
Rb4 -0.00012 -0.00019 0.00083
Rb5 0.00258 -0.00070 0.00108
Rb6 0.00163 -0.00164 -0.00130
Rb7 -0.00123 0.00051 0.00007
Rb8 -0.00227 -0.00007 -0.00009
Rb9 -0.00076 0.00035 -0.00030
Rb10 -0.00117 0.00104 -0.00055
Rb11 -0.00246 -0.00102 -0.00035
Rb12 -0.00085 0.00016 -0.00042
Sr1 -0.00038 -0.00014 -0.00216
Sr2 0.03425 -0.00259 -0.00958
Sr3 0.00113 -0.00063 0.00078
Sr4 -0.00028 -0.00296 -0.00056
Cd1 0.04359 -0.00137 0.01230
Cd2 0.00057 0.00358 0.00025
Cd3 0.00019 0.00100 0.00092
Cd4 0.00153 0.00184 0.00325

Cl6 moved by -0.01500 0.00000 0.00000
Cl1 -0.00018 0.00057 0.00008
Cl2 0.00021 -0.00015 0.00002
Cl3 -0.00411 -0.01071 -0.00182
Cl4 -0.00852 -0.00083 0.01108
Cl5 -0.00226 0.00070 0.00052
Cl6 0.10883 -0.00135 0.00115
Cl7 -0.00084 0.00073 -0.01062
Cl8 0.00023 0.00082 0.00010
Cl9 -0.00003 -0.00008 -0.00027
Cl10 -0.00411 0.01074 -0.00157
Cl11 -0.00073 -0.00012 -0.00110
Cl12 0.00042 0.00075 0.00040
Cl13 0.00009 0.00000 0.00064
Cl14 0.00101 -0.00013 -0.00049
Cl15 0.00003 0.00086 0.00024
Cl16 0.00034 0.00083 0.00009
Cl17 0.00139 -0.00162 -0.00014
Cl18 0.00021 0.00036 -0.00035
Cl19 0.00082 -0.00245 -0.00027
Cl20 0.00036 0.00024 0.00079
Cl21 -0.00095 0.00606 0.00076
Cl22 -0.00363 0.00069 -0.00465
Cl23 0.00206 0.00012 -0.00146
Cl24 -0.00624 -0.00033 0.00007
Cl25 -0.00060 0.00010 0.00485
Cl26 0.00010 -0.00001 0.00123
Cl27 0.00031 -0.00008 0.00061
Cl28 -0.00202 -0.00513 0.00142
Cl29 0.00045 0.00098 -0.00018
Cl30 -0.00153 -0.00033 -0.00002
Cl31 -0.00025 -0.00006 -0.00034
Cl32 -0.00008 -0.00072 -0.00001
Cl33 0.00064 -0.00120 0.00015
Cl34 -0.00037 -0.00067 -0.00066
Cl35 -0.00113 0.00032 0.00013
Cl36 -0.00058 0.00085 0.00090
Ca1 -0.00111 0.00127 0.00091
Ca2 0.00018 -0.00023 0.00232
Ca3 -0.00036 -0.00020 -0.00020
Ca4 0.00057 -0.00025 -0.00008
Rb1 -0.00216 -0.00049 -0.00008
Rb2 -0.00187 0.00030 0.00031
Rb3 0.00013 -0.00080 -0.00115
Rb4 -0.00007 -0.00028 0.00075
Rb5 -0.00034 0.00056 0.00196
Rb6 -0.00113 -0.00123 -0.00201
Rb7 0.00059 0.00001 -0.00019
Rb8 0.00085 -0.00005 0.00003
Rb9 -0.00082 0.00034 -0.00029
Rb10 -0.00121 0.00106 -0.00058
Rb11 0.00064 -0.00113 -0.00014
Rb12 0.00117 0.00057 -0.00063
Sr1 0.00077 -0.00014 0.00128
Sr2 -0.03780 0.00082 0.01151
Sr3 0.00120 -0.00160 0.00080
Sr4 -0.00058 0.00523 -0.00042
Cd1 -0.03806 -0.00013 -0.00999
Cd2 0.00009 -0.00630 0.00017
Cd3 0.00099 0.00099 -0.00262
Cd4 -0.00106 0.00193 -0.00294

Cl6 moved by 0.00644 0.01355 0.00000
Cl1 -0.00032 -0.00002 0.00036
Cl2 0.00032 0.00037 0.00034
Cl3 0.00621 0.00868 0.00126
Cl4 0.00316 -0.00164 -0.00483
Cl5 -0.00040 0.00058 0.00001
Cl6 -0.04714 -0.02296 -0.00160
Cl7 0.00105 -0.00028 0.00433
Cl8 -0.00079 0.00077 -0.00007
Cl9 0.00004 -0.00016 0.00066
Cl10 -0.00263 0.00110 -0.00055
Cl11 -0.00052 0.00044 -0.00044
Cl12 0.00047 0.00024 0.00060
Cl13 0.00009 0.00015 0.00055
Cl14 0.00104 0.00041 -0.00075
Cl15 0.00000 0.00039 0.00048
Cl16 -0.00011 0.00084 -0.00018
Cl17 0.00141 -0.00153 -0.00019
Cl18 0.00037 0.00098 -0.00033
Cl19 0.00079 -0.00164 -0.00091
Cl20 0.00038 -0.00032 0.00054
Cl21 -0.00085 0.00113 0.00037
Cl22 0.00258 0.00009 0.00163
Cl23 -0.00021 -0.00059 -0.00124
Cl24 0.00208 -0.00055 -0.00078
Cl25 -0.00067 -0.00042 -0.00068
Cl26 0.00133 -0.00008 0.00107
Cl27 0.00024 -0.00015 0.00039
Cl28 0.00373 0.00379 -0.00020
Cl29 -0.00001 0.00003 -0.00042
Cl30 -0.00145 0.00012 -0.00038
Cl31 -0.00024 0.00000 -0.00033
Cl32 -0.00007 -0.00053 0.00008
Cl33 0.00064 -0.00012 0.00019
Cl34 0.00001 0.00076 -0.00083
Cl35 -0.00115 0.00035 0.00010
Cl36 -0.00042 0.00131 0.00098
Ca1 -0.00146 0.00020 0.00086
Ca2 0.00054 0.00020 -0.00140
Ca3 -0.00027 0.00015 -0.00022
Ca4 0.00052 -0.00086 -0.00004
Rb1 -0.00029 -0.00077 -0.00092
Rb2 0.00018 0.00765 -0.00422
Rb3 0.00010 -0.00088 -0.00103
Rb4 -0.00011 -0.00023 0.00080
Rb5 0.00181 0.00682 0.00613
Rb6 0.00082 -0.00208 -0.00011
Rb7 -0.00076 0.00034 -0.00038
Rb8 -0.00145 -0.00012 0.00028
Rb9 -0.00078 0.00036 -0.00022
Rb10 -0.00118 0.00107 -0.00063
Rb11 -0.00149 -0.00108 -0.00065
Rb12 -0.00022 0.00031 -0.00011
Sr1 -0.00004 -0.00001 -0.00117
Sr2 0.01363 0.00021 -0.00360
Sr3 0.00158 -0.00137 0.00067
Sr4 -0.00064 -0.00325 -0.00047
Cd1 0.01875 0.00039 0.00549
Cd2 0.00063 -0.00199 0.00035
Cd3 0.00043 0.00109 -0.00015
Cd4 0.00074 0.00229 0.00144

Cl6 moved by -0.00644 -0.01355 0.00000
Cl1 0.00002 0.00034 0.00048
Cl2 0.00021 0.00006 0.00007
Cl3 -0.00585 -0.00932 -0.00203
Cl4 -0.00381 0.00054 0.00460
Cl5 -0.00147 0.00077 0.00032
Cl6 0.04628 0.02115 0.00310
Cl7 -0.00011 0.00211 -0.00458
Cl8 -0.00020 0.00087 0.00001
Cl9 0.00000 -0.00002 0.00012
Cl10 0.00128 0.00090 0.00022
Cl11 -0.00094 0.00011 -0.00110
Cl12 0.00048 0.00057 0.00056
Cl13 0.00007 -0.00015 0.00068
Cl14 0.00100 -0.00079 -0.00015
Cl15 0.00011 0.00005 0.00051
Cl16 0.00059 -0.00023 0.00000
Cl17 0.00136 -0.00167 -0.00012
Cl18 0.00013 -0.00054 -0.00030
Cl19 0.00053 -0.00206 -0.00024
Cl20 0.00040 0.00001 0.00062
Cl21 0.00185 0.00169 -0.00010
Cl22 -0.00102 0.00150 -0.00195
Cl23 0.00113 0.00079 -0.00130
Cl24 -0.00255 0.00022 -0.00032
Cl25 -0.00062 0.00066 0.00242
Cl26 0.00062 0.00007 0.00115
Cl27 0.00028 -0.00002 0.00051
Cl28 -0.00341 -0.00399 0.00163
Cl29 0.00058 0.00072 -0.00061
Cl30 -0.00153 -0.00009 -0.00011
Cl31 -0.00023 -0.00012 -0.00036
Cl32 -0.00010 -0.00087 -0.00009
Cl33 0.00058 -0.00130 0.00013
Cl34 -0.00073 -0.00111 -0.00063
Cl35 -0.00111 0.00025 0.00013
Cl36 -0.00001 -0.00036 0.00061
Ca1 -0.00071 0.00137 0.00094
Ca2 0.00035 -0.00065 0.00076
Ca3 -0.00037 0.00013 -0.00028
Ca4 0.00062 -0.00033 -0.00006
Rb1 -0.00141 0.00023 0.00143
Rb2 -0.00096 -0.00523 0.00350
Rb3 0.00012 -0.00080 -0.00113
Rb4 -0.00008 -0.00024 0.00079
Rb5 0.00047 -0.00729 -0.00341
Rb6 -0.00033 -0.00078 -0.00322
Rb7 0.00011 0.00019 0.00026
Rb8 0.00003 0.00002 -0.00035
Rb9 -0.00080 0.00033 -0.00036
Rb10 -0.00120 0.00103 -0.00050
Rb11 -0.00033 -0.00109 0.00015
Rb12 0.00054 0.00041 -0.00094
Sr1 0.00044 -0.00027 0.00030
Sr2 -0.01474 -0.00196 0.00467
Sr3 0.00075 -0.00086 0.00092
Sr4 -0.00022 0.00552 -0.00051
Cd1 -0.01656 -0.00210 -0.00425
Cd2 0.00003 -0.00075 0.00006
Cd3 0.00074 0.00091 -0.00154
Cd4 -0.00031 0.00148 -0.00115

Cl6 moved by 0.00473 0.00003 0.01423
Cl1 0.00008 -0.00022 0.00082
Cl2 0.00037 0.00070 0.00067
Cl3 0.00250 0.00498 -0.00108
Cl4 -0.00162 -0.00048 -0.00271
Cl5 -0.00049 0.00066 0.00047
Cl6 -0.03713 -0.00255 -0.02748
Cl7 0.00471 0.00109 0.01170
Cl8 -0.00085 0.00082 0.00054
Cl9 0.00022 -0.00010 0.00186
Cl10 0.00129 -0.00418 -0.00062
Cl11 -0.00052 0.00065 -0.00035
Cl12 0.00057 -0.00007 0.00106
Cl13 0.00008 -0.00009 0.00082
Cl14 0.00103 -0.00057 -0.00017
Cl15 0.00003 0.00005 0.00055
Cl16 -0.00005 0.00037 -0.00090
Cl17 0.00137 -0.00161 0.00044
Cl18 0.00024 0.00014 -0.00059
Cl19 0.00038 -0.00197 -0.00033
Cl20 0.00034 0.00001 0.00090
Cl21 0.00059 0.00070 -0.00081
Cl22 0.00403 0.00080 0.00109
Cl23 -0.00018 0.00005 0.00246
Cl24 0.00044 -0.00018 -0.00124
Cl25 -0.00199 0.00015 0.00184
Cl26 0.00130 -0.00001 0.00148
Cl27 0.00013 -0.00007 0.00163
Cl28 0.00035 0.00079 -0.00039
Cl29 -0.00001 0.00047 -0.00027
Cl30 -0.00155 -0.00015 0.00007
Cl31 -0.00023 -0.00004 -0.00009
Cl32 -0.00009 -0.00063 0.00023
Cl33 0.00066 -0.00049 0.00011
Cl34 -0.00015 0.00024 -0.00127
Cl35 -0.00111 0.00030 0.00068
Cl36 0.00003 0.00013 0.00025
Ca1 -0.00099 0.00064 0.00049
Ca2 -0.00045 -0.00024 -0.00237
Ca3 -0.00032 0.00030 -0.00080
Ca4 0.00058 -0.00076 -0.00057
Rb1 -0.00037 -0.00158 -0.00036
Rb2 0.00013 -0.00227 0.00315
Rb3 0.00013 -0.00087 -0.00161
Rb4 -0.00009 -0.00021 0.00027
Rb5 0.00167 0.00440 0.00590
Rb6 0.00075 -0.00001 -0.00233
Rb7 -0.00067 0.00007 -0.00001
Rb8 -0.00118 0.00029 0.00041
Rb9 -0.00081 0.00047 -0.00088
Rb10 -0.00120 0.00094 -0.00118
Rb11 -0.00137 -0.00141 0.00025
Rb12 -0.00026 0.00059 -0.00046
Sr1 -0.00045 -0.00015 -0.00317
Sr2 -0.00156 -0.00091 0.00301
Sr3 0.00108 -0.00102 0.00045
Sr4 -0.00035 -0.00026 0.00039
Cd1 0.02809 -0.00103 0.00955
Cd2 0.00036 0.00041 0.00108
Cd3 0.00078 0.00099 -0.00226
Cd4 0.00171 0.00191 -0.00031

Cl6 moved by -0.00473 -0.00003 -0.01423
Cl1 -0.00039 0.00055 0.00002
Cl2 0.00017 -0.00026 -0.00026
Cl3 -0.00229 -0.00577 0.00025
Cl4 0.00097 -0.00060 0.00253
Cl5 -0.00139 0.00069 -0.00013
Cl6 0.03510 0.00078 0.02886
Cl7 -0.00362 0.00075 -0.01161
Cl8 -0.00015 0.00082 -0.00060
Cl9 -0.00019 -0.00008 -0.00108
Cl10 -0.00265 0.00611 0.00028
Cl11 -0.00094 -0.00010 -0.00119
Cl12 0.00037 0.00087 0.00010
Cl13 0.00008 0.00009 0.00042
Cl14 0.00101 0.00020 -0.00072
Cl15 0.00009 0.00040 0.00043
Cl16 0.00053 0.00025 0.00072
Cl17 0.00140 -0.00160 -0.00075
Cl18 0.00025 0.00029 -0.00004
Cl19 0.00095 -0.00173 -0.00081
Cl20 0.00045 -0.00031 0.00025
Cl21 0.00041 0.00212 0.00108
Cl22 -0.00254 0.00078 -0.00142
Cl23 0.00112 0.00016 -0.00512
Cl24 -0.00089 -0.00015 0.00013
Cl25 0.00067 0.00008 -0.00007
Cl26 0.00066 0.00000 0.00074
Cl27 0.00040 -0.00009 -0.00073
Cl28 0.00007 -0.00091 0.00179
Cl29 0.00058 0.00027 -0.00074
Cl30 -0.00143 0.00018 -0.00057
Cl31 -0.00025 -0.00008 -0.00059
Cl32 -0.00008 -0.00077 -0.00023
Cl33 0.00057 -0.00093 0.00020
Cl34 -0.00057 -0.00060 -0.00019
Cl35 -0.00115 0.00030 -0.00045
Cl36 -0.00046 0.00082 0.00134
Ca1 -0.00118 0.00092 0.00130
Ca2 0.00136 -0.00022 0.00173
Ca3 -0.00032 -0.00002 0.00030
Ca4 0.00056 -0.00044 0.00048
Rb1 -0.00134 0.00103 0.00088
Rb2 -0.00087 0.00455 -0.00369
Rb3 0.00010 -0.00081 -0.00054
Rb4 -0.00010 -0.00027 0.00132
Rb5 0.00060 -0.00475 -0.00297
Rb6 -0.00025 -0.00284 -0.00098
Rb7 0.00002 0.00045 -0.00011
Rb8 -0.00024 -0.00039 -0.00048
Rb9 -0.00078 0.00021 0.00030
Rb10 -0.00119 0.00116 0.00005
Rb11 -0.00045 -0.00075 -0.00075
Rb12 0.00057 0.00014 -0.00058
Sr1 0.00084 -0.00014 0.00228
Sr2 0.00089 -0.00101 -0.00213
Sr3 0.00125 -0.00121 0.00114
Sr4 -0.00052 0.00253 -0.00137
Cd1 -0.02523 -0.00043 -0.00851
Cd2 0.00029 -0.00313 -0.00067
Cd3 0.00040 0.00101 0.00057
Cd4 -0.00130 0.00186 0.00058

Cl7 moved by 0.01500 0.00000 0.00000
Cl1 -0.00014 0.00020 0.00042
Cl2 -0.00028 0.00091 0.00059
Cl3 -0.00068 0.00181 -0.00154
Cl4 -0.00061 -0.00055 -0.00013
Cl5 -0.00094 0.00068 0.00005
Cl6 0.00104 -0.00090 0.00452
Cl7 -0.02560 -0.00055 0.00181
Cl8 -0.00053 0.00080 -0.00149
Cl9 0.00024 -0.00011 0.00123
Cl10 -0.00136 -0.00138 -0.00111
Cl11 -0.00073 0.00023 -0.00076
Cl12 -0.00012 -0.00028 0.00098
Cl13 0.00003 0.00039 0.00041
Cl14 0.00102 -0.00022 -0.00046
Cl15 0.00024 -0.00026 0.00067
Cl16 0.00020 0.00021 -0.00020
Cl17 0.00138 -0.00165 -0.00021
Cl18 0.00015 0.00057 -0.00006
Cl19 0.00065 -0.00181 -0.00061
Cl20 0.00078 -0.00022 0.00038
Cl21 0.00094 0.00141 0.00033
Cl22 0.00110 0.00078 -0.00025
Cl23 0.00045 0.00010 -0.00111
Cl24 0.00893 0.00003 -0.00438
Cl25 0.00496 0.00006 0.00007
Cl26 0.00394 0.00002 0.00243
Cl27 0.00047 -0.00007 0.00062
Cl28 0.00073 -0.00003 0.00091
Cl29 0.00027 0.00034 -0.00055
Cl30 -0.00108 0.00006 -0.00047
Cl31 -0.00025 -0.00014 -0.00041
Cl32 -0.00009 -0.00072 -0.00004
Cl33 0.00057 -0.00089 0.00022
Cl34 -0.00034 -0.00009 -0.00076
Cl35 -0.00111 0.00037 0.00005
Cl36 -0.00015 0.00037 0.00084
Ca1 -0.00108 0.00079 0.00097
Ca2 0.00049 -0.00023 -0.00047
Ca3 -0.00026 0.00051 -0.00008
Ca4 0.00048 -0.00098 0.00013
Rb1 0.00154 -0.00245 -0.00008
Rb2 -0.00028 0.00129 -0.00035
Rb3 0.00016 -0.00071 -0.00090
Rb4 0.00000 -0.00036 0.00095
Rb5 0.00121 -0.00031 0.00138
Rb6 0.00371 0.00214 -0.00202
Rb7 -0.00147 -0.00108 -0.00024
Rb8 -0.00078 -0.00021 0.00016
Rb9 -0.00089 0.00021 -0.00034
Rb10 -0.00129 0.00119 -0.00063
Rb11 -0.00099 -0.00092 -0.00003
Rb12 -0.00099 0.00190 -0.00065
Sr1 0.00448 -0.00002 0.01192
Sr2 -0.00352 -0.00093 -0.00040
Sr3 0.00116 -0.00113 0.00088
Sr4 -0.00049 0.00065 -0.00077
Cd1 0.00568 -0.00103 -0.01192
Cd2 0.00041 -0.00070 -0.00010
Cd3 -0.00162 0.00098 0.00031
Cd4 0.00026 0.00189 0.00027

Cl7 moved by -0.01500 0.00000 0.00000
Cl1 -0.00016 0.00012 0.00042
Cl2 0.00081 -0.00049 -0.00019
Cl3 0.00086 -0.00266 0.00074
Cl4 -0.00003 -0.00053 -0.00010
Cl5 -0.00094 0.00068 0.00028
Cl6 -0.00157 -0.00093 -0.00338
Cl7 0.02702 0.00244 -0.00182
Cl8 -0.00047 0.00084 0.00145
Cl9 -0.00021 -0.00007 -0.00047
Cl10 -0.00002 0.00337 0.00080
Cl11 -0.00073 0.00032 -0.00077
Cl12 0.00106 0.00109 0.00018
Cl13 0.00013 -0.00040 0.00082
Cl14 0.00102 -0.00016 -0.00043
Cl15 -0.00012 0.00071 0.00032
Cl16 0.00029 0.00041 0.00002
Cl17 0.00139 -0.00155 -0.00009
Cl18 0.00034 -0.00014 -0.00058
Cl19 0.00067 -0.00188 -0.00053
Cl20 0.00001 -0.00008 0.00078
Cl21 0.00005 0.00143 -0.00006
Cl22 0.00047 0.00079 -0.00007
Cl23 0.00047 0.00011 -0.00145
Cl24 -0.00922 -0.00035 0.00316
Cl25 -0.00645 0.00018 0.00171
Cl26 -0.00195 -0.00003 -0.00017
Cl27 0.00006 -0.00009 0.00029
Cl28 -0.00032 -0.00012 0.00049
Cl29 0.00029 0.00040 -0.00047
Cl30 -0.00189 -0.00004 -0.00002
Cl31 -0.00022 0.00002 -0.00028
Cl32 -0.00008 -0.00068 0.00003
Cl33 0.00066 -0.00054 0.00009
Cl34 -0.00037 -0.00027 -0.00070
Cl35 -0.00114 0.00023 0.00019
Cl36 -0.00028 0.00058 0.00074
Ca1 -0.00108 0.00077 0.00083
Ca2 0.00040 -0.00023 -0.00017
Ca3 -0.00038 -0.00025 -0.00042
Ca4 0.00065 -0.00021 -0.00023
Rb1 -0.00331 0.00204 0.00061
Rb2 -0.00047 0.00083 -0.00012
Rb3 0.00006 -0.00098 -0.00125
Rb4 -0.00019 -0.00011 0.00063
Rb5 0.00104 0.00016 0.00164
Rb6 -0.00330 -0.00517 -0.00129
Rb7 0.00083 0.00159 0.00013
Rb8 -0.00064 0.00010 -0.00023
Rb9 -0.00069 0.00047 -0.00025
Rb10 -0.00109 0.00092 -0.00050
Rb11 -0.00083 -0.00124 -0.00046
Rb12 0.00131 -0.00116 -0.00040
Sr1 -0.00425 -0.00027 -0.01284
Sr2 0.00258 -0.00097 0.00141
Sr3 0.00117 -0.00110 0.00071
Sr4 -0.00037 0.00163 -0.00021
Cd1 -0.00409 -0.00043 0.01293
Cd2 0.00025 -0.00204 0.00052
Cd3 0.00279 0.00102 -0.00203
Cd4 0.00017 0.00188 0.00002

Cl7 moved by 0.00644 0.01355 0.00000
Cl1 -0.00015 0.00020 0.00046
Cl2 0.00058 0.00207 0.00259
Cl3 0.00090 0.00466 -0.00516
Cl4 -0.00043 -0.00088 -0.00017
Cl5 -0.00094 0.00062 0.00013
Cl6 0.00048 -0.00218 0.00241
Cl7 -0.01184 -0.01878 0.00001
Cl8 -0.00060 0.00024 -0.00058
Cl9 0.00014 -0.00018 0.00090
Cl10 -0.00202 0.00438 0.00298
Cl11 -0.00074 0.00025 -0.00079
Cl12 -0.00027 0.00155 -0.00149
Cl13 0.00038 0.00087 0.00029
Cl14 0.00099 -0.00013 -0.00044
Cl15 -0.00030 0.00096 0.00041
Cl16 0.00032 0.00061 0.00028
Cl17 0.00141 -0.00140 -0.00038
Cl18 0.00064 0.00112 -0.00003
Cl19 0.00065 -0.00184 -0.00063
Cl20 0.00039 -0.00009 0.00066
Cl21 0.00050 0.00157 0.00002
Cl22 0.00093 0.00070 -0.00018
Cl23 0.00046 0.00004 -0.00119
Cl24 0.00358 -0.00136 -0.00221
Cl25 0.00169 -0.00073 0.00051
Cl26 0.00228 -0.00055 0.00166
Cl27 0.00034 -0.00015 0.00055
Cl28 0.00060 0.00012 0.00098
Cl29 0.00027 0.00031 -0.00048
Cl30 -0.00116 0.00006 -0.00050
Cl31 -0.00062 0.00030 -0.00032
Cl32 -0.00009 -0.00065 -0.00001
Cl33 0.00074 0.00003 0.00021
Cl34 -0.00027 0.00014 -0.00096
Cl35 -0.00105 0.00057 0.00030
Cl36 -0.00081 0.00093 0.00081
Ca1 -0.00101 0.00069 0.00112
Ca2 0.00047 -0.00013 -0.00044
Ca3 -0.00005 -0.00105 -0.00013
Ca4 0.00025 -0.00212 -0.00005
Rb1 -0.00196 0.00293 0.00058
Rb2 -0.00008 0.00117 -0.00001
Rb3 0.00028 -0.00079 -0.00121
Rb4 -0.00023 -0.00025 0.00107
Rb5 0.00094 -0.00014 0.00117
Rb6 0.00522 0.00586 -0.00219
Rb7 -0.00216 -0.00098 -0.00013
Rb8 -0.00102 -0.00012 0.00026
Rb9 -0.00102 0.00028 -0.00049
Rb10 -0.00107 0.00113 -0.00043
Rb11 -0.00072 -0.00096 -0.00041
Rb12 0.00117 0.00032 -0.00054
Sr1 0.00204 0.00179 0.00503
Sr2 -0.00176 -0.00049 0.00019
Sr3 0.00122 -0.00122 0.00056
Sr4 -0.00071 -0.00081 -0.00055
Cd1 0.00274 0.00110 -0.00406
Cd2 0.00056 -0.00293 0.00019
Cd3 -0.00031 0.00131 -0.00036
Cd4 0.00024 0.00199 0.00018

Cl7 moved by -0.00644 -0.01355 0.00000
Cl1 -0.00015 0.00012 0.00037
Cl2 -0.00005 -0.00162 -0.00214
Cl3 -0.00069 -0.00542 0.00424
Cl4 -0.00021 -0.00020 -0.00006
Cl5 -0.00094 0.00073 0.00020
Cl6 -0.00099 0.00036 -0.00120
Cl7 0.01345 0.02120 -0.00016
Cl8 -0.00039 0.00140 0.00053
Cl9 -0.00011 0.00000 -0.00014
Cl10 0.00068 -0.00243 -0.00335
Cl11 -0.00072 0.00030 -0.00075
Cl12 0.00123 -0.00075 0.00268
Cl13 -0.00022 -0.00088 0.00095
Cl14 0.00105 -0.00024 -0.00045
Cl15 0.00042 -0.00051 0.00058
Cl16 0.00017 0.00000 -0.00046
Cl17 0.00136 -0.00181 0.00008
Cl18 -0.00015 -0.00069 -0.00060
Cl19 0.00067 -0.00186 -0.00052
Cl20 0.00040 -0.00022 0.00049
Cl21 0.00050 0.00126 0.00025
Cl22 0.00064 0.00087 -0.00014
Cl23 0.00047 0.00016 -0.00137
Cl24 -0.00407 0.00101 0.00111
Cl25 -0.00300 0.00098 0.00124
Cl26 -0.00033 0.00054 0.00056
Cl27 0.00018 -0.00001 0.00036
Cl28 -0.00020 -0.00025 0.00042
Cl29 0.00029 0.00043 -0.00054
Cl30 -0.00182 -0.00002 0.00001
Cl31 0.00015 -0.00042 -0.00037
Cl32 -0.00008 -0.00075 0.00000
Cl33 0.00048 -0.00146 0.00010
Cl34 -0.00045 -0.00049 -0.00050
Cl35 -0.00120 0.00004 -0.00006
Cl36 0.00038 0.00001 0.00077
Ca1 -0.00115 0.00087 0.00068
Ca2 0.00042 -0.00033 -0.00020
Ca3 -0.00060 0.00133 -0.00037
Ca4 0.00089 0.00092 -0.00006
Rb1 0.00016 -0.00339 -0.00006
Rb2 -0.00066 0.00096 -0.00046
Rb3 -0.00006 -0.00089 -0.00095
Rb4 0.00004 -0.00023 0.00051
Rb5 0.00131 -0.00002 0.00185
Rb6 -0.00514 -0.00928 -0.00109
Rb7 0.00150 0.00150 0.00001
Rb8 -0.00040 0.00002 -0.00033
Rb9 -0.00056 0.00041 -0.00010
Rb10 -0.00131 0.00096 -0.00070
Rb11 -0.00111 -0.00120 -0.00009
Rb12 -0.00086 0.00040 -0.00051
Sr1 -0.00174 -0.00214 -0.00612
Sr2 0.00084 -0.00142 0.00081
Sr3 0.00111 -0.00101 0.00102
Sr4 -0.00015 0.00308 -0.00042
Cd1 -0.00107 -0.00262 0.00535
Cd2 0.00009 0.00020 0.00023
Cd3 0.00149 0.00069 -0.00134
Cd4 0.00019 0.00178 0.00011

Cl7 moved by 0.00473 0.00003 0.01423
Cl1 -0.00017 0.00044 0.00133
Cl2 0.00069 0.00465 0.00147
Cl3 -0.00150 -0.00905 0.00275
Cl4 -0.00042 -0.00052 0.00113
Cl5 -0.00136 0.00069 0.00119
Cl6 0.01004 -0.00100 0.01001
Cl7 -0.00693 -0.00029 -0.10041
Cl8 -0.00442 0.00086 0.00182
Cl9 0.00105 -0.00022 0.00735
Cl10 -0.00213 0.00982 0.00201
Cl11 -0.00072 -0.00001 0.00013
Cl12 0.00088 -0.00410 0.00198
Cl13 0.00010 0.00010 0.00002
Cl14 0.00099 -0.00026 0.00022
Cl15 0.00001 0.00024 -0.00167
Cl16 0.00034 0.00072 0.00122
Cl17 0.00142 -0.00183 0.00074
Cl18 0.00039 0.00034 -0.00097
Cl19 0.00063 -0.00189 0.00026
Cl20 0.00041 0.00040 0.00020
Cl21 0.00067 0.00075 -0.00032
Cl22 0.00111 0.00081 0.00138
Cl23 0.00076 0.00011 0.00009
Cl24 -0.00748 -0.00036 -0.00132
Cl25 0.00045 0.00013 -0.00277
Cl26 0.00568 -0.00001 0.00128
Cl27 0.00020 -0.00004 0.00221
Cl28 0.00043 0.00028 0.00028
Cl29 0.00025 0.00040 0.00032
Cl30 -0.00146 -0.00057 -0.00056
Cl31 -0.00025 -0.00010 -0.00045
Cl32 -0.00007 -0.00070 0.00064
Cl33 0.00060 -0.00069 -0.00160
Cl34 -0.00030 -0.00041 0.00029
Cl35 -0.00116 0.00053 0.00103
Cl36 -0.00048 0.00062 0.00074
Ca1 -0.00111 0.00096 -0.00078
Ca2 0.00082 -0.00027 -0.00382
Ca3 -0.00036 0.00179 0.00071
Ca4 0.00061 -0.00220 0.00072
Rb1 0.00021 -0.00144 0.00248
Rb2 -0.00068 0.00184 -0.00165
Rb3 0.00047 -0.00136 -0.00208
Rb4 0.00029 0.00028 -0.00021
Rb5 0.00087 -0.00085 0.00022
Rb6 0.00151 0.00010 0.00069
Rb7 -0.00100 -0.00036 0.00216
Rb8 -0.00034 0.00010 -0.00093
Rb9 -0.00130 -0.00016 -0.00114
Rb10 -0.00170 0.00156 -0.00145
Rb11 -0.00056 -0.00128 -0.00117
Rb12 -0.00045 0.00103 0.00169
Sr1 0.01103 0.00054 0.04324
Sr2 -0.00219 -0.00083 0.00216
Sr3 0.00123 -0.00126 -0.00098
Sr4 -0.00044 0.00283 0.00053
Cd1 -0.00626 -0.00013 0.02856
Cd2 0.00022 -0.00365 0.00133
Cd3 0.00061 0.00095 0.00021
Cd4 0.00027 0.00191 -0.00254

Cl7 moved by -0.00473 -0.00003 -0.01423
Cl1 -0.00013 -0.00012 -0.00048
Cl2 -0.00016 -0.00417 -0.00107
Cl3 0.00173 0.00835 -0.00358
Cl4 -0.00022 -0.00056 -0.00129
Cl5 -0.00052 0.00066 -0.00085
Cl6 -0.01088 -0.00082 -0.00911
Cl7 0.00629 0.00212 0.09948
Cl8 0.00338 0.00078 -0.00187
Cl9 -0.00099 0.00003 -0.00645
Cl10 0.00078 -0.00796 -0.00233
Cl11 -0.00075 0.00056 -0.00166
Cl12 0.00006 0.00486 -0.00082
Cl13 0.00006 -0.00010 0.00120
Cl14 0.00105 -0.00012 -0.00111
Cl15 0.00011 0.00020 0.00266
Cl16 0.00014 -0.00010 -0.00140
Cl17 0.00135 -0.00138 -0.00104
Cl18 0.00010 0.00010 0.00034
Cl19 0.00070 -0.00181 -0.00140
Cl20 0.00037 -0.00071 0.00094
Cl21 0.00032 0.00209 0.00060
Cl22 0.00045 0.00076 -0.00169
Cl23 0.00018 0.00009 -0.00264
Cl24 0.00700 0.00003 0.00027
Cl25 -0.00169 0.00010 0.00452
Cl26 -0.00367 0.00001 0.00093
Cl27 0.00032 -0.00012 -0.00131
Cl28 -0.00002 -0.00041 0.00113
Cl29 0.00032 0.00034 -0.00133
Cl30 -0.00151 0.00059 0.00006
Cl31 -0.00022 -0.00002 -0.00024
Cl32 -0.00010 -0.00070 -0.00065
Cl33 0.00062 -0.00074 0.00191
Cl34 -0.00041 0.00005 -0.00174
Cl35 -0.00110 0.00007 -0.00080
Cl36 0.00006 0.00033 0.00084
Ca1 -0.00105 0.00060 0.00257
Ca2 0.00008 -0.00018 0.00315
Ca3 -0.00028 -0.00150 -0.00120
Ca4 0.00052 0.00099 -0.00080
Rb1 -0.00192 0.00091 -0.00195
Rb2 -0.00007 0.00027 0.00118
Rb3 -0.00024 -0.00033 -0.00008
Rb4 -0.00048 -0.00075 0.00180
Rb5 0.00138 0.00071 0.00279
Rb6 -0.00100 -0.00296 -0.00400
Rb7 0.00037 0.00089 -0.00227
Rb8 -0.00108 -0.00021 0.00085
Rb9 -0.00029 0.00083 0.00056
Rb10 -0.00069 0.00055 0.00032
Rb11 -0.00127 -0.00089 0.00067
Rb12 0.00078 -0.00031 -0.00273
Sr1 -0.00986 -0.00077 -0.04105
Sr2 0.00129 -0.00107 -0.00121
Sr3 0.00110 -0.00097 0.00256
Sr4 -0.00042 -0.00056 -0.00153
Cd1 0.00895 -0.00138 -0.02973
Cd2 0.00044 0.00093 -0.00093
Cd3 0.00056 0.00105 -0.00188
Cd4 0.00016 0.00186 0.00282

Cl8 moved by 0.01500 0.00000 0.00000
Cl1 -0.00013 0.00054 0.00076
Cl2 0.00206 0.00491 -0.00044
Cl3 0.00013 -0.00005 -0.00066
Cl4 -0.00037 -0.00054 -0.00028
Cl5 -0.00258 0.00072 0.00034
Cl6 -0.00101 -0.00090 0.00047
Cl7 0.00044 0.00082 -0.00421
Cl8 -0.10978 0.00107 -0.00039
Cl9 0.00436 -0.00020 0.00486
Cl10 -0.00064 0.00058 -0.00038
Cl11 -0.00072 -0.00014 -0.00042
Cl12 0.00219 -0.00428 -0.00002
Cl13 0.00024 -0.00008 0.00064
Cl14 0.00102 -0.00022 -0.00043
Cl15 0.00002 -0.00029 0.00052
Cl16 0.00024 0.00030 -0.00011
Cl17 0.00142 -0.00216 -0.00022
Cl18 0.00025 0.00020 -0.00034
Cl19 0.00051 -0.00249 -0.00089
Cl20 0.00394 -0.00939 0.00202
Cl21 0.00054 0.00101 0.00031
Cl22 0.00083 0.00081 0.00051
Cl23 0.00181 0.00015 -0.00164
Cl24 0.00066 -0.00013 -0.00066
Cl25 0.00074 0.00007 0.01193
Cl26 0.00705 -0.00009 0.00051
Cl27 0.00862 -0.00043 -0.01117
Cl28 0.00027 0.00031 0.00091
Cl29 0.00012 0.00099 -0.00084
Cl30 0.00221 0.00992 0.00094
Cl31 -0.00011 0.00005 -0.00035
Cl32 -0.00007 -0.00072 0.00000
Cl33 0.00062 -0.00015 0.00026
Cl34 -0.00036 -0.00021 -0.00075
Cl35 -0.00122 0.00072 0.00005
Cl36 -0.00020 0.00045 0.00078
Ca1 -0.00110 0.00131 0.00086
Ca2 0.00072 -0.00025 -0.00298
Ca3 -0.00011 0.00442 -0.00023
Ca4 0.00080 -0.00495 -0.00010
Rb1 0.00062 -0.00049 0.00064
Rb2 -0.00040 0.00111 -0.00017
Rb3 0.00165 -0.00189 -0.00185
Rb4 0.00154 0.00032 0.00039
Rb5 0.00110 -0.00012 0.00156
Rb6 0.00163 -0.00121 -0.00129
Rb7 -0.00136 0.00010 0.00000
Rb8 -0.00068 -0.00005 -0.00002
Rb9 -0.00239 0.00040 -0.00043
Rb10 -0.00278 0.00100 -0.00063
Rb11 -0.00089 -0.00108 -0.00023
Rb12 -0.00079 0.00057 -0.00038
Sr1 0.03720 -0.00027 -0.01133
Sr2 -0.00104 -0.00095 -0.00130
Sr3 0.00118 -0.00159 0.00076
Sr4 -0.00042 0.00079 -0.00047
Cd1 0.00046 -0.00069 0.00238
Cd2 0.00032 -0.00098 0.00024
Cd3 0.04010 0.00147 0.00967
Cd4 0.00150 0.00183 0.00331

Cl8 moved by -0.01500 0.00000 0.00000
Cl1 -0.00017 -0.00022 0.00008
Cl2 -0.00153 -0.00444 0.00084
Cl3 0.00006 -0.00076 -0.00016
Cl4 -0.00027 -0.00054 0.00005
Cl5 0.00072 0.00063 -0.00005
Cl6 0.00045 -0.00093 0.00072
Cl7 0.00050 0.00102 0.00399
Cl8 0.10994 0.00065 0.00241
Cl9 -0.00425 0.00002 -0.00401
Cl10 -0.00073 0.00136 0.00005
Cl11 -0.00075 0.00068 -0.00111
Cl12 -0.00125 0.00505 0.00118
Cl13 -0.00008 0.00008 0.00060
Cl14 0.00102 -0.00016 -0.00046
Cl15 0.00010 0.00073 0.00047
Cl16 0.00025 0.00031 -0.00007
Cl17 0.00135 -0.00105 -0.00008
Cl18 0.00024 0.00024 -0.00029
Cl19 0.00082 -0.00119 -0.00026
Cl20 -0.00318 0.00924 -0.00089
Cl21 0.00045 0.00183 -0.00004
Cl22 0.00073 0.00076 -0.00082
Cl23 -0.00090 0.00005 -0.00090
Cl24 -0.00112 -0.00019 -0.00044
Cl25 -0.00201 0.00016 -0.01031
Cl26 -0.00490 0.00009 0.00174
Cl27 -0.00828 0.00027 0.01235
Cl28 0.00014 -0.00045 0.00050
Cl29 0.00045 -0.00026 -0.00018
Cl30 -0.00522 -0.01006 -0.00145
Cl31 -0.00036 -0.00018 -0.00033
Cl32 -0.00010 -0.00069 -0.00001
Cl33 0.00060 -0.00128 0.00006
Cl34 -0.00036 -0.00014 -0.00071
Cl35 -0.00103 -0.00012 0.00020
Cl36 -0.00022 0.00050 0.00080
Ca1 -0.00107 0.00025 0.00094
Ca2 0.00020 -0.00020 0.00232
Ca3 -0.00053 -0.00414 -0.00028
Ca4 0.00033 0.00375 0.00000
Rb1 -0.00233 -0.00004 -0.00015
Rb2 -0.00035 0.00101 -0.00030
Rb3 -0.00142 0.00021 -0.00031
Rb4 -0.00173 -0.00080 0.00118
Rb5 0.00115 -0.00002 0.00146
Rb6 -0.00113 -0.00166 -0.00205
Rb7 0.00071 0.00042 -0.00011
Rb8 -0.00074 -0.00005 -0.00005
Rb9 0.00080 0.00027 -0.00016
Rb10 0.00039 0.00111 -0.00051
Rb11 -0.00093 -0.00108 -0.00026
Rb12 0.00109 0.00017 -0.00067
Sr1 -0.03419 -0.00003 0.00952
Sr2 0.00012 -0.00095 0.00229
Sr3 0.00115 -0.00064 0.00083
Sr4 -0.00045 0.00148 -0.00051
Cd1 0.00130 -0.00076 -0.00126
Cd2 0.00033 -0.00175 0.00018
Cd3 -0.04274 0.00047 -0.01256
Cd4 -0.00111 0.00194 -0.00304

Cl8 moved by 0.00644 0.01355 0.00000
Cl1 0.00001 0.00031 0.00072
Cl2 0.00327 0.00382 -0.00059
Cl3 0.00014 -0.00029 -0.00056
Cl4 -0.00034 -0.00060 -0.00018
Cl5 -0.00161 0.00001 0.00024
Cl6 -0.00060 -0.00096 0.00055
Cl7 0.00045 0.00030 -0.00181
Cl8 -0.04728 -0.02003 -0.00192
Cl9 0.00182 -0.00088 0.00226
Cl10 -0.00069 0.00080 -0.00021
Cl11 -0.00095 0.00011 -0.00085
Cl12 -0.00098 0.00012 0.00086
Cl13 -0.00001 0.00083 0.00065
Cl14 0.00100 -0.00005 -0.00052
Cl15 -0.00001 0.00040 0.00045
Cl16 0.00026 0.00036 -0.00009
Cl17 0.00105 -0.00112 -0.00009
Cl18 0.00022 0.00036 -0.00028
Cl19 0.00037 -0.00220 -0.00047
Cl20 -0.00164 -0.00019 0.00020
Cl21 0.00048 0.00124 0.00015
Cl22 0.00081 0.00073 0.00013
Cl23 0.00102 0.00004 -0.00143
Cl24 0.00015 -0.00023 -0.00059
Cl25 -0.00003 -0.00123 0.00578
Cl26 0.00353 -0.00048 0.00085
Cl27 0.00378 -0.00148 -0.00453
Cl28 0.00026 0.00009 0.00085
Cl29 0.00041 0.00057 -0.00086
Cl30 0.00388 0.00875 0.00114
Cl31 -0.00001 0.00100 -0.00054
Cl32 -0.00001 -0.00005 0.00033
Cl33 0.00070 -0.00003 0.00030
Cl34 -0.00038 -0.00013 -0.00070
Cl35 -0.00086 0.00120 0.00006
Cl36 -0.00019 0.00052 0.00076
Ca1 -0.00069 0.00057 0.00086
Ca2 0.00056 0.00017 -0.00142
Ca3 0.00000 -0.00065 -0.00029
Ca4 0.00044 -0.00512 -0.00023
Rb1 -0.00022 -0.00100 0.00189
Rb2 -0.00038 0.00107 -0.00023
Rb3 0.00023 0.00554 0.00291
Rb4 0.00040 0.00572 -0.00286
Rb5 0.00112 -0.00012 0.00154
Rb6 0.00086 -0.00196 -0.00290
Rb7 -0.00071 0.00022 0.00036
Rb8 -0.00070 -0.00003 -0.00010
Rb9 -0.00140 0.00033 -0.00068
Rb10 -0.00197 0.00098 -0.00021
Rb11 -0.00091 -0.00106 -0.00018
Rb12 -0.00029 0.00045 -0.00083
Sr1 0.01543 0.00149 -0.00492
Sr2 -0.00071 -0.00082 -0.00028
Sr3 0.00076 -0.00170 0.00088
Sr4 -0.00047 0.00084 -0.00050
Cd1 0.00071 -0.00063 0.00131
Cd2 0.00039 -0.00132 0.00025
Cd3 0.01876 0.00308 0.00403
Cd4 0.00077 0.00229 0.00148

Cl8 moved by -0.00644 -0.01355 0.00000
Cl1 -0.00031 0.00001 0.00012
Cl2 -0.00266 -0.00334 0.00097
Cl3 0.00006 -0.00052 -0.00026
Cl4 -0.00030 -0.00048 -0.00005
Cl5 -0.00026 0.00135 0.00007
Cl6 0.00003 -0.00087 0.00064
Cl7 0.00051 0.00154 0.00161
Cl8 0.04660 0.02168 0.00164
Cl9 -0.00178 0.00069 -0.00147
Cl10 -0.00068 0.00115 -0.00011
Cl11 -0.00051 0.00044 -0.00069
Cl12 0.00192 0.00069 0.00031
Cl13 0.00017 -0.00083 0.00058
Cl14 0.00104 -0.00033 -0.00037
Cl15 0.00013 0.00004 0.00055
Cl16 0.00023 0.00025 -0.00009
Cl17 0.00172 -0.00209 -0.00022
Cl18 0.00027 0.00008 -0.00035
Cl19 0.00095 -0.00150 -0.00068
Cl20 0.00241 -0.00017 0.00095
Cl21 0.00051 0.00159 0.00013
Cl22 0.00076 0.00084 -0.00044
Cl23 -0.00010 0.00017 -0.00113
Cl24 -0.00061 -0.00010 -0.00050
Cl25 -0.00125 0.00148 -0.00398
Cl26 -0.00157 0.00049 0.00137
Cl27 -0.00325 0.00133 0.00543
Cl28 0.00015 -0.00022 0.00056
Cl29 0.00015 0.00017 -0.00016
Cl30 -0.00700 -0.00889 -0.00168
Cl31 -0.00048 -0.00113 -0.00014
Cl32 -0.00016 -0.00135 -0.00034
Cl33 0.00052 -0.00140 0.00001
Cl34 -0.00033 -0.00023 -0.00076
Cl35 -0.00139 -0.00060 0.00018
Cl36 -0.00023 0.00043 0.00082
Ca1 -0.00147 0.00099 0.00093
Ca2 0.00034 -0.00063 0.00078
Ca3 -0.00063 0.00093 -0.00020
Ca4 0.00070 0.00392 0.00014
Rb1 -0.00148 0.00046 -0.00138
Rb2 -0.00037 0.00105 -0.00024
Rb3 -0.00007 -0.00693 -0.00482
Rb4 -0.00056 -0.00648 0.00468
Rb5 0.00113 -0.00003 0.00148
Rb6 -0.00036 -0.00091 -0.00042
Rb7 0.00006 0.00031 -0.00048
Rb8 -0.00072 -0.00007 0.00003
Rb9 -0.00019 0.00036 0.00009
Rb10 -0.00041 0.00111 -0.00092
Rb11 -0.00092 -0.00110 -0.00032
Rb12 0.00060 0.00028 -0.00022
Sr1 -0.01477 -0.00192 0.00394
Sr2 -0.00022 -0.00108 0.00126
Sr3 0.00156 -0.00053 0.00070
Sr4 -0.00040 0.00143 -0.00048
Cd1 0.00105 -0.00083 -0.00020
Cd2 0.00027 -0.00141 0.00016
Cd3 -0.01809 -0.00082 -0.00589
Cd4 -0.00034 0.00149 -0.00118

Cl8 moved by 0.00473 0.00003 0.01423
Cl1 0.00006 0.00054 0.00083
Cl2 0.00040 0.00101 -0.00079
Cl3 0.00004 -0.00056 -0.00008
Cl4 -0.00046 -0.00057 0.00107
Cl5 -0.00162 0.00072 0.00407
Cl6 -0.00063 -0.00090 0.00117
Cl7 -0.00092 0.00097 0.00091
Cl8 -0.03574 -0.00038 -0.02790
Cl9 0.00325 -0.00016 0.00161
Cl10 -0.00074 0.00119 0.00014
Cl11 -0.00051 -0.00010 -0.00036
Cl12 0.00059 -0.00038 -0.00040
Cl13 0.00014 -0.00002 0.00033
Cl14 0.00100 -0.00026 -0.00021
Cl15 0.00010 -0.00002 0.00042
Cl16 0.00028 0.00031 0.00054
Cl17 0.00154 -0.00196 -0.00075
Cl18 0.00024 0.00030 -0.00013
Cl19 0.00037 -0.00176 -0.00032
Cl20 0.00242 -0.00498 0.00009
Cl21 0.00059 0.00088 0.00059
Cl22 0.00099 0.00082 0.00130
Cl23 0.00092 0.00012 -0.00098
Cl24 0.00010 -0.00015 -0.00018
Cl25 0.00356 0.00008 0.01273
Cl26 0.00169 -0.00002 0.00042
Cl27 -0.00099 -0.00012 -0.00230
Cl28 0.00031 0.00040 0.00120
Cl29 0.00001 0.00026 -0.00029
Cl30 0.00057 0.00504 -0.00093
Cl31 -0.00017 0.00018 -0.00086
Cl32 -0.00003 -0.00031 0.00028
Cl33 0.00055 -0.00059 0.00011
Cl34 -0.00036 -0.00018 -0.00016
Cl35 -0.00139 0.00023 -0.00047
Cl36 -0.00023 0.00044 0.00104
Ca1 -0.00098 0.00091 0.00052
Ca2 -0.00047 -0.00024 -0.00236
Ca3 -0.00015 0.00163 0.00064
Ca4 0.00060 -0.00208 0.00079
Rb1 -0.00033 0.00116 -0.00036
Rb2 -0.00036 0.00109 -0.00078
Rb3 0.00023 0.00312 0.00268
Rb4 0.00060 -0.00363 0.00433
Rb5 0.00113 -0.00010 0.00100
Rb6 0.00076 -0.00280 -0.00228
Rb7 -0.00075 0.00050 -0.00003
Rb8 -0.00073 -0.00018 -0.00063
Rb9 -0.00125 0.00002 0.00013
Rb10 -0.00168 0.00136 -0.00006
Rb11 -0.00092 -0.00096 -0.00085
Rb12 -0.00021 0.00014 -0.00046
Sr1 -0.00108 -0.00014 0.00217
Sr2 -0.00110 -0.00095 -0.00225
Sr3 0.00110 -0.00121 0.00036
Sr4 -0.00041 0.00098 -0.00103
Cd1 0.00107 -0.00075 -0.00086
Cd2 0.00035 -0.00119 -0.00030
Cd3 0.02695 0.00134 0.00813
Cd4 0.00172 0.00188 -0.00026

Cl8 moved by -0.00473 -0.00003 -0.01423
Cl1 -0.00036 -0.00021 0.00001
Cl2 0.00012 -0.00059 0.00120
Cl3 0.00016 -0.00025 -0.00074
Cl4 -0.00019 -0.00051 -0.00129
Cl5 -0.00026 0.00064 -0.00363
Cl6 0.00007 -0.00093 0.00002
Cl7 0.00189 0.00087 -0.00112
Cl8 0.03622 0.00203 0.02767
Cl9 -0.00313 -0.00002 -0.00081
Cl10 -0.00063 0.00076 -0.00046
Cl11 -0.00095 0.00065 -0.00118
Cl12 0.00034 0.00121 0.00156
Cl13 0.00002 0.00002 0.00091
Cl14 0.00104 -0.00012 -0.00068
Cl15 0.00002 0.00046 0.00058
Cl16 0.00021 0.00031 -0.00072
Cl17 0.00123 -0.00125 0.00044
Cl18 0.00025 0.00014 -0.00050
Cl19 0.00095 -0.00194 -0.00082
Cl20 -0.00164 0.00469 0.00107
Cl21 0.00040 0.00196 -0.00032
Cl22 0.00058 0.00075 -0.00162
Cl23 0.00002 0.00009 -0.00158
Cl24 -0.00057 -0.00018 -0.00092
Cl25 -0.00500 0.00015 -0.01128
Cl26 0.00025 0.00001 0.00182
Cl27 0.00152 -0.00005 0.00315
Cl28 0.00010 -0.00055 0.00020
Cl29 0.00055 0.00048 -0.00073
Cl30 -0.00354 -0.00503 0.00045
Cl31 -0.00030 -0.00030 0.00017
Cl32 -0.00014 -0.00109 -0.00028
Cl33 0.00067 -0.00084 0.00021
Cl34 -0.00035 -0.00018 -0.00130
Cl35 -0.00086 0.00037 0.00070
Cl36 -0.00019 0.00050 0.00055
Ca1 -0.00118 0.00065 0.00128
Ca2 0.00135 -0.00022 0.00172
Ca3 -0.00049 -0.00135 -0.00114
Ca4 0.00054 0.00088 -0.00088
Rb1 -0.00138 -0.00171 0.00086
Rb2 -0.00039 0.00103 0.00031
Rb3 -0.00004 -0.00464 -0.00476
Rb4 -0.00079 0.00300 -0.00267
Rb5 0.00112 -0.00004 0.00202
Rb6 -0.00027 -0.00005 -0.00106
Rb7 0.00011 0.00002 -0.00010
Rb8 -0.00069 0.00008 0.00056
Rb9 -0.00033 0.00067 -0.00071
Rb10 -0.00071 0.00075 -0.00106
Rb11 -0.00091 -0.00120 0.00036
Rb12 0.00052 0.00059 -0.00060
Sr1 0.00121 -0.00014 -0.00293
Sr2 0.00018 -0.00096 0.00325
Sr3 0.00123 -0.00102 0.00123
Sr4 -0.00045 0.00129 0.00005
Cd1 0.00069 -0.00070 0.00197
Cd2 0.00031 -0.00154 0.00071
Cd3 -0.02686 0.00064 -0.00974
Cd4 -0.00127 0.00189 0.00057

Cl9 moved by 0.01500 0.00000 0.00000
Cl1 -0.00088 -0.00096 -0.00023
Cl2 -0.00035 -0.00043 0.00051
Cl3 0.00010 -0.00048 -0.00039
Cl4 0.00000 -0.00053 -0.00038
Cl5 0.00351 0.00055 -0.00173
Cl6 -0.00024 -0.00092 0.00080
Cl7 0.00071 0.00095 0.00091
Cl8 0.00377 0.00077 0.00187
Cl9 -0.02334 0.00034 0.00096
Cl10 -0.00069 0.00107 -0.00015
Cl11 -0.00151 0.00155 -0.00150
Cl12 -0.00017 0.00117 0.00099
Cl13 0.00007 0.00007 0.00055
Cl14 0.00102 -0.00010 -0.00037
Cl15 0.00005 0.00026 0.00043
Cl16 0.00026 0.00023 -0.00006
Cl17 0.00161 -0.00107 -0.00012
Cl18 0.00025 0.00024 -0.00034
Cl19 0.00113 -0.00191 -0.00039
Cl20 0.00085 -0.00021 0.00041
Cl21 0.00049 0.00135 0.00010
Cl22 0.00100 0.00077 -0.00135
Cl23 0.00160 0.00016 0.00238
Cl24 -0.00029 -0.00017 -0.00072
Cl25 -0.00033 0.00012 0.00112
Cl26 0.00159 -0.00001 -0.00140
Cl27 0.00413 0.00005 0.00050
Cl28 0.00020 0.00000 0.00065
Cl29 0.00081 0.00043 -0.00029
Cl30 -0.00095 0.00010 -0.00047
Cl31 -0.00029 -0.00043 -0.00054
Cl32 -0.00015 -0.00110 0.00024
Cl33 0.00063 -0.00078 0.00008
Cl34 -0.00037 -0.00012 -0.00071
Cl35 -0.00117 0.00052 0.00015
Cl36 -0.00022 0.00050 0.00079
Ca1 -0.00102 0.00030 0.00060
Ca2 0.00599 -0.00014 -0.01343
Ca3 -0.00027 -0.00021 0.00000
Ca4 0.00048 -0.00026 0.00018
Rb1 -0.00094 -0.00010 0.00020
Rb2 -0.00027 0.00086 -0.00042
Rb3 -0.00115 0.00046 -0.00111
Rb4 -0.00141 -0.00191 0.00074
Rb5 0.00123 0.00013 0.00133
Rb6 0.00016 -0.00159 -0.00173
Rb7 -0.00026 0.00009 0.00014
Rb8 -0.00083 0.00014 0.00008
Rb9 0.00244 0.00374 -0.00035
Rb10 0.00260 -0.00272 -0.00075
Rb11 -0.00103 -0.00126 -0.00013
Rb12 0.00025 0.00053 -0.00034
Sr1 0.00466 -0.00032 0.01192
Sr2 -0.00039 -0.00094 0.00078
Sr3 0.00108 -0.00069 0.00052
Sr4 -0.00044 0.00114 -0.00045
Cd1 0.00096 -0.00074 0.00035
Cd2 0.00033 -0.00137 0.00024
Cd3 -0.00228 0.00097 -0.00005
Cd4 -0.00273 0.00188 -0.00067

Cl9 moved by -0.01500 0.00000 0.00000
Cl1 0.00058 0.00126 0.00105
Cl2 0.00089 0.00085 -0.00009
Cl3 0.00010 -0.00033 -0.00043
Cl4 -0.00065 -0.00055 0.00016
Cl5 -0.00545 0.00080 0.00212
Cl6 -0.00033 -0.00091 0.00039
Cl7 0.00025 0.00089 -0.00108
Cl8 -0.00484 0.00087 -0.00198
Cl9 0.02284 -0.00050 -0.00022
Cl10 -0.00068 0.00088 -0.00017
Cl11 0.00006 -0.00098 -0.00005
Cl12 0.00112 -0.00035 0.00018
Cl13 0.00009 -0.00007 0.00069
Cl14 0.00102 -0.00028 -0.00051
Cl15 0.00007 0.00019 0.00056
Cl16 0.00023 0.00038 -0.00012
Cl17 0.00116 -0.00213 -0.00019
Cl18 0.00024 0.00019 -0.00029
Cl19 0.00019 -0.00177 -0.00076
Cl20 -0.00006 -0.00009 0.00074
Cl21 0.00050 0.00149 0.00018
Cl22 0.00057 0.00081 0.00101
Cl23 -0.00067 0.00004 -0.00489
Cl24 -0.00017 -0.00016 -0.00037
Cl25 -0.00097 0.00011 0.00063
Cl26 0.00036 0.00000 0.00358
Cl27 -0.00349 -0.00021 0.00040
Cl28 0.00021 -0.00013 0.00075
Cl29 -0.00025 0.00030 -0.00073
Cl30 -0.00202 -0.00008 -0.00003
Cl31 -0.00019 0.00030 -0.00015
Cl32 -0.00002 -0.00030 -0.00025
Cl33 0.00060 -0.00065 0.00023
Cl34 -0.00034 -0.00024 -0.00074
Cl35 -0.00108 0.00008 0.00009
Cl36 -0.00021 0.00045 0.00079
Ca1 -0.00114 0.00125 0.00119
Ca2 -0.00493 -0.00032 0.01280
Ca3 -0.00037 0.00047 -0.00049
Ca4 0.00066 -0.00092 -0.00028
Rb1 -0.00078 -0.00045 0.00031
Rb2 -0.00047 0.00126 -0.00005
Rb3 0.00136 -0.00215 -0.00105
Rb4 0.00120 0.00143 0.00085
Rb5 0.00102 -0.00028 0.00169
Rb6 0.00033 -0.00127 -0.00160
Rb7 -0.00039 0.00043 -0.00026
Rb8 -0.00059 -0.00025 -0.00015
Rb9 -0.00393 -0.00288 -0.00024
Rb10 -0.00487 0.00462 -0.00039
Rb11 -0.00079 -0.00090 -0.00036
Rb12 0.00006 0.00021 -0.00071
Sr1 -0.00411 0.00004 -0.01277
Sr2 -0.00054 -0.00096 0.00022
Sr3 0.00125 -0.00153 0.00107
Sr4 -0.00043 0.00114 -0.00053
Cd1 0.00081 -0.00072 0.00075
Cd2 0.00033 -0.00136 0.00018
Cd3 0.00347 0.00103 -0.00163
Cd4 0.00317 0.00189 0.00094

Cl9 moved by 0.00644 0.01355 0.00000
Cl1 -0.00123 0.00204 0.00342
Cl2 -0.00052 0.00155 -0.00201
Cl3 0.00010 -0.00043 -0.00044
Cl4 -0.00018 -0.00062 -0.00022
Cl5 0.00093 -0.00011 -0.00062
Cl6 -0.00027 -0.00098 0.00068
Cl7 0.00056 0.00085 0.00023
Cl8 0.00126 0.00006 0.00077
Cl9 -0.00985 -0.01876 0.00117
Cl10 -0.00068 0.00101 -0.00012
Cl11 -0.00021 0.00362 -0.00461
Cl12 0.00079 0.00254 0.00334
Cl13 0.00048 0.00044 0.00054
Cl14 0.00147 0.00030 -0.00038
Cl15 0.00002 0.00048 0.00071
Cl16 0.00019 0.00051 0.00013
Cl17 0.00195 -0.00035 -0.00011
Cl18 0.00026 0.00029 -0.00032
Cl19 0.00104 -0.00177 -0.00031
Cl20 0.00077 -0.00008 0.00032
Cl21 0.00050 0.00142 0.00016
Cl22 0.00088 0.00059 -0.00069
Cl23 0.00099 -0.00092 0.00036
Cl24 -0.00025 -0.00022 -0.00062
Cl25 -0.00052 0.00004 0.00097
Cl26 0.00126 -0.00078 0.00004
Cl27 0.00200 -0.00071 0.00047
Cl28 0.00021 -0.00005 0.00063
Cl29 0.00035 0.00042 -0.00061
Cl30 -0.00146 0.00008 -0.00012
Cl31 -0.00060 0.00046 -0.00025
Cl32 -0.00047 -0.00013 -0.00009
Cl33 0.00054 -0.00047 -0.00008
Cl34 -0.00042 0.00015 -0.00099
Cl35 -0.00129 0.00125 0.00011
Cl36 -0.00020 0.00055 0.00080
Ca1 -0.00128 -0.00111 0.00070
Ca2 0.00287 0.00274 -0.00607
Ca3 -0.00053 -0.00147 -0.00012
Ca4 0.00082 -0.00190 0.00011
Rb1 -0.00067 -0.00022 0.00041
Rb2 -0.00055 0.00097 -0.00057
Rb3 0.00084 -0.00089 -0.00109
Rb4 -0.00227 -0.00170 0.00073
Rb5 0.00141 0.00006 0.00171
Rb6 0.00003 -0.00148 -0.00189
Rb7 -0.00048 0.00019 0.00027
Rb8 -0.00051 0.00003 -0.00019
Rb9 0.00375 0.00732 -0.00032
Rb10 -0.00299 0.00484 -0.00052
Rb11 -0.00118 -0.00113 0.00003
Rb12 0.00039 0.00046 -0.00069
Sr1 0.00201 0.00180 0.00446
Sr2 -0.00043 -0.00082 0.00062
Sr3 0.00140 -0.00252 0.00059
Sr4 -0.00049 0.00102 -0.00025
Cd1 0.00091 -0.00063 0.00049
Cd2 0.00026 -0.00145 0.00000
Cd3 -0.00062 0.00137 -0.00047
Cd4 -0.00106 0.00224 -0.00024

Cl9 moved by -0.00644 -0.01355 0.00000
Cl1 0.00091 -0.00170 -0.00254
Cl2 0.00104 -0.00110 0.00239
Cl3 0.00009 -0.00038 -0.00038
Cl4 -0.00046 -0.00047 -0.00001
Cl5 -0.00279 0.00148 0.00095
Cl6 -0.00029 -0.00085 0.00051
Cl7 0.00040 0.00099 -0.00040
Cl8 -0.00224 0.00158 -0.00083
Cl9 0.00923 0.01805 -0.00042
Cl10 -0.00069 0.00094 -0.00020
Cl11 -0.00125 -0.00312 0.00316
Cl12 0.00016 -0.00176 -0.00223
Cl13 -0.00032 -0.00044 0.00070
Cl14 0.00057 -0.00068 -0.00050
Cl15 0.00010 -0.00003 0.00028
Cl16 0.00029 0.00010 -0.00031
Cl17 0.00084 -0.00284 -0.00020
Cl18 0.00023 0.00015 -0.00031
Cl19 0.00029 -0.00193 -0.00083
Cl20 0.00002 -0.00023 0.00083
Cl21 0.00049 0.00142 0.00011
Cl22 0.00070 0.00098 0.00034
Cl23 -0.00009 0.00111 -0.00293
Cl24 -0.00021 -0.00010 -0.00047
Cl25 -0.00079 0.00020 0.00078
Cl26 0.00069 0.00076 0.00218
Cl27 -0.00146 0.00053 0.00043
Cl28 0.00020 -0.00009 0.00077
Cl29 0.00022 0.00032 -0.00040
Cl30 -0.00151 -0.00005 -0.00038
Cl31 0.00012 -0.00058 -0.00044
Cl32 0.00030 -0.00127 0.00008
Cl33 0.00068 -0.00096 0.00039
Cl34 -0.00029 -0.00050 -0.00046
Cl35 -0.00097 -0.00065 0.00012
Cl36 -0.00023 0.00040 0.00078
Ca1 -0.00089 0.00267 0.00109
Ca2 -0.00188 -0.00312 0.00520
Ca3 -0.00012 0.00175 -0.00037
Ca4 0.00032 0.00070 -0.00020
Rb1 -0.00104 -0.00033 0.00011
Rb2 -0.00020 0.00115 0.00010
Rb3 -0.00062 -0.00079 -0.00107
Rb4 0.00208 0.00121 0.00085
Rb5 0.00084 -0.00021 0.00131
Rb6 0.00047 -0.00137 -0.00143
Rb7 -0.00016 0.00033 -0.00038
Rb8 -0.00091 -0.00013 0.00012
Rb9 -0.00494 -0.00610 -0.00027
Rb10 0.00071 -0.00282 -0.00061
Rb11 -0.00065 -0.00104 -0.00052
Rb12 -0.00008 0.00027 -0.00036
Sr1 -0.00153 -0.00203 -0.00510
Sr2 -0.00050 -0.00108 0.00038
Sr3 0.00093 0.00029 0.00099
Sr4 -0.00037 0.00125 -0.00074
Cd1 0.00086 -0.00082 0.00062
Cd2 0.00039 -0.00127 0.00041
Cd3 0.00180 0.00063 -0.00123
Cd4 0.00149 0.00154 0.00053

Cl9 moved by 0.00473 0.00003 0.01423
Cl1 -0.00109 0.00485 0.00217
Cl2 0.00053 -0.00393 0.00141
Cl3 0.00006 -0.00070 0.00045
Cl4 -0.00009 -0.00059 0.00149
Cl5 -0.00427 0.00077 -0.00042
Cl6 0.00036 -0.00093 0.00192
Cl7 0.00135 0.00109 0.00679
Cl8 0.00504 0.00076 0.00039
Cl9 -0.00592 0.00060 -0.10882
Cl10 -0.00072 0.00130 0.00065
Cl11 -0.00181 -0.00484 0.00098
Cl12 0.00085 0.00484 0.00210
Cl13 0.00009 0.00003 0.00054
Cl14 0.00093 -0.00024 -0.00046
Cl15 0.00007 0.00045 0.00139
Cl16 0.00031 0.00050 0.00084
Cl17 0.00144 -0.00148 -0.00176
Cl18 0.00022 0.00022 0.00024
Cl19 0.00088 -0.00130 -0.00091
Cl20 0.00045 -0.00068 0.00019
Cl21 0.00051 0.00159 0.00091
Cl22 -0.00021 0.00089 0.00557
Cl23 0.00664 0.00030 0.00424
Cl24 -0.00069 -0.00017 0.00048
Cl25 -0.00065 0.00009 0.00255
Cl26 -0.00305 0.00001 0.00298
Cl27 0.00131 -0.00009 -0.00295
Cl28 0.00022 -0.00024 0.00150
Cl29 0.00051 -0.00015 -0.00082
Cl30 -0.00140 0.00059 -0.00068
Cl31 -0.00025 -0.00016 -0.00088
Cl32 -0.00005 -0.00082 -0.00052
Cl33 0.00060 -0.00096 0.00096
Cl34 -0.00037 -0.00043 0.00011
Cl35 -0.00117 0.00036 -0.00144
Cl36 -0.00027 0.00050 0.00136
Ca1 -0.00112 0.00230 0.00171
Ca2 -0.00834 -0.00040 0.03806
Ca3 -0.00028 -0.00145 0.00056
Ca4 0.00056 0.00089 0.00082
Rb1 -0.00134 0.00021 -0.00049
Rb2 -0.00072 0.00045 -0.00139
Rb3 -0.00028 -0.00040 0.00087
Rb4 -0.00047 -0.00077 0.00289
Rb5 0.00075 0.00056 0.00044
Rb6 -0.00021 -0.00191 -0.00249
Rb7 0.00006 0.00074 -0.00101
Rb8 -0.00024 -0.00044 -0.00079
Rb9 0.00025 0.00150 0.00189
Rb10 -0.00011 -0.00012 0.00176
Rb11 -0.00046 -0.00070 -0.00106
Rb12 0.00051 -0.00011 -0.00146
Sr1 0.01050 -0.00084 0.04241
Sr2 -0.00079 -0.00100 -0.00248
Sr3 0.00116 -0.00246 0.00148
Sr4 -0.00036 0.00133 -0.00198
Cd1 0.00133 -0.00074 -0.00296
Cd2 0.00031 -0.00159 -0.00128
Cd3 0.00023 0.00104 0.00068
Cd4 -0.00135 0.00184 0.00124

Cl9 moved by -0.00473 -0.00003 -0.01423
Cl1 0.00077 -0.00450 -0.00134
Cl2 0.00001 0.00441 -0.00100
Cl3 0.00014 -0.00010 -0.00127
Cl4 -0.00055 -0.00050 -0.00173
Cl5 0.00241 0.00059 0.00071
Cl6 -0.00093 -0.00090 -0.00074
Cl7 -0.00041 0.00075 -0.00710
Cl8 -0.00610 0.00088 -0.00045
Cl9 0.00758 -0.00082 0.11043
Cl10 -0.00064 0.00064 -0.00097
Cl11 0.00034 0.00535 -0.00253
Cl12 0.00010 -0.00408 -0.00093
Cl13 0.00007 -0.00004 0.00071
Cl14 0.00111 -0.00014 -0.00044
Cl15 0.00004 0.00000 -0.00040
Cl16 0.00017 0.00012 -0.00104
Cl17 0.00133 -0.00173 0.00146
Cl18 0.00026 0.00021 -0.00087
Cl19 0.00044 -0.00239 -0.00024
Cl20 0.00033 0.00038 0.00097
Cl21 0.00048 0.00125 -0.00063
Cl22 0.00177 0.00069 -0.00583
Cl23 -0.00560 -0.00009 -0.00665
Cl24 0.00023 -0.00015 -0.00158
Cl25 -0.00065 0.00014 -0.00079
Cl26 0.00505 -0.00001 -0.00077
Cl27 -0.00082 -0.00008 0.00386
Cl28 0.00018 0.00009 -0.00010
Cl29 0.00005 0.00089 -0.00021
Cl30 -0.00158 -0.00057 0.00020
Cl31 -0.00022 0.00004 0.00020
Cl32 -0.00012 -0.00058 0.00051
Cl33 0.00062 -0.00047 -0.00064
Cl34 -0.00034 0.00007 -0.00157
Cl35 -0.00109 0.00024 0.00168
Cl36 -0.00016 0.00044 0.00022
Ca1 -0.00105 -0.00074 0.00010
Ca2 0.00837 -0.00006 -0.03636
Ca3 -0.00036 0.00173 -0.00107
Ca4 0.00058 -0.00209 -0.00094
Rb1 -0.00037 -0.00077 0.00100
Rb2 -0.00002 0.00166 0.00092
Rb3 0.00049 -0.00127 -0.00303
Rb4 0.00026 0.00028 -0.00131
Rb5 0.00150 -0.00070 0.00259
Rb6 0.00071 -0.00093 -0.00084
Rb7 -0.00071 -0.00022 0.00089
Rb8 -0.00117 0.00033 0.00073
Rb9 -0.00183 -0.00080 -0.00250
Rb10 -0.00228 0.00221 -0.00290
Rb11 -0.00136 -0.00146 0.00058
Rb12 -0.00021 0.00085 0.00040
Sr1 -0.01085 0.00061 -0.04647
Sr2 -0.00014 -0.00090 0.00347
Sr3 0.00117 0.00024 0.00012
Sr4 -0.00050 0.00093 0.00100
Cd1 0.00042 -0.00071 0.00411
Cd2 0.00034 -0.00113 0.00170
Cd3 0.00096 0.00096 -0.00241
Cd4 0.00175 0.00193 -0.00091

Cl10 moved by 0.01500 0.00000 0.00000
Cl1 -0.00016 0.00023 0.00046
Cl2 0.00026 0.00015 0.00016
Cl3 0.00006 -0.00045 -0.00035
Cl4 -0.00104 0.00008 -0.00100
Cl5 -0.00088 0.00071 0.00009
Cl6 0.00315 -0.00468 0.00152
Cl7 -0.00018 -0.00026 -0.00142
Cl8 -0.00045 0.00079 -0.00010
Cl9 0.00001 -0.00008 0.00035
Cl10 -0.01509 0.00149 -0.00010
Cl11 -0.00042 0.00028 -0.00078
Cl12 0.00019 0.00048 0.00058
Cl13 0.00002 0.00021 0.00040
Cl14 0.00101 -0.00044 -0.00069
Cl15 -0.00062 -0.00051 0.00137
Cl16 -0.00041 0.00147 0.00117
Cl17 0.00138 -0.00160 -0.00016
Cl18 0.00328 0.00373 -0.00122
Cl19 0.00065 -0.00176 -0.00061
Cl20 0.00039 -0.00021 0.00061
Cl21 0.00049 0.00143 0.00007
Cl22 0.00126 0.00100 -0.00023
Cl23 0.00033 -0.00010 -0.00108
Cl24 0.00311 0.00394 0.00049
Cl25 -0.00027 -0.00004 0.00078
Cl26 0.00101 0.00021 0.00134
Cl27 0.00026 -0.00009 0.00051
Cl28 0.00145 -0.00007 0.00071
Cl29 0.00001 0.00028 -0.00051
Cl30 -0.00121 0.00001 -0.00025
Cl31 -0.00021 -0.00010 -0.00027
Cl32 -0.00004 -0.00067 0.00007
Cl33 0.00105 -0.00093 0.00025
Cl34 0.00003 0.00000 -0.00065
Cl35 -0.00114 0.00029 0.00013
Cl36 0.00302 -0.00351 -0.00016
Ca1 -0.00139 0.00076 0.00086
Ca2 0.00018 -0.00028 -0.00026
Ca3 0.00000 0.00008 -0.00046
Ca4 0.00028 -0.00056 -0.00011
Rb1 -0.00095 0.00009 0.00024
Rb2 -0.00030 0.00165 -0.00025
Rb3 0.00009 -0.00084 -0.00107
Rb4 -0.00009 -0.00024 0.00087
Rb5 0.00126 -0.00014 0.00066
Rb6 0.00024 -0.00138 -0.00073
Rb7 -0.00024 -0.00031 -0.00007
Rb8 -0.00079 -0.00041 -0.00001
Rb9 -0.00076 0.00034 -0.00029
Rb10 -0.00119 0.00105 -0.00064
Rb11 0.00013 -0.00119 -0.00029
Rb12 0.00094 0.00049 -0.00074
Sr1 0.00057 -0.00021 -0.00015
Sr2 -0.00311 -0.00097 0.00096
Sr3 0.00156 -0.00105 0.00053
Sr4 -0.00299 0.00117 -0.00092
Cd1 0.00296 -0.00127 0.00053
Cd2 0.00242 -0.00109 0.00024
Cd3 0.00031 0.00102 -0.00080
Cd4 0.00053 0.00195 0.00041

Cl10 moved by -0.01500 0.00000 0.00000
Cl1 -0.00014 0.00009 0.00038
Cl2 0.00027 0.00029 0.00024
Cl3 0.00014 -0.00036 -0.00047
Cl4 0.00039 -0.00118 0.00080
Cl5 -0.00100 0.00064 0.00025
Cl6 -0.00373 0.00291 -0.00035
Cl7 0.00116 0.00209 0.00120
Cl8 -0.00054 0.00085 0.00005
Cl9 0.00002 -0.00010 0.00043
Cl10 0.01364 0.00046 -0.00021
Cl11 -0.00104 0.00027 -0.00076
Cl12 0.00075 0.00033 0.00058
Cl13 0.00014 -0.00021 0.00084
Cl14 0.00104 0.00006 -0.00020
Cl15 0.00073 0.00097 -0.00040
Cl16 0.00090 -0.00084 -0.00133
Cl17 0.00139 -0.00161 -0.00014
Cl18 -0.00280 -0.00335 0.00061
Cl19 0.00067 -0.00193 -0.00053
Cl20 0.00039 -0.00010 0.00055
Cl21 0.00050 0.00141 0.00021
Cl22 0.00031 0.00058 -0.00009
Cl23 0.00060 0.00030 -0.00148
Cl24 -0.00356 -0.00420 -0.00158
Cl25 -0.00103 0.00028 0.00098
Cl26 0.00094 -0.00021 0.00088
Cl27 0.00026 -0.00008 0.00040
Cl28 -0.00104 -0.00007 0.00069
Cl29 0.00056 0.00046 -0.00051
Cl30 -0.00176 0.00001 -0.00024
Cl31 -0.00027 -0.00002 -0.00041
Cl32 -0.00013 -0.00073 -0.00007
Cl33 0.00017 -0.00050 0.00007
Cl34 -0.00075 -0.00036 -0.00081
Cl35 -0.00112 0.00031 0.00010
Cl36 -0.00343 0.00439 0.00173
Ca1 -0.00078 0.00080 0.00094
Ca2 0.00072 -0.00018 -0.00038
Ca3 -0.00065 0.00019 -0.00003
Ca4 0.00086 -0.00064 0.00001
Rb1 -0.00076 -0.00064 0.00027
Rb2 -0.00045 0.00047 -0.00022
Rb3 0.00013 -0.00084 -0.00108
Rb4 -0.00010 -0.00024 0.00071
Rb5 0.00092 0.00000 0.00231
Rb6 0.00019 -0.00148 -0.00254
Rb7 -0.00040 0.00083 -0.00004
Rb8 -0.00063 0.00031 -0.00006
Rb9 -0.00082 0.00034 -0.00030
Rb10 -0.00119 0.00105 -0.00049
Rb11 -0.00186 -0.00097 -0.00030
Rb12 -0.00055 0.00024 -0.00023
Sr1 -0.00017 -0.00007 -0.00072
Sr2 0.00218 -0.00094 0.00003
Sr3 0.00077 -0.00118 0.00105
Sr4 0.00213 0.00111 -0.00006
Cd1 -0.00118 -0.00040 0.00059
Cd2 -0.00176 -0.00144 0.00017
Cd3 0.00087 0.00098 -0.00090
Cd4 -0.00010 0.00182 -0.00012

Cl10 moved by 0.00644 0.01355 0.00000
Cl1 -0.00023 0.00112 0.00069
Cl2 0.00034 0.00109 0.00041
Cl3 0.00005 0.00192 -0.00039
Cl4 0.00052 0.00321 -0.00953
Cl5 -0.00028 0.00066 -0.00044
Cl6 -0.00772 0.00177 -0.00096
Cl7 -0.00197 0.00485 0.00856
Cl8 -0.00083 0.00080 0.00026
Cl9 0.00010 -0.00009 0.00066
Cl10 -0.00636 -0.07519 -0.00048
Cl11 -0.00059 -0.00026 -0.00077
Cl12 0.00044 -0.00074 0.00051
Cl13 0.00046 0.00009 0.00011
Cl14 0.00061 -0.00029 -0.00011
Cl15 -0.00169 0.00371 -0.00762
Cl16 0.00213 0.00524 0.00964
Cl17 0.00145 -0.00156 -0.00049
Cl18 0.00989 0.00597 -0.00270
Cl19 0.00057 -0.00049 -0.00093
Cl20 0.00046 0.00091 0.00030
Cl21 0.00054 0.00404 0.00009
Cl22 0.00091 0.00090 -0.00088
Cl23 -0.00014 0.00001 -0.00155
Cl24 0.01087 0.00662 0.00237
Cl25 -0.00053 0.00010 0.00156
Cl26 0.00142 0.00008 0.00156
Cl27 0.00024 -0.00007 0.00031
Cl28 0.00073 -0.00190 0.00069
Cl29 0.00008 -0.00110 -0.00059
Cl30 -0.00137 -0.00063 -0.00028
Cl31 -0.00060 -0.00009 -0.00077
Cl32 0.00024 -0.00070 0.00038
Cl33 0.00079 -0.00081 -0.00054
Cl34 -0.00008 -0.00002 0.00003
Cl35 -0.00122 0.00028 0.00043
Cl36 -0.00807 0.00359 0.00263
Ca1 -0.00122 0.00049 0.00038
Ca2 0.00027 -0.00042 0.00013
Ca3 -0.00086 0.00031 0.00228
Ca4 0.00047 -0.00071 0.00043
Rb1 0.00002 -0.00209 0.00029
Rb2 0.00016 -0.00070 -0.00028
Rb3 0.00008 -0.00128 -0.00099
Rb4 -0.00011 0.00016 0.00088
Rb5 0.00109 0.00238 0.00127
Rb6 0.00028 0.00103 -0.00104
Rb7 -0.00078 -0.00197 -0.00007
Rb8 -0.00164 -0.00217 -0.00003
Rb9 -0.00076 -0.00001 -0.00025
Rb10 -0.00117 0.00144 -0.00055
Rb11 -0.00063 0.00137 -0.00044
Rb12 0.00072 0.00293 -0.00068
Sr1 -0.00029 0.00011 -0.00273
Sr2 -0.00173 -0.00137 0.00055
Sr3 0.00195 -0.00073 -0.00186
Sr4 -0.00142 0.00074 -0.00074
Cd1 0.00147 0.01989 -0.00021
Cd2 0.00137 0.01455 -0.00045
Cd3 0.00049 0.00081 -0.00124
Cd4 0.00108 0.00222 0.00317

Cl10 moved by -0.00644 -0.01355 0.00000
Cl1 -0.00007 -0.00080 0.00015
Cl2 0.00019 -0.00065 0.00000
Cl3 0.00014 -0.00278 -0.00043
Cl4 -0.00116 -0.00426 0.00915
Cl5 -0.00159 0.00069 0.00077
Cl6 0.00710 -0.00362 0.00213
Cl7 0.00289 -0.00298 -0.00865
Cl8 -0.00016 0.00084 -0.00032
Cl9 -0.00007 -0.00009 0.00012
Cl10 0.00504 0.07704 0.00015
Cl11 -0.00087 0.00081 -0.00076
Cl12 0.00051 0.00155 0.00065
Cl13 -0.00030 -0.00009 0.00113
Cl14 0.00144 -0.00009 -0.00078
Cl15 0.00184 -0.00329 0.00873
Cl16 -0.00168 -0.00471 -0.01002
Cl17 0.00132 -0.00165 0.00019
Cl18 -0.00964 -0.00566 0.00214
Cl19 0.00075 -0.00319 -0.00022
Cl20 0.00033 -0.00121 0.00086
Cl21 0.00046 -0.00115 0.00018
Cl22 0.00066 0.00067 0.00056
Cl23 0.00106 0.00020 -0.00100
Cl24 -0.01107 -0.00679 -0.00339
Cl25 -0.00076 0.00013 0.00019
Cl26 0.00054 -0.00009 0.00066
Cl27 0.00028 -0.00009 0.00059
Cl28 -0.00032 0.00176 0.00071
Cl29 0.00049 0.00184 -0.00043
Cl30 -0.00160 0.00066 -0.00022
Cl31 0.00013 -0.00003 0.00009
Cl32 -0.00042 -0.00070 -0.00038
Cl33 0.00042 -0.00061 0.00086
Cl34 -0.00063 -0.00033 -0.00149
Cl35 -0.00104 0.00032 -0.00020
Cl36 0.00772 -0.00262 -0.00106
Ca1 -0.00094 0.00107 0.00142
Ca2 0.00062 -0.00003 -0.00077
Ca3 0.00022 -0.00004 -0.00278
Ca4 0.00067 -0.00049 -0.00053
Rb1 -0.00173 0.00154 0.00022
Rb2 -0.00091 0.00282 -0.00019
Rb3 0.00014 -0.00040 -0.00116
Rb4 -0.00008 -0.00064 0.00070
Rb5 0.00113 -0.00253 0.00172
Rb6 0.00019 -0.00389 -0.00225
Rb7 0.00014 0.00250 -0.00006
Rb8 0.00022 0.00207 -0.00004
Rb9 -0.00082 0.00070 -0.00033
Rb10 -0.00121 0.00066 -0.00058
Rb11 -0.00116 -0.00353 -0.00010
Rb12 -0.00038 -0.00219 -0.00033
Sr1 0.00068 -0.00038 0.00185
Sr2 0.00077 -0.00053 0.00046
Sr3 0.00037 -0.00150 0.00345
Sr4 0.00059 0.00153 -0.00024
Cd1 0.00011 -0.01903 0.00124
Cd2 -0.00060 -0.01949 0.00092
Cd3 0.00069 0.00119 -0.00046
Cd4 -0.00064 0.00156 -0.00287

Cl10 moved by 0.00473 0.00003 0.01423
Cl1 -0.00020 0.00035 0.00073
Cl2 0.00031 0.00038 0.00051
Cl3 0.00002 -0.00046 -0.00102
Cl4 -0.00113 -0.00343 0.00245
Cl5 -0.00117 0.00063 0.00058
Cl6 0.00214 -0.00315 0.00000
Cl7 -0.00065 0.00433 0.00197
Cl8 -0.00069 0.00086 0.00032
Cl9 0.00002 -0.00005 0.00119
Cl10 -0.00519 0.00064 -0.01386
Cl11 -0.00064 0.00030 -0.00034
Cl12 0.00036 0.00043 0.00129
Cl13 -0.00017 -0.00014 0.00085
Cl14 0.00081 -0.00003 -0.00025
Cl15 0.00051 -0.00323 0.00340
Cl16 0.00092 0.00434 0.00261
Cl17 0.00135 -0.00165 0.00066
Cl18 -0.00008 0.00030 -0.00141
Cl19 0.00070 -0.00213 -0.00021
Cl20 0.00036 -0.00046 0.00094
Cl21 0.00057 0.00135 -0.00051
Cl22 0.00074 0.00063 -0.00049
Cl23 0.00067 -0.00016 -0.00090
Cl24 0.00165 0.00200 -0.00128
Cl25 -0.00072 0.00024 0.00054
Cl26 0.00127 0.00028 0.00150
Cl27 0.00027 -0.00012 0.00138
Cl28 0.00059 -0.00003 -0.00006
Cl29 0.00021 0.00030 0.00017
Cl30 -0.00140 0.00009 0.00018
Cl31 -0.00004 -0.00013 0.00010
Cl32 0.00007 -0.00064 0.00040
Cl33 0.00096 -0.00100 -0.00009
Cl34 -0.00002 0.00006 -0.00103
Cl35 -0.00115 0.00033 0.00090
Cl36 0.00000 0.00007 -0.00053
Ca1 -0.00113 0.00072 0.00026
Ca2 0.00039 -0.00016 -0.00092
Ca3 0.00003 0.00050 -0.00192
Ca4 0.00048 -0.00054 -0.00073
Rb1 -0.00089 -0.00013 0.00051
Rb2 -0.00037 0.00132 -0.00004
Rb3 0.00011 -0.00081 -0.00161
Rb4 0.00001 -0.00027 0.00018
Rb5 0.00037 -0.00006 0.00164
Rb6 0.00112 -0.00136 -0.00105
Rb7 -0.00029 0.00016 0.00010
Rb8 -0.00072 -0.00013 0.00028
Rb9 -0.00079 0.00036 -0.00075
Rb10 -0.00130 0.00103 -0.00123
Rb11 -0.00054 -0.00126 0.00100
Rb12 0.00017 0.00029 0.00044
Sr1 0.00010 -0.00057 -0.00190
Sr2 -0.00172 -0.00095 0.00193
Sr3 0.00147 -0.00148 -0.00078
Sr4 -0.00083 0.00116 0.00067
Cd1 0.00152 -0.00109 0.00326
Cd2 0.00101 -0.00108 0.00297
Cd3 0.00045 0.00095 -0.00153
Cd4 0.00006 0.00223 -0.00148

Cl10 moved by -0.00473 -0.00003 -0.01423
Cl1 -0.00011 -0.00003 0.00011
Cl2 0.00022 0.00006 -0.00010
Cl3 0.00018 -0.00035 0.00020
Cl4 0.00050 0.00239 -0.00269
Cl5 -0.00070 0.00072 -0.00024
Cl6 -0.00269 0.00132 0.00120
Cl7 0.00159 -0.00245 -0.00217
Cl8 -0.00030 0.00078 -0.00037
Cl9 0.00001 -0.00013 -0.00040
Cl10 0.00377 0.00131 0.01351
Cl11 -0.00083 0.00025 -0.00120
Cl12 0.00058 0.00038 -0.00012
Cl13 0.00032 0.00014 0.00038
Cl14 0.00124 -0.00035 -0.00064
Cl15 -0.00038 0.00362 -0.00238
Cl16 -0.00045 -0.00380 -0.00281
Cl17 0.00142 -0.00156 -0.00096
Cl18 0.00059 0.00016 0.00077
Cl19 0.00062 -0.00157 -0.00093
Cl20 0.00042 0.00015 0.00021
Cl21 0.00043 0.00149 0.00079
Cl22 0.00083 0.00094 0.00018
Cl23 0.00026 0.00036 -0.00166
Cl24 -0.00213 -0.00233 0.00017
Cl25 -0.00058 0.00000 0.00120
Cl26 0.00068 -0.00028 0.00072
Cl27 0.00025 -0.00005 -0.00048
Cl28 -0.00018 -0.00011 0.00146
Cl29 0.00035 0.00044 -0.00119
Cl30 -0.00157 -0.00006 -0.00068
Cl31 -0.00044 0.00001 -0.00078
Cl32 -0.00024 -0.00076 -0.00041
Cl33 0.00026 -0.00043 0.00040
Cl34 -0.00070 -0.00042 -0.00043
Cl35 -0.00111 0.00027 -0.00067
Cl36 -0.00046 0.00090 0.00212
Ca1 -0.00103 0.00084 0.00154
Ca2 0.00051 -0.00030 0.00027
Ca3 -0.00067 -0.00022 0.00142
Ca4 0.00066 -0.00066 0.00063
Rb1 -0.00082 -0.00042 0.00000
Rb2 -0.00037 0.00079 -0.00044
Rb3 0.00011 -0.00087 -0.00054
Rb4 -0.00020 -0.00021 0.00141
Rb5 0.00178 -0.00009 0.00128
Rb6 -0.00065 -0.00149 -0.00225
Rb7 -0.00036 0.00036 -0.00021
Rb8 -0.00070 0.00003 -0.00035
Rb9 -0.00079 0.00032 0.00017
Rb10 -0.00109 0.00107 0.00010
Rb11 -0.00124 -0.00090 -0.00153
Rb12 0.00028 0.00045 -0.00135
Sr1 0.00029 0.00029 0.00102
Sr2 0.00080 -0.00095 -0.00094
Sr3 0.00086 -0.00074 0.00237
Sr4 -0.00004 0.00111 -0.00165
Cd1 0.00025 -0.00057 -0.00214
Cd2 -0.00035 -0.00145 -0.00256
Cd3 0.00072 0.00104 -0.00016
Cd4 0.00037 0.00154 0.00177

Cl11 moved by 0.01500 0.00000 0.00000
Cl1 0.00004 0.00017 0.00052
Cl2 0.00027 0.00028 0.00017
Cl3 0.00009 -0.00048 -0.00037
Cl4 0.00011 -0.00069 -0.00020
Cl5 0.00151 -0.00236 0.00056
Cl6 -0.00028 -0.00068 0.00081
Cl7 0.00048 0.00091 -0.00008
Cl8 -0.00048 0.00057 0.00019
Cl9 -0.00078 0.00085 -0.00047
Cl10 -0.00037 0.00098 -0.00016
Cl11 -0.01279 0.00042 -0.00120
Cl12 0.00020 0.00033 0.00061
Cl13 0.00011 0.00004 0.00070
Cl14 0.00350 0.00365 -0.00133
Cl15 0.00005 0.00022 0.00049
Cl16 0.00065 0.00011 0.00002
Cl17 0.00071 -0.00078 0.00058
Cl18 0.00029 0.00019 -0.00023
Cl19 0.00090 -0.00187 -0.00067
Cl20 0.00038 -0.00008 0.00062
Cl21 0.00051 0.00136 0.00011
Cl22 0.00005 0.00000 -0.00089
Cl23 0.00288 0.00310 -0.00082
Cl24 -0.00020 -0.00020 -0.00061
Cl25 -0.00065 0.00013 0.00090
Cl26 0.00102 0.00003 0.00104
Cl27 0.00069 0.00006 0.00036
Cl28 -0.00005 0.00001 0.00071
Cl29 0.00151 0.00037 -0.00055
Cl30 -0.00110 0.00001 -0.00023
Cl31 -0.00030 -0.00024 -0.00056
Cl32 0.00235 -0.00440 -0.00069
Cl33 0.00061 -0.00070 0.00019
Cl34 -0.00101 -0.00128 0.00024
Cl35 -0.00065 0.00054 0.00023
Cl36 -0.00019 0.00064 0.00056
Ca1 0.00298 0.00075 0.00102
Ca2 0.00385 -0.00033 -0.00044
Ca3 0.00003 0.00019 -0.00051
Ca4 0.00026 -0.00065 -0.00013
Rb1 -0.00083 -0.00027 0.00025
Rb2 -0.00027 0.00048 -0.00022
Rb3 0.00020 -0.00026 -0.00106
Rb4 0.00038 -0.00030 0.00026
Rb5 0.00088 -0.00005 0.00034
Rb6 0.00025 -0.00143 -0.00175
Rb7 -0.00035 0.00026 -0.00007
Rb8 -0.00082 0.00034 -0.00001
Rb9 -0.00089 -0.00005 -0.00028
Rb10 -0.00158 0.00093 0.00074
Rb11 -0.00139 -0.00096 0.00120
Rb12 0.00016 0.00037 -0.00046
Sr1 0.00053 -0.00007 -0.00021
Sr2 -0.00017 -0.00101 0.00070
Sr3 -0.00165 -0.00111 0.00029
Sr4 -0.00006 0.00108 -0.00079
Cd1 0.00060 -0.00069 0.00060
Cd2 0.00004 -0.00133 0.00013
Cd3 0.00029 0.00098 -0.00080
Cd4 -0.00253 0.00189 0.00061

Cl11 moved by -0.01500 0.00000 0.00000
Cl1 -0.00034 0.00013 0.00032
Cl2 0.00026 0.00015 0.00024
Cl3 0.00011 -0.00033 -0.00045
Cl4 -0.00075 -0.00039 -0.00002
Cl5 -0.00340 0.00377 -0.00023
Cl6 -0.00029 -0.00115 0.00038
Cl7 0.00048 0.00093 -0.00012
Cl8 -0.00051 0.00108 -0.00025
Cl9 0.00080 -0.00105 0.00127
Cl10 -0.00099 0.00097 -0.00016
Cl11 0.01135 0.00018 -0.00030
Cl12 0.00075 0.00047 0.00056
Cl13 0.00004 -0.00004 0.00053
Cl14 -0.00148 -0.00409 0.00046
Cl15 0.00006 0.00023 0.00051
Cl16 -0.00017 0.00050 -0.00021
Cl17 0.00207 -0.00242 -0.00087
Cl18 0.00020 0.00024 -0.00040
Cl19 0.00042 -0.00180 -0.00048
Cl20 0.00040 -0.00022 0.00054
Cl21 0.00048 0.00147 0.00016
Cl22 0.00153 0.00156 0.00055
Cl23 -0.00193 -0.00285 -0.00173
Cl24 -0.00027 -0.00013 -0.00049
Cl25 -0.00065 0.00011 0.00085
Cl26 0.00093 -0.00004 0.00118
Cl27 -0.00017 -0.00023 0.00054
Cl28 0.00046 -0.00015 0.00069
Cl29 -0.00095 0.00037 -0.00047
Cl30 -0.00188 0.00002 -0.00026
Cl31 -0.00017 0.00012 -0.00012
Cl32 -0.00249 0.00294 0.00067
Cl33 0.00062 -0.00073 0.00012
Cl34 0.00029 0.00093 -0.00171
Cl35 -0.00160 0.00006 0.00001
Cl36 -0.00023 0.00030 0.00102
Ca1 -0.00514 0.00100 0.00077
Ca2 -0.00296 -0.00034 -0.00021
Ca3 -0.00067 0.00009 0.00001
Ca4 0.00088 -0.00055 0.00004
Rb1 -0.00088 -0.00028 0.00026
Rb2 -0.00047 0.00164 -0.00025
Rb3 0.00002 -0.00142 -0.00110
Rb4 -0.00065 -0.00017 0.00124
Rb5 0.00143 -0.00009 0.00273
Rb6 0.00025 -0.00143 -0.00158
Rb7 -0.00030 0.00027 -0.00005
Rb8 -0.00060 -0.00045 -0.00006
Rb9 -0.00069 0.00073 -0.00031
Rb10 -0.00075 0.00117 -0.00192
Rb11 -0.00048 -0.00120 -0.00165
Rb12 0.00015 0.00037 -0.00059
Sr1 -0.00014 -0.00021 -0.00068
Sr2 -0.00075 -0.00089 0.00030
Sr3 0.00398 -0.00110 0.00129
Sr4 -0.00080 0.00119 -0.00018
Cd1 0.00116 -0.00077 0.00050
Cd2 0.00062 -0.00139 0.00028
Cd3 0.00089 0.00101 -0.00089
Cd4 0.00296 0.00187 -0.00032

Cl11 moved by 0.00644 0.01355 0.00000
Cl1 -0.00004 0.00610 0.00058
Cl2 0.00021 0.00089 -0.00001
Cl3 0.00014 0.00031 -0.00055
Cl4 -0.00015 -0.00050 0.00042
Cl5 -0.00517 0.00164 -0.00018
Cl6 0.00008 -0.00082 0.00092
Cl7 0.00044 0.00091 -0.00035
Cl8 -0.00086 0.00072 -0.00016
Cl9 0.00082 0.00316 -0.00525
Cl10 -0.00055 0.00044 -0.00014
Cl11 -0.00579 -0.09031 -0.00072
Cl12 0.00029 -0.00052 0.00064
Cl13 0.00036 0.00000 0.00094
Cl14 0.00707 0.00437 -0.00216
Cl15 0.00003 0.00022 0.00072
Cl16 0.00033 0.00030 -0.00046
Cl17 0.00191 0.00118 0.00479
Cl18 0.00000 0.00020 -0.00050
Cl19 0.00077 0.00418 -0.00071
Cl20 0.00035 0.00068 0.00080
Cl21 0.00055 0.00210 0.00030
Cl22 -0.00051 0.00294 0.00442
Cl23 0.00674 0.00361 -0.00051
Cl24 -0.00049 -0.00019 -0.00033
Cl25 -0.00061 0.00014 0.00112
Cl26 0.00128 0.00000 0.00082
Cl27 0.00046 0.00013 -0.00015
Cl28 0.00016 -0.00086 0.00071
Cl29 0.00081 -0.00122 -0.00052
Cl30 -0.00132 -0.00044 -0.00025
Cl31 -0.00060 -0.00014 -0.00011
Cl32 -0.00389 0.00046 0.00075
Cl33 0.00065 -0.00072 -0.00003
Cl34 -0.00173 0.00194 -0.00510
Cl35 -0.00084 0.00050 0.00055
Cl36 0.00014 0.00052 0.00038
Ca1 0.00065 0.02699 0.00117
Ca2 0.00183 0.03190 -0.00006
Ca3 0.00025 0.00031 -0.00233
Ca4 0.00048 -0.00072 -0.00040
Rb1 -0.00083 -0.00052 0.00025
Rb2 -0.00090 -0.00058 -0.00023
Rb3 0.00072 -0.00204 -0.00110
Rb4 -0.00007 0.00198 0.00066
Rb5 0.00112 0.00209 0.00087
Rb6 0.00024 -0.00116 -0.00171
Rb7 -0.00035 -0.00002 -0.00007
Rb8 0.00014 -0.00135 -0.00009
Rb9 -0.00174 -0.00133 -0.00022
Rb10 -0.00146 0.00317 -0.00013
Rb11 -0.00096 0.00109 0.00045
Rb12 0.00016 0.00064 -0.00051
Sr1 0.00080 0.00008 0.00157
Sr2 -0.00076 -0.00089 -0.00123
Sr3 -0.00008 -0.00198 0.00064
Sr4 -0.00072 0.00123 0.00122
Cd1 0.00074 -0.00081 0.00025
Cd2 0.00016 -0.00143 0.00048
Cd3 0.00047 0.00085 -0.00049
Cd4 -0.00094 0.00072 0.00031

Cl11 moved by -0.00644 -0.01355 0.00000
Cl1 -0.00026 -0.00570 0.00026
Cl2 0.00032 -0.00045 0.00041
Cl3 0.00006 -0.00112 -0.00027
Cl4 -0.00049 -0.00059 -0.00064
Cl5 0.00330 -0.00032 0.00051
Cl6 -0.00064 -0.00101 0.00026
Cl7 0.00052 0.00093 0.00015
Cl8 -0.00013 0.00091 0.00011
Cl9 -0.00079 -0.00331 0.00597
Cl10 -0.00082 0.00151 -0.00019
Cl11 0.00435 0.09070 -0.00084
Cl12 0.00065 0.00132 0.00053
Cl13 -0.00020 0.00000 0.00029
Cl14 -0.00514 -0.00483 0.00131
Cl15 0.00009 0.00023 0.00027
Cl16 0.00015 0.00032 0.00028
Cl17 0.00086 -0.00440 -0.00515
Cl18 0.00049 0.00024 -0.00013
Cl19 0.00056 -0.00793 -0.00043
Cl20 0.00044 -0.00099 0.00036
Cl21 0.00044 0.00074 -0.00003
Cl22 0.00206 -0.00137 -0.00470
Cl23 -0.00572 -0.00335 -0.00203
Cl24 0.00003 -0.00014 -0.00077
Cl25 -0.00069 0.00010 0.00063
Cl26 0.00068 -0.00001 0.00140
Cl27 0.00006 -0.00030 0.00104
Cl28 0.00024 0.00072 0.00069
Cl29 -0.00024 0.00195 -0.00050
Cl30 -0.00165 0.00047 -0.00025
Cl31 0.00012 0.00002 -0.00058
Cl32 0.00372 -0.00182 -0.00075
Cl33 0.00057 -0.00071 0.00035
Cl34 0.00104 -0.00229 0.00367
Cl35 -0.00142 0.00011 -0.00032
Cl36 -0.00057 0.00043 0.00120
Ca1 -0.00267 -0.02769 0.00062
Ca2 -0.00108 -0.02986 -0.00055
Ca3 -0.00089 -0.00005 0.00183
Ca4 0.00066 -0.00048 0.00030
Rb1 -0.00088 -0.00004 0.00026
Rb2 0.00016 0.00270 -0.00025
Rb3 -0.00050 0.00036 -0.00105
Rb4 -0.00016 -0.00246 0.00088
Rb5 0.00117 -0.00223 0.00218
Rb6 0.00025 -0.00169 -0.00162
Rb7 -0.00030 0.00055 -0.00005
Rb8 -0.00156 0.00125 0.00001
Rb9 0.00016 0.00201 -0.00035
Rb10 -0.00089 -0.00106 -0.00104
Rb11 -0.00090 -0.00326 -0.00091
Rb12 0.00015 0.00010 -0.00055
Sr1 -0.00040 -0.00036 -0.00245
Sr2 -0.00017 -0.00100 0.00223
Sr3 0.00243 -0.00028 0.00095
Sr4 -0.00015 0.00104 -0.00221
Cd1 0.00102 -0.00064 0.00086
Cd2 0.00050 -0.00130 -0.00006
Cd3 0.00070 0.00116 -0.00120
Cd4 0.00135 0.00308 -0.00001

Cl11 moved by 0.00473 0.00003 0.01423
Cl1 -0.00015 0.00026 -0.00008
Cl2 0.00031 0.00003 0.00054
Cl3 0.00006 -0.00066 -0.00009
Cl4 -0.00033 -0.00042 -0.00058
Cl5 0.00042 -0.00081 -0.00066
Cl6 0.00003 -0.00064 0.00098
Cl7 0.00048 0.00089 0.00080
Cl8 -0.00017 0.00050 0.00034
Cl9 -0.00091 -0.00352 0.00209
Cl10 -0.00059 0.00098 0.00027
Cl11 -0.00495 0.00041 -0.01280
Cl12 0.00037 0.00040 0.00132
Cl13 0.00025 0.00007 0.00105
Cl14 0.00085 -0.00002 -0.00168
Cl15 0.00004 0.00025 0.00138
Cl16 0.00057 0.00007 -0.00032
Cl17 0.00158 0.00163 0.00160
Cl18 0.00044 0.00017 0.00008
Cl19 0.00083 -0.00178 -0.00113
Cl20 0.00035 0.00013 0.00093
Cl21 0.00053 0.00163 0.00048
Cl22 -0.00001 0.00395 0.00156
Cl23 0.00204 0.00168 -0.00203
Cl24 -0.00043 -0.00013 -0.00020
Cl25 -0.00065 0.00015 0.00178
Cl26 0.00078 -0.00005 0.00145
Cl27 0.00025 -0.00019 -0.00008
Cl28 0.00013 -0.00004 0.00142
Cl29 0.00072 0.00036 -0.00128
Cl30 -0.00135 -0.00003 0.00021
Cl31 -0.00047 0.00008 -0.00013
Cl32 -0.00025 -0.00090 -0.00119
Cl33 0.00059 -0.00074 0.00097
Cl34 0.00005 -0.00389 0.00127
Cl35 -0.00075 0.00059 -0.00017
Cl36 -0.00046 0.00035 0.00101
Ca1 0.00024 0.00083 0.00537
Ca2 0.00144 0.00003 0.00396
Ca3 0.00003 -0.00024 -0.00194
Ca4 0.00047 -0.00070 -0.00071
Rb1 -0.00085 -0.00027 -0.00020
Rb2 -0.00037 0.00088 -0.00006
Rb3 0.00016 -0.00073 -0.00085
Rb4 -0.00048 -0.00015 0.00144
Rb5 -0.00008 -0.00016 0.00131
Rb6 0.00015 -0.00142 -0.00233
Rb7 -0.00033 0.00026 -0.00060
Rb8 -0.00071 0.00007 0.00026
Rb9 -0.00079 0.00022 0.00003
Rb10 -0.00004 0.00099 -0.00010
Rb11 0.00032 -0.00098 0.00004
Rb12 0.00026 0.00037 -0.00115
Sr1 0.00006 0.00028 -0.00206
Sr2 -0.00062 -0.00136 -0.00113
Sr3 0.00075 -0.00113 0.00206
Sr4 -0.00007 0.00152 -0.00216
Cd1 0.00072 -0.00077 -0.00001
Cd2 0.00027 -0.00131 -0.00050
Cd3 0.00042 0.00109 -0.00136
Cd4 -0.00119 0.00188 0.00153

Cl11 moved by -0.00473 -0.00003 -0.01423
Cl1 -0.00016 0.00004 0.00092
Cl2 0.00022 0.00041 -0.00013
Cl3 0.00014 -0.00015 -0.00073
Cl4 -0.00031 -0.00066 0.00034
Cl5 -0.00229 0.00216 0.00100
Cl6 -0.00060 -0.00119 0.00021
Cl7 0.00048 0.00095 -0.00100
Cl8 -0.00083 0.00114 -0.00040
Cl9 0.00096 0.00339 -0.00132
Cl10 -0.00077 0.00097 -0.00059
Cl11 0.00353 0.00014 0.01131
Cl12 0.00058 0.00041 -0.00016
Cl13 -0.00010 -0.00007 0.00019
Cl14 0.00121 -0.00034 0.00078
Cl15 0.00008 0.00019 -0.00039
Cl16 -0.00009 0.00054 0.00013
Cl17 0.00118 -0.00490 -0.00193
Cl18 0.00005 0.00027 -0.00071
Cl19 0.00049 -0.00189 -0.00002
Cl20 0.00043 -0.00043 0.00023
Cl21 0.00046 0.00121 -0.00021
Cl22 0.00156 -0.00232 -0.00187
Cl23 -0.00112 -0.00147 -0.00054
Cl24 -0.00004 -0.00020 -0.00090
Cl25 -0.00065 0.00009 -0.00003
Cl26 0.00118 0.00004 0.00078
Cl27 0.00027 0.00003 0.00099
Cl28 0.00028 -0.00010 -0.00002
Cl29 -0.00016 0.00038 0.00026
Cl30 -0.00163 0.00006 -0.00071
Cl31 0.00000 -0.00020 -0.00056
Cl32 0.00006 -0.00049 0.00118
Cl33 0.00063 -0.00069 -0.00065
Cl34 -0.00075 0.00347 -0.00270
Cl35 -0.00151 0.00001 0.00041
Cl36 0.00004 0.00060 0.00057
Ca1 -0.00241 0.00093 -0.00357
Ca2 -0.00054 -0.00070 -0.00461
Ca3 -0.00067 0.00051 0.00144
Ca4 0.00067 -0.00050 0.00061
Rb1 -0.00086 -0.00028 0.00071
Rb2 -0.00038 0.00124 -0.00040
Rb3 0.00006 -0.00095 -0.00131
Rb4 0.00016 -0.00032 0.00001
Rb5 0.00241 0.00001 0.00179
Rb6 0.00035 -0.00143 -0.00099
Rb7 -0.00032 0.00027 0.00048
Rb8 -0.00072 -0.00017 -0.00032
Rb9 -0.00079 0.00046 -0.00062
Rb10 -0.00232 0.00111 -0.00106
Rb11 -0.00216 -0.00118 -0.00051
Rb12 0.00005 0.00037 0.00009
Sr1 0.00033 -0.00056 0.00118
Sr2 -0.00031 -0.00055 0.00212
Sr3 0.00158 -0.00109 -0.00047
Sr4 -0.00079 0.00076 0.00118
Cd1 0.00103 -0.00069 0.00112
Cd2 0.00038 -0.00141 0.00092
Cd3 0.00076 0.00090 -0.00034
Cd4 0.00163 0.00188 -0.00124

Cl12 moved by 0.01500 0.00000 0.00000
Cl1 -0.00015 0.00022 0.00046
Cl2 0.00069 0.00021 0.00009
Cl3 0.00008 -0.00048 -0.00036
Cl4 -0.00032 -0.00053 -0.00017
Cl5 -0.00092 0.00048 -0.00002
Cl6 -0.00023 -0.00095 0.00068
Cl7 -0.00010 0.00036 0.00054
Cl8 0.00121 -0.00159 -0.00046
Cl9 -0.00064 0.00056 0.00100
Cl10 -0.00096 0.00107 -0.00018
Cl11 -0.00101 0.00020 -0.00079
Cl12 -0.01060 0.00000 0.00038
Cl13 0.00292 0.00392 0.00135
Cl14 0.00105 -0.00016 -0.00053
Cl15 -0.00069 -0.00062 -0.00051
Cl16 0.00023 0.00031 -0.00005
Cl17 0.00070 -0.00075 -0.00096
Cl18 0.00007 0.00045 -0.00006
Cl19 0.00065 -0.00177 -0.00061
Cl20 0.00057 -0.00010 0.00065
Cl21 0.00046 0.00131 0.00008
Cl22 0.00078 0.00078 -0.00014
Cl23 0.00050 0.00014 -0.00121
Cl24 -0.00037 0.00006 -0.00076
Cl25 -0.00016 -0.00009 0.00091
Cl26 0.00299 0.00260 0.00079
Cl27 0.00067 0.00008 0.00053
Cl28 0.00058 -0.00007 0.00070
Cl29 0.00060 0.00036 -0.00050
Cl30 -0.00024 0.00000 -0.00029
Cl31 0.00248 -0.00383 0.00036
Cl32 -0.00017 -0.00092 0.00024
Cl33 0.00114 -0.00092 0.00008
Cl34 -0.00037 -0.00018 -0.00073
Cl35 -0.00065 0.00050 0.00002
Cl36 -0.00014 0.00044 0.00069
Ca1 -0.00070 0.00084 0.00116
Ca2 0.00074 -0.00016 -0.00056
Ca3 0.00338 0.00025 -0.00026
Ca4 -0.00243 -0.00061 0.00045
Rb1 -0.00094 0.00010 0.00030
Rb2 -0.00039 0.00106 -0.00023
Rb3 0.00020 -0.00029 -0.00112
Rb4 -0.00020 -0.00026 0.00193
Rb5 0.00113 -0.00008 0.00144
Rb6 0.00046 -0.00134 -0.00256
Rb7 -0.00024 -0.00032 -0.00012
Rb8 -0.00069 -0.00005 -0.00004
Rb9 -0.00087 -0.00003 -0.00027
Rb10 -0.00140 0.00090 -0.00171
Rb11 -0.00092 -0.00108 -0.00017
Rb12 0.00035 0.00042 0.00036
Sr1 0.00249 -0.00021 -0.00035
Sr2 -0.00075 -0.00091 0.00045
Sr3 0.00086 -0.00114 0.00083
Sr4 -0.00074 0.00117 -0.00046
Cd1 0.00122 -0.00081 0.00029
Cd2 0.00074 -0.00144 0.00054
Cd3 -0.00193 0.00102 -0.00127
Cd4 -0.00003 0.00185 0.00009

Cl12 moved by -0.01500 0.00000 0.00000
Cl1 -0.00015 0.00010 0.00038
Cl2 -0.00016 0.00019 0.00032
Cl3 0.00011 -0.00033 -0.00046
Cl4 -0.00032 -0.00055 -0.00006
Cl5 -0.00095 0.00088 0.00035
Cl6 -0.00034 -0.00088 0.00051
Cl7 0.00107 0.00147 -0.00072
Cl8 -0.00222 0.00327 0.00041
Cl9 0.00066 -0.00075 -0.00023
Cl10 -0.00040 0.00088 -0.00014
Cl11 -0.00045 0.00034 -0.00075
Cl12 0.01155 0.00086 0.00081
Cl13 -0.00280 -0.00400 -0.00014
Cl14 0.00099 -0.00022 -0.00036
Cl15 0.00080 0.00108 0.00152
Cl16 0.00025 0.00030 -0.00014
Cl17 0.00208 -0.00245 0.00064
Cl18 0.00042 -0.00002 -0.00057
Cl19 0.00068 -0.00192 -0.00054
Cl20 0.00021 -0.00017 0.00050
Cl21 0.00053 0.00153 0.00020
Cl22 0.00079 0.00079 -0.00017
Cl23 0.00042 0.00007 -0.00135
Cl24 -0.00009 -0.00038 -0.00034
Cl25 -0.00114 0.00032 0.00084
Cl26 -0.00101 -0.00256 0.00142
Cl27 -0.00015 -0.00025 0.00037
Cl28 -0.00017 -0.00007 0.00070
Cl29 -0.00004 0.00038 -0.00052
Cl30 -0.00273 0.00003 -0.00021
Cl31 -0.00292 0.00364 -0.00103
Cl32 -0.00001 -0.00048 -0.00025
Cl33 0.00008 -0.00051 0.00024
Cl34 -0.00034 -0.00017 -0.00073
Cl35 -0.00160 0.00010 0.00022
Cl36 -0.00029 0.00051 0.00089
Ca1 -0.00146 0.00073 0.00064
Ca2 0.00015 -0.00030 -0.00008
Ca3 -0.00402 0.00025 -0.00023
Ca4 0.00357 -0.00057 -0.00055
Rb1 -0.00077 -0.00065 0.00021
Rb2 -0.00035 0.00105 -0.00023
Rb3 0.00002 -0.00139 -0.00103
Rb4 -0.00004 -0.00021 -0.00030
Rb5 0.00112 -0.00007 0.00159
Rb6 -0.00003 -0.00151 -0.00084
Rb7 -0.00041 0.00084 0.00000
Rb8 -0.00073 -0.00005 -0.00003
Rb9 -0.00071 0.00071 -0.00031
Rb10 -0.00093 0.00120 0.00063
Rb11 -0.00091 -0.00108 -0.00032
Rb12 0.00003 0.00032 -0.00148
Sr1 -0.00210 -0.00030 -0.00053
Sr2 -0.00018 -0.00099 0.00055
Sr3 0.00147 -0.00109 0.00075
Sr4 -0.00012 0.00111 -0.00052
Cd1 0.00054 -0.00065 0.00081
Cd2 -0.00008 -0.00129 -0.00013
Cd3 0.00311 0.00096 -0.00043
Cd4 0.00046 0.00192 0.00020

Cl12 moved by 0.00644 0.01355 0.00000
Cl1 -0.00020 0.00079 0.00066
Cl2 0.00055 0.00689 0.00025
Cl3 0.00016 0.00032 -0.00063
Cl4 -0.00031 -0.00054 -0.00018
Cl5 -0.00129 0.00063 0.00032
Cl6 -0.00057 -0.00094 0.00029
Cl7 -0.00039 0.00212 -0.00390
Cl8 -0.00397 0.00147 0.00043
Cl9 0.00042 0.00202 0.00469
Cl10 -0.00073 -0.00016 -0.00016
Cl11 -0.00091 -0.00064 -0.00076
Cl12 -0.00465 -0.09773 0.00061
Cl13 0.00649 0.00437 0.00193
Cl14 0.00126 -0.00020 -0.00074
Cl15 -0.00114 0.00221 0.00542
Cl16 0.00024 0.00028 -0.00003
Cl17 0.00199 0.00113 -0.00523
Cl18 0.00061 0.00029 0.00009
Cl19 0.00061 -0.00104 -0.00080
Cl20 0.00048 0.00605 0.00049
Cl21 0.00054 0.00223 0.00039
Cl22 0.00072 0.00079 0.00004
Cl23 0.00078 0.00013 -0.00098
Cl24 0.00008 -0.00005 -0.00091
Cl25 -0.00047 0.00025 0.00043
Cl26 0.00628 0.00286 0.00067
Cl27 0.00042 0.00018 0.00101
Cl28 0.00036 -0.00037 0.00068
Cl29 0.00042 -0.00003 -0.00048
Cl30 -0.00095 -0.00152 -0.00028
Cl31 -0.00413 0.00096 -0.00098
Cl32 -0.00046 -0.00083 -0.00022
Cl33 0.00078 -0.00068 0.00047
Cl34 -0.00042 -0.00017 -0.00093
Cl35 -0.00082 0.00047 -0.00026
Cl36 -0.00054 0.00043 0.00110
Ca1 -0.00048 0.00103 0.00292
Ca2 0.00103 -0.00001 -0.00224
Ca3 0.00133 0.03126 -0.00030
Ca4 -0.00069 -0.00144 0.00017
Rb1 -0.00001 -0.00148 0.00028
Rb2 -0.00036 0.00076 -0.00024
Rb3 0.00072 -0.00194 -0.00102
Rb4 -0.00019 0.00182 0.00107
Rb5 0.00113 0.00020 0.00148
Rb6 0.00054 0.00083 -0.00210
Rb7 -0.00089 -0.00133 -0.00011
Rb8 -0.00071 -0.00029 -0.00004
Rb9 -0.00171 -0.00120 -0.00031
Rb10 -0.00149 0.00309 -0.00105
Rb11 -0.00092 -0.00082 -0.00022
Rb12 0.00031 0.00253 0.00003
Sr1 0.00104 0.03659 -0.00125
Sr2 -0.00055 -0.00118 0.00076
Sr3 0.00106 -0.00122 0.00108
Sr4 -0.00058 0.00096 -0.00073
Cd1 0.00055 -0.00046 0.00230
Cd2 0.00002 -0.00102 -0.00175
Cd3 -0.00048 -0.00025 -0.00110
Cd4 0.00010 0.00168 -0.00018

Cl12 moved by -0.00644 -0.01355 0.00000
Cl1 -0.00010 -0.00047 0.00018
Cl2 -0.00002 -0.00637 0.00015
Cl3 0.00004 -0.00113 -0.00020
Cl4 -0.00033 -0.00054 -0.00005
Cl5 -0.00059 0.00072 0.00001
Cl6 0.00001 -0.00089 0.00090
Cl7 0.00135 -0.00029 0.00368
Cl8 0.00298 0.00013 -0.00048
Cl9 -0.00039 -0.00219 -0.00386
Cl10 -0.00063 0.00211 -0.00015
Cl11 -0.00055 0.00119 -0.00078
Cl12 0.00563 0.09866 0.00060
Cl13 -0.00645 -0.00446 -0.00073
Cl14 0.00078 -0.00017 -0.00015
Cl15 0.00128 -0.00176 -0.00446
Cl16 0.00024 0.00034 -0.00016
Cl17 0.00078 -0.00436 0.00499
Cl18 -0.00012 0.00016 -0.00072
Cl19 0.00071 -0.00265 -0.00035
Cl20 0.00030 -0.00643 0.00066
Cl21 0.00045 0.00061 -0.00012
Cl22 0.00085 0.00078 -0.00036
Cl23 0.00015 0.00007 -0.00157
Cl24 -0.00054 -0.00028 -0.00019
Cl25 -0.00083 -0.00002 0.00131
Cl26 -0.00425 -0.00282 0.00153
Cl27 0.00010 -0.00036 -0.00009
Cl28 0.00004 0.00023 0.00072
Cl29 0.00014 0.00077 -0.00054
Cl30 -0.00202 0.00155 -0.00021
Cl31 0.00366 -0.00104 0.00030
Cl32 0.00029 -0.00057 0.00021
Cl33 0.00044 -0.00074 -0.00016
Cl34 -0.00029 -0.00018 -0.00052
Cl35 -0.00143 0.00014 0.00050
Cl36 0.00012 0.00052 0.00048
Ca1 -0.00169 0.00053 -0.00113
Ca2 -0.00013 -0.00043 0.00159
Ca3 -0.00182 -0.03346 -0.00019
Ca4 0.00185 0.00022 -0.00028
Rb1 -0.00169 0.00093 0.00024
Rb2 -0.00038 0.00135 -0.00023
Rb3 -0.00049 0.00026 -0.00114
Rb4 -0.00003 -0.00230 0.00055
Rb5 0.00112 -0.00034 0.00154
Rb6 -0.00008 -0.00369 -0.00126
Rb7 0.00025 0.00186 0.00001
Rb8 -0.00071 0.00018 -0.00003
Rb9 0.00013 0.00189 -0.00029
Rb10 -0.00086 -0.00097 -0.00005
Rb11 -0.00091 -0.00135 -0.00027
Rb12 0.00004 -0.00179 -0.00111
Sr1 -0.00081 -0.03442 0.00031
Sr2 -0.00038 -0.00072 0.00024
Sr3 0.00127 -0.00101 0.00050
Sr4 -0.00028 0.00131 -0.00025
Cd1 0.00121 -0.00099 -0.00119
Cd2 0.00064 -0.00171 0.00217
Cd3 0.00164 0.00228 -0.00061
Cd4 0.00033 0.00210 0.00046

Cl12 moved by 0.00473 0.00003 0.01423
Cl1 -0.00019 0.00040 0.00080
Cl2 0.00049 0.00010 -0.00027
Cl3 0.00005 -0.00063 -0.00003
Cl4 -0.00032 -0.00060 0.00080
Cl5 -0.00125 0.00082 0.00043
Cl6 -0.00009 -0.00099 0.00104
Cl7 0.00067 -0.00160 0.00136
Cl8 -0.00053 0.00062 -0.00096
Cl9 0.00020 0.00289 0.00199
Cl10 -0.00077 0.00093 0.00054
Cl11 -0.00079 0.00029 -0.00004
Cl12 -0.00322 0.00020 -0.01017
Cl13 0.00180 0.00208 -0.00019
Cl14 0.00084 -0.00024 -0.00001
Cl15 -0.00082 0.00348 0.00242
Cl16 0.00028 0.00036 0.00074
Cl17 0.00062 -0.00467 0.00152
Cl18 0.00046 0.00054 0.00006
Cl19 0.00069 -0.00213 -0.00022
Cl20 0.00036 -0.00019 0.00008
Cl21 0.00054 0.00170 0.00049
Cl22 0.00074 0.00085 0.00066
Cl23 0.00071 0.00017 -0.00088
Cl24 -0.00049 -0.00033 -0.00030
Cl25 -0.00030 -0.00013 0.00039
Cl26 0.00100 0.00034 0.00011
Cl27 0.00053 0.00012 0.00008
Cl28 0.00032 -0.00007 0.00116
Cl29 0.00037 0.00045 -0.00004
Cl30 -0.00108 0.00001 -0.00102
Cl31 0.00153 -0.00212 -0.00111
Cl32 0.00015 -0.00100 0.00040
Cl33 0.00056 -0.00057 -0.00027
Cl34 -0.00031 -0.00023 0.00010
Cl35 -0.00121 0.00017 -0.00025
Cl36 -0.00043 0.00053 0.00121
Ca1 -0.00120 0.00119 -0.00075
Ca2 0.00078 -0.00063 -0.00200
Ca3 0.00089 0.00050 0.00386
Ca4 -0.00089 -0.00055 0.00147
Rb1 -0.00084 -0.00020 0.00062
Rb2 -0.00037 0.00106 -0.00080
Rb3 0.00010 -0.00058 -0.00092
Rb4 0.00099 -0.00038 0.00131
Rb5 0.00100 -0.00007 0.00083
Rb6 -0.00052 -0.00148 -0.00140
Rb7 -0.00033 0.00002 0.00018
Rb8 -0.00071 -0.00007 -0.00052
Rb9 -0.00080 0.00026 -0.00001
Rb10 -0.00241 0.00099 -0.00072
Rb11 -0.00079 -0.00107 -0.00089
Rb12 0.00111 0.00046 0.00022
Sr1 0.00098 -0.00089 0.00269
Sr2 -0.00054 -0.00086 -0.00008
Sr3 0.00105 -0.00105 0.00006
Sr4 -0.00052 0.00103 -0.00112
Cd1 0.00118 -0.00039 -0.00110
Cd2 0.00022 -0.00170 -0.00138
Cd3 0.00031 0.00099 0.00031
Cd4 0.00018 0.00183 -0.00050

Cl12 moved by -0.00473 -0.00003 -0.01423
Cl1 -0.00011 -0.00008 0.00003
Cl2 0.00004 0.00031 0.00067
Cl3 0.00015 -0.00018 -0.00079
Cl4 -0.00032 -0.00048 -0.00103
Cl5 -0.00063 0.00053 -0.00010
Cl6 -0.00048 -0.00084 0.00014
Cl7 0.00028 0.00349 -0.00158
Cl8 -0.00045 0.00102 0.00090
Cl9 -0.00016 -0.00302 -0.00118
Cl10 -0.00059 0.00102 -0.00086
Cl11 -0.00067 0.00026 -0.00149
Cl12 0.00418 0.00064 0.01136
Cl13 -0.00164 -0.00209 0.00144
Cl14 0.00120 -0.00014 -0.00088
Cl15 0.00095 -0.00309 -0.00144
Cl16 0.00021 0.00025 -0.00092
Cl17 0.00213 0.00141 -0.00181
Cl18 0.00003 -0.00011 -0.00069
Cl19 0.00063 -0.00157 -0.00093
Cl20 0.00043 -0.00009 0.00107
Cl21 0.00045 0.00114 -0.00021
Cl22 0.00082 0.00073 -0.00097
Cl23 0.00022 0.00003 -0.00168
Cl24 0.00003 0.00000 -0.00080
Cl25 -0.00100 0.00037 0.00137
Cl26 0.00094 -0.00036 0.00211
Cl27 -0.00001 -0.00029 0.00081
Cl28 0.00009 -0.00007 0.00024
Cl29 0.00019 0.00029 -0.00098
Cl30 -0.00189 0.00002 0.00053
Cl31 -0.00201 0.00199 0.00041
Cl32 -0.00032 -0.00041 -0.00041
Cl33 0.00066 -0.00086 0.00060
Cl34 -0.00040 -0.00012 -0.00155
Cl35 -0.00105 0.00043 0.00048
Cl36 0.00000 0.00041 0.00038
Ca1 -0.00096 0.00038 0.00254
Ca2 0.00012 0.00017 0.00136
Ca3 -0.00153 0.00000 -0.00435
Ca4 0.00202 -0.00064 -0.00157
Rb1 -0.00087 -0.00035 -0.00012
Rb2 -0.00037 0.00106 0.00033
Rb3 0.00013 -0.00110 -0.00123
Rb4 -0.00120 -0.00009 0.00030
Rb5 0.00125 -0.00008 0.00220
Rb6 0.00090 -0.00136 -0.00204
Rb7 -0.00032 0.00051 -0.00030
Rb8 -0.00071 -0.00004 0.00045
Rb9 -0.00079 0.00042 -0.00057
Rb10 0.00010 0.00112 -0.00033
Rb11 -0.00104 -0.00109 0.00040
Rb12 -0.00077 0.00027 -0.00130
Sr1 -0.00058 0.00037 -0.00356
Sr2 -0.00039 -0.00105 0.00107
Sr3 0.00127 -0.00118 0.00153
Sr4 -0.00034 0.00124 0.00013
Cd1 0.00058 -0.00107 0.00221
Cd2 0.00044 -0.00103 0.00180
Cd3 0.00087 0.00100 -0.00201
Cd4 0.00025 0.00194 0.00080

Cl13 moved by 0.01500 0.00000 0.00000
Cl1 -0.00012 0.00044 0.00024
Cl2 0.00327 0.00622 -0.00064
Cl3 0.00007 -0.00007 -0.00018
Cl4 -0.00032 -0.00053 -0.00014
Cl5 -0.00093 0.00066 0.00016
Cl6 -0.00029 -0.00090 0.00060
Cl7 0.00043 0.00128 -0.00007
Cl8 -0.00034 0.00064 -0.00002
Cl9 0.00001 0.00036 0.00041
Cl10 -0.00074 0.00143 -0.00040
Cl11 -0.00070 0.00057 -0.00059
Cl12 0.00334 0.00624 0.00144
Cl13 -0.10252 0.00050 0.00061
Cl14 0.00056 -0.00018 -0.00043
Cl15 0.00475 0.00035 -0.00468
Cl16 0.00026 0.00031 -0.00040
Cl17 0.00211 -0.00168 0.00483
Cl18 -0.00128 0.00021 -0.00044
Cl19 0.00069 -0.00217 -0.00041
Cl20 0.00251 -0.00556 0.00139
Cl21 0.00045 0.00098 -0.00015
Cl22 0.00079 0.00078 -0.00016
Cl23 0.00047 0.00009 -0.00128
Cl24 -0.00023 -0.00019 -0.00057
Cl25 -0.00063 -0.00040 0.00086
Cl26 0.00114 -0.00019 0.00116
Cl27 0.00024 -0.00058 0.00043
Cl28 0.00017 -0.00044 0.00097
Cl29 0.00032 0.00007 -0.00067
Cl30 0.00055 -0.00523 -0.00119
Cl31 0.01084 0.00030 -0.00015
Cl32 0.00063 -0.00068 0.00004
Cl33 0.00558 -0.00064 0.00488
Cl34 -0.00036 -0.00018 -0.00024
Cl35 -0.00039 0.00028 -0.00504
Cl36 0.00063 0.00046 0.00065
Ca1 -0.00151 0.00075 -0.00069
Ca2 0.00045 -0.00052 -0.00032
Ca3 0.03661 -0.00084 0.00856
Ca4 0.03203 -0.00152 -0.00812
Rb1 -0.00228 -0.00031 0.00019
Rb2 -0.00039 0.00108 -0.00022
Rb3 -0.00074 -0.00074 -0.00116
Rb4 0.00124 -0.00018 0.00084
Rb5 0.00114 -0.00008 0.00152
Rb6 0.00198 -0.00132 -0.00175
Rb7 0.00139 0.00015 -0.00012
Rb8 -0.00070 -0.00005 -0.00002
Rb9 0.00057 0.00033 -0.00028
Rb10 -0.00211 0.00106 -0.00056
Rb11 -0.00094 -0.00110 -0.00023
Rb12 -0.00117 0.00040 -0.00048
Sr1 0.00031 -0.00400 -0.00040
Sr2 -0.00049 -0.00052 0.00049
Sr3 0.00076 -0.00111 0.00228
Sr4 0.00008 0.00105 -0.00273
Cd1 0.00091 -0.00115 0.00052
Cd2 0.00100 -0.00141 0.00258
Cd3 0.00067 0.00527 -0.00095
Cd4 0.00022 0.00220 0.00017

Cl13 moved by -0.01500 0.00000 0.00000
Cl1 -0.00018 -0.00012 0.00060
Cl2 -0.00274 -0.00585 0.00105
Cl3 0.00013 -0.00074 -0.00063
Cl4 -0.00032 -0.00055 -0.00009
Cl5 -0.00094 0.00069 0.00017
Cl6 -0.00027 -0.00093 0.00059
Cl7 0.00053 0.00056 -0.00014
Cl8 -0.00066 0.00099 -0.00004
Cl9 0.00003 -0.00053 0.00038
Cl10 -0.00063 0.00052 0.00008
Cl11 -0.00077 -0.00002 -0.00094
Cl12 -0.00239 -0.00537 -0.00027
Cl13 0.10253 -0.00048 -0.00121
Cl14 0.00149 -0.00020 -0.00045
Cl15 -0.00456 0.00009 0.00558
Cl16 0.00022 0.00030 0.00022
Cl17 0.00064 -0.00153 -0.00511
Cl18 0.00176 0.00023 -0.00013
Cl19 0.00063 -0.00153 -0.00074
Cl20 -0.00173 0.00519 -0.00023
Cl21 0.00054 0.00186 0.00042
Cl22 0.00078 0.00080 -0.00015
Cl23 0.00046 0.00011 -0.00127
Cl24 -0.00023 -0.00013 -0.00052
Cl25 -0.00066 0.00063 0.00088
Cl26 0.00082 0.00019 0.00106
Cl27 0.00028 0.00042 0.00048
Cl28 0.00025 0.00030 0.00043
Cl29 0.00024 0.00067 -0.00034
Cl30 -0.00351 0.00532 0.00070
Cl31 -0.01131 -0.00042 -0.00051
Cl32 -0.00080 -0.00072 -0.00004
Cl33 -0.00444 -0.00079 -0.00466
Cl34 -0.00035 -0.00017 -0.00121
Cl35 -0.00184 0.00032 0.00530
Cl36 -0.00105 0.00049 0.00092
Ca1 -0.00066 0.00081 0.00248
Ca2 0.00044 0.00007 -0.00033
Ca3 -0.03426 0.00103 -0.00818
Ca4 -0.03373 0.00039 0.00892
Rb1 0.00057 -0.00023 0.00033
Rb2 -0.00036 0.00104 -0.00025
Rb3 0.00096 -0.00093 -0.00101
Rb4 -0.00143 -0.00028 0.00076
Rb5 0.00111 -0.00007 0.00150
Rb6 -0.00148 -0.00153 -0.00157
Rb7 -0.00204 0.00036 0.00001
Rb8 -0.00073 -0.00006 -0.00006
Rb9 -0.00216 0.00034 -0.00029
Rb10 -0.00028 0.00103 -0.00058
Rb11 -0.00089 -0.00107 -0.00027
Rb12 0.00148 0.00032 -0.00057
Sr1 0.00008 0.00372 -0.00047
Sr2 -0.00044 -0.00138 0.00050
Sr3 0.00156 -0.00112 -0.00070
Sr4 -0.00098 0.00122 0.00176
Cd1 0.00085 -0.00031 0.00058
Cd2 -0.00030 -0.00132 -0.00215
Cd3 0.00051 -0.00327 -0.00074
Cd4 0.00021 0.00157 0.00011

Cl13 moved by 0.00644 0.01355 0.00000
Cl1 -0.00010 0.00027 0.00029
Cl2 0.00525 0.00575 -0.00093
Cl3 0.00024 -0.00022 -0.00015
Cl4 -0.00030 -0.00048 -0.00008
Cl5 -0.00095 0.00081 0.00021
Cl6 -0.00029 -0.00076 0.00051
Cl7 0.00082 0.00178 -0.00011
Cl8 -0.00051 0.00161 -0.00002
Cl9 0.00007 0.00051 0.00041
Cl10 -0.00052 0.00116 -0.00046
Cl11 -0.00068 0.00038 -0.00064
Cl12 0.00535 0.00566 0.00175
Cl13 -0.04348 -0.02082 0.00163
Cl14 0.00083 -0.00025 -0.00044
Cl15 0.00198 -0.00065 -0.00160
Cl16 0.00025 0.00025 -0.00021
Cl17 0.00163 -0.00258 0.00177
Cl18 -0.00039 -0.00062 -0.00033
Cl19 0.00064 -0.00197 -0.00056
Cl20 -0.00154 0.00022 0.00022
Cl21 0.00029 0.00118 0.00025
Cl22 0.00076 0.00085 -0.00015
Cl23 0.00047 0.00016 -0.00130
Cl24 -0.00009 0.00036 -0.00024
Cl25 -0.00099 0.00066 0.00098
Cl26 0.00091 0.00092 0.00091
Cl27 0.00020 0.00013 0.00042
Cl28 -0.00003 -0.00023 0.00058
Cl29 0.00027 0.00027 -0.00052
Cl30 -0.00333 0.00031 0.00017
Cl31 0.00417 -0.00025 -0.00027
Cl32 0.00020 -0.00078 0.00001
Cl33 0.00263 -0.00164 0.00207
Cl34 -0.00036 -0.00024 -0.00054
Cl35 -0.00083 -0.00074 -0.00199
Cl36 0.00011 0.00038 0.00074
Ca1 -0.00125 0.00088 0.00028
Ca2 0.00040 -0.00049 -0.00032
Ca3 0.01451 0.00283 0.00327
Ca4 0.01411 0.00222 -0.00356
Rb1 -0.00146 -0.00034 -0.00014
Rb2 -0.00037 0.00105 -0.00024
Rb3 -0.00023 -0.00081 -0.00071
Rb4 0.00046 -0.00088 -0.00068
Rb5 0.00112 -0.00006 0.00158
Rb6 0.00093 0.00451 -0.00537
Rb7 0.00013 0.00535 0.00269
Rb8 -0.00071 -0.00004 -0.00009
Rb9 -0.00023 -0.00034 0.00119
Rb10 -0.00158 0.00105 -0.00096
Rb11 -0.00092 -0.00111 -0.00023
Rb12 -0.00044 0.00033 -0.00015
Sr1 -0.00006 -0.00461 -0.00052
Sr2 -0.00009 -0.00127 0.00052
Sr3 0.00100 -0.00099 0.00140
Sr4 -0.00024 0.00154 -0.00143
Cd1 0.00052 -0.00123 0.00065
Cd2 0.00060 -0.00099 0.00119
Cd3 0.00084 0.00005 -0.00094
Cd4 0.00027 0.00189 0.00017

Cl13 moved by -0.00644 -0.01355 0.00000
Cl1 -0.00020 0.00005 0.00055
Cl2 -0.00486 -0.00543 0.00137
Cl3 -0.00004 -0.00059 -0.00067
Cl4 -0.00034 -0.00060 -0.00015
Cl5 -0.00092 0.00054 0.00013
Cl6 -0.00028 -0.00107 0.00068
Cl7 0.00014 0.00006 -0.00010
Cl8 -0.00050 0.00003 -0.00003
Cl9 -0.00004 -0.00069 0.00038
Cl10 -0.00084 0.00078 0.00013
Cl11 -0.00078 0.00016 -0.00090
Cl12 -0.00427 -0.00476 -0.00055
Cl13 0.04362 0.02082 -0.00015
Cl14 0.00121 -0.00013 -0.00045
Cl15 -0.00186 0.00108 0.00259
Cl16 0.00023 0.00037 0.00002
Cl17 0.00112 -0.00064 -0.00210
Cl18 0.00088 0.00106 -0.00027
Cl19 0.00068 -0.00172 -0.00059
Cl20 0.00232 -0.00051 0.00094
Cl21 0.00071 0.00166 0.00002
Cl22 0.00080 0.00073 -0.00017
Cl23 0.00046 0.00005 -0.00125
Cl24 -0.00037 -0.00070 -0.00086
Cl25 -0.00031 -0.00043 0.00078
Cl26 0.00106 -0.00092 0.00131
Cl27 0.00032 -0.00029 0.00048
Cl28 0.00043 0.00008 0.00082
Cl29 0.00029 0.00047 -0.00050
Cl30 0.00036 -0.00029 -0.00067
Cl31 -0.00464 0.00013 -0.00042
Cl32 -0.00037 -0.00062 -0.00002
Cl33 -0.00140 0.00022 -0.00175
Cl34 -0.00035 -0.00012 -0.00092
Cl35 -0.00141 0.00135 0.00220
Cl36 -0.00053 0.00057 0.00085
Ca1 -0.00092 0.00068 0.00152
Ca2 0.00049 0.00004 -0.00033
Ca3 -0.01485 -0.00272 -0.00369
Ca4 -0.01325 -0.00326 0.00355
Rb1 -0.00025 -0.00022 0.00065
Rb2 -0.00037 0.00107 -0.00023
Rb3 0.00046 -0.00088 -0.00145
Rb4 -0.00064 0.00041 0.00227
Rb5 0.00113 -0.00009 0.00144
Rb6 -0.00046 -0.00706 0.00180
Rb7 -0.00074 -0.00510 -0.00303
Rb8 -0.00071 -0.00007 0.00002
Rb9 -0.00135 0.00102 -0.00178
Rb10 -0.00081 0.00106 -0.00018
Rb11 -0.00091 -0.00105 -0.00026
Rb12 0.00075 0.00041 -0.00090
Sr1 0.00045 0.00433 -0.00037
Sr2 -0.00084 -0.00064 0.00048
Sr3 0.00133 -0.00124 0.00020
Sr4 -0.00063 0.00073 0.00044
Cd1 0.00124 -0.00022 0.00047
Cd2 0.00006 -0.00173 -0.00077
Cd3 0.00034 0.00195 -0.00077
Cd4 0.00016 0.00189 0.00012

Cl13 moved by 0.00473 0.00003 0.01423
Cl1 -0.00021 -0.00002 0.00076
Cl2 0.00055 0.00109 -0.00117
Cl3 0.00027 0.00004 -0.00004
Cl4 -0.00031 -0.00056 0.00063
Cl5 -0.00097 0.00074 0.00039
Cl6 -0.00030 -0.00097 0.00080
Cl7 0.00027 0.00078 -0.00061
Cl8 -0.00043 0.00079 -0.00032
Cl9 -0.00005 0.00000 0.00033
Cl10 -0.00091 0.00068 0.00007
Cl11 -0.00064 0.00068 -0.00031
Cl12 0.00209 0.00330 -0.00021
Cl13 -0.03194 0.00065 -0.02558
Cl14 0.00086 -0.00018 0.00018
Cl15 -0.00100 0.00027 -0.00111
Cl16 0.00009 0.00031 0.00119
Cl17 0.00425 -0.00174 0.00553
Cl18 -0.00071 0.00020 0.00456
Cl19 0.00073 -0.00232 -0.00012
Cl20 0.00156 -0.00286 -0.00008
Cl21 0.00022 0.00163 0.00035
Cl22 0.00076 0.00080 0.00041
Cl23 0.00046 0.00007 -0.00104
Cl24 -0.00016 0.00011 -0.00029
Cl25 -0.00044 -0.00023 0.00016
Cl26 0.00094 0.00015 0.00061
Cl27 0.00030 -0.00030 0.00039
Cl28 0.00041 -0.00045 0.00108
Cl29 0.00023 0.00062 -0.00017
Cl30 -0.00140 -0.00056 -0.00135
Cl31 0.00323 0.00003 -0.00034
Cl32 0.00020 -0.00069 0.00046
Cl33 0.00463 -0.00071 0.00158
Cl34 -0.00019 -0.00018 0.00054
Cl35 -0.00387 0.00035 0.00298
Cl36 0.00013 0.00046 0.00113
Ca1 -0.00154 0.00075 -0.00168
Ca2 0.00045 -0.00034 -0.00085
Ca3 0.02186 -0.00043 0.00862
Ca4 0.00044 -0.00063 0.00391
Rb1 -0.00128 -0.00061 0.00072
Rb2 -0.00037 0.00108 -0.00078
Rb3 -0.00021 -0.00044 -0.00111
Rb4 0.00032 -0.00175 -0.00004
Rb5 0.00111 0.00005 0.00091
Rb6 0.00080 -0.00478 0.00205
Rb7 0.00004 0.00321 0.00321
Rb8 -0.00072 -0.00017 -0.00060
Rb9 -0.00035 0.00189 -0.00110
Rb10 -0.00146 0.00070 -0.00056
Rb11 -0.00090 -0.00110 -0.00076
Rb12 -0.00026 0.00071 -0.00002
Sr1 0.00021 -0.00138 0.00050
Sr2 -0.00039 -0.00086 0.00017
Sr3 0.00139 -0.00113 -0.00081
Sr4 -0.00137 0.00103 -0.00256
Cd1 0.00081 -0.00077 0.00013
Cd2 0.00182 -0.00132 -0.00031
Cd3 0.00069 0.00229 -0.00004
Cd4 0.00022 0.00200 -0.00042

Cl13 moved by -0.00473 -0.00003 -0.01423
Cl1 -0.00009 0.00034 0.00007
Cl2 0.00001 -0.00063 0.00158
Cl3 -0.00008 -0.00085 -0.00078
Cl4 -0.00033 -0.00052 -0.00086
Cl5 -0.00091 0.00061 -0.00005
Cl6 -0.00026 -0.00086 0.00039
Cl7 0.00069 0.00106 0.00042
Cl8 -0.00057 0.00085 0.00026
Cl9 0.00009 -0.00018 0.00045
Cl10 -0.00046 0.00127 -0.00039
Cl11 -0.00082 -0.00012 -0.00122
Cl12 -0.00114 -0.00249 0.00136
Cl13 0.03101 -0.00065 0.02709
Cl14 0.00118 -0.00020 -0.00107
Cl15 0.00111 0.00017 0.00211
Cl16 0.00040 0.00030 -0.00138
Cl17 -0.00138 -0.00147 -0.00569
Cl18 0.00122 0.00024 -0.00533
Cl19 0.00059 -0.00138 -0.00103
Cl20 -0.00077 0.00255 0.00123
Cl21 0.00077 0.00120 -0.00008
Cl22 0.00080 0.00078 -0.00073
Cl23 0.00046 0.00013 -0.00152
Cl24 -0.00031 -0.00044 -0.00081
Cl25 -0.00086 0.00047 0.00160
Cl26 0.00101 -0.00015 0.00161
Cl27 0.00022 0.00013 0.00050
Cl28 -0.00001 0.00031 0.00032
Cl29 0.00034 0.00012 -0.00085
Cl30 -0.00156 0.00056 0.00085
Cl31 -0.00367 -0.00015 -0.00035
Cl32 -0.00036 -0.00071 -0.00046
Cl33 -0.00350 -0.00072 -0.00128
Cl34 -0.00052 -0.00017 -0.00200
Cl35 0.00157 0.00026 -0.00270
Cl36 -0.00056 0.00048 0.00045
Ca1 -0.00062 0.00081 0.00346
Ca2 0.00044 -0.00012 0.00021
Ca3 -0.02171 0.00068 -0.00915
Ca4 0.00091 -0.00058 -0.00409
Rb1 -0.00043 0.00006 -0.00022
Rb2 -0.00038 0.00104 0.00031
Rb3 0.00043 -0.00124 -0.00104
Rb4 -0.00050 0.00127 0.00163
Rb5 0.00114 -0.00020 0.00211
Rb6 -0.00029 0.00210 -0.00546
Rb7 -0.00067 -0.00283 -0.00340
Rb8 -0.00070 0.00007 0.00053
Rb9 -0.00123 -0.00120 0.00052
Rb10 -0.00093 0.00140 -0.00056
Rb11 -0.00093 -0.00107 0.00027
Rb12 0.00057 0.00002 -0.00104
Sr1 0.00018 0.00109 -0.00138
Sr2 -0.00054 -0.00104 0.00082
Sr3 0.00094 -0.00110 0.00240
Sr4 0.00051 0.00124 0.00158
Cd1 0.00095 -0.00068 0.00098
Cd2 -0.00118 -0.00140 0.00072
Cd3 0.00049 -0.00028 -0.00166
Cd4 0.00021 0.00177 0.00071

Cl14 moved by 0.01500 0.00000 0.00000
Cl1 0.00148 0.00438 0.00104
Cl2 0.00030 0.00047 0.00036
Cl3 0.00003 -0.00077 -0.00019
Cl4 -0.00032 -0.00100 -0.00002
Cl5 -0.00077 0.00054 0.00017
Cl6 -0.00027 -0.00090 0.00060
Cl7 0.00048 0.00088 -0.00014
Cl8 -0.00050 0.00080 -0.00005
Cl9 0.00002 0.00040 0.00030
Cl10 -0.00069 0.00052 -0.00038
Cl11 0.00176 0.00588 -0.00180
Cl12 0.00050 0.00065 0.00038
Cl13 -0.00039 0.00001 0.00060
Cl14 -0.11094 0.00011 0.00360
Cl15 0.00009 0.00022 0.00019
Cl16 0.00352 0.00027 -0.00386
Cl17 0.00178 -0.00173 -0.00442
Cl18 0.00100 0.00024 -0.00042
Cl19 0.00263 -0.00721 -0.00132
Cl20 0.00041 -0.00043 0.00040
Cl21 0.00048 0.00181 -0.00013
Cl22 0.00073 0.00118 -0.00007
Cl23 0.00057 0.00005 -0.00126
Cl24 -0.00024 -0.00020 -0.00056
Cl25 -0.00065 0.00012 0.00084
Cl26 0.00099 -0.00001 0.00109
Cl27 0.00023 -0.00053 0.00039
Cl28 0.00011 0.00027 0.00095
Cl29 0.00179 -0.00378 0.00010
Cl30 -0.00145 -0.00028 -0.00011
Cl31 0.00037 -0.00004 -0.00037
Cl32 0.01179 -0.00059 0.00018
Cl33 0.00058 -0.00070 0.00057
Cl34 0.00550 -0.00027 0.00430
Cl35 -0.00078 0.00027 0.00383
Cl36 -0.00166 0.00052 0.00027
Ca1 0.04037 0.00018 -0.01253
Ca2 0.00056 -0.00398 -0.00047
Ca3 -0.00067 0.00013 0.00123
Ca4 0.00014 -0.00058 -0.00139
Rb1 -0.00083 -0.00030 0.00030
Rb2 0.00116 0.00095 -0.00029
Rb3 -0.00066 -0.00076 -0.00096
Rb4 0.00119 -0.00015 0.00075
Rb5 -0.00015 -0.00018 0.00144
Rb6 0.00023 -0.00141 -0.00164
Rb7 -0.00034 0.00025 -0.00002
Rb8 -0.00199 0.00011 -0.00007
Rb9 0.00044 0.00028 -0.00038
Rb10 -0.00198 0.00107 -0.00053
Rb11 0.00068 -0.00110 -0.00037
Rb12 0.00018 0.00039 -0.00047
Sr1 0.00020 -0.00039 -0.00036
Sr2 -0.00046 -0.00133 0.00050
Sr3 0.04065 -0.00103 0.01085
Sr4 0.00028 0.00115 -0.00280
Cd1 0.00087 -0.00029 0.00054
Cd2 0.00070 -0.00132 0.00229
Cd3 0.00059 0.00127 -0.00080
Cd4 0.00035 0.00589 0.00014

Cl14 moved by -0.01500 0.00000 0.00000
Cl1 -0.00177 -0.00409 -0.00020
Cl2 0.00024 -0.00004 0.00004
Cl3 0.00016 -0.00004 -0.00063
Cl4 -0.00032 -0.00009 -0.00020
Cl5 -0.00111 0.00081 0.00017
Cl6 -0.00030 -0.00092 0.00058
Cl7 0.00048 0.00096 -0.00007
Cl8 -0.00050 0.00084 -0.00001
Cl9 0.00002 -0.00058 0.00049
Cl10 -0.00066 0.00143 0.00006
Cl11 -0.00322 -0.00527 0.00026
Cl12 0.00044 0.00016 0.00078
Cl13 0.00054 -0.00001 0.00063
Cl14 0.11279 -0.00045 -0.00230
Cl15 0.00003 0.00022 0.00079
Cl16 -0.00308 0.00035 0.00374
Cl17 0.00096 -0.00147 0.00411
Cl18 -0.00051 0.00020 -0.00021
Cl19 -0.00132 0.00347 0.00017
Cl20 0.00037 0.00012 0.00075
Cl21 0.00052 0.00103 0.00040
Cl22 0.00083 0.00039 -0.00024
Cl23 0.00036 0.00016 -0.00129
Cl24 -0.00023 -0.00013 -0.00054
Cl25 -0.00065 0.00012 0.00090
Cl26 0.00097 0.00001 0.00113
Cl27 0.00029 0.00037 0.00050
Cl28 0.00029 -0.00041 0.00045
Cl29 -0.00121 0.00456 -0.00112
Cl30 -0.00153 0.00031 -0.00039
Cl31 -0.00084 -0.00008 -0.00032
Cl32 -0.01198 -0.00081 -0.00022
Cl33 0.00064 -0.00073 -0.00025
Cl34 -0.00610 -0.00009 -0.00565
Cl35 -0.00145 0.00033 -0.00361
Cl36 0.00126 0.00043 0.00126
Ca1 -0.03947 0.00133 0.01313
Ca2 0.00033 0.00352 -0.00018
Ca3 0.00003 0.00014 -0.00172
Ca4 0.00099 -0.00062 0.00130
Rb1 -0.00088 -0.00025 0.00021
Rb2 -0.00191 0.00117 -0.00019
Rb3 0.00089 -0.00090 -0.00119
Rb4 -0.00138 -0.00031 0.00081
Rb5 0.00240 0.00001 0.00157
Rb6 0.00027 -0.00144 -0.00169
Rb7 -0.00030 0.00028 -0.00010
Rb8 0.00057 -0.00020 -0.00001
Rb9 -0.00202 0.00039 -0.00023
Rb10 -0.00040 0.00101 -0.00059
Rb11 -0.00251 -0.00106 -0.00013
Rb12 0.00013 0.00034 -0.00057
Sr1 0.00019 0.00011 -0.00051
Sr2 -0.00047 -0.00057 0.00050
Sr3 -0.04126 -0.00120 -0.01020
Sr4 -0.00111 0.00112 0.00181
Cd1 0.00090 -0.00117 0.00057
Cd2 -0.00008 -0.00141 -0.00189
Cd3 0.00059 0.00073 -0.00089
Cd4 0.00008 -0.00211 0.00015

Cl14 moved by 0.00644 0.01355 0.00000
Cl1 0.00284 0.00379 0.00122
Cl2 0.00031 0.00032 0.00032
Cl3 -0.00015 -0.00051 -0.00056
Cl4 -0.00069 -0.00001 -0.00017
Cl5 -0.00106 0.00150 0.00016
Cl6 -0.00033 -0.00029 0.00025
Cl7 0.00045 0.00097 -0.00017
Cl8 -0.00053 0.00097 -0.00009
Cl9 0.00010 0.00058 0.00027
Cl10 -0.00091 0.00079 -0.00003
Cl11 0.00390 0.00566 -0.00225
Cl12 0.00051 0.00048 0.00044
Cl13 -0.00011 -0.00006 0.00061
Cl14 -0.04673 -0.01847 0.00059
Cl15 0.00007 0.00016 0.00037
Cl16 0.00161 -0.00044 -0.00170
Cl17 0.00149 -0.00251 -0.00182
Cl18 0.00056 0.00014 -0.00036
Cl19 -0.00140 -0.00119 -0.00011
Cl20 0.00037 -0.00027 0.00056
Cl21 0.00064 0.00154 -0.00016
Cl22 0.00113 0.00171 -0.00011
Cl23 0.00052 0.00108 -0.00106
Cl24 -0.00026 -0.00001 -0.00046
Cl25 -0.00063 0.00018 0.00085
Cl26 0.00100 0.00005 0.00112
Cl27 0.00020 0.00013 0.00051
Cl28 0.00038 0.00008 0.00104
Cl29 -0.00119 0.00040 -0.00080
Cl30 -0.00150 -0.00011 -0.00025
Cl31 0.00001 -0.00013 -0.00035
Cl32 0.00491 -0.00082 0.00010
Cl33 0.00060 -0.00077 0.00034
Cl34 0.00205 -0.00136 0.00136
Cl35 -0.00098 -0.00048 0.00170
Cl36 -0.00081 -0.00036 0.00055
Ca1 0.01572 0.00308 -0.00452
Ca2 0.00024 -0.00456 -0.00032
Ca3 -0.00046 0.00025 0.00033
Ca4 0.00039 -0.00048 -0.00062
Rb1 -0.00085 -0.00026 0.00034
Rb2 0.00035 0.00641 -0.00302
Rb3 -0.00017 -0.00082 -0.00141
Rb4 0.00051 -0.00087 0.00232
Rb5 0.00054 -0.00019 0.00113
Rb6 0.00023 -0.00144 -0.00166
Rb7 -0.00033 0.00024 -0.00003
Rb8 -0.00121 -0.00008 0.00029
Rb9 -0.00031 -0.00036 -0.00178
Rb10 -0.00159 0.00107 -0.00019
Rb11 -0.00047 0.00437 0.00290
Rb12 0.00017 0.00040 -0.00058
Sr1 0.00016 -0.00039 -0.00037
Sr2 -0.00085 -0.00154 0.00043
Sr3 0.01873 0.00081 0.00532
Sr4 -0.00013 0.00167 -0.00143
Cd1 0.00128 -0.00097 0.00050
Cd2 0.00050 -0.00097 0.00107
Cd3 0.00065 0.00099 -0.00087
Cd4 0.00051 0.00089 0.00021

Cl14 moved by -0.00644 -0.01355 0.00000
Cl1 -0.00322 -0.00353 -0.00041
Cl2 0.00022 0.00012 0.00009
Cl3 0.00035 -0.00029 -0.00026
Cl4 0.00004 -0.00107 -0.00006
Cl5 -0.00082 -0.00015 0.00018
Cl6 -0.00023 -0.00155 0.00094
Cl7 0.00051 0.00087 -0.00003
Cl8 -0.00047 0.00067 0.00003
Cl9 -0.00006 -0.00076 0.00050
Cl10 -0.00045 0.00116 -0.00029
Cl11 -0.00523 -0.00501 0.00067
Cl12 0.00043 0.00032 0.00073
Cl13 0.00027 0.00005 0.00062
Cl14 0.04876 0.01810 -0.00166
Cl15 0.00005 0.00028 0.00062
Cl16 -0.00113 0.00107 0.00152
Cl17 0.00127 -0.00070 0.00154
Cl18 -0.00007 0.00029 -0.00027
Cl19 0.00273 -0.00249 -0.00104
Cl20 0.00041 -0.00004 0.00060
Cl21 0.00035 0.00130 0.00043
Cl22 0.00044 -0.00014 -0.00020
Cl23 0.00042 -0.00087 -0.00150
Cl24 -0.00020 -0.00032 -0.00064
Cl25 -0.00067 0.00006 0.00090
Cl26 0.00096 -0.00005 0.00110
Cl27 0.00032 -0.00029 0.00040
Cl28 0.00003 -0.00022 0.00037
Cl29 0.00175 0.00033 -0.00022
Cl30 -0.00147 0.00013 -0.00025
Cl31 -0.00048 0.00001 -0.00033
Cl32 -0.00509 -0.00058 -0.00010
Cl33 0.00062 -0.00066 -0.00002
Cl34 -0.00277 0.00098 -0.00282
Cl35 -0.00126 0.00109 -0.00145
Cl36 0.00039 0.00131 0.00100
Ca1 -0.01758 -0.00172 0.00619
Ca2 0.00065 0.00410 -0.00032
Ca3 -0.00018 0.00003 -0.00084
Ca4 0.00075 -0.00071 0.00052
Rb1 -0.00086 -0.00029 0.00017
Rb2 -0.00108 -0.00461 0.00279
Rb3 0.00039 -0.00086 -0.00074
Rb4 -0.00070 0.00040 -0.00073
Rb5 0.00171 0.00005 0.00189
Rb6 0.00026 -0.00141 -0.00167
Rb7 -0.00032 0.00028 -0.00009
Rb8 -0.00021 -0.00003 -0.00036
Rb9 -0.00128 0.00103 0.00119
Rb10 -0.00080 0.00104 -0.00094
Rb11 -0.00140 -0.00626 -0.00318
Rb12 0.00014 0.00034 -0.00047
Sr1 0.00023 0.00011 -0.00051
Sr2 -0.00008 -0.00036 0.00055
Sr3 -0.01671 -0.00285 -0.00384
Sr4 -0.00073 0.00061 0.00046
Cd1 0.00048 -0.00049 0.00060
Cd2 0.00015 -0.00175 -0.00066
Cd3 0.00052 0.00101 -0.00083
Cd4 -0.00008 0.00288 0.00008

Cl14 moved by 0.00473 0.00003 0.01423
Cl1 0.00073 0.00220 -0.00027
Cl2 0.00035 0.00056 0.00068
Cl3 0.00031 -0.00090 -0.00007
Cl4 -0.00052 -0.00043 -0.00091
Cl5 -0.00089 0.00063 -0.00014
Cl6 -0.00023 -0.00125 0.00085
Cl7 0.00047 0.00092 0.00056
Cl8 -0.00049 0.00073 0.00020
Cl9 0.00008 0.00010 0.00033
Cl10 -0.00092 0.00130 0.00004
Cl11 -0.00080 0.00060 -0.00204
Cl12 0.00041 0.00020 0.00098
Cl13 -0.00006 0.00000 0.00123
Cl14 -0.03089 -0.00027 -0.02540
Cl15 -0.00012 0.00019 0.00180
Cl16 -0.00045 0.00029 -0.00171
Cl17 -0.00057 -0.00151 0.00215
Cl18 0.00059 0.00023 0.00002
Cl19 0.00067 -0.00217 -0.00172
Cl20 0.00034 0.00009 0.00095
Cl21 0.00023 0.00117 0.00036
Cl22 0.00099 0.00109 -0.00074
Cl23 0.00053 -0.00011 -0.00179
Cl24 -0.00023 -0.00011 -0.00036
Cl25 -0.00068 0.00011 0.00151
Cl26 0.00101 0.00001 0.00137
Cl27 0.00021 -0.00015 0.00040
Cl28 0.00040 0.00033 0.00109
Cl29 0.00110 -0.00174 -0.00112
Cl30 -0.00141 -0.00040 0.00019
Cl31 -0.00009 -0.00005 0.00013
Cl32 0.00320 -0.00068 0.00036
Cl33 0.00079 -0.00068 0.00142
Cl34 0.00455 -0.00023 0.00059
Cl35 0.00089 0.00027 0.00408
Cl36 -0.00143 0.00051 0.00625
Ca1 -0.00386 0.00080 0.00530
Ca2 0.00050 -0.00121 0.00051
Ca3 -0.00008 0.00015 -0.00200
Ca4 0.00010 -0.00058 -0.00242
Rb1 -0.00086 -0.00014 -0.00034
Rb2 -0.00002 -0.00204 0.00290
Rb3 -0.00005 -0.00121 -0.00110
Rb4 0.00024 0.00137 -0.00014
Rb5 0.00076 -0.00040 0.00206
Rb6 0.00026 -0.00141 -0.00219
Rb7 -0.00031 0.00025 -0.00061
Rb8 -0.00111 0.00030 0.00047
Rb9 -0.00047 -0.00122 -0.00117
Rb10 -0.00141 0.00143 -0.00062
Rb11 -0.00063 0.00193 0.00309
Rb12 0.00014 0.00022 -0.00115
Sr1 0.00018 -0.00022 -0.00105
Sr2 -0.00040 -0.00104 0.00011
Sr3 0.02700 -0.00105 0.01005
Sr4 -0.00145 0.00118 -0.00261
Cd1 0.00077 -0.00066 0.00030
Cd2 0.00191 -0.00139 -0.00036
Cd3 0.00056 0.00109 -0.00139
Cd4 0.00017 0.00299 0.00105

Cl14 moved by -0.00473 -0.00003 -0.01423
Cl1 -0.00103 -0.00188 0.00111
Cl2 0.00018 -0.00013 -0.00027
Cl3 -0.00011 0.00009 -0.00075
Cl4 -0.00012 -0.00065 0.00067
Cl5 -0.00099 0.00073 0.00048
Cl6 -0.00033 -0.00058 0.00033
Cl7 0.00049 0.00092 -0.00076
Cl8 -0.00051 0.00091 -0.00025
Cl9 -0.00005 -0.00028 0.00046
Cl10 -0.00044 0.00065 -0.00036
Cl11 -0.00069 -0.00009 0.00051
Cl12 0.00054 0.00060 0.00019
Cl13 0.00022 0.00000 0.00000
Cl14 0.03410 -0.00011 0.02415
Cl15 0.00024 0.00026 -0.00080
Cl16 0.00094 0.00032 0.00152
Cl17 0.00337 -0.00170 -0.00248
Cl18 -0.00010 0.00021 -0.00065
Cl19 0.00063 -0.00149 0.00058
Cl20 0.00045 -0.00039 0.00021
Cl21 0.00076 0.00167 -0.00009
Cl22 0.00058 0.00048 0.00042
Cl23 0.00040 0.00031 -0.00077
Cl24 -0.00023 -0.00022 -0.00074
Cl25 -0.00062 0.00013 0.00024
Cl26 0.00095 -0.00002 0.00086
Cl27 0.00032 -0.00001 0.00051
Cl28 0.00001 -0.00047 0.00031
Cl29 -0.00054 0.00248 0.00010
Cl30 -0.00157 0.00044 -0.00068
Cl31 -0.00039 -0.00007 -0.00081
Cl32 -0.00341 -0.00072 -0.00037
Cl33 0.00044 -0.00074 -0.00110
Cl34 -0.00516 -0.00012 -0.00203
Cl35 -0.00320 0.00034 -0.00393
Cl36 0.00098 0.00044 -0.00448
Ca1 0.00145 0.00076 -0.00338
Ca2 0.00039 0.00077 -0.00115
Ca3 -0.00056 0.00012 0.00149
Ca4 0.00104 -0.00062 0.00233
Rb1 -0.00085 -0.00041 0.00085
Rb2 -0.00074 0.00402 -0.00331
Rb3 0.00028 -0.00047 -0.00106
Rb4 -0.00044 -0.00185 0.00171
Rb5 0.00149 0.00025 0.00097
Rb6 0.00024 -0.00145 -0.00114
Rb7 -0.00033 0.00027 0.00049
Rb8 -0.00031 -0.00040 -0.00053
Rb9 -0.00112 0.00191 0.00057
Rb10 -0.00097 0.00067 -0.00051
Rb11 -0.00122 -0.00395 -0.00352
Rb12 0.00016 0.00051 0.00010
Sr1 0.00021 -0.00006 0.00016
Sr2 -0.00052 -0.00086 0.00089
Sr3 -0.02552 -0.00118 -0.00842
Sr4 0.00057 0.00110 0.00162
Cd1 0.00099 -0.00080 0.00081
Cd2 -0.00123 -0.00134 0.00078
Cd3 0.00062 0.00090 -0.00032
Cd4 0.00026 0.00077 -0.00075

Cl15 moved by 0.01500 0.00000 0.00000
Cl1 -0.00015 0.00017 0.00043
Cl2 0.00075 0.00017 0.00039
Cl3 0.00048 -0.00039 -0.00056
Cl4 -0.00034 -0.00059 -0.00006
Cl5 -0.00094 0.00066 0.00018
Cl6 -0.00025 -0.00099 0.00055
Cl7 0.00066 0.00044 -0.00021
Cl8 -0.00054 0.00076 0.00003
Cl9 0.00000 -0.00013 0.00041
Cl10 -0.00135 -0.00068 0.00054
Cl11 -0.00073 0.00024 -0.00079
Cl12 -0.00027 -0.00059 -0.00011
Cl13 0.00469 -0.00008 -0.00200
Cl14 0.00105 -0.00019 -0.00064
Cl15 -0.02914 -0.00036 -0.00163
Cl16 -0.00006 0.00028 -0.00011
Cl17 0.00148 -0.00160 -0.00093
Cl18 0.00920 0.00039 0.00347
Cl19 0.00066 -0.00181 -0.00059
Cl20 -0.00022 0.00075 0.00007
Cl21 -0.00034 0.00334 0.00117
Cl22 0.00080 0.00086 -0.00015
Cl23 0.00046 0.00008 -0.00128
Cl24 -0.00031 0.00017 -0.00077
Cl25 -0.00073 -0.00004 0.00089
Cl26 0.00101 0.00037 0.00131
Cl27 0.00027 -0.00001 0.00046
Cl28 0.00070 -0.00004 0.00051
Cl29 0.00028 0.00036 -0.00050
Cl30 -0.00110 0.00006 -0.00008
Cl31 0.00045 -0.00006 0.00199
Cl32 -0.00013 -0.00070 0.00014
Cl33 0.00561 -0.00066 0.00038
Cl34 -0.00013 -0.00018 -0.00065
Cl35 -0.00082 0.00030 0.00006
Cl36 0.00115 0.00043 -0.00230
Ca1 -0.00103 0.00078 0.00107
Ca2 0.00045 -0.00022 -0.00034
Ca3 0.00506 0.00035 -0.00986
Ca4 -0.00202 -0.00061 -0.00101
Rb1 0.00253 -0.00385 0.00043
Rb2 -0.00031 0.00126 -0.00012
Rb3 0.00022 -0.00068 -0.00121
Rb4 -0.00018 -0.00009 0.00091
Rb5 0.00107 0.00005 0.00136
Rb6 -0.00083 0.00008 -0.00165
Rb7 -0.00134 -0.00132 -0.00002
Rb8 -0.00077 -0.00018 -0.00018
Rb9 -0.00088 0.00019 -0.00019
Rb10 -0.00111 0.00088 -0.00070
Rb11 -0.00084 -0.00129 -0.00012
Rb12 0.00381 0.00437 -0.00051
Sr1 0.00022 0.00025 -0.00066
Sr2 -0.00051 -0.00138 0.00072
Sr3 0.00119 -0.00111 0.00073
Sr4 -0.00324 0.00117 0.00024
Cd1 0.00092 -0.00025 0.00081
Cd2 0.00472 -0.00160 0.01156
Cd3 0.00053 0.00060 -0.00103
Cd4 0.00021 0.00187 0.00011

Cl15 moved by -0.01500 0.00000 0.00000
Cl1 -0.00015 0.00016 0.00041
Cl2 -0.00021 0.00026 0.00002
Cl3 -0.00029 -0.00042 -0.00026
Cl4 -0.00030 -0.00049 -0.00017
Cl5 -0.00094 0.00070 0.00015
Cl6 -0.00031 -0.00084 0.00063
Cl7 0.00030 0.00140 0.00001
Cl8 -0.00045 0.00088 -0.00008
Cl9 0.00003 -0.00005 0.00037
Cl10 -0.00001 0.00259 -0.00085
Cl11 -0.00073 0.00030 -0.00075
Cl12 0.00122 0.00138 0.00126
Cl13 -0.00462 0.00008 0.00331
Cl14 0.00099 -0.00019 -0.00025
Cl15 0.02885 0.00080 0.00273
Cl16 0.00055 0.00033 -0.00007
Cl17 0.00130 -0.00161 0.00061
Cl18 -0.00887 0.00005 -0.00422
Cl19 0.00066 -0.00188 -0.00056
Cl20 0.00101 -0.00104 0.00108
Cl21 0.00135 -0.00046 -0.00088
Cl22 0.00077 0.00072 -0.00017
Cl23 0.00046 0.00012 -0.00128
Cl24 -0.00016 -0.00050 -0.00033
Cl25 -0.00057 0.00028 0.00087
Cl26 0.00095 -0.00037 0.00091
Cl27 0.00025 -0.00015 0.00044
Cl28 -0.00029 -0.00010 0.00089
Cl29 0.00029 0.00038 -0.00052
Cl30 -0.00187 -0.00002 -0.00041
Cl31 -0.00092 -0.00006 -0.00264
Cl32 -0.00004 -0.00070 -0.00014
Cl33 -0.00423 -0.00076 -0.00005
Cl34 -0.00058 -0.00018 -0.00081
Cl35 -0.00143 0.00030 0.00018
Cl36 -0.00161 0.00052 0.00385
Ca1 -0.00113 0.00078 0.00073
Ca2 0.00045 -0.00024 -0.00031
Ca3 -0.00555 -0.00007 0.00933
Ca4 0.00316 -0.00059 0.00089
Rb1 -0.00416 0.00312 0.00009
Rb2 -0.00043 0.00086 -0.00035
Rb3 0.00000 -0.00100 -0.00094
Rb4 -0.00001 -0.00039 0.00067
Rb5 0.00117 -0.00020 0.00166
Rb6 0.00132 -0.00293 -0.00168
Rb7 0.00068 0.00184 -0.00009
Rb8 -0.00065 0.00008 0.00011
Rb9 -0.00071 0.00050 -0.00039
Rb10 -0.00127 0.00122 -0.00043
Rb11 -0.00098 -0.00087 -0.00038
Rb12 -0.00341 -0.00346 -0.00054
Sr1 0.00017 -0.00052 -0.00022
Sr2 -0.00041 -0.00053 0.00028
Sr3 0.00114 -0.00112 0.00085
Sr4 0.00239 0.00111 -0.00121
Cd1 0.00084 -0.00119 0.00031
Cd2 -0.00389 -0.00112 -0.01119
Cd3 0.00065 0.00139 -0.00067
Cd4 0.00022 0.00190 0.00018

Cl15 moved by 0.00644 0.01355 0.00000
Cl1 -0.00016 0.00018 0.00046
Cl2 0.00029 0.00032 0.00009
Cl3 0.00011 -0.00027 -0.00030
Cl4 -0.00029 -0.00028 -0.00050
Cl5 -0.00093 0.00073 0.00014
Cl6 -0.00085 -0.00050 0.00060
Cl7 0.00012 0.00166 0.00001
Cl8 -0.00098 0.00119 -0.00008
Cl9 0.00004 0.00013 0.00060
Cl10 -0.00165 0.00409 -0.00292
Cl11 -0.00074 0.00026 -0.00075
Cl12 -0.00063 0.00234 0.00369
Cl13 0.00220 -0.00095 -0.00051
Cl14 0.00104 -0.00025 -0.00056
Cl15 -0.01325 -0.02211 -0.00095
Cl16 0.00012 -0.00006 -0.00007
Cl17 0.00146 -0.00178 -0.00067
Cl18 0.00391 -0.00101 0.00134
Cl19 0.00066 -0.00179 -0.00064
Cl20 0.00071 0.00257 -0.00227
Cl21 0.00114 0.00626 0.00469
Cl22 0.00085 0.00108 0.00005
Cl23 0.00045 0.00015 -0.00131
Cl24 0.00018 0.00071 -0.00078
Cl25 -0.00055 0.00083 0.00086
Cl26 0.00150 0.00085 0.00147
Cl27 0.00032 0.00020 0.00016
Cl28 0.00061 0.00012 0.00044
Cl29 0.00027 0.00037 -0.00057
Cl30 -0.00119 0.00010 -0.00003
Cl31 -0.00008 -0.00089 0.00054
Cl32 -0.00011 -0.00076 0.00003
Cl33 0.00277 -0.00149 0.00030
Cl34 -0.00025 -0.00025 -0.00073
Cl35 -0.00100 0.00022 0.00006
Cl36 0.00055 -0.00063 -0.00063
Ca1 -0.00106 0.00088 0.00105
Ca2 0.00051 -0.00033 -0.00052
Ca3 0.00203 0.00322 -0.00481
Ca4 -0.00053 -0.00025 -0.00051
Rb1 -0.00254 0.00352 0.00003
Rb2 -0.00013 0.00115 -0.00040
Rb3 0.00034 -0.00077 -0.00084
Rb4 0.00007 -0.00017 0.00066
Rb5 0.00130 0.00000 0.00167
Rb6 0.00127 -0.00145 -0.00169
Rb7 -0.00232 -0.00119 -0.00011
Rb8 -0.00099 -0.00013 -0.00028
Rb9 -0.00103 0.00026 -0.00005
Rb10 -0.00138 0.00100 -0.00084
Rb11 -0.00111 -0.00116 0.00010
Rb12 0.00567 0.00843 -0.00058
Sr1 0.00045 -0.00154 -0.00056
Sr2 -0.00074 -0.00287 0.00047
Sr3 0.00118 -0.00100 0.00081
Sr4 -0.00164 0.00153 -0.00022
Cd1 0.00111 -0.00225 0.00060
Cd2 0.00226 0.00062 0.00514
Cd3 0.00031 -0.00064 -0.00083
Cd4 0.00029 0.00179 0.00047

Cl15 moved by -0.00644 -0.01355 0.00000
Cl1 -0.00014 0.00015 0.00038
Cl2 0.00024 0.00012 0.00031
Cl3 0.00009 -0.00053 -0.00052
Cl4 -0.00036 -0.00080 0.00027
Cl5 -0.00094 0.00062 0.00020
Cl6 0.00028 -0.00133 0.00059
Cl7 0.00084 0.00018 -0.00022
Cl8 -0.00002 0.00045 0.00003
Cl9 -0.00001 -0.00031 0.00018
Cl10 0.00027 -0.00214 0.00256
Cl11 -0.00072 0.00029 -0.00079
Cl12 0.00155 -0.00152 -0.00248
Cl13 -0.00203 0.00096 0.00175
Cl14 0.00101 -0.00013 -0.00033
Cl15 0.01270 0.02196 0.00197
Cl16 0.00036 0.00067 -0.00012
Cl17 0.00131 -0.00143 0.00035
Cl18 -0.00338 0.00147 -0.00197
Cl19 0.00066 -0.00189 -0.00050
Cl20 0.00007 -0.00290 0.00348
Cl21 -0.00016 -0.00347 -0.00451
Cl22 0.00072 0.00049 -0.00037
Cl23 0.00048 0.00005 -0.00125
Cl24 -0.00065 -0.00103 -0.00032
Cl25 -0.00075 -0.00059 0.00089
Cl26 0.00046 -0.00085 0.00076
Cl27 0.00020 -0.00037 0.00075
Cl28 -0.00020 -0.00026 0.00096
Cl29 0.00029 0.00037 -0.00045
Cl30 -0.00178 -0.00008 -0.00046
Cl31 -0.00041 0.00076 -0.00123
Cl32 -0.00006 -0.00064 -0.00004
Cl33 -0.00153 0.00005 0.00002
Cl34 -0.00046 -0.00010 -0.00072
Cl35 -0.00125 0.00038 0.00018
Cl36 -0.00102 0.00157 0.00224
Ca1 -0.00110 0.00068 0.00075
Ca2 0.00039 -0.00013 -0.00013
Ca3 -0.00259 -0.00288 0.00416
Ca4 0.00167 -0.00094 0.00041
Rb1 0.00094 -0.00415 0.00049
Rb2 -0.00061 0.00096 -0.00007
Rb3 -0.00012 -0.00092 -0.00132
Rb4 -0.00026 -0.00031 0.00092
Rb5 0.00095 -0.00015 0.00135
Rb6 -0.00078 -0.00139 -0.00164
Rb7 0.00167 0.00170 0.00000
Rb8 -0.00043 0.00002 0.00021
Rb9 -0.00055 0.00043 -0.00054
Rb10 -0.00101 0.00110 -0.00029
Rb11 -0.00072 -0.00100 -0.00059
Rb12 -0.00494 -0.00711 -0.00047
Sr1 -0.00005 0.00126 -0.00032
Sr2 -0.00019 0.00097 0.00053
Sr3 0.00115 -0.00122 0.00077
Sr4 0.00078 0.00074 -0.00076
Cd1 0.00066 0.00079 0.00052
Cd2 -0.00151 -0.00328 -0.00453
Cd3 0.00086 0.00264 -0.00088
Cd4 0.00015 0.00198 -0.00018

Cl15 moved by 0.00473 0.00003 0.01423
Cl1 -0.00013 0.00022 0.00123
Cl2 0.00051 -0.00024 -0.00015
Cl3 0.00016 0.00038 -0.00078
Cl4 -0.00035 -0.00094 0.00151
Cl5 -0.00098 0.00064 0.00085
Cl6 -0.00003 -0.00107 0.00056
Cl7 0.00070 0.00060 -0.00235
Cl8 -0.00048 0.00074 -0.00010
Cl9 -0.00005 0.00015 0.00131
Cl10 -0.00006 -0.00845 0.00266
Cl11 -0.00074 0.00051 0.00011
Cl12 -0.00074 0.00576 0.00261
Cl13 -0.00331 0.00008 -0.00024
Cl14 0.00075 -0.00018 0.00089
Cl15 -0.01037 -0.00051 -0.09233
Cl16 0.00011 0.00022 0.00079
Cl17 0.00043 -0.00163 0.00548
Cl18 0.01377 0.00055 0.00157
Cl19 0.00064 -0.00212 0.00034
Cl20 -0.00050 -0.00534 0.00211
Cl21 0.00148 0.01156 0.00380
Cl22 0.00073 0.00105 0.00090
Cl23 0.00043 0.00013 -0.00060
Cl24 -0.00047 -0.00012 -0.00129
Cl25 -0.00062 -0.00003 -0.00123
Cl26 0.00088 0.00003 0.00059
Cl27 0.00026 -0.00031 0.00177
Cl28 0.00030 -0.00045 0.00020
Cl29 0.00033 0.00032 0.00032
Cl30 -0.00127 0.00073 -0.00050
Cl31 0.00487 -0.00001 0.00448
Cl32 0.00017 -0.00069 0.00122
Cl33 0.00239 -0.00075 -0.00278
Cl34 -0.00038 -0.00018 0.00090
Cl35 -0.00103 0.00032 0.00139
Cl36 -0.00905 0.00072 0.00715
Ca1 -0.00116 0.00076 -0.00247
Ca2 0.00056 -0.00041 -0.00203
Ca3 -0.00500 -0.00043 0.02754
Ca4 -0.00108 -0.00072 0.00083
Rb1 -0.00021 -0.00086 0.00268
Rb2 -0.00003 0.00044 -0.00152
Rb3 -0.00018 -0.00007 -0.00232
Rb4 0.00034 -0.00064 -0.00010
Rb5 0.00076 0.00023 0.00044
Rb6 0.00012 -0.00104 0.00069
Rb7 -0.00034 -0.00004 0.00257
Rb8 -0.00110 -0.00035 -0.00104
Rb9 -0.00037 0.00075 -0.00109
Rb10 -0.00155 0.00032 -0.00167
Rb11 -0.00058 -0.00043 -0.00143
Rb12 0.00094 0.00109 0.00205
Sr1 0.00026 -0.00169 0.00056
Sr2 -0.00039 -0.00292 0.00168
Sr3 0.00102 -0.00110 -0.00191
Sr4 -0.00058 0.00107 0.00103
Cd1 0.00091 0.00186 0.00150
Cd2 0.00866 -0.00228 0.03353
Cd3 0.00052 0.00271 -0.00014
Cd4 0.00012 0.00204 -0.00180

Cl15 moved by -0.00473 -0.00003 -0.01423
Cl1 -0.00017 0.00010 -0.00039
Cl2 0.00002 0.00067 0.00055
Cl3 0.00003 -0.00119 -0.00003
Cl4 -0.00029 -0.00014 -0.00174
Cl5 -0.00089 0.00071 -0.00052
Cl6 -0.00054 -0.00076 0.00063
Cl7 0.00026 0.00124 0.00216
Cl8 -0.00051 0.00090 0.00004
Cl9 0.00008 -0.00033 -0.00053
Cl10 -0.00131 0.01055 -0.00302
Cl11 -0.00072 0.00004 -0.00165
Cl12 0.00167 -0.00491 -0.00145
Cl13 0.00349 -0.00008 0.00143
Cl14 0.00129 -0.00019 -0.00177
Cl15 0.01211 0.00098 0.09483
Cl16 0.00039 0.00039 -0.00090
Cl17 0.00233 -0.00158 -0.00573
Cl18 -0.01356 -0.00011 -0.00222
Cl19 0.00068 -0.00158 -0.00149
Cl20 0.00127 0.00500 -0.00096
Cl21 -0.00050 -0.00891 -0.00358
Cl22 0.00083 0.00053 -0.00121
Cl23 0.00049 0.00007 -0.00196
Cl24 0.00001 -0.00021 0.00020
Cl25 -0.00068 0.00027 0.00298
Cl26 0.00107 -0.00004 0.00163
Cl27 0.00026 0.00015 -0.00087
Cl28 0.00011 0.00032 0.00121
Cl29 0.00024 0.00041 -0.00134
Cl30 -0.00170 -0.00070 0.00000
Cl31 -0.00525 -0.00011 -0.00504
Cl32 -0.00034 -0.00071 -0.00122
Cl33 -0.00120 -0.00068 0.00309
Cl34 -0.00033 -0.00017 -0.00235
Cl35 -0.00123 0.00029 -0.00115
Cl36 0.00880 0.00022 -0.00568
Ca1 -0.00100 0.00080 0.00425
Ca2 0.00034 -0.00005 0.00138
Ca3 0.00370 0.00065 -0.02606
Ca4 0.00219 -0.00047 -0.00090
Rb1 -0.00150 0.00029 -0.00219
Rb2 -0.00072 0.00168 0.00105
Rb3 0.00040 -0.00160 0.00017
Rb4 -0.00053 0.00016 0.00169
Rb5 0.00149 -0.00037 0.00258
Rb6 0.00036 -0.00180 -0.00402
Rb7 -0.00033 0.00055 -0.00269
Rb8 -0.00032 0.00024 0.00097
Rb9 -0.00121 -0.00006 0.00051
Rb10 -0.00084 0.00177 0.00053
Rb11 -0.00124 -0.00174 0.00094
Rb12 -0.00063 -0.00034 -0.00311
Sr1 0.00013 0.00140 -0.00144
Sr2 -0.00053 0.00103 -0.00070
Sr3 0.00131 -0.00112 0.00348
Sr4 -0.00028 0.00120 -0.00204
Cd1 0.00085 -0.00333 -0.00040
Cd2 -0.00885 -0.00036 -0.03654
Cd3 0.00066 -0.00071 -0.00155
Cd4 0.00031 0.00174 0.00210

Cl16 moved by 0.01500 0.00000 0.00000
Cl1 -0.00071 -0.00046 0.00007
Cl2 0.00028 0.00019 0.00020
Cl3 0.00052 -0.00039 -0.00060
Cl4 -0.00017 -0.00010 -0.00026
Cl5 -0.00093 0.00075 0.00022
Cl6 -0.00038 -0.00126 0.00032
Cl7 0.00044 0.00102 0.00002
Cl8 -0.00050 0.00084 0.00001
Cl9 0.00003 -0.00015 0.00046
Cl10 -0.00134 0.00337 0.00076
Cl11 -0.00032 0.00018 -0.00056
Cl12 0.00046 0.00041 0.00062
Cl13 0.00010 0.00000 0.00044
Cl14 0.00435 -0.00024 -0.00230
Cl15 -0.00025 0.00024 0.00045
Cl16 -0.02796 0.00176 -0.00260
Cl17 0.00162 -0.00160 -0.00009
Cl18 0.00143 0.00025 -0.00387
Cl19 0.00101 -0.00173 -0.00040
Cl20 0.00039 -0.00016 0.00062
Cl21 -0.00020 -0.00083 0.00128
Cl22 0.00074 0.00094 -0.00024
Cl23 0.00039 -0.00023 -0.00109
Cl24 -0.00016 -0.00005 -0.00059
Cl25 -0.00064 0.00004 0.00092
Cl26 0.00098 0.00002 0.00113
Cl27 0.00025 -0.00004 0.00052
Cl28 0.00069 -0.00014 0.00051
Cl29 -0.00024 0.00099 -0.00082
Cl30 -0.00149 0.00006 -0.00025
Cl31 -0.00027 -0.00006 -0.00022
Cl32 -0.00002 -0.00069 0.00124
Cl33 0.00089 -0.00071 0.00024
Cl34 0.00677 -0.00009 -0.00023
Cl35 -0.00091 0.00031 -0.00064
Cl36 0.00890 0.00031 0.00427
Ca1 -0.00332 0.00077 -0.00031
Ca2 0.00037 0.00013 -0.00048
Ca3 -0.00027 0.00014 -0.00039
Ca4 0.00061 -0.00061 0.00009
Rb1 -0.00093 -0.00014 0.00006
Rb2 -0.00144 0.00238 -0.00010
Rb3 0.00016 -0.00097 -0.00124
Rb4 -0.00018 -0.00037 0.00086
Rb5 0.00445 -0.00356 0.00191
Rb6 0.00033 -0.00121 -0.00156
Rb7 -0.00022 0.00005 0.00003
Rb8 0.00147 0.00182 0.00021
Rb9 -0.00088 0.00048 -0.00024
Rb10 -0.00111 0.00117 -0.00071
Rb11 -0.00200 -0.00258 -0.00014
Rb12 0.00008 0.00022 -0.00074
Sr1 0.00018 -0.00012 -0.00053
Sr2 -0.00052 -0.00047 0.00075
Sr3 0.00573 -0.00107 -0.01131
Sr4 -0.00335 0.00114 0.00052
Cd1 0.00097 -0.00141 0.00086
Cd2 0.00522 -0.00105 0.01377
Cd3 0.00060 0.00099 -0.00093
Cd4 0.00029 0.00151 0.00000

Cl16 moved by -0.01500 0.00000 0.00000
Cl1 0.00040 0.00079 0.00078
Cl2 0.00026 0.00025 0.00020
Cl3 -0.00033 -0.00043 -0.00021
Cl4 -0.00048 -0.00098 0.00004
Cl5 -0.00095 0.00060 0.00012
Cl6 -0.00019 -0.00057 0.00087
Cl7 0.00052 0.00082 -0.00022
Cl8 -0.00049 0.00080 -0.00006
Cl9 0.00000 -0.00003 0.00032
Cl10 -0.00004 -0.00145 -0.00110
Cl11 -0.00114 0.00037 -0.00098
Cl12 0.00048 0.00040 0.00054
Cl13 0.00006 0.00000 0.00079
Cl14 -0.00225 -0.00014 0.00136
Cl15 0.00036 0.00021 0.00054
Cl16 0.02894 -0.00119 0.00224
Cl17 0.00115 -0.00160 -0.00022
Cl18 -0.00090 0.00019 0.00328
Cl19 0.00031 -0.00197 -0.00075
Cl20 0.00040 -0.00014 0.00054
Cl21 0.00117 0.00370 -0.00102
Cl22 0.00083 0.00064 -0.00008
Cl23 0.00054 0.00044 -0.00147
Cl24 -0.00030 -0.00028 -0.00050
Cl25 -0.00066 0.00020 0.00083
Cl26 0.00098 -0.00003 0.00109
Cl27 0.00027 -0.00013 0.00038
Cl28 -0.00028 0.00000 0.00090
Cl29 0.00081 -0.00026 -0.00019
Cl30 -0.00148 -0.00003 -0.00025
Cl31 -0.00020 -0.00006 -0.00047
Cl32 -0.00015 -0.00071 -0.00126
Cl33 0.00034 -0.00072 0.00008
Cl34 -0.00774 -0.00026 -0.00125
Cl35 -0.00135 0.00029 0.00090
Cl36 -0.00916 0.00064 -0.00258
Ca1 0.00115 0.00079 0.00213
Ca2 0.00052 -0.00059 -0.00016
Ca3 -0.00037 0.00014 -0.00011
Ca4 0.00052 -0.00059 -0.00019
Rb1 -0.00078 -0.00041 0.00045
Rb2 0.00070 -0.00025 -0.00037
Rb3 0.00006 -0.00071 -0.00092
Rb4 -0.00001 -0.00010 0.00072
Rb5 -0.00227 0.00357 0.00109
Rb6 0.00017 -0.00164 -0.00177
Rb7 -0.00043 0.00047 -0.00015
Rb8 -0.00295 -0.00204 -0.00030
Rb9 -0.00070 0.00021 -0.00035
Rb10 -0.00128 0.00093 -0.00042
Rb11 0.00018 0.00041 -0.00036
Rb12 0.00024 0.00052 -0.00032
Sr1 0.00021 -0.00016 -0.00035
Sr2 -0.00041 -0.00145 0.00024
Sr3 -0.00356 -0.00116 0.01293
Sr4 0.00248 0.00113 -0.00153
Cd1 0.00079 -0.00003 0.00025
Cd2 -0.00475 -0.00167 -0.01325
Cd3 0.00058 0.00101 -0.00076
Cd4 0.00015 0.00227 0.00030

Cl16 moved by 0.00644 0.01355 0.00000
Cl1 -0.00094 0.00149 0.00247
Cl2 0.00028 0.00023 0.00024
Cl3 0.00046 -0.00022 -0.00067
Cl4 0.00017 0.00055 -0.00031
Cl5 -0.00048 0.00109 0.00023
Cl6 -0.00079 -0.00030 0.00069
Cl7 0.00037 0.00131 0.00037
Cl8 -0.00050 0.00088 -0.00001
Cl9 -0.00004 0.00012 0.00062
Cl10 0.00009 0.00652 0.00380
Cl11 -0.00073 0.00030 -0.00084
Cl12 0.00047 0.00037 0.00065
Cl13 0.00009 -0.00006 0.00055
Cl14 0.00240 -0.00095 -0.00123
Cl15 -0.00009 -0.00013 0.00041
Cl16 -0.01035 -0.01736 -0.00160
Cl17 0.00149 -0.00168 -0.00011
Cl18 0.00070 -0.00104 -0.00186
Cl19 0.00098 -0.00166 -0.00034
Cl20 0.00039 -0.00013 0.00055
Cl21 -0.00093 0.00451 -0.00338
Cl22 0.00060 0.00166 -0.00015
Cl23 0.00009 0.00061 -0.00142
Cl24 0.00044 0.00039 -0.00056
Cl25 -0.00071 0.00034 0.00067
Cl26 0.00101 0.00007 0.00112
Cl27 0.00023 0.00015 0.00023
Cl28 0.00026 0.00007 0.00078
Cl29 0.00050 0.00212 -0.00264
Cl30 -0.00148 0.00003 -0.00028
Cl31 -0.00025 -0.00011 -0.00028
Cl32 0.00000 -0.00128 0.00058
Cl33 0.00073 -0.00079 0.00020
Cl34 0.00288 -0.00112 -0.00051
Cl35 -0.00105 0.00024 -0.00013
Cl36 0.00371 -0.00086 0.00224
Ca1 -0.00207 0.00111 0.00034
Ca2 0.00069 -0.00146 -0.00048
Ca3 -0.00030 0.00024 -0.00030
Ca4 0.00058 -0.00051 -0.00003
Rb1 -0.00061 -0.00023 0.00039
Rb2 0.00053 0.00090 -0.00018
Rb3 -0.00003 -0.00092 -0.00135
Rb4 -0.00028 -0.00027 0.00098
Rb5 -0.00105 0.00450 0.00122
Rb6 0.00051 -0.00128 -0.00189
Rb7 -0.00052 0.00016 0.00026
Rb8 0.00186 0.00426 0.00036
Rb9 -0.00063 0.00037 -0.00044
Rb10 -0.00099 0.00114 -0.00042
Rb11 -0.00290 -0.00243 -0.00017
Rb12 -0.00011 0.00036 -0.00086
Sr1 0.00013 -0.00024 -0.00074
Sr2 -0.00025 -0.00246 0.00068
Sr3 0.00320 0.00072 -0.00448
Sr4 -0.00172 0.00154 0.00001
Cd1 0.00073 -0.00291 0.00078
Cd2 0.00268 0.00070 0.00674
Cd3 0.00052 0.00091 -0.00066
Cd4 0.00002 0.00041 0.00014

Cl16 moved by -0.00644 -0.01355 0.00000
Cl1 0.00065 -0.00118 -0.00166
Cl2 0.00026 0.00020 0.00016
Cl3 -0.00027 -0.00059 -0.00014
Cl4 -0.00082 -0.00165 0.00009
Cl5 -0.00139 0.00026 0.00011
Cl6 0.00023 -0.00153 0.00050
Cl7 0.00059 0.00053 -0.00057
Cl8 -0.00049 0.00076 -0.00004
Cl9 0.00008 -0.00030 0.00016
Cl10 -0.00144 -0.00452 -0.00404
Cl11 -0.00073 0.00024 -0.00069
Cl12 0.00047 0.00043 0.00052
Cl13 0.00006 0.00006 0.00069
Cl14 -0.00036 0.00057 0.00034
Cl15 0.00021 0.00057 0.00059
Cl16 0.01142 0.01839 0.00134
Cl17 0.00128 -0.00153 -0.00019
Cl18 -0.00016 0.00149 0.00120
Cl19 0.00034 -0.00202 -0.00081
Cl20 0.00039 -0.00018 0.00061
Cl21 0.00195 -0.00167 0.00371
Cl22 0.00097 -0.00009 -0.00016
Cl23 0.00084 -0.00041 -0.00114
Cl24 -0.00091 -0.00072 -0.00053
Cl25 -0.00059 -0.00010 0.00109
Cl26 0.00095 -0.00007 0.00110
Cl27 0.00029 -0.00032 0.00067
Cl28 0.00015 -0.00021 0.00062
Cl29 0.00007 -0.00137 0.00158
Cl30 -0.00149 0.00000 -0.00021
Cl31 -0.00022 -0.00001 -0.00040
Cl32 -0.00016 -0.00011 -0.00059
Cl33 0.00049 -0.00064 0.00012
Cl34 -0.00361 0.00078 -0.00095
Cl35 -0.00121 0.00037 0.00039
Cl36 -0.00417 0.00179 -0.00066
Ca1 -0.00009 0.00045 0.00146
Ca2 0.00020 0.00101 -0.00016
Ca3 -0.00033 0.00003 -0.00020
Ca4 0.00055 -0.00069 -0.00008
Rb1 -0.00110 -0.00032 0.00012
Rb2 -0.00127 0.00120 -0.00029
Rb3 0.00025 -0.00077 -0.00080
Rb4 0.00009 -0.00020 0.00060
Rb5 0.00317 -0.00453 0.00178
Rb6 -0.00002 -0.00157 -0.00143
Rb7 -0.00013 0.00036 -0.00038
Rb8 -0.00357 -0.00479 -0.00046
Rb9 -0.00095 0.00031 -0.00015
Rb10 -0.00139 0.00097 -0.00071
Rb11 0.00107 0.00027 -0.00033
Rb12 0.00042 0.00038 -0.00019
Sr1 0.00026 -0.00004 -0.00014
Sr2 -0.00068 0.00056 0.00031
Sr3 -0.00096 -0.00301 0.00628
Sr4 0.00085 0.00073 -0.00100
Cd1 0.00104 0.00145 0.00032
Cd2 -0.00213 -0.00353 -0.00648
Cd3 0.00066 0.00109 -0.00103
Cd4 0.00042 0.00337 0.00015

Cl16 moved by 0.00473 0.00003 0.01423
Cl1 -0.00094 0.00417 0.00149
Cl2 0.00028 0.00047 0.00111
Cl3 0.00020 -0.00115 -0.00101
Cl4 -0.00023 -0.00027 -0.00267
Cl5 -0.00093 0.00066 0.00006
Cl6 -0.00049 -0.00103 -0.00025
Cl7 0.00036 0.00139 0.00129
Cl8 -0.00052 0.00084 0.00062
Cl9 0.00005 0.00011 0.00134
Cl10 0.00030 0.01159 0.00245
Cl11 -0.00049 -0.00020 -0.00096
Cl12 0.00051 0.00045 0.00141
Cl13 -0.00020 0.00002 0.00194
Cl14 -0.00155 -0.00018 -0.00142
Cl15 -0.00007 0.00027 0.00129
Cl16 -0.01200 0.00029 -0.10208
Cl17 0.00147 -0.00158 0.00113
Cl18 -0.00968 -0.00004 0.00697
Cl19 0.00086 -0.00109 -0.00082
Cl20 0.00043 -0.00025 0.00142
Cl21 0.00168 -0.00858 0.00390
Cl22 0.00076 0.00090 -0.00198
Cl23 0.00043 -0.00007 -0.00168
Cl24 0.00009 0.00006 -0.00065
Cl25 -0.00070 -0.00015 0.00201
Cl26 0.00107 -0.00005 0.00179
Cl27 0.00026 -0.00028 0.00166
Cl28 0.00030 0.00027 0.00021
Cl29 -0.00037 -0.00388 0.00045
Cl30 -0.00151 -0.00024 0.00062
Cl31 0.00007 -0.00004 0.00078
Cl32 0.00329 -0.00066 0.00269
Cl33 0.00050 -0.00066 0.00175
Cl34 0.00280 -0.00012 -0.00372
Cl35 -0.00221 0.00026 0.00638
Cl36 0.01305 0.00021 0.00225
Ca1 -0.00254 0.00067 0.00126
Ca2 0.00035 -0.00166 0.00036
Ca3 -0.00041 0.00018 -0.00283
Ca4 0.00031 -0.00062 -0.00346
Rb1 -0.00126 0.00000 -0.00076
Rb2 -0.00042 0.00127 0.00210
Rb3 -0.00024 -0.00149 -0.00217
Rb4 0.00031 0.00020 -0.00002
Rb5 0.00204 -0.00080 0.00412
Rb6 0.00057 -0.00211 -0.00284
Rb7 0.00002 0.00094 -0.00142
Rb8 -0.00037 0.00003 0.00239
Rb9 -0.00033 -0.00008 -0.00108
Rb10 -0.00148 0.00169 -0.00164
Rb11 -0.00102 -0.00137 0.00203
Rb12 -0.00024 0.00004 -0.00158
Sr1 0.00008 -0.00028 -0.00222
Sr2 -0.00049 0.00102 0.00156
Sr3 -0.00574 -0.00099 0.03282
Sr4 -0.00056 0.00126 0.00165
Cd1 0.00104 -0.00346 0.00200
Cd2 0.01256 -0.00055 0.04151
Cd3 0.00064 0.00118 -0.00263
Cd4 0.00029 0.00346 0.00103

Cl16 moved by -0.00473 -0.00003 -0.01423
Cl1 0.00064 -0.00387 -0.00064
Cl2 0.00025 -0.00004 -0.00070
Cl3 0.00000 0.00034 0.00018
Cl4 -0.00041 -0.00081 0.00244
Cl5 -0.00094 0.00070 0.00028
Cl6 -0.00007 -0.00080 0.00143
Cl7 0.00060 0.00045 -0.00148
Cl8 -0.00048 0.00080 -0.00068
Cl9 -0.00002 -0.00029 -0.00056
Cl10 -0.00166 -0.00947 -0.00275
Cl11 -0.00097 0.00075 -0.00057
Cl12 0.00043 0.00035 -0.00025
Cl13 0.00037 -0.00002 -0.00071
Cl14 0.00358 -0.00020 0.00056
Cl15 0.00017 0.00018 -0.00038
Cl16 0.01060 0.00027 0.10007
Cl17 0.00130 -0.00163 -0.00143
Cl18 0.00997 0.00047 -0.00747
Cl19 0.00046 -0.00260 -0.00032
Cl20 0.00035 -0.00006 -0.00026
Cl21 -0.00067 0.01124 -0.00358
Cl22 0.00080 0.00068 0.00166
Cl23 0.00050 0.00027 -0.00087
Cl24 -0.00055 -0.00039 -0.00045
Cl25 -0.00060 0.00038 -0.00026
Cl26 0.00089 0.00005 0.00043
Cl27 0.00026 0.00012 -0.00076
Cl28 0.00011 -0.00041 0.00118
Cl29 0.00094 0.00464 -0.00145
Cl30 -0.00146 0.00028 -0.00112
Cl31 -0.00055 -0.00008 -0.00147
Cl32 -0.00350 -0.00074 -0.00275
Cl33 0.00071 -0.00076 -0.00143
Cl34 -0.00350 -0.00023 0.00228
Cl35 -0.00003 0.00035 -0.00622
Cl36 -0.01323 0.00073 -0.00066
Ca1 0.00040 0.00089 0.00050
Ca2 0.00055 0.00121 -0.00101
Ca3 -0.00023 0.00010 0.00234
Ca4 0.00084 -0.00057 0.00338
Rb1 -0.00045 -0.00055 0.00128
Rb2 -0.00031 0.00083 -0.00257
Rb3 0.00046 -0.00018 0.00001
Rb4 -0.00051 -0.00068 0.00160
Rb5 0.00020 0.00067 -0.00109
Rb6 -0.00008 -0.00074 -0.00049
Rb7 -0.00067 -0.00042 0.00130
Rb8 -0.00106 -0.00016 -0.00246
Rb9 -0.00125 0.00077 0.00049
Rb10 -0.00090 0.00040 0.00051
Rb11 -0.00079 -0.00078 -0.00252
Rb12 0.00055 0.00069 0.00053
Sr1 0.00031 0.00000 0.00134
Sr2 -0.00044 -0.00292 -0.00056
Sr3 0.00881 -0.00124 -0.03323
Sr4 -0.00030 0.00102 -0.00261
Cd1 0.00072 0.00199 -0.00088
Cd2 -0.01085 -0.00210 -0.03739
Cd3 0.00054 0.00081 0.00093
Cd4 0.00014 0.00030 -0.00074

Cl17 moved by 0.01500 0.00000 0.00000
Cl1 0.00028 0.00021 0.00022
Cl2 0.00073 0.00031 0.00043
Cl3 0.00009 -0.00046 -0.00039
Cl4 -0.00031 -0.00061 -0.00013
Cl5 -0.00090 0.00034 0.00002
Cl6 -0.00029 -0.00089 0.00058
Cl7 0.00047 0.00095 -0.00006
Cl8 -0.00046 0.00043 0.00013
Cl9 0.00024 0.00042 0.00038
Cl10 -0.00069 0.00105 -0.00019
Cl11 -0.00141 0.00117 -0.00034
Cl12 -0.00022 0.00139 0.00002
Cl13 0.00081 -0.00007 0.00332
Cl14 0.00143 -0.00026 -0.00264
Cl15 0.00015 0.00026 -0.00053
Cl16 0.00048 0.00031 -0.00008
Cl17 -0.02581 -0.00388 -0.00210
Cl18 0.00017 0.00022 -0.00015
Cl19 -0.00001 -0.00281 -0.00002
Cl20 -0.00032 -0.00124 -0.00004
Cl21 0.00049 0.00135 0.00011
Cl22 0.00078 0.00083 -0.00019
Cl23 0.00040 0.00016 -0.00135
Cl24 -0.00023 -0.00014 -0.00054
Cl25 -0.00063 0.00002 0.00089
Cl26 0.00093 0.00004 0.00117
Cl27 0.00013 0.00004 0.00045
Cl28 0.00020 -0.00002 0.00073
Cl29 0.00068 0.00032 -0.00070
Cl30 -0.00107 -0.00011 -0.00004
Cl31 0.00437 0.00007 -0.00280
Cl32 0.00549 -0.00050 0.00334
Cl33 0.00096 -0.00071 0.00017
Cl34 -0.00021 -0.00019 0.00023
Cl35 0.00503 0.00011 0.00032
Cl36 -0.00014 0.00047 0.00059
Ca1 0.00498 0.00101 0.01276
Ca2 0.00043 -0.00060 -0.00007
Ca3 0.00542 0.00006 -0.01121
Ca4 -0.00217 -0.00060 -0.00122
Rb1 -0.00096 -0.00010 0.00037
Rb2 -0.00028 0.00090 -0.00007
Rb3 -0.00090 0.00094 -0.00108
Rb4 0.00210 -0.00190 0.00071
Rb5 0.00104 -0.00026 0.00140
Rb6 0.00034 -0.00124 -0.00182
Rb7 -0.00021 0.00009 -0.00023
Rb8 -0.00081 0.00013 -0.00014
Rb9 0.00252 0.00373 -0.00035
Rb10 -0.00226 -0.00032 -0.00054
Rb11 -0.00085 -0.00092 -0.00010
Rb12 0.00006 0.00020 -0.00041
Sr1 0.00018 -0.00055 -0.00070
Sr2 -0.00046 -0.00094 0.00050
Sr3 -0.00149 -0.00109 0.00179
Sr4 -0.00035 0.00114 -0.00073
Cd1 0.00088 -0.00073 0.00055
Cd2 0.00042 -0.00137 0.00047
Cd3 0.00055 0.00149 -0.00105
Cd4 0.00019 0.00231 0.00034

Cl17 moved by -0.01500 0.00000 0.00000
Cl1 -0.00059 0.00010 0.00062
Cl2 -0.00020 0.00012 -0.00002
Cl3 0.00011 -0.00035 -0.00043
Cl4 -0.00033 -0.00047 -0.00009
Cl5 -0.00098 0.00102 0.00031
Cl6 -0.00028 -0.00094 0.00060
Cl7 0.00049 0.00089 -0.00014
Cl8 -0.00053 0.00121 -0.00019
Cl9 -0.00021 -0.00060 0.00041
Cl10 -0.00068 0.00090 -0.00013
Cl11 -0.00006 -0.00064 -0.00121
Cl12 0.00116 -0.00061 0.00116
Cl13 -0.00066 0.00007 -0.00212
Cl14 0.00061 -0.00012 0.00178
Cl15 -0.00003 0.00018 0.00154
Cl16 0.00000 0.00031 -0.00010
Cl17 0.02905 0.00073 0.00178
Cl18 0.00032 0.00022 -0.00048
Cl19 0.00133 -0.00086 -0.00113
Cl20 0.00109 0.00095 0.00121
Cl21 0.00051 0.00149 0.00017
Cl22 0.00079 0.00074 -0.00012
Cl23 0.00052 0.00004 -0.00121
Cl24 -0.00024 -0.00019 -0.00056
Cl25 -0.00067 0.00021 0.00086
Cl26 0.00103 -0.00005 0.00105
Cl27 0.00039 -0.00021 0.00045
Cl28 0.00021 -0.00012 0.00067
Cl29 -0.00011 0.00042 -0.00032
Cl30 -0.00190 0.00014 -0.00045
Cl31 -0.00476 -0.00019 0.00205
Cl32 -0.00554 -0.00090 -0.00325
Cl33 0.00026 -0.00072 0.00014
Cl34 -0.00051 -0.00017 -0.00170
Cl35 -0.00750 0.00050 -0.00009
Cl36 -0.00028 0.00047 0.00100
Ca1 -0.00730 0.00055 -0.01096
Ca2 0.00046 0.00015 -0.00058
Ca3 -0.00620 0.00021 0.01070
Ca4 0.00330 -0.00060 0.00114
Rb1 -0.00075 -0.00045 0.00014
Rb2 -0.00047 0.00122 -0.00040
Rb3 0.00115 -0.00262 -0.00107
Rb4 -0.00235 0.00154 0.00087
Rb5 0.00122 0.00011 0.00162
Rb6 0.00015 -0.00161 -0.00150
Rb7 -0.00044 0.00044 0.00011
Rb8 -0.00061 -0.00023 0.00007
Rb9 -0.00418 -0.00322 -0.00024
Rb10 -0.00011 0.00242 -0.00060
Rb11 -0.00097 -0.00124 -0.00039
Rb12 0.00025 0.00053 -0.00064
Sr1 0.00021 0.00028 -0.00018
Sr2 -0.00046 -0.00096 0.00050
Sr3 0.00382 -0.00114 -0.00022
Sr4 -0.00051 0.00113 -0.00025
Cd1 0.00088 -0.00072 0.00056
Cd2 0.00023 -0.00136 -0.00007
Cd3 0.00063 0.00050 -0.00064
Cd4 0.00024 0.00145 -0.00005

Cl17 moved by 0.00644 0.01355 0.00000
Cl1 0.00021 0.00029 0.00014
Cl2 0.00064 0.00034 0.00049
Cl3 0.00010 -0.00044 -0.00044
Cl4 -0.00038 -0.00030 -0.00042
Cl5 -0.00145 0.00123 0.00026
Cl6 -0.00027 -0.00084 0.00058
Cl7 0.00043 0.00116 -0.00028
Cl8 -0.00099 0.00138 -0.00014
Cl9 0.00059 0.00114 0.00035
Cl10 -0.00068 0.00105 -0.00022
Cl11 -0.00027 0.00312 0.00231
Cl12 0.00094 0.00323 -0.00285
Cl13 0.00033 -0.00096 0.00169
Cl14 0.00108 -0.00106 -0.00127
Cl15 0.00010 0.00006 0.00004
Cl16 0.00034 0.00023 -0.00006
Cl17 -0.01215 -0.02062 -0.00199
Cl18 0.00022 0.00015 -0.00024
Cl19 -0.00033 0.00018 -0.00325
Cl20 -0.00067 0.00199 0.00348
Cl21 0.00049 0.00135 0.00017
Cl22 0.00074 0.00109 0.00006
Cl23 0.00096 0.00057 -0.00141
Cl24 -0.00022 -0.00009 -0.00054
Cl25 -0.00073 0.00040 0.00118
Cl26 0.00145 0.00045 0.00125
Cl27 0.00006 0.00073 0.00044
Cl28 0.00021 -0.00002 0.00076
Cl29 0.00028 0.00053 -0.00044
Cl30 -0.00148 0.00011 -0.00033
Cl31 0.00177 -0.00095 -0.00142
Cl32 0.00248 -0.00175 0.00149
Cl33 0.00076 -0.00080 0.00017
Cl34 -0.00025 -0.00035 -0.00015
Cl35 0.00136 -0.00068 0.00018
Cl36 -0.00019 0.00041 0.00072
Ca1 0.00164 0.00384 0.00659
Ca2 0.00025 -0.00201 -0.00015
Ca3 0.00209 0.00337 -0.00489
Ca4 -0.00056 -0.00023 -0.00050
Rb1 -0.00067 -0.00016 0.00010
Rb2 -0.00053 0.00104 0.00009
Rb3 0.00137 -0.00090 -0.00105
Rb4 -0.00080 0.00242 0.00089
Rb5 0.00087 -0.00019 0.00126
Rb6 0.00052 -0.00137 -0.00148
Rb7 -0.00048 0.00024 -0.00042
Rb8 -0.00054 0.00005 0.00011
Rb9 0.00361 0.00702 -0.00035
Rb10 -0.00307 -0.00032 -0.00053
Rb11 -0.00067 -0.00104 -0.00043
Rb12 -0.00010 0.00028 -0.00027
Sr1 -0.00002 -0.00188 -0.00058
Sr2 -0.00052 -0.00106 0.00025
Sr3 0.00006 -0.00069 0.00119
Sr4 -0.00039 0.00126 -0.00064
Cd1 0.00081 -0.00082 0.00079
Cd2 0.00037 -0.00127 0.00032
Cd3 0.00083 -0.00040 -0.00103
Cd4 0.00044 0.00048 0.00037

Cl17 moved by -0.00644 -0.01355 0.00000
Cl1 -0.00052 0.00004 0.00070
Cl2 -0.00011 0.00010 -0.00009
Cl3 0.00010 -0.00037 -0.00038
Cl4 -0.00026 -0.00079 0.00019
Cl5 -0.00042 0.00012 0.00007
Cl6 -0.00030 -0.00099 0.00061
Cl7 0.00053 0.00068 0.00008
Cl8 -0.00001 0.00026 0.00008
Cl9 -0.00056 -0.00133 0.00044
Cl10 -0.00068 0.00090 -0.00010
Cl11 -0.00118 -0.00254 -0.00378
Cl12 0.00001 -0.00239 0.00394
Cl13 -0.00016 0.00097 -0.00045
Cl14 0.00097 0.00069 0.00037
Cl15 0.00001 0.00039 0.00098
Cl16 0.00014 0.00038 -0.00012
Cl17 0.01556 0.01800 0.00167
Cl18 0.00027 0.00028 -0.00039
Cl19 0.00167 -0.00389 0.00214
Cl20 0.00147 -0.00231 -0.00237
Cl21 0.00050 0.00149 0.00010
Cl22 0.00083 0.00049 -0.00037
Cl23 -0.00003 -0.00036 -0.00115
Cl24 -0.00024 -0.00024 -0.00055
Cl25 -0.00057 -0.00017 0.00057
Cl26 0.00051 -0.00045 0.00097
Cl27 0.00047 -0.00090 0.00046
Cl28 0.00020 -0.00012 0.00064
Cl29 0.00028 0.00021 -0.00058
Cl30 -0.00150 -0.00009 -0.00017
Cl31 -0.00225 0.00081 0.00073
Cl32 -0.00265 0.00033 -0.00149
Cl33 0.00047 -0.00063 0.00015
Cl34 -0.00047 -0.00001 -0.00133
Cl35 -0.00363 0.00129 0.00005
Cl36 -0.00024 0.00053 0.00087
Ca1 -0.00389 -0.00235 -0.00496
Ca2 0.00065 0.00155 -0.00050
Ca3 -0.00281 -0.00315 0.00457
Ca4 0.00169 -0.00097 0.00040
Rb1 -0.00103 -0.00039 0.00041
Rb2 -0.00022 0.00107 -0.00057
Rb3 -0.00115 -0.00080 -0.00111
Rb4 0.00053 -0.00281 0.00070
Rb5 0.00138 0.00005 0.00176
Rb6 -0.00003 -0.00148 -0.00185
Rb7 -0.00017 0.00028 0.00030
Rb8 -0.00088 -0.00016 -0.00018
Rb9 -0.00559 -0.00688 -0.00023
Rb10 0.00068 0.00242 -0.00060
Rb11 -0.00115 -0.00112 -0.00006
Rb12 0.00041 0.00046 -0.00078
Sr1 0.00041 0.00159 -0.00030
Sr2 -0.00041 -0.00084 0.00074
Sr3 0.00227 -0.00155 0.00040
Sr4 -0.00048 0.00101 -0.00034
Cd1 0.00095 -0.00063 0.00032
Cd2 0.00028 -0.00146 0.00009
Cd3 0.00035 0.00240 -0.00066
Cd4 -0.00001 0.00329 -0.00009

Cl17 moved by 0.00473 0.00003 0.01423
Cl1 -0.00008 -0.00018 0.00006
Cl2 0.00050 0.00064 -0.00004
Cl3 0.00008 -0.00061 0.00039
Cl4 -0.00030 -0.00086 0.00110
Cl5 -0.00086 0.00050 -0.00037
Cl6 -0.00029 -0.00094 0.00119
Cl7 0.00042 0.00072 0.00083
Cl8 -0.00055 0.00080 -0.00055
Cl9 0.00012 0.00011 -0.00124
Cl10 -0.00069 0.00065 0.00064
Cl11 -0.00026 0.00549 0.00090
Cl12 -0.00050 -0.00427 0.00233
Cl13 0.00498 -0.00023 0.00545
Cl14 -0.00292 -0.00005 0.00253
Cl15 -0.00064 0.00005 0.00599
Cl16 0.00038 0.00032 0.00117
Cl17 -0.00996 -0.00343 -0.10022
Cl18 0.00068 0.00023 0.00086
Cl19 0.00121 -0.00766 0.00138
Cl20 -0.00062 0.00514 0.00220
Cl21 0.00050 0.00169 0.00097
Cl22 0.00081 0.00107 0.00072
Cl23 0.00043 0.00007 -0.00143
Cl24 -0.00014 -0.00014 0.00006
Cl25 -0.00070 0.00040 0.00194
Cl26 0.00100 0.00010 0.00101
Cl27 0.00022 -0.00007 -0.00179
Cl28 0.00021 0.00015 0.00153
Cl29 0.00034 0.00099 -0.00091
Cl30 -0.00127 -0.00067 -0.00061
Cl31 -0.00346 -0.00012 -0.00102
Cl32 0.00668 -0.00052 0.00119
Cl33 0.00075 -0.00068 0.00148
Cl34 0.00096 -0.00025 0.00546
Cl35 0.00073 0.00024 -0.00253
Cl36 -0.00083 0.00049 0.00199
Ca1 0.00998 0.00185 0.04247
Ca2 0.00042 -0.00199 0.00053
Ca3 -0.00624 0.00018 0.02902
Ca4 -0.00098 -0.00046 0.00081
Rb1 -0.00043 -0.00061 -0.00049
Rb2 0.00002 0.00164 -0.00129
Rb3 -0.00019 -0.00025 0.00142
Rb4 0.00064 -0.00077 0.00337
Rb5 0.00061 -0.00057 0.00065
Rb6 -0.00006 -0.00075 -0.00274
Rb7 -0.00064 -0.00044 -0.00123
Rb8 -0.00122 0.00043 -0.00084
Rb9 0.00021 0.00139 0.00194
Rb10 -0.00151 0.00064 0.00144
Rb11 -0.00052 -0.00161 -0.00122
Rb12 0.00056 0.00072 -0.00135
Sr1 0.00018 0.00120 0.00022
Sr2 -0.00055 -0.00119 -0.00108
Sr3 0.00106 -0.00116 0.00203
Sr4 -0.00013 0.00109 -0.00366
Cd1 0.00091 -0.00046 -0.00105
Cd2 0.00013 -0.00132 -0.00301
Cd3 0.00057 -0.00067 0.00021
Cd4 0.00024 0.00392 0.00115

Cl17 moved by -0.00473 -0.00003 -0.01423
Cl1 -0.00022 0.00050 0.00077
Cl2 0.00004 -0.00020 0.00045
Cl3 0.00011 -0.00021 -0.00120
Cl4 -0.00034 -0.00022 -0.00134
Cl5 -0.00101 0.00085 0.00070
Cl6 -0.00027 -0.00089 0.00000
Cl7 0.00054 0.00113 -0.00102
Cl8 -0.00044 0.00084 0.00051
Cl9 -0.00009 -0.00028 0.00202
Cl10 -0.00067 0.00131 -0.00097
Cl11 -0.00120 -0.00488 -0.00244
Cl12 0.00146 0.00510 -0.00116
Cl13 -0.00492 0.00023 -0.00435
Cl14 0.00491 -0.00032 -0.00340
Cl15 0.00077 0.00040 -0.00505
Cl16 0.00011 0.00029 -0.00136
Cl17 0.01108 0.00012 0.09871
Cl18 -0.00019 0.00021 -0.00149
Cl19 0.00011 0.00391 -0.00252
Cl20 0.00142 -0.00548 -0.00104
Cl21 0.00049 0.00114 -0.00070
Cl22 0.00076 0.00050 -0.00104
Cl23 0.00050 0.00014 -0.00113
Cl24 -0.00032 -0.00018 -0.00116
Cl25 -0.00061 -0.00017 -0.00018
Cl26 0.00095 -0.00011 0.00122
Cl27 0.00030 -0.00010 0.00268
Cl28 0.00020 -0.00029 -0.00013
Cl29 0.00022 -0.00025 -0.00012
Cl30 -0.00170 0.00070 0.00013
Cl31 0.00296 0.00000 0.00038
Cl32 -0.00675 -0.00088 -0.00119
Cl33 0.00047 -0.00074 -0.00115
Cl34 -0.00165 -0.00011 -0.00683
Cl35 -0.00295 0.00036 0.00278
Cl36 0.00040 0.00046 -0.00041
Ca1 -0.01130 -0.00020 -0.03745
Ca2 0.00047 0.00152 -0.00116
Ca3 0.00634 0.00010 -0.03160
Ca4 0.00214 -0.00074 -0.00095
Rb1 -0.00128 0.00006 0.00099
Rb2 -0.00076 0.00049 0.00083
Rb3 0.00044 -0.00145 -0.00356
Rb4 -0.00083 0.00032 -0.00178
Rb5 0.00163 0.00041 0.00238
Rb6 0.00056 -0.00211 -0.00059
Rb7 0.00000 0.00097 0.00110
Rb8 -0.00020 -0.00053 0.00077
Rb9 -0.00180 -0.00073 -0.00250
Rb10 -0.00086 0.00147 -0.00256
Rb11 -0.00130 -0.00056 0.00073
Rb12 -0.00025 0.00001 0.00029
Sr1 0.00021 -0.00149 -0.00112
Sr2 -0.00038 -0.00071 0.00207
Sr3 0.00126 -0.00107 -0.00040
Sr4 -0.00072 0.00119 0.00265
Cd1 0.00085 -0.00099 0.00215
Cd2 0.00053 -0.00141 0.00344
Cd3 0.00061 0.00267 -0.00192
Cd4 0.00019 -0.00013 -0.00084

Cl18 moved by 0.01500 0.00000 0.00000
Cl1 -0.00010 -0.00022 0.00022
Cl2 0.00031 0.00063 -0.00012
Cl3 0.00156 0.00412 0.00030
Cl4 -0.00031 0.00003 -0.00037
Cl5 -0.00091 0.00068 0.00015
Cl6 -0.00025 -0.00080 0.00058
Cl7 0.00038 0.00140 0.00009
Cl8 -0.00049 0.00079 -0.00004
Cl9 0.00002 -0.00008 0.00037
Cl10 0.00237 0.01042 -0.00155
Cl11 -0.00069 -0.00001 -0.00058
Cl12 0.00029 0.00089 0.00087
Cl13 -0.00144 0.00001 0.00008
Cl14 0.00177 -0.00019 -0.00034
Cl15 0.00920 -0.00004 0.01203
Cl16 0.00138 0.00024 -0.01090
Cl17 0.00131 -0.00160 0.00033
Cl18 -0.10635 0.00014 0.00290
Cl19 0.00068 -0.00151 -0.00040
Cl20 0.00024 -0.00064 0.00083
Cl21 0.00475 -0.00891 -0.00122
Cl22 0.00074 0.00031 -0.00019
Cl23 0.00045 0.00011 -0.00127
Cl24 0.00011 0.00023 -0.00042
Cl25 -0.00064 -0.00036 0.00097
Cl26 0.00098 0.00005 0.00107
Cl27 0.00026 -0.00010 0.00043
Cl28 0.00229 -0.00495 0.00128
Cl29 0.00033 0.00074 -0.00069
Cl30 -0.00147 -0.00040 -0.00054
Cl31 0.00071 -0.00003 -0.00014
Cl32 -0.00064 -0.00070 0.00003
Cl33 0.00444 -0.00093 -0.00389
Cl34 -0.00036 -0.00019 0.00324
Cl35 -0.00107 0.00030 -0.00061
Cl36 0.00579 0.00028 0.00151
Ca1 -0.00147 0.00076 -0.00067
Ca2 0.00044 0.00011 -0.00031
Ca3 0.00111 0.00019 -0.00314
Ca4 0.00073 -0.00058 0.00241
Rb1 -0.00242 -0.00015 0.00027
Rb2 -0.00130 0.00085 -0.00034
Rb3 0.00010 -0.00081 -0.00109
Rb4 -0.00008 -0.00022 0.00083
Rb5 0.00246 0.00009 0.00121
Rb6 0.00182 -0.00089 -0.00136
Rb7 0.00124 -0.00055 0.00044
Rb8 0.00064 -0.00030 -0.00040
Rb9 -0.00077 0.00033 -0.00024
Rb10 -0.00122 0.00101 -0.00055
Rb11 -0.00189 -0.00090 -0.00034
Rb12 -0.00138 0.00021 -0.00044
Sr1 0.00017 -0.00061 -0.00042
Sr2 -0.00029 0.00314 0.00047
Sr3 0.00056 -0.00113 0.00259
Sr4 0.03342 0.00245 0.00876
Cd1 0.00114 -0.00560 0.00048
Cd2 0.04049 -0.00015 -0.01159
Cd3 0.00061 0.00148 -0.00083
Cd4 0.00025 0.00154 0.00022

Cl18 moved by -0.01500 0.00000 0.00000
Cl1 -0.00020 0.00054 0.00062
Cl2 0.00024 -0.00020 0.00053
Cl3 -0.00136 -0.00497 -0.00112
Cl4 -0.00033 -0.00111 0.00013
Cl5 -0.00096 0.00067 0.00018
Cl6 -0.00032 -0.00103 0.00061
Cl7 0.00058 0.00043 -0.00028
Cl8 -0.00050 0.00085 -0.00002
Cl9 0.00001 -0.00010 0.00041
Cl10 -0.00371 -0.00832 0.00121
Cl11 -0.00077 0.00056 -0.00096
Cl12 0.00064 -0.00008 0.00030
Cl13 0.00160 -0.00002 0.00110
Cl14 0.00027 -0.00018 -0.00056
Cl15 -0.00888 0.00048 -0.01076
Cl16 -0.00094 0.00037 0.01059
Cl17 0.00146 -0.00161 -0.00064
Cl18 0.10584 0.00033 -0.00146
Cl19 0.00064 -0.00218 -0.00074
Cl20 0.00054 0.00033 0.00033
Cl21 -0.00371 0.01156 0.00147
Cl22 0.00083 0.00126 -0.00013
Cl23 0.00048 0.00009 -0.00129
Cl24 -0.00056 -0.00055 -0.00067
Cl25 -0.00066 0.00059 0.00078
Cl26 0.00098 -0.00005 0.00115
Cl27 0.00026 -0.00007 0.00047
Cl28 -0.00188 0.00486 0.00012
Cl29 0.00024 0.00000 -0.00033
Cl30 -0.00150 0.00043 0.00005
Cl31 -0.00118 -0.00009 -0.00054
Cl32 0.00047 -0.00070 -0.00004
Cl33 -0.00328 -0.00050 0.00427
Cl34 -0.00033 -0.00017 -0.00472
Cl35 -0.00118 0.00030 0.00084
Cl36 -0.00641 0.00067 0.00009
Ca1 -0.00069 0.00080 0.00248
Ca2 0.00045 -0.00057 -0.00033
Ca3 -0.00170 0.00008 0.00262
Ca4 0.00037 -0.00061 -0.00253
Rb1 0.00071 -0.00038 0.00024
Rb2 0.00056 0.00127 -0.00013
Rb3 0.00012 -0.00087 -0.00106
Rb4 -0.00011 -0.00025 0.00076
Rb5 -0.00021 -0.00022 0.00179
Rb6 -0.00132 -0.00197 -0.00198
Rb7 -0.00190 0.00108 -0.00057
Rb8 -0.00206 0.00019 0.00031
Rb9 -0.00081 0.00036 -0.00034
Rb10 -0.00117 0.00109 -0.00058
Rb11 0.00007 -0.00126 -0.00015
Rb12 0.00169 0.00051 -0.00061
Sr1 0.00022 0.00033 -0.00046
Sr2 -0.00063 -0.00505 0.00052
Sr3 0.00176 -0.00110 -0.00100
Sr4 -0.03689 -0.00027 -0.01062
Cd1 0.00062 0.00415 0.00062
Cd2 -0.03622 -0.00247 0.01077
Cd3 0.00057 0.00052 -0.00086
Cd4 0.00018 0.00223 0.00007

Cl18 moved by 0.00644 0.01355 0.00000
Cl1 -0.00016 -0.00001 0.00039
Cl2 0.00047 0.00039 -0.00015
Cl3 0.00259 0.00314 0.00040
Cl4 -0.00025 0.00012 -0.00037
Cl5 -0.00091 0.00073 0.00017
Cl6 -0.00040 -0.00004 0.00055
Cl7 0.00076 0.00188 -0.00001
Cl8 -0.00052 0.00096 0.00005
Cl9 0.00004 -0.00002 0.00038
Cl10 0.00388 0.00936 -0.00178
Cl11 -0.00073 0.00014 -0.00072
Cl12 0.00061 0.00057 0.00094
Cl13 -0.00058 -0.00083 0.00037
Cl14 0.00136 -0.00028 -0.00039
Cl15 0.00410 -0.00121 0.00566
Cl16 0.00075 -0.00101 -0.00493
Cl17 0.00135 -0.00167 0.00007
Cl18 -0.04545 -0.02052 -0.00048
Cl19 0.00070 -0.00167 -0.00045
Cl20 0.00011 -0.00035 0.00046
Cl21 -0.00189 0.00144 0.00059
Cl22 0.00072 0.00096 -0.00013
Cl23 0.00045 0.00024 -0.00132
Cl24 0.00030 0.00101 -0.00025
Cl25 -0.00103 0.00061 0.00088
Cl26 0.00092 0.00057 0.00079
Cl27 0.00024 -0.00003 0.00039
Cl28 -0.00136 -0.00052 0.00043
Cl29 0.00033 0.00054 -0.00065
Cl30 -0.00167 -0.00013 -0.00019
Cl31 0.00020 -0.00014 -0.00025
Cl32 -0.00033 -0.00076 0.00001
Cl33 0.00231 -0.00150 -0.00169
Cl34 -0.00036 -0.00087 0.00110
Cl35 -0.00110 0.00024 -0.00021
Cl36 0.00257 -0.00006 0.00114
Ca1 -0.00126 0.00086 0.00017
Ca2 0.00049 -0.00021 -0.00034
Ca3 0.00033 0.00060 -0.00153
Ca4 0.00065 -0.00020 0.00104
Rb1 -0.00145 -0.00028 0.00060
Rb2 -0.00072 0.00094 -0.00066
Rb3 0.00011 -0.00084 -0.00106
Rb4 -0.00008 -0.00021 0.00074
Rb5 0.00172 -0.00056 0.00274
Rb6 0.00068 0.00565 0.00278
Rb7 0.00041 0.00531 -0.00293
Rb8 -0.00014 -0.00078 -0.00156
Rb9 -0.00078 0.00035 -0.00020
Rb10 -0.00121 0.00101 -0.00057
Rb11 -0.00141 -0.00098 0.00008
Rb12 -0.00059 0.00027 -0.00084
Sr1 -0.00022 -0.00082 -0.00055
Sr2 -0.00010 -0.00185 0.00056
Sr3 0.00089 -0.00100 0.00160
Sr4 0.01530 0.00373 0.00384
Cd1 0.00080 -0.00557 0.00064
Cd2 0.01738 0.00080 -0.00474
Cd3 0.00096 0.00084 -0.00089
Cd4 0.00020 0.00161 0.00024

Cl18 moved by -0.00644 -0.01355 0.00000
Cl1 -0.00015 0.00034 0.00045
Cl2 0.00006 0.00005 0.00056
Cl3 -0.00245 -0.00399 -0.00124
Cl4 -0.00039 -0.00120 0.00013
Cl5 -0.00096 0.00062 0.00016
Cl6 -0.00018 -0.00179 0.00063
Cl7 0.00020 -0.00004 -0.00019
Cl8 -0.00048 0.00068 -0.00010
Cl9 -0.00001 -0.00016 0.00041
Cl10 -0.00513 -0.00727 0.00142
Cl11 -0.00073 0.00041 -0.00081
Cl12 0.00034 0.00023 0.00022
Cl13 0.00074 0.00082 0.00084
Cl14 0.00068 -0.00010 -0.00050
Cl15 -0.00397 0.00163 -0.00466
Cl16 -0.00029 0.00161 0.00479
Cl17 0.00142 -0.00154 -0.00038
Cl18 0.04576 0.02091 -0.00034
Cl19 0.00063 -0.00202 -0.00069
Cl20 0.00067 0.00005 0.00069
Cl21 0.00289 0.00145 -0.00031
Cl22 0.00085 0.00061 -0.00019
Cl23 0.00048 -0.00004 -0.00124
Cl24 -0.00075 -0.00134 -0.00085
Cl25 -0.00028 -0.00038 0.00087
Cl26 0.00104 -0.00058 0.00144
Cl27 0.00028 -0.00013 0.00051
Cl28 0.00178 0.00037 0.00098
Cl29 0.00023 0.00020 -0.00037
Cl30 -0.00130 0.00015 -0.00031
Cl31 -0.00067 0.00002 -0.00043
Cl32 0.00017 -0.00065 -0.00002
Cl33 -0.00110 0.00008 0.00201
Cl34 -0.00034 0.00052 -0.00255
Cl35 -0.00115 0.00036 0.00045
Cl36 -0.00302 0.00100 0.00044
Ca1 -0.00090 0.00070 0.00162
Ca2 0.00040 -0.00025 -0.00030
Ca3 -0.00096 -0.00033 0.00104
Ca4 0.00048 -0.00100 -0.00114
Rb1 -0.00025 -0.00027 -0.00009
Rb2 -0.00002 0.00117 0.00020
Rb3 0.00011 -0.00084 -0.00110
Rb4 -0.00011 -0.00026 0.00084
Rb5 0.00054 0.00042 0.00028
Rb6 -0.00023 -0.00818 -0.00584
Rb7 -0.00103 -0.00507 0.00304
Rb8 -0.00129 0.00067 0.00149
Rb9 -0.00080 0.00033 -0.00039
Rb10 -0.00118 0.00109 -0.00056
Rb11 -0.00042 -0.00118 -0.00057
Rb12 0.00089 0.00047 -0.00021
Sr1 0.00061 0.00054 -0.00034
Sr2 -0.00083 -0.00006 0.00044
Sr3 0.00144 -0.00123 -0.00002
Sr4 -0.01652 -0.00132 -0.00494
Cd1 0.00097 0.00411 0.00047
Cd2 -0.01621 -0.00377 0.00498
Cd3 0.00022 0.00116 -0.00082
Cd4 0.00023 0.00216 0.00005

Cl18 moved by 0.00473 0.00003 0.01423
Cl1 -0.00022 0.00040 0.00077
Cl2 0.00003 0.00005 0.00038
Cl3 0.00089 0.00168 -0.00090
Cl4 -0.00028 -0.00034 -0.00019
Cl5 -0.00093 0.00070 0.00040
Cl6 -0.00024 -0.00090 0.00031
Cl7 0.00070 0.00126 -0.00078
Cl8 -0.00052 0.00086 0.00016
Cl9 -0.00001 -0.00008 0.00095
Cl10 -0.00060 0.00178 -0.00139
Cl11 -0.00064 -0.00005 -0.00033
Cl12 0.00066 0.00087 0.00097
Cl13 -0.00055 0.00004 0.00553
Cl14 0.00116 -0.00019 -0.00004
Cl15 0.00663 0.00015 0.00479
Cl16 -0.00275 0.00028 0.00485
Cl17 0.00152 -0.00160 0.00112
Cl18 -0.03066 -0.00089 -0.02823
Cl19 0.00073 -0.00145 -0.00015
Cl20 0.00058 -0.00070 0.00099
Cl21 0.00069 0.00044 -0.00136
Cl22 0.00071 0.00071 -0.00021
Cl23 0.00043 0.00003 -0.00106
Cl24 -0.00028 -0.00027 -0.00103
Cl25 -0.00082 0.00021 0.00037
Cl26 0.00102 -0.00030 0.00137
Cl27 0.00027 -0.00009 0.00118
Cl28 0.00130 -0.00222 0.00002
Cl29 0.00022 0.00008 -0.00016
Cl30 -0.00168 0.00024 -0.00004
Cl31 0.00009 -0.00006 0.00015
Cl32 -0.00015 -0.00070 0.00062
Cl33 0.00031 -0.00077 -0.00141
Cl34 0.00136 -0.00015 0.00293
Cl35 -0.00132 0.00030 0.00118
Cl36 0.00275 0.00034 0.00056
Ca1 -0.00152 0.00075 -0.00138
Ca2 0.00045 -0.00018 -0.00085
Ca3 -0.00106 0.00021 -0.00244
Ca4 0.00185 -0.00064 -0.00050
Rb1 -0.00135 0.00008 0.00071
Rb2 -0.00060 0.00072 -0.00027
Rb3 0.00009 -0.00085 -0.00162
Rb4 -0.00008 -0.00036 0.00019
Rb5 0.00149 0.00138 0.00068
Rb6 0.00051 0.00282 0.00242
Rb7 0.00011 -0.00330 0.00349
Rb8 -0.00037 -0.00152 -0.00087
Rb9 -0.00077 0.00047 -0.00085
Rb10 -0.00120 0.00106 -0.00108
Rb11 -0.00112 -0.00074 -0.00025
Rb12 -0.00034 -0.00001 0.00001
Sr1 0.00026 -0.00030 -0.00074
Sr2 -0.00046 0.00015 0.00140
Sr3 0.00143 -0.00110 -0.00086
Sr4 0.02201 0.00199 0.00825
Cd1 0.00100 -0.00197 0.00135
Cd2 -0.00149 -0.00133 0.00252
Cd3 0.00051 0.00116 -0.00126
Cd4 0.00023 0.00183 -0.00041

Cl18 moved by -0.00473 -0.00003 -0.01423
Cl1 -0.00008 -0.00007 0.00007
Cl2 0.00050 0.00038 0.00002
Cl3 -0.00069 -0.00250 0.00009
Cl4 -0.00036 -0.00074 -0.00003
Cl5 -0.00094 0.00065 -0.00007
Cl6 -0.00032 -0.00093 0.00088
Cl7 0.00027 0.00058 0.00057
Cl8 -0.00047 0.00078 -0.00022
Cl9 0.00004 -0.00010 -0.00016
Cl10 -0.00079 0.00011 0.00108
Cl11 -0.00082 0.00060 -0.00120
Cl12 0.00029 -0.00007 0.00019
Cl13 0.00069 -0.00004 -0.00413
Cl14 0.00088 -0.00019 -0.00085
Cl15 -0.00637 0.00030 -0.00376
Cl16 0.00330 0.00033 -0.00506
Cl17 0.00125 -0.00161 -0.00143
Cl18 0.03214 0.00134 0.02727
Cl19 0.00059 -0.00225 -0.00099
Cl20 0.00020 0.00039 0.00016
Cl21 0.00027 0.00246 0.00164
Cl22 0.00086 0.00086 -0.00010
Cl23 0.00049 0.00017 -0.00150
Cl24 -0.00018 -0.00006 -0.00007
Cl25 -0.00048 0.00003 0.00138
Cl26 0.00094 0.00029 0.00085
Cl27 0.00025 -0.00007 -0.00028
Cl28 -0.00090 0.00209 0.00139
Cl29 0.00034 0.00066 -0.00086
Cl30 -0.00130 -0.00021 -0.00046
Cl31 -0.00057 -0.00006 -0.00083
Cl32 -0.00001 -0.00070 -0.00063
Cl33 0.00092 -0.00065 0.00173
Cl34 -0.00212 -0.00021 -0.00448
Cl35 -0.00094 0.00030 -0.00094
Cl36 -0.00319 0.00060 0.00102
Ca1 -0.00064 0.00081 0.00319
Ca2 0.00044 -0.00028 0.00020
Ca3 0.00042 0.00007 0.00195
Ca4 -0.00070 -0.00056 0.00040
Rb1 -0.00036 -0.00063 -0.00020
Rb2 -0.00014 0.00140 -0.00020
Rb3 0.00014 -0.00083 -0.00054
Rb4 -0.00011 -0.00012 0.00139
Rb5 0.00075 -0.00153 0.00234
Rb6 -0.00004 -0.00550 -0.00567
Rb7 -0.00078 0.00367 -0.00354
Rb8 -0.00106 0.00142 0.00079
Rb9 -0.00082 0.00022 0.00027
Rb10 -0.00118 0.00104 -0.00005
Rb11 -0.00070 -0.00143 -0.00024
Rb12 0.00065 0.00074 -0.00106
Sr1 0.00013 0.00002 -0.00014
Sr2 -0.00047 -0.00207 -0.00040
Sr3 0.00090 -0.00113 0.00243
Sr4 -0.02363 0.00026 -0.00921
Cd1 0.00076 0.00054 -0.00024
Cd2 0.00190 -0.00141 -0.00201
Cd3 0.00067 0.00084 -0.00044
Cd4 0.00020 0.00194 0.00070

Cl19 moved by 0.01500 0.00000 0.00000
Cl1 0.00111 0.00016 0.00046
Cl2 0.00057 0.00021 0.00023
Cl3 -0.00021 -0.00039 -0.00042
Cl4 -0.00107 -0.00133 0.00098
Cl5 0.00299 -0.00341 -0.00074
Cl6 -0.00044 -0.00070 0.00035
Cl7 0.00047 0.00092 -0.00014
Cl8 -0.00065 0.00057 -0.00028
Cl9 0.00049 0.00010 0.00046
Cl10 -0.00069 0.00088 -0.00012
Cl11 -0.00049 0.00027 -0.00067
Cl12 0.00046 0.00035 0.00062
Cl13 0.00011 -0.00003 0.00068
Cl14 0.00299 -0.00339 -0.00107
Cl15 0.00006 0.00022 0.00047
Cl16 0.00059 0.00050 0.00001
Cl17 0.00072 -0.00240 0.00066
Cl18 0.00027 0.00025 -0.00025
Cl19 -0.01494 -0.00192 0.00149
Cl20 0.00009 -0.00017 0.00056
Cl21 0.00080 0.00143 0.00013
Cl22 0.00127 0.00060 -0.00011
Cl23 0.00446 0.00426 -0.00212
Cl24 -0.00018 -0.00020 -0.00046
Cl25 -0.00066 0.00012 0.00084
Cl26 0.00105 0.00003 0.00120
Cl27 -0.00054 0.00071 0.00164
Cl28 0.00019 -0.00002 0.00074
Cl29 0.00021 0.00037 -0.00043
Cl30 -0.00150 0.00011 -0.00020
Cl31 -0.00027 0.00016 -0.00059
Cl32 0.00175 0.00228 -0.00058
Cl33 0.00061 -0.00071 0.00017
Cl34 -0.00101 0.00084 0.00015
Cl35 -0.00074 0.00010 0.00023
Cl36 -0.00015 0.00028 0.00054
Ca1 0.00258 0.00090 0.00085
Ca2 -0.00254 -0.00023 -0.00084
Ca3 0.00004 0.00009 -0.00047
Ca4 0.00026 -0.00061 -0.00009
Rb1 -0.00085 -0.00027 0.00035
Rb2 0.00046 0.00099 0.00026
Rb3 0.00187 -0.00077 -0.00147
Rb4 -0.00009 0.00026 0.00090
Rb5 0.00113 -0.00058 0.00163
Rb6 0.00025 -0.00142 -0.00165
Rb7 -0.00033 0.00026 -0.00013
Rb8 -0.00041 0.00003 -0.00047
Rb9 -0.00085 0.00028 -0.00108
Rb10 -0.00120 0.00059 -0.00053
Rb11 -0.00092 -0.00062 -0.00020
Rb12 0.00016 0.00037 -0.00051
Sr1 -0.00010 -0.00014 -0.00045
Sr2 -0.00076 -0.00097 0.00049
Sr3 -0.00132 -0.00112 0.00032
Sr4 -0.00005 0.00118 -0.00071
Cd1 0.00125 -0.00077 0.00027
Cd2 0.00004 -0.00134 0.00018
Cd3 0.00098 0.00105 -0.00116
Cd4 0.00267 0.00176 0.00004

Cl19 moved by -0.01500 0.00000 0.00000
Cl1 -0.00141 0.00016 0.00038
Cl2 -0.00004 0.00023 0.00017
Cl3 0.00041 -0.00042 -0.00040
Cl4 0.00042 0.00027 -0.00125
Cl5 -0.00485 0.00469 0.00105
Cl6 -0.00012 -0.00114 0.00084
Cl7 0.00049 0.00092 -0.00006
Cl8 -0.00035 0.00106 0.00023
Cl9 -0.00046 -0.00028 0.00032
Cl10 -0.00067 0.00107 -0.00021
Cl11 -0.00097 0.00026 -0.00087
Cl12 0.00049 0.00045 0.00054
Cl13 0.00005 0.00003 0.00055
Cl14 -0.00096 0.00306 0.00019
Cl15 0.00006 0.00023 0.00052
Cl16 -0.00011 0.00012 -0.00019
Cl17 0.00206 -0.00082 -0.00095
Cl18 0.00022 0.00019 -0.00038
Cl19 0.01625 -0.00175 -0.00263
Cl20 0.00069 -0.00014 0.00060
Cl21 0.00019 0.00141 0.00015
Cl22 0.00029 0.00097 -0.00021
Cl23 -0.00355 -0.00414 -0.00043
Cl24 -0.00029 -0.00013 -0.00064
Cl25 -0.00064 0.00011 0.00092
Cl26 0.00091 -0.00004 0.00103
Cl27 0.00107 -0.00086 -0.00070
Cl28 0.00021 -0.00012 0.00066
Cl29 0.00036 0.00037 -0.00059
Cl30 -0.00147 -0.00008 -0.00030
Cl31 -0.00021 -0.00028 -0.00009
Cl32 -0.00190 -0.00364 0.00056
Cl33 0.00061 -0.00072 0.00015
Cl34 0.00028 -0.00120 -0.00162
Cl35 -0.00152 0.00051 0.00001
Cl36 -0.00027 0.00066 0.00104
Ca1 -0.00475 0.00051 0.00095
Ca2 0.00343 -0.00022 0.00020
Ca3 -0.00068 0.00019 -0.00003
Ca4 0.00087 -0.00059 -0.00001
Rb1 -0.00086 -0.00028 0.00016
Rb2 -0.00128 0.00112 -0.00064
Rb3 -0.00155 -0.00091 -0.00080
Rb4 -0.00010 -0.00074 0.00068
Rb5 0.00112 0.00043 0.00139
Rb6 0.00025 -0.00143 -0.00167
Rb7 -0.00032 0.00026 0.00001
Rb8 -0.00093 -0.00013 0.00048
Rb9 -0.00079 0.00040 0.00043
Rb10 -0.00119 0.00151 -0.00060
Rb11 -0.00091 -0.00155 -0.00029
Rb12 0.00015 0.00037 -0.00054
Sr1 0.00049 -0.00014 -0.00043
Sr2 -0.00017 -0.00093 0.00050
Sr3 0.00365 -0.00112 0.00126
Sr4 -0.00081 0.00109 -0.00027
Cd1 0.00051 -0.00069 0.00085
Cd2 0.00062 -0.00139 0.00023
Cd3 0.00021 0.00095 -0.00055
Cd4 -0.00225 0.00221 0.00025

Cl19 moved by 0.00644 0.01355 0.00000
Cl1 0.00039 -0.00144 0.00043
Cl2 0.00040 -0.00021 0.00015
Cl3 -0.00001 -0.00168 -0.00042
Cl4 -0.00198 0.00273 -0.00854
Cl5 -0.00843 0.00302 0.00146
Cl6 0.00020 -0.00087 0.00019
Cl7 0.00051 0.00092 -0.00016
Cl8 -0.00115 0.00064 0.00014
Cl9 0.00016 0.00010 0.00096
Cl10 -0.00061 0.00225 -0.00044
Cl11 -0.00066 0.00638 -0.00067
Cl12 0.00053 0.00115 0.00031
Cl13 -0.00020 0.00000 0.00029
Cl14 -0.00296 0.00134 0.00056
Cl15 0.00009 0.00026 0.00022
Cl16 0.00050 0.00051 0.00064
Cl17 0.00021 0.00051 -0.00504
Cl18 0.00056 0.00026 0.00000
Cl19 -0.00611 -0.07951 0.00016
Cl20 0.00025 -0.00147 0.00054
Cl21 0.00062 0.00091 0.00020
Cl22 0.00106 0.00078 -0.00069
Cl23 0.01148 0.00610 -0.00321
Cl24 -0.00075 -0.00024 -0.00101
Cl25 -0.00068 0.00009 0.00093
Cl26 0.00161 -0.00001 0.00168
Cl27 0.00118 0.00358 0.01011
Cl28 0.00013 0.00066 0.00098
Cl29 0.00025 0.00195 -0.00049
Cl30 -0.00159 0.00124 0.00004
Cl31 0.00009 0.00006 -0.00085
Cl32 0.00528 0.00321 -0.00140
Cl33 0.00056 -0.00066 0.00040
Cl34 0.00059 0.00328 0.00498
Cl35 -0.00105 0.00034 -0.00044
Cl36 -0.00058 0.00045 0.00108
Ca1 0.00051 0.02113 0.00028
Ca2 -0.00084 -0.00100 -0.00056
Ca3 -0.00063 0.00038 0.00188
Ca4 0.00041 -0.00093 0.00041
Rb1 -0.00085 0.00003 0.00030
Rb2 0.00037 0.00340 -0.00052
Rb3 0.00042 0.00171 -0.00064
Rb4 0.00056 -0.00171 0.00077
Rb5 0.00045 -0.00204 0.00167
Rb6 0.00025 -0.00175 -0.00165
Rb7 -0.00032 0.00065 -0.00009
Rb8 -0.00099 0.00232 -0.00062
Rb9 -0.00038 0.00262 -0.00021
Rb10 -0.00186 -0.00080 -0.00032
Rb11 -0.00022 -0.00256 -0.00047
Rb12 0.00016 0.00000 -0.00051
Sr1 0.00001 -0.00027 -0.00072
Sr2 -0.00054 -0.00103 0.00077
Sr3 0.00016 -0.00152 0.00053
Sr4 0.00023 0.00141 -0.00274
Cd1 0.00029 -0.00045 0.00308
Cd2 0.00024 -0.00172 -0.00029
Cd3 0.00153 0.00132 -0.00366
Cd4 0.00116 0.02418 0.00023

Cl19 moved by -0.00644 -0.01355 0.00000
Cl1 -0.00069 0.00177 0.00041
Cl2 0.00013 0.00064 0.00026
Cl3 0.00020 0.00087 -0.00041
Cl4 0.00137 -0.00383 0.00842
Cl5 0.00661 -0.00164 -0.00114
Cl6 -0.00076 -0.00096 0.00100
Cl7 0.00046 0.00092 -0.00004
Cl8 0.00016 0.00100 -0.00020
Cl9 -0.00012 -0.00028 -0.00019
Cl10 -0.00075 -0.00030 0.00011
Cl11 -0.00081 -0.00577 -0.00086
Cl12 0.00041 -0.00035 0.00085
Cl13 0.00036 0.00000 0.00094
Cl14 0.00499 -0.00176 -0.00144
Cl15 0.00003 0.00019 0.00077
Cl16 -0.00002 0.00010 -0.00082
Cl17 0.00255 -0.00372 0.00471
Cl18 -0.00007 0.00018 -0.00062
Cl19 0.00743 0.07629 -0.00124
Cl20 0.00054 0.00117 0.00062
Cl21 0.00037 0.00193 0.00008
Cl22 0.00050 0.00080 0.00038
Cl23 -0.01081 -0.00604 0.00071
Cl24 0.00029 -0.00008 -0.00008
Cl25 -0.00062 0.00014 0.00082
Cl26 0.00034 0.00001 0.00053
Cl27 -0.00066 -0.00378 -0.00937
Cl28 0.00028 -0.00079 0.00043
Cl29 0.00032 -0.00116 -0.00053
Cl30 -0.00139 -0.00122 -0.00054
Cl31 -0.00057 -0.00018 0.00016
Cl32 -0.00535 -0.00454 0.00136
Cl33 0.00067 -0.00076 -0.00008
Cl34 -0.00130 -0.00360 -0.00636
Cl35 -0.00120 0.00026 0.00068
Cl36 0.00015 0.00050 0.00050
Ca1 -0.00274 -0.01764 0.00146
Ca2 0.00177 0.00051 -0.00007
Ca3 -0.00001 -0.00010 -0.00237
Ca4 0.00073 -0.00027 -0.00051
Rb1 -0.00086 -0.00058 0.00021
Rb2 -0.00115 -0.00128 0.00009
Rb3 -0.00017 -0.00339 -0.00155
Rb4 -0.00075 0.00124 0.00082
Rb5 0.00179 0.00189 0.00135
Rb6 0.00024 -0.00110 -0.00167
Rb7 -0.00033 -0.00013 -0.00003
Rb8 -0.00040 -0.00242 0.00058
Rb9 -0.00123 -0.00194 -0.00041
Rb10 -0.00052 0.00290 -0.00081
Rb11 -0.00159 0.00040 -0.00002
Rb12 0.00015 0.00074 -0.00054
Sr1 0.00039 -0.00002 -0.00016
Sr2 -0.00039 -0.00088 0.00022
Sr3 0.00214 -0.00070 0.00104
Sr4 -0.00109 0.00087 0.00175
Cd1 0.00148 -0.00100 -0.00197
Cd2 0.00041 -0.00100 0.00071
Cd3 -0.00036 0.00067 0.00197
Cd4 -0.00055 -0.02286 0.00004

Cl19 moved by 0.00473 0.00003 0.01423
Cl1 0.00020 0.00016 -0.00034
Cl2 0.00037 0.00021 0.00065
Cl3 0.00000 -0.00042 0.00030
Cl4 0.00020 -0.00435 0.00332
Cl5 -0.00074 0.00021 -0.00117
Cl6 -0.00062 -0.00106 0.00085
Cl7 0.00044 0.00088 0.00073
Cl8 -0.00085 0.00100 0.00024
Cl9 0.00034 0.00016 0.00003
Cl10 -0.00072 0.00059 0.00023
Cl11 -0.00074 0.00018 -0.00126
Cl12 0.00043 0.00017 0.00096
Cl13 0.00024 -0.00007 0.00104
Cl14 0.00094 -0.00039 -0.00156
Cl15 0.00005 0.00015 0.00141
Cl16 0.00052 0.00054 -0.00037
Cl17 0.00170 -0.00490 0.00186
Cl18 0.00041 0.00028 0.00007
Cl19 -0.00234 -0.00221 -0.01572
Cl20 0.00032 -0.00017 0.00126
Cl21 0.00058 0.00148 0.00059
Cl22 0.00112 0.00052 -0.00052
Cl23 0.00069 0.00062 -0.00263
Cl24 0.00007 -0.00023 -0.00004
Cl25 -0.00069 0.00015 0.00169
Cl26 0.00130 0.00007 0.00162
Cl27 0.00077 0.00384 0.00420
Cl28 0.00017 0.00013 0.00105
Cl29 0.00021 0.00035 -0.00114
Cl30 -0.00154 0.00039 0.00013
Cl31 -0.00047 -0.00023 -0.00009
Cl32 -0.00027 -0.00056 -0.00105
Cl33 0.00060 -0.00065 0.00097
Cl34 0.00009 0.00345 0.00108
Cl35 -0.00082 0.00005 -0.00018
Cl36 -0.00045 0.00061 0.00101
Ca1 -0.00002 0.00023 0.00507
Ca2 0.00000 -0.00019 0.00076
Ca3 -0.00001 0.00049 -0.00195
Ca4 0.00052 -0.00058 -0.00067
Rb1 -0.00073 -0.00027 -0.00035
Rb2 -0.00008 0.00107 0.00090
Rb3 -0.00010 -0.00090 0.00066
Rb4 -0.00015 0.00000 0.00111
Rb5 0.00109 -0.00029 0.00182
Rb6 0.00029 -0.00142 -0.00218
Rb7 -0.00043 0.00026 -0.00080
Rb8 -0.00142 0.00004 0.00055
Rb9 -0.00190 0.00025 -0.00011
Rb10 -0.00131 0.00081 -0.00030
Rb11 -0.00104 -0.00081 0.00001
Rb12 0.00013 0.00037 -0.00105
Sr1 0.00012 -0.00024 -0.00113
Sr2 -0.00056 -0.00085 -0.00022
Sr3 0.00084 -0.00113 0.00202
Sr4 -0.00011 0.00068 -0.00211
Cd1 0.00123 -0.00039 -0.00126
Cd2 0.00030 -0.00135 -0.00046
Cd3 0.00095 0.00073 -0.00271
Cd4 0.00089 0.00257 0.00313

Cl19 moved by -0.00473 -0.00003 -0.01423
Cl1 -0.00050 0.00016 0.00118
Cl2 0.00017 0.00022 -0.00025
Cl3 0.00020 -0.00039 -0.00112
Cl4 -0.00084 0.00320 -0.00353
Cl5 -0.00117 0.00117 0.00151
Cl6 0.00006 -0.00077 0.00033
Cl7 0.00052 0.00096 -0.00093
Cl8 -0.00015 0.00064 -0.00030
Cl9 -0.00031 -0.00034 0.00076
Cl10 -0.00064 0.00136 -0.00055
Cl11 -0.00072 0.00036 -0.00027
Cl12 0.00051 0.00064 0.00020
Cl13 -0.00009 0.00007 0.00019
Cl14 0.00113 -0.00001 0.00066
Cl15 0.00007 0.00029 -0.00042
Cl16 -0.00004 0.00008 0.00018
Cl17 0.00107 0.00175 -0.00219
Cl18 0.00008 0.00016 -0.00070
Cl19 0.00361 -0.00149 0.01457
Cl20 0.00047 -0.00014 -0.00011
Cl21 0.00041 0.00136 -0.00032
Cl22 0.00045 0.00105 0.00020
Cl23 0.00028 -0.00039 0.00007
Cl24 -0.00054 -0.00010 -0.00105
Cl25 -0.00061 0.00008 0.00006
Cl26 0.00066 -0.00007 0.00060
Cl27 -0.00025 -0.00408 -0.00333
Cl28 0.00024 -0.00027 0.00035
Cl29 0.00036 0.00039 0.00012
Cl30 -0.00143 -0.00036 -0.00063
Cl31 -0.00001 0.00011 -0.00060
Cl32 0.00009 -0.00085 0.00105
Cl33 0.00063 -0.00077 -0.00065
Cl34 -0.00080 -0.00375 -0.00252
Cl35 -0.00143 0.00055 0.00041
Cl36 0.00002 0.00033 0.00057
Ca1 -0.00214 0.00118 -0.00327
Ca2 0.00089 -0.00026 -0.00140
Ca3 -0.00063 -0.00021 0.00145
Ca4 0.00062 -0.00062 0.00057
Rb1 -0.00098 -0.00028 0.00086
Rb2 -0.00071 0.00104 -0.00133
Rb3 0.00038 -0.00078 -0.00287
Rb4 -0.00004 -0.00048 0.00047
Rb5 0.00117 0.00014 0.00121
Rb6 0.00021 -0.00143 -0.00114
Rb7 -0.00022 0.00026 0.00068
Rb8 0.00010 -0.00015 -0.00050
Rb9 0.00023 0.00043 -0.00058
Rb10 -0.00108 0.00130 -0.00084
Rb11 -0.00079 -0.00135 -0.00050
Rb12 0.00018 0.00037 0.00000
Sr1 0.00028 -0.00004 0.00025
Sr2 -0.00037 -0.00105 0.00121
Sr3 0.00149 -0.00110 -0.00044
Sr4 -0.00075 0.00159 0.00112
Cd1 0.00053 -0.00106 0.00237
Cd2 0.00036 -0.00138 0.00088
Cd3 0.00023 0.00127 0.00101
Cd4 -0.00046 0.00141 -0.00282

Cl20 moved by 0.01500 0.00000 0.00000
Cl1 0.00017 0.00016 0.00040
Cl2 0.00154 0.00020 0.00016
Cl3 0.00040 -0.00041 -0.00041
Cl4 -0.00032 -0.00054 -0.00005
Cl5 -0.00107 0.00047 0.00041
Cl6 -0.00025 -0.00094 0.00053
Cl7 0.00087 0.00073 -0.00021
Cl8 0.00307 -0.00315 0.00095
Cl9 0.00047 0.00011 0.00031
Cl10 -0.00068 0.00104 -0.00019
Cl11 -0.00074 0.00023 -0.00081
Cl12 0.00065 0.00041 0.00049
Cl13 0.00219 -0.00312 0.00114
Cl14 0.00104 -0.00022 -0.00051
Cl15 -0.00056 0.00087 -0.00023
Cl16 0.00024 0.00031 -0.00004
Cl17 0.00069 -0.00246 -0.00100
Cl18 0.00010 -0.00002 -0.00006
Cl19 0.00036 -0.00187 -0.00055
Cl20 -0.01518 0.00049 -0.00164
Cl21 0.00018 0.00143 0.00014
Cl22 0.00078 0.00078 -0.00019
Cl23 0.00053 0.00014 -0.00136
Cl24 -0.00017 0.00004 -0.00028
Cl25 -0.00140 -0.00116 -0.00053
Cl26 0.00447 0.00424 0.00214
Cl27 -0.00053 0.00068 -0.00067
Cl28 0.00019 -0.00013 0.00065
Cl29 0.00026 0.00047 -0.00056
Cl30 -0.00146 0.00000 -0.00033
Cl31 0.00204 0.00322 0.00021
Cl32 -0.00013 -0.00045 0.00026
Cl33 0.00106 -0.00052 0.00009
Cl34 -0.00037 -0.00018 -0.00073
Cl35 -0.00071 0.00009 0.00003
Cl36 -0.00017 0.00051 0.00071
Ca1 -0.00069 0.00074 0.00113
Ca2 0.00016 -0.00022 -0.00029
Ca3 0.00325 0.00027 -0.00017
Ca4 -0.00208 -0.00054 0.00040
Rb1 -0.00063 -0.00023 0.00076
Rb2 -0.00038 0.00106 -0.00016
Rb3 0.00168 -0.00078 -0.00091
Rb4 -0.00010 0.00026 0.00069
Rb5 0.00112 -0.00008 0.00150
Rb6 0.00022 -0.00094 -0.00174
Rb7 0.00088 0.00019 -0.00021
Rb8 -0.00071 -0.00005 -0.00013
Rb9 -0.00083 0.00023 0.00049
Rb10 -0.00119 0.00057 -0.00060
Rb11 -0.00091 -0.00108 -0.00026
Rb12 0.00017 -0.00011 -0.00062
Sr1 -0.00262 -0.00015 0.00009
Sr2 -0.00007 -0.00100 0.00075
Sr3 0.00085 -0.00112 0.00080
Sr4 -0.00075 0.00116 -0.00048
Cd1 0.00059 -0.00074 0.00058
Cd2 0.00069 -0.00133 0.00044
Cd3 0.00322 0.00051 -0.00078
Cd4 0.00057 0.00194 0.00043

Cl20 moved by -0.01500 0.00000 0.00000
Cl1 -0.00047 0.00016 0.00044
Cl2 -0.00101 0.00023 0.00024
Cl3 -0.00020 -0.00040 -0.00041
Cl4 -0.00032 -0.00054 -0.00018
Cl5 -0.00081 0.00089 -0.00008
Cl6 -0.00031 -0.00089 0.00066
Cl7 0.00009 0.00111 0.00001
Cl8 -0.00404 0.00472 -0.00099
Cl9 -0.00044 -0.00029 0.00048
Cl10 -0.00068 0.00090 -0.00013
Cl11 -0.00072 0.00032 -0.00073
Cl12 0.00029 0.00038 0.00068
Cl13 -0.00205 0.00317 0.00008
Cl14 0.00100 -0.00015 -0.00038
Cl15 0.00067 -0.00044 0.00124
Cl16 0.00025 0.00030 -0.00014
Cl17 0.00209 -0.00076 0.00068
Cl18 0.00040 0.00046 -0.00057
Cl19 0.00096 -0.00182 -0.00060
Cl20 0.01597 -0.00072 0.00281
Cl21 0.00081 0.00141 0.00013
Cl22 0.00079 0.00079 -0.00013
Cl23 0.00040 0.00006 -0.00120
Cl24 -0.00029 -0.00037 -0.00081
Cl25 0.00008 0.00141 0.00232
Cl26 -0.00253 -0.00432 0.00007
Cl27 0.00107 -0.00083 0.00153
Cl28 0.00022 0.00000 0.00075
Cl29 0.00030 0.00027 -0.00046
Cl30 -0.00151 0.00003 -0.00016
Cl31 -0.00249 -0.00329 -0.00088
Cl32 -0.00004 -0.00095 -0.00027
Cl33 0.00016 -0.00091 0.00022
Cl34 -0.00034 -0.00017 -0.00073
Cl35 -0.00154 0.00052 0.00020
Cl36 -0.00026 0.00044 0.00087
Ca1 -0.00147 0.00082 0.00067
Ca2 0.00073 -0.00023 -0.00035
Ca3 -0.00390 -0.00017 -0.00033
Ca4 0.00322 -0.00066 -0.00050
Rb1 -0.00100 -0.00032 -0.00032
Rb2 -0.00037 0.00106 -0.00030
Rb3 -0.00137 -0.00090 -0.00114
Rb4 -0.00009 -0.00074 0.00089
Rb5 0.00113 -0.00007 0.00152
Rb6 0.00027 -0.00191 -0.00159
Rb7 -0.00162 0.00033 -0.00001
Rb8 -0.00071 -0.00005 0.00006
Rb9 -0.00081 0.00046 -0.00101
Rb10 -0.00120 0.00153 -0.00053
Rb11 -0.00092 -0.00108 -0.00023
Rb12 0.00014 0.00085 -0.00043
Sr1 0.00301 -0.00012 -0.00097
Sr2 -0.00086 -0.00090 0.00024
Sr3 0.00147 -0.00111 0.00078
Sr4 -0.00012 0.00111 -0.00050
Cd1 0.00117 -0.00071 0.00053
Cd2 -0.00004 -0.00139 -0.00003
Cd3 -0.00205 0.00165 -0.00093
Cd4 -0.00014 0.00183 -0.00013

Cl20 moved by 0.00644 0.01355 0.00000
Cl1 -0.00001 -0.00026 0.00043
Cl2 0.00081 -0.00129 0.00019
Cl3 0.00023 -0.00091 -0.00046
Cl4 -0.00034 -0.00053 -0.00027
Cl5 -0.00151 0.00055 -0.00003
Cl6 -0.00062 -0.00092 0.00083
Cl7 0.00058 0.00094 0.00040
Cl8 -0.00736 0.00313 -0.00142
Cl9 0.00016 0.00010 -0.00013
Cl10 -0.00073 0.00209 -0.00045
Cl11 -0.00067 0.00106 -0.00054
Cl12 0.00058 0.00667 0.00047
Cl13 -0.00387 0.00130 -0.00012
Cl14 0.00078 -0.00020 -0.00016
Cl15 0.00060 0.00286 -0.00504
Cl16 0.00023 0.00034 -0.00016
Cl17 0.00009 0.00065 0.00488
Cl18 -0.00026 0.00013 -0.00058
Cl19 0.00052 -0.00317 -0.00057
Cl20 -0.00574 -0.07879 -0.00062
Cl21 0.00036 0.00025 0.00002
Cl22 0.00086 0.00080 0.00008
Cl23 0.00110 0.00009 -0.00184
Cl24 0.00020 -0.00009 -0.00013
Cl25 -0.00308 0.00392 0.00924
Cl26 0.01140 0.00645 0.00376
Cl27 0.00108 0.00340 -0.00888
Cl28 0.00027 0.00066 0.00092
Cl29 0.00018 0.00155 -0.00087
Cl30 -0.00147 0.00228 -0.00028
Cl31 0.00570 0.00399 0.00089
Cl32 0.00026 -0.00058 0.00050
Cl33 0.00084 -0.00052 -0.00045
Cl34 -0.00030 -0.00019 -0.00054
Cl35 -0.00104 0.00035 0.00068
Cl36 0.00018 0.00048 0.00035
Ca1 -0.00142 0.00100 -0.00119
Ca2 0.00028 -0.00041 0.00000
Ca3 0.00128 0.02669 -0.00026
Ca4 -0.00059 -0.00116 0.00007
Rb1 -0.00115 0.00205 0.00086
Rb2 -0.00040 0.00143 -0.00013
Rb3 0.00054 0.00165 -0.00142
Rb4 0.00058 -0.00171 0.00082
Rb5 0.00111 -0.00042 0.00156
Rb6 0.00097 -0.00292 -0.00145
Rb7 0.00058 0.00261 0.00031
Rb8 -0.00069 0.00025 -0.00002
Rb9 -0.00056 0.00257 -0.00029
Rb10 -0.00189 -0.00081 -0.00080
Rb11 -0.00090 -0.00141 -0.00020
Rb12 -0.00051 -0.00149 -0.00068
Sr1 -0.00111 -0.00081 -0.00036
Sr2 -0.00089 -0.00058 -0.00161
Sr3 0.00102 -0.00138 0.00038
Sr4 -0.00056 0.00100 -0.00005
Cd1 0.00076 -0.00099 0.00027
Cd2 0.00098 -0.00123 0.00260
Cd3 0.00150 0.01723 -0.00151
Cd4 0.00106 0.00227 0.00297

Cl20 moved by -0.00644 -0.01355 0.00000
Cl1 -0.00029 0.00058 0.00041
Cl2 -0.00028 0.00173 0.00022
Cl3 -0.00003 0.00011 -0.00036
Cl4 -0.00031 -0.00055 0.00004
Cl5 -0.00036 0.00081 0.00037
Cl6 0.00006 -0.00090 0.00035
Cl7 0.00038 0.00091 -0.00061
Cl8 0.00642 -0.00147 0.00137
Cl9 -0.00012 -0.00028 0.00092
Cl10 -0.00063 -0.00014 0.00013
Cl11 -0.00079 -0.00051 -0.00100
Cl12 0.00036 -0.00579 0.00069
Cl13 0.00402 -0.00135 0.00136
Cl14 0.00126 -0.00018 -0.00073
Cl15 -0.00048 -0.00240 0.00598
Cl16 0.00025 0.00028 -0.00003
Cl17 0.00267 -0.00387 -0.00515
Cl18 0.00075 0.00031 -0.00005
Cl19 0.00081 -0.00052 -0.00058
Cl20 0.00654 0.07828 0.00173
Cl21 0.00063 0.00258 0.00026
Cl22 0.00071 0.00077 -0.00039
Cl23 -0.00018 0.00012 -0.00072
Cl24 -0.00067 -0.00023 -0.00097
Cl25 0.00182 -0.00371 -0.00760
Cl26 -0.00971 -0.00661 -0.00162
Cl27 -0.00057 -0.00360 0.00995
Cl28 0.00014 -0.00080 0.00049
Cl29 0.00038 -0.00082 -0.00014
Cl30 -0.00149 -0.00221 -0.00022
Cl31 -0.00607 -0.00403 -0.00155
Cl32 -0.00043 -0.00083 -0.00051
Cl33 0.00039 -0.00091 0.00076
Cl34 -0.00042 -0.00017 -0.00092
Cl35 -0.00121 0.00025 -0.00044
Cl36 -0.00061 0.00047 0.00123
Ca1 -0.00074 0.00057 0.00299
Ca2 0.00061 -0.00005 -0.00064
Ca3 -0.00202 -0.02416 -0.00025
Ca4 0.00170 -0.00003 -0.00016
Rb1 -0.00053 -0.00260 -0.00038
Rb2 -0.00035 0.00069 -0.00033
Rb3 -0.00029 -0.00333 -0.00070
Rb4 -0.00077 0.00123 0.00076
Rb5 0.00114 0.00027 0.00146
Rb6 -0.00047 0.00007 -0.00188
Rb7 -0.00126 -0.00209 -0.00047
Rb8 -0.00073 -0.00035 -0.00005
Rb9 -0.00106 -0.00189 -0.00026
Rb10 -0.00050 0.00292 -0.00034
Rb11 -0.00092 -0.00075 -0.00029
Rb12 0.00082 0.00223 -0.00036
Sr1 0.00153 0.00049 -0.00053
Sr2 -0.00004 -0.00133 0.00260
Sr3 0.00131 -0.00084 0.00121
Sr4 -0.00031 0.00127 -0.00093
Cd1 0.00100 -0.00047 0.00084
Cd2 -0.00032 -0.00149 -0.00218
Cd3 -0.00014 -0.01725 -0.00011
Cd4 -0.00063 0.00149 -0.00269

Cl20 moved by 0.00473 0.00003 0.01423
Cl1 -0.00004 0.00017 0.00086
Cl2 0.00072 0.00023 -0.00059
Cl3 0.00021 -0.00031 0.00005
Cl4 -0.00031 -0.00060 0.00088
Cl5 -0.00071 0.00038 0.00061
Cl6 -0.00047 -0.00087 0.00096
Cl7 0.00041 0.00104 -0.00044
Cl8 0.00198 -0.00146 -0.00068
Cl9 0.00000 -0.00022 0.00002
Cl10 -0.00066 0.00069 0.00019
Cl11 -0.00069 0.00047 -0.00044
Cl12 0.00060 0.00029 0.00003
Cl13 0.00151 -0.00173 -0.00012
Cl14 0.00086 -0.00014 -0.00004
Cl15 -0.00061 -0.00235 0.00195
Cl16 0.00028 0.00026 0.00075
Cl17 0.00056 0.00150 0.00141
Cl18 0.00043 -0.00009 0.00010
Cl19 0.00055 -0.00189 0.00012
Cl20 -0.00664 -0.00030 -0.01620
Cl21 0.00039 0.00137 0.00088
Cl22 0.00080 0.00084 0.00068
Cl23 0.00020 0.00005 -0.00085
Cl24 0.00009 0.00012 -0.00012
Cl25 -0.00192 0.00394 0.00325
Cl26 0.00299 0.00228 0.00035
Cl27 -0.00073 -0.00351 0.00353
Cl28 0.00024 0.00012 0.00104
Cl29 0.00033 0.00006 -0.00011
Cl30 -0.00141 -0.00002 -0.00091
Cl31 0.00108 0.00160 -0.00114
Cl32 0.00014 -0.00035 0.00040
Cl33 0.00058 -0.00087 -0.00023
Cl34 -0.00032 -0.00014 0.00009
Cl35 -0.00120 0.00042 -0.00031
Cl36 -0.00042 0.00042 0.00120
Ca1 -0.00115 0.00041 -0.00064
Ca2 0.00034 -0.00015 -0.00092
Ca3 0.00092 0.00036 0.00381
Ca4 -0.00074 -0.00054 0.00138
Rb1 0.00015 -0.00032 0.00104
Rb2 -0.00027 0.00103 -0.00093
Rb3 0.00127 -0.00078 0.00071
Rb4 -0.00002 -0.00013 0.00102
Rb5 0.00111 -0.00004 0.00098
Rb6 0.00033 -0.00135 -0.00144
Rb7 0.00028 0.00011 0.00117
Rb8 -0.00083 -0.00008 -0.00070
Rb9 0.00025 0.00036 0.00045
Rb10 -0.00109 0.00103 -0.00026
Rb11 -0.00091 -0.00106 -0.00078
Rb12 0.00023 0.00032 -0.00032
Sr1 -0.00116 -0.00017 0.00109
Sr2 -0.00055 -0.00141 -0.00110
Sr3 0.00102 -0.00118 0.00011
Sr4 -0.00056 0.00123 -0.00118
Cd1 0.00073 -0.00076 -0.00017
Cd2 0.00028 -0.00096 -0.00132
Cd3 0.00148 0.00048 0.00241
Cd4 0.00009 0.00220 -0.00162

Cl20 moved by -0.00473 -0.00003 -0.01423
Cl1 -0.00025 0.00015 -0.00002
Cl2 -0.00018 0.00020 0.00100
Cl3 -0.00001 -0.00050 -0.00087
Cl4 -0.00033 -0.00048 -0.00111
Cl5 -0.00117 0.00097 -0.00027
Cl6 -0.00009 -0.00096 0.00022
Cl7 0.00055 0.00080 0.00025
Cl8 -0.00299 0.00310 0.00061
Cl9 0.00003 0.00003 0.00075
Cl10 -0.00071 0.00126 -0.00051
Cl11 -0.00077 0.00008 -0.00109
Cl12 0.00034 0.00050 0.00113
Cl13 -0.00135 0.00173 0.00137
Cl14 0.00118 -0.00024 -0.00085
Cl15 0.00074 0.00282 -0.00096
Cl16 0.00021 0.00036 -0.00093
Cl17 0.00219 -0.00467 -0.00170
Cl18 0.00006 0.00053 -0.00073
Cl19 0.00077 -0.00181 -0.00127
Cl20 0.00742 0.00008 0.01733
Cl21 0.00060 0.00147 -0.00060
Cl22 0.00077 0.00074 -0.00100
Cl23 0.00073 0.00015 -0.00171
Cl24 -0.00055 -0.00045 -0.00098
Cl25 0.00064 -0.00376 -0.00149
Cl26 -0.00101 -0.00228 0.00189
Cl27 0.00123 0.00329 -0.00262
Cl28 0.00016 -0.00026 0.00036
Cl29 0.00024 0.00068 -0.00091
Cl30 -0.00156 0.00004 0.00041
Cl31 -0.00156 -0.00172 0.00045
Cl32 -0.00031 -0.00104 -0.00040
Cl33 0.00064 -0.00056 0.00055
Cl34 -0.00040 -0.00022 -0.00154
Cl35 -0.00105 0.00018 0.00054
Cl36 0.00000 0.00053 0.00038
Ca1 -0.00101 0.00115 0.00244
Ca2 0.00055 -0.00030 0.00028
Ca3 -0.00156 -0.00027 -0.00432
Ca4 0.00188 -0.00065 -0.00148
Rb1 -0.00183 -0.00023 -0.00055
Rb2 -0.00048 0.00108 0.00046
Rb3 -0.00085 -0.00090 -0.00266
Rb4 -0.00017 -0.00035 0.00057
Rb5 0.00114 -0.00010 0.00204
Rb6 0.00017 -0.00150 -0.00189
Rb7 -0.00111 0.00042 -0.00146
Rb8 -0.00059 -0.00003 0.00063
Rb9 -0.00185 0.00033 -0.00100
Rb10 -0.00129 0.00107 -0.00087
Rb11 -0.00091 -0.00111 0.00029
Rb12 0.00008 0.00041 -0.00073
Sr1 0.00155 -0.00010 -0.00197
Sr2 -0.00038 -0.00049 0.00209
Sr3 0.00131 -0.00105 0.00148
Sr4 -0.00030 0.00104 0.00019
Cd1 0.00103 -0.00069 0.00128
Cd2 0.00038 -0.00177 0.00173
Cd3 -0.00031 0.00168 -0.00413
Cd4 0.00035 0.00157 0.00191

Cl21 moved by 0.01500 0.00000 0.00000
Cl1 -0.00042 0.00018 0.00044
Cl2 0.00067 0.00022 0.00020
Cl3 0.00134 -0.00042 -0.00037
Cl4 0.00005 -0.00039 -0.00005
Cl5 -0.00092 0.00072 0.00023
Cl6 0.00117 -0.00311 0.00021
Cl7 0.00092 0.00071 -0.00006
Cl8 -0.00045 0.00078 0.00005
Cl9 0.00001 -0.00008 0.00041
Cl10 -0.00068 0.00101 -0.00009
Cl11 -0.00072 0.00033 -0.00074
Cl12 0.00044 0.00047 0.00064
Cl13 0.00004 -0.00021 0.00034
Cl14 0.00100 -0.00002 -0.00071
Cl15 -0.00080 0.00133 0.00179
Cl16 -0.00043 -0.00097 0.00140
Cl17 0.00137 -0.00160 -0.00015
Cl18 0.00446 -0.00439 -0.00148
Cl19 0.00097 -0.00186 -0.00059
Cl20 0.00008 -0.00015 0.00057
Cl21 -0.01117 0.00137 0.00074
Cl22 0.00024 0.00132 0.00029
Cl23 0.00048 -0.00006 -0.00147
Cl24 0.00145 0.00214 -0.00078
Cl25 -0.00121 -0.00044 0.00147
Cl26 0.00084 0.00021 0.00089
Cl27 0.00026 -0.00009 0.00041
Cl28 0.00059 -0.00007 0.00081
Cl29 0.00027 0.00031 -0.00047
Cl30 -0.00149 -0.00006 -0.00021
Cl31 -0.00020 -0.00002 -0.00026
Cl32 -0.00004 -0.00073 0.00007
Cl33 0.00109 -0.00049 0.00026
Cl34 0.00006 -0.00036 -0.00063
Cl35 -0.00113 0.00030 0.00014
Cl36 0.00411 0.00541 -0.00059
Ca1 -0.00138 0.00077 0.00088
Ca2 0.00071 -0.00022 -0.00051
Ca3 0.00009 0.00020 -0.00051
Ca4 0.00024 -0.00059 -0.00009
Rb1 -0.00069 -0.00038 -0.00035
Rb2 -0.00068 0.00109 0.00124
Rb3 0.00010 -0.00084 -0.00116
Rb4 -0.00009 -0.00023 0.00080
Rb5 0.00110 0.00036 0.00155
Rb6 0.00027 -0.00092 -0.00153
Rb7 0.00050 0.00031 0.00053
Rb8 -0.00109 -0.00008 -0.00115
Rb9 -0.00078 0.00034 -0.00022
Rb10 -0.00120 0.00105 -0.00056
Rb11 -0.00088 -0.00158 -0.00013
Rb12 0.00014 -0.00009 -0.00051
Sr1 -0.00010 -0.00016 -0.00047
Sr2 0.00139 -0.00072 0.00054
Sr3 0.00156 -0.00114 0.00053
Sr4 -0.00350 0.00112 -0.00106
Cd1 -0.00146 -0.00068 0.00015
Cd2 0.00259 -0.00178 0.00024
Cd3 0.00093 0.00097 -0.00109
Cd4 -0.00002 0.00192 0.00012

Cl21 moved by -0.01500 0.00000 0.00000
Cl1 0.00012 0.00015 0.00040
Cl2 -0.00014 0.00021 0.00021
Cl3 -0.00114 -0.00039 -0.00045
Cl4 -0.00070 -0.00070 -0.00019
Cl5 -0.00095 0.00064 0.00010
Cl6 -0.00172 0.00125 0.00097
Cl7 0.00004 0.00113 -0.00014
Cl8 -0.00054 0.00086 -0.00011
Cl9 0.00002 -0.00010 0.00038
Cl10 -0.00068 0.00093 -0.00024
Cl11 -0.00074 0.00022 -0.00080
Cl12 0.00051 0.00033 0.00052
Cl13 0.00012 0.00021 0.00089
Cl14 0.00104 -0.00036 -0.00018
Cl15 0.00090 -0.00091 -0.00085
Cl16 0.00094 0.00156 -0.00154
Cl17 0.00140 -0.00161 -0.00016
Cl18 -0.00400 0.00492 0.00087
Cl19 0.00035 -0.00183 -0.00056
Cl20 0.00071 -0.00015 0.00058
Cl21 0.01217 0.00131 -0.00054
Cl22 0.00134 0.00026 -0.00060
Cl23 0.00045 0.00027 -0.00109
Cl24 -0.00193 -0.00250 -0.00031
Cl25 -0.00009 0.00068 0.00027
Cl26 0.00112 -0.00021 0.00134
Cl27 0.00026 -0.00008 0.00049
Cl28 -0.00018 -0.00005 0.00060
Cl29 0.00029 0.00043 -0.00055
Cl30 -0.00148 0.00009 -0.00029
Cl31 -0.00028 -0.00010 -0.00042
Cl32 -0.00013 -0.00067 -0.00007
Cl33 0.00013 -0.00093 0.00006
Cl34 -0.00077 0.00001 -0.00082
Cl35 -0.00112 0.00031 0.00009
Cl36 -0.00450 -0.00437 0.00215
Ca1 -0.00078 0.00079 0.00092
Ca2 0.00018 -0.00023 -0.00013
Ca3 -0.00074 0.00008 0.00003
Ca4 0.00090 -0.00062 -0.00001
Rb1 -0.00095 -0.00017 0.00093
Rb2 -0.00003 0.00102 -0.00174
Rb3 0.00012 -0.00084 -0.00100
Rb4 -0.00010 -0.00024 0.00078
Rb5 0.00115 -0.00050 0.00147
Rb6 0.00023 -0.00193 -0.00180
Rb7 -0.00123 0.00021 -0.00057
Rb8 -0.00038 -0.00003 0.00104
Rb9 -0.00080 0.00034 -0.00037
Rb10 -0.00119 0.00106 -0.00057
Rb11 -0.00095 -0.00058 -0.00036
Rb12 0.00017 0.00082 -0.00055
Sr1 0.00050 -0.00012 -0.00042
Sr2 -0.00231 -0.00093 0.00045
Sr3 0.00078 -0.00109 0.00105
Sr4 0.00264 0.00114 0.00007
Cd1 0.00322 -0.00076 0.00096
Cd2 -0.00192 -0.00113 0.00017
Cd3 0.00025 0.00103 -0.00061
Cd4 0.00045 0.00186 0.00018

Cl21 moved by 0.00644 0.01355 0.00000
Cl1 -0.00027 -0.00078 0.00051
Cl2 0.00044 -0.00019 0.00015
Cl3 0.00064 -0.00211 -0.00041
Cl4 -0.00020 -0.00035 0.00064
Cl5 -0.00064 0.00070 0.00048
Cl6 -0.00383 -0.00013 0.00114
Cl7 0.00066 0.00099 -0.00072
Cl8 -0.00085 0.00080 -0.00038
Cl9 -0.00005 -0.00006 0.00058
Cl10 -0.00068 0.00356 -0.00020
Cl11 -0.00077 0.00100 -0.00054
Cl12 0.00036 0.00129 0.00091
Cl13 -0.00034 -0.00014 0.00083
Cl14 0.00136 -0.00016 -0.00091
Cl15 0.00143 0.00479 0.01032
Cl16 -0.00212 0.00384 -0.00828
Cl17 0.00132 -0.00164 0.00013
Cl18 -0.00721 0.00259 0.00129
Cl19 0.00080 -0.00236 -0.00052
Cl20 0.00027 -0.00132 0.00053
Cl21 -0.00454 -0.09489 0.00087
Cl22 0.00117 0.00266 0.00389
Cl23 0.00013 0.00006 -0.00108
Cl24 0.00481 0.00255 -0.00096
Cl25 -0.00149 0.00151 -0.00317
Cl26 0.00133 0.00013 0.00071
Cl27 0.00027 -0.00008 0.00036
Cl28 0.00044 0.00712 0.00094
Cl29 0.00033 0.00121 -0.00068
Cl30 -0.00142 0.00087 -0.00045
Cl31 0.00016 -0.00009 0.00009
Cl32 -0.00034 -0.00075 -0.00026
Cl33 0.00083 -0.00051 0.00068
Cl34 -0.00027 -0.00023 -0.00114
Cl35 -0.00106 0.00032 -0.00018
Cl36 0.01146 0.00731 -0.00228
Ca1 -0.00123 0.00071 0.00121
Ca2 0.00100 -0.00012 -0.00226
Ca3 0.00053 0.00066 -0.00277
Ca4 0.00042 -0.00077 -0.00039
Rb1 -0.00047 0.00194 0.00035
Rb2 -0.00014 0.00313 -0.00004
Rb3 0.00012 -0.00049 -0.00111
Rb4 -0.00007 -0.00055 0.00080
Rb5 0.00182 -0.00146 0.00132
Rb6 0.00092 -0.00286 -0.00171
Rb7 -0.00028 0.00255 0.00056
Rb8 -0.00127 0.00205 -0.00094
Rb9 -0.00080 0.00063 -0.00026
Rb10 -0.00122 0.00073 -0.00056
Rb11 -0.00155 -0.00293 -0.00009
Rb12 -0.00061 -0.00145 -0.00031
Sr1 0.00011 -0.00039 -0.00005
Sr2 0.00041 0.03579 0.00003
Sr3 0.00078 -0.00086 0.00283
Sr4 -0.00178 0.00056 -0.00070
Cd1 -0.00010 -0.00148 0.00028
Cd2 0.00096 0.02422 0.00011
Cd3 0.00024 0.00115 0.00108
Cd4 0.00011 0.00169 -0.00027

Cl21 moved by -0.00644 -0.01355 0.00000
Cl1 -0.00003 0.00111 0.00034
Cl2 0.00010 0.00062 0.00025
Cl3 -0.00044 0.00129 -0.00041
Cl4 -0.00045 -0.00072 -0.00088
Cl5 -0.00123 0.00066 -0.00014
Cl6 0.00327 -0.00166 0.00005
Cl7 0.00029 0.00085 0.00052
Cl8 -0.00015 0.00084 0.00033
Cl9 0.00008 -0.00012 0.00020
Cl10 -0.00069 -0.00166 -0.00012
Cl11 -0.00069 -0.00045 -0.00100
Cl12 0.00059 -0.00048 0.00026
Cl13 0.00049 0.00014 0.00040
Cl14 0.00068 -0.00022 0.00002
Cl15 -0.00128 -0.00428 -0.00914
Cl16 0.00256 -0.00321 0.00798
Cl17 0.00145 -0.00157 -0.00044
Cl18 0.00764 -0.00218 -0.00190
Cl19 0.00052 -0.00133 -0.00062
Cl20 0.00052 0.00102 0.00062
Cl21 0.00543 0.09783 -0.00059
Cl22 0.00040 -0.00108 -0.00424
Cl23 0.00080 0.00014 -0.00147
Cl24 -0.00534 -0.00292 -0.00013
Cl25 0.00020 -0.00126 0.00494
Cl26 0.00063 -0.00013 0.00151
Cl27 0.00025 -0.00009 0.00054
Cl28 -0.00003 -0.00735 0.00046
Cl29 0.00023 -0.00047 -0.00034
Cl30 -0.00155 -0.00084 -0.00004
Cl31 -0.00063 -0.00003 -0.00077
Cl32 0.00017 -0.00066 0.00026
Cl33 0.00040 -0.00093 -0.00035
Cl34 -0.00044 -0.00013 -0.00032
Cl35 -0.00119 0.00028 0.00041
Cl36 -0.01160 -0.00620 0.00378
Ca1 -0.00093 0.00086 0.00058
Ca2 -0.00011 -0.00034 0.00163
Ca3 -0.00117 -0.00037 0.00226
Ca4 0.00071 -0.00043 0.00029
Rb1 -0.00120 -0.00249 0.00020
Rb2 -0.00057 -0.00101 -0.00046
Rb3 0.00010 -0.00119 -0.00105
Rb4 -0.00012 0.00008 0.00079
Rb5 0.00043 0.00131 0.00171
Rb6 -0.00043 0.00001 -0.00162
Rb7 -0.00040 -0.00203 -0.00064
Rb8 -0.00018 -0.00216 0.00084
Rb9 -0.00078 0.00006 -0.00033
Rb10 -0.00116 0.00137 -0.00057
Rb11 -0.00026 0.00076 -0.00039
Rb12 0.00092 0.00218 -0.00075
Sr1 0.00028 0.00010 -0.00083
Sr2 -0.00118 -0.04034 0.00098
Sr3 0.00155 -0.00136 -0.00125
Sr4 0.00089 0.00174 -0.00029
Cd1 0.00188 0.00003 0.00083
Cd2 -0.00051 -0.02455 0.00029
Cd3 0.00094 0.00085 -0.00278
Cd4 0.00033 0.00208 0.00056

Cl21 moved by 0.00473 0.00003 0.01423
Cl1 -0.00026 0.00024 0.00115
Cl2 0.00039 0.00023 0.00067
Cl3 0.00045 -0.00041 -0.00115
Cl4 -0.00008 -0.00032 -0.00044
Cl5 -0.00072 0.00075 0.00055
Cl6 -0.00043 -0.00107 -0.00028
Cl7 0.00080 0.00065 -0.00061
Cl8 -0.00032 0.00074 0.00040
Cl9 -0.00002 -0.00004 0.00118
Cl10 -0.00075 0.00097 -0.00077
Cl11 -0.00075 0.00048 -0.00040
Cl12 0.00040 0.00072 0.00097
Cl13 -0.00020 0.00018 0.00083
Cl14 0.00076 -0.00033 -0.00022
Cl15 0.00078 0.00500 0.00431
Cl16 0.00111 -0.00428 0.00372
Cl17 0.00135 -0.00155 0.00070
Cl18 0.00031 -0.00018 -0.00177
Cl19 0.00075 -0.00178 -0.00012
Cl20 0.00030 -0.00028 0.00131
Cl21 -0.00259 0.00165 -0.01083
Cl22 0.00089 0.00315 0.00097
Cl23 0.00018 0.00021 -0.00101
Cl24 -0.00013 0.00023 -0.00151
Cl25 -0.00048 -0.00237 0.00216
Cl26 0.00073 -0.00016 0.00135
Cl27 0.00025 -0.00012 0.00136
Cl28 0.00022 -0.00009 0.00031
Cl29 0.00024 0.00007 -0.00015
Cl30 -0.00153 -0.00020 0.00010
Cl31 -0.00002 0.00003 0.00011
Cl32 0.00011 -0.00075 0.00045
Cl33 0.00096 -0.00044 -0.00017
Cl34 0.00000 -0.00041 -0.00094
Cl35 -0.00116 0.00026 0.00097
Cl36 -0.00045 0.00067 -0.00064
Ca1 -0.00114 0.00082 0.00017
Ca2 0.00072 -0.00063 -0.00185
Ca3 0.00007 -0.00017 -0.00206
Ca4 0.00048 -0.00071 -0.00067
Rb1 -0.00172 -0.00037 0.00072
Rb2 0.00070 0.00105 0.00006
Rb3 0.00000 -0.00085 -0.00181
Rb4 -0.00009 -0.00023 0.00029
Rb5 0.00102 0.00023 0.00172
Rb6 0.00022 -0.00125 -0.00134
Rb7 0.00004 0.00019 0.00112
Rb8 -0.00228 -0.00010 -0.00045
Rb9 -0.00066 0.00035 -0.00089
Rb10 -0.00118 0.00105 -0.00107
Rb11 -0.00096 -0.00125 -0.00001
Rb12 0.00003 0.00004 -0.00017
Sr1 0.00013 -0.00003 -0.00099
Sr2 0.00016 -0.00103 0.00312
Sr3 0.00153 -0.00072 -0.00104
Sr4 -0.00089 0.00115 0.00072
Cd1 0.00064 -0.00072 0.00165
Cd2 0.00105 -0.00150 0.00310
Cd3 0.00086 0.00138 -0.00243
Cd4 0.00019 0.00185 -0.00051

Cl21 moved by -0.00473 -0.00003 -0.01423
Cl1 -0.00004 0.00008 -0.00031
Cl2 0.00015 0.00020 -0.00026
Cl3 -0.00025 -0.00039 0.00033
Cl4 -0.00056 -0.00077 0.00022
Cl5 -0.00116 0.00061 -0.00022
Cl6 -0.00015 -0.00075 0.00147
Cl7 0.00016 0.00119 0.00041
Cl8 -0.00068 0.00090 -0.00045
Cl9 0.00006 -0.00014 -0.00040
Cl10 -0.00061 0.00098 0.00044
Cl11 -0.00071 0.00007 -0.00113
Cl12 0.00054 0.00008 0.00019
Cl13 0.00036 -0.00018 0.00040
Cl14 0.00128 -0.00005 -0.00067
Cl15 -0.00065 -0.00446 -0.00328
Cl16 -0.00064 0.00499 -0.00394
Cl17 0.00142 -0.00165 -0.00100
Cl18 0.00023 0.00058 0.00113
Cl19 0.00057 -0.00191 -0.00103
Cl20 0.00049 -0.00003 -0.00016
Cl21 0.00357 0.00104 0.01105
Cl22 0.00068 -0.00161 -0.00130
Cl23 0.00075 -0.00001 -0.00154
Cl24 -0.00032 -0.00055 0.00041
Cl25 -0.00081 0.00257 -0.00040
Cl26 0.00123 0.00016 0.00087
Cl27 0.00027 -0.00004 -0.00046
Cl28 0.00019 -0.00004 0.00109
Cl29 0.00033 0.00067 -0.00087
Cl30 -0.00145 0.00023 -0.00060
Cl31 -0.00046 -0.00015 -0.00080
Cl32 -0.00028 -0.00065 -0.00046
Cl33 0.00027 -0.00098 0.00048
Cl34 -0.00071 0.00006 -0.00051
Cl35 -0.00110 0.00034 -0.00074
Cl36 -0.00003 0.00024 0.00224
Ca1 -0.00102 0.00074 0.00163
Ca2 0.00017 0.00018 0.00121
Ca3 -0.00071 0.00045 0.00156
Ca4 0.00065 -0.00049 0.00057
Rb1 0.00011 -0.00018 -0.00010
Rb2 -0.00143 0.00106 -0.00055
Rb3 0.00022 -0.00084 -0.00035
Rb4 -0.00010 -0.00024 0.00129
Rb5 0.00123 -0.00038 0.00130
Rb6 0.00028 -0.00160 -0.00198
Rb7 -0.00072 0.00034 -0.00120
Rb8 0.00080 -0.00001 0.00030
Rb9 -0.00092 0.00033 0.00030
Rb10 -0.00120 0.00106 -0.00006
Rb11 -0.00086 -0.00091 -0.00049
Rb12 0.00028 0.00069 -0.00087
Sr1 0.00026 -0.00025 0.00011
Sr2 -0.00109 -0.00062 -0.00214
Sr3 0.00080 -0.00151 0.00263
Sr4 0.00002 0.00111 -0.00171
Cd1 0.00112 -0.00073 -0.00055
Cd2 -0.00039 -0.00141 -0.00269
Cd3 0.00032 0.00062 0.00073
Cd4 0.00024 0.00192 0.00080

Cl22 moved by 0.01500 0.00000 0.00000
Cl1 -0.00097 0.00139 -0.00034
Cl2 0.00026 0.00028 0.00016
Cl3 0.00061 -0.00032 -0.00059
Cl4 0.00339 -0.00055 -0.00004
Cl5 0.00018 0.00062 0.00366
Cl6 0.00413 -0.00100 0.00263
Cl7 0.00080 0.00093 0.00015
Cl8 -0.00045 0.00082 0.00017
Cl9 0.00023 -0.00009 -0.00071
Cl10 -0.00021 0.00088 -0.00036
Cl11 -0.00147 -0.00079 -0.00135
Cl12 0.00047 0.00034 0.00054
Cl13 0.00008 -0.00002 0.00059
Cl14 0.00097 0.00021 -0.00022
Cl15 0.00008 0.00029 0.00044
Cl16 0.00019 0.00013 -0.00009
Cl17 0.00138 -0.00165 -0.00013
Cl18 0.00020 0.00017 -0.00038
Cl19 0.00115 -0.00176 -0.00038
Cl20 0.00039 -0.00007 0.00059
Cl21 -0.00006 0.00209 0.00043
Cl22 -0.02182 0.00027 0.00030
Cl23 0.00509 0.00020 -0.00333
Cl24 0.00036 -0.00019 -0.00298
Cl25 -0.00044 0.00009 0.00184
Cl26 0.00091 0.00000 0.00094
Cl27 0.00059 -0.00008 0.00018
Cl28 -0.00052 -0.00082 0.00116
Cl29 0.00081 0.00030 -0.00030
Cl30 -0.00149 -0.00006 -0.00023
Cl31 -0.00024 -0.00009 -0.00034
Cl32 -0.00010 -0.00078 0.00007
Cl33 0.00060 -0.00075 0.00011
Cl34 -0.00014 -0.00074 -0.00067
Cl35 -0.00111 0.00038 0.00014
Cl36 -0.00020 0.00086 0.00058
Ca1 -0.00104 0.00119 0.00061
Ca2 0.00561 -0.00025 -0.01291
Ca3 -0.00033 0.00014 -0.00022
Ca4 0.00057 -0.00060 -0.00002
Rb1 -0.00093 -0.00043 0.00020
Rb2 -0.00166 -0.00049 -0.00027
Rb3 0.00018 -0.00064 -0.00127
Rb4 0.00001 -0.00043 0.00061
Rb5 -0.00018 0.00153 0.00147
Rb6 0.00017 -0.00127 -0.00174
Rb7 -0.00023 0.00042 0.00013
Rb8 0.00256 -0.00335 -0.00009
Rb9 -0.00091 0.00015 -0.00018
Rb10 -0.00130 0.00123 -0.00045
Rb11 0.00266 0.00231 -0.00037
Rb12 0.00024 0.00020 -0.00034
Sr1 0.00026 -0.00014 -0.00017
Sr2 0.00381 -0.00043 0.01239
Sr3 0.00109 -0.00155 0.00053
Sr4 -0.00041 0.00145 -0.00024
Cd1 -0.00199 -0.00074 0.00132
Cd2 0.00025 -0.00171 0.00042
Cd3 0.00066 0.00100 -0.00104
Cd4 -0.00277 0.00190 -0.00066

Cl22 moved by -0.01500 0.00000 0.00000
Cl1 0.00065 -0.00109 0.00119
Cl2 0.00027 0.00016 0.00025
Cl3 -0.00041 -0.00048 -0.00023
Cl4 -0.00415 -0.00054 -0.00019
Cl5 -0.00205 0.00074 -0.00338
Cl6 -0.00462 -0.00083 -0.00138
Cl7 0.00017 0.00091 -0.00034
Cl8 -0.00055 0.00082 -0.00023
Cl9 -0.00020 -0.00009 0.00152
Cl10 -0.00116 0.00106 0.00004
Cl11 0.00000 0.00136 -0.00018
Cl12 0.00048 0.00047 0.00062
Cl13 0.00007 0.00002 0.00064
Cl14 0.00107 -0.00059 -0.00067
Cl15 0.00004 0.00016 0.00056
Cl16 0.00029 0.00048 -0.00009
Cl17 0.00139 -0.00156 -0.00018
Cl18 0.00029 0.00027 -0.00025
Cl19 0.00017 -0.00192 -0.00076
Cl20 0.00039 -0.00024 0.00056
Cl21 0.00105 0.00073 -0.00016
Cl22 0.02390 0.00131 -0.00059
Cl23 -0.00410 0.00000 0.00071
Cl24 -0.00083 -0.00014 0.00191
Cl25 -0.00086 0.00014 -0.00011
Cl26 0.00105 0.00000 0.00128
Cl27 -0.00006 -0.00008 0.00072
Cl28 0.00092 0.00070 0.00023
Cl29 -0.00025 0.00043 -0.00072
Cl30 -0.00148 0.00009 -0.00027
Cl31 -0.00023 -0.00003 -0.00035
Cl32 -0.00007 -0.00062 -0.00007
Cl33 0.00063 -0.00068 0.00021
Cl34 -0.00058 0.00039 -0.00079
Cl35 -0.00114 0.00022 0.00010
Cl36 -0.00022 0.00008 0.00100
Ca1 -0.00113 0.00036 0.00119
Ca2 -0.00487 -0.00021 0.01228
Ca3 -0.00031 0.00014 -0.00028
Ca4 0.00056 -0.00060 -0.00008
Rb1 -0.00078 -0.00012 0.00031
Rb2 0.00092 0.00260 -0.00020
Rb3 0.00004 -0.00105 -0.00089
Rb4 -0.00021 -0.00004 0.00097
Rb5 0.00244 -0.00167 0.00155
Rb6 0.00033 -0.00158 -0.00159
Rb7 -0.00042 0.00011 -0.00025
Rb8 -0.00407 0.00343 0.00002
Rb9 -0.00067 0.00053 -0.00041
Rb10 -0.00108 0.00087 -0.00068
Rb11 -0.00459 -0.00466 -0.00012
Rb12 0.00007 0.00054 -0.00072
Sr1 0.00012 -0.00014 -0.00072
Sr2 -0.00489 -0.00147 -0.01143
Sr3 0.00124 -0.00067 0.00106
Sr4 -0.00046 0.00081 -0.00074
Cd1 0.00375 -0.00072 -0.00023
Cd2 0.00041 -0.00101 -0.00001
Cd3 0.00052 0.00100 -0.00065
Cd4 0.00319 0.00188 0.00097

Cl22 moved by 0.00644 0.01355 0.00000
Cl1 0.00040 0.00348 -0.00366
Cl2 0.00026 0.00025 0.00015
Cl3 0.00014 -0.00030 -0.00029
Cl4 0.00129 -0.00122 -0.00012
Cl5 -0.00040 -0.00036 0.00167
Cl6 0.00168 -0.00170 0.00144
Cl7 0.00061 0.00084 0.00003
Cl8 -0.00045 0.00076 0.00009
Cl9 0.00009 -0.00028 0.00003
Cl10 -0.00029 0.00096 -0.00046
Cl11 -0.00174 0.00230 0.00217
Cl12 0.00046 0.00038 0.00062
Cl13 0.00007 0.00005 0.00062
Cl14 0.00136 0.00073 -0.00018
Cl15 0.00013 0.00051 0.00070
Cl16 0.00035 0.00104 -0.00003
Cl17 0.00142 -0.00134 0.00011
Cl18 -0.00020 0.00057 -0.00027
Cl19 0.00070 -0.00175 -0.00069
Cl20 0.00039 -0.00010 0.00063
Cl21 0.00074 0.00336 0.00239
Cl22 -0.00917 -0.01772 -0.00030
Cl23 0.00238 -0.00062 -0.00216
Cl24 -0.00009 -0.00093 -0.00154
Cl25 -0.00052 0.00001 0.00156
Cl26 0.00093 -0.00006 0.00105
Cl27 0.00040 -0.00016 0.00036
Cl28 -0.00077 0.00148 -0.00206
Cl29 0.00067 0.00040 -0.00024
Cl30 -0.00150 -0.00003 -0.00026
Cl31 -0.00026 -0.00001 -0.00034
Cl32 -0.00053 -0.00029 -0.00002
Cl33 0.00065 -0.00049 -0.00008
Cl34 -0.00071 0.00061 -0.00077
Cl35 -0.00105 0.00060 -0.00009
Cl36 0.00025 0.00132 0.00047
Ca1 -0.00084 -0.00065 0.00084
Ca2 0.00273 0.00268 -0.00577
Ca3 -0.00027 0.00003 -0.00047
Ca4 0.00064 -0.00070 0.00017
Rb1 -0.00108 -0.00036 0.00005
Rb2 -0.00242 -0.00030 -0.00023
Rb3 0.00034 -0.00074 -0.00094
Rb4 -0.00030 -0.00031 0.00042
Rb5 0.00212 -0.00010 0.00154
Rb6 0.00040 -0.00135 -0.00151
Rb7 -0.00012 0.00033 -0.00023
Rb8 -0.00240 0.00383 -0.00002
Rb9 -0.00109 0.00028 -0.00003
Rb10 -0.00102 0.00114 -0.00074
Rb11 0.00376 0.00534 -0.00032
Rb12 -0.00002 0.00032 -0.00021
Sr1 0.00022 -0.00002 -0.00037
Sr2 0.00170 0.00138 0.00694
Sr3 0.00087 -0.00300 0.00074
Sr4 -0.00018 -0.00024 -0.00040
Cd1 -0.00034 -0.00036 0.00093
Cd2 0.00003 -0.00289 0.00023
Cd3 0.00064 0.00110 -0.00101
Cd4 -0.00107 0.00225 -0.00020

Cl22 moved by -0.00644 -0.01355 0.00000
Cl1 -0.00070 -0.00311 0.00441
Cl2 0.00028 0.00018 0.00026
Cl3 0.00006 -0.00052 -0.00053
Cl4 -0.00194 0.00015 -0.00011
Cl5 -0.00145 0.00173 -0.00132
Cl6 -0.00225 -0.00014 -0.00025
Cl7 0.00035 0.00100 -0.00023
Cl8 -0.00054 0.00088 -0.00014
Cl9 -0.00006 0.00010 0.00078
Cl10 -0.00108 0.00099 0.00014
Cl11 0.00030 -0.00176 -0.00375
Cl12 0.00048 0.00043 0.00054
Cl13 0.00009 -0.00006 0.00062
Cl14 0.00068 -0.00112 -0.00072
Cl15 -0.00001 -0.00007 0.00030
Cl16 0.00013 -0.00043 -0.00015
Cl17 0.00135 -0.00186 -0.00042
Cl18 0.00069 -0.00014 -0.00036
Cl19 0.00062 -0.00195 -0.00046
Cl20 0.00040 -0.00021 0.00052
Cl21 0.00026 -0.00051 -0.00208
Cl22 0.01141 0.01984 -0.00004
Cl23 -0.00146 0.00082 -0.00040
Cl24 -0.00036 0.00061 0.00044
Cl25 -0.00078 0.00022 0.00017
Cl26 0.00102 0.00006 0.00117
Cl27 0.00012 0.00000 0.00055
Cl28 0.00120 -0.00163 0.00350
Cl29 -0.00010 0.00034 -0.00079
Cl30 -0.00148 0.00006 -0.00024
Cl31 -0.00022 -0.00011 -0.00035
Cl32 0.00036 -0.00111 0.00001
Cl33 0.00058 -0.00094 0.00040
Cl34 0.00000 -0.00097 -0.00068
Cl35 -0.00120 0.00000 0.00032
Cl36 -0.00067 -0.00038 0.00112
Ca1 -0.00133 0.00222 0.00096
Ca2 -0.00193 -0.00320 0.00536
Ca3 -0.00037 0.00024 -0.00003
Ca4 0.00050 -0.00050 -0.00027
Rb1 -0.00063 -0.00018 0.00045
Rb2 0.00166 0.00242 -0.00024
Rb3 -0.00012 -0.00094 -0.00122
Rb4 0.00011 -0.00017 0.00116
Rb5 0.00014 -0.00006 0.00148
Rb6 0.00009 -0.00151 -0.00182
Rb7 -0.00053 0.00019 0.00011
Rb8 0.00087 -0.00385 -0.00004
Rb9 -0.00049 0.00041 -0.00055
Rb10 -0.00136 0.00096 -0.00039
Rb11 -0.00600 -0.00803 -0.00015
Rb12 0.00033 0.00041 -0.00085
Sr1 0.00017 -0.00027 -0.00052
Sr2 -0.00271 -0.00336 -0.00614
Sr3 0.00147 0.00077 0.00085
Sr4 -0.00069 0.00251 -0.00058
Cd1 0.00210 -0.00110 0.00018
Cd2 0.00063 0.00016 0.00018
Cd3 0.00054 0.00090 -0.00069
Cd4 0.00150 0.00152 0.00049

Cl22 moved by 0.00473 0.00003 0.01423
Cl1 -0.00124 -0.00491 0.00221
Cl2 0.00030 0.00005 0.00097
Cl3 0.00018 0.00008 -0.00084
Cl4 0.00074 -0.00047 -0.00347
Cl5 0.00503 0.00046 0.00530
Cl6 0.00536 -0.00108 0.00107
Cl7 0.00049 0.00094 0.00154
Cl8 0.00015 0.00082 0.00129
Cl9 -0.00103 -0.00010 0.00609
Cl10 -0.00060 0.00022 -0.00054
Cl11 -0.00164 0.00504 0.00099
Cl12 0.00048 0.00058 0.00138
Cl13 0.00007 0.00000 0.00118
Cl14 0.00108 -0.00005 -0.00097
Cl15 0.00007 0.00046 0.00153
Cl16 0.00015 0.00030 -0.00189
Cl17 0.00135 -0.00137 0.00075
Cl18 0.00021 0.00025 -0.00038
Cl19 0.00086 -0.00240 -0.00089
Cl20 0.00036 0.00014 0.00143
Cl21 0.00075 0.00573 0.00122
Cl22 -0.00683 0.00023 -0.10907
Cl23 -0.00293 0.00001 -0.00181
Cl24 -0.00423 -0.00025 0.00131
Cl25 0.00016 -0.00003 0.00772
Cl26 0.00050 0.00000 0.00213
Cl27 0.00048 -0.00008 0.00207
Cl28 0.00066 -0.00472 0.00255
Cl29 0.00052 0.00089 -0.00083
Cl30 -0.00153 -0.00028 0.00059
Cl31 -0.00023 -0.00008 0.00024
Cl32 -0.00015 -0.00066 -0.00003
Cl33 0.00065 -0.00096 0.00098
Cl34 -0.00035 -0.00027 -0.00228
Cl35 -0.00106 0.00010 0.00096
Cl36 -0.00012 0.00066 0.00021
Ca1 -0.00107 -0.00072 0.00160
Ca2 -0.00701 -0.00004 0.03576
Ca3 -0.00027 -0.00007 -0.00177
Ca4 0.00051 -0.00040 -0.00152
Rb1 -0.00130 -0.00073 -0.00050
Rb2 -0.00080 0.00053 0.00189
Rb3 -0.00023 -0.00026 -0.00218
Rb4 -0.00048 -0.00084 -0.00031
Rb5 0.00081 0.00037 0.00355
Rb6 -0.00022 -0.00096 -0.00249
Rb7 0.00003 -0.00021 -0.00104
Rb8 0.00039 -0.00122 0.00217
Rb9 -0.00033 0.00073 -0.00106
Rb10 -0.00073 0.00068 -0.00139
Rb11 0.00014 -0.00001 0.00210
Rb12 0.00054 0.00083 -0.00142
Sr1 -0.00014 -0.00013 -0.00342
Sr2 0.01028 0.00096 0.04528
Sr3 0.00108 0.00026 0.00166
Sr4 -0.00047 0.00265 0.00041
Cd1 0.00048 -0.00063 0.00207
Cd2 0.00034 -0.00295 0.00102
Cd3 0.00104 0.00099 -0.00437
Cd4 -0.00127 0.00192 0.00121

Cl22 moved by -0.00473 -0.00003 -0.01423
Cl1 0.00095 0.00527 -0.00136
Cl2 0.00023 0.00038 -0.00056
Cl3 0.00002 -0.00089 0.00001
Cl4 -0.00135 -0.00061 0.00324
Cl5 -0.00702 0.00090 -0.00511
Cl6 -0.00586 -0.00076 0.00011
Cl7 0.00047 0.00090 -0.00175
Cl8 -0.00114 0.00082 -0.00134
Cl9 0.00108 -0.00008 -0.00536
Cl10 -0.00076 0.00172 0.00021
Cl11 0.00019 -0.00452 -0.00252
Cl12 0.00046 0.00022 -0.00022
Cl13 0.00009 -0.00001 0.00005
Cl14 0.00096 -0.00032 0.00009
Cl15 0.00004 -0.00002 -0.00054
Cl16 0.00033 0.00032 0.00170
Cl17 0.00142 -0.00183 -0.00104
Cl18 0.00028 0.00019 -0.00025
Cl19 0.00046 -0.00129 -0.00025
Cl20 0.00042 -0.00044 -0.00027
Cl21 0.00024 -0.00285 -0.00095
Cl22 0.00680 0.00123 0.10802
Cl23 0.00383 0.00019 -0.00071
Cl24 0.00372 -0.00008 -0.00241
Cl25 -0.00144 0.00026 -0.00586
Cl26 0.00145 0.00000 0.00009
Cl27 0.00004 -0.00009 -0.00116
Cl28 -0.00025 0.00452 -0.00114
Cl29 0.00005 -0.00015 -0.00018
Cl30 -0.00144 0.00030 -0.00108
Cl31 -0.00024 -0.00004 -0.00093
Cl32 -0.00002 -0.00074 0.00003
Cl33 0.00057 -0.00047 -0.00067
Cl34 -0.00036 -0.00009 0.00082
Cl35 -0.00120 0.00050 -0.00072
Cl36 -0.00031 0.00029 0.00136
Ca1 -0.00109 0.00228 0.00018
Ca2 0.00874 -0.00042 -0.03877
Ca3 -0.00037 0.00034 0.00127
Ca4 0.00063 -0.00080 0.00142
Rb1 -0.00042 0.00017 0.00101
Rb2 0.00007 0.00160 -0.00235
Rb3 0.00045 -0.00143 0.00002
Rb4 0.00029 0.00038 0.00188
Rb5 0.00146 -0.00054 -0.00052
Rb6 0.00071 -0.00188 -0.00084
Rb7 -0.00068 0.00073 0.00093
Rb8 -0.00181 0.00114 -0.00222
Rb9 -0.00125 -0.00005 0.00046
Rb10 -0.00165 0.00143 0.00025
Rb11 -0.00196 -0.00217 -0.00258
Rb12 -0.00023 -0.00009 0.00037
Sr1 0.00053 -0.00015 0.00254
Sr2 -0.01048 -0.00272 -0.04118
Sr3 0.00124 -0.00249 -0.00008
Sr4 -0.00039 -0.00037 -0.00137
Cd1 0.00127 -0.00082 -0.00093
Cd2 0.00032 0.00021 -0.00059
Cd3 0.00015 0.00101 0.00264
Cd4 0.00173 0.00186 -0.00095

Cl23 moved by 0.01500 0.00000 0.00000
Cl1 0.00299 -0.00627 0.00117
Cl2 0.00029 -0.00010 0.00043
Cl3 -0.00006 0.00017 -0.00011
Cl4 0.00678 -0.00085 0.01012
Cl5 0.00467 0.00051 0.00087
Cl6 -0.00189 -0.00089 0.00042
Cl7 0.00047 0.00092 0.00021
Cl8 0.00086 0.00080 -0.00001
Cl9 0.00116 -0.00003 0.00645
Cl10 -0.00082 0.00037 0.00010
Cl11 0.00167 0.00600 0.00008
Cl12 0.00051 0.00074 0.00083
Cl13 0.00008 0.00001 0.00062
Cl14 0.00113 -0.00019 -0.00041
Cl15 0.00006 0.00021 0.00046
Cl16 0.00016 -0.00007 -0.00010
Cl17 0.00132 -0.00103 -0.00017
Cl18 0.00023 0.00021 -0.00034
Cl19 0.00468 0.00868 -0.00172
Cl20 0.00045 0.00053 0.00028
Cl21 0.00051 0.00104 -0.00017
Cl22 0.00534 0.00073 -0.00521
Cl23 -0.09444 0.00015 0.00026
Cl24 0.00090 -0.00013 -0.00022
Cl25 -0.00065 0.00012 0.00043
Cl26 -0.00006 -0.00003 0.00085
Cl27 0.00193 -0.00008 -0.00976
Cl28 0.00021 0.00032 0.00036
Cl29 0.00479 -0.01064 -0.00172
Cl30 -0.00141 -0.00063 -0.00051
Cl31 -0.00023 -0.00004 -0.00031
Cl32 0.00007 -0.00054 -0.00001
Cl33 0.00061 -0.00072 0.00012
Cl34 -0.00032 0.00045 -0.00065
Cl35 -0.00111 -0.00025 0.00008
Cl36 -0.00020 0.00042 0.00074
Ca1 -0.00083 -0.00394 0.00090
Ca2 0.02518 0.00047 0.00420
Ca3 -0.00033 -0.00031 -0.00027
Ca4 0.00059 -0.00017 -0.00005
Rb1 -0.00086 -0.00028 0.00029
Rb2 0.00139 0.00176 0.00027
Rb3 -0.00100 -0.00077 -0.00109
Rb4 -0.00124 -0.00042 0.00066
Rb5 0.00298 -0.00086 0.00206
Rb6 0.00025 -0.00143 -0.00162
Rb7 -0.00032 0.00019 -0.00003
Rb8 -0.00239 -0.00004 0.00007
Rb9 0.00087 0.00068 -0.00067
Rb10 0.00040 0.00078 -0.00089
Rb11 -0.00248 -0.00104 -0.00020
Rb12 0.00014 0.00045 -0.00051
Sr1 -0.00017 -0.00012 -0.00235
Sr2 -0.00024 -0.00089 0.00304
Sr3 0.00135 0.00338 0.00064
Sr4 -0.00042 0.00065 -0.00044
Cd1 0.00221 -0.00068 -0.00235
Cd2 0.00032 -0.00085 0.00031
Cd3 -0.00026 0.00111 0.00190
Cd4 0.03413 0.00244 -0.00740

Cl23 moved by -0.01500 0.00000 0.00000
Cl1 -0.00331 0.00666 -0.00034
Cl2 0.00024 0.00054 -0.00003
Cl3 0.00025 -0.00098 -0.00071
Cl4 -0.00729 -0.00023 -0.01012
Cl5 -0.00672 0.00085 -0.00053
Cl6 0.00132 -0.00094 0.00072
Cl7 0.00049 0.00092 -0.00041
Cl8 -0.00185 0.00084 -0.00005
Cl9 -0.00111 -0.00015 -0.00570
Cl10 -0.00055 0.00158 -0.00042
Cl11 -0.00314 -0.00551 -0.00162
Cl12 0.00043 0.00007 0.00033
Cl13 0.00007 -0.00001 0.00062
Cl14 0.00091 -0.00020 -0.00048
Cl15 0.00006 0.00024 0.00053
Cl16 0.00032 0.00069 -0.00008
Cl17 0.00145 -0.00218 -0.00014
Cl18 0.00026 0.00023 -0.00029
Cl19 -0.00333 -0.01219 0.00055
Cl20 0.00033 -0.00083 0.00088
Cl21 0.00048 0.00180 0.00044
Cl22 -0.00384 0.00084 0.00497
Cl23 0.09455 0.00007 -0.00129
Cl24 -0.00136 -0.00019 -0.00087
Cl25 -0.00065 0.00011 0.00132
Cl26 0.00202 0.00002 0.00136
Cl27 -0.00142 -0.00009 0.01055
Cl28 0.00020 -0.00046 0.00104
Cl29 -0.00418 0.01118 0.00068
Cl30 -0.00156 0.00066 0.00001
Cl31 -0.00024 -0.00008 -0.00037
Cl32 -0.00024 -0.00086 0.00000
Cl33 0.00061 -0.00071 0.00019
Cl34 -0.00039 -0.00080 -0.00080
Cl35 -0.00115 0.00085 0.00015
Cl36 -0.00023 0.00052 0.00084
Ca1 -0.00133 0.00550 0.00089
Ca2 -0.02683 -0.00098 -0.00546
Ca3 -0.00031 0.00059 -0.00022
Ca4 0.00055 -0.00103 -0.00005
Rb1 -0.00085 -0.00027 0.00022
Rb2 -0.00214 0.00036 -0.00074
Rb3 0.00122 -0.00091 -0.00106
Rb4 0.00105 -0.00006 0.00093
Rb5 -0.00073 0.00071 0.00095
Rb6 0.00024 -0.00143 -0.00171
Rb7 -0.00032 0.00034 -0.00009
Rb8 0.00097 -0.00008 -0.00015
Rb9 -0.00245 0.00002 0.00006
Rb10 -0.00278 0.00130 -0.00027
Rb11 0.00065 -0.00111 -0.00030
Rb12 0.00017 0.00029 -0.00054
Sr1 0.00057 -0.00016 0.00148
Sr2 -0.00072 -0.00102 -0.00206
Sr3 0.00097 -0.00561 0.00094
Sr4 -0.00044 0.00162 -0.00055
Cd1 -0.00041 -0.00078 0.00344
Cd2 0.00033 -0.00187 0.00010
Cd3 0.00143 0.00089 -0.00360
Cd4 -0.03029 0.00137 0.00679

Cl23 moved by 0.00644 0.01355 0.00000
Cl1 -0.00214 -0.00016 0.00021
Cl2 0.00024 0.00007 0.00025
Cl3 0.00021 -0.00022 -0.00006
Cl4 0.00273 -0.00170 0.00435
Cl5 0.00163 0.00007 0.00048
Cl6 -0.00098 -0.00159 0.00047
Cl7 0.00047 0.00086 0.00004
Cl8 0.00012 0.00072 -0.00002
Cl9 0.00057 -0.00109 0.00318
Cl10 -0.00092 0.00071 -0.00024
Cl11 0.00295 0.00491 0.00019
Cl12 0.00052 0.00056 0.00075
Cl13 0.00007 0.00006 0.00059
Cl14 0.00102 0.00081 -0.00061
Cl15 0.00004 0.00027 0.00052
Cl16 -0.00009 0.00080 -0.00016
Cl17 0.00141 -0.00092 -0.00022
Cl18 0.00025 0.00035 -0.00040
Cl19 0.00625 0.00698 -0.00187
Cl20 0.00045 0.00010 0.00039
Cl21 0.00035 0.00129 0.00016
Cl22 0.00284 0.00001 -0.00245
Cl23 -0.04012 -0.02073 -0.00119
Cl24 0.00028 -0.00023 -0.00041
Cl25 -0.00065 0.00006 0.00067
Cl26 0.00051 -0.00008 0.00099
Cl27 0.00103 -0.00103 -0.00415
Cl28 0.00037 0.00010 0.00037
Cl29 -0.00192 -0.00011 -0.00017
Cl30 -0.00149 -0.00032 -0.00030
Cl31 -0.00022 0.00010 -0.00029
Cl32 0.00010 0.00025 -0.00001
Cl33 0.00063 -0.00066 0.00016
Cl34 -0.00003 0.00083 -0.00060
Cl35 -0.00120 0.00049 0.00015
Cl36 -0.00032 0.00095 0.00104
Ca1 -0.00117 -0.00397 0.00084
Ca2 0.01177 0.00316 0.00177
Ca3 -0.00039 -0.00020 -0.00022
Ca4 0.00063 -0.00055 -0.00007
Rb1 -0.00085 -0.00026 0.00022
Rb2 0.00044 0.00625 0.00303
Rb3 -0.00043 -0.00078 -0.00066
Rb4 -0.00055 -0.00031 0.00032
Rb5 0.00201 0.00439 -0.00125
Rb6 0.00025 -0.00142 -0.00159
Rb7 -0.00033 0.00022 -0.00005
Rb8 -0.00149 -0.00006 -0.00037
Rb9 -0.00004 -0.00012 0.00105
Rb10 -0.00047 0.00032 -0.00218
Rb11 -0.00154 -0.00112 0.00014
Rb12 0.00015 0.00038 -0.00051
Sr1 0.00003 0.00000 -0.00131
Sr2 -0.00036 -0.00054 0.00163
Sr3 0.00152 -0.00186 0.00068
Sr4 -0.00076 0.00051 -0.00045
Cd1 0.00148 -0.00034 -0.00070
Cd2 0.00066 -0.00145 0.00036
Cd3 0.00020 0.00115 0.00041
Cd4 0.01424 0.00406 -0.00291

Cl23 moved by -0.00644 -0.01355 0.00000
Cl1 0.00185 0.00045 0.00063
Cl2 0.00030 0.00036 0.00016
Cl3 -0.00002 -0.00059 -0.00075
Cl4 -0.00337 0.00060 -0.00456
Cl5 -0.00352 0.00128 -0.00015
Cl6 0.00042 -0.00024 0.00069
Cl7 0.00049 0.00098 -0.00024
Cl8 -0.00112 0.00092 -0.00004
Cl9 -0.00051 0.00093 -0.00238
Cl10 -0.00045 0.00125 -0.00009
Cl11 -0.00450 -0.00443 -0.00175
Cl12 0.00043 0.00025 0.00042
Cl13 0.00008 -0.00006 0.00064
Cl14 0.00102 -0.00119 -0.00028
Cl15 0.00008 0.00017 0.00048
Cl16 0.00058 -0.00019 -0.00003
Cl17 0.00136 -0.00229 -0.00010
Cl18 0.00024 0.00009 -0.00023
Cl19 -0.00478 -0.01051 0.00069
Cl20 0.00033 -0.00042 0.00077
Cl21 0.00064 0.00155 0.00012
Cl22 -0.00128 0.00158 0.00215
Cl23 0.04090 0.02092 -0.00161
Cl24 -0.00075 -0.00010 -0.00069
Cl25 -0.00065 0.00017 0.00108
Cl26 0.00145 0.00007 0.00123
Cl27 -0.00052 0.00085 0.00508
Cl28 0.00004 -0.00024 0.00104
Cl29 0.00249 0.00090 -0.00084
Cl30 -0.00148 0.00035 -0.00020
Cl31 -0.00026 -0.00022 -0.00040
Cl32 -0.00026 -0.00165 0.00000
Cl33 0.00059 -0.00077 0.00016
Cl34 -0.00069 -0.00119 -0.00085
Cl35 -0.00106 0.00012 0.00008
Cl36 -0.00011 0.00000 0.00055
Ca1 -0.00099 0.00553 0.00096
Ca2 -0.01125 -0.00352 -0.00249
Ca3 -0.00025 0.00048 -0.00028
Ca4 0.00051 -0.00065 -0.00003
Rb1 -0.00086 -0.00029 0.00029
Rb2 -0.00120 -0.00388 -0.00327
Rb3 0.00065 -0.00090 -0.00149
Rb4 0.00037 -0.00017 0.00126
Rb5 0.00026 -0.00479 0.00449
Rb6 0.00024 -0.00144 -0.00174
Rb7 -0.00032 0.00031 -0.00007
Rb8 0.00006 -0.00004 0.00030
Rb9 -0.00154 0.00082 -0.00164
Rb10 -0.00193 0.00177 0.00105
Rb11 -0.00028 -0.00105 -0.00064
Rb12 0.00016 0.00035 -0.00054
Sr1 0.00036 -0.00028 0.00042
Sr2 -0.00057 -0.00136 -0.00063
Sr3 0.00081 -0.00037 0.00091
Sr4 -0.00011 0.00177 -0.00054
Cd1 0.00028 -0.00112 0.00182
Cd2 0.00000 -0.00127 0.00005
Cd3 0.00098 0.00085 -0.00212
Cd4 -0.01334 -0.00050 0.00309

Cl23 moved by 0.00473 0.00003 0.01423
Cl1 0.00136 -0.00249 -0.00040
Cl2 0.00034 -0.00014 0.00064
Cl3 0.00029 0.00008 0.00003
Cl4 0.00502 -0.00068 0.00400
Cl5 0.00152 0.00060 -0.00015
Cl6 -0.00060 -0.00097 0.00434
Cl7 0.00064 0.00094 0.00131
Cl8 -0.00042 0.00082 0.00039
Cl9 0.00376 0.00001 0.00652
Cl10 -0.00053 0.00040 0.00024
Cl11 0.00047 0.00268 -0.00139
Cl12 0.00055 0.00079 0.00104
Cl13 0.00007 -0.00002 0.00086
Cl14 0.00107 0.00004 -0.00095
Cl15 0.00006 0.00019 0.00117
Cl16 0.00040 -0.00004 -0.00056
Cl17 0.00130 -0.00152 -0.00028
Cl18 0.00025 0.00017 -0.00011
Cl19 0.00112 -0.00024 -0.00201
Cl20 0.00034 -0.00049 0.00094
Cl21 0.00032 0.00159 0.00036
Cl22 0.00032 0.00075 -0.00168
Cl23 -0.02821 -0.00004 -0.02588
Cl24 0.00009 -0.00016 -0.00002
Cl25 -0.00076 0.00011 0.00179
Cl26 0.00086 0.00000 0.00170
Cl27 -0.00208 -0.00013 0.00410
Cl28 0.00002 -0.00017 0.00091
Cl29 0.00067 -0.00116 -0.00202
Cl30 -0.00156 0.00034 0.00009
Cl31 -0.00022 0.00003 -0.00015
Cl32 -0.00005 -0.00062 -0.00032
Cl33 0.00063 -0.00069 0.00073
Cl34 -0.00054 -0.00021 -0.00123
Cl35 -0.00105 0.00008 -0.00002
Cl36 -0.00027 0.00075 0.00104
Ca1 -0.00110 -0.00055 0.00176
Ca2 0.01562 0.00018 0.00662
Ca3 -0.00032 0.00009 -0.00077
Ca4 0.00058 -0.00056 -0.00054
Rb1 -0.00082 -0.00035 -0.00030
Rb2 0.00019 0.00430 0.00339
Rb3 -0.00015 -0.00051 -0.00097
Rb4 -0.00044 -0.00059 0.00086
Rb5 0.00164 -0.00335 0.00522
Rb6 0.00029 -0.00133 -0.00226
Rb7 -0.00035 0.00028 -0.00062
Rb8 -0.00125 -0.00038 0.00041
Rb9 -0.00028 0.00196 -0.00110
Rb10 -0.00065 -0.00049 -0.00140
Rb11 -0.00141 -0.00073 0.00019
Rb12 0.00012 0.00035 -0.00106
Sr1 -0.00025 -0.00013 -0.00294
Sr2 0.00054 -0.00098 -0.00009
Sr3 0.00126 0.00013 0.00168
Sr4 -0.00050 0.00091 -0.00089
Cd1 0.00020 -0.00067 -0.00172
Cd2 0.00042 -0.00113 -0.00018
Cd3 0.00074 0.00096 -0.00256
Cd4 0.00075 0.00196 0.00226

Cl23 moved by -0.00473 -0.00003 -0.01423
Cl1 -0.00166 0.00282 0.00125
Cl2 0.00019 0.00058 -0.00024
Cl3 -0.00009 -0.00089 -0.00085
Cl4 -0.00555 -0.00041 -0.00418
Cl5 -0.00340 0.00076 0.00048
Cl6 0.00002 -0.00086 -0.00302
Cl7 0.00033 0.00090 -0.00151
Cl8 -0.00058 0.00082 -0.00045
Cl9 -0.00385 -0.00020 -0.00591
Cl10 -0.00083 0.00154 -0.00056
Cl11 -0.00193 -0.00214 -0.00014
Cl12 0.00040 0.00002 0.00012
Cl13 0.00008 0.00002 0.00038
Cl14 0.00097 -0.00042 0.00006
Cl15 0.00006 0.00026 -0.00017
Cl16 0.00009 0.00065 0.00037
Cl17 0.00147 -0.00169 -0.00002
Cl18 0.00024 0.00027 -0.00052
Cl19 0.00018 -0.00350 0.00087
Cl20 0.00044 0.00019 0.00021
Cl21 0.00067 0.00125 -0.00009
Cl22 0.00126 0.00082 0.00136
Cl23 0.02993 0.00025 0.02311
Cl24 -0.00055 -0.00017 -0.00108
Cl25 -0.00054 0.00012 -0.00003
Cl26 0.00110 -0.00001 0.00052
Cl27 0.00265 -0.00004 -0.00321
Cl28 0.00039 0.00003 0.00049
Cl29 -0.00014 0.00195 0.00100
Cl30 -0.00142 -0.00031 -0.00058
Cl31 -0.00025 -0.00015 -0.00053
Cl32 -0.00012 -0.00078 0.00031
Cl33 0.00059 -0.00073 -0.00041
Cl34 -0.00017 -0.00015 -0.00023
Cl35 -0.00120 0.00052 0.00026
Cl36 -0.00016 0.00020 0.00054
Ca1 -0.00107 0.00213 0.00004
Ca2 -0.01527 -0.00065 -0.00720
Ca3 -0.00032 0.00019 0.00027
Ca4 0.00056 -0.00064 0.00043
Rb1 -0.00089 -0.00020 0.00081
Rb2 -0.00095 -0.00201 -0.00376
Rb3 0.00037 -0.00117 -0.00119
Rb4 0.00026 0.00012 0.00072
Rb5 0.00060 0.00304 -0.00211
Rb6 0.00021 -0.00152 -0.00107
Rb7 -0.00030 0.00025 0.00051
Rb8 -0.00017 0.00028 -0.00048
Rb9 -0.00131 -0.00128 0.00051
Rb10 -0.00174 0.00260 0.00026
Rb11 -0.00041 -0.00143 -0.00068
Rb12 0.00019 0.00038 0.00001
Sr1 0.00065 -0.00015 0.00208
Sr2 -0.00146 -0.00092 0.00109
Sr3 0.00107 -0.00238 -0.00009
Sr4 -0.00036 0.00136 -0.00010
Cd1 0.00155 -0.00079 0.00283
Cd2 0.00024 -0.00160 0.00060
Cd3 0.00044 0.00104 0.00084
Cd4 -0.00051 0.00181 -0.00194

Cl24 moved by 0.01500 0.00000 0.00000
Cl1 -0.00012 0.00049 0.00021
Cl2 0.00011 -0.00019 -0.00002
Cl3 0.00469 -0.01134 0.00117
Cl4 0.00110 -0.00069 0.00908
Cl5 -0.00194 0.00070 0.00038
Cl6 0.00573 -0.00116 -0.00067
Cl7 0.00945 0.00085 -0.01061
Cl8 0.00039 0.00082 0.00003
Cl9 -0.00004 -0.00008 -0.00007
Cl10 0.00264 0.01145 0.00070
Cl11 -0.00070 -0.00003 -0.00098
Cl12 0.00034 0.00081 0.00035
Cl13 0.00008 0.00015 0.00069
Cl14 0.00102 -0.00022 -0.00044
Cl15 -0.00002 0.00072 0.00027
Cl16 0.00031 0.00102 0.00021
Cl17 0.00139 -0.00159 -0.00006
Cl18 0.00058 0.00064 -0.00048
Cl19 0.00072 -0.00245 -0.00027
Cl20 0.00045 0.00030 0.00089
Cl21 0.00218 0.00626 -0.00034
Cl22 0.00137 0.00065 -0.00455
Cl23 0.00160 0.00013 -0.00132
Cl24 -0.10714 -0.00123 -0.00389
Cl25 0.00231 0.00008 0.00485
Cl26 -0.00035 -0.00003 0.00179
Cl27 0.00031 -0.00008 0.00078
Cl28 0.00233 -0.00513 -0.00003
Cl29 0.00036 0.00098 -0.00020
Cl30 -0.00147 -0.00041 0.00005
Cl31 -0.00024 -0.00007 -0.00032
Cl32 -0.00007 -0.00071 0.00003
Cl33 0.00062 -0.00123 0.00006
Cl34 -0.00041 -0.00067 -0.00067
Cl35 -0.00113 0.00029 0.00021
Cl36 -0.00016 0.00061 0.00078
Ca1 -0.00109 0.00118 0.00083
Ca2 0.00007 -0.00025 0.00144
Ca3 -0.00038 -0.00032 -0.00028
Ca4 0.00060 -0.00016 -0.00010
Rb1 -0.00231 -0.00011 0.00028
Rb2 -0.00139 0.00085 -0.00022
Rb3 0.00010 -0.00082 -0.00119
Rb4 -0.00010 -0.00027 0.00072
Rb5 0.00015 0.00013 0.00164
Rb6 -0.00119 -0.00163 -0.00169
Rb7 0.00125 -0.00042 -0.00044
Rb8 0.00079 -0.00041 0.00035
Rb9 -0.00078 0.00032 -0.00040
Rb10 -0.00118 0.00109 -0.00068
Rb11 0.00060 -0.00081 0.00005
Rb12 0.00187 0.00108 -0.00083
Sr1 0.00141 -0.00012 0.00221
Sr2 0.03715 0.00018 -0.00627
Sr3 0.00120 -0.00148 0.00069
Sr4 -0.00025 0.00533 -0.00029
Cd1 0.03644 0.00057 0.01166
Cd2 0.00053 -0.00652 0.00045
Cd3 0.00073 0.00101 -0.00315
Cd4 -0.00050 0.00192 -0.00246

Cl24 moved by -0.01500 0.00000 0.00000
Cl1 -0.00019 -0.00016 0.00062
Cl2 0.00043 0.00063 0.00042
Cl3 -0.00454 0.01073 -0.00201
Cl4 -0.00173 -0.00039 -0.00941
Cl5 0.00007 0.00066 -0.00005
Cl6 -0.00609 -0.00068 0.00186
Cl7 -0.00869 0.00100 0.01068
Cl8 -0.00139 0.00082 -0.00008
Cl9 0.00008 -0.00010 0.00086
Cl10 -0.00403 -0.00967 -0.00104
Cl11 -0.00076 0.00058 -0.00055
Cl12 0.00061 -0.00001 0.00081
Cl13 0.00008 -0.00016 0.00054
Cl14 0.00102 -0.00016 -0.00045
Cl15 0.00014 -0.00027 0.00073
Cl16 0.00017 -0.00041 -0.00041
Cl17 0.00138 -0.00161 -0.00024
Cl18 -0.00009 -0.00021 -0.00015
Cl19 0.00060 -0.00124 -0.00088
Cl20 0.00033 -0.00061 0.00026
Cl21 -0.00119 -0.00338 0.00061
Cl22 0.00018 0.00092 0.00422
Cl23 -0.00067 0.00007 -0.00124
Cl24 0.10748 0.00093 0.00466
Cl25 -0.00358 0.00015 -0.00305
Cl26 0.00229 0.00003 0.00039
Cl27 0.00021 -0.00009 0.00011
Cl28 -0.00192 0.00495 0.00143
Cl29 0.00020 -0.00024 -0.00082
Cl30 -0.00151 0.00044 -0.00055
Cl31 -0.00023 -0.00004 -0.00037
Cl32 -0.00010 -0.00069 -0.00004
Cl33 0.00060 -0.00020 0.00026
Cl34 -0.00030 0.00031 -0.00079
Cl35 -0.00112 0.00031 0.00002
Cl36 -0.00026 0.00034 0.00081
Ca1 -0.00107 0.00038 0.00097
Ca2 0.00082 -0.00021 -0.00208
Ca3 -0.00025 0.00059 -0.00022
Ca4 0.00053 -0.00103 0.00000
Rb1 0.00059 -0.00046 0.00023
Rb2 0.00064 0.00127 -0.00025
Rb3 0.00012 -0.00087 -0.00097
Rb4 -0.00009 -0.00021 0.00087
Rb5 0.00209 -0.00028 0.00139
Rb6 0.00168 -0.00121 -0.00164
Rb7 -0.00189 0.00096 0.00032
Rb8 -0.00221 0.00032 -0.00044
Rb9 -0.00080 0.00037 -0.00019
Rb10 -0.00121 0.00101 -0.00045
Rb11 -0.00242 -0.00137 -0.00057
Rb12 -0.00156 -0.00035 -0.00023
Sr1 -0.00105 -0.00016 -0.00311
Sr2 -0.03530 -0.00201 0.00662
Sr3 0.00113 -0.00075 0.00090
Sr4 -0.00061 -0.00305 -0.00070
Cd1 -0.03821 -0.00216 -0.01181
Cd2 0.00013 0.00380 -0.00004
Cd3 0.00048 0.00099 0.00144
Cd4 0.00094 0.00185 0.00276

Cl24 moved by 0.00644 0.01355 0.00000
Cl1 -0.00010 0.00030 0.00027
Cl2 0.00001 0.00006 0.00030
Cl3 -0.00247 -0.00055 -0.00096
Cl4 0.00035 -0.00149 0.00417
Cl5 -0.00140 0.00062 0.00027
Cl6 0.00241 -0.00147 -0.00001
Cl7 0.00454 -0.00037 -0.00491
Cl8 -0.00009 0.00074 0.00000
Cl9 -0.00001 -0.00015 0.00018
Cl10 0.00436 0.01038 0.00102
Cl11 -0.00075 0.00014 -0.00082
Cl12 0.00061 0.00060 0.00026
Cl13 0.00005 0.00061 0.00092
Cl14 0.00099 -0.00003 -0.00038
Cl15 0.00033 0.00116 0.00034
Cl16 0.00037 0.00112 0.00022
Cl17 0.00141 -0.00154 -0.00010
Cl18 0.00074 0.00141 -0.00060
Cl19 0.00065 -0.00217 -0.00050
Cl20 0.00060 0.00002 0.00093
Cl21 0.00335 0.00525 -0.00041
Cl22 0.00101 -0.00003 -0.00211
Cl23 0.00098 0.00004 -0.00130
Cl24 -0.04715 -0.01951 -0.00177
Cl25 0.00070 -0.00046 0.00268
Cl26 0.00037 -0.00067 0.00140
Cl27 0.00028 -0.00014 0.00061
Cl28 -0.00141 -0.00049 0.00089
Cl29 0.00035 0.00059 -0.00031
Cl30 -0.00162 -0.00022 -0.00027
Cl31 -0.00025 0.00009 -0.00041
Cl32 -0.00007 -0.00065 -0.00001
Cl33 0.00027 -0.00025 0.00017
Cl34 -0.00042 0.00001 -0.00076
Cl35 -0.00115 0.00035 0.00019
Cl36 -0.00034 0.00141 0.00081
Ca1 -0.00101 0.00083 0.00091
Ca2 0.00028 -0.00012 0.00046
Ca3 -0.00070 -0.00047 -0.00018
Ca4 0.00092 -0.00075 0.00001
Rb1 -0.00145 -0.00029 -0.00008
Rb2 -0.00072 0.00097 0.00018
Rb3 0.00010 -0.00084 -0.00114
Rb4 -0.00010 -0.00026 0.00076
Rb5 0.00063 0.00005 0.00120
Rb6 -0.00044 -0.00156 -0.00132
Rb7 0.00078 0.00392 0.00206
Rb8 -0.00009 -0.00079 0.00164
Rb9 -0.00079 0.00035 -0.00040
Rb10 -0.00118 0.00109 -0.00056
Rb11 -0.00022 -0.00158 -0.00161
Rb12 0.00077 0.00568 -0.00363
Sr1 0.00075 0.00034 0.00074
Sr2 0.01567 0.00136 -0.00231
Sr3 0.00113 -0.00143 0.00068
Sr4 -0.00009 0.00030 -0.00056
Cd1 0.01746 0.00160 0.00576
Cd2 0.00024 -0.00647 0.00029
Cd3 0.00066 0.00134 -0.00190
Cd4 -0.00011 0.00201 -0.00106

Cl24 moved by -0.00644 -0.01355 0.00000
Cl1 -0.00020 0.00002 0.00057
Cl2 0.00052 0.00037 0.00011
Cl3 0.00266 -0.00031 0.00014
Cl4 -0.00097 0.00042 -0.00437
Cl5 -0.00048 0.00073 0.00007
Cl6 -0.00295 -0.00035 0.00120
Cl7 -0.00359 0.00223 0.00472
Cl8 -0.00091 0.00090 -0.00006
Cl9 0.00005 -0.00003 0.00060
Cl10 -0.00586 -0.00861 -0.00138
Cl11 -0.00071 0.00041 -0.00072
Cl12 0.00033 0.00021 0.00090
Cl13 0.00010 -0.00061 0.00032
Cl14 0.00105 -0.00035 -0.00051
Cl15 -0.00021 -0.00071 0.00066
Cl16 0.00011 -0.00051 -0.00041
Cl17 0.00136 -0.00167 -0.00020
Cl18 -0.00026 -0.00097 -0.00003
Cl19 0.00067 -0.00152 -0.00065
Cl20 0.00018 -0.00033 0.00023
Cl21 -0.00229 -0.00236 0.00067
Cl22 0.00054 0.00160 0.00181
Cl23 -0.00005 0.00017 -0.00126
Cl24 0.04688 0.01926 0.00054
Cl25 -0.00199 0.00069 -0.00093
Cl26 0.00158 0.00066 0.00080
Cl27 0.00024 -0.00003 0.00029
Cl28 0.00181 0.00036 0.00052
Cl29 0.00022 0.00016 -0.00071
Cl30 -0.00135 0.00025 -0.00022
Cl31 -0.00022 -0.00021 -0.00027
Cl32 -0.00010 -0.00075 0.00000
Cl33 0.00096 -0.00118 0.00015
Cl34 -0.00029 -0.00036 -0.00070
Cl35 -0.00110 0.00025 0.00004
Cl36 -0.00007 -0.00046 0.00077
Ca1 -0.00115 0.00073 0.00089
Ca2 0.00061 -0.00033 -0.00111
Ca3 0.00006 0.00074 -0.00032
Ca4 0.00022 -0.00045 -0.00011
Rb1 -0.00027 -0.00026 0.00058
Rb2 -0.00003 0.00115 -0.00065
Rb3 0.00012 -0.00084 -0.00101
Rb4 -0.00009 -0.00021 0.00082
Rb5 0.00163 -0.00021 0.00182
Rb6 0.00094 -0.00130 -0.00201
Rb7 -0.00141 -0.00316 -0.00198
Rb8 -0.00132 0.00070 -0.00171
Rb9 -0.00080 0.00034 -0.00018
Rb10 -0.00120 0.00101 -0.00057
Rb11 -0.00161 -0.00060 0.00111
Rb12 -0.00043 -0.00522 0.00280
Sr1 -0.00036 -0.00062 -0.00162
Sr2 -0.01622 -0.00339 0.00322
Sr3 0.00120 -0.00080 0.00091
Sr4 -0.00077 0.00197 -0.00042
Cd1 -0.01624 -0.00282 -0.00484
Cd2 0.00042 0.00375 0.00012
Cd3 0.00053 0.00066 0.00020
Cd4 0.00055 0.00176 0.00133

Cl24 moved by 0.00473 0.00003 0.01423
Cl1 -0.00022 0.00001 0.00072
Cl2 0.00000 0.00037 0.00046
Cl3 0.00295 -0.00659 -0.00096
Cl4 0.00259 -0.00068 0.00973
Cl5 -0.00148 0.00068 0.00090
Cl6 0.00098 -0.00095 -0.00028
Cl7 -0.00022 0.00085 -0.00309
Cl8 -0.00032 0.00082 0.00039
Cl9 -0.00017 -0.00009 0.00133
Cl10 0.00136 0.00686 -0.00094
Cl11 -0.00078 0.00044 -0.00046
Cl12 0.00023 0.00025 0.00082
Cl13 0.00006 0.00038 0.00091
Cl14 0.00101 -0.00010 -0.00025
Cl15 -0.00018 0.00024 -0.00025
Cl16 0.00022 0.00054 -0.00008
Cl17 0.00140 -0.00160 0.00048
Cl18 0.00047 0.00062 -0.00089
Cl19 0.00076 -0.00256 0.00000
Cl20 0.00066 0.00031 0.00102
Cl21 0.00081 0.00260 -0.00090
Cl22 -0.00133 0.00081 0.00108
Cl23 0.00112 0.00011 -0.00086
Cl24 -0.03742 0.00020 -0.02396
Cl25 0.00159 0.00012 0.00192
Cl26 0.00126 -0.00005 0.00503
Cl27 0.00041 -0.00006 0.00190
Cl28 0.00050 -0.00133 -0.00047
Cl29 0.00040 0.00109 0.00009
Cl30 -0.00128 -0.00045 0.00016
Cl31 -0.00025 -0.00012 -0.00013
Cl32 -0.00008 -0.00073 0.00027
Cl33 0.00083 -0.00116 -0.00037
Cl34 -0.00031 -0.00045 -0.00078
Cl35 -0.00113 0.00031 0.00074
Cl36 -0.00019 0.00055 0.00049
Ca1 -0.00106 0.00099 0.00034
Ca2 0.00064 -0.00026 -0.00150
Ca3 -0.00045 -0.00004 -0.00061
Ca4 0.00065 -0.00044 -0.00046
Rb1 -0.00135 -0.00055 0.00068
Rb2 -0.00080 0.00125 -0.00016
Rb3 0.00010 -0.00080 -0.00170
Rb4 -0.00010 -0.00029 0.00022
Rb5 0.00073 -0.00028 0.00163
Rb6 -0.00024 -0.00115 -0.00122
Rb7 0.00053 0.00214 0.00261
Rb8 -0.00017 0.00133 -0.00070
Rb9 -0.00079 0.00024 -0.00093
Rb10 -0.00119 0.00118 -0.00125
Rb11 -0.00038 -0.00253 -0.00088
Rb12 0.00094 -0.00224 0.00268
Sr1 0.00162 -0.00014 -0.00101
Sr2 0.00175 -0.00075 0.00281
Sr3 0.00116 -0.00130 0.00023
Sr4 -0.00030 0.00284 0.00049
Cd1 0.02518 0.00013 0.01016
Cd2 0.00034 -0.00353 0.00119
Cd3 -0.00057 0.00099 -0.00292
Cd4 -0.00049 0.00194 -0.00349

Cl24 moved by -0.00473 -0.00003 -0.01423
Cl1 -0.00008 0.00031 0.00012
Cl2 0.00053 0.00006 -0.00005
Cl3 -0.00276 0.00582 0.00016
Cl4 -0.00331 -0.00040 -0.01018
Cl5 -0.00039 0.00067 -0.00057
Cl6 -0.00155 -0.00088 0.00149
Cl7 0.00120 0.00099 0.00284
Cl8 -0.00067 0.00082 -0.00045
Cl9 0.00020 -0.00009 -0.00054
Cl10 -0.00272 -0.00494 0.00063
Cl11 -0.00068 0.00011 -0.00107
Cl12 0.00072 0.00055 0.00034
Cl13 0.00010 -0.00038 0.00032
Cl14 0.00103 -0.00028 -0.00063
Cl15 0.00029 0.00021 0.00124
Cl16 0.00026 0.00008 -0.00010
Cl17 0.00137 -0.00161 -0.00079
Cl18 0.00002 -0.00018 0.00026
Cl19 0.00056 -0.00112 -0.00115
Cl20 0.00012 -0.00062 0.00013
Cl21 0.00017 0.00021 0.00117
Cl22 0.00293 0.00077 -0.00141
Cl23 -0.00021 0.00009 -0.00170
Cl24 0.03837 -0.00049 0.02281
Cl25 -0.00284 0.00012 -0.00016
Cl26 0.00070 0.00005 -0.00269
Cl27 0.00012 -0.00010 -0.00099
Cl28 -0.00011 0.00121 0.00187
Cl29 0.00016 -0.00036 -0.00111
Cl30 -0.00169 0.00047 -0.00066
Cl31 -0.00023 0.00000 -0.00056
Cl32 -0.00009 -0.00067 -0.00028
Cl33 0.00039 -0.00027 0.00069
Cl34 -0.00040 0.00010 -0.00067
Cl35 -0.00113 0.00030 -0.00051
Cl36 -0.00023 0.00040 0.00110
Ca1 -0.00110 0.00057 0.00145
Ca2 0.00026 -0.00020 0.00085
Ca3 -0.00019 0.00031 0.00012
Ca4 0.00049 -0.00076 0.00036
Rb1 -0.00036 0.00001 -0.00016
Rb2 0.00006 0.00087 -0.00031
Rb3 0.00012 -0.00088 -0.00046
Rb4 -0.00009 -0.00019 0.00137
Rb5 0.00152 0.00014 0.00138
Rb6 0.00073 -0.00170 -0.00210
Rb7 -0.00117 -0.00147 -0.00264
Rb8 -0.00126 -0.00143 0.00061
Rb9 -0.00079 0.00044 0.00034
Rb10 -0.00119 0.00092 0.00012
Rb11 -0.00145 0.00036 0.00037
Rb12 -0.00063 0.00283 -0.00365
Sr1 -0.00121 -0.00014 0.00014
Sr2 -0.00288 -0.00115 -0.00179
Sr3 0.00117 -0.00093 0.00135
Sr4 -0.00056 -0.00057 -0.00147
Cd1 -0.02459 -0.00162 -0.00905
Cd2 0.00032 0.00081 -0.00077
Cd3 0.00173 0.00101 0.00122
Cd4 0.00093 0.00183 0.00380

Cl25 moved by 0.01500 0.00000 0.00000
Cl1 -0.00015 0.00012 0.00042
Cl2 0.00076 0.00023 0.00039
Cl3 0.00050 -0.00036 -0.00062
Cl4 -0.00012 -0.00055 0.00005
Cl5 -0.00096 0.00068 0.00033
Cl6 -0.00033 -0.00092 -0.00081
Cl7 0.00628 0.00080 -0.00088
Cl8 0.00086 0.00084 0.00404
Cl9 0.00034 -0.00009 0.00029
Cl10 -0.00030 0.00092 -0.00036
Cl11 -0.00073 0.00032 -0.00077
Cl12 0.00096 0.00037 0.00079
Cl13 0.00009 -0.00038 0.00084
Cl14 0.00102 -0.00017 -0.00048
Cl15 -0.00003 0.00037 0.00056
Cl16 0.00026 0.00024 -0.00015
Cl17 0.00140 -0.00171 -0.00021
Cl18 0.00025 -0.00020 -0.00050
Cl19 0.00065 -0.00188 -0.00061
Cl20 -0.00034 -0.00254 -0.00053
Cl21 -0.00006 0.00074 0.00050
Cl22 0.00099 0.00083 0.00063
Cl23 0.00047 0.00010 -0.00139
Cl24 0.00270 -0.00007 0.00079
Cl25 -0.02728 0.00023 0.00315
Cl26 0.01039 0.00014 -0.00274
Cl27 -0.00005 -0.00007 0.00043
Cl28 -0.00039 0.00060 0.00112
Cl29 0.00027 0.00040 -0.00055
Cl30 -0.00219 0.00206 -0.00115
Cl31 -0.00026 0.00002 -0.00027
Cl32 -0.00008 -0.00067 -0.00002
Cl33 0.00081 -0.00021 0.00026
Cl34 -0.00037 -0.00014 -0.00079
Cl35 -0.00115 0.00037 0.00007
Cl36 -0.00026 0.00052 0.00074
Ca1 -0.00107 0.00077 0.00097
Ca2 0.00048 -0.00023 -0.00046
Ca3 -0.00036 0.00070 -0.00052
Ca4 0.00060 -0.00110 -0.00037
Rb1 0.00203 0.00269 -0.00004
Rb2 -0.00030 0.00093 -0.00007
Rb3 0.00024 -0.00107 -0.00119
Rb4 -0.00001 -0.00001 0.00067
Rb5 0.00120 0.00005 0.00166
Rb6 0.00321 -0.00428 -0.00197
Rb7 -0.00142 0.00185 -0.00019
Rb8 -0.00080 0.00008 -0.00009
Rb9 -0.00087 0.00050 -0.00010
Rb10 -0.00127 0.00087 -0.00033
Rb11 -0.00100 -0.00121 -0.00030
Rb12 -0.00097 -0.00104 -0.00071
Sr1 -0.00290 -0.00010 -0.00133
Sr2 0.00378 -0.00128 0.01239
Sr3 0.00116 -0.00110 0.00087
Sr4 -0.00042 0.00079 -0.00029
Cd1 -0.00130 -0.00073 0.00172
Cd2 0.00025 -0.00099 0.00037
Cd3 0.00553 0.00104 -0.01356
Cd4 0.00027 0.00189 0.00027

Cl25 moved by -0.01500 0.00000 0.00000
Cl1 -0.00015 0.00020 0.00042
Cl2 -0.00022 0.00021 0.00002
Cl3 -0.00030 -0.00044 -0.00020
Cl4 -0.00052 -0.00054 -0.00028
Cl5 -0.00092 0.00068 0.00000
Cl6 -0.00024 -0.00091 0.00197
Cl7 -0.00513 0.00103 0.00065
Cl8 -0.00189 0.00080 -0.00405
Cl9 -0.00031 -0.00009 0.00050
Cl10 -0.00106 0.00102 0.00004
Cl11 -0.00073 0.00023 -0.00077
Cl12 -0.00002 0.00043 0.00038
Cl13 0.00006 0.00038 0.00040
Cl14 0.00102 -0.00021 -0.00041
Cl15 0.00014 0.00007 0.00044
Cl16 0.00023 0.00038 -0.00003
Cl17 0.00137 -0.00150 -0.00010
Cl18 0.00024 0.00064 -0.00014
Cl19 0.00067 -0.00181 -0.00054
Cl20 0.00114 0.00219 0.00167
Cl21 0.00106 0.00208 -0.00022
Cl22 0.00058 0.00074 -0.00092
Cl23 0.00046 0.00010 -0.00117
Cl24 -0.00319 -0.00025 -0.00192
Cl25 0.02553 0.00000 -0.00160
Cl26 -0.00861 -0.00015 0.00509
Cl27 0.00057 -0.00009 0.00047
Cl28 0.00080 -0.00073 0.00029
Cl29 0.00029 0.00034 -0.00047
Cl30 -0.00077 -0.00200 0.00064
Cl31 -0.00021 -0.00014 -0.00041
Cl32 -0.00009 -0.00073 0.00001
Cl33 0.00041 -0.00121 0.00006
Cl34 -0.00035 -0.00021 -0.00067
Cl35 -0.00111 0.00024 0.00016
Cl36 -0.00017 0.00043 0.00085
Ca1 -0.00109 0.00079 0.00083
Ca2 0.00042 -0.00023 -0.00019
Ca3 -0.00028 -0.00041 0.00002
Ca4 0.00054 -0.00011 0.00026
Rb1 -0.00367 -0.00309 0.00054
Rb2 -0.00045 0.00118 -0.00040
Rb3 -0.00001 -0.00061 -0.00097
Rb4 -0.00017 -0.00047 0.00092
Rb5 0.00105 -0.00020 0.00136
Rb6 -0.00264 0.00127 -0.00137
Rb7 0.00076 -0.00133 0.00007
Rb8 -0.00062 -0.00018 0.00002
Rb9 -0.00071 0.00018 -0.00048
Rb10 -0.00112 0.00123 -0.00080
Rb11 -0.00082 -0.00095 -0.00019
Rb12 0.00127 0.00178 -0.00035
Sr1 0.00331 -0.00018 0.00043
Sr2 -0.00454 -0.00062 -0.01134
Sr3 0.00117 -0.00112 0.00072
Sr4 -0.00045 0.00147 -0.00069
Cd1 0.00306 -0.00072 -0.00059
Cd2 0.00041 -0.00173 0.00005
Cd3 -0.00417 0.00095 0.01195
Cd4 0.00017 0.00189 0.00002

Cl25 moved by 0.00644 0.01355 0.00000
Cl1 -0.00015 0.00014 0.00038
Cl2 0.00066 0.00038 0.00049
Cl3 0.00042 -0.00036 -0.00066
Cl4 -0.00024 -0.00061 -0.00005
Cl5 -0.00095 0.00061 0.00023
Cl6 -0.00029 -0.00147 0.00003
Cl7 0.00288 0.00004 -0.00040
Cl8 0.00003 -0.00051 0.00168
Cl9 0.00016 -0.00017 0.00032
Cl10 -0.00066 0.00101 -0.00009
Cl11 -0.00072 0.00031 -0.00074
Cl12 0.00050 0.00061 0.00049
Cl13 -0.00038 0.00060 0.00053
Cl14 0.00102 -0.00012 -0.00047
Cl15 -0.00013 0.00106 0.00042
Cl16 0.00017 0.00053 -0.00035
Cl17 0.00131 -0.00132 0.00013
Cl18 -0.00018 0.00074 -0.00017
Cl19 0.00066 -0.00189 -0.00055
Cl20 -0.00110 0.00321 0.00417
Cl21 -0.00025 0.00276 -0.00191
Cl22 0.00085 0.00071 0.00006
Cl23 0.00047 0.00005 -0.00133
Cl24 0.00100 -0.00068 0.00005
Cl25 -0.01219 -0.01901 0.00214
Cl26 0.00530 -0.00126 -0.00063
Cl27 0.00012 -0.00043 0.00046
Cl28 0.00049 0.00169 0.00323
Cl29 0.00028 0.00036 -0.00057
Cl30 -0.00081 0.00481 -0.00422
Cl31 0.00025 0.00046 -0.00023
Cl32 -0.00005 -0.00061 0.00000
Cl33 0.00117 0.00051 0.00031
Cl34 -0.00039 0.00003 -0.00058
Cl35 -0.00121 0.00065 -0.00019
Cl36 0.00019 0.00086 0.00067
Ca1 -0.00115 0.00068 0.00071
Ca2 0.00045 -0.00013 -0.00035
Ca3 -0.00011 -0.00142 -0.00040
Ca4 0.00037 -0.00254 -0.00031
Rb1 0.00326 0.00619 -0.00021
Rb2 -0.00049 0.00104 0.00005
Rb3 -0.00007 -0.00089 -0.00144
Rb4 0.00020 -0.00013 0.00103
Rb5 0.00133 -0.00002 0.00137
Rb6 -0.00127 0.00209 -0.00149
Rb7 0.00074 0.00022 -0.00012
Rb8 -0.00058 0.00002 0.00010
Rb9 -0.00057 0.00044 -0.00043
Rb10 -0.00148 0.00099 -0.00022
Rb11 -0.00112 -0.00114 -0.00044
Rb12 -0.00173 -0.00094 -0.00066
Sr1 -0.00115 0.00034 -0.00081
Sr2 0.00118 0.00088 0.00503
Sr3 0.00110 -0.00121 0.00106
Sr4 -0.00065 -0.00035 -0.00042
Cd1 -0.00003 -0.00043 0.00101
Cd2 0.00058 -0.00255 0.00039
Cd3 0.00268 0.00315 -0.00637
Cd4 0.00024 0.00199 0.00021

Cl25 moved by -0.00644 -0.01355 0.00000
Cl1 -0.00016 0.00018 0.00046
Cl2 -0.00012 0.00005 -0.00008
Cl3 -0.00022 -0.00046 -0.00016
Cl4 -0.00040 -0.00047 -0.00018
Cl5 -0.00093 0.00074 0.00010
Cl6 -0.00028 -0.00037 0.00116
Cl7 -0.00191 0.00179 0.00020
Cl8 -0.00107 0.00214 -0.00177
Cl9 -0.00013 -0.00001 0.00046
Cl10 -0.00070 0.00095 -0.00024
Cl11 -0.00074 0.00024 -0.00080
Cl12 0.00045 0.00020 0.00068
Cl13 0.00054 -0.00061 0.00071
Cl14 0.00102 -0.00025 -0.00042
Cl15 0.00024 -0.00062 0.00057
Cl16 0.00031 0.00008 0.00016
Cl17 0.00146 -0.00189 -0.00043
Cl18 0.00067 -0.00030 -0.00046
Cl19 0.00066 -0.00181 -0.00059
Cl20 0.00186 -0.00351 -0.00296
Cl21 0.00123 0.00008 0.00216
Cl22 0.00072 0.00086 -0.00035
Cl23 0.00046 0.00016 -0.00123
Cl24 -0.00146 0.00036 -0.00114
Cl25 0.01028 0.01873 -0.00047
Cl26 -0.00332 0.00128 0.00286
Cl27 0.00040 0.00026 0.00045
Cl28 -0.00008 -0.00185 -0.00187
Cl29 0.00028 0.00038 -0.00045
Cl30 -0.00217 -0.00482 0.00381
Cl31 -0.00073 -0.00058 -0.00045
Cl32 -0.00012 -0.00079 0.00000
Cl33 0.00006 -0.00193 0.00001
Cl34 -0.00032 -0.00038 -0.00088
Cl35 -0.00104 -0.00005 0.00042
Cl36 -0.00062 0.00009 0.00091
Ca1 -0.00102 0.00088 0.00109
Ca2 0.00044 -0.00033 -0.00029
Ca3 -0.00053 0.00170 -0.00011
Ca4 0.00076 0.00134 0.00020
Rb1 -0.00462 -0.00624 0.00069
Rb2 -0.00026 0.00108 -0.00051
Rb3 0.00029 -0.00078 -0.00072
Rb4 -0.00039 -0.00035 0.00056
Rb5 0.00092 -0.00013 0.00165
Rb6 0.00187 -0.00503 -0.00184
Rb7 -0.00139 0.00032 0.00000
Rb8 -0.00084 -0.00012 -0.00017
Rb9 -0.00101 0.00025 -0.00016
Rb10 -0.00091 0.00111 -0.00091
Rb11 -0.00070 -0.00103 -0.00006
Rb12 0.00205 0.00167 -0.00039
Sr1 0.00154 -0.00062 -0.00008
Sr2 -0.00201 -0.00274 -0.00381
Sr3 0.00122 -0.00101 0.00052
Sr4 -0.00021 0.00262 -0.00056
Cd1 0.00178 -0.00102 0.00010
Cd2 0.00008 -0.00018 0.00003
Cd3 -0.00140 -0.00107 0.00450
Cd4 0.00019 0.00178 0.00008

Cl25 moved by 0.00473 0.00003 0.01423
Cl1 -0.00017 -0.00007 0.00131
Cl2 0.00046 0.00069 -0.00024
Cl3 0.00013 -0.00088 -0.00071
Cl4 -0.00036 -0.00058 0.00161
Cl5 -0.00066 0.00066 0.00153
Cl6 -0.00404 -0.00076 0.00236
Cl7 0.00148 0.00086 -0.00373
Cl8 0.01063 0.00094 0.00989
Cl9 0.00036 -0.00010 0.00194
Cl10 -0.00066 0.00172 -0.00052
Cl11 -0.00071 0.00053 0.00013
Cl12 0.00066 -0.00009 0.00014
Cl13 0.00007 -0.00001 -0.00003
Cl14 0.00099 -0.00020 0.00019
Cl15 0.00004 0.00025 -0.00159
Cl16 0.00029 0.00004 0.00101
Cl17 0.00141 -0.00132 0.00088
Cl18 0.00034 0.00006 -0.00090
Cl19 0.00062 -0.00178 0.00025
Cl20 -0.00121 0.00865 0.00304
Cl21 0.00089 -0.00330 0.00135
Cl22 0.00177 0.00109 0.00651
Cl23 0.00005 0.00009 -0.00027
Cl24 0.00442 -0.00002 -0.00033
Cl25 -0.00596 0.00043 -0.09925
Cl26 -0.00672 -0.00010 0.00025
Cl27 0.00016 -0.00009 0.00162
Cl28 0.00066 0.00429 0.00229
Cl29 0.00024 0.00029 0.00032
Cl30 -0.00290 -0.00827 0.00237
Cl31 -0.00028 -0.00004 -0.00047
Cl32 -0.00007 -0.00064 0.00066
Cl33 0.00059 -0.00064 -0.00160
Cl34 -0.00030 0.00003 0.00016
Cl35 -0.00113 -0.00005 0.00113
Cl36 -0.00029 0.00042 0.00073
Ca1 -0.00111 0.00061 -0.00077
Ca2 0.00078 -0.00024 -0.00377
Ca3 -0.00042 -0.00170 0.00088
Ca4 0.00054 0.00125 0.00101
Rb1 0.00037 0.00113 0.00247
Rb2 -0.00001 0.00156 -0.00128
Rb3 -0.00011 -0.00170 -0.00251
Rb4 -0.00041 0.00058 -0.00051
Rb5 0.00149 -0.00055 0.00052
Rb6 0.00137 -0.00270 0.00074
Rb7 -0.00100 0.00095 0.00237
Rb8 -0.00120 0.00040 -0.00088
Rb9 -0.00044 0.00014 -0.00115
Rb10 -0.00080 0.00129 -0.00152
Rb11 -0.00141 -0.00154 -0.00112
Rb12 -0.00051 -0.00023 0.00158
Sr1 -0.00156 -0.00013 0.00130
Sr2 0.00914 -0.00208 0.04022
Sr3 0.00122 -0.00094 -0.00095
Sr4 -0.00042 -0.00037 0.00027
Cd1 0.00087 -0.00083 0.00158
Cd2 0.00031 0.00038 0.00109
Cd3 -0.00777 0.00072 0.03088
Cd4 0.00028 0.00192 -0.00254

Cl25 moved by -0.00473 -0.00003 -0.01423
Cl1 -0.00013 0.00040 -0.00048
Cl2 0.00007 -0.00026 0.00064
Cl3 0.00007 0.00007 -0.00010
Cl4 -0.00028 -0.00050 -0.00184
Cl5 -0.00122 0.00069 -0.00120
Cl6 0.00352 -0.00107 -0.00118
Cl7 -0.00057 0.00098 0.00353
Cl8 -0.01135 0.00071 -0.00966
Cl9 -0.00031 -0.00008 -0.00117
Cl10 -0.00071 0.00022 0.00020
Cl11 -0.00075 0.00001 -0.00167
Cl12 0.00028 0.00089 0.00101
Cl13 0.00008 0.00001 0.00126
Cl14 0.00105 -0.00018 -0.00108
Cl15 0.00008 0.00019 0.00259
Cl16 0.00019 0.00057 -0.00119
Cl17 0.00136 -0.00189 -0.00119
Cl18 0.00015 0.00039 0.00028
Cl19 0.00070 -0.00191 -0.00140
Cl20 0.00197 -0.00885 -0.00188
Cl21 0.00011 0.00618 -0.00107
Cl22 -0.00022 0.00048 -0.00694
Cl23 0.00089 0.00012 -0.00230
Cl24 -0.00493 -0.00031 -0.00077
Cl25 0.00624 -0.00025 0.10160
Cl26 0.00868 0.00010 0.00192
Cl27 0.00037 -0.00008 -0.00079
Cl28 -0.00025 -0.00448 -0.00089
Cl29 0.00032 0.00045 -0.00134
Cl30 -0.00010 0.00820 -0.00285
Cl31 -0.00019 -0.00008 -0.00022
Cl32 -0.00010 -0.00076 -0.00067
Cl33 0.00063 -0.00079 0.00192
Cl34 -0.00042 -0.00038 -0.00162
Cl35 -0.00112 0.00066 -0.00090
Cl36 -0.00013 0.00052 0.00085
Ca1 -0.00105 0.00095 0.00257
Ca2 0.00010 -0.00021 0.00316
Ca3 -0.00022 0.00198 -0.00138
Ca4 0.00060 -0.00245 -0.00110
Rb1 -0.00208 -0.00167 -0.00198
Rb2 -0.00074 0.00056 0.00081
Rb3 0.00034 0.00001 0.00036
Rb4 0.00022 -0.00105 0.00209
Rb5 0.00075 0.00041 0.00250
Rb6 -0.00088 -0.00016 -0.00408
Rb7 0.00034 -0.00041 -0.00250
Rb8 -0.00022 -0.00052 0.00081
Rb9 -0.00114 0.00055 0.00057
Rb10 -0.00159 0.00081 0.00040
Rb11 -0.00041 -0.00061 0.00063
Rb12 0.00080 0.00096 -0.00264
Sr1 0.00192 -0.00015 -0.00214
Sr2 -0.01081 0.00025 -0.04225
Sr3 0.00111 -0.00129 0.00254
Sr4 -0.00044 0.00266 -0.00127
Cd1 0.00090 -0.00062 -0.00050
Cd2 0.00035 -0.00312 -0.00068
Cd3 0.00800 0.00126 -0.03021
Cd4 0.00016 0.00185 0.00285

Cl26 moved by 0.01500 0.00000 0.00000
Cl1 -0.00012 -0.00014 0.00020
Cl2 0.00201 -0.00458 -0.00037
Cl3 0.00014 -0.00082 -0.00008
Cl4 -0.00027 -0.00054 0.00023
Cl5 0.00024 0.00064 0.00014
Cl6 0.00059 -0.00094 0.00063
Cl7 0.00341 0.00096 0.00382
Cl8 0.00538 0.00080 -0.00126
Cl9 0.00064 -0.00007 -0.00407
Cl10 -0.00065 0.00144 0.00014
Cl11 -0.00068 0.00059 -0.00099
Cl12 0.00247 0.00526 -0.00006
Cl13 0.00024 -0.00016 0.00053
Cl14 0.00103 -0.00017 -0.00041
Cl15 0.00009 0.00079 0.00038
Cl16 0.00025 0.00034 0.00000
Cl17 0.00133 -0.00106 -0.00011
Cl18 0.00025 0.00015 -0.00027
Cl19 0.00073 -0.00117 -0.00026
Cl20 0.00390 0.00995 0.00151
Cl21 0.00035 0.00188 -0.00008
Cl22 0.00072 0.00077 -0.00063
Cl23 -0.00058 0.00007 -0.00106
Cl24 -0.00155 -0.00021 0.00021
Cl25 0.00896 0.00038 -0.01053
Cl26 -0.10841 -0.00019 -0.00422
Cl27 0.00170 0.00021 0.01025
Cl28 0.00003 -0.00050 0.00046
Cl29 0.00035 -0.00025 -0.00019
Cl30 0.00258 -0.01067 0.00115
Cl31 -0.00010 0.00006 -0.00036
Cl32 -0.00009 -0.00067 -0.00002
Cl33 0.00052 -0.00112 0.00003
Cl34 -0.00035 -0.00017 -0.00065
Cl35 -0.00109 -0.00032 0.00026
Cl36 -0.00022 0.00052 0.00083
Ca1 -0.00109 0.00036 0.00087
Ca2 0.00005 -0.00021 0.00147
Ca3 -0.00012 -0.00428 -0.00011
Ca4 0.00079 0.00389 0.00029
Rb1 -0.00238 -0.00052 0.00023
Rb2 -0.00038 0.00102 -0.00033
Rb3 -0.00087 -0.00075 -0.00108
Rb4 -0.00115 -0.00045 0.00089
Rb5 0.00112 -0.00004 0.00143
Rb6 -0.00123 -0.00120 -0.00167
Rb7 0.00137 0.00107 -0.00046
Rb8 -0.00070 -0.00003 -0.00014
Rb9 0.00068 0.00067 0.00013
Rb10 0.00041 0.00074 -0.00021
Rb11 -0.00090 -0.00111 -0.00036
Rb12 0.00182 -0.00026 -0.00084
Sr1 0.03524 -0.00083 -0.00660
Sr2 0.00082 -0.00096 0.00323
Sr3 0.00119 -0.00074 0.00070
Sr4 -0.00044 0.00157 -0.00057
Cd1 0.00098 -0.00077 -0.00173
Cd2 0.00033 -0.00186 0.00014
Cd3 0.04119 0.00165 0.01211
Cd4 -0.00051 0.00194 -0.00257

Cl26 moved by -0.01500 0.00000 0.00000
Cl1 -0.00018 0.00046 0.00064
Cl2 -0.00147 0.00505 0.00078
Cl3 0.00007 0.00001 -0.00074
Cl4 -0.00037 -0.00054 -0.00045
Cl5 -0.00211 0.00072 0.00020
Cl6 -0.00116 -0.00089 0.00054
Cl7 -0.00248 0.00088 -0.00407
Cl8 -0.00658 0.00084 0.00121
Cl9 -0.00059 -0.00011 0.00488
Cl10 -0.00071 0.00050 -0.00046
Cl11 -0.00077 -0.00004 -0.00054
Cl12 -0.00153 -0.00450 0.00123
Cl13 -0.00008 0.00015 0.00070
Cl14 0.00101 -0.00021 -0.00047
Cl15 0.00003 -0.00034 0.00060
Cl16 0.00024 0.00028 -0.00019
Cl17 0.00144 -0.00215 -0.00019
Cl18 0.00024 0.00028 -0.00036
Cl19 0.00060 -0.00251 -0.00089
Cl20 -0.00309 -0.01009 -0.00035
Cl21 0.00063 0.00096 0.00035
Cl22 0.00085 0.00080 0.00032
Cl23 0.00150 0.00013 -0.00150
Cl24 0.00110 -0.00012 -0.00126
Cl25 -0.01004 -0.00014 0.01201
Cl26 0.10948 0.00008 0.00454
Cl27 -0.00119 -0.00037 -0.00925
Cl28 0.00037 0.00036 0.00095
Cl29 0.00022 0.00098 -0.00083
Cl30 -0.00552 0.01052 -0.00163
Cl31 -0.00038 -0.00018 -0.00033
Cl32 -0.00008 -0.00073 0.00001
Cl33 0.00070 -0.00030 0.00028
Cl34 -0.00036 -0.00019 -0.00081
Cl35 -0.00116 0.00092 -0.00002
Cl36 -0.00021 0.00043 0.00076
Ca1 -0.00107 0.00120 0.00092
Ca2 0.00084 -0.00025 -0.00211
Ca3 -0.00052 0.00456 -0.00039
Ca4 0.00035 -0.00509 -0.00038
Rb1 0.00067 -0.00005 0.00028
Rb2 -0.00036 0.00109 -0.00014
Rb3 0.00109 -0.00094 -0.00108
Rb4 0.00096 -0.00003 0.00069
Rb5 0.00113 -0.00011 0.00159
Rb6 0.00173 -0.00163 -0.00165
Rb7 -0.00202 -0.00054 0.00035
Rb8 -0.00072 -0.00007 0.00007
Rb9 -0.00227 0.00003 -0.00070
Rb10 -0.00280 0.00134 -0.00090
Rb11 -0.00093 -0.00106 -0.00013
Rb12 -0.00151 0.00099 -0.00020
Sr1 -0.03764 0.00061 0.00637
Sr2 -0.00171 -0.00094 -0.00223
Sr3 0.00114 -0.00149 0.00088
Sr4 -0.00043 0.00070 -0.00042
Cd1 0.00075 -0.00069 0.00286
Cd2 0.00033 -0.00086 0.00027
Cd3 -0.03639 0.00042 -0.01251
Cd4 0.00094 0.00183 0.00285

Cl26 moved by 0.00644 0.01355 0.00000
Cl1 -0.00017 0.00003 0.00037
Cl2 -0.00122 -0.00009 0.00034
Cl3 -0.00001 -0.00062 -0.00042
Cl4 -0.00030 -0.00060 0.00003
Cl5 -0.00040 0.00058 0.00016
Cl6 0.00010 -0.00100 0.00061
Cl7 0.00177 0.00039 0.00158
Cl8 0.00198 0.00036 -0.00054
Cl9 0.00028 -0.00084 -0.00152
Cl10 -0.00048 0.00117 0.00016
Cl11 -0.00068 0.00040 -0.00092
Cl12 0.00362 0.00420 -0.00013
Cl13 -0.00003 0.00093 0.00077
Cl14 0.00101 -0.00013 -0.00041
Cl15 0.00040 0.00115 0.00037
Cl16 0.00027 0.00038 -0.00011
Cl17 0.00140 -0.00094 -0.00004
Cl18 0.00029 0.00075 -0.00060
Cl19 0.00072 -0.00158 -0.00038
Cl20 0.00584 0.00893 0.00187
Cl21 0.00063 0.00165 -0.00017
Cl22 0.00075 0.00072 -0.00036
Cl23 0.00000 0.00002 -0.00117
Cl24 -0.00082 -0.00083 -0.00026
Cl25 0.00356 -0.00111 -0.00410
Cl26 -0.04602 -0.01865 -0.00123
Cl27 0.00096 -0.00088 0.00495
Cl28 -0.00007 -0.00026 0.00081
Cl29 0.00028 0.00002 -0.00043
Cl30 -0.00387 0.00002 -0.00076
Cl31 0.00002 0.00089 -0.00035
Cl32 -0.00006 -0.00051 -0.00007
Cl33 0.00028 -0.00019 0.00014
Cl34 -0.00037 -0.00012 -0.00070
Cl35 -0.00120 0.00051 0.00006
Cl36 -0.00019 0.00064 0.00089
Ca1 -0.00116 0.00046 0.00084
Ca2 0.00028 -0.00010 0.00045
Ca3 -0.00043 -0.00449 -0.00009
Ca4 0.00085 -0.00136 0.00009
Rb1 -0.00160 -0.00045 0.00060
Rb2 -0.00038 0.00103 -0.00026
Rb3 -0.00041 -0.00080 -0.00148
Rb4 -0.00045 -0.00029 0.00122
Rb5 0.00113 -0.00007 0.00147
Rb6 -0.00033 -0.00138 -0.00203
Rb7 0.00029 0.00518 -0.00276
Rb8 -0.00070 -0.00003 -0.00002
Rb9 -0.00009 -0.00013 -0.00156
Rb10 -0.00054 0.00032 0.00114
Rb11 -0.00091 -0.00107 -0.00036
Rb12 0.00116 0.00445 0.00204
Sr1 0.01490 0.00146 -0.00302
Sr2 0.00008 -0.00048 0.00171
Sr3 0.00123 -0.00109 0.00082
Sr4 -0.00009 0.00094 -0.00060
Cd1 0.00092 -0.00043 -0.00044
Cd2 -0.00002 -0.00194 0.00015
Cd3 0.01813 0.00285 0.00472
Cd4 -0.00011 0.00202 -0.00110

Cl26 moved by -0.00644 -0.01355 0.00000
Cl1 -0.00013 0.00029 0.00046
Cl2 0.00176 0.00051 0.00006
Cl3 0.00020 -0.00019 -0.00040
Cl4 -0.00034 -0.00048 -0.00026
Cl5 -0.00147 0.00077 0.00017
Cl6 -0.00066 -0.00083 0.00058
Cl7 -0.00081 0.00146 -0.00178
Cl8 -0.00299 0.00127 0.00049
Cl9 -0.00024 0.00067 0.00229
Cl10 -0.00089 0.00078 -0.00049
Cl11 -0.00078 0.00015 -0.00062
Cl12 -0.00276 -0.00345 0.00131
Cl13 0.00017 -0.00094 0.00046
Cl14 0.00103 -0.00025 -0.00048
Cl15 -0.00029 -0.00071 0.00062
Cl16 0.00022 0.00023 -0.00008
Cl17 0.00137 -0.00227 -0.00025
Cl18 0.00020 -0.00031 -0.00004
Cl19 0.00060 -0.00211 -0.00076
Cl20 -0.00491 -0.00906 -0.00068
Cl21 0.00037 0.00118 0.00044
Cl22 0.00081 0.00086 0.00005
Cl23 0.00093 0.00018 -0.00139
Cl24 0.00036 0.00051 -0.00082
Cl25 -0.00485 0.00132 0.00585
Cl26 0.04771 0.01862 0.00362
Cl27 -0.00045 0.00070 -0.00408
Cl28 0.00048 0.00013 0.00059
Cl29 0.00029 0.00072 -0.00059
Cl30 0.00091 0.00006 0.00027
Cl31 -0.00048 -0.00101 -0.00034
Cl32 -0.00011 -0.00089 0.00007
Cl33 0.00095 -0.00124 0.00018
Cl34 -0.00034 -0.00024 -0.00076
Cl35 -0.00105 0.00010 0.00017
Cl36 -0.00024 0.00030 0.00070
Ca1 -0.00100 0.00110 0.00095
Ca2 0.00061 -0.00035 -0.00109
Ca3 -0.00020 0.00476 -0.00041
Ca4 0.00028 0.00016 -0.00019
Rb1 -0.00012 -0.00010 -0.00009
Rb2 -0.00037 0.00109 -0.00021
Rb3 0.00063 -0.00088 -0.00068
Rb4 0.00027 -0.00019 0.00036
Rb5 0.00112 -0.00008 0.00155
Rb6 0.00084 -0.00148 -0.00129
Rb7 -0.00096 -0.00440 0.00244
Rb8 -0.00072 -0.00008 -0.00004
Rb9 -0.00148 0.00083 0.00098
Rb10 -0.00185 0.00177 -0.00227
Rb11 -0.00091 -0.00109 -0.00013
Rb12 -0.00086 -0.00396 -0.00331
Sr1 -0.01478 -0.00159 0.00219
Sr2 -0.00101 -0.00142 -0.00073
Sr3 0.00110 -0.00113 0.00077
Sr4 -0.00078 0.00133 -0.00038
Cd1 0.00083 -0.00103 0.00155
Cd2 0.00068 -0.00078 0.00027
Cd3 -0.01647 -0.00110 -0.00625
Cd4 0.00055 0.00175 0.00141

Cl26 moved by 0.00473 0.00003 0.01423
Cl1 -0.00021 0.00032 0.00073
Cl2 0.00055 -0.00104 -0.00088
Cl3 0.00033 -0.00084 0.00003
Cl4 -0.00017 -0.00057 0.00131
Cl5 -0.00022 0.00066 0.00059
Cl6 -0.00011 -0.00092 0.00101
Cl7 0.00262 0.00092 0.00091
Cl8 0.00081 0.00082 -0.00093
Cl9 -0.00217 -0.00008 0.00165
Cl10 -0.00046 0.00149 0.00025
Cl11 -0.00078 0.00010 -0.00048
Cl12 0.00082 0.00164 -0.00052
Cl13 0.00018 -0.00028 0.00008
Cl14 0.00100 -0.00016 -0.00017
Cl15 0.00026 0.00068 -0.00012
Cl16 0.00026 0.00031 0.00061
Cl17 0.00143 -0.00131 -0.00027
Cl18 0.00021 -0.00013 -0.00003
Cl19 0.00076 -0.00106 0.00001
Cl20 0.00249 0.00539 -0.00023
Cl21 0.00024 0.00124 0.00039
Cl22 0.00060 0.00080 0.00077
Cl23 -0.00011 0.00008 -0.00054
Cl24 0.00002 -0.00018 0.00327
Cl25 -0.00138 0.00013 -0.00225
Cl26 -0.03826 -0.00064 -0.02270
Cl27 0.00331 0.00026 0.01095
Cl28 -0.00007 0.00005 0.00096
Cl29 0.00040 -0.00036 0.00009
Cl30 0.00106 -0.00600 -0.00082
Cl31 -0.00019 -0.00004 -0.00067
Cl32 -0.00009 -0.00080 0.00019
Cl33 0.00036 -0.00067 -0.00042
Cl34 -0.00033 -0.00017 -0.00012
Cl35 -0.00118 0.00011 0.00007
Cl36 -0.00022 0.00055 0.00102
Ca1 -0.00106 0.00056 0.00040
Ca2 0.00063 -0.00023 -0.00147
Ca3 -0.00016 -0.00164 0.00069
Ca4 0.00063 0.00129 0.00094
Rb1 -0.00136 -0.00003 0.00067
Rb2 -0.00037 0.00101 -0.00084
Rb3 -0.00035 -0.00110 -0.00099
Rb4 -0.00051 -0.00003 0.00090
Rb5 0.00112 -0.00001 0.00093
Rb6 -0.00027 -0.00168 -0.00121
Rb7 0.00041 -0.00172 0.00261
Rb8 -0.00072 0.00004 -0.00067
Rb9 -0.00022 -0.00104 -0.00086
Rb10 -0.00062 0.00250 -0.00118
Rb11 -0.00091 -0.00119 -0.00092
Rb12 0.00100 0.00262 0.00252
Sr1 0.00267 -0.00015 0.00179
Sr2 0.00094 -0.00092 -0.00004
Sr3 0.00117 -0.00091 0.00019
Sr4 -0.00049 0.00128 -0.00093
Cd1 -0.00026 -0.00077 -0.00150
Cd2 0.00040 -0.00157 -0.00019
Cd3 0.02705 0.00141 0.00898
Cd4 -0.00050 0.00195 -0.00358

Cl26 moved by -0.00473 -0.00003 -0.01423
Cl1 -0.00009 0.00000 0.00011
Cl2 -0.00001 0.00145 0.00129
Cl3 -0.00014 0.00003 -0.00084
Cl4 -0.00047 -0.00051 -0.00154
Cl5 -0.00164 0.00070 -0.00025
Cl6 -0.00045 -0.00091 0.00018
Cl7 -0.00171 0.00092 -0.00111
Cl8 -0.00180 0.00082 0.00086
Cl9 0.00217 -0.00010 -0.00085
Cl10 -0.00091 0.00045 -0.00058
Cl11 -0.00068 0.00045 -0.00106
Cl12 0.00014 -0.00082 0.00169
Cl13 -0.00002 0.00028 0.00116
Cl14 0.00104 -0.00022 -0.00072
Cl15 -0.00014 -0.00024 0.00112
Cl16 0.00022 0.00030 -0.00079
Cl17 0.00134 -0.00189 -0.00004
Cl18 0.00028 0.00057 -0.00060
Cl19 0.00056 -0.00262 -0.00115
Cl20 -0.00170 -0.00568 0.00137
Cl21 0.00075 0.00159 -0.00011
Cl22 0.00097 0.00078 -0.00108
Cl23 0.00103 0.00012 -0.00202
Cl24 -0.00049 -0.00014 -0.00447
Cl25 0.00006 0.00010 0.00405
Cl26 0.03877 0.00065 0.02496
Cl27 -0.00270 -0.00042 -0.00983
Cl28 0.00048 -0.00019 0.00045
Cl29 0.00017 0.00109 -0.00111
Cl30 -0.00403 0.00600 0.00030
Cl31 -0.00028 -0.00008 -0.00002
Cl32 -0.00008 -0.00060 -0.00020
Cl33 0.00087 -0.00076 0.00074
Cl34 -0.00038 -0.00019 -0.00134
Cl35 -0.00108 0.00049 0.00016
Cl36 -0.00020 0.00040 0.00056
Ca1 -0.00111 0.00100 0.00140
Ca2 0.00026 -0.00023 0.00084
Ca3 -0.00048 0.00191 -0.00119
Ca4 0.00050 -0.00248 -0.00104
Rb1 -0.00034 -0.00052 -0.00017
Rb2 -0.00038 0.00111 0.00038
Rb3 0.00057 -0.00058 -0.00116
Rb4 0.00032 -0.00044 0.00069
Rb5 0.00113 -0.00014 0.00209
Rb6 0.00077 -0.00117 -0.00212
Rb7 -0.00105 0.00238 -0.00280
Rb8 -0.00070 -0.00015 0.00060
Rb9 -0.00136 0.00173 0.00029
Rb10 -0.00176 -0.00040 0.00006
Rb11 -0.00092 -0.00097 0.00043
Rb12 -0.00069 -0.00204 -0.00366
Sr1 -0.00207 -0.00013 -0.00270
Sr2 -0.00188 -0.00098 0.00102
Sr3 0.00116 -0.00132 0.00140
Sr4 -0.00037 0.00099 -0.00006
Cd1 0.00203 -0.00069 0.00261
Cd2 0.00025 -0.00115 0.00061
Cd3 -0.02467 0.00061 -0.01068
Cd4 0.00093 0.00182 0.00385

Cl27 moved by 0.01500 0.00000 0.00000
Cl1 0.00033 0.00016 0.00026
Cl2 0.00070 0.00024 0.00036
Cl3 0.00009 -0.00039 -0.00040
Cl4 -0.00055 -0.00054 -0.00006
Cl5 0.00618 0.00052 0.00356
Cl6 -0.00033 -0.00091 0.00047
Cl7 0.00069 0.00091 -0.00023
Cl8 0.00802 0.00070 -0.00422
Cl9 0.00377 0.00002 0.00025
Cl10 -0.00068 0.00096 -0.00015
Cl11 -0.00030 0.00029 -0.00092
Cl12 0.00089 0.00038 0.00073
Cl13 0.00006 -0.00006 0.00067
Cl14 0.00099 -0.00024 -0.00049
Cl15 0.00007 0.00029 0.00049
Cl16 0.00023 0.00028 -0.00009
Cl17 0.00126 -0.00177 -0.00015
Cl18 0.00024 0.00020 -0.00031
Cl19 -0.00015 -0.00046 0.00022
Cl20 -0.00041 0.00113 -0.00019
Cl21 0.00049 0.00143 0.00013
Cl22 0.00111 0.00079 -0.00003
Cl23 0.00214 0.00017 -0.00431
Cl24 -0.00019 -0.00016 -0.00041
Cl25 -0.00096 0.00011 0.00086
Cl26 0.00243 0.00009 0.00378
Cl27 -0.02864 0.00216 0.00309
Cl28 0.00020 -0.00008 0.00070
Cl29 -0.00051 -0.00107 0.00029
Cl30 -0.00221 -0.00138 -0.00093
Cl31 -0.00023 0.00030 -0.00021
Cl32 -0.00007 -0.00029 -0.00016
Cl33 0.00060 -0.00075 0.00015
Cl34 -0.00034 -0.00010 -0.00072
Cl35 -0.00091 -0.00023 0.00014
Cl36 -0.00021 0.00045 0.00079
Ca1 -0.00111 0.00042 0.00109
Ca2 -0.00230 -0.00022 0.00043
Ca3 -0.00034 -0.00020 -0.00042
Ca4 0.00056 -0.00026 -0.00028
Rb1 -0.00091 -0.00042 0.00041
Rb2 -0.00030 0.00126 -0.00010
Rb3 -0.00054 -0.00237 -0.00111
Rb4 -0.00103 0.00117 0.00077
Rb5 0.00120 -0.00028 0.00163
Rb6 0.00020 -0.00129 -0.00151
Rb7 -0.00025 0.00045 -0.00018
Rb8 -0.00076 -0.00020 -0.00020
Rb9 0.00330 -0.00399 -0.00026
Rb10 0.00177 0.00396 -0.00043
Rb11 -0.00096 -0.00095 -0.00041
Rb12 0.00020 0.00018 -0.00065
Sr1 -0.00244 -0.00012 -0.00101
Sr2 -0.00045 -0.00095 0.00053
Sr3 0.00115 -0.00079 0.00102
Sr4 -0.00043 0.00113 -0.00050
Cd1 0.00089 -0.00072 0.00052
Cd2 0.00033 -0.00137 0.00021
Cd3 0.00452 0.00063 -0.01159
Cd4 0.00388 0.00179 0.00905

Cl27 moved by -0.01500 0.00000 0.00000
Cl1 -0.00064 0.00016 0.00058
Cl2 -0.00017 0.00020 0.00005
Cl3 0.00010 -0.00042 -0.00042
Cl4 -0.00009 -0.00054 -0.00016
Cl5 -0.00795 0.00083 -0.00313
Cl6 -0.00023 -0.00092 0.00072
Cl7 0.00028 0.00093 0.00003
Cl8 -0.00888 0.00094 0.00404
Cl9 -0.00385 -0.00020 0.00053
Cl10 -0.00068 0.00099 -0.00017
Cl11 -0.00116 0.00026 -0.00062
Cl12 0.00006 0.00042 0.00044
Cl13 0.00010 0.00006 0.00057
Cl14 0.00105 -0.00014 -0.00040
Cl15 0.00005 0.00016 0.00051
Cl16 0.00025 0.00033 -0.00009
Cl17 0.00152 -0.00143 -0.00015
Cl18 0.00025 0.00024 -0.00032
Cl19 0.00146 -0.00326 -0.00138
Cl20 0.00119 -0.00147 0.00136
Cl21 0.00050 0.00141 0.00014
Cl22 0.00046 0.00078 -0.00028
Cl23 -0.00121 0.00004 0.00179
Cl24 -0.00028 -0.00016 -0.00068
Cl25 -0.00034 0.00013 0.00088
Cl26 -0.00045 -0.00010 -0.00159
Cl27 0.02957 -0.00239 -0.00215
Cl28 0.00021 -0.00006 0.00071
Cl29 0.00106 0.00184 -0.00133
Cl30 -0.00077 0.00144 0.00045
Cl31 -0.00024 -0.00042 -0.00048
Cl32 -0.00010 -0.00111 0.00015
Cl33 0.00062 -0.00067 0.00017
Cl34 -0.00037 -0.00025 -0.00074
Cl35 -0.00135 0.00083 0.00010
Cl36 -0.00022 0.00049 0.00080
Ca1 -0.00105 0.00115 0.00070
Ca2 0.00319 -0.00024 -0.00108
Ca3 -0.00029 0.00049 -0.00007
Ca4 0.00058 -0.00094 0.00019
Rb1 -0.00080 -0.00013 0.00010
Rb2 -0.00045 0.00086 -0.00037
Rb3 0.00079 0.00070 -0.00105
Rb4 0.00085 -0.00164 0.00081
Rb5 0.00105 0.00013 0.00139
Rb6 0.00030 -0.00156 -0.00181
Rb7 -0.00040 0.00007 0.00006
Rb8 -0.00065 0.00009 0.00013
Rb9 -0.00500 0.00489 -0.00032
Rb10 -0.00423 -0.00201 -0.00070
Rb11 -0.00087 -0.00121 -0.00009
Rb12 0.00011 0.00056 -0.00041
Sr1 0.00282 -0.00016 0.00014
Sr2 -0.00048 -0.00095 0.00046
Sr3 0.00117 -0.00145 0.00056
Sr4 -0.00043 0.00114 -0.00049
Cd1 0.00087 -0.00073 0.00059
Cd2 0.00033 -0.00136 0.00021
Cd3 -0.00353 0.00137 0.00988
Cd4 -0.00362 0.00198 -0.00877

Cl27 moved by 0.00644 0.01355 0.00000
Cl1 -0.00010 0.00026 0.00053
Cl2 0.00029 0.00035 0.00008
Cl3 0.00010 -0.00043 -0.00036
Cl4 -0.00042 -0.00087 -0.00008
Cl5 0.00202 -0.00043 0.00155
Cl6 -0.00030 -0.00098 0.00055
Cl7 0.00058 0.00085 -0.00012
Cl8 0.00279 -0.00049 -0.00173
Cl9 0.00176 -0.00072 0.00029
Cl10 -0.00069 0.00098 -0.00019
Cl11 -0.00042 0.00043 -0.00098
Cl12 0.00080 0.00060 0.00079
Cl13 -0.00038 0.00040 0.00058
Cl14 0.00060 0.00019 -0.00040
Cl15 0.00013 0.00050 0.00025
Cl16 0.00028 0.00051 -0.00029
Cl17 0.00144 -0.00092 -0.00018
Cl18 0.00023 0.00027 -0.00032
Cl19 0.00103 0.00211 0.00333
Cl20 0.00073 0.00359 -0.00325
Cl21 0.00049 0.00143 0.00010
Cl22 0.00092 0.00071 -0.00010
Cl23 0.00119 -0.00081 -0.00263
Cl24 -0.00021 -0.00022 -0.00047
Cl25 -0.00077 -0.00024 0.00087
Cl26 0.00187 -0.00087 0.00251
Cl27 -0.00988 -0.02065 0.00090
Cl28 0.00019 -0.00007 0.00075
Cl29 -0.00076 0.00320 -0.00369
Cl30 -0.00253 0.00302 0.00259
Cl31 0.00019 0.00079 -0.00016
Cl32 0.00032 0.00020 -0.00023
Cl33 0.00066 -0.00046 0.00041
Cl34 -0.00026 0.00015 -0.00046
Cl35 -0.00147 0.00104 0.00007
Cl36 -0.00022 0.00052 0.00079
Ca1 -0.00133 -0.00090 0.00090
Ca2 -0.00074 0.00009 0.00006
Ca3 -0.00054 -0.00153 -0.00018
Ca4 0.00073 -0.00204 -0.00008
Rb1 -0.00110 -0.00032 0.00050
Rb2 -0.00014 0.00119 -0.00045
Rb3 -0.00163 -0.00209 -0.00106
Rb4 0.00090 -0.00032 0.00082
Rb5 0.00093 -0.00015 0.00181
Rb6 0.00043 -0.00138 -0.00181
Rb7 -0.00009 0.00040 0.00013
Rb8 -0.00096 -0.00008 -0.00031
Rb9 -0.00318 0.00448 -0.00028
Rb10 0.00279 0.00687 -0.00031
Rb11 -0.00073 -0.00102 -0.00012
Rb12 -0.00002 0.00027 -0.00082
Sr1 -0.00097 0.00024 -0.00069
Sr2 -0.00046 -0.00084 0.00048
Sr3 0.00135 -0.00244 0.00087
Sr4 -0.00037 0.00103 -0.00074
Cd1 0.00088 -0.00064 0.00051
Cd2 0.00039 -0.00145 0.00041
Cd3 0.00204 0.00281 -0.00436
Cd4 0.00163 0.00386 0.00336

Cl27 moved by -0.00644 -0.01355 0.00000
Cl1 -0.00020 0.00006 0.00031
Cl2 0.00025 0.00008 0.00032
Cl3 0.00010 -0.00038 -0.00046
Cl4 -0.00022 -0.00021 -0.00014
Cl5 -0.00392 0.00177 -0.00122
Cl6 -0.00026 -0.00085 0.00064
Cl7 0.00039 0.00100 -0.00008
Cl8 -0.00382 0.00212 0.00167
Cl9 -0.00174 0.00054 0.00050
Cl10 -0.00068 0.00097 -0.00014
Cl11 -0.00105 0.00012 -0.00055
Cl12 0.00014 0.00021 0.00037
Cl13 0.00054 -0.00040 0.00065
Cl14 0.00144 -0.00057 -0.00049
Cl15 -0.00001 -0.00006 0.00074
Cl16 0.00020 0.00010 0.00011
Cl17 0.00133 -0.00229 -0.00013
Cl18 0.00026 0.00017 -0.00031
Cl19 0.00030 -0.00578 -0.00441
Cl20 0.00005 -0.00388 0.00434
Cl21 0.00050 0.00141 0.00018
Cl22 0.00064 0.00087 -0.00022
Cl23 -0.00024 0.00102 0.00006
Cl24 -0.00025 -0.00011 -0.00063
Cl25 -0.00052 0.00047 0.00088
Cl26 0.00010 0.00088 -0.00028
Cl27 0.01101 0.02097 -0.00002
Cl28 0.00021 -0.00007 0.00066
Cl29 0.00134 -0.00247 0.00271
Cl30 -0.00043 -0.00300 -0.00313
Cl31 -0.00066 -0.00092 -0.00054
Cl32 -0.00049 -0.00160 0.00023
Cl33 0.00057 -0.00097 -0.00009
Cl34 -0.00045 -0.00051 -0.00099
Cl35 -0.00078 -0.00044 0.00017
Cl36 -0.00020 0.00042 0.00079
Ca1 -0.00083 0.00246 0.00089
Ca2 0.00164 -0.00055 -0.00070
Ca3 -0.00009 0.00181 -0.00032
Ca4 0.00040 0.00085 -0.00002
Rb1 -0.00061 -0.00022 0.00001
Rb2 -0.00061 0.00094 -0.00002
Rb3 0.00187 0.00044 -0.00110
Rb4 -0.00108 -0.00017 0.00076
Rb5 0.00132 0.00000 0.00121
Rb6 0.00007 -0.00148 -0.00151
Rb7 -0.00056 0.00013 -0.00025
Rb8 -0.00046 -0.00002 0.00024
Rb9 0.00149 -0.00372 -0.00031
Rb10 -0.00553 -0.00526 -0.00084
Rb11 -0.00109 -0.00114 -0.00037
Rb12 0.00033 0.00046 -0.00023
Sr1 0.00136 -0.00052 -0.00019
Sr2 -0.00047 -0.00106 0.00051
Sr3 0.00097 0.00022 0.00071
Sr4 -0.00049 0.00124 -0.00025
Cd1 0.00088 -0.00082 0.00060
Cd2 0.00026 -0.00128 0.00000
Cd3 -0.00096 -0.00087 0.00287
Cd4 -0.00128 -0.00014 -0.00325

Cl27 moved by 0.00473 0.00003 0.01423
Cl1 -0.00007 0.00072 -0.00005
Cl2 0.00046 -0.00033 -0.00011
Cl3 0.00014 -0.00027 0.00055
Cl4 -0.00035 -0.00060 0.00152
Cl5 0.01119 0.00041 0.00216
Cl6 -0.00044 -0.00091 0.00179
Cl7 0.00070 0.00095 0.00157
Cl8 -0.00899 0.00085 -0.00033
Cl9 0.00128 -0.00006 -0.00307
Cl10 -0.00063 0.00080 0.00076
Cl11 -0.00068 -0.00031 -0.00132
Cl12 0.00068 0.00094 0.00024
Cl13 0.00005 -0.00004 0.00058
Cl14 0.00096 -0.00012 -0.00050
Cl15 0.00008 -0.00008 0.00181
Cl16 0.00031 0.00003 0.00110
Cl17 0.00134 -0.00166 -0.00239
Cl18 0.00022 0.00016 0.00043
Cl19 0.00152 0.00841 0.00309
Cl20 -0.00089 -0.00908 0.00375
Cl21 0.00046 0.00134 0.00106
Cl22 0.00063 0.00081 0.00158
Cl23 -0.00873 -0.00015 0.00466
Cl24 0.00010 -0.00015 0.00083
Cl25 -0.00077 0.00012 0.00211
Cl26 0.01058 0.00036 0.00917
Cl27 -0.00713 -0.00001 -0.08481
Cl28 0.00016 0.00002 0.00163
Cl29 0.00112 -0.00964 0.00316
Cl30 -0.00274 0.00850 0.00220
Cl31 -0.00026 0.00002 -0.00096
Cl32 -0.00004 -0.00049 -0.00085
Cl33 0.00060 -0.00039 0.00131
Cl34 -0.00034 0.00021 0.00043
Cl35 -0.00110 0.00020 -0.00199
Cl36 -0.00028 0.00050 0.00152
Ca1 -0.00108 -0.00155 0.00229
Ca2 0.00022 -0.00010 0.00160
Ca3 -0.00034 0.00223 0.00076
Ca4 0.00054 -0.00259 0.00090
Rb1 -0.00044 0.00000 -0.00076
Rb2 0.00000 0.00039 -0.00167
Rb3 -0.00014 -0.00127 0.00202
Rb4 -0.00037 0.00017 0.00341
Rb5 0.00146 0.00062 0.00021
Rb6 0.00063 -0.00170 -0.00274
Rb7 -0.00066 0.00109 -0.00160
Rb8 -0.00115 -0.00042 -0.00116
Rb9 0.00057 -0.00111 0.00213
Rb10 -0.00022 0.00205 0.00230
Rb11 -0.00129 -0.00072 -0.00144
Rb12 -0.00016 -0.00044 -0.00190
Sr1 -0.00142 -0.00013 0.00052
Sr2 -0.00040 -0.00099 -0.00251
Sr3 0.00121 0.00085 0.00191
Sr4 -0.00032 0.00098 -0.00248
Cd1 0.00073 -0.00069 -0.00255
Cd2 0.00029 -0.00122 -0.00179
Cd3 -0.00306 0.00174 0.02228
Cd4 0.00628 0.00174 0.02757

Cl27 moved by -0.00473 -0.00003 -0.01423
Cl1 -0.00023 -0.00040 0.00088
Cl2 0.00008 0.00077 0.00052
Cl3 0.00006 -0.00054 -0.00137
Cl4 -0.00031 -0.00048 -0.00181
Cl5 -0.01282 0.00094 -0.00180
Cl6 -0.00012 -0.00092 -0.00060
Cl7 0.00026 0.00090 -0.00177
Cl8 0.00800 0.00079 0.00032
Cl9 -0.00122 -0.00012 0.00386
Cl10 -0.00073 0.00115 -0.00108
Cl11 -0.00078 0.00086 -0.00022
Cl12 0.00026 -0.00013 0.00093
Cl13 0.00011 0.00003 0.00065
Cl14 0.00108 -0.00026 -0.00039
Cl15 0.00004 0.00052 -0.00081
Cl16 0.00018 0.00058 -0.00128
Cl17 0.00143 -0.00155 0.00208
Cl18 0.00027 0.00028 -0.00106
Cl19 -0.00019 -0.01190 -0.00418
Cl20 0.00170 0.00888 -0.00262
Cl21 0.00054 0.00149 -0.00078
Cl22 0.00094 0.00076 -0.00189
Cl23 0.00948 0.00035 -0.00713
Cl24 -0.00057 -0.00018 -0.00193
Cl25 -0.00054 0.00011 -0.00030
Cl26 -0.00885 -0.00038 -0.00716
Cl27 0.00629 -0.00003 0.08500
Cl28 0.00025 -0.00016 -0.00023
Cl29 -0.00054 0.01019 -0.00413
Cl30 -0.00022 -0.00856 -0.00270
Cl31 -0.00022 -0.00013 0.00028
Cl32 -0.00013 -0.00090 0.00083
Cl33 0.00063 -0.00104 -0.00099
Cl34 -0.00037 -0.00056 -0.00188
Cl35 -0.00115 0.00040 0.00222
Cl36 -0.00015 0.00045 0.00006
Ca1 -0.00108 0.00310 -0.00048
Ca2 0.00066 -0.00036 -0.00222
Ca3 -0.00030 -0.00195 -0.00126
Ca4 0.00060 0.00140 -0.00101
Rb1 -0.00127 -0.00055 0.00127
Rb2 -0.00075 0.00173 0.00120
Rb3 0.00039 -0.00040 -0.00416
Rb4 0.00020 -0.00066 -0.00182
Rb5 0.00079 -0.00076 0.00280
Rb6 -0.00013 -0.00115 -0.00059
Rb7 0.00001 -0.00057 0.00148
Rb8 -0.00027 0.00031 0.00109
Rb9 -0.00215 0.00181 -0.00270
Rb10 -0.00217 0.00003 -0.00341
Rb11 -0.00053 -0.00145 0.00094
Rb12 0.00047 0.00118 0.00084
Sr1 0.00184 -0.00015 -0.00143
Sr2 -0.00054 -0.00091 0.00349
Sr3 0.00112 -0.00307 -0.00031
Sr4 -0.00054 0.00129 0.00149
Cd1 0.00103 -0.00076 0.00367
Cd2 0.00036 -0.00151 0.00220
Cd3 0.00502 0.00017 -0.02626
Cd4 -0.00522 0.00199 -0.02436

Cl28 moved by 0.01500 0.00000 0.00000
Cl1 -0.00016 0.00009 0.00047
Cl2 0.00024 0.00029 0.00016
Cl3 0.00049 -0.00049 -0.00030
Cl4 0.00015 -0.00073 -0.00005
Cl5 -0.00089 0.00064 0.00024
Cl6 0.00195 0.00201 -0.00001
Cl7 0.00100 0.00112 -0.00004
Cl8 -0.00043 0.00085 0.00006
Cl9 0.00001 -0.00008 0.00042
Cl10 0.00056 0.00097 -0.00017
Cl11 -0.00098 0.00035 -0.00076
Cl12 0.00084 0.00040 0.00058
Cl13 0.00004 -0.00024 0.00085
Cl14 0.00093 0.00005 -0.00021
Cl15 0.00055 0.00043 0.00043
Cl16 0.00073 0.00013 -0.00015
Cl17 0.00138 -0.00160 -0.00014
Cl18 0.00234 -0.00254 0.00016
Cl19 0.00065 -0.00192 -0.00061
Cl20 0.00038 -0.00007 0.00062
Cl21 0.00088 0.00147 0.00003
Cl22 0.00007 0.00003 0.00057
Cl23 0.00047 0.00029 -0.00148
Cl24 0.00188 -0.00293 -0.00093
Cl25 -0.00125 0.00071 0.00154
Cl26 0.00081 -0.00022 0.00088
Cl27 0.00026 -0.00009 0.00040
Cl28 -0.00793 -0.00021 0.00057
Cl29 0.00060 0.00037 -0.00050
Cl30 -0.00174 -0.00006 -0.00023
Cl31 -0.00019 -0.00002 -0.00042
Cl32 -0.00005 -0.00073 -0.00008
Cl33 -0.00011 0.00012 -0.00063
Cl34 -0.00091 -0.00089 -0.00141
Cl35 -0.00114 0.00029 0.00012
Cl36 0.00190 0.00330 0.00124
Ca1 -0.00071 0.00072 0.00115
Ca2 0.00076 -0.00029 -0.00060
Ca3 -0.00062 0.00010 -0.00021
Ca4 0.00094 -0.00052 0.00021
Rb1 -0.00094 -0.00062 0.00027
Rb2 -0.00027 0.00052 -0.00021
Rb3 0.00009 -0.00084 -0.00108
Rb4 -0.00010 -0.00024 0.00071
Rb5 0.00062 -0.00004 0.00300
Rb6 0.00025 -0.00148 -0.00269
Rb7 -0.00024 0.00079 -0.00006
Rb8 -0.00081 0.00031 -0.00005
Rb9 -0.00076 0.00034 -0.00030
Rb10 -0.00119 0.00105 -0.00050
Rb11 -0.00112 -0.00097 -0.00141
Rb12 0.00016 0.00025 0.00045
Sr1 -0.00011 -0.00017 -0.00049
Sr2 0.00154 -0.00062 0.00062
Sr3 0.00085 -0.00109 0.00081
Sr4 0.00166 0.00076 -0.00062
Cd1 -0.00187 -0.00069 0.00008
Cd2 -0.00238 -0.00139 0.00069
Cd3 0.00094 0.00106 -0.00113
Cd4 -0.00004 0.00193 0.00009

Cl28 moved by -0.01500 0.00000 0.00000
Cl1 -0.00014 0.00023 0.00037
Cl2 0.00029 0.00015 0.00025
Cl3 -0.00029 -0.00029 -0.00052
Cl4 -0.00079 -0.00034 -0.00018
Cl5 -0.00098 0.00072 0.00009
Cl6 -0.00249 -0.00379 0.00118
Cl7 -0.00004 0.00073 -0.00016
Cl8 -0.00056 0.00079 -0.00012
Cl9 0.00002 -0.00010 0.00037
Cl10 -0.00192 0.00098 -0.00016
Cl11 -0.00048 0.00020 -0.00077
Cl12 0.00010 0.00040 0.00059
Cl13 0.00012 0.00023 0.00038
Cl14 0.00112 -0.00043 -0.00068
Cl15 -0.00044 0.00001 0.00056
Cl16 -0.00024 0.00048 -0.00003
Cl17 0.00139 -0.00161 -0.00016
Cl18 -0.00183 0.00292 -0.00078
Cl19 0.00067 -0.00177 -0.00054
Cl20 0.00041 -0.00024 0.00053
Cl21 0.00011 0.00133 0.00025
Cl22 0.00151 0.00153 -0.00087
Cl23 0.00046 -0.00008 -0.00108
Cl24 -0.00237 0.00266 -0.00016
Cl25 -0.00006 -0.00048 0.00020
Cl26 0.00115 0.00022 0.00134
Cl27 0.00027 -0.00007 0.00050
Cl28 0.00837 0.00007 0.00080
Cl29 -0.00004 0.00037 -0.00052
Cl30 -0.00123 0.00009 -0.00026
Cl31 -0.00028 -0.00010 -0.00027
Cl32 -0.00012 -0.00067 0.00007
Cl33 0.00135 -0.00154 0.00093
Cl34 0.00019 0.00054 -0.00004
Cl35 -0.00111 0.00031 0.00011
Cl36 -0.00236 -0.00241 0.00033
Ca1 -0.00145 0.00084 0.00064
Ca2 0.00013 -0.00016 -0.00005
Ca3 -0.00002 0.00017 -0.00030
Ca4 0.00020 -0.00068 -0.00030
Rb1 -0.00077 0.00007 0.00024
Rb2 -0.00047 0.00159 -0.00026
Rb3 0.00013 -0.00084 -0.00107
Rb4 -0.00009 -0.00024 0.00088
Rb5 0.00167 -0.00011 -0.00001
Rb6 0.00032 -0.00137 -0.00057
Rb7 -0.00041 -0.00026 -0.00006
Rb8 -0.00061 -0.00041 -0.00002
Rb9 -0.00082 0.00034 -0.00029
Rb10 -0.00119 0.00105 -0.00063
Rb11 -0.00077 -0.00119 0.00087
Rb12 0.00007 0.00048 -0.00144
Sr1 0.00050 -0.00011 -0.00040
Sr2 -0.00248 -0.00156 0.00037
Sr3 0.00148 -0.00114 0.00078
Sr4 -0.00253 0.00177 -0.00035
Cd1 0.00363 -0.00077 0.00102
Cd2 0.00304 -0.00132 -0.00027
Cd3 0.00023 0.00094 -0.00057
Cd4 0.00047 0.00184 0.00021

Cl28 moved by 0.00644 0.01355 0.00000
Cl1 -0.00010 0.00075 0.00022
Cl2 0.00019 0.00088 -0.00004
Cl3 0.00032 0.00661 -0.00022
Cl4 -0.00011 -0.00048 -0.00047
Cl5 -0.00122 0.00066 -0.00004
Cl6 0.00526 0.00208 -0.00038
Cl7 0.00074 0.00117 0.00025
Cl8 -0.00013 0.00082 0.00035
Cl9 0.00007 -0.00010 0.00023
Cl10 -0.00015 -0.00086 -0.00012
Cl11 -0.00076 -0.00051 -0.00076
Cl12 0.00063 0.00011 0.00058
Cl13 -0.00027 -0.00010 0.00047
Cl14 0.00129 -0.00008 -0.00007
Cl15 0.00030 0.00049 0.00010
Cl16 0.00039 0.00040 0.00022
Cl17 0.00142 -0.00157 0.00005
Cl18 -0.00329 0.00073 -0.00069
Cl19 0.00070 -0.00117 -0.00041
Cl20 0.00033 0.00064 0.00080
Cl21 0.00065 0.00874 0.00005
Cl22 -0.00022 0.00234 -0.00403
Cl23 0.00082 0.00018 -0.00158
Cl24 -0.00387 0.00035 -0.00042
Cl25 -0.00030 0.00185 0.00515
Cl26 0.00052 -0.00011 0.00126
Cl27 0.00025 -0.00008 0.00052
Cl28 -0.00345 -0.10858 0.00031
Cl29 0.00042 0.00000 -0.00049
Cl30 -0.00167 -0.00097 -0.00023
Cl31 0.00005 -0.00004 -0.00065
Cl32 -0.00028 -0.00072 0.00024
Cl33 0.00113 0.00166 -0.00449
Cl34 -0.00133 0.00108 0.00269
Cl35 -0.00119 0.00028 -0.00007
Cl36 0.00527 0.00348 0.00140
Ca1 -0.00137 0.00086 -0.00069
Ca2 0.00014 -0.00003 0.00132
Ca3 -0.00046 -0.00008 0.00001
Ca4 0.00121 -0.00031 0.00188
Rb1 -0.00175 -0.00172 0.00028
Rb2 -0.00091 -0.00037 -0.00024
Rb3 0.00009 -0.00113 -0.00111
Rb4 -0.00011 0.00002 0.00073
Rb5 0.00108 0.00191 0.00223
Rb6 0.00011 0.00062 -0.00195
Rb7 0.00030 -0.00072 -0.00009
Rb8 0.00011 -0.00120 -0.00002
Rb9 -0.00077 0.00012 -0.00030
Rb10 -0.00118 0.00130 -0.00055
Rb11 -0.00092 0.00101 -0.00088
Rb12 0.00005 0.00242 -0.00022
Sr1 0.00004 -0.00032 -0.00069
Sr2 0.00068 0.04141 0.00141
Sr3 0.00104 -0.00124 0.00052
Sr4 0.00006 0.03905 0.00012
Cd1 -0.00031 -0.00191 0.00045
Cd2 -0.00085 -0.00265 0.00047
Cd3 0.00119 0.00123 -0.00278
Cd4 0.00011 0.00174 0.00033

Cl28 moved by -0.00644 -0.01355 0.00000
Cl1 -0.00020 -0.00043 0.00061
Cl2 0.00035 -0.00045 0.00045
Cl3 -0.00012 -0.00751 -0.00060
Cl4 -0.00053 -0.00061 0.00023
Cl5 -0.00065 0.00069 0.00037
Cl6 -0.00575 -0.00386 0.00155
Cl7 0.00022 0.00067 -0.00044
Cl8 -0.00087 0.00081 -0.00040
Cl9 -0.00004 -0.00008 0.00056
Cl10 -0.00121 0.00281 -0.00020
Cl11 -0.00070 0.00106 -0.00078
Cl12 0.00031 0.00070 0.00058
Cl13 0.00043 0.00010 0.00077
Cl14 0.00076 -0.00029 -0.00082
Cl15 -0.00018 -0.00004 0.00091
Cl16 0.00009 0.00022 -0.00042
Cl17 0.00135 -0.00163 -0.00035
Cl18 0.00378 -0.00025 0.00006
Cl19 0.00062 -0.00252 -0.00073
Cl20 0.00046 -0.00095 0.00036
Cl21 0.00034 -0.00581 0.00022
Cl22 0.00178 -0.00078 0.00369
Cl23 0.00011 0.00002 -0.00098
Cl24 0.00341 -0.00072 -0.00068
Cl25 -0.00100 -0.00162 -0.00336
Cl26 0.00144 0.00010 0.00096
Cl27 0.00027 -0.00009 0.00038
Cl28 0.00380 0.10831 0.00110
Cl29 0.00015 0.00074 -0.00052
Cl30 -0.00131 0.00100 -0.00027
Cl31 -0.00053 -0.00008 -0.00003
Cl32 0.00011 -0.00068 -0.00025
Cl33 0.00010 -0.00310 0.00487
Cl34 0.00063 -0.00141 -0.00416
Cl35 -0.00106 0.00032 0.00030
Cl36 -0.00577 -0.00258 0.00016
Ca1 -0.00079 0.00069 0.00248
Ca2 0.00076 -0.00042 -0.00196
Ca3 -0.00018 0.00035 -0.00051
Ca4 -0.00008 -0.00090 -0.00199
Rb1 0.00004 0.00117 0.00022
Rb2 0.00017 0.00248 -0.00022
Rb3 0.00013 -0.00055 -0.00105
Rb4 -0.00008 -0.00049 0.00085
Rb5 0.00121 -0.00205 0.00076
Rb6 0.00042 -0.00346 -0.00134
Rb7 -0.00094 0.00124 -0.00004
Rb8 -0.00153 0.00110 -0.00004
Rb9 -0.00081 0.00057 -0.00029
Rb10 -0.00121 0.00080 -0.00058
Rb11 -0.00095 -0.00317 0.00035
Rb12 0.00022 -0.00169 -0.00080
Sr1 0.00034 0.00004 -0.00019
Sr2 -0.00177 -0.04061 -0.00036
Sr3 0.00129 -0.00100 0.00107
Sr4 -0.00070 -0.03936 -0.00116
Cd1 0.00205 0.00050 0.00066
Cd2 0.00153 -0.00012 -0.00006
Cd3 -0.00001 0.00078 0.00108
Cd4 0.00033 0.00203 -0.00004

Cl28 moved by 0.00473 0.00003 0.01423
Cl1 -0.00021 -0.00011 0.00080
Cl2 0.00032 -0.00001 0.00053
Cl3 0.00013 -0.00021 -0.00079
Cl4 -0.00002 -0.00078 -0.00046
Cl5 -0.00067 0.00060 0.00058
Cl6 -0.00026 -0.00064 -0.00046
Cl7 0.00085 0.00118 -0.00058
Cl8 -0.00028 0.00089 0.00043
Cl9 -0.00003 -0.00014 0.00122
Cl10 -0.00028 0.00096 -0.00093
Cl11 -0.00080 0.00030 -0.00005
Cl12 0.00060 0.00038 0.00104
Cl13 0.00032 -0.00032 0.00099
Cl14 0.00123 0.00012 -0.00005
Cl15 0.00003 0.00010 0.00003
Cl16 0.00021 0.00042 -0.00053
Cl17 0.00141 -0.00155 0.00067
Cl18 0.00144 -0.00119 -0.00104
Cl19 0.00069 -0.00160 -0.00025
Cl20 0.00034 0.00012 0.00095
Cl21 0.00072 0.00164 -0.00032
Cl22 0.00099 -0.00254 0.00175
Cl23 0.00014 -0.00004 -0.00103
Cl24 -0.00026 -0.00052 -0.00161
Cl25 -0.00044 0.00283 0.00256
Cl26 0.00069 0.00015 0.00137
Cl27 0.00026 -0.00004 0.00137
Cl28 -0.00247 -0.00068 -0.00757
Cl29 0.00038 0.00029 -0.00005
Cl30 -0.00158 0.00006 0.00046
Cl31 -0.00041 -0.00011 0.00004
Cl32 -0.00024 -0.00065 0.00042
Cl33 -0.00018 -0.00378 0.00164
Cl34 -0.00095 0.00211 0.00042
Cl35 -0.00108 0.00025 0.00092
Cl36 0.00131 0.00202 0.00006
Ca1 -0.00118 0.00037 -0.00064
Ca2 0.00081 0.00012 -0.00208
Ca3 -0.00045 0.00022 -0.00081
Ca4 0.00043 -0.00022 -0.00162
Rb1 -0.00086 -0.00037 0.00057
Rb2 -0.00034 0.00087 -0.00004
Rb3 0.00010 -0.00086 -0.00163
Rb4 -0.00022 -0.00023 0.00010
Rb5 0.00243 0.00009 0.00178
Rb6 -0.00073 -0.00130 -0.00157
Rb7 -0.00028 0.00041 0.00018
Rb8 -0.00076 0.00006 0.00023
Rb9 -0.00078 0.00035 -0.00077
Rb10 -0.00107 0.00105 -0.00120
Rb11 -0.00217 -0.00103 -0.00041
Rb12 0.00109 0.00032 0.00033
Sr1 0.00011 -0.00025 -0.00105
Sr2 0.00024 -0.00024 0.00325
Sr3 0.00103 -0.00117 0.00014
Sr4 0.00013 0.00183 0.00230
Cd1 0.00057 -0.00077 0.00175
Cd2 -0.00109 -0.00141 0.00173
Cd3 0.00092 0.00066 -0.00259
Cd4 0.00017 0.00197 -0.00052

Cl28 moved by -0.00473 -0.00003 -0.01423
Cl1 -0.00009 0.00043 0.00004
Cl2 0.00021 0.00045 -0.00012
Cl3 0.00007 -0.00057 -0.00003
Cl4 -0.00063 -0.00030 0.00025
Cl5 -0.00120 0.00075 -0.00024
Cl6 -0.00032 -0.00120 0.00165
Cl7 0.00012 0.00066 0.00037
Cl8 -0.00071 0.00075 -0.00049
Cl9 0.00006 -0.00004 -0.00043
Cl10 -0.00108 0.00099 0.00060
Cl11 -0.00066 0.00025 -0.00148
Cl12 0.00035 0.00043 0.00012
Cl13 -0.00017 0.00032 0.00025
Cl14 0.00082 -0.00051 -0.00083
Cl15 0.00009 0.00034 0.00095
Cl16 0.00028 0.00019 0.00035
Cl17 0.00136 -0.00166 -0.00098
Cl18 -0.00096 0.00163 0.00040
Cl19 0.00063 -0.00210 -0.00090
Cl20 0.00044 -0.00043 0.00021
Cl21 0.00027 0.00116 0.00060
Cl22 0.00057 0.00418 -0.00209
Cl23 0.00078 0.00024 -0.00153
Cl24 -0.00019 0.00019 0.00051
Cl25 -0.00085 -0.00255 -0.00079
Cl26 0.00126 -0.00015 0.00085
Cl27 0.00027 -0.00013 -0.00047
Cl28 0.00290 0.00054 0.00896
Cl29 0.00018 0.00045 -0.00097
Cl30 -0.00139 -0.00004 -0.00096
Cl31 -0.00006 -0.00001 -0.00073
Cl32 0.00007 -0.00075 -0.00042
Cl33 0.00138 0.00230 -0.00131
Cl34 0.00025 -0.00250 -0.00188
Cl35 -0.00117 0.00036 -0.00069
Cl36 -0.00173 -0.00108 0.00154
Ca1 -0.00098 0.00120 0.00244
Ca2 0.00008 -0.00057 0.00144
Ca3 -0.00019 0.00006 0.00032
Ca4 0.00071 -0.00097 0.00152
Rb1 -0.00085 -0.00018 -0.00005
Rb2 -0.00041 0.00125 -0.00043
Rb3 0.00012 -0.00083 -0.00052
Rb4 0.00003 -0.00024 0.00148
Rb5 -0.00016 -0.00024 0.00122
Rb6 0.00132 -0.00155 -0.00166
Rb7 -0.00037 0.00012 -0.00029
Rb8 -0.00066 -0.00016 -0.00030
Rb9 -0.00080 0.00034 0.00018
Rb10 -0.00131 0.00105 0.00007
Rb11 0.00025 -0.00113 -0.00018
Rb12 -0.00081 0.00041 -0.00135
Sr1 0.00028 -0.00003 0.00017
Sr2 -0.00118 -0.00194 -0.00227
Sr3 0.00130 -0.00106 0.00144
Sr4 -0.00100 0.00071 -0.00328
Cd1 0.00119 -0.00070 -0.00064
Cd2 0.00175 -0.00131 -0.00131
Cd3 0.00027 0.00133 0.00089
Cd4 0.00027 0.00180 0.00081

Cl29 moved by 0.01500 0.00000 0.00000
Cl1 0.00030 0.00014 0.00053
Cl2 0.00026 0.00016 0.00016
Cl3 0.00006 -0.00028 -0.00035
Cl4 -0.00116 0.00033 0.00121
Cl5 0.00353 0.00524 -0.00083
Cl6 -0.00045 -0.00116 0.00034
Cl7 0.00047 0.00091 -0.00014
Cl8 -0.00067 0.00104 -0.00026
Cl9 0.00055 -0.00027 0.00046
Cl10 -0.00096 0.00088 -0.00014
Cl11 0.00050 0.00027 -0.00071
Cl12 0.00079 0.00040 0.00057
Cl13 0.00012 -0.00003 0.00054
Cl14 0.00253 -0.00255 -0.00007
Cl15 0.00006 0.00021 0.00054
Cl16 -0.00028 0.00080 -0.00062
Cl17 0.00178 -0.00179 -0.00022
Cl18 0.00029 0.00025 -0.00039
Cl19 0.00059 -0.00185 -0.00063
Cl20 0.00037 -0.00026 0.00063
Cl21 0.00048 0.00148 0.00009
Cl22 0.00131 0.00096 -0.00009
Cl23 0.00494 -0.00443 -0.00233
Cl24 -0.00015 -0.00013 -0.00045
Cl25 -0.00066 0.00012 0.00084
Cl26 0.00105 -0.00004 0.00121
Cl27 -0.00052 -0.00088 0.00161
Cl28 0.00052 -0.00007 0.00070
Cl29 -0.01301 0.00037 -0.00002
Cl30 -0.00179 0.00010 -0.00024
Cl31 -0.00026 0.00015 -0.00014
Cl32 0.00145 0.00176 0.00040
Cl33 0.00060 -0.00071 0.00015
Cl34 0.00008 0.00005 -0.00081
Cl35 -0.00169 -0.00039 -0.00050
Cl36 -0.00033 0.00027 0.00100
Ca1 -0.00342 0.00079 0.00131
Ca2 -0.00273 -0.00022 -0.00086
Ca3 -0.00058 0.00018 -0.00021
Ca4 0.00091 -0.00067 0.00020
Rb1 -0.00083 -0.00028 0.00025
Rb2 -0.00030 0.00164 -0.00015
Rb3 0.00021 -0.00142 -0.00099
Rb4 0.00013 -0.00019 0.00156
Rb5 0.00174 -0.00011 0.00198
Rb6 0.00025 -0.00143 -0.00159
Rb7 -0.00034 0.00026 -0.00007
Rb8 -0.00077 -0.00042 -0.00010
Rb9 -0.00087 0.00072 -0.00035
Rb10 -0.00081 0.00118 -0.00125
Rb11 -0.00075 -0.00119 -0.00114
Rb12 0.00015 0.00037 -0.00061
Sr1 -0.00009 -0.00011 -0.00047
Sr2 -0.00075 -0.00097 0.00047
Sr3 0.00356 -0.00105 0.00078
Sr4 -0.00071 0.00110 -0.00043
Cd1 0.00128 -0.00065 0.00020
Cd2 0.00066 -0.00129 0.00044
Cd3 0.00097 0.00091 -0.00116
Cd4 0.00242 0.00177 0.00011

Cl29 moved by -0.01500 0.00000 0.00000
Cl1 -0.00060 0.00020 0.00030
Cl2 0.00028 0.00028 0.00025
Cl3 0.00013 -0.00053 -0.00047
Cl4 0.00050 -0.00143 -0.00148
Cl5 -0.00538 -0.00379 0.00115
Cl6 -0.00011 -0.00067 0.00085
Cl7 0.00049 0.00093 -0.00006
Cl8 -0.00033 0.00060 0.00020
Cl9 -0.00051 0.00009 0.00032
Cl10 -0.00041 0.00107 -0.00018
Cl11 -0.00196 0.00028 -0.00082
Cl12 0.00015 0.00040 0.00059
Cl13 0.00004 0.00003 0.00069
Cl14 -0.00047 0.00213 -0.00081
Cl15 0.00006 0.00023 0.00045
Cl16 0.00077 -0.00018 0.00042
Cl17 0.00099 -0.00142 -0.00009
Cl18 0.00020 0.00019 -0.00024
Cl19 0.00074 -0.00184 -0.00052
Cl20 0.00041 -0.00005 0.00053
Cl21 0.00051 0.00136 0.00018
Cl22 0.00025 0.00062 -0.00023
Cl23 -0.00404 0.00472 -0.00021
Cl24 -0.00032 -0.00020 -0.00065
Cl25 -0.00064 0.00011 0.00091
Cl26 0.00091 0.00003 0.00101
Cl27 0.00105 0.00069 -0.00066
Cl28 -0.00012 -0.00006 0.00071
Cl29 0.01360 0.00029 -0.00100
Cl30 -0.00118 -0.00007 -0.00026
Cl31 -0.00021 -0.00027 -0.00054
Cl32 -0.00163 -0.00320 -0.00042
Cl33 0.00062 -0.00072 0.00017
Cl34 -0.00079 -0.00040 -0.00065
Cl35 -0.00057 0.00100 0.00075
Cl36 -0.00009 0.00068 0.00059
Ca1 0.00125 0.00078 0.00049
Ca2 0.00363 -0.00024 0.00022
Ca3 -0.00006 0.00010 -0.00029
Ca4 0.00022 -0.00053 -0.00030
Rb1 -0.00088 -0.00027 0.00026
Rb2 -0.00045 0.00048 -0.00032
Rb3 0.00002 -0.00026 -0.00116
Rb4 -0.00025 -0.00029 -0.00004
Rb5 0.00043 -0.00004 0.00113
Rb6 0.00025 -0.00143 -0.00174
Rb7 -0.00030 0.00026 -0.00005
Rb8 -0.00065 0.00031 0.00003
Rb9 -0.00071 -0.00003 -0.00023
Rb10 -0.00164 0.00092 0.00006
Rb11 -0.00102 -0.00097 0.00070
Rb12 0.00016 0.00037 -0.00045
Sr1 0.00048 -0.00017 -0.00041
Sr2 -0.00018 -0.00093 0.00052
Sr3 -0.00123 -0.00098 0.00080
Sr4 -0.00015 0.00118 -0.00056
Cd1 0.00048 -0.00081 0.00092
Cd2 0.00000 -0.00143 -0.00002
Cd3 0.00022 0.00108 -0.00055
Cd4 -0.00199 0.00179 0.00018

Cl29 moved by 0.00644 0.01355 0.00000
Cl1 0.00000 0.00703 0.00054
Cl2 0.00031 0.00091 0.00044
Cl3 -0.00003 0.00081 -0.00004
Cl4 0.00081 0.00320 0.01009
Cl5 0.01083 0.00684 -0.00198
Cl6 -0.00091 -0.00110 0.00076
Cl7 0.00045 0.00087 -0.00008
Cl8 0.00000 0.00084 -0.00042
Cl9 0.00031 -0.00015 -0.00010
Cl10 -0.00088 -0.00050 -0.00019
Cl11 -0.00020 -0.00131 -0.00075
Cl12 0.00060 0.00001 0.00065
Cl13 -0.00017 0.00001 0.00091
Cl14 -0.00210 0.00065 -0.00105
Cl15 0.00005 0.00022 0.00048
Cl16 0.00058 0.00199 -0.00454
Cl17 0.00151 -0.00150 0.00043
Cl18 0.00060 0.00024 -0.00073
Cl19 0.00062 -0.00032 -0.00062
Cl20 0.00047 0.00095 0.00027
Cl21 0.00044 0.00231 -0.00015
Cl22 0.00095 0.00092 0.00039
Cl23 -0.00749 0.00231 0.00006
Cl24 0.00035 -0.00020 0.00001
Cl25 -0.00062 0.00010 0.00078
Cl26 0.00045 -0.00011 0.00065
Cl27 -0.00141 0.00305 -0.00812
Cl28 0.00034 -0.00045 0.00062
Cl29 -0.00543 -0.08983 -0.00062
Cl30 -0.00154 -0.00123 -0.00018
Cl31 0.00010 0.00011 0.00011
Cl32 0.00445 0.00235 0.00105
Cl33 0.00067 -0.00070 0.00035
Cl34 -0.00011 0.00009 -0.00134
Cl35 -0.00216 0.00196 0.00404
Cl36 -0.00064 0.00043 0.00051
Ca1 -0.00213 0.00027 0.00105
Ca2 -0.00093 -0.00074 -0.00058
Ca3 -0.00043 -0.00018 -0.00069
Ca4 0.00024 -0.00040 -0.00199
Rb1 -0.00085 -0.00057 0.00027
Rb2 0.00018 -0.00031 -0.00017
Rb3 -0.00036 -0.00276 -0.00105
Rb4 0.00059 0.00204 0.00074
Rb5 0.00079 0.00224 0.00210
Rb6 0.00025 -0.00110 -0.00162
Rb7 -0.00033 -0.00012 -0.00004
Rb8 -0.00156 -0.00179 0.00001
Rb9 0.00003 -0.00113 -0.00040
Rb10 -0.00133 0.00334 -0.00150
Rb11 -0.00051 0.00112 0.00002
Rb12 0.00016 0.00073 -0.00055
Sr1 0.00012 -0.00023 -0.00018
Sr2 -0.00065 -0.00112 0.00023
Sr3 0.00224 0.02683 0.00011
Sr4 -0.00057 0.00078 -0.00002
Cd1 0.00182 -0.00014 -0.00224
Cd2 0.00094 -0.00103 0.00237
Cd3 0.00002 0.00151 0.00161
Cd4 0.00107 0.03192 0.00026

Cl29 moved by -0.00644 -0.01355 0.00000
Cl1 -0.00030 -0.00679 0.00030
Cl2 0.00023 -0.00047 -0.00004
Cl3 0.00023 -0.00161 -0.00078
Cl4 -0.00144 -0.00424 -0.01015
Cl5 -0.01243 -0.00534 0.00225
Cl6 0.00034 -0.00073 0.00042
Cl7 0.00051 0.00097 -0.00012
Cl8 -0.00099 0.00079 0.00036
Cl9 -0.00027 -0.00004 0.00087
Cl10 -0.00049 0.00245 -0.00013
Cl11 -0.00126 0.00186 -0.00078
Cl12 0.00034 0.00080 0.00051
Cl13 0.00033 -0.00001 0.00033
Cl14 0.00415 -0.00100 0.00016
Cl15 0.00007 0.00022 0.00052
Cl16 -0.00010 -0.00138 0.00440
Cl17 0.00126 -0.00170 -0.00073
Cl18 -0.00011 0.00020 0.00010
Cl19 0.00069 -0.00343 -0.00053
Cl20 0.00031 -0.00125 0.00088
Cl21 0.00056 0.00053 0.00043
Cl22 0.00062 0.00065 -0.00070
Cl23 0.00836 -0.00213 -0.00261
Cl24 -0.00081 -0.00013 -0.00110
Cl25 -0.00068 0.00014 0.00097
Cl26 0.00150 0.00010 0.00157
Cl27 0.00190 -0.00319 0.00891
Cl28 0.00006 0.00030 0.00078
Cl29 0.00592 0.09003 -0.00047
Cl30 -0.00143 0.00125 -0.00031
Cl31 -0.00057 -0.00023 -0.00080
Cl32 -0.00469 -0.00381 -0.00108
Cl33 0.00055 -0.00072 -0.00004
Cl34 -0.00061 -0.00044 -0.00012
Cl35 -0.00008 -0.00135 -0.00382
Cl36 0.00021 0.00052 0.00108
Ca1 -0.00001 0.00129 0.00074
Ca2 0.00179 0.00032 -0.00007
Ca3 -0.00021 0.00045 0.00019
Ca4 0.00090 -0.00080 0.00189
Rb1 -0.00086 0.00002 0.00024
Rb2 -0.00093 0.00243 -0.00030
Rb3 0.00058 0.00107 -0.00109
Rb4 -0.00075 -0.00252 0.00081
Rb5 0.00143 -0.00240 0.00095
Rb6 0.00025 -0.00175 -0.00170
Rb7 -0.00031 0.00065 -0.00008
Rb8 0.00014 0.00169 -0.00008
Rb9 -0.00162 0.00182 -0.00018
Rb10 -0.00108 -0.00125 0.00034
Rb11 -0.00128 -0.00328 -0.00048
Rb12 0.00015 0.00001 -0.00050
Sr1 0.00027 -0.00005 -0.00070
Sr2 -0.00028 -0.00078 0.00076
Sr3 0.00021 -0.03128 0.00154
Sr4 -0.00029 0.00149 -0.00097
Cd1 -0.00005 -0.00131 0.00334
Cd2 -0.00029 -0.00171 -0.00196
Cd3 0.00116 0.00050 -0.00331
Cd4 -0.00083 -0.02545 0.00005

Cl29 moved by 0.00473 0.00003 0.01423
Cl1 -0.00011 0.00004 0.00001
Cl2 0.00030 0.00038 0.00053
Cl3 0.00002 0.00000 0.00001
Cl4 0.00035 0.00380 0.00409
Cl5 -0.00075 0.00117 -0.00126
Cl6 -0.00065 -0.00075 0.00085
Cl7 0.00044 0.00097 0.00073
Cl8 -0.00086 0.00067 0.00023
Cl9 0.00039 -0.00036 0.00004
Cl10 -0.00077 0.00086 0.00053
Cl11 -0.00038 0.00028 -0.00151
Cl12 0.00058 0.00043 0.00104
Cl13 -0.00006 0.00005 0.00099
Cl14 0.00207 -0.00151 -0.00114
Cl15 0.00007 0.00015 0.00134
Cl16 -0.00022 -0.00162 0.00079
Cl17 0.00133 -0.00150 -0.00050
Cl18 0.00009 0.00016 0.00007
Cl19 0.00072 -0.00186 -0.00124
Cl20 0.00034 -0.00054 0.00101
Cl21 0.00053 0.00124 0.00047
Cl22 0.00115 0.00104 -0.00053
Cl23 0.00075 -0.00045 -0.00275
Cl24 0.00009 -0.00009 -0.00002
Cl25 -0.00069 0.00007 0.00171
Cl26 0.00130 -0.00008 0.00164
Cl27 0.00078 -0.00401 0.00417
Cl28 0.00031 -0.00006 0.00116
Cl29 -0.00344 -0.00011 -0.01286
Cl30 -0.00161 0.00007 0.00047
Cl31 -0.00003 0.00023 0.00001
Cl32 0.00094 0.00070 -0.00069
Cl33 0.00064 -0.00065 0.00095
Cl34 -0.00043 -0.00031 -0.00115
Cl35 -0.00167 0.00247 0.00094
Cl36 -0.00005 0.00019 0.00114
Ca1 -0.00227 0.00077 0.00235
Ca2 -0.00006 -0.00020 0.00080
Ca3 -0.00042 0.00013 -0.00088
Ca4 0.00049 -0.00106 -0.00143
Rb1 -0.00082 -0.00027 -0.00024
Rb2 -0.00029 0.00119 0.00003
Rb3 0.00022 -0.00092 -0.00084
Rb4 0.00076 -0.00013 0.00156
Rb5 0.00172 -0.00024 0.00259
Rb6 0.00038 -0.00143 -0.00231
Rb7 -0.00035 0.00028 -0.00064
Rb8 -0.00081 -0.00024 0.00028
Rb9 -0.00089 0.00052 0.00000
Rb10 -0.00179 0.00104 -0.00025
Rb11 -0.00171 -0.00108 -0.00011
Rb12 0.00003 0.00036 -0.00123
Sr1 0.00008 -0.00003 -0.00116
Sr2 -0.00056 -0.00107 -0.00020
Sr3 0.00196 -0.00171 0.00384
Sr4 -0.00052 0.00116 -0.00108
Cd1 0.00129 -0.00096 -0.00139
Cd2 0.00027 -0.00096 -0.00117
Cd3 0.00098 0.00129 -0.00275
Cd4 0.00086 0.00246 0.00293

Cl29 moved by -0.00473 -0.00003 -0.01423
Cl1 -0.00019 0.00029 0.00082
Cl2 0.00023 0.00006 -0.00012
Cl3 0.00017 -0.00081 -0.00083
Cl4 -0.00098 -0.00479 -0.00428
Cl5 -0.00117 0.00016 0.00160
Cl6 0.00008 -0.00108 0.00033
Cl7 0.00052 0.00087 -0.00093
Cl8 -0.00013 0.00097 -0.00028
Cl9 -0.00036 0.00018 0.00075
Cl10 -0.00059 0.00109 -0.00085
Cl11 -0.00108 0.00028 -0.00003
Cl12 0.00036 0.00037 0.00012
Cl13 0.00022 -0.00006 0.00025
Cl14 -0.00003 0.00113 0.00024
Cl15 0.00005 0.00029 -0.00034
Cl16 0.00070 0.00221 -0.00097
Cl17 0.00144 -0.00171 0.00020
Cl18 0.00040 0.00027 -0.00070
Cl19 0.00061 -0.00183 0.00010
Cl20 0.00044 0.00024 0.00015
Cl21 0.00046 0.00159 -0.00020
Cl22 0.00042 0.00054 0.00020
Cl23 0.00023 0.00063 0.00018
Cl24 -0.00056 -0.00024 -0.00108
Cl25 -0.00061 0.00017 0.00004
Cl26 0.00066 0.00007 0.00058
Cl27 -0.00026 0.00393 -0.00330
Cl28 0.00010 -0.00008 0.00025
Cl29 0.00403 0.00080 0.01187
Cl30 -0.00136 -0.00004 -0.00097
Cl31 -0.00044 -0.00035 -0.00070
Cl32 -0.00111 -0.00211 0.00069
Cl33 0.00058 -0.00078 -0.00063
Cl34 -0.00028 -0.00005 -0.00031
Cl35 -0.00057 -0.00189 -0.00071
Cl36 -0.00038 0.00075 0.00044
Ca1 0.00010 0.00079 -0.00055
Ca2 0.00095 -0.00027 -0.00145
Ca3 -0.00022 0.00015 0.00038
Ca4 0.00065 -0.00013 0.00133
Rb1 -0.00089 -0.00028 0.00075
Rb2 -0.00045 0.00093 -0.00049
Rb3 0.00000 -0.00075 -0.00132
Rb4 -0.00092 -0.00035 0.00000
Rb5 0.00050 0.00009 0.00046
Rb6 0.00012 -0.00142 -0.00102
Rb7 -0.00030 0.00025 0.00052
Rb8 -0.00061 0.00014 -0.00035
Rb9 -0.00069 0.00017 -0.00059
Rb10 -0.00071 0.00106 -0.00100
Rb11 -0.00002 -0.00108 -0.00028
Rb12 0.00028 0.00037 0.00018
Sr1 0.00031 -0.00026 0.00028
Sr2 -0.00036 -0.00084 0.00120
Sr3 0.00036 -0.00032 -0.00226
Sr4 -0.00034 0.00112 0.00010
Cd1 0.00047 -0.00050 0.00250
Cd2 0.00039 -0.00177 0.00159
Cd3 0.00020 0.00071 0.00105
Cd4 -0.00043 0.00109 -0.00265

Cl30 moved by 0.01500 0.00000 0.00000
Cl1 -0.00015 0.00010 0.00045
Cl2 0.00047 0.00023 0.00011
Cl3 0.00011 -0.00035 -0.00039
Cl4 -0.00033 -0.00054 -0.00008
Cl5 -0.00110 0.00089 0.00039
Cl6 -0.00024 -0.00089 0.00052
Cl7 0.00088 0.00110 -0.00021
Cl8 0.00323 0.00512 0.00090
Cl9 0.00055 -0.00032 0.00031
Cl10 -0.00041 0.00097 -0.00016
Cl11 -0.00034 0.00027 -0.00075
Cl12 0.00172 0.00040 0.00060
Cl13 0.00212 -0.00303 0.00003
Cl14 0.00106 -0.00023 -0.00037
Cl15 0.00044 0.00037 0.00060
Cl16 0.00024 0.00032 -0.00012
Cl17 0.00180 -0.00179 -0.00006
Cl18 0.00026 0.00001 -0.00052
Cl19 0.00065 -0.00195 -0.00063
Cl20 0.00041 -0.00015 0.00065
Cl21 0.00049 0.00149 0.00010
Cl22 0.00078 0.00078 -0.00020
Cl23 0.00054 0.00006 -0.00138
Cl24 -0.00021 -0.00032 -0.00034
Cl25 -0.00137 0.00120 -0.00035
Cl26 0.00502 -0.00453 0.00244
Cl27 -0.00046 -0.00091 -0.00065
Cl28 -0.00005 -0.00015 0.00069
Cl29 -0.00002 0.00045 -0.00054
Cl30 -0.01546 0.00026 0.00027
Cl31 0.00182 0.00288 -0.00068
Cl32 -0.00009 -0.00042 -0.00026
Cl33 -0.00002 0.00007 0.00089
Cl34 -0.00035 -0.00019 -0.00074
Cl35 -0.00185 -0.00066 0.00095
Cl36 -0.00018 0.00050 0.00085
Ca1 -0.00141 0.00082 0.00085
Ca2 0.00015 -0.00020 -0.00025
Ca3 -0.00287 0.00018 -0.00070
Ca4 0.00397 -0.00030 -0.00002
Rb1 -0.00096 -0.00067 0.00025
Rb2 -0.00040 0.00107 -0.00022
Rb3 0.00020 -0.00143 -0.00113
Rb4 0.00037 -0.00022 0.00025
Rb5 0.00112 -0.00007 0.00160
Rb6 0.00010 -0.00152 -0.00053
Rb7 -0.00022 0.00086 -0.00010
Rb8 -0.00068 -0.00006 -0.00003
Rb9 -0.00088 0.00073 -0.00027
Rb10 0.00004 0.00122 -0.00075
Rb11 -0.00091 -0.00108 -0.00031
Rb12 -0.00040 0.00030 -0.00199
Sr1 -0.00271 -0.00017 0.00006
Sr2 -0.00013 -0.00089 0.00077
Sr3 0.00155 -0.00119 0.00058
Sr4 -0.00013 0.00119 -0.00070
Cd1 0.00062 -0.00076 0.00063
Cd2 0.00006 -0.00140 0.00017
Cd3 0.00300 0.00072 -0.00098
Cd4 0.00058 0.00182 0.00048

Cl30 moved by -0.01500 0.00000 0.00000
Cl1 -0.00015 0.00022 0.00039
Cl2 0.00007 0.00023 0.00030
Cl3 0.00009 -0.00046 -0.00043
Cl4 -0.00032 -0.00055 -0.00015
Cl5 -0.00078 0.00047 -0.00005
Cl6 -0.00032 -0.00094 0.00067
Cl7 0.00008 0.00075 0.00000
Cl8 -0.00420 -0.00340 -0.00094
Cl9 -0.00052 0.00014 0.00048
Cl10 -0.00096 0.00098 -0.00016
Cl11 -0.00112 0.00028 -0.00078
Cl12 -0.00077 0.00040 0.00057
Cl13 -0.00195 0.00298 0.00120
Cl14 0.00098 -0.00015 -0.00052
Cl15 -0.00032 0.00008 0.00039
Cl16 0.00025 0.00030 -0.00007
Cl17 0.00097 -0.00142 -0.00024
Cl18 0.00023 0.00043 -0.00011
Cl19 0.00068 -0.00174 -0.00052
Cl20 0.00037 -0.00015 0.00051
Cl21 0.00050 0.00134 0.00018
Cl22 0.00079 0.00080 -0.00011
Cl23 0.00039 0.00014 -0.00118
Cl24 -0.00025 -0.00001 -0.00076
Cl25 0.00005 -0.00098 0.00213
Cl26 -0.00308 0.00461 -0.00024
Cl27 0.00099 0.00073 0.00152
Cl28 0.00046 0.00001 0.00072
Cl29 0.00059 0.00029 -0.00048
Cl30 0.01251 -0.00030 -0.00089
Cl31 -0.00230 -0.00305 0.00001
Cl32 -0.00008 -0.00098 0.00025
Cl33 0.00125 -0.00149 -0.00055
Cl34 -0.00036 -0.00017 -0.00072
Cl35 -0.00042 0.00128 -0.00073
Cl36 -0.00025 0.00045 0.00073
Ca1 -0.00075 0.00074 0.00094
Ca2 0.00075 -0.00026 -0.00039
Ca3 0.00223 0.00011 0.00020
Ca4 -0.00283 -0.00072 -0.00008
Rb1 -0.00075 0.00012 0.00026
Rb2 -0.00035 0.00105 -0.00025
Rb3 0.00002 -0.00025 -0.00103
Rb4 -0.00048 -0.00025 0.00141
Rb5 0.00113 -0.00007 0.00142
Rb6 0.00044 -0.00134 -0.00284
Rb7 -0.00042 -0.00033 -0.00001
Rb8 -0.00074 -0.00004 -0.00004
Rb9 -0.00070 -0.00005 -0.00031
Rb10 -0.00253 0.00088 -0.00026
Rb11 -0.00092 -0.00108 -0.00019
Rb12 0.00067 0.00043 0.00092
Sr1 0.00310 -0.00013 -0.00094
Sr2 -0.00080 -0.00101 0.00021
Sr3 0.00077 -0.00104 0.00101
Sr4 -0.00073 0.00108 -0.00029
Cd1 0.00114 -0.00069 0.00048
Cd2 0.00059 -0.00133 0.00025
Cd3 -0.00182 0.00110 -0.00072
Cd4 -0.00014 0.00195 -0.00018

Cl30 moved by 0.00644 0.01355 0.00000
Cl1 -0.00009 0.00090 0.00021
Cl2 0.00028 0.00638 0.00035
Cl3 0.00007 0.00040 -0.00021
Cl4 -0.00031 -0.00057 0.00005
Cl5 -0.00049 0.00071 0.00059
Cl6 0.00005 -0.00095 0.00030
Cl7 0.00070 0.00101 -0.00072
Cl8 0.01025 0.00725 0.00218
Cl9 0.00033 -0.00016 0.00088
Cl10 -0.00057 0.00033 -0.00009
Cl11 -0.00057 -0.00018 -0.00081
Cl12 0.00099 -0.00113 0.00059
Cl13 -0.00381 0.00129 0.00141
Cl14 0.00077 -0.00019 -0.00072
Cl15 0.00026 0.00036 0.00121
Cl16 0.00028 0.00031 -0.00036
Cl17 0.00145 -0.00153 -0.00073
Cl18 -0.00012 0.00016 -0.00006
Cl19 0.00074 -0.00070 -0.00027
Cl20 0.00039 0.00208 0.00058
Cl21 0.00043 0.00234 -0.00006
Cl22 0.00071 0.00077 -0.00043
Cl23 -0.00009 0.00002 -0.00082
Cl24 -0.00061 -0.00028 -0.00077
Cl25 0.00089 0.00456 -0.00819
Cl26 -0.00688 0.00255 -0.00086
Cl27 -0.00134 0.00319 0.00857
Cl28 0.00003 -0.00105 0.00077
Cl29 0.00023 -0.00087 -0.00050
Cl30 -0.00725 -0.08314 0.00043
Cl31 0.00538 0.00371 -0.00119
Cl32 0.00029 -0.00052 -0.00048
Cl33 0.00136 0.00205 0.00534
Cl34 -0.00041 -0.00014 -0.00048
Cl35 -0.00272 0.00298 -0.00501
Cl36 0.00009 0.00049 0.00110
Ca1 -0.00123 0.00050 0.00136
Ca2 0.00034 -0.00033 -0.00061
Ca3 -0.00137 -0.00040 -0.00046
Ca4 0.00231 0.02347 0.00029
Rb1 -0.00180 -0.00216 0.00015
Rb2 -0.00035 0.00071 -0.00028
Rb3 -0.00038 -0.00286 -0.00110
Rb4 0.00058 0.00218 0.00081
Rb5 0.00113 0.00027 0.00151
Rb6 0.00047 0.00079 -0.00174
Rb7 0.00025 -0.00117 -0.00011
Rb8 -0.00073 -0.00035 -0.00007
Rb9 0.00010 -0.00124 -0.00016
Rb10 -0.00089 0.00352 -0.00012
Rb11 -0.00092 -0.00076 -0.00031
Rb12 -0.00059 0.00250 -0.00143
Sr1 -0.00106 -0.00083 -0.00007
Sr2 0.00024 -0.00067 0.00274
Sr3 0.00084 -0.00092 0.00287
Sr4 0.00014 0.00117 -0.00257
Cd1 0.00077 -0.00078 0.00089
Cd2 0.00026 -0.00152 -0.00028
Cd3 0.00148 0.02417 -0.00079
Cd4 -0.00028 0.00229 -0.00239

Cl30 moved by -0.00644 -0.01355 0.00000
Cl1 -0.00021 -0.00058 0.00063
Cl2 0.00026 -0.00602 0.00005
Cl3 0.00013 -0.00121 -0.00062
Cl4 -0.00033 -0.00052 -0.00028
Cl5 -0.00139 0.00064 -0.00025
Cl6 -0.00061 -0.00088 0.00089
Cl7 0.00026 0.00082 0.00051
Cl8 -0.01099 -0.00546 -0.00217
Cl9 -0.00029 -0.00002 -0.00009
Cl10 -0.00080 0.00162 -0.00023
Cl11 -0.00089 0.00073 -0.00073
Cl12 -0.00005 0.00193 0.00057
Cl13 0.00397 -0.00125 -0.00017
Cl14 0.00127 -0.00018 -0.00016
Cl15 -0.00014 0.00009 -0.00022
Cl16 0.00021 0.00030 0.00018
Cl17 0.00131 -0.00168 0.00043
Cl18 0.00061 0.00028 -0.00056
Cl19 0.00059 -0.00299 -0.00087
Cl20 0.00039 -0.00243 0.00058
Cl21 0.00056 0.00050 0.00034
Cl22 0.00086 0.00081 0.00011
Cl23 0.00101 0.00018 -0.00174
Cl24 0.00015 -0.00005 -0.00033
Cl25 -0.00216 -0.00427 0.00978
Cl26 0.00878 -0.00258 0.00306
Cl27 0.00183 -0.00333 -0.00757
Cl28 0.00038 0.00091 0.00064
Cl29 0.00034 0.00161 -0.00053
Cl30 0.00424 0.08303 -0.00085
Cl31 -0.00595 -0.00390 0.00053
Cl32 -0.00046 -0.00087 0.00047
Cl33 -0.00014 -0.00350 -0.00508
Cl34 -0.00030 -0.00021 -0.00098
Cl35 0.00049 -0.00237 0.00528
Cl36 -0.00052 0.00046 0.00048
Ca1 -0.00093 0.00105 0.00044
Ca2 0.00055 -0.00012 -0.00003
Ca3 0.00076 0.00067 -0.00003
Ca4 -0.00108 -0.02689 -0.00046
Rb1 0.00009 0.00161 0.00037
Rb2 -0.00040 0.00141 -0.00019
Rb3 0.00061 0.00117 -0.00107
Rb4 -0.00073 -0.00266 0.00080
Rb5 0.00112 -0.00041 0.00152
Rb6 0.00006 -0.00364 -0.00162
Rb7 -0.00090 0.00170 -0.00001
Rb8 -0.00069 0.00024 0.00000
Rb9 -0.00168 0.00193 -0.00042
Rb10 -0.00153 -0.00143 -0.00098
Rb11 -0.00090 -0.00140 -0.00018
Rb12 0.00088 -0.00177 0.00035
Sr1 0.00143 0.00058 -0.00081
Sr2 -0.00116 -0.00122 -0.00174
Sr3 0.00149 -0.00131 -0.00129
Sr4 -0.00101 0.00110 0.00160
Cd1 0.00099 -0.00067 0.00022
Cd2 0.00040 -0.00121 0.00069
Cd3 -0.00047 -0.01982 -0.00092
Cd4 0.00071 0.00149 0.00267

Cl30 moved by 0.00473 0.00003 0.01423
Cl1 -0.00019 -0.00003 0.00074
Cl2 0.00039 0.00040 -0.00034
Cl3 0.00007 -0.00016 -0.00006
Cl4 -0.00031 -0.00051 0.00082
Cl5 -0.00074 0.00096 0.00054
Cl6 -0.00048 -0.00094 0.00096
Cl7 0.00040 0.00081 -0.00037
Cl8 0.00182 0.00312 -0.00081
Cl9 -0.00002 0.00008 -0.00001
Cl10 -0.00060 0.00094 0.00027
Cl11 -0.00059 0.00027 -0.00031
Cl12 0.00083 0.00038 -0.00018
Cl13 -0.00020 -0.00007 -0.00037
Cl14 0.00116 -0.00026 -0.00003
Cl15 0.00033 0.00042 0.00023
Cl16 0.00024 0.00027 0.00077
Cl17 0.00171 -0.00184 -0.00056
Cl18 -0.00003 0.00035 -0.00007
Cl19 0.00070 -0.00159 -0.00022
Cl20 0.00032 -0.00014 -0.00004
Cl21 0.00053 0.00121 0.00046
Cl22 0.00080 0.00076 0.00066
Cl23 0.00024 0.00015 -0.00089
Cl24 0.00006 -0.00037 -0.00016
Cl25 -0.00171 -0.00332 0.00337
Cl26 0.00356 -0.00260 0.00054
Cl27 -0.00063 0.00300 0.00279
Cl28 0.00014 -0.00008 0.00140
Cl29 0.00020 0.00046 0.00020
Cl30 -0.00539 0.00035 -0.01310
Cl31 -0.00002 0.00036 -0.00141
Cl32 -0.00031 -0.00088 0.00019
Cl33 0.00093 0.00248 0.00206
Cl34 -0.00038 -0.00015 0.00006
Cl35 -0.00069 -0.00346 0.00194
Cl36 -0.00002 0.00052 0.00119
Ca1 -0.00114 0.00088 0.00032
Ca2 0.00037 -0.00034 -0.00090
Ca3 -0.00065 0.00016 0.00086
Ca4 0.00163 0.00011 0.00402
Rb1 -0.00089 -0.00039 0.00052
Rb2 -0.00037 0.00105 -0.00077
Rb3 0.00009 -0.00112 -0.00084
Rb4 -0.00041 -0.00036 0.00151
Rb5 0.00123 -0.00005 0.00089
Rb6 0.00134 -0.00147 -0.00131
Rb7 -0.00031 0.00045 0.00006
Rb8 -0.00072 -0.00008 -0.00049
Rb9 -0.00080 0.00045 0.00007
Rb10 -0.00105 0.00115 0.00093
Rb11 -0.00102 -0.00107 -0.00091
Rb12 -0.00148 0.00048 -0.00133
Sr1 -0.00115 -0.00017 0.00105
Sr2 -0.00061 -0.00057 -0.00105
Sr3 0.00149 -0.00071 -0.00084
Sr4 -0.00010 0.00074 -0.00214
Cd1 0.00078 -0.00069 -0.00017
Cd2 0.00030 -0.00139 -0.00045
Cd3 0.00126 0.00053 0.00208
Cd4 0.00010 0.00152 -0.00141

Cl30 moved by -0.00473 -0.00003 -0.01423
Cl1 -0.00011 0.00035 0.00009
Cl2 0.00014 0.00005 0.00075
Cl3 0.00012 -0.00065 -0.00076
Cl4 -0.00033 -0.00057 -0.00105
Cl5 -0.00113 0.00040 -0.00021
Cl6 -0.00008 -0.00088 0.00023
Cl7 0.00057 0.00104 0.00017
Cl8 -0.00283 -0.00148 0.00073
Cl9 0.00006 -0.00026 0.00078
Cl10 -0.00077 0.00101 -0.00059
Cl11 -0.00087 0.00028 -0.00123
Cl12 0.00012 0.00042 0.00134
Cl13 0.00034 0.00008 0.00161
Cl14 0.00088 -0.00012 -0.00086
Cl15 -0.00022 0.00002 0.00076
Cl16 0.00024 0.00034 -0.00095
Cl17 0.00106 -0.00137 0.00025
Cl18 0.00052 0.00009 -0.00056
Cl19 0.00062 -0.00210 -0.00092
Cl20 0.00047 -0.00016 0.00119
Cl21 0.00046 0.00163 -0.00019
Cl22 0.00077 0.00081 -0.00097
Cl23 0.00069 0.00005 -0.00167
Cl24 -0.00052 0.00005 -0.00093
Cl25 0.00043 0.00360 -0.00162
Cl26 -0.00159 0.00261 0.00170
Cl27 0.00114 -0.00312 -0.00188
Cl28 0.00027 -0.00006 0.00000
Cl29 0.00037 0.00029 -0.00122
Cl30 0.00234 -0.00035 0.01251
Cl31 -0.00044 -0.00047 0.00073
Cl32 0.00014 -0.00052 -0.00020
Cl33 0.00029 -0.00396 -0.00176
Cl34 -0.00033 -0.00021 -0.00152
Cl35 -0.00156 0.00400 -0.00168
Cl36 -0.00041 0.00043 0.00040
Ca1 -0.00102 0.00068 0.00148
Ca2 0.00052 -0.00012 0.00026
Ca3 0.00001 0.00012 -0.00136
Ca4 -0.00049 -0.00112 -0.00411
Rb1 -0.00082 -0.00016 -0.00002
Rb2 -0.00038 0.00107 0.00030
Rb3 0.00013 -0.00057 -0.00131
Rb4 0.00034 -0.00012 0.00020
Rb5 0.00102 -0.00010 0.00213
Rb6 -0.00082 -0.00138 -0.00205
Rb7 -0.00034 0.00008 -0.00018
Rb8 -0.00071 -0.00003 0.00042
Rb9 -0.00078 0.00024 -0.00065
Rb10 -0.00137 0.00095 -0.00203
Rb11 -0.00081 -0.00110 0.00041
Rb12 0.00175 0.00026 0.00022
Sr1 0.00154 -0.00011 -0.00193
Sr2 -0.00032 -0.00134 0.00204
Sr3 0.00084 -0.00151 0.00243
Sr4 -0.00076 0.00153 0.00116
Cd1 0.00098 -0.00076 0.00128
Cd2 0.00036 -0.00133 0.00087
Cd3 -0.00008 0.00127 -0.00377
Cd4 0.00034 0.00225 0.00171

Cl31 moved by 0.01500 0.00000 0.00000
Cl1 -0.00019 -0.00018 0.00066
Cl2 0.00310 -0.00533 -0.00093
Cl3 0.00012 -0.00068 -0.00058
Cl4 -0.00032 -0.00053 -0.00010
Cl5 -0.00094 0.00076 0.00013
Cl6 -0.00026 -0.00093 0.00060
Cl7 0.00046 0.00050 -0.00011
Cl8 -0.00037 0.00103 0.00000
Cl9 -0.00003 -0.00047 0.00040
Cl10 -0.00065 0.00056 0.00004
Cl11 -0.00079 -0.00009 -0.00100
Cl12 0.00317 -0.00516 0.00156
Cl13 0.01115 -0.00038 0.00056
Cl14 0.00163 -0.00020 -0.00048
Cl15 0.00076 0.00008 0.00559
Cl16 0.00021 0.00031 0.00025
Cl17 0.00591 -0.00155 -0.00500
Cl18 0.00119 0.00025 -0.00029
Cl19 0.00063 -0.00146 -0.00081
Cl20 0.00266 0.00526 0.00120
Cl21 0.00054 0.00183 0.00035
Cl22 0.00078 0.00077 -0.00015
Cl23 0.00047 0.00012 -0.00127
Cl24 -0.00024 -0.00018 -0.00056
Cl25 -0.00067 0.00068 0.00084
Cl26 0.00112 0.00021 0.00111
Cl27 0.00027 0.00038 0.00043
Cl28 0.00025 0.00023 0.00050
Cl29 0.00026 0.00075 -0.00028
Cl30 0.00057 0.00534 -0.00073
Cl31 -0.10036 -0.00161 0.00124
Cl32 -0.00143 -0.00074 0.00001
Cl33 0.00169 -0.00075 -0.00536
Cl34 -0.00037 -0.00017 -0.00122
Cl35 0.00310 0.00037 0.00455
Cl36 -0.00089 0.00049 0.00091
Ca1 -0.00045 0.00084 0.00314
Ca2 0.00048 0.00016 -0.00035
Ca3 0.03191 0.00072 0.00717
Ca4 0.03480 0.00083 -0.00768
Rb1 0.00068 -0.00027 0.00024
Rb2 -0.00039 0.00104 -0.00025
Rb3 0.00184 -0.00067 -0.00110
Rb4 -0.00140 -0.00027 0.00079
Rb5 0.00114 -0.00007 0.00149
Rb6 -0.00065 -0.00144 -0.00168
Rb7 -0.00125 0.00022 -0.00004
Rb8 -0.00069 -0.00005 -0.00005
Rb9 -0.00215 0.00035 -0.00034
Rb10 0.00070 0.00094 -0.00067
Rb11 -0.00092 -0.00107 -0.00026
Rb12 0.00152 0.00034 -0.00055
Sr1 0.00036 0.00365 -0.00042
Sr2 -0.00046 -0.00127 0.00051
Sr3 0.00161 -0.00112 -0.00134
Sr4 -0.00085 0.00119 0.00107
Cd1 0.00088 -0.00038 0.00056
Cd2 -0.00017 -0.00135 -0.00169
Cd3 0.00077 -0.00329 -0.00078
Cd4 0.00018 0.00145 0.00013

Cl31 moved by -0.01500 0.00000 0.00000
Cl1 -0.00012 0.00050 0.00018
Cl2 -0.00256 0.00570 0.00133
Cl3 0.00008 -0.00013 -0.00024
Cl4 -0.00032 -0.00055 -0.00014
Cl5 -0.00093 0.00060 0.00020
Cl6 -0.00030 -0.00090 0.00059
Cl7 0.00050 0.00134 -0.00009
Cl8 -0.00062 0.00062 -0.00005
Cl9 0.00007 0.00028 0.00039
Cl10 -0.00071 0.00139 -0.00036
Cl11 -0.00066 0.00064 -0.00054
Cl12 -0.00223 0.00603 -0.00040
Cl13 -0.01099 0.00038 0.00065
Cl14 0.00042 -0.00017 -0.00040
Cl15 -0.00061 0.00037 -0.00461
Cl16 0.00028 0.00031 -0.00043
Cl17 -0.00321 -0.00166 0.00479
Cl18 -0.00070 0.00019 -0.00035
Cl19 0.00070 -0.00223 -0.00034
Cl20 -0.00187 -0.00562 -0.00005
Cl21 0.00046 0.00100 -0.00008
Cl22 0.00079 0.00080 -0.00017
Cl23 0.00046 0.00008 -0.00129
Cl24 -0.00023 -0.00015 -0.00054
Cl25 -0.00062 -0.00044 0.00091
Cl26 0.00084 -0.00021 0.00111
Cl27 0.00025 -0.00055 0.00048
Cl28 0.00016 -0.00037 0.00090
Cl29 0.00030 -0.00001 -0.00074
Cl30 -0.00355 -0.00525 0.00023
Cl31 0.09993 0.00142 -0.00022
Cl32 0.00126 -0.00066 -0.00008
Cl33 -0.00050 -0.00068 0.00565
Cl34 -0.00034 -0.00018 -0.00024
Cl35 -0.00530 0.00023 -0.00424
Cl36 0.00046 0.00046 0.00067
Ca1 -0.00175 0.00072 -0.00136
Ca2 0.00041 -0.00061 -0.00029
Ca3 -0.03545 -0.00049 -0.00852
Ca4 -0.03078 -0.00191 0.00679
Rb1 -0.00239 -0.00030 0.00025
Rb2 -0.00036 0.00107 -0.00022
Rb3 -0.00162 -0.00103 -0.00105
Rb4 0.00121 -0.00023 0.00078
Rb5 0.00111 -0.00007 0.00153
Rb6 0.00114 -0.00142 -0.00163
Rb7 0.00060 0.00032 -0.00007
Rb8 -0.00073 -0.00006 -0.00002
Rb9 0.00057 0.00035 -0.00025
Rb10 -0.00308 0.00118 -0.00046
Rb11 -0.00091 -0.00109 -0.00023
Rb12 -0.00121 0.00041 -0.00053
Sr1 0.00004 -0.00393 -0.00047
Sr2 -0.00046 -0.00063 0.00049
Sr3 0.00075 -0.00110 0.00292
Sr4 -0.00001 0.00108 -0.00205
Cd1 0.00088 -0.00107 0.00055
Cd2 0.00083 -0.00138 0.00211
Cd3 0.00040 0.00529 -0.00093
Cd4 0.00025 0.00232 0.00016

Cl31 moved by 0.00644 0.01355 0.00000
Cl1 -0.00030 0.00003 0.00037
Cl2 -0.00180 0.00027 0.00057
Cl3 0.00007 -0.00052 -0.00042
Cl4 -0.00030 -0.00047 -0.00014
Cl5 -0.00096 0.00123 -0.00014
Cl6 -0.00027 -0.00086 0.00062
Cl7 0.00040 0.00113 -0.00012
Cl8 -0.00034 0.00192 0.00018
Cl9 -0.00034 0.00042 0.00041
Cl10 -0.00070 0.00078 -0.00013
Cl11 -0.00092 0.00011 -0.00068
Cl12 -0.00175 0.00060 0.00016
Cl13 0.00515 -0.00050 0.00057
Cl14 0.00130 -0.00028 -0.00046
Cl15 0.00036 -0.00066 0.00275
Cl16 0.00023 0.00025 0.00007
Cl17 0.00346 -0.00251 -0.00235
Cl18 0.00067 0.00015 -0.00031
Cl19 0.00085 -0.00165 -0.00090
Cl20 0.00426 0.00475 0.00143
Cl21 0.00055 0.00155 0.00030
Cl22 0.00076 0.00084 -0.00016
Cl23 0.00048 0.00026 -0.00119
Cl24 -0.00025 -0.00002 -0.00061
Cl25 -0.00059 0.00084 0.00085
Cl26 0.00114 0.00098 0.00109
Cl27 0.00059 0.00082 0.00040
Cl28 0.00026 0.00006 0.00055
Cl29 0.00046 0.00061 -0.00020
Cl30 0.00212 0.00486 -0.00096
Cl31 -0.04458 -0.01795 0.00062
Cl32 -0.00070 -0.00161 0.00009
Cl33 0.00115 -0.00185 -0.00244
Cl34 -0.00036 -0.00024 -0.00095
Cl35 0.00078 -0.00052 0.00212
Cl36 -0.00052 0.00042 0.00084
Ca1 -0.00078 0.00121 0.00192
Ca2 0.00079 -0.00042 -0.00045
Ca3 0.01400 0.00378 0.00304
Ca4 0.01568 0.00318 -0.00336
Rb1 -0.00017 -0.00097 -0.00140
Rb2 -0.00039 0.00104 -0.00023
Rb3 0.00126 0.00308 -0.00315
Rb4 -0.00066 -0.00032 0.00042
Rb5 0.00113 -0.00006 0.00144
Rb6 -0.00011 -0.00143 -0.00128
Rb7 -0.00072 0.00026 -0.00047
Rb8 -0.00070 -0.00003 0.00002
Rb9 -0.00141 0.00027 0.00004
Rb10 -0.00025 0.00477 0.00132
Rb11 -0.00091 -0.00110 -0.00026
Rb12 0.00077 -0.00032 0.00101
Sr1 0.00056 -0.00122 -0.00032
Sr2 -0.00053 -0.00126 0.00047
Sr3 0.00134 -0.00073 -0.00018
Sr4 -0.00061 0.00130 0.00021
Cd1 0.00093 -0.00070 0.00056
Cd2 0.00010 -0.00126 -0.00063
Cd3 0.00044 -0.00364 -0.00073
Cd4 -0.00013 0.00128 0.00013

Cl31 moved by -0.00644 -0.01355 0.00000
Cl1 0.00000 0.00030 0.00047
Cl2 0.00233 0.00018 -0.00016
Cl3 0.00013 -0.00029 -0.00040
Cl4 -0.00034 -0.00061 -0.00008
Cl5 -0.00092 0.00012 0.00048
Cl6 -0.00029 -0.00097 0.00057
Cl7 0.00056 0.00071 -0.00008
Cl8 -0.00065 -0.00028 -0.00024
Cl9 0.00037 -0.00060 0.00037
Cl10 -0.00066 0.00117 -0.00019
Cl11 -0.00054 0.00043 -0.00086
Cl12 0.00269 0.00019 0.00100
Cl13 -0.00499 0.00050 0.00066
Cl14 0.00074 -0.00010 -0.00043
Cl15 -0.00023 0.00111 -0.00173
Cl16 0.00026 0.00036 -0.00025
Cl17 -0.00069 -0.00069 0.00205
Cl18 -0.00018 0.00029 -0.00032
Cl19 0.00048 -0.00203 -0.00024
Cl20 -0.00357 -0.00514 -0.00030
Cl21 0.00044 0.00130 -0.00003
Cl22 0.00081 0.00073 -0.00015
Cl23 0.00044 -0.00006 -0.00136
Cl24 -0.00022 -0.00031 -0.00049
Cl25 -0.00071 -0.00061 0.00089
Cl26 0.00080 -0.00099 0.00113
Cl27 -0.00007 -0.00098 0.00050
Cl28 0.00015 -0.00020 0.00085
Cl29 0.00011 0.00012 -0.00082
Cl30 -0.00501 -0.00475 0.00044
Cl31 0.04409 0.01785 -0.00145
Cl32 0.00053 0.00021 -0.00013
Cl33 0.00005 0.00041 0.00278
Cl34 -0.00035 -0.00012 -0.00050
Cl35 -0.00304 0.00111 -0.00188
Cl36 0.00009 0.00053 0.00074
Ca1 -0.00139 0.00035 -0.00012
Ca2 0.00010 -0.00004 -0.00020
Ca3 -0.01503 -0.00336 -0.00365
Ca4 -0.01411 -0.00452 0.00314
Rb1 -0.00155 0.00040 0.00191
Rb2 -0.00036 0.00108 -0.00024
Rb3 -0.00105 -0.00502 0.00121
Rb4 0.00047 -0.00015 0.00116
Rb5 0.00112 -0.00008 0.00158
Rb6 0.00060 -0.00142 -0.00205
Rb7 0.00008 0.00026 0.00035
Rb8 -0.00072 -0.00008 -0.00009
Rb9 -0.00017 0.00041 -0.00063
Rb10 -0.00214 -0.00242 -0.00226
Rb11 -0.00091 -0.00106 -0.00024
Rb12 -0.00045 0.00107 -0.00206
Sr1 -0.00017 0.00094 -0.00056
Sr2 -0.00040 -0.00064 0.00052
Sr3 0.00099 -0.00150 0.00177
Sr4 -0.00025 0.00097 -0.00120
Cd1 0.00083 -0.00075 0.00055
Cd2 0.00055 -0.00147 0.00104
Cd3 0.00074 0.00564 -0.00097
Cd4 0.00057 0.00249 0.00016

Cl31 moved by 0.00473 0.00003 0.01423
Cl1 0.00004 -0.00025 0.00079
Cl2 0.00051 -0.00063 -0.00112
Cl3 0.00004 -0.00016 -0.00007
Cl4 -0.00032 -0.00057 0.00066
Cl5 -0.00095 0.00041 0.00043
Cl6 -0.00028 -0.00090 0.00085
Cl7 0.00041 0.00084 -0.00018
Cl8 -0.00047 0.00068 -0.00053
Cl9 -0.00019 -0.00002 -0.00009
Cl10 -0.00061 0.00036 0.00032
Cl11 -0.00096 0.00051 -0.00056
Cl12 0.00198 -0.00234 -0.00009
Cl13 0.00372 -0.00013 0.00055
Cl14 0.00119 -0.00019 0.00002
Cl15 0.00244 0.00006 0.00607
Cl16 0.00035 0.00031 0.00111
Cl17 0.00053 -0.00162 -0.00164
Cl18 0.00072 0.00024 0.00012
Cl19 0.00041 -0.00215 -0.00031
Cl20 0.00163 0.00260 -0.00019
Cl21 0.00059 0.00196 0.00063
Cl22 0.00079 0.00079 0.00043
Cl23 0.00049 0.00016 -0.00109
Cl24 -0.00021 -0.00025 -0.00034
Cl25 -0.00059 0.00038 0.00072
Cl26 0.00101 0.00007 0.00079
Cl27 0.00039 0.00020 -0.00022
Cl28 0.00015 -0.00027 0.00105
Cl29 0.00046 0.00088 -0.00014
Cl30 -0.00117 0.00093 -0.00136
Cl31 -0.03061 0.00020 -0.02470
Cl32 -0.00072 -0.00065 0.00563
Cl33 -0.00233 -0.00076 0.00296
Cl34 -0.00057 -0.00019 0.00039
Cl35 0.00219 0.00038 0.00138
Cl36 -0.00048 0.00048 0.00145
Ca1 0.00046 0.00080 0.00021
Ca2 0.00039 -0.00014 -0.00068
Ca3 0.02019 0.00044 0.00833
Ca4 0.00115 -0.00046 0.00386
Rb1 -0.00038 -0.00193 -0.00060
Rb2 -0.00036 0.00104 -0.00080
Rb3 0.00044 -0.00301 0.00184
Rb4 -0.00051 -0.00056 0.00125
Rb5 0.00111 -0.00020 0.00088
Rb6 -0.00003 -0.00106 -0.00163
Rb7 -0.00062 -0.00010 -0.00003
Rb8 -0.00072 0.00006 -0.00063
Rb9 -0.00121 0.00066 0.00013
Rb10 -0.00053 0.00284 0.00204
Rb11 -0.00090 -0.00105 -0.00079
Rb12 0.00055 0.00190 -0.00136
Sr1 0.00020 0.00105 0.00045
Sr2 -0.00046 -0.00109 -0.00001
Sr3 0.00007 -0.00114 -0.00136
Sr4 -0.00019 0.00107 -0.00202
Cd1 0.00087 -0.00055 -0.00003
Cd2 -0.00016 -0.00131 -0.00269
Cd3 0.00075 -0.00045 0.00009
Cd4 0.00030 0.00178 -0.00022

Cl31 moved by -0.00473 -0.00003 -0.01423
Cl1 -0.00034 0.00057 0.00004
Cl2 0.00000 0.00110 0.00152
Cl3 0.00015 -0.00065 -0.00074
Cl4 -0.00032 -0.00051 -0.00088
Cl5 -0.00092 0.00095 -0.00010
Cl6 -0.00029 -0.00093 0.00034
Cl7 0.00055 0.00100 -0.00001
Cl8 -0.00053 0.00096 0.00047
Cl9 0.00022 -0.00016 0.00087
Cl10 -0.00076 0.00159 -0.00065
Cl11 -0.00050 0.00004 -0.00098
Cl12 -0.00103 0.00315 0.00126
Cl13 -0.00360 0.00013 0.00069
Cl14 0.00086 -0.00019 -0.00091
Cl15 -0.00239 0.00039 -0.00521
Cl16 0.00014 0.00030 -0.00129
Cl17 0.00225 -0.00159 0.00133
Cl18 -0.00025 0.00020 -0.00075
Cl19 0.00091 -0.00155 -0.00084
Cl20 -0.00084 -0.00291 0.00135
Cl21 0.00041 0.00087 -0.00036
Cl22 0.00078 0.00079 -0.00074
Cl23 0.00043 0.00005 -0.00147
Cl24 -0.00025 -0.00007 -0.00075
Cl25 -0.00071 -0.00014 0.00104
Cl26 0.00095 -0.00007 0.00143
Cl27 0.00013 -0.00037 0.00112
Cl28 0.00026 0.00013 0.00036
Cl29 0.00010 -0.00014 -0.00088
Cl30 -0.00182 -0.00093 0.00086
Cl31 0.03118 -0.00031 0.02378
Cl32 0.00053 -0.00075 -0.00546
Cl33 0.00361 -0.00067 -0.00268
Cl34 -0.00015 -0.00017 -0.00185
Cl35 -0.00438 0.00022 -0.00113
Cl36 0.00006 0.00047 0.00013
Ca1 -0.00261 0.00076 0.00159
Ca2 0.00050 -0.00032 0.00004
Ca3 -0.02161 -0.00017 -0.00880
Ca4 -0.00021 -0.00074 -0.00391
Rb1 -0.00134 0.00138 0.00109
Rb2 -0.00038 0.00108 0.00033
Rb3 -0.00024 0.00120 -0.00393
Rb4 0.00032 0.00008 0.00033
Rb5 0.00114 0.00005 0.00214
Rb6 0.00053 -0.00179 -0.00170
Rb7 -0.00002 0.00063 -0.00010
Rb8 -0.00070 -0.00016 0.00056
Rb9 -0.00037 0.00003 -0.00071
Rb10 -0.00186 -0.00061 -0.00310
Rb11 -0.00093 -0.00112 0.00029
Rb12 -0.00025 -0.00117 0.00030
Sr1 0.00019 -0.00134 -0.00133
Sr2 -0.00047 -0.00081 0.00100
Sr3 0.00225 -0.00109 0.00295
Sr4 -0.00067 0.00120 0.00102
Cd1 0.00090 -0.00090 0.00113
Cd2 0.00082 -0.00142 0.00313
Cd3 0.00043 0.00246 -0.00178
Cd4 0.00013 0.00199 0.00052

Cl32 moved by 0.01500 0.00000 0.00000
Cl1 0.00145 -0.00402 0.00108
Cl2 0.00024 -0.00013 -0.00005
Cl3 0.00013 -0.00014 -0.00055
Cl4 -0.00033 -0.00008 -0.00011
Cl5 -0.00080 0.00076 0.00014
Cl6 -0.00029 -0.00090 0.00060
Cl7 0.00048 0.00092 -0.00008
Cl8 -0.00048 0.00090 0.00003
Cl9 -0.00004 -0.00049 0.00045
Cl10 -0.00063 0.00132 -0.00001
Cl11 0.00169 -0.00506 -0.00172
Cl12 0.00040 0.00003 0.00085
Cl13 0.00079 -0.00003 0.00067
Cl14 0.01291 -0.00030 -0.00090
Cl15 0.00001 0.00022 0.00079
Cl16 0.00030 0.00036 0.00347
Cl17 0.00684 -0.00138 0.00504
Cl18 -0.00031 0.00021 -0.00020
Cl19 0.00249 0.00315 -0.00138
Cl20 0.00035 0.00025 0.00083
Cl21 0.00054 0.00111 0.00033
Cl22 0.00077 0.00030 -0.00022
Cl23 0.00062 0.00023 -0.00129
Cl24 -0.00022 -0.00015 -0.00055
Cl25 -0.00065 0.00016 0.00089
Cl26 0.00097 0.00003 0.00111
Cl27 0.00027 0.00035 0.00049
Cl28 0.00024 -0.00031 0.00053
Cl29 0.00181 0.00472 0.00005
Cl30 -0.00150 0.00043 -0.00049
Cl31 -0.00159 -0.00010 -0.00052
Cl32 -0.11166 -0.00167 -0.00130
Cl33 0.00060 -0.00073 -0.00030
Cl34 0.00029 -0.00012 -0.00561
Cl35 0.00280 0.00033 -0.00365
Cl36 0.00049 0.00046 0.00079
Ca1 0.03785 0.00128 -0.00981
Ca2 0.00058 0.00347 -0.00030
Ca3 0.00034 0.00015 -0.00259
Ca4 0.00100 -0.00062 0.00213
Rb1 -0.00083 -0.00027 0.00024
Rb2 -0.00116 0.00106 -0.00022
Rb3 0.00164 -0.00046 -0.00090
Rb4 -0.00141 -0.00022 0.00075
Rb5 0.00235 -0.00017 0.00139
Rb6 0.00022 -0.00143 -0.00168
Rb7 -0.00035 0.00027 -0.00009
Rb8 0.00050 -0.00004 -0.00011
Rb9 -0.00210 0.00029 -0.00025
Rb10 0.00043 0.00111 -0.00061
Rb11 -0.00168 -0.00112 -0.00024
Rb12 0.00018 0.00036 -0.00053
Sr1 0.00023 0.00024 -0.00046
Sr2 -0.00045 -0.00069 0.00051
Sr3 0.04282 -0.00105 0.01417
Sr4 -0.00081 0.00112 0.00087
Cd1 0.00089 -0.00101 0.00055
Cd2 -0.00012 -0.00140 -0.00128
Cd3 0.00056 0.00055 -0.00086
Cd4 0.00033 -0.00208 0.00012

Cl32 moved by -0.01500 0.00000 0.00000
Cl1 -0.00177 0.00431 -0.00024
Cl2 0.00028 0.00057 0.00046
Cl3 0.00007 -0.00067 -0.00027
Cl4 -0.00031 -0.00100 -0.00012
Cl5 -0.00107 0.00060 0.00019
Cl6 -0.00028 -0.00093 0.00059
Cl7 0.00048 0.00092 -0.00012
Cl8 -0.00051 0.00075 -0.00008
Cl9 0.00008 0.00030 0.00033
Cl10 -0.00073 0.00063 -0.00031
Cl11 -0.00315 0.00567 0.00020
Cl12 0.00056 0.00078 0.00031
Cl13 -0.00064 0.00002 0.00056
Cl14 -0.01086 -0.00008 0.00004
Cl15 0.00011 0.00022 0.00021
Cl16 0.00016 0.00025 -0.00364
Cl17 -0.00418 -0.00183 -0.00545
Cl18 0.00080 0.00023 -0.00042
Cl19 -0.00116 -0.00689 0.00023
Cl20 0.00044 -0.00056 0.00033
Cl21 0.00045 0.00173 -0.00005
Cl22 0.00080 0.00127 -0.00009
Cl23 0.00031 -0.00003 -0.00127
Cl24 -0.00024 -0.00018 -0.00055
Cl25 -0.00065 0.00008 0.00087
Cl26 0.00098 -0.00003 0.00111
Cl27 0.00025 -0.00053 0.00041
Cl28 0.00017 0.00017 0.00088
Cl29 -0.00126 -0.00394 -0.00107
Cl30 -0.00148 -0.00040 -0.00001
Cl31 0.00111 -0.00002 -0.00010
Cl32 0.11185 0.00029 -0.00093
Cl33 0.00062 -0.00070 0.00062
Cl34 -0.00097 -0.00024 0.00417
Cl35 -0.00500 0.00027 0.00382
Cl36 -0.00091 0.00049 0.00080
Ca1 -0.04316 0.00024 0.01270
Ca2 0.00031 -0.00393 -0.00034
Ca3 -0.00101 0.00013 0.00210
Ca4 0.00017 -0.00058 -0.00221
Rb1 -0.00088 -0.00029 0.00026
Rb2 0.00041 0.00108 -0.00026
Rb3 -0.00141 -0.00122 -0.00125
Rb4 0.00122 -0.00027 0.00085
Rb5 -0.00010 0.00003 0.00166
Rb6 0.00027 -0.00142 -0.00165
Rb7 -0.00030 0.00026 -0.00003
Rb8 -0.00192 -0.00008 0.00006
Rb9 0.00052 0.00041 -0.00032
Rb10 -0.00281 0.00100 -0.00051
Rb11 -0.00014 -0.00106 -0.00027
Rb12 0.00013 0.00037 -0.00053
Sr1 0.00016 -0.00052 -0.00043
Sr2 -0.00047 -0.00121 0.00048
Sr3 -0.03766 -0.00117 -0.01149
Sr4 -0.00006 0.00115 -0.00186
Cd1 0.00087 -0.00044 0.00055
Cd2 0.00078 -0.00133 0.00168
Cd3 0.00062 0.00145 -0.00084
Cd4 0.00010 0.00585 0.00018

Cl32 moved by 0.00644 0.01355 0.00000
Cl1 -0.00177 0.00016 0.00008
Cl2 0.00012 0.00007 0.00025
Cl3 0.00014 -0.00027 -0.00053
Cl4 -0.00027 0.00007 -0.00013
Cl5 -0.00086 0.00173 -0.00006
Cl6 -0.00027 -0.00075 0.00066
Cl7 0.00046 0.00098 -0.00008
Cl8 -0.00050 0.00150 0.00036
Cl9 -0.00037 0.00048 0.00042
Cl10 -0.00064 0.00111 -0.00005
Cl11 -0.00301 0.00068 -0.00028
Cl12 0.00024 0.00020 0.00048
Cl13 0.00040 -0.00010 0.00065
Cl14 0.00623 -0.00040 -0.00066
Cl15 0.00004 0.00016 0.00063
Cl16 0.00028 -0.00026 0.00146
Cl17 0.00393 -0.00262 0.00221
Cl18 0.00000 0.00016 -0.00027
Cl19 0.00408 0.00287 -0.00166
Cl20 0.00059 0.00004 0.00094
Cl21 0.00049 0.00125 0.00017
Cl22 0.00071 0.00102 -0.00012
Cl23 0.00067 0.00103 -0.00126
Cl24 -0.00024 -0.00010 -0.00057
Cl25 -0.00062 0.00021 0.00093
Cl26 0.00100 0.00019 0.00100
Cl27 0.00064 0.00083 0.00054
Cl28 0.00020 -0.00018 0.00068
Cl29 0.00322 0.00427 0.00033
Cl30 -0.00124 0.00025 -0.00060
Cl31 -0.00085 -0.00097 -0.00035
Cl32 -0.04886 -0.01968 -0.00033
Cl33 0.00061 -0.00078 -0.00004
Cl34 -0.00005 -0.00124 -0.00291
Cl35 0.00059 -0.00052 -0.00151
Cl36 0.00009 0.00039 0.00079
Ca1 0.01643 0.00384 -0.00393
Ca2 0.00077 -0.00130 -0.00047
Ca3 -0.00003 0.00060 -0.00132
Ca4 0.00075 -0.00018 0.00092
Rb1 -0.00083 -0.00025 0.00018
Rb2 -0.00073 0.00104 0.00015
Rb3 0.00126 0.00524 0.00212
Rb4 -0.00062 -0.00028 0.00113
Rb5 0.00161 -0.00080 -0.00007
Rb6 0.00024 -0.00145 -0.00166
Rb7 -0.00034 0.00025 -0.00009
Rb8 -0.00019 -0.00073 0.00139
Rb9 -0.00140 0.00022 -0.00059
Rb10 -0.00031 0.00666 -0.00379
Rb11 -0.00121 -0.00110 -0.00060
Rb12 0.00016 0.00039 -0.00046
Sr1 0.00061 -0.00038 -0.00034
Sr2 -0.00041 -0.00098 0.00049
Sr3 0.01852 0.00060 0.00630
Sr4 -0.00060 0.00126 0.00012
Cd1 0.00082 -0.00097 0.00056
Cd2 0.00013 -0.00129 -0.00044
Cd3 0.00015 0.00033 -0.00084
Cd4 0.00003 -0.00252 0.00007

Cl32 moved by -0.00644 -0.01355 0.00000
Cl1 0.00147 0.00017 0.00075
Cl2 0.00042 0.00037 0.00015
Cl3 0.00005 -0.00053 -0.00029
Cl4 -0.00037 -0.00115 -0.00009
Cl5 -0.00100 -0.00037 0.00039
Cl6 -0.00030 -0.00108 0.00053
Cl7 0.00050 0.00086 -0.00012
Cl8 -0.00049 0.00013 -0.00043
Cl9 0.00040 -0.00065 0.00036
Cl10 -0.00073 0.00084 -0.00028
Cl11 0.00154 -0.00014 -0.00126
Cl12 0.00070 0.00060 0.00068
Cl13 -0.00025 0.00010 0.00059
Cl14 -0.00418 0.00003 -0.00023
Cl15 0.00008 0.00029 0.00036
Cl16 0.00020 0.00087 -0.00166
Cl17 -0.00116 -0.00057 -0.00252
Cl18 0.00049 0.00028 -0.00036
Cl19 -0.00284 -0.00664 0.00054
Cl20 0.00019 -0.00034 0.00021
Cl21 0.00050 0.00159 0.00010
Cl22 0.00086 0.00055 -0.00019
Cl23 0.00025 -0.00083 -0.00130
Cl24 -0.00023 -0.00022 -0.00052
Cl25 -0.00068 0.00003 0.00082
Cl26 0.00096 -0.00020 0.00122
Cl27 -0.00011 -0.00100 0.00036
Cl28 0.00021 0.00004 0.00072
Cl29 -0.00258 -0.00348 -0.00133
Cl30 -0.00174 -0.00022 0.00011
Cl31 0.00038 0.00085 -0.00030
Cl32 0.04880 0.01833 0.00055
Cl33 0.00062 -0.00064 0.00036
Cl34 -0.00065 0.00090 0.00143
Cl35 -0.00285 0.00111 0.00175
Cl36 -0.00052 0.00056 0.00079
Ca1 -0.01898 -0.00208 0.00586
Ca2 0.00012 0.00085 -0.00018
Ca3 -0.00061 -0.00033 0.00082
Ca4 0.00039 -0.00102 -0.00102
Rb1 -0.00088 -0.00030 0.00033
Rb2 -0.00001 0.00107 -0.00062
Rb3 -0.00105 -0.00729 -0.00454
Rb4 0.00042 -0.00019 0.00045
Rb5 0.00065 0.00066 0.00309
Rb6 0.00026 -0.00140 -0.00167
Rb7 -0.00030 0.00028 -0.00002
Rb8 -0.00124 0.00061 -0.00146
Rb9 -0.00018 0.00046 0.00001
Rb10 -0.00208 -0.00425 0.00241
Rb11 -0.00062 -0.00106 0.00011
Rb12 0.00014 0.00035 -0.00059
Sr1 -0.00022 0.00010 -0.00054
Sr2 -0.00052 -0.00092 0.00050
Sr3 -0.01588 -0.00301 -0.00459
Sr4 -0.00026 0.00101 -0.00109
Cd1 0.00094 -0.00048 0.00054
Cd2 0.00053 -0.00144 0.00086
Cd3 0.00103 0.00166 -0.00085
Cd4 0.00041 0.00629 0.00022

Cl32 moved by 0.00473 0.00003 0.01423
Cl1 0.00078 -0.00202 -0.00020
Cl2 0.00003 0.00042 0.00042
Cl3 0.00004 -0.00068 -0.00006
Cl4 -0.00036 -0.00045 -0.00017
Cl5 -0.00087 0.00090 -0.00035
Cl6 -0.00028 -0.00082 0.00082
Cl7 0.00045 0.00093 0.00056
Cl8 -0.00049 0.00119 0.00027
Cl9 0.00023 -0.00042 -0.00018
Cl10 -0.00060 0.00145 0.00027
Cl11 -0.00061 -0.00033 -0.00204
Cl12 0.00068 -0.00005 0.00099
Cl13 0.00034 -0.00001 0.00108
Cl14 0.00499 -0.00021 -0.00029
Cl15 0.00018 0.00019 0.00176
Cl16 0.00147 0.00037 0.00339
Cl17 0.00619 -0.00146 0.00164
Cl18 0.00010 0.00022 0.00034
Cl19 0.00071 -0.00143 -0.00170
Cl20 0.00063 0.00038 0.00097
Cl21 0.00058 0.00101 0.00063
Cl22 0.00084 0.00059 -0.00023
Cl23 0.00051 0.00014 -0.00159
Cl24 -0.00019 -0.00018 -0.00029
Cl25 -0.00066 0.00013 0.00155
Cl26 0.00097 -0.00006 0.00131
Cl27 0.00012 -0.00011 -0.00032
Cl28 0.00014 0.00015 0.00109
Cl29 0.00116 0.00268 -0.00115
Cl30 -0.00173 -0.00024 -0.00005
Cl31 -0.00061 0.00002 0.00503
Cl32 -0.03614 -0.00140 -0.02718
Cl33 0.00039 -0.00069 0.00128
Cl34 -0.00326 -0.00023 0.00251
Cl35 -0.00179 0.00030 -0.00149
Cl36 0.00003 0.00047 0.00123
Ca1 -0.00265 0.00081 0.00507
Ca2 0.00052 0.00092 0.00055
Ca3 -0.00138 0.00013 -0.00244
Ca4 0.00202 -0.00058 -0.00063
Rb1 -0.00084 -0.00043 -0.00038
Rb2 -0.00057 0.00143 -0.00028
Rb3 0.00086 0.00257 0.00226
Rb4 -0.00052 0.00007 0.00134
Rb5 0.00142 -0.00166 0.00062
Rb6 0.00025 -0.00144 -0.00221
Rb7 -0.00034 0.00028 -0.00063
Rb8 -0.00038 0.00146 -0.00087
Rb9 -0.00125 0.00001 0.00022
Rb10 -0.00080 -0.00187 0.00269
Rb11 -0.00111 -0.00146 -0.00029
Rb12 0.00016 0.00050 -0.00117
Sr1 0.00025 0.00001 -0.00084
Sr2 -0.00047 -0.00088 -0.00011
Sr3 0.02965 -0.00111 0.01183
Sr4 -0.00013 0.00113 -0.00219
Cd1 0.00085 -0.00081 0.00002
Cd2 -0.00013 -0.00140 -0.00232
Cd3 0.00047 0.00087 -0.00112
Cd4 0.00016 0.00068 0.00105

Cl32 moved by -0.00473 -0.00003 -0.01423
Cl1 -0.00108 0.00233 0.00103
Cl2 0.00050 0.00001 -0.00001
Cl3 0.00016 -0.00014 -0.00076
Cl4 -0.00028 -0.00063 -0.00006
Cl5 -0.00101 0.00046 0.00069
Cl6 -0.00028 -0.00101 0.00036
Cl7 0.00052 0.00091 -0.00076
Cl8 -0.00051 0.00044 -0.00032
Cl9 -0.00020 0.00024 0.00097
Cl10 -0.00076 0.00050 -0.00059
Cl11 -0.00083 0.00085 0.00050
Cl12 0.00026 0.00086 0.00017
Cl13 -0.00018 0.00001 0.00015
Cl14 -0.00289 -0.00017 -0.00060
Cl15 -0.00006 0.00025 -0.00077
Cl16 -0.00095 0.00024 -0.00351
Cl17 -0.00353 -0.00175 -0.00197
Cl18 0.00039 0.00022 -0.00096
Cl19 0.00063 -0.00223 0.00055
Cl20 0.00016 -0.00069 0.00018
Cl21 0.00042 0.00182 -0.00035
Cl22 0.00072 0.00099 -0.00009
Cl23 0.00042 0.00006 -0.00097
Cl24 -0.00027 -0.00015 -0.00081
Cl25 -0.00064 0.00010 0.00021
Cl26 0.00099 0.00006 0.00092
Cl27 0.00041 -0.00005 0.00123
Cl28 0.00026 -0.00029 0.00031
Cl29 -0.00059 -0.00193 0.00013
Cl30 -0.00124 0.00027 -0.00045
Cl31 0.00015 -0.00014 -0.00590
Cl32 0.03472 0.00003 0.02749
Cl33 0.00084 -0.00074 -0.00097
Cl34 0.00250 -0.00012 -0.00392
Cl35 -0.00047 0.00030 0.00173
Cl36 -0.00045 0.00047 0.00035
Ca1 0.00073 0.00076 -0.00337
Ca2 0.00037 -0.00136 -0.00120
Ca3 0.00075 0.00015 0.00194
Ca4 -0.00089 -0.00062 0.00052
Rb1 -0.00087 -0.00012 0.00089
Rb2 -0.00018 0.00069 -0.00018
Rb3 -0.00064 -0.00442 -0.00448
Rb4 0.00033 -0.00055 0.00024
Rb5 0.00084 0.00151 0.00241
Rb6 0.00025 -0.00141 -0.00112
Rb7 -0.00031 0.00025 0.00052
Rb8 -0.00104 -0.00156 0.00081
Rb9 -0.00034 0.00068 -0.00081
Rb10 -0.00156 0.00411 -0.00388
Rb11 -0.00071 -0.00070 -0.00020
Rb12 0.00015 0.00023 0.00012
Sr1 0.00014 -0.00029 -0.00005
Sr2 -0.00045 -0.00102 0.00111
Sr3 -0.02632 -0.00112 -0.01021
Sr4 -0.00073 0.00114 0.00121
Cd1 0.00091 -0.00064 0.00109
Cd2 0.00078 -0.00132 0.00272
Cd3 0.00071 0.00113 -0.00058
Cd4 0.00028 0.00308 -0.00076

Cl33 moved by 0.01500 0.00000 0.00000
Cl1 -0.00016 0.00011 0.00046
Cl2 -0.00049 -0.00115 0.00105
Cl3 -0.00040 -0.00109 -0.00066
Cl4 -0.00030 -0.00061 -0.00005
Cl5 -0.00094 0.00070 0.00016
Cl6 -0.00031 -0.00087 0.00065
Cl7 0.00044 0.00108 -0.00009
Cl8 -0.00049 0.00091 -0.00009
Cl9 0.00003 -0.00018 0.00038
Cl10 -0.00024 0.00097 0.00006
Cl11 -0.00073 0.00032 -0.00079
Cl12 0.00100 0.00034 0.00036
Cl13 0.00513 -0.00015 0.00327
Cl14 0.00099 -0.00019 -0.00025
Cl15 0.00490 0.00027 0.00075
Cl16 0.00052 0.00031 -0.00030
Cl17 0.00174 -0.00161 -0.00012
Cl18 0.00413 0.00027 -0.00194
Cl19 0.00066 -0.00191 -0.00059
Cl20 0.00084 -0.00012 0.00039
Cl21 0.00098 0.00142 0.00034
Cl22 0.00077 0.00083 -0.00011
Cl23 0.00047 0.00012 -0.00126
Cl24 -0.00023 -0.00055 -0.00032
Cl25 -0.00045 0.00063 0.00079
Cl26 0.00089 -0.00033 0.00087
Cl27 0.00025 -0.00003 0.00044
Cl28 -0.00053 0.00084 0.00012
Cl29 0.00027 0.00044 -0.00047
Cl30 -0.00212 0.00114 0.00029
Cl31 0.00086 0.00003 -0.00382
Cl32 -0.00009 -0.00070 -0.00023
Cl33 -0.02450 0.00067 -0.00093
Cl34 -0.00005 -0.00015 -0.00178
Cl35 -0.00090 0.00029 0.00131
Cl36 0.00015 0.00050 0.00306
Ca1 -0.00101 0.00079 0.00113
Ca2 0.00045 -0.00022 -0.00035
Ca3 -0.00328 0.00013 0.00062
Ca4 0.00674 -0.00055 0.01320
Rb1 0.00218 0.00282 0.00032
Rb2 -0.00028 0.00091 -0.00041
Rb3 0.00018 -0.00105 -0.00090
Rb4 -0.00021 -0.00043 0.00066
Rb5 0.00103 -0.00023 0.00157
Rb6 -0.00106 -0.00304 -0.00157
Rb7 -0.00156 0.00167 0.00000
Rb8 -0.00080 0.00011 0.00001
Rb9 -0.00092 0.00054 -0.00042
Rb10 -0.00108 0.00125 -0.00040
Rb11 -0.00082 -0.00092 -0.00042
Rb12 0.00387 -0.00340 -0.00037
Sr1 0.00014 0.00036 -0.00018
Sr2 -0.00042 -0.00135 0.00026
Sr3 0.00126 -0.00112 0.00050
Sr4 0.00425 0.00046 -0.01338
Cd1 0.00078 -0.00033 0.00034
Cd2 -0.00240 -0.00138 -0.00079
Cd3 0.00065 0.00050 -0.00057
Cd4 0.00021 0.00188 0.00011

Cl33 moved by -0.01500 0.00000 0.00000
Cl1 -0.00014 0.00022 0.00037
Cl2 0.00101 0.00161 -0.00066
Cl3 0.00059 0.00030 -0.00015
Cl4 -0.00034 -0.00047 -0.00018
Cl5 -0.00093 0.00065 0.00017
Cl6 -0.00025 -0.00096 0.00053
Cl7 0.00053 0.00076 -0.00011
Cl8 -0.00051 0.00073 0.00004
Cl9 0.00000 0.00000 0.00041
Cl10 -0.00112 0.00098 -0.00038
Cl11 -0.00073 0.00023 -0.00075
Cl12 -0.00006 0.00047 0.00081
Cl13 -0.00489 0.00015 -0.00196
Cl14 0.00105 -0.00019 -0.00064
Cl15 -0.00494 0.00018 0.00024
Cl16 -0.00003 0.00031 0.00011
Cl17 0.00103 -0.00160 -0.00018
Cl18 -0.00359 0.00016 0.00127
Cl19 0.00066 -0.00178 -0.00056
Cl20 -0.00006 -0.00019 0.00076
Cl21 0.00002 0.00140 -0.00007
Cl22 0.00080 0.00074 -0.00020
Cl23 0.00046 0.00008 -0.00130
Cl24 -0.00024 0.00022 -0.00078
Cl25 -0.00085 -0.00040 0.00097
Cl26 0.00107 0.00033 0.00135
Cl27 0.00027 -0.00014 0.00046
Cl28 0.00093 -0.00100 0.00129
Cl29 0.00029 0.00030 -0.00055
Cl30 -0.00086 -0.00113 -0.00080
Cl31 -0.00133 -0.00015 0.00318
Cl32 -0.00008 -0.00070 0.00023
Cl33 0.02626 -0.00212 0.00117
Cl34 -0.00067 -0.00021 0.00034
Cl35 -0.00136 0.00031 -0.00110
Cl36 -0.00057 0.00044 -0.00151
Ca1 -0.00116 0.00077 0.00066
Ca2 0.00044 -0.00023 -0.00029
Ca3 0.00263 0.00015 -0.00114
Ca4 -0.00575 -0.00064 -0.01325
Rb1 -0.00397 -0.00354 0.00019
Rb2 -0.00047 0.00121 -0.00006
Rb3 0.00004 -0.00063 -0.00126
Rb4 0.00002 -0.00004 0.00092
Rb5 0.00123 0.00008 0.00145
Rb6 0.00157 0.00019 -0.00176
Rb7 0.00092 -0.00114 -0.00012
Rb8 -0.00062 -0.00021 -0.00008
Rb9 -0.00066 0.00014 -0.00017
Rb10 -0.00131 0.00085 -0.00073
Rb11 -0.00101 -0.00124 -0.00007
Rb12 -0.00366 0.00433 -0.00069
Sr1 0.00025 -0.00066 -0.00071
Sr2 -0.00051 -0.00054 0.00074
Sr3 0.00106 -0.00111 0.00109
Sr4 -0.00527 0.00181 0.01239
Cd1 0.00098 -0.00113 0.00077
Cd2 0.00305 -0.00135 0.00122
Cd3 0.00052 0.00151 -0.00113
Cd4 0.00022 0.00189 0.00018

Cl33 moved by 0.00644 0.01355 0.00000
Cl1 -0.00015 0.00016 0.00040
Cl2 -0.00111 0.00252 -0.00313
Cl3 -0.00056 0.00085 0.00136
Cl4 -0.00037 -0.00034 0.00014
Cl5 -0.00092 0.00075 0.00018
Cl6 0.00015 -0.00051 0.00068
Cl7 0.00031 0.00181 -0.00003
Cl8 0.00002 0.00131 -0.00010
Cl9 -0.00003 0.00014 0.00017
Cl10 -0.00068 0.00096 -0.00027
Cl11 -0.00072 0.00028 -0.00080
Cl12 0.00051 0.00049 0.00069
Cl13 0.00229 -0.00103 0.00172
Cl14 0.00102 -0.00025 -0.00034
Cl15 0.00221 -0.00055 0.00056
Cl16 0.00036 0.00023 -0.00013
Cl17 0.00154 -0.00169 -0.00011
Cl18 0.00170 -0.00046 -0.00099
Cl19 0.00066 -0.00182 -0.00052
Cl20 0.00076 -0.00003 0.00030
Cl21 0.00090 0.00155 0.00042
Cl22 0.00075 0.00105 -0.00037
Cl23 0.00046 0.00017 -0.00125
Cl24 -0.00069 0.00036 -0.00072
Cl25 -0.00012 0.00133 0.00076
Cl26 0.00057 0.00056 0.00118
Cl27 0.00022 0.00021 0.00077
Cl28 0.00064 0.00237 -0.00273
Cl29 0.00028 0.00041 -0.00043
Cl30 -0.00105 0.00296 0.00285
Cl31 0.00021 -0.00113 -0.00188
Cl32 -0.00010 -0.00077 -0.00007
Cl33 -0.00870 -0.01876 -0.00036
Cl34 -0.00031 -0.00025 -0.00079
Cl35 -0.00100 0.00012 0.00074
Cl36 0.00011 -0.00028 0.00186
Ca1 -0.00107 0.00088 0.00090
Ca2 0.00038 -0.00033 -0.00012
Ca3 -0.00160 0.00055 0.00016
Ca4 0.00311 0.00232 0.00536
Rb1 0.00310 0.00607 0.00035
Rb2 -0.00050 0.00098 -0.00056
Rb3 -0.00006 -0.00094 -0.00079
Rb4 -0.00036 -0.00031 0.00051
Rb5 0.00090 -0.00011 0.00172
Rb6 -0.00190 -0.00283 -0.00155
Rb7 0.00054 0.00018 -0.00001
Rb8 -0.00056 -0.00003 -0.00018
Rb9 -0.00059 0.00042 -0.00013
Rb10 -0.00090 0.00115 -0.00079
Rb11 -0.00066 -0.00097 -0.00009
Rb12 -0.00192 0.00457 -0.00056
Sr1 0.00044 -0.00169 -0.00025
Sr2 -0.00071 -0.00271 0.00041
Sr3 0.00121 -0.00100 0.00061
Sr4 0.00115 0.00304 -0.00413
Cd1 0.00111 -0.00190 0.00038
Cd2 -0.00084 -0.00100 -0.00020
Cd3 0.00039 -0.00083 -0.00068
Cd4 0.00016 0.00179 -0.00013

Cl33 moved by -0.00644 -0.01355 0.00000
Cl1 -0.00016 0.00017 0.00044
Cl2 0.00167 -0.00211 0.00358
Cl3 0.00077 -0.00166 -0.00220
Cl4 -0.00027 -0.00075 -0.00037
Cl5 -0.00095 0.00061 0.00015
Cl6 -0.00071 -0.00132 0.00051
Cl7 0.00066 0.00003 -0.00017
Cl8 -0.00101 0.00033 0.00005
Cl9 0.00007 -0.00032 0.00061
Cl10 -0.00068 0.00098 -0.00005
Cl11 -0.00074 0.00027 -0.00074
Cl12 0.00043 0.00031 0.00048
Cl13 -0.00215 0.00102 -0.00048
Cl14 0.00102 -0.00012 -0.00055
Cl15 -0.00211 0.00100 0.00043
Cl16 0.00012 0.00039 -0.00005
Cl17 0.00123 -0.00151 -0.00019
Cl18 -0.00122 0.00089 0.00036
Cl19 0.00066 -0.00187 -0.00062
Cl20 0.00002 -0.00027 0.00086
Cl21 0.00009 0.00130 -0.00014
Cl22 0.00082 0.00053 0.00005
Cl23 0.00047 0.00003 -0.00131
Cl24 0.00023 -0.00068 -0.00038
Cl25 -0.00120 -0.00111 0.00100
Cl26 0.00139 -0.00057 0.00105
Cl27 0.00030 -0.00038 0.00014
Cl28 -0.00023 -0.00247 0.00406
Cl29 0.00028 0.00033 -0.00059
Cl30 -0.00192 -0.00290 -0.00328
Cl31 -0.00067 0.00103 0.00118
Cl32 -0.00007 -0.00064 0.00007
Cl33 0.01058 0.01784 0.00064
Cl34 -0.00041 -0.00010 -0.00063
Cl35 -0.00126 0.00048 -0.00054
Cl36 -0.00053 0.00124 -0.00028
Ca1 -0.00109 0.00068 0.00089
Ca2 0.00051 -0.00013 -0.00052
Ca3 0.00096 -0.00027 -0.00066
Ca4 -0.00207 -0.00359 -0.00566
Rb1 -0.00519 -0.00716 0.00016
Rb2 -0.00025 0.00114 0.00009
Rb3 0.00028 -0.00075 -0.00137
Rb4 0.00017 -0.00016 0.00107
Rb5 0.00135 -0.00003 0.00130
Rb6 0.00239 -0.00001 -0.00177
Rb7 -0.00118 0.00033 -0.00011
Rb8 -0.00086 -0.00007 0.00012
Rb9 -0.00099 0.00026 -0.00046
Rb10 -0.00148 0.00095 -0.00034
Rb11 -0.00116 -0.00119 -0.00041
Rb12 0.00212 -0.00374 -0.00050
Sr1 -0.00005 0.00141 -0.00064
Sr2 -0.00022 0.00081 0.00060
Sr3 0.00111 -0.00123 0.00098
Sr4 -0.00210 -0.00079 0.00339
Cd1 0.00064 0.00045 0.00073
Cd2 0.00150 -0.00173 0.00061
Cd3 0.00079 0.00283 -0.00102
Cd4 0.00027 0.00198 0.00042

Cl33 moved by 0.00473 0.00003 0.01423
Cl1 -0.00019 -0.00005 0.00122
Cl2 0.00103 -0.00570 0.00235
Cl3 -0.00042 0.00331 0.00040
Cl4 -0.00031 -0.00038 0.00106
Cl5 -0.00097 0.00068 0.00075
Cl6 -0.00028 -0.00087 0.00057
Cl7 0.00053 0.00101 -0.00188
Cl8 -0.00040 0.00096 -0.00014
Cl9 -0.00005 -0.00033 0.00121
Cl10 -0.00046 0.00020 -0.00036
Cl11 -0.00070 0.00007 0.00002
Cl12 0.00056 0.00075 0.00009
Cl13 0.00622 -0.00020 0.00137
Cl14 0.00140 -0.00019 0.00075
Cl15 0.00183 0.00029 -0.00242
Cl16 0.00041 0.00031 0.00142
Cl17 0.00151 -0.00161 0.00116
Cl18 -0.00242 0.00013 -0.00109
Cl19 0.00067 -0.00163 0.00023
Cl20 0.00047 -0.00075 0.00015
Cl21 0.00074 0.00192 -0.00015
Cl22 0.00073 0.00057 0.00070
Cl23 0.00043 0.00012 -0.00069
Cl24 -0.00033 -0.00023 -0.00097
Cl25 -0.00049 0.00039 -0.00095
Cl26 0.00083 -0.00007 0.00049
Cl27 0.00025 0.00020 0.00160
Cl28 -0.00076 -0.00433 0.00225
Cl29 0.00027 0.00060 0.00030
Cl30 -0.00100 0.00555 0.00160
Cl31 -0.00514 -0.00030 0.00313
Cl32 -0.00053 -0.00071 0.00119
Cl33 -0.00930 -0.00028 -0.10704
Cl34 -0.00138 -0.00032 0.00516
Cl35 0.00020 0.00025 0.00646
Cl36 0.00394 0.00040 0.00417
Ca1 -0.00138 0.00075 -0.00219
Ca2 0.00054 -0.00002 -0.00179
Ca3 -0.00050 0.00021 0.00146
Ca4 0.01298 -0.00035 0.04517
Rb1 0.00007 0.00056 0.00251
Rb2 -0.00066 0.00048 -0.00132
Rb3 0.00049 -0.00031 -0.00205
Rb4 -0.00061 -0.00076 -0.00007
Rb5 0.00153 0.00033 0.00072
Rb6 -0.00018 -0.00194 0.00042
Rb7 -0.00068 0.00065 0.00201
Rb8 -0.00032 -0.00047 -0.00076
Rb9 -0.00131 0.00087 -0.00110
Rb10 -0.00077 0.00048 -0.00152
Rb11 -0.00124 -0.00049 -0.00126
Rb12 0.00148 -0.00092 0.00188
Sr1 0.00029 0.00157 0.00060
Sr2 -0.00039 0.00036 0.00129
Sr3 0.00148 -0.00112 -0.00244
Sr4 -0.00821 0.00296 0.03376
Cd1 0.00086 -0.00202 0.00111
Cd2 -0.00120 -0.00126 0.00091
Cd3 0.00065 -0.00101 0.00001
Cd4 0.00016 0.00167 -0.00148

Cl33 moved by -0.00473 -0.00003 -0.01423
Cl1 -0.00012 0.00036 -0.00038
Cl2 -0.00049 0.00607 -0.00194
Cl3 0.00062 -0.00413 -0.00120
Cl4 -0.00033 -0.00070 -0.00128
Cl5 -0.00091 0.00068 -0.00041
Cl6 -0.00028 -0.00096 0.00062
Cl7 0.00043 0.00084 0.00168
Cl8 -0.00060 0.00068 0.00007
Cl9 0.00008 0.00015 -0.00043
Cl10 -0.00090 0.00175 0.00004
Cl11 -0.00076 0.00048 -0.00156
Cl12 0.00038 0.00006 0.00106
Cl13 -0.00599 0.00019 -0.00014
Cl14 0.00064 -0.00019 -0.00163
Cl15 -0.00168 0.00016 0.00342
Cl16 0.00008 0.00030 -0.00159
Cl17 0.00126 -0.00160 -0.00147
Cl18 0.00289 0.00031 0.00049
Cl19 0.00065 -0.00207 -0.00137
Cl20 0.00031 0.00044 0.00100
Cl21 0.00025 0.00092 0.00043
Cl22 0.00084 0.00100 -0.00101
Cl23 0.00050 0.00008 -0.00186
Cl24 -0.00014 -0.00010 -0.00012
Cl25 -0.00081 -0.00015 0.00269
Cl26 0.00112 0.00006 0.00172
Cl27 0.00027 -0.00037 -0.00070
Cl28 0.00118 0.00422 -0.00083
Cl29 0.00030 0.00014 -0.00131
Cl30 -0.00197 -0.00546 -0.00209
Cl31 0.00460 0.00018 -0.00378
Cl32 0.00035 -0.00070 -0.00120
Cl33 0.00876 -0.00105 0.10590
Cl34 0.00067 -0.00003 -0.00668
Cl35 -0.00243 0.00035 -0.00613
Cl36 -0.00442 0.00055 -0.00267
Ca1 -0.00078 0.00081 0.00400
Ca2 0.00035 -0.00044 0.00115
Ca3 -0.00015 0.00007 -0.00192
Ca4 -0.01092 -0.00082 -0.04186
Rb1 -0.00179 -0.00113 -0.00198
Rb2 -0.00009 0.00165 0.00085
Rb3 -0.00026 -0.00137 -0.00011
Rb4 0.00041 0.00027 0.00166
Rb5 0.00072 -0.00048 0.00229
Rb6 0.00070 -0.00089 -0.00374
Rb7 0.00005 -0.00014 -0.00213
Rb8 -0.00110 0.00037 0.00068
Rb9 -0.00027 -0.00017 0.00052
Rb10 -0.00161 0.00161 0.00039
Rb11 -0.00059 -0.00168 0.00076
Rb12 -0.00118 0.00168 -0.00291
Sr1 0.00010 -0.00184 -0.00147
Sr2 -0.00053 -0.00226 -0.00031
Sr3 0.00086 -0.00111 0.00401
Sr4 0.00813 -0.00081 -0.03680
Cd1 0.00090 0.00057 -0.00001
Cd2 0.00188 -0.00146 -0.00053
Cd3 0.00053 0.00300 -0.00169
Cd4 0.00028 0.00210 0.00177

Cl34 moved by 0.01500 0.00000 0.00000
Cl1 0.00031 0.00008 0.00021
Cl2 0.00026 0.00028 0.00018
Cl3 -0.00043 0.00053 -0.00083
Cl4 -0.00040 -0.00064 -0.00016
Cl5 -0.00099 0.00061 0.00009
Cl6 -0.00027 -0.00051 0.00081
Cl7 0.00050 0.00101 -0.00004
Cl8 -0.00050 0.00079 -0.00003
Cl9 0.00000 -0.00015 0.00038
Cl10 -0.00029 0.00110 0.00007
Cl11 -0.00138 -0.00096 -0.00012
Cl12 0.00046 0.00034 0.00063
Cl13 0.00007 0.00000 0.00079
Cl14 0.00676 -0.00028 0.00270
Cl15 0.00028 0.00023 0.00040
Cl16 0.00762 0.00045 0.00083
Cl17 0.00154 -0.00156 0.00118
Cl18 0.00023 0.00022 0.00153
Cl19 0.00002 -0.00049 0.00011
Cl20 0.00038 -0.00008 0.00062
Cl21 0.00091 0.00131 0.00038
Cl22 0.00100 0.00029 -0.00022
Cl23 0.00050 0.00045 -0.00149
Cl24 -0.00029 -0.00021 -0.00048
Cl25 -0.00066 0.00008 0.00094
Cl26 0.00098 -0.00002 0.00113
Cl27 0.00028 0.00001 0.00046
Cl28 -0.00034 -0.00090 0.00025
Cl29 0.00071 0.00044 -0.00073
Cl30 -0.00148 -0.00005 -0.00027
Cl31 -0.00025 -0.00006 -0.00056
Cl32 0.00054 -0.00067 -0.00327
Cl33 0.00092 -0.00081 -0.00104
Cl34 -0.02856 -0.00020 -0.00307
Cl35 -0.00081 0.00030 0.00011
Cl36 0.00285 0.00038 -0.00032
Ca1 0.00654 0.00080 0.01524
Ca2 0.00047 0.00027 -0.00003
Ca3 -0.00018 0.00014 -0.00060
Ca4 0.00064 -0.00060 0.00021
Rb1 -0.00097 -0.00042 0.00030
Rb2 -0.00160 -0.00049 -0.00011
Rb3 0.00026 -0.00065 -0.00092
Rb4 -0.00022 -0.00003 0.00065
Rb5 0.00402 0.00272 0.00160
Rb6 0.00036 -0.00156 -0.00183
Rb7 -0.00024 0.00039 -0.00024
Rb8 0.00220 -0.00325 0.00015
Rb9 -0.00091 0.00014 -0.00041
Rb10 -0.00110 0.00085 -0.00041
Rb11 -0.00211 0.00027 -0.00011
Rb12 0.00003 0.00052 -0.00048
Sr1 0.00019 -0.00014 -0.00048
Sr2 -0.00044 -0.00051 0.00025
Sr3 -0.00182 -0.00112 0.00188
Sr4 0.00487 0.00163 -0.01455
Cd1 0.00080 -0.00124 0.00035
Cd2 -0.00201 -0.00138 -0.00120
Cd3 0.00059 0.00100 -0.00088
Cd4 0.00016 0.00131 0.00040

Cl34 moved by -0.01500 0.00000 0.00000
Cl1 -0.00061 0.00024 0.00063
Cl2 0.00027 0.00016 0.00022
Cl3 0.00063 -0.00133 0.00001
Cl4 -0.00024 -0.00044 -0.00007
Cl5 -0.00088 0.00074 0.00024
Cl6 -0.00029 -0.00132 0.00038
Cl7 0.00046 0.00083 -0.00015
Cl8 -0.00050 0.00085 -0.00003
Cl9 0.00003 -0.00003 0.00040
Cl10 -0.00107 0.00086 -0.00039
Cl11 -0.00007 0.00149 -0.00141
Cl12 0.00049 0.00046 0.00053
Cl13 0.00009 0.00000 0.00044
Cl14 -0.00484 -0.00010 -0.00368
Cl15 -0.00017 0.00021 0.00060
Cl16 -0.00689 0.00016 -0.00099
Cl17 0.00124 -0.00165 -0.00147
Cl18 0.00026 0.00022 -0.00214
Cl19 0.00131 -0.00318 -0.00125
Cl20 0.00041 -0.00023 0.00053
Cl21 0.00008 0.00152 -0.00010
Cl22 0.00057 0.00128 -0.00010
Cl23 0.00043 -0.00025 -0.00108
Cl24 -0.00018 -0.00012 -0.00062
Cl25 -0.00064 0.00016 0.00081
Cl26 0.00097 0.00002 0.00109
Cl27 0.00024 -0.00018 0.00044
Cl28 0.00075 0.00075 0.00114
Cl29 -0.00015 0.00030 -0.00029
Cl30 -0.00149 0.00008 -0.00022
Cl31 -0.00023 -0.00006 -0.00012
Cl32 -0.00072 -0.00073 0.00322
Cl33 0.00030 -0.00062 0.00133
Cl34 0.02728 -0.00016 0.00173
Cl35 -0.00145 0.00030 0.00012
Cl36 -0.00330 0.00056 0.00193
Ca1 -0.00856 0.00076 -0.01356
Ca2 0.00042 -0.00072 -0.00061
Ca3 -0.00046 0.00014 0.00009
Ca4 0.00050 -0.00060 -0.00031
Rb1 -0.00074 -0.00013 0.00021
Rb2 0.00085 0.00262 -0.00035
Rb3 -0.00003 -0.00103 -0.00123
Rb4 0.00003 -0.00045 0.00093
Rb5 -0.00169 -0.00272 0.00142
Rb6 0.00014 -0.00129 -0.00150
Rb7 -0.00041 0.00013 0.00012
Rb8 -0.00356 0.00299 -0.00021
Rb9 -0.00067 0.00055 -0.00018
Rb10 -0.00128 0.00125 -0.00072
Rb11 0.00028 -0.00244 -0.00039
Rb12 0.00028 0.00022 -0.00058
Sr1 0.00020 -0.00014 -0.00041
Sr2 -0.00048 -0.00138 0.00074
Sr3 0.00415 -0.00111 -0.00028
Sr4 -0.00557 0.00064 0.01361
Cd1 0.00096 -0.00022 0.00076
Cd2 0.00267 -0.00135 0.00159
Cd3 0.00059 0.00100 -0.00082
Cd4 0.00027 0.00245 -0.00010

Cl34 moved by 0.00644 0.01355 0.00000
Cl1 -0.00016 0.00027 0.00054
Cl2 0.00026 0.00024 0.00015
Cl3 0.00051 0.00181 -0.00284
Cl4 -0.00016 0.00020 -0.00017
Cl5 -0.00151 0.00113 0.00023
Cl6 0.00017 -0.00001 0.00094
Cl7 0.00057 0.00124 -0.00032
Cl8 -0.00053 0.00087 -0.00002
Cl9 0.00006 0.00018 0.00013
Cl10 -0.00035 0.00110 0.00011
Cl11 -0.00202 0.00235 -0.00368
Cl12 0.00046 0.00038 0.00056
Cl13 0.00007 -0.00006 0.00069
Cl14 0.00344 -0.00135 0.00090
Cl15 0.00016 0.00015 0.00045
Cl16 0.00344 -0.00063 0.00033
Cl17 0.00144 -0.00175 0.00037
Cl18 0.00023 -0.00048 0.00051
Cl19 0.00130 0.00171 0.00280
Cl20 0.00038 -0.00013 0.00064
Cl21 0.00051 0.00141 0.00007
Cl22 0.00037 0.00160 -0.00011
Cl23 0.00104 0.00100 -0.00159
Cl24 -0.00070 0.00021 -0.00063
Cl25 -0.00062 0.00029 0.00109
Cl26 0.00099 0.00005 0.00113
Cl27 0.00034 0.00025 0.00079
Cl28 -0.00068 0.00113 0.00293
Cl29 0.00067 0.00056 -0.00080
Cl30 -0.00150 0.00002 -0.00023
Cl31 -0.00024 -0.00012 -0.00045
Cl32 0.00023 -0.00179 -0.00146
Cl33 0.00078 -0.00085 -0.00051
Cl34 -0.01269 -0.01854 -0.00075
Cl35 -0.00099 0.00022 0.00009
Cl36 0.00111 -0.00014 0.00034
Ca1 0.00233 0.00374 0.00746
Ca2 0.00069 -0.00172 -0.00028
Ca3 -0.00027 0.00025 -0.00038
Ca4 0.00061 -0.00050 0.00008
Rb1 -0.00108 -0.00032 0.00044
Rb2 -0.00241 -0.00035 -0.00016
Rb3 0.00038 -0.00072 -0.00132
Rb4 0.00009 -0.00017 0.00096
Rb5 0.00518 0.00608 0.00160
Rb6 0.00010 -0.00148 -0.00197
Rb7 -0.00013 0.00035 0.00008
Rb8 -0.00219 0.00403 -0.00016
Rb9 -0.00107 0.00027 -0.00054
Rb10 -0.00138 0.00095 -0.00023
Rb11 -0.00003 -0.00122 -0.00024
Rb12 0.00029 0.00042 -0.00068
Sr1 0.00025 -0.00025 -0.00022
Sr2 -0.00020 -0.00217 0.00039
Sr3 -0.00014 -0.00061 0.00129
Sr4 0.00216 0.00355 -0.00757
Cd1 0.00054 -0.00241 0.00055
Cd2 -0.00070 -0.00105 -0.00044
Cd3 0.00066 0.00091 -0.00110
Cd4 -0.00006 -0.00012 0.00019

Cl34 moved by -0.00644 -0.01355 0.00000
Cl1 -0.00014 0.00006 0.00030
Cl2 0.00027 0.00020 0.00025
Cl3 -0.00032 -0.00265 0.00206
Cl4 -0.00048 -0.00128 -0.00006
Cl5 -0.00036 0.00023 0.00010
Cl6 -0.00073 -0.00181 0.00025
Cl7 0.00039 0.00060 0.00012
Cl8 -0.00047 0.00077 -0.00004
Cl9 -0.00003 -0.00036 0.00065
Cl10 -0.00101 0.00085 -0.00043
Cl11 0.00054 -0.00178 0.00211
Cl12 0.00048 0.00042 0.00061
Cl13 0.00009 0.00006 0.00054
Cl14 -0.00138 0.00099 -0.00179
Cl15 -0.00004 0.00029 0.00054
Cl16 -0.00294 0.00122 -0.00051
Cl17 0.00133 -0.00146 -0.00064
Cl18 0.00025 0.00091 -0.00114
Cl19 0.00001 -0.00545 -0.00402
Cl20 0.00040 -0.00017 0.00052
Cl21 0.00048 0.00143 0.00020
Cl22 0.00120 -0.00003 -0.00021
Cl23 -0.00012 -0.00079 -0.00098
Cl24 0.00023 -0.00054 -0.00046
Cl25 -0.00068 -0.00006 0.00067
Cl26 0.00097 -0.00005 0.00109
Cl27 0.00019 -0.00042 0.00010
Cl28 0.00107 -0.00126 -0.00150
Cl29 -0.00011 0.00017 -0.00022
Cl30 -0.00148 0.00000 -0.00027
Cl31 -0.00024 0.00000 -0.00024
Cl32 -0.00042 0.00038 0.00146
Cl33 0.00045 -0.00059 0.00080
Cl34 0.01132 0.01769 -0.00069
Cl35 -0.00126 0.00039 0.00014
Cl36 -0.00153 0.00109 0.00125
Ca1 -0.00439 -0.00210 -0.00549
Ca2 0.00021 0.00126 -0.00036
Ca3 -0.00037 0.00002 -0.00012
Ca4 0.00053 -0.00069 -0.00018
Rb1 -0.00063 -0.00023 0.00006
Rb2 0.00167 0.00246 -0.00030
Rb3 -0.00016 -0.00097 -0.00083
Rb4 -0.00028 -0.00031 0.00062
Rb5 -0.00258 -0.00571 0.00144
Rb6 0.00039 -0.00136 -0.00136
Rb7 -0.00051 0.00017 -0.00020
Rb8 0.00089 -0.00425 0.00009
Rb9 -0.00051 0.00042 -0.00004
Rb10 -0.00100 0.00115 -0.00090
Rb11 -0.00180 -0.00093 -0.00025
Rb12 0.00002 0.00032 -0.00037
Sr1 0.00014 -0.00003 -0.00066
Sr2 -0.00072 0.00027 0.00060
Sr3 0.00247 -0.00162 0.00030
Sr4 -0.00293 -0.00119 0.00640
Cd1 0.00122 0.00095 0.00056
Cd2 0.00136 -0.00168 0.00086
Cd3 0.00052 0.00109 -0.00059
Cd4 0.00049 0.00389 0.00011

Cl34 moved by 0.00473 0.00003 0.01423
Cl1 -0.00008 0.00046 -0.00004
Cl2 0.00030 0.00001 0.00099
Cl3 -0.00066 -0.00448 0.00034
Cl4 -0.00037 -0.00053 -0.00226
Cl5 -0.00095 0.00069 -0.00001
Cl6 -0.00034 -0.00086 0.00014
Cl7 0.00046 0.00072 0.00093
Cl8 -0.00051 0.00085 0.00055
Cl9 0.00003 -0.00040 0.00123
Cl10 -0.00048 0.00177 -0.00042
Cl11 -0.00001 -0.00512 0.00111
Cl12 0.00047 0.00017 0.00142
Cl13 0.00054 -0.00002 0.00179
Cl14 0.00753 -0.00027 0.00030
Cl15 0.00020 0.00018 0.00206
Cl16 0.00300 0.00035 -0.00298
Cl17 0.00234 -0.00141 0.00606
Cl18 0.00404 0.00034 0.00275
Cl19 0.00130 0.00411 0.00116
Cl20 0.00039 0.00006 0.00140
Cl21 0.00072 0.00091 -0.00003
Cl22 0.00091 0.00056 -0.00174
Cl23 0.00055 0.00031 -0.00186
Cl24 -0.00019 -0.00024 -0.00060
Cl25 -0.00071 0.00029 0.00180
Cl26 0.00106 -0.00001 0.00171
Cl27 0.00027 0.00022 0.00161
Cl28 -0.00062 0.00359 0.00192
Cl29 0.00034 -0.00021 -0.00096
Cl30 -0.00149 0.00026 0.00054
Cl31 -0.00070 -0.00008 0.00086
Cl32 -0.00449 -0.00077 0.00371
Cl33 -0.00030 -0.00035 0.00606
Cl34 -0.01051 0.00090 -0.10408
Cl35 -0.00097 0.00029 0.00131
Cl36 -0.00277 0.00057 0.00011
Ca1 0.01203 0.00064 0.04175
Ca2 0.00045 0.00161 0.00064
Ca3 -0.00001 0.00019 -0.00350
Ca4 0.00027 -0.00062 -0.00308
Rb1 -0.00045 0.00012 -0.00050
Rb2 -0.00066 0.00060 0.00192
Rb3 0.00049 -0.00150 -0.00212
Rb4 -0.00063 0.00024 -0.00006
Rb5 0.00210 0.00076 0.00391
Rb6 -0.00006 -0.00201 -0.00269
Rb7 -0.00062 0.00084 -0.00114
Rb8 0.00023 -0.00101 0.00219
Rb9 -0.00129 -0.00013 -0.00104
Rb10 -0.00078 0.00162 -0.00151
Rb11 -0.00121 -0.00074 0.00168
Rb12 0.00058 -0.00003 -0.00130
Sr1 0.00011 0.00009 -0.00198
Sr2 -0.00048 -0.00214 0.00104
Sr3 0.00111 -0.00107 0.00258
Sr4 -0.01004 -0.00014 0.03554
Cd1 0.00081 0.00065 0.00140
Cd2 -0.00111 -0.00149 0.00061
Cd3 0.00063 0.00077 -0.00240
Cd4 0.00025 -0.00015 0.00117

Cl34 moved by -0.00473 -0.00003 -0.01423
Cl1 -0.00023 -0.00014 0.00089
Cl2 0.00023 0.00042 -0.00058
Cl3 0.00085 0.00366 -0.00118
Cl4 -0.00027 -0.00055 0.00204
Cl5 -0.00092 0.00066 0.00035
Cl6 -0.00022 -0.00097 0.00104
Cl7 0.00051 0.00112 -0.00114
Cl8 -0.00048 0.00079 -0.00060
Cl9 0.00001 0.00022 -0.00044
Cl10 -0.00089 0.00017 0.00009
Cl11 -0.00145 0.00574 -0.00265
Cl12 0.00048 0.00064 -0.00026
Cl13 -0.00038 0.00002 -0.00056
Cl14 -0.00557 -0.00011 -0.00119
Cl15 -0.00008 0.00026 -0.00108
Cl16 -0.00254 0.00026 0.00277
Cl17 0.00041 -0.00180 -0.00646
Cl18 -0.00351 0.00010 -0.00331
Cl19 0.00002 -0.00786 -0.00230
Cl20 0.00040 -0.00038 -0.00025
Cl21 0.00028 0.00193 0.00030
Cl22 0.00066 0.00102 0.00143
Cl23 0.00037 -0.00011 -0.00069
Cl24 -0.00027 -0.00009 -0.00050
Cl25 -0.00059 -0.00006 -0.00006
Cl26 0.00090 0.00000 0.00052
Cl27 0.00025 -0.00039 -0.00070
Cl28 0.00102 -0.00371 -0.00053
Cl29 0.00022 0.00095 -0.00004
Cl30 -0.00148 -0.00023 -0.00104
Cl31 0.00023 -0.00004 -0.00155
Cl32 0.00439 -0.00063 -0.00376
Cl33 0.00151 -0.00107 -0.00569
Cl34 0.01173 -0.00120 0.10410
Cl35 -0.00129 0.00031 -0.00107
Cl36 0.00236 0.00038 0.00145
Ca1 -0.01524 0.00092 -0.04330
Ca2 0.00045 -0.00207 -0.00129
Ca3 -0.00064 0.00009 0.00303
Ca4 0.00086 -0.00057 0.00297
Rb1 -0.00126 -0.00066 0.00101
Rb2 -0.00010 0.00150 -0.00239
Rb3 -0.00027 -0.00017 -0.00004
Rb4 0.00045 -0.00072 0.00164
Rb5 0.00015 -0.00088 -0.00090
Rb6 0.00055 -0.00085 -0.00063
Rb7 -0.00003 -0.00031 0.00102
Rb8 -0.00164 0.00088 -0.00228
Rb9 -0.00029 0.00082 0.00045
Rb10 -0.00160 0.00047 0.00038
Rb11 -0.00063 -0.00141 -0.00218
Rb12 -0.00027 0.00076 0.00025
Sr1 0.00028 -0.00037 0.00110
Sr2 -0.00045 0.00024 -0.00003
Sr3 0.00123 -0.00115 -0.00103
Sr4 0.00836 0.00235 -0.03453
Cd1 0.00095 -0.00211 -0.00028
Cd2 0.00175 -0.00124 -0.00016
Cd3 0.00055 0.00123 0.00070
Cd4 0.00018 0.00393 -0.00089

Cl35 moved by 0.01500 0.00000 0.00000
Cl1 -0.00073 0.00095 0.00003
Cl2 -0.00042 0.00138 0.00086
Cl3 0.00010 -0.00034 -0.00036
Cl4 -0.00034 -0.00060 -0.00006
Cl5 -0.00103 0.00100 0.00038
Cl6 -0.00028 -0.00094 0.00062
Cl7 0.00049 0.00100 -0.00014
Cl8 -0.00060 0.00116 -0.00028
Cl9 -0.00003 -0.00024 0.00037
Cl10 -0.00069 0.00088 -0.00018
Cl11 -0.00025 0.00037 -0.00052
Cl12 0.00095 0.00052 0.00034
Cl13 0.00080 -0.00002 -0.00251
Cl14 0.00136 -0.00020 0.00161
Cl15 0.00037 0.00022 0.00050
Cl16 0.00046 0.00029 -0.00133
Cl17 0.00776 -0.00182 -0.00030
Cl18 0.00030 0.00022 -0.00054
Cl19 0.00105 -0.00195 -0.00038
Cl20 0.00081 -0.00025 0.00036
Cl21 0.00049 0.00149 0.00011
Cl22 0.00080 0.00087 -0.00009
Cl23 0.00048 0.00002 -0.00121
Cl24 -0.00024 -0.00019 -0.00055
Cl25 -0.00067 0.00003 0.00088
Cl26 0.00102 -0.00010 0.00105
Cl27 0.00048 -0.00057 0.00040
Cl28 0.00019 -0.00013 0.00075
Cl29 -0.00027 -0.00052 -0.00090
Cl30 -0.00220 -0.00143 0.00045
Cl31 0.00393 0.00006 0.00169
Cl32 0.00378 -0.00065 -0.00197
Cl33 0.00085 -0.00068 0.00148
Cl34 -0.00004 -0.00018 -0.00066
Cl35 -0.02810 0.00010 -0.00004
Cl36 -0.00028 0.00047 0.00097
Ca1 -0.00371 0.00077 -0.00026
Ca2 0.00038 -0.00067 -0.00056
Ca3 -0.00303 0.00014 0.00093
Ca4 0.00733 -0.00092 0.01411
Rb1 -0.00099 -0.00048 0.00014
Rb2 -0.00029 0.00122 -0.00042
Rb3 -0.00111 -0.00202 -0.00103
Rb4 0.00339 0.00350 0.00094
Rb5 0.00102 0.00010 0.00158
Rb6 0.00037 -0.00161 -0.00150
Rb7 -0.00022 0.00045 0.00011
Rb8 -0.00082 -0.00022 0.00002
Rb9 0.00206 -0.00273 -0.00021
Rb10 -0.00245 0.00265 -0.00053
Rb11 -0.00081 -0.00123 -0.00042
Rb12 0.00002 0.00055 -0.00064
Sr1 0.00012 -0.00063 -0.00017
Sr2 -0.00047 -0.00095 0.00046
Sr3 0.00697 -0.00117 -0.01298
Sr4 -0.00033 0.00112 -0.00083
Cd1 0.00088 -0.00073 0.00052
Cd2 0.00044 -0.00135 0.00051
Cd3 0.00065 0.00162 -0.00057
Cd4 0.00027 0.00236 -0.00008

Cl35 moved by -0.01500 0.00000 0.00000
Cl1 0.00044 -0.00062 0.00080
Cl2 0.00097 -0.00093 -0.00044
Cl3 0.00010 -0.00047 -0.00046
Cl4 -0.00031 -0.00049 -0.00017
Cl5 -0.00085 0.00036 -0.00004
Cl6 -0.00028 -0.00089 0.00057
Cl7 0.00047 0.00084 -0.00006
Cl8 -0.00040 0.00048 0.00022
Cl9 0.00006 0.00006 0.00042
Cl10 -0.00067 0.00107 -0.00014
Cl11 -0.00121 0.00018 -0.00101
Cl12 -0.00001 0.00030 0.00083
Cl13 -0.00065 0.00002 0.00370
Cl14 0.00069 -0.00018 -0.00248
Cl15 -0.00025 0.00023 0.00049
Cl16 0.00002 0.00032 0.00112
Cl17 -0.00477 -0.00139 -0.00001
Cl18 0.00019 0.00022 -0.00009
Cl19 0.00027 -0.00174 -0.00077
Cl20 -0.00002 -0.00006 0.00079
Cl21 0.00050 0.00134 0.00017
Cl22 0.00077 0.00071 -0.00023
Cl23 0.00044 0.00019 -0.00135
Cl24 -0.00023 -0.00014 -0.00055
Cl25 -0.00063 0.00020 0.00088
Cl26 0.00094 0.00010 0.00117
Cl27 0.00005 0.00040 0.00050
Cl28 0.00022 -0.00001 0.00065
Cl29 0.00084 0.00125 -0.00012
Cl30 -0.00077 0.00144 -0.00094
Cl31 -0.00447 -0.00018 -0.00244
Cl32 -0.00402 -0.00075 0.00202
Cl33 0.00038 -0.00075 -0.00114
Cl34 -0.00068 -0.00018 -0.00079
Cl35 0.02528 0.00049 0.00032
Cl36 -0.00015 0.00047 0.00061
Ca1 0.00156 0.00079 0.00204
Ca2 0.00052 0.00020 -0.00009
Ca3 0.00240 0.00013 -0.00141
Ca4 -0.00604 -0.00028 -0.01429
Rb1 -0.00072 -0.00007 0.00037
Rb2 -0.00046 0.00090 -0.00005
Rb3 0.00133 0.00035 -0.00112
Rb4 -0.00350 -0.00380 0.00065
Rb5 0.00123 -0.00025 0.00144
Rb6 0.00013 -0.00125 -0.00183
Rb7 -0.00042 0.00008 -0.00023
Rb8 -0.00061 0.00012 -0.00009
Rb9 -0.00358 0.00326 -0.00038
Rb10 0.00006 -0.00056 -0.00060
Rb11 -0.00102 -0.00094 -0.00007
Rb12 0.00029 0.00018 -0.00041
Sr1 0.00027 0.00034 -0.00071
Sr2 -0.00046 -0.00095 0.00053
Sr3 -0.00449 -0.00105 0.01461
Sr4 -0.00053 0.00115 -0.00016
Cd1 0.00088 -0.00073 0.00059
Cd2 0.00022 -0.00137 -0.00009
Cd3 0.00053 0.00039 -0.00112
Cd4 0.00016 0.00142 0.00037

Cl35 moved by 0.00644 0.01355 0.00000
Cl1 0.00023 0.00219 -0.00208
Cl2 0.00077 0.00302 0.00366
Cl3 0.00009 -0.00033 -0.00034
Cl4 -0.00029 -0.00033 0.00022
Cl5 -0.00062 0.00148 0.00046
Cl6 -0.00029 -0.00087 0.00061
Cl7 0.00055 0.00119 0.00008
Cl8 -0.00016 0.00169 -0.00033
Cl9 0.00020 0.00070 0.00037
Cl10 -0.00070 0.00092 -0.00014
Cl11 -0.00031 0.00041 -0.00046
Cl12 0.00086 0.00053 0.00029
Cl13 0.00036 -0.00105 -0.00066
Cl14 0.00113 -0.00097 0.00041
Cl15 0.00019 0.00014 0.00051
Cl16 0.00034 0.00023 -0.00068
Cl17 0.00391 -0.00260 -0.00021
Cl18 0.00027 0.00016 -0.00041
Cl19 0.00064 -0.00176 -0.00067
Cl20 0.00038 -0.00005 0.00066
Cl21 0.00049 0.00147 0.00009
Cl22 0.00086 0.00109 -0.00034
Cl23 -0.00003 0.00049 -0.00129
Cl24 -0.00025 -0.00012 -0.00054
Cl25 -0.00060 0.00040 0.00052
Cl26 0.00044 0.00043 0.00109
Cl27 -0.00012 0.00068 0.00049
Cl28 0.00019 -0.00011 0.00068
Cl29 -0.00059 0.00195 0.00161
Cl30 -0.00268 0.00250 -0.00323
Cl31 0.00164 -0.00085 0.00060
Cl32 0.00162 -0.00150 -0.00087
Cl33 0.00071 -0.00088 0.00069
Cl34 -0.00022 -0.00026 -0.00071
Cl35 -0.01312 -0.01923 0.00076
Cl36 -0.00025 0.00042 0.00086
Ca1 -0.00219 0.00119 0.00046
Ca2 0.00013 -0.00191 -0.00035
Ca3 -0.00147 0.00052 0.00019
Ca4 0.00323 0.00223 0.00541
Rb1 -0.00117 -0.00039 0.00001
Rb2 -0.00015 0.00111 -0.00007
Rb3 -0.00160 -0.00196 -0.00105
Rb4 0.00501 0.00760 0.00094
Rb5 0.00125 0.00002 0.00135
Rb6 0.00008 -0.00145 -0.00132
Rb7 -0.00005 0.00032 -0.00025
Rb8 -0.00097 -0.00015 0.00017
Rb9 -0.00216 0.00418 -0.00031
Rb10 -0.00016 0.00099 -0.00057
Rb11 -0.00104 -0.00111 -0.00056
Rb12 0.00029 0.00048 -0.00037
Sr1 -0.00013 -0.00197 -0.00042
Sr2 -0.00041 -0.00106 0.00073
Sr3 0.00358 0.00088 -0.00497
Sr4 -0.00039 0.00125 -0.00064
Cd1 0.00095 -0.00081 0.00031
Cd2 0.00038 -0.00126 0.00035
Cd3 0.00086 -0.00049 -0.00081
Cd4 0.00048 0.00061 0.00006

Cl35 moved by -0.00644 -0.01355 0.00000
Cl1 -0.00053 -0.00189 0.00297
Cl2 -0.00025 -0.00262 -0.00332
Cl3 0.00011 -0.00047 -0.00048
Cl4 -0.00035 -0.00076 -0.00044
Cl5 -0.00126 -0.00012 -0.00012
Cl6 -0.00027 -0.00096 0.00058
Cl7 0.00041 0.00065 -0.00028
Cl8 -0.00084 -0.00004 0.00027
Cl9 -0.00016 -0.00088 0.00042
Cl10 -0.00067 0.00103 -0.00019
Cl11 -0.00115 0.00014 -0.00107
Cl12 0.00009 0.00027 0.00087
Cl13 -0.00022 0.00104 0.00190
Cl14 0.00090 0.00058 -0.00130
Cl15 -0.00007 0.00031 0.00048
Cl16 0.00014 0.00038 0.00046
Cl17 -0.00112 -0.00062 -0.00009
Cl18 0.00022 0.00028 -0.00022
Cl19 0.00068 -0.00193 -0.00048
Cl20 0.00041 -0.00025 0.00049
Cl21 0.00050 0.00137 0.00019
Cl22 0.00071 0.00048 0.00003
Cl23 0.00096 -0.00028 -0.00127
Cl24 -0.00022 -0.00021 -0.00056
Cl25 -0.00070 -0.00017 0.00123
Cl26 0.00152 -0.00043 0.00113
Cl27 0.00065 -0.00084 0.00041
Cl28 0.00022 -0.00003 0.00073
Cl29 0.00114 -0.00120 -0.00260
Cl30 -0.00031 -0.00246 0.00269
Cl31 -0.00210 0.00074 -0.00129
Cl32 -0.00178 0.00011 0.00086
Cl33 0.00052 -0.00055 -0.00034
Cl34 -0.00049 -0.00009 -0.00075
Cl35 0.01015 0.01926 -0.00052
Cl36 -0.00018 0.00053 0.00072
Ca1 0.00003 0.00037 0.00133
Ca2 0.00076 0.00145 -0.00030
Ca3 0.00083 -0.00025 -0.00068
Ca4 -0.00200 -0.00336 -0.00530
Rb1 -0.00054 -0.00017 0.00051
Rb2 -0.00060 0.00100 -0.00040
Rb3 0.00183 0.00028 -0.00110
Rb4 -0.00480 -0.00749 0.00066
Rb5 0.00100 -0.00016 0.00167
Rb6 0.00042 -0.00140 -0.00200
Rb7 -0.00059 0.00020 0.00013
Rb8 -0.00045 0.00004 -0.00024
Rb9 0.00069 -0.00361 -0.00028
Rb10 -0.00223 0.00113 -0.00056
Rb11 -0.00078 -0.00105 0.00006
Rb12 0.00002 0.00025 -0.00068
Sr1 0.00052 0.00169 -0.00046
Sr2 -0.00052 -0.00084 0.00026
Sr3 -0.00115 -0.00304 0.00635
Sr4 -0.00047 0.00102 -0.00035
Cd1 0.00081 -0.00064 0.00080
Cd2 0.00028 -0.00146 0.00007
Cd3 0.00032 0.00249 -0.00088
Cd4 -0.00004 0.00316 0.00022

Cl35 moved by 0.00473 0.00003 0.01423
Cl1 -0.00091 -0.00358 0.00141
Cl2 0.00078 0.00551 0.00240
Cl3 0.00009 -0.00017 0.00037
Cl4 -0.00031 -0.00034 0.00099
Cl5 -0.00095 0.00081 -0.00023
Cl6 -0.00029 -0.00093 0.00117
Cl7 0.00042 0.00116 0.00083
Cl8 -0.00060 0.00090 -0.00066
Cl9 0.00003 -0.00016 -0.00118
Cl10 -0.00067 0.00128 0.00061
Cl11 -0.00048 0.00071 -0.00102
Cl12 0.00053 0.00008 0.00018
Cl13 -0.00457 0.00012 0.00409
Cl14 0.00469 -0.00022 0.00307
Cl15 0.00010 0.00018 0.00179
Cl16 -0.00042 0.00038 0.00609
Cl17 0.00353 -0.00170 -0.00292
Cl18 -0.00043 0.00020 0.00091
Cl19 0.00089 -0.00252 -0.00085
Cl20 0.00044 0.00044 0.00012
Cl21 0.00052 0.00111 0.00097
Cl22 0.00081 0.00059 0.00069
Cl23 0.00043 0.00013 -0.00138
Cl24 -0.00015 -0.00014 0.00005
Cl25 -0.00070 -0.00021 0.00191
Cl26 0.00112 -0.00015 0.00100
Cl27 0.00034 -0.00029 -0.00167
Cl28 0.00020 -0.00028 0.00152
Cl29 -0.00049 0.00451 0.00037
Cl30 -0.00092 -0.00618 0.00152
Cl31 0.00523 0.00010 0.00018
Cl32 -0.00239 -0.00071 -0.00108
Cl33 0.00182 -0.00058 0.00644
Cl34 -0.00026 -0.00020 0.00048
Cl35 -0.00882 0.00096 -0.10435
Cl36 0.00026 0.00046 0.00194
Ca1 -0.00276 0.00088 0.00161
Ca2 0.00038 0.00108 0.00039
Ca3 -0.00030 0.00004 0.00127
Ca4 0.01321 -0.00139 0.04219
Rb1 -0.00142 -0.00076 -0.00057
Rb2 -0.00071 0.00171 -0.00130
Rb3 -0.00026 -0.00119 0.00083
Rb4 0.00110 0.00091 0.00322
Rb5 0.00152 -0.00046 0.00078
Rb6 0.00066 -0.00087 -0.00264
Rb7 0.00011 -0.00027 -0.00111
Rb8 -0.00028 0.00029 -0.00072
Rb9 0.00009 -0.00053 0.00192
Rb10 -0.00166 0.00158 0.00146
Rb11 -0.00118 -0.00172 -0.00126
Rb12 -0.00035 0.00085 -0.00139
Sr1 0.00014 -0.00185 0.00037
Sr2 -0.00054 -0.00072 -0.00103
Sr3 -0.00831 -0.00109 0.03670
Sr4 -0.00012 0.00105 -0.00359
Cd1 0.00092 -0.00097 -0.00098
Cd2 0.00002 -0.00136 -0.00308
Cd3 0.00063 0.00311 0.00023
Cd4 0.00023 0.00039 0.00092

Cl35 moved by -0.00473 -0.00003 -0.01423
Cl1 0.00060 0.00388 -0.00058
Cl2 -0.00025 -0.00514 -0.00200
Cl3 0.00010 -0.00064 -0.00120
Cl4 -0.00033 -0.00074 -0.00123
Cl5 -0.00092 0.00054 0.00055
Cl6 -0.00027 -0.00090 0.00002
Cl7 0.00054 0.00068 -0.00102
Cl8 -0.00039 0.00074 0.00061
Cl9 0.00000 -0.00002 0.00197
Cl10 -0.00069 0.00068 -0.00094
Cl11 -0.00098 -0.00016 -0.00053
Cl12 0.00041 0.00073 0.00100
Cl13 0.00479 -0.00012 -0.00289
Cl14 -0.00258 -0.00016 -0.00388
Cl15 0.00002 0.00026 -0.00079
Cl16 0.00090 0.00024 -0.00622
Cl17 -0.00080 -0.00151 0.00261
Cl18 0.00092 0.00024 -0.00154
Cl19 0.00044 -0.00117 -0.00031
Cl20 0.00034 -0.00075 0.00105
Cl21 0.00047 0.00172 -0.00070
Cl22 0.00076 0.00099 -0.00102
Cl23 0.00049 0.00008 -0.00118
Cl24 -0.00032 -0.00019 -0.00114
Cl25 -0.00060 0.00044 -0.00015
Cl26 0.00083 0.00015 0.00122
Cl27 0.00017 0.00013 0.00258
Cl28 0.00020 0.00015 -0.00012
Cl29 0.00105 -0.00376 -0.00141
Cl30 -0.00205 0.00628 -0.00202
Cl31 -0.00576 -0.00022 -0.00086
Cl32 0.00225 -0.00069 0.00103
Cl33 -0.00062 -0.00085 -0.00622
Cl34 -0.00045 -0.00015 -0.00195
Cl35 0.00843 -0.00043 0.10613
Cl36 -0.00068 0.00048 -0.00035
Ca1 0.00058 0.00068 0.00022
Ca2 0.00051 -0.00154 -0.00102
Ca3 -0.00033 0.00024 -0.00181
Ca4 -0.01308 0.00026 -0.04572
Rb1 -0.00029 0.00022 0.00108
Rb2 -0.00003 0.00041 0.00084
Rb3 0.00047 -0.00050 -0.00300
Rb4 -0.00129 -0.00137 -0.00166
Rb5 0.00074 0.00031 0.00225
Rb6 -0.00017 -0.00199 -0.00068
Rb7 -0.00076 0.00081 0.00099
Rb8 -0.00114 -0.00039 0.00066
Rb9 -0.00166 0.00120 -0.00252
Rb10 -0.00074 0.00054 -0.00260
Rb11 -0.00064 -0.00046 0.00077
Rb12 0.00067 -0.00013 0.00033
Sr1 0.00025 0.00158 -0.00127
Sr2 -0.00039 -0.00118 0.00203
Sr3 0.00983 -0.00113 -0.03310
Sr4 -0.00075 0.00122 0.00263
Cd1 0.00084 -0.00048 0.00209
Cd2 0.00063 -0.00136 0.00349
Cd3 0.00055 -0.00112 -0.00195
Cd4 0.00020 0.00338 -0.00061

Cl36 moved by 0.01500 0.00000 0.00000
Cl1 -0.00030 0.00058 0.00065
Cl2 0.00031 -0.00012 0.00040
Cl3 0.00171 -0.00530 -0.00002
Cl4 -0.00039 -0.00100 0.00010
Cl5 -0.00095 0.00068 0.00016
Cl6 0.00008 -0.00131 0.00073
Cl7 0.00055 0.00023 -0.00040
Cl8 -0.00049 0.00084 -0.00005
Cl9 0.00001 -0.00007 0.00034
Cl10 0.00254 -0.00922 -0.00097
Cl11 -0.00071 0.00066 -0.00104
Cl12 0.00055 0.00000 0.00033
Cl13 0.00092 -0.00004 0.00070
Cl14 -0.00044 -0.00016 -0.00120
Cl15 0.00145 0.00044 -0.00932
Cl16 0.00917 0.00037 0.01062
Cl17 0.00145 -0.00161 -0.00082
Cl18 0.00644 0.00042 0.00079
Cl19 0.00072 -0.00228 -0.00084
Cl20 0.00044 0.00026 0.00034
Cl21 0.00478 0.01205 -0.00152
Cl22 0.00079 0.00129 -0.00006
Cl23 0.00048 -0.00002 -0.00134
Cl24 -0.00018 -0.00033 -0.00054
Cl25 -0.00070 0.00059 0.00081
Cl26 0.00097 0.00003 0.00110
Cl27 0.00026 -0.00010 0.00038
Cl28 0.00234 0.00505 0.00159
Cl29 0.00017 -0.00004 -0.00030
Cl30 -0.00145 0.00033 -0.00005
Cl31 -0.00091 -0.00008 -0.00040
Cl32 0.00061 -0.00069 0.00001
Cl33 0.00096 -0.00053 0.00445
Cl34 0.00273 -0.00017 -0.00448
Cl35 -0.00119 0.00030 0.00063
Cl36 -0.10582 0.00141 0.00361
Ca1 -0.00099 0.00080 0.00309
Ca2 0.00047 -0.00066 -0.00030
Ca3 -0.00100 0.00010 0.00184
Ca4 0.00017 -0.00059 -0.00174
Rb1 0.00063 0.00000 -0.00009
Rb2 0.00126 0.00178 0.00020
Rb3 0.00009 -0.00086 -0.00103
Rb4 -0.00008 -0.00027 0.00086
Rb5 -0.00028 0.00014 0.00152
Rb6 -0.00075 -0.00163 -0.00179
Rb7 -0.00131 0.00044 -0.00003
Rb8 -0.00217 -0.00020 -0.00003
Rb9 -0.00078 0.00037 -0.00024
Rb10 -0.00120 0.00108 -0.00054
Rb11 0.00082 -0.00179 0.00007
Rb12 0.00168 0.00017 -0.00080
Sr1 0.00023 0.00020 -0.00035
Sr2 -0.00032 -0.00514 0.00039
Sr3 0.00244 -0.00110 -0.00186
Sr4 0.03617 -0.00028 0.00746
Cd1 0.00104 0.00444 0.00034
Cd2 0.03622 -0.00241 -0.01075
Cd3 0.00059 0.00062 -0.00079
Cd4 0.00016 0.00234 0.00015

Cl36 moved by -0.01500 0.00000 0.00000
Cl1 0.00001 -0.00026 0.00019
Cl2 0.00023 0.00055 0.00001
Cl3 -0.00152 0.00445 -0.00079
Cl4 -0.00025 -0.00009 -0.00034
Cl5 -0.00092 0.00067 0.00017
Cl6 -0.00065 -0.00051 0.00045
Cl7 0.00041 0.00161 0.00021
Cl8 -0.00051 0.00080 0.00000
Cl9 0.00002 -0.00011 0.00045
Cl10 -0.00392 0.01133 0.00066
Cl11 -0.00075 -0.00011 -0.00050
Cl12 0.00040 0.00081 0.00083
Cl13 -0.00076 0.00004 0.00053
Cl14 0.00248 -0.00022 0.00037
Cl15 -0.00131 0.00000 0.01042
Cl16 -0.00889 0.00024 -0.01107
Cl17 0.00131 -0.00160 0.00052
Cl18 -0.00576 0.00003 -0.00142
Cl19 0.00060 -0.00141 -0.00030
Cl20 0.00035 -0.00057 0.00082
Cl21 -0.00383 -0.00939 0.00182
Cl22 0.00077 0.00028 -0.00026
Cl23 0.00045 0.00023 -0.00122
Cl24 -0.00028 0.00000 -0.00055
Cl25 -0.00060 -0.00035 0.00095
Cl26 0.00098 -0.00003 0.00112
Cl27 0.00026 -0.00007 0.00052
Cl28 -0.00193 -0.00515 -0.00018
Cl29 0.00041 0.00079 -0.00072
Cl30 -0.00152 -0.00030 -0.00044
Cl31 0.00044 -0.00004 -0.00028
Cl32 -0.00078 -0.00071 -0.00003
Cl33 0.00024 -0.00090 -0.00411
Cl34 -0.00341 -0.00018 0.00297
Cl35 -0.00106 0.00031 -0.00040
Cl36 0.10631 -0.00044 -0.00398
Ca1 -0.00114 0.00076 -0.00128
Ca2 0.00042 0.00020 -0.00035
Ca3 0.00036 0.00018 -0.00234
Ca4 0.00097 -0.00061 0.00163
Rb1 -0.00233 -0.00057 0.00062
Rb2 -0.00200 0.00032 -0.00066
Rb3 0.00013 -0.00082 -0.00113
Rb4 -0.00011 -0.00021 0.00072
Rb5 0.00253 -0.00030 0.00150
Rb6 0.00124 -0.00122 -0.00154
Rb7 0.00066 0.00009 -0.00009
Rb8 0.00075 0.00011 -0.00004
Rb9 -0.00080 0.00032 -0.00035
Rb10 -0.00119 0.00102 -0.00059
Rb11 -0.00265 -0.00037 -0.00055
Rb12 -0.00137 0.00058 -0.00023
Sr1 0.00016 -0.00048 -0.00054
Sr2 -0.00061 0.00323 0.00061
Sr3 -0.00015 -0.00113 0.00345
Sr4 -0.03433 0.00245 -0.00772
Cd1 0.00072 -0.00589 0.00077
Cd2 -0.03915 -0.00021 0.01241
Cd3 0.00059 0.00138 -0.00091
Cd4 0.00027 0.00143 0.00014

Cl36 moved by 0.00644 0.01355 0.00000
Cl1 -0.00005 0.00037 0.00070
Cl2 0.00025 0.00007 0.00023
Cl3 -0.00132 -0.00062 -0.00057
Cl4 -0.00066 -0.00004 -0.00010
Cl5 -0.00094 0.00083 0.00008
Cl6 -0.00046 -0.00009 0.00044
Cl7 0.00041 0.00113 -0.00007
Cl8 -0.00051 0.00088 -0.00006
Cl9 0.00004 -0.00002 0.00039
Cl10 -0.00287 0.00134 0.00028
Cl11 -0.00057 0.00041 -0.00106
Cl12 0.00047 0.00020 0.00054
Cl13 0.00042 -0.00010 0.00065
Cl14 0.00043 -0.00103 -0.00074
Cl15 0.00062 -0.00076 -0.00350
Cl16 0.00397 -0.00091 0.00437
Cl17 0.00141 -0.00166 -0.00042
Cl18 0.00269 -0.00014 0.00009
Cl19 0.00052 -0.00197 -0.00050
Cl20 0.00044 0.00002 0.00041
Cl21 0.00667 0.01059 -0.00182
Cl22 0.00114 0.00169 -0.00006
Cl23 0.00042 0.00054 -0.00103
Cl24 -0.00010 0.00064 -0.00052
Cl25 -0.00063 0.00069 0.00079
Cl26 0.00102 0.00016 0.00117
Cl27 0.00024 -0.00003 0.00045
Cl28 0.00374 0.00396 0.00171
Cl29 0.00005 0.00024 -0.00063
Cl30 -0.00145 0.00015 -0.00013
Cl31 -0.00051 -0.00013 -0.00037
Cl32 0.00020 -0.00077 0.00001
Cl33 0.00079 -0.00141 0.00191
Cl34 0.00088 -0.00075 -0.00221
Cl35 -0.00115 0.00024 0.00033
Cl36 -0.04478 -0.01740 0.00362
Ca1 -0.00105 0.00113 0.00177
Ca2 0.00014 -0.00077 -0.00022
Ca3 -0.00060 0.00023 0.00062
Ca4 0.00040 -0.00049 -0.00075
Rb1 -0.00020 -0.00075 0.00158
Rb2 0.00006 0.00476 0.00164
Rb3 0.00011 -0.00087 -0.00107
Rb4 -0.00009 -0.00023 0.00088
Rb5 0.00060 -0.00002 0.00186
Rb6 -0.00012 -0.00147 -0.00209
Rb7 -0.00083 0.00033 0.00035
Rb8 -0.00136 -0.00021 -0.00038
Rb9 -0.00078 0.00036 -0.00033
Rb10 -0.00119 0.00105 -0.00055
Rb11 -0.00008 0.00381 -0.00317
Rb12 0.00078 -0.00035 -0.00216
Sr1 0.00025 -0.00016 -0.00045
Sr2 -0.00066 -0.00542 0.00032
Sr3 0.00170 -0.00068 -0.00030
Sr4 0.01409 0.00245 0.00269
Cd1 0.00113 -0.00145 0.00044
Cd2 0.01581 0.00002 -0.00455
Cd3 0.00052 0.00072 -0.00079
Cd4 0.00054 0.00170 0.00026

Cl36 moved by -0.00644 -0.01355 0.00000
Cl1 -0.00026 -0.00004 0.00014
Cl2 0.00028 0.00036 0.00018
Cl3 0.00151 -0.00018 -0.00025
Cl4 0.00002 -0.00104 -0.00012
Cl5 -0.00094 0.00052 0.00026
Cl6 -0.00009 -0.00174 0.00075
Cl7 0.00055 0.00071 -0.00014
Cl8 -0.00048 0.00076 0.00000
Cl9 0.00000 -0.00016 0.00039
Cl10 0.00149 0.00056 -0.00060
Cl11 -0.00089 0.00013 -0.00048
Cl12 0.00047 0.00060 0.00062
Cl13 -0.00026 0.00010 0.00058
Cl14 0.00161 0.00065 -0.00012
Cl15 -0.00048 0.00122 0.00445
Cl16 -0.00349 0.00155 -0.00455
Cl17 0.00136 -0.00154 0.00012
Cl18 -0.00220 0.00059 -0.00072
Cl19 0.00081 -0.00172 -0.00065
Cl20 0.00034 -0.00032 0.00074
Cl21 -0.00586 -0.00793 0.00215
Cl22 0.00043 -0.00011 -0.00026
Cl23 0.00050 -0.00034 -0.00153
Cl24 -0.00038 -0.00097 -0.00058
Cl25 -0.00067 -0.00045 0.00097
Cl26 0.00094 -0.00016 0.00106
Cl27 0.00028 -0.00014 0.00045
Cl28 -0.00324 -0.00403 -0.00028
Cl29 0.00052 0.00050 -0.00039
Cl30 -0.00153 -0.00013 -0.00037
Cl31 0.00004 0.00001 -0.00032
Cl32 -0.00037 -0.00063 -0.00002
Cl33 0.00043 -0.00002 -0.00161
Cl34 -0.00159 0.00039 0.00075
Cl35 -0.00110 0.00036 -0.00009
Cl36 0.04456 0.01831 -0.00189
Ca1 -0.00111 0.00043 0.00003
Ca2 0.00075 0.00031 -0.00041
Ca3 -0.00004 0.00004 -0.00110
Ca4 0.00073 -0.00070 0.00065
Rb1 -0.00151 0.00019 -0.00107
Rb2 -0.00077 -0.00285 -0.00228
Rb3 0.00012 -0.00082 -0.00109
Rb4 -0.00010 -0.00024 0.00070
Rb5 0.00164 -0.00013 0.00116
Rb6 0.00061 -0.00138 -0.00124
Rb7 0.00019 0.00019 -0.00047
Rb8 -0.00005 0.00011 0.00031
Rb9 -0.00080 0.00032 -0.00026
Rb10 -0.00119 0.00106 -0.00058
Rb11 -0.00175 -0.00570 0.00246
Rb12 -0.00046 0.00109 0.00110
Sr1 0.00014 -0.00012 -0.00043
Sr2 -0.00027 0.00352 0.00067
Sr3 0.00063 -0.00154 0.00188
Sr4 -0.01471 -0.00032 -0.00362
Cd1 0.00064 0.00000 0.00067
Cd2 -0.01552 -0.00250 0.00509
Cd3 0.00066 0.00127 -0.00091
Cd4 -0.00010 0.00207 0.00004

Cl36 moved by 0.00473 0.00003 0.01423
Cl1 0.00002 0.00060 0.00078
Cl2 0.00037 -0.00014 0.00063
Cl3 0.00083 -0.00237 -0.00116
Cl4 -0.00015 -0.00083 -0.00075
Cl5 -0.00090 0.00063 0.00034
Cl6 -0.00027 -0.00080 0.00013
Cl7 0.00055 0.00070 -0.00026
Cl8 -0.00050 0.00080 0.00021
Cl9 0.00002 -0.00008 0.00094
Cl10 -0.00055 0.00008 -0.00145
Cl11 -0.00094 0.00007 -0.00057
Cl12 0.00040 0.00065 0.00095
Cl13 0.00022 -0.00001 0.00103
Cl14 0.00011 -0.00020 0.00475
Cl15 -0.00245 0.00016 0.00478
Cl16 0.00628 0.00031 0.00369
Cl17 0.00122 -0.00159 0.00090
Cl18 0.00284 0.00033 -0.00041
Cl19 0.00044 -0.00157 -0.00036
Cl20 0.00033 -0.00045 0.00094
Cl21 0.00058 0.00228 -0.00140
Cl22 0.00059 0.00070 -0.00063
Cl23 0.00042 0.00034 -0.00104
Cl24 -0.00023 -0.00019 -0.00085
Cl25 -0.00072 0.00017 0.00081
Cl26 0.00101 0.00009 0.00133
Cl27 0.00026 -0.00008 0.00116
Cl28 0.00131 0.00199 0.00009
Cl29 0.00044 -0.00015 -0.00016
Cl30 -0.00142 0.00041 0.00019
Cl31 -0.00034 -0.00007 0.00026
Cl32 0.00013 -0.00070 0.00045
Cl33 0.00293 -0.00056 0.00426
Cl34 -0.00046 -0.00015 -0.00222
Cl35 -0.00098 0.00029 0.00137
Cl36 -0.03052 0.00191 -0.02251
Ca1 0.00032 0.00074 0.00027
Ca2 0.00040 -0.00035 -0.00066
Ca3 -0.00008 0.00019 -0.00192
Ca4 0.00012 -0.00063 -0.00237
Rb1 -0.00047 0.00130 -0.00065
Rb2 -0.00006 0.00291 0.00235
Rb3 0.00010 -0.00083 -0.00160
Rb4 -0.00009 -0.00012 0.00020
Rb5 0.00070 0.00031 0.00195
Rb6 0.00001 -0.00178 -0.00165
Rb7 -0.00051 0.00060 -0.00002
Rb8 -0.00115 -0.00040 0.00038
Rb9 -0.00078 0.00023 -0.00085
Rb10 -0.00120 0.00103 -0.00107
Rb11 -0.00055 -0.00390 0.00296
Rb12 0.00058 -0.00124 -0.00135
Sr1 0.00021 -0.00008 -0.00093
Sr2 -0.00048 -0.00197 0.00132
Sr3 0.00034 -0.00109 -0.00137
Sr4 0.02093 0.00044 0.00659
Cd1 0.00098 0.00045 0.00136
Cd2 -0.00106 -0.00138 0.00239
Cd3 0.00057 0.00094 -0.00141
Cd4 0.00029 0.00202 -0.00018

Cl36 moved by -0.00473 -0.00003 -0.01423
Cl1 -0.00032 -0.00028 0.00006
Cl2 0.00017 0.00057 -0.00023
Cl3 -0.00064 0.00155 0.00033
Cl4 -0.00049 -0.00025 0.00052
Cl5 -0.00097 0.00073 -0.00001
Cl6 -0.00029 -0.00103 0.00106
Cl7 0.00042 0.00114 0.00006
Cl8 -0.00049 0.00084 -0.00027
Cl9 0.00002 -0.00010 -0.00016
Cl10 -0.00079 0.00181 0.00113
Cl11 -0.00052 0.00048 -0.00097
Cl12 0.00054 0.00016 0.00021
Cl13 -0.00005 0.00001 0.00020
Cl14 0.00197 -0.00018 -0.00580
Cl15 0.00251 0.00028 -0.00376
Cl16 -0.00592 0.00031 -0.00390
Cl17 0.00156 -0.00162 -0.00121
Cl18 -0.00235 0.00011 -0.00021
Cl19 0.00088 -0.00212 -0.00079
Cl20 0.00045 0.00014 0.00022
Cl21 0.00045 0.00062 0.00167
Cl22 0.00098 0.00087 0.00032
Cl23 0.00050 -0.00014 -0.00152
Cl24 -0.00023 -0.00014 -0.00025
Cl25 -0.00058 0.00007 0.00094
Cl26 0.00094 -0.00009 0.00090
Cl27 0.00027 -0.00008 -0.00026
Cl28 -0.00090 -0.00212 0.00130
Cl29 0.00013 0.00089 -0.00086
Cl30 -0.00156 -0.00038 -0.00068
Cl31 -0.00014 -0.00005 -0.00095
Cl32 -0.00030 -0.00070 -0.00045
Cl33 -0.00164 -0.00086 -0.00384
Cl34 -0.00026 -0.00021 0.00076
Cl35 -0.00128 0.00031 -0.00113
Cl36 0.02920 -0.00098 0.02447
Ca1 -0.00249 0.00082 0.00153
Ca2 0.00049 -0.00011 0.00001
Ca3 -0.00057 0.00009 0.00143
Ca4 0.00102 -0.00057 0.00226
Rb1 -0.00123 -0.00184 0.00117
Rb2 -0.00066 -0.00090 -0.00287
Rb3 0.00012 -0.00085 -0.00055
Rb4 -0.00010 -0.00036 0.00139
Rb5 0.00155 -0.00046 0.00107
Rb6 0.00048 -0.00107 -0.00167
Rb7 -0.00014 -0.00008 -0.00009
Rb8 -0.00028 0.00029 -0.00045
Rb9 -0.00080 0.00045 0.00026
Rb10 -0.00119 0.00107 -0.00006
Rb11 -0.00125 0.00188 -0.00352
Rb12 -0.00026 0.00197 0.00031
Sr1 0.00019 -0.00020 0.00005
Sr2 -0.00044 0.00006 -0.00033
Sr3 0.00199 -0.00114 0.00295
Sr4 -0.02118 0.00181 -0.00765
Cd1 0.00078 -0.00189 -0.00026
Cd2 0.00198 -0.00135 -0.00206
Cd3 0.00060 0.00106 -0.00028
Cd4 0.00014 0.00175 0.00047

Ca1 moved by 0.01500 0.00000 0.00000
Cl1 -0.00267 0.00017 -0.00009
Cl2 -0.00003 0.00027 0.00021
Cl3 0.00048 0.00014 -0.00057
Cl4 -0.00040 -0.00029 -0.00006
Cl5 -0.00070 0.00090 0.00004
Cl6 -0.00025 -0.00134 0.00069
Cl7 0.00048 0.00099 -0.00014
Cl8 -0.00051 0.00126 0.00008
Cl9 0.00008 -0.00033 0.00033
Cl10 -0.00099 0.00097 -0.00011
Cl11 0.00333 0.00007 -0.00072
Cl12 0.00085 0.00090 0.00033
Cl13 -0.00035 0.00002 0.00028
Cl14 0.03938 -0.00068 -0.01591
Cl15 0.00011 0.00022 0.00039
Cl16 -0.00199 0.00028 -0.00091
Cl17 0.00759 -0.00147 0.00900
Cl18 -0.00015 0.00021 -0.00065
Cl19 0.00433 -0.00170 -0.00068
Cl20 0.00078 -0.00072 0.00038
Cl21 0.00020 0.00139 0.00017
Cl22 0.00083 0.00104 -0.00016
Cl23 0.00072 -0.00012 -0.00138
Cl24 -0.00024 -0.00009 -0.00052
Cl25 -0.00064 0.00004 0.00085
Cl26 0.00097 -0.00009 0.00114
Cl27 0.00023 -0.00035 0.00046
Cl28 0.00057 -0.00056 0.00048
Cl29 -0.00205 0.00029 -0.00098
Cl30 -0.00182 0.00000 -0.00020
Cl31 0.00042 -0.00003 0.00107
Cl32 0.04202 -0.00031 -0.01582
Cl33 0.00069 -0.00074 -0.00017
Cl34 0.00712 -0.00005 0.01114
Cl35 -0.00376 0.00032 -0.00075
Cl36 -0.00014 0.00047 0.00224
Ca1 -0.11802 0.00097 0.00516
Ca2 0.00070 -0.00033 -0.00024
Ca3 -0.00203 0.00012 0.00213
Ca4 0.00182 -0.00062 0.00004
Rb1 -0.00097 -0.00029 0.00012
Rb2 -0.00027 0.00405 -0.00235
Rb3 0.00002 -0.00412 -0.00348
Rb4 0.00089 -0.00256 0.00251
Rb5 0.00207 0.00212 0.00305
Rb6 0.00035 -0.00143 -0.00155
Rb7 -0.00024 0.00027 0.00008
Rb8 0.00020 -0.00225 0.00146
Rb9 0.00020 0.00258 0.00130
Rb10 -0.00088 0.00397 -0.00251
Rb11 -0.00064 -0.00386 -0.00212
Rb12 0.00003 0.00037 -0.00067
Sr1 0.00022 -0.00035 -0.00049
Sr2 -0.00043 -0.00071 0.00041
Sr3 0.02130 -0.00110 0.00582
Sr4 -0.00226 0.00113 0.00170
Cd1 0.00087 -0.00102 0.00045
Cd2 0.00156 -0.00135 0.00036
Cd3 0.00056 0.00128 -0.00095
Cd4 0.00047 0.00204 0.00030

Ca1 moved by -0.01500 0.00000 0.00000
Cl1 0.00237 0.00019 0.00093
Cl2 0.00057 0.00017 0.00020
Cl3 -0.00028 -0.00096 -0.00025
Cl4 -0.00024 -0.00080 -0.00016
Cl5 -0.00117 0.00045 0.00029
Cl6 -0.00031 -0.00049 0.00050
Cl7 0.00048 0.00085 -0.00007
Cl8 -0.00048 0.00038 -0.00013
Cl9 -0.00005 0.00016 0.00045
Cl10 -0.00038 0.00098 -0.00021
Cl11 -0.00479 0.00025 -0.00081
Cl12 0.00010 -0.00009 0.00083
Cl13 0.00050 -0.00002 0.00096
Cl14 -0.04046 0.00035 0.01624
Cl15 0.00001 0.00022 0.00060
Cl16 0.00248 0.00034 0.00070
Cl17 -0.00469 -0.00174 -0.00930
Cl18 0.00064 0.00023 0.00002
Cl19 -0.00300 -0.00182 -0.00047
Cl20 0.00001 0.00040 0.00077
Cl21 0.00080 0.00145 0.00010
Cl22 0.00074 0.00054 -0.00015
Cl23 0.00021 0.00032 -0.00118
Cl24 -0.00022 -0.00024 -0.00057
Cl25 -0.00066 0.00019 0.00091
Cl26 0.00099 0.00009 0.00108
Cl27 0.00029 0.00018 0.00043
Cl28 -0.00017 0.00043 0.00093
Cl29 0.00262 0.00041 -0.00004
Cl30 -0.00115 0.00002 -0.00029
Cl31 -0.00088 -0.00009 -0.00174
Cl32 -0.03899 -0.00105 0.01469
Cl33 0.00053 -0.00069 0.00050
Cl34 -0.00797 -0.00031 -0.01253
Cl35 0.00151 0.00028 0.00101
Cl36 -0.00029 0.00048 -0.00067
Ca1 0.11578 0.00055 -0.00354
Ca2 0.00019 -0.00019 -0.00040
Ca3 0.00137 0.00016 -0.00259
Ca4 -0.00067 -0.00057 -0.00016
Rb1 -0.00074 -0.00026 0.00039
Rb2 -0.00047 -0.00196 0.00189
Rb3 0.00019 0.00242 0.00131
Rb4 -0.00106 0.00210 -0.00094
Rb5 0.00017 -0.00225 -0.00002
Rb6 0.00015 -0.00142 -0.00178
Rb7 -0.00041 0.00026 -0.00020
Rb8 -0.00163 0.00213 -0.00151
Rb9 -0.00177 -0.00191 -0.00190
Rb10 -0.00151 -0.00184 0.00136
Rb11 -0.00117 0.00172 0.00164
Rb12 0.00028 0.00037 -0.00038
Sr1 0.00017 0.00006 -0.00039
Sr2 -0.00050 -0.00119 0.00058
Sr3 -0.01897 -0.00112 -0.00422
Sr4 0.00142 0.00115 -0.00271
Cd1 0.00089 -0.00043 0.00066
Cd2 -0.00091 -0.00138 0.00007
Cd3 0.00062 0.00072 -0.00074
Cd4 -0.00004 0.00181 -0.00001

Ca1 moved by 0.00644 0.01355 0.00000
Cl1 -0.00125 -0.00085 0.00018
Cl2 0.00013 0.00012 0.00017
Cl3 0.00028 0.00003 -0.00009
Cl4 0.00000 -0.00197 0.00193
Cl5 0.00344 -0.00198 -0.00008
Cl6 -0.00072 -0.00147 0.00065
Cl7 0.00049 0.00086 0.00005
Cl8 -0.00002 0.00057 -0.00001
Cl9 -0.00038 -0.00189 0.00197
Cl10 -0.00083 0.00070 -0.00019
Cl11 0.00084 0.02879 -0.00080
Cl12 0.00068 0.00085 0.00084
Cl13 -0.00014 0.00012 0.00045
Cl14 0.01749 0.00233 -0.00709
Cl15 0.00009 0.00032 0.00043
Cl16 -0.00073 0.00063 -0.00053
Cl17 0.00428 0.00148 0.00479
Cl18 0.00006 0.00030 -0.00048
Cl19 0.00244 0.01645 -0.00114
Cl20 0.00052 -0.00017 0.00015
Cl21 0.00036 0.00133 0.00019
Cl22 0.00118 -0.00072 -0.00172
Cl23 -0.00370 -0.00272 -0.00118
Cl24 0.00013 -0.00025 -0.00046
Cl25 -0.00065 -0.00001 0.00070
Cl26 0.00059 -0.00018 0.00104
Cl27 -0.00009 -0.00171 -0.00164
Cl28 0.00031 -0.00016 0.00023
Cl29 -0.00072 -0.00016 -0.00072
Cl30 -0.00160 -0.00028 -0.00015
Cl31 0.00010 0.00036 0.00026
Cl32 0.01793 0.00211 -0.00674
Cl33 0.00065 -0.00063 -0.00002
Cl34 0.00285 0.00276 0.00410
Cl35 -0.00227 0.00072 -0.00017
Cl36 -0.00017 0.00081 0.00137
Ca1 -0.05105 -0.07005 0.00202
Ca2 0.00057 0.00994 -0.00012
Ca3 -0.00110 -0.00034 0.00090
Ca4 0.00110 -0.00075 -0.00007
Rb1 -0.00091 -0.00030 0.00020
Rb2 0.00185 0.00280 -0.00317
Rb3 -0.00234 -0.00147 0.00041
Rb4 -0.00207 -0.00054 -0.00077
Rb5 0.00371 0.00153 0.00422
Rb6 0.00029 -0.00141 -0.00161
Rb7 -0.00028 0.00024 0.00001
Rb8 -0.00252 -0.00049 -0.00134
Rb9 0.00190 0.00192 0.00235
Rb10 0.00130 0.00288 -0.00331
Rb11 -0.00301 -0.00175 0.00078
Rb12 0.00009 0.00039 -0.00059
Sr1 0.00001 0.00018 -0.00132
Sr2 -0.00027 -0.00044 0.00124
Sr3 0.00978 -0.00143 0.00293
Sr4 -0.00124 0.00055 0.00055
Cd1 0.00116 -0.00051 -0.00046
Cd2 0.00086 -0.00143 0.00036
Cd3 0.00029 0.00150 0.00012
Cd4 0.00028 0.01253 0.00030

Ca1 moved by -0.00644 -0.01355 0.00000
Cl1 0.00095 0.00116 0.00066
Cl2 0.00040 0.00031 0.00024
Cl3 -0.00009 -0.00086 -0.00073
Cl4 -0.00064 0.00089 -0.00216
Cl5 -0.00530 0.00333 0.00041
Cl6 0.00015 -0.00036 0.00053
Cl7 0.00047 0.00098 -0.00025
Cl8 -0.00097 0.00107 -0.00004
Cl9 0.00042 0.00170 -0.00117
Cl10 -0.00053 0.00126 -0.00013
Cl11 -0.00242 -0.02589 -0.00073
Cl12 0.00026 -0.00003 0.00032
Cl13 0.00029 -0.00012 0.00078
Cl14 -0.01571 -0.00253 0.00631
Cl15 0.00003 0.00013 0.00056
Cl16 0.00121 -0.00002 0.00035
Cl17 -0.00141 -0.00463 -0.00488
Cl18 0.00044 0.00014 -0.00014
Cl19 -0.00106 -0.02219 0.00004
Cl20 0.00026 -0.00015 0.00100
Cl21 0.00064 0.00150 0.00008
Cl22 0.00039 0.00229 0.00139
Cl23 0.00461 0.00292 -0.00138
Cl24 -0.00059 -0.00008 -0.00064
Cl25 -0.00065 0.00024 0.00105
Cl26 0.00136 0.00018 0.00118
Cl27 0.00061 0.00155 0.00255
Cl28 0.00010 0.00004 0.00118
Cl29 0.00128 0.00091 -0.00030
Cl30 -0.00138 0.00031 -0.00035
Cl31 -0.00056 -0.00048 -0.00095
Cl32 -0.01775 -0.00368 0.00661
Cl33 0.00057 -0.00080 0.00034
Cl34 -0.00368 -0.00317 -0.00580
Cl35 0.00001 -0.00012 0.00040
Cl36 -0.00026 0.00013 0.00021
Ca1 0.04888 0.07123 -0.00025
Ca2 0.00032 -0.01033 -0.00052
Ca3 0.00045 0.00061 -0.00136
Ca4 0.00004 -0.00045 -0.00003
Rb1 -0.00081 -0.00025 0.00031
Rb2 -0.00262 -0.00068 0.00273
Rb3 0.00257 -0.00018 -0.00258
Rb4 0.00187 0.00004 0.00234
Rb5 -0.00143 -0.00168 -0.00116
Rb6 0.00020 -0.00144 -0.00171
Rb7 -0.00036 0.00029 -0.00013
Rb8 0.00111 0.00041 0.00128
Rb9 -0.00351 -0.00123 -0.00297
Rb10 -0.00366 -0.00078 0.00215
Rb11 0.00118 -0.00043 -0.00127
Rb12 0.00021 0.00034 -0.00047
Sr1 0.00038 -0.00046 0.00042
Sr2 -0.00066 -0.00146 -0.00024
Sr3 -0.00745 -0.00080 -0.00135
Sr4 0.00039 0.00173 -0.00157
Cd1 0.00060 -0.00095 0.00158
Cd2 -0.00020 -0.00130 0.00005
Cd3 0.00089 0.00050 -0.00183
Cd4 0.00015 -0.00879 -0.00001

Ca1 moved by 0.00473 0.00003 0.01423
Cl1 -0.00052 0.00022 0.00162
Cl2 0.00012 -0.00009 -0.00046
Cl3 0.00044 0.00186 -0.00187
Cl4 -0.00016 -0.00043 0.00101
Cl5 -0.00098 0.00084 0.00102
Cl6 -0.00029 -0.00109 0.00022
Cl7 0.00055 0.00114 -0.00181
Cl8 -0.00054 0.00094 -0.00037
Cl9 -0.00024 -0.00024 0.00126
Cl10 -0.00082 0.00044 -0.00077
Cl11 0.00067 0.00042 0.00367
Cl12 0.00083 0.00256 -0.00122
Cl13 -0.00156 0.00007 -0.00156
Cl14 0.00160 -0.00020 0.00281
Cl15 0.00024 0.00031 -0.00295
Cl16 -0.00163 0.00026 0.00043
Cl17 0.01416 -0.00089 0.03730
Cl18 -0.00138 0.00016 -0.00221
Cl19 0.00177 -0.00230 0.00357
Cl20 0.00073 -0.00262 -0.00109
Cl21 0.00038 0.00175 -0.00057
Cl22 0.00052 0.00093 0.00065
Cl23 0.00054 -0.00004 -0.00045
Cl24 -0.00030 -0.00010 -0.00108
Cl25 -0.00058 -0.00013 -0.00082
Cl26 0.00095 -0.00008 0.00063
Cl27 0.00043 -0.00025 0.00176
Cl28 0.00056 -0.00202 -0.00099
Cl29 -0.00007 0.00033 0.00066
Cl30 -0.00164 0.00051 -0.00080
Cl31 0.00209 0.00000 -0.00130
Cl32 0.00185 -0.00065 0.00301
Cl33 0.00086 -0.00082 -0.00312
Cl34 0.01626 0.00017 0.04270
Cl35 -0.00304 0.00037 0.00089
Cl36 0.00189 0.00040 -0.00007
Ca1 -0.03400 0.00006 -0.10531
Ca2 0.00051 -0.00030 -0.00197
Ca3 -0.00307 0.00012 0.01143
Ca4 0.00107 -0.00069 0.00212
Rb1 -0.00121 -0.00027 0.00155
Rb2 -0.00192 -0.00040 -0.00072
Rb3 -0.00181 0.00111 -0.00164
Rb4 0.00227 -0.00393 0.00081
Rb5 0.00337 0.00353 0.00153
Rb6 0.00054 -0.00146 -0.00011
Rb7 -0.00004 0.00031 0.00160
Rb8 0.00159 -0.00375 0.00006
Rb9 0.00165 0.00406 -0.00030
Rb10 -0.00258 -0.00022 -0.00114
Rb11 -0.00225 0.00016 -0.00070
Rb12 -0.00020 0.00037 0.00084
Sr1 0.00020 -0.00100 0.00062
Sr2 -0.00045 -0.00015 0.00163
Sr3 0.00298 -0.00112 -0.00304
Sr4 -0.00329 0.00104 0.01052
Cd1 0.00101 -0.00164 0.00138
Cd2 0.00071 -0.00130 0.00272
Cd3 0.00071 0.00200 -0.00016
Cd4 0.00043 0.00172 -0.00147

Ca1 moved by -0.00473 -0.00003 -0.01423
Cl1 0.00021 0.00010 -0.00078
Cl2 0.00042 0.00052 0.00086
Cl3 -0.00024 -0.00265 0.00104
Cl4 -0.00049 -0.00066 -0.00121
Cl5 -0.00090 0.00051 -0.00069
Cl6 -0.00027 -0.00074 0.00097
Cl7 0.00041 0.00070 0.00161
Cl8 -0.00046 0.00070 0.00031
Cl9 0.00028 0.00007 -0.00050
Cl10 -0.00055 0.00151 0.00045
Cl11 -0.00213 -0.00009 -0.00521
Cl12 0.00011 -0.00177 0.00240
Cl13 0.00172 -0.00007 0.00280
Cl14 0.00076 -0.00019 -0.00382
Cl15 -0.00012 0.00014 0.00395
Cl16 0.00209 0.00035 -0.00059
Cl17 -0.01226 -0.00240 -0.04092
Cl18 0.00186 0.00027 0.00158
Cl19 -0.00045 -0.00122 -0.00473
Cl20 0.00005 0.00233 0.00225
Cl21 0.00061 0.00109 0.00085
Cl22 0.00104 0.00065 -0.00095
Cl23 0.00038 0.00024 -0.00210
Cl24 -0.00017 -0.00023 -0.00002
Cl25 -0.00072 0.00037 0.00258
Cl26 0.00101 0.00008 0.00159
Cl27 0.00009 0.00009 -0.00089
Cl28 -0.00015 0.00186 0.00239
Cl29 0.00063 0.00042 -0.00168
Cl30 -0.00134 -0.00049 0.00030
Cl31 -0.00259 -0.00012 0.00062
Cl32 -0.00236 -0.00075 -0.00292
Cl33 0.00037 -0.00061 0.00343
Cl34 -0.01588 -0.00052 -0.04073
Cl35 0.00081 0.00023 -0.00067
Cl36 -0.00230 0.00055 0.00165
Ca1 0.03163 0.00164 0.10702
Ca2 0.00038 -0.00020 0.00133
Ca3 0.00243 0.00016 -0.01201
Ca4 0.00007 -0.00051 -0.00222
Rb1 -0.00050 -0.00028 -0.00104
Rb2 0.00116 0.00251 0.00023
Rb3 0.00205 -0.00280 -0.00049
Rb4 -0.00248 0.00350 0.00079
Rb5 -0.00110 -0.00364 0.00148
Rb6 -0.00004 -0.00139 -0.00321
Rb7 -0.00061 0.00022 -0.00171
Rb8 -0.00299 0.00361 -0.00014
Rb9 -0.00326 -0.00341 -0.00028
Rb10 0.00020 0.00233 0.00003
Rb11 0.00041 -0.00232 0.00018
Rb12 0.00051 0.00037 -0.00189
Sr1 0.00019 0.00073 -0.00149
Sr2 -0.00048 -0.00174 -0.00064
Sr3 -0.00065 -0.00111 0.00463
Sr4 0.00242 0.00123 -0.01142
Cd1 0.00075 0.00018 -0.00029
Cd2 -0.00006 -0.00143 -0.00231
Cd3 0.00047 0.00000 -0.00153
Cd4 0.00000 0.00209 0.00177

Ca2 moved by 0.01500 0.00000 0.00000
Cl1 0.00322 0.00018 0.00018
Cl2 0.00054 -0.00026 0.00044
Cl3 -0.00021 -0.00037 -0.00041
Cl4 -0.00307 -0.00056 0.00063
Cl5 0.02410 0.00026 0.00763
Cl6 -0.00003 -0.00092 -0.00045
Cl7 0.00052 0.00093 0.00027
Cl8 -0.00024 0.00082 -0.00106
Cl9 0.00541 -0.00005 -0.01021
Cl10 -0.00095 0.00091 -0.00014
Cl11 0.00268 0.00038 -0.00086
Cl12 0.00077 0.00090 0.00083
Cl13 0.00008 -0.00005 0.00062
Cl14 0.00113 -0.00047 -0.00042
Cl15 0.00006 0.00029 0.00061
Cl16 0.00016 0.00062 -0.00017
Cl17 0.00137 -0.00182 -0.00017
Cl18 0.00024 0.00027 -0.00031
Cl19 -0.00232 -0.00188 -0.00005
Cl20 0.00011 -0.00020 0.00056
Cl21 0.00076 0.00191 0.00034
Cl22 0.00609 0.00088 -0.01023
Cl23 0.02779 0.00053 0.00666
Cl24 -0.00061 -0.00017 -0.00022
Cl25 -0.00062 0.00011 0.00123
Cl26 0.00059 0.00000 0.00143
Cl27 -0.00249 -0.00010 0.00114
Cl28 0.00052 -0.00057 0.00098
Cl29 -0.00290 0.00039 0.00002
Cl30 -0.00179 0.00004 -0.00023
Cl31 -0.00020 0.00030 -0.00041
Cl32 0.00005 -0.00040 0.00003
Cl33 0.00062 -0.00078 0.00025
Cl34 -0.00033 0.00007 -0.00073
Cl35 -0.00120 -0.00001 0.00007
Cl36 -0.00018 0.00012 0.00074
Ca1 -0.00083 0.00083 0.00088
Ca2 -0.08518 -0.00055 0.01063
Ca3 -0.00028 -0.00011 -0.00023
Ca4 0.00055 -0.00035 -0.00002
Rb1 -0.00097 -0.00028 0.00029
Rb2 -0.00009 0.00366 0.00180
Rb3 0.00062 -0.00335 0.00083
Rb4 0.00022 0.00252 0.00295
Rb5 0.00154 -0.00286 0.00365
Rb6 0.00013 -0.00143 -0.00163
Rb7 -0.00023 0.00026 -0.00025
Rb8 0.00030 -0.00230 -0.00169
Rb9 0.00019 0.00260 -0.00192
Rb10 -0.00016 -0.00105 -0.00219
Rb11 0.00013 0.00102 -0.00189
Rb12 0.00025 0.00037 -0.00070
Sr1 -0.00116 -0.00012 -0.00263
Sr2 -0.00179 -0.00103 -0.00166
Sr3 0.00132 -0.00113 0.00076
Sr4 -0.00041 0.00138 -0.00047
Cd1 0.00185 -0.00073 0.00022
Cd2 0.00033 -0.00160 0.00025
Cd3 0.00156 0.00100 -0.00115
Cd4 0.02243 0.00192 -0.00446

Ca2 moved by -0.01500 0.00000 0.00000
Cl1 -0.00352 -0.00013 0.00065
Cl2 -0.00001 0.00070 -0.00004
Cl3 0.00040 -0.00045 -0.00041
Cl4 0.00244 -0.00052 -0.00088
Cl5 -0.02863 0.00117 -0.00789
Cl6 -0.00053 -0.00090 0.00162
Cl7 0.00044 0.00091 -0.00048
Cl8 -0.00076 0.00082 0.00102
Cl9 -0.00551 -0.00013 0.01103
Cl10 -0.00041 0.00104 -0.00019
Cl11 -0.00414 0.00041 -0.00068
Cl12 0.00017 -0.00010 0.00033
Cl13 0.00008 0.00005 0.00061
Cl14 0.00091 0.00009 -0.00046
Cl15 0.00006 0.00016 0.00038
Cl16 0.00032 0.00001 -0.00001
Cl17 0.00140 -0.00139 -0.00014
Cl18 0.00025 0.00016 -0.00032
Cl19 0.00364 -0.00183 -0.00110
Cl20 0.00068 -0.00011 0.00059
Cl21 0.00023 0.00094 -0.00006
Cl22 -0.00439 0.00070 0.00986
Cl23 -0.02423 -0.00026 -0.00863
Cl24 0.00014 -0.00016 -0.00087
Cl25 -0.00068 0.00013 0.00053
Cl26 0.00138 0.00000 0.00079
Cl27 0.00301 -0.00007 -0.00022
Cl28 -0.00011 0.00042 0.00043
Cl29 0.00346 0.00038 -0.00104
Cl30 -0.00119 -0.00001 -0.00027
Cl31 -0.00027 -0.00043 -0.00027
Cl32 -0.00022 -0.00100 -0.00004
Cl33 0.00061 -0.00064 0.00006
Cl34 -0.00038 -0.00043 -0.00072
Cl35 -0.00106 0.00062 0.00016
Cl36 -0.00024 0.00082 0.00084
Ca1 -0.00134 0.00079 0.00091
Ca2 0.08610 -0.00002 -0.01125
Ca3 -0.00036 0.00039 -0.00027
Ca4 0.00059 -0.00085 -0.00007
Rb1 -0.00074 -0.00027 0.00022
Rb2 -0.00066 -0.00151 -0.00225
Rb3 -0.00039 0.00169 -0.00300
Rb4 -0.00040 -0.00303 -0.00138
Rb5 0.00070 0.00268 -0.00061
Rb6 0.00036 -0.00142 -0.00169
Rb7 -0.00042 0.00026 0.00013
Rb8 -0.00170 0.00221 0.00164
Rb9 -0.00179 -0.00190 0.00132
Rb10 -0.00224 0.00314 0.00104
Rb11 -0.00194 -0.00320 0.00142
Rb12 0.00006 0.00037 -0.00035
Sr1 0.00157 -0.00016 0.00178
Sr2 0.00085 -0.00087 0.00262
Sr3 0.00101 -0.00116 0.00083
Sr4 -0.00045 0.00090 -0.00052
Cd1 -0.00008 -0.00073 0.00090
Cd2 0.00033 -0.00113 0.00017
Cd3 -0.00039 0.00100 -0.00056
Cd4 -0.02200 0.00185 0.00475

Ca2 moved by 0.00644 0.01355 0.00000
Cl1 0.00137 0.03428 0.00071
Cl2 0.00039 0.00017 0.00067
Cl3 -0.00005 -0.00052 -0.00054
Cl4 -0.00151 -0.00022 0.00012
Cl5 0.00945 0.00358 0.00332
Cl6 -0.00017 -0.00050 0.00014
Cl7 0.00050 0.00102 0.00001
Cl8 -0.00041 0.00123 -0.00048
Cl9 0.00238 0.00279 -0.00421
Cl10 -0.00084 0.00077 -0.00007
Cl11 0.00080 0.02990 -0.00053
Cl12 0.00066 0.00079 0.00029
Cl13 -0.00019 -0.00016 0.00060
Cl14 -0.00232 -0.00303 -0.00025
Cl15 0.00007 0.00015 0.00037
Cl16 0.00054 -0.00096 -0.00161
Cl17 0.00104 -0.00331 -0.00171
Cl18 0.00055 0.00012 -0.00037
Cl19 -0.00063 -0.00259 -0.00031
Cl20 0.00028 -0.00035 0.00064
Cl21 0.00062 0.00174 -0.00017
Cl22 0.00306 0.00380 -0.00441
Cl23 0.01246 0.00325 0.00221
Cl24 -0.00041 -0.00005 -0.00043
Cl25 -0.00064 0.00021 0.00101
Cl26 0.00083 0.00011 0.00124
Cl27 -0.00091 0.00023 0.00086
Cl28 0.00028 -0.00006 0.00117
Cl29 -0.00107 -0.00018 -0.00025
Cl30 -0.00159 -0.00010 -0.00035
Cl31 0.00012 -0.00026 -0.00040
Cl32 0.00331 -0.00323 -0.00001
Cl33 0.00062 -0.00084 0.00040
Cl34 0.00010 -0.00177 0.00087
Cl35 -0.00155 -0.00133 0.00149
Cl36 -0.00059 -0.00004 0.00078
Ca1 -0.00103 0.01092 0.00084
Ca2 -0.03657 -0.08830 0.00309
Ca3 -0.00050 0.00044 0.00062
Ca4 0.00032 -0.00008 -0.00079
Rb1 -0.00091 -0.00027 0.00029
Rb2 0.00209 0.00270 0.00266
Rb3 -0.00178 -0.00143 -0.00193
Rb4 0.00274 0.00149 0.00399
Rb5 -0.00127 -0.00079 0.00030
Rb6 0.00020 -0.00142 -0.00162
Rb7 -0.00028 0.00026 -0.00011
Rb8 -0.00279 -0.00046 0.00144
Rb9 0.00210 0.00189 -0.00322
Rb10 -0.00293 0.00052 0.00080
Rb11 0.00167 0.00021 -0.00305
Rb12 0.00020 0.00036 -0.00058
Sr1 -0.00038 -0.00069 -0.00134
Sr2 -0.00103 -0.00153 -0.00034
Sr3 0.00120 0.00863 0.00078
Sr4 -0.00021 0.00170 -0.00130
Cd1 0.00128 -0.00090 0.00046
Cd2 0.00057 -0.00110 0.00102
Cd3 0.00103 0.00082 -0.00103
Cd4 0.00972 0.00236 -0.00183

Ca2 moved by -0.00644 -0.01355 0.00000
Cl1 -0.00179 -0.03143 0.00018
Cl2 0.00015 0.00028 -0.00026
Cl3 0.00025 -0.00028 -0.00028
Cl4 0.00087 -0.00086 -0.00033
Cl5 -0.01160 -0.00212 -0.00303
Cl6 -0.00039 -0.00133 0.00105
Cl7 0.00046 0.00082 -0.00022
Cl8 -0.00059 0.00041 0.00042
Cl9 -0.00246 -0.00303 0.00527
Cl10 -0.00052 0.00117 -0.00025
Cl11 -0.00213 -0.03183 -0.00104
Cl12 0.00028 0.00000 0.00088
Cl13 0.00034 0.00016 0.00064
Cl14 0.00436 0.00265 -0.00065
Cl15 0.00005 0.00030 0.00062
Cl16 -0.00005 0.00157 0.00141
Cl17 0.00173 0.00011 0.00142
Cl18 -0.00006 0.00032 -0.00026
Cl19 0.00194 -0.00107 -0.00083
Cl20 0.00051 0.00005 0.00051
Cl21 0.00038 0.00111 0.00044
Cl22 -0.00139 -0.00218 0.00382
Cl23 -0.01117 -0.00314 -0.00470
Cl24 -0.00006 -0.00027 -0.00066
Cl25 -0.00066 0.00002 0.00074
Cl26 0.00113 -0.00012 0.00097
Cl27 0.00143 -0.00039 0.00003
Cl28 0.00013 -0.00009 0.00024
Cl29 0.00164 0.00089 -0.00077
Cl30 -0.00138 0.00012 -0.00014
Cl31 -0.00060 0.00014 -0.00028
Cl32 -0.00348 0.00183 0.00000
Cl33 0.00060 -0.00058 -0.00008
Cl34 -0.00082 0.00143 -0.00234
Cl35 -0.00070 0.00193 -0.00124
Cl36 0.00016 0.00098 0.00080
Ca1 -0.00113 -0.00942 0.00095
Ca2 0.03737 0.08771 -0.00375
Ca3 -0.00014 -0.00016 -0.00113
Ca4 0.00082 -0.00112 0.00068
Rb1 -0.00080 -0.00028 0.00022
Rb2 -0.00281 -0.00059 -0.00310
Rb3 0.00200 -0.00027 -0.00023
Rb4 -0.00296 -0.00197 -0.00245
Rb5 0.00353 0.00067 0.00273
Rb6 0.00030 -0.00143 -0.00170
Rb7 -0.00037 0.00026 0.00000
Rb8 0.00136 0.00033 -0.00150
Rb9 -0.00365 -0.00120 0.00260
Rb10 0.00055 0.00161 -0.00194
Rb11 -0.00352 -0.00237 0.00259
Rb12 0.00011 0.00037 -0.00048
Sr1 0.00078 0.00041 0.00049
Sr2 0.00009 -0.00038 0.00130
Sr3 0.00112 -0.01078 0.00081
Sr4 -0.00065 0.00057 0.00032
Cd1 0.00049 -0.00056 0.00064
Cd2 0.00008 -0.00163 -0.00059
Cd3 0.00015 0.00118 -0.00067
Cd4 -0.00928 0.00141 0.00212

Ca2 moved by 0.00473 0.00003 0.01423
Cl1 0.00066 0.00056 0.00462
Cl2 0.00015 0.00189 -0.00122
Cl3 0.00004 -0.00067 -0.00099
Cl4 -0.00045 -0.00060 0.00181
Cl5 0.01174 0.00050 0.00804
Cl6 -0.00271 -0.00086 -0.00096
Cl7 0.00035 0.00086 -0.00342
Cl8 -0.00292 0.00086 -0.00156
Cl9 -0.01027 -0.00009 0.03720
Cl10 -0.00071 0.00140 -0.00077
Cl11 0.00024 0.00077 0.00353
Cl12 0.00034 -0.00134 -0.00094
Cl13 0.00008 -0.00002 0.00009
Cl14 0.00092 -0.00022 0.00044
Cl15 0.00004 0.00005 -0.00117
Cl16 0.00007 0.00030 0.00063
Cl17 0.00162 -0.00161 0.00059
Cl18 0.00025 0.00021 -0.00084
Cl19 -0.00077 -0.00187 0.00083
Cl20 0.00033 0.00016 -0.00004
Cl21 0.00040 -0.00039 -0.00127
Cl22 -0.00994 0.00065 0.03912
Cl23 0.01354 0.00030 0.00650
Cl24 0.00132 -0.00014 -0.00217
Cl25 -0.00077 0.00014 -0.00244
Cl26 0.00255 0.00000 -0.00051
Cl27 0.00010 -0.00003 0.00233
Cl28 0.00004 0.00163 -0.00089
Cl29 -0.00123 0.00035 0.00095
Cl30 -0.00151 -0.00031 -0.00084
Cl31 -0.00025 -0.00006 -0.00072
Cl32 -0.00002 -0.00078 0.00087
Cl33 0.00059 -0.00051 -0.00127
Cl34 -0.00007 -0.00019 0.00015
Cl35 -0.00137 0.00028 0.00087
Cl36 -0.00018 0.00045 0.00043
Ca1 -0.00093 0.00100 -0.00078
Ca2 -0.01618 -0.00179 -0.10851
Ca3 -0.00030 0.00089 0.00079
Ca4 0.00053 -0.00126 0.00088
Rb1 -0.00057 -0.00031 0.00152
Rb2 0.00139 0.00390 0.00034
Rb3 0.00170 -0.00336 -0.00067
Rb4 0.00195 0.00293 0.00156
Rb5 0.00313 -0.00315 0.00218
Rb6 0.00053 -0.00142 -0.00029
Rb7 -0.00057 0.00025 0.00143
Rb8 -0.00270 0.00221 -0.00088
Rb9 -0.00271 -0.00197 -0.00114
Rb10 -0.00310 0.00327 -0.00133
Rb11 -0.00282 -0.00334 -0.00103
Rb12 -0.00008 0.00037 0.00090
Sr1 0.00192 -0.00023 0.00939
Sr2 0.00124 -0.00061 0.01032
Sr3 0.00112 -0.00093 -0.00104
Sr4 -0.00038 0.00041 0.00046
Cd1 0.00129 -0.00078 0.00223
Cd2 0.00022 -0.00068 0.00121
Cd3 0.00098 0.00096 0.00083
Cd4 0.01217 0.00194 -0.00540

Ca2 moved by -0.00473 -0.00003 -0.01423
Cl1 -0.00096 -0.00052 -0.00379
Cl2 0.00038 -0.00147 0.00164
Cl3 0.00016 -0.00015 0.00018
Cl4 -0.00018 -0.00048 -0.00202
Cl5 -0.01421 0.00087 -0.00767
Cl6 0.00213 -0.00097 0.00213
Cl7 0.00061 0.00098 0.00322
Cl8 0.00194 0.00078 0.00151
Cl9 0.01118 -0.00009 -0.03879
Cl10 -0.00066 0.00055 0.00045
Cl11 -0.00169 0.00004 -0.00506
Cl12 0.00061 0.00215 0.00211
Cl13 0.00007 0.00001 0.00115
Cl14 0.00112 -0.00016 -0.00132
Cl15 0.00007 0.00040 0.00216
Cl16 0.00042 0.00031 -0.00079
Cl17 0.00115 -0.00160 -0.00091
Cl18 0.00024 0.00023 0.00021
Cl19 0.00210 -0.00181 -0.00198
Cl20 0.00045 -0.00047 0.00119
Cl21 0.00059 0.00322 0.00154
Cl22 0.01065 0.00094 -0.03703
Cl23 -0.01202 -0.00008 -0.00909
Cl24 -0.00178 -0.00019 0.00108
Cl25 -0.00053 0.00009 0.00419
Cl26 -0.00060 -0.00001 0.00273
Cl27 0.00041 -0.00013 -0.00145
Cl28 0.00037 -0.00176 0.00228
Cl29 0.00180 0.00039 -0.00197
Cl30 -0.00146 0.00034 0.00034
Cl31 -0.00022 -0.00006 0.00003
Cl32 -0.00015 -0.00063 -0.00089
Cl33 0.00064 -0.00092 0.00159
Cl34 -0.00064 -0.00016 -0.00159
Cl35 -0.00088 0.00033 -0.00065
Cl36 -0.00025 0.00050 0.00115
Ca1 -0.00124 0.00060 0.00258
Ca2 0.01705 0.00132 0.10784
Ca3 -0.00034 -0.00061 -0.00128
Ca4 0.00061 0.00007 -0.00097
Rb1 -0.00114 -0.00024 -0.00101
Rb2 -0.00212 -0.00175 -0.00081
Rb3 -0.00149 0.00170 -0.00148
Rb4 -0.00216 -0.00344 0.00003
Rb5 -0.00086 0.00297 0.00084
Rb6 -0.00003 -0.00144 -0.00304
Rb7 -0.00008 0.00028 -0.00155
Rb8 0.00128 -0.00230 0.00079
Rb9 0.00114 0.00267 0.00057
Rb10 0.00072 -0.00117 0.00022
Rb11 0.00099 0.00117 0.00052
Rb12 0.00039 0.00036 -0.00195
Sr1 -0.00152 -0.00005 -0.01032
Sr2 -0.00218 -0.00129 -0.00927
Sr3 0.00121 -0.00133 0.00263
Sr4 -0.00048 0.00186 -0.00145
Cd1 0.00049 -0.00068 -0.00113
Cd2 0.00043 -0.00204 -0.00081
Cd3 0.00018 0.00104 -0.00252
Cd4 -0.01174 0.00183 0.00570

Ca3 moved by 0.01500 0.00000 0.00000
Cl1 -0.00042 0.00019 0.00042
Cl2 -0.00278 0.00010 0.00076
Cl3 -0.00015 -0.00038 -0.00045
Cl4 -0.00032 -0.00061 -0.00001
Cl5 -0.00095 0.00104 0.00008
Cl6 -0.00024 -0.00087 0.00058
Cl7 0.00054 0.00120 -0.00017
Cl8 -0.00029 0.00107 0.00008
Cl9 0.00007 -0.00034 0.00042
Cl10 -0.00036 0.00023 0.00010
Cl11 -0.00038 0.00074 -0.00052
Cl12 0.00417 0.00026 0.00062
Cl13 0.03399 -0.00054 0.01137
Cl14 0.00067 -0.00018 -0.00007
Cl15 0.00531 0.00027 -0.00584
Cl16 0.00029 0.00030 -0.00020
Cl17 0.00726 -0.00165 -0.00872
Cl18 0.00164 0.00026 -0.00156
Cl19 0.00103 -0.00237 -0.00037
Cl20 0.00397 0.00008 0.00069
Cl21 0.00091 0.00216 0.00041
Cl22 0.00078 0.00085 -0.00010
Cl23 0.00046 0.00003 -0.00128
Cl24 -0.00030 -0.00056 -0.00066
Cl25 -0.00069 0.00036 0.00078
Cl26 0.00118 -0.00023 0.00121
Cl27 0.00023 -0.00033 0.00045
Cl28 -0.00010 -0.00008 0.00066
Cl29 0.00002 0.00037 -0.00053
Cl30 -0.00404 0.00003 0.00025
Cl31 0.03492 0.00003 0.01093
Cl32 0.00059 -0.00070 -0.00136
Cl33 -0.00234 -0.00072 0.00097
Cl34 -0.00022 -0.00019 -0.00044
Cl35 -0.00384 0.00032 0.00102
Cl36 -0.00088 0.00049 0.00127
Ca1 -0.00279 0.00073 -0.00146
Ca2 0.00049 -0.00045 -0.00031
Ca3 -0.10294 0.00046 -0.00188
Ca4 0.02168 -0.00050 -0.00456
Rb1 0.00018 -0.00270 -0.00162
Rb2 -0.00030 0.00105 -0.00040
Rb3 0.00001 -0.00386 0.00129
Rb4 0.00068 -0.00230 -0.00072
Rb5 0.00104 -0.00006 0.00159
Rb6 0.00047 -0.00438 0.00048
Rb7 -0.00005 0.00344 0.00239
Rb8 -0.00080 -0.00006 0.00004
Rb9 0.00013 0.00253 -0.00191
Rb10 -0.00089 0.00390 0.00129
Rb11 -0.00083 -0.00106 -0.00039
Rb12 0.00092 0.00249 -0.00214
Sr1 0.00041 -0.00013 -0.00050
Sr2 -0.00049 -0.00120 0.00062
Sr3 0.00230 -0.00112 0.00073
Sr4 0.00064 0.00114 -0.00049
Cd1 0.00091 -0.00044 0.00064
Cd2 -0.00145 -0.00133 -0.00275
Cd3 0.00081 0.00110 -0.00097
Cd4 0.00017 0.00213 0.00019

Ca3 moved by -0.01500 0.00000 0.00000
Cl1 0.00012 0.00014 0.00042
Cl2 0.00332 0.00038 -0.00035
Cl3 0.00035 -0.00042 -0.00037
Cl4 -0.00032 -0.00047 -0.00022
Cl5 -0.00092 0.00032 0.00025
Cl6 -0.00032 -0.00096 0.00061
Cl7 0.00042 0.00065 -0.00004
Cl8 -0.00071 0.00057 -0.00014
Cl9 -0.00003 0.00017 0.00037
Cl10 -0.00101 0.00173 -0.00042
Cl11 -0.00108 -0.00019 -0.00102
Cl12 -0.00323 0.00028 0.00054
Cl13 -0.03688 0.00062 -0.01101
Cl14 0.00137 -0.00020 -0.00081
Cl15 -0.00530 0.00018 0.00685
Cl16 0.00020 0.00031 0.00001
Cl17 -0.00437 -0.00156 0.00840
Cl18 -0.00117 0.00017 0.00094
Cl19 0.00030 -0.00133 -0.00078
Cl20 -0.00318 -0.00018 0.00046
Cl21 0.00008 0.00067 -0.00014
Cl22 0.00079 0.00073 -0.00021
Cl23 0.00047 0.00017 -0.00128
Cl24 -0.00017 0.00023 -0.00043
Cl25 -0.00061 -0.00014 0.00096
Cl26 0.00078 0.00022 0.00100
Cl27 0.00029 0.00015 0.00047
Cl28 0.00050 -0.00006 0.00074
Cl29 0.00054 0.00036 -0.00049
Cl30 0.00106 -0.00004 -0.00075
Cl31 -0.03245 -0.00011 -0.01075
Cl32 -0.00075 -0.00070 0.00134
Cl33 0.00356 -0.00070 -0.00062
Cl34 -0.00049 -0.00017 -0.00101
Cl35 0.00159 0.00028 -0.00082
Cl36 0.00047 0.00046 0.00031
Ca1 0.00060 0.00083 0.00322
Ca2 0.00041 -0.00002 -0.00033
Ca3 0.10238 -0.00026 0.00139
Ca4 -0.02054 -0.00069 0.00446
Rb1 -0.00190 0.00213 0.00211
Rb2 -0.00045 0.00107 -0.00006
Rb3 0.00019 0.00215 -0.00343
Rb4 -0.00085 0.00184 0.00232
Rb5 0.00121 -0.00008 0.00143
Rb6 0.00004 0.00155 -0.00382
Rb7 -0.00058 -0.00294 -0.00253
Rb8 -0.00063 -0.00005 -0.00011
Rb9 -0.00170 -0.00186 0.00134
Rb10 -0.00150 -0.00177 -0.00241
Rb11 -0.00099 -0.00110 -0.00011
Rb12 -0.00063 -0.00174 0.00107
Sr1 -0.00001 -0.00021 -0.00038
Sr2 -0.00043 -0.00069 0.00038
Sr3 0.00003 -0.00110 0.00087
Sr4 -0.00151 0.00113 -0.00051
Cd1 0.00085 -0.00102 0.00047
Cd2 0.00214 -0.00140 0.00320
Cd3 0.00037 0.00098 -0.00073
Cd4 0.00026 0.00165 0.00010

Ca3 moved by 0.00644 0.01355 0.00000
Cl1 -0.00026 0.00004 0.00047
Cl2 -0.00109 -0.00073 0.00043
Cl3 -0.00003 -0.00057 -0.00046
Cl4 -0.00032 -0.00066 0.00005
Cl5 -0.00048 0.00044 0.00020
Cl6 0.00004 -0.00103 0.00064
Cl7 0.00085 -0.00032 0.00133
Cl8 0.00346 -0.00170 0.00016
Cl9 -0.00027 -0.00167 -0.00101
Cl10 -0.00059 0.00086 0.00031
Cl11 -0.00053 0.00064 -0.00104
Cl12 0.00199 0.03405 0.00078
Cl13 0.01431 0.00300 0.00513
Cl14 0.00086 -0.00007 -0.00027
Cl15 0.00248 0.00318 -0.00271
Cl16 0.00026 0.00041 -0.00010
Cl17 0.00385 0.00168 -0.00387
Cl18 0.00089 0.00068 -0.00080
Cl19 0.00077 -0.00181 -0.00014
Cl20 0.00217 0.02405 0.00083
Cl21 0.00073 0.00222 -0.00006
Cl22 0.00078 0.00071 -0.00033
Cl23 0.00005 -0.00007 -0.00119
Cl24 -0.00067 -0.00074 -0.00062
Cl25 -0.00017 -0.00157 -0.00108
Cl26 -0.00294 -0.00283 0.00080
Cl27 -0.00006 -0.00171 0.00254
Cl28 0.00004 -0.00027 0.00077
Cl29 0.00020 0.00004 -0.00054
Cl30 -0.00255 -0.00051 -0.00003
Cl31 0.01493 0.00322 0.00446
Cl32 0.00022 -0.00024 -0.00060
Cl33 -0.00066 -0.00030 0.00057
Cl34 -0.00030 -0.00007 -0.00056
Cl35 -0.00229 0.00069 0.00042
Cl36 -0.00053 0.00059 0.00106
Ca1 -0.00184 0.00030 -0.00013
Ca2 0.00023 0.00009 0.00048
Ca3 -0.04406 -0.08385 0.00011
Ca4 0.00952 -0.00051 -0.00189
Rb1 -0.00290 -0.00086 0.00166
Rb2 -0.00034 0.00103 -0.00035
Rb3 -0.00229 -0.00154 -0.00261
Rb4 -0.00190 -0.00046 0.00225
Rb5 0.00110 -0.00005 0.00151
Rb6 -0.00220 -0.00199 -0.00286
Rb7 0.00228 0.00217 0.00341
Rb8 -0.00075 -0.00007 -0.00004
Rb9 0.00187 0.00176 -0.00301
Rb10 0.00137 0.00295 0.00214
Rb11 -0.00088 -0.00104 -0.00035
Rb12 0.00274 0.00200 -0.00342
Sr1 0.00031 0.00962 -0.00054
Sr2 -0.00027 -0.00062 0.00151
Sr3 0.00165 -0.00127 0.00079
Sr4 0.00003 0.00093 -0.00055
Cd1 0.00113 -0.00027 -0.00022
Cd2 -0.00049 -0.00170 -0.00135
Cd3 0.00056 0.01152 -0.00120
Cd4 -0.00004 0.00233 -0.00092

Ca3 moved by -0.00644 -0.01355 0.00000
Cl1 -0.00004 0.00028 0.00036
Cl2 0.00163 0.00115 -0.00003
Cl3 0.00023 -0.00024 -0.00036
Cl4 -0.00032 -0.00042 -0.00028
Cl5 -0.00139 0.00092 0.00013
Cl6 -0.00060 -0.00080 0.00055
Cl7 0.00011 0.00215 -0.00152
Cl8 -0.00444 0.00334 -0.00022
Cl9 0.00030 0.00148 0.00178
Cl10 -0.00077 0.00111 -0.00064
Cl11 -0.00092 -0.00008 -0.00050
Cl12 -0.00118 -0.03065 0.00038
Cl13 -0.01441 -0.00286 -0.00397
Cl14 0.00117 -0.00031 -0.00062
Cl15 -0.00245 -0.00277 0.00388
Cl16 0.00022 0.00021 -0.00008
Cl17 -0.00099 -0.00485 0.00334
Cl18 -0.00041 -0.00024 0.00017
Cl19 0.00055 -0.00189 -0.00101
Cl20 -0.00129 -0.02671 0.00035
Cl21 0.00026 0.00060 0.00033
Cl22 0.00079 0.00087 0.00002
Cl23 0.00087 0.00028 -0.00137
Cl24 0.00021 0.00041 -0.00047
Cl25 -0.00113 0.00181 0.00283
Cl26 0.00488 0.00282 0.00142
Cl27 0.00058 0.00155 -0.00164
Cl28 0.00036 0.00013 0.00063
Cl29 0.00036 0.00070 -0.00048
Cl30 -0.00043 0.00056 -0.00047
Cl31 -0.01506 -0.00347 -0.00505
Cl32 -0.00038 -0.00116 0.00059
Cl33 0.00189 -0.00112 -0.00025
Cl34 -0.00041 -0.00029 -0.00090
Cl35 0.00003 -0.00009 -0.00018
Cl36 0.00012 0.00036 0.00052
Ca1 -0.00034 0.00126 0.00189
Ca2 0.00066 -0.00055 -0.00111
Ca3 0.04338 0.08384 -0.00060
Ca4 -0.00838 -0.00069 0.00179
Rb1 0.00120 0.00033 -0.00116
Rb2 -0.00041 0.00109 -0.00012
Rb3 0.00252 -0.00012 0.00047
Rb4 0.00170 -0.00004 -0.00066
Rb5 0.00115 -0.00011 0.00151
Rb6 0.00268 -0.00088 -0.00048
Rb7 -0.00295 -0.00165 -0.00357
Rb8 -0.00067 -0.00003 -0.00003
Rb9 -0.00348 -0.00107 0.00246
Rb10 -0.00373 -0.00084 -0.00324
Rb11 -0.00094 -0.00112 -0.00015
Rb12 -0.00241 -0.00126 0.00233
Sr1 0.00008 -0.00983 -0.00035
Sr2 -0.00066 -0.00128 -0.00052
Sr3 0.00068 -0.00096 0.00079
Sr4 -0.00089 0.00134 -0.00043
Cd1 0.00063 -0.00119 0.00131
Cd2 0.00117 -0.00103 0.00181
Cd3 0.00062 -0.00955 -0.00050
Cd4 0.00047 0.00144 0.00122

Ca3 moved by 0.00473 0.00003 0.01423
Cl1 -0.00020 0.00044 -0.00026
Cl2 -0.00120 0.00018 0.00173
Cl3 0.00005 -0.00088 -0.00104
Cl4 -0.00033 -0.00025 -0.00216
Cl5 -0.00087 0.00080 -0.00030
Cl6 -0.00032 -0.00085 0.00005
Cl7 0.00066 0.00105 0.00078
Cl8 -0.00040 0.00084 0.00089
Cl9 0.00027 -0.00015 0.00114
Cl10 -0.00078 0.00348 -0.00168
Cl11 -0.00087 -0.00165 -0.00230
Cl12 0.00163 0.00028 0.00471
Cl13 0.01878 -0.00028 0.01039
Cl14 0.00231 -0.00023 -0.00253
Cl15 -0.00705 -0.00012 0.02731
Cl16 0.00012 0.00032 -0.00266
Cl17 -0.00755 -0.00166 0.03196
Cl18 -0.00204 0.00019 -0.00199
Cl19 0.00057 0.00033 -0.00215
Cl20 0.00160 0.00000 0.00466
Cl21 0.00037 -0.00086 -0.00150
Cl22 0.00081 0.00056 -0.00167
Cl23 0.00043 0.00012 -0.00179
Cl24 -0.00028 -0.00020 -0.00094
Cl25 -0.00091 0.00016 0.00205
Cl26 0.00116 0.00002 0.00204
Cl27 0.00008 -0.00001 0.00153
Cl28 0.00015 0.00018 0.00011
Cl29 0.00024 -0.00012 -0.00116
Cl30 -0.00272 0.00000 0.00116
Cl31 0.01822 -0.00005 0.00917
Cl32 -0.00211 -0.00077 -0.00189
Cl33 0.00051 -0.00069 0.00182
Cl34 -0.00064 -0.00016 -0.00379
Cl35 -0.00087 0.00023 0.00158
Cl36 0.00156 0.00044 -0.00140
Ca1 0.00062 0.00089 0.01116
Ca2 0.00048 0.00061 0.00071
Ca3 -0.03419 0.00122 -0.09528
Ca4 0.01170 -0.00057 -0.00606
Rb1 -0.00279 0.00185 -0.00082
Rb2 -0.00068 0.00108 0.00137
Rb3 0.00201 -0.00468 0.00000
Rb4 -0.00181 0.00195 -0.00008
Rb5 0.00149 -0.00009 0.00297
Rb6 0.00193 -0.00466 -0.00103
Rb7 0.00162 0.00389 0.00074
Rb8 -0.00035 -0.00003 0.00136
Rb9 -0.00266 -0.00194 -0.00109
Rb10 0.00038 0.00407 -0.00003
Rb11 -0.00123 -0.00115 0.00125
Rb12 -0.00158 -0.00179 -0.00152
Sr1 0.00028 -0.00011 -0.00233
Sr2 -0.00056 0.00000 0.00137
Sr3 0.00147 -0.00106 0.00320
Sr4 -0.00022 0.00122 0.00154
Cd1 0.00097 -0.00178 0.00165
Cd2 0.00210 -0.00162 0.01039
Cd3 0.00050 0.00101 -0.00256
Cd4 0.00012 0.00096 0.00120

Ca3 moved by -0.00473 -0.00003 -0.01423
Cl1 -0.00010 -0.00011 0.00110
Cl2 0.00174 0.00026 -0.00133
Cl3 0.00015 0.00007 0.00022
Cl4 -0.00031 -0.00083 0.00193
Cl5 -0.00100 0.00055 0.00064
Cl6 -0.00025 -0.00098 0.00113
Cl7 0.00030 0.00079 -0.00099
Cl8 -0.00060 0.00080 -0.00094
Cl9 -0.00023 -0.00003 -0.00034
Cl10 -0.00058 -0.00154 0.00136
Cl11 -0.00059 0.00219 0.00075
Cl12 -0.00068 0.00026 -0.00355
Cl13 -0.01944 0.00030 -0.00916
Cl14 -0.00027 -0.00014 0.00165
Cl15 0.00782 0.00062 -0.02834
Cl16 0.00036 0.00030 0.00248
Cl17 0.00958 -0.00156 -0.03017
Cl18 0.00254 0.00025 0.00137
Cl19 0.00076 -0.00401 0.00100
Cl20 -0.00081 -0.00010 -0.00350
Cl21 0.00062 0.00371 0.00178
Cl22 0.00075 0.00102 0.00136
Cl23 0.00049 0.00008 -0.00077
Cl24 -0.00018 -0.00013 -0.00016
Cl25 -0.00038 0.00007 -0.00032
Cl26 0.00079 -0.00003 0.00018
Cl27 0.00044 -0.00016 -0.00060
Cl28 0.00026 -0.00032 0.00129
Cl29 0.00032 0.00085 0.00014
Cl30 -0.00025 0.00003 -0.00166
Cl31 -0.01790 -0.00006 -0.00984
Cl32 0.00192 -0.00063 0.00187
Cl33 0.00070 -0.00074 -0.00151
Cl34 -0.00007 -0.00020 0.00233
Cl35 -0.00138 0.00037 -0.00134
Cl36 -0.00198 0.00050 0.00297
Ca1 -0.00279 0.00067 -0.00931
Ca2 0.00041 -0.00106 -0.00136
Ca3 0.03365 -0.00096 0.09467
Ca4 -0.01056 -0.00063 0.00596
Rb1 0.00108 -0.00241 0.00135
Rb2 -0.00007 0.00104 -0.00184
Rb3 -0.00177 0.00296 -0.00216
Rb4 0.00162 -0.00242 0.00164
Rb5 0.00076 -0.00006 0.00005
Rb6 -0.00145 0.00184 -0.00229
Rb7 -0.00229 -0.00340 -0.00085
Rb8 -0.00107 -0.00008 -0.00143
Rb9 0.00108 0.00262 0.00049
Rb10 -0.00275 -0.00194 -0.00111
Rb11 -0.00059 -0.00102 -0.00175
Rb12 0.00189 0.00254 0.00049
Sr1 0.00011 -0.00021 0.00144
Sr2 -0.00037 -0.00191 -0.00037
Sr3 0.00087 -0.00117 -0.00161
Sr4 -0.00066 0.00105 -0.00252
Cd1 0.00079 0.00033 -0.00053
Cd2 -0.00142 -0.00110 -0.01000
Cd3 0.00068 0.00104 0.00086
Cd4 0.00031 0.00281 -0.00092

Ca4 moved by 0.01500 0.00000 0.00000
Cl1 0.00018 0.00065 0.00019
Cl2 0.00402 -0.00024 0.00030
Cl3 0.00037 -0.00090 -0.00060
Cl4 -0.00032 -0.00061 -0.00021
Cl5 -0.00092 0.00030 0.00024
Cl6 -0.00028 -0.00097 0.00061
Cl7 0.00040 0.00060 -0.00003
Cl8 -0.00026 0.00057 -0.00007
Cl9 -0.00007 0.00022 0.00041
Cl10 -0.00097 0.00100 -0.00016
Cl11 -0.00104 0.00032 -0.00078
Cl12 -0.00253 0.00040 0.00005
Cl13 0.03440 -0.00051 -0.01101
Cl14 0.00060 -0.00019 -0.00079
Cl15 -0.00253 0.00024 -0.00035
Cl16 0.00029 0.00030 -0.00038
Cl17 -0.00135 -0.00155 -0.00090
Cl18 0.00043 0.00023 0.00098
Cl19 0.00036 -0.00187 -0.00052
Cl20 -0.00226 -0.00014 0.00007
Cl21 0.00017 0.00142 0.00016
Cl22 0.00079 0.00086 -0.00023
Cl23 0.00048 0.00016 -0.00128
Cl24 -0.00020 0.00021 -0.00047
Cl25 -0.00062 -0.00011 0.00083
Cl26 0.00119 0.00021 0.00110
Cl27 0.00025 0.00011 0.00042
Cl28 0.00058 0.00047 0.00043
Cl29 0.00063 -0.00016 -0.00071
Cl30 0.00191 0.00018 -0.00027
Cl31 0.03109 0.00080 -0.01014
Cl32 0.00033 -0.00070 0.00138
Cl33 0.00692 -0.00082 0.01066
Cl34 -0.00029 -0.00017 -0.00107
Cl35 0.00550 0.00001 0.01174
Cl36 -0.00062 0.00048 0.00045
Ca1 0.00016 0.00078 0.00102
Ca2 0.00043 -0.00049 -0.00036
Ca3 0.02080 0.00000 0.00446
Ca4 -0.10040 -0.00032 -0.00648
Rb1 0.00010 0.00204 0.00191
Rb2 -0.00027 0.00105 -0.00007
Rb3 0.00062 0.00183 -0.00299
Rb4 0.00088 0.00204 0.00244
Rb5 0.00101 -0.00009 0.00142
Rb6 0.00056 0.00154 -0.00390
Rb7 -0.00002 -0.00253 -0.00203
Rb8 -0.00083 -0.00004 -0.00012
Rb9 0.00012 -0.00187 0.00118
Rb10 -0.00092 -0.00202 -0.00273
Rb11 -0.00082 -0.00108 -0.00010
Rb12 0.00122 -0.00179 0.00116
Sr1 0.00033 -0.00020 -0.00034
Sr2 -0.00044 -0.00122 0.00044
Sr3 -0.00060 -0.00109 0.00301
Sr4 -0.00207 0.00125 0.00170
Cd1 0.00088 -0.00047 0.00048
Cd2 0.00149 -0.00136 0.00047
Cd3 0.00091 0.00101 -0.00079
Cd4 0.00026 0.00217 0.00010

Ca4 moved by -0.01500 0.00000 0.00000
Cl1 -0.00049 -0.00033 0.00065
Cl2 -0.00349 0.00093 0.00011
Cl3 -0.00018 0.00009 -0.00022
Cl4 -0.00032 -0.00047 -0.00002
Cl5 -0.00096 0.00106 0.00009
Cl6 -0.00028 -0.00086 0.00058
Cl7 0.00056 0.00123 -0.00018
Cl8 -0.00073 0.00108 0.00002
Cl9 0.00011 -0.00041 0.00038
Cl10 -0.00039 0.00095 -0.00016
Cl11 -0.00042 0.00022 -0.00076
Cl12 0.00348 0.00036 0.00112
Cl13 -0.03136 0.00043 0.01136
Cl14 0.00145 -0.00019 -0.00009
Cl15 0.00265 0.00020 0.00137
Cl16 0.00020 0.00031 0.00021
Cl17 0.00412 -0.00166 0.00057
Cl18 0.00007 0.00021 -0.00159
Cl19 0.00097 -0.00181 -0.00063
Cl20 0.00304 -0.00013 0.00108
Cl21 0.00083 0.00142 0.00012
Cl22 0.00078 0.00071 -0.00009
Cl23 0.00045 0.00005 -0.00128
Cl24 -0.00027 -0.00054 -0.00062
Cl25 -0.00068 0.00035 0.00091
Cl26 0.00076 -0.00021 0.00112
Cl27 0.00027 -0.00027 0.00049
Cl28 -0.00017 -0.00061 0.00097
Cl29 -0.00007 0.00090 -0.00031
Cl30 -0.00489 -0.00035 -0.00023
Cl31 -0.03450 -0.00104 0.01024
Cl32 -0.00051 -0.00070 -0.00141
Cl33 -0.00557 -0.00061 -0.01034
Cl34 -0.00042 -0.00019 -0.00040
Cl35 -0.00788 0.00059 -0.01146
Cl36 0.00018 0.00047 0.00113
Ca1 -0.00233 0.00079 0.00079
Ca2 0.00047 0.00004 -0.00028
Ca3 -0.02144 0.00027 -0.00496
Ca4 0.10160 -0.00073 0.00643
Rb1 -0.00179 -0.00260 -0.00142
Rb2 -0.00047 0.00106 -0.00040
Rb3 -0.00039 -0.00354 0.00084
Rb4 -0.00109 -0.00250 -0.00084
Rb5 0.00125 -0.00006 0.00160
Rb6 -0.00007 -0.00437 0.00056
Rb7 -0.00064 0.00303 0.00190
Rb8 -0.00059 -0.00006 0.00005
Rb9 -0.00172 0.00254 -0.00176
Rb10 -0.00145 0.00415 0.00161
Rb11 -0.00101 -0.00109 -0.00039
Rb12 -0.00090 0.00253 -0.00223
Sr1 0.00006 -0.00002 -0.00054
Sr2 -0.00048 -0.00069 0.00056
Sr3 0.00295 -0.00114 -0.00146
Sr4 0.00119 0.00103 -0.00266
Cd1 0.00088 -0.00098 0.00063
Cd2 -0.00083 -0.00137 -0.00007
Cd3 0.00027 0.00091 -0.00091
Cd4 0.00018 0.00159 0.00019

Ca4 moved by 0.00644 0.01355 0.00000
Cl1 -0.00001 0.00044 0.00070
Cl2 0.00148 0.02929 0.00093
Cl3 0.00021 -0.00058 -0.00089
Cl4 -0.00032 -0.00067 -0.00031
Cl5 -0.00135 0.00019 0.00013
Cl6 -0.00059 -0.00106 0.00055
Cl7 0.00010 -0.00057 -0.00146
Cl8 -0.00432 -0.00194 -0.00014
Cl9 0.00028 -0.00139 0.00171
Cl10 -0.00077 0.00086 -0.00012
Cl11 -0.00091 0.00020 -0.00085
Cl12 -0.00084 -0.00040 0.00040
Cl13 0.01345 0.00288 -0.00396
Cl14 0.00086 -0.00008 -0.00058
Cl15 -0.00106 0.00058 0.00001
Cl16 0.00025 0.00040 -0.00024
Cl17 0.00022 -0.00122 -0.00033
Cl18 0.00034 0.00062 0.00019
Cl19 0.00052 -0.00219 -0.00053
Cl20 -0.00069 -0.00076 0.00040
Cl21 0.00037 0.00124 0.00003
Cl22 0.00078 0.00072 0.00001
Cl23 0.00086 -0.00001 -0.00137
Cl24 0.00017 -0.00034 -0.00049
Cl25 -0.00108 -0.00171 0.00277
Cl26 0.00512 -0.00260 0.00156
Cl27 0.00056 -0.00160 -0.00156
Cl28 0.00044 0.00043 0.00092
Cl29 0.00037 0.00038 -0.00102
Cl30 0.00012 0.02640 0.00026
Cl31 0.01486 0.00366 -0.00494
Cl32 0.00008 -0.00027 0.00062
Cl33 0.00339 0.00220 0.00501
Cl34 -0.00033 -0.00008 -0.00090
Cl35 0.00140 0.00309 0.00428
Cl36 -0.00038 0.00058 0.00061
Ca1 -0.00057 0.00064 0.00087
Ca2 0.00066 0.00008 -0.00104
Ca3 0.00883 0.00013 0.00177
Ca4 -0.04254 -0.08112 -0.00431
Rb1 0.00204 0.00138 0.00305
Rb2 -0.00034 0.00109 -0.00012
Rb3 0.00230 0.00097 -0.00342
Rb4 0.00255 0.00110 0.00366
Rb5 0.00107 -0.00011 0.00152
Rb6 0.00278 0.00022 -0.00470
Rb7 -0.00247 -0.00031 0.00095
Rb8 -0.00075 -0.00001 -0.00003
Rb9 -0.00277 0.00016 -0.00179
Rb10 -0.00377 0.00027 0.00071
Rb11 -0.00087 -0.00111 -0.00014
Rb12 -0.00138 -0.00027 -0.00178
Sr1 0.00038 0.00951 -0.00047
Sr2 -0.00067 -0.00062 -0.00042
Sr3 0.00045 -0.00168 0.00160
Sr4 -0.00114 0.00064 0.00066
Cd1 0.00066 -0.00026 0.00129
Cd2 0.00082 -0.00149 0.00042
Cd3 0.00069 0.01186 -0.00090
Cd4 0.00045 0.00236 0.00119

Ca4 moved by -0.00644 -0.01355 0.00000
Cl1 -0.00030 -0.00013 0.00014
Cl2 -0.00078 -0.03124 -0.00061
Cl3 -0.00002 -0.00024 0.00007
Cl4 -0.00032 -0.00042 0.00008
Cl5 -0.00052 0.00117 0.00020
Cl6 0.00003 -0.00077 0.00064
Cl7 0.00086 0.00241 0.00127
Cl8 0.00334 0.00358 0.00009
Cl9 -0.00025 0.00122 -0.00094
Cl10 -0.00060 0.00110 -0.00021
Cl11 -0.00055 0.00036 -0.00069
Cl12 0.00178 0.00122 0.00076
Cl13 -0.01303 -0.00301 0.00512
Cl14 0.00119 -0.00030 -0.00031
Cl15 0.00118 -0.00014 0.00098
Cl16 0.00023 0.00022 0.00006
Cl17 0.00256 -0.00199 0.00003
Cl18 0.00016 -0.00018 -0.00082
Cl19 0.00080 -0.00151 -0.00062
Cl20 0.00148 0.00043 0.00076
Cl21 0.00062 0.00159 0.00024
Cl22 0.00078 0.00085 -0.00032
Cl23 0.00007 0.00021 -0.00119
Cl24 -0.00064 0.00001 -0.00060
Cl25 -0.00021 0.00194 -0.00102
Cl26 -0.00317 0.00260 0.00066
Cl27 -0.00004 0.00142 0.00246
Cl28 -0.00003 -0.00056 0.00049
Cl29 0.00020 0.00037 0.00000
Cl30 -0.00318 -0.02401 -0.00069
Cl31 -0.01575 -0.00365 0.00436
Cl32 -0.00025 -0.00113 -0.00063
Cl33 -0.00206 -0.00358 -0.00444
Cl34 -0.00038 -0.00028 -0.00056
Cl35 -0.00377 -0.00252 -0.00431
Cl36 -0.00006 0.00037 0.00097
Ca1 -0.00159 0.00092 0.00092
Ca2 0.00023 -0.00053 0.00041
Ca3 -0.00947 0.00015 -0.00227
Ca4 0.04376 0.08017 0.00422
Rb1 -0.00377 -0.00193 -0.00258
Rb2 -0.00041 0.00103 -0.00034
Rb3 -0.00210 -0.00265 0.00129
Rb4 -0.00272 -0.00157 -0.00204
Rb5 0.00118 -0.00005 0.00150
Rb6 -0.00226 -0.00307 0.00134
Rb7 0.00183 0.00086 -0.00108
Rb8 -0.00067 -0.00009 -0.00003
Rb9 0.00119 0.00055 0.00121
Rb10 0.00138 0.00182 -0.00183
Rb11 -0.00095 -0.00106 -0.00035
Rb12 0.00169 0.00098 0.00072
Sr1 0.00001 -0.00986 -0.00042
Sr2 -0.00026 -0.00128 0.00140
Sr3 0.00189 -0.00054 -0.00005
Sr4 0.00027 0.00164 -0.00161
Cd1 0.00111 -0.00119 -0.00019
Cd2 -0.00017 -0.00123 0.00000
Cd3 0.00048 -0.00983 -0.00080
Cd4 -0.00001 0.00141 -0.00089

Ca4 moved by 0.00473 0.00003 0.01423
Cl1 0.00019 0.00218 -0.00116
Cl2 0.00160 0.00106 0.00458
Cl3 0.00034 -0.00251 -0.00189
Cl4 -0.00034 -0.00074 -0.00209
Cl5 -0.00085 0.00044 -0.00019
Cl6 -0.00026 -0.00094 0.00006
Cl7 0.00062 0.00074 0.00061
Cl8 -0.00048 0.00056 0.00081
Cl9 0.00021 0.00007 0.00121
Cl10 -0.00083 0.00151 -0.00083
Cl11 -0.00091 -0.00004 -0.00140
Cl12 0.00000 0.00042 0.00178
Cl13 0.00224 -0.00004 0.00382
Cl14 -0.00040 -0.00018 -0.00251
Cl15 -0.00165 0.00017 0.00138
Cl16 0.00039 0.00027 -0.00365
Cl17 -0.00061 -0.00153 0.00088
Cl18 0.00263 0.00026 -0.00114
Cl19 0.00053 -0.00135 -0.00117
Cl20 -0.00001 -0.00025 0.00170
Cl21 0.00036 0.00108 -0.00047
Cl22 0.00081 0.00103 -0.00166
Cl23 0.00047 0.00010 -0.00176
Cl24 -0.00027 0.00004 -0.00092
Cl25 -0.00094 -0.00008 0.00201
Cl26 0.00137 0.00006 0.00199
Cl27 0.00003 0.00005 0.00148
Cl28 0.00057 0.00201 -0.00103
Cl29 0.00063 -0.00196 -0.00203
Cl30 -0.00038 0.00042 0.00380
Cl31 0.00337 0.00008 0.00259
Cl32 0.00212 -0.00066 -0.00082
Cl33 0.01466 -0.00094 0.04107
Cl34 -0.00009 -0.00015 -0.00394
Cl35 0.01502 -0.00061 0.04501
Cl36 -0.00193 0.00050 -0.00110
Ca1 -0.00060 0.00071 0.00307
Ca2 0.00047 -0.00109 0.00057
Ca3 0.00206 0.00020 -0.00335
Ca4 -0.03751 -0.00219 -0.11132
Rb1 0.00162 0.00339 0.00038
Rb2 -0.00007 0.00103 0.00136
Rb3 -0.00103 -0.00179 -0.00187
Rb4 0.00235 0.00354 0.00100
Rb5 0.00078 -0.00009 0.00285
Rb6 -0.00146 -0.00287 -0.00219
Rb7 -0.00168 0.00141 -0.00070
Rb8 -0.00107 -0.00002 0.00120
Rb9 0.00154 -0.00338 -0.00028
Rb10 -0.00295 0.00253 -0.00116
Rb11 -0.00063 -0.00108 0.00128
Rb12 0.00265 -0.00325 -0.00027
Sr1 0.00027 0.00014 -0.00223
Sr2 -0.00053 -0.00187 0.00136
Sr3 -0.00162 -0.00103 0.01205
Sr4 -0.00317 0.00166 0.01042
Cd1 0.00094 0.00004 0.00167
Cd2 0.00068 -0.00142 0.00243
Cd3 0.00059 0.00143 -0.00246
Cd4 0.00018 0.00288 0.00110

Ca4 moved by -0.00473 -0.00003 -0.01423
Cl1 -0.00049 -0.00184 0.00199
Cl2 -0.00107 -0.00037 -0.00417
Cl3 -0.00015 0.00172 0.00108
Cl4 -0.00030 -0.00034 0.00186
Cl5 -0.00102 0.00091 0.00053
Cl6 -0.00031 -0.00089 0.00112
Cl7 0.00034 0.00110 -0.00083
Cl8 -0.00051 0.00108 -0.00086
Cl9 -0.00018 -0.00025 -0.00041
Cl10 -0.00053 0.00043 0.00050
Cl11 -0.00055 0.00059 -0.00014
Cl12 0.00095 0.00039 -0.00062
Cl13 -0.00234 0.00004 -0.00251
Cl14 0.00243 -0.00020 0.00162
Cl15 0.00179 0.00027 -0.00041
Cl16 0.00010 0.00034 0.00346
Cl17 0.00336 -0.00168 -0.00116
Cl18 -0.00216 0.00018 0.00051
Cl19 0.00080 -0.00233 0.00002
Cl20 0.00080 -0.00007 -0.00055
Cl21 0.00064 0.00176 0.00074
Cl22 0.00076 0.00054 0.00134
Cl23 0.00046 0.00010 -0.00080
Cl24 -0.00020 -0.00037 -0.00018
Cl25 -0.00036 0.00032 -0.00029
Cl26 0.00058 -0.00006 0.00022
Cl27 0.00049 -0.00021 -0.00055
Cl28 -0.00016 -0.00217 0.00244
Cl29 -0.00006 0.00268 0.00101
Cl30 -0.00259 -0.00060 -0.00430
Cl31 -0.00360 -0.00019 -0.00333
Cl32 -0.00226 -0.00074 0.00081
Cl33 -0.01442 -0.00051 -0.04424
Cl34 -0.00063 -0.00020 0.00249
Cl35 -0.01620 0.00115 -0.04126
Cl36 0.00152 0.00044 0.00268
Ca1 -0.00157 0.00085 -0.00128
Ca2 0.00043 0.00063 -0.00123
Ca3 -0.00270 0.00008 0.00285
Ca4 0.03858 0.00103 0.11116
Rb1 -0.00335 -0.00398 0.00014
Rb2 -0.00067 0.00109 -0.00183
Rb3 0.00125 0.00010 -0.00031
Rb4 -0.00251 -0.00398 0.00057
Rb5 0.00147 -0.00006 0.00017
Rb6 0.00196 0.00003 -0.00111
Rb7 0.00104 -0.00089 0.00061
Rb8 -0.00035 -0.00009 -0.00127
Rb9 -0.00310 0.00403 -0.00032
Rb10 0.00056 -0.00042 0.00000
Rb11 -0.00120 -0.00108 -0.00177
Rb12 -0.00237 0.00401 -0.00077
Sr1 0.00012 -0.00038 0.00135
Sr2 -0.00040 -0.00003 -0.00036
Sr3 0.00394 -0.00120 -0.01038
Sr4 0.00232 0.00061 -0.01148
Cd1 0.00082 -0.00150 -0.00055
Cd2 -0.00002 -0.00130 -0.00200
Cd3 0.00059 0.00052 0.00076
Cd4 0.00025 0.00090 -0.00083

Rb1 moved by 0.01500 0.00000 0.00000
Cl1 -0.00014 0.00015 0.00029
Cl2 0.00042 0.00019 -0.00075
Cl3 -0.00022 0.00009 0.00112
Cl4 -0.00037 -0.00029 0.00030
Cl5 -0.00092 0.00067 0.00020
Cl6 0.00102 -0.00092 0.00067
Cl7 0.00294 -0.00148 0.00022
Cl8 0.00098 0.00081 0.00004
Cl9 -0.00006 0.00015 -0.00009
Cl10 -0.00078 0.00198 -0.00017
Cl11 -0.00070 0.00029 -0.00077
Cl12 0.00039 0.00137 0.00062
Cl13 -0.00135 0.00000 0.00064
Cl14 0.00104 -0.00020 -0.00046
Cl15 0.00335 -0.00320 0.00007
Cl16 0.00016 0.00061 -0.00050
Cl17 0.00128 -0.00135 0.00033
Cl18 -0.00132 0.00030 -0.00031
Cl19 0.00066 -0.00185 -0.00044
Cl20 0.00054 -0.00059 0.00159
Cl21 0.00059 0.00176 -0.00090
Cl22 0.00071 0.00057 -0.00060
Cl23 0.00046 0.00010 -0.00125
Cl24 -0.00168 -0.00013 -0.00059
Cl25 0.00216 0.00304 0.00121
Cl26 -0.00055 -0.00009 0.00108
Cl27 0.00021 -0.00033 0.00090
Cl28 0.00012 -0.00102 0.00072
Cl29 0.00031 0.00037 -0.00048
Cl30 -0.00159 -0.00098 -0.00024
Cl31 0.00129 -0.00002 -0.00034
Cl32 -0.00006 -0.00069 0.00000
Cl33 0.00373 0.00249 0.00011
Cl34 -0.00047 -0.00037 -0.00026
Cl35 -0.00126 0.00001 -0.00043
Cl36 0.00127 0.00050 0.00070
Ca1 -0.00119 0.00078 0.00056
Ca2 0.00033 -0.00023 0.00002
Ca3 0.00072 -0.00262 -0.00263
Ca4 0.00151 0.00218 0.00225
Rb1 -0.02171 -0.00120 -0.00055
Rb2 -0.00102 0.00113 -0.00027
Rb3 -0.00056 -0.00089 -0.00122
Rb4 -0.00007 -0.00020 0.00077
Rb5 0.00116 -0.00014 0.00150
Rb6 0.00004 -0.00145 -0.00162
Rb7 0.00305 0.00029 -0.00011
Rb8 0.00000 -0.00001 -0.00003
Rb9 0.00000 0.00031 -0.00026
Rb10 -0.00115 0.00108 -0.00058
Rb11 -0.00088 -0.00114 -0.00025
Rb12 -0.00017 0.00036 -0.00051
Sr1 0.00129 -0.00330 0.00197
Sr2 0.00058 0.00194 0.00288
Sr3 0.00106 -0.00111 0.00120
Sr4 0.00073 0.00379 -0.00306
Cd1 0.00157 -0.00303 -0.00142
Cd2 0.00109 -0.00387 0.00237
Cd3 0.00130 0.00345 -0.00295
Cd4 0.00013 0.00189 -0.00033

Rb1 moved by -0.01500 0.00000 0.00000
Cl1 -0.00017 0.00017 0.00055
Cl2 0.00020 0.00024 0.00122
Cl3 0.00046 -0.00090 -0.00196
Cl4 -0.00027 -0.00079 -0.00052
Cl5 -0.00095 0.00068 0.00013
Cl6 -0.00158 -0.00092 0.00051
Cl7 -0.00191 0.00318 -0.00043
Cl8 -0.00198 0.00082 -0.00009
Cl9 0.00010 -0.00033 0.00087
Cl10 -0.00059 -0.00004 -0.00015
Cl11 -0.00076 0.00026 -0.00077
Cl12 0.00055 -0.00057 0.00054
Cl13 0.00150 -0.00001 0.00059
Cl14 0.00100 -0.00018 -0.00043
Cl15 -0.00334 0.00383 0.00092
Cl16 0.00032 0.00000 0.00031
Cl17 0.00149 -0.00185 -0.00064
Cl18 0.00181 0.00014 -0.00032
Cl19 0.00066 -0.00184 -0.00070
Cl20 0.00017 0.00028 -0.00038
Cl21 0.00033 0.00108 0.00112
Cl22 0.00086 0.00100 0.00028
Cl23 0.00047 0.00010 -0.00131
Cl24 0.00122 -0.00020 -0.00051
Cl25 -0.00354 -0.00297 0.00055
Cl26 0.00251 0.00009 0.00114
Cl27 0.00031 0.00017 0.00000
Cl28 0.00029 0.00088 0.00068
Cl29 0.00026 0.00037 -0.00054
Cl30 -0.00138 0.00101 -0.00025
Cl31 -0.00177 -0.00009 -0.00034
Cl32 -0.00011 -0.00071 -0.00001
Cl33 -0.00242 -0.00375 0.00021
Cl34 -0.00024 0.00002 -0.00120
Cl35 -0.00099 0.00059 0.00067
Cl36 -0.00169 0.00045 0.00088
Ca1 -0.00097 0.00078 0.00124
Ca2 0.00056 -0.00022 -0.00066
Ca3 -0.00135 0.00291 0.00214
Ca4 -0.00038 -0.00335 -0.00234
Rb1 0.02005 0.00058 0.00102
Rb2 0.00027 0.00098 -0.00019
Rb3 0.00078 -0.00080 -0.00094
Rb4 -0.00012 -0.00028 0.00081
Rb5 0.00109 -0.00001 0.00152
Rb6 0.00045 -0.00139 -0.00170
Rb7 -0.00370 0.00024 -0.00001
Rb8 -0.00142 -0.00010 -0.00004
Rb9 -0.00158 0.00037 -0.00032
Rb10 -0.00123 0.00102 -0.00055
Rb11 -0.00094 -0.00103 -0.00024
Rb12 0.00048 0.00037 -0.00054
Sr1 -0.00091 0.00300 -0.00284
Sr2 -0.00150 -0.00386 -0.00189
Sr3 0.00127 -0.00112 0.00038
Sr4 -0.00160 -0.00150 0.00207
Cd1 0.00018 0.00156 0.00252
Cd2 -0.00043 0.00116 -0.00196
Cd3 -0.00011 -0.00146 0.00125
Cd4 0.00031 0.00188 0.00062

Rb1 moved by 0.00644 0.01355 0.00000
Cl1 -0.00014 0.00039 0.00037
Cl2 0.00032 0.00246 -0.00019
Cl3 -0.00002 0.00193 0.00022
Cl4 -0.00024 -0.00045 -0.00016
Cl5 -0.00093 0.00069 0.00029
Cl6 0.00048 -0.00152 -0.00068
Cl7 -0.00047 0.00400 -0.00042
Cl8 -0.00007 0.00018 0.00143
Cl9 0.00014 -0.00001 0.00060
Cl10 -0.00040 -0.00056 -0.00013
Cl11 -0.00071 0.00004 -0.00076
Cl12 0.00078 -0.00055 0.00056
Cl13 -0.00057 -0.00004 0.00032
Cl14 0.00101 -0.00017 -0.00032
Cl15 -0.00170 0.00409 0.00080
Cl16 0.00033 0.00042 -0.00004
Cl17 0.00150 -0.00145 -0.00032
Cl18 -0.00033 0.00020 -0.00001
Cl19 0.00066 -0.00154 -0.00052
Cl20 0.00050 0.00196 0.00094
Cl21 0.00045 0.00382 -0.00037
Cl22 0.00061 0.00067 -0.00072
Cl23 0.00046 0.00012 -0.00133
Cl24 -0.00069 -0.00024 -0.00088
Cl25 0.00301 0.00612 0.00149
Cl26 0.00012 -0.00012 0.00140
Cl27 0.00011 -0.00018 0.00095
Cl28 -0.00015 -0.00177 0.00073
Cl29 0.00029 0.00008 -0.00049
Cl30 -0.00188 -0.00213 -0.00024
Cl31 0.00044 -0.00073 -0.00192
Cl32 -0.00006 -0.00067 -0.00015
Cl33 0.00500 0.00615 -0.00001
Cl34 -0.00054 -0.00024 -0.00011
Cl35 -0.00137 0.00016 -0.00052
Cl36 0.00068 -0.00011 0.00217
Ca1 -0.00115 0.00076 0.00076
Ca2 0.00039 -0.00022 -0.00020
Ca3 -0.00205 -0.00062 0.00147
Ca4 0.00309 0.00125 0.00377
Rb1 -0.01064 -0.02777 -0.00006
Rb2 -0.00060 0.00045 -0.00022
Rb3 -0.00021 -0.00159 -0.00117
Rb4 -0.00011 0.00026 0.00065
Rb5 0.00115 0.00035 0.00161
Rb6 0.00017 0.00061 -0.00162
Rb7 0.00113 -0.00095 -0.00006
Rb8 -0.00046 -0.00030 -0.00002
Rb9 -0.00042 0.00005 -0.00029
Rb10 -0.00114 0.00158 -0.00045
Rb11 -0.00091 -0.00063 -0.00038
Rb12 -0.00005 0.00252 -0.00054
Sr1 -0.00163 -0.00060 -0.00225
Sr2 0.00211 0.00103 0.00438
Sr3 0.00113 -0.00109 0.00096
Sr4 0.00219 0.00269 -0.00456
Cd1 -0.00040 -0.00115 0.00237
Cd2 -0.00107 -0.00195 -0.00159
Cd3 0.00267 0.00245 -0.00446
Cd4 0.00018 0.00189 -0.00010

Rb1 moved by -0.00644 -0.01355 0.00000
Cl1 -0.00016 -0.00007 0.00047
Cl2 0.00023 -0.00200 0.00061
Cl3 0.00023 -0.00273 -0.00105
Cl4 -0.00041 -0.00063 -0.00006
Cl5 -0.00094 0.00066 0.00005
Cl6 -0.00105 -0.00032 0.00187
Cl7 0.00151 -0.00226 0.00021
Cl8 -0.00093 0.00146 -0.00149
Cl9 -0.00010 -0.00018 0.00018
Cl10 -0.00097 0.00251 -0.00019
Cl11 -0.00075 0.00051 -0.00077
Cl12 0.00017 0.00135 0.00061
Cl13 0.00072 0.00004 0.00091
Cl14 0.00103 -0.00021 -0.00057
Cl15 0.00172 -0.00355 0.00019
Cl16 0.00015 0.00019 -0.00014
Cl17 0.00127 -0.00175 0.00001
Cl18 0.00081 0.00024 -0.00062
Cl19 0.00066 -0.00215 -0.00063
Cl20 0.00026 -0.00228 0.00022
Cl21 0.00053 -0.00099 0.00063
Cl22 0.00095 0.00090 0.00041
Cl23 0.00046 0.00009 -0.00123
Cl24 0.00024 -0.00009 -0.00021
Cl25 -0.00467 -0.00641 0.00028
Cl26 0.00185 0.00011 0.00082
Cl27 0.00042 0.00001 -0.00005
Cl28 0.00055 0.00163 0.00068
Cl29 0.00028 0.00066 -0.00053
Cl30 -0.00109 0.00216 -0.00026
Cl31 -0.00090 0.00062 0.00123
Cl32 -0.00011 -0.00073 0.00014
Cl33 -0.00339 -0.00703 0.00034
Cl34 -0.00017 -0.00011 -0.00134
Cl35 -0.00089 0.00045 0.00076
Cl36 -0.00110 0.00106 -0.00058
Ca1 -0.00102 0.00080 0.00104
Ca2 0.00050 -0.00023 -0.00044
Ca3 0.00141 0.00088 -0.00198
Ca4 -0.00192 -0.00244 -0.00383
Rb1 0.00891 0.02718 0.00057
Rb2 -0.00015 0.00167 -0.00024
Rb3 0.00043 -0.00009 -0.00099
Rb4 -0.00008 -0.00073 0.00093
Rb5 0.00110 -0.00050 0.00142
Rb6 0.00033 -0.00347 -0.00171
Rb7 -0.00178 0.00148 -0.00006
Rb8 -0.00097 0.00020 -0.00005
Rb9 -0.00116 0.00064 -0.00030
Rb10 -0.00124 0.00053 -0.00068
Rb11 -0.00092 -0.00153 -0.00012
Rb12 0.00035 -0.00177 -0.00052
Sr1 0.00202 0.00034 0.00136
Sr2 -0.00307 -0.00294 -0.00343
Sr3 0.00120 -0.00114 0.00063
Sr4 -0.00303 -0.00041 0.00354
Cd1 0.00216 -0.00029 -0.00126
Cd2 0.00173 -0.00079 0.00201
Cd3 -0.00151 -0.00045 0.00280
Cd4 0.00025 0.00189 0.00039

Rb1 moved by 0.00473 0.00003 0.01423
Cl1 -0.00020 0.00014 -0.00022
Cl2 -0.00016 0.00021 0.00071
Cl3 0.00108 -0.00078 -0.00005
Cl4 -0.00022 -0.00064 -0.00105
Cl5 -0.00090 0.00074 -0.00041
Cl6 0.00045 -0.00230 -0.00011
Cl7 0.00091 0.00069 0.00232
Cl8 0.00034 0.00237 -0.00074
Cl9 -0.00006 0.00017 -0.00049
Cl10 -0.00073 0.00133 0.00009
Cl11 -0.00072 0.00028 -0.00123
Cl12 0.00049 0.00071 0.00096
Cl13 -0.00043 -0.00039 0.00112
Cl14 0.00107 -0.00012 -0.00106
Cl15 0.00128 -0.00120 0.00275
Cl16 0.00004 0.00063 -0.00118
Cl17 0.00147 -0.00174 -0.00078
Cl18 -0.00023 0.00060 0.00013
Cl19 0.00075 -0.00184 -0.00117
Cl20 0.00095 0.00012 0.00153
Cl21 -0.00013 0.00190 0.00037
Cl22 0.00071 0.00053 -0.00103
Cl23 0.00050 0.00005 -0.00184
Cl24 -0.00066 -0.00051 -0.00015
Cl25 -0.00001 0.00074 0.00330
Cl26 0.00047 0.00034 0.00153
Cl27 0.00039 0.00003 -0.00047
Cl28 0.00019 -0.00035 0.00101
Cl29 0.00029 0.00038 -0.00099
Cl30 -0.00153 -0.00042 0.00003
Cl31 0.00024 -0.00179 -0.00118
Cl32 -0.00008 -0.00078 -0.00063
Cl33 0.00164 0.00034 0.00237
Cl34 -0.00035 -0.00006 -0.00135
Cl35 -0.00128 0.00000 -0.00084
Cl36 -0.00008 0.00203 -0.00004
Ca1 -0.00125 0.00079 0.00213
Ca2 0.00044 -0.00021 0.00104
Ca3 -0.00177 0.00158 -0.00150
Ca4 0.00246 0.00250 0.00027
Rb1 -0.00820 -0.00059 -0.00559
Rb2 -0.00059 0.00113 0.00148
Rb3 -0.00020 -0.00090 0.00074
Rb4 -0.00006 -0.00041 0.00125
Rb5 0.00117 0.00005 0.00197
Rb6 0.00027 -0.00143 -0.00247
Rb7 0.00078 0.00028 -0.00188
Rb8 -0.00049 0.00000 0.00076
Rb9 -0.00054 0.00031 0.00051
Rb10 -0.00119 0.00129 -0.00010
Rb11 -0.00093 -0.00131 0.00021
Rb12 -0.00003 0.00034 -0.00138
Sr1 0.00221 -0.00370 -0.00013
Sr2 0.00150 0.00245 0.00104
Sr3 0.00123 -0.00112 0.00235
Sr4 -0.00185 -0.00044 -0.00133
Cd1 -0.00002 0.00045 -0.00041
Cd2 0.00192 -0.00419 0.00029
Cd3 -0.00047 -0.00018 -0.00199
Cd4 0.00014 0.00186 0.00148

Rb1 moved by -0.00473 -0.00003 -0.01423
Cl1 -0.00010 0.00018 0.00106
Cl2 0.00082 0.00023 -0.00019
Cl3 -0.00086 -0.00004 -0.00080
Cl4 -0.00043 -0.00044 0.00082
Cl5 -0.00097 0.00061 0.00074
Cl6 -0.00103 0.00048 0.00130
Cl7 0.00004 0.00117 -0.00253
Cl8 -0.00133 -0.00071 0.00069
Cl9 0.00010 -0.00035 0.00127
Cl10 -0.00064 0.00061 -0.00042
Cl11 -0.00074 0.00027 -0.00031
Cl12 0.00046 0.00010 0.00021
Cl13 0.00059 0.00039 0.00012
Cl14 0.00097 -0.00026 0.00017
Cl15 -0.00115 0.00164 -0.00175
Cl16 0.00045 -0.00002 0.00100
Cl17 0.00131 -0.00146 0.00048
Cl18 0.00073 -0.00016 -0.00077
Cl19 0.00057 -0.00185 0.00002
Cl20 -0.00020 -0.00043 -0.00034
Cl21 0.00101 0.00094 -0.00021
Cl22 0.00086 0.00104 0.00072
Cl23 0.00043 0.00016 -0.00072
Cl24 0.00020 0.00019 -0.00095
Cl25 -0.00128 -0.00049 -0.00154
Cl26 0.00148 -0.00034 0.00070
Cl27 0.00013 -0.00019 0.00137
Cl28 0.00022 0.00021 0.00039
Cl29 0.00028 0.00036 -0.00003
Cl30 -0.00145 0.00044 -0.00052
Cl31 -0.00071 0.00166 0.00050
Cl32 -0.00009 -0.00062 0.00062
Cl33 -0.00043 -0.00179 -0.00205
Cl34 -0.00036 -0.00029 -0.00011
Cl35 -0.00097 0.00060 0.00108
Cl36 -0.00035 -0.00109 0.00162
Ca1 -0.00092 0.00077 -0.00034
Ca2 0.00045 -0.00025 -0.00169
Ca3 0.00112 -0.00131 0.00098
Ca4 -0.00130 -0.00366 -0.00037
Rb1 0.00648 0.00003 0.00607
Rb2 -0.00015 0.00099 -0.00196
Rb3 0.00041 -0.00079 -0.00289
Rb4 -0.00013 -0.00007 0.00034
Rb5 0.00108 -0.00020 0.00105
Rb6 0.00022 -0.00142 -0.00086
Rb7 -0.00143 0.00024 0.00176
Rb8 -0.00093 -0.00010 -0.00083
Rb9 -0.00104 0.00037 -0.00110
Rb10 -0.00119 0.00082 -0.00103
Rb11 -0.00089 -0.00086 -0.00071
Rb12 0.00034 0.00039 0.00033
Sr1 -0.00180 0.00338 -0.00077
Sr2 -0.00245 -0.00439 -0.00004
Sr3 0.00110 -0.00111 -0.00077
Sr4 0.00100 0.00270 0.00036
Cd1 0.00179 -0.00190 0.00154
Cd2 -0.00128 0.00149 0.00014
Cd3 0.00165 0.00219 0.00027
Cd4 0.00029 0.00191 -0.00119

Rb2 moved by 0.01500 0.00000 0.00000
Cl1 -0.00023 0.00002 -0.00052
Cl2 0.00025 0.00020 0.00009
Cl3 0.00122 -0.00006 -0.00021
Cl4 -0.00127 0.00107 -0.00015
Cl5 -0.00207 0.00073 0.00022
Cl6 0.00121 -0.00097 0.00061
Cl7 0.00058 0.00119 -0.00045
Cl8 -0.00052 0.00083 -0.00001
Cl9 0.00011 -0.00033 -0.00001
Cl10 -0.00061 0.00153 -0.00019
Cl11 -0.00063 -0.00036 -0.00079
Cl12 0.00045 0.00042 0.00059
Cl13 0.00006 0.00000 0.00063
Cl14 0.00256 -0.00015 -0.00057
Cl15 0.00012 0.00046 0.00084
Cl16 -0.00083 0.00180 0.00020
Cl17 0.00148 -0.00182 0.00023
Cl18 -0.00069 0.00027 -0.00025
Cl19 0.00158 -0.00142 -0.00058
Cl20 0.00039 -0.00018 0.00069
Cl21 0.00015 0.00181 0.00139
Cl22 -0.00050 -0.00085 -0.00019
Cl23 0.00223 0.00019 -0.00126
Cl24 -0.00125 -0.00006 -0.00067
Cl25 -0.00058 -0.00005 0.00124
Cl26 0.00097 -0.00001 0.00112
Cl27 0.00034 0.00014 0.00082
Cl28 0.00030 -0.00072 0.00071
Cl29 0.00036 0.00095 -0.00045
Cl30 -0.00151 0.00005 -0.00024
Cl31 -0.00025 -0.00007 -0.00033
Cl32 -0.00087 -0.00072 0.00005
Cl33 0.00071 -0.00090 -0.00017
Cl34 -0.00158 -0.00187 -0.00062
Cl35 -0.00104 0.00051 -0.00027
Cl36 0.00142 0.00014 0.00056
Ca1 -0.00099 0.00321 -0.00077
Ca2 0.00074 0.00234 0.00142
Ca3 -0.00025 0.00014 -0.00059
Ca4 0.00067 -0.00061 0.00023
Rb1 -0.00150 -0.00022 0.00023
Rb2 -0.00669 0.00013 -0.00119
Rb3 0.00072 -0.00083 -0.00118
Rb4 -0.00011 -0.00027 0.00078
Rb5 0.00119 -0.00009 0.00154
Rb6 0.00022 -0.00148 -0.00167
Rb7 0.00024 0.00033 -0.00009
Rb8 0.00265 -0.00007 -0.00007
Rb9 -0.00149 0.00036 -0.00024
Rb10 -0.00123 0.00105 -0.00057
Rb11 -0.00070 -0.00120 -0.00022
Rb12 0.00013 0.00029 -0.00054
Sr1 0.00028 -0.00014 -0.00009
Sr2 0.00006 0.00158 -0.00148
Sr3 0.00176 -0.00385 0.00255
Sr4 -0.00008 0.00397 0.00154
Cd1 0.00087 -0.00330 0.00213
Cd2 0.00046 -0.00354 -0.00107
Cd3 0.00068 0.00100 -0.00119
Cd4 0.00028 -0.00065 -0.00156

Rb2 moved by -0.01500 0.00000 0.00000
Cl1 -0.00015 0.00030 0.00130
Cl2 0.00028 0.00024 0.00032
Cl3 -0.00092 -0.00075 -0.00050
Cl4 0.00064 -0.00214 -0.00008
Cl5 0.00020 0.00062 0.00012
Cl6 -0.00177 -0.00081 0.00055
Cl7 0.00039 0.00065 0.00026
Cl8 -0.00047 0.00081 -0.00005
Cl9 -0.00008 0.00015 0.00079
Cl10 -0.00076 0.00041 -0.00014
Cl11 -0.00083 0.00091 -0.00074
Cl12 0.00049 0.00038 0.00058
Cl13 0.00009 -0.00001 0.00060
Cl14 -0.00052 -0.00027 -0.00030
Cl15 0.00000 -0.00002 0.00015
Cl16 0.00131 -0.00121 -0.00039
Cl17 0.00129 -0.00139 -0.00053
Cl18 0.00118 0.00016 -0.00039
Cl19 -0.00016 -0.00227 -0.00066
Cl20 0.00039 -0.00013 0.00046
Cl21 0.00080 0.00102 -0.00107
Cl22 0.00207 0.00244 -0.00013
Cl23 -0.00130 0.00005 -0.00128
Cl24 0.00078 -0.00027 -0.00043
Cl25 -0.00072 0.00028 0.00051
Cl26 0.00099 0.00000 0.00110
Cl27 0.00018 -0.00031 0.00008
Cl28 0.00011 0.00058 0.00070
Cl29 0.00021 -0.00021 -0.00056
Cl30 -0.00146 -0.00002 -0.00026
Cl31 -0.00022 -0.00005 -0.00036
Cl32 0.00070 -0.00068 -0.00006
Cl33 0.00052 -0.00053 0.00049
Cl34 0.00087 0.00149 -0.00084
Cl35 -0.00121 0.00009 0.00050
Cl36 -0.00185 0.00078 0.00101
Ca1 -0.00119 -0.00164 0.00255
Ca2 0.00017 -0.00281 -0.00208
Ca3 -0.00039 0.00013 0.00010
Ca4 0.00047 -0.00059 -0.00033
Rb1 -0.00021 -0.00033 0.00027
Rb2 0.00586 0.00198 0.00074
Rb3 -0.00049 -0.00085 -0.00098
Rb4 -0.00008 -0.00021 0.00080
Rb5 0.00106 -0.00005 0.00149
Rb6 0.00027 -0.00137 -0.00166
Rb7 -0.00089 0.00019 -0.00003
Rb8 -0.00407 -0.00004 0.00000
Rb9 -0.00009 0.00033 -0.00034
Rb10 -0.00115 0.00106 -0.00056
Rb11 -0.00112 -0.00097 -0.00027
Rb12 0.00017 0.00044 -0.00051
Sr1 0.00011 -0.00014 -0.00079
Sr2 -0.00097 -0.00350 0.00249
Sr3 0.00059 0.00163 -0.00097
Sr4 -0.00080 -0.00168 -0.00251
Cd1 0.00087 0.00183 -0.00101
Cd2 0.00021 0.00082 0.00149
Cd3 0.00049 0.00100 -0.00051
Cd4 0.00014 0.00441 0.00184

Rb2 moved by 0.00644 0.01355 0.00000
Cl1 -0.00013 0.00221 0.00009
Cl2 0.00026 0.00049 0.00016
Cl3 0.00054 0.00204 -0.00037
Cl4 0.00063 -0.00053 -0.00013
Cl5 -0.00154 0.00074 -0.00008
Cl6 0.00105 0.00501 -0.00276
Cl7 0.00073 0.00104 0.00042
Cl8 -0.00046 0.00081 0.00000
Cl9 -0.00012 -0.00019 -0.00029
Cl10 -0.00011 -0.00080 -0.00010
Cl11 -0.00121 -0.00139 -0.00077
Cl12 0.00047 0.00011 0.00059
Cl13 0.00009 -0.00001 0.00064
Cl14 0.00158 0.00555 -0.00348
Cl15 0.00027 0.00033 -0.00001
Cl16 0.00097 0.00025 -0.00015
Cl17 0.00128 -0.00164 0.00061
Cl18 -0.00035 0.00022 -0.00055
Cl19 0.00098 0.00071 -0.00053
Cl20 0.00039 0.00021 0.00060
Cl21 0.00038 0.00364 0.00065
Cl22 -0.00115 -0.00061 -0.00022
Cl23 0.00186 0.00477 0.00141
Cl24 -0.00086 -0.00012 -0.00035
Cl25 -0.00073 0.00008 0.00154
Cl26 0.00094 -0.00002 0.00108
Cl27 0.00047 0.00005 -0.00009
Cl28 -0.00024 -0.00154 0.00068
Cl29 0.00084 -0.00101 -0.00053
Cl30 -0.00149 -0.00033 -0.00026
Cl31 -0.00026 -0.00007 -0.00035
Cl32 -0.00043 -0.00072 0.00037
Cl33 0.00052 -0.00081 -0.00050
Cl34 -0.00230 -0.00164 -0.00064
Cl35 -0.00095 0.00038 0.00052
Cl36 0.00114 0.00393 0.00235
Ca1 0.00168 0.00227 -0.00212
Ca2 0.00290 0.00141 0.00232
Ca3 -0.00030 0.00012 -0.00037
Ca4 0.00061 -0.00057 0.00005
Rb1 -0.00106 -0.00090 0.00029
Rb2 -0.00390 -0.02641 0.00195
Rb3 0.00036 -0.00112 -0.00112
Rb4 -0.00013 0.00023 0.00060
Rb5 0.00119 0.00205 0.00154
Rb6 0.00025 -0.00098 -0.00184
Rb7 -0.00014 0.00002 -0.00006
Rb8 0.00067 -0.00128 -0.00006
Rb9 -0.00108 -0.00036 -0.00027
Rb10 -0.00118 0.00152 -0.00038
Rb11 -0.00091 0.00092 -0.00020
Rb12 0.00014 0.00082 -0.00034
Sr1 0.00021 -0.00014 -0.00035
Sr2 0.00224 0.00053 -0.00254
Sr3 -0.00136 -0.00145 -0.00069
Sr4 0.00234 0.00301 0.00281
Cd1 -0.00180 -0.00121 -0.00087
Cd2 -0.00204 -0.00173 0.00145
Cd3 0.00061 0.00101 -0.00088
Cd4 -0.00235 0.00108 0.00150

Rb2 moved by -0.00644 -0.01355 0.00000
Cl1 -0.00018 -0.00190 0.00074
Cl2 0.00027 -0.00005 0.00024
Cl3 -0.00033 -0.00284 -0.00043
Cl4 -0.00127 -0.00056 -0.00010
Cl5 -0.00033 0.00061 0.00042
Cl6 -0.00159 -0.00715 0.00419
Cl7 0.00023 0.00080 -0.00063
Cl8 -0.00053 0.00083 -0.00005
Cl9 0.00016 0.00001 0.00108
Cl10 -0.00125 0.00275 -0.00023
Cl11 -0.00025 0.00194 -0.00076
Cl12 0.00048 0.00069 0.00058
Cl13 0.00007 0.00001 0.00060
Cl14 0.00045 -0.00561 0.00236
Cl15 -0.00015 0.00011 0.00100
Cl16 -0.00049 0.00038 -0.00003
Cl17 0.00149 -0.00156 -0.00091
Cl18 0.00083 0.00022 -0.00008
Cl19 0.00035 -0.00440 -0.00063
Cl20 0.00039 -0.00051 0.00055
Cl21 0.00060 -0.00081 -0.00037
Cl22 0.00274 0.00219 -0.00010
Cl23 -0.00092 -0.00482 -0.00417
Cl24 0.00040 -0.00021 -0.00075
Cl25 -0.00057 0.00015 0.00021
Cl26 0.00102 0.00001 0.00115
Cl27 0.00005 -0.00022 0.00099
Cl28 0.00064 0.00140 0.00071
Cl29 -0.00028 0.00175 -0.00048
Cl30 -0.00148 0.00035 -0.00024
Cl31 -0.00022 -0.00005 -0.00034
Cl32 0.00026 -0.00068 -0.00038
Cl33 0.00070 -0.00062 0.00081
Cl34 0.00156 0.00128 -0.00082
Cl35 -0.00130 0.00023 -0.00029
Cl36 -0.00158 -0.00278 -0.00062
Ca1 -0.00383 -0.00071 0.00388
Ca2 -0.00202 -0.00187 -0.00300
Ca3 -0.00034 0.00016 -0.00013
Ca4 0.00053 -0.00062 -0.00015
Rb1 -0.00065 0.00035 0.00022
Rb2 0.00315 0.02858 -0.00238
Rb3 -0.00014 -0.00056 -0.00103
Rb4 -0.00006 -0.00071 0.00098
Rb5 0.00106 -0.00221 0.00149
Rb6 0.00025 -0.00187 -0.00148
Rb7 -0.00050 0.00050 -0.00007
Rb8 -0.00210 0.00117 -0.00001
Rb9 -0.00050 0.00105 -0.00031
Rb10 -0.00120 0.00058 -0.00075
Rb11 -0.00092 -0.00308 -0.00029
Rb12 0.00017 -0.00009 -0.00071
Sr1 0.00018 -0.00014 -0.00053
Sr2 -0.00318 -0.00243 0.00357
Sr3 0.00369 -0.00080 0.00228
Sr4 -0.00319 -0.00074 -0.00375
Cd1 0.00357 -0.00022 0.00197
Cd2 0.00269 -0.00101 -0.00103
Cd3 0.00056 0.00099 -0.00081
Cd4 0.00279 0.00271 -0.00120

Rb2 moved by 0.00473 0.00003 0.01423
Cl1 -0.00141 0.00004 0.00041
Cl2 0.00017 0.00019 -0.00053
Cl3 0.00021 0.00017 0.00096
Cl4 -0.00062 -0.00011 0.00278
Cl5 -0.00141 0.00025 0.00029
Cl6 -0.00032 -0.00482 0.00423
Cl7 0.00040 0.00129 -0.00159
Cl8 -0.00045 0.00080 -0.00058
Cl9 -0.00013 -0.00043 -0.00083
Cl10 -0.00067 0.00111 0.00004
Cl11 -0.00068 0.00008 -0.00061
Cl12 0.00047 0.00041 0.00002
Cl13 0.00009 -0.00001 0.00007
Cl14 0.00147 -0.00312 0.00260
Cl15 0.00019 0.00007 -0.00072
Cl16 0.00004 0.00078 0.00229
Cl17 0.00157 -0.00140 -0.00114
Cl18 -0.00015 -0.00017 -0.00029
Cl19 0.00138 -0.00224 0.00040
Cl20 0.00046 -0.00009 -0.00011
Cl21 0.00180 0.00110 0.00038
Cl22 0.00034 0.00028 0.00196
Cl23 0.00151 0.00313 0.00209
Cl24 -0.00054 0.00030 -0.00051
Cl25 -0.00047 0.00029 -0.00010
Cl26 0.00089 0.00001 0.00053
Cl27 0.00041 -0.00029 -0.00091
Cl28 0.00026 -0.00030 0.00089
Cl29 0.00039 0.00057 -0.00026
Cl30 -0.00148 -0.00003 -0.00079
Cl31 -0.00025 -0.00005 -0.00090
Cl32 -0.00032 -0.00031 -0.00004
Cl33 0.00048 -0.00104 -0.00098
Cl34 -0.00063 -0.00069 0.00143
Cl35 -0.00128 0.00062 -0.00101
Cl36 0.00071 0.00230 0.00323
Ca1 -0.00306 -0.00060 0.00058
Ca2 0.00246 0.00268 0.00017
Ca3 -0.00046 0.00009 0.00130
Ca4 0.00075 -0.00056 0.00159
Rb1 -0.00109 -0.00023 0.00199
Rb2 -0.00332 0.00347 -0.02155
Rb3 0.00026 -0.00084 -0.00009
Rb4 -0.00009 -0.00036 0.00134
Rb5 0.00109 -0.00005 0.00018
Rb6 0.00019 -0.00157 -0.00110
Rb7 -0.00014 0.00027 0.00095
Rb8 0.00038 -0.00010 -0.00184
Rb9 -0.00098 0.00032 0.00156
Rb10 -0.00121 0.00122 0.00001
Rb11 -0.00078 -0.00111 -0.00153
Rb12 0.00019 0.00049 0.00004
Sr1 0.00042 -0.00015 0.00135
Sr2 -0.00243 -0.00242 0.00017
Sr3 0.00343 -0.00421 0.00126
Sr4 0.00187 0.00462 0.00033
Cd1 0.00295 -0.00376 0.00073
Cd2 -0.00141 -0.00028 -0.00033
Cd3 0.00046 0.00100 0.00079
Cd4 -0.00190 0.00336 -0.00059

Rb2 moved by -0.00473 -0.00003 -0.01423
Cl1 0.00103 0.00028 0.00033
Cl2 0.00037 0.00024 0.00094
Cl3 0.00014 -0.00098 -0.00162
Cl4 -0.00002 -0.00097 -0.00300
Cl5 -0.00046 0.00110 0.00005
Cl6 -0.00025 0.00283 -0.00296
Cl7 0.00056 0.00055 0.00139
Cl8 -0.00055 0.00084 0.00053
Cl9 0.00016 0.00026 0.00162
Cl10 -0.00069 0.00084 -0.00036
Cl11 -0.00078 0.00047 -0.00093
Cl12 0.00048 0.00040 0.00114
Cl13 0.00007 0.00001 0.00116
Cl14 0.00059 0.00288 -0.00355
Cl15 -0.00007 0.00037 0.00171
Cl16 0.00044 -0.00016 -0.00248
Cl17 0.00120 -0.00181 0.00084
Cl18 0.00064 0.00061 -0.00034
Cl19 -0.00003 -0.00146 -0.00158
Cl20 0.00033 -0.00022 0.00126
Cl21 -0.00082 0.00174 -0.00008
Cl22 0.00122 0.00129 -0.00228
Cl23 -0.00058 -0.00309 -0.00474
Cl24 0.00007 -0.00062 -0.00058
Cl25 -0.00083 -0.00005 0.00186
Cl26 0.00107 -0.00001 0.00169
Cl27 0.00011 0.00013 0.00181
Cl28 0.00015 0.00015 0.00051
Cl29 0.00018 0.00016 -0.00076
Cl30 -0.00149 0.00005 0.00029
Cl31 -0.00022 -0.00007 0.00021
Cl32 0.00015 -0.00109 0.00003
Cl33 0.00075 -0.00039 0.00130
Cl34 -0.00008 0.00034 -0.00288
Cl35 -0.00098 -0.00003 0.00125
Cl36 -0.00114 -0.00124 -0.00158
Ca1 0.00089 0.00216 0.00123
Ca2 -0.00158 -0.00317 -0.00081
Ca3 -0.00018 0.00018 -0.00180
Ca4 0.00038 -0.00064 -0.00169
Rb1 -0.00062 -0.00032 -0.00146
Rb2 0.00249 -0.00128 0.02104
Rb3 -0.00004 -0.00084 -0.00207
Rb4 -0.00010 -0.00011 0.00025
Rb5 0.00116 -0.00009 0.00284
Rb6 0.00030 -0.00128 -0.00223
Rb7 -0.00051 0.00026 -0.00107
Rb8 -0.00181 0.00000 0.00177
Rb9 -0.00059 0.00037 -0.00216
Rb10 -0.00117 0.00089 -0.00114
Rb11 -0.00104 -0.00105 0.00104
Rb12 0.00012 0.00024 -0.00109
Sr1 -0.00003 -0.00014 -0.00224
Sr2 0.00150 0.00052 0.00081
Sr3 -0.00111 0.00201 0.00033
Sr4 -0.00271 -0.00231 -0.00131
Cd1 -0.00119 0.00228 0.00038
Cd2 0.00207 -0.00245 0.00073
Cd3 0.00072 0.00100 -0.00248
Cd4 0.00233 0.00041 0.00090

Rb3 moved by 0.01500 0.00000 0.00000
Cl1 -0.00109 0.00027 -0.00117
Cl2 -0.00079 0.00018 0.00188
Cl3 0.00009 -0.00039 -0.00030
Cl4 -0.00022 -0.00077 0.00019
Cl5 0.00087 0.00024 0.00041
Cl6 -0.00030 -0.00092 0.00062
Cl7 0.00054 0.00109 0.00026
Cl8 0.00103 0.00028 -0.00038
Cl9 -0.00124 0.00132 0.00040
Cl10 -0.00070 0.00095 -0.00016
Cl11 -0.00064 0.00091 -0.00075
Cl12 0.00057 0.00103 0.00054
Cl13 -0.00077 0.00002 0.00057
Cl14 0.00025 -0.00013 -0.00036
Cl15 0.00017 0.00042 0.00016
Cl16 0.00029 0.00013 -0.00048
Cl17 0.00035 0.00028 -0.00015
Cl18 0.00023 0.00022 -0.00034
Cl19 0.00232 -0.00233 -0.00134
Cl20 0.00187 -0.00042 0.00113
Cl21 0.00049 0.00143 0.00003
Cl22 0.00085 0.00101 -0.00054
Cl23 -0.00065 0.00003 -0.00119
Cl24 -0.00025 -0.00017 -0.00055
Cl25 -0.00052 -0.00014 0.00060
Cl26 0.00000 -0.00011 0.00096
Cl27 -0.00042 -0.00171 0.00039
Cl28 0.00018 -0.00008 0.00070
Cl29 0.00038 -0.00020 -0.00043
Cl30 -0.00140 -0.00058 -0.00030
Cl31 0.00149 0.00039 -0.00056
Cl32 0.00143 -0.00017 0.00027
Cl33 0.00068 -0.00093 0.00053
Cl34 -0.00021 0.00005 -0.00038
Cl35 -0.00235 -0.00103 0.00014
Cl36 -0.00023 0.00048 0.00079
Ca1 -0.00116 -0.00189 -0.00110
Ca2 0.00095 -0.00257 0.00121
Ca3 -0.00040 -0.00248 0.00177
Ca4 0.00107 0.00161 -0.00143
Rb1 -0.00153 -0.00031 0.00016
Rb2 0.00023 0.00105 -0.00028
Rb3 -0.00606 -0.00028 -0.00090
Rb4 0.00001 -0.00040 0.00079
Rb5 0.00112 -0.00003 0.00151
Rb6 0.00022 -0.00142 -0.00166
Rb7 0.00028 0.00023 0.00002
Rb8 -0.00140 -0.00006 0.00006
Rb9 0.00263 0.00035 -0.00030
Rb10 -0.00099 0.00128 -0.00057
Rb11 -0.00095 -0.00110 -0.00024
Rb12 0.00014 0.00044 -0.00053
Sr1 0.00080 -0.00244 -0.00209
Sr2 -0.00039 -0.00095 0.00082
Sr3 0.00182 0.00125 0.00235
Sr4 -0.00035 0.00113 -0.00079
Cd1 0.00098 -0.00073 0.00024
Cd2 0.00042 -0.00135 0.00051
Cd3 0.00028 0.00354 0.00093
Cd4 0.00000 0.00447 -0.00168

Rb3 moved by -0.01500 0.00000 0.00000
Cl1 0.00083 0.00005 0.00202
Cl2 0.00135 0.00026 -0.00148
Cl3 0.00011 -0.00042 -0.00052
Cl4 -0.00042 -0.00032 -0.00042
Cl5 -0.00275 0.00115 -0.00009
Cl6 -0.00026 -0.00091 0.00057
Cl7 0.00043 0.00076 -0.00046
Cl8 -0.00204 0.00140 0.00035
Cl9 0.00127 -0.00148 0.00038
Cl10 -0.00066 0.00100 -0.00017
Cl11 -0.00082 -0.00036 -0.00079
Cl12 0.00038 -0.00022 0.00063
Cl13 0.00093 -0.00002 0.00067
Cl14 0.00180 -0.00025 -0.00053
Cl15 -0.00005 0.00002 0.00083
Cl16 0.00019 0.00048 0.00030
Cl17 0.00240 -0.00349 -0.00016
Cl18 0.00026 0.00022 -0.00029
Cl19 -0.00110 -0.00137 0.00031
Cl20 -0.00118 0.00011 -0.00009
Cl21 0.00050 0.00141 0.00025
Cl22 0.00072 0.00056 0.00022
Cl23 0.00157 0.00017 -0.00138
Cl24 -0.00022 -0.00016 -0.00054
Cl25 -0.00078 0.00037 0.00115
Cl26 0.00196 0.00011 0.00127
Cl27 0.00091 0.00154 0.00051
Cl28 0.00022 -0.00006 0.00071
Cl29 0.00019 0.00093 -0.00059
Cl30 -0.00157 0.00061 -0.00020
Cl31 -0.00197 -0.00053 -0.00012
Cl32 -0.00161 -0.00127 -0.00030
Cl33 0.00055 -0.00050 -0.00021
Cl34 -0.00050 -0.00040 -0.00108
Cl35 0.00009 0.00161 0.00010
Cl36 -0.00019 0.00047 0.00079
Ca1 -0.00099 0.00346 0.00291
Ca2 -0.00007 0.00210 -0.00183
Ca3 -0.00022 0.00276 -0.00228
Ca4 0.00005 -0.00279 0.00132
Rb1 -0.00019 -0.00024 0.00036
Rb2 -0.00098 0.00107 -0.00019
Rb3 0.00651 -0.00141 -0.00128
Rb4 -0.00020 -0.00007 0.00079
Rb5 0.00113 -0.00012 0.00151
Rb6 0.00027 -0.00143 -0.00166
Rb7 -0.00092 0.00030 -0.00014
Rb8 -0.00003 -0.00005 -0.00014
Rb9 -0.00422 0.00034 -0.00028
Rb10 -0.00139 0.00081 -0.00056
Rb11 -0.00088 -0.00106 -0.00026
Rb12 0.00017 0.00030 -0.00052
Sr1 -0.00043 0.00214 0.00119
Sr2 -0.00054 -0.00095 0.00017
Sr3 0.00049 -0.00346 -0.00075
Sr4 -0.00051 0.00114 -0.00019
Cd1 0.00078 -0.00072 0.00087
Cd2 0.00024 -0.00137 -0.00010
Cd3 0.00091 -0.00155 -0.00264
Cd4 0.00045 -0.00071 0.00199

Rb3 moved by 0.00644 0.01355 0.00000
Cl1 -0.00057 0.00209 -0.00026
Cl2 -0.00024 0.00200 0.00100
Cl3 0.00009 -0.00004 -0.00035
Cl4 -0.00046 -0.00063 0.00073
Cl5 -0.00094 0.00512 -0.00237
Cl6 -0.00033 -0.00093 0.00059
Cl7 0.00063 0.00098 -0.00048
Cl8 -0.00077 0.00712 0.00369
Cl9 0.00065 -0.00010 0.00042
Cl10 -0.00069 0.00052 -0.00013
Cl11 -0.00017 -0.00090 -0.00083
Cl12 0.00101 -0.00066 0.00065
Cl13 -0.00020 0.00001 0.00095
Cl14 0.00075 -0.00017 -0.00079
Cl15 0.00025 0.00031 0.00103
Cl16 0.00015 0.00021 -0.00084
Cl17 0.00255 -0.00161 -0.00011
Cl18 0.00027 0.00021 -0.00034
Cl19 0.00145 0.00047 -0.00100
Cl20 0.00110 0.00219 0.00086
Cl21 0.00049 0.00178 0.00008
Cl22 0.00100 0.00090 0.00018
Cl23 0.00005 0.00010 -0.00095
Cl24 -0.00022 -0.00018 -0.00052
Cl25 -0.00080 0.00005 0.00001
Cl26 0.00065 -0.00005 0.00077
Cl27 -0.00142 -0.00140 0.00048
Cl28 0.00019 -0.00036 0.00069
Cl29 -0.00020 -0.00154 -0.00038
Cl30 -0.00198 -0.00200 -0.00035
Cl31 0.00068 0.00424 -0.00260
Cl32 0.00092 0.00582 0.00345
Cl33 0.00045 -0.00081 0.00089
Cl34 -0.00012 -0.00003 -0.00127
Cl35 -0.00273 -0.00088 0.00016
Cl36 -0.00024 0.00046 0.00081
Ca1 -0.00408 0.00038 0.00288
Ca2 -0.00161 -0.00072 -0.00132
Ca3 -0.00308 -0.00041 -0.00211
Ca4 0.00322 0.00101 -0.00236
Rb1 -0.00118 -0.00102 0.00018
Rb2 -0.00010 0.00077 -0.00025
Rb3 -0.00211 -0.02947 -0.00398
Rb4 -0.00024 0.00182 0.00078
Rb5 0.00118 0.00044 0.00169
Rb6 0.00019 -0.00094 -0.00149
Rb7 -0.00003 -0.00004 -0.00003
Rb8 -0.00101 -0.00077 -0.00001
Rb9 0.00071 -0.00097 -0.00029
Rb10 -0.00090 0.00326 -0.00060
Rb11 -0.00096 -0.00060 -0.00043
Rb12 0.00018 0.00088 -0.00071
Sr1 -0.00185 -0.00064 0.00068
Sr2 -0.00040 -0.00098 0.00072
Sr3 0.00400 0.00054 0.00345
Sr4 -0.00041 0.00110 -0.00059
Cd1 0.00094 -0.00069 0.00031
Cd2 0.00037 -0.00132 0.00030
Cd3 0.00321 0.00267 0.00237
Cd4 0.00274 0.00340 -0.00307

Rb3 moved by -0.00644 -0.01355 0.00000
Cl1 0.00029 -0.00176 0.00111
Cl2 0.00079 -0.00155 -0.00060
Cl3 0.00010 -0.00077 -0.00047
Cl4 -0.00018 -0.00045 -0.00096
Cl5 -0.00090 -0.00400 0.00289
Cl6 -0.00024 -0.00090 0.00060
Cl7 0.00034 0.00086 0.00028
Cl8 -0.00018 -0.00578 -0.00399
Cl9 -0.00062 -0.00009 0.00036
Cl10 -0.00067 0.00143 -0.00019
Cl11 -0.00129 0.00145 -0.00071
Cl12 -0.00006 0.00147 0.00052
Cl13 0.00036 -0.00001 0.00029
Cl14 0.00129 -0.00020 -0.00011
Cl15 -0.00013 0.00013 -0.00003
Cl16 0.00034 0.00040 0.00065
Cl17 0.00022 -0.00158 -0.00019
Cl18 0.00022 0.00023 -0.00029
Cl19 -0.00014 -0.00417 -0.00013
Cl20 -0.00033 -0.00251 0.00027
Cl21 0.00050 0.00106 0.00019
Cl22 0.00057 0.00068 -0.00049
Cl23 0.00088 0.00010 -0.00161
Cl24 -0.00025 -0.00015 -0.00057
Cl25 -0.00050 0.00018 0.00174
Cl26 0.00131 0.00004 0.00146
Cl27 0.00193 0.00121 0.00042
Cl28 0.00021 0.00022 0.00072
Cl29 0.00077 0.00228 -0.00064
Cl30 -0.00099 0.00203 -0.00014
Cl31 -0.00114 -0.00410 0.00172
Cl32 -0.00108 -0.00686 -0.00320
Cl33 0.00077 -0.00062 -0.00057
Cl34 -0.00059 -0.00032 -0.00019
Cl35 0.00046 0.00147 0.00008
Cl36 -0.00019 0.00049 0.00078
Ca1 0.00190 0.00116 -0.00109
Ca2 0.00250 0.00027 0.00068
Ca3 0.00243 0.00067 0.00162
Ca4 -0.00207 -0.00220 0.00223
Rb1 -0.00053 0.00047 0.00034
Rb2 -0.00064 0.00135 -0.00022
Rb3 0.00227 0.02770 0.00181
Rb4 0.00005 -0.00231 0.00081
Rb5 0.00107 -0.00059 0.00133
Rb6 0.00031 -0.00191 -0.00183
Rb7 -0.00062 0.00057 -0.00009
Rb8 -0.00041 0.00067 -0.00006
Rb9 -0.00229 0.00166 -0.00030
Rb10 -0.00149 -0.00115 -0.00053
Rb11 -0.00086 -0.00156 -0.00006
Rb12 0.00013 -0.00015 -0.00034
Sr1 0.00224 0.00037 -0.00156
Sr2 -0.00052 -0.00092 0.00027
Sr3 -0.00165 -0.00276 -0.00183
Sr4 -0.00045 0.00117 -0.00040
Cd1 0.00082 -0.00076 0.00080
Cd2 0.00029 -0.00141 0.00012
Cd3 -0.00205 -0.00067 -0.00411
Cd4 -0.00232 0.00037 0.00340

Rb3 moved by 0.00473 0.00003 0.01423
Cl1 -0.00217 0.00029 -0.00043
Cl2 0.00170 0.00028 0.00022
Cl3 0.00017 -0.00045 -0.00108
Cl4 -0.00018 -0.00028 -0.00151
Cl5 0.00020 -0.00262 0.00366
Cl6 -0.00022 -0.00089 0.00005
Cl7 0.00066 0.00076 -0.00105
Cl8 -0.00074 0.00498 0.00378
Cl9 -0.00041 0.00035 0.00236
Cl10 -0.00068 0.00105 -0.00070
Cl11 -0.00068 0.00043 -0.00054
Cl12 0.00046 0.00068 0.00074
Cl13 -0.00026 0.00043 0.00058
Cl14 0.00088 -0.00057 -0.00047
Cl15 -0.00004 0.00060 -0.00081
Cl16 0.00011 0.00004 -0.00125
Cl17 0.00106 -0.00097 0.00233
Cl18 0.00023 0.00024 -0.00086
Cl19 0.00086 -0.00137 0.00107
Cl20 0.00089 -0.00066 0.00231
Cl21 0.00042 0.00142 -0.00060
Cl22 0.00062 0.00109 -0.00132
Cl23 0.00010 0.00052 -0.00113
Cl24 -0.00034 -0.00018 -0.00113
Cl25 -0.00072 -0.00029 -0.00061
Cl26 0.00067 -0.00045 0.00115
Cl27 0.00002 -0.00057 0.00353
Cl28 0.00019 -0.00010 0.00015
Cl29 0.00039 0.00017 -0.00027
Cl30 -0.00151 -0.00017 -0.00001
Cl31 0.00029 -0.00213 0.00245
Cl32 0.00056 0.00299 0.00344
Cl33 0.00080 -0.00056 -0.00075
Cl34 -0.00016 -0.00043 -0.00171
Cl35 -0.00147 -0.00011 0.00203
Cl36 -0.00017 0.00046 0.00025
Ca1 -0.00338 0.00259 0.00044
Ca2 0.00242 -0.00273 -0.00004
Ca3 0.00188 -0.00335 0.00072
Ca4 -0.00109 -0.00152 -0.00065
Rb1 -0.00119 -0.00032 0.00207
Rb2 -0.00028 0.00105 0.00077
Rb3 -0.00161 -0.00381 -0.02369
Rb4 -0.00009 -0.00028 -0.00053
Rb5 0.00114 0.00005 0.00204
Rb6 0.00020 -0.00129 -0.00111
Rb7 -0.00003 0.00026 0.00100
Rb8 -0.00080 -0.00004 0.00186
Rb9 0.00031 0.00037 -0.00207
Rb10 -0.00110 0.00112 -0.00188
Rb11 -0.00093 -0.00126 0.00033
Rb12 0.00018 0.00024 0.00005
Sr1 -0.00148 0.00096 -0.00083
Sr2 -0.00025 -0.00091 0.00228
Sr3 0.00322 0.00145 0.00135
Sr4 -0.00058 0.00120 0.00101
Cd1 0.00076 -0.00076 0.00218
Cd2 0.00047 -0.00142 0.00192
Cd3 0.00272 0.00430 -0.00053
Cd4 -0.00204 0.00011 -0.00058

Rb3 moved by -0.00473 -0.00003 -0.01423
Cl1 0.00189 0.00003 0.00131
Cl2 -0.00117 0.00016 0.00017
Cl3 0.00002 -0.00036 0.00026
Cl4 -0.00046 -0.00080 0.00128
Cl5 -0.00207 0.00380 -0.00323
Cl6 -0.00034 -0.00094 0.00114
Cl7 0.00030 0.00109 0.00085
Cl8 -0.00024 -0.00350 -0.00391
Cl9 0.00044 -0.00053 -0.00157
Cl10 -0.00068 0.00090 0.00037
Cl11 -0.00078 0.00012 -0.00100
Cl12 0.00049 0.00012 0.00042
Cl13 0.00042 -0.00043 0.00065
Cl14 0.00116 0.00019 -0.00041
Cl15 0.00015 -0.00015 0.00181
Cl16 0.00038 0.00057 0.00107
Cl17 0.00171 -0.00223 -0.00265
Cl18 0.00026 0.00019 0.00023
Cl19 0.00041 -0.00232 -0.00216
Cl20 -0.00029 0.00036 -0.00137
Cl21 0.00057 0.00141 0.00088
Cl22 0.00094 0.00049 0.00100
Cl23 0.00083 -0.00032 -0.00143
Cl24 -0.00012 -0.00014 0.00004
Cl25 -0.00058 0.00053 0.00236
Cl26 0.00129 0.00045 0.00107
Cl27 0.00050 0.00040 -0.00264
Cl28 0.00022 -0.00004 0.00126
Cl29 0.00017 0.00057 -0.00075
Cl30 -0.00147 0.00020 -0.00049
Cl31 -0.00075 0.00212 -0.00320
Cl32 -0.00073 -0.00422 -0.00338
Cl33 0.00042 -0.00087 0.00107
Cl34 -0.00055 0.00008 0.00025
Cl35 -0.00078 0.00072 -0.00179
Cl36 -0.00025 0.00048 0.00133
Ca1 0.00122 -0.00103 0.00134
Ca2 -0.00152 0.00225 -0.00060
Ca3 -0.00253 0.00367 -0.00122
Ca4 0.00222 0.00032 0.00056
Rb1 -0.00051 -0.00023 -0.00158
Rb2 -0.00047 0.00107 -0.00124
Rb3 0.00202 0.00217 0.02165
Rb4 -0.00010 -0.00019 0.00211
Rb5 0.00111 -0.00020 0.00097
Rb6 0.00030 -0.00156 -0.00222
Rb7 -0.00062 0.00027 -0.00112
Rb8 -0.00062 -0.00006 -0.00191
Rb9 -0.00189 0.00031 0.00148
Rb10 -0.00129 0.00098 0.00075
Rb11 -0.00090 -0.00091 -0.00082
Rb12 0.00013 0.00049 -0.00110
Sr1 0.00186 -0.00124 -0.00004
Sr2 -0.00068 -0.00099 -0.00128
Sr3 -0.00088 -0.00365 0.00023
Sr4 -0.00028 0.00107 -0.00200
Cd1 0.00100 -0.00069 -0.00107
Cd2 0.00018 -0.00131 -0.00150
Cd3 -0.00154 -0.00234 -0.00117
Cd4 0.00247 0.00367 0.00086

Rb4 moved by 0.01500 0.00000 0.00000
Cl1 -0.00014 -0.00066 0.00045
Cl2 0.00027 -0.00060 0.00010
Cl3 0.00009 -0.00038 -0.00041
Cl4 -0.00024 -0.00029 0.00025
Cl5 0.00095 0.00042 0.00000
Cl6 -0.00031 -0.00091 0.00060
Cl7 0.00057 0.00073 0.00028
Cl8 0.00114 0.00056 0.00017
Cl9 -0.00128 -0.00189 0.00044
Cl10 -0.00068 0.00096 -0.00005
Cl11 -0.00017 0.00007 -0.00124
Cl12 0.00042 0.00035 0.00174
Cl13 0.00142 -0.00003 0.00060
Cl14 0.00230 -0.00013 -0.00051
Cl15 -0.00003 0.00045 0.00098
Cl16 0.00015 0.00014 0.00037
Cl17 0.00364 -0.00346 -0.00011
Cl18 0.00026 0.00022 -0.00031
Cl19 0.00067 -0.00112 -0.00064
Cl20 0.00039 0.00059 0.00066
Cl21 0.00050 0.00144 0.00014
Cl22 0.00089 0.00051 -0.00060
Cl23 -0.00069 0.00013 -0.00127
Cl24 -0.00024 -0.00017 -0.00055
Cl25 -0.00057 0.00040 0.00052
Cl26 -0.00007 0.00010 0.00102
Cl27 -0.00068 0.00145 0.00046
Cl28 0.00020 -0.00008 0.00057
Cl29 0.00043 0.00102 0.00034
Cl30 -0.00111 0.00054 -0.00082
Cl31 -0.00154 -0.00007 -0.00035
Cl32 -0.00140 -0.00065 -0.00001
Cl33 0.00050 -0.00095 -0.00034
Cl34 -0.00048 0.00009 -0.00126
Cl35 0.00228 0.00400 0.00022
Cl36 -0.00020 0.00047 0.00079
Ca1 -0.00011 -0.00187 0.00309
Ca2 0.00075 0.00279 0.00175
Ca3 0.00044 -0.00223 -0.00231
Ca4 0.00155 0.00184 0.00218
Rb1 -0.00083 -0.00031 0.00028
Rb2 -0.00038 0.00102 -0.00023
Rb3 0.00022 -0.00105 -0.00111
Rb4 -0.01374 -0.00260 -0.00022
Rb5 0.00183 -0.00004 0.00152
Rb6 -0.00043 -0.00140 -0.00165
Rb7 -0.00034 0.00023 -0.00004
Rb8 -0.00069 -0.00008 -0.00004
Rb9 -0.00102 0.00041 -0.00031
Rb10 0.00218 0.00104 -0.00062
Rb11 -0.00158 -0.00105 -0.00025
Rb12 0.00081 0.00040 -0.00054
Sr1 0.00049 0.00260 -0.00246
Sr2 -0.00038 -0.00095 0.00086
Sr3 0.00218 0.00135 -0.00150
Sr4 -0.00053 0.00113 -0.00010
Cd1 0.00098 -0.00072 0.00022
Cd2 0.00021 -0.00136 -0.00016
Cd3 0.00077 -0.00171 0.00070
Cd4 0.00034 -0.00073 -0.00135

Rb4 moved by -0.01500 0.00000 0.00000
Cl1 -0.00016 0.00098 0.00039
Cl2 0.00027 0.00104 0.00030
Cl3 0.00010 -0.00043 -0.00041
Cl4 -0.00040 -0.00079 -0.00047
Cl5 -0.00283 0.00091 0.00032
Cl6 -0.00026 -0.00092 0.00058
Cl7 0.00039 0.00111 -0.00048
Cl8 -0.00213 0.00105 -0.00021
Cl9 0.00133 0.00169 0.00034
Cl10 -0.00069 0.00099 -0.00027
Cl11 -0.00120 0.00047 -0.00022
Cl12 0.00058 0.00045 -0.00062
Cl13 -0.00126 0.00002 0.00063
Cl14 -0.00026 -0.00025 -0.00037
Cl15 0.00014 0.00000 0.00001
Cl16 0.00033 0.00047 -0.00056
Cl17 -0.00081 0.00013 -0.00019
Cl18 0.00023 0.00021 -0.00032
Cl19 0.00065 -0.00257 -0.00051
Cl20 0.00039 -0.00090 0.00050
Cl21 0.00049 0.00140 0.00013
Cl22 0.00068 0.00107 0.00028
Cl23 0.00161 0.00007 -0.00130
Cl24 -0.00022 -0.00016 -0.00055
Cl25 -0.00073 -0.00017 0.00123
Cl26 0.00203 -0.00011 0.00120
Cl27 0.00120 -0.00163 0.00044
Cl28 0.00020 -0.00006 0.00083
Cl29 0.00006 -0.00028 -0.00130
Cl30 -0.00195 -0.00052 0.00026
Cl31 0.00107 -0.00005 -0.00034
Cl32 0.00123 -0.00075 0.00000
Cl33 0.00073 -0.00048 0.00066
Cl34 -0.00023 -0.00044 -0.00020
Cl35 -0.00462 -0.00358 0.00001
Cl36 -0.00023 0.00047 0.00079
Ca1 -0.00206 0.00341 -0.00128
Ca2 0.00013 -0.00323 -0.00237
Ca3 -0.00109 0.00249 0.00180
Ca4 -0.00041 -0.00306 -0.00228
Rb1 -0.00088 -0.00025 0.00023
Rb2 -0.00036 0.00110 -0.00024
Rb3 0.00001 -0.00064 -0.00105
Rb4 0.01358 0.00255 0.00178
Rb5 0.00042 -0.00011 0.00150
Rb6 0.00092 -0.00145 -0.00168
Rb7 -0.00031 0.00030 -0.00008
Rb8 -0.00073 -0.00002 -0.00004
Rb9 -0.00056 0.00028 -0.00027
Rb10 -0.00457 0.00106 -0.00051
Rb11 -0.00024 -0.00111 -0.00025
Rb12 -0.00050 0.00033 -0.00051
Sr1 -0.00012 -0.00286 0.00156
Sr2 -0.00055 -0.00096 0.00013
Sr3 0.00015 -0.00359 0.00310
Sr4 -0.00033 0.00114 -0.00088
Cd1 0.00078 -0.00074 0.00089
Cd2 0.00045 -0.00136 0.00057
Cd3 0.00043 0.00372 -0.00241
Cd4 0.00011 0.00452 0.00165

Rb4 moved by 0.00644 0.01355 0.00000
Cl1 -0.00056 -0.00152 0.00049
Cl2 -0.00013 -0.00146 0.00001
Cl3 0.00010 -0.00072 -0.00043
Cl4 -0.00011 -0.00038 -0.00067
Cl5 0.00051 0.00487 0.00244
Cl6 -0.00025 -0.00093 0.00061
Cl7 0.00041 0.00088 0.00059
Cl8 0.00069 0.00672 -0.00339
Cl9 -0.00206 -0.00159 0.00042
Cl10 -0.00068 0.00137 -0.00014
Cl11 -0.00056 0.00244 -0.00088
Cl12 0.00043 0.00246 0.00095
Cl13 0.00069 -0.00068 -0.00084
Cl14 0.00164 -0.00083 0.00103
Cl15 0.00016 0.00032 0.00028
Cl16 0.00008 0.00025 0.00057
Cl17 0.00082 0.00093 -0.00015
Cl18 0.00027 0.00024 -0.00043
Cl19 0.00111 -0.00322 -0.00052
Cl20 0.00084 -0.00152 0.00057
Cl21 0.00050 0.00111 0.00014
Cl22 0.00065 0.00069 -0.00087
Cl23 -0.00019 0.00013 -0.00156
Cl24 -0.00026 -0.00018 -0.00059
Cl25 -0.00041 0.00025 0.00143
Cl26 0.00033 0.00008 0.00133
Cl27 0.00113 -0.00010 0.00043
Cl28 0.00021 0.00018 0.00065
Cl29 0.00040 0.00290 -0.00007
Cl30 -0.00130 0.00265 -0.00061
Cl31 -0.00081 -0.00014 -0.00064
Cl32 -0.00062 -0.00074 0.00028
Cl33 0.00039 -0.00081 -0.00049
Cl34 -0.00022 -0.00008 -0.00056
Cl35 0.00345 0.00761 0.00013
Cl36 -0.00024 0.00049 0.00092
Ca1 -0.00277 0.00036 -0.00101
Ca2 0.00309 0.00160 0.00278
Ca3 -0.00186 -0.00019 0.00157
Ca4 0.00303 0.00081 0.00379
Rb1 -0.00081 0.00019 0.00009
Rb2 -0.00040 0.00153 -0.00034
Rb3 0.00000 0.00121 -0.00109
Rb4 -0.00807 -0.02806 0.00182
Rb5 0.00140 -0.00034 0.00153
Rb6 -0.00001 -0.00210 -0.00165
Rb7 -0.00037 0.00073 0.00008
Rb8 -0.00069 0.00043 0.00019
Rb9 -0.00092 0.00248 -0.00033
Rb10 0.00025 -0.00018 -0.00061
Rb11 -0.00117 -0.00176 -0.00020
Rb12 0.00041 0.00010 -0.00052
Sr1 0.00276 0.00165 -0.00360
Sr2 -0.00045 -0.00092 0.00060
Sr3 0.00373 0.00054 -0.00306
Sr4 -0.00048 0.00117 -0.00032
Cd1 0.00091 -0.00077 0.00053
Cd2 0.00027 -0.00140 0.00006
Cd3 -0.00202 0.00010 -0.00217
Cd4 -0.00227 0.00114 0.00139

Rb4 moved by -0.00644 -0.01355 0.00000
Cl1 0.00026 0.00184 0.00034
Cl2 0.00067 0.00190 0.00040
Cl3 0.00009 -0.00009 -0.00039
Cl4 -0.00053 -0.00070 0.00044
Cl5 -0.00240 -0.00329 -0.00193
Cl6 -0.00031 -0.00090 0.00057
Cl7 0.00055 0.00096 -0.00079
Cl8 -0.00172 -0.00479 0.00311
Cl9 0.00208 0.00141 0.00037
Cl10 -0.00068 0.00058 -0.00018
Cl11 -0.00088 -0.00188 -0.00064
Cl12 0.00053 -0.00164 0.00020
Cl13 -0.00054 0.00067 0.00208
Cl14 0.00039 0.00045 -0.00193
Cl15 -0.00004 0.00012 0.00071
Cl16 0.00040 0.00036 -0.00076
Cl17 0.00202 -0.00424 -0.00016
Cl18 0.00022 0.00020 -0.00020
Cl19 0.00021 -0.00047 -0.00063
Cl20 -0.00006 0.00121 0.00058
Cl21 0.00049 0.00173 0.00013
Cl22 0.00091 0.00089 0.00055
Cl23 0.00112 0.00008 -0.00101
Cl24 -0.00020 -0.00015 -0.00051
Cl25 -0.00089 -0.00002 0.00033
Cl26 0.00162 -0.00008 0.00089
Cl27 -0.00061 -0.00006 0.00048
Cl28 0.00020 -0.00032 0.00076
Cl29 0.00015 -0.00217 -0.00094
Cl30 -0.00169 -0.00263 0.00010
Cl31 0.00035 0.00002 -0.00005
Cl32 0.00046 -0.00066 -0.00029
Cl33 0.00084 -0.00062 0.00081
Cl34 -0.00049 -0.00027 -0.00090
Cl35 -0.00611 -0.00760 0.00009
Cl36 -0.00019 0.00045 0.00067
Ca1 0.00061 0.00121 0.00280
Ca2 -0.00218 -0.00206 -0.00338
Ca3 0.00122 0.00048 -0.00206
Ca4 -0.00192 -0.00201 -0.00393
Rb1 -0.00090 -0.00074 0.00042
Rb2 -0.00034 0.00059 -0.00013
Rb3 0.00021 -0.00288 -0.00107
Rb4 0.00831 0.02776 -0.00018
Rb5 0.00085 0.00019 0.00149
Rb6 0.00050 -0.00075 -0.00167
Rb7 -0.00027 -0.00020 -0.00020
Rb8 -0.00074 -0.00053 -0.00026
Rb9 -0.00065 -0.00180 -0.00025
Rb10 -0.00264 0.00228 -0.00052
Rb11 -0.00065 -0.00040 -0.00030
Rb12 -0.00010 0.00063 -0.00053
Sr1 -0.00236 -0.00193 0.00268
Sr2 -0.00048 -0.00098 0.00039
Sr3 -0.00143 -0.00278 0.00469
Sr4 -0.00039 0.00111 -0.00067
Cd1 0.00085 -0.00069 0.00058
Cd2 0.00039 -0.00132 0.00036
Cd3 0.00319 0.00189 0.00048
Cd4 0.00270 0.00263 -0.00110

Rb4 moved by 0.00473 0.00003 0.01423
Cl1 -0.00026 -0.00027 0.00067
Cl2 0.00032 0.00007 0.00038
Cl3 0.00010 -0.00043 -0.00092
Cl4 -0.00018 -0.00069 -0.00133
Cl5 0.00017 0.00326 0.00319
Cl6 -0.00025 -0.00093 0.00006
Cl7 0.00066 0.00108 -0.00104
Cl8 -0.00036 -0.00294 0.00361
Cl9 -0.00045 -0.00069 0.00253
Cl10 -0.00060 0.00102 -0.00077
Cl11 -0.00097 0.00033 0.00001
Cl12 0.00151 0.00016 0.00109
Cl13 0.00054 -0.00157 -0.00024
Cl14 0.00140 0.00145 -0.00138
Cl15 0.00015 0.00010 -0.00028
Cl16 0.00028 0.00042 -0.00078
Cl17 0.00201 -0.00203 0.00246
Cl18 0.00028 0.00015 -0.00092
Cl19 0.00076 -0.00170 -0.00030
Cl20 0.00030 0.00015 0.00086
Cl21 0.00051 0.00142 -0.00037
Cl22 0.00065 0.00039 -0.00134
Cl23 -0.00003 -0.00032 -0.00116
Cl24 -0.00030 -0.00017 -0.00110
Cl25 -0.00074 0.00051 -0.00049
Cl26 0.00074 0.00044 0.00116
Cl27 -0.00005 0.00044 0.00307
Cl28 0.00012 -0.00009 0.00000
Cl29 0.00109 0.00018 0.00029
Cl30 -0.00196 0.00045 0.00035
Cl31 -0.00064 -0.00046 0.00011
Cl32 -0.00055 -0.00030 0.00056
Cl33 0.00046 -0.00103 -0.00083
Cl34 -0.00053 0.00015 -0.00170
Cl35 0.00011 0.00159 0.00255
Cl36 -0.00014 0.00054 0.00018
Ca1 0.00087 -0.00248 0.00104
Ca2 0.00261 0.00315 0.00041
Ca3 -0.00152 0.00162 -0.00127
Ca4 0.00243 0.00241 0.00036
Rb1 -0.00086 -0.00042 0.00072
Rb2 -0.00038 0.00085 0.00032
Rb3 0.00014 -0.00092 -0.00241
Rb4 -0.00537 0.00022 -0.01394
Rb5 0.00138 -0.00007 0.00240
Rb6 0.00002 -0.00144 0.00013
Rb7 -0.00032 0.00045 0.00052
Rb8 -0.00069 0.00011 0.00043
Rb9 -0.00086 0.00041 -0.00112
Rb10 -0.00006 0.00102 -0.00239
Rb11 -0.00119 -0.00104 0.00156
Rb12 0.00035 0.00037 0.00038
Sr1 -0.00168 -0.00158 -0.00077
Sr2 -0.00027 -0.00093 0.00218
Sr3 -0.00024 -0.00261 -0.00021
Sr4 -0.00039 0.00117 0.00104
Cd1 0.00078 -0.00074 0.00208
Cd2 0.00015 -0.00140 0.00150
Cd3 0.00262 -0.00197 -0.00061
Cd4 -0.00166 0.00308 -0.00058

Rb4 moved by -0.00473 -0.00003 -0.01423
Cl1 -0.00005 0.00059 0.00018
Cl2 0.00022 0.00037 0.00002
Cl3 0.00010 -0.00038 0.00010
Cl4 -0.00046 -0.00039 0.00111
Cl5 -0.00205 -0.00177 -0.00278
Cl6 -0.00031 -0.00090 0.00113
Cl7 0.00030 0.00076 0.00083
Cl8 -0.00064 0.00476 -0.00375
Cl9 0.00048 0.00051 -0.00174
Cl10 -0.00076 0.00092 0.00045
Cl11 -0.00036 0.00023 -0.00141
Cl12 -0.00055 0.00065 0.00003
Cl13 -0.00039 0.00158 0.00147
Cl14 0.00065 -0.00182 0.00049
Cl15 -0.00003 0.00034 0.00127
Cl16 0.00021 0.00019 0.00060
Cl17 0.00076 -0.00117 -0.00277
Cl18 0.00021 0.00029 0.00029
Cl19 0.00056 -0.00199 -0.00084
Cl20 0.00048 -0.00046 0.00029
Cl21 0.00048 0.00141 0.00064
Cl22 0.00092 0.00118 0.00102
Cl23 0.00095 0.00052 -0.00140
Cl24 -0.00016 -0.00016 0.00000
Cl25 -0.00056 -0.00028 0.00225
Cl26 0.00122 -0.00045 0.00106
Cl27 0.00057 -0.00060 -0.00218
Cl28 0.00029 -0.00005 0.00141
Cl29 -0.00055 0.00056 -0.00128
Cl30 -0.00113 -0.00042 -0.00098
Cl31 0.00017 0.00034 -0.00080
Cl32 0.00037 -0.00110 -0.00056
Cl33 0.00077 -0.00040 0.00114
Cl34 -0.00018 -0.00050 0.00024
Cl35 -0.00236 -0.00098 -0.00230
Cl36 -0.00028 0.00041 0.00141
Ca1 -0.00301 0.00401 0.00074
Ca2 -0.00170 -0.00357 -0.00105
Ca3 0.00089 -0.00134 0.00079
Ca4 -0.00131 -0.00364 -0.00045
Rb1 -0.00085 -0.00013 -0.00021
Rb2 -0.00036 0.00127 -0.00079
Rb3 0.00008 -0.00077 0.00025
Rb4 0.00516 -0.00106 0.01551
Rb5 0.00087 -0.00008 0.00062
Rb6 0.00048 -0.00141 -0.00347
Rb7 -0.00032 0.00008 -0.00064
Rb8 -0.00073 -0.00022 -0.00051
Rb9 -0.00072 0.00028 0.00053
Rb10 -0.00232 0.00108 0.00126
Rb11 -0.00064 -0.00113 -0.00204
Rb12 -0.00004 0.00036 -0.00143
Sr1 0.00207 0.00129 -0.00010
Sr2 -0.00066 -0.00097 -0.00118
Sr3 0.00256 0.00039 0.00178
Sr4 -0.00047 0.00110 -0.00202
Cd1 0.00098 -0.00072 -0.00097
Cd2 0.00050 -0.00133 -0.00109
Cd3 -0.00145 0.00399 -0.00109
Cd4 0.00209 0.00069 0.00087

Rb5 moved by 0.01500 0.00000 0.00000
Cl1 -0.00013 0.00096 0.00044
Cl2 0.00027 0.00021 0.00020
Cl3 0.00011 -0.00113 -0.00038
Cl4 -0.00129 -0.00217 -0.00014
Cl5 -0.00208 0.00063 0.00021
Cl6 0.00118 -0.00089 0.00066
Cl7 0.00057 0.00067 -0.00040
Cl8 -0.00053 0.00082 -0.00002
Cl9 0.00012 0.00017 -0.00004
Cl10 -0.00048 0.00087 -0.00093
Cl11 -0.00104 0.00038 -0.00201
Cl12 0.00048 0.00041 0.00045
Cl13 0.00009 -0.00001 0.00060
Cl14 -0.00025 -0.00023 -0.00041
Cl15 0.00001 0.00044 0.00013
Cl16 0.00364 -0.00372 -0.00023
Cl17 0.00129 -0.00184 -0.00066
Cl18 0.00158 0.00024 -0.00037
Cl19 0.00067 -0.00259 -0.00062
Cl20 0.00039 -0.00017 0.00056
Cl21 0.00047 0.00220 0.00003
Cl22 -0.00053 0.00250 -0.00007
Cl23 0.00232 0.00018 -0.00134
Cl24 -0.00120 -0.00026 -0.00064
Cl25 -0.00057 0.00031 0.00124
Cl26 0.00097 0.00000 0.00111
Cl27 0.00034 -0.00033 0.00078
Cl28 -0.00035 0.00011 0.00226
Cl29 0.00098 -0.00030 -0.00012
Cl30 -0.00149 0.00002 -0.00014
Cl31 -0.00022 -0.00006 -0.00037
Cl32 0.00114 -0.00075 -0.00011
Cl33 0.00051 -0.00091 0.00062
Cl34 0.00246 0.00268 -0.00066
Cl35 -0.00123 0.00049 0.00056
Cl36 -0.00162 0.00057 0.00081
Ca1 -0.00013 0.00316 0.00293
Ca2 0.00087 -0.00307 0.00164
Ca3 -0.00041 0.00015 0.00016
Ca4 0.00045 -0.00060 -0.00037
Rb1 -0.00082 -0.00027 0.00029
Rb2 -0.00031 0.00110 -0.00029
Rb3 0.00010 -0.00078 -0.00106
Rb4 0.00061 -0.00027 0.00082
Rb5 -0.01160 0.00160 0.00194
Rb6 -0.00039 -0.00142 -0.00167
Rb7 -0.00034 0.00026 -0.00002
Rb8 -0.00088 0.00001 -0.00009
Rb9 -0.00077 0.00035 -0.00028
Rb10 -0.00187 0.00102 -0.00055
Rb11 0.00242 -0.00108 -0.00028
Rb12 0.00082 0.00036 -0.00049
Sr1 0.00027 -0.00015 -0.00009
Sr2 -0.00018 -0.00354 -0.00132
Sr3 0.00217 -0.00386 -0.00152
Sr4 0.00053 0.00357 -0.00262
Cd1 0.00092 0.00180 0.00225
Cd2 0.00104 -0.00346 0.00221
Cd3 0.00069 0.00099 -0.00117
Cd4 0.00022 0.00461 -0.00148

Rb5 moved by -0.01500 0.00000 0.00000
Cl1 -0.00017 -0.00064 0.00039
Cl2 0.00026 0.00023 0.00021
Cl3 0.00009 0.00032 -0.00044
Cl4 0.00066 0.00108 -0.00009
Cl5 0.00021 0.00072 0.00012
Cl6 -0.00174 -0.00098 0.00050
Cl7 0.00039 0.00117 0.00020
Cl8 -0.00047 0.00082 -0.00004
Cl9 -0.00009 -0.00036 0.00082
Cl10 -0.00082 0.00108 0.00066
Cl11 -0.00048 0.00017 0.00043
Cl12 0.00047 0.00040 0.00072
Cl13 0.00006 0.00001 0.00064
Cl14 0.00230 -0.00015 -0.00048
Cl15 0.00011 0.00001 0.00086
Cl16 -0.00308 0.00415 0.00006
Cl17 0.00148 -0.00136 0.00036
Cl18 -0.00109 0.00019 -0.00026
Cl19 0.00066 -0.00110 -0.00053
Cl20 0.00040 -0.00014 0.00059
Cl21 0.00052 0.00064 0.00024
Cl22 0.00209 -0.00094 -0.00025
Cl23 -0.00139 0.00000 -0.00121
Cl24 0.00074 -0.00007 -0.00046
Cl25 -0.00073 -0.00007 0.00051
Cl26 0.00098 -0.00001 0.00111
Cl27 0.00019 0.00017 0.00012
Cl28 0.00070 -0.00025 -0.00082
Cl29 -0.00033 0.00103 -0.00097
Cl30 -0.00149 0.00000 -0.00036
Cl31 -0.00025 -0.00006 -0.00032
Cl32 -0.00131 -0.00065 0.00009
Cl33 0.00071 -0.00052 -0.00030
Cl34 -0.00325 -0.00319 -0.00080
Cl35 -0.00102 0.00011 -0.00033
Cl36 0.00120 0.00038 0.00077
Ca1 -0.00203 -0.00162 -0.00114
Ca2 0.00004 0.00263 -0.00230
Ca3 -0.00023 0.00013 -0.00066
Ca4 0.00069 -0.00060 0.00027
Rb1 -0.00089 -0.00028 0.00022
Rb2 -0.00043 0.00101 -0.00017
Rb3 0.00012 -0.00090 -0.00110
Rb4 -0.00080 -0.00020 0.00076
Rb5 0.01380 -0.00129 0.00113
Rb6 0.00088 -0.00143 -0.00166
Rb7 -0.00030 0.00027 -0.00010
Rb8 -0.00054 -0.00011 0.00002
Rb9 -0.00081 0.00033 -0.00030
Rb10 -0.00051 0.00109 -0.00057
Rb11 -0.00424 -0.00108 -0.00021
Rb12 -0.00052 0.00038 -0.00056
Sr1 0.00012 -0.00013 -0.00079
Sr2 -0.00072 0.00165 0.00232
Sr3 0.00015 0.00161 0.00309
Sr4 -0.00138 -0.00131 0.00164
Cd1 0.00082 -0.00324 -0.00113
Cd2 -0.00039 0.00072 -0.00179
Cd3 0.00049 0.00101 -0.00053
Cd4 0.00019 -0.00082 0.00176

Rb5 moved by 0.00644 0.01355 0.00000
Cl1 0.00028 -0.00084 0.00036
Cl2 0.00027 -0.00005 0.00020
Cl3 -0.00035 -0.00241 -0.00040
Cl4 -0.00211 -0.00187 -0.00013
Cl5 -0.00128 0.00067 0.00047
Cl6 -0.00023 0.00661 0.00531
Cl7 0.00031 0.00085 -0.00090
Cl8 -0.00055 0.00080 -0.00004
Cl9 0.00024 0.00007 0.00074
Cl10 -0.00067 0.00342 -0.00046
Cl11 -0.00084 0.00246 -0.00139
Cl12 0.00047 0.00068 0.00053
Cl13 0.00008 0.00001 0.00072
Cl14 0.00039 -0.00028 -0.00071
Cl15 0.00015 0.00033 0.00059
Cl16 -0.00148 0.00460 0.00021
Cl17 0.00118 -0.00175 -0.00078
Cl18 0.00095 -0.00033 0.00100
Cl19 0.00021 -0.00392 -0.00064
Cl20 0.00039 -0.00051 0.00060
Cl21 0.00088 0.00019 0.00026
Cl22 0.00167 0.00082 -0.00017
Cl23 0.00054 0.00520 -0.00423
Cl24 -0.00046 -0.00016 -0.00085
Cl25 -0.00050 0.00020 0.00054
Cl26 0.00101 -0.00001 0.00116
Cl27 0.00011 -0.00018 0.00131
Cl28 0.00000 0.00196 0.00151
Cl29 0.00054 0.00243 -0.00049
Cl30 -0.00149 0.00036 -0.00018
Cl31 -0.00023 -0.00005 -0.00047
Cl32 0.00035 -0.00141 -0.00152
Cl33 0.00043 -0.00078 0.00078
Cl34 0.00316 0.00555 -0.00074
Cl35 -0.00102 0.00040 -0.00011
Cl36 -0.00062 0.00047 0.00110
Ca1 0.00129 0.00247 0.00451
Ca2 -0.00187 -0.00100 -0.00156
Ca3 -0.00035 0.00017 -0.00009
Ca4 0.00051 -0.00062 -0.00020
Rb1 -0.00090 0.00018 0.00040
Rb2 -0.00036 0.00322 -0.00024
Rb3 0.00015 -0.00032 -0.00097
Rb4 0.00024 -0.00053 0.00080
Rb5 -0.00287 -0.02970 -0.00028
Rb6 -0.00004 -0.00211 -0.00167
Rb7 -0.00029 0.00072 -0.00018
Rb8 -0.00074 0.00203 -0.00002
Rb9 -0.00080 0.00085 -0.00051
Rb10 -0.00151 0.00034 -0.00060
Rb11 0.00054 -0.00235 -0.00023
Rb12 0.00045 0.00008 -0.00054
Sr1 0.00025 -0.00014 -0.00026
Sr2 -0.00268 -0.00137 0.00182
Sr3 -0.00075 -0.00141 0.00281
Sr4 0.00197 0.00306 -0.00414
Cd1 0.00366 0.00055 0.00347
Cd2 -0.00115 -0.00215 -0.00181
Cd3 0.00065 0.00098 -0.00112
Cd4 0.00284 0.00351 -0.00262

Rb5 moved by -0.00644 -0.01355 0.00000
Cl1 -0.00059 0.00116 0.00048
Cl2 0.00027 0.00049 0.00020
Cl3 0.00055 0.00160 -0.00042
Cl4 0.00146 0.00080 -0.00010
Cl5 -0.00059 0.00069 -0.00014
Cl6 -0.00035 -0.00809 -0.00383
Cl7 0.00065 0.00099 0.00070
Cl8 -0.00044 0.00084 -0.00002
Cl9 -0.00021 -0.00025 0.00004
Cl10 -0.00068 -0.00146 0.00016
Cl11 -0.00063 -0.00193 -0.00016
Cl12 0.00047 0.00013 0.00064
Cl13 0.00008 -0.00001 0.00051
Cl14 0.00166 -0.00010 -0.00017
Cl15 -0.00004 0.00011 0.00041
Cl16 0.00207 -0.00411 -0.00039
Cl17 0.00159 -0.00146 0.00048
Cl18 -0.00047 0.00077 -0.00164
Cl19 0.00111 0.00023 -0.00050
Cl20 0.00040 0.00020 0.00055
Cl21 0.00012 0.00265 0.00002
Cl22 -0.00010 0.00077 -0.00015
Cl23 0.00037 -0.00474 0.00146
Cl24 0.00000 -0.00016 -0.00025
Cl25 -0.00080 0.00003 0.00122
Cl26 0.00095 0.00000 0.00106
Cl27 0.00041 0.00001 -0.00040
Cl28 0.00039 -0.00212 -0.00010
Cl29 0.00004 -0.00167 -0.00056
Cl30 -0.00149 -0.00033 -0.00032
Cl31 -0.00024 -0.00007 -0.00021
Cl32 -0.00053 0.00001 0.00152
Cl33 0.00079 -0.00065 -0.00047
Cl34 -0.00422 -0.00643 -0.00072
Cl35 -0.00124 0.00020 0.00034
Cl36 0.00020 0.00047 0.00048
Ca1 -0.00348 -0.00091 -0.00275
Ca2 0.00276 0.00053 0.00092
Ca3 -0.00029 0.00011 -0.00041
Ca4 0.00063 -0.00057 0.00010
Rb1 -0.00081 -0.00073 0.00011
Rb2 -0.00039 -0.00109 -0.00023
Rb3 0.00007 -0.00137 -0.00119
Rb4 -0.00043 0.00006 0.00078
Rb5 0.00544 0.02961 0.00323
Rb6 0.00053 -0.00074 -0.00167
Rb7 -0.00036 -0.00020 0.00007
Rb8 -0.00067 -0.00214 -0.00005
Rb9 -0.00078 -0.00016 -0.00008
Rb10 -0.00087 0.00176 -0.00053
Rb11 -0.00236 0.00018 -0.00027
Rb12 -0.00015 0.00066 -0.00052
Sr1 0.00014 -0.00014 -0.00063
Sr2 0.00176 -0.00054 -0.00083
Sr3 0.00308 -0.00079 -0.00122
Sr4 -0.00286 -0.00079 0.00320
Cd1 -0.00188 -0.00201 -0.00233
Cd2 0.00180 -0.00057 0.00222
Cd3 0.00053 0.00102 -0.00058
Cd4 -0.00240 0.00026 0.00288

Rb5 moved by 0.00473 0.00003 0.01423
Cl1 -0.00026 0.00058 0.00073
Cl2 0.00027 0.00021 -0.00029
Cl3 -0.00005 -0.00075 -0.00013
Cl4 -0.00064 -0.00111 0.00257
Cl5 -0.00138 0.00109 0.00031
Cl6 -0.00025 0.00443 0.00524
Cl7 0.00039 0.00054 -0.00144
Cl8 -0.00046 0.00083 -0.00055
Cl9 -0.00012 0.00028 -0.00076
Cl10 -0.00136 0.00108 0.00008
Cl11 -0.00199 0.00016 -0.00106
Cl12 0.00040 0.00040 -0.00012
Cl13 0.00009 0.00006 0.00001
Cl14 0.00056 -0.00057 0.00013
Cl15 -0.00010 0.00053 -0.00064
Cl16 0.00169 -0.00141 0.00234
Cl17 0.00125 -0.00189 -0.00114
Cl18 0.00039 0.00165 -0.00107
Cl19 0.00078 -0.00197 -0.00032
Cl20 0.00038 -0.00010 0.00004
Cl21 0.00052 0.00144 0.00031
Cl22 0.00033 0.00138 0.00191
Cl23 0.00158 -0.00305 0.00214
Cl24 -0.00042 -0.00058 -0.00049
Cl25 -0.00048 -0.00004 -0.00004
Cl26 0.00090 -0.00001 0.00056
Cl27 0.00040 0.00009 -0.00078
Cl28 0.00146 0.00009 0.00101
Cl29 0.00091 0.00058 0.00053
Cl30 -0.00140 -0.00003 -0.00086
Cl31 -0.00025 -0.00013 -0.00097
Cl32 0.00017 -0.00231 -0.00089
Cl33 0.00064 -0.00058 -0.00050
Cl34 0.00063 0.00080 0.00168
Cl35 -0.00109 0.00016 -0.00050
Cl36 -0.00065 0.00087 0.00124
Ca1 0.00067 0.00366 0.00109
Ca2 0.00259 -0.00335 0.00029
Ca3 -0.00027 0.00010 0.00131
Ca4 0.00045 -0.00055 0.00121
Rb1 -0.00086 -0.00017 0.00073
Rb2 -0.00033 0.00109 -0.00159
Rb3 0.00011 -0.00063 -0.00054
Rb4 0.00014 -0.00024 0.00169
Rb5 -0.00251 -0.00191 -0.01292
Rb6 0.00002 -0.00141 0.00009
Rb7 -0.00032 0.00007 0.00052
Rb8 -0.00081 -0.00007 -0.00085
Rb9 -0.00077 0.00017 0.00017
Rb10 -0.00142 0.00101 0.00124
Rb11 0.00018 -0.00105 -0.00202
Rb12 0.00039 0.00037 0.00038
Sr1 0.00039 -0.00014 0.00123
Sr2 -0.00224 0.00035 0.00017
Sr3 -0.00032 0.00057 -0.00038
Sr4 -0.00155 -0.00031 -0.00153
Cd1 0.00303 0.00216 0.00092
Cd2 0.00184 -0.00405 0.00045
Cd3 0.00049 0.00099 0.00067
Cd4 -0.00177 0.00056 -0.00061

Rb5 moved by -0.00473 -0.00003 -0.01423
Cl1 -0.00004 -0.00026 0.00011
Cl2 0.00027 0.00023 0.00070
Cl3 0.00024 -0.00006 -0.00069
Cl4 0.00000 0.00003 -0.00279
Cl5 -0.00049 0.00026 0.00003
Cl6 -0.00033 -0.00605 -0.00395
Cl7 0.00057 0.00130 0.00124
Cl8 -0.00053 0.00081 0.00050
Cl9 0.00015 -0.00046 0.00154
Cl10 0.00009 0.00087 -0.00029
Cl11 0.00045 0.00039 -0.00056
Cl12 0.00054 0.00040 0.00129
Cl13 0.00006 -0.00007 0.00123
Cl14 0.00149 0.00020 -0.00102
Cl15 0.00022 -0.00009 0.00163
Cl16 -0.00120 0.00201 -0.00253
Cl17 0.00152 -0.00132 0.00084
Cl18 0.00010 -0.00120 0.00044
Cl19 0.00054 -0.00172 -0.00083
Cl20 0.00041 -0.00021 0.00111
Cl21 0.00047 0.00140 -0.00003
Cl22 0.00123 0.00020 -0.00224
Cl23 -0.00065 0.00341 -0.00479
Cl24 -0.00005 0.00025 -0.00060
Cl25 -0.00082 0.00027 0.00180
Cl26 0.00105 0.00000 0.00166
Cl27 0.00012 -0.00026 0.00168
Cl28 -0.00107 -0.00022 0.00043
Cl29 -0.00031 0.00017 -0.00159
Cl30 -0.00157 0.00005 0.00037
Cl31 -0.00022 0.00001 0.00029
Cl32 -0.00035 0.00092 0.00088
Cl33 0.00058 -0.00084 0.00082
Cl34 -0.00135 -0.00115 -0.00313
Cl35 -0.00117 0.00044 0.00073
Cl36 0.00022 0.00008 0.00035
Ca1 -0.00285 -0.00213 0.00072
Ca2 -0.00171 0.00293 -0.00094
Ca3 -0.00037 0.00017 -0.00181
Ca4 0.00069 -0.00065 -0.00131
Rb1 -0.00085 -0.00038 -0.00022
Rb2 -0.00042 0.00103 0.00112
Rb3 0.00011 -0.00105 -0.00162
Rb4 -0.00033 -0.00024 -0.00011
Rb5 0.00474 0.00134 0.01593
Rb6 0.00048 -0.00144 -0.00340
Rb7 -0.00033 0.00045 -0.00064
Rb8 -0.00061 -0.00003 0.00078
Rb9 -0.00081 0.00051 -0.00076
Rb10 -0.00096 0.00110 -0.00238
Rb11 -0.00200 -0.00111 0.00152
Rb12 -0.00008 0.00036 -0.00143
Sr1 0.00000 -0.00014 -0.00211
Sr2 0.00131 -0.00225 0.00081
Sr3 0.00266 -0.00279 0.00200
Sr4 0.00068 0.00259 0.00052
Cd1 -0.00126 -0.00358 0.00018
Cd2 -0.00117 0.00129 -0.00005
Cd3 0.00069 0.00101 -0.00237
Cd4 0.00221 0.00321 0.00091

Rb6 moved by 0.01500 0.00000 0.00000
Cl1 -0.00014 0.00017 0.00042
Cl2 0.00029 -0.00058 0.00015
Cl3 0.00007 -0.00119 -0.00029
Cl4 -0.00036 -0.00074 0.00030
Cl5 -0.00093 0.00068 0.00021
Cl6 0.00110 -0.00093 0.00066
Cl7 0.00403 0.00508 0.00005
Cl8 0.00088 0.00084 0.00006
Cl9 -0.00007 -0.00029 -0.00007
Cl10 -0.00062 0.00101 0.00074
Cl11 -0.00073 0.00027 -0.00088
Cl12 0.00076 0.00063 -0.00021
Cl13 0.00181 -0.00004 0.00061
Cl14 0.00100 -0.00019 -0.00042
Cl15 -0.00101 0.00187 0.00073
Cl16 0.00032 0.00056 0.00022
Cl17 0.00148 -0.00134 -0.00051
Cl18 0.00181 -0.00001 -0.00053
Cl19 0.00066 -0.00184 -0.00053
Cl20 0.00037 0.00066 0.00067
Cl21 0.00051 0.00216 0.00010
Cl22 0.00070 0.00100 -0.00062
Cl23 0.00047 0.00010 -0.00124
Cl24 -0.00167 -0.00025 -0.00058
Cl25 0.00224 -0.00293 0.00110
Cl26 -0.00050 0.00005 0.00106
Cl27 0.00021 0.00014 0.00086
Cl28 0.00013 -0.00022 -0.00040
Cl29 0.00029 0.00037 -0.00037
Cl30 -0.00169 0.00032 0.00096
Cl31 -0.00113 -0.00002 -0.00034
Cl32 -0.00011 -0.00070 0.00000
Cl33 -0.00071 -0.00245 0.00014
Cl34 -0.00025 -0.00039 -0.00109
Cl35 -0.00101 0.00006 0.00052
Cl36 -0.00121 0.00054 0.00088
Ca1 -0.00098 0.00078 0.00117
Ca2 0.00033 -0.00023 0.00001
Ca3 -0.00012 -0.00267 0.00147
Ca4 0.00089 0.00204 -0.00195
Rb1 -0.00106 -0.00027 0.00035
Rb2 -0.00040 0.00107 -0.00029
Rb3 0.00009 -0.00089 -0.00112
Rb4 -0.00077 -0.00020 0.00078
Rb5 0.00049 -0.00009 0.00148
Rb6 -0.01295 -0.00284 -0.00280
Rb7 -0.00020 0.00018 0.00005
Rb8 -0.00068 -0.00006 -0.00008
Rb9 -0.00075 0.00033 -0.00033
Rb10 -0.00049 0.00108 -0.00059
Rb11 -0.00022 -0.00108 -0.00027
Rb12 0.00349 0.00036 -0.00052
Sr1 0.00123 0.00265 0.00187
Sr2 0.00050 -0.00368 0.00271
Sr3 0.00124 -0.00111 0.00044
Sr4 -0.00017 0.00395 0.00138
Cd1 0.00162 0.00140 -0.00152
Cd2 0.00045 -0.00382 -0.00142
Cd3 0.00135 -0.00117 -0.00284
Cd4 0.00013 0.00188 -0.00033

Rb6 moved by -0.01500 0.00000 0.00000
Cl1 -0.00016 0.00015 0.00041
Cl2 0.00024 0.00102 0.00025
Cl3 0.00013 0.00039 -0.00053
Cl4 -0.00028 -0.00034 -0.00052
Cl5 -0.00094 0.00068 0.00013
Cl6 -0.00166 -0.00089 0.00053
Cl7 -0.00298 -0.00305 -0.00026
Cl8 -0.00188 0.00080 -0.00011
Cl9 0.00010 0.00011 0.00085
Cl10 -0.00068 0.00094 -0.00111
Cl11 -0.00073 0.00028 -0.00066
Cl12 0.00027 0.00017 0.00144
Cl13 -0.00165 0.00007 0.00061
Cl14 0.00104 -0.00018 -0.00046
Cl15 0.00114 -0.00141 0.00027
Cl16 0.00016 0.00005 -0.00041
Cl17 0.00129 -0.00186 0.00021
Cl18 -0.00132 0.00048 -0.00008
Cl19 0.00066 -0.00185 -0.00062
Cl20 0.00042 -0.00096 0.00049
Cl21 0.00048 0.00067 0.00018
Cl22 0.00087 0.00058 0.00031
Cl23 0.00046 0.00010 -0.00132
Cl24 0.00120 -0.00008 -0.00051
Cl25 -0.00362 0.00333 0.00066
Cl26 0.00246 -0.00006 0.00116
Cl27 0.00031 -0.00030 0.00004
Cl28 0.00020 0.00009 0.00174
Cl29 0.00028 0.00037 -0.00065
Cl30 -0.00134 -0.00029 -0.00142
Cl31 0.00066 -0.00009 -0.00035
Cl32 -0.00006 -0.00070 -0.00001
Cl33 0.00193 0.00104 0.00018
Cl34 -0.00047 0.00004 -0.00037
Cl35 -0.00124 0.00054 -0.00028
Cl36 0.00078 0.00041 0.00071
Ca1 -0.00118 0.00078 0.00062
Ca2 0.00056 -0.00023 -0.00065
Ca3 -0.00054 0.00293 -0.00196
Ca4 0.00026 -0.00325 0.00187
Rb1 -0.00065 -0.00028 0.00016
Rb2 -0.00035 0.00105 -0.00018
Rb3 0.00014 -0.00079 -0.00103
Rb4 0.00058 -0.00028 0.00080
Rb5 0.00176 -0.00006 0.00154
Rb6 0.01342 -0.00048 -0.00053
Rb7 -0.00044 0.00035 -0.00017
Rb8 -0.00075 -0.00004 0.00001
Rb9 -0.00083 0.00035 -0.00026
Rb10 -0.00189 0.00102 -0.00054
Rb11 -0.00160 -0.00109 -0.00022
Rb12 -0.00318 0.00037 -0.00053
Sr1 -0.00084 -0.00291 -0.00274
Sr2 -0.00142 0.00180 -0.00173
Sr3 0.00109 -0.00112 0.00114
Sr4 -0.00068 -0.00169 -0.00238
Cd1 0.00014 -0.00284 0.00263
Cd2 0.00019 0.00108 0.00182
Cd3 -0.00017 0.00318 0.00115
Cd4 0.00031 0.00189 0.00062

Rb6 moved by 0.00644 0.01355 0.00000
Cl1 -0.00014 -0.00010 0.00041
Cl2 -0.00017 -0.00153 0.00013
Cl3 -0.00031 -0.00233 -0.00021
Cl4 -0.00046 -0.00061 0.00032
Cl5 -0.00093 0.00069 0.00009
Cl6 0.00013 -0.00148 0.00203
Cl7 0.00550 0.00896 0.00030
Cl8 0.00030 0.00021 -0.00138
Cl9 -0.00016 -0.00016 -0.00023
Cl10 -0.00062 0.00344 0.00027
Cl11 -0.00073 0.00053 -0.00081
Cl12 0.00066 0.00273 0.00014
Cl13 0.00092 0.00556 -0.00258
Cl14 0.00103 -0.00021 -0.00042
Cl15 0.00096 0.00024 0.00051
Cl16 0.00047 0.00047 -0.00067
Cl17 0.00159 -0.00151 0.00028
Cl18 0.00142 0.00664 0.00325
Cl19 0.00066 -0.00217 -0.00055
Cl20 0.00082 -0.00151 0.00054
Cl21 0.00096 0.00008 0.00014
Cl22 0.00089 0.00089 0.00003
Cl23 0.00047 0.00011 -0.00118
Cl24 -0.00104 -0.00024 -0.00024
Cl25 -0.00195 0.00358 0.00059
Cl26 0.00053 -0.00002 0.00078
Cl27 0.00036 0.00000 0.00033
Cl28 0.00013 0.00192 0.00036
Cl29 0.00028 0.00070 -0.00046
Cl30 -0.00165 0.00239 0.00025
Cl31 -0.00063 -0.00005 0.00001
Cl32 -0.00010 -0.00072 -0.00002
Cl33 -0.00140 -0.00218 0.00014
Cl34 -0.00043 -0.00027 -0.00139
Cl35 -0.00124 0.00025 0.00087
Cl36 -0.00082 0.00054 0.00055
Ca1 -0.00104 0.00080 0.00098
Ca2 0.00039 -0.00023 -0.00017
Ca3 -0.00290 -0.00034 -0.00172
Ca4 0.00336 0.00091 -0.00312
Rb1 -0.00097 0.00178 0.00030
Rb2 -0.00044 0.00154 -0.00038
Rb3 0.00010 -0.00038 -0.00097
Rb4 -0.00036 -0.00091 0.00076
Rb5 0.00086 -0.00077 0.00151
Rb6 -0.00669 -0.03251 -0.00251
Rb7 -0.00032 0.00234 -0.00002
Rb8 -0.00063 0.00041 0.00011
Rb9 -0.00080 0.00083 -0.00049
Rb10 -0.00092 0.00078 -0.00057
Rb11 -0.00062 -0.00136 -0.00025
Rb12 0.00159 -0.00090 -0.00053
Sr1 0.00288 0.00196 0.00345
Sr2 -0.00219 -0.00114 -0.00130
Sr3 0.00118 -0.00114 0.00069
Sr4 0.00217 0.00319 0.00255
Cd1 0.00300 0.00028 -0.00316
Cd2 -0.00234 -0.00227 0.00163
Cd3 -0.00081 0.00038 0.00101
Cd4 0.00018 0.00189 -0.00004

Rb6 moved by -0.00644 -0.01355 0.00000
Cl1 -0.00016 0.00042 0.00042
Cl2 0.00070 0.00196 0.00028
Cl3 0.00050 0.00151 -0.00061
Cl4 -0.00018 -0.00047 -0.00055
Cl5 -0.00094 0.00067 0.00024
Cl6 -0.00069 -0.00034 -0.00084
Cl7 -0.00413 -0.00653 -0.00053
Cl8 -0.00129 0.00144 0.00131
Cl9 0.00020 -0.00001 0.00101
Cl10 -0.00073 -0.00148 -0.00060
Cl11 -0.00073 0.00001 -0.00072
Cl12 0.00030 -0.00191 0.00103
Cl13 -0.00075 -0.00587 0.00405
Cl14 0.00102 -0.00017 -0.00047
Cl15 -0.00084 0.00019 0.00049
Cl16 0.00001 0.00014 0.00049
Cl17 0.00118 -0.00169 -0.00059
Cl18 -0.00090 -0.00652 -0.00413
Cl19 0.00066 -0.00152 -0.00059
Cl20 -0.00004 0.00121 0.00061
Cl21 0.00003 0.00276 0.00014
Cl22 0.00068 0.00069 -0.00035
Cl23 0.00046 0.00009 -0.00138
Cl24 0.00057 -0.00009 -0.00085
Cl25 0.00056 -0.00324 0.00117
Cl26 0.00142 0.00002 0.00144
Cl27 0.00016 -0.00017 0.00057
Cl28 0.00026 -0.00208 0.00102
Cl29 0.00028 0.00004 -0.00056
Cl30 -0.00134 -0.00237 -0.00073
Cl31 0.00016 -0.00007 -0.00070
Cl32 -0.00007 -0.00068 0.00001
Cl33 0.00265 0.00075 0.00018
Cl34 -0.00028 -0.00009 -0.00006
Cl35 -0.00101 0.00035 -0.00064
Cl36 0.00040 0.00040 0.00103
Ca1 -0.00112 0.00076 0.00081
Ca2 0.00050 -0.00023 -0.00047
Ca3 0.00227 0.00063 0.00122
Ca4 -0.00224 -0.00211 0.00306
Rb1 -0.00074 -0.00233 0.00021
Rb2 -0.00031 0.00058 -0.00009
Rb3 0.00012 -0.00130 -0.00119
Rb4 0.00017 0.00043 0.00081
Rb5 0.00139 0.00062 0.00151
Rb6 0.00677 0.02960 -0.00078
Rb7 -0.00032 -0.00182 -0.00010
Rb8 -0.00079 -0.00051 -0.00018
Rb9 -0.00078 -0.00014 -0.00010
Rb10 -0.00147 0.00132 -0.00057
Rb11 -0.00120 -0.00080 -0.00024
Rb12 -0.00127 0.00163 -0.00052
Sr1 -0.00246 -0.00223 -0.00429
Sr2 0.00126 -0.00078 0.00231
Sr3 0.00115 -0.00109 0.00090
Sr4 -0.00305 -0.00092 -0.00357
Cd1 -0.00122 -0.00173 0.00423
Cd2 0.00300 -0.00044 -0.00121
Cd3 0.00199 0.00160 -0.00271
Cd4 0.00025 0.00189 0.00033

Rb6 moved by 0.00473 0.00003 0.01423
Cl1 -0.00014 0.00015 -0.00008
Cl2 0.00040 0.00012 0.00046
Cl3 0.00007 -0.00089 -0.00016
Cl4 -0.00019 -0.00038 -0.00110
Cl5 -0.00089 0.00061 -0.00043
Cl6 0.00048 0.00055 -0.00017
Cl7 0.00124 0.00179 0.00241
Cl8 0.00030 -0.00066 -0.00073
Cl9 -0.00007 -0.00037 -0.00055
Cl10 0.00020 0.00122 0.00042
Cl11 -0.00081 0.00026 -0.00144
Cl12 -0.00021 0.00042 0.00097
Cl13 0.00054 -0.00382 0.00445
Cl14 0.00104 -0.00020 -0.00097
Cl15 -0.00026 0.00071 0.00292
Cl16 0.00037 0.00010 -0.00121
Cl17 0.00126 -0.00125 -0.00129
Cl18 0.00104 0.00445 0.00352
Cl19 0.00067 -0.00184 -0.00108
Cl20 0.00031 0.00036 0.00085
Cl21 0.00063 0.00154 0.00040
Cl22 0.00069 0.00105 -0.00111
Cl23 0.00051 0.00016 -0.00188
Cl24 -0.00071 0.00019 -0.00011
Cl25 -0.00001 -0.00055 0.00345
Cl26 0.00050 -0.00037 0.00155
Cl27 0.00039 -0.00024 -0.00054
Cl28 -0.00086 0.00004 0.00069
Cl29 0.00035 0.00038 -0.00113
Cl30 -0.00045 -0.00047 0.00015
Cl31 -0.00055 0.00037 -0.00030
Cl32 -0.00011 -0.00069 -0.00054
Cl33 0.00029 -0.00120 0.00220
Cl34 -0.00048 -0.00049 -0.00182
Cl35 -0.00094 0.00051 -0.00079
Cl36 -0.00065 0.00011 0.00087
Ca1 -0.00094 0.00078 0.00250
Ca2 0.00044 -0.00020 0.00115
Ca3 0.00179 -0.00298 0.00024
Ca4 -0.00144 -0.00193 -0.00049
Rb1 -0.00088 -0.00025 -0.00053
Rb2 -0.00039 0.00088 0.00031
Rb3 0.00010 -0.00068 -0.00054
Rb4 -0.00030 -0.00022 0.00259
Rb5 0.00092 -0.00008 0.00324
Rb6 -0.00501 -0.00204 -0.01612
Rb7 -0.00030 0.00022 -0.00137
Rb8 -0.00069 0.00008 0.00040
Rb9 -0.00079 0.00020 0.00016
Rb10 -0.00099 0.00108 0.00032
Rb11 -0.00071 -0.00110 0.00063
Rb12 0.00120 0.00036 -0.00230
Sr1 0.00219 0.00329 -0.00014
Sr2 0.00140 -0.00425 0.00071
Sr3 0.00105 -0.00112 0.00227
Sr4 0.00155 0.00427 0.00024
Cd1 -0.00025 -0.00206 -0.00046
Cd2 -0.00159 -0.00021 -0.00039
Cd3 -0.00047 0.00237 -0.00190
Cd4 0.00014 0.00187 0.00154

Rb6 moved by -0.00473 -0.00003 -0.01423
Cl1 -0.00016 0.00017 0.00091
Cl2 0.00013 0.00031 -0.00005
Cl3 0.00013 0.00008 -0.00066
Cl4 -0.00045 -0.00070 0.00087
Cl5 -0.00098 0.00074 0.00076
Cl6 -0.00106 -0.00239 0.00136
Cl7 -0.00029 0.00003 -0.00261
Cl8 -0.00129 0.00228 0.00068
Cl9 0.00011 0.00018 0.00134
Cl10 -0.00154 0.00073 -0.00078
Cl11 -0.00065 0.00029 -0.00009
Cl12 0.00126 0.00037 0.00032
Cl13 -0.00039 0.00365 -0.00313
Cl14 0.00100 -0.00018 0.00008
Cl15 0.00038 -0.00026 -0.00192
Cl16 0.00011 0.00052 0.00102
Cl17 0.00151 -0.00195 0.00098
Cl18 -0.00054 -0.00418 -0.00423
Cl19 0.00065 -0.00185 -0.00006
Cl20 0.00047 -0.00066 0.00031
Cl21 0.00036 0.00130 -0.00013
Cl22 0.00088 0.00052 0.00079
Cl23 0.00042 0.00004 -0.00068
Cl24 0.00025 -0.00052 -0.00099
Cl25 -0.00128 0.00077 -0.00169
Cl26 0.00145 0.00036 0.00067
Cl27 0.00013 0.00007 0.00144
Cl28 0.00118 -0.00018 0.00061
Cl29 0.00021 0.00036 0.00012
Cl30 -0.00254 0.00049 -0.00061
Cl31 0.00007 -0.00049 -0.00039
Cl32 -0.00006 -0.00071 0.00053
Cl33 0.00093 -0.00023 -0.00189
Cl34 -0.00023 0.00014 0.00036
Cl35 -0.00132 0.00009 0.00102
Cl36 0.00023 0.00084 0.00071
Ca1 -0.00122 0.00078 -0.00070
Ca2 0.00046 -0.00026 -0.00179
Ca3 -0.00241 0.00322 -0.00074
Ca4 0.00258 0.00073 0.00038
Rb1 -0.00083 -0.00031 0.00104
Rb2 -0.00036 0.00124 -0.00078
Rb3 0.00012 -0.00100 -0.00162
Rb4 0.00010 -0.00026 -0.00100
Rb5 0.00133 -0.00007 -0.00023
Rb6 0.00548 -0.00039 0.01277
Rb7 -0.00034 0.00030 0.00125
Rb8 -0.00073 -0.00018 -0.00047
Rb9 -0.00079 0.00049 -0.00075
Rb10 -0.00139 0.00102 -0.00145
Rb11 -0.00112 -0.00106 -0.00113
Rb12 -0.00089 0.00037 0.00125
Sr1 -0.00178 -0.00353 -0.00075
Sr2 -0.00235 0.00238 0.00030
Sr3 0.00128 -0.00111 -0.00068
Sr4 -0.00243 -0.00204 -0.00123
Cd1 0.00202 0.00061 0.00159
Cd2 0.00224 -0.00251 0.00082
Cd3 0.00165 -0.00038 0.00018
Cd4 0.00030 0.00190 -0.00125

Rb7 moved by 0.01500 0.00000 0.00000
Cl1 -0.00016 0.00017 0.00053
Cl2 0.00031 0.00032 0.00101
Cl3 -0.00053 -0.00085 -0.00187
Cl4 -0.00028 -0.00075 -0.00048
Cl5 -0.00095 0.00069 0.00013
Cl6 -0.00119 -0.00096 0.00053
Cl7 -0.00067 -0.00055 -0.00044
Cl8 -0.00153 0.00089 -0.00014
Cl9 0.00008 -0.00030 0.00078
Cl10 -0.00060 0.00043 -0.00015
Cl11 -0.00075 0.00026 -0.00076
Cl12 0.00056 -0.00027 0.00055
Cl13 0.00179 -0.00036 0.00041
Cl14 0.00100 -0.00019 -0.00043
Cl15 -0.00095 -0.00151 0.00083
Cl16 0.00034 0.00004 0.00023
Cl17 0.00150 -0.00183 -0.00053
Cl18 0.00182 0.00025 -0.00036
Cl19 0.00066 -0.00184 -0.00068
Cl20 0.00169 0.00027 0.00094
Cl21 0.00141 0.00107 0.00021
Cl22 0.00088 0.00097 0.00018
Cl23 0.00046 0.00010 -0.00130
Cl24 0.00134 0.00031 -0.00017
Cl25 -0.00174 0.00182 0.00053
Cl26 0.00268 -0.00010 0.00131
Cl27 0.00034 0.00014 0.00007
Cl28 0.00029 0.00058 0.00072
Cl29 0.00026 0.00037 -0.00053
Cl30 -0.00139 0.00060 -0.00027
Cl31 -0.00116 -0.00007 -0.00036
Cl32 -0.00011 -0.00071 -0.00001
Cl33 -0.00063 0.00082 0.00019
Cl34 -0.00027 -0.00001 -0.00107
Cl35 -0.00103 0.00055 0.00054
Cl36 -0.00120 0.00037 0.00092
Ca1 -0.00099 0.00078 0.00117
Ca2 0.00054 -0.00022 -0.00061
Ca3 -0.00007 0.00291 0.00173
Ca4 0.00089 -0.00312 -0.00158
Rb1 0.00252 -0.00026 0.00030
Rb2 0.00019 0.00099 -0.00023
Rb3 0.00071 -0.00080 -0.00097
Rb4 -0.00011 -0.00028 0.00080
Rb5 0.00110 -0.00003 0.00152
Rb6 0.00037 -0.00149 -0.00168
Rb7 -0.00694 0.00061 0.00056
Rb8 -0.00134 -0.00010 0.00000
Rb9 -0.00151 0.00037 -0.00036
Rb10 -0.00122 0.00104 -0.00056
Rb11 -0.00094 -0.00101 -0.00023
Rb12 0.00030 0.00049 -0.00055
Sr1 0.00093 0.00276 -0.00236
Sr2 -0.00009 -0.00385 -0.00168
Sr3 0.00125 -0.00112 0.00044
Sr4 0.00015 -0.00133 0.00139
Cd1 0.00103 0.00135 0.00185
Cd2 0.00017 0.00108 -0.00133
Cd3 0.00048 -0.00142 0.00072
Cd4 0.00030 0.00188 0.00055

Rb7 moved by -0.01500 0.00000 0.00000
Cl1 -0.00014 0.00015 0.00030
Cl2 0.00014 0.00012 -0.00054
Cl3 0.00068 0.00004 0.00103
Cl4 -0.00037 -0.00033 0.00025
Cl5 -0.00092 0.00067 0.00020
Cl6 0.00063 -0.00087 0.00066
Cl7 0.00163 0.00241 0.00024
Cl8 0.00053 0.00075 0.00008
Cl9 -0.00005 0.00012 0.00001
Cl10 -0.00076 0.00152 -0.00017
Cl11 -0.00071 0.00029 -0.00077
Cl12 0.00038 0.00108 0.00061
Cl13 -0.00163 0.00032 0.00080
Cl14 0.00104 -0.00019 -0.00046
Cl15 0.00108 0.00194 0.00017
Cl16 0.00014 0.00057 -0.00042
Cl17 0.00127 -0.00137 0.00022
Cl18 -0.00132 0.00015 -0.00025
Cl19 0.00066 -0.00185 -0.00046
Cl20 -0.00080 -0.00058 0.00032
Cl21 -0.00032 0.00177 -0.00002
Cl22 0.00069 0.00060 -0.00050
Cl23 0.00046 0.00010 -0.00125
Cl24 -0.00180 -0.00062 -0.00091
Cl25 0.00045 -0.00158 0.00122
Cl26 -0.00071 0.00013 0.00090
Cl27 0.00019 -0.00031 0.00083
Cl28 0.00012 -0.00072 0.00069
Cl29 0.00030 0.00037 -0.00049
Cl30 -0.00159 -0.00058 -0.00023
Cl31 0.00069 -0.00005 -0.00033
Cl32 -0.00006 -0.00069 0.00000
Cl33 0.00185 -0.00226 0.00013
Cl34 -0.00044 -0.00035 -0.00039
Cl35 -0.00123 0.00005 -0.00031
Cl36 0.00077 0.00057 0.00066
Ca1 -0.00117 0.00078 0.00062
Ca2 0.00035 -0.00023 -0.00003
Ca3 -0.00059 -0.00262 -0.00221
Ca4 0.00026 0.00193 0.00149
Rb1 -0.00423 -0.00029 0.00021
Rb2 -0.00094 0.00113 -0.00024
Rb3 -0.00049 -0.00088 -0.00119
Rb4 -0.00008 -0.00019 0.00078
Rb5 0.00115 -0.00012 0.00150
Rb6 0.00013 -0.00137 -0.00164
Rb7 0.00619 -0.00008 -0.00075
Rb8 -0.00008 -0.00001 -0.00007
Rb9 -0.00007 0.00032 -0.00023
Rb10 -0.00116 0.00107 -0.00057
Rb11 -0.00089 -0.00116 -0.00026
Rb12 0.00001 0.00026 -0.00050
Sr1 -0.00053 -0.00306 0.00149
Sr2 -0.00086 0.00194 0.00266
Sr3 0.00108 -0.00111 0.00115
Sr4 -0.00099 0.00362 -0.00239
Cd1 0.00075 -0.00281 -0.00075
Cd2 0.00047 -0.00380 0.00174
Cd3 0.00068 0.00341 -0.00241
Cd4 0.00014 0.00189 -0.00026

Rb7 moved by 0.00644 0.01355 0.00000
Cl1 -0.00016 0.00045 0.00048
Cl2 0.00030 0.00239 0.00059
Cl3 -0.00021 0.00139 -0.00102
Cl4 -0.00047 -0.00063 -0.00092
Cl5 -0.00087 0.00067 0.00013
Cl6 -0.00045 -0.00097 0.00031
Cl7 -0.00121 -0.00038 -0.00043
Cl8 -0.00108 0.00087 0.00020
Cl9 -0.00011 -0.00018 0.00106
Cl10 -0.00116 -0.00125 -0.00007
Cl11 -0.00074 -0.00002 -0.00077
Cl12 -0.00001 -0.00123 0.00051
Cl13 0.00071 0.00527 0.00354
Cl14 0.00100 -0.00020 -0.00044
Cl15 -0.00181 -0.00128 0.00084
Cl16 0.00009 0.00018 0.00076
Cl17 0.00127 -0.00164 -0.00093
Cl18 0.00017 0.00593 -0.00353
Cl19 0.00066 -0.00145 -0.00062
Cl20 0.00087 0.00241 0.00059
Cl21 0.00092 0.00354 0.00009
Cl22 0.00096 0.00087 -0.00051
Cl23 0.00040 0.00009 -0.00125
Cl24 -0.00019 0.00375 0.00143
Cl25 0.00032 0.00011 0.00090
Cl26 0.00243 0.00426 -0.00091
Cl27 0.00047 0.00006 0.00102
Cl28 0.00071 -0.00100 0.00069
Cl29 0.00027 -0.00002 -0.00051
Cl30 -0.00091 -0.00142 -0.00026
Cl31 -0.00068 -0.00004 -0.00068
Cl32 -0.00009 -0.00072 0.00001
Cl33 0.00135 -0.00073 0.00013
Cl34 -0.00020 -0.00007 -0.00037
Cl35 -0.00091 0.00039 -0.00027
Cl36 -0.00048 0.00042 0.00112
Ca1 -0.00104 0.00075 0.00106
Ca2 0.00049 -0.00022 -0.00046
Ca3 0.00268 0.00187 0.00313
Ca4 -0.00181 -0.00108 0.00122
Rb1 0.00061 -0.00149 0.00028
Rb2 -0.00007 0.00076 -0.00025
Rb3 0.00034 -0.00111 -0.00103
Rb4 -0.00013 0.00022 0.00098
Rb5 0.00111 0.00041 0.00133
Rb6 0.00022 0.00067 -0.00169
Rb7 -0.00282 -0.02596 0.00044
Rb8 -0.00104 -0.00073 0.00001
Rb9 -0.00106 -0.00035 -0.00033
Rb10 -0.00117 0.00155 -0.00077
Rb11 -0.00092 -0.00057 -0.00008
Rb12 0.00032 0.00246 -0.00051
Sr1 0.00315 0.00185 -0.00337
Sr2 -0.00299 -0.00143 0.00210
Sr3 0.00122 -0.00109 0.00059
Sr4 -0.00267 0.00050 -0.00181
Cd1 0.00329 0.00070 0.00280
Cd2 0.00286 0.00028 -0.00261
Cd3 -0.00198 0.00027 -0.00226
Cd4 0.00025 0.00189 0.00028

Rb7 moved by -0.00644 -0.01355 0.00000
Cl1 -0.00014 -0.00013 0.00036
Cl2 0.00022 -0.00196 -0.00017
Cl3 0.00040 -0.00221 0.00019
Cl4 -0.00017 -0.00046 0.00070
Cl5 -0.00100 0.00068 0.00020
Cl6 -0.00011 -0.00087 0.00088
Cl7 0.00219 0.00223 0.00024
Cl8 0.00009 0.00077 -0.00026
Cl9 0.00014 0.00000 -0.00028
Cl10 -0.00020 0.00320 -0.00025
Cl11 -0.00072 0.00056 -0.00077
Cl12 0.00096 0.00204 0.00065
Cl13 -0.00058 -0.00499 -0.00210
Cl14 0.00104 -0.00018 -0.00044
Cl15 0.00191 0.00173 0.00016
Cl16 0.00039 0.00043 -0.00094
Cl17 0.00150 -0.00156 0.00062
Cl18 0.00030 -0.00520 0.00268
Cl19 0.00066 -0.00224 -0.00052
Cl20 -0.00007 -0.00272 0.00059
Cl21 0.00009 -0.00070 0.00017
Cl22 0.00060 0.00070 0.00019
Cl23 0.00053 0.00011 -0.00131
Cl24 -0.00029 -0.00432 -0.00273
Cl25 -0.00161 0.00011 0.00085
Cl26 -0.00047 -0.00452 0.00332
Cl27 0.00006 -0.00023 -0.00012
Cl28 -0.00031 0.00086 0.00072
Cl29 0.00029 0.00076 -0.00051
Cl30 -0.00207 0.00145 -0.00024
Cl31 0.00020 -0.00007 0.00000
Cl32 -0.00008 -0.00068 -0.00001
Cl33 -0.00013 -0.00069 0.00019
Cl34 -0.00051 -0.00028 -0.00109
Cl35 -0.00134 0.00021 0.00050
Cl36 0.00005 0.00052 0.00047
Ca1 -0.00112 0.00081 0.00074
Ca2 0.00040 -0.00023 -0.00018
Ca3 -0.00330 -0.00159 -0.00358
Ca4 0.00294 -0.00013 -0.00132
Rb1 -0.00233 0.00094 0.00023
Rb2 -0.00068 0.00136 -0.00022
Rb3 -0.00011 -0.00057 -0.00113
Rb4 -0.00006 -0.00070 0.00060
Rb5 0.00114 -0.00056 0.00169
Rb6 0.00027 -0.00351 -0.00164
Rb7 0.00220 0.02641 -0.00058
Rb8 -0.00038 0.00063 -0.00007
Rb9 -0.00052 0.00103 -0.00027
Rb10 -0.00121 0.00056 -0.00036
Rb11 -0.00091 -0.00160 -0.00042
Rb12 -0.00001 -0.00173 -0.00054
Sr1 -0.00278 -0.00213 0.00253
Sr2 0.00207 -0.00045 -0.00110
Sr3 0.00111 -0.00114 0.00100
Sr4 0.00181 0.00175 0.00083
Cd1 -0.00154 -0.00215 -0.00172
Cd2 -0.00219 -0.00301 0.00299
Cd3 0.00317 0.00174 0.00056
Cd4 0.00019 0.00189 0.00001

Rb7 moved by 0.00473 0.00003 0.01423
Cl1 -0.00006 0.00014 -0.00025
Cl2 0.00137 0.00020 0.00095
Cl3 -0.00169 -0.00101 -0.00130
Cl4 -0.00043 -0.00080 -0.00166
Cl5 -0.00094 0.00069 -0.00042
Cl6 -0.00044 -0.00132 0.00058
Cl7 -0.00006 0.00046 0.00206
Cl8 -0.00078 0.00126 -0.00004
Cl9 0.00023 0.00010 -0.00050
Cl10 -0.00067 0.00080 0.00000
Cl11 -0.00075 0.00026 -0.00131
Cl12 0.00045 0.00015 0.00083
Cl13 0.00055 0.00301 0.00392
Cl14 0.00105 -0.00017 -0.00100
Cl15 -0.00023 -0.00040 0.00322
Cl16 0.00036 0.00051 -0.00138
Cl17 0.00126 -0.00198 -0.00138
Cl18 0.00122 -0.00304 0.00299
Cl19 0.00059 -0.00184 -0.00133
Cl20 0.00077 0.00044 0.00211
Cl21 0.00131 0.00170 0.00114
Cl22 0.00099 0.00058 -0.00109
Cl23 0.00049 0.00009 -0.00186
Cl24 -0.00010 0.00221 0.00227
Cl25 -0.00112 0.00065 0.00325
Cl26 0.00113 -0.00265 0.00404
Cl27 0.00017 0.00025 -0.00117
Cl28 0.00023 0.00011 0.00094
Cl29 0.00027 0.00040 -0.00110
Cl30 -0.00150 0.00017 -0.00012
Cl31 -0.00052 -0.00050 -0.00032
Cl32 -0.00012 -0.00073 -0.00057
Cl33 0.00028 -0.00020 0.00221
Cl34 -0.00050 0.00010 -0.00186
Cl35 -0.00093 0.00011 -0.00085
Cl36 -0.00049 0.00086 0.00086
Ca1 -0.00092 0.00080 0.00260
Ca2 0.00030 -0.00020 0.00114
Ca3 0.00211 0.00359 0.00039
Ca4 -0.00120 0.00056 -0.00057
Rb1 0.00016 -0.00025 -0.00154
Rb2 -0.00022 0.00105 0.00078
Rb3 0.00037 -0.00083 -0.00001
Rb4 -0.00008 -0.00011 0.00136
Rb5 0.00116 -0.00021 0.00208
Rb6 0.00039 -0.00145 -0.00301
Rb7 -0.00185 0.00055 -0.02072
Rb8 -0.00085 -0.00001 0.00171
Rb9 -0.00107 0.00031 0.00156
Rb10 -0.00122 0.00090 0.00001
Rb11 -0.00096 -0.00093 0.00033
Rb12 0.00010 0.00041 -0.00184
Sr1 -0.00170 -0.00156 -0.00124
Sr2 -0.00272 0.00089 -0.00006
Sr3 0.00103 -0.00113 0.00239
Sr4 0.00184 -0.00179 0.00026
Cd1 0.00273 0.00158 0.00098
Cd2 -0.00168 -0.00275 -0.00039
Cd3 0.00245 -0.00191 -0.00028
Cd4 0.00042 0.00185 0.00213

Rb7 moved by -0.00473 -0.00003 -0.01423
Cl1 -0.00024 0.00018 0.00108
Cl2 -0.00085 0.00023 -0.00051
Cl3 0.00186 0.00021 0.00043
Cl4 -0.00021 -0.00028 0.00143
Cl5 -0.00094 0.00066 0.00075
Cl6 -0.00012 -0.00051 0.00060
Cl7 0.00102 0.00138 -0.00227
Cl8 -0.00022 0.00038 -0.00001
Cl9 -0.00019 -0.00027 0.00128
Cl10 -0.00069 0.00115 -0.00033
Cl11 -0.00071 0.00029 -0.00023
Cl12 0.00050 0.00065 0.00034
Cl13 -0.00040 -0.00287 -0.00261
Cl14 0.00099 -0.00021 0.00011
Cl15 0.00035 0.00085 -0.00222
Cl16 0.00012 0.00010 0.00119
Cl17 0.00151 -0.00123 0.00108
Cl18 -0.00072 0.00363 -0.00370
Cl19 0.00073 -0.00185 0.00018
Cl20 0.00018 -0.00074 -0.00078
Cl21 -0.00029 0.00114 -0.00091
Cl22 0.00058 0.00099 0.00078
Cl23 0.00043 0.00011 -0.00070
Cl24 -0.00037 -0.00269 -0.00345
Cl25 -0.00018 -0.00042 -0.00149
Cl26 0.00082 0.00251 -0.00175
Cl27 0.00035 -0.00041 0.00207
Cl28 0.00018 -0.00025 0.00046
Cl29 0.00030 0.00034 0.00008
Cl30 -0.00148 -0.00014 -0.00037
Cl31 0.00004 0.00038 -0.00037
Cl32 -0.00005 -0.00067 0.00056
Cl33 0.00094 -0.00122 -0.00190
Cl34 -0.00021 -0.00046 0.00040
Cl35 -0.00132 0.00049 0.00109
Cl36 0.00007 0.00008 0.00072
Ca1 -0.00124 0.00076 -0.00080
Ca2 0.00059 -0.00026 -0.00178
Ca3 -0.00273 -0.00327 -0.00089
Ca4 0.00234 -0.00176 0.00046
Rb1 -0.00187 -0.00030 0.00205
Rb2 -0.00053 0.00106 -0.00125
Rb3 -0.00015 -0.00085 -0.00215
Rb4 -0.00011 -0.00036 0.00022
Rb5 0.00109 0.00006 0.00094
Rb6 0.00011 -0.00141 -0.00031
Rb7 0.00106 -0.00007 0.02049
Rb8 -0.00057 -0.00010 -0.00179
Rb9 -0.00051 0.00037 -0.00213
Rb10 -0.00116 0.00121 -0.00114
Rb11 -0.00087 -0.00123 -0.00083
Rb12 0.00021 0.00032 0.00079
Sr1 0.00209 0.00128 0.00034
Sr2 0.00180 -0.00279 0.00107
Sr3 0.00130 -0.00110 -0.00081
Sr4 -0.00272 0.00410 -0.00124
Cd1 -0.00098 -0.00306 0.00013
Cd2 0.00233 0.00002 0.00081
Cd3 -0.00127 0.00388 -0.00143
Cd4 0.00001 0.00192 -0.00184

Rb8 moved by 0.01500 0.00000 0.00000
Cl1 -0.00007 0.00023 0.00146
Cl2 0.00028 0.00023 0.00033
Cl3 0.00024 -0.00079 0.00054
Cl4 0.00314 0.00310 -0.00004
Cl5 0.00077 0.00064 0.00017
Cl6 -0.00184 -0.00099 0.00061
Cl7 0.00041 0.00061 0.00031
Cl8 -0.00047 0.00081 -0.00006
Cl9 -0.00010 0.00019 0.00092
Cl10 -0.00076 -0.00002 -0.00014
Cl11 -0.00084 0.00127 -0.00073
Cl12 0.00050 0.00039 0.00057
Cl13 0.00009 -0.00001 0.00060
Cl14 -0.00026 -0.00014 -0.00044
Cl15 0.00000 -0.00006 0.00011
Cl16 0.00248 0.00233 -0.00047
Cl17 0.00129 -0.00137 -0.00065
Cl18 0.00159 0.00021 -0.00039
Cl19 0.00088 -0.00230 -0.00149
Cl20 0.00040 -0.00013 0.00045
Cl21 0.00017 0.00098 -0.00135
Cl22 0.00415 -0.00270 -0.00010
Cl23 -0.00121 0.00005 -0.00129
Cl24 0.00127 -0.00020 -0.00047
Cl25 -0.00074 0.00030 0.00039
Cl26 0.00098 0.00000 0.00110
Cl27 0.00021 -0.00033 0.00000
Cl28 0.00010 0.00088 0.00068
Cl29 0.00022 -0.00054 -0.00059
Cl30 -0.00146 -0.00002 -0.00026
Cl31 -0.00022 -0.00005 -0.00036
Cl32 0.00113 -0.00069 -0.00006
Cl33 0.00052 -0.00050 0.00060
Cl34 0.00249 -0.00318 -0.00070
Cl35 -0.00123 0.00006 0.00060
Cl36 -0.00167 0.00044 0.00082
Ca1 -0.00016 -0.00165 0.00301
Ca2 0.00144 -0.00301 -0.00275
Ca3 -0.00040 0.00013 0.00016
Ca4 0.00045 -0.00059 -0.00039
Rb1 -0.00014 -0.00033 0.00025
Rb2 0.00299 0.00099 -0.00020
Rb3 -0.00057 -0.00085 -0.00094
Rb4 -0.00008 -0.00022 0.00081
Rb5 0.00095 -0.00003 0.00147
Rb6 0.00028 -0.00136 -0.00165
Rb7 -0.00095 0.00019 0.00000
Rb8 -0.02158 0.00246 0.00071
Rb9 -0.00001 0.00034 -0.00031
Rb10 -0.00114 0.00105 -0.00055
Rb11 -0.00128 -0.00105 -0.00027
Rb12 0.00018 0.00043 -0.00052
Sr1 0.00010 -0.00014 -0.00084
Sr2 0.00067 -0.00363 0.00310
Sr3 0.00213 0.00184 -0.00142
Sr4 0.00063 -0.00170 -0.00288
Cd1 0.00161 0.00191 -0.00155
Cd2 0.00102 0.00096 0.00215
Cd3 0.00047 0.00100 -0.00043
Cd4 0.00096 0.00449 0.00236

Rb8 moved by -0.01500 0.00000 0.00000
Cl1 -0.00015 0.00009 -0.00068
Cl2 0.00025 0.00020 0.00007
Cl3 -0.00013 -0.00001 -0.00130
Cl4 -0.00389 -0.00438 -0.00019
Cl5 -0.00265 0.00070 0.00016
Cl6 0.00128 -0.00083 0.00057
Cl7 0.00055 0.00123 -0.00051
Cl8 -0.00053 0.00083 0.00000
Cl9 0.00014 -0.00036 -0.00014
Cl10 -0.00060 0.00197 -0.00018
Cl11 -0.00062 -0.00072 -0.00081
Cl12 0.00045 0.00042 0.00059
Cl13 0.00006 0.00000 0.00064
Cl14 0.00230 -0.00025 -0.00045
Cl15 0.00012 0.00050 0.00088
Cl16 -0.00193 -0.00159 0.00029
Cl17 0.00148 -0.00184 0.00035
Cl18 -0.00110 0.00023 -0.00023
Cl19 0.00036 -0.00139 0.00028
Cl20 0.00039 -0.00017 0.00071
Cl21 0.00087 0.00185 0.00166
Cl22 -0.00248 0.00409 -0.00022
Cl23 0.00214 0.00016 -0.00127
Cl24 -0.00173 -0.00014 -0.00062
Cl25 -0.00056 -0.00007 0.00136
Cl26 0.00097 -0.00001 0.00112
Cl27 0.00032 0.00017 0.00090
Cl28 0.00030 -0.00102 0.00073
Cl29 0.00034 0.00128 -0.00043
Cl30 -0.00152 0.00005 -0.00023
Cl31 -0.00026 -0.00007 -0.00033
Cl32 -0.00130 -0.00071 0.00005
Cl33 0.00070 -0.00093 -0.00028
Cl34 -0.00327 0.00298 -0.00076
Cl35 -0.00102 0.00054 -0.00037
Cl36 0.00125 0.00050 0.00076
Ca1 -0.00199 0.00323 -0.00122
Ca2 -0.00056 0.00253 0.00210
Ca3 -0.00023 0.00014 -0.00066
Ca4 0.00069 -0.00061 0.00029
Rb1 -0.00157 -0.00022 0.00026
Rb2 -0.00374 0.00112 -0.00027
Rb3 0.00080 -0.00084 -0.00121
Rb4 -0.00011 -0.00026 0.00078
Rb5 0.00130 -0.00012 0.00155
Rb6 0.00021 -0.00149 -0.00167
Rb7 0.00031 0.00033 -0.00012
Rb8 0.02020 -0.00247 -0.00074
Rb9 -0.00157 0.00035 -0.00027
Rb10 -0.00124 0.00105 -0.00058
Rb11 -0.00055 -0.00111 -0.00022
Rb12 0.00012 0.00031 -0.00053
Sr1 0.00030 -0.00014 -0.00004
Sr2 -0.00160 0.00171 -0.00210
Sr3 0.00019 -0.00405 0.00300
Sr4 -0.00149 0.00399 0.00190
Cd1 0.00016 -0.00338 0.00267
Cd2 -0.00037 -0.00368 -0.00173
Cd3 0.00071 0.00100 -0.00126
Cd4 -0.00052 -0.00074 -0.00208

Rb8 moved by 0.00644 0.01355 0.00000
Cl1 -0.00013 0.00241 0.00088
Cl2 0.00027 0.00046 0.00025
Cl3 0.00028 0.00170 -0.00006
Cl4 0.00429 0.00613 0.00002
Cl5 -0.00050 0.00007 -0.00128
Cl6 -0.00096 -0.00101 0.00093
Cl7 0.00031 0.00079 0.00027
Cl8 -0.00049 0.00084 -0.00016
Cl9 0.00014 0.00002 0.00019
Cl10 -0.00104 -0.00142 -0.00012
Cl11 -0.00042 -0.00077 -0.00075
Cl12 0.00048 0.00016 0.00057
Cl13 0.00009 0.00001 0.00049
Cl14 0.00061 -0.00025 -0.00016
Cl15 -0.00009 0.00009 0.00009
Cl16 0.00308 0.00506 -0.00074
Cl17 0.00151 -0.00148 0.00003
Cl18 0.00060 -0.00040 -0.00168
Cl19 0.00084 0.00029 -0.00090
Cl20 0.00039 0.00015 0.00049
Cl21 0.00033 0.00336 -0.00054
Cl22 -0.00081 0.00458 -0.00025
Cl23 -0.00024 0.00006 -0.00160
Cl24 0.00007 -0.00077 0.00091
Cl25 -0.00057 0.00021 0.00107
Cl26 0.00100 0.00001 0.00119
Cl27 0.00011 -0.00016 -0.00005
Cl28 0.00048 -0.00096 0.00069
Cl29 -0.00007 -0.00160 -0.00061
Cl30 -0.00148 -0.00030 -0.00027
Cl31 -0.00023 -0.00004 -0.00025
Cl32 0.00046 -0.00137 0.00140
Cl33 0.00072 -0.00067 -0.00009
Cl34 -0.00199 0.00405 -0.00069
Cl35 -0.00132 0.00017 0.00070
Cl36 -0.00098 0.00037 0.00052
Ca1 -0.00267 0.00021 -0.00104
Ca2 -0.00116 -0.00084 0.00147
Ca3 -0.00036 0.00011 -0.00005
Ca4 0.00053 -0.00056 -0.00016
Rb1 -0.00051 -0.00057 0.00029
Rb2 0.00106 -0.00019 -0.00026
Rb3 -0.00019 -0.00156 -0.00101
Rb4 -0.00011 0.00026 0.00096
Rb5 0.00110 0.00201 0.00145
Rb6 0.00025 -0.00093 -0.00153
Rb7 -0.00064 -0.00043 0.00002
Rb8 -0.00740 -0.02611 0.00073
Rb9 -0.00046 0.00006 -0.00028
Rb10 -0.00114 0.00152 -0.00064
Rb11 -0.00101 0.00111 -0.00033
Rb12 0.00017 0.00088 -0.00063
Sr1 0.00015 -0.00015 -0.00059
Sr2 -0.00205 -0.00168 -0.00129
Sr3 0.00374 0.00105 -0.00295
Sr4 -0.00218 0.00062 0.00146
Cd1 0.00290 0.00093 -0.00288
Cd2 0.00229 0.00021 0.00371
Cd3 0.00055 0.00100 -0.00061
Cd4 0.00236 0.00322 0.00363

Rb8 moved by -0.00644 -0.01355 0.00000
Cl1 -0.00016 -0.00207 -0.00006
Cl2 0.00026 -0.00002 0.00016
Cl3 -0.00010 -0.00253 -0.00075
Cl4 -0.00534 -0.00775 -0.00025
Cl5 -0.00139 0.00127 0.00162
Cl6 0.00040 -0.00082 0.00025
Cl7 0.00065 0.00105 -0.00047
Cl8 -0.00051 0.00080 0.00011
Cl9 -0.00011 -0.00020 0.00059
Cl10 -0.00032 0.00337 -0.00021
Cl11 -0.00104 0.00132 -0.00079
Cl12 0.00046 0.00064 0.00060
Cl13 0.00007 -0.00001 0.00074
Cl14 0.00143 -0.00012 -0.00073
Cl15 0.00021 0.00036 0.00091
Cl16 -0.00231 -0.00401 0.00058
Cl17 0.00126 -0.00173 -0.00034
Cl18 -0.00011 0.00084 0.00104
Cl19 0.00047 -0.00399 -0.00026
Cl20 0.00039 -0.00046 0.00066
Cl21 0.00068 -0.00050 0.00083
Cl22 0.00247 -0.00310 -0.00007
Cl23 0.00117 0.00014 -0.00096
Cl24 -0.00055 0.00043 -0.00201
Cl25 -0.00073 0.00002 0.00069
Cl26 0.00096 -0.00002 0.00103
Cl27 0.00041 -0.00001 0.00095
Cl28 -0.00008 0.00082 0.00071
Cl29 0.00064 0.00234 -0.00041
Cl30 -0.00149 0.00032 -0.00022
Cl31 -0.00025 -0.00008 -0.00044
Cl32 -0.00062 -0.00002 -0.00140
Cl33 0.00051 -0.00076 0.00041
Cl34 0.00117 -0.00427 -0.00077
Cl35 -0.00093 0.00043 -0.00046
Cl36 0.00055 0.00058 0.00106
Ca1 0.00051 0.00133 0.00284
Ca2 0.00205 0.00040 -0.00210
Ca3 -0.00028 0.00016 -0.00045
Ca4 0.00061 -0.00064 0.00007
Rb1 -0.00120 0.00002 0.00022
Rb2 -0.00180 0.00231 -0.00021
Rb3 0.00041 -0.00012 -0.00114
Rb4 -0.00008 -0.00074 0.00062
Rb5 0.00114 -0.00215 0.00157
Rb6 0.00024 -0.00192 -0.00179
Rb7 -0.00001 0.00095 -0.00015
Rb8 0.00610 0.02607 -0.00080
Rb9 -0.00113 0.00062 -0.00030
Rb10 -0.00125 0.00058 -0.00049
Rb11 -0.00081 -0.00329 -0.00017
Rb12 0.00014 -0.00014 -0.00042
Sr1 0.00024 -0.00013 -0.00029
Sr2 0.00111 -0.00021 0.00227
Sr3 -0.00139 -0.00328 0.00449
Sr4 0.00132 0.00163 -0.00245
Cd1 -0.00116 -0.00237 0.00402
Cd2 -0.00161 -0.00294 -0.00326
Cd3 0.00063 0.00100 -0.00109
Cd4 -0.00194 0.00056 -0.00337

Rb8 moved by 0.00473 0.00003 0.01423
Cl1 0.00048 0.00015 0.00140
Cl2 0.00032 0.00021 -0.00035
Cl3 0.00067 -0.00008 0.00061
Cl4 0.00082 0.00058 0.00243
Cl5 -0.00074 -0.00094 -0.00055
Cl6 -0.00083 -0.00058 0.00107
Cl7 0.00065 0.00104 -0.00092
Cl8 -0.00047 0.00074 -0.00063
Cl9 0.00009 -0.00022 -0.00024
Cl10 -0.00068 0.00065 0.00015
Cl11 -0.00074 0.00052 -0.00047
Cl12 0.00048 0.00039 0.00010
Cl13 0.00010 -0.00007 0.00004
Cl14 0.00059 0.00018 0.00006
Cl15 -0.00010 -0.00006 -0.00059
Cl16 0.00118 0.00125 0.00213
Cl17 0.00126 -0.00133 -0.00109
Cl18 0.00033 -0.00123 -0.00106
Cl19 0.00024 -0.00240 -0.00023
Cl20 0.00030 -0.00009 -0.00010
Cl21 -0.00063 0.00084 -0.00033
Cl22 0.00176 -0.00023 0.00207
Cl23 0.00004 -0.00032 -0.00087
Cl24 0.00062 0.00141 -0.00130
Cl25 -0.00073 0.00035 -0.00011
Cl26 0.00088 0.00006 0.00050
Cl27 0.00009 -0.00038 -0.00076
Cl28 0.00015 0.00025 0.00097
Cl29 0.00020 0.00015 -0.00020
Cl30 -0.00147 -0.00003 -0.00071
Cl31 -0.00024 0.00001 -0.00094
Cl32 0.00021 0.00083 -0.00083
Cl33 0.00063 -0.00083 -0.00043
Cl34 0.00072 -0.00136 0.00146
Cl35 -0.00111 0.00041 -0.00044
Cl36 -0.00067 0.00010 0.00122
Ca1 0.00060 -0.00202 0.00120
Ca2 -0.00082 0.00119 -0.00139
Ca3 -0.00027 0.00010 0.00125
Ca4 0.00045 -0.00056 0.00110
Rb1 -0.00062 -0.00028 0.00105
Rb2 0.00066 0.00102 -0.00202
Rb3 -0.00001 -0.00086 0.00081
Rb4 -0.00009 0.00000 0.00127
Rb5 0.00102 -0.00002 0.00070
Rb6 0.00021 -0.00123 -0.00121
Rb7 -0.00049 0.00027 0.00171
Rb8 -0.00659 0.00115 -0.00547
Rb9 -0.00055 0.00032 0.00049
Rb10 -0.00119 0.00090 -0.00011
Rb11 -0.00098 -0.00104 -0.00113
Rb12 0.00021 0.00019 -0.00005
Sr1 0.00012 -0.00015 0.00083
Sr2 0.00174 -0.00420 0.00132
Sr3 -0.00010 -0.00259 -0.00037
Sr4 -0.00172 0.00267 -0.00136
Cd1 -0.00029 -0.00199 -0.00095
Cd2 0.00167 0.00127 0.00032
Cd3 0.00064 0.00100 0.00070
Cd4 0.00198 0.00485 0.00022

Rb8 moved by -0.00473 -0.00003 -0.01423
Cl1 -0.00075 0.00017 -0.00060
Cl2 0.00021 0.00023 0.00076
Cl3 -0.00050 -0.00074 -0.00139
Cl4 -0.00145 -0.00165 -0.00265
Cl5 -0.00114 0.00231 0.00087
Cl6 0.00027 -0.00125 0.00012
Cl7 0.00032 0.00080 0.00072
Cl8 -0.00052 0.00090 0.00058
Cl9 -0.00006 0.00004 0.00102
Cl10 -0.00068 0.00130 -0.00047
Cl11 -0.00072 0.00003 -0.00107
Cl12 0.00047 0.00041 0.00107
Cl13 0.00005 0.00007 0.00119
Cl14 0.00145 -0.00056 -0.00096
Cl15 0.00021 0.00050 0.00158
Cl16 -0.00070 -0.00063 -0.00232
Cl17 0.00151 -0.00188 0.00078
Cl18 0.00016 0.00166 0.00043
Cl19 0.00097 -0.00129 -0.00103
Cl20 0.00048 -0.00021 0.00126
Cl21 0.00168 0.00199 0.00068
Cl22 -0.00021 0.00182 -0.00240
Cl23 0.00089 0.00052 -0.00169
Cl24 -0.00108 -0.00173 0.00021
Cl25 -0.00057 -0.00011 0.00186
Cl26 0.00108 -0.00006 0.00172
Cl27 0.00044 0.00021 0.00167
Cl28 0.00025 -0.00038 0.00044
Cl29 0.00036 0.00059 -0.00082
Cl30 -0.00150 0.00006 0.00022
Cl31 -0.00023 -0.00013 0.00025
Cl32 -0.00039 -0.00224 0.00082
Cl33 0.00060 -0.00060 0.00075
Cl34 -0.00142 0.00099 -0.00292
Cl35 -0.00115 0.00019 0.00067
Cl36 0.00024 0.00085 0.00037
Ca1 -0.00278 0.00361 0.00061
Ca2 0.00171 -0.00164 0.00077
Ca3 -0.00036 0.00018 -0.00175
Ca4 0.00069 -0.00064 -0.00120
Rb1 -0.00109 -0.00027 -0.00054
Rb2 -0.00140 0.00109 0.00155
Rb3 0.00023 -0.00082 -0.00298
Rb4 -0.00010 -0.00048 0.00032
Rb5 0.00123 -0.00014 0.00232
Rb6 0.00028 -0.00162 -0.00212
Rb7 -0.00016 0.00026 -0.00181
Rb8 0.00521 -0.00126 0.00545
Rb9 -0.00103 0.00037 -0.00108
Rb10 -0.00120 0.00120 -0.00102
Rb11 -0.00084 -0.00112 0.00063
Rb12 0.00010 0.00054 -0.00100
Sr1 0.00027 -0.00014 -0.00172
Sr2 -0.00265 0.00226 -0.00034
Sr3 0.00243 0.00035 0.00197
Sr4 0.00086 -0.00041 0.00036
Cd1 0.00205 0.00054 0.00204
Cd2 -0.00100 -0.00397 0.00008
Cd3 0.00053 0.00100 -0.00239
Cd4 -0.00156 -0.00111 0.00008

Rb9 moved by 0.01500 0.00000 0.00000
Cl1 -0.00029 0.00010 0.00176
Cl2 0.00017 0.00025 -0.00115
Cl3 0.00011 -0.00042 -0.00054
Cl4 -0.00038 -0.00029 -0.00052
Cl5 -0.00259 0.00076 0.00014
Cl6 -0.00026 -0.00092 0.00057
Cl7 0.00038 0.00071 -0.00060
Cl8 -0.00209 0.00092 0.00002
Cl9 0.00316 0.00311 0.00043
Cl10 -0.00065 0.00100 -0.00017
Cl11 -0.00083 -0.00073 -0.00074
Cl12 0.00039 -0.00057 0.00061
Cl13 0.00144 -0.00003 0.00063
Cl14 0.00226 -0.00024 -0.00051
Cl15 -0.00002 0.00000 0.00097
Cl16 0.00015 0.00052 0.00042
Cl17 0.00478 0.00199 -0.00021
Cl18 0.00027 0.00022 -0.00030
Cl19 0.00066 -0.00136 -0.00167
Cl20 0.00042 0.00013 0.00166
Cl21 0.00051 0.00141 0.00027
Cl22 0.00067 0.00051 0.00036
Cl23 0.00212 0.00014 -0.00129
Cl24 -0.00022 -0.00016 -0.00055
Cl25 -0.00073 0.00040 0.00127
Cl26 0.00245 0.00006 0.00122
Cl27 0.00447 -0.00475 0.00051
Cl28 0.00023 -0.00006 0.00071
Cl29 0.00020 0.00132 -0.00059
Cl30 -0.00157 0.00104 -0.00023
Cl31 -0.00160 -0.00010 -0.00033
Cl32 -0.00139 -0.00076 -0.00005
Cl33 0.00048 -0.00043 -0.00035
Cl34 -0.00048 -0.00043 -0.00122
Cl35 0.00166 -0.00254 0.00010
Cl36 -0.00020 0.00047 0.00080
Ca1 -0.00010 0.00331 0.00316
Ca2 0.00144 0.00248 -0.00268
Ca3 0.00059 0.00267 -0.00253
Ca4 0.00149 -0.00322 0.00209
Rb1 -0.00007 -0.00024 0.00026
Rb2 -0.00107 0.00107 -0.00021
Rb3 0.00354 -0.00080 -0.00106
Rb4 -0.00033 -0.00028 0.00079
Rb5 0.00114 -0.00009 0.00153
Rb6 0.00029 -0.00146 -0.00167
Rb7 -0.00104 0.00030 -0.00011
Rb8 0.00007 -0.00005 -0.00004
Rb9 -0.02307 0.00007 -0.00030
Rb10 -0.00153 0.00103 -0.00056
Rb11 -0.00086 -0.00109 -0.00024
Rb12 0.00018 0.00032 -0.00054
Sr1 0.00124 0.00262 0.00202
Sr2 -0.00055 -0.00095 0.00010
Sr3 0.00215 -0.00384 -0.00147
Sr4 -0.00053 0.00114 -0.00012
Cd1 0.00076 -0.00072 0.00096
Cd2 0.00021 -0.00138 -0.00018
Cd3 0.00141 -0.00154 -0.00299
Cd4 0.00094 -0.00067 0.00235

Rb9 moved by -0.01500 0.00000 0.00000
Cl1 -0.00008 0.00022 -0.00087
Cl2 0.00031 0.00019 0.00151
Cl3 0.00009 -0.00039 -0.00028
Cl4 -0.00027 -0.00079 0.00029
Cl5 0.00071 0.00060 0.00019
Cl6 -0.00031 -0.00091 0.00062
Cl7 0.00058 0.00113 0.00040
Cl8 0.00110 0.00073 -0.00007
Cl9 -0.00322 -0.00347 0.00036
Cl10 -0.00071 0.00095 -0.00016
Cl11 -0.00063 0.00128 -0.00080
Cl12 0.00056 0.00138 0.00056
Cl13 -0.00129 0.00003 0.00060
Cl14 -0.00021 -0.00013 -0.00037
Cl15 0.00014 0.00045 0.00002
Cl16 0.00033 0.00009 -0.00060
Cl17 -0.00192 -0.00501 -0.00009
Cl18 0.00022 0.00022 -0.00033
Cl19 0.00072 -0.00233 0.00057
Cl20 0.00043 -0.00043 -0.00055
Cl21 0.00049 0.00143 0.00000
Cl22 0.00090 0.00107 -0.00068
Cl23 -0.00120 0.00006 -0.00127
Cl24 -0.00025 -0.00016 -0.00055
Cl25 -0.00057 -0.00017 0.00048
Cl26 -0.00049 -0.00008 0.00100
Cl27 -0.00383 0.00436 0.00039
Cl28 0.00018 -0.00008 0.00070
Cl29 0.00036 -0.00058 -0.00043
Cl30 -0.00140 -0.00101 -0.00027
Cl31 0.00113 -0.00002 -0.00035
Cl32 0.00122 -0.00065 0.00004
Cl33 0.00074 -0.00100 0.00067
Cl34 -0.00024 0.00007 -0.00024
Cl35 -0.00399 0.00330 0.00013
Cl36 -0.00023 0.00047 0.00079
Ca1 -0.00207 -0.00173 -0.00135
Ca2 -0.00054 -0.00295 0.00204
Ca3 -0.00124 -0.00238 0.00203
Ca4 -0.00035 0.00204 -0.00219
Rb1 -0.00164 -0.00031 0.00025
Rb2 0.00033 0.00105 -0.00026
Rb3 -0.00331 -0.00088 -0.00109
Rb4 0.00014 -0.00020 0.00079
Rb5 0.00111 -0.00006 0.00150
Rb6 0.00021 -0.00140 -0.00165
Rb7 0.00039 0.00022 0.00000
Rb8 -0.00149 -0.00005 -0.00002
Rb9 0.02142 0.00067 -0.00028
Rb10 -0.00085 0.00107 -0.00057
Rb11 -0.00096 -0.00107 -0.00026
Rb12 0.00013 0.00041 -0.00051
Sr1 -0.00085 -0.00292 -0.00291
Sr2 -0.00037 -0.00095 0.00090
Sr3 0.00019 0.00163 0.00307
Sr4 -0.00033 0.00113 -0.00087
Cd1 0.00100 -0.00074 0.00015
Cd2 0.00045 -0.00135 0.00060
Cd3 -0.00024 0.00352 0.00129
Cd4 -0.00052 0.00443 -0.00205

Rb9 moved by 0.00644 0.01355 0.00000
Cl1 -0.00020 0.00233 0.00101
Cl2 0.00027 0.00242 -0.00028
Cl3 0.00010 -0.00012 -0.00045
Cl4 -0.00022 -0.00044 0.00002
Cl5 -0.00165 0.00068 0.00048
Cl6 -0.00026 -0.00090 0.00070
Cl7 0.00032 0.00082 -0.00075
Cl8 -0.00112 0.00081 -0.00033
Cl9 0.00418 0.00634 0.00050
Cl10 -0.00067 0.00063 -0.00014
Cl11 -0.00113 -0.00166 -0.00075
Cl12 0.00010 -0.00140 0.00063
Cl13 0.00066 -0.00069 0.00210
Cl14 0.00150 -0.00088 -0.00195
Cl15 -0.00012 0.00011 0.00114
Cl16 0.00033 0.00038 -0.00031
Cl17 0.00617 0.00564 -0.00022
Cl18 0.00024 0.00023 -0.00018
Cl19 0.00060 0.00067 -0.00112
Cl20 0.00029 0.00225 0.00109
Cl21 0.00050 0.00170 0.00020
Cl22 0.00056 0.00068 0.00050
Cl23 0.00147 -0.00049 0.00016
Cl24 -0.00025 -0.00015 -0.00064
Cl25 -0.00054 0.00027 0.00080
Cl26 0.00190 -0.00060 -0.00025
Cl27 -0.00192 0.00393 0.00041
Cl28 0.00022 -0.00029 0.00071
Cl29 0.00058 -0.00086 -0.00049
Cl30 -0.00117 -0.00130 -0.00025
Cl31 -0.00083 -0.00014 -0.00004
Cl32 -0.00070 -0.00081 -0.00033
Cl33 0.00074 -0.00060 0.00038
Cl34 -0.00059 -0.00027 -0.00133
Cl35 -0.00267 0.00429 0.00018
Cl36 -0.00018 0.00049 0.00068
Ca1 0.00139 0.00247 0.00477
Ca2 0.00289 0.00152 -0.00420
Ca3 0.00207 0.00170 -0.00408
Ca4 -0.00103 -0.00098 -0.00199
Rb1 -0.00054 -0.00054 0.00024
Rb2 -0.00066 0.00036 -0.00025
Rb3 0.00158 -0.00214 -0.00104
Rb4 -0.00014 0.00186 0.00083
Rb5 0.00114 0.00042 0.00135
Rb6 0.00025 -0.00095 -0.00180
Rb7 -0.00061 -0.00042 -0.00011
Rb8 -0.00038 -0.00033 -0.00006
Rb9 -0.01061 -0.02912 -0.00072
Rb10 -0.00144 0.00322 -0.00052
Rb11 -0.00092 -0.00061 -0.00015
Rb12 0.00019 0.00082 -0.00041
Sr1 0.00268 0.00162 0.00352
Sr2 -0.00050 -0.00098 0.00032
Sr3 -0.00048 -0.00153 0.00272
Sr4 -0.00047 0.00111 -0.00036
Cd1 0.00082 -0.00068 0.00068
Cd2 0.00029 -0.00133 0.00002
Cd3 -0.00078 0.00035 0.00081
Cd4 -0.00124 0.00110 -0.00147

Rb9 moved by -0.00644 -0.01355 0.00000
Cl1 -0.00011 -0.00203 -0.00017
Cl2 0.00025 -0.00199 0.00067
Cl3 0.00009 -0.00069 -0.00037
Cl4 -0.00043 -0.00065 -0.00025
Cl5 -0.00022 0.00067 -0.00015
Cl6 -0.00030 -0.00093 0.00048
Cl7 0.00064 0.00102 0.00055
Cl8 0.00014 0.00082 0.00028
Cl9 -0.00454 -0.00707 0.00029
Cl10 -0.00070 0.00132 -0.00018
Cl11 -0.00033 0.00221 -0.00079
Cl12 0.00084 0.00221 0.00054
Cl13 -0.00050 0.00069 -0.00086
Cl14 0.00055 0.00050 0.00105
Cl15 0.00024 0.00034 -0.00014
Cl16 0.00016 0.00024 0.00013
Cl17 -0.00299 -0.00828 -0.00009
Cl18 0.00025 0.00020 -0.00045
Cl19 0.00073 -0.00435 -0.00001
Cl20 0.00050 -0.00255 0.00005
Cl21 0.00049 0.00114 0.00007
Cl22 0.00101 0.00089 -0.00081
Cl23 -0.00055 0.00069 -0.00272
Cl24 -0.00021 -0.00018 -0.00046
Cl25 -0.00076 -0.00003 0.00095
Cl26 0.00005 0.00058 0.00248
Cl27 0.00254 -0.00417 0.00049
Cl28 0.00019 0.00015 0.00069
Cl29 -0.00002 0.00160 -0.00053
Cl30 -0.00180 0.00132 -0.00025
Cl31 0.00035 0.00002 -0.00065
Cl32 0.00053 -0.00058 0.00032
Cl33 0.00049 -0.00083 -0.00006
Cl34 -0.00012 -0.00008 -0.00013
Cl35 0.00031 -0.00357 0.00006
Cl36 -0.00024 0.00046 0.00090
Ca1 -0.00352 -0.00091 -0.00293
Ca2 -0.00202 -0.00197 0.00360
Ca3 -0.00268 -0.00142 0.00354
Ca4 0.00216 -0.00023 0.00190
Rb1 -0.00116 -0.00001 0.00028
Rb2 -0.00008 0.00176 -0.00022
Rb3 -0.00136 0.00046 -0.00111
Rb4 -0.00006 -0.00233 0.00076
Rb5 0.00111 -0.00057 0.00167
Rb6 0.00024 -0.00190 -0.00152
Rb7 -0.00004 0.00095 0.00000
Rb8 -0.00104 0.00023 -0.00001
Rb9 0.00904 0.02977 0.00014
Rb10 -0.00094 -0.00113 -0.00061
Rb11 -0.00091 -0.00155 -0.00034
Rb12 0.00012 -0.00009 -0.00064
Sr1 -0.00231 -0.00190 -0.00444
Sr2 -0.00043 -0.00092 0.00068
Sr3 0.00281 -0.00071 -0.00114
Sr4 -0.00039 0.00116 -0.00063
Cd1 0.00095 -0.00077 0.00043
Cd2 0.00037 -0.00140 0.00040
Cd3 0.00196 0.00166 -0.00250
Cd4 0.00167 0.00268 0.00175

Rb9 moved by 0.00473 0.00003 0.01423
Cl1 0.00061 0.00019 0.00117
Cl2 -0.00062 0.00030 0.00001
Cl3 0.00003 -0.00045 -0.00107
Cl4 -0.00049 -0.00023 -0.00129
Cl5 -0.00134 0.00109 0.00057
Cl6 -0.00028 -0.00084 -0.00001
Cl7 0.00041 0.00067 -0.00110
Cl8 -0.00113 0.00050 0.00045
Cl9 0.00098 0.00096 0.00262
Cl10 -0.00067 0.00102 -0.00062
Cl11 -0.00075 0.00001 -0.00043
Cl12 0.00047 0.00007 0.00086
Cl13 0.00051 0.00154 -0.00019
Cl14 0.00134 -0.00174 -0.00131
Cl15 0.00013 0.00036 -0.00019
Cl16 0.00027 0.00020 -0.00073
Cl17 0.00239 -0.00054 0.00206
Cl18 0.00030 0.00030 -0.00088
Cl19 -0.00002 -0.00124 -0.00040
Cl20 0.00112 -0.00042 0.00140
Cl21 0.00057 0.00142 -0.00044
Cl22 0.00086 0.00092 -0.00079
Cl23 0.00064 0.00170 -0.00197
Cl24 -0.00033 -0.00023 -0.00115
Cl25 -0.00050 -0.00002 0.00008
Cl26 0.00183 -0.00150 0.00044
Cl27 0.00158 -0.00150 0.00287
Cl28 0.00021 -0.00007 0.00023
Cl29 0.00020 0.00058 -0.00022
Cl30 -0.00149 0.00046 0.00011
Cl31 -0.00071 0.00030 0.00010
Cl32 -0.00047 -0.00105 0.00049
Cl33 0.00045 -0.00040 -0.00077
Cl34 -0.00050 -0.00047 -0.00159
Cl35 -0.00016 -0.00067 0.00230
Cl36 -0.00015 0.00041 0.00022
Ca1 0.00076 0.00367 0.00109
Ca2 -0.00078 -0.00169 -0.00142
Ca3 -0.00157 -0.00120 -0.00124
Ca4 0.00224 -0.00365 0.00019
Rb1 -0.00058 -0.00028 0.00105
Rb2 -0.00055 0.00106 0.00163
Rb3 0.00118 -0.00082 -0.00285
Rb4 -0.00019 -0.00028 -0.00003
Rb5 0.00114 -0.00031 0.00197
Rb6 0.00023 -0.00163 -0.00120
Rb7 -0.00061 0.00027 0.00178
Rb8 -0.00048 -0.00004 0.00075
Rb9 -0.00781 -0.00025 -0.00546
Rb10 -0.00128 0.00103 -0.00143
Rb11 -0.00091 -0.00093 0.00021
Rb12 0.00021 0.00053 -0.00006
Sr1 0.00222 0.00318 0.00028
Sr2 -0.00054 -0.00093 0.00177
Sr3 -0.00011 0.00037 -0.00016
Sr4 -0.00040 0.00118 0.00097
Cd1 0.00093 -0.00074 0.00208
Cd2 0.00017 -0.00140 0.00140
Cd3 -0.00052 0.00219 -0.00238
Cd4 0.00193 -0.00100 0.00018

Rb9 moved by -0.00473 -0.00003 -0.01423
Cl1 -0.00094 0.00013 -0.00030
Cl2 0.00106 0.00014 0.00029
Cl3 0.00016 -0.00036 0.00025
Cl4 -0.00016 -0.00085 0.00106
Cl5 -0.00054 0.00027 -0.00023
Cl6 -0.00029 -0.00099 0.00119
Cl7 0.00056 0.00118 0.00089
Cl8 0.00014 0.00114 -0.00051
Cl9 -0.00094 -0.00112 -0.00182
Cl10 -0.00069 0.00093 0.00030
Cl11 -0.00071 0.00053 -0.00110
Cl12 0.00048 0.00073 0.00030
Cl13 -0.00036 -0.00156 0.00142
Cl14 0.00071 0.00135 0.00042
Cl15 -0.00001 0.00008 0.00118
Cl16 0.00022 0.00042 0.00055
Cl17 0.00037 -0.00269 -0.00237
Cl18 0.00019 0.00014 0.00026
Cl19 0.00143 -0.00244 -0.00064
Cl20 -0.00031 0.00011 -0.00028
Cl21 0.00042 0.00142 0.00071
Cl22 0.00071 0.00065 0.00048
Cl23 0.00029 -0.00149 -0.00058
Cl24 -0.00014 -0.00009 0.00005
Cl25 -0.00081 0.00025 0.00167
Cl26 0.00012 0.00150 0.00178
Cl27 -0.00108 0.00135 -0.00198
Cl28 0.00020 -0.00007 0.00118
Cl29 0.00036 0.00016 -0.00080
Cl30 -0.00148 -0.00043 -0.00061
Cl31 0.00024 -0.00042 -0.00079
Cl32 0.00029 -0.00035 -0.00049
Cl33 0.00077 -0.00103 0.00109
Cl34 -0.00021 0.00011 0.00013
Cl35 -0.00209 0.00126 -0.00207
Cl36 -0.00027 0.00054 0.00136
Ca1 -0.00291 -0.00208 0.00069
Ca2 0.00167 0.00124 0.00076
Ca3 0.00094 0.00147 0.00076
Ca4 -0.00112 0.00249 -0.00027
Rb1 -0.00113 -0.00027 -0.00054
Rb2 -0.00020 0.00105 -0.00208
Rb3 -0.00096 -0.00086 0.00069
Rb4 0.00000 -0.00020 0.00161
Rb5 0.00111 0.00016 0.00105
Rb6 0.00027 -0.00122 -0.00212
Rb7 -0.00003 0.00025 -0.00191
Rb8 -0.00094 -0.00007 -0.00082
Rb9 0.00625 0.00094 0.00489
Rb10 -0.00110 0.00108 0.00030
Rb11 -0.00091 -0.00123 -0.00070
Rb12 0.00010 0.00021 -0.00099
Sr1 -0.00185 -0.00349 -0.00116
Sr2 -0.00039 -0.00097 -0.00078
Sr3 0.00243 -0.00260 0.00173
Sr4 -0.00047 0.00109 -0.00195
Cd1 0.00083 -0.00071 -0.00097
Cd2 0.00049 -0.00133 -0.00099
Cd3 0.00170 -0.00018 0.00070
Cd4 -0.00148 0.00474 0.00010

Rb10 moved by 0.01500 0.00000 0.00000
Cl1 -0.00015 0.00096 0.00056
Cl2 0.00029 0.00103 0.00014
Cl3 0.00011 -0.00043 -0.00043
Cl4 -0.00038 -0.00077 -0.00054
Cl5 -0.00251 0.00064 0.00016
Cl6 -0.00026 -0.00091 0.00058
Cl7 0.00038 0.00110 -0.00060
Cl8 -0.00208 0.00071 -0.00001
Cl9 0.00369 -0.00381 0.00031
Cl10 -0.00068 0.00100 -0.00027
Cl11 -0.00117 0.00016 0.00059
Cl12 0.00020 0.00017 -0.00068
Cl13 -0.00084 0.00001 0.00064
Cl14 0.00023 -0.00025 -0.00042
Cl15 0.00014 -0.00002 0.00010
Cl16 0.00033 0.00048 -0.00043
Cl17 0.00031 -0.00316 -0.00013
Cl18 0.00022 0.00021 -0.00032
Cl19 0.00065 -0.00259 -0.00069
Cl20 0.00039 -0.00093 0.00068
Cl21 0.00049 0.00139 0.00015
Cl22 0.00067 0.00103 0.00036
Cl23 0.00206 0.00016 -0.00123
Cl24 -0.00022 -0.00016 -0.00055
Cl25 -0.00072 -0.00016 0.00132
Cl26 0.00259 -0.00004 0.00117
Cl27 0.00330 0.00317 0.00047
Cl28 0.00020 -0.00006 0.00083
Cl29 0.00073 0.00004 -0.00118
Cl30 -0.00014 -0.00024 -0.00057
Cl31 0.00165 0.00009 -0.00027
Cl32 0.00153 -0.00047 -0.00015
Cl33 0.00073 -0.00045 0.00056
Cl34 -0.00027 -0.00043 -0.00033
Cl35 -0.00238 0.00205 0.00005
Cl36 -0.00022 0.00047 0.00079
Ca1 -0.00075 0.00337 -0.00067
Ca2 0.00149 -0.00264 -0.00267
Ca3 0.00000 0.00280 0.00129
Ca4 0.00082 -0.00359 -0.00199
Rb1 -0.00081 -0.00024 0.00024
Rb2 -0.00041 0.00108 -0.00024
Rb3 0.00031 -0.00061 -0.00104
Rb4 0.00328 -0.00024 0.00086
Rb5 0.00045 -0.00011 0.00149
Rb6 0.00095 -0.00145 -0.00168
Rb7 -0.00036 0.00030 -0.00008
Rb8 -0.00066 -0.00001 -0.00005
Rb9 -0.00113 0.00023 -0.00027
Rb10 -0.01635 0.00235 0.00028
Rb11 -0.00027 -0.00111 -0.00024
Rb12 -0.00052 0.00033 -0.00049
Sr1 0.00129 -0.00271 0.00198
Sr2 -0.00056 -0.00095 0.00009
Sr3 0.00136 -0.00375 0.00268
Sr4 -0.00035 0.00114 -0.00082
Cd1 0.00075 -0.00074 0.00095
Cd2 0.00043 -0.00136 0.00051
Cd3 0.00136 0.00368 -0.00298
Cd4 0.00078 0.00422 0.00218

Rb10 moved by -0.01500 0.00000 0.00000
Cl1 -0.00015 -0.00064 0.00028
Cl2 0.00025 -0.00060 0.00027
Cl3 0.00009 -0.00038 -0.00039
Cl4 -0.00026 -0.00031 0.00031
Cl5 0.00063 0.00071 0.00017
Cl6 -0.00030 -0.00092 0.00061
Cl7 0.00058 0.00074 0.00040
Cl8 0.00109 0.00092 -0.00004
Cl9 -0.00378 0.00384 0.00049
Cl10 -0.00068 0.00095 -0.00005
Cl11 -0.00034 0.00039 -0.00209
Cl12 0.00068 0.00064 0.00180
Cl13 0.00099 -0.00001 0.00060
Cl14 0.00181 -0.00012 -0.00047
Cl15 -0.00002 0.00046 0.00089
Cl16 0.00016 0.00013 0.00024
Cl17 0.00246 -0.00003 -0.00017
Cl18 0.00027 0.00022 -0.00031
Cl19 0.00067 -0.00111 -0.00046
Cl20 0.00039 0.00062 0.00047
Cl21 0.00050 0.00145 0.00013
Cl22 0.00090 0.00055 -0.00068
Cl23 -0.00113 0.00005 -0.00132
Cl24 -0.00025 -0.00017 -0.00055
Cl25 -0.00058 0.00040 0.00044
Cl26 -0.00063 0.00004 0.00104
Cl27 -0.00270 -0.00318 0.00043
Cl28 0.00020 -0.00008 0.00057
Cl29 -0.00009 0.00071 0.00023
Cl30 -0.00271 0.00027 -0.00004
Cl31 -0.00213 -0.00020 -0.00041
Cl32 -0.00170 -0.00090 0.00013
Cl33 0.00050 -0.00098 -0.00024
Cl34 -0.00045 0.00008 -0.00113
Cl35 0.00013 -0.00143 0.00019
Cl36 -0.00021 0.00047 0.00079
Ca1 -0.00139 -0.00182 0.00248
Ca2 -0.00059 0.00220 0.00204
Ca3 -0.00061 -0.00254 -0.00180
Ca4 0.00029 0.00237 0.00188
Rb1 -0.00090 -0.00031 0.00027
Rb2 -0.00034 0.00103 -0.00023
Rb3 -0.00009 -0.00107 -0.00111
Rb4 -0.00347 -0.00024 0.00072
Rb5 0.00180 -0.00004 0.00153
Rb6 -0.00045 -0.00140 -0.00164
Rb7 -0.00029 0.00023 -0.00003
Rb8 -0.00076 -0.00009 -0.00002
Rb9 -0.00045 0.00045 -0.00031
Rb10 0.01393 -0.00072 -0.00135
Rb11 -0.00156 -0.00105 -0.00025
Rb12 0.00083 0.00040 -0.00056
Sr1 -0.00089 0.00244 -0.00288
Sr2 -0.00037 -0.00095 0.00091
Sr3 0.00094 0.00151 -0.00108
Sr4 -0.00051 0.00113 -0.00016
Cd1 0.00101 -0.00072 0.00016
Cd2 0.00023 -0.00137 -0.00009
Cd3 -0.00019 -0.00167 0.00127
Cd4 -0.00036 -0.00044 -0.00188

Rb10 moved by 0.00644 0.01355 0.00000
Cl1 0.00026 -0.00084 0.00036
Cl2 0.00071 -0.00079 0.00020
Cl3 0.00010 -0.00073 -0.00043
Cl4 -0.00046 -0.00061 -0.00059
Cl5 -0.00163 0.00062 -0.00016
Cl6 -0.00028 -0.00089 0.00048
Cl7 0.00056 0.00102 0.00013
Cl8 -0.00123 0.00073 0.00029
Cl9 -0.00174 0.00372 0.00034
Cl10 -0.00068 0.00137 -0.00023
Cl11 -0.00103 0.00239 -0.00021
Cl12 0.00022 0.00239 0.00002
Cl13 -0.00030 -0.00001 0.00029
Cl14 0.00071 -0.00022 -0.00008
Cl15 -0.00006 0.00014 -0.00031
Cl16 0.00038 0.00042 0.00034
Cl17 -0.00030 -0.00305 -0.00012
Cl18 0.00020 0.00019 -0.00030
Cl19 0.00024 -0.00382 -0.00072
Cl20 -0.00005 -0.00214 0.00076
Cl21 0.00049 0.00109 0.00014
Cl22 0.00090 0.00090 -0.00034
Cl23 0.00091 -0.00048 -0.00266
Cl24 -0.00019 -0.00014 -0.00044
Cl25 -0.00085 0.00001 0.00135
Cl26 0.00140 -0.00061 0.00261
Cl27 0.00443 0.00631 0.00052
Cl28 0.00020 0.00019 0.00076
Cl29 0.00058 0.00247 -0.00086
Cl30 -0.00077 0.00231 -0.00033
Cl31 0.00047 0.00352 0.00127
Cl32 0.00066 0.00466 -0.00282
Cl33 0.00084 -0.00059 -0.00027
Cl34 -0.00050 -0.00030 0.00005
Cl35 -0.00021 0.00028 0.00010
Cl36 -0.00019 0.00046 0.00076
Ca1 0.00167 0.00248 -0.00185
Ca2 -0.00100 -0.00092 0.00140
Ca3 0.00236 0.00197 0.00241
Ca4 -0.00210 -0.00132 0.00145
Rb1 -0.00081 0.00025 0.00046
Rb2 -0.00039 0.00154 -0.00008
Rb3 0.00041 0.00136 -0.00107
Rb4 0.00134 -0.00147 0.00080
Rb5 0.00080 -0.00079 0.00147
Rb6 0.00057 -0.00172 -0.00165
Rb7 -0.00035 0.00078 -0.00021
Rb8 -0.00068 0.00043 -0.00019
Rb9 -0.00096 0.00248 -0.00030
Rb10 -0.00646 -0.02490 0.00107
Rb11 -0.00061 -0.00137 -0.00024
Rb12 -0.00016 -0.00036 -0.00044
Sr1 -0.00142 -0.00066 -0.00214
Sr2 -0.00050 -0.00093 0.00029
Sr3 -0.00137 -0.00161 -0.00083
Sr4 -0.00039 0.00118 -0.00063
Cd1 0.00082 -0.00077 0.00075
Cd2 0.00037 -0.00140 0.00038
Cd3 0.00289 0.00249 -0.00440
Cd4 0.00215 0.00325 0.00359

Rb10 moved by -0.00644 -0.01355 0.00000
Cl1 -0.00056 0.00117 0.00048
Cl2 -0.00018 0.00123 0.00020
Cl3 0.00010 -0.00008 -0.00039
Cl4 -0.00018 -0.00047 0.00037
Cl5 -0.00025 0.00074 0.00049
Cl6 -0.00028 -0.00094 0.00070
Cl7 0.00040 0.00082 -0.00033
Cl8 0.00023 0.00091 -0.00034
Cl9 0.00168 -0.00381 0.00045
Cl10 -0.00068 0.00058 -0.00009
Cl11 -0.00045 -0.00185 -0.00131
Cl12 0.00070 -0.00160 0.00113
Cl13 0.00046 0.00000 0.00095
Cl14 0.00134 -0.00016 -0.00081
Cl15 0.00018 0.00030 0.00131
Cl16 0.00010 0.00020 -0.00053
Cl17 0.00309 -0.00014 -0.00018
Cl18 0.00029 0.00024 -0.00033
Cl19 0.00108 0.00013 -0.00043
Cl20 0.00083 0.00183 0.00040
Cl21 0.00050 0.00175 0.00014
Cl22 0.00067 0.00067 0.00003
Cl23 0.00002 0.00069 0.00009
Cl24 -0.00027 -0.00019 -0.00066
Cl25 -0.00045 0.00022 0.00041
Cl26 0.00056 0.00062 -0.00038
Cl27 -0.00355 -0.00598 0.00039
Cl28 0.00020 -0.00033 0.00065
Cl29 0.00000 -0.00172 -0.00015
Cl30 -0.00218 -0.00227 -0.00018
Cl31 -0.00094 -0.00389 -0.00213
Cl32 -0.00083 -0.00639 0.00305
Cl33 0.00038 -0.00084 0.00059
Cl34 -0.00022 -0.00005 -0.00151
Cl35 -0.00204 0.00031 0.00013
Cl36 -0.00023 0.00049 0.00082
Ca1 -0.00385 -0.00092 0.00368
Ca2 0.00189 0.00045 -0.00206
Ca3 -0.00302 -0.00169 -0.00294
Ca4 0.00324 0.00014 -0.00155
Rb1 -0.00090 -0.00080 0.00005
Rb2 -0.00035 0.00057 -0.00039
Rb3 -0.00018 -0.00305 -0.00108
Rb4 -0.00153 0.00099 0.00078
Rb5 0.00145 0.00064 0.00155
Rb6 -0.00008 -0.00113 -0.00167
Rb7 -0.00030 -0.00025 0.00009
Rb8 -0.00074 -0.00054 0.00012
Rb9 -0.00063 -0.00179 -0.00028
Rb10 0.00377 0.02699 -0.00227
Rb11 -0.00122 -0.00079 -0.00026
Rb12 0.00047 0.00109 -0.00061
Sr1 0.00181 0.00036 0.00127
Sr2 -0.00043 -0.00097 0.00070
Sr3 0.00370 -0.00061 0.00242
Sr4 -0.00047 0.00110 -0.00036
Cd1 0.00094 -0.00068 0.00036
Cd2 0.00029 -0.00133 0.00003
Cd3 -0.00169 -0.00050 0.00266
Cd4 -0.00170 0.00052 -0.00327

Rb10 moved by 0.00473 0.00003 0.01423
Cl1 -0.00019 0.00050 0.00067
Cl2 0.00037 0.00036 0.00040
Cl3 0.00009 -0.00045 -0.00092
Cl4 -0.00050 -0.00082 -0.00141
Cl5 -0.00139 0.00026 0.00059
Cl6 -0.00026 -0.00099 -0.00003
Cl7 0.00039 0.00114 -0.00112
Cl8 -0.00105 0.00118 0.00050
Cl9 0.00102 -0.00116 0.00275
Cl10 -0.00075 0.00103 -0.00084
Cl11 0.00039 0.00012 -0.00027
Cl12 -0.00075 0.00033 0.00032
Cl13 -0.00020 -0.00041 0.00062
Cl14 0.00079 0.00018 -0.00050
Cl15 -0.00005 -0.00008 -0.00069
Cl16 0.00013 0.00059 -0.00123
Cl17 0.00107 -0.00208 0.00184
Cl18 0.00025 0.00021 -0.00083
Cl19 0.00069 -0.00184 -0.00035
Cl20 0.00036 -0.00062 0.00093
Cl21 0.00050 0.00141 -0.00037
Cl22 0.00086 0.00063 -0.00085
Cl23 0.00067 -0.00145 -0.00199
Cl24 -0.00034 -0.00010 -0.00119
Cl25 -0.00046 0.00029 -0.00002
Cl26 0.00180 0.00162 0.00040
Cl27 0.00134 0.00115 0.00327
Cl28 0.00027 -0.00008 0.00009
Cl29 -0.00015 -0.00041 -0.00008
Cl30 -0.00129 0.00050 0.00121
Cl31 0.00026 0.00185 0.00225
Cl32 0.00037 -0.00393 0.00328
Cl33 0.00081 -0.00094 -0.00073
Cl34 -0.00018 0.00003 -0.00159
Cl35 -0.00149 0.00083 0.00212
Cl36 -0.00019 0.00048 0.00027
Ca1 -0.00281 -0.00039 0.00042
Ca2 -0.00076 0.00118 -0.00134
Ca3 0.00153 0.00296 0.00019
Ca4 -0.00141 0.00078 -0.00055
Rb1 -0.00085 -0.00013 0.00072
Rb2 -0.00039 0.00127 0.00034
Rb3 0.00017 -0.00080 -0.00238
Rb4 0.00092 -0.00026 -0.00100
Rb5 0.00092 -0.00013 0.00332
Rb6 0.00044 -0.00142 -0.00077
Rb7 -0.00033 0.00005 0.00051
Rb8 -0.00068 -0.00013 0.00041
Rb9 -0.00089 0.00035 -0.00115
Rb10 -0.00522 0.00304 -0.01354
Rb11 -0.00070 -0.00111 0.00066
Rb12 0.00000 0.00042 0.00131
Sr1 0.00229 -0.00321 0.00006
Sr2 -0.00054 -0.00094 0.00184
Sr3 0.00323 -0.00421 0.00174
Sr4 -0.00056 0.00119 0.00089
Cd1 0.00094 -0.00074 0.00217
Cd2 0.00046 -0.00139 0.00184
Cd3 -0.00077 -0.00057 -0.00239
Cd4 0.00181 0.00486 0.00018

Rb10 moved by -0.00473 -0.00003 -0.01423
Cl1 -0.00011 -0.00018 0.00017
Cl2 0.00017 0.00007 0.00000
Cl3 0.00011 -0.00036 0.00010
Cl4 -0.00014 -0.00027 0.00119
Cl5 -0.00049 0.00109 -0.00025
Cl6 -0.00030 -0.00084 0.00122
Cl7 0.00057 0.00070 0.00092
Cl8 0.00006 0.00046 -0.00056
Cl9 -0.00098 0.00097 -0.00196
Cl10 -0.00061 0.00092 0.00051
Cl11 -0.00187 0.00043 -0.00123
Cl12 0.00162 0.00046 0.00076
Cl13 0.00036 0.00041 0.00061
Cl14 0.00125 -0.00055 -0.00039
Cl15 0.00016 0.00053 0.00168
Cl16 0.00035 0.00003 0.00105
Cl17 0.00170 -0.00113 -0.00215
Cl18 0.00024 0.00023 0.00020
Cl19 0.00063 -0.00185 -0.00080
Cl20 0.00043 0.00032 0.00022
Cl21 0.00049 0.00142 0.00064
Cl22 0.00071 0.00094 0.00053
Cl23 0.00026 0.00164 -0.00056
Cl24 -0.00013 -0.00023 0.00010
Cl25 -0.00085 -0.00005 0.00177
Cl26 0.00014 -0.00163 0.00181
Cl27 -0.00082 -0.00131 -0.00237
Cl28 0.00014 -0.00006 0.00132
Cl29 0.00083 0.00114 -0.00081
Cl30 -0.00164 -0.00047 -0.00174
Cl31 -0.00074 -0.00210 -0.00300
Cl32 -0.00056 0.00239 -0.00322
Cl33 0.00041 -0.00049 0.00104
Cl34 -0.00053 -0.00038 0.00014
Cl35 -0.00076 -0.00023 -0.00188
Cl36 -0.00023 0.00047 0.00131
Ca1 0.00065 0.00196 0.00136
Ca2 0.00165 -0.00164 0.00067
Ca3 -0.00218 -0.00271 -0.00069
Ca4 0.00255 -0.00197 0.00046
Rb1 -0.00086 -0.00042 -0.00021
Rb2 -0.00035 0.00085 -0.00081
Rb3 0.00005 -0.00088 0.00022
Rb4 -0.00110 -0.00021 0.00258
Rb5 0.00133 -0.00002 -0.00028
Rb6 0.00005 -0.00143 -0.00255
Rb7 -0.00032 0.00047 -0.00062
Rb8 -0.00074 0.00003 -0.00048
Rb9 -0.00069 0.00033 0.00057
Rb10 0.00279 -0.00061 0.01239
Rb11 -0.00113 -0.00106 -0.00115
Rb12 0.00031 0.00031 -0.00238
Sr1 -0.00192 0.00297 -0.00094
Sr2 -0.00039 -0.00096 -0.00084
Sr3 -0.00089 0.00194 -0.00015
Sr4 -0.00031 0.00109 -0.00188
Cd1 0.00082 -0.00071 -0.00106
Cd2 0.00020 -0.00134 -0.00142
Cd3 0.00196 0.00256 0.00072
Cd4 -0.00136 -0.00106 0.00010

Rb11 moved by 0.01500 0.00000 0.00000
Cl1 -0.00016 -0.00065 0.00056
Cl2 0.00026 0.00023 0.00022
Cl3 0.00009 0.00039 -0.00027
Cl4 0.00368 -0.00513 -0.00008
Cl5 0.00064 0.00063 0.00019
Cl6 -0.00183 -0.00082 0.00062
Cl7 0.00040 0.00118 0.00030
Cl8 -0.00048 0.00081 -0.00004
Cl9 -0.00010 -0.00033 0.00091
Cl10 0.00026 0.00079 -0.00007
Cl11 -0.00117 0.00046 0.00068
Cl12 0.00047 0.00040 0.00071
Cl13 0.00006 0.00001 0.00064
Cl14 0.00262 -0.00042 -0.00066
Cl15 0.00013 -0.00003 0.00082
Cl16 -0.00085 -0.00137 0.00015
Cl17 0.00145 -0.00137 0.00024
Cl18 -0.00073 0.00014 -0.00022
Cl19 0.00066 -0.00108 -0.00070
Cl20 0.00040 -0.00015 0.00058
Cl21 0.00053 0.00068 0.00008
Cl22 0.00446 0.00457 -0.00027
Cl23 -0.00110 0.00014 -0.00129
Cl24 0.00127 -0.00011 -0.00049
Cl25 -0.00074 -0.00007 0.00038
Cl26 0.00099 -0.00001 0.00111
Cl27 0.00022 0.00014 0.00007
Cl28 0.00006 0.00003 -0.00049
Cl29 0.00038 0.00073 -0.00148
Cl30 -0.00148 0.00000 -0.00036
Cl31 -0.00024 -0.00006 -0.00033
Cl32 -0.00085 -0.00066 0.00004
Cl33 0.00071 -0.00048 -0.00022
Cl34 -0.00156 0.00138 -0.00063
Cl35 -0.00102 0.00011 -0.00020
Cl36 0.00152 0.00058 0.00058
Ca1 -0.00083 -0.00168 -0.00059
Ca2 0.00148 0.00216 -0.00269
Ca3 -0.00024 0.00013 -0.00061
Ca4 0.00066 -0.00060 0.00022
Rb1 -0.00083 -0.00028 0.00022
Rb2 -0.00016 0.00097 -0.00017
Rb3 0.00008 -0.00088 -0.00108
Rb4 -0.00077 -0.00020 0.00073
Rb5 0.00445 -0.00005 0.00155
Rb6 0.00094 -0.00143 -0.00167
Rb7 -0.00035 0.00027 -0.00010
Rb8 -0.00107 0.00001 0.00001
Rb9 -0.00074 0.00031 -0.00031
Rb10 -0.00055 0.00108 -0.00055
Rb11 -0.01598 -0.00084 -0.00027
Rb12 -0.00058 0.00038 -0.00054
Sr1 0.00011 -0.00014 -0.00084
Sr2 0.00054 0.00162 0.00279
Sr3 0.00149 0.00164 0.00271
Sr4 0.00002 -0.00175 0.00125
Cd1 0.00174 -0.00320 -0.00159
Cd2 0.00033 0.00119 -0.00133
Cd3 0.00046 0.00101 -0.00046
Cd4 0.00083 -0.00041 0.00221

Rb11 moved by -0.01500 0.00000 0.00000
Cl1 -0.00014 0.00097 0.00028
Cl2 0.00027 0.00020 0.00018
Cl3 0.00011 -0.00120 -0.00055
Cl4 -0.00443 0.00427 -0.00015
Cl5 -0.00251 0.00073 0.00014
Cl6 0.00127 -0.00102 0.00056
Cl7 0.00056 0.00067 -0.00050
Cl8 -0.00052 0.00083 -0.00002
Cl9 0.00014 0.00015 -0.00012
Cl10 -0.00172 0.00116 -0.00016
Cl11 -0.00025 0.00010 -0.00224
Cl12 0.00048 0.00041 0.00045
Cl13 0.00010 -0.00001 0.00059
Cl14 -0.00057 0.00006 -0.00022
Cl15 -0.00002 0.00048 0.00018
Cl16 0.00133 0.00200 -0.00034
Cl17 0.00132 -0.00184 -0.00055
Cl18 0.00122 0.00030 -0.00042
Cl19 0.00067 -0.00261 -0.00044
Cl20 0.00039 -0.00016 0.00058
Cl21 0.00046 0.00215 0.00020
Cl22 -0.00278 -0.00279 -0.00006
Cl23 0.00203 0.00006 -0.00127
Cl24 -0.00174 -0.00021 -0.00060
Cl25 -0.00056 0.00031 0.00137
Cl26 0.00096 0.00000 0.00111
Cl27 0.00031 -0.00031 0.00084
Cl28 0.00041 -0.00017 0.00194
Cl29 0.00011 0.00001 0.00040
Cl30 -0.00149 0.00003 -0.00014
Cl31 -0.00023 -0.00006 -0.00036
Cl32 0.00068 -0.00074 -0.00005
Cl33 0.00052 -0.00094 0.00053
Cl34 0.00084 -0.00172 -0.00082
Cl35 -0.00123 0.00050 0.00044
Cl36 -0.00195 0.00039 0.00100
Ca1 -0.00136 0.00322 0.00238
Ca2 -0.00059 -0.00260 0.00203
Ca3 -0.00040 0.00014 0.00011
Ca4 0.00047 -0.00060 -0.00032
Rb1 -0.00088 -0.00026 0.00029
Rb2 -0.00058 0.00115 -0.00030
Rb3 0.00015 -0.00080 -0.00107
Rb4 0.00058 -0.00027 0.00086
Rb5 -0.00221 -0.00009 0.00147
Rb6 -0.00044 -0.00142 -0.00165
Rb7 -0.00030 0.00025 -0.00002
Rb8 -0.00035 -0.00012 -0.00008
Rb9 -0.00084 0.00037 -0.00027
Rb10 -0.00183 0.00102 -0.00058
Rb11 0.01420 -0.00184 -0.00027
Rb12 0.00088 0.00035 -0.00051
Sr1 0.00028 -0.00014 -0.00004
Sr2 -0.00148 -0.00351 -0.00178
Sr3 0.00086 -0.00388 -0.00114
Sr4 -0.00090 0.00400 -0.00222
Cd1 0.00003 0.00176 0.00271
Cd2 0.00035 -0.00392 0.00176
Cd3 0.00072 0.00098 -0.00124
Cd4 -0.00039 0.00419 -0.00192

Rb11 moved by 0.00644 0.01355 0.00000
Cl1 -0.00058 -0.00159 0.00059
Cl2 0.00027 -0.00003 0.00021
Cl3 0.00051 -0.00165 -0.00052
Cl4 -0.00264 0.00388 -0.00020
Cl5 -0.00001 0.00003 0.00158
Cl6 -0.00090 -0.00089 0.00027
Cl7 0.00059 0.00108 -0.00016
Cl8 -0.00049 0.00084 0.00008
Cl9 -0.00020 -0.00016 0.00103
Cl10 -0.00037 0.00339 -0.00027
Cl11 -0.00081 0.00248 -0.00008
Cl12 0.00047 0.00067 0.00065
Cl13 0.00006 -0.00002 0.00062
Cl14 0.00171 0.00489 0.00216
Cl15 -0.00010 0.00013 0.00132
Cl16 -0.00157 -0.00112 0.00018
Cl17 0.00156 -0.00154 -0.00053
Cl18 -0.00001 0.00020 0.00000
Cl19 0.00108 -0.00320 -0.00051
Cl20 0.00039 -0.00048 0.00060
Cl21 0.00006 -0.00052 0.00010
Cl22 0.00570 0.00782 -0.00024
Cl23 -0.00018 0.00007 -0.00096
Cl24 0.00068 -0.00075 -0.00199
Cl25 -0.00080 0.00004 0.00026
Cl26 0.00096 0.00002 0.00102
Cl27 0.00036 0.00002 0.00059
Cl28 0.00024 0.00202 0.00019
Cl29 0.00023 0.00276 -0.00089
Cl30 -0.00149 0.00033 -0.00028
Cl31 -0.00023 -0.00008 -0.00030
Cl32 -0.00044 -0.00069 -0.00034
Cl33 0.00080 -0.00058 0.00052
Cl34 0.00036 -0.00025 -0.00078
Cl35 -0.00121 0.00025 -0.00057
Cl36 -0.00010 0.00543 -0.00174
Ca1 -0.00349 0.00028 0.00228
Ca2 0.00281 0.00118 -0.00413
Ca3 -0.00027 0.00017 -0.00047
Ca4 0.00061 -0.00063 0.00006
Rb1 -0.00089 0.00020 0.00004
Rb2 -0.00038 0.00306 -0.00021
Rb3 0.00008 -0.00037 -0.00124
Rb4 -0.00036 -0.00091 0.00080
Rb5 0.00256 -0.00133 0.00156
Rb6 0.00055 -0.00171 -0.00169
Rb7 -0.00027 0.00075 0.00005
Rb8 -0.00085 0.00217 0.00001
Rb9 -0.00077 0.00080 -0.00016
Rb10 -0.00094 0.00079 -0.00057
Rb11 -0.00714 -0.02993 -0.00067
Rb12 -0.00017 -0.00036 -0.00061
Sr1 0.00015 -0.00015 -0.00060
Sr2 0.00197 0.00091 0.00418
Sr3 0.00407 0.00083 0.00408
Sr4 -0.00277 0.00082 -0.00183
Cd1 -0.00068 -0.00160 0.00232
Cd2 0.00296 -0.00010 -0.00253
Cd3 0.00054 0.00100 -0.00074
Cd4 -0.00121 0.00132 -0.00157

Rb11 moved by -0.00644 -0.01355 0.00000
Cl1 0.00027 0.00191 0.00025
Cl2 0.00026 0.00046 0.00020
Cl3 -0.00031 0.00084 -0.00029
Cl4 0.00189 -0.00486 -0.00003
Cl5 -0.00185 0.00133 -0.00123
Cl6 0.00033 -0.00093 0.00091
Cl7 0.00037 0.00076 -0.00004
Cl8 -0.00051 0.00081 -0.00013
Cl9 0.00023 -0.00002 -0.00024
Cl10 -0.00102 -0.00145 -0.00003
Cl11 -0.00064 -0.00192 -0.00146
Cl12 0.00048 0.00014 0.00051
Cl13 0.00010 0.00002 0.00062
Cl14 0.00037 -0.00555 -0.00325
Cl15 0.00022 0.00032 -0.00033
Cl16 0.00207 0.00174 -0.00037
Cl17 0.00121 -0.00167 0.00023
Cl18 0.00050 0.00023 -0.00063
Cl19 0.00024 -0.00049 -0.00064
Cl20 0.00039 0.00017 0.00055
Cl21 0.00093 0.00336 0.00017
Cl22 -0.00371 -0.00571 -0.00009
Cl23 0.00110 0.00013 -0.00160
Cl24 -0.00113 0.00043 0.00088
Cl25 -0.00050 0.00020 0.00149
Cl26 0.00100 -0.00002 0.00121
Cl27 0.00016 -0.00018 0.00031
Cl28 0.00018 -0.00215 0.00122
Cl29 0.00032 -0.00203 -0.00014
Cl30 -0.00149 -0.00030 -0.00022
Cl31 -0.00025 -0.00004 -0.00038
Cl32 0.00027 -0.00071 0.00033
Cl33 0.00043 -0.00085 -0.00020
Cl34 -0.00107 -0.00012 -0.00068
Cl35 -0.00104 0.00035 0.00081
Cl36 -0.00031 -0.00477 0.00353
Ca1 0.00133 0.00129 -0.00048
Ca2 -0.00189 -0.00163 0.00345
Ca3 -0.00037 0.00011 -0.00003
Ca4 0.00052 -0.00057 -0.00016
Rb1 -0.00082 -0.00075 0.00047
Rb2 -0.00036 -0.00095 -0.00026
Rb3 0.00014 -0.00131 -0.00091
Rb4 0.00016 0.00044 0.00078
Rb5 -0.00030 0.00118 0.00146
Rb6 -0.00005 -0.00114 -0.00164
Rb7 -0.00038 -0.00022 -0.00017
Rb8 -0.00058 -0.00226 -0.00008
Rb9 -0.00081 -0.00012 -0.00043
Rb10 -0.00144 0.00131 -0.00056
Rb11 0.00492 0.02767 0.00020
Rb12 0.00047 0.00110 -0.00045
Sr1 0.00024 -0.00013 -0.00028
Sr2 -0.00287 -0.00280 -0.00315
Sr3 -0.00176 -0.00306 -0.00253
Sr4 0.00192 0.00146 0.00084
Cd1 0.00244 0.00013 -0.00123
Cd2 -0.00231 -0.00262 0.00298
Cd3 0.00064 0.00100 -0.00096
Cd4 0.00164 0.00244 0.00187

Rb11 moved by 0.00473 0.00003 0.01423
Cl1 -0.00020 -0.00018 0.00072
Cl2 0.00026 0.00022 -0.00029
Cl3 0.00009 0.00010 0.00000
Cl4 0.00113 -0.00231 0.00257
Cl5 -0.00077 0.00221 -0.00054
Cl6 -0.00087 -0.00126 0.00114
Cl7 0.00066 0.00074 -0.00096
Cl8 -0.00048 0.00089 -0.00064
Cl9 0.00009 0.00007 -0.00030
Cl10 -0.00038 0.00074 0.00113
Cl11 0.00048 0.00041 -0.00050
Cl12 0.00054 0.00039 -0.00004
Cl13 0.00009 0.00001 0.00010
Cl14 0.00142 0.00292 0.00279
Cl15 0.00021 0.00045 -0.00063
Cl16 0.00000 -0.00019 0.00222
Cl17 0.00154 -0.00178 -0.00105
Cl18 -0.00016 0.00058 -0.00026
Cl19 0.00071 -0.00187 -0.00037
Cl20 0.00038 -0.00009 0.00005
Cl21 0.00061 0.00129 0.00033
Cl22 0.00181 0.00192 0.00218
Cl23 0.00002 0.00050 -0.00086
Cl24 0.00054 -0.00173 -0.00125
Cl25 -0.00073 -0.00012 -0.00014
Cl26 0.00087 -0.00007 0.00047
Cl27 0.00010 0.00019 -0.00081
Cl28 -0.00089 -0.00017 0.00061
Cl29 -0.00059 0.00116 -0.00048
Cl30 -0.00154 -0.00003 -0.00092
Cl31 -0.00025 -0.00006 -0.00087
Cl32 -0.00031 -0.00107 -0.00004
Cl33 0.00047 -0.00039 -0.00091
Cl34 -0.00060 0.00025 0.00119
Cl35 -0.00126 -0.00001 -0.00094
Cl36 0.00062 -0.00265 0.00390
Ca1 -0.00279 0.00194 0.00059
Ca2 -0.00079 -0.00170 -0.00131
Ca3 -0.00043 0.00009 0.00118
Ca4 0.00074 -0.00056 0.00151
Rb1 -0.00085 -0.00041 0.00070
Rb2 -0.00028 0.00107 -0.00151
Rb3 0.00011 -0.00105 -0.00051
Rb4 -0.00030 -0.00018 0.00256
Rb5 0.00214 -0.00003 -0.00023
Rb6 0.00044 -0.00143 -0.00078
Rb7 -0.00032 0.00044 0.00050
Rb8 -0.00085 -0.00010 -0.00089
Rb9 -0.00076 0.00043 0.00016
Rb10 -0.00099 0.00107 0.00034
Rb11 -0.00567 -0.00125 -0.01320
Rb12 -0.00006 0.00032 0.00139
Sr1 0.00012 -0.00013 0.00090
Sr2 0.00149 0.00210 0.00089
Sr3 0.00341 0.00205 0.00151
Sr4 0.00156 -0.00197 -0.00006
Cd1 -0.00045 0.00075 -0.00102
Cd2 -0.00153 -0.00254 -0.00028
Cd3 0.00065 0.00100 0.00075
Cd4 0.00179 -0.00097 0.00016

Rb11 moved by -0.00473 -0.00003 -0.01423
Cl1 -0.00011 0.00050 0.00012
Cl2 0.00028 0.00022 0.00069
Cl3 0.00011 -0.00091 -0.00081
Cl4 -0.00176 0.00122 -0.00279
Cl5 -0.00111 -0.00087 0.00087
Cl6 0.00030 -0.00057 0.00005
Cl7 0.00030 0.00111 0.00076
Cl8 -0.00051 0.00075 0.00059
Cl9 -0.00006 -0.00025 0.00108
Cl10 -0.00102 0.00121 -0.00141
Cl11 -0.00193 0.00014 -0.00107
Cl12 0.00040 0.00041 0.00121
Cl13 0.00007 -0.00001 0.00113
Cl14 0.00064 -0.00344 -0.00375
Cl15 -0.00009 0.00000 0.00162
Cl16 0.00048 0.00080 -0.00241
Cl17 0.00123 -0.00142 0.00074
Cl18 0.00064 -0.00014 -0.00037
Cl19 0.00062 -0.00182 -0.00078
Cl20 0.00041 -0.00021 0.00111
Cl21 0.00038 0.00154 -0.00005
Cl22 -0.00025 -0.00035 -0.00251
Cl23 0.00091 -0.00030 -0.00170
Cl24 -0.00100 0.00139 0.00016
Cl25 -0.00057 0.00035 0.00189
Cl26 0.00108 0.00007 0.00175
Cl27 0.00043 -0.00036 0.00171
Cl28 0.00138 0.00002 0.00089
Cl29 0.00107 -0.00043 -0.00064
Cl30 -0.00143 0.00006 0.00043
Cl31 -0.00022 -0.00006 0.00018
Cl32 0.00015 -0.00033 0.00003
Cl33 0.00075 -0.00103 0.00123
Cl34 -0.00011 -0.00061 -0.00264
Cl35 -0.00099 0.00061 0.00118
Cl36 -0.00106 0.00346 -0.00225
Ca1 0.00062 -0.00037 0.00122
Ca2 0.00169 0.00124 0.00069
Ca3 -0.00021 0.00018 -0.00168
Ca4 0.00040 -0.00064 -0.00161
Rb1 -0.00086 -0.00014 -0.00020
Rb2 -0.00046 0.00105 0.00104
Rb3 0.00011 -0.00063 -0.00165
Rb4 0.00012 -0.00030 -0.00100
Rb5 0.00011 -0.00012 0.00326
Rb6 0.00006 -0.00143 -0.00255
Rb7 -0.00033 0.00008 -0.00062
Rb8 -0.00057 -0.00001 0.00082
Rb9 -0.00082 0.00026 -0.00074
Rb10 -0.00140 0.00103 -0.00147
Rb11 0.00387 -0.00056 0.01269
Rb12 0.00036 0.00041 -0.00243
Sr1 0.00027 -0.00015 -0.00178
Sr2 -0.00240 -0.00397 0.00009
Sr3 -0.00110 -0.00432 0.00007
Sr4 -0.00241 0.00421 -0.00092
Cd1 0.00220 -0.00221 0.00210
Cd2 0.00219 -0.00018 0.00069
Cd3 0.00053 0.00101 -0.00245
Cd4 -0.00137 0.00477 0.00014

Rb12 moved by 0.01500 0.00000 0.00000
Cl1 -0.00015 0.00015 0.00040
Cl2 0.00024 0.00105 0.00009
Cl3 0.00014 0.00033 -0.00036
Cl4 -0.00026 -0.00031 -0.00048
Cl5 -0.00094 0.00068 0.00013
Cl6 -0.00129 -0.00085 0.00050
Cl7 -0.00067 0.00259 -0.00037
Cl8 -0.00144 0.00077 -0.00010
Cl9 0.00011 0.00013 0.00074
Cl10 0.00002 0.00123 -0.00051
Cl11 -0.00073 0.00028 -0.00066
Cl12 0.00059 0.00047 0.00155
Cl13 -0.00125 -0.00003 0.00062
Cl14 0.00105 -0.00018 -0.00046
Cl15 0.00363 0.00428 0.00012
Cl16 0.00016 0.00005 -0.00048
Cl17 0.00129 -0.00184 0.00031
Cl18 -0.00129 0.00013 -0.00032
Cl19 0.00066 -0.00184 -0.00060
Cl20 0.00041 -0.00089 0.00065
Cl21 0.00048 0.00058 0.00001
Cl22 0.00087 0.00055 0.00022
Cl23 0.00045 0.00010 -0.00131
Cl24 0.00148 -0.00032 -0.00029
Cl25 -0.00177 -0.00145 0.00056
Cl26 0.00265 0.00032 0.00145
Cl27 0.00031 -0.00030 0.00011
Cl28 0.00029 -0.00019 0.00166
Cl29 0.00028 0.00037 -0.00064
Cl30 -0.00200 -0.00055 -0.00176
Cl31 0.00113 -0.00004 -0.00038
Cl32 -0.00006 -0.00070 -0.00001
Cl33 0.00443 -0.00484 0.00032
Cl34 -0.00048 0.00003 -0.00024
Cl35 -0.00126 0.00052 -0.00038
Cl36 0.00131 0.00044 0.00073
Ca1 -0.00121 0.00077 0.00056
Ca2 0.00054 -0.00023 -0.00060
Ca3 0.00046 0.00262 -0.00234
Ca4 0.00162 -0.00281 0.00225
Rb1 -0.00118 -0.00034 0.00017
Rb2 -0.00039 0.00105 -0.00019
Rb3 0.00009 -0.00081 -0.00104
Rb4 0.00056 -0.00027 0.00078
Rb5 0.00180 -0.00006 0.00154
Rb6 0.00358 -0.00143 -0.00167
Rb7 -0.00018 0.00037 -0.00017
Rb8 -0.00068 -0.00005 0.00001
Rb9 -0.00076 0.00037 -0.00025
Rb10 -0.00187 0.00103 -0.00051
Rb11 -0.00164 -0.00109 -0.00023
Rb12 -0.01448 0.00083 0.00057
Sr1 0.00055 -0.00308 -0.00246
Sr2 0.00007 0.00211 -0.00139
Sr3 0.00108 -0.00111 0.00119
Sr4 0.00059 -0.00149 -0.00274
Cd1 0.00093 -0.00324 0.00215
Cd2 0.00117 0.00099 0.00239
Cd3 0.00067 0.00327 0.00056
Cd4 0.00030 0.00188 0.00056

Rb12 moved by -0.01500 0.00000 0.00000
Cl1 -0.00015 0.00017 0.00044
Cl2 0.00029 -0.00062 0.00031
Cl3 0.00006 -0.00113 -0.00045
Cl4 -0.00038 -0.00077 0.00025
Cl5 -0.00094 0.00068 0.00020
Cl6 0.00073 -0.00098 0.00069
Cl7 0.00163 -0.00076 0.00017
Cl8 0.00044 0.00087 0.00004
Cl9 -0.00008 -0.00031 0.00004
Cl10 -0.00147 0.00072 0.00011
Cl11 -0.00073 0.00027 -0.00088
Cl12 0.00028 0.00033 -0.00033
Cl13 0.00141 0.00003 0.00061
Cl14 0.00099 -0.00019 -0.00043
Cl15 -0.00360 -0.00403 0.00088
Cl16 0.00032 0.00056 0.00030
Cl17 0.00148 -0.00136 -0.00061
Cl18 0.00178 0.00031 -0.00030
Cl19 0.00066 -0.00185 -0.00055
Cl20 0.00038 0.00059 0.00050
Cl21 0.00051 0.00226 0.00026
Cl22 0.00070 0.00102 -0.00054
Cl23 0.00047 0.00010 -0.00124
Cl24 -0.00195 -0.00003 -0.00080
Cl25 0.00047 0.00167 0.00119
Cl26 -0.00069 -0.00034 0.00077
Cl27 0.00022 0.00014 0.00080
Cl28 0.00020 0.00004 -0.00032
Cl29 0.00029 0.00037 -0.00038
Cl30 -0.00093 0.00057 0.00128
Cl31 -0.00160 -0.00009 -0.00030
Cl32 -0.00011 -0.00070 0.00000
Cl33 -0.00310 0.00321 0.00001
Cl34 -0.00023 -0.00038 -0.00121
Cl35 -0.00100 0.00009 0.00061
Cl36 -0.00174 0.00051 0.00085
Ca1 -0.00096 0.00079 0.00123
Ca2 0.00035 -0.00023 -0.00004
Ca3 -0.00109 -0.00236 0.00185
Ca4 -0.00049 0.00160 -0.00234
Rb1 -0.00053 -0.00021 0.00034
Rb2 -0.00035 0.00107 -0.00028
Rb3 0.00013 -0.00087 -0.00111
Rb4 -0.00075 -0.00021 0.00080
Rb5 0.00046 -0.00009 0.00148
Rb6 -0.00309 -0.00143 -0.00166
Rb7 -0.00047 0.00015 0.00005
Rb8 -0.00074 -0.00006 -0.00008
Rb9 -0.00082 0.00032 -0.00034
Rb10 -0.00051 0.00107 -0.00063
Rb11 -0.00018 -0.00107 -0.00026
Rb12 0.01482 0.00042 -0.00157
Sr1 -0.00014 0.00282 0.00159
Sr2 -0.00101 -0.00399 0.00237
Sr3 0.00125 -0.00111 0.00040
Sr4 -0.00146 0.00374 0.00174
Cd1 0.00085 0.00180 -0.00105
Cd2 -0.00050 -0.00373 -0.00199
Cd3 0.00048 -0.00126 -0.00225
Cd4 0.00014 0.00189 -0.00027

Rb12 moved by 0.00644 0.01355 0.00000
Cl1 -0.00016 -0.00010 0.00040
Cl2 0.00067 -0.00079 0.00028
Cl3 0.00057 -0.00172 -0.00041
Cl4 -0.00012 -0.00042 0.00041
Cl5 -0.00101 0.00066 0.00018
Cl6 -0.00090 -0.00085 0.00083
Cl7 0.00137 0.00095 -0.00003
Cl8 -0.00072 0.00080 -0.00033
Cl9 0.00020 0.00003 0.00004
Cl10 -0.00025 0.00358 -0.00042
Cl11 -0.00073 0.00055 -0.00072
Cl12 0.00058 0.00256 0.00106
Cl13 -0.00045 -0.00007 0.00093
Cl14 0.00105 -0.00017 -0.00060
Cl15 0.00494 0.00780 -0.00017
Cl16 0.00007 0.00025 -0.00052
Cl17 0.00120 -0.00173 0.00043
Cl18 -0.00054 0.00014 -0.00063
Cl19 0.00066 -0.00222 -0.00058
Cl20 -0.00004 -0.00213 0.00071
Cl21 0.00008 -0.00056 -0.00008
Cl22 0.00067 0.00071 0.00049
Cl23 0.00053 0.00008 -0.00133
Cl24 0.00114 0.00505 -0.00318
Cl25 -0.00241 -0.00126 0.00060
Cl26 0.00113 0.00475 0.00377
Cl27 0.00011 -0.00019 -0.00042
Cl28 0.00013 0.00199 0.00110
Cl29 0.00028 0.00073 -0.00057
Cl30 -0.00177 0.00195 -0.00077
Cl31 0.00032 -0.00074 0.00111
Cl32 -0.00008 -0.00068 0.00012
Cl33 -0.00121 0.00332 0.00014
Cl34 -0.00027 -0.00010 -0.00094
Cl35 -0.00102 0.00043 0.00032
Cl36 0.00025 -0.00017 -0.00070
Ca1 -0.00113 0.00081 0.00075
Ca2 0.00049 -0.00023 -0.00044
Ca3 0.00191 0.00193 -0.00382
Ca4 -0.00093 -0.00123 -0.00188
Rb1 -0.00100 0.00184 0.00019
Rb2 -0.00045 0.00154 -0.00007
Rb3 0.00017 -0.00034 -0.00120
Rb4 0.00021 -0.00053 0.00078
Rb5 0.00140 -0.00036 0.00153
Rb6 0.00167 -0.00269 -0.00167
Rb7 -0.00016 0.00236 -0.00010
Rb8 -0.00064 0.00043 -0.00020
Rb9 -0.00082 0.00083 -0.00011
Rb10 -0.00152 0.00033 -0.00048
Rb11 -0.00121 -0.00182 -0.00028
Rb12 -0.00576 -0.02807 0.00054
Sr1 -0.00224 -0.00054 0.00102
Sr2 0.00240 0.00131 -0.00250
Sr3 0.00113 -0.00115 0.00100
Sr4 -0.00202 0.00084 0.00127
Cd1 -0.00169 -0.00172 -0.00082
Cd2 0.00263 -0.00017 0.00400
Cd3 0.00306 0.00226 0.00159
Cd4 0.00025 0.00189 0.00033

Rb12 moved by -0.00644 -0.01355 0.00000
Cl1 -0.00015 0.00042 0.00043
Cl2 -0.00013 0.00122 0.00012
Cl3 -0.00037 0.00091 -0.00041
Cl4 -0.00052 -0.00066 -0.00063
Cl5 -0.00087 0.00069 0.00015
Cl6 0.00034 -0.00098 0.00036
Cl7 -0.00041 0.00090 -0.00017
Cl8 -0.00027 0.00084 0.00028
Cl9 -0.00017 -0.00021 0.00075
Cl10 -0.00113 -0.00164 0.00008
Cl11 -0.00073 0.00000 -0.00081
Cl12 0.00035 -0.00177 0.00011
Cl13 0.00061 0.00007 0.00030
Cl14 0.00099 -0.00021 -0.00029
Cl15 -0.00524 -0.00795 0.00117
Cl16 0.00041 0.00036 0.00034
Cl17 0.00157 -0.00148 -0.00074
Cl18 0.00104 0.00030 0.00000
Cl19 0.00066 -0.00147 -0.00056
Cl20 0.00082 0.00182 0.00044
Cl21 0.00091 0.00340 0.00036
Cl22 0.00090 0.00086 -0.00081
Cl23 0.00040 0.00012 -0.00123
Cl24 -0.00163 -0.00511 0.00188
Cl25 0.00110 0.00149 0.00115
Cl26 0.00083 -0.00449 -0.00133
Cl27 0.00041 0.00003 0.00132
Cl28 0.00030 -0.00212 0.00028
Cl29 0.00028 0.00001 -0.00045
Cl30 -0.00119 -0.00191 0.00029
Cl31 -0.00080 0.00061 -0.00180
Cl32 -0.00009 -0.00072 -0.00013
Cl33 0.00254 -0.00485 0.00018
Cl34 -0.00044 -0.00025 -0.00052
Cl35 -0.00124 0.00017 -0.00008
Cl36 -0.00068 0.00111 0.00229
Ca1 -0.00103 0.00075 0.00104
Ca2 0.00041 -0.00023 -0.00021
Ca3 -0.00257 -0.00165 0.00336
Ca4 0.00206 0.00005 0.00177
Rb1 -0.00070 -0.00240 0.00032
Rb2 -0.00029 0.00058 -0.00040
Rb3 0.00006 -0.00134 -0.00096
Rb4 -0.00041 0.00005 0.00080
Rb5 0.00084 0.00021 0.00149
Rb6 -0.00118 -0.00016 -0.00166
Rb7 -0.00049 -0.00183 -0.00002
Rb8 -0.00078 -0.00054 0.00013
Rb9 -0.00076 -0.00014 -0.00048
Rb10 -0.00087 0.00177 -0.00066
Rb11 -0.00061 -0.00034 -0.00021
Rb12 0.00645 0.02898 -0.00158
Sr1 0.00263 0.00024 -0.00190
Sr2 -0.00331 -0.00321 0.00345
Sr3 0.00120 -0.00108 0.00059
Sr4 0.00116 0.00145 -0.00225
Cd1 0.00344 0.00025 0.00193
Cd2 -0.00199 -0.00256 -0.00362
Cd3 -0.00187 -0.00026 -0.00326
Cd4 0.00018 0.00188 -0.00004

Rb12 moved by 0.00473 0.00003 0.01423
Cl1 -0.00015 0.00014 -0.00009
Cl2 0.00030 0.00034 0.00045
Cl3 -0.00002 -0.00009 -0.00020
Cl4 -0.00043 -0.00019 -0.00156
Cl5 -0.00092 0.00068 -0.00039
Cl6 -0.00050 -0.00051 0.00059
Cl7 0.00000 0.00149 0.00206
Cl8 -0.00066 0.00042 -0.00002
Cl9 0.00023 -0.00028 -0.00049
Cl10 -0.00075 0.00099 0.00065
Cl11 -0.00067 0.00027 -0.00137
Cl12 0.00138 0.00061 0.00137
Cl13 -0.00030 0.00036 0.00112
Cl14 0.00108 -0.00026 -0.00109
Cl15 0.00122 0.00149 0.00295
Cl16 0.00002 -0.00003 -0.00121
Cl17 0.00146 -0.00146 -0.00086
Cl18 -0.00016 -0.00017 0.00019
Cl19 0.00067 -0.00184 -0.00111
Cl20 0.00031 -0.00052 0.00084
Cl21 0.00051 0.00137 0.00044
Cl22 0.00099 0.00096 -0.00099
Cl23 0.00048 0.00011 -0.00183
Cl24 0.00003 -0.00337 0.00276
Cl25 -0.00118 -0.00044 0.00295
Cl26 0.00120 0.00315 0.00446
Cl27 0.00016 -0.00041 -0.00099
Cl28 0.00113 -0.00022 0.00154
Cl29 0.00020 0.00038 -0.00123
Cl30 -0.00302 -0.00044 -0.00102
Cl31 0.00019 0.00157 -0.00118
Cl32 -0.00008 -0.00063 -0.00065
Cl33 0.00195 -0.00208 0.00255
Cl34 -0.00035 -0.00030 -0.00137
Cl35 -0.00128 0.00059 -0.00086
Cl36 -0.00001 -0.00112 0.00003
Ca1 -0.00125 0.00078 0.00220
Ca2 0.00031 -0.00020 0.00107
Ca3 -0.00160 -0.00137 -0.00142
Ca4 0.00252 -0.00338 0.00038
Rb1 -0.00094 -0.00031 -0.00063
Rb2 -0.00039 0.00125 0.00035
Rb3 0.00010 -0.00103 -0.00049
Rb4 0.00010 -0.00023 0.00170
Rb5 0.00136 -0.00009 0.00242
Rb6 0.00130 -0.00143 -0.00344
Rb7 -0.00030 0.00034 -0.00140
Rb8 -0.00070 -0.00017 0.00045
Rb9 -0.00080 0.00048 0.00019
Rb10 -0.00137 0.00111 0.00129
Rb11 -0.00115 -0.00116 0.00166
Rb12 -0.00341 0.00083 -0.01327
Sr1 -0.00183 0.00139 -0.00107
Sr2 -0.00228 -0.00229 -0.00027
Sr3 0.00124 -0.00112 0.00241
Sr4 -0.00166 0.00253 -0.00160
Cd1 0.00275 -0.00348 0.00117
Cd2 0.00213 0.00155 0.00018
Cd3 0.00243 0.00354 -0.00031
Cd4 0.00039 0.00186 0.00199

Rb12 moved by -0.00473 -0.00003 -0.01423
Cl1 -0.00015 0.00018 0.00093
Cl2 0.00024 0.00009 -0.00004
Cl3 0.00021 -0.00072 -0.00062
Cl4 -0.00021 -0.00090 0.00134
Cl5 -0.00096 0.00068 0.00072
Cl6 -0.00006 -0.00133 0.00060
Cl7 0.00096 0.00035 -0.00227
Cl8 -0.00034 0.00122 -0.00003
Cl9 -0.00019 0.00010 0.00127
Cl10 -0.00075 0.00096 -0.00111
Cl11 -0.00079 0.00028 -0.00016
Cl12 -0.00046 0.00019 -0.00016
Cl13 0.00045 -0.00036 0.00012
Cl14 0.00096 -0.00011 0.00021
Cl15 -0.00110 -0.00103 -0.00195
Cl16 0.00047 0.00064 0.00102
Cl17 0.00131 -0.00174 0.00056
Cl18 0.00065 0.00061 -0.00082
Cl19 0.00065 -0.00185 -0.00003
Cl20 0.00048 0.00021 0.00032
Cl21 0.00048 0.00147 -0.00017
Cl22 0.00058 0.00061 0.00068
Cl23 0.00045 0.00010 -0.00073
Cl24 -0.00049 0.00320 -0.00393
Cl25 -0.00012 0.00067 -0.00118
Cl26 0.00076 -0.00298 -0.00214
Cl27 0.00036 0.00024 0.00189
Cl28 -0.00069 0.00008 -0.00017
Cl29 0.00036 0.00036 0.00021
Cl30 0.00008 0.00047 0.00057
Cl31 -0.00065 -0.00168 0.00050
Cl32 -0.00009 -0.00077 0.00064
Cl33 -0.00072 0.00065 -0.00224
Cl34 -0.00037 -0.00006 -0.00009
Cl35 -0.00098 0.00002 0.00110
Cl36 -0.00042 0.00207 0.00155
Ca1 -0.00091 0.00078 -0.00041
Ca2 0.00058 -0.00025 -0.00172
Ca3 0.00095 0.00165 0.00090
Ca4 -0.00136 0.00215 -0.00049
Rb1 -0.00077 -0.00024 0.00114
Rb2 -0.00036 0.00086 -0.00081
Rb3 0.00012 -0.00066 -0.00167
Rb4 -0.00029 -0.00024 -0.00012
Rb5 0.00088 -0.00005 0.00060
Rb6 -0.00081 -0.00142 0.00011
Rb7 -0.00034 0.00019 0.00129
Rb8 -0.00072 0.00006 -0.00052
Rb9 -0.00078 0.00020 -0.00078
Rb10 -0.00101 0.00099 -0.00241
Rb11 -0.00067 -0.00100 -0.00217
Rb12 0.00381 -0.00046 0.01228
Sr1 0.00222 -0.00167 0.00018
Sr2 0.00135 0.00038 0.00128
Sr3 0.00109 -0.00111 -0.00082
Sr4 0.00080 -0.00025 0.00064
Cd1 -0.00100 0.00206 -0.00005
Cd2 -0.00149 -0.00431 0.00025
Cd3 -0.00125 -0.00151 -0.00139
Cd4 0.00004 0.00191 -0.00170

Sr1 moved by 0.01500 0.00000 0.00000
Cl1 0.00016 -0.00029 0.00014
Cl2 0.00257 0.00079 0.00030
Cl3 0.00046 0.00024 -0.00071
Cl4 -0.00031 -0.00055 -0.00005
Cl5 -0.00072 0.00068 0.00115
Cl6 -0.00087 -0.00091 0.00010
Cl7 0.00491 0.00093 0.00944
Cl8 0.03383 0.00060 -0.01265
Cl9 0.00433 -0.00021 0.01013
Cl10 -0.00031 0.00026 -0.00038
Cl11 -0.00040 0.00077 -0.00102
Cl12 0.00277 0.00048 0.00064
Cl13 0.00019 -0.00034 0.00059
Cl14 0.00103 -0.00024 -0.00046
Cl15 0.00009 0.00048 0.00056
Cl16 0.00023 0.00024 -0.00021
Cl17 0.00137 -0.00184 -0.00016
Cl18 0.00022 -0.00023 -0.00023
Cl19 0.00037 -0.00192 -0.00056
Cl20 -0.00243 -0.00029 0.00008
Cl21 0.00020 0.00146 0.00017
Cl22 0.00085 0.00078 -0.00053
Cl23 0.00010 0.00010 -0.00163
Cl24 0.00101 -0.00013 0.00054
Cl25 -0.00375 0.00011 0.00008
Cl26 0.03888 -0.00091 -0.00882
Cl27 -0.00238 -0.00013 -0.00040
Cl28 -0.00011 -0.00009 0.00072
Cl29 0.00000 0.00043 -0.00054
Cl30 -0.00439 0.00003 -0.00071
Cl31 -0.00008 0.00027 -0.00039
Cl32 -0.00005 -0.00025 0.00004
Cl33 0.00055 -0.00041 0.00027
Cl34 -0.00036 -0.00012 -0.00082
Cl35 -0.00120 -0.00002 0.00009
Cl36 -0.00018 0.00052 0.00079
Ca1 -0.00105 0.00057 0.00089
Ca2 -0.00091 -0.00022 0.00193
Ca3 -0.00011 0.00020 -0.00023
Ca4 0.00070 -0.00049 -0.00002
Rb1 0.00025 -0.00281 0.00200
Rb2 -0.00029 0.00103 -0.00002
Rb3 0.00073 -0.00338 -0.00303
Rb4 0.00022 0.00244 -0.00129
Rb5 0.00120 -0.00005 0.00169
Rb6 0.00129 0.00103 0.00007
Rb7 0.00040 0.00321 -0.00231
Rb8 -0.00081 -0.00005 -0.00008
Rb9 0.00025 0.00261 0.00151
Rb10 -0.00011 -0.00126 0.00130
Rb11 -0.00100 -0.00108 -0.00029
Rb12 0.00049 -0.00251 -0.00277
Sr1 -0.10105 0.00003 -0.00321
Sr2 0.00062 -0.00094 0.00057
Sr3 0.00115 -0.00091 0.00082
Sr4 -0.00046 0.00089 -0.00057
Cd1 -0.00081 -0.00066 0.00332
Cd2 0.00035 -0.00110 0.00014
Cd3 0.02124 0.00124 0.00355
Cd4 0.00113 0.00189 0.00044

Sr1 moved by -0.01500 0.00000 0.00000
Cl1 -0.00047 0.00061 0.00070
Cl2 -0.00205 -0.00064 0.00011
Cl3 -0.00026 -0.00104 -0.00011
Cl4 -0.00033 -0.00053 -0.00018
Cl5 -0.00116 0.00068 -0.00083
Cl6 0.00029 -0.00092 0.00108
Cl7 -0.00381 0.00091 -0.00963
Cl8 -0.03757 0.00106 0.01351
Cl9 -0.00443 0.00003 -0.00942
Cl10 -0.00105 0.00168 0.00006
Cl11 -0.00107 -0.00023 -0.00051
Cl12 -0.00182 0.00060 0.00052
Cl13 -0.00003 0.00033 0.00064
Cl14 0.00101 -0.00014 -0.00043
Cl15 0.00003 -0.00005 0.00043
Cl16 0.00025 0.00037 0.00003
Cl17 0.00140 -0.00137 -0.00013
Cl18 0.00027 0.00067 -0.00040
Cl19 0.00095 -0.00178 -0.00059
Cl20 0.00321 -0.00004 0.00107
Cl21 0.00080 0.00137 0.00010
Cl22 0.00071 0.00080 0.00022
Cl23 0.00084 0.00011 -0.00093
Cl24 -0.00145 -0.00020 -0.00162
Cl25 0.00246 0.00013 0.00169
Cl26 -0.03401 0.00084 0.01041
Cl27 0.00289 -0.00004 0.00129
Cl28 0.00051 -0.00005 0.00069
Cl29 0.00057 0.00032 -0.00048
Cl30 0.00142 0.00002 0.00021
Cl31 -0.00040 -0.00039 -0.00029
Cl32 -0.00012 -0.00115 -0.00005
Cl33 0.00067 -0.00100 0.00004
Cl34 -0.00035 -0.00024 -0.00064
Cl35 -0.00106 0.00063 0.00015
Cl36 -0.00024 0.00042 0.00079
Ca1 -0.00111 0.00100 0.00090
Ca2 0.00182 -0.00023 -0.00260
Ca3 -0.00053 0.00014 -0.00027
Ca4 0.00044 -0.00077 -0.00008
Rb1 -0.00195 0.00228 -0.00151
Rb2 -0.00046 0.00108 -0.00045
Rb3 -0.00050 0.00172 0.00089
Rb4 -0.00039 -0.00294 0.00288
Rb5 0.00105 -0.00010 0.00133
Rb6 -0.00078 -0.00390 -0.00341
Rb7 -0.00106 -0.00266 0.00217
Rb8 -0.00061 -0.00005 0.00001
Rb9 -0.00184 -0.00191 -0.00208
Rb10 -0.00229 0.00335 -0.00241
Rb11 -0.00082 -0.00108 -0.00020
Rb12 -0.00019 0.00321 0.00170
Sr1 0.10129 -0.00026 0.00209
Sr2 -0.00154 -0.00096 0.00040
Sr3 0.00118 -0.00133 0.00077
Sr4 -0.00041 0.00138 -0.00041
Cd1 0.00255 -0.00079 -0.00217
Cd2 0.00031 -0.00162 0.00028
Cd3 -0.02006 0.00075 -0.00524
Cd4 -0.00070 0.00188 -0.00013

Sr1 moved by 0.00644 0.01355 0.00000
Cl1 -0.00002 0.00019 -0.00006
Cl2 0.00190 0.03963 0.00047
Cl3 0.00029 0.00023 -0.00016
Cl4 -0.00032 -0.00044 -0.00008
Cl5 -0.00087 0.00104 0.00059
Cl6 -0.00053 -0.00078 0.00037
Cl7 0.00252 0.00286 0.00470
Cl8 0.01457 0.00255 -0.00556
Cl9 0.00169 0.00183 0.00383
Cl10 -0.00059 0.00094 -0.00065
Cl11 -0.00052 0.00067 -0.00050
Cl12 0.00157 0.03461 -0.00004
Cl13 -0.00336 -0.00296 0.00060
Cl14 0.00080 -0.00035 -0.00045
Cl15 0.00041 -0.00122 -0.00105
Cl16 0.00025 0.00017 -0.00028
Cl17 0.00101 -0.00326 0.00124
Cl18 -0.00019 -0.00046 -0.00029
Cl19 0.00054 -0.00200 -0.00066
Cl20 -0.00083 -0.00084 0.00033
Cl21 0.00035 0.00120 0.00027
Cl22 0.00081 0.00091 -0.00031
Cl23 0.00033 0.00023 -0.00142
Cl24 0.00032 0.00032 -0.00009
Cl25 -0.00195 0.00057 0.00052
Cl26 0.01610 0.00139 -0.00284
Cl27 -0.00086 0.00027 0.00010
Cl28 0.00005 -0.00025 0.00062
Cl29 0.00019 0.00028 -0.00042
Cl30 -0.00275 -0.00069 -0.00047
Cl31 0.00326 -0.00262 -0.00036
Cl32 0.00027 -0.00091 0.00005
Cl33 0.00105 -0.00236 0.00169
Cl34 -0.00036 -0.00026 -0.00055
Cl35 -0.00160 -0.00146 -0.00138
Cl36 0.00011 0.00033 0.00075
Ca1 -0.00126 0.00110 0.00014
Ca2 -0.00012 -0.00078 0.00055
Ca3 -0.00019 0.00983 -0.00022
Ca4 0.00054 0.00921 0.00022
Rb1 -0.00323 -0.00050 -0.00142
Rb2 -0.00033 0.00104 -0.00015
Rb3 -0.00169 -0.00147 -0.00018
Rb4 0.00249 0.00153 -0.00227
Rb5 0.00115 -0.00006 0.00159
Rb6 0.00319 0.00053 0.00147
Rb7 0.00263 0.00226 -0.00327
Rb8 -0.00076 -0.00006 -0.00006
Rb9 0.00217 0.00188 0.00284
Rb10 -0.00305 0.00067 -0.00193
Rb11 -0.00095 -0.00109 -0.00026
Rb12 -0.00236 0.00003 0.00085
Sr1 -0.04310 -0.09408 -0.00118
Sr2 0.00000 -0.00123 0.00051
Sr3 0.00094 -0.00059 0.00157
Sr4 -0.00023 0.00151 -0.00141
Cd1 0.00015 -0.00120 0.00182
Cd2 0.00057 -0.00084 0.00102
Cd3 0.00917 0.00117 0.00093
Cd4 0.00062 0.00170 0.00029

Sr1 moved by -0.00644 -0.01355 0.00000
Cl1 -0.00029 0.00014 0.00090
Cl2 -0.00147 -0.03655 -0.00004
Cl3 -0.00009 -0.00102 -0.00066
Cl4 -0.00033 -0.00065 -0.00014
Cl5 -0.00101 0.00031 -0.00026
Cl6 -0.00004 -0.00105 0.00081
Cl7 -0.00146 -0.00097 -0.00468
Cl8 -0.01584 -0.00076 0.00559
Cl9 -0.00175 -0.00205 -0.00332
Cl10 -0.00078 0.00099 0.00032
Cl11 -0.00094 -0.00014 -0.00104
Cl12 -0.00048 -0.03631 0.00126
Cl13 0.00352 0.00295 0.00064
Cl14 0.00125 -0.00003 -0.00044
Cl15 -0.00030 0.00168 0.00206
Cl16 0.00023 0.00044 0.00010
Cl17 0.00176 0.00006 -0.00156
Cl18 0.00068 0.00089 -0.00033
Cl19 0.00078 -0.00169 -0.00049
Cl20 0.00161 0.00056 0.00082
Cl21 0.00064 0.00164 0.00001
Cl22 0.00075 0.00067 0.00000
Cl23 0.00061 -0.00003 -0.00113
Cl24 -0.00077 -0.00065 -0.00101
Cl25 0.00065 -0.00034 0.00122
Cl26 -0.01387 -0.00153 0.00501
Cl27 0.00137 -0.00043 0.00081
Cl28 0.00036 0.00010 0.00079
Cl29 0.00038 0.00045 -0.00060
Cl30 -0.00022 0.00070 -0.00003
Cl31 -0.00373 0.00250 -0.00033
Cl32 -0.00044 -0.00049 -0.00006
Cl33 0.00018 0.00093 -0.00136
Cl34 -0.00035 -0.00009 -0.00091
Cl35 -0.00066 0.00205 0.00161
Cl36 -0.00053 0.00062 0.00084
Ca1 -0.00091 0.00046 0.00167
Ca2 0.00102 0.00033 -0.00123
Ca3 -0.00044 -0.00961 -0.00028
Ca4 0.00059 -0.01035 -0.00032
Rb1 0.00152 -0.00008 0.00192
Rb2 -0.00041 0.00107 -0.00032
Rb3 0.00191 -0.00023 -0.00197
Rb4 -0.00270 -0.00201 0.00389
Rb5 0.00110 -0.00008 0.00143
Rb6 -0.00272 -0.00339 -0.00484
Rb7 -0.00325 -0.00174 0.00311
Rb8 -0.00067 -0.00005 -0.00001
Rb9 -0.00373 -0.00120 -0.00339
Rb10 0.00067 0.00146 0.00081
Rb11 -0.00087 -0.00107 -0.00024
Rb12 0.00268 0.00073 -0.00191
Sr1 0.04345 0.09360 0.00023
Sr2 -0.00092 -0.00067 0.00049
Sr3 0.00139 -0.00164 0.00002
Sr4 -0.00064 0.00076 0.00041
Cd1 0.00160 -0.00026 -0.00066
Cd2 0.00009 -0.00188 -0.00062
Cd3 -0.00800 0.00083 -0.00263
Cd4 -0.00019 0.00207 0.00000

Sr1 moved by 0.00473 0.00003 0.01423
Cl1 0.00017 -0.00188 -0.00142
Cl2 0.00111 0.00094 0.00324
Cl3 0.00047 0.00198 -0.00228
Cl4 -0.00030 -0.00049 -0.00308
Cl5 0.00158 0.00061 -0.00091
Cl6 -0.00211 -0.00090 -0.00175
Cl7 0.01323 0.00117 0.03955
Cl8 0.00100 0.00079 0.00164
Cl9 0.01352 -0.00071 0.04566
Cl10 -0.00030 -0.00178 -0.00177
Cl11 -0.00040 0.00245 -0.00255
Cl12 0.00128 -0.00027 0.00369
Cl13 0.00014 -0.00021 0.00153
Cl14 0.00109 -0.00017 -0.00108
Cl15 -0.00014 0.00027 0.00157
Cl16 0.00015 0.00001 -0.00188
Cl17 0.00113 -0.00171 0.00061
Cl18 0.00026 -0.00005 -0.00060
Cl19 0.00056 -0.00216 -0.00125
Cl20 0.00000 -0.00034 0.00178
Cl21 0.00038 0.00185 -0.00040
Cl22 0.00106 0.00074 -0.00334
Cl23 -0.00147 0.00005 -0.00330
Cl24 0.00267 -0.00011 -0.00162
Cl25 -0.00245 0.00013 0.00260
Cl26 0.00621 -0.00009 0.00237
Cl27 -0.00113 -0.00010 0.00136
Cl28 0.00006 -0.00031 0.00011
Cl29 0.00016 0.00067 -0.00123
Cl30 -0.00193 0.00017 0.00094
Cl31 -0.00016 0.00016 0.00052
Cl32 -0.00009 -0.00045 -0.00038
Cl33 0.00085 -0.00054 0.00114
Cl34 -0.00039 0.00009 -0.00228
Cl35 -0.00089 0.00010 0.00085
Cl36 -0.00011 0.00044 0.00027
Ca1 -0.00112 -0.00018 0.00196
Ca2 -0.00208 -0.00020 0.01098
Ca3 -0.00031 0.00011 -0.00211
Ca4 0.00070 -0.00062 -0.00186
Rb1 0.00176 -0.00404 0.00038
Rb2 -0.00001 0.00099 0.00152
Rb3 -0.00126 0.00027 -0.00159
Rb4 -0.00191 -0.00178 0.00042
Rb5 0.00148 -0.00003 0.00313
Rb6 0.00275 0.00236 -0.00153
Rb7 -0.00192 -0.00104 -0.00094
Rb8 -0.00112 -0.00003 0.00135
Rb9 0.00190 0.00415 0.00021
Rb10 0.00147 -0.00258 -0.00025
Rb11 -0.00132 -0.00107 0.00121
Rb12 -0.00166 0.00191 -0.00120
Sr1 -0.03428 0.00028 -0.10614
Sr2 -0.00004 -0.00098 0.00233
Sr3 0.00118 -0.00026 0.00204
Sr4 -0.00043 0.00012 0.00042
Cd1 -0.00171 -0.00044 0.01211
Cd2 0.00028 -0.00018 0.00101
Cd3 0.00197 0.00100 -0.00418
Cd4 0.00045 0.00189 0.00237

Sr1 moved by -0.00473 -0.00003 -0.01423
Cl1 -0.00047 0.00218 0.00225
Cl2 -0.00059 -0.00079 -0.00284
Cl3 -0.00027 -0.00280 0.00147
Cl4 -0.00035 -0.00059 0.00286
Cl5 -0.00343 0.00075 0.00125
Cl6 0.00153 -0.00093 0.00292
Cl7 -0.01305 0.00063 -0.04295
Cl8 -0.00174 0.00085 -0.00178
Cl9 -0.01271 0.00048 -0.04160
Cl10 -0.00107 0.00374 0.00146
Cl11 -0.00105 -0.00188 0.00100
Cl12 -0.00034 0.00136 -0.00254
Cl13 0.00002 0.00021 -0.00030
Cl14 0.00095 -0.00021 0.00019
Cl15 0.00026 0.00017 -0.00060
Cl16 0.00033 0.00060 0.00170
Cl17 0.00164 -0.00150 -0.00089
Cl18 0.00023 0.00049 -0.00004
Cl19 0.00076 -0.00153 0.00011
Cl20 0.00078 0.00004 -0.00063
Cl21 0.00062 0.00098 0.00067
Cl22 0.00050 0.00084 0.00303
Cl23 0.00239 0.00015 0.00074
Cl24 -0.00316 -0.00022 0.00053
Cl25 0.00118 0.00011 -0.00089
Cl26 -0.00447 0.00009 -0.00014
Cl27 0.00163 -0.00007 -0.00043
Cl28 0.00035 0.00018 0.00129
Cl29 0.00040 0.00007 0.00022
Cl30 -0.00105 -0.00016 -0.00144
Cl31 -0.00032 -0.00027 -0.00120
Cl32 -0.00008 -0.00095 0.00038
Cl33 0.00037 -0.00088 -0.00084
Cl34 -0.00032 -0.00044 0.00083
Cl35 -0.00136 0.00051 -0.00060
Cl36 -0.00031 0.00051 0.00131
Ca1 -0.00104 0.00174 -0.00017
Ca2 0.00297 -0.00026 -0.01155
Ca3 -0.00033 0.00020 0.00161
Ca4 0.00043 -0.00061 0.00176
Rb1 -0.00349 0.00352 0.00014
Rb2 -0.00073 0.00113 -0.00199
Rb3 0.00147 -0.00195 -0.00059
Rb4 0.00171 0.00130 0.00114
Rb5 0.00077 -0.00012 -0.00011
Rb6 -0.00228 -0.00525 -0.00179
Rb7 0.00127 0.00156 0.00085
Rb8 -0.00030 -0.00007 -0.00142
Rb9 -0.00345 -0.00342 -0.00080
Rb10 -0.00382 0.00464 -0.00089
Rb11 -0.00050 -0.00109 -0.00170
Rb12 0.00197 -0.00118 0.00018
Sr1 0.03468 -0.00045 0.10527
Sr2 -0.00088 -0.00092 -0.00133
Sr3 0.00115 -0.00196 -0.00047
Sr4 -0.00044 0.00216 -0.00140
Cd1 0.00346 -0.00101 -0.01105
Cd2 0.00038 -0.00255 -0.00059
Cd3 -0.00078 0.00100 0.00249
Cd4 -0.00002 0.00188 -0.00209

Sr2 moved by 0.01500 0.00000 0.00000
Cl1 0.00022 0.00064 0.00016
Cl2 -0.00004 0.00019 0.00024
Cl3 -0.00300 -0.00040 -0.00095
Cl4 -0.00291 -0.00056 -0.00094
Cl5 -0.00130 0.00068 -0.00017
Cl6 0.03712 -0.00239 -0.01314
Cl7 -0.00258 0.00093 -0.00093
Cl8 -0.00107 0.00082 -0.00050
Cl9 0.00009 -0.00009 0.00002
Cl10 -0.00333 0.00086 -0.00061
Cl11 -0.00044 -0.00019 -0.00103
Cl12 0.00019 0.00044 0.00060
Cl13 0.00006 0.00043 0.00070
Cl14 0.00103 -0.00062 -0.00038
Cl15 0.00001 -0.00005 0.00059
Cl16 0.00019 0.00058 -0.00011
Cl17 0.00139 -0.00166 -0.00024
Cl18 0.00041 0.00054 -0.00037
Cl19 0.00037 -0.00179 -0.00057
Cl20 0.00079 -0.00081 0.00036
Cl21 0.00235 0.00128 0.00018
Cl22 0.00521 0.00116 0.00935
Cl23 0.00071 0.00011 -0.00030
Cl24 0.03454 0.00025 -0.00984
Cl25 0.00344 -0.00010 0.00997
Cl26 0.00223 0.00000 0.00217
Cl27 0.00028 -0.00008 0.00052
Cl28 0.00222 0.00050 0.00078
Cl29 0.00000 0.00030 -0.00052
Cl30 -0.00116 0.00062 -0.00051
Cl31 -0.00024 -0.00013 -0.00034
Cl32 -0.00008 -0.00065 -0.00002
Cl33 0.00065 -0.00101 0.00022
Cl34 -0.00034 0.00010 -0.00076
Cl35 -0.00113 0.00037 0.00004
Cl36 -0.00007 0.00019 0.00072
Ca1 -0.00105 0.00098 0.00090
Ca2 -0.00088 -0.00022 0.00193
Ca3 -0.00035 0.00037 -0.00034
Ca4 0.00059 -0.00083 -0.00012
Rb1 0.00018 0.00210 0.00200
Rb2 0.00014 0.00383 -0.00249
Rb3 0.00018 -0.00081 -0.00088
Rb4 -0.00001 -0.00026 0.00097
Rb5 0.00139 -0.00267 -0.00045
Rb6 0.00120 -0.00380 0.00001
Rb7 0.00007 -0.00271 -0.00256
Rb8 0.00043 -0.00233 0.00189
Rb9 -0.00088 0.00035 -0.00034
Rb10 -0.00128 0.00105 -0.00062
Rb11 0.00010 0.00111 0.00145
Rb12 0.00070 0.00326 -0.00261
Sr1 0.00127 -0.00014 -0.00035
Sr2 -0.10045 -0.00064 -0.00058
Sr3 0.00115 -0.00134 0.00078
Sr4 -0.00023 0.00123 -0.00045
Cd1 0.02141 -0.00054 0.00494
Cd2 0.00045 -0.00133 0.00027
Cd3 -0.00104 0.00099 0.00179
Cd4 0.00112 0.00189 0.00041

Sr2 moved by -0.01500 0.00000 0.00000
Cl1 -0.00051 -0.00031 0.00067
Cl2 0.00058 0.00024 0.00017
Cl3 0.00320 -0.00043 0.00013
Cl4 0.00228 -0.00052 0.00072
Cl5 -0.00058 0.00068 0.00051
Cl6 -0.03493 0.00042 0.01339
Cl7 0.00353 0.00091 0.00071
Cl8 0.00009 0.00082 0.00045
Cl9 -0.00005 -0.00009 0.00076
Cl10 0.00197 0.00111 0.00029
Cl11 -0.00102 0.00074 -0.00051
Cl12 0.00076 0.00037 0.00057
Cl13 0.00010 -0.00043 0.00053
Cl14 0.00101 0.00024 -0.00051
Cl15 0.00011 0.00051 0.00041
Cl16 0.00029 0.00004 -0.00008
Cl17 0.00139 -0.00154 -0.00007
Cl18 0.00007 -0.00010 -0.00026
Cl19 0.00096 -0.00191 -0.00057
Cl20 -0.00001 0.00051 0.00080
Cl21 -0.00136 0.00127 0.00010
Cl22 -0.00350 0.00042 -0.00959
Cl23 0.00023 0.00010 -0.00225
Cl24 -0.03790 -0.00065 0.00938
Cl25 -0.00488 0.00033 -0.00824
Cl26 -0.00029 -0.00001 0.00004
Cl27 0.00025 -0.00008 0.00038
Cl28 -0.00180 -0.00031 0.00062
Cl29 0.00057 0.00044 -0.00050
Cl30 -0.00182 -0.00061 0.00002
Cl31 -0.00024 0.00001 -0.00035
Cl32 -0.00009 -0.00075 0.00001
Cl33 0.00057 -0.00042 0.00010
Cl34 -0.00038 -0.00046 -0.00071
Cl35 -0.00112 0.00024 0.00020
Cl36 -0.00035 0.00076 0.00086
Ca1 -0.00112 0.00058 0.00089
Ca2 0.00176 -0.00023 -0.00254
Ca3 -0.00029 -0.00010 -0.00016
Ca4 0.00055 -0.00036 0.00002
Rb1 -0.00190 -0.00264 -0.00147
Rb2 -0.00090 -0.00168 0.00201
Rb3 0.00004 -0.00087 -0.00128
Rb4 -0.00018 -0.00021 0.00062
Rb5 0.00085 0.00250 0.00346
Rb6 -0.00072 0.00093 -0.00332
Rb7 -0.00070 0.00326 0.00246
Rb8 -0.00184 0.00225 -0.00198
Rb9 -0.00070 0.00034 -0.00025
Rb10 -0.00110 0.00105 -0.00051
Rb11 -0.00192 -0.00329 -0.00196
Rb12 -0.00038 -0.00256 0.00158
Sr1 -0.00089 -0.00014 -0.00052
Sr2 0.09967 -0.00109 0.00183
Sr3 0.00118 -0.00089 0.00080
Sr4 -0.00064 0.00110 -0.00053
Cd1 -0.01965 -0.00092 -0.00384
Cd2 0.00021 -0.00146 0.00015
Cd3 0.00224 0.00101 -0.00353
Cd4 -0.00068 0.00188 -0.00013

Sr2 moved by 0.00644 0.01355 0.00000
Cl1 0.00003 0.00071 0.00067
Cl2 0.00016 0.00006 0.00010
Cl3 -0.00128 -0.00092 -0.00064
Cl4 -0.00142 -0.00018 -0.00057
Cl5 -0.00114 0.00081 -0.00004
Cl6 0.01373 0.00023 -0.00457
Cl7 -0.00081 0.00138 -0.00034
Cl8 -0.00074 0.00095 -0.00023
Cl9 0.00006 0.00003 0.00018
Cl10 -0.00183 0.00049 -0.00035
Cl11 -0.00066 0.00015 -0.00125
Cl12 0.00039 0.00017 0.00067
Cl13 0.00046 -0.00032 0.00061
Cl14 0.00068 -0.00080 -0.00039
Cl15 -0.00035 -0.00164 -0.00121
Cl16 0.00066 -0.00130 0.00163
Cl17 0.00139 -0.00174 -0.00042
Cl18 0.00401 -0.00229 -0.00051
Cl19 0.00052 -0.00188 -0.00047
Cl20 0.00051 -0.00003 0.00006
Cl21 0.00131 0.04078 -0.00014
Cl22 0.00317 0.00312 0.00563
Cl23 0.00063 0.00049 -0.00091
Cl24 0.01611 0.00200 -0.00477
Cl25 0.00080 0.00196 0.00367
Cl26 0.00150 0.00047 0.00160
Cl27 0.00027 0.00003 0.00044
Cl28 0.00156 0.03953 0.00130
Cl29 0.00014 0.00017 -0.00062
Cl30 -0.00129 0.00052 -0.00001
Cl31 -0.00052 -0.00026 -0.00038
Cl32 0.00015 -0.00082 -0.00002
Cl33 0.00026 -0.00242 0.00155
Cl34 0.00004 -0.00146 -0.00199
Cl35 -0.00113 0.00022 0.00030
Cl36 -0.00393 -0.00232 0.00106
Ca1 -0.00085 0.00127 0.00158
Ca2 -0.00020 -0.00077 0.00101
Ca3 -0.00056 0.00067 0.00070
Ca4 0.00034 -0.00025 -0.00087
Rb1 0.00222 0.00148 0.00341
Rb2 0.00215 0.00263 -0.00338
Rb3 0.00014 -0.00086 -0.00095
Rb4 -0.00005 -0.00022 0.00088
Rb5 -0.00110 -0.00047 0.00268
Rb6 -0.00181 -0.00143 -0.00328
Rb7 -0.00278 -0.00028 0.00149
Rb8 -0.00263 -0.00064 -0.00148
Rb9 -0.00083 0.00031 -0.00029
Rb10 -0.00123 0.00107 -0.00058
Rb11 0.00183 0.00062 0.00259
Rb12 0.00312 0.00256 -0.00359
Sr1 0.00066 -0.00043 -0.00044
Sr2 -0.04310 -0.10139 -0.00173
Sr3 0.00136 -0.00076 -0.00010
Sr4 -0.00041 0.01065 -0.00032
Cd1 0.00946 -0.00056 0.00234
Cd2 0.00032 0.00864 0.00015
Cd3 -0.00010 0.00051 0.00019
Cd4 0.00060 0.00170 0.00034

Sr2 moved by -0.00644 -0.01355 0.00000
Cl1 -0.00033 -0.00038 0.00017
Cl2 0.00037 0.00038 0.00030
Cl3 0.00147 0.00013 -0.00018
Cl4 0.00078 -0.00090 0.00033
Cl5 -0.00074 0.00054 0.00037
Cl6 -0.01409 -0.00220 0.00569
Cl7 0.00177 0.00046 0.00015
Cl8 -0.00025 0.00069 0.00018
Cl9 -0.00002 -0.00021 0.00060
Cl10 0.00047 0.00143 0.00003
Cl11 -0.00080 0.00039 -0.00029
Cl12 0.00056 0.00063 0.00049
Cl13 -0.00030 0.00031 0.00062
Cl14 0.00136 0.00042 -0.00049
Cl15 0.00047 0.00208 0.00221
Cl16 -0.00018 0.00191 -0.00182
Cl17 0.00138 -0.00146 0.00012
Cl18 -0.00353 0.00273 -0.00013
Cl19 0.00080 -0.00180 -0.00067
Cl20 0.00027 -0.00026 0.00109
Cl21 -0.00047 -0.03526 0.00041
Cl22 -0.00151 -0.00148 -0.00571
Cl23 0.00030 -0.00028 -0.00165
Cl24 -0.01694 -0.00219 0.00375
Cl25 -0.00219 -0.00175 -0.00216
Cl26 0.00044 -0.00048 0.00063
Cl27 0.00025 -0.00019 0.00046
Cl28 -0.00101 -0.04243 0.00004
Cl29 0.00042 0.00056 -0.00040
Cl30 -0.00168 -0.00051 -0.00048
Cl31 0.00005 0.00014 -0.00031
Cl32 -0.00032 -0.00058 0.00002
Cl33 0.00096 0.00101 -0.00124
Cl34 -0.00076 0.00111 0.00055
Cl35 -0.00112 0.00038 -0.00006
Cl36 0.00352 0.00327 0.00052
Ca1 -0.00131 0.00029 0.00021
Ca2 0.00108 0.00031 -0.00162
Ca3 -0.00008 -0.00040 -0.00119
Ca4 0.00080 -0.00094 0.00078
Rb1 -0.00391 -0.00203 -0.00285
Rb2 -0.00287 -0.00052 0.00288
Rb3 0.00008 -0.00083 -0.00120
Rb4 -0.00014 -0.00025 0.00070
Rb5 0.00336 0.00034 0.00033
Rb6 0.00231 -0.00139 -0.00004
Rb7 0.00212 0.00078 -0.00160
Rb8 0.00121 0.00051 0.00140
Rb9 -0.00075 0.00037 -0.00029
Rb10 -0.00115 0.00103 -0.00055
Rb11 -0.00367 -0.00278 -0.00312
Rb12 -0.00285 -0.00183 0.00258
Sr1 -0.00027 0.00014 -0.00045
Sr2 0.04236 0.09954 0.00281
Sr3 0.00096 -0.00147 0.00167
Sr4 -0.00044 -0.00845 -0.00067
Cd1 -0.00771 -0.00089 -0.00124
Cd2 0.00033 -0.01135 0.00027
Cd3 0.00129 0.00149 -0.00193
Cd4 -0.00017 0.00207 -0.00005

Sr2 moved by 0.00473 0.00003 0.01423
Cl1 0.00021 0.00226 -0.00139
Cl2 0.00014 -0.00009 -0.00036
Cl3 -0.00032 -0.00025 0.00079
Cl4 -0.00168 -0.00058 0.00073
Cl5 -0.00286 0.00072 -0.00183
Cl6 0.00095 -0.00095 0.00234
Cl7 -0.00135 0.00100 0.00163
Cl8 -0.00238 0.00082 -0.00236
Cl9 0.00031 -0.00009 -0.00279
Cl10 -0.00107 0.00076 0.00099
Cl11 -0.00045 -0.00177 -0.00253
Cl12 0.00034 0.00071 0.00003
Cl13 0.00007 0.00016 0.00032
Cl14 0.00103 -0.00039 -0.00082
Cl15 0.00025 0.00000 0.00165
Cl16 0.00047 0.00046 0.00087
Cl17 0.00139 -0.00188 -0.00176
Cl18 0.00028 0.00039 0.00058
Cl19 0.00057 -0.00154 -0.00129
Cl20 0.00076 -0.00269 -0.00117
Cl21 0.00113 0.00082 0.00277
Cl22 0.01310 0.00232 0.04070
Cl23 0.00295 0.00014 -0.00237
Cl24 0.00520 -0.00002 0.00075
Cl25 0.01231 -0.00070 0.04282
Cl26 0.00398 0.00005 0.00005
Cl27 0.00030 -0.00011 -0.00254
Cl28 0.00096 0.00118 0.00346
Cl29 0.00017 0.00008 -0.00120
Cl30 -0.00111 0.00244 -0.00198
Cl31 -0.00023 -0.00011 -0.00084
Cl32 -0.00007 -0.00070 -0.00062
Cl33 0.00040 -0.00080 0.00107
Cl34 -0.00058 -0.00009 -0.00014
Cl35 -0.00116 0.00058 -0.00143
Cl36 -0.00028 0.00024 0.00163
Ca1 -0.00115 0.00165 0.00206
Ca2 -0.00200 -0.00013 0.01082
Ca3 -0.00021 0.00123 0.00055
Ca4 0.00052 -0.00160 0.00080
Rb1 0.00175 0.00352 0.00058
Rb2 -0.00208 -0.00039 -0.00063
Rb3 0.00044 -0.00074 0.00066
Rb4 0.00028 -0.00030 0.00241
Rb5 -0.00052 0.00133 0.00116
Rb6 0.00266 -0.00508 -0.00164
Rb7 -0.00227 0.00198 -0.00075
Rb8 0.00210 -0.00380 0.00059
Rb9 -0.00120 0.00034 0.00109
Rb10 -0.00161 0.00102 0.00089
Rb11 0.00157 0.00242 -0.00002
Rb12 -0.00145 -0.00099 -0.00138
Sr1 0.00062 -0.00017 0.00138
Sr2 -0.03321 -0.00278 -0.10259
Sr3 0.00125 -0.00205 0.00186
Sr4 -0.00040 0.00126 -0.00241
Cd1 0.00219 -0.00070 -0.00278
Cd2 0.00056 -0.00122 -0.00156
Cd3 -0.00198 0.00096 0.01072
Cd4 0.00043 0.00186 0.00238

Sr2 moved by -0.00473 -0.00003 -0.01423
Cl1 -0.00051 -0.00195 0.00223
Cl2 0.00040 0.00052 0.00076
Cl3 0.00051 -0.00055 -0.00161
Cl4 0.00106 -0.00050 -0.00099
Cl5 0.00099 0.00063 0.00216
Cl6 -0.00178 -0.00087 -0.00107
Cl7 0.00229 0.00084 -0.00179
Cl8 0.00139 0.00082 0.00231
Cl9 -0.00027 -0.00009 0.00358
Cl10 -0.00029 0.00117 -0.00131
Cl11 -0.00101 0.00233 0.00101
Cl12 0.00061 0.00010 0.00114
Cl13 0.00009 -0.00016 0.00092
Cl14 0.00102 0.00001 -0.00008
Cl15 -0.00013 0.00044 -0.00064
Cl16 0.00001 0.00015 -0.00108
Cl17 0.00138 -0.00133 0.00145
Cl18 0.00021 0.00005 -0.00120
Cl19 0.00076 -0.00216 0.00014
Cl20 0.00002 0.00237 0.00231
Cl21 -0.00013 0.00172 -0.00249
Cl22 -0.01229 -0.00090 -0.04422
Cl23 -0.00204 0.00006 -0.00019
Cl24 -0.00544 -0.00031 -0.00185
Cl25 -0.01286 0.00087 -0.03791
Cl26 -0.00200 -0.00005 0.00216
Cl27 0.00022 -0.00005 0.00344
Cl28 -0.00055 -0.00099 -0.00204
Cl29 0.00039 0.00066 0.00018
Cl30 -0.00186 -0.00240 0.00147
Cl31 -0.00024 -0.00001 0.00016
Cl32 -0.00010 -0.00070 0.00061
Cl33 0.00082 -0.00063 -0.00073
Cl34 -0.00013 -0.00027 -0.00134
Cl35 -0.00109 0.00002 0.00166
Cl36 -0.00015 0.00071 -0.00005
Ca1 -0.00102 -0.00010 -0.00026
Ca2 0.00289 -0.00033 -0.01154
Ca3 -0.00042 -0.00094 -0.00106
Ca4 0.00062 0.00040 -0.00091
Rb1 -0.00344 -0.00403 -0.00008
Rb2 0.00135 0.00251 0.00018
Rb3 -0.00022 -0.00094 -0.00282
Rb4 -0.00047 -0.00018 -0.00083
Rb5 0.00278 -0.00148 0.00189
Rb6 -0.00214 0.00220 -0.00170
Rb7 0.00162 -0.00145 0.00060
Rb8 -0.00355 0.00373 -0.00065
Rb9 -0.00038 0.00035 -0.00168
Rb10 -0.00077 0.00108 -0.00202
Rb11 -0.00342 -0.00462 -0.00046
Rb12 0.00176 0.00172 0.00031
Sr1 -0.00023 -0.00011 -0.00227
Sr2 0.03230 0.00105 0.10356
Sr3 0.00107 -0.00017 -0.00026
Sr4 -0.00046 0.00104 0.00143
Cd1 -0.00043 -0.00075 0.00389
Cd2 0.00010 -0.00155 0.00198
Cd3 0.00317 0.00104 -0.01236
Cd4 0.00001 0.00191 -0.00208

Sr3 moved by 0.01500 0.00000 0.00000
Cl1 0.00254 0.00011 0.00047
Cl2 0.00061 0.00067 0.00048
Cl3 -0.00022 -0.00043 -0.00047
Cl4 -0.00027 -0.00078 -0.00011
Cl5 -0.00070 0.00040 0.00022
Cl6 -0.00032 -0.00044 0.00051
Cl7 0.00047 0.00099 -0.00003
Cl8 -0.00048 0.00037 -0.00010
Cl9 -0.00006 0.00021 0.00042
Cl10 -0.00028 0.00167 0.00003
Cl11 -0.00354 0.00020 -0.00027
Cl12 0.00016 0.00043 0.00057
Cl13 -0.00032 0.00001 0.00098
Cl14 0.04349 -0.00003 0.01410
Cl15 0.00008 0.00023 0.00034
Cl16 0.00495 0.00041 -0.00930
Cl17 -0.00127 -0.00157 0.00064
Cl18 -0.00036 0.00020 0.00017
Cl19 -0.00183 -0.00174 -0.00009
Cl20 0.00008 -0.00016 0.00053
Cl21 0.00089 0.00080 0.00040
Cl22 0.00071 0.00049 -0.00021
Cl23 0.00065 0.00040 -0.00124
Cl24 -0.00020 -0.00022 -0.00056
Cl25 -0.00066 0.00005 0.00094
Cl26 0.00101 0.00005 0.00110
Cl27 0.00025 0.00014 0.00050
Cl28 -0.00011 -0.00006 0.00066
Cl29 0.00268 0.00025 -0.00046
Cl30 -0.00110 -0.00053 -0.00004
Cl31 0.00019 -0.00007 -0.00163
Cl32 0.03871 -0.00078 0.01557
Cl33 0.00071 -0.00071 0.00045
Cl34 -0.00334 -0.00020 0.00018
Cl35 0.00453 0.00020 -0.01136
Cl36 0.00109 0.00045 -0.00051
Ca1 0.01905 0.00075 -0.00388
Ca2 0.00060 -0.00022 -0.00042
Ca3 0.00081 0.00014 -0.00032
Ca4 -0.00120 -0.00055 -0.00238
Rb1 -0.00096 -0.00027 0.00036
Rb2 0.00021 -0.00203 0.00198
Rb3 0.00078 0.00196 0.00085
Rb4 0.00091 0.00214 -0.00104
Rb5 0.00214 -0.00267 -0.00038
Rb6 0.00032 -0.00144 -0.00181
Rb7 -0.00024 0.00028 -0.00023
Rb8 0.00027 0.00232 -0.00169
Rb9 0.00018 -0.00195 -0.00196
Rb10 -0.00097 -0.00184 0.00153
Rb11 -0.00060 0.00200 0.00203
Rb12 0.00007 0.00037 -0.00041
Sr1 0.00018 -0.00038 -0.00042
Sr2 -0.00048 -0.00072 0.00060
Sr3 -0.11105 -0.00070 -0.00223
Sr4 0.00080 0.00113 -0.00054
Cd1 0.00090 -0.00099 0.00064
Cd2 -0.00155 -0.00142 -0.00246
Cd3 0.00061 0.00126 -0.00081
Cd4 0.00047 0.00179 0.00007

Sr3 moved by -0.01500 0.00000 0.00000
Cl1 -0.00285 0.00047 0.00037
Cl2 -0.00008 -0.00024 -0.00008
Cl3 0.00042 -0.00038 -0.00035
Cl4 -0.00037 -0.00030 -0.00011
Cl5 -0.00117 0.00096 0.00011
Cl6 -0.00025 -0.00139 0.00067
Cl7 0.00049 0.00085 -0.00017
Cl8 -0.00051 0.00127 0.00005
Cl9 0.00010 -0.00040 0.00036
Cl10 -0.00108 0.00029 -0.00035
Cl11 0.00208 0.00031 -0.00127
Cl12 0.00078 0.00037 0.00060
Cl13 0.00048 -0.00001 0.00025
Cl14 -0.03843 -0.00035 -0.01403
Cl15 0.00004 0.00021 0.00066
Cl16 -0.00433 0.00021 0.00911
Cl17 0.00404 -0.00164 -0.00092
Cl18 0.00084 0.00024 -0.00079
Cl19 0.00315 -0.00191 -0.00106
Cl20 0.00070 -0.00014 0.00063
Cl21 0.00011 0.00202 -0.00012
Cl22 0.00085 0.00108 -0.00010
Cl23 0.00027 -0.00020 -0.00132
Cl24 -0.00027 -0.00011 -0.00053
Cl25 -0.00064 0.00018 0.00082
Cl26 0.00095 -0.00006 0.00112
Cl27 0.00027 -0.00030 0.00039
Cl28 0.00052 -0.00008 0.00074
Cl29 -0.00211 0.00027 -0.00055
Cl30 -0.00188 0.00057 -0.00046
Cl31 -0.00067 -0.00005 0.00095
Cl32 -0.04178 -0.00063 -0.01668
Cl33 0.00051 -0.00072 -0.00014
Cl34 0.00263 -0.00015 -0.00167
Cl35 -0.00693 0.00041 0.01158
Cl36 -0.00150 0.00050 0.00208
Ca1 -0.02121 0.00081 0.00567
Ca2 0.00030 -0.00017 -0.00022
Ca3 -0.00146 0.00014 -0.00020
Ca4 0.00235 -0.00064 0.00230
Rb1 -0.00075 -0.00029 0.00015
Rb2 -0.00097 0.00412 -0.00243
Rb3 -0.00055 -0.00366 -0.00302
Rb4 -0.00112 -0.00260 0.00260
Rb5 0.00013 0.00254 0.00342
Rb6 0.00017 -0.00141 -0.00152
Rb7 -0.00041 0.00025 0.00012
Rb8 -0.00168 -0.00244 0.00163
Rb9 -0.00178 0.00262 0.00136
Rb10 -0.00140 0.00397 -0.00268
Rb11 -0.00124 -0.00414 -0.00250
Rb12 0.00024 0.00036 -0.00064
Sr1 0.00022 0.00010 -0.00046
Sr2 -0.00045 -0.00118 0.00040
Sr3 0.11327 -0.00156 0.00399
Sr4 -0.00165 0.00114 -0.00042
Cd1 0.00086 -0.00047 0.00046
Cd2 0.00218 -0.00131 0.00284
Cd3 0.00056 0.00074 -0.00089
Cd4 -0.00004 0.00192 0.00022

Sr3 moved by 0.00644 0.01355 0.00000
Cl1 0.00091 0.03357 0.00061
Cl2 0.00042 0.00055 -0.00005
Cl3 -0.00001 -0.00072 -0.00035
Cl4 -0.00066 -0.00216 -0.00201
Cl5 -0.00484 -0.00207 0.00030
Cl6 0.00014 -0.00117 0.00050
Cl7 0.00046 0.00085 -0.00020
Cl8 -0.00092 0.00025 -0.00001
Cl9 0.00036 -0.00154 -0.00100
Cl10 -0.00045 0.00163 -0.00045
Cl11 -0.00195 -0.00059 -0.00057
Cl12 0.00031 0.00032 0.00065
Cl13 -0.00008 0.00013 0.00076
Cl14 0.01882 0.00159 0.00567
Cl15 0.00007 0.00034 0.00044
Cl16 0.00232 0.00222 -0.00404
Cl17 0.00027 -0.00117 0.00013
Cl18 -0.00003 0.00033 -0.00009
Cl19 -0.00041 -0.00223 -0.00038
Cl20 0.00025 -0.00043 0.00050
Cl21 0.00064 0.00141 0.00063
Cl22 0.00036 -0.00103 0.00125
Cl23 0.00460 -0.00245 -0.00141
Cl24 -0.00055 -0.00035 -0.00062
Cl25 -0.00064 -0.00001 0.00107
Cl26 0.00133 -0.00012 0.00119
Cl27 0.00056 -0.00147 0.00225
Cl28 0.00009 -0.00020 0.00062
Cl29 0.00122 0.03058 -0.00122
Cl30 -0.00139 0.00001 0.00025
Cl31 -0.00007 0.00033 -0.00092
Cl32 0.01710 0.00113 0.00684
Cl33 0.00065 -0.00059 0.00028
Cl34 -0.00164 0.00032 -0.00029
Cl35 0.00122 0.00222 -0.00463
Cl36 0.00036 0.00089 0.00025
Ca1 0.00757 0.00045 -0.00116
Ca2 0.00053 0.00943 -0.00020
Ca3 0.00016 -0.00002 -0.00022
Ca4 -0.00016 -0.00116 -0.00096
Rb1 -0.00089 -0.00025 0.00029
Rb2 -0.00260 0.00060 -0.00142
Rb3 0.00251 0.00100 0.00145
Rb4 0.00259 0.00138 -0.00218
Rb5 -0.00092 -0.00034 0.00312
Rb6 0.00028 -0.00146 -0.00173
Rb7 -0.00029 0.00030 -0.00015
Rb8 0.00235 0.00187 -0.00302
Rb9 -0.00284 0.00014 0.00122
Rb10 -0.00348 0.00043 -0.00180
Rb11 0.00173 0.00100 0.00295
Rb12 0.00012 0.00033 -0.00048
Sr1 0.00038 0.00020 0.00031
Sr2 -0.00067 -0.00040 -0.00028
Sr3 -0.04659 -0.08573 -0.00010
Sr4 0.00010 0.00091 -0.00057
Cd1 0.00064 -0.00048 0.00155
Cd2 -0.00049 -0.00188 -0.00103
Cd3 0.00083 0.00147 -0.00175
Cd4 0.00032 0.01180 0.00018

Sr3 moved by -0.00644 -0.01355 0.00000
Cl1 -0.00105 -0.03570 0.00021
Cl2 0.00011 -0.00013 0.00046
Cl3 0.00021 -0.00010 -0.00047
Cl4 0.00002 0.00107 0.00178
Cl5 0.00298 0.00343 0.00004
Cl6 -0.00070 -0.00066 0.00068
Cl7 0.00050 0.00099 0.00000
Cl8 -0.00008 0.00139 -0.00004
Cl9 -0.00033 0.00137 0.00179
Cl10 -0.00091 0.00033 0.00013
Cl11 0.00048 0.00115 -0.00097
Cl12 0.00063 0.00049 0.00052
Cl13 0.00025 -0.00013 0.00047
Cl14 -0.01648 -0.00214 -0.00647
Cl15 0.00005 0.00011 0.00056
Cl16 -0.00174 -0.00156 0.00363
Cl17 0.00250 -0.00204 -0.00044
Cl18 0.00051 0.00011 -0.00054
Cl19 0.00174 -0.00148 -0.00077
Cl20 0.00053 0.00012 0.00066
Cl21 0.00035 0.00141 -0.00035
Cl22 0.00121 0.00261 -0.00158
Cl23 -0.00369 0.00265 -0.00115
Cl24 0.00009 0.00002 -0.00048
Cl25 -0.00066 0.00025 0.00069
Cl26 0.00063 0.00012 0.00104
Cl27 -0.00003 0.00129 -0.00134
Cl28 0.00031 0.00006 0.00078
Cl29 -0.00077 -0.02756 0.00014
Cl30 -0.00158 0.00003 -0.00074
Cl31 -0.00042 -0.00045 0.00023
Cl32 -0.01755 -0.00236 -0.00696
Cl33 0.00057 -0.00084 0.00004
Cl34 0.00093 -0.00068 -0.00117
Cl35 -0.00358 -0.00166 0.00511
Cl36 -0.00077 0.00006 0.00133
Ca1 -0.00973 0.00112 0.00296
Ca2 0.00037 -0.00995 -0.00045
Ca3 -0.00080 0.00029 -0.00028
Ca4 0.00131 -0.00004 0.00089
Rb1 -0.00082 -0.00030 0.00022
Rb2 0.00185 0.00154 0.00096
Rb3 -0.00231 -0.00268 -0.00364
Rb4 -0.00275 -0.00186 0.00372
Rb5 0.00316 0.00016 -0.00009
Rb6 0.00021 -0.00140 -0.00160
Rb7 -0.00035 0.00023 0.00003
Rb8 -0.00380 -0.00198 0.00298
Rb9 0.00126 0.00057 -0.00182
Rb10 0.00109 0.00165 0.00066
Rb11 -0.00353 -0.00316 -0.00340
Rb12 0.00019 0.00040 -0.00057
Sr1 0.00001 -0.00047 -0.00120
Sr2 -0.00025 -0.00150 0.00128
Sr3 0.04888 0.08374 0.00176
Sr4 -0.00096 0.00136 -0.00041
Cd1 0.00111 -0.00098 -0.00044
Cd2 0.00114 -0.00085 0.00140
Cd3 0.00034 0.00053 0.00004
Cd4 0.00010 -0.00801 0.00011

Sr3 moved by 0.00473 0.00003 0.01423
Cl1 0.00070 0.00069 0.00363
Cl2 0.00017 -0.00152 -0.00145
Cl3 0.00000 0.00010 -0.00097
Cl4 -0.00008 -0.00064 0.00127
Cl5 -0.00093 0.00069 0.00107
Cl6 -0.00030 -0.00089 0.00023
Cl7 0.00056 0.00066 -0.00187
Cl8 -0.00053 0.00079 -0.00047
Cl9 -0.00027 -0.00008 0.00116
Cl10 -0.00080 -0.00148 -0.00159
Cl11 -0.00209 0.00032 0.00081
Cl12 0.00041 0.00070 -0.00017
Cl13 0.00137 -0.00004 -0.00134
Cl14 0.02435 -0.00007 0.00990
Cl15 0.00001 0.00027 -0.00223
Cl16 -0.01016 0.00014 0.03488
Cl17 0.00150 -0.00163 0.00099
Cl18 0.00175 0.00026 -0.00237
Cl19 -0.00057 -0.00187 0.00096
Cl20 0.00030 -0.00060 -0.00013
Cl21 0.00037 0.00349 -0.00154
Cl22 0.00051 0.00075 0.00079
Cl23 0.00039 0.00014 -0.00033
Cl24 -0.00033 -0.00025 -0.00108
Cl25 -0.00058 0.00035 -0.00087
Cl26 0.00090 0.00008 0.00053
Cl27 0.00048 -0.00004 0.00149
Cl28 0.00012 -0.00036 0.00003
Cl29 0.00103 -0.00043 0.00257
Cl30 -0.00157 0.00212 -0.00175
Cl31 -0.00212 -0.00013 -0.00223
Cl32 0.02426 -0.00079 0.01201
Cl33 0.00036 -0.00077 -0.00288
Cl34 -0.00027 -0.00015 0.00104
Cl35 -0.01201 0.00053 0.03473
Cl36 -0.00233 0.00051 -0.00094
Ca1 0.01003 0.00076 -0.00603
Ca2 0.00046 -0.00020 -0.00218
Ca3 -0.00003 0.00017 0.00216
Ca4 0.00214 -0.00073 0.00970
Rb1 -0.00050 -0.00029 0.00172
Rb2 0.00149 -0.00228 0.00036
Rb3 0.00179 0.00211 -0.00040
Rb4 -0.00195 -0.00252 -0.00004
Rb5 -0.00075 0.00226 0.00044
Rb6 -0.00006 -0.00138 -0.00013
Rb7 -0.00063 0.00021 0.00160
Rb8 -0.00250 -0.00221 -0.00104
Rb9 -0.00264 0.00267 -0.00104
Rb10 0.00064 -0.00240 0.00046
Rb11 0.00103 0.00251 0.00058
Rb12 0.00050 0.00040 0.00100
Sr1 0.00022 0.00058 0.00082
Sr2 -0.00048 -0.00181 0.00159
Sr3 -0.03711 -0.00070 -0.10475
Sr4 -0.00014 0.00110 0.00159
Cd1 0.00098 0.00032 0.00130
Cd2 0.00181 -0.00116 0.01000
Cd3 0.00069 0.00008 0.00013
Cd4 0.00038 0.00163 -0.00174

Sr3 moved by -0.00473 -0.00003 -0.01423
Cl1 -0.00100 -0.00011 -0.00279
Cl2 0.00037 0.00196 0.00186
Cl3 0.00019 -0.00091 0.00016
Cl4 -0.00056 -0.00044 -0.00148
Cl5 -0.00095 0.00066 -0.00074
Cl6 -0.00026 -0.00094 0.00096
Cl7 0.00040 0.00118 0.00167
Cl8 -0.00047 0.00085 0.00041
Cl9 0.00030 -0.00010 -0.00039
Cl10 -0.00056 0.00342 0.00127
Cl11 0.00063 0.00022 -0.00235
Cl12 0.00053 0.00011 0.00134
Cl13 -0.00121 0.00004 0.00257
Cl14 -0.02144 -0.00031 -0.01079
Cl15 0.00011 0.00017 0.00322
Cl16 0.00992 0.00047 -0.03301
Cl17 0.00126 -0.00158 -0.00130
Cl18 -0.00127 0.00018 0.00175
Cl19 0.00189 -0.00181 -0.00210
Cl20 0.00048 0.00030 0.00128
Cl21 0.00062 -0.00065 0.00181
Cl22 0.00106 0.00082 -0.00109
Cl23 0.00054 0.00007 -0.00222
Cl24 -0.00014 -0.00008 -0.00002
Cl25 -0.00072 -0.00011 0.00262
Cl26 0.00105 -0.00008 0.00169
Cl27 0.00004 -0.00012 -0.00061
Cl28 0.00028 0.00022 0.00137
Cl29 -0.00046 0.00095 -0.00357
Cl30 -0.00141 -0.00210 0.00126
Cl31 0.00166 0.00001 0.00155
Cl32 -0.02546 -0.00061 -0.01210
Cl33 0.00086 -0.00066 0.00320
Cl34 -0.00043 -0.00020 -0.00248
Cl35 0.01056 0.00007 -0.03654
Cl36 0.00189 0.00043 0.00252
Ca1 -0.01220 0.00080 0.00782
Ca2 0.00043 -0.00022 0.00154
Ca3 -0.00062 0.00011 -0.00265
Ca4 -0.00099 -0.00047 -0.00984
Rb1 -0.00121 -0.00027 -0.00121
Rb2 -0.00222 0.00437 -0.00084
Rb3 -0.00158 -0.00381 -0.00175
Rb4 0.00176 0.00205 0.00164
Rb5 0.00300 -0.00241 0.00256
Rb6 0.00056 -0.00147 -0.00320
Rb7 -0.00002 0.00031 -0.00172
Rb8 0.00108 0.00210 0.00095
Rb9 0.00106 -0.00199 0.00047
Rb10 -0.00304 0.00454 -0.00158
Rb11 -0.00283 -0.00464 -0.00108
Rb12 -0.00019 0.00033 -0.00205
Sr1 0.00018 -0.00087 -0.00169
Sr2 -0.00045 -0.00010 -0.00060
Sr3 0.03953 -0.00156 0.10640
Sr4 -0.00071 0.00117 -0.00258
Cd1 0.00078 -0.00177 -0.00020
Cd2 -0.00117 -0.00157 -0.00956
Cd3 0.00048 0.00193 -0.00182
Cd4 0.00005 0.00209 0.00203

Sr4 moved by 0.01500 0.00000 0.00000
Cl1 -0.00046 0.00016 0.00040
Cl2 0.00069 -0.00028 0.00045
Cl3 0.00199 0.00026 -0.00050
Cl4 -0.00037 -0.00028 -0.00023
Cl5 -0.00095 0.00075 0.00017
Cl6 -0.00013 -0.00122 0.00063
Cl7 0.00042 0.00063 -0.00009
Cl8 -0.00048 0.00077 -0.00001
Cl9 0.00001 -0.00015 0.00047
Cl10 -0.00324 0.00107 0.00027
Cl11 -0.00036 -0.00022 -0.00051
Cl12 0.00016 0.00038 0.00058
Cl13 0.00062 -0.00004 -0.00055
Cl14 0.00171 -0.00019 -0.00173
Cl15 -0.00275 0.00022 0.00127
Cl16 -0.00268 0.00027 0.00075
Cl17 0.00146 -0.00159 0.00013
Cl18 0.03677 0.00118 0.01249
Cl19 0.00104 -0.00130 -0.00037
Cl20 0.00008 -0.00014 0.00054
Cl21 -0.00257 0.00141 0.00068
Cl22 0.00081 0.00106 -0.00021
Cl23 0.00047 -0.00026 -0.00136
Cl24 -0.00005 0.00012 -0.00047
Cl25 -0.00063 -0.00013 0.00088
Cl26 0.00097 0.00038 0.00105
Cl27 0.00026 -0.00002 0.00057
Cl28 0.00231 -0.00080 0.00060
Cl29 0.00001 0.00034 -0.00051
Cl30 -0.00119 0.00051 0.00000
Cl31 -0.00066 -0.00007 0.00005
Cl32 -0.00046 -0.00071 0.00044
Cl33 0.00544 -0.00117 -0.01005
Cl34 0.00479 0.00017 -0.01218
Cl35 -0.00103 0.00030 0.00042
Cl36 0.03363 -0.00028 0.01092
Ca1 -0.00291 0.00075 -0.00149
Ca2 0.00047 0.00000 -0.00028
Ca3 0.00076 0.00014 -0.00037
Ca4 -0.00107 -0.00060 -0.00242
Rb1 0.00032 0.00205 -0.00163
Rb2 -0.00001 0.00394 0.00205
Rb3 0.00019 -0.00086 -0.00126
Rb4 -0.00019 -0.00024 0.00086
Rb5 0.00207 0.00215 0.00001
Rb6 0.00050 0.00136 0.00035
Rb7 0.00024 -0.00250 0.00217
Rb8 0.00034 -0.00250 -0.00175
Rb9 -0.00089 0.00034 -0.00023
Rb10 -0.00111 0.00106 -0.00072
Rb11 -0.00045 -0.00388 0.00169
Rb12 0.00119 -0.00187 -0.00215
Sr1 0.00017 0.00010 -0.00043
Sr2 -0.00026 -0.00106 0.00046
Sr3 0.00239 -0.00111 0.00068
Sr4 -0.10014 0.00121 0.00380
Cd1 0.00100 -0.00066 0.00051
Cd2 0.02093 -0.00138 -0.00425
Cd3 0.00063 0.00075 -0.00085
Cd4 0.00019 0.00163 0.00021

Sr4 moved by -0.01500 0.00000 0.00000
Cl1 0.00016 0.00017 0.00044
Cl2 -0.00016 0.00071 -0.00004
Cl3 -0.00179 -0.00080 -0.00031
Cl4 -0.00027 -0.00081 -0.00001
Cl5 -0.00093 0.00060 0.00017
Cl6 -0.00044 -0.00061 0.00055
Cl7 0.00054 0.00120 -0.00010
Cl8 -0.00051 0.00087 -0.00004
Cl9 0.00002 -0.00003 0.00032
Cl10 0.00187 0.00086 -0.00059
Cl11 -0.00110 0.00077 -0.00103
Cl12 0.00078 0.00042 0.00058
Cl13 -0.00045 0.00003 0.00178
Cl14 0.00032 -0.00019 0.00086
Cl15 0.00288 0.00022 -0.00029
Cl16 0.00315 0.00034 -0.00092
Cl17 0.00130 -0.00162 -0.00044
Cl18 -0.03354 -0.00065 -0.01225
Cl19 0.00028 -0.00240 -0.00078
Cl20 0.00071 -0.00016 0.00061
Cl21 0.00357 0.00145 -0.00040
Cl22 0.00076 0.00052 -0.00011
Cl23 0.00045 0.00047 -0.00120
Cl24 -0.00041 -0.00045 -0.00062
Cl25 -0.00066 0.00037 0.00087
Cl26 0.00098 -0.00039 0.00117
Cl27 0.00026 -0.00015 0.00034
Cl28 -0.00189 0.00035 0.00080
Cl29 0.00056 0.00039 -0.00050
Cl30 -0.00178 -0.00048 -0.00049
Cl31 0.00018 -0.00006 -0.00074
Cl32 0.00029 -0.00069 -0.00045
Cl33 -0.00408 -0.00025 0.01034
Cl34 -0.00565 -0.00052 0.01069
Cl35 -0.00123 0.00030 -0.00018
Cl36 -0.03687 0.00132 -0.01005
Ca1 0.00077 0.00081 0.00331
Ca2 0.00042 -0.00046 -0.00037
Ca3 -0.00139 0.00014 -0.00012
Ca4 0.00219 -0.00059 0.00229
Rb1 -0.00201 -0.00262 0.00216
Rb2 -0.00072 -0.00184 -0.00253
Rb3 0.00003 -0.00082 -0.00089
Rb4 0.00000 -0.00023 0.00072
Rb5 0.00016 -0.00229 0.00300
Rb6 -0.00001 -0.00418 -0.00366
Rb7 -0.00090 0.00300 -0.00227
Rb8 -0.00178 0.00238 0.00166
Rb9 -0.00069 0.00034 -0.00036
Rb10 -0.00128 0.00104 -0.00041
Rb11 -0.00136 0.00175 -0.00220
Rb12 -0.00086 0.00262 0.00111
Sr1 0.00022 -0.00038 -0.00046
Sr2 -0.00067 -0.00090 0.00053
Sr3 -0.00006 -0.00112 0.00089
Sr4 0.09934 0.00090 -0.00489
Cd1 0.00076 -0.00073 0.00059
Cd2 -0.02028 -0.00133 0.00467
Cd3 0.00055 0.00124 -0.00085
Cd4 0.00024 0.00214 0.00008

Sr4 moved by 0.00644 0.01355 0.00000
Cl1 -0.00030 0.00002 0.00031
Cl2 0.00042 0.00035 0.00069
Cl3 0.00133 0.03486 0.00000
Cl4 -0.00004 -0.00199 -0.00204
Cl5 -0.00055 0.00054 0.00008
Cl6 -0.00392 -0.00367 0.00052
Cl7 0.00001 -0.00093 0.00167
Cl8 -0.00080 0.00066 -0.00007
Cl9 0.00001 -0.00023 0.00061
Cl10 -0.00176 0.00063 0.00004
Cl11 -0.00062 0.00019 -0.00028
Cl12 0.00037 0.00021 0.00047
Cl13 0.00023 0.00043 0.00005
Cl14 0.00133 0.00033 -0.00097
Cl15 -0.00112 0.00061 0.00077
Cl16 -0.00100 0.00070 0.00037
Cl17 0.00142 -0.00148 -0.00008
Cl18 0.01674 0.00248 0.00546
Cl19 0.00086 -0.00136 -0.00093
Cl20 0.00028 -0.00030 0.00064
Cl21 -0.00082 0.00081 0.00039
Cl22 0.00109 -0.00062 0.00117
Cl23 0.00003 -0.00048 -0.00138
Cl24 0.00364 -0.00267 -0.00015
Cl25 -0.00095 -0.00133 -0.00047
Cl26 0.00137 -0.00022 0.00109
Cl27 0.00026 -0.00016 0.00035
Cl28 0.00055 0.04042 0.00131
Cl29 0.00012 0.00002 -0.00048
Cl30 -0.00131 0.00024 -0.00053
Cl31 -0.00037 0.00008 -0.00025
Cl32 -0.00025 -0.00058 0.00018
Cl33 0.00209 0.00130 -0.00235
Cl34 0.00227 0.00209 -0.00685
Cl35 -0.00109 0.00042 0.00017
Cl36 0.01356 0.00217 0.00502
Ca1 -0.00187 0.00018 -0.00020
Ca2 0.00067 0.00033 -0.00107
Ca3 0.00015 -0.00007 -0.00022
Ca4 -0.00004 -0.00115 -0.00061
Rb1 0.00202 0.00114 -0.00283
Rb2 0.00232 0.00296 0.00318
Rb3 0.00014 -0.00088 -0.00109
Rb4 -0.00014 -0.00021 0.00086
Rb5 0.00375 0.00176 -0.00127
Rb6 0.00292 0.00061 0.00137
Rb7 -0.00231 -0.00047 -0.00116
Rb8 -0.00282 -0.00037 0.00155
Rb9 -0.00083 0.00032 -0.00022
Rb10 -0.00115 0.00109 -0.00059
Rb11 -0.00332 -0.00138 -0.00150
Rb12 -0.00177 0.00021 0.00089
Sr1 -0.00004 0.00045 -0.00133
Sr2 -0.00032 0.00857 0.00055
Sr3 0.00168 -0.00133 0.00072
Sr4 -0.04310 -0.09678 -0.00152
Cd1 0.00096 0.00930 0.00056
Cd2 0.00919 -0.00127 -0.00177
Cd3 0.00040 0.00129 -0.00009
Cd4 0.00043 0.00218 0.00122

Sr4 moved by -0.00644 -0.01355 0.00000
Cl1 0.00000 0.00030 0.00053
Cl2 0.00012 0.00007 -0.00028
Cl3 -0.00102 -0.03831 -0.00088
Cl4 -0.00061 0.00092 0.00182
Cl5 -0.00132 0.00081 0.00026
Cl6 0.00335 0.00184 0.00067
Cl7 0.00094 0.00278 -0.00187
Cl8 -0.00019 0.00098 0.00001
Cl9 0.00002 0.00005 0.00017
Cl10 0.00039 0.00135 -0.00037
Cl11 -0.00084 0.00037 -0.00126
Cl12 0.00058 0.00060 0.00069
Cl13 -0.00007 -0.00043 0.00119
Cl14 0.00071 -0.00072 0.00008
Cl15 0.00124 -0.00016 0.00024
Cl16 0.00148 -0.00008 -0.00057
Cl17 0.00135 -0.00173 -0.00023
Cl18 -0.01589 -0.00219 -0.00598
Cl19 0.00046 -0.00234 -0.00021
Cl20 0.00050 -0.00001 0.00051
Cl21 0.00182 0.00200 -0.00012
Cl22 0.00048 0.00218 -0.00148
Cl23 0.00090 0.00068 -0.00118
Cl24 -0.00409 0.00235 -0.00095
Cl25 -0.00035 0.00156 0.00221
Cl26 0.00059 0.00022 0.00113
Cl27 0.00026 0.00000 0.00055
Cl28 -0.00034 -0.03793 0.00016
Cl29 0.00044 0.00072 -0.00054
Cl30 -0.00166 -0.00020 0.00004
Cl31 -0.00011 -0.00020 -0.00043
Cl32 0.00009 -0.00082 -0.00019
Cl33 -0.00077 -0.00271 0.00239
Cl34 -0.00310 -0.00252 0.00562
Cl35 -0.00116 0.00019 0.00007
Cl36 -0.01422 -0.00109 -0.00349
Ca1 -0.00028 0.00138 0.00203
Ca2 0.00022 -0.00079 0.00042
Ca3 -0.00079 0.00034 -0.00028
Ca4 0.00116 -0.00005 0.00047
Rb1 -0.00376 -0.00169 0.00338
Rb2 -0.00309 -0.00085 -0.00369
Rb3 0.00008 -0.00080 -0.00106
Rb4 -0.00005 -0.00027 0.00072
Rb5 -0.00148 -0.00190 0.00425
Rb6 -0.00240 -0.00345 -0.00466
Rb7 0.00167 0.00102 0.00105
Rb8 0.00140 0.00029 -0.00162
Rb9 -0.00075 0.00037 -0.00036
Rb10 -0.00123 0.00101 -0.00054
Rb11 0.00149 -0.00080 0.00100
Rb12 0.00207 0.00050 -0.00193
Sr1 0.00043 -0.00073 0.00046
Sr2 -0.00062 -0.01040 0.00045
Sr3 0.00065 -0.00090 0.00087
Sr4 0.04220 0.09909 0.00053
Cd1 0.00081 -0.01077 0.00055
Cd2 -0.00853 -0.00146 0.00219
Cd3 0.00078 0.00071 -0.00160
Cd4 0.00000 0.00159 -0.00094

Sr4 moved by 0.00473 0.00003 0.01423
Cl1 -0.00020 -0.00012 -0.00020
Cl2 0.00012 0.00206 -0.00138
Cl3 0.00060 0.00034 0.00222
Cl4 -0.00051 -0.00060 0.00088
Cl5 -0.00096 0.00066 -0.00033
Cl6 -0.00031 -0.00096 0.00151
Cl7 0.00020 0.00088 0.00103
Cl8 -0.00048 0.00078 -0.00057
Cl9 0.00005 0.00013 -0.00109
Cl10 -0.00190 0.00094 0.00127
Cl11 -0.00090 0.00205 -0.00226
Cl12 0.00041 0.00013 -0.00005
Cl13 -0.00189 0.00002 -0.00112
Cl14 -0.00094 -0.00014 -0.00223
Cl15 -0.00014 0.00018 0.00206
Cl16 0.00029 0.00036 0.00197
Cl17 0.00118 -0.00165 -0.00314
Cl18 0.02094 0.00077 0.00927
Cl19 0.00057 -0.00392 -0.00205
Cl20 0.00030 0.00031 -0.00012
Cl21 -0.00101 0.00145 0.00170
Cl22 0.00103 0.00085 0.00063
Cl23 0.00052 0.00001 -0.00172
Cl24 0.00003 -0.00025 0.00040
Cl25 -0.00045 0.00002 0.00159
Cl26 0.00090 0.00004 0.00068
Cl27 0.00026 -0.00032 -0.00149
Cl28 0.00074 0.00040 0.00350
Cl29 0.00026 0.00083 -0.00113
Cl30 -0.00159 -0.00193 -0.00175
Cl31 0.00111 -0.00002 -0.00223
Cl32 0.00109 -0.00068 -0.00200
Cl33 -0.01051 0.00106 0.03733
Cl34 -0.01166 -0.00104 0.03412
Cl35 -0.00141 0.00030 -0.00279
Cl36 0.01776 0.00013 0.00885
Ca1 0.00044 0.00088 0.01039
Ca2 0.00047 -0.00101 0.00064
Ca3 0.00004 0.00007 0.00173
Ca4 0.00212 -0.00039 0.00949
Rb1 -0.00292 -0.00264 -0.00039
Rb2 0.00166 0.00448 0.00067
Rb3 -0.00015 -0.00081 0.00046
Rb4 0.00024 -0.00023 0.00222
Rb5 -0.00059 -0.00226 0.00069
Rb6 0.00213 0.00183 -0.00089
Rb7 0.00166 -0.00286 0.00079
Rb8 -0.00265 0.00231 -0.00067
Rb9 -0.00046 0.00031 0.00107
Rb10 -0.00148 0.00106 0.00087
Rb11 0.00087 -0.00414 0.00025
Rb12 -0.00165 0.00252 -0.00146
Sr1 0.00011 -0.00099 0.00049
Sr2 -0.00036 -0.00081 -0.00145
Sr3 0.00149 -0.00117 0.00286
Sr4 -0.02786 -0.00211 -0.10328
Cd1 0.00073 -0.00036 -0.00123
Cd2 0.01192 -0.00133 -0.00616
Cd3 0.00064 0.00179 0.00032
Cd4 0.00012 0.00277 0.00117

Sr4 moved by -0.00473 -0.00003 -0.01423
Cl1 -0.00010 0.00045 0.00104
Cl2 0.00042 -0.00161 0.00178
Cl3 -0.00039 -0.00088 -0.00303
Cl4 -0.00013 -0.00048 -0.00113
Cl5 -0.00091 0.00070 0.00066
Cl6 -0.00026 -0.00087 -0.00032
Cl7 0.00076 0.00095 -0.00121
Cl8 -0.00052 0.00086 0.00051
Cl9 -0.00002 -0.00031 0.00187
Cl10 0.00053 0.00102 -0.00159
Cl11 -0.00056 -0.00151 0.00073
Cl12 0.00054 0.00067 0.00122
Cl13 0.00204 -0.00003 0.00234
Cl14 0.00300 -0.00024 0.00136
Cl15 0.00026 0.00026 -0.00104
Cl16 0.00018 0.00025 -0.00217
Cl17 0.00159 -0.00156 0.00284
Cl18 -0.01962 -0.00030 -0.00989
Cl19 0.00075 0.00025 0.00091
Cl20 0.00048 -0.00061 0.00128
Cl21 0.00200 0.00139 -0.00142
Cl22 0.00054 0.00072 -0.00096
Cl23 0.00041 0.00020 -0.00084
Cl24 -0.00049 -0.00008 -0.00149
Cl25 -0.00085 0.00022 0.00017
Cl26 0.00105 -0.00004 0.00154
Cl27 0.00027 0.00015 0.00240
Cl28 -0.00033 -0.00086 -0.00210
Cl29 0.00031 -0.00010 0.00010
Cl30 -0.00139 0.00195 0.00125
Cl31 -0.00158 -0.00010 0.00154
Cl32 -0.00126 -0.00072 0.00198
Cl33 0.01095 -0.00236 -0.03493
Cl34 0.01177 0.00074 -0.03762
Cl35 -0.00084 0.00030 0.00303
Cl36 -0.01887 0.00084 -0.00721
Ca1 -0.00259 0.00068 -0.00864
Ca2 0.00042 0.00056 -0.00128
Ca3 -0.00066 0.00021 -0.00224
Ca4 -0.00100 -0.00080 -0.00955
Rb1 0.00120 0.00208 0.00088
Rb2 -0.00242 -0.00240 -0.00114
Rb3 0.00037 -0.00087 -0.00262
Rb4 -0.00043 -0.00024 -0.00064
Rb5 0.00284 0.00212 0.00234
Rb6 -0.00161 -0.00465 -0.00244
Rb7 -0.00228 0.00335 -0.00091
Rb8 0.00123 -0.00242 0.00062
Rb9 -0.00112 0.00037 -0.00166
Rb10 -0.00090 0.00104 -0.00200
Rb11 -0.00271 0.00201 -0.00074
Rb12 0.00196 -0.00178 0.00039
Sr1 0.00028 0.00070 -0.00139
Sr2 -0.00057 -0.00113 0.00244
Sr3 0.00083 -0.00106 -0.00127
Sr4 0.02679 0.00418 0.10218
Cd1 0.00103 -0.00105 0.00234
Cd2 -0.01126 -0.00139 0.00658
Cd3 0.00054 0.00022 -0.00203
Cd4 0.00032 0.00099 -0.00086

Cd1 moved by 0.01500 0.00000 0.00000
Cl1 -0.00046 0.00020 0.00035
Cl2 0.00061 0.00073 0.00038
Cl3 0.00227 -0.00051 -0.00041
Cl4 0.00361 -0.00057 -0.00519
Cl5 -0.00179 0.00069 0.00061
Cl6 0.03874 -0.00074 0.01455
Cl7 0.00544 0.00071 -0.00969
Cl8 -0.00092 0.00083 0.00031
Cl9 0.00009 -0.00010 0.00085
Cl10 0.00138 0.00082 -0.00018
Cl11 -0.00101 0.00026 -0.00084
Cl12 0.00081 -0.00012 0.00079
Cl13 0.00011 -0.00041 0.00053
Cl14 0.00101 0.00026 -0.00055
Cl15 0.00010 0.00045 0.00051
Cl16 0.00033 0.00009 0.00004
Cl17 0.00139 -0.00168 -0.00012
Cl18 0.00051 0.00000 -0.00027
Cl19 0.00103 -0.00268 -0.00033
Cl20 0.00010 -0.00015 0.00051
Cl21 -0.00184 0.00142 0.00066
Cl22 -0.00209 0.00080 0.00039
Cl23 0.00177 0.00015 -0.00242
Cl24 0.03877 0.00083 0.01388
Cl25 -0.00283 0.00015 0.00157
Cl26 0.00109 -0.00001 -0.00014
Cl27 0.00027 -0.00009 0.00029
Cl28 -0.00254 -0.00006 0.00128
Cl29 0.00068 0.00121 -0.00022
Cl30 -0.00175 0.00002 -0.00026
Cl31 -0.00023 0.00000 -0.00036
Cl32 -0.00008 -0.00077 -0.00003
Cl33 0.00051 -0.00040 0.00017
Cl34 -0.00043 -0.00051 -0.00078
Cl35 -0.00113 0.00038 0.00016
Cl36 -0.00005 0.00067 0.00084
Ca1 -0.00109 0.00109 0.00104
Ca2 0.00141 -0.00025 -0.00023
Ca3 -0.00029 0.00041 -0.00016
Ca4 0.00057 -0.00085 0.00002
Rb1 -0.00015 -0.00202 -0.00092
Rb2 -0.00036 -0.00190 0.00195
Rb3 0.00021 -0.00082 -0.00124
Rb4 0.00001 -0.00025 0.00065
Rb5 0.00118 0.00296 0.00374
Rb6 0.00100 0.00056 -0.00310
Rb7 -0.00019 0.00288 0.00185
Rb8 0.00001 0.00186 -0.00152
Rb9 -0.00091 0.00033 -0.00020
Rb10 -0.00132 0.00105 -0.00046
Rb11 -0.00006 -0.00322 -0.00193
Rb12 0.00019 -0.00250 0.00145
Sr1 -0.00149 -0.00015 -0.00263
Sr2 0.02006 -0.00120 -0.00494
Sr3 0.00118 -0.00138 0.00089
Sr4 -0.00031 0.00113 -0.00069
Cd1 -0.10393 -0.00097 -0.00654
Cd2 0.00068 -0.00154 0.00007
Cd3 0.00166 0.00099 -0.00094
Cd4 -0.00152 0.00194 -0.00308

Cd1 moved by -0.01500 0.00000 0.00000
Cl1 0.00016 0.00012 0.00049
Cl2 -0.00007 -0.00029 0.00003
Cl3 -0.00207 -0.00051 -0.00041
Cl4 -0.00439 -0.00051 0.00495
Cl5 -0.00007 0.00066 -0.00028
Cl6 -0.04290 -0.00106 -0.01452
Cl7 -0.00433 0.00113 0.00958
Cl8 -0.00008 0.00081 -0.00037
Cl9 -0.00006 -0.00008 -0.00006
Cl10 -0.00276 0.00128 -0.00015
Cl11 -0.00045 0.00030 -0.00070
Cl12 0.00013 0.00092 0.00038
Cl13 0.00005 0.00041 0.00070
Cl14 0.00104 -0.00064 -0.00034
Cl15 0.00002 -0.00001 0.00049
Cl16 0.00015 0.00052 -0.00024
Cl17 0.00138 -0.00153 -0.00019
Cl18 -0.00002 0.00044 -0.00036
Cl19 0.00029 -0.00101 -0.00082
Cl20 0.00068 -0.00016 0.00064
Cl21 0.00283 0.00139 -0.00038
Cl22 0.00365 0.00077 -0.00068
Cl23 -0.00085 0.00006 -0.00012
Cl24 -0.03588 -0.00103 -0.01378
Cl25 0.00153 0.00008 0.00015
Cl26 0.00087 0.00000 0.00234
Cl27 0.00025 -0.00008 0.00061
Cl28 0.00295 -0.00005 0.00012
Cl29 -0.00012 -0.00048 -0.00081
Cl30 -0.00123 0.00001 -0.00024
Cl31 -0.00024 -0.00012 -0.00033
Cl32 -0.00009 -0.00063 0.00003
Cl33 0.00071 -0.00102 0.00015
Cl34 -0.00028 0.00017 -0.00068
Cl35 -0.00113 0.00023 0.00008
Cl36 -0.00037 0.00028 0.00074
Ca1 -0.00107 0.00046 0.00076
Ca2 -0.00052 -0.00021 -0.00043
Ca3 -0.00034 -0.00013 -0.00034
Ca4 0.00057 -0.00035 -0.00012
Rb1 -0.00154 0.00148 0.00144
Rb2 -0.00037 0.00404 -0.00243
Rb3 0.00002 -0.00086 -0.00092
Rb4 -0.00020 -0.00022 0.00093
Rb5 0.00108 -0.00313 -0.00073
Rb6 -0.00049 -0.00342 -0.00021
Rb7 -0.00047 -0.00234 -0.00196
Rb8 -0.00144 -0.00195 0.00144
Rb9 -0.00067 0.00036 -0.00039
Rb10 -0.00106 0.00105 -0.00067
Rb11 -0.00177 0.00104 0.00142
Rb12 0.00011 0.00321 -0.00249
Sr1 0.00186 -0.00013 0.00172
Sr2 -0.02099 -0.00070 0.00594
Sr3 0.00115 -0.00084 0.00070
Sr4 -0.00055 0.00109 -0.00029
Cd1 0.10591 -0.00061 0.00754
Cd2 -0.00003 -0.00111 0.00034
Cd3 -0.00047 0.00101 -0.00074
Cd4 0.00198 0.00184 0.00341

Cd1 moved by 0.00644 0.01355 0.00000
Cl1 -0.00027 -0.00003 0.00047
Cl2 0.00042 0.00050 -0.00009
Cl3 0.00098 0.02740 -0.00046
Cl4 0.00153 0.00128 -0.00287
Cl5 -0.00132 0.00078 0.00040
Cl6 0.01647 0.00079 0.00666
Cl7 0.00235 0.00285 -0.00363
Cl8 -0.00065 0.00091 0.00009
Cl9 0.00004 0.00001 0.00058
Cl10 -0.00009 0.01943 -0.00029
Cl11 -0.00081 0.00016 -0.00085
Cl12 0.00055 0.00047 0.00101
Cl13 -0.00029 -0.00051 0.00066
Cl14 0.00141 -0.00043 -0.00055
Cl15 0.00050 -0.00140 0.00283
Cl16 -0.00034 -0.00167 -0.00241
Cl17 0.00138 -0.00173 0.00012
Cl18 -0.00405 -0.00263 -0.00003
Cl19 0.00078 -0.00190 -0.00014
Cl20 0.00025 -0.00040 0.00052
Cl21 -0.00048 0.00067 0.00035
Cl22 -0.00046 0.00117 0.00016
Cl23 0.00107 0.00049 -0.00173
Cl24 0.01727 0.00174 0.00590
Cl25 -0.00159 0.00043 0.00108
Cl26 0.00099 0.00031 0.00055
Cl27 0.00027 0.00000 0.00041
Cl28 -0.00094 -0.00130 0.00091
Cl29 0.00053 0.00127 -0.00063
Cl30 -0.00163 -0.00003 -0.00021
Cl31 0.00008 -0.00016 -0.00029
Cl32 -0.00034 -0.00085 -0.00001
Cl33 0.00093 -0.00193 -0.00120
Cl34 -0.00085 -0.00179 0.00073
Cl35 -0.00113 0.00025 -0.00010
Cl36 0.00452 -0.00239 0.00038
Ca1 -0.00136 0.00126 0.00017
Ca2 0.00086 -0.00041 -0.00032
Ca3 -0.00005 0.00059 -0.00129
Ca4 0.00080 -0.00035 0.00064
Rb1 -0.00263 -0.00048 0.00156
Rb2 -0.00269 0.00038 -0.00141
Rb3 0.00015 -0.00080 -0.00118
Rb4 -0.00004 -0.00029 0.00072
Rb5 0.00342 0.00143 0.00443
Rb6 0.00247 -0.00047 -0.00417
Rb7 0.00162 0.00191 0.00235
Rb8 0.00200 0.00128 -0.00268
Rb9 -0.00084 0.00037 -0.00027
Rb10 -0.00125 0.00101 -0.00053
Rb11 -0.00278 -0.00179 0.00118
Rb12 -0.00210 -0.00076 -0.00156
Sr1 -0.00047 -0.00064 -0.00114
Sr2 0.00852 -0.00098 -0.00188
Sr3 0.00094 -0.00086 0.00190
Sr4 -0.00035 0.01120 -0.00028
Cd1 -0.04436 -0.06699 -0.00226
Cd2 0.00056 0.01106 -0.00001
Cd3 0.00103 0.00092 -0.00084
Cd4 -0.00055 0.00161 -0.00146

Cd1 moved by -0.00644 -0.01355 0.00000
Cl1 -0.00003 0.00036 0.00037
Cl2 0.00012 -0.00005 0.00049
Cl3 -0.00097 -0.02576 -0.00036
Cl4 -0.00225 -0.00241 0.00277
Cl5 -0.00054 0.00057 -0.00007
Cl6 -0.01744 -0.00237 -0.00561
Cl7 -0.00129 -0.00096 0.00325
Cl8 -0.00035 0.00073 -0.00014
Cl9 -0.00001 -0.00019 0.00021
Cl10 -0.00108 -0.01967 0.00003
Cl11 -0.00065 0.00038 -0.00068
Cl12 0.00040 0.00032 0.00015
Cl13 0.00045 0.00050 0.00057
Cl14 0.00063 0.00005 -0.00033
Cl15 -0.00039 0.00185 -0.00185
Cl16 0.00082 0.00229 0.00224
Cl17 0.00139 -0.00148 -0.00042
Cl18 0.00453 0.00306 -0.00061
Cl19 0.00054 -0.00177 -0.00101
Cl20 0.00053 0.00010 0.00063
Cl21 0.00146 0.00219 -0.00008
Cl22 0.00202 0.00041 -0.00048
Cl23 -0.00015 -0.00029 -0.00083
Cl24 -0.01722 -0.00230 -0.00681
Cl25 0.00029 -0.00020 0.00068
Cl26 0.00097 -0.00032 0.00167
Cl27 0.00026 -0.00017 0.00049
Cl28 0.00135 0.00114 0.00050
Cl29 0.00003 -0.00055 -0.00039
Cl30 -0.00134 0.00005 -0.00029
Cl31 -0.00055 0.00004 -0.00040
Cl32 0.00017 -0.00055 0.00001
Cl33 0.00030 0.00050 0.00150
Cl34 0.00014 0.00143 -0.00217
Cl35 -0.00113 0.00035 0.00033
Cl36 -0.00495 0.00333 0.00121
Ca1 -0.00081 0.00029 0.00161
Ca2 0.00003 -0.00005 -0.00032
Ca3 -0.00059 -0.00031 0.00081
Ca4 0.00034 -0.00084 -0.00073
Rb1 0.00092 -0.00009 -0.00104
Rb2 0.00194 0.00172 0.00093
Rb3 0.00007 -0.00089 -0.00098
Rb4 -0.00015 -0.00019 0.00086
Rb5 -0.00119 -0.00157 -0.00144
Rb6 -0.00199 -0.00237 0.00088
Rb7 -0.00226 -0.00140 -0.00244
Rb8 -0.00340 -0.00139 0.00258
Rb9 -0.00075 0.00031 -0.00032
Rb10 -0.00113 0.00109 -0.00060
Rb11 0.00096 -0.00035 -0.00168
Rb12 0.00241 0.00151 0.00052
Sr1 0.00085 0.00036 0.00022
Sr2 -0.00945 -0.00093 0.00287
Sr3 0.00140 -0.00136 -0.00033
Sr4 -0.00051 -0.00886 -0.00070
Cd1 0.04598 0.06526 0.00332
Cd2 0.00009 -0.01385 0.00043
Cd3 0.00015 0.00108 -0.00086
Cd4 0.00101 0.00216 0.00180

Cd1 moved by 0.00473 0.00003 0.01423
Cl1 -0.00019 0.00051 -0.00013
Cl2 0.00011 -0.00158 -0.00127
Cl3 0.00076 -0.00032 0.00237
Cl4 -0.00843 -0.00062 0.02315
Cl5 0.00140 0.00066 -0.00229
Cl6 0.02261 -0.00076 0.01072
Cl7 -0.01023 0.00154 0.03101
Cl8 0.00110 0.00080 -0.00191
Cl9 -0.00015 -0.00007 -0.00294
Cl10 -0.00006 0.00027 0.00253
Cl11 -0.00077 -0.00007 -0.00137
Cl12 0.00033 0.00219 -0.00093
Cl13 0.00006 -0.00003 0.00018
Cl14 0.00100 -0.00009 -0.00073
Cl15 0.00031 0.00022 0.00139
Cl16 0.00056 0.00034 0.00128
Cl17 0.00138 -0.00138 -0.00174
Cl18 0.00025 0.00026 0.00052
Cl19 0.00050 0.00067 -0.00222
Cl20 0.00032 -0.00046 -0.00017
Cl21 -0.00062 0.00131 0.00153
Cl22 0.00061 0.00084 0.00126
Cl23 -0.00187 0.00010 -0.00300
Cl24 0.02325 0.00043 0.00973
Cl25 -0.00024 0.00009 0.00178
Cl26 -0.00117 -0.00002 -0.00061
Cl27 0.00023 -0.00011 -0.00270
Cl28 -0.00111 0.00003 0.00222
Cl29 0.00007 -0.00213 -0.00224
Cl30 -0.00150 0.00034 -0.00100
Cl31 -0.00023 -0.00004 -0.00093
Cl32 -0.00008 -0.00071 -0.00055
Cl33 0.00037 -0.00070 0.00079
Cl34 -0.00058 -0.00020 0.00015
Cl35 -0.00116 0.00009 -0.00140
Cl36 -0.00035 0.00050 0.00168
Ca1 -0.00119 -0.00014 0.00182
Ca2 0.00043 -0.00017 0.00150
Ca3 -0.00023 -0.00062 0.00083
Ca4 0.00050 0.00013 0.00110
Rb1 -0.00251 0.00198 -0.00048
Rb2 0.00111 -0.00207 0.00014
Rb3 -0.00016 -0.00095 0.00059
Rb4 -0.00038 -0.00012 0.00238
Rb5 0.00274 0.00316 0.00206
Rb6 -0.00149 -0.00375 -0.00249
Rb7 0.00096 0.00289 0.00055
Rb8 -0.00248 -0.00212 -0.00132
Rb9 -0.00044 0.00028 0.00113
Rb10 -0.00086 0.00108 0.00096
Rb11 -0.00269 0.00107 -0.00165
Rb12 0.00168 -0.00271 0.00020
Sr1 0.00227 -0.00008 0.00961
Sr2 0.01018 -0.00113 -0.00594
Sr3 0.00126 -0.00020 0.00155
Sr4 -0.00043 0.00117 -0.00233
Cd1 -0.03882 -0.00070 -0.08647
Cd2 0.00056 -0.00164 -0.00141
Cd3 0.00081 0.00105 0.00177
Cd4 0.00266 0.00168 0.01169

Cd1 moved by -0.00473 -0.00003 -0.01423
Cl1 -0.00011 -0.00019 0.00096
Cl2 0.00042 0.00200 0.00167
Cl3 -0.00056 -0.00069 -0.00319
Cl4 0.00852 -0.00042 -0.02545
Cl5 -0.00328 0.00070 0.00262
Cl6 -0.02427 -0.00106 -0.00948
Cl7 0.01028 0.00036 -0.02904
Cl8 -0.00209 0.00084 0.00185
Cl9 0.00018 -0.00011 0.00372
Cl10 -0.00131 0.00184 -0.00287
Cl11 -0.00069 0.00063 -0.00017
Cl12 0.00061 -0.00138 0.00209
Cl13 0.00010 0.00002 0.00106
Cl14 0.00104 -0.00029 -0.00017
Cl15 -0.00019 0.00022 -0.00037
Cl16 -0.00008 0.00027 -0.00148
Cl17 0.00139 -0.00182 0.00144
Cl18 0.00024 0.00017 -0.00115
Cl19 0.00082 -0.00437 0.00108
Cl20 0.00046 0.00015 0.00133
Cl21 0.00161 0.00152 -0.00125
Cl22 0.00095 0.00074 -0.00159
Cl23 0.00281 0.00011 0.00045
Cl24 -0.02254 -0.00072 -0.01080
Cl25 -0.00105 0.00014 -0.00002
Cl26 0.00311 0.00001 0.00283
Cl27 0.00029 -0.00005 0.00360
Cl28 0.00152 -0.00016 -0.00082
Cl29 0.00050 0.00287 0.00123
Cl30 -0.00147 -0.00031 0.00050
Cl31 -0.00024 -0.00008 0.00024
Cl32 -0.00009 -0.00069 0.00054
Cl33 0.00085 -0.00072 -0.00046
Cl34 -0.00014 -0.00015 -0.00162
Cl35 -0.00109 0.00052 0.00163
Cl36 -0.00007 0.00044 -0.00010
Ca1 -0.00098 0.00170 -0.00001
Ca2 0.00046 -0.00028 -0.00214
Ca3 -0.00041 0.00089 -0.00134
Ca4 0.00064 -0.00133 -0.00121
Rb1 0.00080 -0.00252 0.00098
Rb2 -0.00187 0.00421 -0.00060
Rb3 0.00038 -0.00073 -0.00275
Rb4 0.00019 -0.00035 -0.00080
Rb5 -0.00051 -0.00333 0.00097
Rb6 0.00198 0.00089 -0.00085
Rb7 -0.00160 -0.00235 -0.00068
Rb8 0.00106 0.00203 0.00127
Rb9 -0.00114 0.00040 -0.00172
Rb10 -0.00153 0.00102 -0.00209
Rb11 0.00087 -0.00325 0.00117
Rb12 -0.00136 0.00342 -0.00126
Sr1 -0.00188 -0.00020 -0.01045
Sr2 -0.01111 -0.00077 0.00693
Sr3 0.00107 -0.00204 0.00004
Sr4 -0.00043 0.00107 0.00135
Cd1 0.04068 -0.00086 0.08742
Cd2 0.00010 -0.00103 0.00183
Cd3 0.00038 0.00095 -0.00347
Cd4 -0.00223 0.00209 -0.01144

Cd2 moved by 0.01500 0.00000 0.00000
Cl1 0.00021 -0.00036 0.00024
Cl2 -0.00007 0.00015 0.00026
Cl3 -0.00220 -0.00030 -0.00092
Cl4 -0.00027 -0.00076 -0.00011
Cl5 -0.00092 0.00062 0.00020
Cl6 -0.00005 -0.00069 0.00055
Cl7 0.00056 0.00115 -0.00024
Cl8 -0.00050 0.00089 -0.00001
Cl9 0.00002 -0.00016 0.00038
Cl10 0.00140 0.00101 -0.00014
Cl11 -0.00102 0.00022 -0.00073
Cl12 0.00088 -0.00013 0.00034
Cl13 0.00073 -0.00002 0.00197
Cl14 0.00141 -0.00018 0.00109
Cl15 0.00429 0.00026 0.00829
Cl16 0.00531 0.00060 0.01050
Cl17 0.00148 -0.00160 -0.00039
Cl18 0.03688 0.00056 -0.01426
Cl19 0.00037 -0.00180 -0.00050
Cl20 0.00076 0.00039 0.00040
Cl21 0.00275 0.00126 0.00015
Cl22 0.00070 0.00049 -0.00012
Cl23 0.00046 0.00047 -0.00118
Cl24 -0.00003 -0.00035 -0.00060
Cl25 -0.00073 0.00043 0.00088
Cl26 0.00098 -0.00039 0.00119
Cl27 0.00026 -0.00001 0.00042
Cl28 -0.00251 -0.00011 0.00011
Cl29 0.00061 0.00090 -0.00069
Cl30 -0.00175 0.00006 -0.00019
Cl31 -0.00073 -0.00007 -0.00069
Cl32 -0.00054 -0.00071 -0.00033
Cl33 -0.00211 -0.00071 -0.00057
Cl34 -0.00270 -0.00020 -0.00144
Cl35 -0.00101 0.00031 -0.00025
Cl36 0.03917 -0.00011 -0.01394
Ca1 0.00016 0.00078 0.00088
Ca2 0.00045 0.00004 -0.00043
Ca3 -0.00210 0.00007 0.00218
Ca4 0.00172 -0.00060 -0.00006
Rb1 -0.00010 -0.00219 0.00170
Rb2 -0.00025 -0.00163 -0.00211
Rb3 0.00020 -0.00084 -0.00096
Rb4 -0.00022 -0.00024 0.00065
Rb5 0.00185 -0.00204 0.00286
Rb6 0.00038 -0.00444 -0.00371
Rb7 -0.00047 0.00312 -0.00212
Rb8 -0.00001 0.00177 0.00113
Rb9 -0.00091 0.00035 -0.00043
Rb10 -0.00109 0.00105 -0.00046
Rb11 -0.00093 0.00185 -0.00222
Rb12 0.00098 0.00253 0.00111
Sr1 0.00022 0.00011 -0.00051
Sr2 -0.00035 -0.00099 0.00070
Sr3 -0.00071 -0.00113 0.00300
Sr4 0.02018 0.00115 0.00487
Cd1 0.00124 -0.00067 0.00068
Cd2 -0.10313 -0.00150 0.00445
Cd3 0.00058 0.00072 -0.00094
Cd4 0.00024 0.00160 0.00004

Cd2 moved by -0.01500 0.00000 0.00000
Cl1 -0.00051 0.00067 0.00059
Cl2 0.00060 0.00029 0.00015
Cl3 0.00240 -0.00048 0.00010
Cl4 -0.00037 -0.00032 -0.00013
Cl5 -0.00096 0.00073 0.00014
Cl6 -0.00052 -0.00113 0.00063
Cl7 0.00040 0.00070 0.00005
Cl8 -0.00049 0.00075 -0.00005
Cl9 0.00002 -0.00002 0.00041
Cl10 -0.00277 0.00080 -0.00018
Cl11 -0.00044 0.00032 -0.00081
Cl12 0.00006 0.00094 0.00083
Cl13 -0.00058 0.00001 -0.00075
Cl14 0.00064 -0.00020 -0.00196
Cl15 -0.00432 0.00018 -0.00725
Cl16 -0.00466 0.00002 -0.01080
Cl17 0.00129 -0.00161 0.00009
Cl18 -0.03982 -0.00021 0.01482
Cl19 0.00095 -0.00189 -0.00064
Cl20 0.00003 -0.00070 0.00075
Cl21 -0.00176 0.00177 0.00013
Cl22 0.00087 0.00107 -0.00020
Cl23 0.00047 -0.00027 -0.00138
Cl24 -0.00043 0.00003 -0.00049
Cl25 -0.00057 -0.00020 0.00088
Cl26 0.00098 0.00038 0.00103
Cl27 0.00026 -0.00015 0.00049
Cl28 0.00292 -0.00006 0.00129
Cl29 -0.00004 -0.00015 -0.00034
Cl30 -0.00122 -0.00004 -0.00030
Cl31 0.00027 -0.00005 0.00001
Cl32 0.00036 -0.00070 0.00032
Cl33 0.00333 -0.00072 0.00086
Cl34 0.00198 -0.00015 0.00002
Cl35 -0.00124 0.00030 0.00047
Cl36 -0.03619 0.00097 0.01433
Ca1 -0.00232 0.00078 0.00090
Ca2 0.00044 -0.00050 -0.00021
Ca3 0.00148 0.00020 -0.00271
Ca4 -0.00059 -0.00060 -0.00002
Rb1 -0.00162 0.00163 -0.00117
Rb2 -0.00050 0.00373 0.00163
Rb3 0.00002 -0.00084 -0.00120
Rb4 0.00003 -0.00023 0.00093
Rb5 0.00042 0.00190 0.00015
Rb6 0.00012 0.00161 0.00040
Rb7 -0.00017 -0.00262 0.00201
Rb8 -0.00140 -0.00189 -0.00121
Rb9 -0.00067 0.00033 -0.00016
Rb10 -0.00129 0.00105 -0.00067
Rb11 -0.00091 -0.00399 0.00171
Rb12 -0.00069 -0.00179 -0.00214
Sr1 0.00017 -0.00040 -0.00038
Sr2 -0.00058 -0.00086 0.00029
Sr3 0.00302 -0.00110 -0.00138
Sr4 -0.02104 0.00112 -0.00586
Cd1 0.00053 -0.00085 0.00043
Cd2 0.10381 -0.00109 -0.00396
Cd3 0.00060 0.00128 -0.00076
Cd4 0.00019 0.00217 0.00025

Cd2 moved by 0.00644 0.01355 0.00000
Cl1 -0.00001 -0.00001 -0.00002
Cl2 0.00010 -0.00003 0.00030
Cl3 -0.00088 -0.00111 -0.00063
Cl4 -0.00063 -0.00224 0.00242
Cl5 -0.00136 0.00054 0.00030
Cl6 0.00428 -0.00356 0.00078
Cl7 0.00112 -0.00084 -0.00255
Cl8 -0.00015 0.00073 0.00003
Cl9 0.00001 -0.00021 0.00017
Cl10 0.00031 0.01900 -0.00008
Cl11 -0.00083 0.00018 -0.00071
Cl12 0.00058 0.00056 0.00018
Cl13 0.00032 0.00038 0.00126
Cl14 0.00123 0.00019 0.00017
Cl15 0.00165 0.00227 0.00291
Cl16 0.00272 0.00245 0.00521
Cl17 0.00142 -0.00151 -0.00021
Cl18 0.01749 0.00229 -0.00678
Cl19 0.00056 -0.00221 -0.00054
Cl20 0.00057 0.00019 0.00088
Cl21 0.00127 0.02468 0.00016
Cl22 0.00043 -0.00070 -0.00153
Cl23 0.00092 -0.00005 -0.00116
Cl24 -0.00480 -0.00314 -0.00108
Cl25 -0.00035 -0.00109 0.00243
Cl26 0.00053 -0.00054 0.00109
Cl27 0.00026 -0.00014 0.00057
Cl28 -0.00099 -0.00132 0.00041
Cl29 0.00049 0.00091 -0.00022
Cl30 -0.00163 -0.00010 -0.00024
Cl31 -0.00043 0.00004 -0.00045
Cl32 -0.00031 -0.00061 -0.00017
Cl33 -0.00057 -0.00034 -0.00005
Cl34 -0.00137 0.00013 -0.00116
Cl35 -0.00107 0.00040 -0.00004
Cl36 0.01512 0.00186 -0.00502
Ca1 -0.00054 0.00071 0.00095
Ca2 0.00024 0.00026 0.00034
Ca3 -0.00105 -0.00024 0.00053
Ca4 0.00107 -0.00073 -0.00012
Rb1 -0.00280 -0.00059 -0.00108
Rb2 -0.00229 0.00050 0.00064
Rb3 0.00016 -0.00079 -0.00108
Rb4 -0.00015 -0.00028 0.00070
Rb5 -0.00046 -0.00083 0.00017
Rb6 -0.00192 -0.00260 -0.00071
Rb7 0.00181 0.00210 -0.00299
Rb8 0.00168 0.00132 0.00226
Rb9 -0.00085 0.00039 -0.00038
Rb10 -0.00115 0.00101 -0.00055
Rb11 0.00140 0.00033 -0.00300
Rb12 0.00266 0.00147 0.00227
Sr1 0.00044 0.00037 0.00058
Sr2 -0.00036 0.00896 0.00071
Sr3 0.00030 -0.00161 0.00197
Sr4 0.00839 0.00125 0.00184
Cd1 0.00084 0.01190 0.00036
Cd2 -0.04421 -0.06325 0.00276
Cd3 0.00085 0.00121 -0.00171
Cd4 -0.00006 0.00206 -0.00113

Cd2 moved by -0.00644 -0.01355 0.00000
Cl1 -0.00029 0.00032 0.00085
Cl2 0.00043 0.00046 0.00010
Cl3 0.00108 0.00028 -0.00019
Cl4 -0.00001 0.00115 -0.00263
Cl5 -0.00052 0.00082 0.00004
Cl6 -0.00484 0.00173 0.00041
Cl7 -0.00015 0.00267 0.00233
Cl8 -0.00085 0.00091 -0.00009
Cl9 0.00002 0.00003 0.00062
Cl10 -0.00180 -0.01497 -0.00029
Cl11 -0.00063 0.00038 -0.00082
Cl12 0.00036 0.00026 0.00099
Cl13 -0.00017 -0.00039 -0.00002
Cl14 0.00082 -0.00056 -0.00106
Cl15 -0.00162 -0.00187 -0.00209
Cl16 -0.00213 -0.00176 -0.00524
Cl17 0.00135 -0.00170 -0.00009
Cl18 -0.01749 -0.00162 0.00632
Cl19 0.00076 -0.00149 -0.00060
Cl20 0.00021 -0.00051 0.00028
Cl21 -0.00008 -0.02415 0.00013
Cl22 0.00114 0.00229 0.00123
Cl23 0.00001 0.00025 -0.00139
Cl24 0.00434 0.00281 -0.00002
Cl25 -0.00095 0.00133 -0.00069
Cl26 0.00143 0.00053 0.00112
Cl27 0.00026 -0.00003 0.00033
Cl28 0.00140 0.00120 0.00099
Cl29 0.00008 -0.00016 -0.00080
Cl30 -0.00134 0.00014 -0.00026
Cl31 -0.00003 -0.00016 -0.00023
Cl32 0.00014 -0.00079 0.00016
Cl33 0.00179 -0.00108 0.00037
Cl34 0.00066 -0.00049 -0.00031
Cl35 -0.00119 0.00020 0.00027
Cl36 -0.01520 -0.00114 0.00648
Ca1 -0.00162 0.00085 0.00085
Ca2 0.00066 -0.00071 -0.00099
Ca3 0.00043 0.00052 -0.00107
Ca4 0.00007 -0.00047 0.00002
Rb1 0.00109 0.00006 0.00160
Rb2 0.00155 0.00164 -0.00112
Rb3 0.00006 -0.00088 -0.00108
Rb4 -0.00004 -0.00020 0.00089
Rb5 0.00271 0.00065 0.00284
Rb6 0.00240 -0.00028 -0.00261
Rb7 -0.00247 -0.00156 0.00290
Rb8 -0.00311 -0.00141 -0.00235
Rb9 -0.00073 0.00030 -0.00020
Rb10 -0.00124 0.00109 -0.00058
Rb11 -0.00320 -0.00251 0.00248
Rb12 -0.00233 -0.00075 -0.00328
Sr1 -0.00005 -0.00066 -0.00145
Sr2 -0.00057 -0.01093 0.00029
Sr3 0.00201 -0.00062 -0.00034
Sr4 -0.00925 0.00102 -0.00283
Cd1 0.00092 -0.01328 0.00075
Cd2 0.04492 0.06069 -0.00234
Cd3 0.00033 0.00079 0.00002
Cd4 0.00049 0.00171 0.00140

Cd2 moved by 0.00473 0.00003 0.01423
Cl1 0.00022 -0.00198 -0.00111
Cl2 0.00010 0.00051 -0.00037
Cl3 -0.00026 -0.00043 0.00067
Cl4 -0.00050 -0.00066 0.00092
Cl5 -0.00096 0.00068 -0.00033
Cl6 -0.00016 -0.00072 0.00144
Cl7 0.00021 0.00111 0.00109
Cl8 -0.00047 0.00087 -0.00053
Cl9 0.00005 -0.00034 -0.00111
Cl10 0.00001 0.00023 0.00260
Cl11 -0.00089 0.00057 -0.00144
Cl12 0.00092 -0.00198 -0.00119
Cl13 0.00254 -0.00004 -0.00021
Cl14 0.00312 -0.00022 -0.00119
Cl15 0.01265 0.00014 0.03603
Cl16 0.01413 0.00120 0.03668
Cl17 0.00167 -0.00160 -0.00354
Cl18 0.00187 0.00027 0.00086
Cl19 0.00055 -0.00234 -0.00121
Cl20 0.00073 0.00243 -0.00108
Cl21 0.00124 0.00137 0.00302
Cl22 0.00096 0.00062 0.00058
Cl23 0.00056 0.00033 -0.00168
Cl24 0.00006 -0.00025 0.00034
Cl25 -0.00052 0.00033 0.00172
Cl26 0.00092 -0.00016 0.00076
Cl27 0.00026 0.00016 -0.00155
Cl28 -0.00020 -0.00001 0.00188
Cl29 0.00060 0.00270 -0.00201
Cl30 -0.00161 -0.00046 -0.00087
Cl31 -0.00220 -0.00008 -0.00277
Cl32 -0.00163 -0.00072 -0.00216
Cl33 -0.00121 -0.00068 0.00098
Cl34 -0.00240 -0.00024 -0.00014
Cl35 -0.00081 0.00032 -0.00337
Cl36 0.00056 0.00046 0.00225
Ca1 -0.00055 0.00087 0.00337
Ca2 0.00048 0.00068 0.00065
Ca3 -0.00371 -0.00020 0.01169
Ca4 0.00119 -0.00050 0.00207
Rb1 0.00144 -0.00376 0.00009
Rb2 -0.00155 0.00210 -0.00094
Rb3 0.00043 -0.00088 0.00057
Rb4 -0.00048 -0.00023 0.00216
Rb5 0.00324 -0.00370 0.00156
Rb6 -0.00125 -0.00015 -0.00242
Rb7 -0.00183 -0.00108 -0.00084
Rb8 0.00134 0.00330 -0.00015
Rb9 -0.00120 0.00032 0.00098
Rb10 -0.00087 0.00110 0.00100
Rb11 -0.00237 -0.00236 -0.00085
Rb12 0.00251 0.00408 -0.00075
Sr1 0.00014 0.00084 0.00035
Sr2 -0.00037 -0.00103 -0.00123
Sr3 -0.00193 -0.00121 0.01207
Sr4 0.00184 0.00107 -0.00376
Cd1 0.00086 -0.00087 -0.00098
Cd2 -0.02828 -0.00067 -0.08995
Cd3 0.00068 -0.00002 0.00020
Cd4 0.00015 0.00091 0.00114

Cd2 moved by -0.00473 -0.00003 -0.01423
Cl1 -0.00052 0.00231 0.00195
Cl2 0.00043 -0.00007 0.00078
Cl3 0.00045 -0.00039 -0.00149
Cl4 -0.00014 -0.00041 -0.00117
Cl5 -0.00091 0.00068 0.00066
Cl6 -0.00040 -0.00111 -0.00026
Cl7 0.00075 0.00073 -0.00126
Cl8 -0.00052 0.00077 0.00048
Cl9 -0.00001 0.00016 0.00190
Cl10 -0.00138 0.00157 -0.00292
Cl11 -0.00057 -0.00003 -0.00010
Cl12 0.00003 0.00277 0.00235
Cl13 -0.00236 0.00004 0.00145
Cl14 -0.00109 -0.00016 0.00030
Cl15 -0.01169 0.00024 -0.03176
Cl16 -0.01470 -0.00067 -0.04041
Cl17 0.00110 -0.00160 0.00323
Cl18 -0.00112 0.00017 -0.00155
Cl19 0.00078 -0.00134 0.00006
Cl20 0.00005 -0.00272 0.00223
Cl21 -0.00025 0.00166 -0.00275
Cl22 0.00061 0.00096 -0.00091
Cl23 0.00037 -0.00013 -0.00089
Cl24 -0.00052 -0.00007 -0.00143
Cl25 -0.00078 -0.00009 0.00005
Cl26 0.00104 0.00016 0.00147
Cl27 0.00026 -0.00032 0.00245
Cl28 0.00061 -0.00012 -0.00048
Cl29 -0.00004 -0.00198 0.00100
Cl30 -0.00136 0.00048 0.00038
Cl31 0.00172 -0.00004 0.00207
Cl32 0.00147 -0.00068 0.00215
Cl33 0.00241 -0.00074 -0.00064
Cl34 0.00172 -0.00011 -0.00133
Cl35 -0.00144 0.00028 0.00361
Cl36 -0.00125 0.00049 -0.00059
Ca1 -0.00161 0.00069 -0.00157
Ca2 0.00041 -0.00115 -0.00128
Ca3 0.00306 0.00048 -0.01211
Ca4 -0.00005 -0.00069 -0.00218
Rb1 -0.00313 0.00318 0.00040
Rb2 0.00081 0.00002 0.00050
Rb3 -0.00021 -0.00080 -0.00273
Rb4 0.00029 -0.00024 -0.00057
Rb5 -0.00100 0.00358 0.00147
Rb6 0.00174 -0.00270 -0.00093
Rb7 0.00117 0.00161 0.00069
Rb8 -0.00278 -0.00343 0.00009
Rb9 -0.00038 0.00036 -0.00157
Rb10 -0.00151 0.00101 -0.00213
Rb11 0.00055 0.00020 0.00038
Rb12 -0.00218 -0.00331 -0.00032
Sr1 0.00025 -0.00111 -0.00125
Sr2 -0.00055 -0.00084 0.00222
Sr3 0.00427 -0.00102 -0.01055
Sr4 -0.00270 0.00120 0.00278
Cd1 0.00090 -0.00063 0.00209
Cd2 0.02914 -0.00196 0.09063
Cd3 0.00050 0.00201 -0.00191
Cd4 0.00028 0.00287 -0.00083

Cd3 moved by 0.01500 0.00000 0.00000
Cl1 -0.00043 0.00012 0.00036
Cl2 -0.00225 0.00026 0.00073
Cl3 -0.00017 -0.00040 -0.00042
Cl4 -0.00031 -0.00054 -0.00027
Cl5 0.00041 0.00064 -0.00100
Cl6 -0.00068 -0.00090 0.00093
Cl7 -0.00172 0.00097 0.00068
Cl8 0.04275 0.00158 0.01515
Cl9 -0.00286 -0.00007 0.00095
Cl10 -0.00096 0.00100 -0.00021
Cl11 -0.00103 0.00029 -0.00085
Cl12 -0.00205 0.00045 0.00113
Cl13 0.00016 0.00024 0.00070
Cl14 0.00102 -0.00012 -0.00047
Cl15 0.00000 -0.00005 0.00044
Cl16 0.00025 0.00023 -0.00004
Cl17 0.00134 -0.00131 -0.00016
Cl18 0.00026 0.00062 -0.00040
Cl19 0.00105 -0.00098 -0.00032
Cl20 0.00303 -0.00057 0.00065
Cl21 0.00083 0.00087 0.00031
Cl22 0.00085 0.00081 0.00029
Cl23 -0.00039 0.00007 -0.00083
Cl24 -0.00011 -0.00015 -0.00179
Cl25 0.00412 0.00007 -0.00909
Cl26 0.03804 0.00070 0.01486
Cl27 0.00436 -0.00034 -0.00513
Cl28 0.00056 0.00043 0.00092
Cl29 0.00066 -0.00044 -0.00022
Cl30 0.00092 0.00004 -0.00034
Cl31 -0.00005 -0.00032 -0.00023
Cl32 -0.00012 -0.00117 -0.00012
Cl33 0.00067 -0.00097 0.00020
Cl34 -0.00035 -0.00010 -0.00069
Cl35 -0.00106 0.00056 0.00014
Cl36 -0.00022 0.00040 0.00078
Ca1 -0.00111 0.00046 0.00103
Ca2 0.00142 -0.00021 -0.00021
Ca3 -0.00010 -0.00003 -0.00042
Ca4 0.00089 -0.00061 -0.00016
Rb1 -0.00016 0.00171 -0.00111
Rb2 -0.00028 0.00104 -0.00040
Rb3 -0.00021 0.00223 0.00127
Rb4 0.00007 -0.00322 0.00289
Rb5 0.00123 -0.00005 0.00137
Rb6 0.00100 -0.00334 -0.00303
Rb7 -0.00042 -0.00253 0.00194
Rb8 -0.00083 -0.00004 0.00006
Rb9 0.00005 -0.00156 -0.00173
Rb10 -0.00041 0.00321 -0.00226
Rb11 -0.00104 -0.00108 -0.00015
Rb12 0.00025 0.00304 0.00137
Sr1 0.02084 -0.00045 -0.00586
Sr2 -0.00209 -0.00094 -0.00166
Sr3 0.00119 -0.00085 0.00089
Sr4 -0.00039 0.00091 -0.00045
Cd1 0.00194 -0.00075 0.00042
Cd2 0.00032 -0.00108 0.00030
Cd3 -0.10716 0.00019 -0.00764
Cd4 -0.00152 0.00196 -0.00314

Cd3 moved by -0.01500 0.00000 0.00000
Cl1 0.00013 0.00019 0.00047
Cl2 0.00278 0.00014 -0.00033
Cl3 0.00037 -0.00042 -0.00040
Cl4 -0.00033 -0.00055 0.00005
Cl5 -0.00227 0.00072 0.00132
Cl6 0.00012 -0.00093 0.00026
Cl7 0.00269 0.00087 -0.00085
Cl8 -0.04010 0.00012 -0.01405
Cl9 0.00290 -0.00011 -0.00019
Cl10 -0.00040 0.00095 -0.00011
Cl11 -0.00043 0.00026 -0.00069
Cl12 0.00300 0.00039 0.00003
Cl13 0.00000 -0.00024 0.00054
Cl14 0.00102 -0.00026 -0.00042
Cl15 0.00012 0.00050 0.00054
Cl16 0.00024 0.00038 -0.00014
Cl17 0.00143 -0.00189 -0.00014
Cl18 0.00023 -0.00018 -0.00022
Cl19 0.00028 -0.00271 -0.00082
Cl20 -0.00224 0.00012 0.00051
Cl21 0.00016 0.00197 -0.00003
Cl22 0.00071 0.00077 -0.00061
Cl23 0.00130 0.00013 -0.00172
Cl24 -0.00036 -0.00018 0.00071
Cl25 -0.00558 0.00016 0.01075
Cl26 -0.03953 -0.00076 -0.01388
Cl27 -0.00369 0.00017 0.00605
Cl28 -0.00015 -0.00057 0.00048
Cl29 -0.00009 0.00118 -0.00080
Cl30 -0.00390 0.00016 -0.00016
Cl31 -0.00042 0.00020 -0.00045
Cl32 -0.00005 -0.00023 0.00011
Cl33 0.00055 -0.00047 0.00012
Cl34 -0.00036 -0.00025 -0.00077
Cl35 -0.00119 0.00003 0.00010
Cl36 -0.00021 0.00055 0.00081
Ca1 -0.00105 0.00110 0.00076
Ca2 -0.00052 -0.00025 -0.00041
Ca3 -0.00054 0.00025 -0.00008
Ca4 0.00025 -0.00053 0.00006
Rb1 -0.00156 -0.00225 0.00160
Rb2 -0.00047 0.00108 -0.00007
Rb3 0.00042 -0.00389 -0.00342
Rb4 -0.00027 0.00272 -0.00130
Rb5 0.00102 -0.00009 0.00165
Rb6 -0.00052 0.00048 -0.00031
Rb7 -0.00022 0.00308 -0.00207
Rb8 -0.00059 -0.00006 -0.00013
Rb9 -0.00161 0.00226 0.00115
Rb10 -0.00196 -0.00113 0.00114
Rb11 -0.00079 -0.00108 -0.00035
Rb12 0.00006 -0.00233 -0.00243
Sr1 -0.02045 0.00016 0.00497
Sr2 0.00119 -0.00096 0.00268
Sr3 0.00114 -0.00137 0.00069
Sr4 -0.00047 0.00137 -0.00053
Cd1 -0.00019 -0.00071 0.00067
Cd2 0.00034 -0.00166 0.00011
Cd3 0.10815 0.00177 0.00609
Cd4 0.00193 0.00181 0.00339

Cd3 moved by 0.00644 0.01355 0.00000
Cl1 -0.00028 -0.00001 0.00035
Cl2 -0.00076 -0.00105 0.00037
Cl3 -0.00001 -0.00050 -0.00037
Cl4 -0.00032 -0.00045 -0.00018
Cl5 -0.00046 0.00105 -0.00036
Cl6 -0.00044 -0.00082 0.00073
Cl7 -0.00048 0.00126 0.00018
Cl8 0.01797 0.00275 0.00649
Cl9 -0.00124 0.00030 0.00068
Cl10 -0.00078 0.00078 -0.00023
Cl11 -0.00087 0.00013 -0.00071
Cl12 -0.00058 -0.00088 0.00081
Cl13 0.00397 -0.00268 0.00060
Cl14 0.00127 -0.00029 -0.00045
Cl15 -0.00032 -0.00137 0.00224
Cl16 0.00023 0.00019 0.00011
Cl17 0.00181 -0.00310 -0.00190
Cl18 0.00068 0.00003 -0.00034
Cl19 0.00087 -0.00116 -0.00074
Cl20 0.00092 0.01814 0.00014
Cl21 0.00062 0.00135 0.00058
Cl22 0.00081 0.00090 0.00002
Cl23 0.00020 0.00019 -0.00115
Cl24 -0.00017 0.00018 -0.00110
Cl25 0.00142 0.00215 -0.00356
Cl26 0.01794 0.00214 0.00739
Cl27 0.00170 0.00182 -0.00118
Cl28 0.00041 0.00033 0.00046
Cl29 0.00037 0.00056 -0.00009
Cl30 -0.00054 0.02094 -0.00061
Cl31 -0.00403 -0.00297 -0.00039
Cl32 -0.00050 -0.00137 -0.00005
Cl33 0.00018 -0.00243 -0.00157
Cl34 -0.00035 -0.00023 -0.00093
Cl35 -0.00055 -0.00134 0.00195
Cl36 -0.00055 0.00033 0.00084
Ca1 -0.00084 0.00102 0.00183
Ca2 0.00086 -0.00040 -0.00032
Ca3 -0.00017 0.01062 -0.00038
Ca4 0.00075 0.01017 0.00031
Rb1 0.00167 0.00096 -0.00221
Rb2 -0.00033 0.00106 -0.00030
Rb3 0.00229 0.00105 0.00234
Rb4 -0.00247 -0.00123 -0.00033
Rb5 0.00116 -0.00008 0.00144
Rb6 -0.00138 -0.00191 -0.00030
Rb7 -0.00255 -0.00065 -0.00124
Rb8 -0.00076 -0.00005 0.00001
Rb9 -0.00272 -0.00006 0.00098
Rb10 0.00154 0.00233 -0.00357
Rb11 -0.00095 -0.00109 -0.00021
Rb12 0.00224 0.00181 0.00200
Sr1 0.00928 -0.00021 -0.00284
Sr2 -0.00117 -0.00144 -0.00045
Sr3 0.00141 -0.00064 -0.00012
Sr4 -0.00063 0.00143 0.00034
Cd1 0.00133 -0.00081 0.00055
Cd2 0.00007 -0.00091 -0.00064
Cd3 -0.04630 -0.05752 -0.00407
Cd4 -0.00042 0.00162 -0.00091

Cd3 moved by -0.00644 -0.01355 0.00000
Cl1 -0.00002 0.00034 0.00048
Cl2 0.00129 0.00151 0.00004
Cl3 0.00021 -0.00030 -0.00045
Cl4 -0.00032 -0.00063 -0.00004
Cl5 -0.00140 0.00030 0.00069
Cl6 -0.00011 -0.00101 0.00046
Cl7 0.00145 0.00058 -0.00039
Cl8 -0.01847 -0.00135 -0.00639
Cl9 0.00128 -0.00048 0.00011
Cl10 -0.00058 0.00116 -0.00009
Cl11 -0.00059 0.00041 -0.00083
Cl12 0.00153 0.00166 0.00036
Cl13 -0.00381 0.00267 0.00064
Cl14 0.00077 -0.00009 -0.00044
Cl15 0.00044 0.00181 -0.00122
Cl16 0.00025 0.00042 -0.00029
Cl17 0.00096 -0.00012 0.00158
Cl18 -0.00019 0.00041 -0.00028
Cl19 0.00045 -0.00251 -0.00041
Cl20 -0.00031 -0.01653 0.00094
Cl21 0.00038 0.00150 -0.00030
Cl22 0.00075 0.00068 -0.00034
Cl23 0.00072 0.00001 -0.00139
Cl24 -0.00030 -0.00051 0.00000
Cl25 -0.00282 -0.00198 0.00548
Cl26 -0.01645 -0.00190 -0.00534
Cl27 -0.00109 -0.00196 0.00191
Cl28 -0.00001 -0.00049 0.00095
Cl29 0.00020 0.00016 -0.00093
Cl30 -0.00226 -0.02316 0.00013
Cl31 0.00356 0.00285 -0.00030
Cl32 0.00033 -0.00003 0.00003
Cl33 0.00104 0.00101 0.00190
Cl34 -0.00036 -0.00012 -0.00053
Cl35 -0.00171 0.00195 -0.00173
Cl36 0.00013 0.00062 0.00075
Ca1 -0.00132 0.00054 -0.00002
Ca2 0.00003 -0.00006 -0.00032
Ca3 -0.00047 -0.01027 -0.00012
Ca4 0.00039 -0.01144 -0.00041
Rb1 -0.00337 -0.00152 0.00269
Rb2 -0.00042 0.00106 -0.00017
Rb3 -0.00204 -0.00274 -0.00446
Rb4 0.00228 0.00078 0.00192
Rb5 0.00109 -0.00007 0.00158
Rb6 0.00189 -0.00092 -0.00304
Rb7 0.00189 0.00116 0.00110
Rb8 -0.00066 -0.00006 -0.00008
Rb9 0.00114 0.00072 -0.00156
Rb10 -0.00395 -0.00022 0.00247
Rb11 -0.00087 -0.00107 -0.00028
Rb12 -0.00195 -0.00106 -0.00307
Sr1 -0.00889 -0.00007 0.00196
Sr2 0.00025 -0.00047 0.00148
Sr3 0.00092 -0.00158 0.00172
Sr4 -0.00023 0.00084 -0.00134
Cd1 0.00043 -0.00064 0.00056
Cd2 0.00058 -0.00182 0.00104
Cd3 0.04749 0.05989 0.00244
Cd4 0.00083 0.00215 0.00114

Cd3 moved by 0.00473 0.00003 0.01423
Cl1 -0.00018 -0.00019 -0.00018
Cl2 -0.00091 0.00036 0.00165
Cl3 0.00005 -0.00013 -0.00118
Cl4 -0.00037 -0.00046 -0.00325
Cl5 -0.00331 0.00073 -0.00158
Cl6 0.00127 -0.00097 -0.00127
Cl7 0.00089 0.00093 0.00081
Cl8 0.02365 0.00126 0.00998
Cl9 -0.00013 -0.00004 0.00187
Cl10 -0.00072 0.00055 -0.00088
Cl11 -0.00078 0.00063 -0.00132
Cl12 -0.00072 0.00034 0.00205
Cl13 0.00001 0.00003 0.00149
Cl14 0.00107 -0.00021 -0.00100
Cl15 -0.00013 0.00024 0.00123
Cl16 0.00016 0.00051 -0.00183
Cl17 0.00118 -0.00161 0.00098
Cl18 0.00026 0.00030 -0.00076
Cl19 0.00049 -0.00439 -0.00226
Cl20 0.00130 -0.00107 0.00385
Cl21 0.00038 0.00337 -0.00131
Cl22 0.00062 0.00071 -0.00346
Cl23 0.00280 0.00018 -0.00371
Cl24 -0.00236 -0.00023 -0.00229
Cl25 -0.01076 0.00015 0.03119
Cl26 0.02427 0.00044 0.01158
Cl27 -0.00905 0.00092 0.02742
Cl28 0.00005 -0.00181 -0.00088
Cl29 0.00011 0.00284 -0.00223
Cl30 -0.00085 0.00025 0.00269
Cl31 -0.00011 -0.00006 0.00060
Cl32 -0.00011 -0.00084 -0.00031
Cl33 0.00089 -0.00074 0.00092
Cl34 -0.00038 -0.00041 -0.00226
Cl35 -0.00084 0.00029 0.00114
Cl36 -0.00016 0.00048 0.00020
Ca1 -0.00119 0.00175 0.00165
Ca2 0.00048 -0.00028 0.00148
Ca3 -0.00037 -0.00022 -0.00197
Ca4 0.00073 -0.00065 -0.00171
Rb1 -0.00262 -0.00251 -0.00063
Rb2 -0.00067 0.00117 0.00145
Rb3 0.00172 0.00274 -0.00059
Rb4 0.00144 -0.00328 0.00120
Rb5 0.00086 -0.00021 0.00309
Rb6 -0.00141 0.00082 -0.00250
Rb7 0.00112 -0.00280 0.00066
Rb8 -0.00035 0.00002 0.00141
Rb9 -0.00257 0.00245 -0.00162
Rb10 -0.00296 -0.00102 -0.00199
Rb11 -0.00058 -0.00114 0.00127
Rb12 0.00151 0.00312 0.00018
Sr1 0.01087 -0.00034 -0.00687
Sr2 0.00155 -0.00104 0.01049
Sr3 0.00121 -0.00199 0.00179
Sr4 -0.00042 0.00186 0.00070
Cd1 0.00112 -0.00068 0.00317
Cd2 0.00024 -0.00214 0.00132
Cd3 -0.03988 0.00026 -0.09146
Cd4 0.00259 0.00171 0.01175

Cd3 moved by -0.00473 -0.00003 -0.01423
Cl1 -0.00012 0.00051 0.00102
Cl2 0.00144 0.00007 -0.00124
Cl3 0.00015 -0.00068 0.00036
Cl4 -0.00027 -0.00062 0.00302
Cl5 0.00142 0.00063 0.00190
Cl6 -0.00184 -0.00085 0.00246
Cl7 0.00006 0.00092 -0.00102
Cl8 -0.02355 0.00039 -0.01009
Cl9 0.00018 -0.00014 -0.00107
Cl10 -0.00064 0.00141 0.00055
Cl11 -0.00068 -0.00008 -0.00022
Cl12 0.00167 0.00047 -0.00088
Cl13 0.00015 -0.00003 -0.00026
Cl14 0.00098 -0.00017 0.00011
Cl15 0.00025 0.00021 -0.00026
Cl16 0.00032 0.00010 0.00164
Cl17 0.00159 -0.00159 -0.00127
Cl18 0.00022 0.00014 0.00013
Cl19 0.00083 0.00070 0.00111
Cl20 -0.00051 0.00062 -0.00268
Cl21 0.00062 -0.00055 0.00159
Cl22 0.00095 0.00086 0.00314
Cl23 -0.00188 0.00002 0.00115
Cl24 0.00191 -0.00010 0.00120
Cl25 0.01040 0.00010 -0.03169
Cl26 -0.02353 -0.00046 -0.00938
Cl27 0.00880 -0.00100 -0.02436
Cl28 0.00036 0.00168 0.00228
Cl29 0.00046 -0.00210 0.00121
Cl30 -0.00212 -0.00004 -0.00318
Cl31 -0.00036 -0.00007 -0.00129
Cl32 -0.00006 -0.00056 0.00030
Cl33 0.00033 -0.00069 -0.00062
Cl34 -0.00033 0.00005 0.00080
Cl35 -0.00141 0.00031 -0.00089
Cl36 -0.00027 0.00046 0.00138
Ca1 -0.00097 -0.00019 0.00013
Ca2 0.00042 -0.00018 -0.00213
Ca3 -0.00027 0.00045 0.00148
Ca4 0.00041 -0.00051 0.00161
Rb1 0.00091 0.00197 0.00115
Rb2 -0.00008 0.00095 -0.00192
Rb3 -0.00148 -0.00439 -0.00158
Rb4 -0.00161 0.00278 0.00038
Rb5 0.00139 0.00006 -0.00007
Rb6 0.00191 -0.00369 -0.00081
Rb7 -0.00178 0.00334 -0.00077
Rb8 -0.00107 -0.00012 -0.00148
Rb9 0.00098 -0.00175 0.00102
Rb10 0.00057 0.00311 0.00085
Rb11 -0.00124 -0.00103 -0.00176
Rb12 -0.00122 -0.00240 -0.00122
Sr1 -0.01049 0.00006 0.00599
Sr2 -0.00247 -0.00086 -0.00954
Sr3 0.00112 -0.00024 -0.00021
Sr4 -0.00045 0.00041 -0.00168
Cd1 0.00064 -0.00077 -0.00205
Cd2 0.00042 -0.00058 -0.00090
Cd3 0.04101 0.00158 0.08993
Cd4 -0.00216 0.00206 -0.01142

Cd4 moved by 0.01500 0.00000 0.00000
Cl1 -0.00324 0.00019 -0.00018
Cl2 0.00003 0.00022 0.00022
Cl3 0.00050 -0.00118 -0.00068
Cl4 0.00348 -0.00051 0.00515
Cl5 0.03231 0.00084 -0.01053
Cl6 0.00100 -0.00095 0.00174
Cl7 0.00052 0.00093 -0.00006
Cl8 0.00081 0.00082 0.00112
Cl9 -0.00293 -0.00010 -0.00024
Cl10 -0.00037 0.00177 -0.00043
Cl11 -0.00347 0.00033 -0.00134
Cl12 0.00023 0.00039 0.00063
Cl13 0.00008 0.00005 0.00062
Cl14 0.00115 0.00007 -0.00054
Cl15 0.00005 0.00030 0.00040
Cl16 0.00031 0.00005 -0.00004
Cl17 0.00136 -0.00134 -0.00012
Cl18 0.00028 0.00019 -0.00031
Cl19 0.00312 -0.00215 -0.00068
Cl20 0.00075 0.00062 0.00032
Cl21 0.00026 0.00141 0.00019
Cl22 -0.00220 0.00078 -0.00077
Cl23 0.03106 0.00006 -0.01089
Cl24 -0.00094 -0.00019 -0.00105
Cl25 -0.00060 0.00012 0.00093
Cl26 0.00025 -0.00002 0.00060
Cl27 0.00407 -0.00025 0.00524
Cl28 -0.00005 -0.00007 0.00073
Cl29 0.00249 0.00048 -0.00056
Cl30 -0.00113 -0.00070 -0.00049
Cl31 -0.00027 -0.00043 -0.00024
Cl32 0.00003 -0.00097 -0.00011
Cl33 0.00060 -0.00077 0.00010
Cl34 -0.00041 -0.00045 -0.00067
Cl35 -0.00107 0.00056 0.00011
Cl36 -0.00027 0.00085 0.00089
Ca1 -0.00082 0.00070 0.00104
Ca2 0.02267 -0.00027 0.00489
Ca3 -0.00037 -0.00012 -0.00033
Ca4 0.00061 -0.00036 -0.00010
Rb1 -0.00095 -0.00027 0.00021
Rb2 -0.00030 -0.00180 -0.00247
Rb3 -0.00012 0.00208 -0.00339
Rb4 0.00001 -0.00305 -0.00123
Rb5 0.00115 0.00281 -0.00059
Rb6 0.00016 -0.00142 -0.00172
Rb7 -0.00024 0.00026 0.00013
Rb8 0.00002 0.00199 0.00159
Rb9 -0.00006 -0.00161 0.00126
Rb10 -0.00061 0.00290 0.00091
Rb11 -0.00031 -0.00296 0.00123
Rb12 0.00024 0.00037 -0.00037
Sr1 0.00111 -0.00013 -0.00050
Sr2 0.00044 -0.00095 0.00043
Sr3 0.00142 -0.00109 0.00088
Sr4 -0.00045 0.00138 -0.00059
Cd1 -0.00085 -0.00076 0.00369
Cd2 0.00035 -0.00167 0.00013
Cd3 -0.00115 0.00113 0.00224
Cd4 -0.08974 0.00192 0.00356

Cd4 moved by -0.01500 0.00000 0.00000
Cl1 0.00294 0.00009 0.00102
Cl2 0.00051 0.00021 0.00019
Cl3 -0.00030 0.00038 -0.00014
Cl4 -0.00425 -0.00057 -0.00536
Cl5 -0.03099 0.00050 0.00999
Cl6 -0.00158 -0.00088 -0.00057
Cl7 0.00044 0.00092 -0.00014
Cl8 -0.00180 0.00082 -0.00116
Cl9 0.00297 -0.00008 0.00106
Cl10 -0.00100 0.00017 0.00011
Cl11 0.00201 0.00026 -0.00019
Cl12 0.00072 0.00042 0.00054
Cl13 0.00007 -0.00006 0.00061
Cl14 0.00089 -0.00045 -0.00035
Cl15 0.00006 0.00014 0.00059
Cl16 0.00017 0.00056 -0.00014
Cl17 0.00141 -0.00186 -0.00019
Cl18 0.00021 0.00025 -0.00032
Cl19 -0.00180 -0.00171 -0.00047
Cl20 0.00004 -0.00091 0.00083
Cl21 0.00073 0.00142 0.00009
Cl22 0.00376 0.00079 0.00042
Cl23 -0.03336 0.00011 0.00919
Cl24 0.00049 -0.00014 -0.00004
Cl25 -0.00070 0.00011 0.00082
Cl26 0.00170 0.00002 0.00162
Cl27 -0.00343 0.00009 -0.00435
Cl28 0.00046 -0.00007 0.00067
Cl29 -0.00192 0.00047 -0.00046
Cl30 -0.00184 0.00072 -0.00001
Cl31 -0.00020 0.00031 -0.00045
Cl32 -0.00020 -0.00043 0.00010
Cl33 0.00062 -0.00065 0.00022
Cl34 -0.00030 0.00011 -0.00078
Cl35 -0.00118 0.00004 0.00012
Cl36 -0.00016 0.00009 0.00069
Ca1 -0.00134 0.00080 0.00075
Ca2 -0.02177 -0.00019 -0.00554
Ca3 -0.00027 0.00039 -0.00017
Ca4 0.00053 -0.00083 0.00000
Rb1 -0.00076 -0.00028 0.00030
Rb2 -0.00044 0.00395 0.00202
Rb3 0.00033 -0.00374 0.00122
Rb4 -0.00021 0.00255 0.00280
Rb5 0.00112 -0.00298 0.00362
Rb6 0.00034 -0.00143 -0.00161
Rb7 -0.00040 0.00027 -0.00025
Rb8 -0.00146 -0.00207 -0.00164
Rb9 -0.00151 0.00231 -0.00186
Rb10 -0.00175 -0.00081 -0.00205
Rb11 -0.00153 0.00078 -0.00170
Rb12 0.00007 0.00037 -0.00068
Sr1 -0.00071 -0.00015 -0.00040
Sr2 -0.00137 -0.00095 0.00059
Sr3 0.00091 -0.00108 0.00070
Sr4 -0.00041 0.00088 -0.00040
Cd1 0.00264 -0.00069 -0.00262
Cd2 0.00030 -0.00105 0.00028
Cd3 0.00230 0.00087 -0.00390
Cd4 0.09022 0.00188 -0.00326

Cd4 moved by 0.00644 0.01355 0.00000
Cl1 -0.00147 -0.00098 0.00017
Cl2 0.00016 0.00006 0.00026
Cl3 0.00021 -0.00024 -0.00081
Cl4 0.00112 0.00146 0.00135
Cl5 0.01240 0.00276 -0.00420
Cl6 0.00023 -0.00051 0.00113
Cl7 0.00050 0.00103 -0.00006
Cl8 0.00002 0.00124 0.00048
Cl9 -0.00125 0.00026 0.00007
Cl10 -0.00049 0.00161 0.00003
Cl11 -0.00190 -0.00091 -0.00102
Cl12 0.00034 0.00020 0.00055
Cl13 0.00036 -0.00011 0.00064
Cl14 0.00469 -0.00279 -0.00063
Cl15 0.00004 0.00017 0.00060
Cl16 -0.00007 -0.00112 0.00154
Cl17 0.00177 -0.00309 0.00167
Cl18 -0.00005 0.00008 -0.00026
Cl19 0.00142 0.02284 -0.00003
Cl20 0.00060 0.00055 0.00075
Cl21 0.00042 0.00122 0.00011
Cl22 -0.00049 0.00115 -0.00038
Cl23 0.01453 0.00224 -0.00562
Cl24 -0.00051 -0.00007 -0.00072
Cl25 -0.00063 0.00022 0.00093
Cl26 0.00071 0.00009 0.00093
Cl27 0.00182 0.00190 0.00249
Cl28 0.00013 -0.00024 0.00078
Cl29 0.00132 0.02777 0.00006
Cl30 -0.00139 0.00012 -0.00068
Cl31 -0.00064 -0.00064 -0.00026
Cl32 -0.00362 -0.00352 0.00001
Cl33 0.00060 -0.00084 -0.00007
Cl34 -0.00090 -0.00206 -0.00248
Cl35 -0.00068 -0.00106 -0.00143
Cl36 0.00018 0.00025 0.00082
Ca1 -0.00087 0.01140 0.00073
Ca2 0.01002 0.00022 0.00196
Ca3 -0.00012 0.00037 -0.00124
Ca4 0.00085 -0.00014 0.00078
Rb1 -0.00089 -0.00028 0.00021
Rb2 -0.00263 0.00009 0.00097
Rb3 0.00237 0.00081 -0.00456
Rb4 -0.00241 -0.00105 0.00185
Rb5 0.00357 0.00163 -0.00145
Rb6 0.00021 -0.00142 -0.00170
Rb7 -0.00029 0.00026 0.00000
Rb8 0.00198 0.00102 0.00273
Rb9 -0.00278 -0.00020 -0.00159
Rb10 0.00115 0.00222 0.00217
Rb11 -0.00273 -0.00144 -0.00166
Rb12 0.00019 0.00038 -0.00048
Sr1 0.00059 -0.00032 -0.00046
Sr2 -0.00007 -0.00114 0.00044
Sr3 0.00122 0.00878 0.00061
Sr4 -0.00067 0.00164 0.00040
Cd1 0.00018 -0.00103 0.00168
Cd2 0.00008 -0.00119 -0.00067
Cd3 -0.00009 0.00075 0.00031
Cd4 -0.03834 -0.07042 0.00223

Cd4 moved by -0.00644 -0.01355 0.00000
Cl1 0.00116 0.00133 0.00067
Cl2 0.00037 0.00038 0.00015
Cl3 -0.00002 -0.00055 0.00000
Cl4 -0.00184 -0.00257 -0.00172
Cl5 -0.01388 -0.00161 0.00443
Cl6 -0.00080 -0.00132 0.00006
Cl7 0.00046 0.00081 -0.00014
Cl8 -0.00100 0.00040 -0.00054
Cl9 0.00129 -0.00044 0.00071
Cl10 -0.00088 0.00032 -0.00035
Cl11 0.00044 0.00143 -0.00052
Cl12 0.00061 0.00060 0.00061
Cl13 -0.00020 0.00011 0.00060
Cl14 -0.00265 0.00241 -0.00027
Cl15 0.00007 0.00027 0.00039
Cl16 0.00055 0.00174 -0.00174
Cl17 0.00100 -0.00012 -0.00196
Cl18 0.00054 0.00036 -0.00037
Cl19 -0.00028 -0.02420 -0.00109
Cl20 0.00019 -0.00084 0.00041
Cl21 0.00057 0.00163 0.00016
Cl22 0.00205 0.00043 0.00008
Cl23 -0.01405 -0.00184 0.00317
Cl24 0.00005 -0.00026 -0.00037
Cl25 -0.00067 0.00001 0.00083
Cl26 0.00123 -0.00010 0.00128
Cl27 -0.00123 -0.00203 -0.00145
Cl28 0.00028 0.00009 0.00062
Cl29 -0.00056 -0.02961 -0.00110
Cl30 -0.00158 -0.00011 0.00019
Cl31 0.00017 0.00052 -0.00042
Cl32 0.00345 0.00212 -0.00001
Cl33 0.00062 -0.00059 0.00039
Cl34 0.00019 0.00170 0.00100
Cl35 -0.00158 0.00167 0.00168
Cl36 -0.00060 0.00069 0.00076
Ca1 -0.00129 -0.00978 0.00106
Ca2 -0.00912 -0.00067 -0.00260
Ca3 -0.00052 -0.00010 0.00073
Ca4 0.00029 -0.00105 -0.00089
Rb1 -0.00082 -0.00028 0.00030
Rb2 0.00188 0.00201 -0.00143
Rb3 -0.00212 -0.00250 0.00237
Rb4 0.00223 0.00059 -0.00027
Rb5 -0.00134 -0.00177 0.00450
Rb6 0.00029 -0.00143 -0.00162
Rb7 -0.00036 0.00026 -0.00011
Rb8 -0.00338 -0.00114 -0.00277
Rb9 0.00120 0.00087 0.00100
Rb10 -0.00355 -0.00011 -0.00333
Rb11 0.00091 -0.00070 0.00117
Rb12 0.00012 0.00036 -0.00057
Sr1 -0.00020 0.00004 -0.00043
Sr2 -0.00086 -0.00076 0.00055
Sr3 0.00111 -0.01107 0.00097
Sr4 -0.00019 0.00063 -0.00137
Cd1 0.00159 -0.00042 -0.00062
Cd2 0.00058 -0.00153 0.00109
Cd3 0.00125 0.00125 -0.00196
Cd4 0.03881 0.07447 -0.00193

Cd4 moved by 0.00473 0.00003 0.01423
Cl1 -0.00065 0.00017 0.00152
Cl2 0.00014 0.00051 -0.00044
Cl3 0.00056 -0.00344 -0.00233
Cl4 0.01005 -0.00065 0.02757
Cl5 0.00211 0.00068 0.00144
Cl6 0.00307 -0.00096 -0.00046
Cl7 0.00061 0.00091 -0.00281
Cl8 0.00291 0.00079 -0.00108
Cl9 -0.00166 -0.00013 0.00150
Cl10 -0.00033 0.00429 -0.00197
Cl11 -0.00115 0.00024 0.00029
Cl12 0.00034 0.00009 -0.00004
Cl13 0.00011 0.00003 0.00004
Cl14 0.00106 -0.00004 0.00043
Cl15 0.00003 0.00060 -0.00148
Cl16 0.00012 0.00029 0.00087
Cl17 0.00157 -0.00137 0.00078
Cl18 0.00033 0.00027 -0.00089
Cl19 0.00134 -0.00181 0.00240
Cl20 0.00077 0.00293 -0.00136
Cl21 0.00039 0.00099 -0.00049
Cl22 -0.00094 0.00079 0.00101
Cl23 0.00399 0.00014 -0.00012
Cl24 -0.00294 -0.00025 -0.00353
Cl25 -0.00052 0.00013 -0.00184
Cl26 -0.00182 -0.00010 -0.00190
Cl27 0.00960 -0.00067 0.02370
Cl28 0.00006 0.00015 0.00007
Cl29 0.00095 0.00065 0.00228
Cl30 -0.00107 -0.00301 -0.00198
Cl31 -0.00026 -0.00019 -0.00068
Cl32 -0.00009 -0.00086 0.00087
Cl33 0.00058 -0.00101 -0.00147
Cl34 -0.00014 -0.00034 0.00025
Cl35 -0.00132 0.00040 0.00094
Cl36 -0.00023 0.00071 0.00050
Ca1 -0.00086 0.00086 -0.00072
Ca2 0.00309 -0.00024 -0.00277
Ca3 -0.00029 -0.00108 0.00078
Ca4 0.00054 0.00058 0.00092
Rb1 -0.00133 -0.00031 0.00172
Rb2 -0.00197 0.00234 -0.00117
Rb3 -0.00169 -0.00249 -0.00193
Rb4 -0.00148 0.00086 -0.00008
Rb5 -0.00041 -0.00132 0.00058
Rb6 -0.00023 -0.00141 -0.00014
Rb7 0.00009 0.00022 0.00186
Rb8 0.00164 0.00328 -0.00016
Rb9 0.00151 -0.00294 -0.00045
Rb10 0.00091 0.00431 -0.00069
Rb11 0.00125 -0.00443 -0.00043
Rb12 0.00057 0.00037 0.00124
Sr1 0.00075 -0.00011 0.00169
Sr2 0.00008 -0.00087 0.00261
Sr3 0.00118 -0.00101 -0.00104
Sr4 -0.00037 0.00233 0.00046
Cd1 -0.00276 -0.00099 0.01418
Cd2 0.00023 -0.00275 0.00119
Cd3 -0.00304 0.00143 0.01269
Cd4 -0.02499 0.00244 -0.07197

Cd4 moved by -0.00473 -0.00003 -0.01423
Cl1 0.00035 0.00016 -0.00068
Cl2 0.00040 -0.00008 0.00084
Cl3 -0.00036 0.00262 0.00151
Cl4 -0.01002 -0.00050 -0.02486
Cl5 -0.00417 0.00067 -0.00109
Cl6 -0.00361 -0.00087 0.00165
Cl7 0.00035 0.00093 0.00260
Cl8 -0.00394 0.00085 0.00103
Cl9 0.00172 -0.00005 -0.00075
Cl10 -0.00103 -0.00232 0.00164
Cl11 -0.00031 0.00030 -0.00182
Cl12 0.00060 0.00072 0.00120
Cl13 0.00005 -0.00003 0.00119
Cl14 0.00098 -0.00034 -0.00131
Cl15 0.00009 -0.00015 0.00247
Cl16 0.00036 0.00032 -0.00103
Cl17 0.00120 -0.00183 -0.00111
Cl18 0.00016 0.00016 0.00026
Cl19 -0.00002 -0.00205 -0.00355
Cl20 0.00001 -0.00325 0.00252
Cl21 0.00060 0.00185 0.00077
Cl22 0.00249 0.00078 -0.00129
Cl23 -0.00287 0.00007 -0.00245
Cl24 0.00247 -0.00008 0.00243
Cl25 -0.00078 0.00010 0.00360
Cl26 0.00378 0.00010 0.00413
Cl27 -0.00970 0.00054 -0.02563
Cl28 0.00034 -0.00029 0.00134
Cl29 -0.00038 0.00030 -0.00329
Cl30 -0.00191 0.00305 0.00149
Cl31 -0.00021 0.00007 -0.00001
Cl32 -0.00008 -0.00054 -0.00089
Cl33 0.00065 -0.00042 0.00179
Cl34 -0.00057 -0.00001 -0.00168
Cl35 -0.00093 0.00020 -0.00073
Cl36 -0.00020 0.00024 0.00109
Ca1 -0.00131 0.00066 0.00252
Ca2 -0.00219 -0.00022 0.00213
Ca3 -0.00035 0.00137 -0.00127
Ca4 0.00060 -0.00178 -0.00101
Rb1 -0.00038 -0.00023 -0.00121
Rb2 0.00121 -0.00022 0.00067
Rb3 0.00192 0.00081 -0.00019
Rb4 0.00130 -0.00134 0.00169
Rb5 0.00265 0.00117 0.00241
Rb6 0.00072 -0.00144 -0.00319
Rb7 -0.00073 0.00031 -0.00198
Rb8 -0.00305 -0.00336 0.00008
Rb9 -0.00311 0.00366 -0.00013
Rb10 -0.00331 -0.00224 -0.00042
Rb11 -0.00305 0.00224 -0.00008
Rb12 -0.00026 0.00036 -0.00229
Sr1 -0.00036 -0.00017 -0.00256
Sr2 -0.00100 -0.00103 -0.00163
Sr3 0.00115 -0.00118 0.00262
Sr4 -0.00049 -0.00005 -0.00146
Cd1 0.00450 -0.00047 -0.01299
Cd2 0.00042 0.00001 -0.00079
Cd3 0.00424 0.00057 -0.01447
Cd4 0.02538 0.00133 0.07215
```

### The stretched cell

Its vectors, as rows in Å, are:

```
10.4954  -0.0004  -0.0021
 5.2396  10.9671   0.0017
 5.2431   0.0268  15.7661
```

It returned this stress in GPa, positive in tension:

```
 0.3272  -0.0004  -0.0002
-0.0004   0.3287   0.0007
-0.0002   0.0007   0.3267
```

So its pressure is -0.3275 GPa from the relaxed cell's -0.0001, at a volume +1.20% from it. The largest force left on an atom is 2.2 meV/Å. Its displaced cells returned these forces in eV/Å, with the shifts in Å:

```
at rest
Cl1 -0.00039 0.00015 0.00019
Cl2 0.00014 0.00022 0.00033
Cl3 0.00011 -0.00041 -0.00040
Cl4 -0.00022 -0.00053 -0.00011
Cl5 -0.00095 0.00061 0.00008
Cl6 -0.00031 -0.00092 0.00046
Cl7 0.00034 0.00094 -0.00009
Cl8 -0.00047 0.00075 0.00009
Cl9 0.00015 -0.00012 0.00039
Cl10 -0.00068 0.00097 -0.00016
Cl11 -0.00074 0.00027 -0.00071
Cl12 0.00047 0.00040 0.00058
Cl13 0.00005 -0.00001 0.00049
Cl14 0.00103 -0.00020 -0.00030
Cl15 0.00016 0.00021 0.00051
Cl16 0.00010 0.00028 -0.00011
Cl17 0.00117 -0.00152 -0.00015
Cl18 0.00023 0.00021 -0.00019
Cl19 0.00066 -0.00182 -0.00058
Cl20 0.00039 -0.00015 0.00059
Cl21 0.00053 0.00143 0.00011
Cl22 0.00066 0.00080 -0.00016
Cl23 0.00048 0.00011 -0.00117
Cl24 -0.00022 -0.00013 -0.00041
Cl25 -0.00052 0.00012 0.00086
Cl26 0.00097 -0.00001 0.00097
Cl27 0.00008 -0.00015 0.00044
Cl28 0.00020 -0.00007 0.00070
Cl29 0.00027 0.00037 -0.00050
Cl30 -0.00149 0.00002 -0.00027
Cl31 -0.00020 0.00001 -0.00023
Cl32 -0.00006 -0.00060 -0.00015
Cl33 0.00049 -0.00070 0.00017
Cl34 -0.00022 -0.00017 -0.00072
Cl35 -0.00099 0.00031 0.00011
Cl36 -0.00021 0.00046 0.00068
Ca1 -0.00111 0.00079 0.00094
Ca2 0.00044 -0.00025 -0.00033
Ca3 -0.00030 0.00016 -0.00027
Ca4 0.00057 -0.00056 -0.00003
Rb1 -0.00085 -0.00028 0.00024
Rb2 -0.00038 0.00108 -0.00022
Rb3 0.00056 -0.00080 -0.00098
Rb4 -0.00005 -0.00027 0.00079
Rb5 0.00110 -0.00009 0.00149
Rb6 0.00024 -0.00141 -0.00165
Rb7 -0.00033 0.00024 -0.00006
Rb8 -0.00069 -0.00004 -0.00003
Rb9 -0.00081 0.00035 -0.00029
Rb10 -0.00119 0.00102 -0.00055
Rb11 -0.00088 -0.00108 -0.00028
Rb12 0.00016 0.00038 -0.00051
Sr1 0.00019 -0.00015 -0.00046
Sr2 -0.00045 -0.00091 0.00052
Sr3 0.00116 -0.00108 0.00080
Sr4 -0.00042 0.00110 -0.00051
Cd1 0.00089 -0.00074 0.00054
Cd2 0.00034 -0.00136 0.00021
Cd3 0.00058 0.00098 -0.00085
Cd4 0.00022 0.00188 0.00016

Cl1 moved by 0.01500 0.00000 0.00000
Cl1 -0.01036 0.00012 0.00090
Cl2 -0.00008 0.00022 0.00026
Cl3 0.00050 -0.00041 -0.00037
Cl4 0.00028 -0.00036 -0.00017
Cl5 0.00199 0.00380 0.00064
Cl6 -0.00029 -0.00113 0.00070
Cl7 0.00035 0.00093 -0.00011
Cl8 -0.00045 0.00089 0.00028
Cl9 -0.00061 -0.00083 -0.00021
Cl10 -0.00069 0.00088 -0.00021
Cl11 -0.00055 0.00041 -0.00077
Cl12 0.00047 0.00035 0.00054
Cl13 0.00007 0.00003 0.00042
Cl14 0.00266 0.00245 0.00006
Cl15 0.00016 0.00021 0.00051
Cl16 -0.00045 -0.00037 -0.00080
Cl17 0.00161 -0.00133 -0.00022
Cl18 0.00029 0.00018 -0.00028
Cl19 0.00191 -0.00184 -0.00063
Cl20 0.00067 -0.00015 0.00058
Cl21 0.00026 0.00142 0.00007
Cl22 -0.00014 0.00185 -0.00113
Cl23 0.00361 -0.00362 -0.00069
Cl24 -0.00017 -0.00009 -0.00050
Cl25 -0.00052 0.00012 0.00083
Cl26 0.00099 -0.00005 0.00090
Cl27 0.00056 -0.00032 0.00037
Cl28 0.00019 0.00000 0.00064
Cl29 0.00071 0.00024 -0.00060
Cl30 -0.00149 0.00008 -0.00031
Cl31 -0.00023 -0.00012 -0.00004
Cl32 0.00152 -0.00298 0.00028
Cl33 0.00049 -0.00069 0.00013
Cl34 0.00026 -0.00038 -0.00079
Cl35 -0.00159 0.00092 -0.00040
Cl36 -0.00038 0.00065 0.00090
Ca1 -0.00361 0.00071 0.00137
Ca2 0.00397 0.00055 -0.00061
Ca3 -0.00055 0.00016 -0.00021
Ca4 0.00087 -0.00057 0.00019
Rb1 -0.00083 -0.00028 0.00020
Rb2 -0.00028 0.00114 -0.00136
Rb3 -0.00075 -0.00081 -0.00284
Rb4 -0.00004 -0.00071 0.00068
Rb5 0.00112 0.00038 0.00136
Rb6 0.00024 -0.00141 -0.00164
Rb7 -0.00034 0.00024 0.00004
Rb8 -0.00092 -0.00004 0.00085
Rb9 -0.00102 0.00035 0.00075
Rb10 -0.00118 0.00146 -0.00059
Rb11 -0.00089 -0.00154 -0.00033
Rb12 0.00016 0.00037 -0.00050
Sr1 0.00047 -0.00014 -0.00026
Sr2 -0.00007 -0.00088 0.00082
Sr3 0.00409 -0.00189 0.00078
Sr4 -0.00073 0.00106 -0.00047
Cd1 0.00059 -0.00070 0.00059
Cd2 0.00070 -0.00137 0.00051
Cd3 0.00033 0.00099 -0.00078
Cd4 -0.00286 0.00194 0.00064

Cl1 moved by -0.01500 0.00000 0.00000
Cl1 0.00952 0.00023 -0.00061
Cl2 0.00035 0.00021 0.00039
Cl3 -0.00029 -0.00041 -0.00042
Cl4 -0.00072 -0.00071 -0.00004
Cl5 -0.00392 -0.00264 -0.00049
Cl6 -0.00033 -0.00071 0.00023
Cl7 0.00033 0.00095 -0.00006
Cl8 -0.00049 0.00061 -0.00010
Cl9 0.00090 0.00060 0.00101
Cl10 -0.00067 0.00106 -0.00011
Cl11 -0.00093 0.00016 -0.00066
Cl12 0.00047 0.00045 0.00062
Cl13 0.00002 -0.00005 0.00056
Cl14 -0.00059 -0.00280 -0.00066
Cl15 0.00017 0.00022 0.00050
Cl16 0.00066 0.00093 0.00058
Cl17 0.00074 -0.00170 -0.00008
Cl18 0.00017 0.00024 -0.00009
Cl19 -0.00060 -0.00181 -0.00053
Cl20 0.00011 -0.00015 0.00059
Cl21 0.00079 0.00144 0.00016
Cl22 0.00147 -0.00025 0.00079
Cl23 -0.00261 0.00378 -0.00165
Cl24 -0.00026 -0.00017 -0.00032
Cl25 -0.00052 0.00011 0.00090
Cl26 0.00094 0.00003 0.00104
Cl27 -0.00041 0.00001 0.00051
Cl28 0.00022 -0.00014 0.00076
Cl29 -0.00017 0.00047 -0.00040
Cl30 -0.00148 -0.00004 -0.00024
Cl31 -0.00017 0.00014 -0.00043
Cl32 -0.00164 0.00182 -0.00059
Cl33 0.00050 -0.00072 0.00020
Cl34 -0.00069 0.00004 -0.00066
Cl35 -0.00040 -0.00031 0.00063
Cl36 -0.00005 0.00027 0.00045
Ca1 0.00139 0.00085 0.00050
Ca2 -0.00309 -0.00084 -0.00004
Ca3 -0.00006 0.00016 -0.00031
Ca4 0.00027 -0.00055 -0.00025
Rb1 -0.00087 -0.00028 0.00029
Rb2 -0.00042 0.00102 0.00097
Rb3 0.00186 -0.00078 0.00088
Rb4 -0.00006 0.00017 0.00091
Rb5 0.00109 -0.00055 0.00161
Rb6 0.00023 -0.00142 -0.00166
Rb7 -0.00031 0.00024 -0.00016
Rb8 -0.00054 -0.00004 -0.00086
Rb9 -0.00054 0.00035 -0.00139
Rb10 -0.00119 0.00058 -0.00051
Rb11 -0.00086 -0.00062 -0.00023
Rb12 0.00017 0.00038 -0.00052
Sr1 -0.00009 -0.00015 -0.00067
Sr2 -0.00082 -0.00094 0.00023
Sr3 -0.00176 -0.00049 0.00083
Sr4 -0.00011 0.00113 -0.00056
Cd1 0.00120 -0.00076 0.00049
Cd2 -0.00002 -0.00134 -0.00009
Cd3 0.00083 0.00098 -0.00092
Cd4 0.00329 0.00182 -0.00031

Cl1 moved by 0.00647 0.01353 0.00000
Cl1 -0.00465 -0.09175 0.00033
Cl2 0.00004 -0.00058 0.00026
Cl3 0.00028 -0.00082 -0.00039
Cl4 -0.00001 -0.00031 -0.00069
Cl5 0.00573 0.00395 0.00089
Cl6 -0.00069 -0.00101 0.00032
Cl7 0.00038 0.00096 0.00015
Cl8 -0.00012 0.00080 0.00041
Cl9 -0.00106 0.00170 0.00481
Cl10 -0.00062 0.00187 -0.00001
Cl11 -0.00064 0.00615 -0.00062
Cl12 0.00052 0.00098 0.00077
Cl13 0.00031 0.00000 0.00020
Cl14 0.00571 0.00291 0.00050
Cl15 0.00017 0.00022 0.00058
Cl16 -0.00073 0.00165 0.00366
Cl17 0.00141 -0.00134 -0.00053
Cl18 -0.00009 0.00019 0.00011
Cl19 0.00121 -0.00344 -0.00060
Cl20 0.00051 -0.00056 0.00060
Cl21 0.00042 0.00046 0.00017
Cl22 0.00148 0.00405 -0.00579
Cl23 -0.00414 0.00108 -0.00150
Cl24 0.00011 -0.00012 -0.00069
Cl25 -0.00055 0.00012 0.00063
Cl26 0.00071 -0.00003 0.00118
Cl27 0.00028 -0.00013 0.00095
Cl28 0.00014 0.00058 0.00043
Cl29 0.00041 0.00716 -0.00066
Cl30 -0.00154 0.00080 -0.00046
Cl31 -0.00053 -0.00003 -0.00043
Cl32 -0.00308 -0.00005 -0.00075
Cl33 0.00044 -0.00068 -0.00002
Cl34 -0.00008 -0.00013 -0.00044
Cl35 -0.00061 0.00211 -0.00384
Cl36 0.00010 0.00056 0.00108
Ca1 -0.00229 -0.00024 0.00123
Ca2 0.00265 0.02963 0.00034
Ca3 -0.00039 0.00002 0.00000
Ca4 0.00112 -0.00049 0.00180
Rb1 -0.00085 -0.00006 0.00020
Rb2 -0.00046 0.00324 -0.00079
Rb3 0.00008 0.00086 -0.00172
Rb4 -0.00079 -0.00175 0.00060
Rb5 0.00183 -0.00123 0.00160
Rb6 0.00025 -0.00167 -0.00165
Rb7 -0.00033 0.00051 -0.00005
Rb8 -0.00073 0.00215 0.00032
Rb9 -0.00096 0.00253 0.00021
Rb10 -0.00046 -0.00011 -0.00050
Rb11 -0.00162 -0.00268 -0.00040
Rb12 0.00015 0.00012 -0.00052
Sr1 -0.00008 0.00007 -0.00214
Sr2 0.00013 -0.00055 0.00253
Sr3 0.00174 0.03216 0.00060
Sr4 -0.00056 0.00094 -0.00076
Cd1 0.00080 -0.00094 0.00087
Cd2 0.00004 -0.00129 -0.00159
Cd3 0.00044 0.00081 -0.00113
Cd4 -0.00096 0.00071 0.00033

Cl1 moved by -0.00647 -0.01353 0.00000
Cl1 0.00400 0.09231 0.00014
Cl2 0.00023 0.00101 0.00040
Cl3 -0.00007 0.00001 -0.00041
Cl4 -0.00043 -0.00075 0.00048
Cl5 -0.00773 -0.00278 -0.00074
Cl6 0.00006 -0.00083 0.00061
Cl7 0.00031 0.00092 -0.00033
Cl8 -0.00082 0.00070 -0.00023
Cl9 0.00138 -0.00192 -0.00406
Cl10 -0.00074 0.00007 -0.00030
Cl11 -0.00084 -0.00569 -0.00081
Cl12 0.00042 -0.00018 0.00039
Cl13 -0.00021 -0.00003 0.00077
Cl14 -0.00360 -0.00326 -0.00108
Cl15 0.00016 0.00020 0.00043
Cl16 0.00093 -0.00110 -0.00386
Cl17 0.00094 -0.00170 0.00022
Cl18 0.00056 0.00023 -0.00049
Cl19 0.00011 -0.00020 -0.00056
Cl20 0.00027 0.00026 0.00058
Cl21 0.00063 0.00240 0.00005
Cl22 -0.00017 -0.00249 0.00555
Cl23 0.00510 -0.00082 -0.00085
Cl24 -0.00054 -0.00014 -0.00012
Cl25 -0.00048 0.00012 0.00109
Cl26 0.00122 0.00001 0.00076
Cl27 -0.00013 -0.00016 -0.00008
Cl28 0.00027 -0.00072 0.00098
Cl29 0.00012 -0.00634 -0.00035
Cl30 -0.00144 -0.00076 -0.00010
Cl31 0.00012 0.00005 -0.00004
Cl32 0.00297 -0.00118 0.00045
Cl33 0.00054 -0.00073 0.00035
Cl34 -0.00035 -0.00023 -0.00100
Cl35 -0.00137 -0.00149 0.00402
Cl36 -0.00053 0.00035 0.00027
Ca1 0.00004 0.00185 0.00064
Ca2 -0.00167 -0.03263 -0.00107
Ca3 -0.00022 0.00030 -0.00053
Ca4 0.00002 -0.00062 -0.00185
Rb1 -0.00085 -0.00051 0.00028
Rb2 -0.00026 -0.00107 0.00038
Rb3 0.00101 -0.00246 -0.00026
Rb4 0.00069 0.00121 0.00100
Rb5 0.00037 0.00106 0.00136
Rb6 0.00023 -0.00116 -0.00164
Rb7 -0.00033 -0.00004 -0.00008
Rb8 -0.00070 -0.00223 -0.00035
Rb9 -0.00062 -0.00183 -0.00083
Rb10 -0.00191 0.00215 -0.00060
Rb11 -0.00014 0.00052 -0.00017
Rb12 0.00018 0.00063 -0.00049
Sr1 0.00045 -0.00037 0.00122
Sr2 -0.00103 -0.00129 -0.00150
Sr3 0.00038 -0.03203 0.00097
Sr4 -0.00028 0.00126 -0.00027
Cd1 0.00099 -0.00053 0.00020
Cd2 0.00064 -0.00142 0.00200
Cd3 0.00071 0.00115 -0.00057
Cd4 0.00141 0.00300 -0.00001

Cl1 moved by 0.00473 0.00002 0.01423
Cl1 -0.00286 -0.00025 -0.00915
Cl2 0.00012 0.00018 0.00100
Cl3 0.00025 -0.00048 0.00005
Cl4 -0.00022 -0.00066 -0.00067
Cl5 0.00098 0.00227 -0.00069
Cl6 0.00003 -0.00121 0.00083
Cl7 0.00035 0.00098 0.00080
Cl8 -0.00014 0.00092 0.00045
Cl9 -0.00059 0.00286 0.00213
Cl10 -0.00065 0.00121 0.00012
Cl11 -0.00059 0.00052 -0.00125
Cl12 0.00051 0.00062 0.00094
Cl13 -0.00011 -0.00005 0.00086
Cl14 0.00209 0.00118 -0.00111
Cl15 0.00017 0.00025 0.00131
Cl16 -0.00042 0.00240 0.00079
Cl17 0.00112 -0.00166 -0.00044
Cl18 0.00006 0.00026 0.00018
Cl19 0.00109 -0.00185 -0.00135
Cl20 0.00044 -0.00014 0.00100
Cl21 0.00045 0.00152 0.00082
Cl22 -0.00035 -0.00273 0.00145
Cl23 0.00206 -0.00154 -0.00214
Cl24 -0.00040 -0.00018 -0.00008
Cl25 -0.00052 0.00007 0.00173
Cl26 0.00077 0.00003 0.00132
Cl27 0.00008 -0.00002 0.00005
Cl28 0.00025 -0.00027 0.00104
Cl29 0.00051 0.00033 -0.00096
Cl30 -0.00146 -0.00019 0.00002
Cl31 0.00001 -0.00016 0.00013
Cl32 0.00106 -0.00196 -0.00080
Cl33 0.00053 -0.00073 0.00092
Cl34 -0.00026 -0.00003 -0.00116
Cl35 -0.00146 -0.00178 0.00102
Cl36 -0.00005 0.00071 0.00104
Ca1 -0.00236 0.00072 0.00238
Ca2 0.00133 0.00106 0.00405
Ca3 -0.00037 0.00019 -0.00093
Ca4 0.00044 -0.00020 -0.00144
Rb1 -0.00097 -0.00028 -0.00036
Rb2 -0.00109 0.00117 -0.00007
Rb3 -0.00149 -0.00080 -0.00210
Rb4 -0.00002 -0.00035 0.00097
Rb5 0.00113 -0.00002 0.00176
Rb6 0.00024 -0.00142 -0.00213
Rb7 -0.00022 0.00025 -0.00072
Rb8 0.00040 -0.00002 0.00076
Rb9 0.00056 0.00038 0.00010
Rb10 -0.00105 0.00103 -0.00038
Rb11 -0.00075 -0.00111 -0.00003
Rb12 0.00015 0.00036 -0.00100
Sr1 0.00001 -0.00049 -0.00213
Sr2 -0.00055 -0.00051 -0.00108
Sr3 0.00211 -0.00181 0.00416
Sr4 -0.00055 0.00097 -0.00109
Cd1 0.00072 -0.00064 0.00006
Cd2 0.00031 -0.00175 -0.00115
Cd3 0.00047 0.00096 -0.00142
Cd4 -0.00129 0.00192 0.00155

Cl1 moved by -0.00473 -0.00002 -0.01423
Cl1 0.00198 0.00059 0.00942
Cl2 0.00015 0.00025 -0.00035
Cl3 -0.00004 -0.00034 -0.00085
Cl4 -0.00023 -0.00041 0.00045
Cl5 -0.00287 -0.00105 0.00086
Cl6 -0.00065 -0.00064 0.00009
Cl7 0.00033 0.00090 -0.00098
Cl8 -0.00080 0.00057 -0.00027
Cl9 0.00091 -0.00315 -0.00137
Cl10 -0.00071 0.00073 -0.00044
Cl11 -0.00090 0.00004 -0.00018
Cl12 0.00043 0.00018 0.00022
Cl13 0.00021 0.00003 0.00012
Cl14 -0.00004 -0.00157 0.00050
Cl15 0.00015 0.00018 -0.00030
Cl16 0.00062 -0.00181 -0.00100
Cl17 0.00123 -0.00138 0.00014
Cl18 0.00041 0.00016 -0.00055
Cl19 0.00023 -0.00180 0.00019
Cl20 0.00034 -0.00017 0.00017
Cl21 0.00060 0.00135 -0.00059
Cl22 0.00165 0.00427 -0.00175
Cl23 -0.00110 0.00176 -0.00022
Cl24 -0.00003 -0.00008 -0.00074
Cl25 -0.00051 0.00016 -0.00001
Cl26 0.00116 -0.00004 0.00062
Cl27 0.00008 -0.00029 0.00085
Cl28 0.00016 0.00014 0.00036
Cl29 0.00003 0.00039 -0.00004
Cl30 -0.00151 0.00023 -0.00057
Cl31 -0.00042 0.00018 -0.00059
Cl32 -0.00118 0.00077 0.00051
Cl33 0.00045 -0.00067 -0.00059
Cl34 -0.00018 -0.00032 -0.00030
Cl35 -0.00051 0.00243 -0.00081
Cl36 -0.00038 0.00020 0.00031
Ca1 0.00014 0.00085 -0.00051
Ca2 -0.00045 -0.00135 -0.00468
Ca3 -0.00024 0.00012 0.00040
Ca4 0.00070 -0.00093 0.00137
Rb1 -0.00073 -0.00029 0.00084
Rb2 0.00043 0.00099 -0.00028
Rb3 0.00260 -0.00079 0.00013
Rb4 -0.00008 -0.00019 0.00061
Rb5 0.00107 -0.00016 0.00122
Rb6 0.00023 -0.00141 -0.00116
Rb7 -0.00043 0.00023 0.00059
Rb8 -0.00180 -0.00006 -0.00080
Rb9 -0.00215 0.00031 -0.00072
Rb10 -0.00132 0.00101 -0.00073
Rb11 -0.00100 -0.00105 -0.00052
Rb12 0.00018 0.00039 -0.00002
Sr1 0.00037 0.00020 0.00121
Sr2 -0.00034 -0.00131 0.00212
Sr3 0.00021 -0.00058 -0.00255
Sr4 -0.00030 0.00122 0.00006
Cd1 0.00106 -0.00083 0.00102
Cd2 0.00037 -0.00097 0.00156
Cd3 0.00069 0.00101 -0.00029
Cd4 0.00173 0.00183 -0.00123

Cl2 moved by 0.01500 0.00000 0.00000
Cl1 -0.00060 0.00015 0.00025
Cl2 -0.01005 -0.00032 -0.00031
Cl3 -0.00015 -0.00039 -0.00035
Cl4 -0.00023 -0.00053 -0.00011
Cl5 -0.00093 0.00073 -0.00008
Cl6 -0.00025 -0.00089 0.00055
Cl7 -0.00021 0.00158 0.00059
Cl8 0.00129 0.00298 -0.00032
Cl9 -0.00047 -0.00061 0.00079
Cl10 -0.00068 0.00106 -0.00011
Cl11 -0.00074 0.00022 -0.00068
Cl12 0.00088 0.00060 0.00067
Cl13 0.00300 0.00417 -0.00017
Cl14 0.00105 -0.00016 -0.00023
Cl15 0.00065 0.00003 0.00060
Cl16 0.00011 0.00029 -0.00009
Cl17 0.00165 -0.00133 -0.00007
Cl18 0.00026 0.00043 -0.00045
Cl19 0.00093 -0.00182 -0.00057
Cl20 0.00166 -0.00016 0.00064
Cl21 0.00092 0.00143 0.00009
Cl22 0.00066 0.00078 -0.00012
Cl23 0.00050 0.00006 -0.00110
Cl24 -0.00039 -0.00034 -0.00063
Cl25 -0.00002 0.00030 0.00089
Cl26 0.00274 -0.00252 0.00072
Cl27 0.00052 -0.00033 0.00050
Cl28 0.00018 -0.00016 0.00077
Cl29 0.00026 0.00041 -0.00047
Cl30 -0.00129 -0.00015 -0.00022
Cl31 0.00250 -0.00332 -0.00086
Cl32 -0.00007 -0.00073 -0.00037
Cl33 -0.00025 -0.00193 0.00128
Cl34 -0.00022 -0.00018 -0.00068
Cl35 -0.00171 0.00110 0.00077
Cl36 -0.00016 0.00042 0.00077
Ca1 -0.00139 0.00078 0.00087
Ca2 0.00068 -0.00024 -0.00052
Ca3 -0.00331 0.00006 -0.00077
Ca4 0.00452 -0.00156 0.00013
Rb1 -0.00107 -0.00029 -0.00061
Rb2 -0.00040 0.00108 -0.00033
Rb3 -0.00075 -0.00087 0.00085
Rb4 -0.00005 -0.00069 0.00084
Rb5 0.00111 -0.00009 0.00148
Rb6 0.00026 -0.00190 -0.00151
Rb7 -0.00015 0.00023 0.00099
Rb8 -0.00067 -0.00004 0.00001
Rb9 -0.00097 0.00040 -0.00132
Rb10 -0.00117 0.00149 -0.00045
Rb11 -0.00088 -0.00107 -0.00029
Rb12 0.00014 0.00083 -0.00046
Sr1 0.00273 0.00115 -0.00032
Sr2 -0.00075 -0.00086 0.00049
Sr3 0.00147 -0.00109 0.00061
Sr4 0.00001 0.00106 -0.00085
Cd1 0.00124 -0.00073 0.00023
Cd2 0.00001 -0.00140 0.00015
Cd3 -0.00193 0.00109 -0.00124
Cd4 0.00000 0.00188 0.00009

Cl2 moved by -0.01500 0.00000 0.00000
Cl1 -0.00017 0.00015 0.00013
Cl2 0.01024 0.00066 0.00106
Cl3 0.00037 -0.00042 -0.00045
Cl4 -0.00022 -0.00054 -0.00010
Cl5 -0.00097 0.00049 0.00025
Cl6 -0.00037 -0.00096 0.00037
Cl7 0.00090 0.00031 -0.00075
Cl8 -0.00225 -0.00152 0.00051
Cl9 0.00078 0.00039 -0.00002
Cl10 -0.00068 0.00088 -0.00021
Cl11 -0.00075 0.00033 -0.00075
Cl12 0.00006 0.00023 0.00050
Cl13 -0.00287 -0.00411 0.00114
Cl14 0.00100 -0.00024 -0.00038
Cl15 -0.00033 0.00040 0.00041
Cl16 0.00010 0.00027 -0.00012
Cl17 0.00070 -0.00171 -0.00024
Cl18 0.00020 0.00000 0.00007
Cl19 0.00039 -0.00183 -0.00059
Cl20 -0.00088 -0.00015 0.00054
Cl21 0.00013 0.00143 0.00014
Cl22 0.00066 0.00081 -0.00020
Cl23 0.00046 0.00016 -0.00124
Cl24 -0.00005 0.00007 -0.00019
Cl25 -0.00101 -0.00006 0.00083
Cl26 -0.00079 0.00246 0.00122
Cl27 -0.00036 0.00002 0.00039
Cl28 0.00023 0.00002 0.00063
Cl29 0.00028 0.00033 -0.00054
Cl30 -0.00168 0.00016 -0.00033
Cl31 -0.00294 0.00341 0.00041
Cl32 -0.00004 -0.00046 0.00007
Cl33 0.00125 0.00051 -0.00093
Cl34 -0.00021 -0.00017 -0.00077
Cl35 -0.00028 -0.00048 -0.00057
Cl36 -0.00027 0.00049 0.00058
Ca1 -0.00083 0.00080 0.00100
Ca2 0.00019 -0.00026 -0.00013
Ca3 0.00271 0.00024 0.00024
Ca4 -0.00337 0.00025 -0.00020
Rb1 -0.00071 -0.00028 0.00103
Rb2 -0.00037 0.00108 -0.00012
Rb3 0.00187 -0.00072 -0.00282
Rb4 -0.00005 0.00015 0.00074
Rb5 0.00110 -0.00008 0.00149
Rb6 0.00022 -0.00093 -0.00179
Rb7 -0.00043 0.00025 -0.00118
Rb8 -0.00071 -0.00004 -0.00008
Rb9 -0.00059 0.00029 0.00078
Rb10 -0.00121 0.00055 -0.00065
Rb11 -0.00088 -0.00109 -0.00026
Rb12 0.00019 -0.00007 -0.00055
Sr1 -0.00234 -0.00121 -0.00061
Sr2 -0.00015 -0.00096 0.00055
Sr3 0.00084 -0.00108 0.00101
Sr4 -0.00084 0.00114 -0.00019
Cd1 0.00055 -0.00074 0.00084
Cd2 0.00067 -0.00132 0.00026
Cd3 0.00309 0.00089 -0.00046
Cd4 0.00044 0.00187 0.00023

Cl2 moved by 0.00647 0.01353 0.00000
Cl1 -0.00047 -0.00065 0.00018
Cl2 -0.00465 -0.09290 -0.00044
Cl3 -0.00002 -0.00135 -0.00030
Cl4 -0.00023 -0.00052 -0.00003
Cl5 -0.00061 0.00067 -0.00021
Cl6 0.00005 -0.00091 0.00085
Cl7 0.00075 0.00281 0.00423
Cl8 0.00442 0.00312 -0.00068
Cl9 -0.00064 0.00113 -0.00315
Cl10 -0.00074 0.00191 0.00004
Cl11 -0.00068 0.00089 -0.00090
Cl12 0.00066 0.00696 0.00052
Cl13 0.00691 0.00488 -0.00075
Cl14 0.00127 -0.00019 -0.00002
Cl15 0.00034 0.00025 0.00012
Cl16 0.00008 0.00032 0.00014
Cl17 0.00146 -0.00138 0.00027
Cl18 0.00063 0.00030 -0.00058
Cl19 0.00077 -0.00223 -0.00058
Cl20 0.00092 -0.00167 0.00063
Cl21 0.00070 0.00102 0.00012
Cl22 0.00071 0.00080 -0.00031
Cl23 0.00020 0.00009 -0.00139
Cl24 -0.00067 -0.00019 -0.00023
Cl25 -0.00030 0.00036 0.00133
Cl26 -0.00274 0.00077 0.00109
Cl27 0.00027 -0.00010 -0.00006
Cl28 0.00026 0.00054 0.00048
Cl29 0.00021 0.00110 -0.00032
Cl30 -0.00142 0.00613 -0.00010
Cl31 -0.00385 0.00068 0.00028
Cl32 -0.00038 -0.00065 0.00005
Cl33 -0.00113 0.00170 -0.00460
Cl34 -0.00017 -0.00018 -0.00092
Cl35 -0.00034 0.00278 0.00504
Cl36 -0.00050 0.00044 0.00048
Ca1 -0.00119 0.00066 0.00062
Ca2 0.00013 -0.00010 0.00131
Ca3 -0.00182 -0.00075 -0.00050
Ca4 0.00132 0.02859 0.00116
Rb1 -0.00098 0.00193 -0.00014
Rb2 -0.00041 0.00135 -0.00029
Rb3 -0.00006 0.00078 -0.00011
Rb4 -0.00079 -0.00175 0.00091
Rb5 0.00110 -0.00035 0.00147
Rb6 -0.00047 -0.00302 -0.00141
Rb7 -0.00016 0.00238 0.00034
Rb8 -0.00067 0.00019 -0.00003
Rb9 -0.00083 0.00255 -0.00065
Rb10 -0.00045 -0.00009 -0.00061
Rb11 -0.00086 -0.00133 -0.00029
Rb12 0.00091 -0.00079 -0.00063
Sr1 0.00233 0.03452 -0.00039
Sr2 -0.00059 -0.00105 0.00023
Sr3 0.00169 -0.00094 -0.00106
Sr4 -0.00068 0.00145 0.00126
Cd1 0.00149 -0.00067 -0.00149
Cd2 0.00013 -0.00159 0.00047
Cd3 -0.00036 -0.00031 -0.00085
Cd4 0.00012 0.00171 0.00040

Cl2 moved by -0.00647 -0.01353 0.00000
Cl1 -0.00030 0.00095 0.00019
Cl2 0.00497 0.09355 0.00100
Cl3 0.00024 0.00054 -0.00049
Cl4 -0.00021 -0.00055 -0.00018
Cl5 -0.00129 0.00056 0.00038
Cl6 -0.00068 -0.00093 0.00008
Cl7 -0.00007 -0.00093 -0.00444
Cl8 -0.00542 -0.00164 0.00088
Cl9 0.00096 -0.00135 0.00396
Cl10 -0.00062 0.00002 -0.00036
Cl11 -0.00080 -0.00035 -0.00053
Cl12 0.00028 -0.00624 0.00065
Cl13 -0.00669 -0.00480 0.00170
Cl14 0.00078 -0.00021 -0.00058
Cl15 -0.00002 0.00017 0.00088
Cl16 0.00012 0.00025 -0.00035
Cl17 0.00089 -0.00166 -0.00057
Cl18 -0.00017 0.00012 0.00020
Cl19 0.00055 -0.00141 -0.00058
Cl20 -0.00014 0.00136 0.00054
Cl21 0.00035 0.00184 0.00011
Cl22 0.00061 0.00079 0.00000
Cl23 0.00076 0.00013 -0.00096
Cl24 0.00024 -0.00007 -0.00059
Cl25 -0.00073 -0.00011 0.00038
Cl26 0.00467 -0.00075 0.00085
Cl27 -0.00012 -0.00019 0.00096
Cl28 0.00015 -0.00068 0.00092
Cl29 0.00032 -0.00036 -0.00068
Cl30 -0.00156 -0.00603 -0.00045
Cl31 0.00345 -0.00070 -0.00075
Cl32 0.00027 -0.00055 -0.00034
Cl33 0.00209 -0.00311 0.00490
Cl34 -0.00027 -0.00017 -0.00053
Cl35 -0.00164 -0.00215 -0.00477
Cl36 0.00007 0.00048 0.00087
Ca1 -0.00103 0.00092 0.00125
Ca2 0.00074 -0.00040 -0.00196
Ca3 0.00118 0.00110 -0.00003
Ca4 -0.00039 -0.02746 -0.00110
Rb1 -0.00077 -0.00251 0.00059
Rb2 -0.00036 0.00081 -0.00016
Rb3 0.00116 -0.00238 -0.00183
Rb4 0.00069 0.00121 0.00067
Rb5 0.00111 0.00018 0.00150
Rb6 0.00095 0.00020 -0.00187
Rb7 -0.00046 -0.00189 -0.00050
Rb8 -0.00071 -0.00027 -0.00004
Rb9 -0.00075 -0.00185 0.00009
Rb10 -0.00192 0.00213 -0.00050
Rb11 -0.00090 -0.00084 -0.00026
Rb12 -0.00059 0.00154 -0.00038
Sr1 -0.00187 -0.03736 -0.00051
Sr2 -0.00030 -0.00078 0.00081
Sr3 0.00063 -0.00122 0.00266
Sr4 -0.00016 0.00076 -0.00229
Cd1 0.00029 -0.00081 0.00257
Cd2 0.00055 -0.00112 -0.00006
Cd3 0.00154 0.00224 -0.00084
Cd4 0.00031 0.00204 -0.00008

Cl2 moved by 0.00473 0.00002 0.01423
Cl1 -0.00051 0.00011 0.00091
Cl2 -0.00372 -0.00059 -0.00931
Cl3 0.00002 -0.00028 0.00034
Cl4 -0.00022 -0.00050 0.00080
Cl5 -0.00124 0.00053 0.00032
Cl6 -0.00011 -0.00085 0.00089
Cl7 0.00055 0.00343 0.00124
Cl8 -0.00050 0.00099 -0.00082
Cl9 0.00019 -0.00260 0.00162
Cl10 -0.00072 0.00123 0.00017
Cl11 -0.00077 0.00005 -0.00036
Cl12 0.00050 0.00051 0.00018
Cl13 0.00026 0.00054 -0.00087
Cl14 0.00119 -0.00014 0.00015
Cl15 0.00048 -0.00003 0.00012
Cl16 0.00011 0.00033 0.00079
Cl17 0.00154 -0.00126 -0.00042
Cl18 -0.00007 0.00006 0.00002
Cl19 0.00079 -0.00189 -0.00016
Cl20 0.00076 -0.00015 -0.00016
Cl21 0.00063 0.00138 0.00055
Cl22 0.00062 0.00076 0.00062
Cl23 0.00071 0.00004 -0.00079
Cl24 -0.00048 0.00000 -0.00016
Cl25 -0.00019 0.00039 0.00036
Cl26 0.00101 -0.00041 -0.00004
Cl27 0.00037 -0.00040 0.00012
Cl28 0.00015 -0.00034 0.00106
Cl29 0.00023 0.00066 -0.00015
Cl30 -0.00151 0.00022 -0.00076
Cl31 -0.00039 -0.00023 -0.00137
Cl32 -0.00031 -0.00050 0.00008
Cl33 0.00107 -0.00491 0.00228
Cl34 -0.00024 -0.00022 0.00007
Cl35 -0.00068 0.00376 0.00227
Cl36 -0.00001 0.00038 0.00106
Ca1 -0.00120 0.00076 0.00026
Ca2 0.00075 0.00011 -0.00188
Ca3 -0.00075 0.00013 0.00088
Ca4 0.00191 0.00024 0.00453
Rb1 -0.00209 -0.00026 0.00050
Rb2 -0.00050 0.00109 -0.00094
Rb3 0.00177 -0.00073 -0.00096
Rb4 -0.00015 -0.00057 0.00101
Rb5 0.00110 -0.00008 0.00100
Rb6 0.00020 -0.00163 -0.00132
Rb7 0.00044 0.00029 0.00083
Rb8 -0.00056 -0.00005 -0.00060
Rb9 -0.00224 0.00047 -0.00050
Rb10 -0.00125 0.00120 -0.00031
Rb11 -0.00086 -0.00108 -0.00077
Rb12 0.00005 0.00065 -0.00021
Sr1 0.00110 0.00004 0.00277
Sr2 -0.00050 -0.00101 -0.00003
Sr3 0.00153 -0.00146 -0.00099
Sr4 -0.00007 0.00149 -0.00225
Cd1 0.00115 -0.00112 -0.00106
Cd2 0.00030 -0.00129 -0.00038
Cd3 0.00027 0.00093 0.00026
Cd4 0.00015 0.00191 -0.00050

Cl2 moved by -0.00473 -0.00002 -0.01423
Cl1 -0.00026 0.00020 -0.00053
Cl2 0.00399 0.00094 0.01000
Cl3 0.00019 -0.00053 -0.00114
Cl4 -0.00022 -0.00057 -0.00101
Cl5 -0.00066 0.00069 -0.00016
Cl6 -0.00051 -0.00099 0.00004
Cl7 0.00013 -0.00159 -0.00143
Cl8 -0.00043 0.00052 0.00099
Cl9 0.00012 0.00233 -0.00083
Cl10 -0.00064 0.00070 -0.00049
Cl11 -0.00071 0.00049 -0.00107
Cl12 0.00044 0.00032 0.00098
Cl13 -0.00019 -0.00058 0.00185
Cl14 0.00087 -0.00026 -0.00075
Cl15 -0.00016 0.00047 0.00090
Cl16 0.00010 0.00024 -0.00100
Cl17 0.00082 -0.00177 0.00011
Cl18 0.00054 0.00037 -0.00039
Cl19 0.00053 -0.00175 -0.00099
Cl20 0.00002 -0.00015 0.00134
Cl21 0.00042 0.00148 -0.00032
Cl22 0.00070 0.00084 -0.00093
Cl23 0.00026 0.00018 -0.00156
Cl24 0.00004 -0.00027 -0.00066
Cl25 -0.00084 -0.00015 0.00137
Cl26 0.00091 0.00041 0.00198
Cl27 -0.00021 0.00010 0.00076
Cl28 0.00026 0.00020 0.00035
Cl29 0.00031 0.00008 -0.00085
Cl30 -0.00146 -0.00021 0.00021
Cl31 0.00000 0.00024 0.00090
Cl32 0.00019 -0.00070 -0.00037
Cl33 -0.00010 0.00358 -0.00198
Cl34 -0.00020 -0.00013 -0.00152
Cl35 -0.00130 -0.00308 -0.00203
Cl36 -0.00042 0.00053 0.00029
Ca1 -0.00102 0.00081 0.00162
Ca2 0.00013 -0.00060 0.00123
Ca3 0.00015 0.00018 -0.00141
Ca4 -0.00076 -0.00156 -0.00461
Rb1 0.00029 -0.00031 -0.00011
Rb2 -0.00027 0.00107 0.00049
Rb3 -0.00065 -0.00086 -0.00099
Rb4 0.00005 0.00002 0.00058
Rb5 0.00110 -0.00009 0.00197
Rb6 0.00028 -0.00120 -0.00198
Rb7 -0.00107 0.00018 -0.00099
Rb8 -0.00082 -0.00003 0.00053
Rb9 0.00070 0.00022 0.00001
Rb10 -0.00113 0.00084 -0.00078
Rb11 -0.00090 -0.00108 0.00022
Rb12 0.00028 0.00010 -0.00081
Sr1 -0.00071 -0.00009 -0.00369
Sr2 -0.00039 -0.00081 0.00107
Sr3 0.00079 -0.00072 0.00259
Sr4 -0.00077 0.00070 0.00122
Cd1 0.00063 -0.00035 0.00215
Cd2 0.00039 -0.00143 0.00079
Cd3 0.00089 0.00105 -0.00196
Cd4 0.00028 0.00184 0.00082

Cl3 moved by 0.01500 0.00000 0.00000
Cl1 0.00001 0.00015 0.00021
Cl2 -0.00012 0.00020 0.00032
Cl3 -0.01135 -0.00065 -0.00114
Cl4 -0.00108 -0.00144 -0.00140
Cl5 -0.00088 0.00057 -0.00001
Cl6 0.00384 0.00361 0.00149
Cl7 -0.00044 0.00207 -0.00142
Cl8 -0.00043 0.00078 0.00002
Cl9 0.00015 -0.00011 0.00035
Cl10 -0.00073 0.00092 -0.00023
Cl11 -0.00075 0.00032 -0.00076
Cl12 0.00046 0.00047 0.00054
Cl13 0.00002 0.00015 0.00067
Cl14 0.00096 -0.00043 -0.00006
Cl15 0.00055 0.00006 0.00045
Cl16 0.00053 0.00048 -0.00014
Cl17 0.00117 -0.00151 -0.00017
Cl18 0.00166 0.00223 0.00014
Cl19 0.00035 -0.00180 -0.00058
Cl20 0.00068 -0.00015 0.00061
Cl21 0.00174 0.00145 0.00008
Cl22 0.00117 0.00061 -0.00025
Cl23 0.00033 0.00030 -0.00093
Cl24 0.00431 -0.00505 0.00100
Cl25 -0.00012 0.00027 0.00076
Cl26 0.00100 -0.00013 0.00119
Cl27 0.00007 -0.00015 0.00048
Cl28 0.00059 -0.00002 0.00061
Cl29 0.00024 0.00025 -0.00057
Cl30 -0.00148 -0.00002 -0.00030
Cl31 -0.00019 -0.00003 -0.00030
Cl32 -0.00003 -0.00056 -0.00022
Cl33 0.00000 -0.00117 -0.00020
Cl34 -0.00077 0.00052 -0.00134
Cl35 -0.00099 0.00030 0.00010
Cl36 0.00142 -0.00182 0.00089
Ca1 -0.00074 0.00082 0.00117
Ca2 0.00015 -0.00027 -0.00028
Ca3 -0.00054 0.00014 -0.00024
Ca4 0.00083 -0.00057 0.00013
Rb1 -0.00134 -0.00024 0.00155
Rb2 0.00051 0.00106 -0.00073
Rb3 0.00055 -0.00080 -0.00090
Rb4 -0.00005 -0.00026 0.00079
Rb5 0.00112 -0.00059 0.00132
Rb6 0.00021 -0.00184 -0.00166
Rb7 -0.00106 0.00018 -0.00181
Rb8 -0.00071 0.00008 0.00075
Rb9 -0.00079 0.00035 -0.00036
Rb10 -0.00118 0.00102 -0.00056
Rb11 -0.00088 -0.00063 -0.00028
Rb12 0.00020 0.00087 -0.00065
Sr1 0.00053 -0.00011 -0.00020
Sr2 -0.00352 -0.00095 0.00108
Sr3 0.00085 -0.00105 0.00081
Sr4 0.00170 0.00135 -0.00063
Cd1 0.00334 -0.00060 0.00051
Cd2 -0.00195 -0.00136 0.00058
Cd3 0.00032 0.00099 -0.00081
Cd4 0.00059 0.00181 0.00050

Cl3 moved by -0.01500 0.00000 0.00000
Cl1 -0.00078 0.00014 0.00017
Cl2 0.00039 0.00023 0.00033
Cl3 0.01159 -0.00002 0.00044
Cl4 0.00062 0.00039 0.00122
Cl5 -0.00103 0.00065 0.00018
Cl6 -0.00449 -0.00555 -0.00058
Cl7 0.00114 -0.00017 0.00121
Cl8 -0.00051 0.00072 0.00016
Cl9 0.00015 -0.00013 0.00043
Cl10 -0.00063 0.00102 -0.00009
Cl11 -0.00073 0.00022 -0.00067
Cl12 0.00048 0.00034 0.00063
Cl13 0.00008 -0.00017 0.00031
Cl14 0.00110 0.00004 -0.00054
Cl15 -0.00022 0.00038 0.00057
Cl16 -0.00032 0.00009 -0.00008
Cl17 0.00118 -0.00152 -0.00014
Cl18 -0.00119 -0.00178 -0.00050
Cl19 0.00096 -0.00185 -0.00058
Cl20 0.00010 -0.00015 0.00057
Cl21 -0.00069 0.00142 0.00015
Cl22 0.00015 0.00098 -0.00007
Cl23 0.00064 -0.00008 -0.00142
Cl24 -0.00471 0.00468 -0.00180
Cl25 -0.00092 -0.00004 0.00096
Cl26 0.00093 0.00011 0.00075
Cl27 0.00008 -0.00015 0.00041
Cl28 -0.00018 -0.00014 0.00079
Cl29 0.00030 0.00050 -0.00044
Cl30 -0.00150 0.00005 -0.00025
Cl31 -0.00022 0.00005 -0.00017
Cl32 -0.00009 -0.00064 -0.00007
Cl33 0.00099 -0.00024 0.00052
Cl34 0.00032 -0.00088 -0.00010
Cl35 -0.00099 0.00032 0.00011
Cl36 -0.00186 0.00276 0.00045
Ca1 -0.00148 0.00076 0.00070
Ca2 0.00073 -0.00022 -0.00037
Ca3 -0.00007 0.00018 -0.00030
Ca4 0.00031 -0.00055 -0.00019
Rb1 -0.00040 -0.00032 -0.00104
Rb2 -0.00136 0.00110 0.00020
Rb3 0.00057 -0.00080 -0.00106
Rb4 -0.00005 -0.00028 0.00079
Rb5 0.00109 0.00041 0.00165
Rb6 0.00027 -0.00099 -0.00163
Rb7 0.00043 0.00030 0.00169
Rb8 -0.00061 -0.00015 -0.00088
Rb9 -0.00082 0.00035 -0.00022
Rb10 -0.00119 0.00103 -0.00054
Rb11 -0.00087 -0.00154 -0.00027
Rb12 0.00012 -0.00012 -0.00037
Sr1 -0.00015 -0.00018 -0.00071
Sr2 0.00263 -0.00087 -0.00005
Sr3 0.00146 -0.00112 0.00080
Sr4 -0.00254 0.00063 -0.00040
Cd1 -0.00156 -0.00068 0.00057
Cd2 0.00263 -0.00136 -0.00017
Cd3 0.00083 0.00098 -0.00089
Cd4 -0.00016 0.00194 -0.00019

Cl3 moved by 0.00647 0.01353 0.00000
Cl1 -0.00022 -0.00026 0.00014
Cl2 0.00003 -0.00075 0.00044
Cl3 -0.00508 -0.09095 -0.00065
Cl4 -0.00186 0.00250 0.00842
Cl5 -0.00152 0.00053 0.00054
Cl6 0.01072 0.00541 0.00274
Cl7 0.00183 0.00523 -0.00923
Cl8 -0.00013 0.00072 -0.00020
Cl9 0.00009 -0.00011 0.00012
Cl10 -0.00074 0.00336 -0.00024
Cl11 -0.00081 0.00103 -0.00095
Cl12 0.00039 0.00118 0.00037
Cl13 0.00034 0.00010 0.00089
Cl14 0.00066 -0.00025 -0.00056
Cl15 0.00034 0.00027 0.00122
Cl16 0.00030 0.00055 -0.00084
Cl17 0.00112 -0.00153 -0.00033
Cl18 0.00498 0.00266 0.00054
Cl19 0.00054 -0.00310 -0.00059
Cl20 0.00051 -0.00065 0.00068
Cl21 0.00104 -0.00028 0.00010
Cl22 0.00095 0.00081 0.00024
Cl23 0.00095 0.00014 -0.00077
Cl24 -0.00810 0.00222 -0.00226
Cl25 -0.00031 0.00022 0.00034
Cl26 0.00060 -0.00009 0.00079
Cl27 0.00009 -0.00018 0.00059
Cl28 0.00026 0.00700 0.00085
Cl29 0.00036 0.00147 -0.00018
Cl30 -0.00144 0.00077 -0.00007
Cl31 -0.00045 -0.00001 0.00006
Cl32 0.00020 -0.00057 -0.00052
Cl33 -0.00033 0.00059 0.00375
Cl34 0.00037 0.00197 -0.00520
Cl35 -0.00093 0.00035 0.00031
Cl36 -0.00397 0.00131 0.00039
Ca1 -0.00046 0.00102 0.00304
Ca2 0.00034 -0.00039 -0.00056
Ca3 -0.00038 -0.00003 -0.00070
Ca4 0.00024 -0.00051 -0.00181
Rb1 -0.00061 0.00181 0.00030
Rb2 0.00033 0.00335 0.00000
Rb3 0.00057 -0.00044 -0.00099
Rb4 -0.00003 -0.00058 0.00076
Rb5 0.00044 -0.00199 0.00130
Rb6 -0.00049 -0.00316 -0.00187
Rb7 -0.00104 0.00214 -0.00126
Rb8 -0.00105 0.00227 0.00073
Rb9 -0.00081 0.00063 -0.00036
Rb10 -0.00121 0.00072 -0.00059
Rb11 -0.00016 -0.00246 -0.00004
Rb12 0.00085 -0.00102 -0.00047
Sr1 0.00089 0.00023 0.00171
Sr2 -0.00176 -0.00147 0.00090
Sr3 0.00100 -0.00137 0.00128
Sr4 0.00089 0.03569 -0.00012
Cd1 0.00204 0.02285 0.00045
Cd2 -0.00056 -0.00209 0.00033
Cd3 0.00047 0.00088 -0.00058
Cd4 -0.00030 0.00234 -0.00237

Cl3 moved by -0.00647 -0.01353 0.00000
Cl1 -0.00055 0.00056 0.00025
Cl2 0.00024 0.00118 0.00021
Cl3 0.00537 0.09026 -0.00021
Cl4 0.00144 -0.00359 -0.00875
Cl5 -0.00038 0.00070 -0.00038
Cl6 -0.01161 -0.00740 -0.00188
Cl7 -0.00117 -0.00340 0.00923
Cl8 -0.00082 0.00078 0.00038
Cl9 0.00022 -0.00013 0.00066
Cl10 -0.00061 -0.00137 -0.00009
Cl11 -0.00067 -0.00049 -0.00048
Cl12 0.00055 -0.00038 0.00080
Cl13 -0.00024 -0.00013 0.00009
Cl14 0.00140 -0.00015 -0.00004
Cl15 -0.00001 0.00016 -0.00021
Cl16 -0.00009 0.00001 0.00062
Cl17 0.00122 -0.00150 0.00003
Cl18 -0.00446 -0.00221 -0.00091
Cl19 0.00078 -0.00055 -0.00056
Cl20 0.00027 0.00035 0.00049
Cl21 0.00002 0.00314 0.00013
Cl22 0.00037 0.00079 -0.00056
Cl23 0.00002 0.00009 -0.00157
Cl24 0.00773 -0.00246 0.00146
Cl25 -0.00072 0.00002 0.00139
Cl26 0.00133 0.00008 0.00116
Cl27 0.00007 -0.00012 0.00029
Cl28 0.00014 -0.00706 0.00055
Cl29 0.00018 -0.00073 -0.00083
Cl30 -0.00154 -0.00074 -0.00047
Cl31 0.00004 0.00003 -0.00052
Cl32 -0.00032 -0.00063 0.00022
Cl33 0.00131 -0.00201 -0.00340
Cl34 -0.00081 -0.00232 0.00371
Cl35 -0.00105 0.00027 -0.00009
Cl36 0.00354 -0.00044 0.00096
Ca1 -0.00176 0.00057 -0.00116
Ca2 0.00053 -0.00011 -0.00009
Ca3 -0.00023 0.00035 0.00017
Ca4 0.00090 -0.00061 0.00175
Rb1 -0.00112 -0.00238 0.00022
Rb2 -0.00113 -0.00120 -0.00049
Rb3 0.00055 -0.00115 -0.00097
Rb4 -0.00007 0.00004 0.00083
Rb5 0.00175 0.00182 0.00167
Rb6 0.00096 0.00033 -0.00143
Rb7 0.00042 -0.00165 0.00115
Rb8 -0.00030 -0.00234 -0.00083
Rb9 -0.00080 0.00007 -0.00023
Rb10 -0.00117 0.00133 -0.00051
Rb11 -0.00159 0.00030 -0.00051
Rb12 -0.00052 0.00177 -0.00054
Sr1 -0.00052 -0.00053 -0.00263
Sr2 0.00089 -0.00039 0.00013
Sr3 0.00131 -0.00079 0.00032
Sr4 -0.00184 -0.03104 -0.00085
Cd1 -0.00006 -0.02680 0.00065
Cd2 0.00121 -0.00063 0.00009
Cd3 0.00068 0.00108 -0.00112
Cd4 0.00074 0.00140 0.00270

Cl3 moved by 0.00473 0.00002 0.01423
Cl1 -0.00024 0.00015 0.00063
Cl2 0.00010 0.00028 0.00105
Cl3 -0.00421 -0.00047 -0.01115
Cl4 -0.00131 0.00310 0.00295
Cl5 -0.00121 0.00067 0.00049
Cl6 0.00227 0.00152 -0.00035
Cl7 -0.00089 -0.00289 0.00286
Cl8 -0.00071 0.00071 0.00047
Cl9 0.00017 -0.00015 0.00122
Cl10 -0.00064 0.00095 -0.00081
Cl11 -0.00071 0.00012 -0.00043
Cl12 0.00051 0.00018 0.00093
Cl13 0.00025 0.00020 0.00084
Cl14 0.00122 -0.00052 0.00005
Cl15 0.00015 0.00034 0.00016
Cl16 0.00006 0.00017 -0.00065
Cl17 0.00119 -0.00156 0.00062
Cl18 0.00135 0.00136 -0.00080
Cl19 0.00054 -0.00181 0.00014
Cl20 0.00048 -0.00020 0.00104
Cl21 0.00094 0.00142 -0.00062
Cl22 0.00066 0.00093 -0.00056
Cl23 0.00073 0.00039 -0.00076
Cl24 0.00264 -0.00289 -0.00106
Cl25 -0.00058 0.00001 0.00060
Cl26 0.00130 -0.00019 0.00137
Cl27 0.00009 -0.00010 0.00141
Cl28 0.00043 0.00012 0.00026
Cl29 0.00032 0.00069 -0.00012
Cl30 -0.00146 0.00021 0.00006
Cl31 -0.00036 0.00006 0.00013
Cl32 -0.00018 -0.00065 0.00021
Cl33 0.00011 0.00106 0.00091
Cl34 -0.00077 -0.00228 -0.00005
Cl35 -0.00095 0.00036 0.00087
Cl36 0.00065 -0.00058 -0.00013
Ca1 -0.00114 0.00119 -0.00037
Ca2 0.00034 -0.00039 -0.00088
Ca3 -0.00041 0.00013 -0.00086
Ca4 0.00048 -0.00099 -0.00139
Rb1 0.00058 -0.00031 0.00038
Rb2 -0.00020 0.00105 0.00064
Rb3 0.00066 -0.00078 -0.00165
Rb4 -0.00005 -0.00029 0.00029
Rb5 0.00113 -0.00025 0.00171
Rb6 0.00035 -0.00139 -0.00144
Rb7 -0.00205 0.00023 -0.00113
Rb8 0.00038 -0.00005 0.00069
Rb9 -0.00093 0.00037 -0.00093
Rb10 -0.00120 0.00101 -0.00105
Rb11 -0.00075 -0.00112 0.00009
Rb12 0.00022 0.00051 -0.00036
Sr1 0.00002 0.00026 -0.00213
Sr2 -0.00191 -0.00093 0.00201
Sr3 0.00101 -0.00099 0.00028
Sr4 0.00015 0.00176 0.00233
Cd1 0.00167 -0.00082 0.00358
Cd2 -0.00086 -0.00137 0.00152
Cd3 0.00048 0.00103 -0.00158
Cd4 0.00009 0.00156 -0.00156

Cl3 moved by -0.00473 -0.00002 -0.01423
Cl1 -0.00053 0.00015 -0.00026
Cl2 0.00017 0.00015 -0.00040
Cl3 0.00454 -0.00021 0.01049
Cl4 0.00088 -0.00423 -0.00317
Cl5 -0.00069 0.00055 -0.00033
Cl6 -0.00287 -0.00337 0.00130
Cl7 0.00155 0.00471 -0.00303
Cl8 -0.00024 0.00078 -0.00029
Cl9 0.00013 -0.00008 -0.00044
Cl10 -0.00072 0.00099 0.00049
Cl11 -0.00077 0.00042 -0.00100
Cl12 0.00043 0.00063 0.00024
Cl13 -0.00016 -0.00022 0.00014
Cl14 0.00084 0.00013 -0.00065
Cl15 0.00018 0.00009 0.00085
Cl16 0.00015 0.00040 0.00044
Cl17 0.00116 -0.00147 -0.00093
Cl18 -0.00089 -0.00093 0.00042
Cl19 0.00077 -0.00183 -0.00130
Cl20 0.00030 -0.00010 0.00013
Cl21 0.00011 0.00144 0.00085
Cl22 0.00066 0.00066 0.00025
Cl23 0.00024 -0.00017 -0.00159
Cl24 -0.00310 0.00262 0.00022
Cl25 -0.00045 0.00022 0.00112
Cl26 0.00064 0.00018 0.00058
Cl27 0.00007 -0.00020 -0.00052
Cl28 -0.00002 -0.00027 0.00114
Cl29 0.00022 0.00005 -0.00088
Cl30 -0.00151 -0.00018 -0.00061
Cl31 -0.00005 -0.00004 -0.00060
Cl32 0.00007 -0.00055 -0.00051
Cl33 0.00086 -0.00244 -0.00058
Cl34 0.00034 0.00196 -0.00140
Cl35 -0.00103 0.00027 -0.00065
Cl36 -0.00107 0.00150 0.00148
Ca1 -0.00109 0.00038 0.00225
Ca2 0.00053 -0.00010 0.00022
Ca3 -0.00020 0.00019 0.00033
Ca4 0.00066 -0.00014 0.00132
Rb1 -0.00229 -0.00026 0.00013
Rb2 -0.00071 0.00112 -0.00124
Rb3 0.00046 -0.00081 -0.00032
Rb4 -0.00005 -0.00026 0.00130
Rb5 0.00108 0.00008 0.00126
Rb6 0.00013 -0.00143 -0.00184
Rb7 0.00143 0.00025 0.00103
Rb8 -0.00174 -0.00003 -0.00079
Rb9 -0.00068 0.00033 0.00034
Rb10 -0.00117 0.00104 -0.00005
Rb11 -0.00101 -0.00104 -0.00064
Rb12 0.00011 0.00024 -0.00065
Sr1 0.00035 -0.00055 0.00121
Sr2 0.00102 -0.00089 -0.00097
Sr3 0.00131 -0.00118 0.00132
Sr4 -0.00100 0.00022 -0.00337
Cd1 0.00011 -0.00046 -0.00250
Cd2 0.00153 -0.00135 -0.00111
Cd3 0.00067 0.00094 -0.00012
Cd4 0.00034 0.00219 0.00187

Cl4 moved by 0.01500 0.00000 0.00000
Cl1 0.00011 0.00015 0.00003
Cl2 0.00013 0.00021 0.00033
Cl3 -0.00074 -0.00185 -0.00128
Cl4 -0.02693 0.00058 0.00137
Cl5 0.00062 0.00065 -0.00293
Cl6 0.00737 -0.00100 -0.00349
Cl7 0.00005 0.00095 -0.00012
Cl8 -0.00052 0.00075 -0.00002
Cl9 0.00048 -0.00012 0.00052
Cl10 -0.00141 0.00216 -0.00074
Cl11 -0.00031 0.00025 -0.00086
Cl12 0.00047 0.00041 0.00058
Cl13 0.00004 0.00001 0.00050
Cl14 0.00103 -0.00060 -0.00050
Cl15 0.00014 0.00026 0.00048
Cl16 0.00023 0.00072 -0.00006
Cl17 0.00119 -0.00159 -0.00014
Cl18 0.00024 0.00029 -0.00015
Cl19 -0.00010 -0.00326 0.00019
Cl20 0.00039 -0.00017 0.00060
Cl21 0.00090 0.00140 0.00024
Cl22 0.00390 0.00079 -0.00030
Cl23 0.00710 0.00018 0.00199
Cl24 0.00116 -0.00007 0.00220
Cl25 -0.00031 0.00011 0.00075
Cl26 0.00101 -0.00001 0.00110
Cl27 -0.00015 -0.00015 0.00052
Cl28 0.00068 -0.00006 0.00086
Cl29 -0.00058 0.00185 0.00038
Cl30 -0.00149 0.00003 -0.00026
Cl31 -0.00020 0.00003 -0.00024
Cl32 -0.00007 -0.00053 -0.00019
Cl33 0.00051 -0.00076 0.00017
Cl34 -0.00029 0.00003 -0.00075
Cl35 -0.00101 0.00035 0.00012
Cl36 -0.00028 0.00012 0.00087
Ca1 -0.00119 0.00117 0.00112
Ca2 -0.00232 -0.00024 0.00041
Ca3 -0.00030 0.00016 -0.00027
Ca4 0.00057 -0.00056 -0.00005
Rb1 -0.00090 -0.00016 0.00037
Rb2 -0.00134 0.00261 -0.00024
Rb3 0.00067 -0.00099 -0.00086
Rb4 0.00002 -0.00007 0.00092
Rb5 0.00011 -0.00163 0.00148
Rb6 0.00020 -0.00155 -0.00150
Rb7 -0.00028 0.00005 -0.00020
Rb8 0.00241 0.00287 -0.00003
Rb9 -0.00086 0.00049 -0.00045
Rb10 -0.00124 0.00089 -0.00073
Rb11 0.00287 -0.00494 -0.00010
Rb12 0.00022 0.00057 -0.00064
Sr1 0.00020 -0.00015 -0.00043
Sr2 -0.00305 -0.00090 -0.00004
Sr3 0.00120 -0.00146 0.00102
Sr4 -0.00047 0.00144 -0.00069
Cd1 0.00495 -0.00060 -0.00802
Cd2 0.00039 -0.00171 0.00001
Cd3 0.00059 0.00098 -0.00090
Cd4 0.00418 0.00171 0.00802

Cl4 moved by -0.01500 0.00000 0.00000
Cl1 -0.00089 0.00016 0.00035
Cl2 0.00014 0.00022 0.00033
Cl3 0.00096 0.00100 0.00046
Cl4 0.02612 -0.00163 -0.00162
Cl5 -0.00252 0.00058 0.00304
Cl6 -0.00811 -0.00084 0.00453
Cl7 0.00063 0.00093 -0.00006
Cl8 -0.00042 0.00075 0.00020
Cl9 -0.00018 -0.00012 0.00026
Cl10 0.00006 -0.00019 0.00041
Cl11 -0.00117 0.00028 -0.00057
Cl12 0.00047 0.00039 0.00058
Cl13 0.00005 -0.00003 0.00048
Cl14 0.00102 0.00020 -0.00010
Cl15 0.00018 0.00017 0.00053
Cl16 -0.00002 -0.00015 -0.00015
Cl17 0.00116 -0.00145 -0.00017
Cl18 0.00022 0.00014 -0.00022
Cl19 0.00142 -0.00042 -0.00133
Cl20 0.00039 -0.00013 0.00058
Cl21 0.00015 0.00147 -0.00001
Cl22 -0.00250 0.00080 -0.00002
Cl23 -0.00622 0.00005 -0.00443
Cl24 -0.00160 -0.00019 -0.00299
Cl25 -0.00072 0.00012 0.00098
Cl26 0.00092 -0.00001 0.00084
Cl27 0.00031 -0.00015 0.00037
Cl28 -0.00027 -0.00008 0.00054
Cl29 0.00113 -0.00107 -0.00136
Cl30 -0.00148 0.00000 -0.00029
Cl31 -0.00021 -0.00001 -0.00023
Cl32 -0.00004 -0.00067 -0.00011
Cl33 0.00048 -0.00065 0.00016
Cl34 -0.00015 -0.00038 -0.00070
Cl35 -0.00098 0.00027 0.00010
Cl36 -0.00015 0.00080 0.00048
Ca1 -0.00104 0.00042 0.00075
Ca2 0.00319 -0.00026 -0.00105
Ca3 -0.00030 0.00016 -0.00026
Ca4 0.00057 -0.00056 -0.00002
Rb1 -0.00080 -0.00041 0.00012
Rb2 0.00056 -0.00045 -0.00021
Rb3 0.00045 -0.00060 -0.00110
Rb4 -0.00012 -0.00047 0.00067
Rb5 0.00208 0.00146 0.00149
Rb6 0.00028 -0.00128 -0.00180
Rb7 -0.00037 0.00042 0.00007
Rb8 -0.00370 -0.00278 -0.00004
Rb9 -0.00075 0.00020 -0.00014
Rb10 -0.00114 0.00116 -0.00037
Rb11 -0.00453 0.00260 -0.00045
Rb12 0.00010 0.00018 -0.00037
Sr1 0.00018 -0.00014 -0.00048
Sr2 0.00216 -0.00092 0.00107
Sr3 0.00111 -0.00072 0.00058
Sr4 -0.00037 0.00077 -0.00034
Cd1 -0.00301 -0.00087 0.00910
Cd2 0.00029 -0.00102 0.00040
Cd3 0.00057 0.00099 -0.00080
Cd4 -0.00359 0.00204 -0.00769

Cl4 moved by 0.00647 0.01353 0.00000
Cl1 -0.00001 0.00029 -0.00005
Cl2 0.00014 0.00023 0.00035
Cl3 -0.00109 0.00243 0.00300
Cl4 -0.01097 -0.02140 0.00008
Cl5 0.00000 -0.00032 -0.00140
Cl6 0.00326 -0.00213 -0.00129
Cl7 0.00021 0.00061 -0.00008
Cl8 -0.00049 0.00069 0.00001
Cl9 0.00031 -0.00020 0.00041
Cl10 -0.00048 0.00478 -0.00327
Cl11 -0.00068 0.00038 -0.00063
Cl12 0.00048 0.00040 0.00052
Cl13 0.00006 0.00005 0.00047
Cl14 0.00060 0.00034 -0.00016
Cl15 0.00011 0.00051 0.00014
Cl16 0.00053 0.00135 0.00003
Cl17 0.00112 -0.00127 -0.00044
Cl18 0.00076 0.00065 -0.00016
Cl19 -0.00037 0.00107 -0.00357
Cl20 0.00039 -0.00015 0.00053
Cl21 0.00082 0.00154 0.00033
Cl22 0.00203 0.00014 -0.00015
Cl23 0.00314 -0.00086 0.00020
Cl24 0.00026 -0.00098 0.00065
Cl25 -0.00043 0.00005 0.00077
Cl26 0.00098 -0.00006 0.00100
Cl27 -0.00003 -0.00047 0.00041
Cl28 0.00024 0.00009 0.00061
Cl29 0.00062 0.00410 0.00349
Cl30 -0.00148 -0.00001 -0.00024
Cl31 -0.00019 0.00008 -0.00026
Cl32 0.00035 -0.00016 -0.00022
Cl33 0.00044 -0.00050 0.00034
Cl34 -0.00033 0.00069 -0.00069
Cl35 -0.00105 0.00056 0.00032
Cl36 -0.00067 0.00099 0.00063
Ca1 -0.00092 -0.00057 0.00106
Ca2 -0.00078 0.00007 -0.00007
Ca3 -0.00037 0.00007 0.00003
Ca4 0.00051 -0.00065 -0.00020
Rb1 -0.00065 -0.00025 0.00013
Rb2 0.00069 0.00106 -0.00029
Rb3 0.00041 -0.00087 -0.00060
Rb4 0.00021 -0.00014 0.00064
Rb5 -0.00081 -0.00140 0.00143
Rb6 0.00004 -0.00145 -0.00137
Rb7 -0.00049 0.00016 -0.00030
Rb8 0.00340 0.00571 -0.00012
Rb9 -0.00061 0.00041 -0.00015
Rb10 -0.00142 0.00099 -0.00081
Rb11 -0.00284 0.00281 -0.00047
Rb12 0.00040 0.00048 -0.00030
Sr1 0.00018 -0.00004 -0.00040
Sr2 -0.00159 -0.00055 0.00025
Sr3 0.00097 -0.00273 0.00086
Sr4 -0.00022 -0.00031 -0.00073
Cd1 0.00258 0.00160 -0.00315
Cd2 0.00017 -0.00308 0.00009
Cd3 0.00059 0.00107 -0.00080
Cd4 0.00197 0.00420 0.00362

Cl4 moved by -0.00647 -0.01353 0.00000
Cl1 -0.00075 0.00001 0.00043
Cl2 0.00013 0.00020 0.00030
Cl3 0.00128 -0.00323 -0.00375
Cl4 0.00992 0.01985 -0.00031
Cl5 -0.00192 0.00154 0.00157
Cl6 -0.00386 0.00030 0.00222
Cl7 0.00048 0.00127 -0.00009
Cl8 -0.00045 0.00081 0.00017
Cl9 0.00000 -0.00004 0.00038
Cl10 -0.00088 -0.00286 0.00301
Cl11 -0.00081 0.00017 -0.00080
Cl12 0.00046 0.00040 0.00064
Cl13 0.00004 -0.00008 0.00051
Cl14 0.00145 -0.00074 -0.00045
Cl15 0.00021 -0.00008 0.00088
Cl16 -0.00032 -0.00077 -0.00024
Cl17 0.00123 -0.00176 0.00013
Cl18 -0.00029 -0.00022 -0.00021
Cl19 0.00167 -0.00471 0.00237
Cl20 0.00039 -0.00015 0.00064
Cl21 0.00023 0.00132 -0.00010
Cl22 -0.00070 0.00145 -0.00016
Cl23 -0.00214 0.00109 -0.00254
Cl24 -0.00071 0.00071 -0.00147
Cl25 -0.00060 0.00019 0.00095
Cl26 0.00095 0.00005 0.00094
Cl27 0.00018 0.00017 0.00047
Cl28 0.00017 -0.00022 0.00080
Cl29 -0.00008 -0.00338 -0.00456
Cl30 -0.00149 0.00004 -0.00031
Cl31 -0.00022 -0.00006 -0.00020
Cl32 -0.00046 -0.00103 -0.00008
Cl33 0.00054 -0.00090 -0.00001
Cl34 -0.00011 -0.00104 -0.00076
Cl35 -0.00094 0.00006 -0.00011
Cl36 0.00024 -0.00008 0.00073
Ca1 -0.00130 0.00214 0.00082
Ca2 0.00165 -0.00057 -0.00058
Ca3 -0.00024 0.00025 -0.00056
Ca4 0.00063 -0.00047 0.00014
Rb1 -0.00105 -0.00032 0.00036
Rb2 -0.00146 0.00111 -0.00016
Rb3 0.00071 -0.00072 -0.00136
Rb4 -0.00031 -0.00041 0.00095
Rb5 0.00301 0.00121 0.00154
Rb6 0.00044 -0.00138 -0.00192
Rb7 -0.00016 0.00032 0.00017
Rb8 -0.00443 -0.00534 0.00005
Rb9 -0.00100 0.00029 -0.00044
Rb10 -0.00096 0.00105 -0.00029
Rb11 0.00118 -0.00505 -0.00008
Rb12 -0.00007 0.00027 -0.00071
Sr1 0.00019 -0.00025 -0.00052
Sr2 0.00069 -0.00127 0.00079
Sr3 0.00134 0.00056 0.00076
Sr4 -0.00062 0.00251 -0.00030
Cd1 -0.00072 -0.00301 0.00408
Cd2 0.00050 0.00036 0.00031
Cd3 0.00057 0.00090 -0.00091
Cd4 -0.00145 -0.00039 -0.00313

Cl4 moved by 0.00473 0.00002 0.01423
Cl1 -0.00029 -0.00044 -0.00040
Cl2 0.00013 0.00029 0.00123
Cl3 -0.00142 0.00883 0.00280
Cl4 -0.00660 -0.00069 -0.07652
Cl5 -0.00975 0.00059 0.00563
Cl6 -0.00836 -0.00079 0.00019
Cl7 0.00021 0.00090 0.00121
Cl8 -0.00066 0.00076 0.00126
Cl9 0.00002 -0.00011 0.00214
Cl10 -0.00170 -0.00804 0.00247
Cl11 -0.00068 0.00087 -0.00116
Cl12 0.00042 0.00036 0.00152
Cl13 0.00002 0.00004 0.00125
Cl14 0.00111 -0.00042 -0.00117
Cl15 0.00021 -0.00020 0.00213
Cl16 0.00000 0.00028 -0.00264
Cl17 0.00116 -0.00186 0.00110
Cl18 0.00000 0.00009 -0.00019
Cl19 0.00144 -0.01150 0.00265
Cl20 0.00045 -0.00035 0.00158
Cl21 0.00071 0.00219 -0.00020
Cl22 0.00171 0.00075 -0.00354
Cl23 0.01192 0.00029 0.00078
Cl24 0.00890 0.00020 0.00717
Cl25 -0.00030 0.00011 0.00253
Cl26 0.00132 0.00000 0.00230
Cl27 0.00008 -0.00014 0.00228
Cl28 0.00042 -0.00047 0.00038
Cl29 0.00118 0.01056 0.00343
Cl30 -0.00146 0.00019 0.00065
Cl31 -0.00019 -0.00002 0.00054
Cl32 -0.00006 -0.00060 -0.00024
Cl33 0.00056 -0.00049 0.00133
Cl34 -0.00028 -0.00015 -0.00290
Cl35 -0.00095 0.00065 0.00122
Cl36 -0.00003 0.00026 0.00004
Ca1 -0.00106 0.00303 0.00208
Ca2 0.00021 -0.00034 0.00155
Ca3 -0.00021 0.00029 -0.00235
Ca4 0.00048 -0.00074 -0.00199
Rb1 -0.00048 -0.00049 -0.00078
Rb2 -0.00073 0.00158 0.00272
Rb3 0.00087 -0.00012 -0.00246
Rb4 0.00032 -0.00093 -0.00050
Rb5 0.00078 -0.00058 0.00420
Rb6 0.00062 -0.00117 -0.00272
Rb7 -0.00066 -0.00048 -0.00153
Rb8 0.00034 0.00097 0.00261
Rb9 -0.00121 0.00072 -0.00139
Rb10 -0.00161 0.00066 -0.00179
Rb11 0.00031 -0.00237 0.00256
Rb12 -0.00017 0.00113 -0.00189
Sr1 0.00022 -0.00014 -0.00344
Sr2 -0.00201 -0.00100 0.00148
Sr3 0.00117 -0.00321 0.00225
Sr4 -0.00055 -0.00081 0.00046
Cd1 -0.00161 -0.00123 0.02052
Cd2 0.00039 0.00119 0.00120
Cd3 0.00045 0.00098 -0.00398
Cd4 0.00489 0.00124 0.02233

Cl4 moved by -0.00473 -0.00002 -0.01423
Cl1 -0.00049 0.00074 0.00078
Cl2 0.00014 0.00014 -0.00058
Cl3 0.00160 -0.00953 -0.00358
Cl4 0.00734 -0.00041 0.07715
Cl5 0.00803 0.00064 -0.00555
Cl6 0.00772 -0.00105 0.00069
Cl7 0.00048 0.00098 -0.00144
Cl8 -0.00029 0.00074 -0.00108
Cl9 0.00029 -0.00013 -0.00136
Cl10 0.00032 0.00988 -0.00278
Cl11 -0.00080 -0.00033 -0.00026
Cl12 0.00052 0.00045 -0.00036
Cl13 0.00007 -0.00006 -0.00027
Cl14 0.00094 0.00003 0.00058
Cl15 0.00012 0.00063 -0.00111
Cl16 0.00020 0.00028 0.00243
Cl17 0.00119 -0.00117 -0.00141
Cl18 0.00046 0.00033 -0.00019
Cl19 -0.00013 0.00803 -0.00385
Cl20 0.00033 0.00005 -0.00040
Cl21 0.00034 0.00067 0.00042
Cl22 -0.00042 0.00084 0.00323
Cl23 -0.01119 -0.00007 -0.00316
Cl24 -0.00912 -0.00046 -0.00779
Cl25 -0.00072 0.00013 -0.00081
Cl26 0.00062 -0.00001 -0.00035
Cl27 0.00009 -0.00016 -0.00134
Cl28 -0.00001 0.00033 0.00102
Cl29 -0.00065 -0.01001 -0.00449
Cl30 -0.00152 -0.00015 -0.00120
Cl31 -0.00022 0.00004 -0.00100
Cl32 -0.00005 -0.00060 -0.00006
Cl33 0.00042 -0.00092 -0.00100
Cl34 -0.00015 -0.00020 0.00146
Cl35 -0.00104 -0.00003 -0.00101
Cl36 -0.00040 0.00066 0.00131
Ca1 -0.00116 -0.00147 -0.00022
Ca2 0.00068 -0.00015 -0.00222
Ca3 -0.00040 0.00002 0.00183
Ca4 0.00066 -0.00038 0.00193
Rb1 -0.00122 -0.00008 0.00128
Rb2 -0.00005 0.00059 -0.00318
Rb3 0.00026 -0.00147 0.00050
Rb4 -0.00042 0.00038 0.00209
Rb5 0.00141 0.00040 -0.00124
Rb6 -0.00014 -0.00166 -0.00057
Rb7 0.00000 0.00095 0.00140
Rb8 -0.00171 -0.00102 -0.00270
Rb9 -0.00040 -0.00003 0.00080
Rb10 -0.00076 0.00138 0.00069
Rb11 -0.00206 0.00018 -0.00313
Rb12 0.00050 -0.00037 0.00088
Sr1 0.00016 -0.00015 0.00253
Sr2 0.00108 -0.00082 -0.00042
Sr3 0.00115 0.00106 -0.00066
Sr4 -0.00030 0.00300 -0.00148
Cd1 0.00275 -0.00028 -0.01738
Cd2 0.00029 -0.00390 -0.00078
Cd3 0.00070 0.00099 0.00227
Cd4 -0.00504 0.00258 -0.02484

Cl5 moved by 0.01500 0.00000 0.00000
Cl1 0.00257 0.00623 0.00123
Cl2 0.00015 0.00059 0.00002
Cl3 0.00018 -0.00107 -0.00070
Cl4 0.00135 -0.00022 -0.00994
Cl5 -0.08593 0.00138 -0.00015
Cl6 0.00101 -0.00096 0.00048
Cl7 0.00034 0.00094 -0.00053
Cl8 -0.00206 0.00079 -0.00009
Cl9 0.00451 -0.00020 -0.00461
Cl10 -0.00063 0.00166 -0.00043
Cl11 0.00163 -0.00554 -0.00018
Cl12 0.00049 0.00000 0.00025
Cl13 0.00005 -0.00003 0.00046
Cl14 0.00120 -0.00041 -0.00031
Cl15 0.00016 0.00022 0.00047
Cl16 0.00011 0.00079 -0.00010
Cl17 0.00122 -0.00212 -0.00009
Cl18 0.00026 0.00023 -0.00019
Cl19 0.00454 -0.01179 -0.00161
Cl20 0.00027 -0.00074 0.00088
Cl21 0.00055 0.00176 0.00035
Cl22 0.00180 0.00080 0.00583
Cl23 0.00615 0.00022 -0.00056
Cl24 -0.00121 -0.00016 -0.00063
Cl25 -0.00053 0.00012 0.00118
Cl26 0.00215 0.00003 0.00131
Cl27 0.00668 -0.00028 0.01046
Cl28 0.00025 -0.00041 0.00097
Cl29 0.00451 0.01084 -0.00164
Cl30 -0.00164 0.00060 -0.00001
Cl31 -0.00022 -0.00003 -0.00023
Cl32 0.00007 -0.00061 -0.00013
Cl33 0.00048 -0.00069 0.00015
Cl34 -0.00028 -0.00078 -0.00073
Cl35 -0.00108 0.00072 0.00012
Cl36 -0.00023 0.00047 0.00072
Ca1 -0.00086 0.00555 0.00078
Ca2 0.02362 -0.00113 0.00362
Ca3 -0.00033 0.00068 -0.00020
Ca4 0.00060 -0.00103 0.00004
Rb1 -0.00083 -0.00029 0.00027
Rb2 -0.00156 0.00097 -0.00033
Rb3 0.00252 -0.00167 -0.00038
Rb4 0.00194 0.00047 0.00136
Rb5 -0.00002 0.00006 0.00140
Rb6 0.00024 -0.00141 -0.00161
Rb7 -0.00035 0.00031 -0.00007
Rb8 0.00105 -0.00038 -0.00041
Rb9 -0.00245 0.00032 -0.00017
Rb10 -0.00276 0.00102 -0.00050
Rb11 0.00068 -0.00083 -0.00060
Rb12 0.00016 0.00030 -0.00049
Sr1 0.00042 -0.00017 0.00211
Sr2 -0.00082 -0.00098 -0.00143
Sr3 0.00141 -0.00555 0.00080
Sr4 -0.00043 0.00153 -0.00054
Cd1 0.00010 -0.00076 0.00329
Cd2 0.00036 -0.00184 0.00017
Cd3 0.00185 0.00084 -0.00379
Cd4 0.02655 0.00172 -0.00539

Cl5 moved by -0.01500 0.00000 0.00000
Cl1 -0.00333 -0.00586 -0.00084
Cl2 0.00012 -0.00016 0.00064
Cl3 0.00003 0.00026 -0.00010
Cl4 -0.00179 -0.00085 0.00984
Cl5 0.08481 -0.00006 -0.00104
Cl6 -0.00164 -0.00089 0.00044
Cl7 0.00034 0.00094 0.00035
Cl8 0.00112 0.00071 0.00030
Cl9 -0.00415 -0.00004 0.00532
Cl10 -0.00073 0.00027 0.00011
Cl11 -0.00311 0.00602 -0.00125
Cl12 0.00045 0.00081 0.00092
Cl13 0.00004 0.00001 0.00052
Cl14 0.00085 0.00002 -0.00030
Cl15 0.00016 0.00021 0.00055
Cl16 0.00009 -0.00023 -0.00011
Cl17 0.00113 -0.00091 -0.00023
Cl18 0.00021 0.00019 -0.00019
Cl19 -0.00326 0.00832 0.00047
Cl20 0.00052 0.00044 0.00029
Cl21 0.00051 0.00111 -0.00012
Cl22 -0.00050 0.00079 -0.00611
Cl23 -0.00503 0.00001 -0.00179
Cl24 0.00078 -0.00010 -0.00019
Cl25 -0.00050 0.00012 0.00055
Cl26 -0.00022 -0.00005 0.00062
Cl27 -0.00665 -0.00001 -0.00980
Cl28 0.00016 0.00027 0.00043
Cl29 -0.00401 -0.01028 0.00065
Cl30 -0.00133 -0.00057 -0.00053
Cl31 -0.00019 0.00005 -0.00023
Cl32 -0.00018 -0.00060 -0.00017
Cl33 0.00050 -0.00072 0.00019
Cl34 -0.00016 0.00043 -0.00072
Cl35 -0.00090 -0.00010 0.00009
Cl36 -0.00020 0.00045 0.00063
Ca1 -0.00136 -0.00397 0.00110
Ca2 -0.02039 0.00055 -0.00373
Ca3 -0.00028 -0.00036 -0.00033
Ca4 0.00054 -0.00009 -0.00011
Rb1 -0.00087 -0.00028 0.00021
Rb2 0.00079 0.00119 -0.00012
Rb3 -0.00139 0.00010 -0.00159
Rb4 -0.00204 -0.00103 0.00022
Rb5 0.00223 -0.00023 0.00156
Rb6 0.00023 -0.00141 -0.00169
Rb7 -0.00031 0.00017 -0.00006
Rb8 -0.00243 0.00032 0.00036
Rb9 0.00084 0.00036 -0.00042
Rb10 0.00039 0.00103 -0.00060
Rb11 -0.00244 -0.00135 0.00006
Rb12 0.00016 0.00045 -0.00053
Sr1 -0.00001 -0.00012 -0.00302
Sr2 -0.00008 -0.00085 0.00246
Sr3 0.00091 0.00338 0.00081
Sr4 -0.00041 0.00066 -0.00049
Cd1 0.00169 -0.00071 -0.00222
Cd2 0.00032 -0.00088 0.00024
Cd3 -0.00073 0.00113 0.00211
Cd4 -0.02930 0.00203 0.00653

Cl5 moved by 0.00647 0.01353 0.00000
Cl1 0.00384 0.00477 0.00126
Cl2 0.00025 0.00038 0.00008
Cl3 0.00010 -0.00076 -0.00046
Cl4 0.00049 -0.00134 -0.00442
Cl5 -0.03695 -0.01715 0.00158
Cl6 0.00024 -0.00102 0.00046
Cl7 0.00034 0.00089 -0.00026
Cl8 -0.00111 0.00012 0.00004
Cl9 0.00192 -0.00089 -0.00163
Cl10 -0.00062 0.00125 -0.00033
Cl11 -0.00233 -0.00003 -0.00092
Cl12 0.00031 0.00027 0.00063
Cl13 0.00003 0.00012 0.00054
Cl14 0.00097 0.00059 -0.00031
Cl15 0.00015 0.00028 0.00046
Cl16 0.00018 0.00088 -0.00015
Cl17 0.00089 -0.00110 -0.00018
Cl18 0.00025 0.00028 -0.00017
Cl19 -0.00123 -0.00236 -0.00030
Cl20 0.00014 -0.00046 0.00048
Cl21 0.00057 0.00157 0.00027
Cl22 0.00106 -0.00021 0.00216
Cl23 0.00274 -0.00038 -0.00093
Cl24 -0.00064 -0.00021 -0.00051
Cl25 -0.00052 0.00005 0.00098
Cl26 0.00144 -0.00007 0.00111
Cl27 0.00282 -0.00123 0.00463
Cl28 0.00019 -0.00021 0.00076
Cl29 0.00595 0.00887 -0.00177
Cl30 -0.00137 0.00022 0.00003
Cl31 -0.00012 0.00047 -0.00049
Cl32 0.00008 0.00041 0.00003
Cl33 0.00051 -0.00064 0.00015
Cl34 -0.00031 0.00003 -0.00069
Cl35 -0.00076 0.00112 0.00015
Cl36 -0.00022 0.00061 0.00065
Ca1 -0.00078 0.00014 0.00095
Ca2 0.00955 0.00268 0.00122
Ca3 -0.00001 -0.00001 -0.00020
Ca4 0.00026 -0.00107 -0.00011
Rb1 -0.00085 -0.00027 0.00032
Rb2 -0.00084 0.00107 -0.00069
Rb3 0.00088 0.00290 -0.00316
Rb4 0.00063 0.00307 0.00257
Rb5 0.00057 -0.00003 0.00184
Rb6 0.00024 -0.00141 -0.00168
Rb7 -0.00032 0.00026 -0.00005
Rb8 0.00003 -0.00076 -0.00176
Rb9 -0.00143 0.00031 0.00011
Rb10 -0.00190 0.00097 -0.00090
Rb11 -0.00026 -0.00160 0.00104
Rb12 0.00017 0.00033 -0.00050
Sr1 0.00028 0.00019 0.00058
Sr2 -0.00060 -0.00081 -0.00026
Sr3 0.00099 -0.00558 0.00092
Sr4 -0.00036 0.00112 -0.00057
Cd1 0.00056 -0.00064 0.00173
Cd2 0.00030 -0.00168 0.00020
Cd3 0.00110 0.00131 -0.00207
Cd4 0.01250 0.00444 -0.00248

Cl5 moved by -0.00647 -0.01353 0.00000
Cl1 -0.00451 -0.00440 -0.00085
Cl2 0.00002 0.00005 0.00057
Cl3 0.00011 -0.00005 -0.00034
Cl4 -0.00092 0.00028 0.00418
Cl5 0.03531 0.01839 -0.00126
Cl6 -0.00086 -0.00082 0.00046
Cl7 0.00034 0.00099 0.00008
Cl8 0.00017 0.00138 0.00016
Cl9 -0.00160 0.00064 0.00241
Cl10 -0.00074 0.00069 0.00001
Cl11 0.00084 0.00058 -0.00051
Cl12 0.00063 0.00053 0.00053
Cl13 0.00007 -0.00014 0.00043
Cl14 0.00109 -0.00098 -0.00029
Cl15 0.00018 0.00015 0.00055
Cl16 0.00002 -0.00031 -0.00006
Cl17 0.00146 -0.00194 -0.00012
Cl18 0.00022 0.00015 -0.00021
Cl19 0.00254 -0.00133 -0.00085
Cl20 0.00064 0.00015 0.00069
Cl21 0.00048 0.00129 -0.00004
Cl22 0.00024 0.00179 -0.00249
Cl23 -0.00176 0.00061 -0.00141
Cl24 0.00020 -0.00005 -0.00031
Cl25 -0.00051 0.00018 0.00074
Cl26 0.00049 0.00005 0.00083
Cl27 -0.00267 0.00095 -0.00376
Cl28 0.00022 0.00007 0.00064
Cl29 -0.00557 -0.00830 0.00081
Cl30 -0.00160 -0.00018 -0.00058
Cl31 -0.00029 -0.00045 0.00003
Cl32 -0.00020 -0.00161 -0.00033
Cl33 0.00047 -0.00077 0.00018
Cl34 -0.00013 -0.00038 -0.00076
Cl35 -0.00122 -0.00050 0.00006
Cl36 -0.00021 0.00030 0.00071
Ca1 -0.00144 0.00144 0.00092
Ca2 -0.00843 -0.00326 -0.00183
Ca3 -0.00060 0.00033 -0.00032
Ca4 0.00088 -0.00005 0.00005
Rb1 -0.00085 -0.00030 0.00017
Rb2 0.00007 0.00109 0.00024
Rb3 0.00020 -0.00432 0.00104
Rb4 -0.00072 -0.00381 -0.00115
Rb5 0.00164 -0.00015 0.00112
Rb6 0.00024 -0.00142 -0.00161
Rb7 -0.00033 0.00022 -0.00008
Rb8 -0.00141 0.00069 0.00170
Rb9 -0.00018 0.00038 -0.00070
Rb10 -0.00047 0.00106 -0.00019
Rb11 -0.00151 -0.00057 -0.00159
Rb12 0.00016 0.00042 -0.00051
Sr1 0.00010 -0.00048 -0.00150
Sr2 -0.00029 -0.00101 0.00131
Sr3 0.00132 0.00341 0.00068
Sr4 -0.00049 0.00107 -0.00045
Cd1 0.00122 -0.00083 -0.00064
Cd2 0.00038 -0.00103 0.00020
Cd3 0.00005 0.00066 0.00036
Cd4 -0.01248 -0.00050 0.00290

Cl5 moved by 0.00473 0.00002 0.01423
Cl1 0.00109 0.00267 -0.00044
Cl2 -0.00002 0.00010 0.00052
Cl3 0.00004 -0.00009 -0.00006
Cl4 -0.00258 -0.00065 0.00330
Cl5 -0.02779 0.00209 -0.02204
Cl6 -0.00022 -0.00093 0.00089
Cl7 0.00024 0.00095 0.00081
Cl8 -0.00076 0.00076 0.00303
Cl9 -0.00028 -0.00010 -0.00113
Cl10 -0.00074 0.00060 0.00018
Cl11 0.00030 -0.00202 -0.00151
Cl12 0.00031 0.00052 0.00080
Cl13 0.00004 0.00003 0.00070
Cl14 0.00108 -0.00027 -0.00062
Cl15 0.00018 0.00018 0.00118
Cl16 0.00016 0.00049 -0.00024
Cl17 0.00108 -0.00158 -0.00061
Cl18 0.00022 0.00023 0.00005
Cl19 0.00107 -0.00333 -0.00199
Cl20 0.00058 -0.00065 0.00106
Cl21 0.00059 0.00183 0.00055
Cl22 0.00433 0.00073 0.00570
Cl23 0.00284 0.00016 -0.00154
Cl24 -0.00035 -0.00013 0.00017
Cl25 -0.00038 0.00011 0.00224
Cl26 0.00133 0.00001 0.00151
Cl27 0.00527 -0.00026 0.00461
Cl28 0.00029 -0.00043 0.00117
Cl29 0.00079 0.00210 -0.00200
Cl30 -0.00134 0.00055 0.00011
Cl31 -0.00026 -0.00029 0.00004
Cl32 -0.00005 -0.00081 -0.00065
Cl33 0.00049 -0.00068 0.00074
Cl34 -0.00031 -0.00026 -0.00089
Cl35 -0.00083 0.00063 -0.00033
Cl36 -0.00023 0.00037 0.00086
Ca1 -0.00115 0.00208 0.00178
Ca2 0.01375 -0.00068 0.00619
Ca3 -0.00039 0.00040 -0.00070
Ca4 0.00065 -0.00079 -0.00039
Rb1 -0.00081 -0.00018 -0.00033
Rb2 -0.00070 0.00076 -0.00015
Rb3 0.00148 -0.00330 0.00223
Rb4 0.00045 0.00145 0.00344
Rb5 0.00079 0.00026 0.00160
Rb6 0.00028 -0.00150 -0.00223
Rb7 -0.00037 0.00024 -0.00063
Rb8 -0.00013 -0.00170 -0.00088
Rb9 -0.00136 0.00069 0.00015
Rb10 -0.00169 0.00068 -0.00012
Rb11 -0.00035 0.00046 -0.00110
Rb12 0.00013 0.00039 -0.00104
Sr1 0.00112 -0.00015 -0.00104
Sr2 -0.00087 -0.00100 -0.00197
Sr3 0.00130 -0.00242 0.00168
Sr4 -0.00042 0.00114 -0.00101
Cd1 0.00102 -0.00070 -0.00112
Cd2 0.00037 -0.00139 -0.00031
Cd3 -0.00002 0.00090 -0.00317
Cd4 0.00072 0.00182 0.00289

Cl5 moved by -0.00473 -0.00002 -0.01423
Cl1 -0.00186 -0.00235 0.00081
Cl2 0.00029 0.00033 0.00013
Cl3 0.00017 -0.00072 -0.00075
Cl4 0.00209 -0.00042 -0.00352
Cl5 0.02523 -0.00091 0.02240
Cl6 -0.00040 -0.00091 0.00004
Cl7 0.00045 0.00093 -0.00099
Cl8 -0.00018 0.00073 -0.00295
Cl9 0.00058 -0.00014 0.00192
Cl10 -0.00062 0.00134 -0.00050
Cl11 -0.00179 0.00256 0.00007
Cl12 0.00063 0.00029 0.00037
Cl13 0.00005 -0.00005 0.00028
Cl14 0.00097 -0.00013 0.00001
Cl15 0.00015 0.00025 -0.00016
Cl16 0.00005 0.00008 0.00002
Cl17 0.00127 -0.00145 0.00031
Cl18 0.00024 0.00019 -0.00043
Cl19 0.00027 -0.00037 0.00083
Cl20 0.00020 0.00035 0.00011
Cl21 0.00046 0.00103 -0.00032
Cl22 -0.00290 0.00086 -0.00587
Cl23 -0.00187 0.00007 -0.00081
Cl24 -0.00009 -0.00013 -0.00099
Cl25 -0.00065 0.00013 -0.00052
Cl26 0.00060 -0.00003 0.00043
Cl27 -0.00523 -0.00004 -0.00377
Cl28 0.00012 0.00029 0.00023
Cl29 -0.00022 -0.00131 0.00100
Cl30 -0.00164 -0.00052 -0.00066
Cl31 -0.00015 0.00031 -0.00050
Cl32 -0.00006 -0.00039 0.00036
Cl33 0.00050 -0.00072 -0.00041
Cl34 -0.00013 -0.00010 -0.00056
Cl35 -0.00115 -0.00001 0.00055
Cl36 -0.00020 0.00054 0.00049
Ca1 -0.00107 -0.00049 0.00009
Ca2 -0.01240 0.00017 -0.00690
Ca3 -0.00022 -0.00009 0.00016
Ca4 0.00049 -0.00033 0.00033
Rb1 -0.00089 -0.00039 0.00081
Rb2 -0.00007 0.00139 -0.00030
Rb3 -0.00037 0.00187 -0.00429
Rb4 -0.00054 -0.00212 -0.00192
Rb5 0.00141 -0.00043 0.00138
Rb6 0.00020 -0.00132 -0.00106
Rb7 -0.00029 0.00024 0.00051
Rb8 -0.00124 0.00162 0.00083
Rb9 -0.00026 0.00000 -0.00074
Rb10 -0.00068 0.00136 -0.00098
Rb11 -0.00140 -0.00262 0.00055
Rb12 0.00019 0.00037 0.00003
Sr1 -0.00075 -0.00014 0.00011
Sr2 -0.00003 -0.00083 0.00299
Sr3 0.00102 0.00024 -0.00008
Sr4 -0.00042 0.00105 -0.00002
Cd1 0.00076 -0.00077 0.00222
Cd2 0.00031 -0.00133 0.00072
Cd3 0.00119 0.00107 0.00147
Cd4 -0.00013 0.00193 -0.00259

Cl6 moved by 0.01500 0.00000 0.00000
Cl1 -0.00036 -0.00027 0.00054
Cl2 0.00019 0.00059 0.00052
Cl3 0.00429 0.01007 0.00091
Cl4 0.00760 -0.00028 -0.01129
Cl5 0.00038 0.00059 -0.00027
Cl6 -0.10270 -0.00092 -0.00209
Cl7 0.00168 0.00109 0.01030
Cl8 -0.00122 0.00075 -0.00003
Cl9 0.00020 -0.00013 0.00105
Cl10 0.00270 -0.00882 0.00117
Cl11 -0.00074 0.00067 -0.00038
Cl12 0.00052 0.00005 0.00078
Cl13 0.00004 -0.00001 0.00047
Cl14 0.00104 -0.00025 -0.00026
Cl15 0.00019 -0.00043 0.00077
Cl16 0.00000 -0.00024 -0.00031
Cl17 0.00117 -0.00150 -0.00016
Cl18 0.00026 0.00008 -0.00016
Cl19 0.00049 -0.00120 -0.00089
Cl20 0.00042 -0.00055 0.00037
Cl21 0.00197 -0.00318 -0.00049
Cl22 0.00476 0.00093 0.00422
Cl23 -0.00107 0.00009 -0.00094
Cl24 0.00552 0.00001 -0.00098
Cl25 -0.00048 0.00013 -0.00318
Cl26 0.00186 0.00000 0.00086
Cl27 0.00003 -0.00015 0.00028
Cl28 0.00239 0.00493 0.00002
Cl29 0.00010 -0.00025 -0.00084
Cl30 -0.00145 0.00037 -0.00050
Cl31 -0.00019 0.00001 -0.00023
Cl32 -0.00006 -0.00058 -0.00015
Cl33 0.00046 -0.00021 0.00018
Cl34 -0.00020 0.00034 -0.00080
Cl35 -0.00099 0.00030 0.00009
Cl36 0.00014 0.00007 0.00057
Ca1 -0.00109 0.00029 0.00093
Ca2 0.00067 -0.00023 -0.00294
Ca3 -0.00027 0.00050 -0.00031
Ca4 0.00057 -0.00091 -0.00001
Rb1 0.00046 -0.00004 0.00060
Rb2 0.00126 0.00187 -0.00078
Rb3 0.00054 -0.00084 -0.00090
Rb4 -0.00007 -0.00023 0.00083
Rb5 0.00270 -0.00075 0.00103
Rb6 0.00164 -0.00163 -0.00128
Rb7 -0.00124 0.00047 0.00007
Rb8 -0.00224 -0.00005 -0.00009
Rb9 -0.00078 0.00035 -0.00030
Rb10 -0.00117 0.00101 -0.00054
Rb11 -0.00243 -0.00102 -0.00036
Rb12 -0.00086 0.00019 -0.00042
Sr1 -0.00038 -0.00015 -0.00224
Sr2 0.03074 -0.00235 -0.00780
Sr3 0.00112 -0.00059 0.00079
Sr4 -0.00026 -0.00306 -0.00060
Cd1 0.03984 -0.00129 0.01067
Cd2 0.00060 0.00363 0.00024
Cd3 0.00018 0.00099 0.00097
Cd4 0.00149 0.00183 0.00328

Cl6 moved by -0.01500 0.00000 0.00000
Cl1 -0.00040 0.00058 -0.00016
Cl2 0.00008 -0.00016 0.00013
Cl3 -0.00404 -0.01070 -0.00169
Cl4 -0.00788 -0.00078 0.01081
Cl5 -0.00227 0.00063 0.00042
Cl6 0.10100 -0.00103 0.00114
Cl7 -0.00103 0.00080 -0.01036
Cl8 0.00028 0.00075 0.00021
Cl9 0.00011 -0.00011 -0.00026
Cl10 -0.00403 0.01059 -0.00147
Cl11 -0.00074 -0.00013 -0.00104
Cl12 0.00042 0.00076 0.00039
Cl13 0.00006 -0.00001 0.00051
Cl14 0.00101 -0.00015 -0.00034
Cl15 0.00014 0.00085 0.00025
Cl16 0.00020 0.00081 0.00008
Cl17 0.00118 -0.00154 -0.00014
Cl18 0.00020 0.00035 -0.00022
Cl19 0.00081 -0.00244 -0.00027
Cl20 0.00036 0.00025 0.00081
Cl21 -0.00092 0.00608 0.00072
Cl22 -0.00350 0.00066 -0.00460
Cl23 0.00202 0.00013 -0.00137
Cl24 -0.00614 -0.00028 0.00015
Cl25 -0.00054 0.00010 0.00492
Cl26 0.00007 -0.00001 0.00108
Cl27 0.00012 -0.00015 0.00061
Cl28 -0.00198 -0.00511 0.00139
Cl29 0.00043 0.00098 -0.00017
Cl30 -0.00153 -0.00033 -0.00004
Cl31 -0.00022 0.00001 -0.00023
Cl32 -0.00005 -0.00062 -0.00015
Cl33 0.00052 -0.00119 0.00016
Cl34 -0.00023 -0.00069 -0.00065
Cl35 -0.00099 0.00033 0.00012
Cl36 -0.00057 0.00083 0.00077
Ca1 -0.00113 0.00129 0.00094
Ca2 0.00018 -0.00026 0.00230
Ca3 -0.00034 -0.00019 -0.00022
Ca4 0.00057 -0.00021 -0.00006
Rb1 -0.00216 -0.00052 -0.00010
Rb2 -0.00203 0.00030 0.00034
Rb3 0.00058 -0.00076 -0.00106
Rb4 -0.00003 -0.00031 0.00075
Rb5 -0.00050 0.00058 0.00196
Rb6 -0.00117 -0.00121 -0.00200
Rb7 0.00058 0.00000 -0.00020
Rb8 0.00086 -0.00004 0.00002
Rb9 -0.00083 0.00034 -0.00029
Rb10 -0.00121 0.00103 -0.00057
Rb11 0.00068 -0.00113 -0.00019
Rb12 0.00119 0.00056 -0.00060
Sr1 0.00075 -0.00014 0.00131
Sr2 -0.03412 0.00064 0.00967
Sr3 0.00119 -0.00158 0.00081
Sr4 -0.00058 0.00526 -0.00042
Cd1 -0.03446 -0.00022 -0.00850
Cd2 0.00008 -0.00633 0.00018
Cd3 0.00098 0.00098 -0.00268
Cd4 -0.00102 0.00192 -0.00293

Cl6 moved by 0.00647 0.01353 0.00000
Cl1 -0.00057 -0.00003 0.00013
Cl2 0.00019 0.00038 0.00047
Cl3 0.00612 0.00859 0.00113
Cl4 0.00304 -0.00162 -0.00472
Cl5 -0.00041 0.00052 -0.00006
Cl6 -0.04430 -0.02125 -0.00177
Cl7 0.00092 -0.00024 0.00425
Cl8 -0.00078 0.00069 0.00005
Cl9 0.00017 -0.00019 0.00066
Cl10 -0.00255 0.00095 -0.00051
Cl11 -0.00055 0.00044 -0.00040
Cl12 0.00046 0.00024 0.00060
Cl13 0.00005 0.00014 0.00042
Cl14 0.00103 0.00035 -0.00057
Cl15 0.00010 0.00038 0.00049
Cl16 -0.00024 0.00080 -0.00019
Cl17 0.00119 -0.00145 -0.00019
Cl18 0.00036 0.00097 -0.00020
Cl19 0.00079 -0.00162 -0.00092
Cl20 0.00038 -0.00032 0.00054
Cl21 -0.00074 0.00107 0.00032
Cl22 0.00238 0.00013 0.00162
Cl23 -0.00017 -0.00054 -0.00110
Cl24 0.00209 -0.00054 -0.00061
Cl25 -0.00051 -0.00043 -0.00073
Cl26 0.00133 -0.00008 0.00093
Cl27 0.00006 -0.00021 0.00037
Cl28 0.00360 0.00368 -0.00014
Cl29 -0.00001 0.00003 -0.00043
Cl30 -0.00145 0.00013 -0.00041
Cl31 -0.00021 0.00007 -0.00022
Cl32 -0.00004 -0.00043 -0.00007
Cl33 0.00053 -0.00012 0.00020
Cl34 0.00014 0.00075 -0.00083
Cl35 -0.00101 0.00036 0.00009
Cl36 -0.00043 0.00128 0.00085
Ca1 -0.00146 0.00022 0.00090
Ca2 0.00053 0.00017 -0.00141
Ca3 -0.00025 0.00018 -0.00024
Ca4 0.00051 -0.00083 -0.00002
Rb1 -0.00028 -0.00078 -0.00093
Rb2 0.00030 0.00651 -0.00343
Rb3 0.00055 -0.00083 -0.00092
Rb4 -0.00006 -0.00027 0.00080
Rb5 0.00182 0.00581 0.00538
Rb6 0.00082 -0.00208 -0.00007
Rb7 -0.00076 0.00031 -0.00037
Rb8 -0.00143 -0.00009 0.00028
Rb9 -0.00080 0.00036 -0.00023
Rb10 -0.00118 0.00104 -0.00061
Rb11 -0.00145 -0.00108 -0.00066
Rb12 -0.00022 0.00033 -0.00010
Sr1 -0.00005 -0.00002 -0.00121
Sr2 0.01234 0.00063 -0.00291
Sr3 0.00154 -0.00131 0.00068
Sr4 -0.00063 -0.00330 -0.00052
Cd1 0.01732 0.00082 0.00484
Cd2 0.00066 -0.00192 0.00034
Cd3 0.00042 0.00107 -0.00012
Cd4 0.00074 0.00226 0.00146

Cl6 moved by -0.00647 -0.01353 0.00000
Cl1 -0.00021 0.00033 0.00025
Cl2 0.00008 0.00005 0.00019
Cl3 -0.00574 -0.00922 -0.00189
Cl4 -0.00348 0.00053 0.00451
Cl5 -0.00149 0.00070 0.00023
Cl6 0.04337 0.01942 0.00297
Cl7 -0.00026 0.00211 -0.00447
Cl8 -0.00017 0.00080 0.00013
Cl9 0.00013 -0.00005 0.00012
Cl10 0.00119 0.00103 0.00019
Cl11 -0.00094 0.00010 -0.00104
Cl12 0.00048 0.00057 0.00056
Cl13 0.00004 -0.00016 0.00056
Cl14 0.00102 -0.00074 -0.00003
Cl15 0.00022 0.00005 0.00052
Cl16 0.00045 -0.00023 -0.00002
Cl17 0.00115 -0.00159 -0.00012
Cl18 0.00012 -0.00055 -0.00017
Cl19 0.00053 -0.00204 -0.00024
Cl20 0.00040 0.00002 0.00063
Cl21 0.00179 0.00178 -0.00009
Cl22 -0.00107 0.00147 -0.00194
Cl23 0.00113 0.00076 -0.00123
Cl24 -0.00253 0.00027 -0.00021
Cl25 -0.00052 0.00067 0.00245
Cl26 0.00060 0.00006 0.00101
Cl27 0.00010 -0.00009 0.00051
Cl28 -0.00327 -0.00388 0.00157
Cl29 0.00055 0.00072 -0.00058
Cl30 -0.00153 -0.00009 -0.00014
Cl31 -0.00020 -0.00005 -0.00025
Cl32 -0.00007 -0.00076 -0.00023
Cl33 0.00045 -0.00129 0.00014
Cl34 -0.00058 -0.00110 -0.00063
Cl35 -0.00097 0.00026 0.00012
Cl36 -0.00001 -0.00036 0.00050
Ca1 -0.00076 0.00136 0.00098
Ca2 0.00034 -0.00066 0.00076
Ca3 -0.00036 0.00014 -0.00029
Ca4 0.00062 -0.00029 -0.00004
Rb1 -0.00141 0.00022 0.00142
Rb2 -0.00109 -0.00409 0.00276
Rb3 0.00057 -0.00076 -0.00104
Rb4 -0.00004 -0.00028 0.00079
Rb5 0.00040 -0.00627 -0.00267
Rb6 -0.00035 -0.00076 -0.00322
Rb7 0.00010 0.00018 0.00024
Rb8 0.00005 0.00002 -0.00034
Rb9 -0.00081 0.00033 -0.00036
Rb10 -0.00120 0.00100 -0.00049
Rb11 -0.00030 -0.00109 0.00011
Rb12 0.00055 0.00042 -0.00091
Sr1 0.00043 -0.00027 0.00030
Sr2 -0.01343 -0.00233 0.00401
Sr3 0.00077 -0.00086 0.00093
Sr4 -0.00021 0.00549 -0.00051
Cd1 -0.01511 -0.00253 -0.00363
Cd2 0.00002 -0.00081 0.00006
Cd3 0.00073 0.00090 -0.00157
Cd4 -0.00030 0.00149 -0.00115

Cl6 moved by 0.00473 0.00002 0.01423
Cl1 -0.00016 -0.00024 0.00060
Cl2 0.00024 0.00070 0.00078
Cl3 0.00241 0.00485 -0.00115
Cl4 -0.00159 -0.00049 -0.00255
Cl5 -0.00052 0.00060 0.00039
Cl6 -0.03464 -0.00267 -0.02519
Cl7 0.00450 0.00107 0.01116
Cl8 -0.00083 0.00076 0.00065
Cl9 0.00034 -0.00013 0.00182
Cl10 0.00121 -0.00401 -0.00067
Cl11 -0.00055 0.00064 -0.00029
Cl12 0.00057 -0.00007 0.00106
Cl13 0.00005 -0.00011 0.00069
Cl14 0.00104 -0.00055 -0.00004
Cl15 0.00013 0.00004 0.00055
Cl16 -0.00018 0.00034 -0.00091
Cl17 0.00116 -0.00152 0.00044
Cl18 0.00023 0.00013 -0.00047
Cl19 0.00038 -0.00194 -0.00033
Cl20 0.00034 0.00001 0.00090
Cl21 0.00065 0.00066 -0.00083
Cl22 0.00375 0.00083 0.00107
Cl23 -0.00018 0.00008 0.00187
Cl24 0.00056 -0.00014 -0.00111
Cl25 -0.00186 0.00015 0.00181
Cl26 0.00129 -0.00001 0.00134
Cl27 -0.00005 -0.00015 0.00160
Cl28 0.00038 0.00083 -0.00038
Cl29 -0.00001 0.00047 -0.00027
Cl30 -0.00155 -0.00015 0.00004
Cl31 -0.00020 0.00003 0.00002
Cl32 -0.00006 -0.00053 0.00008
Cl33 0.00054 -0.00049 0.00011
Cl34 -0.00002 0.00024 -0.00125
Cl35 -0.00097 0.00031 0.00067
Cl36 0.00002 0.00013 0.00015
Ca1 -0.00102 0.00065 0.00053
Ca2 -0.00038 -0.00025 -0.00237
Ca3 -0.00031 0.00032 -0.00080
Ca4 0.00059 -0.00073 -0.00055
Rb1 -0.00036 -0.00158 -0.00038
Rb2 0.00014 -0.00149 0.00277
Rb3 0.00058 -0.00083 -0.00151
Rb4 -0.00005 -0.00024 0.00027
Rb5 0.00168 0.00365 0.00548
Rb6 0.00074 0.00002 -0.00232
Rb7 -0.00067 0.00005 0.00000
Rb8 -0.00116 0.00031 0.00040
Rb9 -0.00082 0.00046 -0.00087
Rb10 -0.00119 0.00092 -0.00116
Rb11 -0.00134 -0.00142 0.00022
Rb12 -0.00026 0.00060 -0.00044
Sr1 -0.00043 -0.00016 -0.00318
Sr2 -0.00090 -0.00089 0.00324
Sr3 0.00107 -0.00098 0.00045
Sr4 -0.00034 -0.00032 0.00035
Cd1 0.02523 -0.00099 0.00894
Cd2 0.00038 0.00042 0.00108
Cd3 0.00075 0.00098 -0.00223
Cd4 0.00162 0.00191 -0.00029

Cl6 moved by -0.00473 -0.00002 -0.01423
Cl1 -0.00061 0.00054 -0.00021
Cl2 0.00003 -0.00026 -0.00013
Cl3 -0.00219 -0.00564 0.00033
Cl4 0.00113 -0.00058 0.00238
Cl5 -0.00139 0.00063 -0.00023
Cl6 0.03268 0.00088 0.02627
Cl7 -0.00369 0.00082 -0.01106
Cl8 -0.00012 0.00074 -0.00047
Cl9 -0.00003 -0.00011 -0.00104
Cl10 -0.00256 0.00593 0.00034
Cl11 -0.00094 -0.00010 -0.00114
Cl12 0.00037 0.00087 0.00010
Cl13 0.00004 0.00008 0.00029
Cl14 0.00101 0.00016 -0.00056
Cl15 0.00019 0.00039 0.00046
Cl16 0.00039 0.00023 0.00070
Cl17 0.00119 -0.00151 -0.00075
Cl18 0.00023 0.00029 0.00009
Cl19 0.00094 -0.00171 -0.00083
Cl20 0.00044 -0.00031 0.00027
Cl21 0.00041 0.00218 0.00106
Cl22 -0.00251 0.00076 -0.00141
Cl23 0.00116 0.00014 -0.00429
Cl24 -0.00098 -0.00012 0.00028
Cl25 0.00082 0.00008 -0.00007
Cl26 0.00065 -0.00001 0.00060
Cl27 0.00021 -0.00015 -0.00072
Cl28 0.00004 -0.00095 0.00178
Cl29 0.00055 0.00027 -0.00074
Cl30 -0.00143 0.00018 -0.00059
Cl31 -0.00021 -0.00001 -0.00048
Cl32 -0.00006 -0.00067 -0.00037
Cl33 0.00045 -0.00092 0.00022
Cl34 -0.00042 -0.00059 -0.00019
Cl35 -0.00101 0.00031 -0.00046
Cl36 -0.00045 0.00078 0.00121
Ca1 -0.00120 0.00092 0.00134
Ca2 0.00126 -0.00024 0.00173
Ca3 -0.00030 -0.00001 0.00028
Ca4 0.00055 -0.00039 0.00049
Rb1 -0.00133 0.00101 0.00087
Rb2 -0.00090 0.00379 -0.00329
Rb3 0.00055 -0.00077 -0.00046
Rb4 -0.00005 -0.00030 0.00132
Rb5 0.00053 -0.00401 -0.00260
Rb6 -0.00026 -0.00284 -0.00096
Rb7 0.00002 0.00043 -0.00013
Rb8 -0.00022 -0.00039 -0.00047
Rb9 -0.00079 0.00023 0.00029
Rb10 -0.00118 0.00113 0.00006
Rb11 -0.00042 -0.00075 -0.00078
Rb12 0.00058 0.00015 -0.00057
Sr1 0.00081 -0.00013 0.00225
Sr2 0.00023 -0.00094 -0.00230
Sr3 0.00124 -0.00119 0.00115
Sr4 -0.00050 0.00251 -0.00138
Cd1 -0.02245 -0.00049 -0.00794
Cd2 0.00030 -0.00313 -0.00067
Cd3 0.00040 0.00099 0.00054
Cd4 -0.00120 0.00184 0.00060

Cl7 moved by 0.01500 0.00000 0.00000
Cl1 -0.00038 0.00018 0.00019
Cl2 -0.00042 0.00093 0.00073
Cl3 -0.00069 0.00162 -0.00142
Cl4 -0.00052 -0.00054 -0.00015
Cl5 -0.00095 0.00061 -0.00003
Cl6 0.00106 -0.00092 0.00430
Cl7 -0.02336 -0.00086 0.00155
Cl8 -0.00042 0.00073 -0.00140
Cl9 0.00034 -0.00014 0.00117
Cl10 -0.00138 -0.00126 -0.00106
Cl11 -0.00074 0.00023 -0.00071
Cl12 -0.00013 -0.00025 0.00096
Cl13 0.00000 0.00037 0.00028
Cl14 0.00103 -0.00023 -0.00032
Cl15 0.00032 -0.00024 0.00067
Cl16 0.00006 0.00019 -0.00021
Cl17 0.00117 -0.00156 -0.00021
Cl18 0.00013 0.00056 0.00006
Cl19 0.00065 -0.00179 -0.00062
Cl20 0.00078 -0.00021 0.00040
Cl21 0.00097 0.00143 0.00029
Cl22 0.00098 0.00079 -0.00026
Cl23 0.00047 0.00011 -0.00102
Cl24 0.00841 0.00007 -0.00416
Cl25 0.00411 0.00007 0.00020
Cl26 0.00385 0.00002 0.00229
Cl27 0.00029 -0.00014 0.00059
Cl28 0.00073 -0.00003 0.00090
Cl29 0.00026 0.00034 -0.00054
Cl30 -0.00108 0.00005 -0.00048
Cl31 -0.00022 -0.00007 -0.00029
Cl32 -0.00006 -0.00062 -0.00018
Cl33 0.00046 -0.00087 0.00022
Cl34 -0.00020 -0.00009 -0.00075
Cl35 -0.00098 0.00038 0.00004
Cl36 -0.00015 0.00035 0.00072
Ca1 -0.00111 0.00080 0.00100
Ca2 0.00047 -0.00024 -0.00047
Ca3 -0.00024 0.00052 -0.00011
Ca4 0.00049 -0.00094 0.00014
Rb1 0.00114 -0.00173 -0.00002
Rb2 -0.00029 0.00131 -0.00035
Rb3 0.00060 -0.00066 -0.00080
Rb4 0.00004 -0.00040 0.00095
Rb5 0.00119 -0.00032 0.00135
Rb6 0.00344 0.00162 -0.00195
Rb7 -0.00146 -0.00109 -0.00024
Rb8 -0.00076 -0.00020 0.00016
Rb9 -0.00090 0.00022 -0.00035
Rb10 -0.00128 0.00115 -0.00062
Rb11 -0.00095 -0.00092 -0.00006
Rb12 -0.00099 0.00194 -0.00062
Sr1 0.00441 0.00000 0.01031
Sr2 -0.00351 -0.00089 -0.00032
Sr3 0.00115 -0.00110 0.00088
Sr4 -0.00048 0.00063 -0.00078
Cd1 0.00561 -0.00096 -0.01033
Cd2 0.00043 -0.00072 -0.00009
Cd3 -0.00165 0.00096 0.00023
Cd4 0.00026 0.00188 0.00029

Cl7 moved by -0.01500 0.00000 0.00000
Cl1 -0.00039 0.00012 0.00019
Cl2 0.00069 -0.00051 -0.00008
Cl3 0.00089 -0.00247 0.00063
Cl4 0.00007 -0.00053 -0.00006
Cl5 -0.00095 0.00061 0.00019
Cl6 -0.00165 -0.00093 -0.00342
Cl7 0.02444 0.00280 -0.00154
Cl8 -0.00052 0.00077 0.00160
Cl9 -0.00004 -0.00010 -0.00041
Cl10 0.00001 0.00323 0.00076
Cl11 -0.00074 0.00032 -0.00072
Cl12 0.00107 0.00107 0.00020
Cl13 0.00010 -0.00040 0.00070
Cl14 0.00102 -0.00017 -0.00028
Cl15 0.00000 0.00067 0.00034
Cl16 0.00015 0.00038 0.00000
Cl17 0.00118 -0.00147 -0.00009
Cl18 0.00033 -0.00014 -0.00044
Cl19 0.00066 -0.00185 -0.00054
Cl20 0.00000 -0.00008 0.00077
Cl21 0.00009 0.00144 -0.00007
Cl22 0.00034 0.00080 -0.00006
Cl23 0.00049 0.00012 -0.00132
Cl24 -0.00869 -0.00033 0.00323
Cl25 -0.00528 0.00017 0.00154
Cl26 -0.00189 -0.00004 -0.00032
Cl27 -0.00013 -0.00016 0.00030
Cl28 -0.00032 -0.00011 0.00050
Cl29 0.00028 0.00040 -0.00046
Cl30 -0.00189 -0.00002 -0.00006
Cl31 -0.00019 0.00010 -0.00017
Cl32 -0.00005 -0.00058 -0.00011
Cl33 0.00053 -0.00054 0.00011
Cl34 -0.00023 -0.00026 -0.00069
Cl35 -0.00101 0.00024 0.00017
Cl36 -0.00028 0.00057 0.00063
Ca1 -0.00111 0.00078 0.00087
Ca2 0.00040 -0.00025 -0.00018
Ca3 -0.00037 -0.00021 -0.00042
Ca4 0.00065 -0.00018 -0.00020
Rb1 -0.00290 0.00128 0.00052
Rb2 -0.00048 0.00085 -0.00010
Rb3 0.00052 -0.00094 -0.00116
Rb4 -0.00014 -0.00014 0.00063
Rb5 0.00101 0.00015 0.00162
Rb6 -0.00305 -0.00461 -0.00133
Rb7 0.00082 0.00156 0.00012
Rb8 -0.00062 0.00011 -0.00023
Rb9 -0.00071 0.00048 -0.00024
Rb10 -0.00109 0.00089 -0.00048
Rb11 -0.00080 -0.00124 -0.00049
Rb12 0.00133 -0.00118 -0.00039
Sr1 -0.00418 -0.00029 -0.01127
Sr2 0.00260 -0.00094 0.00137
Sr3 0.00116 -0.00107 0.00072
Sr4 -0.00036 0.00157 -0.00025
Cd1 -0.00399 -0.00052 0.01134
Cd2 0.00025 -0.00201 0.00050
Cd3 0.00280 0.00101 -0.00195
Cd4 0.00017 0.00187 0.00003

Cl7 moved by 0.00647 0.01353 0.00000
Cl1 -0.00039 0.00019 0.00023
Cl2 0.00047 0.00213 0.00271
Cl3 0.00078 0.00433 -0.00485
Cl4 -0.00034 -0.00088 -0.00017
Cl5 -0.00095 0.00056 0.00005
Cl6 0.00043 -0.00215 0.00222
Cl7 -0.01132 -0.01750 -0.00015
Cl8 -0.00055 0.00016 -0.00047
Cl9 0.00026 -0.00022 0.00088
Cl10 -0.00197 0.00422 0.00290
Cl11 -0.00075 0.00024 -0.00074
Cl12 -0.00026 0.00151 -0.00145
Cl13 0.00037 0.00084 0.00016
Cl14 0.00099 -0.00014 -0.00030
Cl15 -0.00018 0.00093 0.00042
Cl16 0.00017 0.00058 0.00026
Cl17 0.00120 -0.00132 -0.00038
Cl18 0.00064 0.00109 0.00009
Cl19 0.00065 -0.00181 -0.00063
Cl20 0.00040 -0.00008 0.00067
Cl21 0.00054 0.00160 0.00001
Cl22 0.00080 0.00072 -0.00018
Cl23 0.00048 0.00005 -0.00109
Cl24 0.00344 -0.00128 -0.00205
Cl25 0.00141 -0.00066 0.00056
Cl26 0.00224 -0.00054 0.00152
Cl27 0.00016 -0.00021 0.00053
Cl28 0.00060 0.00011 0.00097
Cl29 0.00026 0.00031 -0.00047
Cl30 -0.00117 0.00006 -0.00052
Cl31 -0.00060 0.00036 -0.00021
Cl32 -0.00006 -0.00055 -0.00015
Cl33 0.00061 0.00004 0.00021
Cl34 -0.00013 0.00013 -0.00095
Cl35 -0.00092 0.00057 0.00029
Cl36 -0.00081 0.00091 0.00069
Ca1 -0.00105 0.00070 0.00115
Ca2 0.00046 -0.00015 -0.00044
Ca3 -0.00005 -0.00102 -0.00013
Ca4 0.00027 -0.00208 -0.00004
Rb1 -0.00143 0.00224 0.00049
Rb2 -0.00010 0.00119 -0.00001
Rb3 0.00072 -0.00075 -0.00109
Rb4 -0.00018 -0.00029 0.00106
Rb5 0.00092 -0.00015 0.00115
Rb6 0.00460 0.00490 -0.00207
Rb7 -0.00214 -0.00099 -0.00013
Rb8 -0.00099 -0.00011 0.00025
Rb9 -0.00104 0.00028 -0.00050
Rb10 -0.00107 0.00110 -0.00042
Rb11 -0.00068 -0.00096 -0.00044
Rb12 0.00120 0.00035 -0.00052
Sr1 0.00203 0.00215 0.00443
Sr2 -0.00175 -0.00048 0.00022
Sr3 0.00121 -0.00119 0.00057
Sr4 -0.00069 -0.00081 -0.00057
Cd1 0.00278 0.00149 -0.00358
Cd2 0.00056 -0.00289 0.00017
Cd3 -0.00033 0.00127 -0.00039
Cd4 0.00024 0.00198 0.00020

Cl7 moved by -0.00647 -0.01353 0.00000
Cl1 -0.00038 0.00011 0.00015
Cl2 -0.00020 -0.00168 -0.00202
Cl3 -0.00056 -0.00509 0.00395
Cl4 -0.00011 -0.00019 -0.00005
Cl5 -0.00095 0.00066 0.00012
Cl6 -0.00101 0.00032 -0.00127
Cl7 0.01259 0.01992 0.00002
Cl8 -0.00039 0.00134 0.00065
Cl9 0.00004 -0.00001 -0.00012
Cl10 0.00063 -0.00228 -0.00327
Cl11 -0.00073 0.00030 -0.00069
Cl12 0.00121 -0.00071 0.00263
Cl13 -0.00027 -0.00088 0.00082
Cl14 0.00106 -0.00025 -0.00031
Cl15 0.00050 -0.00050 0.00059
Cl16 0.00003 -0.00002 -0.00047
Cl17 0.00115 -0.00172 0.00008
Cl18 -0.00017 -0.00068 -0.00047
Cl19 0.00066 -0.00184 -0.00053
Cl20 0.00038 -0.00023 0.00051
Cl21 0.00051 0.00126 0.00022
Cl22 0.00052 0.00088 -0.00013
Cl23 0.00049 0.00017 -0.00125
Cl24 -0.00390 0.00100 0.00123
Cl25 -0.00245 0.00091 0.00117
Cl26 -0.00031 0.00052 0.00043
Cl27 -0.00001 -0.00009 0.00035
Cl28 -0.00019 -0.00024 0.00043
Cl29 0.00028 0.00043 -0.00053
Cl30 -0.00181 -0.00002 -0.00003
Cl31 0.00019 -0.00034 -0.00026
Cl32 -0.00005 -0.00064 -0.00014
Cl33 0.00037 -0.00144 0.00012
Cl34 -0.00030 -0.00048 -0.00050
Cl35 -0.00106 0.00005 -0.00007
Cl36 0.00038 0.00001 0.00066
Ca1 -0.00117 0.00087 0.00072
Ca2 0.00041 -0.00034 -0.00021
Ca3 -0.00057 0.00134 -0.00040
Ca4 0.00087 0.00096 -0.00003
Rb1 -0.00035 -0.00273 0.00001
Rb2 -0.00067 0.00098 -0.00044
Rb3 0.00041 -0.00084 -0.00087
Rb4 0.00008 -0.00026 0.00052
Rb5 0.00129 -0.00003 0.00182
Rb6 -0.00450 -0.00825 -0.00118
Rb7 0.00148 0.00147 0.00000
Rb8 -0.00039 0.00003 -0.00032
Rb9 -0.00057 0.00041 -0.00009
Rb10 -0.00130 0.00094 -0.00068
Rb11 -0.00108 -0.00120 -0.00012
Rb12 -0.00087 0.00039 -0.00049
Sr1 -0.00174 -0.00251 -0.00554
Sr2 0.00086 -0.00135 0.00082
Sr3 0.00110 -0.00098 0.00104
Sr4 -0.00015 0.00300 -0.00045
Cd1 -0.00108 -0.00302 0.00483
Cd2 0.00011 0.00017 0.00024
Cd3 0.00149 0.00069 -0.00131
Cd4 0.00020 0.00177 0.00012

Cl7 moved by 0.00473 0.00002 0.01423
Cl1 -0.00040 0.00043 0.00109
Cl2 0.00060 0.00472 0.00157
Cl3 -0.00138 -0.00881 0.00264
Cl4 -0.00034 -0.00052 0.00124
Cl5 -0.00137 0.00063 0.00109
Cl6 0.00979 -0.00102 0.00940
Cl7 -0.00647 -0.00045 -0.09313
Cl8 -0.00445 0.00081 0.00192
Cl9 0.00111 -0.00024 0.00715
Cl10 -0.00209 0.00973 0.00198
Cl11 -0.00073 -0.00002 0.00018
Cl12 0.00088 -0.00412 0.00200
Cl13 0.00007 0.00009 -0.00010
Cl14 0.00099 -0.00026 0.00036
Cl15 0.00011 0.00023 -0.00170
Cl16 0.00020 0.00069 0.00122
Cl17 0.00121 -0.00174 0.00075
Cl18 0.00039 0.00034 -0.00083
Cl19 0.00062 -0.00187 0.00026
Cl20 0.00041 0.00042 0.00021
Cl21 0.00070 0.00075 -0.00034
Cl22 0.00097 0.00083 0.00139
Cl23 0.00078 0.00012 0.00015
Cl24 -0.00737 -0.00032 -0.00106
Cl25 0.00039 0.00014 -0.00265
Cl26 0.00566 -0.00002 0.00119
Cl27 0.00002 -0.00011 0.00223
Cl28 0.00043 0.00029 0.00028
Cl29 0.00024 0.00041 0.00032
Cl30 -0.00146 -0.00058 -0.00057
Cl31 -0.00022 -0.00003 -0.00034
Cl32 -0.00004 -0.00060 0.00050
Cl33 0.00048 -0.00068 -0.00162
Cl34 -0.00016 -0.00041 0.00030
Cl35 -0.00102 0.00054 0.00104
Cl36 -0.00048 0.00059 0.00061
Ca1 -0.00114 0.00097 -0.00074
Ca2 0.00081 -0.00030 -0.00379
Ca3 -0.00035 0.00183 0.00070
Ca4 0.00064 -0.00217 0.00071
Rb1 0.00015 -0.00130 0.00259
Rb2 -0.00069 0.00183 -0.00165
Rb3 0.00090 -0.00129 -0.00196
Rb4 0.00034 0.00024 -0.00022
Rb5 0.00085 -0.00085 0.00020
Rb6 0.00147 0.00000 0.00082
Rb7 -0.00101 -0.00037 0.00215
Rb8 -0.00033 0.00012 -0.00093
Rb9 -0.00131 -0.00014 -0.00115
Rb10 -0.00169 0.00151 -0.00145
Rb11 -0.00052 -0.00128 -0.00120
Rb12 -0.00045 0.00105 0.00175
Sr1 0.00947 0.00061 0.03875
Sr2 -0.00212 -0.00079 0.00215
Sr3 0.00123 -0.00122 -0.00096
Sr4 -0.00043 0.00282 0.00053
Cd1 -0.00493 -0.00034 0.02602
Cd2 0.00022 -0.00366 0.00133
Cd3 0.00057 0.00093 0.00020
Cd4 0.00025 0.00191 -0.00254

Cl7 moved by -0.00473 -0.00002 -0.01423
Cl1 -0.00037 -0.00012 -0.00070
Cl2 -0.00033 -0.00424 -0.00092
Cl3 0.00162 0.00811 -0.00345
Cl4 -0.00010 -0.00055 -0.00140
Cl5 -0.00054 0.00059 -0.00092
Cl6 -0.01068 -0.00082 -0.00874
Cl7 0.00572 0.00230 0.09237
Cl8 0.00347 0.00069 -0.00174
Cl9 -0.00078 0.00000 -0.00625
Cl10 0.00075 -0.00788 -0.00230
Cl11 -0.00076 0.00055 -0.00160
Cl12 0.00006 0.00487 -0.00084
Cl13 0.00003 -0.00011 0.00107
Cl14 0.00106 -0.00013 -0.00096
Cl15 0.00022 0.00019 0.00271
Cl16 0.00001 -0.00013 -0.00143
Cl17 0.00114 -0.00130 -0.00105
Cl18 0.00007 0.00009 0.00047
Cl19 0.00070 -0.00178 -0.00141
Cl20 0.00037 -0.00071 0.00095
Cl21 0.00035 0.00211 0.00058
Cl22 0.00034 0.00077 -0.00169
Cl23 0.00019 0.00011 -0.00249
Cl24 0.00693 0.00006 0.00029
Cl25 -0.00138 0.00010 0.00437
Cl26 -0.00368 0.00000 0.00075
Cl27 0.00014 -0.00019 -0.00134
Cl28 -0.00002 -0.00042 0.00113
Cl29 0.00030 0.00034 -0.00132
Cl30 -0.00151 0.00061 0.00001
Cl31 -0.00019 0.00005 -0.00013
Cl32 -0.00008 -0.00060 -0.00079
Cl33 0.00050 -0.00073 0.00195
Cl34 -0.00027 0.00006 -0.00174
Cl35 -0.00096 0.00009 -0.00083
Cl36 0.00005 0.00032 0.00074
Ca1 -0.00108 0.00061 0.00261
Ca2 0.00008 -0.00020 0.00311
Ca3 -0.00026 -0.00150 -0.00122
Ca4 0.00049 0.00104 -0.00076
Rb1 -0.00185 0.00075 -0.00209
Rb2 -0.00008 0.00032 0.00120
Rb3 0.00023 -0.00031 0.00000
Rb4 -0.00043 -0.00077 0.00180
Rb5 0.00135 0.00068 0.00277
Rb6 -0.00098 -0.00285 -0.00409
Rb7 0.00037 0.00086 -0.00227
Rb8 -0.00105 -0.00020 0.00085
Rb9 -0.00031 0.00083 0.00056
Rb10 -0.00070 0.00054 0.00035
Rb11 -0.00124 -0.00088 0.00064
Rb12 0.00079 -0.00031 -0.00275
Sr1 -0.00840 -0.00085 -0.03681
Sr2 0.00126 -0.00103 -0.00115
Sr3 0.00108 -0.00095 0.00256
Sr4 -0.00041 -0.00062 -0.00157
Cd1 0.00756 -0.00118 -0.02715
Cd2 0.00047 0.00095 -0.00093
Cd3 0.00057 0.00104 -0.00188
Cd4 0.00018 0.00184 0.00285

Cl8 moved by 0.01500 0.00000 0.00000
Cl1 -0.00036 0.00053 0.00053
Cl2 0.00190 0.00484 -0.00031
Cl3 0.00014 -0.00004 -0.00066
Cl4 -0.00027 -0.00053 -0.00029
Cl5 -0.00254 0.00066 0.00028
Cl6 -0.00106 -0.00090 0.00034
Cl7 0.00038 0.00083 -0.00429
Cl8 -0.10163 0.00104 -0.00030
Cl9 0.00424 -0.00023 0.00482
Cl10 -0.00063 0.00056 -0.00039
Cl11 -0.00072 -0.00016 -0.00037
Cl12 0.00216 -0.00428 0.00002
Cl13 0.00020 -0.00010 0.00051
Cl14 0.00102 -0.00023 -0.00029
Cl15 0.00012 -0.00030 0.00054
Cl16 0.00010 0.00028 -0.00014
Cl17 0.00121 -0.00208 -0.00022
Cl18 0.00024 0.00019 -0.00022
Cl19 0.00052 -0.00248 -0.00091
Cl20 0.00386 -0.00924 0.00197
Cl21 0.00057 0.00102 0.00029
Cl22 0.00071 0.00082 0.00049
Cl23 0.00184 0.00017 -0.00152
Cl24 0.00070 -0.00010 -0.00052
Cl25 0.00092 0.00008 0.01168
Cl26 0.00693 -0.00010 0.00043
Cl27 0.00794 -0.00055 -0.01099
Cl28 0.00027 0.00032 0.00091
Cl29 0.00011 0.00100 -0.00084
Cl30 0.00212 0.00984 0.00075
Cl31 -0.00008 0.00011 -0.00023
Cl32 -0.00005 -0.00064 -0.00016
Cl33 0.00050 -0.00014 0.00026
Cl34 -0.00022 -0.00021 -0.00075
Cl35 -0.00109 0.00075 0.00003
Cl36 -0.00021 0.00043 0.00066
Ca1 -0.00113 0.00134 0.00091
Ca2 0.00070 -0.00026 -0.00297
Ca3 -0.00009 0.00448 -0.00023
Ca4 0.00083 -0.00495 -0.00015
Rb1 0.00065 -0.00052 0.00064
Rb2 -0.00041 0.00113 -0.00016
Rb3 0.00233 -0.00191 -0.00181
Rb4 0.00173 0.00035 0.00035
Rb5 0.00108 -0.00013 0.00154
Rb6 0.00162 -0.00118 -0.00126
Rb7 -0.00138 0.00011 -0.00002
Rb8 -0.00066 -0.00004 -0.00001
Rb9 -0.00240 0.00039 -0.00044
Rb10 -0.00277 0.00098 -0.00060
Rb11 -0.00086 -0.00108 -0.00026
Rb12 -0.00077 0.00056 -0.00036
Sr1 0.03330 -0.00036 -0.00942
Sr2 -0.00101 -0.00091 -0.00132
Sr3 0.00118 -0.00156 0.00078
Sr4 -0.00041 0.00074 -0.00049
Cd1 0.00047 -0.00070 0.00243
Cd2 0.00034 -0.00096 0.00024
Cd3 0.03638 0.00163 0.00815
Cd4 0.00147 0.00178 0.00334

Cl8 moved by -0.01500 0.00000 0.00000
Cl1 -0.00041 -0.00023 -0.00015
Cl2 -0.00163 -0.00438 0.00096
Cl3 0.00007 -0.00077 -0.00014
Cl4 -0.00017 -0.00054 0.00007
Cl5 0.00065 0.00056 -0.00016
Cl6 0.00044 -0.00094 0.00059
Cl7 0.00028 0.00105 0.00410
Cl8 0.10182 0.00057 0.00232
Cl9 -0.00387 -0.00001 -0.00397
Cl10 -0.00073 0.00137 0.00006
Cl11 -0.00077 0.00070 -0.00107
Cl12 -0.00123 0.00505 0.00114
Cl13 -0.00010 0.00008 0.00047
Cl14 0.00103 -0.00016 -0.00031
Cl15 0.00021 0.00073 0.00047
Cl16 0.00011 0.00029 -0.00008
Cl17 0.00114 -0.00095 -0.00008
Cl18 0.00023 0.00024 -0.00016
Cl19 0.00080 -0.00116 -0.00025
Cl20 -0.00311 0.00910 -0.00082
Cl21 0.00048 0.00184 -0.00007
Cl22 0.00061 0.00077 -0.00081
Cl23 -0.00088 0.00006 -0.00081
Cl24 -0.00113 -0.00016 -0.00030
Cl25 -0.00192 0.00015 -0.01008
Cl26 -0.00481 0.00009 0.00154
Cl27 -0.00794 0.00026 0.01215
Cl28 0.00014 -0.00046 0.00049
Cl29 0.00044 -0.00026 -0.00017
Cl30 -0.00512 -0.00997 -0.00131
Cl31 -0.00033 -0.00010 -0.00023
Cl32 -0.00006 -0.00056 -0.00014
Cl33 0.00048 -0.00127 0.00007
Cl34 -0.00022 -0.00014 -0.00070
Cl35 -0.00089 -0.00012 0.00019
Cl36 -0.00022 0.00048 0.00069
Ca1 -0.00109 0.00024 0.00097
Ca2 0.00021 -0.00023 0.00231
Ca3 -0.00053 -0.00416 -0.00031
Ca4 0.00031 0.00383 0.00008
Rb1 -0.00235 -0.00003 -0.00017
Rb2 -0.00035 0.00103 -0.00029
Rb3 -0.00119 0.00032 -0.00016
Rb4 -0.00183 -0.00090 0.00123
Rb5 0.00113 -0.00004 0.00143
Rb6 -0.00114 -0.00166 -0.00205
Rb7 0.00073 0.00037 -0.00010
Rb8 -0.00072 -0.00004 -0.00005
Rb9 0.00079 0.00029 -0.00015
Rb10 0.00039 0.00107 -0.00050
Rb11 -0.00090 -0.00108 -0.00029
Rb12 0.00109 0.00020 -0.00065
Sr1 -0.03046 0.00004 0.00768
Sr2 0.00012 -0.00092 0.00236
Sr3 0.00113 -0.00061 0.00083
Sr4 -0.00043 0.00145 -0.00054
Cd1 0.00131 -0.00077 -0.00134
Cd2 0.00034 -0.00175 0.00018
Cd3 -0.03886 0.00026 -0.01093
Cd4 -0.00107 0.00197 -0.00304

Cl8 moved by 0.00647 0.01353 0.00000
Cl1 -0.00025 0.00030 0.00046
Cl2 0.00296 0.00363 -0.00041
Cl3 0.00015 -0.00029 -0.00056
Cl4 -0.00024 -0.00060 -0.00018
Cl5 -0.00160 -0.00001 0.00017
Cl6 -0.00064 -0.00097 0.00042
Cl7 0.00034 0.00031 -0.00182
Cl8 -0.04391 -0.01800 -0.00200
Cl9 0.00186 -0.00089 0.00225
Cl10 -0.00069 0.00079 -0.00021
Cl11 -0.00095 0.00011 -0.00078
Cl12 -0.00090 0.00005 0.00083
Cl13 -0.00005 0.00081 0.00053
Cl14 0.00100 -0.00006 -0.00037
Cl15 0.00009 0.00039 0.00045
Cl16 0.00012 0.00033 -0.00011
Cl17 0.00085 -0.00106 -0.00010
Cl18 0.00021 0.00035 -0.00015
Cl19 0.00037 -0.00219 -0.00047
Cl20 -0.00155 -0.00035 0.00024
Cl21 0.00051 0.00124 0.00013
Cl22 0.00068 0.00075 0.00013
Cl23 0.00104 0.00005 -0.00132
Cl24 0.00018 -0.00019 -0.00045
Cl25 0.00014 -0.00119 0.00574
Cl26 0.00348 -0.00051 0.00074
Cl27 0.00339 -0.00155 -0.00448
Cl28 0.00026 0.00010 0.00085
Cl29 0.00039 0.00057 -0.00085
Cl30 0.00375 0.00862 0.00094
Cl31 0.00004 0.00107 -0.00041
Cl32 0.00004 -0.00002 0.00016
Cl33 0.00059 -0.00002 0.00031
Cl34 -0.00024 -0.00013 -0.00070
Cl35 -0.00075 0.00119 0.00004
Cl36 -0.00020 0.00050 0.00065
Ca1 -0.00075 0.00059 0.00088
Ca2 0.00054 0.00013 -0.00143
Ca3 0.00003 -0.00057 -0.00028
Ca4 0.00043 -0.00506 -0.00026
Rb1 -0.00021 -0.00103 0.00191
Rb2 -0.00038 0.00109 -0.00022
Rb3 0.00064 0.00445 0.00222
Rb4 0.00056 0.00448 -0.00196
Rb5 0.00109 -0.00012 0.00152
Rb6 0.00086 -0.00194 -0.00288
Rb7 -0.00072 0.00020 0.00034
Rb8 -0.00069 -0.00002 -0.00009
Rb9 -0.00140 0.00033 -0.00068
Rb10 -0.00197 0.00096 -0.00020
Rb11 -0.00088 -0.00107 -0.00021
Rb12 -0.00028 0.00044 -0.00080
Sr1 0.01376 0.00180 -0.00413
Sr2 -0.00070 -0.00078 -0.00029
Sr3 0.00079 -0.00164 0.00090
Sr4 -0.00046 0.00080 -0.00052
Cd1 0.00072 -0.00064 0.00132
Cd2 0.00040 -0.00130 0.00025
Cd3 0.01739 0.00357 0.00343
Cd4 0.00076 0.00225 0.00151

Cl8 moved by -0.00647 -0.01353 0.00000
Cl1 -0.00052 -0.00001 -0.00008
Cl2 -0.00263 -0.00316 0.00105
Cl3 0.00006 -0.00052 -0.00024
Cl4 -0.00020 -0.00047 -0.00004
Cl5 -0.00030 0.00123 -0.00003
Cl6 0.00001 -0.00088 0.00051
Cl7 0.00034 0.00157 0.00166
Cl8 0.04332 0.01953 0.00201
Cl9 -0.00155 0.00064 -0.00146
Cl10 -0.00068 0.00115 -0.00011
Cl11 -0.00053 0.00043 -0.00065
Cl12 0.00183 0.00077 0.00034
Cl13 0.00016 -0.00084 0.00045
Cl14 0.00105 -0.00033 -0.00023
Cl15 0.00024 0.00004 0.00056
Cl16 0.00009 0.00023 -0.00010
Cl17 0.00150 -0.00198 -0.00021
Cl18 0.00026 0.00007 -0.00023
Cl19 0.00094 -0.00146 -0.00069
Cl20 0.00233 0.00000 0.00093
Cl21 0.00054 0.00161 0.00010
Cl22 0.00063 0.00085 -0.00044
Cl23 -0.00007 0.00017 -0.00103
Cl24 -0.00061 -0.00007 -0.00037
Cl25 -0.00115 0.00144 -0.00398
Cl26 -0.00153 0.00050 0.00121
Cl27 -0.00323 0.00127 0.00536
Cl28 0.00015 -0.00023 0.00055
Cl29 0.00015 0.00018 -0.00015
Cl30 -0.00686 -0.00875 -0.00152
Cl31 -0.00046 -0.00105 -0.00005
Cl32 -0.00015 -0.00118 -0.00045
Cl33 0.00040 -0.00139 0.00002
Cl34 -0.00019 -0.00022 -0.00075
Cl35 -0.00124 -0.00057 0.00018
Cl36 -0.00023 0.00041 0.00071
Ca1 -0.00147 0.00098 0.00099
Ca2 0.00034 -0.00062 0.00078
Ca3 -0.00064 0.00089 -0.00024
Ca4 0.00070 0.00394 0.00020
Rb1 -0.00149 0.00047 -0.00142
Rb2 -0.00038 0.00107 -0.00023
Rb3 0.00043 -0.00580 -0.00397
Rb4 -0.00063 -0.00527 0.00375
Rb5 0.00111 -0.00005 0.00145
Rb6 -0.00038 -0.00090 -0.00042
Rb7 0.00006 0.00028 -0.00047
Rb8 -0.00069 -0.00006 0.00002
Rb9 -0.00021 0.00037 0.00009
Rb10 -0.00040 0.00108 -0.00090
Rb11 -0.00088 -0.00110 -0.00034
Rb12 0.00061 0.00030 -0.00022
Sr1 -0.01312 -0.00222 0.00312
Sr2 -0.00020 -0.00104 0.00132
Sr3 0.00153 -0.00053 0.00070
Sr4 -0.00038 0.00139 -0.00050
Cd1 0.00107 -0.00083 -0.00024
Cd2 0.00028 -0.00141 0.00016
Cd3 -0.01677 -0.00137 -0.00528
Cd4 -0.00033 0.00150 -0.00117

Cl8 moved by 0.00473 0.00002 0.01423
Cl1 -0.00019 0.00052 0.00059
Cl2 0.00029 0.00103 -0.00065
Cl3 0.00005 -0.00056 -0.00008
Cl4 -0.00035 -0.00057 0.00105
Cl5 -0.00164 0.00065 0.00324
Cl6 -0.00066 -0.00091 0.00103
Cl7 -0.00106 0.00099 0.00089
Cl8 -0.03313 -0.00071 -0.02525
Cl9 0.00322 -0.00019 0.00160
Cl10 -0.00074 0.00118 0.00013
Cl11 -0.00053 -0.00011 -0.00030
Cl12 0.00063 -0.00044 -0.00040
Cl13 0.00010 -0.00004 0.00019
Cl14 0.00100 -0.00026 -0.00006
Cl15 0.00020 -0.00003 0.00042
Cl16 0.00014 0.00028 0.00053
Cl17 0.00130 -0.00183 -0.00074
Cl18 0.00022 0.00029 0.00000
Cl19 0.00037 -0.00174 -0.00032
Cl20 0.00235 -0.00483 0.00006
Cl21 0.00062 0.00090 0.00056
Cl22 0.00085 0.00083 0.00126
Cl23 0.00092 0.00012 -0.00087
Cl24 0.00012 -0.00012 -0.00004
Cl25 0.00364 0.00011 0.01222
Cl26 0.00178 -0.00002 0.00027
Cl27 -0.00129 -0.00019 -0.00214
Cl28 0.00031 0.00040 0.00119
Cl29 0.00001 0.00026 -0.00028
Cl30 0.00044 0.00486 -0.00105
Cl31 -0.00013 0.00024 -0.00074
Cl32 0.00001 -0.00025 0.00012
Cl33 0.00043 -0.00058 0.00010
Cl34 -0.00022 -0.00017 -0.00016
Cl35 -0.00125 0.00026 -0.00046
Cl36 -0.00024 0.00043 0.00092
Ca1 -0.00102 0.00092 0.00055
Ca2 -0.00040 -0.00025 -0.00237
Ca3 -0.00013 0.00167 0.00063
Ca4 0.00060 -0.00203 0.00078
Rb1 -0.00033 0.00116 -0.00038
Rb2 -0.00037 0.00111 -0.00076
Rb3 0.00064 0.00240 0.00241
Rb4 0.00067 -0.00274 0.00379
Rb5 0.00110 -0.00011 0.00098
Rb6 0.00075 -0.00279 -0.00226
Rb7 -0.00077 0.00048 -0.00002
Rb8 -0.00071 -0.00016 -0.00062
Rb9 -0.00125 0.00001 0.00011
Rb10 -0.00167 0.00133 -0.00006
Rb11 -0.00088 -0.00098 -0.00087
Rb12 -0.00020 0.00015 -0.00042
Sr1 -0.00043 -0.00015 0.00235
Sr2 -0.00106 -0.00091 -0.00222
Sr3 0.00110 -0.00118 0.00038
Sr4 -0.00040 0.00094 -0.00104
Cd1 0.00106 -0.00076 -0.00084
Cd2 0.00036 -0.00118 -0.00029
Cd3 0.02412 0.00144 0.00758
Cd4 0.00162 0.00188 -0.00025

Cl8 moved by -0.00473 -0.00002 -0.01423
Cl1 -0.00058 -0.00021 -0.00021
Cl2 -0.00003 -0.00062 0.00130
Cl3 0.00016 -0.00025 -0.00072
Cl4 -0.00010 -0.00050 -0.00126
Cl5 -0.00027 0.00057 -0.00300
Cl6 0.00004 -0.00094 -0.00010
Cl7 0.00176 0.00089 -0.00107
Cl8 0.03353 0.00222 0.02530
Cl9 -0.00284 -0.00005 -0.00080
Cl10 -0.00062 0.00075 -0.00045
Cl11 -0.00095 0.00064 -0.00113
Cl12 0.00030 0.00126 0.00156
Cl13 -0.00001 0.00001 0.00079
Cl14 0.00105 -0.00013 -0.00054
Cl15 0.00013 0.00046 0.00059
Cl16 0.00007 0.00028 -0.00074
Cl17 0.00105 -0.00120 0.00043
Cl18 0.00024 0.00013 -0.00037
Cl19 0.00094 -0.00190 -0.00084
Cl20 -0.00158 0.00455 0.00112
Cl21 0.00043 0.00197 -0.00033
Cl22 0.00047 0.00076 -0.00157
Cl23 0.00006 0.00010 -0.00148
Cl24 -0.00056 -0.00015 -0.00078
Cl25 -0.00481 0.00012 -0.01077
Cl26 0.00014 0.00001 0.00169
Cl27 0.00146 -0.00011 0.00297
Cl28 0.00010 -0.00055 0.00021
Cl29 0.00053 0.00048 -0.00073
Cl30 -0.00342 -0.00483 0.00051
Cl31 -0.00027 -0.00022 0.00027
Cl32 -0.00013 -0.00095 -0.00041
Cl33 0.00055 -0.00083 0.00023
Cl34 -0.00022 -0.00018 -0.00129
Cl35 -0.00074 0.00036 0.00067
Cl36 -0.00019 0.00049 0.00044
Ca1 -0.00120 0.00066 0.00133
Ca2 0.00126 -0.00024 0.00171
Ca3 -0.00048 -0.00135 -0.00116
Ca4 0.00053 0.00091 -0.00083
Rb1 -0.00138 -0.00172 0.00085
Rb2 -0.00040 0.00105 0.00031
Rb3 0.00045 -0.00385 -0.00430
Rb4 -0.00077 0.00205 -0.00213
Rb5 0.00110 -0.00006 0.00199
Rb6 -0.00028 -0.00004 -0.00105
Rb7 0.00012 0.00000 -0.00011
Rb8 -0.00067 0.00008 0.00055
Rb9 -0.00036 0.00068 -0.00070
Rb10 -0.00071 0.00071 -0.00103
Rb11 -0.00087 -0.00118 0.00031
Rb12 0.00052 0.00060 -0.00060
Sr1 0.00058 -0.00014 -0.00318
Sr2 0.00017 -0.00092 0.00327
Sr3 0.00122 -0.00099 0.00123
Sr4 -0.00044 0.00126 0.00001
Cd1 0.00072 -0.00071 0.00192
Cd2 0.00032 -0.00153 0.00070
Cd3 -0.02396 0.00050 -0.00919
Cd4 -0.00117 0.00187 0.00059

Cl9 moved by 0.01500 0.00000 0.00000
Cl1 -0.00114 -0.00085 -0.00035
Cl2 -0.00049 -0.00037 0.00057
Cl3 0.00011 -0.00048 -0.00038
Cl4 0.00011 -0.00052 -0.00035
Cl5 0.00335 0.00049 -0.00178
Cl6 -0.00027 -0.00092 0.00065
Cl7 0.00053 0.00097 0.00086
Cl8 0.00355 0.00070 0.00191
Cl9 -0.02103 -0.00025 0.00081
Cl10 -0.00069 0.00106 -0.00015
Cl11 -0.00156 0.00155 -0.00143
Cl12 -0.00019 0.00115 0.00097
Cl13 0.00004 0.00006 0.00042
Cl14 0.00103 -0.00011 -0.00023
Cl15 0.00015 0.00025 0.00045
Cl16 0.00012 0.00022 -0.00007
Cl17 0.00141 -0.00101 -0.00012
Cl18 0.00024 0.00024 -0.00021
Cl19 0.00113 -0.00189 -0.00040
Cl20 0.00084 -0.00021 0.00043
Cl21 0.00052 0.00136 0.00007
Cl22 0.00084 0.00078 -0.00128
Cl23 0.00165 0.00013 0.00236
Cl24 -0.00027 -0.00013 -0.00057
Cl25 -0.00019 0.00012 0.00109
Cl26 0.00160 -0.00002 -0.00146
Cl27 0.00329 -0.00002 0.00049
Cl28 0.00020 -0.00001 0.00065
Cl29 0.00080 0.00044 -0.00029
Cl30 -0.00096 0.00011 -0.00049
Cl31 -0.00025 -0.00033 -0.00042
Cl32 -0.00012 -0.00097 0.00008
Cl33 0.00051 -0.00076 0.00009
Cl34 -0.00023 -0.00012 -0.00071
Cl35 -0.00104 0.00053 0.00014
Cl36 -0.00022 0.00048 0.00068
Ca1 -0.00105 0.00031 0.00066
Ca2 0.00581 -0.00011 -0.01181
Ca3 -0.00026 -0.00018 -0.00003
Ca4 0.00049 -0.00025 0.00019
Rb1 -0.00093 -0.00012 0.00018
Rb2 -0.00029 0.00088 -0.00041
Rb3 -0.00070 0.00039 -0.00101
Rb4 -0.00138 -0.00195 0.00074
Rb5 0.00120 0.00012 0.00131
Rb6 0.00016 -0.00157 -0.00171
Rb7 -0.00027 0.00007 0.00014
Rb8 -0.00080 0.00015 0.00008
Rb9 0.00221 0.00329 -0.00036
Rb10 0.00202 -0.00183 -0.00069
Rb11 -0.00100 -0.00125 -0.00016
Rb12 0.00026 0.00054 -0.00032
Sr1 0.00456 -0.00027 0.01046
Sr2 -0.00038 -0.00090 0.00079
Sr3 0.00108 -0.00069 0.00054
Sr4 -0.00043 0.00110 -0.00047
Cd1 0.00096 -0.00074 0.00035
Cd2 0.00034 -0.00136 0.00023
Cd3 -0.00226 0.00095 -0.00012
Cd4 -0.00273 0.00185 -0.00058

Cl9 moved by -0.01500 0.00000 0.00000
Cl1 0.00037 0.00113 0.00072
Cl2 0.00076 0.00079 0.00009
Cl3 0.00011 -0.00033 -0.00042
Cl4 -0.00055 -0.00055 0.00015
Cl5 -0.00531 0.00073 0.00200
Cl6 -0.00036 -0.00092 0.00028
Cl7 0.00015 0.00091 -0.00101
Cl8 -0.00456 0.00080 -0.00177
Cl9 0.02086 0.00002 -0.00007
Cl10 -0.00067 0.00088 -0.00017
Cl11 0.00009 -0.00098 -0.00002
Cl12 0.00114 -0.00033 0.00020
Cl13 0.00005 -0.00008 0.00056
Cl14 0.00102 -0.00029 -0.00037
Cl15 0.00017 0.00018 0.00056
Cl16 0.00009 0.00035 -0.00014
Cl17 0.00095 -0.00202 -0.00019
Cl18 0.00023 0.00019 -0.00016
Cl19 0.00018 -0.00175 -0.00075
Cl20 -0.00006 -0.00009 0.00074
Cl21 0.00053 0.00150 0.00015
Cl22 0.00048 0.00081 0.00095
Cl23 -0.00068 0.00009 -0.00466
Cl24 -0.00016 -0.00013 -0.00025
Cl25 -0.00085 0.00011 0.00063
Cl26 0.00033 0.00000 0.00337
Cl27 -0.00305 -0.00028 0.00040
Cl28 0.00021 -0.00013 0.00075
Cl29 -0.00026 0.00029 -0.00071
Cl30 -0.00202 -0.00008 -0.00007
Cl31 -0.00016 0.00035 -0.00005
Cl32 0.00000 -0.00023 -0.00038
Cl33 0.00048 -0.00065 0.00024
Cl34 -0.00020 -0.00023 -0.00073
Cl35 -0.00094 0.00009 0.00008
Cl36 -0.00021 0.00043 0.00068
Ca1 -0.00117 0.00125 0.00121
Ca2 -0.00479 -0.00038 0.01116
Ca3 -0.00035 0.00049 -0.00050
Ca4 0.00065 -0.00086 -0.00025
Rb1 -0.00078 -0.00045 0.00031
Rb2 -0.00047 0.00128 -0.00004
Rb3 0.00182 -0.00199 -0.00095
Rb4 0.00127 0.00142 0.00085
Rb5 0.00100 -0.00029 0.00166
Rb6 0.00032 -0.00126 -0.00158
Rb7 -0.00039 0.00041 -0.00026
Rb8 -0.00058 -0.00023 -0.00015
Rb9 -0.00374 -0.00243 -0.00023
Rb10 -0.00428 0.00369 -0.00042
Rb11 -0.00076 -0.00091 -0.00039
Rb12 0.00007 0.00022 -0.00069
Sr1 -0.00404 -0.00002 -0.01134
Sr2 -0.00051 -0.00092 0.00025
Sr3 0.00123 -0.00147 0.00106
Sr4 -0.00042 0.00110 -0.00055
Cd1 0.00082 -0.00073 0.00073
Cd2 0.00034 -0.00136 0.00018
Cd3 0.00342 0.00102 -0.00157
Cd4 0.00317 0.00190 0.00088

Cl9 moved by 0.00647 0.01353 0.00000
Cl1 -0.00136 0.00184 0.00305
Cl2 -0.00059 0.00142 -0.00178
Cl3 0.00011 -0.00043 -0.00043
Cl4 -0.00008 -0.00061 -0.00021
Cl5 0.00085 -0.00017 -0.00069
Cl6 -0.00030 -0.00099 0.00054
Cl7 0.00041 0.00086 0.00022
Cl8 0.00118 0.00001 0.00085
Cl9 -0.00930 -0.01768 0.00135
Cl10 -0.00067 0.00100 -0.00012
Cl11 -0.00028 0.00367 -0.00452
Cl12 0.00074 0.00250 0.00327
Cl13 0.00045 0.00043 0.00041
Cl14 0.00148 0.00029 -0.00024
Cl15 0.00012 0.00046 0.00072
Cl16 0.00005 0.00048 0.00011
Cl17 0.00173 -0.00030 -0.00010
Cl18 0.00024 0.00028 -0.00020
Cl19 0.00103 -0.00175 -0.00033
Cl20 0.00076 -0.00008 0.00034
Cl21 0.00053 0.00143 0.00014
Cl22 0.00074 0.00059 -0.00067
Cl23 0.00099 -0.00089 0.00037
Cl24 -0.00024 -0.00019 -0.00048
Cl25 -0.00038 0.00004 0.00095
Cl26 0.00125 -0.00077 -0.00006
Cl27 0.00154 -0.00074 0.00047
Cl28 0.00021 -0.00005 0.00063
Cl29 0.00034 0.00042 -0.00060
Cl30 -0.00145 0.00009 -0.00015
Cl31 -0.00057 0.00050 -0.00015
Cl32 -0.00045 -0.00006 -0.00022
Cl33 0.00042 -0.00047 -0.00007
Cl34 -0.00028 0.00014 -0.00099
Cl35 -0.00115 0.00126 0.00010
Cl36 -0.00020 0.00053 0.00068
Ca1 -0.00130 -0.00110 0.00075
Ca2 0.00284 0.00305 -0.00552
Ca3 -0.00050 -0.00143 -0.00014
Ca4 0.00082 -0.00183 0.00014
Rb1 -0.00067 -0.00023 0.00039
Rb2 -0.00056 0.00100 -0.00055
Rb3 0.00118 -0.00081 -0.00100
Rb4 -0.00224 -0.00173 0.00073
Rb5 0.00138 0.00004 0.00167
Rb6 0.00002 -0.00147 -0.00187
Rb7 -0.00049 0.00017 0.00026
Rb8 -0.00049 0.00004 -0.00018
Rb9 0.00321 0.00650 -0.00035
Rb10 -0.00236 0.00412 -0.00055
Rb11 -0.00113 -0.00113 -0.00001
Rb12 0.00040 0.00047 -0.00066
Sr1 0.00201 0.00213 0.00393
Sr2 -0.00041 -0.00079 0.00064
Sr3 0.00140 -0.00246 0.00059
Sr4 -0.00048 0.00098 -0.00027
Cd1 0.00092 -0.00064 0.00048
Cd2 0.00028 -0.00144 0.00000
Cd3 -0.00062 0.00133 -0.00050
Cd4 -0.00105 0.00221 -0.00020

Cl9 moved by -0.00647 -0.01353 0.00000
Cl1 0.00058 -0.00153 -0.00263
Cl2 0.00085 -0.00098 0.00240
Cl3 0.00010 -0.00038 -0.00037
Cl4 -0.00036 -0.00046 -0.00001
Cl5 -0.00273 0.00140 0.00085
Cl6 -0.00032 -0.00086 0.00039
Cl7 0.00028 0.00102 -0.00037
Cl8 -0.00212 0.00149 -0.00067
Cl9 0.00901 0.01695 -0.00060
Cl10 -0.00069 0.00094 -0.00020
Cl11 -0.00121 -0.00318 0.00317
Cl12 0.00020 -0.00172 -0.00215
Cl13 -0.00035 -0.00045 0.00057
Cl14 0.00057 -0.00069 -0.00036
Cl15 0.00020 -0.00003 0.00029
Cl16 0.00016 0.00008 -0.00032
Cl17 0.00063 -0.00272 -0.00021
Cl18 0.00022 0.00014 -0.00018
Cl19 0.00028 -0.00191 -0.00083
Cl20 0.00002 -0.00023 0.00083
Cl21 0.00052 0.00143 0.00009
Cl22 0.00059 0.00100 0.00033
Cl23 -0.00004 0.00110 -0.00273
Cl24 -0.00020 -0.00007 -0.00034
Cl25 -0.00065 0.00019 0.00077
Cl26 0.00067 0.00075 0.00200
Cl27 -0.00137 0.00043 0.00042
Cl28 0.00020 -0.00009 0.00077
Cl29 0.00020 0.00033 -0.00040
Cl30 -0.00152 -0.00005 -0.00040
Cl31 0.00016 -0.00048 -0.00031
Cl32 0.00034 -0.00114 -0.00008
Cl33 0.00056 -0.00094 0.00040
Cl34 -0.00016 -0.00049 -0.00045
Cl35 -0.00084 -0.00064 0.00011
Cl36 -0.00023 0.00039 0.00067
Ca1 -0.00093 0.00268 0.00111
Ca2 -0.00189 -0.00348 0.00466
Ca3 -0.00011 0.00175 -0.00038
Ca4 0.00032 0.00071 -0.00020
Rb1 -0.00103 -0.00034 0.00010
Rb2 -0.00020 0.00116 0.00010
Rb3 -0.00006 -0.00078 -0.00097
Rb4 0.00214 0.00118 0.00086
Rb5 0.00083 -0.00022 0.00130
Rb6 0.00045 -0.00136 -0.00142
Rb7 -0.00016 0.00031 -0.00038
Rb8 -0.00089 -0.00011 0.00011
Rb9 -0.00446 -0.00531 -0.00025
Rb10 0.00007 -0.00215 -0.00056
Rb11 -0.00062 -0.00104 -0.00054
Rb12 -0.00007 0.00028 -0.00035
Sr1 -0.00156 -0.00238 -0.00463
Sr2 -0.00048 -0.00103 0.00040
Sr3 0.00092 0.00029 0.00101
Sr4 -0.00036 0.00121 -0.00076
Cd1 0.00087 -0.00083 0.00060
Cd2 0.00040 -0.00127 0.00041
Cd3 0.00178 0.00064 -0.00120
Cd4 0.00148 0.00155 0.00052

Cl9 moved by 0.00473 0.00002 0.01423
Cl1 -0.00121 0.00479 0.00196
Cl2 0.00032 -0.00387 0.00151
Cl3 0.00007 -0.00069 0.00045
Cl4 0.00001 -0.00058 0.00152
Cl5 -0.00428 0.00070 -0.00049
Cl6 0.00032 -0.00094 0.00174
Cl7 0.00114 0.00112 0.00660
Cl8 0.00495 0.00069 0.00049
Cl9 -0.00532 0.00065 -0.10164
Cl10 -0.00072 0.00129 0.00064
Cl11 -0.00180 -0.00491 0.00099
Cl12 0.00081 0.00485 0.00206
Cl13 0.00006 0.00002 0.00040
Cl14 0.00094 -0.00024 -0.00032
Cl15 0.00018 0.00044 0.00142
Cl16 0.00017 0.00048 0.00084
Cl17 0.00123 -0.00140 -0.00178
Cl18 0.00021 0.00022 0.00037
Cl19 0.00088 -0.00127 -0.00092
Cl20 0.00044 -0.00068 0.00021
Cl21 0.00054 0.00160 0.00088
Cl22 -0.00030 0.00086 0.00546
Cl23 0.00663 0.00023 0.00406
Cl24 -0.00067 -0.00014 0.00061
Cl25 -0.00052 0.00009 0.00254
Cl26 -0.00307 0.00001 0.00274
Cl27 0.00094 -0.00015 -0.00292
Cl28 0.00022 -0.00024 0.00150
Cl29 0.00051 -0.00016 -0.00082
Cl30 -0.00140 0.00060 -0.00071
Cl31 -0.00022 -0.00007 -0.00076
Cl32 -0.00002 -0.00072 -0.00066
Cl33 0.00049 -0.00095 0.00098
Cl34 -0.00023 -0.00042 0.00012
Cl35 -0.00103 0.00037 -0.00146
Cl36 -0.00027 0.00049 0.00125
Ca1 -0.00116 0.00234 0.00173
Ca2 -0.00702 -0.00051 0.03508
Ca3 -0.00027 -0.00144 0.00053
Ca4 0.00054 0.00093 0.00085
Rb1 -0.00132 0.00019 -0.00050
Rb2 -0.00075 0.00050 -0.00138
Rb3 0.00016 -0.00039 0.00089
Rb4 -0.00044 -0.00082 0.00290
Rb5 0.00074 0.00053 0.00042
Rb6 -0.00021 -0.00189 -0.00247
Rb7 0.00006 0.00070 -0.00101
Rb8 -0.00022 -0.00042 -0.00079
Rb9 0.00018 0.00136 0.00198
Rb10 -0.00024 0.00008 0.00191
Rb11 -0.00044 -0.00071 -0.00109
Rb12 0.00051 -0.00008 -0.00144
Sr1 0.00926 -0.00072 0.03882
Sr2 -0.00077 -0.00097 -0.00243
Sr3 0.00118 -0.00246 0.00152
Sr4 -0.00035 0.00129 -0.00200
Cd1 0.00133 -0.00075 -0.00295
Cd2 0.00032 -0.00158 -0.00129
Cd3 0.00022 0.00102 0.00064
Cd4 -0.00134 0.00182 0.00126

Cl9 moved by -0.00473 -0.00002 -0.01423
Cl1 0.00043 -0.00446 -0.00158
Cl2 -0.00005 0.00434 -0.00085
Cl3 0.00014 -0.00011 -0.00126
Cl4 -0.00045 -0.00049 -0.00174
Cl5 0.00241 0.00052 0.00062
Cl6 -0.00095 -0.00091 -0.00082
Cl7 -0.00048 0.00076 -0.00689
Cl8 -0.00595 0.00080 -0.00030
Cl9 0.00709 -0.00091 0.10316
Cl10 -0.00064 0.00064 -0.00097
Cl11 0.00030 0.00542 -0.00243
Cl12 0.00013 -0.00408 -0.00089
Cl13 0.00004 -0.00005 0.00058
Cl14 0.00111 -0.00016 -0.00029
Cl15 0.00015 -0.00001 -0.00040
Cl16 0.00004 0.00009 -0.00107
Cl17 0.00112 -0.00164 0.00148
Cl18 0.00025 0.00021 -0.00074
Cl19 0.00044 -0.00237 -0.00025
Cl20 0.00033 0.00038 0.00098
Cl21 0.00051 0.00127 -0.00065
Cl22 0.00161 0.00073 -0.00572
Cl23 -0.00556 0.00000 -0.00626
Cl24 0.00024 -0.00012 -0.00142
Cl25 -0.00051 0.00014 -0.00081
Cl26 0.00504 -0.00003 -0.00080
Cl27 -0.00081 -0.00015 0.00381
Cl28 0.00019 0.00009 -0.00010
Cl29 0.00003 0.00090 -0.00019
Cl30 -0.00158 -0.00057 0.00018
Cl31 -0.00019 0.00010 0.00030
Cl32 -0.00009 -0.00047 0.00035
Cl33 0.00050 -0.00046 -0.00064
Cl34 -0.00020 0.00007 -0.00158
Cl35 -0.00095 0.00025 0.00168
Cl36 -0.00016 0.00043 0.00011
Ca1 -0.00107 -0.00076 0.00016
Ca2 0.00710 0.00000 -0.03348
Ca3 -0.00034 0.00177 -0.00108
Ca4 0.00060 -0.00206 -0.00093
Rb1 -0.00037 -0.00077 0.00099
Rb2 -0.00002 0.00166 0.00093
Rb3 0.00095 -0.00120 -0.00286
Rb4 0.00032 0.00026 -0.00132
Rb5 0.00147 -0.00069 0.00256
Rb6 0.00069 -0.00093 -0.00083
Rb7 -0.00072 -0.00022 0.00088
Rb8 -0.00115 0.00033 0.00073
Rb9 -0.00178 -0.00065 -0.00258
Rb10 -0.00213 0.00194 -0.00302
Rb11 -0.00132 -0.00145 0.00054
Rb12 -0.00019 0.00084 0.00042
Sr1 -0.00956 0.00047 -0.04274
Sr2 -0.00013 -0.00085 0.00346
Sr3 0.00113 0.00029 0.00010
Sr4 -0.00049 0.00090 0.00097
Cd1 0.00045 -0.00072 0.00407
Cd2 0.00036 -0.00113 0.00170
Cd3 0.00094 0.00095 -0.00237
Cd4 0.00175 0.00193 -0.00091

Cl10 moved by 0.01500 0.00000 0.00000
Cl1 -0.00039 0.00022 0.00023
Cl2 0.00013 0.00015 0.00029
Cl3 0.00006 -0.00045 -0.00034
Cl4 -0.00096 0.00003 -0.00092
Cl5 -0.00090 0.00065 0.00001
Cl6 0.00305 -0.00457 0.00133
Cl7 -0.00035 -0.00018 -0.00136
Cl8 -0.00043 0.00072 0.00002
Cl9 0.00015 -0.00011 0.00035
Cl10 -0.01492 0.00133 -0.00005
Cl11 -0.00046 0.00027 -0.00073
Cl12 0.00020 0.00048 0.00058
Cl13 -0.00001 0.00019 0.00027
Cl14 0.00101 -0.00044 -0.00055
Cl15 -0.00053 -0.00047 0.00131
Cl16 -0.00057 0.00139 0.00111
Cl17 0.00117 -0.00151 -0.00016
Cl18 0.00320 0.00363 -0.00105
Cl19 0.00065 -0.00175 -0.00062
Cl20 0.00039 -0.00020 0.00061
Cl21 0.00052 0.00145 0.00005
Cl22 0.00114 0.00101 -0.00023
Cl23 0.00035 -0.00008 -0.00097
Cl24 0.00302 0.00387 0.00056
Cl25 -0.00013 -0.00003 0.00076
Cl26 0.00100 0.00020 0.00119
Cl27 0.00008 -0.00015 0.00049
Cl28 0.00145 -0.00007 0.00071
Cl29 0.00000 0.00029 -0.00051
Cl30 -0.00123 0.00002 -0.00028
Cl31 -0.00018 -0.00003 -0.00016
Cl32 -0.00001 -0.00057 -0.00008
Cl33 0.00094 -0.00091 0.00026
Cl34 0.00018 0.00000 -0.00064
Cl35 -0.00100 0.00030 0.00012
Cl36 0.00286 -0.00337 -0.00019
Ca1 -0.00141 0.00077 0.00090
Ca2 0.00017 -0.00029 -0.00026
Ca3 0.00001 0.00011 -0.00047
Ca4 0.00029 -0.00052 -0.00009
Rb1 -0.00094 0.00007 0.00023
Rb2 -0.00031 0.00166 -0.00025
Rb3 0.00054 -0.00080 -0.00098
Rb4 -0.00005 -0.00027 0.00087
Rb5 0.00113 -0.00015 0.00050
Rb6 0.00009 -0.00137 -0.00056
Rb7 -0.00025 -0.00032 -0.00008
Rb8 -0.00077 -0.00039 0.00000
Rb9 -0.00078 0.00035 -0.00029
Rb10 -0.00118 0.00102 -0.00062
Rb11 0.00012 -0.00118 -0.00025
Rb12 0.00084 0.00050 -0.00086
Sr1 0.00054 -0.00021 -0.00017
Sr2 -0.00307 -0.00094 0.00096
Sr3 0.00154 -0.00102 0.00054
Sr4 -0.00295 0.00114 -0.00092
Cd1 0.00334 -0.00126 0.00051
Cd2 0.00280 -0.00103 0.00024
Cd3 0.00030 0.00100 -0.00080
Cd4 0.00052 0.00193 0.00041

Cl10 moved by -0.01500 0.00000 0.00000
Cl1 -0.00038 0.00008 0.00015
Cl2 0.00014 0.00028 0.00037
Cl3 0.00015 -0.00036 -0.00046
Cl4 0.00051 -0.00112 0.00073
Cl5 -0.00100 0.00057 0.00016
Cl6 -0.00368 0.00279 -0.00042
Cl7 0.00104 0.00204 0.00116
Cl8 -0.00052 0.00078 0.00016
Cl9 0.00016 -0.00013 0.00043
Cl10 0.01347 0.00061 -0.00025
Cl11 -0.00103 0.00027 -0.00071
Cl12 0.00074 0.00033 0.00058
Cl13 0.00010 -0.00021 0.00070
Cl14 0.00104 0.00005 -0.00005
Cl15 0.00085 0.00091 -0.00032
Cl16 0.00079 -0.00081 -0.00130
Cl17 0.00118 -0.00152 -0.00014
Cl18 -0.00275 -0.00326 0.00068
Cl19 0.00066 -0.00190 -0.00054
Cl20 0.00039 -0.00010 0.00056
Cl21 0.00053 0.00141 0.00018
Cl22 0.00018 0.00059 -0.00009
Cl23 0.00062 0.00031 -0.00137
Cl24 -0.00345 -0.00407 -0.00136
Cl25 -0.00090 0.00027 0.00096
Cl26 0.00093 -0.00021 0.00075
Cl27 0.00008 -0.00014 0.00039
Cl28 -0.00104 -0.00007 0.00069
Cl29 0.00054 0.00045 -0.00050
Cl30 -0.00174 0.00002 -0.00027
Cl31 -0.00023 0.00005 -0.00030
Cl32 -0.00010 -0.00063 -0.00022
Cl33 0.00005 -0.00050 0.00008
Cl34 -0.00061 -0.00035 -0.00081
Cl35 -0.00098 0.00032 0.00009
Cl36 -0.00328 0.00422 0.00153
Ca1 -0.00081 0.00081 0.00098
Ca2 0.00070 -0.00020 -0.00039
Ca3 -0.00062 0.00021 -0.00006
Ca4 0.00085 -0.00060 0.00003
Rb1 -0.00076 -0.00064 0.00026
Rb2 -0.00045 0.00050 -0.00020
Rb3 0.00058 -0.00079 -0.00099
Rb4 -0.00005 -0.00027 0.00071
Rb5 0.00102 -0.00002 0.00242
Rb6 0.00033 -0.00146 -0.00268
Rb7 -0.00041 0.00080 -0.00005
Rb8 -0.00062 0.00031 -0.00007
Rb9 -0.00083 0.00035 -0.00030
Rb10 -0.00119 0.00102 -0.00048
Rb11 -0.00179 -0.00098 -0.00040
Rb12 -0.00044 0.00026 -0.00008
Sr1 -0.00016 -0.00008 -0.00074
Sr2 0.00218 -0.00089 0.00008
Sr3 0.00077 -0.00115 0.00105
Sr4 0.00210 0.00106 -0.00011
Cd1 -0.00154 -0.00039 0.00058
Cd2 -0.00211 -0.00151 0.00016
Cd3 0.00085 0.00097 -0.00090
Cd4 -0.00009 0.00181 -0.00009

Cl10 moved by 0.00647 0.01353 0.00000
Cl1 -0.00047 0.00112 0.00046
Cl2 0.00021 0.00109 0.00053
Cl3 0.00004 0.00193 -0.00038
Cl4 0.00052 0.00304 -0.00941
Cl5 -0.00030 0.00061 -0.00051
Cl6 -0.00764 0.00163 -0.00099
Cl7 -0.00201 0.00469 0.00846
Cl8 -0.00082 0.00073 0.00038
Cl9 0.00023 -0.00012 0.00066
Cl10 -0.00645 -0.06819 -0.00071
Cl11 -0.00062 -0.00026 -0.00072
Cl12 0.00044 -0.00074 0.00051
Cl13 0.00044 0.00007 -0.00002
Cl14 0.00061 -0.00029 0.00003
Cl15 -0.00150 0.00358 -0.00751
Cl16 0.00188 0.00501 0.00952
Cl17 0.00124 -0.00146 -0.00049
Cl18 0.00975 0.00574 -0.00245
Cl19 0.00057 -0.00047 -0.00094
Cl20 0.00045 0.00091 0.00030
Cl21 0.00058 0.00408 0.00007
Cl22 0.00079 0.00090 -0.00088
Cl23 -0.00014 0.00001 -0.00144
Cl24 0.01076 0.00647 0.00233
Cl25 -0.00039 0.00011 0.00155
Cl26 0.00141 0.00007 0.00141
Cl27 0.00006 -0.00014 0.00030
Cl28 0.00073 -0.00191 0.00069
Cl29 0.00007 -0.00110 -0.00058
Cl30 -0.00138 -0.00062 -0.00031
Cl31 -0.00056 -0.00001 -0.00066
Cl32 0.00028 -0.00059 0.00024
Cl33 0.00068 -0.00080 -0.00053
Cl34 0.00006 -0.00002 0.00003
Cl35 -0.00108 0.00029 0.00042
Cl36 -0.00795 0.00347 0.00240
Ca1 -0.00125 0.00050 0.00043
Ca2 0.00026 -0.00045 0.00011
Ca3 -0.00082 0.00033 0.00226
Ca4 0.00047 -0.00068 0.00044
Rb1 0.00003 -0.00207 0.00028
Rb2 0.00016 -0.00064 -0.00026
Rb3 0.00053 -0.00123 -0.00089
Rb4 -0.00006 0.00012 0.00088
Rb5 0.00101 0.00237 0.00118
Rb6 0.00021 0.00103 -0.00096
Rb7 -0.00080 -0.00195 -0.00006
Rb8 -0.00162 -0.00212 -0.00002
Rb9 -0.00078 0.00000 -0.00026
Rb10 -0.00117 0.00140 -0.00053
Rb11 -0.00060 0.00139 -0.00044
Rb12 0.00069 0.00293 -0.00072
Sr1 -0.00029 0.00010 -0.00275
Sr2 -0.00172 -0.00134 0.00056
Sr3 0.00194 -0.00072 -0.00185
Sr4 -0.00139 0.00069 -0.00075
Cd1 0.00164 0.01705 -0.00008
Cd2 0.00152 0.01155 -0.00033
Cd3 0.00048 0.00080 -0.00123
Cd4 0.00105 0.00221 0.00321

Cl10 moved by -0.00647 -0.01353 0.00000
Cl1 -0.00030 -0.00082 -0.00008
Cl2 0.00006 -0.00066 0.00012
Cl3 0.00016 -0.00279 -0.00042
Cl4 -0.00096 -0.00408 0.00905
Cl5 -0.00160 0.00062 0.00067
Cl6 0.00697 -0.00349 0.00190
Cl7 0.00265 -0.00279 -0.00853
Cl8 -0.00013 0.00076 -0.00020
Cl9 0.00007 -0.00012 0.00012
Cl10 0.00514 0.07002 0.00039
Cl11 -0.00087 0.00080 -0.00071
Cl12 0.00050 0.00155 0.00064
Cl13 -0.00034 -0.00009 0.00100
Cl14 0.00145 -0.00010 -0.00063
Cl15 0.00186 -0.00317 0.00863
Cl16 -0.00171 -0.00451 -0.00992
Cl17 0.00111 -0.00157 0.00019
Cl18 -0.00951 -0.00544 0.00214
Cl19 0.00075 -0.00317 -0.00022
Cl20 0.00033 -0.00121 0.00087
Cl21 0.00049 -0.00118 0.00016
Cl22 0.00052 0.00069 0.00056
Cl23 0.00110 0.00021 -0.00090
Cl24 -0.01094 -0.00658 -0.00308
Cl25 -0.00064 0.00012 0.00018
Cl26 0.00052 -0.00009 0.00053
Cl27 0.00010 -0.00016 0.00059
Cl28 -0.00033 0.00177 0.00071
Cl29 0.00047 0.00184 -0.00042
Cl30 -0.00159 0.00065 -0.00024
Cl31 0.00016 0.00004 0.00019
Cl32 -0.00040 -0.00061 -0.00053
Cl33 0.00030 -0.00060 0.00087
Cl34 -0.00049 -0.00033 -0.00149
Cl35 -0.00091 0.00033 -0.00021
Cl36 0.00759 -0.00254 -0.00107
Ca1 -0.00097 0.00107 0.00144
Ca2 0.00061 -0.00004 -0.00076
Ca3 0.00022 -0.00002 -0.00280
Ca4 0.00066 -0.00044 -0.00050
Rb1 -0.00173 0.00151 0.00021
Rb2 -0.00093 0.00279 -0.00019
Rb3 0.00059 -0.00036 -0.00108
Rb4 -0.00004 -0.00066 0.00071
Rb5 0.00116 -0.00255 0.00176
Rb6 0.00024 -0.00387 -0.00230
Rb7 0.00014 0.00243 -0.00007
Rb8 0.00024 0.00204 -0.00005
Rb9 -0.00083 0.00069 -0.00033
Rb10 -0.00121 0.00064 -0.00056
Rb11 -0.00112 -0.00354 -0.00016
Rb12 -0.00032 -0.00218 -0.00026
Sr1 0.00067 -0.00038 0.00183
Sr2 0.00080 -0.00048 0.00048
Sr3 0.00036 -0.00146 0.00346
Sr4 0.00058 0.00150 -0.00027
Cd1 -0.00003 -0.01635 0.00109
Cd2 -0.00075 -0.01631 0.00079
Cd3 0.00067 0.00118 -0.00047
Cd4 -0.00061 0.00154 -0.00288

Cl10 moved by 0.00473 0.00002 0.01423
Cl1 -0.00043 0.00035 0.00049
Cl2 0.00018 0.00038 0.00063
Cl3 0.00002 -0.00046 -0.00101
Cl4 -0.00099 -0.00337 0.00243
Cl5 -0.00119 0.00057 0.00049
Cl6 0.00199 -0.00304 -0.00018
Cl7 -0.00075 0.00428 0.00195
Cl8 -0.00067 0.00079 0.00043
Cl9 0.00016 -0.00008 0.00118
Cl10 -0.00510 0.00034 -0.01377
Cl11 -0.00066 0.00030 -0.00031
Cl12 0.00036 0.00043 0.00128
Cl13 -0.00020 -0.00015 0.00073
Cl14 0.00081 -0.00004 -0.00010
Cl15 0.00055 -0.00313 0.00329
Cl16 0.00074 0.00423 0.00254
Cl17 0.00115 -0.00156 0.00065
Cl18 -0.00004 0.00032 -0.00129
Cl19 0.00069 -0.00211 -0.00022
Cl20 0.00036 -0.00045 0.00095
Cl21 0.00059 0.00136 -0.00053
Cl22 0.00062 0.00064 -0.00049
Cl23 0.00069 -0.00014 -0.00079
Cl24 0.00158 0.00195 -0.00119
Cl25 -0.00058 0.00023 0.00053
Cl26 0.00127 0.00026 0.00137
Cl27 0.00009 -0.00018 0.00138
Cl28 0.00059 -0.00003 -0.00004
Cl29 0.00020 0.00030 0.00017
Cl30 -0.00140 0.00009 0.00013
Cl31 -0.00001 -0.00006 0.00020
Cl32 0.00010 -0.00054 0.00025
Cl33 0.00084 -0.00098 -0.00008
Cl34 0.00011 0.00005 -0.00102
Cl35 -0.00101 0.00034 0.00089
Cl36 0.00002 0.00004 -0.00063
Ca1 -0.00115 0.00074 0.00031
Ca2 0.00038 -0.00020 -0.00091
Ca3 0.00003 0.00052 -0.00191
Ca4 0.00048 -0.00051 -0.00070
Rb1 -0.00088 -0.00014 0.00050
Rb2 -0.00039 0.00134 -0.00003
Rb3 0.00056 -0.00077 -0.00151
Rb4 0.00005 -0.00030 0.00019
Rb5 0.00019 -0.00006 0.00146
Rb6 0.00121 -0.00135 -0.00113
Rb7 -0.00029 0.00014 0.00009
Rb8 -0.00070 -0.00012 0.00028
Rb9 -0.00080 0.00037 -0.00075
Rb10 -0.00129 0.00100 -0.00120
Rb11 -0.00045 -0.00125 0.00095
Rb12 0.00001 0.00030 0.00030
Sr1 0.00009 -0.00056 -0.00191
Sr2 -0.00169 -0.00092 0.00191
Sr3 0.00145 -0.00144 -0.00076
Sr4 -0.00082 0.00113 0.00062
Cd1 0.00165 -0.00098 0.00357
Cd2 0.00113 -0.00096 0.00330
Cd3 0.00044 0.00095 -0.00152
Cd4 0.00007 0.00221 -0.00147

Cl10 moved by -0.00473 -0.00002 -0.01423
Cl1 -0.00034 -0.00005 -0.00011
Cl2 0.00009 0.00005 0.00003
Cl3 0.00019 -0.00035 0.00021
Cl4 0.00056 0.00234 -0.00265
Cl5 -0.00071 0.00066 -0.00032
Cl6 -0.00260 0.00120 0.00112
Cl7 0.00142 -0.00235 -0.00213
Cl8 -0.00027 0.00071 -0.00025
Cl9 0.00015 -0.00015 -0.00040
Cl10 0.00368 0.00161 0.01342
Cl11 -0.00083 0.00024 -0.00112
Cl12 0.00057 0.00038 -0.00012
Cl13 0.00029 0.00012 0.00025
Cl14 0.00124 -0.00036 -0.00050
Cl15 -0.00022 0.00350 -0.00226
Cl16 -0.00054 -0.00373 -0.00277
Cl17 0.00120 -0.00147 -0.00095
Cl18 0.00053 0.00012 0.00090
Cl19 0.00062 -0.00154 -0.00094
Cl20 0.00042 0.00015 0.00022
Cl21 0.00046 0.00149 0.00076
Cl22 0.00070 0.00095 0.00018
Cl23 0.00028 0.00036 -0.00156
Cl24 -0.00204 -0.00221 0.00035
Cl25 -0.00046 0.00000 0.00119
Cl26 0.00067 -0.00027 0.00058
Cl27 0.00007 -0.00012 -0.00049
Cl28 -0.00018 -0.00011 0.00144
Cl29 0.00034 0.00044 -0.00118
Cl30 -0.00157 -0.00005 -0.00068
Cl31 -0.00040 0.00008 -0.00067
Cl32 -0.00022 -0.00066 -0.00055
Cl33 0.00015 -0.00043 0.00041
Cl34 -0.00055 -0.00041 -0.00042
Cl35 -0.00097 0.00028 -0.00067
Cl36 -0.00048 0.00089 0.00199
Ca1 -0.00107 0.00084 0.00156
Ca2 0.00050 -0.00030 0.00026
Ca3 -0.00063 -0.00020 0.00138
Ca4 0.00066 -0.00061 0.00064
Rb1 -0.00082 -0.00043 -0.00001
Rb2 -0.00038 0.00082 -0.00043
Rb3 0.00056 -0.00082 -0.00045
Rb4 -0.00015 -0.00025 0.00140
Rb5 0.00192 -0.00011 0.00142
Rb6 -0.00076 -0.00148 -0.00214
Rb7 -0.00036 0.00033 -0.00022
Rb8 -0.00068 0.00004 -0.00035
Rb9 -0.00081 0.00033 0.00016
Rb10 -0.00108 0.00104 0.00010
Rb11 -0.00126 -0.00091 -0.00154
Rb12 0.00045 0.00045 -0.00118
Sr1 0.00028 0.00027 0.00099
Sr2 0.00079 -0.00091 -0.00087
Sr3 0.00086 -0.00073 0.00236
Sr4 -0.00002 0.00106 -0.00164
Cd1 0.00014 -0.00067 -0.00248
Cd2 -0.00045 -0.00158 -0.00289
Cd3 0.00071 0.00102 -0.00018
Cd4 0.00036 0.00154 0.00179

Cl11 moved by 0.01500 0.00000 0.00000
Cl1 -0.00020 0.00016 0.00029
Cl2 0.00014 0.00028 0.00030
Cl3 0.00010 -0.00048 -0.00036
Cl4 0.00021 -0.00067 -0.00018
Cl5 0.00141 -0.00225 0.00039
Cl6 -0.00031 -0.00071 0.00066
Cl7 0.00034 0.00093 -0.00007
Cl8 -0.00045 0.00051 0.00031
Cl9 -0.00067 0.00079 -0.00043
Cl10 -0.00040 0.00097 -0.00016
Cl11 -0.01210 0.00015 -0.00093
Cl12 0.00019 0.00034 0.00061
Cl13 0.00008 0.00003 0.00057
Cl14 0.00344 0.00353 -0.00118
Cl15 0.00016 0.00021 0.00050
Cl16 0.00051 0.00010 0.00001
Cl17 0.00048 -0.00073 0.00053
Cl18 0.00027 0.00019 -0.00011
Cl19 0.00089 -0.00183 -0.00067
Cl20 0.00038 -0.00008 0.00063
Cl21 0.00054 0.00138 0.00009
Cl22 -0.00008 0.00005 -0.00088
Cl23 0.00296 0.00307 -0.00071
Cl24 -0.00018 -0.00016 -0.00047
Cl25 -0.00051 0.00013 0.00088
Cl26 0.00101 0.00003 0.00090
Cl27 0.00051 -0.00001 0.00035
Cl28 -0.00003 0.00001 0.00071
Cl29 0.00149 0.00036 -0.00054
Cl30 -0.00110 0.00001 -0.00026
Cl31 -0.00027 -0.00017 -0.00045
Cl32 0.00226 -0.00414 -0.00075
Cl33 0.00049 -0.00069 0.00020
Cl34 -0.00088 -0.00118 0.00018
Cl35 -0.00051 0.00054 0.00022
Cl36 -0.00019 0.00061 0.00046
Ca1 0.00313 0.00079 0.00107
Ca2 0.00401 -0.00032 -0.00043
Ca3 0.00003 0.00021 -0.00052
Ca4 0.00026 -0.00060 -0.00012
Rb1 -0.00082 -0.00028 0.00024
Rb2 -0.00028 0.00051 -0.00021
Rb3 0.00066 -0.00024 -0.00096
Rb4 0.00024 -0.00033 0.00007
Rb5 0.00056 -0.00008 0.00003
Rb6 0.00024 -0.00141 -0.00173
Rb7 -0.00035 0.00023 -0.00007
Rb8 -0.00080 0.00035 -0.00001
Rb9 -0.00090 -0.00004 -0.00028
Rb10 -0.00163 0.00089 0.00081
Rb11 -0.00160 -0.00096 0.00137
Rb12 0.00017 0.00038 -0.00045
Sr1 0.00051 -0.00007 -0.00024
Sr2 -0.00017 -0.00097 0.00072
Sr3 -0.00162 -0.00109 0.00032
Sr4 -0.00008 0.00104 -0.00081
Cd1 0.00064 -0.00070 0.00058
Cd2 0.00007 -0.00132 0.00013
Cd3 0.00029 0.00097 -0.00080
Cd4 -0.00252 0.00188 0.00061

Cl11 moved by -0.01500 0.00000 0.00000
Cl1 -0.00058 0.00012 0.00009
Cl2 0.00013 0.00015 0.00036
Cl3 0.00011 -0.00033 -0.00044
Cl4 -0.00065 -0.00040 -0.00003
Cl5 -0.00332 0.00353 -0.00024
Cl6 -0.00032 -0.00114 0.00026
Cl7 0.00034 0.00095 -0.00010
Cl8 -0.00050 0.00099 -0.00013
Cl9 0.00097 -0.00104 0.00123
Cl10 -0.00096 0.00096 -0.00016
Cl11 0.01064 0.00044 -0.00044
Cl12 0.00075 0.00047 0.00056
Cl13 0.00002 -0.00005 0.00041
Cl14 -0.00142 -0.00399 0.00059
Cl15 0.00017 0.00022 0.00052
Cl16 -0.00030 0.00046 -0.00022
Cl17 0.00188 -0.00230 -0.00082
Cl18 0.00019 0.00024 -0.00027
Cl19 0.00042 -0.00179 -0.00049
Cl20 0.00040 -0.00022 0.00055
Cl21 0.00051 0.00148 0.00014
Cl22 0.00141 0.00153 0.00054
Cl23 -0.00197 -0.00279 -0.00162
Cl24 -0.00026 -0.00010 -0.00035
Cl25 -0.00052 0.00011 0.00084
Cl26 0.00092 -0.00004 0.00104
Cl27 -0.00035 -0.00029 0.00053
Cl28 0.00044 -0.00015 0.00069
Cl29 -0.00095 0.00038 -0.00047
Cl30 -0.00188 0.00002 -0.00029
Cl31 -0.00014 0.00019 -0.00002
Cl32 -0.00235 0.00288 0.00044
Cl33 0.00049 -0.00072 0.00013
Cl34 0.00044 0.00084 -0.00164
Cl35 -0.00147 0.00008 0.00000
Cl36 -0.00023 0.00030 0.00089
Ca1 -0.00535 0.00096 0.00081
Ca2 -0.00313 -0.00037 -0.00023
Ca3 -0.00064 0.00011 -0.00002
Ca4 0.00087 -0.00051 0.00006
Rb1 -0.00088 -0.00029 0.00025
Rb2 -0.00048 0.00165 -0.00024
Rb3 0.00047 -0.00135 -0.00100
Rb4 -0.00042 -0.00021 0.00143
Rb5 0.00169 -0.00009 0.00297
Rb6 0.00024 -0.00141 -0.00156
Rb7 -0.00030 0.00024 -0.00005
Rb8 -0.00058 -0.00043 -0.00006
Rb9 -0.00071 0.00073 -0.00031
Rb10 -0.00069 0.00115 -0.00195
Rb11 -0.00019 -0.00120 -0.00190
Rb12 0.00016 0.00037 -0.00057
Sr1 -0.00014 -0.00022 -0.00069
Sr2 -0.00072 -0.00086 0.00032
Sr3 0.00394 -0.00106 0.00128
Sr4 -0.00077 0.00115 -0.00021
Cd1 0.00115 -0.00077 0.00050
Cd2 0.00061 -0.00139 0.00028
Cd3 0.00087 0.00100 -0.00090
Cd4 0.00296 0.00186 -0.00029

Cl11 moved by 0.00647 0.01353 0.00000
Cl1 -0.00019 0.00606 0.00042
Cl2 0.00009 0.00088 0.00012
Cl3 0.00015 0.00030 -0.00054
Cl4 -0.00005 -0.00049 0.00044
Cl5 -0.00514 0.00153 -0.00023
Cl6 0.00005 -0.00084 0.00078
Cl7 0.00030 0.00093 -0.00034
Cl8 -0.00085 0.00066 -0.00004
Cl9 0.00094 0.00317 -0.00530
Cl10 -0.00056 0.00044 -0.00014
Cl11 -0.00576 -0.08515 -0.00053
Cl12 0.00029 -0.00052 0.00063
Cl13 0.00033 -0.00002 0.00081
Cl14 0.00705 0.00419 -0.00201
Cl15 0.00014 0.00021 0.00073
Cl16 0.00019 0.00028 -0.00048
Cl17 0.00165 0.00127 0.00476
Cl18 -0.00001 0.00019 -0.00038
Cl19 0.00078 0.00413 -0.00071
Cl20 0.00035 0.00069 0.00082
Cl21 0.00057 0.00210 0.00028
Cl22 -0.00059 0.00280 0.00437
Cl23 0.00683 0.00353 -0.00041
Cl24 -0.00048 -0.00015 -0.00019
Cl25 -0.00048 0.00014 0.00110
Cl26 0.00128 0.00000 0.00068
Cl27 0.00028 0.00007 -0.00016
Cl28 0.00017 -0.00085 0.00071
Cl29 0.00080 -0.00123 -0.00051
Cl30 -0.00132 -0.00044 -0.00027
Cl31 -0.00057 -0.00007 0.00001
Cl32 -0.00386 0.00054 0.00055
Cl33 0.00053 -0.00071 -0.00002
Cl34 -0.00151 0.00175 -0.00501
Cl35 -0.00071 0.00051 0.00054
Cl36 0.00014 0.00050 0.00028
Ca1 0.00069 0.02533 0.00095
Ca2 0.00180 0.02925 0.00010
Ca3 0.00023 0.00036 -0.00235
Ca4 0.00049 -0.00069 -0.00038
Rb1 -0.00082 -0.00052 0.00024
Rb2 -0.00092 -0.00053 -0.00022
Rb3 0.00116 -0.00200 -0.00103
Rb4 -0.00008 0.00191 0.00059
Rb5 0.00095 0.00200 0.00073
Rb6 0.00023 -0.00116 -0.00169
Rb7 -0.00035 -0.00004 -0.00008
Rb8 0.00015 -0.00132 -0.00009
Rb9 -0.00177 -0.00131 -0.00022
Rb10 -0.00148 0.00313 -0.00008
Rb11 -0.00104 0.00100 0.00050
Rb12 0.00017 0.00064 -0.00049
Sr1 0.00077 0.00008 0.00158
Sr2 -0.00073 -0.00086 -0.00119
Sr3 -0.00005 -0.00196 0.00068
Sr4 -0.00070 0.00119 0.00117
Cd1 0.00077 -0.00082 0.00024
Cd2 0.00018 -0.00143 0.00046
Cd3 0.00046 0.00083 -0.00051
Cd4 -0.00096 0.00072 0.00032

Cl11 moved by -0.00647 -0.01353 0.00000
Cl1 -0.00058 -0.00569 -0.00003
Cl2 0.00018 -0.00045 0.00054
Cl3 0.00007 -0.00111 -0.00026
Cl4 -0.00039 -0.00059 -0.00065
Cl5 0.00325 -0.00035 0.00039
Cl6 -0.00067 -0.00101 0.00014
Cl7 0.00038 0.00095 0.00016
Cl8 -0.00010 0.00083 0.00023
Cl9 -0.00063 -0.00338 0.00601
Cl10 -0.00080 0.00150 -0.00018
Cl11 0.00430 0.08556 -0.00098
Cl12 0.00065 0.00133 0.00054
Cl13 -0.00024 -0.00001 0.00016
Cl14 -0.00511 -0.00467 0.00144
Cl15 0.00019 0.00022 0.00028
Cl16 0.00001 0.00029 0.00027
Cl17 0.00070 -0.00432 -0.00512
Cl18 0.00047 0.00024 0.00000
Cl19 0.00054 -0.00783 -0.00044
Cl20 0.00043 -0.00099 0.00035
Cl21 0.00048 0.00076 -0.00005
Cl22 0.00190 -0.00122 -0.00466
Cl23 -0.00577 -0.00326 -0.00192
Cl24 0.00004 -0.00011 -0.00063
Cl25 -0.00055 0.00010 0.00063
Cl26 0.00065 -0.00001 0.00126
Cl27 -0.00012 -0.00038 0.00103
Cl28 0.00024 0.00071 0.00069
Cl29 -0.00026 0.00197 -0.00049
Cl30 -0.00165 0.00047 -0.00027
Cl31 0.00016 0.00010 -0.00047
Cl32 0.00375 -0.00169 -0.00085
Cl33 0.00045 -0.00069 0.00035
Cl34 0.00109 -0.00209 0.00359
Cl35 -0.00128 0.00012 -0.00033
Cl36 -0.00057 0.00041 0.00107
Ca1 -0.00279 -0.02594 0.00095
Ca2 -0.00106 -0.02739 -0.00069
Ca3 -0.00085 -0.00006 0.00183
Ca4 0.00065 -0.00044 0.00032
Rb1 -0.00088 -0.00005 0.00025
Rb2 0.00015 0.00269 -0.00024
Rb3 -0.00004 0.00041 -0.00092
Rb4 -0.00006 -0.00246 0.00096
Rb5 0.00128 -0.00216 0.00227
Rb6 0.00024 -0.00167 -0.00160
Rb7 -0.00030 0.00052 -0.00005
Rb8 -0.00153 0.00124 0.00001
Rb9 0.00015 0.00201 -0.00036
Rb10 -0.00086 -0.00108 -0.00105
Rb11 -0.00075 -0.00316 -0.00102
Rb12 0.00016 0.00011 -0.00053
Sr1 -0.00040 -0.00036 -0.00249
Sr2 -0.00016 -0.00096 0.00223
Sr3 0.00238 -0.00024 0.00093
Sr4 -0.00014 0.00100 -0.00220
Cd1 0.00102 -0.00065 0.00083
Cd2 0.00050 -0.00129 -0.00005
Cd3 0.00069 0.00114 -0.00119
Cd4 0.00136 0.00306 0.00001

Cl11 moved by 0.00473 0.00002 0.01423
Cl1 -0.00037 0.00028 -0.00030
Cl2 0.00017 0.00003 0.00066
Cl3 0.00006 -0.00066 -0.00009
Cl4 -0.00022 -0.00042 -0.00054
Cl5 0.00030 -0.00076 -0.00077
Cl6 0.00000 -0.00067 0.00084
Cl7 0.00035 0.00091 0.00080
Cl8 -0.00013 0.00044 0.00046
Cl9 -0.00076 -0.00353 0.00205
Cl10 -0.00060 0.00097 0.00025
Cl11 -0.00453 0.00042 -0.01202
Cl12 0.00036 0.00040 0.00133
Cl13 0.00022 0.00006 0.00091
Cl14 0.00082 -0.00005 -0.00152
Cl15 0.00014 0.00024 0.00138
Cl16 0.00042 0.00006 -0.00032
Cl17 0.00132 0.00163 0.00148
Cl18 0.00043 0.00017 0.00021
Cl19 0.00083 -0.00180 -0.00113
Cl20 0.00035 0.00013 0.00093
Cl21 0.00056 0.00164 0.00045
Cl22 -0.00011 0.00384 0.00157
Cl23 0.00211 0.00167 -0.00193
Cl24 -0.00041 -0.00010 -0.00006
Cl25 -0.00051 0.00015 0.00176
Cl26 0.00076 -0.00006 0.00130
Cl27 0.00008 -0.00026 -0.00010
Cl28 0.00013 -0.00004 0.00140
Cl29 0.00070 0.00035 -0.00125
Cl30 -0.00135 -0.00003 0.00017
Cl31 -0.00044 0.00015 -0.00002
Cl32 -0.00015 -0.00085 -0.00133
Cl33 0.00047 -0.00072 0.00096
Cl34 0.00012 -0.00364 0.00118
Cl35 -0.00062 0.00059 -0.00019
Cl36 -0.00047 0.00034 0.00090
Ca1 0.00028 0.00049 0.00555
Ca2 0.00148 0.00032 0.00413
Ca3 0.00002 -0.00022 -0.00192
Ca4 0.00047 -0.00066 -0.00066
Rb1 -0.00084 -0.00028 -0.00021
Rb2 -0.00037 0.00091 -0.00006
Rb3 0.00062 -0.00071 -0.00074
Rb4 -0.00067 -0.00019 0.00123
Rb5 -0.00047 -0.00018 0.00088
Rb6 0.00014 -0.00141 -0.00230
Rb7 -0.00033 0.00024 -0.00060
Rb8 -0.00068 0.00008 0.00025
Rb9 -0.00080 0.00024 0.00003
Rb10 -0.00001 0.00097 -0.00007
Rb11 0.00048 -0.00099 -0.00019
Rb12 0.00027 0.00038 -0.00112
Sr1 0.00006 0.00028 -0.00206
Sr2 -0.00060 -0.00130 -0.00109
Sr3 0.00074 -0.00112 0.00202
Sr4 -0.00007 0.00146 -0.00216
Cd1 0.00075 -0.00076 -0.00002
Cd2 0.00029 -0.00132 -0.00049
Cd3 0.00041 0.00108 -0.00134
Cd4 -0.00119 0.00189 0.00150

Cl11 moved by -0.00473 -0.00002 -0.01423
Cl1 -0.00040 0.00000 0.00068
Cl2 0.00010 0.00041 0.00000
Cl3 0.00015 -0.00015 -0.00071
Cl4 -0.00022 -0.00065 0.00032
Cl5 -0.00219 0.00198 0.00094
Cl6 -0.00063 -0.00118 0.00008
Cl7 0.00034 0.00097 -0.00098
Cl8 -0.00081 0.00106 -0.00028
Cl9 0.00109 0.00334 -0.00128
Cl10 -0.00076 0.00097 -0.00057
Cl11 0.00311 0.00012 0.01067
Cl12 0.00058 0.00040 -0.00017
Cl13 -0.00013 -0.00009 0.00007
Cl14 0.00125 -0.00033 0.00092
Cl15 0.00018 0.00018 -0.00037
Cl16 -0.00021 0.00050 0.00010
Cl17 0.00102 -0.00472 -0.00180
Cl18 0.00004 0.00026 -0.00058
Cl19 0.00049 -0.00183 -0.00003
Cl20 0.00043 -0.00043 0.00024
Cl21 0.00049 0.00122 -0.00023
Cl22 0.00142 -0.00220 -0.00188
Cl23 -0.00115 -0.00144 -0.00042
Cl24 -0.00002 -0.00016 -0.00076
Cl25 -0.00052 0.00009 -0.00004
Cl26 0.00117 0.00004 0.00064
Cl27 0.00008 -0.00004 0.00100
Cl28 0.00028 -0.00010 0.00000
Cl29 -0.00017 0.00039 0.00024
Cl30 -0.00163 0.00007 -0.00072
Cl31 0.00004 -0.00013 -0.00045
Cl32 0.00002 -0.00033 0.00104
Cl33 0.00051 -0.00068 -0.00063
Cl34 -0.00054 0.00323 -0.00261
Cl35 -0.00137 0.00003 0.00041
Cl36 0.00004 0.00057 0.00045
Ca1 -0.00250 0.00127 -0.00368
Ca2 -0.00061 -0.00100 -0.00480
Ca3 -0.00063 0.00054 0.00139
Ca4 0.00067 -0.00046 0.00060
Rb1 -0.00086 -0.00029 0.00070
Rb2 -0.00039 0.00125 -0.00038
Rb3 0.00050 -0.00088 -0.00123
Rb4 0.00045 -0.00035 0.00024
Rb5 0.00273 0.00001 0.00216
Rb6 0.00034 -0.00142 -0.00099
Rb7 -0.00032 0.00024 0.00047
Rb8 -0.00070 -0.00016 -0.00031
Rb9 -0.00081 0.00046 -0.00063
Rb10 -0.00234 0.00107 -0.00105
Rb11 -0.00225 -0.00117 -0.00034
Rb12 0.00006 0.00038 0.00010
Sr1 0.00031 -0.00058 0.00114
Sr2 -0.00029 -0.00052 0.00213
Sr3 0.00157 -0.00104 -0.00042
Sr4 -0.00077 0.00074 0.00113
Cd1 0.00103 -0.00071 0.00110
Cd2 0.00039 -0.00140 0.00090
Cd3 0.00074 0.00089 -0.00037
Cd4 0.00162 0.00185 -0.00118

Cl12 moved by 0.01500 0.00000 0.00000
Cl1 -0.00039 0.00020 0.00023
Cl2 0.00055 0.00022 0.00022
Cl3 0.00009 -0.00048 -0.00035
Cl4 -0.00023 -0.00052 -0.00016
Cl5 -0.00093 0.00042 -0.00010
Cl6 -0.00026 -0.00095 0.00055
Cl7 -0.00025 0.00041 0.00055
Cl8 0.00122 -0.00155 -0.00029
Cl9 -0.00051 0.00049 0.00096
Cl10 -0.00095 0.00107 -0.00018
Cl11 -0.00102 0.00020 -0.00074
Cl12 -0.01001 -0.00018 0.00042
Cl13 0.00290 0.00385 0.00122
Cl14 0.00105 -0.00017 -0.00038
Cl15 -0.00060 -0.00056 -0.00044
Cl16 0.00009 0.00029 -0.00007
Cl17 0.00048 -0.00074 -0.00089
Cl18 0.00006 0.00043 0.00005
Cl19 0.00064 -0.00175 -0.00062
Cl20 0.00057 -0.00009 0.00066
Cl21 0.00049 0.00133 0.00006
Cl22 0.00065 0.00079 -0.00015
Cl23 0.00052 0.00015 -0.00111
Cl24 -0.00036 0.00008 -0.00061
Cl25 -0.00003 -0.00007 0.00090
Cl26 0.00300 0.00254 0.00067
Cl27 0.00049 0.00000 0.00052
Cl28 0.00055 -0.00007 0.00070
Cl29 0.00058 0.00036 -0.00049
Cl30 -0.00026 0.00000 -0.00031
Cl31 0.00239 -0.00361 0.00040
Cl32 -0.00014 -0.00080 0.00009
Cl33 0.00102 -0.00090 0.00009
Cl34 -0.00023 -0.00018 -0.00073
Cl35 -0.00051 0.00050 0.00000
Cl36 -0.00015 0.00042 0.00058
Ca1 -0.00075 0.00084 0.00118
Ca2 0.00072 -0.00018 -0.00055
Ca3 0.00359 0.00036 -0.00028
Ca4 -0.00241 -0.00057 0.00045
Rb1 -0.00093 0.00009 0.00029
Rb2 -0.00040 0.00108 -0.00022
Rb3 0.00066 -0.00027 -0.00102
Rb4 -0.00030 -0.00028 0.00207
Rb5 0.00110 -0.00009 0.00142
Rb6 0.00017 -0.00133 -0.00282
Rb7 -0.00024 -0.00033 -0.00012
Rb8 -0.00067 -0.00004 -0.00003
Rb9 -0.00088 -0.00002 -0.00027
Rb10 -0.00158 0.00086 -0.00187
Rb11 -0.00088 -0.00108 -0.00020
Rb12 0.00016 0.00041 0.00061
Sr1 0.00269 -0.00025 -0.00038
Sr2 -0.00072 -0.00088 0.00048
Sr3 0.00086 -0.00111 0.00085
Sr4 -0.00071 0.00113 -0.00048
Cd1 0.00122 -0.00081 0.00027
Cd2 0.00073 -0.00143 0.00053
Cd3 -0.00195 0.00100 -0.00126
Cd4 -0.00002 0.00184 0.00011

Cl12 moved by -0.01500 0.00000 0.00000
Cl1 -0.00038 0.00010 0.00015
Cl2 -0.00028 0.00019 0.00043
Cl3 0.00012 -0.00033 -0.00045
Cl4 -0.00022 -0.00055 -0.00006
Cl5 -0.00097 0.00080 0.00026
Cl6 -0.00036 -0.00089 0.00038
Cl7 0.00094 0.00146 -0.00071
Cl8 -0.00217 0.00309 0.00048
Cl9 0.00082 -0.00074 -0.00019
Cl10 -0.00041 0.00087 -0.00014
Cl11 -0.00047 0.00034 -0.00069
Cl12 0.01095 0.00104 0.00076
Cl13 -0.00284 -0.00395 -0.00025
Cl14 0.00100 -0.00023 -0.00022
Cl15 0.00092 0.00100 0.00147
Cl16 0.00011 0.00028 -0.00015
Cl17 0.00187 -0.00229 0.00056
Cl18 0.00040 -0.00001 -0.00043
Cl19 0.00067 -0.00189 -0.00054
Cl20 0.00021 -0.00018 0.00051
Cl21 0.00056 0.00154 0.00017
Cl22 0.00067 0.00080 -0.00017
Cl23 0.00044 0.00008 -0.00124
Cl24 -0.00008 -0.00034 -0.00021
Cl25 -0.00101 0.00031 0.00083
Cl26 -0.00105 -0.00251 0.00126
Cl27 -0.00033 -0.00030 0.00036
Cl28 -0.00014 -0.00007 0.00070
Cl29 -0.00004 0.00038 -0.00051
Cl30 -0.00272 0.00003 -0.00024
Cl31 -0.00277 0.00356 -0.00085
Cl32 0.00002 -0.00039 -0.00038
Cl33 -0.00004 -0.00051 0.00025
Cl34 -0.00020 -0.00017 -0.00072
Cl35 -0.00147 0.00012 0.00021
Cl36 -0.00029 0.00049 0.00077
Ca1 -0.00146 0.00074 0.00070
Ca2 0.00015 -0.00032 -0.00010
Ca3 -0.00419 0.00016 -0.00024
Ca4 0.00354 -0.00054 -0.00051
Rb1 -0.00077 -0.00066 0.00020
Rb2 -0.00036 0.00107 -0.00022
Rb3 0.00047 -0.00132 -0.00094
Rb4 0.00015 -0.00026 -0.00044
Rb5 0.00110 -0.00008 0.00155
Rb6 0.00024 -0.00150 -0.00052
Rb7 -0.00042 0.00081 0.00000
Rb8 -0.00071 -0.00004 -0.00004
Rb9 -0.00073 0.00071 -0.00032
Rb10 -0.00074 0.00118 0.00081
Rb11 -0.00088 -0.00108 -0.00035
Rb12 0.00023 0.00034 -0.00168
Sr1 -0.00231 -0.00025 -0.00054
Sr2 -0.00018 -0.00095 0.00056
Sr3 0.00145 -0.00105 0.00076
Sr4 -0.00013 0.00107 -0.00055
Cd1 0.00057 -0.00066 0.00080
Cd2 -0.00005 -0.00129 -0.00012
Cd3 0.00310 0.00096 -0.00044
Cd4 0.00045 0.00190 0.00021

Cl12 moved by 0.00647 0.01353 0.00000
Cl1 -0.00043 0.00077 0.00043
Cl2 0.00048 0.00679 0.00031
Cl3 0.00016 0.00031 -0.00062
Cl4 -0.00021 -0.00053 -0.00018
Cl5 -0.00131 0.00057 0.00024
Cl6 -0.00061 -0.00095 0.00016
Cl7 -0.00051 0.00210 -0.00390
Cl8 -0.00395 0.00138 0.00051
Cl9 0.00053 0.00194 0.00468
Cl10 -0.00073 -0.00017 -0.00016
Cl11 -0.00092 -0.00066 -0.00070
Cl12 -0.00457 -0.09222 0.00045
Cl13 0.00651 0.00425 0.00178
Cl14 0.00126 -0.00021 -0.00059
Cl15 -0.00097 0.00207 0.00539
Cl16 0.00010 0.00025 -0.00004
Cl17 0.00171 0.00109 -0.00508
Cl18 0.00060 0.00027 0.00021
Cl19 0.00061 -0.00103 -0.00081
Cl20 0.00049 0.00599 0.00052
Cl21 0.00058 0.00224 0.00037
Cl22 0.00060 0.00080 0.00004
Cl23 0.00081 0.00014 -0.00088
Cl24 0.00010 -0.00003 -0.00076
Cl25 -0.00033 0.00025 0.00041
Cl26 0.00631 0.00280 0.00056
Cl27 0.00024 0.00012 0.00100
Cl28 0.00035 -0.00036 0.00068
Cl29 0.00040 -0.00002 -0.00047
Cl30 -0.00095 -0.00153 -0.00030
Cl31 -0.00408 0.00099 -0.00084
Cl32 -0.00043 -0.00072 -0.00037
Cl33 0.00066 -0.00066 0.00048
Cl34 -0.00027 -0.00017 -0.00093
Cl35 -0.00070 0.00047 -0.00028
Cl36 -0.00055 0.00042 0.00099
Ca1 -0.00055 0.00106 0.00293
Ca2 0.00100 -0.00003 -0.00224
Ca3 0.00147 0.02941 -0.00021
Ca4 -0.00066 -0.00141 0.00016
Rb1 -0.00002 -0.00147 0.00026
Rb2 -0.00038 0.00079 -0.00022
Rb3 0.00116 -0.00190 -0.00090
Rb4 -0.00018 0.00175 0.00112
Rb5 0.00111 0.00018 0.00145
Rb6 0.00042 0.00080 -0.00218
Rb7 -0.00090 -0.00133 -0.00012
Rb8 -0.00069 -0.00027 -0.00004
Rb9 -0.00172 -0.00118 -0.00031
Rb10 -0.00157 0.00300 -0.00113
Rb11 -0.00088 -0.00082 -0.00025
Rb12 0.00021 0.00250 0.00014
Sr1 0.00101 0.03374 -0.00116
Sr2 -0.00053 -0.00114 0.00077
Sr3 0.00107 -0.00119 0.00109
Sr4 -0.00056 0.00092 -0.00074
Cd1 0.00057 -0.00047 0.00229
Cd2 0.00004 -0.00102 -0.00175
Cd3 -0.00051 -0.00024 -0.00109
Cd4 0.00010 0.00167 -0.00015

Cl12 moved by -0.00647 -0.01353 0.00000
Cl1 -0.00034 -0.00047 -0.00005
Cl2 -0.00021 -0.00627 0.00035
Cl3 0.00005 -0.00112 -0.00019
Cl4 -0.00023 -0.00054 -0.00004
Cl5 -0.00059 0.00064 -0.00007
Cl6 -0.00001 -0.00090 0.00076
Cl7 0.00119 -0.00024 0.00371
Cl8 0.00301 0.00008 -0.00033
Cl9 -0.00023 -0.00217 -0.00386
Cl10 -0.00063 0.00211 -0.00015
Cl11 -0.00056 0.00120 -0.00073
Cl12 0.00556 0.09316 0.00077
Cl13 -0.00653 -0.00436 -0.00084
Cl14 0.00079 -0.00018 -0.00001
Cl15 0.00131 -0.00163 -0.00441
Cl16 0.00011 0.00032 -0.00017
Cl17 0.00064 -0.00414 0.00484
Cl18 -0.00014 0.00016 -0.00059
Cl19 0.00070 -0.00262 -0.00035
Cl20 0.00029 -0.00637 0.00066
Cl21 0.00048 0.00063 -0.00014
Cl22 0.00072 0.00080 -0.00036
Cl23 0.00016 0.00009 -0.00147
Cl24 -0.00053 -0.00024 -0.00006
Cl25 -0.00070 -0.00003 0.00131
Cl26 -0.00432 -0.00277 0.00138
Cl27 -0.00008 -0.00043 -0.00010
Cl28 0.00005 0.00023 0.00072
Cl29 0.00013 0.00076 -0.00053
Cl30 -0.00202 0.00157 -0.00024
Cl31 0.00367 -0.00093 0.00038
Cl32 0.00031 -0.00047 0.00007
Cl33 0.00032 -0.00074 -0.00015
Cl34 -0.00016 -0.00018 -0.00052
Cl35 -0.00129 0.00016 0.00050
Cl36 0.00012 0.00050 0.00036
Ca1 -0.00168 0.00051 -0.00107
Ca2 -0.00012 -0.00046 0.00159
Ca3 -0.00194 -0.03154 -0.00032
Ca4 0.00182 0.00025 -0.00023
Rb1 -0.00168 0.00090 0.00024
Rb2 -0.00039 0.00136 -0.00022
Rb3 -0.00003 0.00031 -0.00107
Rb4 0.00004 -0.00230 0.00050
Rb5 0.00110 -0.00035 0.00152
Rb6 0.00002 -0.00364 -0.00114
Rb7 0.00025 0.00181 0.00001
Rb8 -0.00069 0.00019 -0.00003
Rb9 0.00011 0.00188 -0.00029
Rb10 -0.00077 -0.00095 0.00006
Rb11 -0.00087 -0.00134 -0.00030
Rb12 0.00015 -0.00174 -0.00119
Sr1 -0.00079 -0.03169 0.00019
Sr2 -0.00037 -0.00068 0.00027
Sr3 0.00125 -0.00098 0.00051
Sr4 -0.00028 0.00127 -0.00028
Cd1 0.00121 -0.00100 -0.00121
Cd2 0.00064 -0.00170 0.00216
Cd3 0.00164 0.00225 -0.00062
Cd4 0.00033 0.00208 0.00047

Cl12 moved by 0.00473 0.00002 0.01423
Cl1 -0.00042 0.00039 0.00057
Cl2 0.00035 0.00011 -0.00013
Cl3 0.00006 -0.00063 -0.00003
Cl4 -0.00022 -0.00059 0.00081
Cl5 -0.00126 0.00075 0.00035
Cl6 -0.00011 -0.00100 0.00091
Cl7 0.00051 -0.00152 0.00139
Cl8 -0.00047 0.00053 -0.00083
Cl9 0.00031 0.00278 0.00194
Cl10 -0.00076 0.00093 0.00053
Cl11 -0.00080 0.00028 0.00002
Cl12 -0.00300 -0.00003 -0.00944
Cl13 0.00177 0.00202 -0.00034
Cl14 0.00084 -0.00025 0.00012
Cl15 -0.00064 0.00332 0.00238
Cl16 0.00014 0.00033 0.00072
Cl17 0.00048 -0.00441 0.00137
Cl18 0.00045 0.00052 0.00019
Cl19 0.00069 -0.00210 -0.00023
Cl20 0.00035 -0.00017 0.00009
Cl21 0.00057 0.00172 0.00046
Cl22 0.00062 0.00086 0.00065
Cl23 0.00074 0.00019 -0.00078
Cl24 -0.00048 -0.00029 -0.00015
Cl25 -0.00018 -0.00012 0.00038
Cl26 0.00099 0.00034 -0.00003
Cl27 0.00034 0.00004 0.00007
Cl28 0.00030 -0.00007 0.00113
Cl29 0.00036 0.00045 -0.00005
Cl30 -0.00109 0.00002 -0.00102
Cl31 0.00146 -0.00194 -0.00104
Cl32 0.00018 -0.00089 0.00025
Cl33 0.00045 -0.00056 -0.00026
Cl34 -0.00018 -0.00023 0.00009
Cl35 -0.00106 0.00018 -0.00026
Cl36 -0.00044 0.00051 0.00109
Ca1 -0.00121 0.00120 -0.00067
Ca2 0.00075 -0.00065 -0.00199
Ca3 0.00096 0.00069 0.00402
Ca4 -0.00087 -0.00051 0.00145
Rb1 -0.00084 -0.00021 0.00061
Rb2 -0.00039 0.00108 -0.00078
Rb3 0.00054 -0.00052 -0.00081
Rb4 0.00114 -0.00040 0.00122
Rb5 0.00097 -0.00008 0.00081
Rb6 -0.00089 -0.00146 -0.00176
Rb7 -0.00033 -0.00001 0.00017
Rb8 -0.00069 -0.00005 -0.00051
Rb9 -0.00081 0.00026 -0.00001
Rb10 -0.00264 0.00094 -0.00093
Rb11 -0.00075 -0.00107 -0.00091
Rb12 0.00127 0.00047 0.00007
Sr1 0.00103 -0.00093 0.00288
Sr2 -0.00051 -0.00083 -0.00005
Sr3 0.00105 -0.00103 0.00009
Sr4 -0.00051 0.00101 -0.00112
Cd1 0.00118 -0.00041 -0.00112
Cd2 0.00023 -0.00168 -0.00138
Cd3 0.00030 0.00097 0.00027
Cd4 0.00018 0.00182 -0.00047

Cl12 moved by -0.00473 -0.00002 -0.01423
Cl1 -0.00035 -0.00009 -0.00019
Cl2 -0.00008 0.00029 0.00079
Cl3 0.00015 -0.00018 -0.00077
Cl4 -0.00022 -0.00048 -0.00103
Cl5 -0.00064 0.00047 -0.00018
Cl6 -0.00051 -0.00085 0.00002
Cl7 0.00017 0.00344 -0.00159
Cl8 -0.00046 0.00096 0.00101
Cl9 0.00000 -0.00297 -0.00114
Cl10 -0.00060 0.00101 -0.00085
Cl11 -0.00068 0.00026 -0.00145
Cl12 0.00395 0.00086 0.01062
Cl13 -0.00167 -0.00205 0.00133
Cl14 0.00121 -0.00015 -0.00072
Cl15 0.00099 -0.00294 -0.00138
Cl16 0.00007 0.00023 -0.00093
Cl17 0.00185 0.00133 -0.00167
Cl18 0.00001 -0.00010 -0.00057
Cl19 0.00063 -0.00155 -0.00093
Cl20 0.00043 -0.00011 0.00108
Cl21 0.00048 0.00115 -0.00023
Cl22 0.00070 0.00074 -0.00097
Cl23 0.00023 0.00004 -0.00157
Cl24 0.00005 0.00003 -0.00066
Cl25 -0.00086 0.00036 0.00135
Cl26 0.00093 -0.00036 0.00198
Cl27 -0.00018 -0.00034 0.00081
Cl28 0.00010 -0.00007 0.00026
Cl29 0.00018 0.00030 -0.00095
Cl30 -0.00189 0.00002 0.00047
Cl31 -0.00187 0.00195 0.00056
Cl32 -0.00029 -0.00032 -0.00055
Cl33 0.00053 -0.00085 0.00060
Cl34 -0.00026 -0.00012 -0.00154
Cl35 -0.00092 0.00044 0.00047
Cl36 0.00001 0.00040 0.00027
Ca1 -0.00101 0.00038 0.00255
Ca2 0.00012 0.00015 0.00134
Ca3 -0.00156 -0.00016 -0.00454
Ca4 0.00200 -0.00061 -0.00151
Rb1 -0.00086 -0.00036 -0.00013
Rb2 -0.00038 0.00108 0.00033
Rb3 0.00059 -0.00107 -0.00114
Rb4 -0.00126 -0.00014 0.00039
Rb5 0.00123 -0.00009 0.00216
Rb6 0.00127 -0.00136 -0.00163
Rb7 -0.00032 0.00049 -0.00030
Rb8 -0.00069 -0.00003 0.00044
Rb9 -0.00080 0.00044 -0.00058
Rb10 0.00033 0.00110 -0.00010
Rb11 -0.00100 -0.00109 0.00036
Rb12 -0.00092 0.00029 -0.00111
Sr1 -0.00065 0.00042 -0.00379
Sr2 -0.00038 -0.00099 0.00108
Sr3 0.00126 -0.00114 0.00152
Sr4 -0.00033 0.00119 0.00009
Cd1 0.00060 -0.00106 0.00220
Cd2 0.00045 -0.00104 0.00179
Cd3 0.00086 0.00100 -0.00197
Cd4 0.00025 0.00193 0.00080

Cl13 moved by 0.01500 0.00000 0.00000
Cl1 -0.00036 0.00043 0.00002
Cl2 0.00307 0.00632 -0.00042
Cl3 0.00008 -0.00007 -0.00017
Cl4 -0.00023 -0.00052 -0.00013
Cl5 -0.00095 0.00059 0.00008
Cl6 -0.00032 -0.00091 0.00047
Cl7 0.00029 0.00132 -0.00005
Cl8 -0.00032 0.00056 0.00010
Cl9 0.00015 0.00033 0.00041
Cl10 -0.00074 0.00143 -0.00040
Cl11 -0.00071 0.00057 -0.00054
Cl12 0.00334 0.00629 0.00143
Cl13 -0.09459 0.00008 0.00047
Cl14 0.00056 -0.00019 -0.00029
Cl15 0.00468 0.00031 -0.00470
Cl16 0.00012 0.00029 -0.00041
Cl17 0.00188 -0.00166 0.00474
Cl18 -0.00122 0.00021 -0.00026
Cl19 0.00068 -0.00215 -0.00041
Cl20 0.00242 -0.00553 0.00135
Cl21 0.00048 0.00098 -0.00017
Cl22 0.00066 0.00079 -0.00016
Cl23 0.00049 0.00010 -0.00118
Cl24 -0.00022 -0.00015 -0.00043
Cl25 -0.00050 -0.00041 0.00085
Cl26 0.00113 -0.00018 0.00102
Cl27 0.00006 -0.00066 0.00042
Cl28 0.00017 -0.00044 0.00098
Cl29 0.00031 0.00006 -0.00067
Cl30 0.00055 -0.00525 -0.00123
Cl31 0.01055 0.00033 -0.00004
Cl32 0.00067 -0.00057 -0.00010
Cl33 0.00523 -0.00060 0.00481
Cl34 -0.00022 -0.00018 -0.00024
Cl35 -0.00026 0.00032 -0.00502
Cl36 0.00064 0.00044 0.00053
Ca1 -0.00151 0.00074 -0.00066
Ca2 0.00044 -0.00054 -0.00033
Ca3 0.03313 -0.00085 0.00718
Ca4 0.02816 -0.00115 -0.00665
Rb1 -0.00227 -0.00031 0.00018
Rb2 -0.00040 0.00110 -0.00021
Rb3 -0.00026 -0.00066 -0.00111
Rb4 0.00131 -0.00020 0.00085
Rb5 0.00112 -0.00009 0.00149
Rb6 0.00204 -0.00130 -0.00174
Rb7 0.00152 0.00017 -0.00011
Rb8 -0.00068 -0.00004 -0.00002
Rb9 0.00055 0.00032 -0.00027
Rb10 -0.00211 0.00103 -0.00054
Rb11 -0.00090 -0.00109 -0.00026
Rb12 -0.00116 0.00040 -0.00045
Sr1 0.00028 -0.00406 -0.00039
Sr2 -0.00047 -0.00047 0.00051
Sr3 0.00076 -0.00108 0.00231
Sr4 0.00006 0.00101 -0.00274
Cd1 0.00092 -0.00116 0.00051
Cd2 0.00101 -0.00140 0.00259
Cd3 0.00066 0.00529 -0.00099
Cd4 0.00022 0.00219 0.00019

Cl13 moved by -0.01500 0.00000 0.00000
Cl1 -0.00041 -0.00012 0.00037
Cl2 -0.00280 -0.00596 0.00108
Cl3 0.00014 -0.00074 -0.00062
Cl4 -0.00022 -0.00055 -0.00008
Cl5 -0.00095 0.00064 0.00009
Cl6 -0.00030 -0.00093 0.00046
Cl7 0.00039 0.00056 -0.00013
Cl8 -0.00062 0.00093 0.00008
Cl9 0.00016 -0.00057 0.00038
Cl10 -0.00063 0.00051 0.00008
Cl11 -0.00078 -0.00003 -0.00089
Cl12 -0.00239 -0.00542 -0.00026
Cl13 0.09451 -0.00004 -0.00113
Cl14 0.00149 -0.00021 -0.00031
Cl15 -0.00429 0.00012 0.00562
Cl16 0.00008 0.00028 0.00021
Cl17 0.00044 -0.00138 -0.00502
Cl18 0.00167 0.00022 -0.00006
Cl19 0.00063 -0.00150 -0.00075
Cl20 -0.00164 0.00517 -0.00017
Cl21 0.00057 0.00188 0.00040
Cl22 0.00065 0.00081 -0.00015
Cl23 0.00048 0.00012 -0.00117
Cl24 -0.00022 -0.00010 -0.00039
Cl25 -0.00053 0.00064 0.00086
Cl26 0.00080 0.00018 0.00091
Cl27 0.00010 0.00036 0.00047
Cl28 0.00024 0.00030 0.00043
Cl29 0.00023 0.00068 -0.00033
Cl30 -0.00352 0.00535 0.00069
Cl31 -0.01095 -0.00031 -0.00040
Cl32 -0.00078 -0.00062 -0.00019
Cl33 -0.00432 -0.00081 -0.00457
Cl34 -0.00021 -0.00017 -0.00120
Cl35 -0.00170 0.00031 0.00526
Cl36 -0.00107 0.00047 0.00082
Ca1 -0.00071 0.00084 0.00253
Ca2 0.00044 0.00005 -0.00033
Ca3 -0.03090 0.00107 -0.00691
Ca4 -0.02967 0.00007 0.00739
Rb1 0.00057 -0.00024 0.00032
Rb2 -0.00037 0.00106 -0.00024
Rb3 0.00139 -0.00092 -0.00086
Rb4 -0.00141 -0.00032 0.00076
Rb5 0.00108 -0.00008 0.00147
Rb6 -0.00157 -0.00152 -0.00155
Rb7 -0.00217 0.00030 -0.00002
Rb8 -0.00071 -0.00004 -0.00006
Rb9 -0.00216 0.00035 -0.00030
Rb10 -0.00027 0.00100 -0.00057
Rb11 -0.00085 -0.00107 -0.00030
Rb12 0.00149 0.00034 -0.00056
Sr1 0.00010 0.00377 -0.00053
Sr2 -0.00042 -0.00135 0.00052
Sr3 0.00156 -0.00109 -0.00071
Sr4 -0.00094 0.00119 0.00173
Cd1 0.00086 -0.00031 0.00057
Cd2 -0.00029 -0.00131 -0.00216
Cd3 0.00050 -0.00332 -0.00071
Cd4 0.00021 0.00156 0.00012

Cl13 moved by 0.00647 0.01353 0.00000
Cl1 -0.00034 0.00027 0.00006
Cl2 0.00506 0.00586 -0.00069
Cl3 0.00024 -0.00021 -0.00015
Cl4 -0.00020 -0.00048 -0.00008
Cl5 -0.00097 0.00074 0.00012
Cl6 -0.00031 -0.00077 0.00037
Cl7 0.00067 0.00180 -0.00010
Cl8 -0.00049 0.00153 0.00010
Cl9 0.00022 0.00048 0.00041
Cl10 -0.00052 0.00115 -0.00045
Cl11 -0.00069 0.00038 -0.00058
Cl12 0.00529 0.00560 0.00172
Cl13 -0.04063 -0.01975 0.00186
Cl14 0.00084 -0.00025 -0.00031
Cl15 0.00201 -0.00066 -0.00159
Cl16 0.00011 0.00022 -0.00023
Cl17 0.00139 -0.00248 0.00168
Cl18 -0.00037 -0.00056 -0.00018
Cl19 0.00064 -0.00194 -0.00056
Cl20 -0.00147 0.00019 0.00025
Cl21 0.00032 0.00120 0.00022
Cl22 0.00064 0.00085 -0.00015
Cl23 0.00049 0.00017 -0.00120
Cl24 -0.00009 0.00034 -0.00013
Cl25 -0.00085 0.00064 0.00096
Cl26 0.00091 0.00090 0.00078
Cl27 0.00002 0.00005 0.00041
Cl28 -0.00002 -0.00023 0.00060
Cl29 0.00026 0.00026 -0.00051
Cl30 -0.00326 0.00022 0.00012
Cl31 0.00411 -0.00021 -0.00017
Cl32 0.00023 -0.00068 -0.00013
Cl33 0.00242 -0.00159 0.00206
Cl34 -0.00022 -0.00023 -0.00054
Cl35 -0.00068 -0.00070 -0.00205
Cl36 0.00011 0.00037 0.00062
Ca1 -0.00126 0.00088 0.00034
Ca2 0.00039 -0.00051 -0.00033
Ca3 0.01300 0.00313 0.00267
Ca4 0.01280 0.00267 -0.00303
Rb1 -0.00146 -0.00034 -0.00015
Rb2 -0.00038 0.00107 -0.00023
Rb3 0.00024 -0.00076 -0.00065
Rb4 0.00052 -0.00089 -0.00069
Rb5 0.00110 -0.00007 0.00155
Rb6 0.00096 0.00376 -0.00485
Rb7 0.00023 0.00436 0.00196
Rb8 -0.00069 -0.00003 -0.00009
Rb9 -0.00025 -0.00035 0.00118
Rb10 -0.00158 0.00102 -0.00094
Rb11 -0.00088 -0.00110 -0.00026
Rb12 -0.00044 0.00034 -0.00014
Sr1 -0.00008 -0.00463 -0.00050
Sr2 -0.00010 -0.00120 0.00054
Sr3 0.00099 -0.00096 0.00143
Sr4 -0.00024 0.00149 -0.00145
Cd1 0.00055 -0.00123 0.00063
Cd2 0.00061 -0.00100 0.00118
Cd3 0.00083 0.00008 -0.00093
Cd4 0.00027 0.00188 0.00019

Cl13 moved by -0.00647 -0.01353 0.00000
Cl1 -0.00043 0.00003 0.00032
Cl2 -0.00493 -0.00555 0.00138
Cl3 -0.00002 -0.00060 -0.00065
Cl4 -0.00024 -0.00059 -0.00014
Cl5 -0.00093 0.00048 0.00004
Cl6 -0.00031 -0.00108 0.00055
Cl7 0.00001 0.00009 -0.00009
Cl8 -0.00046 -0.00004 0.00009
Cl9 0.00009 -0.00072 0.00038
Cl10 -0.00084 0.00078 0.00013
Cl11 -0.00079 0.00016 -0.00085
Cl12 -0.00422 -0.00470 -0.00053
Cl13 0.04074 0.01972 -0.00066
Cl14 0.00122 -0.00014 -0.00030
Cl15 -0.00168 0.00108 0.00260
Cl16 0.00009 0.00034 0.00002
Cl17 0.00094 -0.00056 -0.00201
Cl18 0.00084 0.00099 -0.00017
Cl19 0.00068 -0.00170 -0.00060
Cl20 0.00225 -0.00048 0.00092
Cl21 0.00073 0.00167 0.00001
Cl22 0.00068 0.00074 -0.00016
Cl23 0.00047 0.00006 -0.00115
Cl24 -0.00035 -0.00061 -0.00069
Cl25 -0.00019 -0.00041 0.00077
Cl26 0.00104 -0.00091 0.00116
Cl27 0.00014 -0.00035 0.00048
Cl28 0.00042 0.00009 0.00080
Cl29 0.00028 0.00048 -0.00049
Cl30 0.00029 -0.00020 -0.00067
Cl31 -0.00452 0.00023 -0.00030
Cl32 -0.00034 -0.00052 -0.00016
Cl33 -0.00144 0.00019 -0.00173
Cl34 -0.00021 -0.00012 -0.00091
Cl35 -0.00129 0.00133 0.00224
Cl36 -0.00054 0.00055 0.00073
Ca1 -0.00096 0.00070 0.00155
Ca2 0.00049 0.00002 -0.00033
Ca3 -0.01333 -0.00296 -0.00313
Ca4 -0.01196 -0.00366 0.00305
Rb1 -0.00024 -0.00023 0.00064
Rb2 -0.00038 0.00109 -0.00022
Rb3 0.00089 -0.00084 -0.00131
Rb4 -0.00061 0.00036 0.00228
Rb5 0.00110 -0.00010 0.00142
Rb6 -0.00050 -0.00632 0.00133
Rb7 -0.00085 -0.00412 -0.00228
Rb8 -0.00069 -0.00005 0.00002
Rb9 -0.00136 0.00103 -0.00177
Rb10 -0.00080 0.00102 -0.00017
Rb11 -0.00087 -0.00106 -0.00029
Rb12 0.00076 0.00041 -0.00087
Sr1 0.00046 0.00434 -0.00042
Sr2 -0.00080 -0.00062 0.00050
Sr3 0.00132 -0.00121 0.00018
Sr4 -0.00061 0.00071 0.00042
Cd1 0.00123 -0.00024 0.00045
Cd2 0.00008 -0.00172 -0.00077
Cd3 0.00032 0.00189 -0.00077
Cd4 0.00016 0.00187 0.00014

Cl13 moved by 0.00473 0.00002 0.01423
Cl1 -0.00045 -0.00003 0.00053
Cl2 0.00046 0.00118 -0.00106
Cl3 0.00027 0.00003 -0.00003
Cl4 -0.00021 -0.00055 0.00064
Cl5 -0.00098 0.00068 0.00030
Cl6 -0.00033 -0.00098 0.00067
Cl7 0.00013 0.00081 -0.00059
Cl8 -0.00040 0.00072 -0.00021
Cl9 0.00009 -0.00003 0.00033
Cl10 -0.00090 0.00068 0.00007
Cl11 -0.00065 0.00067 -0.00027
Cl12 0.00208 0.00331 -0.00023
Cl13 -0.02951 0.00093 -0.02337
Cl14 0.00086 -0.00019 0.00031
Cl15 -0.00092 0.00026 -0.00106
Cl16 -0.00004 0.00029 0.00113
Cl17 0.00393 -0.00173 0.00526
Cl18 -0.00067 0.00021 0.00382
Cl19 0.00072 -0.00230 -0.00012
Cl20 0.00148 -0.00280 -0.00010
Cl21 0.00026 0.00164 0.00033
Cl22 0.00064 0.00080 0.00041
Cl23 0.00048 0.00009 -0.00094
Cl24 -0.00015 0.00012 -0.00016
Cl25 -0.00031 -0.00023 0.00015
Cl26 0.00093 0.00013 0.00048
Cl27 0.00012 -0.00037 0.00038
Cl28 0.00041 -0.00045 0.00108
Cl29 0.00021 0.00062 -0.00017
Cl30 -0.00139 -0.00058 -0.00138
Cl31 0.00318 0.00008 -0.00029
Cl32 0.00022 -0.00058 0.00031
Cl33 0.00434 -0.00067 0.00155
Cl34 -0.00006 -0.00018 0.00052
Cl35 -0.00367 0.00033 0.00282
Cl36 0.00012 0.00045 0.00102
Ca1 -0.00154 0.00074 -0.00162
Ca2 0.00044 -0.00037 -0.00085
Ca3 0.01939 -0.00044 0.00807
Ca4 0.00069 -0.00060 0.00425
Rb1 -0.00127 -0.00062 0.00070
Rb2 -0.00038 0.00110 -0.00077
Rb3 0.00023 -0.00038 -0.00102
Rb4 0.00037 -0.00180 -0.00006
Rb5 0.00109 0.00003 0.00089
Rb6 0.00082 -0.00426 0.00182
Rb7 0.00011 0.00245 0.00280
Rb8 -0.00070 -0.00015 -0.00059
Rb9 -0.00036 0.00189 -0.00109
Rb10 -0.00145 0.00068 -0.00054
Rb11 -0.00086 -0.00109 -0.00079
Rb12 -0.00025 0.00072 -0.00001
Sr1 0.00020 -0.00142 0.00048
Sr2 -0.00038 -0.00082 0.00019
Sr3 0.00137 -0.00110 -0.00078
Sr4 -0.00130 0.00098 -0.00257
Cd1 0.00083 -0.00078 0.00012
Cd2 0.00176 -0.00132 -0.00033
Cd3 0.00067 0.00226 -0.00004
Cd4 0.00023 0.00199 -0.00040

Cl13 moved by -0.00473 -0.00002 -0.01423
Cl1 -0.00032 0.00033 -0.00015
Cl2 -0.00016 -0.00072 0.00172
Cl3 -0.00006 -0.00085 -0.00077
Cl4 -0.00023 -0.00052 -0.00086
Cl5 -0.00092 0.00055 -0.00014
Cl6 -0.00029 -0.00086 0.00025
Cl7 0.00055 0.00107 0.00042
Cl8 -0.00054 0.00077 0.00039
Cl9 0.00022 -0.00021 0.00045
Cl10 -0.00046 0.00126 -0.00039
Cl11 -0.00083 -0.00013 -0.00116
Cl12 -0.00114 -0.00249 0.00138
Cl13 0.02863 -0.00097 0.02459
Cl14 0.00119 -0.00021 -0.00092
Cl15 0.00124 0.00017 0.00209
Cl16 0.00025 0.00028 -0.00135
Cl17 -0.00150 -0.00131 -0.00543
Cl18 0.00115 0.00022 -0.00431
Cl19 0.00059 -0.00136 -0.00104
Cl20 -0.00070 0.00249 0.00127
Cl21 0.00079 0.00122 -0.00010
Cl22 0.00068 0.00079 -0.00073
Cl23 0.00048 0.00014 -0.00141
Cl24 -0.00029 -0.00038 -0.00066
Cl25 -0.00072 0.00047 0.00158
Cl26 0.00100 -0.00015 0.00146
Cl27 0.00004 0.00007 0.00050
Cl28 -0.00001 0.00031 0.00032
Cl29 0.00033 0.00012 -0.00084
Cl30 -0.00157 0.00059 0.00083
Cl31 -0.00355 -0.00006 -0.00018
Cl32 -0.00033 -0.00061 -0.00061
Cl33 -0.00344 -0.00073 -0.00124
Cl34 -0.00037 -0.00017 -0.00197
Cl35 0.00165 0.00029 -0.00257
Cl36 -0.00055 0.00046 0.00033
Ca1 -0.00068 0.00083 0.00348
Ca2 0.00043 -0.00013 0.00020
Ca3 -0.01928 0.00073 -0.00864
Ca4 0.00062 -0.00052 -0.00437
Rb1 -0.00043 0.00005 -0.00022
Rb2 -0.00039 0.00106 0.00032
Rb3 0.00089 -0.00121 -0.00094
Rb4 -0.00046 0.00125 0.00165
Rb5 0.00112 -0.00020 0.00208
Rb6 -0.00033 0.00159 -0.00519
Rb7 -0.00075 -0.00210 -0.00299
Rb8 -0.00068 0.00007 0.00052
Rb9 -0.00125 -0.00120 0.00050
Rb10 -0.00092 0.00136 -0.00055
Rb11 -0.00089 -0.00107 0.00024
Rb12 0.00057 0.00003 -0.00101
Sr1 0.00017 0.00112 -0.00140
Sr2 -0.00051 -0.00101 0.00085
Sr3 0.00094 -0.00107 0.00239
Sr4 0.00047 0.00121 0.00155
Cd1 0.00095 -0.00069 0.00096
Cd2 -0.00109 -0.00139 0.00073
Cd3 0.00048 -0.00028 -0.00166
Cd4 0.00021 0.00176 0.00073

Cl14 moved by 0.01500 0.00000 0.00000
Cl1 0.00124 0.00451 0.00076
Cl2 0.00016 0.00047 0.00048
Cl3 0.00004 -0.00078 -0.00018
Cl4 -0.00021 -0.00101 -0.00001
Cl5 -0.00077 0.00046 0.00008
Cl6 -0.00030 -0.00092 0.00047
Cl7 0.00035 0.00090 -0.00013
Cl8 -0.00047 0.00072 0.00007
Cl9 0.00016 0.00038 0.00030
Cl10 -0.00069 0.00051 -0.00039
Cl11 0.00169 0.00588 -0.00176
Cl12 0.00050 0.00065 0.00038
Cl13 -0.00042 0.00000 0.00047
Cl14 -0.10347 -0.00010 0.00330
Cl15 0.00019 0.00022 0.00020
Cl16 0.00328 0.00024 -0.00389
Cl17 0.00157 -0.00169 -0.00438
Cl18 0.00100 0.00023 -0.00028
Cl19 0.00254 -0.00719 -0.00128
Cl20 0.00041 -0.00043 0.00040
Cl21 0.00051 0.00182 -0.00015
Cl22 0.00061 0.00121 -0.00008
Cl23 0.00060 0.00006 -0.00116
Cl24 -0.00022 -0.00017 -0.00042
Cl25 -0.00051 0.00012 0.00083
Cl26 0.00097 -0.00002 0.00095
Cl27 0.00005 -0.00060 0.00038
Cl28 0.00011 0.00027 0.00095
Cl29 0.00178 -0.00383 0.00012
Cl30 -0.00145 -0.00029 -0.00014
Cl31 0.00041 0.00003 -0.00027
Cl32 0.01151 -0.00052 -0.00002
Cl33 0.00047 -0.00069 0.00057
Cl34 0.00539 -0.00029 0.00428
Cl35 -0.00065 0.00028 0.00381
Cl36 -0.00158 0.00050 0.00022
Ca1 0.03711 0.00019 -0.01083
Ca2 0.00052 -0.00406 -0.00052
Ca3 -0.00063 0.00014 0.00123
Ca4 0.00014 -0.00054 -0.00139
Rb1 -0.00083 -0.00031 0.00029
Rb2 0.00131 0.00094 -0.00024
Rb3 -0.00019 -0.00068 -0.00082
Rb4 0.00124 -0.00017 0.00074
Rb5 -0.00016 -0.00019 0.00142
Rb6 0.00022 -0.00140 -0.00162
Rb7 -0.00034 0.00023 -0.00002
Rb8 -0.00197 0.00013 -0.00006
Rb9 0.00042 0.00027 -0.00039
Rb10 -0.00199 0.00104 -0.00052
Rb11 0.00079 -0.00105 -0.00036
Rb12 0.00019 0.00040 -0.00045
Sr1 0.00019 -0.00040 -0.00038
Sr2 -0.00044 -0.00130 0.00053
Sr3 0.03689 -0.00080 0.00953
Sr4 0.00027 0.00111 -0.00282
Cd1 0.00087 -0.00028 0.00053
Cd2 0.00070 -0.00133 0.00230
Cd3 0.00058 0.00127 -0.00080
Cd4 0.00033 0.00592 0.00017

Cl14 moved by -0.01500 0.00000 0.00000
Cl1 -0.00200 -0.00425 -0.00038
Cl2 0.00011 -0.00004 0.00017
Cl3 0.00017 -0.00003 -0.00062
Cl4 -0.00023 -0.00007 -0.00019
Cl5 -0.00112 0.00076 0.00008
Cl6 -0.00032 -0.00092 0.00045
Cl7 0.00034 0.00098 -0.00005
Cl8 -0.00047 0.00077 0.00011
Cl9 0.00015 -0.00062 0.00048
Cl10 -0.00067 0.00143 0.00007
Cl11 -0.00317 -0.00528 0.00032
Cl12 0.00044 0.00016 0.00078
Cl13 0.00052 -0.00003 0.00050
Cl14 0.10530 -0.00022 -0.00190
Cl15 0.00013 0.00021 0.00081
Cl16 -0.00311 0.00032 0.00374
Cl17 0.00075 -0.00134 0.00406
Cl18 -0.00054 0.00019 -0.00009
Cl19 -0.00124 0.00349 0.00012
Cl20 0.00037 0.00013 0.00077
Cl21 0.00055 0.00104 0.00038
Cl22 0.00070 0.00038 -0.00023
Cl23 0.00036 0.00017 -0.00118
Cl24 -0.00022 -0.00010 -0.00040
Cl25 -0.00052 0.00012 0.00089
Cl26 0.00096 0.00000 0.00099
Cl27 0.00010 0.00031 0.00050
Cl28 0.00030 -0.00041 0.00045
Cl29 -0.00123 0.00461 -0.00113
Cl30 -0.00153 0.00032 -0.00042
Cl31 -0.00082 -0.00001 -0.00020
Cl32 -0.01164 -0.00068 -0.00031
Cl33 0.00052 -0.00072 -0.00024
Cl34 -0.00572 -0.00006 -0.00563
Cl35 -0.00130 0.00034 -0.00361
Cl36 0.00116 0.00041 0.00108
Ca1 -0.03640 0.00133 0.01161
Ca2 0.00035 0.00357 -0.00013
Ca3 0.00002 0.00018 -0.00175
Ca4 0.00099 -0.00058 0.00134
Rb1 -0.00087 -0.00026 0.00020
Rb2 -0.00207 0.00121 -0.00021
Rb3 0.00131 -0.00090 -0.00113
Rb4 -0.00134 -0.00036 0.00082
Rb5 0.00237 0.00000 0.00154
Rb6 0.00026 -0.00143 -0.00167
Rb7 -0.00031 0.00025 -0.00010
Rb8 0.00058 -0.00019 -0.00002
Rb9 -0.00203 0.00041 -0.00022
Rb10 -0.00038 0.00099 -0.00057
Rb11 -0.00255 -0.00109 -0.00020
Rb12 0.00013 0.00036 -0.00056
Sr1 0.00018 0.00011 -0.00054
Sr2 -0.00046 -0.00052 0.00051
Sr3 -0.03735 -0.00139 -0.00879
Sr4 -0.00108 0.00108 0.00179
Cd1 0.00091 -0.00119 0.00056
Cd2 -0.00006 -0.00139 -0.00191
Cd3 0.00058 0.00070 -0.00090
Cd4 0.00010 -0.00217 0.00014

Cl14 moved by 0.00647 0.01353 0.00000
Cl1 0.00265 0.00396 0.00095
Cl2 0.00018 0.00032 0.00044
Cl3 -0.00013 -0.00052 -0.00054
Cl4 -0.00058 -0.00003 -0.00017
Cl5 -0.00107 0.00142 0.00008
Cl6 -0.00035 -0.00036 0.00015
Cl7 0.00032 0.00099 -0.00015
Cl8 -0.00050 0.00089 0.00003
Cl9 0.00024 0.00055 0.00028
Cl10 -0.00091 0.00078 -0.00003
Cl11 0.00375 0.00553 -0.00219
Cl12 0.00051 0.00048 0.00044
Cl13 -0.00015 -0.00007 0.00049
Cl14 -0.04390 -0.01718 0.00028
Cl15 0.00017 0.00016 0.00039
Cl16 0.00142 -0.00045 -0.00173
Cl17 0.00126 -0.00242 -0.00176
Cl18 0.00056 0.00014 -0.00023
Cl19 -0.00134 -0.00118 -0.00014
Cl20 0.00037 -0.00026 0.00056
Cl21 0.00066 0.00156 -0.00017
Cl22 0.00099 0.00171 -0.00012
Cl23 0.00054 0.00107 -0.00096
Cl24 -0.00025 0.00002 -0.00032
Cl25 -0.00050 0.00017 0.00084
Cl26 0.00098 0.00004 0.00099
Cl27 0.00002 0.00006 0.00050
Cl28 0.00037 0.00008 0.00103
Cl29 -0.00116 0.00037 -0.00078
Cl30 -0.00150 -0.00011 -0.00027
Cl31 0.00004 -0.00006 -0.00024
Cl32 0.00485 -0.00076 -0.00006
Cl33 0.00048 -0.00076 0.00034
Cl34 0.00209 -0.00134 0.00135
Cl35 -0.00085 -0.00046 0.00171
Cl36 -0.00077 -0.00031 0.00045
Ca1 0.01433 0.00340 -0.00379
Ca2 0.00022 -0.00461 -0.00037
Ca3 -0.00043 0.00026 0.00031
Ca4 0.00039 -0.00045 -0.00062
Rb1 -0.00085 -0.00028 0.00032
Rb2 0.00038 0.00529 -0.00220
Rb3 0.00030 -0.00077 -0.00128
Rb4 0.00057 -0.00088 0.00231
Rb5 0.00053 -0.00020 0.00112
Rb6 0.00022 -0.00142 -0.00164
Rb7 -0.00033 0.00022 -0.00003
Rb8 -0.00119 -0.00006 0.00029
Rb9 -0.00033 -0.00035 -0.00176
Rb10 -0.00159 0.00103 -0.00018
Rb11 -0.00038 0.00350 0.00230
Rb12 0.00018 0.00041 -0.00056
Sr1 0.00015 -0.00040 -0.00039
Sr2 -0.00081 -0.00148 0.00046
Sr3 0.01737 0.00126 0.00483
Sr4 -0.00013 0.00161 -0.00146
Cd1 0.00126 -0.00096 0.00050
Cd2 0.00050 -0.00099 0.00108
Cd3 0.00064 0.00098 -0.00087
Cd4 0.00050 0.00090 0.00022

Cl14 moved by -0.00647 -0.01353 0.00000
Cl1 -0.00350 -0.00372 -0.00059
Cl2 0.00009 0.00012 0.00021
Cl3 0.00035 -0.00029 -0.00026
Cl4 0.00013 -0.00104 -0.00005
Cl5 -0.00084 -0.00020 0.00008
Cl6 -0.00027 -0.00149 0.00078
Cl7 0.00037 0.00089 -0.00002
Cl8 -0.00044 0.00061 0.00015
Cl9 0.00007 -0.00079 0.00049
Cl10 -0.00045 0.00116 -0.00029
Cl11 -0.00512 -0.00490 0.00071
Cl12 0.00043 0.00033 0.00073
Cl13 0.00024 0.00004 0.00049
Cl14 0.04596 0.01679 -0.00101
Cl15 0.00015 0.00027 0.00063
Cl16 -0.00122 0.00103 0.00151
Cl17 0.00108 -0.00062 0.00148
Cl18 -0.00009 0.00028 -0.00015
Cl19 0.00266 -0.00245 -0.00102
Cl20 0.00041 -0.00004 0.00061
Cl21 0.00040 0.00130 0.00040
Cl22 0.00033 -0.00012 -0.00019
Cl23 0.00044 -0.00084 -0.00139
Cl24 -0.00019 -0.00029 -0.00050
Cl25 -0.00053 0.00006 0.00088
Cl26 0.00095 -0.00006 0.00096
Cl27 0.00014 -0.00036 0.00038
Cl28 0.00004 -0.00022 0.00037
Cl29 0.00170 0.00036 -0.00022
Cl30 -0.00147 0.00014 -0.00028
Cl31 -0.00045 0.00008 -0.00022
Cl32 -0.00497 -0.00044 -0.00023
Cl33 0.00050 -0.00065 -0.00001
Cl34 -0.00253 0.00097 -0.00280
Cl35 -0.00113 0.00108 -0.00148
Cl36 0.00035 0.00122 0.00088
Ca1 -0.01626 -0.00200 0.00554
Ca2 0.00066 0.00412 -0.00028
Ca3 -0.00017 0.00006 -0.00085
Ca4 0.00075 -0.00067 0.00055
Rb1 -0.00085 -0.00029 0.00016
Rb2 -0.00113 -0.00340 0.00195
Rb3 0.00082 -0.00083 -0.00068
Rb4 -0.00066 0.00035 -0.00072
Rb5 0.00167 0.00003 0.00185
Rb6 0.00025 -0.00140 -0.00165
Rb7 -0.00032 0.00026 -0.00009
Rb8 -0.00018 -0.00003 -0.00036
Rb9 -0.00129 0.00103 0.00117
Rb10 -0.00078 0.00101 -0.00092
Rb11 -0.00142 -0.00542 -0.00266
Rb12 0.00015 0.00035 -0.00046
Sr1 0.00023 0.00010 -0.00053
Sr2 -0.00009 -0.00034 0.00057
Sr3 -0.01538 -0.00326 -0.00333
Sr4 -0.00071 0.00058 0.00044
Cd1 0.00052 -0.00051 0.00058
Cd2 0.00017 -0.00173 -0.00067
Cd3 0.00051 0.00099 -0.00083
Cd4 -0.00007 0.00284 0.00010

Cl14 moved by 0.00473 0.00002 0.01423
Cl1 0.00047 0.00220 -0.00055
Cl2 0.00022 0.00055 0.00080
Cl3 0.00031 -0.00091 -0.00006
Cl4 -0.00041 -0.00044 -0.00090
Cl5 -0.00090 0.00055 -0.00023
Cl6 -0.00027 -0.00122 0.00071
Cl7 0.00033 0.00094 0.00057
Cl8 -0.00046 0.00066 0.00032
Cl9 0.00022 0.00007 0.00033
Cl10 -0.00092 0.00128 0.00005
Cl11 -0.00082 0.00061 -0.00198
Cl12 0.00040 0.00021 0.00097
Cl13 -0.00009 -0.00001 0.00110
Cl14 -0.02891 -0.00070 -0.02281
Cl15 0.00000 0.00018 0.00176
Cl16 -0.00059 0.00026 -0.00169
Cl17 -0.00072 -0.00140 0.00199
Cl18 0.00057 0.00022 0.00015
Cl19 0.00069 -0.00220 -0.00173
Cl20 0.00034 0.00008 0.00096
Cl21 0.00028 0.00119 0.00033
Cl22 0.00086 0.00111 -0.00073
Cl23 0.00055 -0.00009 -0.00168
Cl24 -0.00022 -0.00007 -0.00022
Cl25 -0.00055 0.00011 0.00150
Cl26 0.00100 0.00001 0.00122
Cl27 0.00003 -0.00022 0.00038
Cl28 0.00040 0.00033 0.00110
Cl29 0.00108 -0.00175 -0.00111
Cl30 -0.00141 -0.00040 0.00015
Cl31 -0.00005 0.00002 0.00023
Cl32 0.00315 -0.00057 0.00011
Cl33 0.00066 -0.00067 0.00140
Cl34 0.00454 -0.00025 0.00060
Cl35 0.00099 0.00029 0.00398
Cl36 -0.00135 0.00047 0.00516
Ca1 -0.00319 0.00082 0.00549
Ca2 0.00047 -0.00123 0.00048
Ca3 -0.00008 0.00019 -0.00197
Ca4 0.00011 -0.00054 -0.00239
Rb1 -0.00086 -0.00016 -0.00034
Rb2 0.00005 -0.00120 0.00249
Rb3 0.00042 -0.00116 -0.00098
Rb4 0.00029 0.00134 -0.00015
Rb5 0.00074 -0.00042 0.00202
Rb6 0.00025 -0.00140 -0.00217
Rb7 -0.00031 0.00023 -0.00061
Rb8 -0.00110 0.00031 0.00046
Rb9 -0.00049 -0.00121 -0.00117
Rb10 -0.00141 0.00138 -0.00060
Rb11 -0.00055 0.00135 0.00277
Rb12 0.00015 0.00024 -0.00113
Sr1 0.00017 -0.00022 -0.00106
Sr2 -0.00040 -0.00102 0.00014
Sr3 0.02437 -0.00088 0.00955
Sr4 -0.00137 0.00114 -0.00264
Cd1 0.00080 -0.00066 0.00029
Cd2 0.00184 -0.00138 -0.00035
Cd3 0.00055 0.00109 -0.00138
Cd4 0.00017 0.00301 0.00106

Cl14 moved by -0.00473 -0.00002 -0.01423
Cl1 -0.00124 -0.00191 0.00094
Cl2 0.00006 -0.00013 -0.00015
Cl3 -0.00010 0.00009 -0.00075
Cl4 -0.00003 -0.00063 0.00067
Cl5 -0.00100 0.00067 0.00040
Cl6 -0.00035 -0.00062 0.00021
Cl7 0.00036 0.00094 -0.00074
Cl8 -0.00048 0.00084 -0.00014
Cl9 0.00009 -0.00031 0.00046
Cl10 -0.00044 0.00066 -0.00037
Cl11 -0.00069 -0.00010 0.00056
Cl12 0.00054 0.00060 0.00020
Cl13 0.00019 -0.00001 -0.00012
Cl14 0.03202 0.00031 0.02188
Cl15 0.00033 0.00025 -0.00074
Cl16 0.00081 0.00030 0.00147
Cl17 0.00310 -0.00163 -0.00232
Cl18 -0.00010 0.00020 -0.00053
Cl19 0.00061 -0.00141 0.00057
Cl20 0.00044 -0.00039 0.00022
Cl21 0.00077 0.00167 -0.00011
Cl22 0.00046 0.00048 0.00041
Cl23 0.00042 0.00031 -0.00067
Cl24 -0.00022 -0.00019 -0.00060
Cl25 -0.00049 0.00012 0.00022
Cl26 0.00093 -0.00003 0.00072
Cl27 0.00013 -0.00008 0.00051
Cl28 0.00001 -0.00047 0.00030
Cl29 -0.00054 0.00249 0.00011
Cl30 -0.00157 0.00045 -0.00070
Cl31 -0.00036 0.00000 -0.00070
Cl32 -0.00331 -0.00063 -0.00041
Cl33 0.00033 -0.00073 -0.00107
Cl34 -0.00487 -0.00010 -0.00203
Cl35 -0.00303 0.00034 -0.00385
Cl36 0.00089 0.00044 -0.00368
Ca1 0.00075 0.00076 -0.00350
Ca2 0.00040 0.00074 -0.00113
Ca3 -0.00053 0.00013 0.00143
Ca4 0.00103 -0.00059 0.00233
Rb1 -0.00084 -0.00041 0.00083
Rb2 -0.00083 0.00323 -0.00288
Rb3 0.00070 -0.00043 -0.00099
Rb4 -0.00039 -0.00188 0.00173
Rb5 0.00147 0.00025 0.00096
Rb6 0.00023 -0.00143 -0.00112
Rb7 -0.00034 0.00025 0.00048
Rb8 -0.00028 -0.00039 -0.00053
Rb9 -0.00112 0.00190 0.00057
Rb10 -0.00096 0.00066 -0.00051
Rb11 -0.00123 -0.00338 -0.00326
Rb12 0.00017 0.00051 0.00011
Sr1 0.00020 -0.00007 0.00013
Sr2 -0.00050 -0.00081 0.00090
Sr3 -0.02283 -0.00130 -0.00791
Sr4 0.00052 0.00106 0.00161
Cd1 0.00099 -0.00081 0.00080
Cd2 -0.00114 -0.00134 0.00077
Cd3 0.00060 0.00088 -0.00032
Cd4 0.00026 0.00073 -0.00074

Cl15 moved by 0.01500 0.00000 0.00000
Cl1 -0.00039 0.00016 0.00020
Cl2 0.00063 0.00018 0.00050
Cl3 0.00049 -0.00039 -0.00055
Cl4 -0.00024 -0.00058 -0.00005
Cl5 -0.00095 0.00060 0.00010
Cl6 -0.00029 -0.00100 0.00042
Cl7 0.00050 0.00049 -0.00020
Cl8 -0.00052 0.00069 0.00014
Cl9 0.00014 -0.00016 0.00041
Cl10 -0.00137 -0.00058 0.00049
Cl11 -0.00075 0.00024 -0.00073
Cl12 -0.00029 -0.00051 -0.00003
Cl13 0.00450 -0.00011 -0.00211
Cl14 0.00106 -0.00020 -0.00049
Cl15 -0.02661 -0.00048 -0.00130
Cl16 -0.00020 0.00026 -0.00010
Cl17 0.00123 -0.00150 -0.00087
Cl18 0.00871 0.00035 0.00352
Cl19 0.00066 -0.00179 -0.00059
Cl20 -0.00024 0.00072 0.00010
Cl21 -0.00032 0.00326 0.00110
Cl22 0.00068 0.00087 -0.00015
Cl23 0.00048 0.00009 -0.00117
Cl24 -0.00029 0.00020 -0.00062
Cl25 -0.00060 -0.00004 0.00087
Cl26 0.00100 0.00035 0.00116
Cl27 0.00009 -0.00008 0.00045
Cl28 0.00070 -0.00004 0.00051
Cl29 0.00027 0.00036 -0.00049
Cl30 -0.00111 0.00006 -0.00012
Cl31 0.00046 0.00000 0.00202
Cl32 -0.00010 -0.00060 -0.00001
Cl33 0.00471 -0.00066 0.00035
Cl34 0.00001 -0.00017 -0.00064
Cl35 -0.00069 0.00031 0.00004
Cl36 0.00114 0.00041 -0.00239
Ca1 -0.00106 0.00079 0.00110
Ca2 0.00044 -0.00024 -0.00034
Ca3 0.00497 0.00032 -0.00846
Ca4 -0.00202 -0.00058 -0.00093
Rb1 0.00212 -0.00309 0.00041
Rb2 -0.00033 0.00128 -0.00010
Rb3 0.00068 -0.00064 -0.00111
Rb4 -0.00013 -0.00012 0.00092
Rb5 0.00105 0.00005 0.00133
Rb6 -0.00084 0.00011 -0.00164
Rb7 -0.00135 -0.00136 -0.00002
Rb8 -0.00075 -0.00017 -0.00018
Rb9 -0.00088 0.00019 -0.00020
Rb10 -0.00111 0.00085 -0.00069
Rb11 -0.00080 -0.00129 -0.00014
Rb12 0.00346 0.00371 -0.00049
Sr1 0.00021 0.00022 -0.00067
Sr2 -0.00049 -0.00134 0.00073
Sr3 0.00118 -0.00108 0.00074
Sr4 -0.00325 0.00112 0.00019
Cd1 0.00093 -0.00028 0.00078
Cd2 0.00474 -0.00154 0.00988
Cd3 0.00052 0.00060 -0.00102
Cd4 0.00021 0.00186 0.00013

Cl15 moved by -0.01500 0.00000 0.00000
Cl1 -0.00038 0.00014 0.00018
Cl2 -0.00035 0.00025 0.00015
Cl3 -0.00028 -0.00042 -0.00026
Cl4 -0.00020 -0.00049 -0.00016
Cl5 -0.00095 0.00063 0.00007
Cl6 -0.00033 -0.00085 0.00050
Cl7 0.00019 0.00139 0.00002
Cl8 -0.00043 0.00081 0.00004
Cl9 0.00017 -0.00008 0.00037
Cl10 0.00001 0.00248 -0.00079
Cl11 -0.00074 0.00030 -0.00070
Cl12 0.00123 0.00129 0.00118
Cl13 -0.00448 0.00009 0.00316
Cl14 0.00100 -0.00020 -0.00012
Cl15 0.02659 0.00089 0.00241
Cl16 0.00041 0.00030 -0.00011
Cl17 0.00112 -0.00153 0.00055
Cl18 -0.00839 0.00007 -0.00401
Cl19 0.00066 -0.00185 -0.00057
Cl20 0.00103 -0.00101 0.00107
Cl21 0.00138 -0.00037 -0.00085
Cl22 0.00064 0.00073 -0.00017
Cl23 0.00048 0.00013 -0.00117
Cl24 -0.00015 -0.00046 -0.00020
Cl25 -0.00044 0.00027 0.00085
Cl26 0.00093 -0.00036 0.00078
Cl27 0.00007 -0.00021 0.00043
Cl28 -0.00030 -0.00010 0.00089
Cl29 0.00027 0.00038 -0.00051
Cl30 -0.00187 -0.00001 -0.00043
Cl31 -0.00087 0.00002 -0.00245
Cl32 -0.00001 -0.00060 -0.00028
Cl33 -0.00361 -0.00075 -0.00001
Cl34 -0.00045 -0.00018 -0.00081
Cl35 -0.00130 0.00031 0.00018
Cl36 -0.00160 0.00051 0.00371
Ca1 -0.00115 0.00078 0.00078
Ca2 0.00044 -0.00025 -0.00031
Ca3 -0.00545 0.00000 0.00790
Ca4 0.00316 -0.00054 0.00085
Rb1 -0.00374 0.00236 0.00009
Rb2 -0.00044 0.00088 -0.00035
Rb3 0.00044 -0.00095 -0.00085
Rb4 0.00003 -0.00042 0.00067
Rb5 0.00115 -0.00022 0.00164
Rb6 0.00131 -0.00294 -0.00166
Rb7 0.00068 0.00184 -0.00011
Rb8 -0.00063 0.00009 0.00011
Rb9 -0.00073 0.00050 -0.00040
Rb10 -0.00126 0.00119 -0.00041
Rb11 -0.00095 -0.00087 -0.00041
Rb12 -0.00305 -0.00279 -0.00053
Sr1 0.00016 -0.00050 -0.00026
Sr2 -0.00040 -0.00049 0.00031
Sr3 0.00113 -0.00109 0.00086
Sr4 0.00241 0.00107 -0.00120
Cd1 0.00085 -0.00118 0.00031
Cd2 -0.00390 -0.00118 -0.00950
Cd3 0.00064 0.00136 -0.00068
Cd4 0.00022 0.00189 0.00019

Cl15 moved by 0.00647 0.01353 0.00000
Cl1 -0.00039 0.00017 0.00023
Cl2 0.00018 0.00032 0.00022
Cl3 0.00013 -0.00027 -0.00030
Cl4 -0.00019 -0.00028 -0.00050
Cl5 -0.00095 0.00066 0.00005
Cl6 -0.00088 -0.00052 0.00047
Cl7 0.00000 0.00165 0.00002
Cl8 -0.00095 0.00112 0.00004
Cl9 0.00018 0.00010 0.00060
Cl10 -0.00161 0.00397 -0.00285
Cl11 -0.00075 0.00025 -0.00069
Cl12 -0.00057 0.00221 0.00355
Cl13 0.00207 -0.00096 -0.00062
Cl14 0.00104 -0.00026 -0.00041
Cl15 -0.01222 -0.02057 -0.00094
Cl16 -0.00002 -0.00008 -0.00008
Cl17 0.00123 -0.00170 -0.00063
Cl18 0.00371 -0.00099 0.00143
Cl19 0.00065 -0.00177 -0.00065
Cl20 0.00068 0.00254 -0.00222
Cl21 0.00113 0.00608 0.00450
Cl22 0.00072 0.00108 0.00005
Cl23 0.00047 0.00016 -0.00120
Cl24 0.00021 0.00072 -0.00063
Cl25 -0.00042 0.00082 0.00085
Cl26 0.00151 0.00082 0.00131
Cl27 0.00014 0.00013 0.00014
Cl28 0.00061 0.00012 0.00044
Cl29 0.00026 0.00037 -0.00056
Cl30 -0.00120 0.00011 -0.00007
Cl31 -0.00005 -0.00081 0.00061
Cl32 -0.00008 -0.00066 -0.00012
Cl33 0.00233 -0.00144 0.00029
Cl34 -0.00011 -0.00025 -0.00073
Cl35 -0.00087 0.00023 0.00004
Cl36 0.00052 -0.00063 -0.00072
Ca1 -0.00109 0.00088 0.00108
Ca2 0.00049 -0.00034 -0.00052
Ca3 0.00199 0.00351 -0.00412
Ca4 -0.00052 -0.00023 -0.00047
Rb1 -0.00201 0.00288 0.00004
Rb2 -0.00015 0.00117 -0.00037
Rb3 0.00079 -0.00072 -0.00073
Rb4 0.00012 -0.00021 0.00067
Rb5 0.00128 -0.00001 0.00164
Rb6 0.00127 -0.00143 -0.00167
Rb7 -0.00235 -0.00122 -0.00011
Rb8 -0.00096 -0.00012 -0.00028
Rb9 -0.00104 0.00026 -0.00006
Rb10 -0.00137 0.00097 -0.00082
Rb11 -0.00107 -0.00115 0.00007
Rb12 0.00487 0.00726 -0.00056
Sr1 0.00042 -0.00153 -0.00059
Sr2 -0.00071 -0.00281 0.00048
Sr3 0.00118 -0.00098 0.00082
Sr4 -0.00164 0.00148 -0.00025
Cd1 0.00111 -0.00224 0.00060
Cd2 0.00231 0.00105 0.00454
Cd3 0.00031 -0.00064 -0.00081
Cd4 0.00028 0.00179 0.00049

Cl15 moved by -0.00647 -0.01353 0.00000
Cl1 -0.00038 0.00014 0.00015
Cl2 0.00009 0.00012 0.00044
Cl3 0.00008 -0.00053 -0.00050
Cl4 -0.00025 -0.00079 0.00028
Cl5 -0.00095 0.00056 0.00011
Cl6 0.00026 -0.00133 0.00046
Cl7 0.00068 0.00023 -0.00020
Cl8 0.00001 0.00038 0.00015
Cl9 0.00013 -0.00033 0.00018
Cl10 0.00023 -0.00204 0.00250
Cl11 -0.00074 0.00029 -0.00074
Cl12 0.00149 -0.00140 -0.00235
Cl13 -0.00197 0.00095 0.00160
Cl14 0.00101 -0.00014 -0.00019
Cl15 0.01195 0.02047 0.00198
Cl16 0.00023 0.00065 -0.00014
Cl17 0.00112 -0.00134 0.00031
Cl18 -0.00321 0.00143 -0.00181
Cl19 0.00066 -0.00187 -0.00051
Cl20 0.00010 -0.00287 0.00344
Cl21 -0.00009 -0.00326 -0.00437
Cl22 0.00060 0.00051 -0.00036
Cl23 0.00050 0.00007 -0.00114
Cl24 -0.00065 -0.00098 -0.00019
Cl25 -0.00061 -0.00059 0.00088
Cl26 0.00043 -0.00083 0.00064
Cl27 0.00002 -0.00043 0.00075
Cl28 -0.00020 -0.00026 0.00095
Cl29 0.00028 0.00036 -0.00044
Cl30 -0.00177 -0.00008 -0.00047
Cl31 -0.00036 0.00082 -0.00108
Cl32 -0.00004 -0.00054 -0.00018
Cl33 -0.00133 0.00002 0.00004
Cl34 -0.00032 -0.00010 -0.00072
Cl35 -0.00112 0.00039 0.00017
Cl36 -0.00098 0.00154 0.00209
Ca1 -0.00113 0.00069 0.00079
Ca2 0.00038 -0.00015 -0.00013
Ca3 -0.00253 -0.00314 0.00345
Ca4 0.00166 -0.00088 0.00041
Rb1 0.00040 -0.00352 0.00045
Rb2 -0.00061 0.00099 -0.00008
Rb3 0.00033 -0.00087 -0.00123
Rb4 -0.00022 -0.00034 0.00091
Rb5 0.00093 -0.00016 0.00133
Rb6 -0.00080 -0.00138 -0.00162
Rb7 0.00170 0.00169 -0.00002
Rb8 -0.00042 0.00003 0.00021
Rb9 -0.00057 0.00043 -0.00053
Rb10 -0.00100 0.00107 -0.00028
Rb11 -0.00068 -0.00100 -0.00062
Rb12 -0.00416 -0.00598 -0.00046
Sr1 -0.00004 0.00123 -0.00033
Sr2 -0.00019 0.00099 0.00056
Sr3 0.00114 -0.00119 0.00078
Sr4 0.00079 0.00072 -0.00078
Cd1 0.00068 0.00077 0.00049
Cd2 -0.00155 -0.00371 -0.00397
Cd3 0.00084 0.00261 -0.00089
Cd4 0.00015 0.00196 -0.00017

Cl15 moved by 0.00473 0.00002 0.01423
Cl1 -0.00038 0.00022 0.00100
Cl2 0.00038 -0.00024 -0.00004
Cl3 0.00017 0.00038 -0.00077
Cl4 -0.00025 -0.00093 0.00154
Cl5 -0.00098 0.00058 0.00077
Cl6 -0.00006 -0.00108 0.00041
Cl7 0.00054 0.00064 -0.00237
Cl8 -0.00045 0.00066 0.00001
Cl9 0.00009 0.00012 0.00133
Cl10 -0.00012 -0.00829 0.00255
Cl11 -0.00075 0.00050 0.00016
Cl12 -0.00068 0.00573 0.00257
Cl13 -0.00342 0.00009 -0.00031
Cl14 0.00074 -0.00019 0.00099
Cl15 -0.00929 -0.00069 -0.08418
Cl16 0.00000 0.00021 0.00088
Cl17 0.00029 -0.00161 0.00536
Cl18 0.01332 0.00049 0.00170
Cl19 0.00063 -0.00209 0.00034
Cl20 -0.00050 -0.00538 0.00211
Cl21 0.00148 0.01138 0.00363
Cl22 0.00061 0.00105 0.00090
Cl23 0.00046 0.00014 -0.00049
Cl24 -0.00046 -0.00009 -0.00113
Cl25 -0.00049 -0.00003 -0.00128
Cl26 0.00087 0.00002 0.00046
Cl27 0.00008 -0.00039 0.00179
Cl28 0.00030 -0.00046 0.00020
Cl29 0.00031 0.00032 0.00033
Cl30 -0.00128 0.00074 -0.00051
Cl31 0.00482 0.00003 0.00435
Cl32 0.00021 -0.00059 0.00105
Cl33 0.00204 -0.00074 -0.00274
Cl34 -0.00023 -0.00018 0.00091
Cl35 -0.00089 0.00033 0.00139
Cl36 -0.00887 0.00072 0.00670
Ca1 -0.00119 0.00075 -0.00240
Ca2 0.00055 -0.00044 -0.00203
Ca3 -0.00373 -0.00023 0.02442
Ca4 -0.00103 -0.00068 0.00084
Rb1 -0.00034 -0.00062 0.00279
Rb2 -0.00004 0.00048 -0.00150
Rb3 0.00029 -0.00003 -0.00224
Rb4 0.00038 -0.00066 -0.00011
Rb5 0.00074 0.00023 0.00042
Rb6 0.00011 -0.00103 0.00073
Rb7 -0.00034 -0.00005 0.00260
Rb8 -0.00108 -0.00034 -0.00105
Rb9 -0.00038 0.00075 -0.00109
Rb10 -0.00154 0.00032 -0.00166
Rb11 -0.00055 -0.00044 -0.00146
Rb12 0.00084 0.00089 0.00217
Sr1 0.00026 -0.00171 0.00054
Sr2 -0.00036 -0.00291 0.00169
Sr3 0.00103 -0.00107 -0.00189
Sr4 -0.00062 0.00103 0.00100
Cd1 0.00090 0.00185 0.00150
Cd2 0.00726 -0.00210 0.02909
Cd3 0.00050 0.00270 -0.00014
Cd4 0.00013 0.00203 -0.00180

Cl15 moved by -0.00473 -0.00002 -0.01423
Cl1 -0.00039 0.00008 -0.00062
Cl2 -0.00010 0.00067 0.00069
Cl3 0.00004 -0.00119 -0.00003
Cl4 -0.00020 -0.00014 -0.00175
Cl5 -0.00091 0.00065 -0.00061
Cl6 -0.00056 -0.00077 0.00051
Cl7 0.00014 0.00124 0.00220
Cl8 -0.00049 0.00084 0.00017
Cl9 0.00021 -0.00036 -0.00055
Cl10 -0.00124 0.01038 -0.00290
Cl11 -0.00073 0.00004 -0.00158
Cl12 0.00161 -0.00488 -0.00141
Cl13 0.00354 -0.00012 0.00125
Cl14 0.00130 -0.00021 -0.00159
Cl15 0.01105 0.00115 0.08653
Cl16 0.00023 0.00036 -0.00102
Cl17 0.00205 -0.00143 -0.00560
Cl18 -0.01312 -0.00007 -0.00209
Cl19 0.00068 -0.00156 -0.00150
Cl20 0.00126 0.00504 -0.00095
Cl21 -0.00044 -0.00870 -0.00345
Cl22 0.00071 0.00054 -0.00121
Cl23 0.00051 0.00009 -0.00185
Cl24 0.00003 -0.00017 0.00033
Cl25 -0.00054 0.00027 0.00300
Cl26 0.00106 -0.00004 0.00148
Cl27 0.00008 0.00009 -0.00091
Cl28 0.00010 0.00032 0.00121
Cl29 0.00023 0.00042 -0.00133
Cl30 -0.00170 -0.00070 -0.00004
Cl31 -0.00514 -0.00001 -0.00470
Cl32 -0.00032 -0.00061 -0.00134
Cl33 -0.00108 -0.00066 0.00307
Cl34 -0.00020 -0.00017 -0.00235
Cl35 -0.00110 0.00030 -0.00118
Cl36 0.00861 0.00019 -0.00544
Ca1 -0.00103 0.00082 0.00426
Ca2 0.00033 -0.00005 0.00138
Ca3 0.00253 0.00050 -0.02306
Ca4 0.00214 -0.00044 -0.00087
Rb1 -0.00135 0.00003 -0.00231
Rb2 -0.00072 0.00168 0.00105
Rb3 0.00083 -0.00155 0.00028
Rb4 -0.00048 0.00011 0.00170
Rb5 0.00146 -0.00040 0.00255
Rb6 0.00035 -0.00179 -0.00402
Rb7 -0.00034 0.00051 -0.00273
Rb8 -0.00031 0.00026 0.00098
Rb9 -0.00122 -0.00005 0.00051
Rb10 -0.00084 0.00172 0.00056
Rb11 -0.00121 -0.00172 0.00091
Rb12 -0.00051 -0.00012 -0.00320
Sr1 0.00011 0.00142 -0.00146
Sr2 -0.00053 0.00109 -0.00067
Sr3 0.00128 -0.00110 0.00348
Sr4 -0.00021 0.00116 -0.00205
Cd1 0.00088 -0.00333 -0.00043
Cd2 -0.00733 -0.00054 -0.03185
Cd3 0.00066 -0.00073 -0.00155
Cd4 0.00031 0.00172 0.00213

Cl16 moved by 0.01500 0.00000 0.00000
Cl1 -0.00094 -0.00050 -0.00017
Cl2 0.00014 0.00019 0.00032
Cl3 0.00053 -0.00039 -0.00058
Cl4 -0.00010 -0.00013 -0.00026
Cl5 -0.00094 0.00070 0.00013
Cl6 -0.00041 -0.00126 0.00019
Cl7 0.00030 0.00104 0.00003
Cl8 -0.00048 0.00077 0.00012
Cl9 0.00017 -0.00018 0.00045
Cl10 -0.00137 0.00326 0.00073
Cl11 -0.00033 0.00018 -0.00052
Cl12 0.00046 0.00041 0.00062
Cl13 0.00007 -0.00001 0.00033
Cl14 0.00425 -0.00026 -0.00213
Cl15 -0.00014 0.00023 0.00049
Cl16 -0.02554 0.00243 -0.00229
Cl17 0.00141 -0.00152 -0.00010
Cl18 0.00144 0.00025 -0.00366
Cl19 0.00101 -0.00171 -0.00041
Cl20 0.00038 -0.00016 0.00063
Cl21 -0.00020 -0.00063 0.00114
Cl22 0.00063 0.00093 -0.00023
Cl23 0.00041 -0.00022 -0.00098
Cl24 -0.00015 -0.00002 -0.00045
Cl25 -0.00050 0.00004 0.00091
Cl26 0.00097 0.00002 0.00099
Cl27 0.00007 -0.00011 0.00051
Cl28 0.00069 -0.00013 0.00051
Cl29 -0.00026 0.00097 -0.00080
Cl30 -0.00149 0.00006 -0.00027
Cl31 -0.00023 0.00001 -0.00011
Cl32 0.00005 -0.00058 0.00113
Cl33 0.00078 -0.00070 0.00026
Cl34 0.00572 -0.00008 -0.00034
Cl35 -0.00081 0.00032 -0.00060
Cl36 0.00840 0.00025 0.00409
Ca1 -0.00336 0.00078 -0.00019
Ca2 0.00036 0.00011 -0.00048
Ca3 -0.00026 0.00016 -0.00040
Ca4 0.00061 -0.00057 0.00009
Rb1 -0.00092 -0.00014 0.00005
Rb2 -0.00143 0.00237 -0.00008
Rb3 0.00059 -0.00093 -0.00114
Rb4 -0.00013 -0.00040 0.00087
Rb5 0.00426 -0.00319 0.00184
Rb6 0.00032 -0.00119 -0.00153
Rb7 -0.00023 0.00003 0.00003
Rb8 0.00104 0.00104 0.00016
Rb9 -0.00089 0.00048 -0.00024
Rb10 -0.00110 0.00114 -0.00070
Rb11 -0.00197 -0.00262 -0.00018
Rb12 0.00009 0.00022 -0.00072
Sr1 0.00018 -0.00013 -0.00055
Sr2 -0.00051 -0.00045 0.00076
Sr3 0.00570 -0.00112 -0.00978
Sr4 -0.00336 0.00109 0.00045
Cd1 0.00099 -0.00140 0.00083
Cd2 0.00518 -0.00117 0.01211
Cd3 0.00058 0.00097 -0.00093
Cd4 0.00029 0.00151 0.00003

Cl16 moved by -0.01500 0.00000 0.00000
Cl1 0.00017 0.00081 0.00056
Cl2 0.00013 0.00024 0.00033
Cl3 -0.00031 -0.00043 -0.00021
Cl4 -0.00035 -0.00095 0.00004
Cl5 -0.00096 0.00053 0.00003
Cl6 -0.00021 -0.00059 0.00073
Cl7 0.00039 0.00084 -0.00021
Cl8 -0.00047 0.00073 0.00005
Cl9 0.00014 -0.00005 0.00033
Cl10 0.00000 -0.00136 -0.00107
Cl11 -0.00115 0.00037 -0.00092
Cl12 0.00048 0.00040 0.00054
Cl13 0.00003 -0.00001 0.00065
Cl14 -0.00215 -0.00014 0.00148
Cl15 0.00047 0.00020 0.00052
Cl16 0.02617 -0.00192 0.00191
Cl17 0.00094 -0.00152 -0.00021
Cl18 -0.00094 0.00018 0.00332
Cl19 0.00031 -0.00194 -0.00075
Cl20 0.00040 -0.00014 0.00055
Cl21 0.00124 0.00353 -0.00092
Cl22 0.00069 0.00066 -0.00008
Cl23 0.00056 0.00044 -0.00137
Cl24 -0.00029 -0.00025 -0.00037
Cl25 -0.00053 0.00020 0.00082
Cl26 0.00096 -0.00003 0.00095
Cl27 0.00009 -0.00019 0.00037
Cl28 -0.00028 -0.00001 0.00089
Cl29 0.00080 -0.00024 -0.00020
Cl30 -0.00148 -0.00002 -0.00028
Cl31 -0.00017 0.00001 -0.00035
Cl32 -0.00016 -0.00062 -0.00144
Cl33 0.00021 -0.00071 0.00008
Cl34 -0.00635 -0.00027 -0.00113
Cl35 -0.00118 0.00030 0.00084
Cl36 -0.00868 0.00066 -0.00263
Ca1 0.00113 0.00079 0.00208
Ca2 0.00051 -0.00062 -0.00017
Ca3 -0.00035 0.00016 -0.00012
Ca4 0.00053 -0.00055 -0.00016
Rb1 -0.00078 -0.00042 0.00043
Rb2 0.00067 -0.00020 -0.00037
Rb3 0.00053 -0.00066 -0.00082
Rb4 0.00003 -0.00014 0.00072
Rb5 -0.00212 0.00317 0.00112
Rb6 0.00016 -0.00163 -0.00176
Rb7 -0.00043 0.00045 -0.00016
Rb8 -0.00247 -0.00122 -0.00024
Rb9 -0.00072 0.00021 -0.00035
Rb10 -0.00127 0.00090 -0.00040
Rb11 0.00023 0.00045 -0.00038
Rb12 0.00024 0.00053 -0.00030
Sr1 0.00020 -0.00016 -0.00037
Sr2 -0.00038 -0.00139 0.00027
Sr3 -0.00353 -0.00105 0.01142
Sr4 0.00251 0.00110 -0.00150
Cd1 0.00079 -0.00005 0.00025
Cd2 -0.00467 -0.00154 -0.01160
Cd3 0.00057 0.00100 -0.00077
Cd4 0.00014 0.00224 0.00030

Cl16 moved by 0.00647 0.01353 0.00000
Cl1 -0.00120 0.00152 0.00221
Cl2 0.00015 0.00023 0.00036
Cl3 0.00046 -0.00020 -0.00065
Cl4 0.00022 0.00051 -0.00030
Cl5 -0.00049 0.00102 0.00014
Cl6 -0.00083 -0.00032 0.00056
Cl7 0.00024 0.00132 0.00038
Cl8 -0.00048 0.00081 0.00010
Cl9 0.00010 0.00008 0.00062
Cl10 0.00003 0.00628 0.00372
Cl11 -0.00073 0.00030 -0.00078
Cl12 0.00047 0.00037 0.00065
Cl13 0.00006 -0.00007 0.00042
Cl14 0.00237 -0.00095 -0.00108
Cl15 0.00001 -0.00014 0.00043
Cl16 -0.00883 -0.01594 -0.00159
Cl17 0.00128 -0.00159 -0.00012
Cl18 0.00075 -0.00100 -0.00173
Cl19 0.00096 -0.00163 -0.00036
Cl20 0.00039 -0.00012 0.00055
Cl21 -0.00080 0.00442 -0.00324
Cl22 0.00050 0.00165 -0.00015
Cl23 0.00009 0.00061 -0.00131
Cl24 0.00046 0.00042 -0.00042
Cl25 -0.00057 0.00033 0.00066
Cl26 0.00100 0.00006 0.00098
Cl27 0.00005 0.00008 0.00022
Cl28 0.00027 0.00006 0.00078
Cl29 0.00046 0.00207 -0.00257
Cl30 -0.00148 0.00003 -0.00031
Cl31 -0.00022 -0.00004 -0.00017
Cl32 0.00006 -0.00118 0.00047
Cl33 0.00062 -0.00078 0.00020
Cl34 0.00251 -0.00103 -0.00055
Cl35 -0.00093 0.00023 -0.00009
Cl36 0.00341 -0.00086 0.00208
Ca1 -0.00211 0.00110 0.00042
Ca2 0.00065 -0.00148 -0.00048
Ca3 -0.00029 0.00026 -0.00031
Ca4 0.00058 -0.00047 -0.00001
Rb1 -0.00061 -0.00024 0.00037
Rb2 0.00049 0.00093 -0.00017
Rb3 0.00043 -0.00088 -0.00123
Rb4 -0.00023 -0.00031 0.00098
Rb5 -0.00075 0.00406 0.00126
Rb6 0.00050 -0.00126 -0.00186
Rb7 -0.00052 0.00013 0.00025
Rb8 0.00095 0.00289 0.00026
Rb9 -0.00065 0.00038 -0.00044
Rb10 -0.00099 0.00111 -0.00041
Rb11 -0.00291 -0.00244 -0.00021
Rb12 -0.00010 0.00037 -0.00084
Sr1 0.00012 -0.00024 -0.00076
Sr2 -0.00024 -0.00240 0.00069
Sr3 0.00313 0.00108 -0.00362
Sr4 -0.00171 0.00147 -0.00004
Cd1 0.00075 -0.00288 0.00073
Cd2 0.00260 0.00104 0.00578
Cd3 0.00051 0.00090 -0.00067
Cd4 0.00003 0.00041 0.00019

Cl16 moved by -0.00647 -0.01353 0.00000
Cl1 0.00045 -0.00123 -0.00186
Cl2 0.00012 0.00020 0.00029
Cl3 -0.00025 -0.00060 -0.00015
Cl4 -0.00068 -0.00159 0.00009
Cl5 -0.00141 0.00020 0.00002
Cl6 0.00021 -0.00152 0.00037
Cl7 0.00044 0.00056 -0.00055
Cl8 -0.00047 0.00069 0.00007
Cl9 0.00021 -0.00032 0.00016
Cl10 -0.00138 -0.00429 -0.00396
Cl11 -0.00076 0.00023 -0.00065
Cl12 0.00047 0.00044 0.00052
Cl13 0.00004 0.00005 0.00055
Cl14 -0.00032 0.00055 0.00048
Cl15 0.00031 0.00057 0.00058
Cl16 0.00954 0.01684 0.00131
Cl17 0.00107 -0.00145 -0.00019
Cl18 -0.00024 0.00144 0.00133
Cl19 0.00035 -0.00201 -0.00080
Cl20 0.00039 -0.00018 0.00062
Cl21 0.00187 -0.00155 0.00351
Cl22 0.00083 -0.00006 -0.00016
Cl23 0.00088 -0.00039 -0.00104
Cl24 -0.00089 -0.00069 -0.00039
Cl25 -0.00046 -0.00010 0.00107
Cl26 0.00094 -0.00008 0.00096
Cl27 0.00010 -0.00038 0.00066
Cl28 0.00014 -0.00020 0.00062
Cl29 0.00008 -0.00131 0.00154
Cl30 -0.00149 0.00000 -0.00024
Cl31 -0.00019 0.00006 -0.00029
Cl32 -0.00017 -0.00001 -0.00077
Cl33 0.00037 -0.00063 0.00013
Cl34 -0.00297 0.00070 -0.00090
Cl35 -0.00105 0.00039 0.00033
Cl36 -0.00387 0.00175 -0.00073
Ca1 -0.00011 0.00047 0.00145
Ca2 0.00022 0.00099 -0.00016
Ca3 -0.00032 0.00006 -0.00021
Ca4 0.00056 -0.00065 -0.00005
Rb1 -0.00109 -0.00033 0.00012
Rb2 -0.00125 0.00122 -0.00028
Rb3 0.00069 -0.00071 -0.00073
Rb4 0.00013 -0.00023 0.00061
Rb5 0.00284 -0.00413 0.00170
Rb6 -0.00002 -0.00157 -0.00143
Rb7 -0.00013 0.00034 -0.00038
Rb8 -0.00257 -0.00332 -0.00035
Rb9 -0.00096 0.00031 -0.00015
Rb10 -0.00138 0.00093 -0.00069
Rb11 0.00115 0.00029 -0.00035
Rb12 0.00042 0.00039 -0.00018
Sr1 0.00025 -0.00005 -0.00016
Sr2 -0.00066 0.00058 0.00034
Sr3 -0.00090 -0.00330 0.00541
Sr4 0.00087 0.00072 -0.00099
Cd1 0.00103 0.00141 0.00034
Cd2 -0.00201 -0.00384 -0.00551
Cd3 0.00064 0.00107 -0.00103
Cd4 0.00040 0.00334 0.00014

Cl16 moved by 0.00473 0.00002 0.01423
Cl1 -0.00121 0.00421 0.00119
Cl2 0.00015 0.00046 0.00122
Cl3 0.00021 -0.00116 -0.00100
Cl4 -0.00014 -0.00028 -0.00271
Cl5 -0.00094 0.00059 -0.00003
Cl6 -0.00053 -0.00103 -0.00037
Cl7 0.00022 0.00141 0.00131
Cl8 -0.00050 0.00076 0.00074
Cl9 0.00019 0.00007 0.00136
Cl10 0.00025 0.01146 0.00240
Cl11 -0.00051 -0.00021 -0.00089
Cl12 0.00050 0.00046 0.00140
Cl13 -0.00024 0.00000 0.00178
Cl14 -0.00159 -0.00020 -0.00123
Cl15 0.00006 0.00025 0.00141
Cl16 -0.01092 0.00038 -0.09418
Cl17 0.00127 -0.00149 0.00114
Cl18 -0.00939 -0.00002 0.00666
Cl19 0.00086 -0.00107 -0.00083
Cl20 0.00043 -0.00025 0.00143
Cl21 0.00155 -0.00825 0.00367
Cl22 0.00065 0.00091 -0.00199
Cl23 0.00044 -0.00006 -0.00157
Cl24 0.00010 0.00009 -0.00053
Cl25 -0.00057 -0.00015 0.00201
Cl26 0.00106 -0.00005 0.00165
Cl27 0.00008 -0.00035 0.00168
Cl28 0.00030 0.00028 0.00022
Cl29 -0.00040 -0.00391 0.00049
Cl30 -0.00151 -0.00024 0.00059
Cl31 0.00010 0.00003 0.00088
Cl32 0.00339 -0.00052 0.00258
Cl33 0.00040 -0.00065 0.00176
Cl34 0.00245 -0.00011 -0.00365
Cl35 -0.00201 0.00025 0.00618
Cl36 0.01262 0.00015 0.00218
Ca1 -0.00256 0.00068 0.00133
Ca2 0.00031 -0.00169 0.00033
Ca3 -0.00038 0.00021 -0.00284
Ca4 0.00031 -0.00059 -0.00340
Rb1 -0.00125 0.00000 -0.00077
Rb2 -0.00041 0.00129 0.00209
Rb3 0.00022 -0.00143 -0.00205
Rb4 0.00036 0.00016 -0.00003
Rb5 0.00191 -0.00061 0.00416
Rb6 0.00056 -0.00208 -0.00282
Rb7 0.00001 0.00089 -0.00142
Rb8 -0.00055 -0.00028 0.00247
Rb9 -0.00036 -0.00006 -0.00109
Rb10 -0.00148 0.00165 -0.00164
Rb11 -0.00099 -0.00138 0.00203
Rb12 -0.00024 0.00005 -0.00157
Sr1 0.00007 -0.00028 -0.00224
Sr2 -0.00049 0.00107 0.00159
Sr3 -0.00432 -0.00075 0.02929
Sr4 -0.00061 0.00121 0.00157
Cd1 0.00107 -0.00349 0.00198
Cd2 0.01104 -0.00094 0.03764
Cd3 0.00062 0.00117 -0.00264
Cd4 0.00030 0.00349 0.00107

Cl16 moved by -0.00473 -0.00002 -0.01423
Cl1 0.00045 -0.00393 -0.00080
Cl2 0.00012 -0.00003 -0.00057
Cl3 0.00000 0.00034 0.00019
Cl4 -0.00030 -0.00078 0.00249
Cl5 -0.00095 0.00063 0.00020
Cl6 -0.00010 -0.00082 0.00129
Cl7 0.00046 0.00048 -0.00148
Cl8 -0.00044 0.00073 -0.00056
Cl9 0.00012 -0.00031 -0.00057
Cl10 -0.00160 -0.00936 -0.00270
Cl11 -0.00098 0.00075 -0.00053
Cl12 0.00044 0.00035 -0.00024
Cl13 0.00034 -0.00002 -0.00080
Cl14 0.00363 -0.00020 0.00066
Cl15 0.00025 0.00018 -0.00047
Cl16 0.00942 0.00017 0.09224
Cl17 0.00107 -0.00155 -0.00144
Cl18 0.00967 0.00044 -0.00692
Cl19 0.00046 -0.00258 -0.00032
Cl20 0.00035 -0.00005 -0.00026
Cl21 -0.00049 0.01094 -0.00340
Cl22 0.00066 0.00068 0.00168
Cl23 0.00052 0.00028 -0.00078
Cl24 -0.00053 -0.00036 -0.00029
Cl25 -0.00047 0.00038 -0.00029
Cl26 0.00087 0.00004 0.00029
Cl27 0.00008 0.00005 -0.00079
Cl28 0.00011 -0.00042 0.00117
Cl29 0.00094 0.00468 -0.00148
Cl30 -0.00146 0.00028 -0.00114
Cl31 -0.00052 -0.00001 -0.00135
Cl32 -0.00355 -0.00068 -0.00292
Cl33 0.00058 -0.00075 -0.00143
Cl34 -0.00286 -0.00024 0.00222
Cl35 0.00004 0.00038 -0.00604
Cl36 -0.01281 0.00075 -0.00081
Ca1 0.00036 0.00089 0.00052
Ca2 0.00057 0.00120 -0.00099
Ca3 -0.00023 0.00011 0.00232
Ca4 0.00084 -0.00053 0.00336
Rb1 -0.00045 -0.00057 0.00126
Rb2 -0.00034 0.00086 -0.00254
Rb3 0.00091 -0.00016 0.00008
Rb4 -0.00046 -0.00070 0.00162
Rb5 0.00029 0.00046 -0.00118
Rb6 -0.00008 -0.00075 -0.00047
Rb7 -0.00067 -0.00041 0.00130
Rb8 -0.00085 0.00017 -0.00254
Rb9 -0.00125 0.00076 0.00050
Rb10 -0.00090 0.00038 0.00054
Rb11 -0.00075 -0.00077 -0.00258
Rb12 0.00056 0.00071 0.00055
Sr1 0.00031 -0.00001 0.00132
Sr2 -0.00041 -0.00289 -0.00054
Sr3 0.00730 -0.00143 -0.02957
Sr4 -0.00024 0.00098 -0.00258
Cd1 0.00072 0.00200 -0.00089
Cd2 -0.00940 -0.00172 -0.03373
Cd3 0.00053 0.00079 0.00093
Cd4 0.00014 0.00026 -0.00075

Cl17 moved by 0.01500 0.00000 0.00000
Cl1 0.00005 0.00021 -0.00001
Cl2 0.00061 0.00030 0.00055
Cl3 0.00010 -0.00046 -0.00038
Cl4 -0.00021 -0.00060 -0.00012
Cl5 -0.00091 0.00028 -0.00003
Cl6 -0.00032 -0.00090 0.00045
Cl7 0.00034 0.00097 -0.00005
Cl8 -0.00043 0.00037 0.00021
Cl9 0.00038 0.00038 0.00037
Cl10 -0.00069 0.00104 -0.00019
Cl11 -0.00144 0.00112 -0.00033
Cl12 -0.00023 0.00132 0.00009
Cl13 0.00077 -0.00011 0.00309
Cl14 0.00144 -0.00029 -0.00244
Cl15 0.00021 0.00025 -0.00044
Cl16 0.00034 0.00029 -0.00008
Cl17 -0.02348 -0.00446 -0.00195
Cl18 0.00016 0.00021 -0.00003
Cl19 -0.00005 -0.00271 -0.00007
Cl20 -0.00036 -0.00116 0.00000
Cl21 0.00052 0.00137 0.00009
Cl22 0.00066 0.00084 -0.00019
Cl23 0.00042 0.00017 -0.00124
Cl24 -0.00021 -0.00011 -0.00040
Cl25 -0.00050 0.00003 0.00087
Cl26 0.00091 0.00004 0.00103
Cl27 -0.00007 -0.00004 0.00044
Cl28 0.00020 -0.00003 0.00073
Cl29 0.00065 0.00032 -0.00068
Cl30 -0.00107 -0.00010 -0.00008
Cl31 0.00431 0.00016 -0.00272
Cl32 0.00531 -0.00039 0.00315
Cl33 0.00084 -0.00070 0.00016
Cl34 -0.00012 -0.00018 0.00015
Cl35 0.00410 0.00012 0.00029
Cl36 -0.00015 0.00046 0.00049
Ca1 0.00475 0.00108 0.01098
Ca2 0.00040 -0.00060 -0.00008
Ca3 0.00528 0.00019 -0.00951
Ca4 -0.00218 -0.00056 -0.00112
Rb1 -0.00095 -0.00011 0.00037
Rb2 -0.00029 0.00091 -0.00006
Rb3 -0.00025 0.00102 -0.00098
Rb4 0.00154 -0.00095 0.00074
Rb5 0.00102 -0.00027 0.00137
Rb6 0.00033 -0.00123 -0.00181
Rb7 -0.00021 0.00006 -0.00024
Rb8 -0.00078 0.00014 -0.00015
Rb9 0.00229 0.00322 -0.00033
Rb10 -0.00223 -0.00034 -0.00053
Rb11 -0.00083 -0.00091 -0.00013
Rb12 0.00008 0.00022 -0.00039
Sr1 0.00015 -0.00053 -0.00070
Sr2 -0.00045 -0.00090 0.00052
Sr3 -0.00151 -0.00106 0.00173
Sr4 -0.00035 0.00110 -0.00073
Cd1 0.00089 -0.00074 0.00054
Cd2 0.00042 -0.00136 0.00045
Cd3 0.00056 0.00144 -0.00103
Cd4 0.00021 0.00228 0.00034

Cl17 moved by -0.01500 0.00000 0.00000
Cl1 -0.00082 0.00009 0.00039
Cl2 -0.00034 0.00012 0.00010
Cl3 0.00012 -0.00035 -0.00042
Cl4 -0.00023 -0.00046 -0.00009
Cl5 -0.00099 0.00095 0.00019
Cl6 -0.00031 -0.00095 0.00047
Cl7 0.00035 0.00091 -0.00012
Cl8 -0.00051 0.00113 -0.00003
Cl9 -0.00008 -0.00062 0.00041
Cl10 -0.00067 0.00090 -0.00013
Cl11 -0.00005 -0.00060 -0.00111
Cl12 0.00116 -0.00053 0.00108
Cl13 -0.00068 0.00009 -0.00215
Cl14 0.00062 -0.00010 0.00186
Cl15 0.00011 0.00018 0.00147
Cl16 -0.00013 0.00028 -0.00013
Cl17 0.02621 0.00151 0.00162
Cl18 0.00030 0.00021 -0.00034
Cl19 0.00136 -0.00092 -0.00110
Cl20 0.00113 0.00088 0.00118
Cl21 0.00054 0.00150 0.00014
Cl22 0.00066 0.00075 -0.00013
Cl23 0.00054 0.00005 -0.00110
Cl24 -0.00022 -0.00015 -0.00042
Cl25 -0.00053 0.00021 0.00085
Cl26 0.00102 -0.00006 0.00091
Cl27 0.00023 -0.00026 0.00045
Cl28 0.00021 -0.00011 0.00067
Cl29 -0.00012 0.00043 -0.00032
Cl30 -0.00190 0.00014 -0.00047
Cl31 -0.00463 -0.00014 0.00219
Cl32 -0.00531 -0.00081 -0.00336
Cl33 0.00014 -0.00071 0.00017
Cl34 -0.00032 -0.00017 -0.00162
Cl35 -0.00625 0.00051 -0.00008
Cl36 -0.00028 0.00046 0.00086
Ca1 -0.00711 0.00050 -0.00911
Ca2 0.00048 0.00012 -0.00057
Ca3 -0.00601 0.00013 0.00899
Ca4 0.00331 -0.00056 0.00108
Rb1 -0.00075 -0.00046 0.00012
Rb2 -0.00048 0.00124 -0.00039
Rb3 0.00140 -0.00262 -0.00098
Rb4 -0.00170 0.00050 0.00085
Rb5 0.00119 0.00009 0.00160
Rb6 0.00015 -0.00160 -0.00149
Rb7 -0.00044 0.00042 0.00011
Rb8 -0.00060 -0.00022 0.00007
Rb9 -0.00399 -0.00270 -0.00025
Rb10 -0.00014 0.00238 -0.00057
Rb11 -0.00093 -0.00125 -0.00042
Rb12 0.00024 0.00054 -0.00062
Sr1 0.00023 0.00025 -0.00021
Sr2 -0.00045 -0.00092 0.00052
Sr3 0.00382 -0.00111 -0.00014
Sr4 -0.00049 0.00110 -0.00029
Cd1 0.00089 -0.00073 0.00054
Cd2 0.00026 -0.00135 -0.00004
Cd3 0.00060 0.00051 -0.00066
Cd4 0.00022 0.00146 -0.00002

Cl17 moved by 0.00647 0.01353 0.00000
Cl1 -0.00003 0.00028 -0.00009
Cl2 0.00051 0.00032 0.00061
Cl3 0.00011 -0.00044 -0.00043
Cl4 -0.00028 -0.00029 -0.00042
Cl5 -0.00148 0.00115 0.00015
Cl6 -0.00030 -0.00085 0.00045
Cl7 0.00030 0.00117 -0.00027
Cl8 -0.00097 0.00129 0.00001
Cl9 0.00071 0.00108 0.00034
Cl10 -0.00068 0.00105 -0.00022
Cl11 -0.00033 0.00311 0.00226
Cl12 0.00087 0.00310 -0.00263
Cl13 0.00024 -0.00095 0.00146
Cl14 0.00105 -0.00106 -0.00107
Cl15 0.00020 0.00004 0.00002
Cl16 0.00021 0.00021 -0.00007
Cl17 -0.01195 -0.01933 -0.00189
Cl18 0.00021 0.00015 -0.00012
Cl19 -0.00030 0.00017 -0.00324
Cl20 -0.00064 0.00192 0.00349
Cl21 0.00052 0.00136 0.00015
Cl22 0.00062 0.00109 0.00006
Cl23 0.00099 0.00058 -0.00130
Cl24 -0.00021 -0.00006 -0.00041
Cl25 -0.00060 0.00040 0.00117
Cl26 0.00144 0.00044 0.00111
Cl27 -0.00012 0.00067 0.00043
Cl28 0.00021 -0.00002 0.00076
Cl29 0.00028 0.00054 -0.00044
Cl30 -0.00147 0.00014 -0.00035
Cl31 0.00181 -0.00087 -0.00133
Cl32 0.00245 -0.00163 0.00133
Cl33 0.00064 -0.00078 0.00016
Cl34 -0.00012 -0.00036 -0.00014
Cl35 0.00103 -0.00060 0.00017
Cl36 -0.00019 0.00040 0.00061
Ca1 0.00157 0.00423 0.00611
Ca2 0.00026 -0.00202 -0.00016
Ca3 0.00212 0.00376 -0.00452
Ca4 -0.00055 -0.00022 -0.00045
Rb1 -0.00067 -0.00016 0.00009
Rb2 -0.00054 0.00107 0.00010
Rb3 0.00192 -0.00082 -0.00095
Rb4 -0.00006 0.00149 0.00086
Rb5 0.00085 -0.00021 0.00125
Rb6 0.00051 -0.00137 -0.00147
Rb7 -0.00049 0.00023 -0.00042
Rb8 -0.00052 0.00007 0.00011
Rb9 0.00306 0.00611 -0.00033
Rb10 -0.00305 -0.00036 -0.00052
Rb11 -0.00065 -0.00105 -0.00045
Rb12 -0.00009 0.00028 -0.00026
Sr1 -0.00001 -0.00185 -0.00059
Sr2 -0.00050 -0.00102 0.00027
Sr3 0.00005 -0.00068 0.00117
Sr4 -0.00038 0.00121 -0.00066
Cd1 0.00083 -0.00082 0.00078
Cd2 0.00038 -0.00127 0.00032
Cd3 0.00080 -0.00040 -0.00105
Cd4 0.00042 0.00047 0.00041

Cl17 moved by -0.00647 -0.01353 0.00000
Cl1 -0.00075 0.00003 0.00047
Cl2 -0.00024 0.00012 0.00004
Cl3 0.00011 -0.00036 -0.00037
Cl4 -0.00017 -0.00078 0.00021
Cl5 -0.00042 0.00008 0.00001
Cl6 -0.00033 -0.00099 0.00048
Cl7 0.00039 0.00071 0.00009
Cl8 0.00002 0.00021 0.00017
Cl9 -0.00041 -0.00133 0.00044
Cl10 -0.00068 0.00088 -0.00010
Cl11 -0.00115 -0.00254 -0.00363
Cl12 0.00007 -0.00226 0.00373
Cl13 -0.00013 0.00094 -0.00048
Cl14 0.00101 0.00067 0.00046
Cl15 0.00012 0.00039 0.00102
Cl16 0.00000 0.00035 -0.00015
Cl17 0.01486 0.01684 0.00157
Cl18 0.00026 0.00027 -0.00026
Cl19 0.00163 -0.00382 0.00212
Cl20 0.00144 -0.00224 -0.00235
Cl21 0.00053 0.00151 0.00008
Cl22 0.00070 0.00050 -0.00037
Cl23 -0.00002 -0.00035 -0.00104
Cl24 -0.00023 -0.00020 -0.00041
Cl25 -0.00043 -0.00016 0.00055
Cl26 0.00049 -0.00046 0.00083
Cl27 0.00029 -0.00097 0.00045
Cl28 0.00020 -0.00012 0.00064
Cl29 0.00026 0.00019 -0.00057
Cl30 -0.00151 -0.00011 -0.00020
Cl31 -0.00223 0.00088 0.00086
Cl32 -0.00257 0.00041 -0.00162
Cl33 0.00035 -0.00062 0.00017
Cl34 -0.00032 0.00001 -0.00134
Cl35 -0.00303 0.00123 0.00005
Cl36 -0.00024 0.00051 0.00075
Ca1 -0.00387 -0.00272 -0.00438
Ca2 0.00062 0.00153 -0.00049
Ca3 -0.00280 -0.00349 0.00414
Ca4 0.00169 -0.00091 0.00039
Rb1 -0.00103 -0.00041 0.00040
Rb2 -0.00023 0.00109 -0.00056
Rb3 -0.00079 -0.00079 -0.00101
Rb4 -0.00011 -0.00196 0.00073
Rb5 0.00135 0.00004 0.00172
Rb6 -0.00003 -0.00146 -0.00182
Rb7 -0.00017 0.00024 0.00030
Rb8 -0.00086 -0.00015 -0.00018
Rb9 -0.00505 -0.00590 -0.00026
Rb10 0.00066 0.00240 -0.00058
Rb11 -0.00111 -0.00111 -0.00011
Rb12 0.00041 0.00048 -0.00076
Sr1 0.00039 0.00156 -0.00032
Sr2 -0.00039 -0.00081 0.00077
Sr3 0.00226 -0.00149 0.00043
Sr4 -0.00047 0.00098 -0.00037
Cd1 0.00096 -0.00065 0.00030
Cd2 0.00029 -0.00145 0.00008
Cd3 0.00035 0.00237 -0.00064
Cd4 0.00001 0.00328 -0.00009

Cl17 moved by 0.00473 0.00002 0.01423
Cl1 -0.00031 -0.00020 -0.00014
Cl2 0.00036 0.00065 0.00011
Cl3 0.00009 -0.00061 0.00039
Cl4 -0.00021 -0.00086 0.00113
Cl5 -0.00087 0.00044 -0.00044
Cl6 -0.00033 -0.00095 0.00106
Cl7 0.00028 0.00074 0.00085
Cl8 -0.00053 0.00072 -0.00043
Cl9 0.00026 0.00008 -0.00126
Cl10 -0.00069 0.00064 0.00064
Cl11 -0.00032 0.00546 0.00083
Cl12 -0.00043 -0.00417 0.00218
Cl13 0.00486 -0.00032 0.00506
Cl14 -0.00288 -0.00002 0.00252
Cl15 -0.00049 0.00006 0.00589
Cl16 0.00023 0.00030 0.00117
Cl17 -0.00911 -0.00356 -0.09197
Cl18 0.00067 0.00023 0.00096
Cl19 0.00117 -0.00767 0.00142
Cl20 -0.00062 0.00522 0.00231
Cl21 0.00053 0.00170 0.00094
Cl22 0.00068 0.00107 0.00073
Cl23 0.00045 0.00007 -0.00133
Cl24 -0.00013 -0.00011 0.00020
Cl25 -0.00056 0.00041 0.00193
Cl26 0.00100 0.00011 0.00086
Cl27 0.00003 -0.00014 -0.00184
Cl28 0.00021 0.00015 0.00152
Cl29 0.00033 0.00099 -0.00090
Cl30 -0.00128 -0.00066 -0.00065
Cl31 -0.00348 -0.00005 -0.00088
Cl32 0.00665 -0.00042 0.00109
Cl33 0.00063 -0.00067 0.00148
Cl34 0.00101 -0.00026 0.00528
Cl35 0.00054 0.00025 -0.00248
Cl36 -0.00082 0.00047 0.00184
Ca1 0.00823 0.00213 0.03780
Ca2 0.00041 -0.00199 0.00050
Ca3 -0.00486 -0.00010 0.02589
Ca4 -0.00092 -0.00042 0.00083
Rb1 -0.00043 -0.00061 -0.00051
Rb2 0.00001 0.00164 -0.00128
Rb3 0.00033 -0.00020 0.00166
Rb4 0.00051 -0.00052 0.00345
Rb5 0.00061 -0.00057 0.00063
Rb6 -0.00006 -0.00075 -0.00272
Rb7 -0.00065 -0.00044 -0.00124
Rb8 -0.00119 0.00043 -0.00085
Rb9 0.00015 0.00125 0.00201
Rb10 -0.00151 0.00061 0.00145
Rb11 -0.00050 -0.00159 -0.00124
Rb12 0.00056 0.00072 -0.00133
Sr1 0.00016 0.00117 0.00020
Sr2 -0.00053 -0.00115 -0.00106
Sr3 0.00100 -0.00114 0.00199
Sr4 -0.00012 0.00104 -0.00362
Cd1 0.00093 -0.00047 -0.00106
Cd2 0.00015 -0.00130 -0.00299
Cd3 0.00058 -0.00071 0.00023
Cd4 0.00023 0.00392 0.00117

Cl17 moved by -0.00473 -0.00002 -0.01423
Cl1 -0.00046 0.00050 0.00051
Cl2 -0.00009 -0.00021 0.00055
Cl3 0.00012 -0.00021 -0.00119
Cl4 -0.00024 -0.00021 -0.00135
Cl5 -0.00103 0.00078 0.00060
Cl6 -0.00030 -0.00090 -0.00013
Cl7 0.00040 0.00114 -0.00102
Cl8 -0.00041 0.00077 0.00062
Cl9 0.00005 -0.00031 0.00204
Cl10 -0.00067 0.00130 -0.00096
Cl11 -0.00117 -0.00487 -0.00226
Cl12 0.00138 0.00501 -0.00101
Cl13 -0.00486 0.00030 -0.00420
Cl14 0.00488 -0.00037 -0.00310
Cl15 0.00082 0.00037 -0.00492
Cl16 -0.00002 0.00027 -0.00139
Cl17 0.01000 0.00037 0.09060
Cl18 -0.00021 0.00020 -0.00133
Cl19 0.00014 0.00396 -0.00257
Cl20 0.00141 -0.00556 -0.00113
Cl21 0.00052 0.00116 -0.00071
Cl22 0.00064 0.00052 -0.00105
Cl23 0.00052 0.00015 -0.00102
Cl24 -0.00031 -0.00015 -0.00102
Cl25 -0.00047 -0.00018 -0.00020
Cl26 0.00093 -0.00012 0.00109
Cl27 0.00012 -0.00016 0.00272
Cl28 0.00020 -0.00028 -0.00012
Cl29 0.00021 -0.00025 -0.00012
Cl30 -0.00170 0.00070 0.00011
Cl31 0.00304 0.00007 0.00045
Cl32 -0.00667 -0.00078 -0.00138
Cl33 0.00035 -0.00073 -0.00113
Cl34 -0.00142 -0.00009 -0.00664
Cl35 -0.00249 0.00037 0.00270
Cl36 0.00039 0.00044 -0.00049
Ca1 -0.00972 -0.00043 -0.03294
Ca2 0.00047 0.00148 -0.00114
Ca3 0.00491 0.00045 -0.02839
Ca4 0.00209 -0.00070 -0.00092
Rb1 -0.00128 0.00005 0.00099
Rb2 -0.00077 0.00053 0.00084
Rb3 0.00082 -0.00142 -0.00361
Rb4 -0.00062 0.00001 -0.00185
Rb5 0.00159 0.00039 0.00234
Rb6 0.00054 -0.00208 -0.00058
Rb7 0.00000 0.00092 0.00110
Rb8 -0.00019 -0.00050 0.00078
Rb9 -0.00176 -0.00058 -0.00259
Rb10 -0.00085 0.00144 -0.00254
Rb11 -0.00126 -0.00058 0.00069
Rb12 -0.00023 0.00003 0.00031
Sr1 0.00021 -0.00147 -0.00114
Sr2 -0.00036 -0.00067 0.00209
Sr3 0.00131 -0.00103 -0.00036
Sr4 -0.00071 0.00115 0.00257
Cd1 0.00086 -0.00100 0.00214
Cd2 0.00054 -0.00141 0.00341
Cd3 0.00058 0.00268 -0.00194
Cd4 0.00020 -0.00016 -0.00084

Cl18 moved by 0.01500 0.00000 0.00000
Cl1 -0.00033 -0.00024 -0.00001
Cl2 0.00017 0.00064 -0.00001
Cl3 0.00153 0.00412 0.00029
Cl4 -0.00021 0.00004 -0.00036
Cl5 -0.00092 0.00062 0.00006
Cl6 -0.00028 -0.00081 0.00045
Cl7 0.00024 0.00143 0.00012
Cl8 -0.00047 0.00072 0.00008
Cl9 0.00016 -0.00011 0.00037
Cl10 0.00230 0.01029 -0.00148
Cl11 -0.00070 -0.00002 -0.00052
Cl12 0.00030 0.00089 0.00087
Cl13 -0.00140 0.00001 -0.00001
Cl14 0.00179 -0.00021 -0.00020
Cl15 0.00881 -0.00004 0.01173
Cl16 0.00127 0.00026 -0.01060
Cl17 0.00110 -0.00151 0.00033
Cl18 -0.09823 0.00049 0.00285
Cl19 0.00068 -0.00148 -0.00041
Cl20 0.00024 -0.00065 0.00084
Cl21 0.00464 -0.00885 -0.00115
Cl22 0.00062 0.00032 -0.00018
Cl23 0.00047 0.00012 -0.00116
Cl24 0.00012 0.00026 -0.00028
Cl25 -0.00050 -0.00037 0.00096
Cl26 0.00096 0.00004 0.00094
Cl27 0.00008 -0.00017 0.00042
Cl28 0.00230 -0.00497 0.00126
Cl29 0.00031 0.00074 -0.00069
Cl30 -0.00147 -0.00039 -0.00057
Cl31 0.00074 0.00004 -0.00004
Cl32 -0.00062 -0.00060 -0.00012
Cl33 0.00419 -0.00092 -0.00386
Cl34 -0.00016 -0.00018 0.00330
Cl35 -0.00094 0.00031 -0.00061
Cl36 0.00568 0.00029 0.00131
Ca1 -0.00151 0.00076 -0.00066
Ca2 0.00044 0.00010 -0.00031
Ca3 0.00107 0.00021 -0.00315
Ca4 0.00073 -0.00055 0.00243
Rb1 -0.00240 -0.00017 0.00025
Rb2 -0.00130 0.00089 -0.00033
Rb3 0.00055 -0.00077 -0.00100
Rb4 -0.00003 -0.00025 0.00083
Rb5 0.00246 0.00008 0.00119
Rb6 0.00192 -0.00082 -0.00131
Rb7 0.00138 -0.00059 0.00044
Rb8 0.00064 -0.00030 -0.00039
Rb9 -0.00078 0.00033 -0.00024
Rb10 -0.00121 0.00099 -0.00054
Rb11 -0.00187 -0.00092 -0.00035
Rb12 -0.00138 0.00022 -0.00043
Sr1 0.00016 -0.00062 -0.00044
Sr2 -0.00028 0.00324 0.00048
Sr3 0.00057 -0.00109 0.00264
Sr4 0.02960 0.00231 0.00713
Cd1 0.00117 -0.00565 0.00047
Cd2 0.03676 -0.00044 -0.01000
Cd3 0.00059 0.00147 -0.00084
Cd4 0.00025 0.00153 0.00024

Cl18 moved by -0.01500 0.00000 0.00000
Cl1 -0.00044 0.00054 0.00039
Cl2 0.00011 -0.00022 0.00066
Cl3 -0.00131 -0.00497 -0.00110
Cl4 -0.00023 -0.00111 0.00014
Cl5 -0.00098 0.00061 0.00010
Cl6 -0.00035 -0.00104 0.00047
Cl7 0.00044 0.00044 -0.00028
Cl8 -0.00048 0.00078 0.00010
Cl9 0.00015 -0.00013 0.00041
Cl10 -0.00365 -0.00821 0.00114
Cl11 -0.00079 0.00056 -0.00091
Cl12 0.00064 -0.00008 0.00029
Cl13 0.00149 -0.00003 0.00094
Cl14 0.00026 -0.00019 -0.00040
Cl15 -0.00829 0.00047 -0.01045
Cl16 -0.00110 0.00030 0.01027
Cl17 0.00124 -0.00152 -0.00064
Cl18 0.09772 -0.00001 -0.00136
Cl19 0.00063 -0.00217 -0.00075
Cl20 0.00053 0.00034 0.00033
Cl21 -0.00355 0.01154 0.00136
Cl22 0.00070 0.00128 -0.00014
Cl23 0.00050 0.00010 -0.00118
Cl24 -0.00055 -0.00051 -0.00053
Cl25 -0.00053 0.00060 0.00077
Cl26 0.00097 -0.00005 0.00100
Cl27 0.00008 -0.00013 0.00046
Cl28 -0.00189 0.00488 0.00014
Cl29 0.00022 0.00000 -0.00032
Cl30 -0.00150 0.00043 0.00002
Cl31 -0.00115 -0.00001 -0.00041
Cl32 0.00051 -0.00060 -0.00018
Cl33 -0.00326 -0.00048 0.00425
Cl34 -0.00025 -0.00017 -0.00476
Cl35 -0.00104 0.00031 0.00082
Cl36 -0.00629 0.00063 0.00006
Ca1 -0.00071 0.00081 0.00254
Ca2 0.00044 -0.00059 -0.00033
Ca3 -0.00163 0.00011 0.00260
Ca4 0.00037 -0.00057 -0.00250
Rb1 0.00070 -0.00038 0.00023
Rb2 0.00054 0.00128 -0.00011
Rb3 0.00057 -0.00083 -0.00096
Rb4 -0.00007 -0.00029 0.00076
Rb5 -0.00025 -0.00024 0.00177
Rb6 -0.00144 -0.00200 -0.00200
Rb7 -0.00204 0.00106 -0.00057
Rb8 -0.00203 0.00021 0.00031
Rb9 -0.00083 0.00036 -0.00034
Rb10 -0.00116 0.00105 -0.00056
Rb11 0.00012 -0.00124 -0.00019
Rb12 0.00171 0.00052 -0.00058
Sr1 0.00022 0.00033 -0.00048
Sr2 -0.00061 -0.00507 0.00055
Sr3 0.00175 -0.00108 -0.00103
Sr4 -0.03290 -0.00022 -0.00894
Cd1 0.00062 0.00417 0.00060
Cd2 -0.03265 -0.00220 0.00928
Cd3 0.00057 0.00050 -0.00086
Cd4 0.00018 0.00222 0.00009

Cl18 moved by 0.00647 0.01353 0.00000
Cl1 -0.00039 -0.00003 0.00016
Cl2 0.00034 0.00040 -0.00003
Cl3 0.00250 0.00310 0.00038
Cl4 -0.00015 0.00012 -0.00036
Cl5 -0.00092 0.00067 0.00009
Cl6 -0.00043 -0.00005 0.00042
Cl7 0.00061 0.00189 0.00001
Cl8 -0.00049 0.00089 0.00017
Cl9 0.00018 -0.00005 0.00038
Cl10 0.00377 0.00913 -0.00169
Cl11 -0.00075 0.00013 -0.00067
Cl12 0.00060 0.00057 0.00093
Cl13 -0.00058 -0.00078 0.00027
Cl14 0.00137 -0.00028 -0.00025
Cl15 0.00398 -0.00118 0.00551
Cl16 0.00064 -0.00097 -0.00481
Cl17 0.00114 -0.00158 0.00007
Cl18 -0.04183 -0.01889 -0.00063
Cl19 0.00069 -0.00164 -0.00046
Cl20 0.00011 -0.00035 0.00047
Cl21 -0.00182 0.00138 0.00054
Cl22 0.00059 0.00096 -0.00012
Cl23 0.00047 0.00025 -0.00122
Cl24 0.00032 0.00102 -0.00012
Cl25 -0.00088 0.00059 0.00087
Cl26 0.00091 0.00051 0.00068
Cl27 0.00006 -0.00010 0.00039
Cl28 -0.00127 -0.00061 0.00045
Cl29 0.00032 0.00054 -0.00064
Cl30 -0.00166 -0.00013 -0.00023
Cl31 0.00023 -0.00006 -0.00015
Cl32 -0.00031 -0.00066 -0.00013
Cl33 0.00214 -0.00148 -0.00168
Cl34 -0.00019 -0.00087 0.00114
Cl35 -0.00097 0.00025 -0.00022
Cl36 0.00253 -0.00008 0.00099
Ca1 -0.00129 0.00086 0.00019
Ca2 0.00049 -0.00022 -0.00034
Ca3 0.00031 0.00061 -0.00154
Ca4 0.00066 -0.00017 0.00106
Rb1 -0.00144 -0.00029 0.00058
Rb2 -0.00073 0.00096 -0.00064
Rb3 0.00056 -0.00080 -0.00097
Rb4 -0.00004 -0.00025 0.00074
Rb5 0.00170 -0.00058 0.00273
Rb6 0.00077 0.00480 0.00219
Rb7 0.00044 0.00426 -0.00219
Rb8 -0.00013 -0.00077 -0.00153
Rb9 -0.00079 0.00035 -0.00020
Rb10 -0.00120 0.00099 -0.00055
Rb11 -0.00138 -0.00099 0.00005
Rb12 -0.00059 0.00028 -0.00082
Sr1 -0.00020 -0.00081 -0.00058
Sr2 -0.00008 -0.00175 0.00057
Sr3 0.00089 -0.00097 0.00163
Sr4 0.01365 0.00397 0.00311
Cd1 0.00080 -0.00557 0.00063
Cd2 0.01561 0.00109 -0.00401
Cd3 0.00092 0.00084 -0.00089
Cd4 0.00020 0.00160 0.00026

Cl18 moved by -0.00647 -0.01353 0.00000
Cl1 -0.00038 0.00033 0.00022
Cl2 -0.00007 0.00003 0.00068
Cl3 -0.00234 -0.00396 -0.00119
Cl4 -0.00029 -0.00119 0.00013
Cl5 -0.00098 0.00055 0.00008
Cl6 -0.00021 -0.00179 0.00050
Cl7 0.00007 -0.00001 -0.00018
Cl8 -0.00045 0.00061 0.00001
Cl9 0.00013 -0.00018 0.00040
Cl10 -0.00502 -0.00706 0.00133
Cl11 -0.00074 0.00041 -0.00076
Cl12 0.00034 0.00023 0.00023
Cl13 0.00068 0.00075 0.00069
Cl14 0.00068 -0.00011 -0.00035
Cl15 -0.00365 0.00158 -0.00449
Cl16 -0.00045 0.00152 0.00464
Cl17 0.00120 -0.00146 -0.00037
Cl18 0.04213 0.01926 0.00009
Cl19 0.00062 -0.00200 -0.00070
Cl20 0.00067 0.00005 0.00070
Cl21 0.00288 0.00153 -0.00031
Cl22 0.00073 0.00063 -0.00019
Cl23 0.00049 -0.00002 -0.00113
Cl24 -0.00074 -0.00129 -0.00069
Cl25 -0.00015 -0.00035 0.00085
Cl26 0.00102 -0.00053 0.00127
Cl27 0.00010 -0.00020 0.00050
Cl28 0.00169 0.00046 0.00095
Cl29 0.00022 0.00020 -0.00036
Cl30 -0.00132 0.00016 -0.00032
Cl31 -0.00064 0.00008 -0.00032
Cl32 0.00020 -0.00054 -0.00016
Cl33 -0.00116 0.00008 0.00202
Cl34 -0.00023 0.00052 -0.00258
Cl35 -0.00101 0.00037 0.00044
Cl36 -0.00298 0.00098 0.00036
Ca1 -0.00093 0.00071 0.00167
Ca2 0.00039 -0.00028 -0.00031
Ca3 -0.00091 -0.00029 0.00102
Ca4 0.00047 -0.00095 -0.00112
Rb1 -0.00025 -0.00028 -0.00009
Rb2 -0.00003 0.00119 0.00019
Rb3 0.00056 -0.00079 -0.00099
Rb4 -0.00006 -0.00029 0.00084
Rb5 0.00050 0.00042 0.00024
Rb6 -0.00033 -0.00734 -0.00524
Rb7 -0.00108 -0.00402 0.00226
Rb8 -0.00126 0.00068 0.00147
Rb9 -0.00082 0.00034 -0.00039
Rb10 -0.00117 0.00106 -0.00055
Rb11 -0.00038 -0.00117 -0.00060
Rb12 0.00091 0.00047 -0.00020
Sr1 0.00058 0.00052 -0.00035
Sr2 -0.00081 -0.00008 0.00047
Sr3 0.00143 -0.00120 -0.00004
Sr4 -0.01485 -0.00166 -0.00424
Cd1 0.00098 0.00409 0.00045
Cd2 -0.01444 -0.00402 0.00426
Cd3 0.00023 0.00113 -0.00082
Cd4 0.00024 0.00215 0.00007

Cl18 moved by 0.00473 0.00002 0.01423
Cl1 -0.00046 0.00039 0.00052
Cl2 -0.00010 0.00005 0.00051
Cl3 0.00086 0.00164 -0.00089
Cl4 -0.00019 -0.00034 -0.00020
Cl5 -0.00094 0.00064 0.00032
Cl6 -0.00027 -0.00091 0.00017
Cl7 0.00055 0.00127 -0.00076
Cl8 -0.00050 0.00079 0.00028
Cl9 0.00013 -0.00011 0.00095
Cl10 -0.00057 0.00185 -0.00139
Cl11 -0.00065 -0.00005 -0.00029
Cl12 0.00065 0.00087 0.00097
Cl13 -0.00051 0.00004 0.00450
Cl14 0.00117 -0.00020 0.00010
Cl15 0.00650 0.00013 0.00473
Cl16 -0.00280 0.00025 0.00447
Cl17 0.00130 -0.00152 0.00110
Cl18 -0.02825 -0.00106 -0.02567
Cl19 0.00072 -0.00142 -0.00016
Cl20 0.00058 -0.00070 0.00101
Cl21 0.00074 0.00037 -0.00139
Cl22 0.00059 0.00072 -0.00021
Cl23 0.00045 0.00004 -0.00095
Cl24 -0.00027 -0.00022 -0.00088
Cl25 -0.00068 0.00019 0.00036
Cl26 0.00101 -0.00028 0.00122
Cl27 0.00009 -0.00016 0.00118
Cl28 0.00127 -0.00218 0.00001
Cl29 0.00021 0.00009 -0.00015
Cl30 -0.00167 0.00024 -0.00006
Cl31 0.00013 0.00001 0.00025
Cl32 -0.00013 -0.00060 0.00047
Cl33 0.00018 -0.00076 -0.00138
Cl34 0.00151 -0.00013 0.00292
Cl35 -0.00117 0.00031 0.00114
Cl36 0.00261 0.00034 0.00039
Ca1 -0.00154 0.00075 -0.00133
Ca2 0.00044 -0.00020 -0.00084
Ca3 -0.00100 0.00024 -0.00247
Ca4 0.00177 -0.00060 -0.00049
Rb1 -0.00134 0.00007 0.00069
Rb2 -0.00061 0.00075 -0.00025
Rb3 0.00053 -0.00080 -0.00152
Rb4 -0.00004 -0.00039 0.00020
Rb5 0.00148 0.00139 0.00064
Rb6 0.00056 0.00225 0.00215
Rb7 0.00016 -0.00258 0.00309
Rb8 -0.00035 -0.00149 -0.00086
Rb9 -0.00078 0.00047 -0.00085
Rb10 -0.00120 0.00103 -0.00106
Rb11 -0.00109 -0.00074 -0.00027
Rb12 -0.00033 0.00000 0.00002
Sr1 0.00025 -0.00030 -0.00076
Sr2 -0.00044 0.00021 0.00141
Sr3 0.00141 -0.00107 -0.00081
Sr4 0.01924 0.00189 0.00751
Cd1 0.00102 -0.00200 0.00134
Cd2 -0.00101 -0.00131 0.00294
Cd3 0.00050 0.00115 -0.00126
Cd4 0.00024 0.00182 -0.00038

Cl18 moved by -0.00473 -0.00002 -0.01423
Cl1 -0.00031 -0.00008 -0.00014
Cl2 0.00037 0.00037 0.00014
Cl3 -0.00065 -0.00247 0.00010
Cl4 -0.00026 -0.00073 -0.00001
Cl5 -0.00096 0.00059 -0.00015
Cl6 -0.00035 -0.00093 0.00076
Cl7 0.00013 0.00060 0.00058
Cl8 -0.00045 0.00071 -0.00010
Cl9 0.00017 -0.00012 -0.00016
Cl10 -0.00082 0.00004 0.00108
Cl11 -0.00083 0.00060 -0.00114
Cl12 0.00029 -0.00006 0.00019
Cl13 0.00059 -0.00006 -0.00339
Cl14 0.00087 -0.00019 -0.00070
Cl15 -0.00605 0.00030 -0.00368
Cl16 0.00307 0.00032 -0.00471
Cl17 0.00105 -0.00152 -0.00140
Cl18 0.02958 0.00149 0.02500
Cl19 0.00059 -0.00223 -0.00100
Cl20 0.00020 0.00039 0.00016
Cl21 0.00028 0.00254 0.00162
Cl22 0.00073 0.00088 -0.00010
Cl23 0.00052 0.00019 -0.00139
Cl24 -0.00017 -0.00004 0.00006
Cl25 -0.00035 0.00005 0.00135
Cl26 0.00093 0.00026 0.00073
Cl27 0.00007 -0.00014 -0.00029
Cl28 -0.00087 0.00206 0.00140
Cl29 0.00033 0.00065 -0.00085
Cl30 -0.00130 -0.00020 -0.00049
Cl31 -0.00053 0.00001 -0.00072
Cl32 0.00002 -0.00060 -0.00076
Cl33 0.00081 -0.00064 0.00172
Cl34 -0.00200 -0.00022 -0.00446
Cl35 -0.00082 0.00031 -0.00092
Cl36 -0.00305 0.00057 0.00095
Ca1 -0.00068 0.00083 0.00322
Ca2 0.00043 -0.00030 0.00019
Ca3 0.00039 0.00008 0.00195
Ca4 -0.00062 -0.00052 0.00043
Rb1 -0.00036 -0.00064 -0.00020
Rb2 -0.00015 0.00141 -0.00020
Rb3 0.00059 -0.00079 -0.00044
Rb4 -0.00006 -0.00016 0.00138
Rb5 0.00072 -0.00157 0.00232
Rb6 -0.00011 -0.00492 -0.00537
Rb7 -0.00083 0.00292 -0.00315
Rb8 -0.00104 0.00142 0.00079
Rb9 -0.00083 0.00023 0.00025
Rb10 -0.00118 0.00101 -0.00004
Rb11 -0.00066 -0.00142 -0.00029
Rb12 0.00066 0.00076 -0.00103
Sr1 0.00013 0.00001 -0.00016
Sr2 -0.00045 -0.00205 -0.00037
Sr3 0.00091 -0.00110 0.00241
Sr4 -0.02076 0.00028 -0.00851
Cd1 0.00077 0.00055 -0.00026
Cd2 0.00146 -0.00141 -0.00245
Cd3 0.00065 0.00082 -0.00044
Cd4 0.00020 0.00193 0.00070

Cl19 moved by 0.01500 0.00000 0.00000
Cl1 0.00087 0.00016 0.00023
Cl2 0.00041 0.00021 0.00037
Cl3 -0.00020 -0.00039 -0.00042
Cl4 -0.00099 -0.00129 0.00096
Cl5 0.00296 -0.00338 -0.00080
Cl6 -0.00047 -0.00070 0.00022
Cl7 0.00034 0.00094 -0.00013
Cl8 -0.00062 0.00050 -0.00016
Cl9 0.00063 0.00007 0.00047
Cl10 -0.00069 0.00087 -0.00012
Cl11 -0.00050 0.00028 -0.00062
Cl12 0.00046 0.00036 0.00062
Cl13 0.00007 -0.00004 0.00055
Cl14 0.00291 -0.00329 -0.00088
Cl15 0.00016 0.00021 0.00048
Cl16 0.00045 0.00046 -0.00001
Cl17 0.00048 -0.00226 0.00063
Cl18 0.00026 0.00024 -0.00013
Cl19 -0.01502 -0.00179 0.00225
Cl20 0.00009 -0.00017 0.00055
Cl21 0.00082 0.00144 0.00011
Cl22 0.00115 0.00062 -0.00010
Cl23 0.00430 0.00414 -0.00193
Cl24 -0.00017 -0.00017 -0.00033
Cl25 -0.00053 0.00012 0.00082
Cl26 0.00102 0.00003 0.00105
Cl27 -0.00076 0.00056 0.00154
Cl28 0.00019 -0.00002 0.00073
Cl29 0.00018 0.00037 -0.00042
Cl30 -0.00150 0.00010 -0.00023
Cl31 -0.00023 0.00023 -0.00048
Cl32 0.00178 0.00230 -0.00070
Cl33 0.00049 -0.00070 0.00018
Cl34 -0.00087 0.00079 0.00012
Cl35 -0.00061 0.00011 0.00022
Cl36 -0.00015 0.00027 0.00043
Ca1 0.00274 0.00106 0.00086
Ca2 -0.00252 -0.00028 -0.00082
Ca3 0.00004 0.00010 -0.00047
Ca4 0.00027 -0.00056 -0.00007
Rb1 -0.00085 -0.00028 0.00034
Rb2 0.00059 0.00102 0.00013
Rb3 0.00252 -0.00073 -0.00158
Rb4 -0.00004 0.00022 0.00090
Rb5 0.00111 -0.00058 0.00161
Rb6 0.00024 -0.00141 -0.00163
Rb7 -0.00032 0.00024 -0.00013
Rb8 -0.00058 0.00004 -0.00068
Rb9 -0.00105 0.00029 -0.00131
Rb10 -0.00119 0.00057 -0.00052
Rb11 -0.00089 -0.00062 -0.00023
Rb12 0.00017 0.00038 -0.00049
Sr1 -0.00010 -0.00015 -0.00047
Sr2 -0.00074 -0.00093 0.00052
Sr3 -0.00130 -0.00106 0.00034
Sr4 -0.00005 0.00114 -0.00072
Cd1 0.00125 -0.00078 0.00026
Cd2 0.00006 -0.00133 0.00019
Cd3 0.00094 0.00104 -0.00114
Cd4 0.00301 0.00152 0.00004

Cl19 moved by -0.01500 0.00000 0.00000
Cl1 -0.00164 0.00014 0.00015
Cl2 -0.00013 0.00022 0.00028
Cl3 0.00041 -0.00042 -0.00038
Cl4 0.00053 0.00024 -0.00121
Cl5 -0.00484 0.00453 0.00094
Cl6 -0.00015 -0.00115 0.00071
Cl7 0.00035 0.00094 -0.00005
Cl8 -0.00033 0.00099 0.00034
Cl9 -0.00032 -0.00031 0.00032
Cl10 -0.00067 0.00107 -0.00020
Cl11 -0.00098 0.00024 -0.00081
Cl12 0.00048 0.00045 0.00055
Cl13 0.00003 0.00002 0.00043
Cl14 -0.00087 0.00294 0.00029
Cl15 0.00016 0.00022 0.00054
Cl16 -0.00025 0.00011 -0.00020
Cl17 0.00188 -0.00079 -0.00092
Cl18 0.00021 0.00019 -0.00025
Cl19 0.01633 -0.00183 -0.00341
Cl20 0.00068 -0.00013 0.00062
Cl21 0.00023 0.00142 0.00013
Cl22 0.00017 0.00097 -0.00021
Cl23 -0.00335 -0.00400 -0.00040
Cl24 -0.00027 -0.00010 -0.00049
Cl25 -0.00051 0.00012 0.00091
Cl26 0.00091 -0.00004 0.00089
Cl27 0.00093 -0.00084 -0.00061
Cl28 0.00021 -0.00012 0.00067
Cl29 0.00036 0.00037 -0.00059
Cl30 -0.00147 -0.00006 -0.00032
Cl31 -0.00018 -0.00021 0.00001
Cl32 -0.00188 -0.00346 0.00040
Cl33 0.00049 -0.00070 0.00016
Cl34 0.00043 -0.00115 -0.00159
Cl35 -0.00138 0.00052 -0.00001
Cl36 -0.00027 0.00065 0.00092
Ca1 -0.00496 0.00038 0.00102
Ca2 0.00339 -0.00020 0.00017
Ca3 -0.00065 0.00021 -0.00006
Ca4 0.00087 -0.00056 0.00001
Rb1 -0.00085 -0.00028 0.00015
Rb2 -0.00144 0.00114 -0.00049
Rb3 -0.00130 -0.00086 -0.00050
Rb4 -0.00006 -0.00076 0.00069
Rb5 0.00110 0.00040 0.00136
Rb6 0.00024 -0.00141 -0.00166
Rb7 -0.00033 0.00024 0.00000
Rb8 -0.00074 -0.00012 0.00067
Rb9 -0.00061 0.00040 0.00068
Rb10 -0.00118 0.00147 -0.00057
Rb11 -0.00087 -0.00154 -0.00033
Rb12 0.00016 0.00037 -0.00052
Sr1 0.00047 -0.00014 -0.00045
Sr2 -0.00016 -0.00089 0.00051
Sr3 0.00361 -0.00112 0.00126
Sr4 -0.00079 0.00105 -0.00030
Cd1 0.00053 -0.00069 0.00083
Cd2 0.00062 -0.00139 0.00022
Cd3 0.00022 0.00093 -0.00057
Cd4 -0.00258 0.00241 0.00029

Cl19 moved by 0.00647 0.01353 0.00000
Cl1 0.00014 -0.00146 0.00019
Cl2 0.00026 -0.00020 0.00028
Cl3 0.00000 -0.00168 -0.00041
Cl4 -0.00182 0.00263 -0.00845
Cl5 -0.00832 0.00274 0.00130
Cl6 0.00018 -0.00088 0.00006
Cl7 0.00037 0.00094 -0.00016
Cl8 -0.00113 0.00056 0.00026
Cl9 0.00029 0.00008 0.00096
Cl10 -0.00061 0.00224 -0.00044
Cl11 -0.00066 0.00630 -0.00066
Cl12 0.00053 0.00115 0.00031
Cl13 -0.00024 -0.00001 0.00017
Cl14 -0.00298 0.00137 0.00067
Cl15 0.00019 0.00025 0.00023
Cl16 0.00036 0.00050 0.00062
Cl17 0.00005 0.00054 -0.00509
Cl18 0.00055 0.00025 0.00012
Cl19 -0.00609 -0.07283 0.00042
Cl20 0.00024 -0.00147 0.00054
Cl21 0.00064 0.00093 0.00017
Cl22 0.00093 0.00080 -0.00068
Cl23 0.01130 0.00599 -0.00297
Cl24 -0.00074 -0.00021 -0.00086
Cl25 -0.00055 0.00009 0.00092
Cl26 0.00159 -0.00001 0.00153
Cl27 0.00083 0.00325 0.01000
Cl28 0.00013 0.00065 0.00097
Cl29 0.00022 0.00194 -0.00048
Cl30 -0.00158 0.00124 0.00001
Cl31 0.00013 0.00013 -0.00073
Cl32 0.00528 0.00317 -0.00149
Cl33 0.00044 -0.00065 0.00040
Cl34 0.00070 0.00318 0.00491
Cl35 -0.00092 0.00036 -0.00045
Cl36 -0.00058 0.00043 0.00096
Ca1 0.00067 0.01781 0.00039
Ca2 -0.00086 -0.00101 -0.00056
Ca3 -0.00060 0.00038 0.00186
Ca4 0.00041 -0.00089 0.00041
Rb1 -0.00085 0.00001 0.00029
Rb2 0.00044 0.00342 -0.00059
Rb3 0.00097 0.00179 -0.00060
Rb4 0.00060 -0.00170 0.00077
Rb5 0.00043 -0.00203 0.00166
Rb6 0.00024 -0.00173 -0.00163
Rb7 -0.00032 0.00062 -0.00009
Rb8 -0.00105 0.00230 -0.00070
Rb9 -0.00049 0.00258 -0.00032
Rb10 -0.00185 -0.00079 -0.00032
Rb11 -0.00019 -0.00254 -0.00050
Rb12 0.00017 0.00002 -0.00049
Sr1 0.00001 -0.00027 -0.00073
Sr2 -0.00053 -0.00099 0.00078
Sr3 0.00018 -0.00148 0.00055
Sr4 0.00023 0.00137 -0.00275
Cd1 0.00033 -0.00045 0.00308
Cd2 0.00025 -0.00172 -0.00028
Cd3 0.00148 0.00128 -0.00367
Cd4 0.00120 0.02180 0.00031

Cl19 moved by -0.00647 -0.01353 0.00000
Cl1 -0.00091 0.00176 0.00019
Cl2 0.00002 0.00063 0.00038
Cl3 0.00021 0.00087 -0.00040
Cl4 0.00141 -0.00372 0.00834
Cl5 0.00647 -0.00149 -0.00115
Cl6 -0.00080 -0.00096 0.00086
Cl7 0.00032 0.00094 -0.00002
Cl8 0.00019 0.00094 -0.00007
Cl9 0.00001 -0.00031 -0.00019
Cl10 -0.00075 -0.00030 0.00012
Cl11 -0.00083 -0.00570 -0.00077
Cl12 0.00041 -0.00034 0.00085
Cl13 0.00033 -0.00002 0.00081
Cl14 0.00502 -0.00181 -0.00127
Cl15 0.00014 0.00018 0.00078
Cl16 -0.00015 0.00007 -0.00083
Cl17 0.00228 -0.00359 0.00476
Cl18 -0.00009 0.00017 -0.00050
Cl19 0.00738 0.06967 -0.00151
Cl20 0.00054 0.00117 0.00063
Cl21 0.00041 0.00193 0.00005
Cl22 0.00038 0.00080 0.00037
Cl23 -0.01059 -0.00590 0.00067
Cl24 0.00030 -0.00005 0.00005
Cl25 -0.00048 0.00014 0.00081
Cl26 0.00033 0.00000 0.00041
Cl27 -0.00068 -0.00358 -0.00927
Cl28 0.00028 -0.00079 0.00043
Cl29 0.00033 -0.00114 -0.00052
Cl30 -0.00139 -0.00121 -0.00056
Cl31 -0.00054 -0.00011 0.00027
Cl32 -0.00530 -0.00430 0.00117
Cl33 0.00054 -0.00075 -0.00006
Cl34 -0.00113 -0.00350 -0.00628
Cl35 -0.00106 0.00026 0.00067
Cl36 0.00015 0.00048 0.00039
Ca1 -0.00293 -0.01445 0.00143
Ca2 0.00176 0.00049 -0.00008
Ca3 -0.00001 -0.00006 -0.00239
Ca4 0.00073 -0.00023 -0.00048
Rb1 -0.00085 -0.00058 0.00020
Rb2 -0.00124 -0.00127 0.00018
Rb3 0.00018 -0.00338 -0.00139
Rb4 -0.00070 0.00116 0.00082
Rb5 0.00177 0.00185 0.00130
Rb6 0.00023 -0.00110 -0.00166
Rb7 -0.00033 -0.00014 -0.00004
Rb8 -0.00030 -0.00237 0.00066
Rb9 -0.00116 -0.00189 -0.00031
Rb10 -0.00052 0.00283 -0.00077
Rb11 -0.00156 0.00038 -0.00005
Rb12 0.00016 0.00074 -0.00052
Sr1 0.00037 -0.00002 -0.00019
Sr2 -0.00037 -0.00084 0.00025
Sr3 0.00210 -0.00068 0.00104
Sr4 -0.00107 0.00083 0.00171
Cd1 0.00146 -0.00103 -0.00200
Cd2 0.00042 -0.00099 0.00069
Cd3 -0.00033 0.00068 0.00197
Cd4 -0.00058 -0.02037 -0.00002

Cl19 moved by 0.00473 0.00002 0.01423
Cl1 -0.00004 0.00015 -0.00055
Cl2 0.00023 0.00021 0.00075
Cl3 0.00001 -0.00042 0.00031
Cl4 0.00026 -0.00427 0.00325
Cl5 -0.00074 0.00014 -0.00127
Cl6 -0.00065 -0.00107 0.00073
Cl7 0.00030 0.00090 0.00075
Cl8 -0.00083 0.00093 0.00038
Cl9 0.00047 0.00012 0.00003
Cl10 -0.00072 0.00058 0.00023
Cl11 -0.00075 0.00018 -0.00120
Cl12 0.00043 0.00017 0.00095
Cl13 0.00021 -0.00008 0.00091
Cl14 0.00095 -0.00041 -0.00141
Cl15 0.00015 0.00015 0.00142
Cl16 0.00037 0.00050 -0.00039
Cl17 0.00143 -0.00477 0.00191
Cl18 0.00040 0.00027 0.00020
Cl19 -0.00163 -0.00222 -0.01593
Cl20 0.00033 -0.00017 0.00127
Cl21 0.00060 0.00149 0.00056
Cl22 0.00098 0.00054 -0.00052
Cl23 0.00075 0.00065 -0.00253
Cl24 0.00009 -0.00020 0.00009
Cl25 -0.00055 0.00015 0.00169
Cl26 0.00129 0.00006 0.00148
Cl27 0.00049 0.00369 0.00422
Cl28 0.00017 0.00013 0.00105
Cl29 0.00019 0.00035 -0.00113
Cl30 -0.00154 0.00041 0.00010
Cl31 -0.00044 -0.00017 0.00004
Cl32 -0.00023 -0.00045 -0.00120
Cl33 0.00048 -0.00064 0.00098
Cl34 0.00020 0.00332 0.00100
Cl35 -0.00070 0.00007 -0.00018
Cl36 -0.00046 0.00060 0.00091
Ca1 -0.00001 0.00025 0.00529
Ca2 -0.00001 -0.00021 0.00073
Ca3 -0.00002 0.00050 -0.00196
Ca4 0.00053 -0.00056 -0.00064
Rb1 -0.00073 -0.00028 -0.00036
Rb2 -0.00014 0.00109 0.00101
Rb3 0.00024 -0.00085 0.00095
Rb4 -0.00011 -0.00004 0.00111
Rb5 0.00106 -0.00030 0.00179
Rb6 0.00028 -0.00141 -0.00216
Rb7 -0.00043 0.00024 -0.00080
Rb8 -0.00162 0.00005 0.00031
Rb9 -0.00215 0.00026 -0.00039
Rb10 -0.00130 0.00078 -0.00027
Rb11 -0.00101 -0.00081 -0.00002
Rb12 0.00014 0.00038 -0.00104
Sr1 0.00012 -0.00023 -0.00114
Sr2 -0.00053 -0.00082 -0.00018
Sr3 0.00084 -0.00110 0.00200
Sr4 -0.00012 0.00064 -0.00211
Cd1 0.00122 -0.00040 -0.00128
Cd2 0.00032 -0.00134 -0.00045
Cd3 0.00092 0.00073 -0.00274
Cd4 0.00097 0.00262 0.00346

Cl19 moved by -0.00473 -0.00002 -0.01423
Cl1 -0.00074 0.00015 0.00093
Cl2 0.00004 0.00022 -0.00010
Cl3 0.00020 -0.00039 -0.00111
Cl4 -0.00070 0.00314 -0.00344
Cl5 -0.00120 0.00110 0.00144
Cl6 0.00003 -0.00077 0.00019
Cl7 0.00038 0.00098 -0.00092
Cl8 -0.00011 0.00056 -0.00020
Cl9 -0.00016 -0.00036 0.00076
Cl10 -0.00064 0.00136 -0.00055
Cl11 -0.00073 0.00035 -0.00023
Cl12 0.00051 0.00064 0.00021
Cl13 -0.00012 0.00006 0.00007
Cl14 0.00112 0.00000 0.00081
Cl15 0.00017 0.00028 -0.00041
Cl16 -0.00016 0.00007 0.00017
Cl17 0.00091 0.00179 -0.00224
Cl18 0.00006 0.00015 -0.00057
Cl19 0.00289 -0.00144 0.01477
Cl20 0.00045 -0.00013 -0.00010
Cl21 0.00045 0.00137 -0.00032
Cl22 0.00034 0.00105 0.00020
Cl23 0.00026 -0.00041 0.00017
Cl24 -0.00052 -0.00006 -0.00091
Cl25 -0.00048 0.00008 0.00004
Cl26 0.00064 -0.00008 0.00047
Cl27 -0.00034 -0.00406 -0.00337
Cl28 0.00024 -0.00027 0.00035
Cl29 0.00034 0.00039 0.00012
Cl30 -0.00143 -0.00037 -0.00065
Cl31 0.00003 0.00019 -0.00050
Cl32 0.00010 -0.00076 0.00091
Cl33 0.00051 -0.00076 -0.00064
Cl34 -0.00063 -0.00361 -0.00243
Cl35 -0.00129 0.00056 0.00040
Cl36 0.00003 0.00031 0.00045
Ca1 -0.00221 0.00119 -0.00340
Ca2 0.00088 -0.00028 -0.00138
Ca3 -0.00059 -0.00018 0.00143
Ca4 0.00061 -0.00057 0.00058
Rb1 -0.00097 -0.00029 0.00085
Rb2 -0.00066 0.00107 -0.00142
Rb3 0.00095 -0.00074 -0.00298
Rb4 0.00001 -0.00050 0.00047
Rb5 0.00114 0.00012 0.00119
Rb6 0.00020 -0.00142 -0.00113
Rb7 -0.00022 0.00024 0.00067
Rb8 0.00034 -0.00013 -0.00028
Rb9 0.00047 0.00043 -0.00028
Rb10 -0.00107 0.00127 -0.00083
Rb11 -0.00075 -0.00135 -0.00053
Rb12 0.00019 0.00038 0.00002
Sr1 0.00026 -0.00006 0.00021
Sr2 -0.00037 -0.00100 0.00122
Sr3 0.00148 -0.00107 -0.00040
Sr4 -0.00072 0.00155 0.00108
Cd1 0.00057 -0.00107 0.00236
Cd2 0.00036 -0.00138 0.00086
Cd3 0.00024 0.00124 0.00104
Cd4 -0.00054 0.00132 -0.00312

Cl20 moved by 0.01500 0.00000 0.00000
Cl1 -0.00011 0.00015 0.00015
Cl2 0.00141 0.00020 0.00029
Cl3 0.00039 -0.00041 -0.00040
Cl4 -0.00022 -0.00054 -0.00004
Cl5 -0.00107 0.00039 0.00032
Cl6 -0.00028 -0.00095 0.00040
Cl7 0.00073 0.00076 -0.00019
Cl8 0.00302 -0.00310 0.00102
Cl9 0.00061 0.00008 0.00030
Cl10 -0.00068 0.00104 -0.00019
Cl11 -0.00075 0.00022 -0.00075
Cl12 0.00065 0.00042 0.00049
Cl13 0.00207 -0.00302 0.00096
Cl14 0.00104 -0.00023 -0.00036
Cl15 -0.00047 0.00084 -0.00020
Cl16 0.00010 0.00029 -0.00006
Cl17 0.00043 -0.00232 -0.00098
Cl18 0.00008 -0.00002 0.00006
Cl19 0.00036 -0.00185 -0.00054
Cl20 -0.01525 0.00036 -0.00232
Cl21 0.00022 0.00144 0.00013
Cl22 0.00066 0.00080 -0.00018
Cl23 0.00053 0.00015 -0.00124
Cl24 -0.00016 0.00007 -0.00015
Cl25 -0.00128 -0.00109 -0.00048
Cl26 0.00435 0.00415 0.00191
Cl27 -0.00075 0.00054 -0.00059
Cl28 0.00019 -0.00013 0.00065
Cl29 0.00025 0.00046 -0.00055
Cl30 -0.00147 0.00001 -0.00036
Cl31 0.00205 0.00319 0.00031
Cl32 -0.00010 -0.00035 0.00011
Cl33 0.00094 -0.00052 0.00010
Cl34 -0.00023 -0.00018 -0.00072
Cl35 -0.00058 0.00010 0.00002
Cl36 -0.00018 0.00049 0.00060
Ca1 -0.00074 0.00074 0.00116
Ca2 0.00016 -0.00025 -0.00029
Ca3 0.00349 0.00044 -0.00017
Ca4 -0.00205 -0.00048 0.00041
Rb1 -0.00079 -0.00025 0.00094
Rb2 -0.00038 0.00108 -0.00016
Rb3 0.00241 -0.00073 -0.00053
Rb4 -0.00005 0.00022 0.00070
Rb5 0.00110 -0.00009 0.00147
Rb6 0.00022 -0.00094 -0.00172
Rb7 0.00090 0.00017 -0.00019
Rb8 -0.00069 -0.00004 -0.00013
Rb9 -0.00103 0.00024 0.00072
Rb10 -0.00118 0.00055 -0.00059
Rb11 -0.00087 -0.00108 -0.00030
Rb12 0.00017 -0.00009 -0.00061
Sr1 -0.00260 -0.00018 0.00004
Sr2 -0.00007 -0.00097 0.00076
Sr3 0.00085 -0.00109 0.00081
Sr4 -0.00073 0.00112 -0.00051
Cd1 0.00061 -0.00075 0.00056
Cd2 0.00069 -0.00132 0.00043
Cd3 0.00353 0.00043 -0.00076
Cd4 0.00056 0.00194 0.00042

Cl20 moved by -0.01500 0.00000 0.00000
Cl1 -0.00066 0.00015 0.00023
Cl2 -0.00114 0.00023 0.00036
Cl3 -0.00018 -0.00040 -0.00041
Cl4 -0.00022 -0.00053 -0.00017
Cl5 -0.00083 0.00083 -0.00016
Cl6 -0.00034 -0.00089 0.00053
Cl7 -0.00005 0.00112 0.00002
Cl8 -0.00395 0.00453 -0.00082
Cl9 -0.00030 -0.00031 0.00048
Cl10 -0.00068 0.00090 -0.00013
Cl11 -0.00073 0.00031 -0.00068
Cl12 0.00029 0.00036 0.00068
Cl13 -0.00199 0.00304 0.00001
Cl14 0.00101 -0.00016 -0.00024
Cl15 0.00079 -0.00042 0.00123
Cl16 0.00011 0.00028 -0.00016
Cl17 0.00193 -0.00073 0.00066
Cl18 0.00038 0.00045 -0.00044
Cl19 0.00095 -0.00180 -0.00062
Cl20 0.01604 -0.00058 0.00350
Cl21 0.00084 0.00142 0.00010
Cl22 0.00066 0.00080 -0.00013
Cl23 0.00043 0.00007 -0.00110
Cl24 -0.00028 -0.00033 -0.00067
Cl25 0.00024 0.00135 0.00224
Cl26 -0.00243 -0.00424 0.00002
Cl27 0.00091 -0.00082 0.00144
Cl28 0.00022 -0.00001 0.00075
Cl29 0.00029 0.00029 -0.00046
Cl30 -0.00150 0.00003 -0.00019
Cl31 -0.00244 -0.00312 -0.00076
Cl32 -0.00002 -0.00085 -0.00041
Cl33 0.00004 -0.00088 0.00023
Cl34 -0.00020 -0.00017 -0.00073
Cl35 -0.00141 0.00052 0.00020
Cl36 -0.00026 0.00042 0.00075
Ca1 -0.00148 0.00084 0.00072
Ca2 0.00071 -0.00024 -0.00036
Ca3 -0.00411 -0.00028 -0.00037
Ca4 0.00318 -0.00065 -0.00047
Rb1 -0.00084 -0.00032 -0.00052
Rb2 -0.00038 0.00108 -0.00029
Rb3 -0.00120 -0.00086 -0.00132
Rb4 -0.00005 -0.00076 0.00089
Rb5 0.00111 -0.00009 0.00150
Rb6 0.00026 -0.00189 -0.00157
Rb7 -0.00164 0.00031 -0.00004
Rb8 -0.00069 -0.00004 0.00006
Rb9 -0.00063 0.00046 -0.00126
Rb10 -0.00119 0.00149 -0.00052
Rb11 -0.00088 -0.00108 -0.00026
Rb12 0.00015 0.00085 -0.00041
Sr1 0.00298 -0.00010 -0.00096
Sr2 -0.00083 -0.00085 0.00027
Sr3 0.00146 -0.00109 0.00079
Sr4 -0.00011 0.00107 -0.00052
Cd1 0.00118 -0.00071 0.00052
Cd2 -0.00002 -0.00139 -0.00003
Cd3 -0.00239 0.00168 -0.00095
Cd4 -0.00012 0.00181 -0.00009

Cl20 moved by 0.00647 0.01353 0.00000
Cl1 -0.00026 -0.00026 0.00019
Cl2 0.00068 -0.00130 0.00032
Cl3 0.00023 -0.00091 -0.00045
Cl4 -0.00024 -0.00053 -0.00026
Cl5 -0.00153 0.00047 -0.00012
Cl6 -0.00066 -0.00093 0.00071
Cl7 0.00045 0.00097 0.00042
Cl8 -0.00722 0.00290 -0.00122
Cl9 0.00030 0.00007 -0.00013
Cl10 -0.00073 0.00208 -0.00045
Cl11 -0.00068 0.00106 -0.00049
Cl12 0.00059 0.00661 0.00049
Cl13 -0.00391 0.00130 -0.00022
Cl14 0.00078 -0.00020 -0.00002
Cl15 0.00067 0.00282 -0.00505
Cl16 0.00009 0.00031 -0.00018
Cl17 -0.00007 0.00065 0.00493
Cl18 -0.00028 0.00012 -0.00045
Cl19 0.00051 -0.00315 -0.00058
Cl20 -0.00593 -0.07220 -0.00116
Cl21 0.00039 0.00026 0.00000
Cl22 0.00073 0.00082 0.00007
Cl23 0.00111 0.00011 -0.00171
Cl24 0.00022 -0.00006 0.00000
Cl25 -0.00285 0.00379 0.00906
Cl26 0.01129 0.00632 0.00344
Cl27 0.00074 0.00309 -0.00873
Cl28 0.00027 0.00067 0.00092
Cl29 0.00018 0.00154 -0.00086
Cl30 -0.00149 0.00228 -0.00031
Cl31 0.00568 0.00389 0.00098
Cl32 0.00029 -0.00048 0.00035
Cl33 0.00072 -0.00051 -0.00043
Cl34 -0.00016 -0.00019 -0.00054
Cl35 -0.00090 0.00037 0.00066
Cl36 0.00019 0.00046 0.00024
Ca1 -0.00144 0.00099 -0.00114
Ca2 0.00028 -0.00043 -0.00001
Ca3 0.00150 0.02368 -0.00012
Ca4 -0.00057 -0.00112 0.00008
Rb1 -0.00121 0.00201 0.00092
Rb2 -0.00041 0.00144 -0.00013
Rb3 0.00112 0.00174 -0.00120
Rb4 0.00062 -0.00171 0.00082
Rb5 0.00109 -0.00042 0.00154
Rb6 0.00096 -0.00289 -0.00143
Rb7 0.00059 0.00258 0.00032
Rb8 -0.00067 0.00025 -0.00002
Rb9 -0.00067 0.00253 -0.00018
Rb10 -0.00188 -0.00079 -0.00076
Rb11 -0.00087 -0.00140 -0.00023
Rb12 -0.00051 -0.00146 -0.00067
Sr1 -0.00113 -0.00081 -0.00038
Sr2 -0.00087 -0.00054 -0.00158
Sr3 0.00101 -0.00135 0.00040
Sr4 -0.00054 0.00096 -0.00009
Cd1 0.00077 -0.00100 0.00027
Cd2 0.00098 -0.00121 0.00261
Cd3 0.00160 0.01450 -0.00142
Cd4 0.00102 0.00223 0.00299

Cl20 moved by -0.00647 -0.01353 0.00000
Cl1 -0.00051 0.00056 0.00019
Cl2 -0.00041 0.00174 0.00034
Cl3 -0.00002 0.00010 -0.00035
Cl4 -0.00021 -0.00054 0.00005
Cl5 -0.00037 0.00076 0.00028
Cl6 0.00003 -0.00091 0.00022
Cl7 0.00023 0.00092 -0.00060
Cl8 0.00633 -0.00138 0.00141
Cl9 0.00001 -0.00030 0.00093
Cl10 -0.00063 -0.00014 0.00013
Cl11 -0.00080 -0.00052 -0.00094
Cl12 0.00035 -0.00574 0.00068
Cl13 0.00400 -0.00137 0.00120
Cl14 0.00127 -0.00019 -0.00058
Cl15 -0.00035 -0.00238 0.00600
Cl16 0.00012 0.00025 -0.00003
Cl17 0.00241 -0.00370 -0.00521
Cl18 0.00074 0.00030 0.00008
Cl19 0.00080 -0.00050 -0.00059
Cl20 0.00671 0.07165 0.00228
Cl21 0.00066 0.00260 0.00023
Cl22 0.00059 0.00078 -0.00039
Cl23 -0.00015 0.00011 -0.00063
Cl24 -0.00066 -0.00020 -0.00082
Cl25 0.00186 -0.00358 -0.00746
Cl26 -0.00961 -0.00649 -0.00157
Cl27 -0.00059 -0.00342 0.00977
Cl28 0.00013 -0.00081 0.00048
Cl29 0.00036 -0.00080 -0.00015
Cl30 -0.00148 -0.00220 -0.00024
Cl31 -0.00599 -0.00380 -0.00141
Cl32 -0.00041 -0.00072 -0.00064
Cl33 0.00027 -0.00090 0.00076
Cl34 -0.00027 -0.00016 -0.00091
Cl35 -0.00108 0.00025 -0.00045
Cl36 -0.00062 0.00045 0.00112
Ca1 -0.00079 0.00059 0.00302
Ca2 0.00059 -0.00006 -0.00064
Ca3 -0.00218 -0.02126 -0.00041
Ca4 0.00168 0.00000 -0.00013
Rb1 -0.00045 -0.00257 -0.00047
Rb2 -0.00036 0.00072 -0.00032
Rb3 0.00004 -0.00333 -0.00072
Rb4 -0.00072 0.00116 0.00076
Rb5 0.00112 0.00025 0.00143
Rb6 -0.00048 0.00007 -0.00186
Rb7 -0.00128 -0.00210 -0.00049
Rb8 -0.00071 -0.00033 -0.00005
Rb9 -0.00098 -0.00185 -0.00038
Rb10 -0.00050 0.00283 -0.00034
Rb11 -0.00089 -0.00076 -0.00032
Rb12 0.00083 0.00221 -0.00033
Sr1 0.00153 0.00049 -0.00055
Sr2 -0.00002 -0.00130 0.00262
Sr3 0.00130 -0.00082 0.00120
Sr4 -0.00030 0.00124 -0.00094
Cd1 0.00101 -0.00048 0.00082
Cd2 -0.00029 -0.00149 -0.00219
Cd3 -0.00029 -0.01440 -0.00020
Cd4 -0.00059 0.00151 -0.00268

Cl20 moved by 0.00473 0.00002 0.01423
Cl1 -0.00030 0.00016 0.00060
Cl2 0.00059 0.00023 -0.00045
Cl3 0.00021 -0.00031 0.00005
Cl4 -0.00021 -0.00060 0.00090
Cl5 -0.00071 0.00030 0.00054
Cl6 -0.00051 -0.00088 0.00083
Cl7 0.00029 0.00105 -0.00043
Cl8 0.00193 -0.00144 -0.00060
Cl9 0.00015 -0.00024 0.00002
Cl10 -0.00065 0.00068 0.00019
Cl11 -0.00071 0.00048 -0.00039
Cl12 0.00060 0.00031 0.00003
Cl13 0.00140 -0.00166 -0.00028
Cl14 0.00085 -0.00015 0.00011
Cl15 -0.00049 -0.00232 0.00196
Cl16 0.00014 0.00023 0.00074
Cl17 0.00037 0.00159 0.00150
Cl18 0.00043 -0.00010 0.00023
Cl19 0.00053 -0.00187 0.00013
Cl20 -0.00733 -0.00057 -0.01684
Cl21 0.00042 0.00138 0.00086
Cl22 0.00067 0.00085 0.00068
Cl23 0.00021 0.00006 -0.00074
Cl24 0.00011 0.00015 0.00003
Cl25 -0.00174 0.00385 0.00313
Cl26 0.00287 0.00218 0.00015
Cl27 -0.00083 -0.00351 0.00354
Cl28 0.00025 0.00013 0.00104
Cl29 0.00031 0.00004 -0.00011
Cl30 -0.00142 -0.00002 -0.00093
Cl31 0.00109 0.00161 -0.00104
Cl32 0.00018 -0.00024 0.00027
Cl33 0.00047 -0.00085 -0.00022
Cl34 -0.00018 -0.00014 0.00010
Cl35 -0.00106 0.00043 -0.00032
Cl36 -0.00043 0.00040 0.00108
Ca1 -0.00117 0.00043 -0.00061
Ca2 0.00032 -0.00019 -0.00091
Ca3 0.00102 0.00065 0.00402
Ca4 -0.00073 -0.00049 0.00136
Rb1 0.00025 -0.00033 0.00093
Rb2 -0.00028 0.00105 -0.00092
Rb3 0.00207 -0.00074 0.00126
Rb4 0.00003 -0.00016 0.00103
Rb5 0.00109 -0.00006 0.00095
Rb6 0.00032 -0.00134 -0.00143
Rb7 0.00026 0.00009 0.00119
Rb8 -0.00082 -0.00007 -0.00070
Rb9 0.00035 0.00036 0.00032
Rb10 -0.00108 0.00100 -0.00024
Rb11 -0.00088 -0.00105 -0.00081
Rb12 0.00024 0.00034 -0.00031
Sr1 -0.00116 -0.00020 0.00102
Sr2 -0.00052 -0.00137 -0.00106
Sr3 0.00100 -0.00113 0.00013
Sr4 -0.00055 0.00118 -0.00119
Cd1 0.00074 -0.00077 -0.00017
Cd2 0.00029 -0.00095 -0.00132
Cd3 0.00160 0.00041 0.00273
Cd4 0.00010 0.00219 -0.00162

Cl20 moved by -0.00473 -0.00002 -0.01423
Cl1 -0.00047 0.00014 -0.00021
Cl2 -0.00031 0.00020 0.00111
Cl3 0.00000 -0.00050 -0.00085
Cl4 -0.00023 -0.00047 -0.00111
Cl5 -0.00119 0.00092 -0.00038
Cl6 -0.00011 -0.00097 0.00010
Cl7 0.00040 0.00082 0.00026
Cl8 -0.00288 0.00293 0.00076
Cl9 0.00016 0.00000 0.00075
Cl10 -0.00071 0.00126 -0.00051
Cl11 -0.00078 0.00006 -0.00104
Cl12 0.00034 0.00049 0.00113
Cl13 -0.00130 0.00164 0.00127
Cl14 0.00120 -0.00024 -0.00071
Cl15 0.00083 0.00278 -0.00095
Cl16 0.00007 0.00033 -0.00096
Cl17 0.00196 -0.00459 -0.00180
Cl18 0.00004 0.00053 -0.00061
Cl19 0.00078 -0.00178 -0.00129
Cl20 0.00808 0.00035 0.01796
Cl21 0.00063 0.00148 -0.00063
Cl22 0.00065 0.00074 -0.00100
Cl23 0.00076 0.00016 -0.00160
Cl24 -0.00055 -0.00042 -0.00084
Cl25 0.00073 -0.00366 -0.00141
Cl26 -0.00091 -0.00219 0.00181
Cl27 0.00097 0.00315 -0.00264
Cl28 0.00016 -0.00026 0.00036
Cl29 0.00023 0.00070 -0.00090
Cl30 -0.00155 0.00005 0.00038
Cl31 -0.00151 -0.00159 0.00057
Cl32 -0.00030 -0.00095 -0.00056
Cl33 0.00052 -0.00055 0.00056
Cl34 -0.00026 -0.00021 -0.00154
Cl35 -0.00092 0.00019 0.00053
Cl36 0.00000 0.00051 0.00027
Ca1 -0.00105 0.00114 0.00249
Ca2 0.00055 -0.00030 0.00026
Ca3 -0.00163 -0.00049 -0.00457
Ca4 0.00187 -0.00063 -0.00143
Rb1 -0.00193 -0.00024 -0.00047
Rb2 -0.00049 0.00110 0.00047
Rb3 -0.00073 -0.00086 -0.00298
Rb4 -0.00013 -0.00038 0.00056
Rb5 0.00112 -0.00012 0.00202
Rb6 0.00016 -0.00149 -0.00187
Rb7 -0.00109 0.00039 -0.00150
Rb8 -0.00056 -0.00001 0.00063
Rb9 -0.00198 0.00033 -0.00088
Rb10 -0.00129 0.00104 -0.00085
Rb11 -0.00088 -0.00111 0.00026
Rb12 0.00009 0.00041 -0.00071
Sr1 0.00153 -0.00009 -0.00194
Sr2 -0.00037 -0.00045 0.00210
Sr3 0.00131 -0.00104 0.00148
Sr4 -0.00029 0.00101 0.00016
Cd1 0.00105 -0.00070 0.00125
Cd2 0.00038 -0.00177 0.00173
Cd3 -0.00045 0.00169 -0.00445
Cd4 0.00033 0.00156 0.00195

Cl21 moved by 0.01500 0.00000 0.00000
Cl1 -0.00065 0.00016 0.00020
Cl2 0.00053 0.00022 0.00031
Cl3 0.00132 -0.00042 -0.00037
Cl4 0.00015 -0.00039 -0.00004
Cl5 -0.00093 0.00065 0.00014
Cl6 0.00114 -0.00303 0.00011
Cl7 0.00078 0.00074 -0.00005
Cl8 -0.00043 0.00071 0.00017
Cl9 0.00015 -0.00011 0.00041
Cl10 -0.00068 0.00102 -0.00009
Cl11 -0.00073 0.00032 -0.00068
Cl12 0.00044 0.00047 0.00064
Cl13 0.00000 -0.00022 0.00023
Cl14 0.00101 -0.00004 -0.00056
Cl15 -0.00069 0.00129 0.00177
Cl16 -0.00060 -0.00086 0.00123
Cl17 0.00116 -0.00152 -0.00014
Cl18 0.00431 -0.00430 -0.00128
Cl19 0.00095 -0.00183 -0.00060
Cl20 0.00008 -0.00015 0.00058
Cl21 -0.01065 0.00135 0.00081
Cl22 0.00011 0.00128 0.00025
Cl23 0.00050 -0.00004 -0.00135
Cl24 0.00148 0.00215 -0.00062
Cl25 -0.00108 -0.00043 0.00146
Cl26 0.00083 0.00019 0.00076
Cl27 0.00008 -0.00015 0.00041
Cl28 0.00058 -0.00009 0.00080
Cl29 0.00026 0.00031 -0.00046
Cl30 -0.00149 -0.00005 -0.00023
Cl31 -0.00016 0.00005 -0.00015
Cl32 -0.00002 -0.00063 -0.00008
Cl33 0.00097 -0.00050 0.00027
Cl34 0.00020 -0.00035 -0.00063
Cl35 -0.00100 0.00030 0.00013
Cl36 0.00403 0.00521 -0.00062
Ca1 -0.00140 0.00078 0.00091
Ca2 0.00068 -0.00024 -0.00050
Ca3 0.00009 0.00022 -0.00054
Ca4 0.00025 -0.00054 -0.00007
Rb1 -0.00096 -0.00038 -0.00066
Rb2 -0.00095 0.00114 0.00143
Rb3 0.00056 -0.00080 -0.00106
Rb4 -0.00004 -0.00027 0.00080
Rb5 0.00108 0.00034 0.00152
Rb6 0.00025 -0.00091 -0.00151
Rb7 0.00040 0.00028 0.00063
Rb8 -0.00116 -0.00008 -0.00129
Rb9 -0.00079 0.00034 -0.00022
Rb10 -0.00119 0.00102 -0.00055
Rb11 -0.00084 -0.00158 -0.00016
Rb12 0.00015 -0.00008 -0.00049
Sr1 -0.00010 -0.00017 -0.00049
Sr2 0.00163 -0.00085 0.00058
Sr3 0.00152 -0.00111 0.00055
Sr4 -0.00346 0.00110 -0.00105
Cd1 -0.00144 -0.00071 0.00015
Cd2 0.00287 -0.00161 0.00025
Cd3 0.00090 0.00095 -0.00110
Cd4 -0.00001 0.00190 0.00013

Cl21 moved by -0.01500 0.00000 0.00000
Cl1 -0.00012 0.00014 0.00018
Cl2 -0.00026 0.00021 0.00035
Cl3 -0.00111 -0.00039 -0.00043
Cl4 -0.00060 -0.00069 -0.00018
Cl5 -0.00097 0.00057 0.00002
Cl6 -0.00175 0.00115 0.00081
Cl7 -0.00010 0.00113 -0.00012
Cl8 -0.00052 0.00079 0.00001
Cl9 0.00016 -0.00013 0.00038
Cl10 -0.00068 0.00091 -0.00023
Cl11 -0.00075 0.00022 -0.00075
Cl12 0.00050 0.00033 0.00053
Cl13 0.00009 0.00019 0.00075
Cl14 0.00104 -0.00035 -0.00005
Cl15 0.00100 -0.00088 -0.00080
Cl16 0.00083 0.00141 -0.00140
Cl17 0.00119 -0.00152 -0.00016
Cl18 -0.00387 0.00481 0.00093
Cl19 0.00037 -0.00181 -0.00056
Cl20 0.00070 -0.00015 0.00059
Cl21 0.01172 0.00135 -0.00065
Cl22 0.00122 0.00032 -0.00055
Cl23 0.00046 0.00026 -0.00100
Cl24 -0.00193 -0.00244 -0.00019
Cl25 0.00005 0.00067 0.00025
Cl26 0.00111 -0.00021 0.00119
Cl27 0.00008 -0.00015 0.00048
Cl28 -0.00017 -0.00003 0.00060
Cl29 0.00028 0.00042 -0.00054
Cl30 -0.00148 0.00009 -0.00032
Cl31 -0.00025 -0.00003 -0.00032
Cl32 -0.00010 -0.00057 -0.00022
Cl33 0.00002 -0.00090 0.00007
Cl34 -0.00063 0.00000 -0.00082
Cl35 -0.00099 0.00032 0.00009
Cl36 -0.00444 -0.00420 0.00195
Ca1 -0.00082 0.00080 0.00097
Ca2 0.00019 -0.00026 -0.00015
Ca3 -0.00071 0.00010 0.00002
Ca4 0.00088 -0.00059 0.00001
Rb1 -0.00068 -0.00019 0.00121
Rb2 0.00022 0.00102 -0.00190
Rb3 0.00057 -0.00080 -0.00091
Rb4 -0.00006 -0.00028 0.00078
Rb5 0.00113 -0.00051 0.00145
Rb6 0.00022 -0.00192 -0.00178
Rb7 -0.00113 0.00020 -0.00068
Rb8 -0.00026 0.00000 0.00119
Rb9 -0.00082 0.00035 -0.00037
Rb10 -0.00118 0.00103 -0.00055
Rb11 -0.00092 -0.00058 -0.00039
Rb12 0.00018 0.00083 -0.00053
Sr1 0.00047 -0.00012 -0.00044
Sr2 -0.00253 -0.00075 0.00046
Sr3 0.00079 -0.00105 0.00104
Sr4 0.00261 0.00108 0.00003
Cd1 0.00323 -0.00075 0.00093
Cd2 -0.00219 -0.00128 0.00016
Cd3 0.00025 0.00102 -0.00060
Cd4 0.00044 0.00185 0.00020

Cl21 moved by 0.00647 0.01353 0.00000
Cl1 -0.00051 -0.00081 0.00028
Cl2 0.00030 -0.00019 0.00027
Cl3 0.00064 -0.00213 -0.00040
Cl4 -0.00009 -0.00034 0.00066
Cl5 -0.00065 0.00063 0.00039
Cl6 -0.00387 -0.00017 0.00097
Cl7 0.00053 0.00103 -0.00071
Cl8 -0.00082 0.00073 -0.00026
Cl9 0.00009 -0.00009 0.00057
Cl10 -0.00067 0.00359 -0.00020
Cl11 -0.00079 0.00098 -0.00049
Cl12 0.00036 0.00129 0.00091
Cl13 -0.00038 -0.00015 0.00071
Cl14 0.00137 -0.00017 -0.00076
Cl15 0.00145 0.00460 0.01015
Cl16 -0.00210 0.00369 -0.00810
Cl17 0.00111 -0.00156 0.00013
Cl18 -0.00723 0.00256 0.00136
Cl19 0.00079 -0.00233 -0.00053
Cl20 0.00026 -0.00133 0.00053
Cl21 -0.00435 -0.08926 0.00081
Cl22 0.00100 0.00258 0.00384
Cl23 0.00015 0.00009 -0.00098
Cl24 0.00492 0.00260 -0.00079
Cl25 -0.00135 0.00150 -0.00321
Cl26 0.00132 0.00012 0.00058
Cl27 0.00009 -0.00015 0.00035
Cl28 0.00044 0.00702 0.00090
Cl29 0.00032 0.00120 -0.00068
Cl30 -0.00142 0.00087 -0.00048
Cl31 0.00019 -0.00003 0.00020
Cl32 -0.00032 -0.00065 -0.00041
Cl33 0.00070 -0.00049 0.00069
Cl34 -0.00012 -0.00022 -0.00115
Cl35 -0.00093 0.00033 -0.00018
Cl36 0.01129 0.00698 -0.00220
Ca1 -0.00125 0.00071 0.00125
Ca2 0.00097 -0.00012 -0.00225
Ca3 0.00052 0.00068 -0.00279
Ca4 0.00043 -0.00072 -0.00036
Rb1 -0.00058 0.00191 0.00021
Rb2 -0.00025 0.00308 0.00005
Rb3 0.00057 -0.00045 -0.00101
Rb4 -0.00003 -0.00058 0.00080
Rb5 0.00180 -0.00146 0.00130
Rb6 0.00091 -0.00285 -0.00171
Rb7 -0.00033 0.00252 0.00060
Rb8 -0.00131 0.00202 -0.00102
Rb9 -0.00081 0.00062 -0.00026
Rb10 -0.00121 0.00071 -0.00054
Rb11 -0.00152 -0.00291 -0.00011
Rb12 -0.00060 -0.00143 -0.00030
Sr1 0.00010 -0.00040 -0.00008
Sr2 0.00038 0.03284 0.00022
Sr3 0.00077 -0.00081 0.00284
Sr4 -0.00173 0.00054 -0.00071
Cd1 -0.00012 -0.00149 0.00027
Cd2 0.00124 0.02253 0.00001
Cd3 0.00023 0.00113 0.00109
Cd4 0.00011 0.00168 -0.00025

Cl21 moved by -0.00647 -0.01353 0.00000
Cl1 -0.00026 0.00111 0.00011
Cl2 -0.00003 0.00062 0.00038
Cl3 -0.00043 0.00132 -0.00040
Cl4 -0.00035 -0.00072 -0.00087
Cl5 -0.00125 0.00059 -0.00023
Cl6 0.00325 -0.00164 -0.00005
Cl7 0.00015 0.00086 0.00054
Cl8 -0.00012 0.00077 0.00044
Cl9 0.00022 -0.00015 0.00021
Cl10 -0.00070 -0.00170 -0.00012
Cl11 -0.00070 -0.00044 -0.00094
Cl12 0.00058 -0.00048 0.00026
Cl13 0.00047 0.00012 0.00027
Cl14 0.00068 -0.00023 0.00016
Cl15 -0.00110 -0.00411 -0.00895
Cl16 0.00227 -0.00310 0.00778
Cl17 0.00124 -0.00147 -0.00043
Cl18 0.00763 -0.00216 -0.00172
Cl19 0.00052 -0.00131 -0.00063
Cl20 0.00052 0.00102 0.00063
Cl21 0.00529 0.09215 -0.00056
Cl22 0.00032 -0.00099 -0.00418
Cl23 0.00082 0.00014 -0.00137
Cl24 -0.00542 -0.00290 -0.00002
Cl25 0.00032 -0.00125 0.00495
Cl26 0.00061 -0.00013 0.00137
Cl27 0.00007 -0.00015 0.00054
Cl28 -0.00003 -0.00725 0.00050
Cl29 0.00022 -0.00046 -0.00033
Cl30 -0.00155 -0.00083 -0.00007
Cl31 -0.00059 0.00005 -0.00066
Cl32 0.00021 -0.00055 0.00011
Cl33 0.00028 -0.00092 -0.00035
Cl34 -0.00031 -0.00013 -0.00031
Cl35 -0.00105 0.00029 0.00040
Cl36 -0.01144 -0.00592 0.00347
Ca1 -0.00097 0.00087 0.00063
Ca2 -0.00010 -0.00038 0.00160
Ca3 -0.00112 -0.00035 0.00225
Ca4 0.00070 -0.00039 0.00030
Rb1 -0.00108 -0.00247 0.00031
Rb2 -0.00048 -0.00091 -0.00053
Rb3 0.00055 -0.00114 -0.00095
Rb4 -0.00007 0.00003 0.00079
Rb5 0.00040 0.00129 0.00167
Rb6 -0.00044 0.00002 -0.00159
Rb7 -0.00035 -0.00204 -0.00070
Rb8 -0.00010 -0.00211 0.00092
Rb9 -0.00080 0.00007 -0.00033
Rb10 -0.00116 0.00133 -0.00056
Rb11 -0.00022 0.00075 -0.00043
Rb12 0.00093 0.00218 -0.00073
Sr1 0.00027 0.00010 -0.00084
Sr2 -0.00111 -0.03718 0.00083
Sr3 0.00155 -0.00136 -0.00123
Sr4 0.00086 0.00169 -0.00033
Cd1 0.00193 0.00002 0.00082
Cd2 -0.00074 -0.02289 0.00038
Cd3 0.00092 0.00083 -0.00280
Cd4 0.00033 0.00207 0.00057

Cl21 moved by 0.00473 0.00002 0.01423
Cl1 -0.00051 0.00023 0.00091
Cl2 0.00024 0.00023 0.00076
Cl3 0.00046 -0.00042 -0.00111
Cl4 0.00001 -0.00032 -0.00043
Cl5 -0.00072 0.00068 0.00046
Cl6 -0.00044 -0.00109 -0.00040
Cl7 0.00065 0.00069 -0.00060
Cl8 -0.00029 0.00067 0.00051
Cl9 0.00012 -0.00007 0.00117
Cl10 -0.00075 0.00097 -0.00076
Cl11 -0.00076 0.00047 -0.00036
Cl12 0.00041 0.00072 0.00096
Cl13 -0.00024 0.00016 0.00071
Cl14 0.00077 -0.00033 -0.00008
Cl15 0.00083 0.00483 0.00417
Cl16 0.00085 -0.00404 0.00350
Cl17 0.00114 -0.00147 0.00069
Cl18 0.00034 -0.00021 -0.00165
Cl19 0.00074 -0.00176 -0.00014
Cl20 0.00030 -0.00028 0.00132
Cl21 -0.00231 0.00159 -0.01016
Cl22 0.00073 0.00302 0.00090
Cl23 0.00020 0.00021 -0.00091
Cl24 -0.00010 0.00027 -0.00138
Cl25 -0.00037 -0.00231 0.00214
Cl26 0.00071 -0.00016 0.00122
Cl27 0.00007 -0.00019 0.00135
Cl28 0.00022 -0.00007 0.00031
Cl29 0.00023 0.00007 -0.00015
Cl30 -0.00152 -0.00020 0.00007
Cl31 0.00002 0.00010 0.00021
Cl32 0.00014 -0.00065 0.00030
Cl33 0.00083 -0.00045 -0.00016
Cl34 0.00013 -0.00040 -0.00093
Cl35 -0.00102 0.00027 0.00095
Cl36 -0.00040 0.00069 -0.00075
Ca1 -0.00117 0.00082 0.00022
Ca2 0.00070 -0.00066 -0.00183
Ca3 0.00006 -0.00014 -0.00206
Ca4 0.00049 -0.00067 -0.00063
Rb1 -0.00205 -0.00037 0.00034
Rb2 0.00083 0.00106 -0.00010
Rb3 0.00046 -0.00080 -0.00169
Rb4 -0.00004 -0.00027 0.00030
Rb5 0.00100 0.00022 0.00169
Rb6 0.00021 -0.00124 -0.00132
Rb7 0.00015 0.00017 0.00103
Rb8 -0.00239 -0.00011 -0.00064
Rb9 -0.00067 0.00036 -0.00088
Rb10 -0.00118 0.00102 -0.00105
Rb11 -0.00092 -0.00124 -0.00003
Rb12 0.00004 0.00006 -0.00015
Sr1 0.00013 -0.00004 -0.00099
Sr2 0.00026 -0.00093 0.00337
Sr3 0.00151 -0.00069 -0.00100
Sr4 -0.00088 0.00112 0.00066
Cd1 0.00064 -0.00074 0.00160
Cd2 0.00115 -0.00151 0.00337
Cd3 0.00083 0.00136 -0.00242
Cd4 0.00019 0.00185 -0.00048

Cl21 moved by -0.00473 -0.00002 -0.01423
Cl1 -0.00026 0.00007 -0.00054
Cl2 0.00004 0.00020 -0.00011
Cl3 -0.00024 -0.00039 0.00031
Cl4 -0.00046 -0.00075 0.00022
Cl5 -0.00118 0.00054 -0.00030
Cl6 -0.00019 -0.00075 0.00132
Cl7 0.00003 0.00119 0.00042
Cl8 -0.00066 0.00083 -0.00033
Cl9 0.00019 -0.00017 -0.00039
Cl10 -0.00061 0.00097 0.00044
Cl11 -0.00072 0.00007 -0.00107
Cl12 0.00053 0.00009 0.00020
Cl13 0.00033 -0.00019 0.00026
Cl14 0.00129 -0.00007 -0.00052
Cl15 -0.00049 -0.00431 -0.00313
Cl16 -0.00065 0.00469 -0.00374
Cl17 0.00121 -0.00157 -0.00099
Cl18 0.00017 0.00061 0.00126
Cl19 0.00057 -0.00189 -0.00102
Cl20 0.00047 -0.00002 -0.00015
Cl21 0.00336 0.00114 0.01034
Cl22 0.00059 -0.00146 -0.00122
Cl23 0.00077 0.00001 -0.00143
Cl24 -0.00032 -0.00052 0.00056
Cl25 -0.00066 0.00251 -0.00040
Cl26 0.00122 0.00015 0.00072
Cl27 0.00009 -0.00011 -0.00047
Cl28 0.00019 -0.00005 0.00109
Cl29 0.00031 0.00067 -0.00086
Cl30 -0.00145 0.00023 -0.00062
Cl31 -0.00042 -0.00008 -0.00068
Cl32 -0.00025 -0.00054 -0.00059
Cl33 0.00016 -0.00096 0.00048
Cl34 -0.00057 0.00005 -0.00052
Cl35 -0.00096 0.00035 -0.00073
Cl36 -0.00008 0.00019 0.00212
Ca1 -0.00105 0.00076 0.00165
Ca2 0.00018 0.00017 0.00118
Ca3 -0.00067 0.00046 0.00152
Ca4 0.00065 -0.00045 0.00057
Rb1 0.00043 -0.00020 0.00024
Rb2 -0.00159 0.00110 -0.00037
Rb3 0.00067 -0.00079 -0.00027
Rb4 -0.00006 -0.00027 0.00129
Rb5 0.00121 -0.00039 0.00127
Rb6 0.00027 -0.00158 -0.00197
Rb7 -0.00084 0.00031 -0.00112
Rb8 0.00096 0.00003 0.00050
Rb9 -0.00094 0.00034 0.00029
Rb10 -0.00120 0.00102 -0.00005
Rb11 -0.00083 -0.00091 -0.00053
Rb12 0.00029 0.00070 -0.00086
Sr1 0.00024 -0.00025 0.00007
Sr2 -0.00116 -0.00066 -0.00234
Sr3 0.00080 -0.00148 0.00260
Sr4 0.00004 0.00107 -0.00168
Cd1 0.00115 -0.00073 -0.00052
Cd2 -0.00047 -0.00138 -0.00296
Cd3 0.00033 0.00062 0.00071
Cd4 0.00025 0.00190 0.00080

Cl22 moved by 0.01500 0.00000 0.00000
Cl1 -0.00120 0.00144 -0.00059
Cl2 0.00013 0.00027 0.00028
Cl3 0.00061 -0.00032 -0.00057
Cl4 0.00294 -0.00055 -0.00005
Cl5 0.00020 0.00052 0.00348
Cl6 0.00385 -0.00099 0.00241
Cl7 0.00066 0.00094 0.00014
Cl8 -0.00042 0.00075 0.00027
Cl9 0.00033 -0.00012 -0.00066
Cl10 -0.00020 0.00088 -0.00036
Cl11 -0.00149 -0.00075 -0.00127
Cl12 0.00046 0.00034 0.00054
Cl13 0.00005 -0.00003 0.00047
Cl14 0.00098 0.00019 -0.00008
Cl15 0.00018 0.00028 0.00045
Cl16 0.00007 0.00012 -0.00010
Cl17 0.00117 -0.00156 -0.00013
Cl18 0.00019 0.00016 -0.00025
Cl19 0.00115 -0.00175 -0.00040
Cl20 0.00039 -0.00007 0.00060
Cl21 -0.00003 0.00207 0.00037
Cl22 -0.01986 -0.00017 0.00037
Cl23 0.00490 0.00022 -0.00315
Cl24 0.00040 -0.00016 -0.00278
Cl25 -0.00035 0.00009 0.00176
Cl26 0.00091 -0.00001 0.00081
Cl27 0.00041 -0.00014 0.00019
Cl28 -0.00055 -0.00079 0.00114
Cl29 0.00080 0.00030 -0.00030
Cl30 -0.00149 -0.00005 -0.00026
Cl31 -0.00021 -0.00002 -0.00023
Cl32 -0.00008 -0.00069 -0.00008
Cl33 0.00048 -0.00074 0.00012
Cl34 -0.00003 -0.00070 -0.00067
Cl35 -0.00098 0.00039 0.00012
Cl36 -0.00020 0.00083 0.00047
Ca1 -0.00106 0.00119 0.00067
Ca2 0.00555 -0.00017 -0.01146
Ca3 -0.00031 0.00016 -0.00023
Ca4 0.00057 -0.00056 0.00000
Rb1 -0.00092 -0.00043 0.00019
Rb2 -0.00168 -0.00045 -0.00025
Rb3 0.00060 -0.00059 -0.00118
Rb4 0.00005 -0.00047 0.00062
Rb5 -0.00024 0.00154 0.00143
Rb6 0.00016 -0.00126 -0.00172
Rb7 -0.00024 0.00039 0.00012
Rb8 0.00203 -0.00243 -0.00008
Rb9 -0.00092 0.00016 -0.00017
Rb10 -0.00130 0.00120 -0.00043
Rb11 0.00230 0.00163 -0.00040
Rb12 0.00024 0.00020 -0.00032
Sr1 0.00025 -0.00015 -0.00020
Sr2 0.00380 -0.00038 0.01101
Sr3 0.00109 -0.00153 0.00055
Sr4 -0.00039 0.00140 -0.00028
Cd1 -0.00196 -0.00074 0.00125
Cd2 0.00025 -0.00169 0.00041
Cd3 0.00064 0.00098 -0.00104
Cd4 -0.00277 0.00187 -0.00060

Cl22 moved by -0.01500 0.00000 0.00000
Cl1 0.00041 -0.00116 0.00099
Cl2 0.00014 0.00016 0.00037
Cl3 -0.00040 -0.00048 -0.00023
Cl4 -0.00347 -0.00052 -0.00017
Cl5 -0.00210 0.00071 -0.00336
Cl6 -0.00441 -0.00086 -0.00144
Cl7 0.00002 0.00094 -0.00031
Cl8 -0.00052 0.00074 -0.00009
Cl9 -0.00003 -0.00011 0.00147
Cl10 -0.00116 0.00105 0.00004
Cl11 0.00000 0.00131 -0.00015
Cl12 0.00048 0.00047 0.00062
Cl13 0.00004 0.00001 0.00051
Cl14 0.00107 -0.00059 -0.00053
Cl15 0.00015 0.00015 0.00057
Cl16 0.00014 0.00045 -0.00011
Cl17 0.00118 -0.00147 -0.00017
Cl18 0.00027 0.00027 -0.00013
Cl19 0.00017 -0.00189 -0.00076
Cl20 0.00039 -0.00023 0.00057
Cl21 0.00108 0.00078 -0.00014
Cl22 0.02164 0.00179 -0.00066
Cl23 -0.00387 0.00000 0.00075
Cl24 -0.00084 -0.00010 0.00199
Cl25 -0.00069 0.00014 -0.00006
Cl26 0.00102 -0.00001 0.00113
Cl27 -0.00025 -0.00015 0.00068
Cl28 0.00095 0.00067 0.00025
Cl29 -0.00026 0.00043 -0.00071
Cl30 -0.00149 0.00009 -0.00029
Cl31 -0.00020 0.00004 -0.00023
Cl32 -0.00004 -0.00051 -0.00021
Cl33 0.00051 -0.00067 0.00021
Cl34 -0.00041 0.00036 -0.00078
Cl35 -0.00101 0.00023 0.00009
Cl36 -0.00023 0.00008 0.00088
Ca1 -0.00116 0.00037 0.00121
Ca2 -0.00482 -0.00033 0.01082
Ca3 -0.00030 0.00016 -0.00030
Ca4 0.00056 -0.00056 -0.00006
Rb1 -0.00078 -0.00014 0.00030
Rb2 0.00092 0.00260 -0.00020
Rb3 0.00052 -0.00100 -0.00078
Rb4 -0.00016 -0.00007 0.00097
Rb5 0.00246 -0.00171 0.00154
Rb6 0.00032 -0.00157 -0.00157
Rb7 -0.00042 0.00008 -0.00025
Rb8 -0.00350 0.00251 0.00001
Rb9 -0.00069 0.00053 -0.00041
Rb10 -0.00108 0.00085 -0.00067
Rb11 -0.00417 -0.00397 -0.00015
Rb12 0.00008 0.00055 -0.00070
Sr1 0.00012 -0.00014 -0.00073
Sr2 -0.00483 -0.00145 -0.01002
Sr3 0.00123 -0.00063 0.00106
Sr4 -0.00045 0.00078 -0.00075
Cd1 0.00374 -0.00073 -0.00019
Cd2 0.00043 -0.00101 0.00000
Cd3 0.00051 0.00099 -0.00066
Cd4 0.00319 0.00188 0.00094

Cl22 moved by 0.00647 0.01353 0.00000
Cl1 0.00022 0.00355 -0.00384
Cl2 0.00012 0.00025 0.00027
Cl3 0.00016 -0.00029 -0.00028
Cl4 0.00114 -0.00119 -0.00012
Cl5 -0.00044 -0.00043 0.00150
Cl6 0.00159 -0.00168 0.00129
Cl7 0.00047 0.00086 0.00004
Cl8 -0.00043 0.00069 0.00020
Cl9 0.00022 -0.00032 0.00002
Cl10 -0.00029 0.00095 -0.00046
Cl11 -0.00172 0.00215 0.00212
Cl12 0.00046 0.00038 0.00062
Cl13 0.00004 0.00004 0.00049
Cl14 0.00138 0.00070 -0.00004
Cl15 0.00023 0.00050 0.00070
Cl16 0.00021 0.00101 -0.00004
Cl17 0.00121 -0.00126 0.00011
Cl18 -0.00022 0.00056 -0.00015
Cl19 0.00071 -0.00173 -0.00069
Cl20 0.00039 -0.00010 0.00064
Cl21 0.00072 0.00330 0.00223
Cl22 -0.00887 -0.01642 0.00014
Cl23 0.00230 -0.00059 -0.00202
Cl24 -0.00009 -0.00089 -0.00136
Cl25 -0.00040 0.00000 0.00154
Cl26 0.00092 -0.00007 0.00092
Cl27 0.00022 -0.00022 0.00036
Cl28 -0.00075 0.00141 -0.00202
Cl29 0.00064 0.00041 -0.00024
Cl30 -0.00150 -0.00003 -0.00028
Cl31 -0.00022 0.00006 -0.00023
Cl32 -0.00050 -0.00020 -0.00017
Cl33 0.00052 -0.00048 -0.00007
Cl34 -0.00056 0.00059 -0.00076
Cl35 -0.00092 0.00061 -0.00010
Cl36 0.00025 0.00127 0.00037
Ca1 -0.00088 -0.00062 0.00086
Ca2 0.00280 0.00302 -0.00554
Ca3 -0.00026 0.00006 -0.00048
Ca4 0.00064 -0.00066 0.00020
Rb1 -0.00107 -0.00038 0.00005
Rb2 -0.00241 -0.00025 -0.00022
Rb3 0.00076 -0.00070 -0.00087
Rb4 -0.00025 -0.00034 0.00043
Rb5 0.00208 -0.00008 0.00152
Rb6 0.00039 -0.00133 -0.00149
Rb7 -0.00012 0.00031 -0.00023
Rb8 -0.00176 0.00314 -0.00003
Rb9 -0.00111 0.00028 -0.00003
Rb10 -0.00102 0.00111 -0.00071
Rb11 0.00301 0.00421 -0.00036
Rb12 -0.00001 0.00033 -0.00019
Sr1 0.00021 -0.00003 -0.00039
Sr2 0.00172 0.00176 0.00651
Sr3 0.00089 -0.00297 0.00076
Sr4 -0.00018 -0.00026 -0.00041
Cd1 -0.00032 -0.00038 0.00089
Cd2 0.00005 -0.00285 0.00022
Cd3 0.00063 0.00108 -0.00101
Cd4 -0.00105 0.00221 -0.00017

Cl22 moved by -0.00647 -0.01353 0.00000
Cl1 -0.00098 -0.00320 0.00414
Cl2 0.00015 0.00018 0.00038
Cl3 0.00006 -0.00053 -0.00051
Cl4 -0.00160 0.00013 -0.00010
Cl5 -0.00144 0.00166 -0.00133
Cl6 -0.00222 -0.00017 -0.00036
Cl7 0.00021 0.00102 -0.00021
Cl8 -0.00051 0.00081 -0.00002
Cl9 0.00009 0.00008 0.00080
Cl10 -0.00108 0.00099 0.00014
Cl11 0.00025 -0.00162 -0.00359
Cl12 0.00048 0.00043 0.00054
Cl13 0.00005 -0.00007 0.00049
Cl14 0.00067 -0.00110 -0.00057
Cl15 0.00009 -0.00006 0.00031
Cl16 -0.00001 -0.00044 -0.00017
Cl17 0.00114 -0.00177 -0.00041
Cl18 0.00068 -0.00014 -0.00023
Cl19 0.00060 -0.00193 -0.00047
Cl20 0.00039 -0.00021 0.00053
Cl21 0.00033 -0.00042 -0.00196
Cl22 0.01079 0.01850 -0.00047
Cl23 -0.00135 0.00080 -0.00033
Cl24 -0.00034 0.00063 0.00054
Cl25 -0.00063 0.00024 0.00016
Cl26 0.00101 0.00005 0.00103
Cl27 -0.00006 -0.00008 0.00053
Cl28 0.00117 -0.00156 0.00345
Cl29 -0.00011 0.00034 -0.00077
Cl30 -0.00148 0.00007 -0.00026
Cl31 -0.00019 -0.00004 -0.00024
Cl32 0.00039 -0.00100 -0.00013
Cl33 0.00046 -0.00093 0.00041
Cl34 0.00012 -0.00094 -0.00069
Cl35 -0.00106 0.00002 0.00031
Cl36 -0.00068 -0.00037 0.00099
Ca1 -0.00135 0.00220 0.00102
Ca2 -0.00200 -0.00358 0.00508
Ca3 -0.00035 0.00026 -0.00005
Ca4 0.00050 -0.00047 -0.00026
Rb1 -0.00063 -0.00019 0.00044
Rb2 0.00164 0.00241 -0.00023
Rb3 0.00036 -0.00089 -0.00109
Rb4 0.00015 -0.00021 0.00116
Rb5 0.00013 -0.00011 0.00145
Rb6 0.00009 -0.00150 -0.00180
Rb7 -0.00053 0.00018 0.00010
Rb8 0.00029 -0.00314 -0.00004
Rb9 -0.00050 0.00042 -0.00056
Rb10 -0.00136 0.00093 -0.00038
Rb11 -0.00514 -0.00683 -0.00017
Rb12 0.00034 0.00042 -0.00082
Sr1 0.00016 -0.00026 -0.00054
Sr2 -0.00269 -0.00366 -0.00564
Sr3 0.00143 0.00080 0.00085
Sr4 -0.00067 0.00246 -0.00062
Cd1 0.00210 -0.00110 0.00019
Cd2 0.00064 0.00014 0.00018
Cd3 0.00053 0.00089 -0.00069
Cd4 0.00148 0.00153 0.00049

Cl22 moved by 0.00473 0.00002 0.01423
Cl1 -0.00154 -0.00495 0.00185
Cl2 0.00017 0.00005 0.00108
Cl3 0.00018 0.00009 -0.00083
Cl4 0.00067 -0.00047 -0.00343
Cl5 0.00503 0.00032 0.00499
Cl6 0.00520 -0.00107 0.00092
Cl7 0.00035 0.00096 0.00155
Cl8 0.00017 0.00075 0.00136
Cl9 -0.00084 -0.00014 0.00597
Cl10 -0.00060 0.00022 -0.00054
Cl11 -0.00165 0.00500 0.00106
Cl12 0.00048 0.00058 0.00138
Cl13 0.00004 -0.00001 0.00105
Cl14 0.00108 -0.00007 -0.00082
Cl15 0.00018 0.00045 0.00154
Cl16 0.00002 0.00027 -0.00192
Cl17 0.00115 -0.00129 0.00075
Cl18 0.00020 0.00024 -0.00026
Cl19 0.00086 -0.00238 -0.00090
Cl20 0.00037 0.00013 0.00144
Cl21 0.00073 0.00569 0.00112
Cl22 -0.00614 0.00049 -0.10168
Cl23 -0.00288 0.00003 -0.00170
Cl24 -0.00422 -0.00020 0.00136
Cl25 0.00023 -0.00003 0.00749
Cl26 0.00050 -0.00001 0.00198
Cl27 0.00030 -0.00015 0.00208
Cl28 0.00063 -0.00474 0.00258
Cl29 0.00050 0.00090 -0.00081
Cl30 -0.00153 -0.00026 0.00055
Cl31 -0.00021 0.00000 0.00035
Cl32 -0.00012 -0.00056 -0.00018
Cl33 0.00053 -0.00096 0.00100
Cl34 -0.00021 -0.00027 -0.00230
Cl35 -0.00092 0.00012 0.00095
Cl36 -0.00012 0.00063 0.00011
Ca1 -0.00109 -0.00074 0.00167
Ca2 -0.00583 -0.00034 0.03278
Ca3 -0.00026 -0.00004 -0.00179
Ca4 0.00050 -0.00037 -0.00150
Rb1 -0.00128 -0.00072 -0.00050
Rb2 -0.00080 0.00055 0.00189
Rb3 0.00023 -0.00023 -0.00206
Rb4 -0.00044 -0.00086 -0.00031
Rb5 0.00076 0.00038 0.00353
Rb6 -0.00022 -0.00096 -0.00247
Rb7 0.00002 -0.00022 -0.00104
Rb8 0.00025 -0.00094 0.00230
Rb9 -0.00036 0.00073 -0.00106
Rb10 -0.00073 0.00066 -0.00137
Rb11 0.00006 -0.00022 0.00214
Rb12 0.00055 0.00082 -0.00140
Sr1 -0.00014 -0.00013 -0.00341
Sr2 0.00901 0.00112 0.04149
Sr3 0.00105 0.00029 0.00164
Sr4 -0.00046 0.00264 0.00038
Cd1 0.00049 -0.00064 0.00203
Cd2 0.00034 -0.00295 0.00102
Cd3 0.00102 0.00097 -0.00434
Cd4 -0.00128 0.00190 0.00124

Cl22 moved by -0.00473 -0.00002 -0.01423
Cl1 0.00078 0.00528 -0.00146
Cl2 0.00010 0.00038 -0.00042
Cl3 0.00003 -0.00089 0.00002
Cl4 -0.00109 -0.00060 0.00321
Cl5 -0.00704 0.00091 -0.00496
Cl6 -0.00577 -0.00078 0.00000
Cl7 0.00033 0.00092 -0.00173
Cl8 -0.00111 0.00075 -0.00117
Cl9 0.00116 -0.00009 -0.00524
Cl10 -0.00076 0.00172 0.00021
Cl11 0.00017 -0.00449 -0.00248
Cl12 0.00046 0.00022 -0.00021
Cl13 0.00005 -0.00001 -0.00008
Cl14 0.00097 -0.00032 0.00023
Cl15 0.00015 -0.00002 -0.00053
Cl16 0.00018 0.00030 0.00170
Cl17 0.00120 -0.00175 -0.00105
Cl18 0.00026 0.00019 -0.00012
Cl19 0.00045 -0.00127 -0.00025
Cl20 0.00041 -0.00043 -0.00026
Cl21 0.00032 -0.00279 -0.00090
Cl22 0.00602 0.00095 0.10071
Cl23 0.00382 0.00019 -0.00061
Cl24 0.00374 -0.00006 -0.00218
Cl25 -0.00124 0.00026 -0.00566
Cl26 0.00143 -0.00001 -0.00003
Cl27 -0.00015 -0.00015 -0.00118
Cl28 -0.00022 0.00455 -0.00117
Cl29 0.00003 -0.00016 -0.00018
Cl30 -0.00145 0.00029 -0.00110
Cl31 -0.00020 0.00003 -0.00081
Cl32 0.00001 -0.00064 -0.00010
Cl33 0.00046 -0.00045 -0.00067
Cl34 -0.00022 -0.00008 0.00085
Cl35 -0.00106 0.00050 -0.00073
Cl36 -0.00030 0.00029 0.00123
Ca1 -0.00113 0.00232 0.00019
Ca2 0.00748 -0.00014 -0.03569
Ca3 -0.00035 0.00036 0.00125
Ca4 0.00064 -0.00075 0.00143
Rb1 -0.00043 0.00014 0.00099
Rb2 0.00005 0.00162 -0.00233
Rb3 0.00089 -0.00137 0.00009
Rb4 0.00034 0.00032 0.00189
Rb5 0.00146 -0.00057 -0.00055
Rb6 0.00070 -0.00186 -0.00082
Rb7 -0.00067 0.00069 0.00092
Rb8 -0.00164 0.00088 -0.00235
Rb9 -0.00125 -0.00004 0.00046
Rb10 -0.00165 0.00138 0.00027
Rb11 -0.00182 -0.00196 -0.00268
Rb12 -0.00022 -0.00007 0.00039
Sr1 0.00052 -0.00016 0.00249
Sr2 -0.00926 -0.00279 -0.03753
Sr3 0.00126 -0.00246 -0.00004
Sr4 -0.00038 -0.00044 -0.00139
Cd1 0.00129 -0.00083 -0.00092
Cd2 0.00034 0.00022 -0.00059
Cd3 0.00015 0.00100 0.00261
Cd4 0.00174 0.00185 -0.00095

Cl23 moved by 0.01500 0.00000 0.00000
Cl1 0.00271 -0.00642 0.00083
Cl2 0.00016 -0.00011 0.00056
Cl3 -0.00005 0.00018 -0.00009
Cl4 0.00650 -0.00079 0.00996
Cl5 0.00456 0.00044 0.00071
Cl6 -0.00186 -0.00090 0.00025
Cl7 0.00033 0.00094 0.00022
Cl8 0.00088 0.00072 0.00009
Cl9 0.00133 -0.00010 0.00641
Cl10 -0.00081 0.00035 0.00010
Cl11 0.00172 0.00605 0.00017
Cl12 0.00051 0.00074 0.00084
Cl13 0.00005 0.00000 0.00049
Cl14 0.00114 -0.00020 -0.00027
Cl15 0.00016 0.00020 0.00048
Cl16 0.00002 -0.00011 -0.00012
Cl17 0.00112 -0.00093 -0.00017
Cl18 0.00022 0.00021 -0.00022
Cl19 0.00449 0.00857 -0.00161
Cl20 0.00044 0.00052 0.00028
Cl21 0.00055 0.00105 -0.00019
Cl22 0.00501 0.00072 -0.00511
Cl23 -0.08651 0.00041 0.00016
Cl24 0.00093 -0.00010 -0.00008
Cl25 -0.00051 0.00012 0.00042
Cl26 -0.00006 -0.00003 0.00074
Cl27 0.00169 -0.00006 -0.00936
Cl28 0.00021 0.00032 0.00036
Cl29 0.00482 -0.01071 -0.00171
Cl30 -0.00143 -0.00062 -0.00053
Cl31 -0.00020 0.00004 -0.00021
Cl32 0.00009 -0.00043 -0.00015
Cl33 0.00050 -0.00071 0.00013
Cl34 -0.00017 0.00047 -0.00065
Cl35 -0.00097 -0.00025 0.00006
Cl36 -0.00020 0.00041 0.00063
Ca1 -0.00088 -0.00399 0.00099
Ca2 0.02104 0.00019 0.00300
Ca3 -0.00031 -0.00030 -0.00030
Ca4 0.00058 -0.00013 -0.00002
Rb1 -0.00085 -0.00029 0.00028
Rb2 0.00152 0.00179 0.00029
Rb3 -0.00053 -0.00079 -0.00093
Rb4 -0.00122 -0.00043 0.00068
Rb5 0.00302 -0.00089 0.00206
Rb6 0.00024 -0.00141 -0.00160
Rb7 -0.00032 0.00017 -0.00003
Rb8 -0.00236 -0.00003 0.00008
Rb9 0.00084 0.00070 -0.00069
Rb10 0.00045 0.00073 -0.00088
Rb11 -0.00243 -0.00103 -0.00025
Rb12 0.00015 0.00045 -0.00050
Sr1 -0.00019 -0.00012 -0.00240
Sr2 -0.00024 -0.00083 0.00305
Sr3 0.00133 0.00351 0.00060
Sr4 -0.00042 0.00060 -0.00046
Cd1 0.00219 -0.00069 -0.00238
Cd2 0.00034 -0.00084 0.00031
Cd3 -0.00019 0.00113 0.00190
Cd4 0.03087 0.00261 -0.00621

Cl23 moved by -0.01500 0.00000 0.00000
Cl1 -0.00350 0.00679 -0.00046
Cl2 0.00011 0.00054 0.00009
Cl3 0.00026 -0.00099 -0.00071
Cl4 -0.00682 -0.00028 -0.00996
Cl5 -0.00662 0.00079 -0.00054
Cl6 0.00123 -0.00094 0.00063
Cl7 0.00035 0.00094 -0.00041
Cl8 -0.00183 0.00078 0.00009
Cl9 -0.00100 -0.00013 -0.00566
Cl10 -0.00055 0.00159 -0.00042
Cl11 -0.00321 -0.00556 -0.00161
Cl12 0.00043 0.00006 0.00033
Cl13 0.00004 -0.00002 0.00049
Cl14 0.00091 -0.00020 -0.00033
Cl15 0.00016 0.00023 0.00054
Cl16 0.00018 0.00068 -0.00009
Cl17 0.00123 -0.00211 -0.00013
Cl18 0.00025 0.00022 -0.00016
Cl19 -0.00315 -0.01204 0.00044
Cl20 0.00034 -0.00082 0.00089
Cl21 0.00051 0.00181 0.00042
Cl22 -0.00375 0.00087 0.00487
Cl23 0.08661 -0.00022 -0.00116
Cl24 -0.00136 -0.00016 -0.00073
Cl25 -0.00052 0.00012 0.00130
Cl26 0.00199 0.00002 0.00120
Cl27 -0.00154 -0.00024 0.01014
Cl28 0.00020 -0.00046 0.00104
Cl29 -0.00424 0.01126 0.00069
Cl30 -0.00155 0.00065 -0.00002
Cl31 -0.00021 -0.00002 -0.00026
Cl32 -0.00020 -0.00077 -0.00014
Cl33 0.00049 -0.00070 0.00020
Cl34 -0.00026 -0.00081 -0.00080
Cl35 -0.00102 0.00088 0.00015
Cl36 -0.00023 0.00050 0.00072
Ca1 -0.00134 0.00557 0.00088
Ca2 -0.02250 -0.00072 -0.00419
Ca3 -0.00030 0.00062 -0.00023
Ca4 0.00056 -0.00099 -0.00004
Rb1 -0.00085 -0.00028 0.00021
Rb2 -0.00230 0.00038 -0.00074
Rb3 0.00165 -0.00081 -0.00103
Rb4 0.00112 -0.00011 0.00092
Rb5 -0.00082 0.00070 0.00091
Rb6 0.00023 -0.00142 -0.00169
Rb7 -0.00033 0.00031 -0.00010
Rb8 0.00098 -0.00006 -0.00015
Rb9 -0.00245 0.00001 0.00007
Rb10 -0.00283 0.00129 -0.00024
Rb11 0.00068 -0.00112 -0.00031
Rb12 0.00018 0.00030 -0.00052
Sr1 0.00057 -0.00017 0.00148
Sr2 -0.00068 -0.00099 -0.00202
Sr3 0.00098 -0.00568 0.00100
Sr4 -0.00043 0.00159 -0.00057
Cd1 -0.00037 -0.00078 0.00345
Cd2 0.00034 -0.00187 0.00010
Cd3 0.00134 0.00084 -0.00359
Cd4 -0.02719 0.00121 0.00572

Cl23 moved by 0.00647 0.01353 0.00000
Cl1 -0.00238 -0.00016 0.00001
Cl2 0.00010 0.00007 0.00037
Cl3 0.00021 -0.00021 -0.00006
Cl4 0.00271 -0.00166 0.00435
Cl5 0.00155 -0.00001 0.00036
Cl6 -0.00100 -0.00156 0.00035
Cl7 0.00033 0.00088 0.00005
Cl8 0.00016 0.00065 0.00009
Cl9 0.00068 -0.00111 0.00311
Cl10 -0.00091 0.00068 -0.00023
Cl11 0.00292 0.00487 0.00025
Cl12 0.00052 0.00056 0.00075
Cl13 0.00004 0.00005 0.00047
Cl14 0.00102 0.00078 -0.00046
Cl15 0.00015 0.00026 0.00052
Cl16 -0.00023 0.00075 -0.00017
Cl17 0.00120 -0.00083 -0.00022
Cl18 0.00023 0.00034 -0.00027
Cl19 0.00605 0.00689 -0.00176
Cl20 0.00045 0.00012 0.00039
Cl21 0.00040 0.00130 0.00012
Cl22 0.00264 0.00003 -0.00242
Cl23 -0.03662 -0.01949 -0.00062
Cl24 0.00031 -0.00019 -0.00027
Cl25 -0.00051 0.00007 0.00065
Cl26 0.00049 -0.00009 0.00086
Cl27 0.00086 -0.00103 -0.00412
Cl28 0.00037 0.00011 0.00037
Cl29 -0.00188 -0.00032 -0.00019
Cl30 -0.00150 -0.00033 -0.00032
Cl31 -0.00018 0.00018 -0.00017
Cl32 0.00013 0.00035 -0.00015
Cl33 0.00051 -0.00065 0.00016
Cl34 0.00011 0.00083 -0.00060
Cl35 -0.00106 0.00049 0.00014
Cl36 -0.00032 0.00088 0.00090
Ca1 -0.00122 -0.00398 0.00092
Ca2 0.00968 0.00326 0.00116
Ca3 -0.00037 -0.00018 -0.00024
Ca4 0.00063 -0.00051 -0.00005
Rb1 -0.00085 -0.00027 0.00021
Rb2 0.00051 0.00535 0.00227
Rb3 0.00001 -0.00077 -0.00055
Rb4 -0.00052 -0.00033 0.00034
Rb5 0.00202 0.00375 -0.00086
Rb6 0.00024 -0.00140 -0.00157
Rb7 -0.00033 0.00020 -0.00006
Rb8 -0.00147 -0.00005 -0.00036
Rb9 -0.00005 -0.00012 0.00103
Rb10 -0.00044 0.00030 -0.00220
Rb11 -0.00150 -0.00110 0.00009
Rb12 0.00015 0.00039 -0.00050
Sr1 0.00002 -0.00001 -0.00133
Sr2 -0.00035 -0.00051 0.00165
Sr3 0.00150 -0.00177 0.00069
Sr4 -0.00073 0.00048 -0.00047
Cd1 0.00149 -0.00036 -0.00074
Cd2 0.00066 -0.00143 0.00036
Cd3 0.00022 0.00116 0.00045
Cd4 0.01313 0.00447 -0.00248

Cl23 moved by -0.00647 -0.01353 0.00000
Cl1 0.00162 0.00044 0.00038
Cl2 0.00017 0.00036 0.00028
Cl3 0.00000 -0.00061 -0.00074
Cl4 -0.00315 0.00057 -0.00455
Cl5 -0.00346 0.00123 -0.00020
Cl6 0.00037 -0.00029 0.00056
Cl7 0.00035 0.00100 -0.00023
Cl8 -0.00111 0.00085 0.00009
Cl9 -0.00036 0.00089 -0.00231
Cl10 -0.00045 0.00126 -0.00009
Cl11 -0.00449 -0.00440 -0.00171
Cl12 0.00042 0.00025 0.00041
Cl13 0.00005 -0.00007 0.00051
Cl14 0.00102 -0.00117 -0.00014
Cl15 0.00018 0.00017 0.00049
Cl16 0.00044 -0.00019 -0.00004
Cl17 0.00114 -0.00221 -0.00009
Cl18 0.00023 0.00008 -0.00010
Cl19 -0.00459 -0.01037 0.00057
Cl20 0.00033 -0.00043 0.00078
Cl21 0.00065 0.00156 0.00011
Cl22 -0.00133 0.00158 0.00211
Cl23 0.03739 0.01970 -0.00193
Cl24 -0.00074 -0.00007 -0.00055
Cl25 -0.00052 0.00017 0.00107
Cl26 0.00144 0.00007 0.00109
Cl27 -0.00071 0.00072 0.00503
Cl28 0.00004 -0.00024 0.00103
Cl29 0.00242 0.00111 -0.00081
Cl30 -0.00147 0.00037 -0.00023
Cl31 -0.00022 -0.00015 -0.00029
Cl32 -0.00023 -0.00154 -0.00014
Cl33 0.00048 -0.00076 0.00017
Cl34 -0.00054 -0.00118 -0.00084
Cl35 -0.00092 0.00014 0.00008
Cl36 -0.00011 0.00003 0.00046
Ca1 -0.00100 0.00555 0.00096
Ca2 -0.00914 -0.00367 -0.00188
Ca3 -0.00024 0.00050 -0.00029
Ca4 0.00051 -0.00061 -0.00002
Rb1 -0.00085 -0.00029 0.00028
Rb2 -0.00129 -0.00297 -0.00253
Rb3 0.00111 -0.00081 -0.00141
Rb4 0.00043 -0.00022 0.00125
Rb5 0.00020 -0.00415 0.00403
Rb6 0.00023 -0.00143 -0.00172
Rb7 -0.00032 0.00028 -0.00007
Rb8 0.00008 -0.00003 0.00029
Rb9 -0.00156 0.00083 -0.00162
Rb10 -0.00195 0.00173 0.00110
Rb11 -0.00025 -0.00106 -0.00064
Rb12 0.00017 0.00036 -0.00052
Sr1 0.00035 -0.00028 0.00041
Sr2 -0.00055 -0.00131 -0.00061
Sr3 0.00081 -0.00040 0.00092
Sr4 -0.00012 0.00172 -0.00056
Cd1 0.00030 -0.00111 0.00183
Cd2 0.00002 -0.00129 0.00005
Cd3 0.00094 0.00081 -0.00216
Cd4 -0.01222 -0.00091 0.00269

Cl23 moved by 0.00473 0.00002 0.01423
Cl1 0.00105 -0.00248 -0.00071
Cl2 0.00021 -0.00014 0.00077
Cl3 0.00029 0.00009 0.00004
Cl4 0.00498 -0.00063 0.00401
Cl5 0.00139 0.00053 -0.00028
Cl6 -0.00059 -0.00095 0.00347
Cl7 0.00048 0.00096 0.00129
Cl8 -0.00038 0.00074 0.00051
Cl9 0.00379 -0.00008 0.00627
Cl10 -0.00053 0.00039 0.00024
Cl11 0.00047 0.00269 -0.00133
Cl12 0.00055 0.00079 0.00104
Cl13 0.00004 -0.00003 0.00073
Cl14 0.00108 0.00002 -0.00080
Cl15 0.00016 0.00018 0.00118
Cl16 0.00026 -0.00007 -0.00057
Cl17 0.00109 -0.00143 -0.00029
Cl18 0.00024 0.00016 0.00002
Cl19 0.00113 -0.00015 -0.00201
Cl20 0.00034 -0.00048 0.00095
Cl21 0.00036 0.00160 0.00033
Cl22 0.00020 0.00077 -0.00167
Cl23 -0.02585 0.00058 -0.02362
Cl24 0.00012 -0.00012 0.00012
Cl25 -0.00062 0.00011 0.00176
Cl26 0.00083 0.00000 0.00155
Cl27 -0.00218 -0.00024 0.00374
Cl28 0.00002 -0.00016 0.00091
Cl29 0.00068 -0.00123 -0.00204
Cl30 -0.00156 0.00033 0.00005
Cl31 -0.00019 0.00010 -0.00004
Cl32 -0.00002 -0.00051 -0.00047
Cl33 0.00051 -0.00069 0.00073
Cl34 -0.00040 -0.00020 -0.00122
Cl35 -0.00092 0.00009 -0.00003
Cl36 -0.00027 0.00070 0.00091
Ca1 -0.00113 -0.00058 0.00181
Ca2 0.01310 -0.00002 0.00619
Ca3 -0.00031 0.00010 -0.00079
Ca4 0.00058 -0.00052 -0.00051
Rb1 -0.00082 -0.00035 -0.00031
Rb2 0.00023 0.00356 0.00292
Rb3 0.00033 -0.00048 -0.00084
Rb4 -0.00040 -0.00061 0.00087
Rb5 0.00163 -0.00294 0.00500
Rb6 0.00028 -0.00133 -0.00224
Rb7 -0.00035 0.00026 -0.00063
Rb8 -0.00123 -0.00037 0.00041
Rb9 -0.00031 0.00198 -0.00113
Rb10 -0.00063 -0.00056 -0.00142
Rb11 -0.00138 -0.00072 0.00015
Rb12 0.00013 0.00036 -0.00104
Sr1 -0.00024 -0.00013 -0.00295
Sr2 0.00049 -0.00095 -0.00006
Sr3 0.00124 0.00017 0.00166
Sr4 -0.00048 0.00087 -0.00091
Cd1 0.00028 -0.00068 -0.00175
Cd2 0.00042 -0.00111 -0.00018
Cd3 0.00071 0.00094 -0.00250
Cd4 0.00108 0.00195 0.00272

Cl23 moved by -0.00473 -0.00002 -0.01423
Cl1 -0.00182 0.00279 0.00110
Cl2 0.00006 0.00058 -0.00011
Cl3 -0.00007 -0.00090 -0.00084
Cl4 -0.00532 -0.00044 -0.00418
Cl5 -0.00330 0.00069 0.00044
Cl6 -0.00003 -0.00090 -0.00244
Cl7 0.00020 0.00092 -0.00146
Cl8 -0.00057 0.00075 -0.00033
Cl9 -0.00360 -0.00016 -0.00564
Cl10 -0.00083 0.00154 -0.00056
Cl11 -0.00196 -0.00216 -0.00009
Cl12 0.00039 0.00002 0.00013
Cl13 0.00005 0.00001 0.00025
Cl14 0.00098 -0.00041 0.00020
Cl15 0.00016 0.00025 -0.00017
Cl16 -0.00006 0.00064 0.00035
Cl17 0.00126 -0.00160 -0.00001
Cl18 0.00023 0.00027 -0.00040
Cl19 0.00015 -0.00354 0.00085
Cl20 0.00044 0.00018 0.00023
Cl21 0.00069 0.00127 -0.00011
Cl22 0.00113 0.00082 0.00135
Cl23 0.02751 -0.00034 0.02108
Cl24 -0.00056 -0.00014 -0.00094
Cl25 -0.00042 0.00012 -0.00004
Cl26 0.00110 -0.00001 0.00039
Cl27 0.00238 -0.00006 -0.00286
Cl28 0.00038 0.00003 0.00049
Cl29 -0.00017 0.00202 0.00104
Cl30 -0.00142 -0.00029 -0.00060
Cl31 -0.00022 -0.00008 -0.00043
Cl32 -0.00009 -0.00069 0.00017
Cl33 0.00047 -0.00072 -0.00040
Cl34 -0.00004 -0.00016 -0.00023
Cl35 -0.00107 0.00053 0.00025
Cl36 -0.00016 0.00021 0.00044
Ca1 -0.00110 0.00217 0.00007
Ca2 -0.01270 -0.00048 -0.00678
Ca3 -0.00030 0.00022 0.00025
Ca4 0.00056 -0.00060 0.00045
Rb1 -0.00088 -0.00022 0.00079
Rb2 -0.00101 -0.00125 -0.00328
Rb3 0.00079 -0.00112 -0.00113
Rb4 0.00031 0.00007 0.00071
Rb5 0.00056 0.00261 -0.00194
Rb6 0.00020 -0.00150 -0.00106
Rb7 -0.00030 0.00022 0.00050
Rb8 -0.00015 0.00029 -0.00047
Rb9 -0.00131 -0.00129 0.00052
Rb10 -0.00175 0.00260 0.00031
Rb11 -0.00038 -0.00144 -0.00069
Rb12 0.00020 0.00039 0.00003
Sr1 0.00062 -0.00016 0.00204
Sr2 -0.00137 -0.00088 0.00110
Sr3 0.00107 -0.00235 -0.00005
Sr4 -0.00036 0.00132 -0.00012
Cd1 0.00149 -0.00079 0.00283
Cd2 0.00026 -0.00160 0.00060
Cd3 0.00045 0.00103 0.00079
Cd4 -0.00082 0.00180 -0.00237

Cl24 moved by 0.01500 0.00000 0.00000
Cl1 -0.00034 0.00049 -0.00002
Cl2 -0.00003 -0.00021 0.00011
Cl3 0.00459 -0.01123 0.00113
Cl4 0.00117 -0.00066 0.00888
Cl5 -0.00195 0.00063 0.00028
Cl6 0.00561 -0.00115 -0.00066
Cl7 0.00880 0.00093 -0.01034
Cl8 0.00044 0.00075 0.00015
Cl9 0.00010 -0.00011 -0.00007
Cl10 0.00255 0.01136 0.00065
Cl11 -0.00070 -0.00004 -0.00093
Cl12 0.00033 0.00082 0.00035
Cl13 0.00005 0.00013 0.00056
Cl14 0.00102 -0.00023 -0.00030
Cl15 0.00009 0.00073 0.00028
Cl16 0.00017 0.00100 0.00020
Cl17 0.00118 -0.00151 -0.00006
Cl18 0.00056 0.00063 -0.00035
Cl19 0.00071 -0.00243 -0.00027
Cl20 0.00045 0.00031 0.00091
Cl21 0.00223 0.00637 -0.00035
Cl22 0.00127 0.00064 -0.00457
Cl23 0.00163 0.00015 -0.00119
Cl24 -0.09958 -0.00096 -0.00322
Cl25 0.00236 0.00007 0.00485
Cl26 -0.00029 -0.00004 0.00159
Cl27 0.00012 -0.00015 0.00079
Cl28 0.00232 -0.00517 0.00000
Cl29 0.00034 0.00098 -0.00018
Cl30 -0.00147 -0.00041 0.00003
Cl31 -0.00021 0.00000 -0.00021
Cl32 -0.00005 -0.00061 -0.00011
Cl33 0.00050 -0.00123 0.00007
Cl34 -0.00027 -0.00067 -0.00066
Cl35 -0.00100 0.00030 0.00020
Cl36 -0.00015 0.00059 0.00066
Ca1 -0.00112 0.00119 0.00087
Ca2 0.00005 -0.00028 0.00146
Ca3 -0.00037 -0.00030 -0.00030
Ca4 0.00060 -0.00012 -0.00008
Rb1 -0.00229 -0.00013 0.00027
Rb2 -0.00141 0.00090 -0.00023
Rb3 0.00055 -0.00077 -0.00110
Rb4 -0.00006 -0.00030 0.00072
Rb5 0.00012 0.00010 0.00160
Rb6 -0.00120 -0.00162 -0.00167
Rb7 0.00134 -0.00053 -0.00053
Rb8 0.00082 -0.00041 0.00036
Rb9 -0.00079 0.00032 -0.00040
Rb10 -0.00117 0.00105 -0.00067
Rb11 0.00066 -0.00081 0.00002
Rb12 0.00199 0.00112 -0.00084
Sr1 0.00136 -0.00012 0.00217
Sr2 0.03311 0.00006 -0.00509
Sr3 0.00119 -0.00146 0.00070
Sr4 -0.00024 0.00536 -0.00029
Cd1 0.03350 0.00042 0.01005
Cd2 0.00051 -0.00659 0.00045
Cd3 0.00072 0.00100 -0.00318
Cd4 -0.00045 0.00191 -0.00248

Cl24 moved by -0.01500 0.00000 0.00000
Cl1 -0.00043 -0.00019 0.00040
Cl2 0.00031 0.00064 0.00055
Cl3 -0.00442 0.01062 -0.00195
Cl4 -0.00160 -0.00041 -0.00919
Cl5 0.00005 0.00060 -0.00012
Cl6 -0.00605 -0.00070 0.00158
Cl7 -0.00830 0.00096 0.01042
Cl8 -0.00139 0.00075 0.00004
Cl9 0.00021 -0.00013 0.00085
Cl10 -0.00392 -0.00959 -0.00098
Cl11 -0.00078 0.00058 -0.00050
Cl12 0.00061 -0.00001 0.00081
Cl13 0.00005 -0.00016 0.00041
Cl14 0.00103 -0.00016 -0.00030
Cl15 0.00024 -0.00030 0.00074
Cl16 0.00003 -0.00043 -0.00042
Cl17 0.00117 -0.00153 -0.00025
Cl18 -0.00011 -0.00022 -0.00002
Cl19 0.00061 -0.00122 -0.00089
Cl20 0.00033 -0.00061 0.00026
Cl21 -0.00118 -0.00346 0.00057
Cl22 0.00003 0.00095 0.00424
Cl23 -0.00066 0.00008 -0.00115
Cl24 0.09999 0.00073 0.00408
Cl25 -0.00337 0.00016 -0.00308
Cl26 0.00221 0.00002 0.00031
Cl27 0.00003 -0.00015 0.00009
Cl28 -0.00191 0.00499 0.00140
Cl29 0.00019 -0.00024 -0.00082
Cl30 -0.00151 0.00044 -0.00058
Cl31 -0.00020 0.00003 -0.00026
Cl32 -0.00007 -0.00059 -0.00019
Cl33 0.00048 -0.00018 0.00027
Cl34 -0.00016 0.00032 -0.00079
Cl35 -0.00099 0.00032 0.00001
Cl36 -0.00027 0.00033 0.00070
Ca1 -0.00110 0.00038 0.00101
Ca2 0.00082 -0.00021 -0.00211
Ca3 -0.00024 0.00062 -0.00023
Ca4 0.00054 -0.00100 0.00002
Rb1 0.00059 -0.00046 0.00021
Rb2 0.00064 0.00126 -0.00021
Rb3 0.00058 -0.00082 -0.00086
Rb4 -0.00004 -0.00024 0.00087
Rb5 0.00208 -0.00027 0.00137
Rb6 0.00167 -0.00120 -0.00162
Rb7 -0.00199 0.00102 0.00040
Rb8 -0.00220 0.00035 -0.00045
Rb9 -0.00082 0.00037 -0.00019
Rb10 -0.00120 0.00099 -0.00043
Rb11 -0.00241 -0.00137 -0.00059
Rb12 -0.00166 -0.00038 -0.00018
Sr1 -0.00102 -0.00017 -0.00311
Sr2 -0.03140 -0.00182 0.00555
Sr3 0.00112 -0.00071 0.00091
Sr4 -0.00060 -0.00317 -0.00074
Cd1 -0.03513 -0.00202 -0.01011
Cd2 0.00017 0.00388 -0.00004
Cd3 0.00047 0.00097 0.00146
Cd4 0.00089 0.00184 0.00281

Cl24 moved by 0.00647 0.01353 0.00000
Cl1 -0.00033 0.00029 0.00004
Cl2 -0.00012 0.00006 0.00042
Cl3 -0.00234 -0.00071 -0.00090
Cl4 0.00044 -0.00146 0.00410
Cl5 -0.00141 0.00055 0.00017
Cl6 0.00234 -0.00148 -0.00008
Cl7 0.00420 -0.00028 -0.00479
Cl8 -0.00005 0.00068 0.00012
Cl9 0.00013 -0.00017 0.00018
Cl10 0.00423 0.01021 0.00095
Cl11 -0.00075 0.00013 -0.00077
Cl12 0.00060 0.00060 0.00027
Cl13 0.00003 0.00054 0.00077
Cl14 0.00099 -0.00004 -0.00024
Cl15 0.00043 0.00114 0.00035
Cl16 0.00024 0.00110 0.00020
Cl17 0.00120 -0.00145 -0.00010
Cl18 0.00072 0.00138 -0.00046
Cl19 0.00065 -0.00215 -0.00050
Cl20 0.00060 0.00003 0.00094
Cl21 0.00337 0.00533 -0.00040
Cl22 0.00089 -0.00002 -0.00211
Cl23 0.00100 0.00005 -0.00118
Cl24 -0.04387 -0.01785 -0.00121
Cl25 0.00080 -0.00046 0.00268
Cl26 0.00038 -0.00062 0.00123
Cl27 0.00010 -0.00020 0.00061
Cl28 -0.00135 -0.00055 0.00086
Cl29 0.00033 0.00059 -0.00030
Cl30 -0.00161 -0.00021 -0.00028
Cl31 -0.00022 0.00015 -0.00030
Cl32 -0.00004 -0.00055 -0.00015
Cl33 0.00016 -0.00027 0.00017
Cl34 -0.00029 0.00000 -0.00075
Cl35 -0.00101 0.00036 0.00018
Cl36 -0.00033 0.00138 0.00069
Ca1 -0.00104 0.00085 0.00095
Ca2 0.00027 -0.00015 0.00046
Ca3 -0.00066 -0.00043 -0.00020
Ca4 0.00089 -0.00069 0.00003
Rb1 -0.00145 -0.00029 -0.00008
Rb2 -0.00073 0.00100 0.00017
Rb3 0.00055 -0.00080 -0.00105
Rb4 -0.00006 -0.00030 0.00076
Rb5 0.00060 0.00003 0.00118
Rb6 -0.00046 -0.00154 -0.00131
Rb7 0.00073 0.00283 0.00123
Rb8 -0.00007 -0.00078 0.00165
Rb9 -0.00080 0.00035 -0.00040
Rb10 -0.00118 0.00105 -0.00055
Rb11 -0.00018 -0.00159 -0.00165
Rb12 0.00087 0.00486 -0.00301
Sr1 0.00073 0.00032 0.00072
Sr2 0.01389 0.00164 -0.00178
Sr3 0.00112 -0.00141 0.00069
Sr4 -0.00008 0.00033 -0.00058
Cd1 0.01617 0.00188 0.00503
Cd2 0.00023 -0.00650 0.00029
Cd3 0.00065 0.00131 -0.00192
Cd4 -0.00009 0.00200 -0.00106

Cl24 moved by -0.00647 -0.01353 0.00000
Cl1 -0.00044 0.00001 0.00034
Cl2 0.00039 0.00037 0.00023
Cl3 0.00255 -0.00016 0.00010
Cl4 -0.00087 0.00040 -0.00428
Cl5 -0.00049 0.00067 -0.00001
Cl6 -0.00294 -0.00036 0.00100
Cl7 -0.00352 0.00219 0.00463
Cl8 -0.00089 0.00082 0.00006
Cl9 0.00018 -0.00006 0.00060
Cl10 -0.00572 -0.00845 -0.00131
Cl11 -0.00073 0.00041 -0.00066
Cl12 0.00034 0.00021 0.00090
Cl13 0.00007 -0.00056 0.00022
Cl14 0.00106 -0.00035 -0.00037
Cl15 -0.00010 -0.00071 0.00067
Cl16 -0.00003 -0.00053 -0.00042
Cl17 0.00115 -0.00158 -0.00020
Cl18 -0.00027 -0.00096 0.00008
Cl19 0.00067 -0.00150 -0.00066
Cl20 0.00018 -0.00033 0.00024
Cl21 -0.00225 -0.00242 0.00062
Cl22 0.00041 0.00161 0.00180
Cl23 -0.00003 0.00017 -0.00116
Cl24 0.04364 0.01767 0.00029
Cl25 -0.00183 0.00069 -0.00096
Cl26 0.00154 0.00061 0.00069
Cl27 0.00006 -0.00010 0.00028
Cl28 0.00175 0.00043 0.00054
Cl29 0.00021 0.00016 -0.00070
Cl30 -0.00136 0.00025 -0.00026
Cl31 -0.00019 -0.00013 -0.00016
Cl32 -0.00007 -0.00065 -0.00014
Cl33 0.00083 -0.00114 0.00016
Cl34 -0.00015 -0.00035 -0.00069
Cl35 -0.00097 0.00026 0.00003
Cl36 -0.00009 -0.00047 0.00066
Ca1 -0.00118 0.00073 0.00093
Ca2 0.00061 -0.00034 -0.00112
Ca3 0.00005 0.00075 -0.00034
Ca4 0.00025 -0.00043 -0.00009
Rb1 -0.00026 -0.00027 0.00056
Rb2 -0.00004 0.00116 -0.00062
Rb3 0.00057 -0.00079 -0.00091
Rb4 -0.00004 -0.00025 0.00082
Rb5 0.00161 -0.00021 0.00179
Rb6 0.00094 -0.00129 -0.00199
Rb7 -0.00136 -0.00216 -0.00120
Rb8 -0.00131 0.00071 -0.00172
Rb9 -0.00081 0.00034 -0.00019
Rb10 -0.00120 0.00099 -0.00055
Rb11 -0.00158 -0.00059 0.00110
Rb12 -0.00052 -0.00435 0.00219
Sr1 -0.00035 -0.00061 -0.00163
Sr2 -0.01442 -0.00358 0.00275
Sr3 0.00119 -0.00076 0.00091
Sr4 -0.00076 0.00187 -0.00044
Cd1 -0.01492 -0.00314 -0.00412
Cd2 0.00044 0.00379 0.00012
Cd3 0.00051 0.00066 0.00021
Cd4 0.00052 0.00175 0.00137

Cl24 moved by 0.00473 0.00002 0.01423
Cl1 -0.00046 0.00000 0.00048
Cl2 -0.00013 0.00037 0.00058
Cl3 0.00284 -0.00642 -0.00098
Cl4 0.00264 -0.00064 0.00930
Cl5 -0.00147 0.00061 0.00079
Cl6 0.00099 -0.00095 -0.00040
Cl7 -0.00046 0.00088 -0.00290
Cl8 -0.00028 0.00075 0.00051
Cl9 -0.00002 -0.00012 0.00131
Cl10 0.00126 0.00668 -0.00097
Cl11 -0.00079 0.00043 -0.00041
Cl12 0.00023 0.00026 0.00083
Cl13 0.00003 0.00034 0.00077
Cl14 0.00102 -0.00011 -0.00011
Cl15 -0.00006 0.00024 -0.00023
Cl16 0.00009 0.00052 -0.00011
Cl17 0.00119 -0.00151 0.00048
Cl18 0.00045 0.00059 -0.00075
Cl19 0.00075 -0.00253 -0.00001
Cl20 0.00065 0.00031 0.00104
Cl21 0.00086 0.00267 -0.00093
Cl22 -0.00139 0.00083 0.00097
Cl23 0.00114 0.00013 -0.00075
Cl24 -0.03452 0.00047 -0.02151
Cl25 0.00170 0.00011 0.00195
Cl26 0.00120 -0.00005 0.00422
Cl27 0.00021 -0.00013 0.00186
Cl28 0.00053 -0.00137 -0.00047
Cl29 0.00038 0.00108 0.00009
Cl30 -0.00129 -0.00044 0.00014
Cl31 -0.00022 -0.00005 -0.00002
Cl32 -0.00005 -0.00063 0.00012
Cl33 0.00071 -0.00113 -0.00035
Cl34 -0.00017 -0.00045 -0.00078
Cl35 -0.00099 0.00032 0.00073
Cl36 -0.00019 0.00053 0.00036
Ca1 -0.00109 0.00100 0.00038
Ca2 0.00061 -0.00027 -0.00148
Ca3 -0.00043 -0.00001 -0.00063
Ca4 0.00064 -0.00041 -0.00044
Rb1 -0.00134 -0.00057 0.00066
Rb2 -0.00082 0.00128 -0.00015
Rb3 0.00055 -0.00076 -0.00160
Rb4 -0.00005 -0.00032 0.00022
Rb5 0.00071 -0.00030 0.00161
Rb6 -0.00024 -0.00114 -0.00121
Rb7 0.00048 0.00131 0.00208
Rb8 -0.00015 0.00135 -0.00072
Rb9 -0.00080 0.00025 -0.00092
Rb10 -0.00118 0.00114 -0.00122
Rb11 -0.00035 -0.00255 -0.00091
Rb12 0.00095 -0.00159 0.00233
Sr1 0.00152 -0.00014 -0.00105
Sr2 0.00167 -0.00072 0.00323
Sr3 0.00115 -0.00127 0.00025
Sr4 -0.00029 0.00283 0.00047
Cd1 0.02265 0.00002 0.00942
Cd2 0.00034 -0.00353 0.00118
Cd3 -0.00050 0.00097 -0.00292
Cd4 -0.00043 0.00194 -0.00343

Cl24 moved by -0.00473 -0.00002 -0.01423
Cl1 -0.00032 0.00030 -0.00010
Cl2 0.00040 0.00006 0.00007
Cl3 -0.00264 0.00563 0.00020
Cl4 -0.00316 -0.00043 -0.00972
Cl5 -0.00042 0.00061 -0.00063
Cl6 -0.00162 -0.00089 0.00134
Cl7 0.00116 0.00100 0.00268
Cl8 -0.00066 0.00074 -0.00033
Cl9 0.00032 -0.00012 -0.00053
Cl10 -0.00262 -0.00477 0.00067
Cl11 -0.00070 0.00011 -0.00101
Cl12 0.00070 0.00055 0.00033
Cl13 0.00007 -0.00036 0.00021
Cl14 0.00104 -0.00029 -0.00049
Cl15 0.00039 0.00019 0.00124
Cl16 0.00012 0.00005 -0.00010
Cl17 0.00116 -0.00152 -0.00079
Cl18 0.00001 -0.00017 0.00037
Cl19 0.00056 -0.00111 -0.00115
Cl20 0.00013 -0.00061 0.00013
Cl21 0.00018 0.00017 0.00116
Cl22 0.00274 0.00077 -0.00129
Cl23 -0.00019 0.00010 -0.00160
Cl24 0.03536 -0.00069 0.02065
Cl25 -0.00268 0.00012 -0.00022
Cl26 0.00073 0.00004 -0.00219
Cl27 -0.00006 -0.00017 -0.00097
Cl28 -0.00014 0.00126 0.00187
Cl29 0.00015 -0.00035 -0.00109
Cl30 -0.00168 0.00047 -0.00069
Cl31 -0.00019 0.00007 -0.00045
Cl32 -0.00006 -0.00057 -0.00042
Cl33 0.00028 -0.00027 0.00068
Cl34 -0.00026 0.00010 -0.00066
Cl35 -0.00099 0.00030 -0.00052
Cl36 -0.00024 0.00038 0.00099
Ca1 -0.00114 0.00058 0.00148
Ca2 0.00027 -0.00022 0.00082
Ca3 -0.00018 0.00033 0.00010
Ca4 0.00049 -0.00071 0.00038
Rb1 -0.00036 0.00000 -0.00016
Rb2 0.00006 0.00088 -0.00030
Rb3 0.00057 -0.00083 -0.00037
Rb4 -0.00005 -0.00022 0.00137
Rb5 0.00150 0.00013 0.00135
Rb6 0.00072 -0.00169 -0.00207
Rb7 -0.00112 -0.00071 -0.00213
Rb8 -0.00124 -0.00142 0.00063
Rb9 -0.00081 0.00044 0.00033
Rb10 -0.00119 0.00090 0.00012
Rb11 -0.00141 0.00038 0.00034
Rb12 -0.00063 0.00221 -0.00327
Sr1 -0.00113 -0.00015 0.00015
Sr2 -0.00273 -0.00111 -0.00217
Sr3 0.00116 -0.00090 0.00135
Sr4 -0.00055 -0.00064 -0.00149
Cd1 -0.02193 -0.00152 -0.00833
Cd2 0.00034 0.00082 -0.00076
Cd3 0.00164 0.00100 0.00122
Cd4 0.00087 0.00181 0.00378

Cl25 moved by 0.01500 0.00000 0.00000
Cl1 -0.00039 0.00011 0.00019
Cl2 0.00063 0.00022 0.00051
Cl3 0.00051 -0.00037 -0.00060
Cl4 -0.00002 -0.00054 0.00004
Cl5 -0.00097 0.00061 0.00023
Cl6 -0.00028 -0.00093 -0.00097
Cl7 0.00510 0.00083 -0.00073
Cl8 0.00093 0.00079 0.00409
Cl9 0.00048 -0.00012 0.00028
Cl10 -0.00030 0.00092 -0.00035
Cl11 -0.00074 0.00031 -0.00071
Cl12 0.00096 0.00037 0.00078
Cl13 0.00006 -0.00039 0.00070
Cl14 0.00103 -0.00018 -0.00033
Cl15 0.00008 0.00035 0.00056
Cl16 0.00012 0.00021 -0.00017
Cl17 0.00119 -0.00162 -0.00021
Cl18 0.00024 -0.00020 -0.00036
Cl19 0.00065 -0.00186 -0.00061
Cl20 -0.00036 -0.00242 -0.00047
Cl21 -0.00004 0.00077 0.00046
Cl22 0.00083 0.00084 0.00057
Cl23 0.00049 0.00011 -0.00128
Cl24 0.00263 -0.00004 0.00093
Cl25 -0.02471 0.00033 0.00289
Cl26 0.00984 0.00012 -0.00281
Cl27 -0.00023 -0.00014 0.00040
Cl28 -0.00040 0.00059 0.00111
Cl29 0.00026 0.00040 -0.00054
Cl30 -0.00220 0.00188 -0.00110
Cl31 -0.00023 0.00009 -0.00016
Cl32 -0.00006 -0.00057 -0.00016
Cl33 0.00067 -0.00023 0.00027
Cl34 -0.00023 -0.00014 -0.00078
Cl35 -0.00101 0.00038 0.00007
Cl36 -0.00026 0.00051 0.00062
Ca1 -0.00110 0.00078 0.00101
Ca2 0.00046 -0.00024 -0.00045
Ca3 -0.00034 0.00071 -0.00052
Ca4 0.00060 -0.00104 -0.00033
Rb1 0.00164 0.00194 0.00000
Rb2 -0.00031 0.00095 -0.00006
Rb3 0.00070 -0.00102 -0.00109
Rb4 0.00003 -0.00004 0.00066
Rb5 0.00118 0.00004 0.00164
Rb6 0.00286 -0.00361 -0.00190
Rb7 -0.00142 0.00185 -0.00018
Rb8 -0.00077 0.00008 -0.00009
Rb9 -0.00088 0.00051 -0.00010
Rb10 -0.00126 0.00084 -0.00032
Rb11 -0.00097 -0.00121 -0.00034
Rb12 -0.00097 -0.00104 -0.00069
Sr1 -0.00292 -0.00010 -0.00130
Sr2 0.00377 -0.00122 0.01090
Sr3 0.00115 -0.00107 0.00087
Sr4 -0.00041 0.00076 -0.00032
Cd1 -0.00130 -0.00074 0.00162
Cd2 0.00026 -0.00099 0.00036
Cd3 0.00548 0.00104 -0.01202
Cd4 0.00026 0.00187 0.00029

Cl25 moved by -0.01500 0.00000 0.00000
Cl1 -0.00039 0.00019 0.00019
Cl2 -0.00036 0.00022 0.00015
Cl3 -0.00029 -0.00044 -0.00020
Cl4 -0.00043 -0.00053 -0.00026
Cl5 -0.00093 0.00061 -0.00007
Cl6 -0.00034 -0.00091 0.00188
Cl7 -0.00428 0.00104 0.00053
Cl8 -0.00191 0.00071 -0.00387
Cl9 -0.00018 -0.00011 0.00051
Cl10 -0.00106 0.00101 0.00003
Cl11 -0.00075 0.00023 -0.00072
Cl12 -0.00002 0.00043 0.00039
Cl13 0.00003 0.00036 0.00028
Cl14 0.00102 -0.00022 -0.00027
Cl15 0.00024 0.00008 0.00045
Cl16 0.00009 0.00035 -0.00005
Cl17 0.00116 -0.00142 -0.00010
Cl18 0.00022 0.00062 -0.00002
Cl19 0.00067 -0.00179 -0.00055
Cl20 0.00116 0.00208 0.00162
Cl21 0.00109 0.00208 -0.00023
Cl22 0.00049 0.00075 -0.00086
Cl23 0.00048 0.00011 -0.00107
Cl24 -0.00309 -0.00022 -0.00178
Cl25 0.02329 -0.00009 -0.00136
Cl26 -0.00807 -0.00014 0.00487
Cl27 0.00039 -0.00016 0.00049
Cl28 0.00082 -0.00072 0.00030
Cl29 0.00028 0.00034 -0.00047
Cl30 -0.00076 -0.00181 0.00053
Cl31 -0.00018 -0.00007 -0.00030
Cl32 -0.00006 -0.00063 -0.00014
Cl33 0.00031 -0.00117 0.00007
Cl34 -0.00021 -0.00021 -0.00067
Cl35 -0.00097 0.00025 0.00015
Cl36 -0.00017 0.00040 0.00073
Ca1 -0.00112 0.00080 0.00087
Ca2 0.00041 -0.00025 -0.00021
Ca3 -0.00027 -0.00038 -0.00002
Ca4 0.00054 -0.00010 0.00027
Rb1 -0.00327 -0.00237 0.00047
Rb2 -0.00045 0.00121 -0.00039
Rb3 0.00042 -0.00057 -0.00087
Rb4 -0.00013 -0.00050 0.00092
Rb5 0.00103 -0.00022 0.00133
Rb6 -0.00231 0.00065 -0.00140
Rb7 0.00075 -0.00137 0.00005
Rb8 -0.00061 -0.00016 0.00002
Rb9 -0.00073 0.00018 -0.00049
Rb10 -0.00112 0.00120 -0.00078
Rb11 -0.00079 -0.00095 -0.00021
Rb12 0.00129 0.00180 -0.00033
Sr1 0.00331 -0.00019 0.00036
Sr2 -0.00452 -0.00061 -0.00981
Sr3 0.00116 -0.00109 0.00073
Sr4 -0.00044 0.00142 -0.00070
Cd1 0.00309 -0.00073 -0.00052
Cd2 0.00041 -0.00172 0.00005
Cd3 -0.00416 0.00093 0.01039
Cd4 0.00017 0.00188 0.00004

Cl25 moved by 0.00647 0.01353 0.00000
Cl1 -0.00038 0.00013 0.00015
Cl2 0.00051 0.00037 0.00061
Cl3 0.00042 -0.00036 -0.00064
Cl4 -0.00014 -0.00060 -0.00005
Cl5 -0.00096 0.00055 0.00014
Cl6 -0.00029 -0.00148 -0.00012
Cl7 0.00232 0.00013 -0.00032
Cl8 0.00009 -0.00054 0.00180
Cl9 0.00030 -0.00020 0.00032
Cl10 -0.00065 0.00101 -0.00009
Cl11 -0.00073 0.00031 -0.00069
Cl12 0.00051 0.00062 0.00050
Cl13 -0.00042 0.00058 0.00040
Cl14 0.00103 -0.00013 -0.00032
Cl15 -0.00001 0.00105 0.00044
Cl16 0.00004 0.00050 -0.00036
Cl17 0.00110 -0.00124 0.00013
Cl18 -0.00020 0.00071 -0.00005
Cl19 0.00065 -0.00186 -0.00056
Cl20 -0.00105 0.00310 0.00409
Cl21 -0.00022 0.00276 -0.00188
Cl22 0.00071 0.00071 0.00003
Cl23 0.00049 0.00006 -0.00122
Cl24 0.00098 -0.00065 0.00018
Cl25 -0.01094 -0.01738 0.00183
Cl26 0.00508 -0.00123 -0.00075
Cl27 -0.00006 -0.00049 0.00044
Cl28 0.00047 0.00168 0.00320
Cl29 0.00027 0.00036 -0.00057
Cl30 -0.00091 0.00444 -0.00400
Cl31 0.00028 0.00053 -0.00012
Cl32 -0.00002 -0.00052 -0.00015
Cl33 0.00101 0.00047 0.00031
Cl34 -0.00026 0.00003 -0.00057
Cl35 -0.00107 0.00065 -0.00019
Cl36 0.00019 0.00085 0.00056
Ca1 -0.00117 0.00070 0.00075
Ca2 0.00044 -0.00015 -0.00035
Ca3 -0.00010 -0.00138 -0.00042
Ca4 0.00038 -0.00245 -0.00026
Rb1 0.00239 0.00485 -0.00012
Rb2 -0.00050 0.00106 0.00005
Rb3 0.00039 -0.00084 -0.00135
Rb4 0.00024 -0.00016 0.00102
Rb5 0.00130 -0.00003 0.00135
Rb6 -0.00081 0.00150 -0.00152
Rb7 0.00076 0.00020 -0.00012
Rb8 -0.00056 0.00003 0.00010
Rb9 -0.00059 0.00044 -0.00043
Rb10 -0.00147 0.00095 -0.00021
Rb11 -0.00109 -0.00114 -0.00046
Rb12 -0.00173 -0.00093 -0.00065
Sr1 -0.00117 0.00031 -0.00081
Sr2 0.00121 0.00127 0.00447
Sr3 0.00110 -0.00118 0.00107
Sr4 -0.00062 -0.00038 -0.00046
Cd1 -0.00002 -0.00045 0.00097
Cd2 0.00058 -0.00254 0.00039
Cd3 0.00265 0.00350 -0.00570
Cd4 0.00024 0.00198 0.00023

Cl25 moved by -0.00647 -0.01353 0.00000
Cl1 -0.00039 0.00017 0.00023
Cl2 -0.00024 0.00005 0.00005
Cl3 -0.00021 -0.00046 -0.00017
Cl4 -0.00031 -0.00047 -0.00016
Cl5 -0.00094 0.00067 0.00002
Cl6 -0.00034 -0.00036 0.00105
Cl7 -0.00163 0.00174 0.00015
Cl8 -0.00108 0.00203 -0.00165
Cl9 0.00001 -0.00004 0.00046
Cl10 -0.00071 0.00093 -0.00024
Cl11 -0.00075 0.00024 -0.00074
Cl12 0.00043 0.00020 0.00067
Cl13 0.00052 -0.00060 0.00058
Cl14 0.00102 -0.00026 -0.00028
Cl15 0.00033 -0.00061 0.00058
Cl16 0.00017 0.00006 0.00014
Cl17 0.00125 -0.00179 -0.00043
Cl18 0.00067 -0.00029 -0.00033
Cl19 0.00066 -0.00178 -0.00060
Cl20 0.00180 -0.00340 -0.00287
Cl21 0.00126 0.00010 0.00208
Cl22 0.00061 0.00088 -0.00033
Cl23 0.00048 0.00016 -0.00112
Cl24 -0.00141 0.00039 -0.00100
Cl25 0.00938 0.01715 -0.00018
Cl26 -0.00312 0.00123 0.00270
Cl27 0.00022 0.00019 0.00045
Cl28 -0.00006 -0.00183 -0.00184
Cl29 0.00027 0.00038 -0.00044
Cl30 -0.00207 -0.00443 0.00352
Cl31 -0.00069 -0.00050 -0.00034
Cl32 -0.00009 -0.00068 -0.00015
Cl33 -0.00002 -0.00186 0.00003
Cl34 -0.00018 -0.00038 -0.00088
Cl35 -0.00091 -0.00003 0.00041
Cl36 -0.00063 0.00007 0.00079
Ca1 -0.00105 0.00088 0.00113
Ca2 0.00044 -0.00034 -0.00030
Ca3 -0.00050 0.00169 -0.00012
Ca4 0.00075 0.00133 0.00019
Rb1 -0.00378 -0.00499 0.00059
Rb2 -0.00027 0.00110 -0.00050
Rb3 0.00073 -0.00075 -0.00061
Rb4 -0.00034 -0.00039 0.00057
Rb5 0.00090 -0.00015 0.00162
Rb6 0.00137 -0.00440 -0.00178
Rb7 -0.00141 0.00029 -0.00001
Rb8 -0.00082 -0.00011 -0.00017
Rb9 -0.00102 0.00025 -0.00016
Rb10 -0.00091 0.00108 -0.00089
Rb11 -0.00067 -0.00103 -0.00009
Rb12 0.00206 0.00168 -0.00037
Sr1 0.00155 -0.00060 -0.00012
Sr2 -0.00203 -0.00306 -0.00324
Sr3 0.00122 -0.00099 0.00054
Sr4 -0.00022 0.00257 -0.00056
Cd1 0.00180 -0.00102 0.00012
Cd2 0.00011 -0.00018 0.00003
Cd3 -0.00141 -0.00146 0.00384
Cd4 0.00019 0.00177 0.00010

Cl25 moved by 0.00473 0.00002 0.01423
Cl1 -0.00042 -0.00008 0.00107
Cl2 0.00032 0.00070 -0.00014
Cl3 0.00013 -0.00089 -0.00068
Cl4 -0.00027 -0.00058 0.00164
Cl5 -0.00066 0.00059 0.00140
Cl6 -0.00412 -0.00076 0.00223
Cl7 0.00116 0.00089 -0.00358
Cl8 0.01044 0.00094 0.00954
Cl9 0.00048 -0.00013 0.00195
Cl10 -0.00066 0.00172 -0.00051
Cl11 -0.00072 0.00052 0.00017
Cl12 0.00066 -0.00010 0.00015
Cl13 0.00004 -0.00002 -0.00016
Cl14 0.00100 -0.00020 0.00034
Cl15 0.00015 0.00024 -0.00161
Cl16 0.00015 0.00002 0.00101
Cl17 0.00119 -0.00123 0.00089
Cl18 0.00033 0.00005 -0.00076
Cl19 0.00061 -0.00176 0.00025
Cl20 -0.00115 0.00850 0.00295
Cl21 0.00092 -0.00331 0.00131
Cl22 0.00157 0.00112 0.00630
Cl23 0.00007 0.00009 -0.00017
Cl24 0.00442 0.00001 -0.00015
Cl25 -0.00538 0.00025 -0.09204
Cl26 -0.00663 -0.00011 0.00024
Cl27 -0.00006 -0.00016 0.00174
Cl28 0.00066 0.00433 0.00229
Cl29 0.00023 0.00029 0.00033
Cl30 -0.00282 -0.00802 0.00230
Cl31 -0.00024 0.00003 -0.00037
Cl32 -0.00004 -0.00054 0.00051
Cl33 0.00046 -0.00063 -0.00162
Cl34 -0.00016 0.00003 0.00018
Cl35 -0.00099 -0.00005 0.00113
Cl36 -0.00029 0.00041 0.00061
Ca1 -0.00114 0.00062 -0.00073
Ca2 0.00077 -0.00026 -0.00374
Ca3 -0.00041 -0.00168 0.00086
Ca4 0.00054 0.00131 0.00106
Rb1 0.00029 0.00094 0.00259
Rb2 -0.00003 0.00156 -0.00127
Rb3 0.00037 -0.00164 -0.00243
Rb4 -0.00037 0.00052 -0.00051
Rb5 0.00147 -0.00056 0.00050
Rb6 0.00130 -0.00254 0.00085
Rb7 -0.00101 0.00093 0.00239
Rb8 -0.00117 0.00040 -0.00089
Rb9 -0.00046 0.00014 -0.00115
Rb10 -0.00079 0.00126 -0.00151
Rb11 -0.00137 -0.00153 -0.00115
Rb12 -0.00051 -0.00023 0.00160
Sr1 -0.00153 -0.00013 0.00124
Sr2 0.00776 -0.00199 0.03597
Sr3 0.00121 -0.00090 -0.00094
Sr4 -0.00041 -0.00043 0.00025
Cd1 0.00086 -0.00084 0.00156
Cd2 0.00033 0.00041 0.00107
Cd3 -0.00639 0.00064 0.02816
Cd4 0.00027 0.00192 -0.00254

Cl25 moved by -0.00473 -0.00002 -0.01423
Cl1 -0.00035 0.00039 -0.00069
Cl2 -0.00005 -0.00027 0.00078
Cl3 0.00008 0.00009 -0.00011
Cl4 -0.00018 -0.00049 -0.00186
Cl5 -0.00125 0.00063 -0.00125
Cl6 0.00354 -0.00108 -0.00131
Cl7 -0.00052 0.00099 0.00341
Cl8 -0.01111 0.00056 -0.00910
Cl9 -0.00016 -0.00010 -0.00118
Cl10 -0.00071 0.00021 0.00020
Cl11 -0.00076 0.00002 -0.00161
Cl12 0.00028 0.00090 0.00101
Cl13 0.00005 0.00000 0.00113
Cl14 0.00106 -0.00019 -0.00094
Cl15 0.00018 0.00019 0.00263
Cl16 0.00006 0.00054 -0.00122
Cl17 0.00116 -0.00181 -0.00120
Cl18 0.00014 0.00038 0.00040
Cl19 0.00070 -0.00189 -0.00141
Cl20 0.00191 -0.00871 -0.00177
Cl21 0.00013 0.00622 -0.00107
Cl22 -0.00027 0.00047 -0.00673
Cl23 0.00090 0.00013 -0.00218
Cl24 -0.00491 -0.00028 -0.00067
Cl25 0.00576 -0.00006 0.09424
Cl26 0.00856 0.00009 0.00165
Cl27 0.00022 -0.00015 -0.00092
Cl28 -0.00025 -0.00452 -0.00089
Cl29 0.00030 0.00045 -0.00134
Cl30 -0.00018 0.00796 -0.00283
Cl31 -0.00017 -0.00001 -0.00010
Cl32 -0.00008 -0.00066 -0.00081
Cl33 0.00052 -0.00078 0.00196
Cl34 -0.00027 -0.00038 -0.00163
Cl35 -0.00099 0.00067 -0.00092
Cl36 -0.00013 0.00051 0.00074
Ca1 -0.00109 0.00096 0.00261
Ca2 0.00009 -0.00024 0.00312
Ca3 -0.00019 0.00200 -0.00139
Ca4 0.00059 -0.00243 -0.00111
Rb1 -0.00199 -0.00149 -0.00212
Rb2 -0.00074 0.00060 0.00082
Rb3 0.00075 0.00004 0.00047
Rb4 0.00027 -0.00106 0.00210
Rb5 0.00073 0.00039 0.00247
Rb6 -0.00082 -0.00030 -0.00416
Rb7 0.00034 -0.00044 -0.00253
Rb8 -0.00021 -0.00049 0.00082
Rb9 -0.00115 0.00056 0.00057
Rb10 -0.00159 0.00078 0.00042
Rb11 -0.00038 -0.00062 0.00060
Rb12 0.00083 0.00097 -0.00262
Sr1 0.00187 -0.00016 -0.00213
Sr2 -0.00932 0.00024 -0.03775
Sr3 0.00110 -0.00127 0.00255
Sr4 -0.00043 0.00263 -0.00129
Cd1 0.00093 -0.00063 -0.00051
Cd2 0.00035 -0.00314 -0.00068
Cd3 0.00667 0.00132 -0.02758
Cd4 0.00017 0.00183 0.00288

Cl26 moved by 0.01500 0.00000 0.00000
Cl1 -0.00036 -0.00015 -0.00003
Cl2 0.00190 -0.00472 -0.00020
Cl3 0.00014 -0.00082 -0.00006
Cl4 -0.00017 -0.00054 0.00025
Cl5 0.00024 0.00057 0.00007
Cl6 0.00059 -0.00095 0.00050
Cl7 0.00320 0.00098 0.00385
Cl8 0.00530 0.00072 -0.00100
Cl9 0.00080 -0.00010 -0.00408
Cl10 -0.00064 0.00144 0.00014
Cl11 -0.00070 0.00060 -0.00094
Cl12 0.00249 0.00531 -0.00006
Cl13 0.00022 -0.00017 0.00040
Cl14 0.00103 -0.00018 -0.00027
Cl15 0.00020 0.00080 0.00039
Cl16 0.00011 0.00031 -0.00001
Cl17 0.00112 -0.00097 -0.00010
Cl18 0.00023 0.00015 -0.00014
Cl19 0.00071 -0.00115 -0.00025
Cl20 0.00379 0.00989 0.00144
Cl21 0.00038 0.00190 -0.00010
Cl22 0.00060 0.00078 -0.00063
Cl23 -0.00054 0.00008 -0.00098
Cl24 -0.00146 -0.00018 0.00027
Cl25 0.00853 0.00039 -0.01025
Cl26 -0.10106 -0.00004 -0.00380
Cl27 0.00149 0.00017 0.00995
Cl28 0.00003 -0.00051 0.00045
Cl29 0.00032 -0.00023 -0.00018
Cl30 0.00251 -0.01063 0.00115
Cl31 -0.00007 0.00014 -0.00026
Cl32 -0.00006 -0.00056 -0.00015
Cl33 0.00041 -0.00114 0.00004
Cl34 -0.00021 -0.00017 -0.00064
Cl35 -0.00095 -0.00033 0.00025
Cl36 -0.00022 0.00051 0.00072
Ca1 -0.00112 0.00036 0.00091
Ca2 0.00003 -0.00023 0.00149
Ca3 -0.00012 -0.00433 -0.00015
Ca4 0.00076 0.00402 0.00037
Rb1 -0.00238 -0.00052 0.00022
Rb2 -0.00039 0.00104 -0.00032
Rb3 -0.00042 -0.00076 -0.00104
Rb4 -0.00112 -0.00046 0.00087
Rb5 0.00109 -0.00005 0.00141
Rb6 -0.00124 -0.00120 -0.00165
Rb7 0.00150 0.00106 -0.00049
Rb8 -0.00069 -0.00002 -0.00015
Rb9 0.00068 0.00070 0.00015
Rb10 0.00043 0.00070 -0.00019
Rb11 -0.00086 -0.00110 -0.00040
Rb12 0.00191 -0.00032 -0.00090
Sr1 0.03110 -0.00085 -0.00551
Sr2 0.00079 -0.00092 0.00324
Sr3 0.00118 -0.00071 0.00070
Sr4 -0.00043 0.00153 -0.00060
Cd1 0.00099 -0.00077 -0.00177
Cd2 0.00034 -0.00187 0.00014
Cd3 0.03848 0.00159 0.01049
Cd4 -0.00044 0.00197 -0.00257

Cl26 moved by -0.01500 0.00000 0.00000
Cl1 -0.00041 0.00045 0.00041
Cl2 -0.00162 0.00519 0.00085
Cl3 0.00007 0.00001 -0.00074
Cl4 -0.00027 -0.00053 -0.00046
Cl5 -0.00214 0.00065 0.00009
Cl6 -0.00121 -0.00090 0.00042
Cl7 -0.00254 0.00090 -0.00408
Cl8 -0.00644 0.00078 0.00118
Cl9 -0.00047 -0.00013 0.00489
Cl10 -0.00071 0.00049 -0.00046
Cl11 -0.00079 -0.00006 -0.00049
Cl12 -0.00155 -0.00454 0.00123
Cl13 -0.00012 0.00014 0.00058
Cl14 0.00102 -0.00021 -0.00033
Cl15 0.00013 -0.00036 0.00062
Cl16 0.00010 0.00025 -0.00020
Cl17 0.00123 -0.00207 -0.00020
Cl18 0.00023 0.00027 -0.00023
Cl19 0.00060 -0.00249 -0.00090
Cl20 -0.00299 -0.01003 -0.00026
Cl21 0.00066 0.00097 0.00033
Cl22 0.00072 0.00081 0.00032
Cl23 0.00150 0.00015 -0.00137
Cl24 0.00104 -0.00009 -0.00105
Cl25 -0.00937 -0.00015 0.01171
Cl26 0.10203 -0.00010 0.00403
Cl27 -0.00135 -0.00047 -0.00897
Cl28 0.00037 0.00037 0.00095
Cl29 0.00021 0.00097 -0.00082
Cl30 -0.00545 0.01049 -0.00167
Cl31 -0.00034 -0.00012 -0.00021
Cl32 -0.00005 -0.00063 -0.00014
Cl33 0.00057 -0.00026 0.00028
Cl34 -0.00022 -0.00018 -0.00081
Cl35 -0.00103 0.00095 -0.00003
Cl36 -0.00021 0.00041 0.00064
Ca1 -0.00110 0.00122 0.00096
Ca2 0.00084 -0.00026 -0.00214
Ca3 -0.00049 0.00465 -0.00038
Ca4 0.00038 -0.00515 -0.00042
Rb1 0.00068 -0.00006 0.00027
Rb2 -0.00038 0.00111 -0.00013
Rb3 0.00154 -0.00083 -0.00092
Rb4 0.00102 -0.00008 0.00071
Rb5 0.00111 -0.00012 0.00156
Rb6 0.00172 -0.00161 -0.00163
Rb7 -0.00216 -0.00056 0.00036
Rb8 -0.00070 -0.00006 0.00007
Rb9 -0.00229 0.00001 -0.00072
Rb10 -0.00281 0.00132 -0.00088
Rb11 -0.00090 -0.00106 -0.00016
Rb12 -0.00159 0.00106 -0.00012
Sr1 -0.03332 0.00062 0.00516
Sr2 -0.00165 -0.00090 -0.00219
Sr3 0.00113 -0.00146 0.00090
Sr4 -0.00042 0.00066 -0.00043
Cd1 0.00076 -0.00070 0.00287
Cd2 0.00034 -0.00085 0.00027
Cd3 -0.03381 0.00045 -0.01100
Cd4 0.00087 0.00178 0.00289

Cl26 moved by 0.00647 0.01353 0.00000
Cl1 -0.00041 0.00002 0.00014
Cl2 -0.00135 -0.00009 0.00045
Cl3 0.00001 -0.00062 -0.00039
Cl4 -0.00020 -0.00059 0.00005
Cl5 -0.00040 0.00052 0.00009
Cl6 0.00008 -0.00101 0.00048
Cl7 0.00161 0.00041 0.00161
Cl8 0.00197 0.00027 -0.00036
Cl9 0.00042 -0.00086 -0.00152
Cl10 -0.00048 0.00117 0.00016
Cl11 -0.00069 0.00040 -0.00087
Cl12 0.00358 0.00420 -0.00012
Cl13 -0.00005 0.00090 0.00064
Cl14 0.00102 -0.00013 -0.00027
Cl15 0.00050 0.00113 0.00038
Cl16 0.00013 0.00036 -0.00011
Cl17 0.00120 -0.00085 -0.00003
Cl18 0.00027 0.00069 -0.00044
Cl19 0.00071 -0.00155 -0.00038
Cl20 0.00571 0.00882 0.00178
Cl21 0.00065 0.00167 -0.00019
Cl22 0.00063 0.00073 -0.00036
Cl23 0.00002 0.00003 -0.00108
Cl24 -0.00078 -0.00075 -0.00015
Cl25 0.00346 -0.00106 -0.00401
Cl26 -0.04290 -0.01711 -0.00124
Cl27 0.00079 -0.00091 0.00488
Cl28 -0.00006 -0.00027 0.00080
Cl29 0.00026 0.00002 -0.00043
Cl30 -0.00378 -0.00015 -0.00076
Cl31 0.00005 0.00096 -0.00023
Cl32 -0.00003 -0.00041 -0.00021
Cl33 0.00017 -0.00021 0.00015
Cl34 -0.00023 -0.00012 -0.00069
Cl35 -0.00107 0.00051 0.00006
Cl36 -0.00019 0.00062 0.00077
Ca1 -0.00119 0.00046 0.00087
Ca2 0.00026 -0.00013 0.00046
Ca3 -0.00043 -0.00448 -0.00014
Ca4 0.00085 -0.00127 0.00011
Rb1 -0.00159 -0.00045 0.00059
Rb2 -0.00039 0.00105 -0.00026
Rb3 0.00003 -0.00078 -0.00140
Rb4 -0.00041 -0.00032 0.00122
Rb5 0.00110 -0.00008 0.00145
Rb6 -0.00035 -0.00137 -0.00200
Rb7 0.00038 0.00412 -0.00201
Rb8 -0.00068 -0.00002 -0.00003
Rb9 -0.00010 -0.00012 -0.00156
Rb10 -0.00052 0.00030 0.00116
Rb11 -0.00088 -0.00107 -0.00039
Rb12 0.00114 0.00352 0.00133
Sr1 0.01311 0.00175 -0.00255
Sr2 0.00009 -0.00046 0.00173
Sr3 0.00122 -0.00106 0.00082
Sr4 -0.00010 0.00092 -0.00062
Cd1 0.00093 -0.00045 -0.00047
Cd2 0.00001 -0.00193 0.00015
Cd3 0.01702 0.00316 0.00405
Cd4 -0.00009 0.00202 -0.00112

Cl26 moved by -0.00647 -0.01353 0.00000
Cl1 -0.00036 0.00028 0.00024
Cl2 0.00163 0.00051 0.00020
Cl3 0.00020 -0.00019 -0.00041
Cl4 -0.00024 -0.00048 -0.00026
Cl5 -0.00150 0.00071 0.00008
Cl6 -0.00070 -0.00084 0.00045
Cl7 -0.00093 0.00148 -0.00178
Cl8 -0.00292 0.00122 0.00054
Cl9 -0.00010 0.00063 0.00229
Cl10 -0.00088 0.00077 -0.00049
Cl11 -0.00079 0.00014 -0.00056
Cl12 -0.00272 -0.00344 0.00130
Cl13 0.00013 -0.00093 0.00034
Cl14 0.00103 -0.00026 -0.00033
Cl15 -0.00017 -0.00071 0.00063
Cl16 0.00008 0.00021 -0.00010
Cl17 0.00115 -0.00218 -0.00026
Cl18 0.00020 -0.00026 0.00006
Cl19 0.00060 -0.00210 -0.00078
Cl20 -0.00479 -0.00895 -0.00057
Cl21 0.00041 0.00119 0.00042
Cl22 0.00069 0.00086 0.00004
Cl23 0.00095 0.00019 -0.00127
Cl24 0.00035 0.00049 -0.00066
Cl25 -0.00449 0.00128 0.00572
Cl26 0.04455 0.01706 0.00330
Cl27 -0.00064 0.00060 -0.00402
Cl28 0.00047 0.00013 0.00060
Cl29 0.00028 0.00072 -0.00058
Cl30 0.00082 0.00023 0.00021
Cl31 -0.00045 -0.00093 -0.00023
Cl32 -0.00008 -0.00079 -0.00008
Cl33 0.00082 -0.00120 0.00018
Cl34 -0.00020 -0.00023 -0.00076
Cl35 -0.00092 0.00011 0.00015
Cl36 -0.00024 0.00029 0.00058
Ca1 -0.00103 0.00111 0.00100
Ca2 0.00061 -0.00037 -0.00110
Ca3 -0.00018 0.00480 -0.00040
Ca4 0.00028 0.00015 -0.00017
Rb1 -0.00011 -0.00011 -0.00010
Rb2 -0.00038 0.00111 -0.00019
Rb3 0.00110 -0.00081 -0.00057
Rb4 0.00032 -0.00023 0.00037
Rb5 0.00110 -0.00010 0.00152
Rb6 0.00083 -0.00146 -0.00129
Rb7 -0.00104 -0.00343 0.00170
Rb8 -0.00070 -0.00006 -0.00004
Rb9 -0.00151 0.00083 0.00097
Rb10 -0.00186 0.00173 -0.00226
Rb11 -0.00088 -0.00109 -0.00016
Rb12 -0.00083 -0.00298 -0.00253
Sr1 -0.01300 -0.00192 0.00168
Sr2 -0.00098 -0.00136 -0.00070
Sr3 0.00110 -0.00111 0.00079
Sr4 -0.00074 0.00127 -0.00040
Cd1 0.00085 -0.00102 0.00156
Cd2 0.00067 -0.00079 0.00027
Cd3 -0.01537 -0.00143 -0.00559
Cd4 0.00052 0.00173 0.00145

Cl26 moved by 0.00473 0.00002 0.01423
Cl1 -0.00044 0.00031 0.00049
Cl2 0.00046 -0.00111 -0.00077
Cl3 0.00033 -0.00083 0.00003
Cl4 -0.00008 -0.00057 0.00129
Cl5 -0.00024 0.00059 0.00051
Cl6 -0.00013 -0.00093 0.00088
Cl7 0.00246 0.00094 0.00097
Cl8 0.00086 0.00074 -0.00080
Cl9 -0.00195 -0.00011 0.00152
Cl10 -0.00046 0.00148 0.00026
Cl11 -0.00079 0.00010 -0.00044
Cl12 0.00084 0.00167 -0.00053
Cl13 0.00015 -0.00028 -0.00004
Cl14 0.00101 -0.00017 -0.00003
Cl15 0.00035 0.00066 -0.00009
Cl16 0.00013 0.00029 0.00060
Cl17 0.00122 -0.00122 -0.00027
Cl18 0.00020 -0.00010 0.00008
Cl19 0.00075 -0.00105 0.00000
Cl20 0.00237 0.00522 -0.00028
Cl21 0.00028 0.00126 0.00036
Cl22 0.00049 0.00081 0.00075
Cl23 -0.00006 0.00009 -0.00046
Cl24 -0.00001 -0.00015 0.00276
Cl25 -0.00134 0.00013 -0.00208
Cl26 -0.03544 -0.00063 -0.02047
Cl27 0.00307 0.00023 0.01039
Cl28 -0.00006 0.00006 0.00096
Cl29 0.00038 -0.00033 0.00008
Cl30 0.00100 -0.00590 -0.00084
Cl31 -0.00016 0.00003 -0.00057
Cl32 -0.00006 -0.00069 0.00005
Cl33 0.00025 -0.00067 -0.00040
Cl34 -0.00020 -0.00016 -0.00011
Cl35 -0.00104 0.00012 0.00005
Cl36 -0.00022 0.00053 0.00091
Ca1 -0.00109 0.00057 0.00045
Ca2 0.00059 -0.00024 -0.00145
Ca3 -0.00016 -0.00162 0.00066
Ca4 0.00063 0.00137 0.00098
Rb1 -0.00135 -0.00004 0.00065
Rb2 -0.00038 0.00103 -0.00083
Rb3 0.00008 -0.00109 -0.00090
Rb4 -0.00047 -0.00007 0.00091
Rb5 0.00110 -0.00003 0.00091
Rb6 -0.00027 -0.00168 -0.00121
Rb7 0.00042 -0.00100 0.00216
Rb8 -0.00070 0.00005 -0.00066
Rb9 -0.00023 -0.00105 -0.00087
Rb10 -0.00061 0.00247 -0.00120
Rb11 -0.00087 -0.00118 -0.00094
Rb12 0.00098 0.00191 0.00208
Sr1 0.00247 -0.00016 0.00220
Sr2 0.00087 -0.00088 -0.00005
Sr3 0.00116 -0.00088 0.00021
Sr4 -0.00047 0.00123 -0.00095
Cd1 -0.00016 -0.00077 -0.00151
Cd2 0.00041 -0.00156 -0.00020
Cd3 0.02457 0.00137 0.00829
Cd4 -0.00042 0.00198 -0.00350

Cl26 moved by -0.00473 -0.00002 -0.01423
Cl1 -0.00033 -0.00001 -0.00012
Cl2 -0.00017 0.00152 0.00142
Cl3 -0.00011 0.00002 -0.00083
Cl4 -0.00036 -0.00050 -0.00151
Cl5 -0.00164 0.00063 -0.00035
Cl6 -0.00049 -0.00092 0.00005
Cl7 -0.00182 0.00094 -0.00115
Cl8 -0.00180 0.00075 0.00096
Cl9 0.00223 -0.00013 -0.00072
Cl10 -0.00090 0.00045 -0.00058
Cl11 -0.00069 0.00044 -0.00100
Cl12 0.00011 -0.00085 0.00170
Cl13 -0.00006 0.00026 0.00102
Cl14 0.00105 -0.00023 -0.00057
Cl15 -0.00003 -0.00024 0.00111
Cl16 0.00008 0.00027 -0.00081
Cl17 0.00113 -0.00181 -0.00004
Cl18 0.00026 0.00052 -0.00046
Cl19 0.00057 -0.00258 -0.00116
Cl20 -0.00158 -0.00550 0.00144
Cl21 0.00077 0.00160 -0.00013
Cl22 0.00083 0.00079 -0.00106
Cl23 0.00102 0.00014 -0.00189
Cl24 -0.00043 -0.00011 -0.00366
Cl25 0.00029 0.00011 0.00385
Cl26 0.03605 0.00063 0.02246
Cl27 -0.00283 -0.00052 -0.00930
Cl28 0.00047 -0.00019 0.00045
Cl29 0.00016 0.00106 -0.00109
Cl30 -0.00397 0.00590 0.00027
Cl31 -0.00025 -0.00001 0.00010
Cl32 -0.00005 -0.00051 -0.00034
Cl33 0.00074 -0.00074 0.00074
Cl34 -0.00024 -0.00019 -0.00134
Cl35 -0.00094 0.00051 0.00016
Cl36 -0.00021 0.00038 0.00045
Ca1 -0.00113 0.00100 0.00143
Ca2 0.00028 -0.00025 0.00081
Ca3 -0.00045 0.00194 -0.00119
Ca4 0.00051 -0.00249 -0.00104
Rb1 -0.00035 -0.00053 -0.00017
Rb2 -0.00039 0.00113 0.00038
Rb3 0.00104 -0.00051 -0.00106
Rb4 0.00037 -0.00048 0.00069
Rb5 0.00111 -0.00015 0.00206
Rb6 0.00075 -0.00115 -0.00209
Rb7 -0.00107 0.00159 -0.00235
Rb8 -0.00068 -0.00013 0.00059
Rb9 -0.00138 0.00174 0.00029
Rb10 -0.00175 -0.00043 0.00011
Rb11 -0.00088 -0.00098 0.00039
Rb12 -0.00066 -0.00130 -0.00318
Sr1 -0.00193 -0.00014 -0.00315
Sr2 -0.00178 -0.00094 0.00107
Sr3 0.00116 -0.00128 0.00140
Sr4 -0.00037 0.00096 -0.00008
Cd1 0.00196 -0.00070 0.00259
Cd2 0.00027 -0.00115 0.00060
Cd3 -0.02231 0.00062 -0.01001
Cd4 0.00085 0.00177 0.00380

Cl27 moved by 0.01500 0.00000 0.00000
Cl1 0.00010 0.00015 0.00003
Cl2 0.00057 0.00023 0.00048
Cl3 0.00010 -0.00039 -0.00039
Cl4 -0.00045 -0.00054 -0.00003
Cl5 0.00576 0.00047 0.00344
Cl6 -0.00036 -0.00092 0.00034
Cl7 0.00056 0.00093 -0.00022
Cl8 0.00753 0.00062 -0.00406
Cl9 0.00328 -0.00002 0.00027
Cl10 -0.00068 0.00095 -0.00015
Cl11 -0.00031 0.00029 -0.00086
Cl12 0.00088 0.00039 0.00072
Cl13 0.00003 -0.00007 0.00054
Cl14 0.00100 -0.00025 -0.00035
Cl15 0.00017 0.00027 0.00050
Cl16 0.00010 0.00026 -0.00010
Cl17 0.00102 -0.00167 -0.00015
Cl18 0.00023 0.00019 -0.00018
Cl19 -0.00019 -0.00061 0.00013
Cl20 -0.00044 0.00097 -0.00008
Cl21 0.00052 0.00144 0.00011
Cl22 0.00099 0.00080 -0.00003
Cl23 0.00210 0.00021 -0.00409
Cl24 -0.00017 -0.00013 -0.00028
Cl25 -0.00082 0.00011 0.00082
Cl26 0.00239 0.00010 0.00359
Cl27 -0.02652 0.00235 0.00278
Cl28 0.00020 -0.00008 0.00070
Cl29 -0.00053 -0.00094 0.00020
Cl30 -0.00224 -0.00128 -0.00088
Cl31 -0.00019 0.00037 -0.00013
Cl32 -0.00004 -0.00019 -0.00027
Cl33 0.00048 -0.00074 0.00016
Cl34 -0.00020 -0.00010 -0.00072
Cl35 -0.00078 -0.00020 0.00013
Cl36 -0.00021 0.00044 0.00067
Ca1 -0.00112 0.00045 0.00111
Ca2 -0.00231 -0.00023 0.00038
Ca3 -0.00031 -0.00015 -0.00042
Ca4 0.00053 -0.00024 -0.00025
Rb1 -0.00090 -0.00043 0.00040
Rb2 -0.00031 0.00128 -0.00009
Rb3 0.00024 -0.00222 -0.00101
Rb4 -0.00098 0.00115 0.00077
Rb5 0.00117 -0.00029 0.00162
Rb6 0.00020 -0.00128 -0.00150
Rb7 -0.00025 0.00043 -0.00019
Rb8 -0.00074 -0.00019 -0.00021
Rb9 0.00298 -0.00332 -0.00027
Rb10 0.00121 0.00298 -0.00046
Rb11 -0.00092 -0.00095 -0.00043
Rb12 0.00020 0.00019 -0.00063
Sr1 -0.00246 -0.00013 -0.00101
Sr2 -0.00043 -0.00091 0.00055
Sr3 0.00112 -0.00077 0.00102
Sr4 -0.00042 0.00109 -0.00052
Cd1 0.00090 -0.00073 0.00051
Cd2 0.00034 -0.00136 0.00021
Cd3 0.00447 0.00061 -0.00965
Cd4 0.00392 0.00172 0.00744

Cl27 moved by -0.01500 0.00000 0.00000
Cl1 -0.00087 0.00016 0.00035
Cl2 -0.00030 0.00021 0.00017
Cl3 0.00011 -0.00042 -0.00041
Cl4 0.00001 -0.00053 -0.00018
Cl5 -0.00757 0.00075 -0.00319
Cl6 -0.00027 -0.00092 0.00058
Cl7 0.00013 0.00095 0.00004
Cl8 -0.00835 0.00087 0.00412
Cl9 -0.00306 -0.00022 0.00052
Cl10 -0.00068 0.00099 -0.00017
Cl11 -0.00117 0.00025 -0.00057
Cl12 0.00006 0.00041 0.00044
Cl13 0.00006 0.00005 0.00044
Cl14 0.00105 -0.00014 -0.00025
Cl15 0.00015 0.00015 0.00051
Cl16 0.00011 0.00031 -0.00011
Cl17 0.00133 -0.00136 -0.00015
Cl18 0.00023 0.00023 -0.00020
Cl19 0.00150 -0.00307 -0.00130
Cl20 0.00122 -0.00130 0.00127
Cl21 0.00053 0.00142 0.00012
Cl22 0.00033 0.00080 -0.00028
Cl23 -0.00113 0.00001 0.00179
Cl24 -0.00026 -0.00013 -0.00054
Cl25 -0.00021 0.00013 0.00090
Cl26 -0.00045 -0.00012 -0.00168
Cl27 0.02702 -0.00275 -0.00186
Cl28 0.00021 -0.00006 0.00071
Cl29 0.00106 0.00172 -0.00123
Cl30 -0.00074 0.00134 0.00035
Cl31 -0.00022 -0.00035 -0.00034
Cl32 -0.00007 -0.00101 -0.00003
Cl33 0.00050 -0.00067 0.00017
Cl34 -0.00023 -0.00025 -0.00073
Cl35 -0.00121 0.00083 0.00009
Cl36 -0.00022 0.00048 0.00068
Ca1 -0.00110 0.00114 0.00076
Ca2 0.00318 -0.00027 -0.00104
Ca3 -0.00030 0.00048 -0.00011
Ca4 0.00060 -0.00089 0.00019
Rb1 -0.00080 -0.00013 0.00009
Rb2 -0.00046 0.00088 -0.00036
Rb3 0.00093 0.00065 -0.00096
Rb4 0.00088 -0.00169 0.00081
Rb5 0.00103 0.00012 0.00136
Rb6 0.00028 -0.00155 -0.00180
Rb7 -0.00040 0.00005 0.00006
Rb8 -0.00064 0.00011 0.00014
Rb9 -0.00471 0.00422 -0.00033
Rb10 -0.00365 -0.00107 -0.00064
Rb11 -0.00084 -0.00121 -0.00012
Rb12 0.00012 0.00057 -0.00038
Sr1 0.00284 -0.00016 0.00010
Sr2 -0.00046 -0.00091 0.00048
Sr3 0.00119 -0.00141 0.00058
Sr4 -0.00042 0.00110 -0.00051
Cd1 0.00089 -0.00074 0.00058
Cd2 0.00034 -0.00135 0.00021
Cd3 -0.00347 0.00136 0.00796
Cd4 -0.00363 0.00203 -0.00713

Cl27 moved by 0.00647 0.01353 0.00000
Cl1 -0.00033 0.00024 0.00030
Cl2 0.00017 0.00034 0.00021
Cl3 0.00010 -0.00043 -0.00035
Cl4 -0.00032 -0.00086 -0.00006
Cl5 0.00179 -0.00049 0.00145
Cl6 -0.00033 -0.00098 0.00042
Cl7 0.00044 0.00087 -0.00011
Cl8 0.00257 -0.00055 -0.00158
Cl9 0.00163 -0.00072 0.00030
Cl10 -0.00068 0.00098 -0.00019
Cl11 -0.00043 0.00045 -0.00092
Cl12 0.00078 0.00061 0.00078
Cl13 -0.00042 0.00038 0.00046
Cl14 0.00060 0.00018 -0.00025
Cl15 0.00023 0.00049 0.00026
Cl16 0.00014 0.00048 -0.00031
Cl17 0.00121 -0.00082 -0.00017
Cl18 0.00022 0.00026 -0.00019
Cl19 0.00093 0.00183 0.00323
Cl20 0.00064 0.00331 -0.00311
Cl21 0.00052 0.00144 0.00007
Cl22 0.00081 0.00072 -0.00010
Cl23 0.00127 -0.00075 -0.00256
Cl24 -0.00020 -0.00019 -0.00034
Cl25 -0.00064 -0.00023 0.00083
Cl26 0.00188 -0.00085 0.00237
Cl27 -0.00892 -0.01905 0.00080
Cl28 0.00019 -0.00006 0.00074
Cl29 -0.00072 0.00312 -0.00354
Cl30 -0.00250 0.00303 0.00253
Cl31 0.00024 0.00085 -0.00009
Cl32 0.00036 0.00029 -0.00032
Cl33 0.00054 -0.00045 0.00041
Cl34 -0.00013 0.00014 -0.00046
Cl35 -0.00132 0.00104 0.00006
Cl36 -0.00022 0.00050 0.00068
Ca1 -0.00133 -0.00085 0.00089
Ca2 -0.00078 0.00007 0.00002
Ca3 -0.00050 -0.00147 -0.00015
Ca4 0.00069 -0.00201 -0.00006
Rb1 -0.00109 -0.00033 0.00049
Rb2 -0.00014 0.00122 -0.00043
Rb3 -0.00092 -0.00186 -0.00097
Rb4 0.00096 -0.00036 0.00082
Rb5 0.00091 -0.00018 0.00178
Rb6 0.00041 -0.00137 -0.00179
Rb7 -0.00009 0.00038 0.00012
Rb8 -0.00094 -0.00007 -0.00031
Rb9 -0.00268 0.00388 -0.00028
Rb10 0.00166 0.00526 -0.00038
Rb11 -0.00070 -0.00103 -0.00015
Rb12 -0.00001 0.00027 -0.00079
Sr1 -0.00100 0.00022 -0.00070
Sr2 -0.00044 -0.00081 0.00051
Sr3 0.00131 -0.00240 0.00088
Sr4 -0.00036 0.00099 -0.00075
Cd1 0.00089 -0.00065 0.00050
Cd2 0.00040 -0.00144 0.00042
Cd3 0.00201 0.00326 -0.00344
Cd4 0.00163 0.00426 0.00252

Cl27 moved by -0.00647 -0.01353 0.00000
Cl1 -0.00044 0.00006 0.00008
Cl2 0.00011 0.00009 0.00044
Cl3 0.00011 -0.00038 -0.00045
Cl4 -0.00012 -0.00021 -0.00015
Cl5 -0.00372 0.00170 -0.00129
Cl6 -0.00029 -0.00086 0.00051
Cl7 0.00024 0.00101 -0.00007
Cl8 -0.00355 0.00203 0.00177
Cl9 -0.00133 0.00048 0.00049
Cl10 -0.00068 0.00096 -0.00013
Cl11 -0.00105 0.00010 -0.00050
Cl12 0.00016 0.00020 0.00038
Cl13 0.00051 -0.00041 0.00052
Cl14 0.00145 -0.00058 -0.00035
Cl15 0.00010 -0.00006 0.00075
Cl16 0.00007 0.00008 0.00010
Cl17 0.00114 -0.00222 -0.00013
Cl18 0.00025 0.00016 -0.00019
Cl19 0.00038 -0.00546 -0.00432
Cl20 0.00014 -0.00359 0.00422
Cl21 0.00053 0.00142 0.00015
Cl22 0.00051 0.00087 -0.00021
Cl23 -0.00029 0.00098 0.00020
Cl24 -0.00024 -0.00008 -0.00048
Cl25 -0.00039 0.00047 0.00088
Cl26 0.00007 0.00084 -0.00042
Cl27 0.00957 0.01912 0.00006
Cl28 0.00021 -0.00007 0.00066
Cl29 0.00127 -0.00238 0.00258
Cl30 -0.00046 -0.00300 -0.00312
Cl31 -0.00065 -0.00083 -0.00038
Cl32 -0.00047 -0.00149 0.00003
Cl33 0.00045 -0.00096 -0.00008
Cl34 -0.00031 -0.00049 -0.00099
Cl35 -0.00066 -0.00041 0.00016
Cl36 -0.00021 0.00041 0.00068
Ca1 -0.00089 0.00243 0.00097
Ca2 0.00165 -0.00056 -0.00068
Ca3 -0.00011 0.00179 -0.00037
Ca4 0.00044 0.00089 0.00000
Rb1 -0.00061 -0.00023 0.00000
Rb2 -0.00062 0.00094 -0.00002
Rb3 0.00209 0.00032 -0.00100
Rb4 -0.00106 -0.00019 0.00077
Rb5 0.00129 0.00000 0.00119
Rb6 0.00006 -0.00146 -0.00150
Rb7 -0.00057 0.00010 -0.00025
Rb8 -0.00045 -0.00001 0.00024
Rb9 0.00098 -0.00313 -0.00031
Rb10 -0.00433 -0.00362 -0.00074
Rb11 -0.00106 -0.00114 -0.00041
Rb12 0.00034 0.00048 -0.00022
Sr1 0.00138 -0.00051 -0.00022
Sr2 -0.00045 -0.00102 0.00053
Sr3 0.00100 0.00024 0.00072
Sr4 -0.00048 0.00120 -0.00027
Cd1 0.00089 -0.00082 0.00058
Cd2 0.00028 -0.00128 0.00000
Cd3 -0.00093 -0.00133 0.00193
Cd4 -0.00126 -0.00055 -0.00236

Cl27 moved by 0.00473 0.00002 0.01423
Cl1 -0.00030 0.00073 -0.00024
Cl2 0.00033 -0.00034 0.00004
Cl3 0.00014 -0.00026 0.00056
Cl4 -0.00023 -0.00060 0.00168
Cl5 0.01089 0.00038 0.00214
Cl6 -0.00048 -0.00092 0.00164
Cl7 0.00055 0.00097 0.00161
Cl8 -0.00894 0.00078 -0.00008
Cl9 0.00121 -0.00008 -0.00303
Cl10 -0.00063 0.00078 0.00076
Cl11 -0.00069 -0.00031 -0.00129
Cl12 0.00067 0.00094 0.00023
Cl13 0.00002 -0.00005 0.00045
Cl14 0.00096 -0.00012 -0.00036
Cl15 0.00018 -0.00010 0.00185
Cl16 0.00017 0.00001 0.00111
Cl17 0.00112 -0.00158 -0.00243
Cl18 0.00021 0.00015 0.00056
Cl19 0.00141 0.00832 0.00312
Cl20 -0.00082 -0.00900 0.00378
Cl21 0.00049 0.00135 0.00104
Cl22 0.00053 0.00082 0.00160
Cl23 -0.00834 -0.00025 0.00432
Cl24 0.00013 -0.00012 0.00093
Cl25 -0.00066 0.00013 0.00222
Cl26 0.01029 0.00041 0.00856
Cl27 -0.00676 0.00005 -0.07559
Cl28 0.00016 0.00003 0.00163
Cl29 0.00100 -0.00933 0.00291
Cl30 -0.00267 0.00846 0.00205
Cl31 -0.00022 0.00009 -0.00085
Cl32 -0.00001 -0.00040 -0.00096
Cl33 0.00048 -0.00039 0.00133
Cl34 -0.00020 0.00022 0.00045
Cl35 -0.00097 0.00021 -0.00203
Cl36 -0.00028 0.00048 0.00141
Ca1 -0.00113 -0.00157 0.00234
Ca2 0.00012 -0.00011 0.00155
Ca3 -0.00030 0.00228 0.00077
Ca4 0.00053 -0.00257 0.00090
Rb1 -0.00043 0.00000 -0.00078
Rb2 0.00001 0.00044 -0.00167
Rb3 0.00041 -0.00119 0.00227
Rb4 -0.00032 0.00014 0.00344
Rb5 0.00142 0.00058 0.00019
Rb6 0.00061 -0.00170 -0.00272
Rb7 -0.00067 0.00104 -0.00161
Rb8 -0.00114 -0.00041 -0.00118
Rb9 0.00045 -0.00088 0.00225
Rb10 -0.00044 0.00167 0.00241
Rb11 -0.00125 -0.00071 -0.00147
Rb12 -0.00015 -0.00041 -0.00188
Sr1 -0.00134 -0.00014 0.00051
Sr2 -0.00041 -0.00096 -0.00249
Sr3 0.00120 0.00087 0.00190
Sr4 -0.00031 0.00093 -0.00250
Cd1 0.00077 -0.00070 -0.00259
Cd2 0.00031 -0.00120 -0.00180
Cd3 -0.00155 0.00168 0.01832
Cd4 0.00486 0.00155 0.02276

Cl27 moved by -0.00473 -0.00002 -0.01423
Cl1 -0.00047 -0.00042 0.00062
Cl2 -0.00006 0.00077 0.00062
Cl3 0.00007 -0.00055 -0.00136
Cl4 -0.00023 -0.00047 -0.00195
Cl5 -0.01255 0.00084 -0.00194
Cl6 -0.00014 -0.00092 -0.00071
Cl7 0.00013 0.00092 -0.00178
Cl8 0.00801 0.00072 0.00031
Cl9 -0.00088 -0.00015 0.00381
Cl10 -0.00073 0.00115 -0.00108
Cl11 -0.00079 0.00085 -0.00015
Cl12 0.00026 -0.00014 0.00093
Cl13 0.00008 0.00003 0.00053
Cl14 0.00109 -0.00027 -0.00024
Cl15 0.00015 0.00052 -0.00083
Cl16 0.00004 0.00055 -0.00132
Cl17 0.00122 -0.00146 0.00212
Cl18 0.00025 0.00027 -0.00093
Cl19 -0.00009 -0.01177 -0.00423
Cl20 0.00162 0.00881 -0.00263
Cl21 0.00056 0.00151 -0.00080
Cl22 0.00079 0.00077 -0.00190
Cl23 0.00914 0.00047 -0.00658
Cl24 -0.00057 -0.00014 -0.00175
Cl25 -0.00038 0.00010 -0.00044
Cl26 -0.00857 -0.00044 -0.00681
Cl27 0.00576 -0.00020 0.07588
Cl28 0.00025 -0.00016 -0.00022
Cl29 -0.00046 0.00990 -0.00387
Cl30 -0.00029 -0.00851 -0.00260
Cl31 -0.00019 -0.00007 0.00039
Cl32 -0.00010 -0.00079 0.00066
Cl33 0.00050 -0.00102 -0.00099
Cl34 -0.00024 -0.00057 -0.00189
Cl35 -0.00101 0.00040 0.00224
Cl36 -0.00015 0.00043 -0.00006
Ca1 -0.00109 0.00313 -0.00045
Ca2 0.00074 -0.00038 -0.00218
Ca3 -0.00031 -0.00196 -0.00130
Ca4 0.00061 0.00145 -0.00097
Rb1 -0.00127 -0.00057 0.00127
Rb2 -0.00077 0.00172 0.00122
Rb3 0.00074 -0.00038 -0.00422
Rb4 0.00023 -0.00070 -0.00184
Rb5 0.00079 -0.00075 0.00278
Rb6 -0.00013 -0.00114 -0.00058
Rb7 0.00002 -0.00057 0.00148
Rb8 -0.00024 0.00033 0.00111
Rb9 -0.00207 0.00160 -0.00281
Rb10 -0.00194 0.00034 -0.00350
Rb11 -0.00051 -0.00145 0.00092
Rb12 0.00047 0.00117 0.00086
Sr1 0.00174 -0.00015 -0.00146
Sr2 -0.00049 -0.00087 0.00352
Sr3 0.00112 -0.00303 -0.00028
Sr4 -0.00053 0.00127 0.00147
Cd1 0.00101 -0.00077 0.00367
Cd2 0.00037 -0.00151 0.00221
Cd3 0.00337 0.00019 -0.02216
Cd4 -0.00389 0.00213 -0.01978

Cl28 moved by 0.01500 0.00000 0.00000
Cl1 -0.00040 0.00008 0.00024
Cl2 0.00011 0.00029 0.00028
Cl3 0.00049 -0.00050 -0.00029
Cl4 0.00025 -0.00072 -0.00004
Cl5 -0.00090 0.00057 0.00015
Cl6 0.00188 0.00187 -0.00009
Cl7 0.00087 0.00113 -0.00003
Cl8 -0.00041 0.00078 0.00018
Cl9 0.00015 -0.00011 0.00041
Cl10 0.00056 0.00096 -0.00017
Cl11 -0.00098 0.00035 -0.00071
Cl12 0.00082 0.00040 0.00057
Cl13 0.00001 -0.00024 0.00072
Cl14 0.00093 0.00003 -0.00007
Cl15 0.00066 0.00042 0.00045
Cl16 0.00059 0.00012 -0.00017
Cl17 0.00117 -0.00151 -0.00015
Cl18 0.00234 -0.00245 0.00025
Cl19 0.00065 -0.00190 -0.00061
Cl20 0.00038 -0.00007 0.00063
Cl21 0.00090 0.00149 0.00001
Cl22 -0.00008 0.00009 0.00054
Cl23 0.00049 0.00029 -0.00137
Cl24 0.00189 -0.00284 -0.00075
Cl25 -0.00113 0.00070 0.00153
Cl26 0.00079 -0.00022 0.00075
Cl27 0.00008 -0.00016 0.00040
Cl28 -0.00747 -0.00012 0.00065
Cl29 0.00056 0.00037 -0.00049
Cl30 -0.00173 -0.00006 -0.00026
Cl31 -0.00016 0.00005 -0.00031
Cl32 -0.00002 -0.00063 -0.00022
Cl33 -0.00026 0.00010 -0.00060
Cl34 -0.00078 -0.00086 -0.00140
Cl35 -0.00100 0.00030 0.00011
Cl36 0.00186 0.00318 0.00109
Ca1 -0.00075 0.00073 0.00119
Ca2 0.00074 -0.00031 -0.00060
Ca3 -0.00060 0.00012 -0.00022
Ca4 0.00093 -0.00048 0.00023
Rb1 -0.00093 -0.00063 0.00026
Rb2 -0.00029 0.00056 -0.00020
Rb3 0.00054 -0.00080 -0.00099
Rb4 -0.00005 -0.00027 0.00071
Rb5 0.00042 -0.00006 0.00312
Rb6 0.00000 -0.00146 -0.00289
Rb7 -0.00024 0.00075 -0.00007
Rb8 -0.00079 0.00031 -0.00006
Rb9 -0.00078 0.00035 -0.00030
Rb10 -0.00119 0.00102 -0.00048
Rb11 -0.00128 -0.00097 -0.00162
Rb12 0.00002 0.00027 0.00061
Sr1 -0.00011 -0.00017 -0.00050
Sr2 0.00180 -0.00049 0.00064
Sr3 0.00086 -0.00106 0.00082
Sr4 0.00191 0.00061 -0.00065
Cd1 -0.00186 -0.00069 0.00009
Cd2 -0.00237 -0.00140 0.00067
Cd3 0.00092 0.00105 -0.00114
Cd4 -0.00003 0.00192 0.00010

Cl28 moved by -0.01500 0.00000 0.00000
Cl1 -0.00037 0.00021 0.00014
Cl2 0.00016 0.00015 0.00037
Cl3 -0.00028 -0.00027 -0.00051
Cl4 -0.00069 -0.00035 -0.00017
Cl5 -0.00099 0.00065 0.00001
Cl6 -0.00248 -0.00366 0.00100
Cl7 -0.00019 0.00076 -0.00015
Cl8 -0.00054 0.00072 0.00000
Cl9 0.00016 -0.00012 0.00037
Cl10 -0.00192 0.00097 -0.00016
Cl11 -0.00051 0.00019 -0.00071
Cl12 0.00012 0.00040 0.00059
Cl13 0.00008 0.00021 0.00026
Cl14 0.00112 -0.00043 -0.00054
Cl15 -0.00034 0.00001 0.00057
Cl16 -0.00038 0.00044 -0.00005
Cl17 0.00118 -0.00153 -0.00016
Cl18 -0.00185 0.00283 -0.00062
Cl19 0.00067 -0.00175 -0.00054
Cl20 0.00040 -0.00024 0.00054
Cl21 0.00015 0.00133 0.00022
Cl22 0.00141 0.00150 -0.00084
Cl23 0.00047 -0.00006 -0.00098
Cl24 -0.00235 0.00263 -0.00006
Cl25 0.00009 -0.00047 0.00017
Cl26 0.00114 0.00021 0.00120
Cl27 0.00008 -0.00014 0.00049
Cl28 0.00793 -0.00002 0.00072
Cl29 -0.00003 0.00037 -0.00052
Cl30 -0.00125 0.00009 -0.00029
Cl31 -0.00025 -0.00003 -0.00016
Cl32 -0.00010 -0.00057 -0.00007
Cl33 0.00126 -0.00149 0.00092
Cl34 0.00034 0.00051 -0.00004
Cl35 -0.00098 0.00032 0.00010
Cl36 -0.00231 -0.00232 0.00025
Ca1 -0.00147 0.00085 0.00068
Ca2 0.00014 -0.00018 -0.00006
Ca3 -0.00001 0.00020 -0.00031
Ca4 0.00021 -0.00064 -0.00028
Rb1 -0.00077 0.00006 0.00023
Rb2 -0.00048 0.00160 -0.00025
Rb3 0.00058 -0.00079 -0.00097
Rb4 -0.00005 -0.00027 0.00088
Rb5 0.00182 -0.00011 -0.00017
Rb6 0.00053 -0.00137 -0.00035
Rb7 -0.00041 -0.00027 -0.00006
Rb8 -0.00059 -0.00039 -0.00001
Rb9 -0.00083 0.00034 -0.00029
Rb10 -0.00119 0.00102 -0.00062
Rb11 -0.00054 -0.00119 0.00102
Rb12 0.00024 0.00049 -0.00157
Sr1 0.00048 -0.00012 -0.00042
Sr2 -0.00271 -0.00159 0.00039
Sr3 0.00146 -0.00111 0.00078
Sr4 -0.00276 0.00183 -0.00037
Cd1 0.00364 -0.00079 0.00100
Cd2 0.00305 -0.00130 -0.00026
Cd3 0.00023 0.00092 -0.00056
Cd4 0.00046 0.00183 0.00022

Cl28 moved by 0.00647 0.01353 0.00000
Cl1 -0.00033 0.00075 -0.00001
Cl2 0.00005 0.00089 0.00008
Cl3 0.00033 0.00650 -0.00020
Cl4 -0.00001 -0.00047 -0.00047
Cl5 -0.00124 0.00060 -0.00013
Cl6 0.00519 0.00191 -0.00045
Cl7 0.00060 0.00118 0.00027
Cl8 -0.00009 0.00076 0.00046
Cl9 0.00021 -0.00012 0.00023
Cl10 -0.00014 -0.00088 -0.00012
Cl11 -0.00077 -0.00051 -0.00071
Cl12 0.00062 0.00011 0.00057
Cl13 -0.00030 -0.00011 0.00034
Cl14 0.00129 -0.00010 0.00008
Cl15 0.00041 0.00049 0.00010
Cl16 0.00026 0.00037 0.00022
Cl17 0.00121 -0.00148 0.00004
Cl18 -0.00331 0.00068 -0.00054
Cl19 0.00070 -0.00116 -0.00042
Cl20 0.00033 0.00065 0.00081
Cl21 0.00066 0.00866 0.00006
Cl22 -0.00033 0.00229 -0.00407
Cl23 0.00084 0.00019 -0.00146
Cl24 -0.00388 0.00037 -0.00029
Cl25 -0.00019 0.00184 0.00518
Cl26 0.00049 -0.00011 0.00113
Cl27 0.00007 -0.00015 0.00052
Cl28 -0.00319 -0.10293 0.00065
Cl29 0.00039 0.00000 -0.00048
Cl30 -0.00166 -0.00097 -0.00025
Cl31 0.00009 0.00003 -0.00054
Cl32 -0.00026 -0.00062 0.00010
Cl33 0.00097 0.00162 -0.00452
Cl34 -0.00118 0.00103 0.00268
Cl35 -0.00105 0.00029 -0.00008
Cl36 0.00525 0.00337 0.00125
Ca1 -0.00139 0.00087 -0.00064
Ca2 0.00012 -0.00006 0.00132
Ca3 -0.00044 -0.00006 -0.00001
Ca4 0.00121 -0.00027 0.00191
Rb1 -0.00174 -0.00171 0.00027
Rb2 -0.00092 -0.00031 -0.00023
Rb3 0.00054 -0.00108 -0.00102
Rb4 -0.00006 -0.00002 0.00074
Rb5 0.00096 0.00185 0.00227
Rb6 0.00001 0.00061 -0.00204
Rb7 0.00029 -0.00072 -0.00010
Rb8 0.00012 -0.00117 -0.00002
Rb9 -0.00078 0.00013 -0.00030
Rb10 -0.00117 0.00127 -0.00054
Rb11 -0.00098 0.00098 -0.00098
Rb12 0.00000 0.00241 -0.00013
Sr1 0.00004 -0.00033 -0.00070
Sr2 0.00091 0.03895 0.00114
Sr3 0.00104 -0.00121 0.00054
Sr4 0.00008 0.03658 0.00005
Cd1 -0.00029 -0.00191 0.00045
Cd2 -0.00086 -0.00264 0.00046
Cd3 0.00117 0.00122 -0.00281
Cd4 0.00012 0.00173 0.00034

Cl28 moved by -0.00647 -0.01353 0.00000
Cl1 -0.00044 -0.00045 0.00039
Cl2 0.00023 -0.00046 0.00058
Cl3 -0.00012 -0.00740 -0.00060
Cl4 -0.00043 -0.00061 0.00024
Cl5 -0.00066 0.00062 0.00029
Cl6 -0.00575 -0.00371 0.00135
Cl7 0.00008 0.00070 -0.00043
Cl8 -0.00085 0.00074 -0.00028
Cl9 0.00010 -0.00011 0.00056
Cl10 -0.00121 0.00281 -0.00020
Cl11 -0.00071 0.00105 -0.00072
Cl12 0.00032 0.00070 0.00059
Cl13 0.00040 0.00009 0.00064
Cl14 0.00076 -0.00029 -0.00068
Cl15 -0.00008 -0.00005 0.00092
Cl16 -0.00005 0.00020 -0.00044
Cl17 0.00114 -0.00155 -0.00035
Cl18 0.00377 -0.00022 0.00017
Cl19 0.00062 -0.00249 -0.00074
Cl20 0.00045 -0.00095 0.00037
Cl21 0.00039 -0.00571 0.00017
Cl22 0.00164 -0.00071 0.00373
Cl23 0.00012 0.00003 -0.00088
Cl24 0.00346 -0.00067 -0.00053
Cl25 -0.00085 -0.00161 -0.00342
Cl26 0.00144 0.00009 0.00082
Cl27 0.00009 -0.00016 0.00037
Cl28 0.00354 0.10264 0.00077
Cl29 0.00015 0.00074 -0.00052
Cl30 -0.00131 0.00100 -0.00030
Cl31 -0.00050 -0.00001 0.00008
Cl32 0.00014 -0.00058 -0.00040
Cl33 0.00002 -0.00304 0.00491
Cl34 0.00075 -0.00136 -0.00415
Cl35 -0.00093 0.00033 0.00029
Cl36 -0.00575 -0.00250 0.00009
Ca1 -0.00083 0.00070 0.00252
Ca2 0.00075 -0.00043 -0.00197
Ca3 -0.00016 0.00037 -0.00052
Ca4 -0.00007 -0.00086 -0.00198
Rb1 0.00004 0.00114 0.00021
Rb2 0.00015 0.00247 -0.00020
Rb3 0.00058 -0.00051 -0.00094
Rb4 -0.00004 -0.00052 0.00085
Rb5 0.00128 -0.00201 0.00067
Rb6 0.00050 -0.00343 -0.00122
Rb7 -0.00094 0.00120 -0.00004
Rb8 -0.00150 0.00109 -0.00004
Rb9 -0.00083 0.00056 -0.00029
Rb10 -0.00120 0.00078 -0.00056
Rb11 -0.00082 -0.00314 0.00040
Rb12 0.00029 -0.00167 -0.00085
Sr1 0.00033 0.00004 -0.00023
Sr2 -0.00195 -0.03817 -0.00006
Sr3 0.00128 -0.00096 0.00107
Sr4 -0.00071 -0.03686 -0.00114
Cd1 0.00205 0.00048 0.00063
Cd2 0.00156 -0.00011 -0.00006
Cd3 -0.00001 0.00076 0.00111
Cd4 0.00032 0.00202 -0.00001

Cl28 moved by 0.00473 0.00002 0.01423
Cl1 -0.00045 -0.00013 0.00056
Cl2 0.00020 -0.00002 0.00064
Cl3 0.00014 -0.00022 -0.00078
Cl4 0.00008 -0.00077 -0.00045
Cl5 -0.00068 0.00054 0.00049
Cl6 -0.00027 -0.00064 -0.00057
Cl7 0.00070 0.00119 -0.00057
Cl8 -0.00025 0.00082 0.00054
Cl9 0.00011 -0.00016 0.00121
Cl10 -0.00028 0.00095 -0.00091
Cl11 -0.00080 0.00030 -0.00002
Cl12 0.00058 0.00038 0.00101
Cl13 0.00030 -0.00032 0.00086
Cl14 0.00123 0.00010 0.00009
Cl15 0.00014 0.00010 0.00004
Cl16 0.00008 0.00040 -0.00054
Cl17 0.00120 -0.00146 0.00066
Cl18 0.00141 -0.00114 -0.00093
Cl19 0.00069 -0.00158 -0.00025
Cl20 0.00034 0.00013 0.00095
Cl21 0.00074 0.00161 -0.00034
Cl22 0.00084 -0.00247 0.00178
Cl23 0.00016 -0.00002 -0.00092
Cl24 -0.00021 -0.00051 -0.00147
Cl25 -0.00032 0.00280 0.00255
Cl26 0.00067 0.00014 0.00123
Cl27 0.00007 -0.00010 0.00136
Cl28 -0.00225 -0.00031 -0.00731
Cl29 0.00036 0.00029 -0.00007
Cl30 -0.00157 0.00007 0.00042
Cl31 -0.00039 -0.00004 0.00015
Cl32 -0.00021 -0.00055 0.00026
Cl33 -0.00029 -0.00374 0.00167
Cl34 -0.00080 0.00204 0.00040
Cl35 -0.00095 0.00026 0.00090
Cl36 0.00127 0.00194 -0.00007
Ca1 -0.00120 0.00039 -0.00058
Ca2 0.00079 0.00008 -0.00207
Ca3 -0.00043 0.00023 -0.00081
Ca4 0.00043 -0.00020 -0.00159
Rb1 -0.00085 -0.00037 0.00056
Rb2 -0.00035 0.00089 -0.00004
Rb3 0.00055 -0.00081 -0.00153
Rb4 -0.00018 -0.00027 0.00012
Rb5 0.00247 0.00007 0.00167
Rb6 -0.00101 -0.00130 -0.00180
Rb7 -0.00029 0.00038 0.00018
Rb8 -0.00075 0.00007 0.00022
Rb9 -0.00079 0.00035 -0.00077
Rb10 -0.00106 0.00102 -0.00117
Rb11 -0.00235 -0.00103 -0.00063
Rb12 0.00119 0.00034 0.00028
Sr1 0.00011 -0.00024 -0.00105
Sr2 0.00034 -0.00044 0.00347
Sr3 0.00102 -0.00112 0.00016
Sr4 0.00021 0.00174 0.00248
Cd1 0.00056 -0.00077 0.00169
Cd2 -0.00107 -0.00140 0.00168
Cd3 0.00089 0.00066 -0.00259
Cd4 0.00017 0.00195 -0.00049

Cl28 moved by -0.00473 -0.00002 -0.01423
Cl1 -0.00032 0.00043 -0.00018
Cl2 0.00008 0.00045 0.00001
Cl3 0.00008 -0.00057 -0.00002
Cl4 -0.00053 -0.00030 0.00025
Cl5 -0.00122 0.00068 -0.00033
Cl6 -0.00037 -0.00121 0.00150
Cl7 -0.00002 0.00069 0.00038
Cl8 -0.00069 0.00068 -0.00036
Cl9 0.00020 -0.00007 -0.00043
Cl10 -0.00108 0.00099 0.00059
Cl11 -0.00068 0.00024 -0.00141
Cl12 0.00036 0.00043 0.00015
Cl13 -0.00020 0.00029 0.00012
Cl14 0.00082 -0.00050 -0.00070
Cl15 0.00018 0.00033 0.00097
Cl16 0.00013 0.00017 0.00033
Cl17 0.00115 -0.00157 -0.00096
Cl18 -0.00095 0.00156 0.00054
Cl19 0.00063 -0.00207 -0.00090
Cl20 0.00044 -0.00043 0.00022
Cl21 0.00031 0.00122 0.00057
Cl22 0.00047 0.00413 -0.00212
Cl23 0.00081 0.00025 -0.00143
Cl24 -0.00020 0.00023 0.00065
Cl25 -0.00071 -0.00251 -0.00081
Cl26 0.00125 -0.00015 0.00071
Cl27 0.00008 -0.00020 -0.00047
Cl28 0.00268 0.00018 0.00870
Cl29 0.00017 0.00045 -0.00094
Cl30 -0.00140 -0.00003 -0.00097
Cl31 -0.00002 0.00006 -0.00062
Cl32 0.00009 -0.00064 -0.00056
Cl33 0.00125 0.00229 -0.00132
Cl34 0.00037 -0.00243 -0.00186
Cl35 -0.00104 0.00037 -0.00069
Cl36 -0.00169 -0.00103 0.00143
Ca1 -0.00102 0.00119 0.00245
Ca2 0.00008 -0.00057 0.00143
Ca3 -0.00018 0.00009 0.00028
Ca4 0.00071 -0.00092 0.00153
Rb1 -0.00085 -0.00020 -0.00006
Rb2 -0.00042 0.00127 -0.00042
Rb3 0.00057 -0.00078 -0.00043
Rb4 0.00008 -0.00027 0.00147
Rb5 -0.00026 -0.00024 0.00128
Rb6 0.00157 -0.00153 -0.00140
Rb7 -0.00037 0.00010 -0.00030
Rb8 -0.00063 -0.00015 -0.00029
Rb9 -0.00082 0.00034 0.00018
Rb10 -0.00131 0.00102 0.00007
Rb11 0.00052 -0.00113 0.00000
Rb12 -0.00089 0.00042 -0.00127
Sr1 0.00026 -0.00006 0.00013
Sr2 -0.00124 -0.00164 -0.00244
Sr3 0.00129 -0.00105 0.00144
Sr4 -0.00106 0.00071 -0.00350
Cd1 0.00122 -0.00071 -0.00061
Cd2 0.00175 -0.00131 -0.00127
Cd3 0.00027 0.00131 0.00089
Cd4 0.00026 0.00180 0.00081

Cl29 moved by 0.01500 0.00000 0.00000
Cl1 0.00005 0.00011 0.00030
Cl2 0.00013 0.00016 0.00029
Cl3 0.00007 -0.00029 -0.00034
Cl4 -0.00108 0.00025 0.00111
Cl5 0.00332 0.00500 -0.00082
Cl6 -0.00048 -0.00115 0.00022
Cl7 0.00033 0.00093 -0.00012
Cl8 -0.00064 0.00096 -0.00013
Cl9 0.00069 -0.00029 0.00047
Cl10 -0.00095 0.00087 -0.00014
Cl11 0.00048 0.00027 -0.00066
Cl12 0.00078 0.00040 0.00057
Cl13 0.00009 -0.00005 0.00042
Cl14 0.00254 -0.00251 0.00006
Cl15 0.00016 0.00020 0.00055
Cl16 -0.00043 0.00075 -0.00064
Cl17 0.00156 -0.00169 -0.00022
Cl18 0.00028 0.00024 -0.00027
Cl19 0.00057 -0.00184 -0.00063
Cl20 0.00037 -0.00025 0.00064
Cl21 0.00051 0.00150 0.00007
Cl22 0.00119 0.00096 -0.00009
Cl23 0.00500 -0.00439 -0.00221
Cl24 -0.00015 -0.00010 -0.00031
Cl25 -0.00053 0.00012 0.00083
Cl26 0.00102 -0.00004 0.00107
Cl27 -0.00071 -0.00088 0.00150
Cl28 0.00050 -0.00007 0.00070
Cl29 -0.01252 0.00076 -0.00014
Cl30 -0.00179 0.00010 -0.00026
Cl31 -0.00022 0.00021 -0.00004
Cl32 0.00140 0.00172 0.00020
Cl33 0.00048 -0.00070 0.00016
Cl34 0.00021 0.00003 -0.00080
Cl35 -0.00157 -0.00035 -0.00049
Cl36 -0.00034 0.00026 0.00087
Ca1 -0.00341 0.00080 0.00133
Ca2 -0.00272 -0.00024 -0.00084
Ca3 -0.00056 0.00019 -0.00022
Ca4 0.00090 -0.00063 0.00021
Rb1 -0.00083 -0.00029 0.00024
Rb2 -0.00030 0.00166 -0.00013
Rb3 0.00066 -0.00135 -0.00089
Rb4 0.00004 -0.00022 0.00170
Rb5 0.00137 -0.00013 0.00233
Rb6 0.00024 -0.00141 -0.00158
Rb7 -0.00035 0.00024 -0.00007
Rb8 -0.00075 -0.00040 -0.00010
Rb9 -0.00088 0.00071 -0.00036
Rb10 -0.00090 0.00114 -0.00134
Rb11 -0.00087 -0.00117 -0.00137
Rb12 0.00016 0.00038 -0.00059
Sr1 -0.00009 -0.00012 -0.00049
Sr2 -0.00072 -0.00094 0.00049
Sr3 0.00377 -0.00099 0.00079
Sr4 -0.00068 0.00106 -0.00046
Cd1 0.00126 -0.00066 0.00020
Cd2 0.00066 -0.00129 0.00044
Cd3 0.00093 0.00090 -0.00115
Cd4 0.00272 0.00162 0.00014

Cl29 moved by -0.01500 0.00000 0.00000
Cl1 -0.00082 0.00021 0.00008
Cl2 0.00014 0.00027 0.00037
Cl3 0.00014 -0.00053 -0.00046
Cl4 0.00062 -0.00134 -0.00137
Cl5 -0.00520 -0.00369 0.00096
Cl6 -0.00014 -0.00069 0.00070
Cl7 0.00035 0.00095 -0.00006
Cl8 -0.00031 0.00054 0.00031
Cl9 -0.00038 0.00006 0.00032
Cl10 -0.00041 0.00107 -0.00018
Cl11 -0.00196 0.00027 -0.00077
Cl12 0.00016 0.00040 0.00059
Cl13 0.00001 0.00002 0.00056
Cl14 -0.00047 0.00209 -0.00066
Cl15 0.00017 0.00023 0.00046
Cl16 0.00064 -0.00018 0.00042
Cl17 0.00079 -0.00135 -0.00009
Cl18 0.00019 0.00018 -0.00011
Cl19 0.00074 -0.00180 -0.00053
Cl20 0.00041 -0.00006 0.00054
Cl21 0.00054 0.00137 0.00016
Cl22 0.00013 0.00063 -0.00023
Cl23 -0.00406 0.00470 -0.00012
Cl24 -0.00029 -0.00017 -0.00051
Cl25 -0.00051 0.00011 0.00089
Cl26 0.00091 0.00003 0.00088
Cl27 0.00088 0.00056 -0.00057
Cl28 -0.00009 -0.00006 0.00070
Cl29 0.01308 -0.00009 -0.00084
Cl30 -0.00118 -0.00006 -0.00029
Cl31 -0.00018 -0.00019 -0.00043
Cl32 -0.00152 -0.00295 -0.00051
Cl33 0.00050 -0.00071 0.00018
Cl34 -0.00065 -0.00039 -0.00064
Cl35 -0.00042 0.00098 0.00071
Cl36 -0.00010 0.00065 0.00048
Ca1 0.00119 0.00078 0.00054
Ca2 0.00360 -0.00026 0.00019
Ca3 -0.00005 0.00013 -0.00030
Ca4 0.00023 -0.00049 -0.00027
Rb1 -0.00087 -0.00028 0.00025
Rb2 -0.00046 0.00050 -0.00032
Rb3 0.00047 -0.00024 -0.00107
Rb4 -0.00008 -0.00032 -0.00017
Rb5 0.00077 -0.00005 0.00070
Rb6 0.00024 -0.00141 -0.00172
Rb7 -0.00031 0.00024 -0.00006
Rb8 -0.00063 0.00032 0.00003
Rb9 -0.00073 -0.00002 -0.00023
Rb10 -0.00153 0.00090 0.00018
Rb11 -0.00083 -0.00099 0.00087
Rb12 0.00017 0.00038 -0.00043
Sr1 0.00046 -0.00018 -0.00043
Sr2 -0.00018 -0.00089 0.00054
Sr3 -0.00146 -0.00100 0.00081
Sr4 -0.00016 0.00114 -0.00057
Cd1 0.00052 -0.00081 0.00089
Cd2 0.00003 -0.00143 -0.00002
Cd3 0.00023 0.00106 -0.00056
Cd4 -0.00229 0.00193 0.00018

Cl29 moved by 0.00647 0.01353 0.00000
Cl1 -0.00030 0.00689 0.00023
Cl2 0.00017 0.00090 0.00057
Cl3 -0.00002 0.00080 -0.00003
Cl4 0.00073 0.00293 0.00985
Cl5 0.01055 0.00658 -0.00188
Cl6 -0.00094 -0.00110 0.00064
Cl7 0.00031 0.00089 -0.00006
Cl8 0.00003 0.00076 -0.00030
Cl9 0.00045 -0.00018 -0.00011
Cl10 -0.00087 -0.00051 -0.00019
Cl11 -0.00022 -0.00133 -0.00071
Cl12 0.00060 0.00001 0.00065
Cl13 -0.00021 0.00000 0.00078
Cl14 -0.00213 0.00065 -0.00090
Cl15 0.00015 0.00022 0.00048
Cl16 0.00042 0.00191 -0.00458
Cl17 0.00129 -0.00139 0.00042
Cl18 0.00059 0.00024 -0.00060
Cl19 0.00061 -0.00032 -0.00062
Cl20 0.00046 0.00094 0.00027
Cl21 0.00047 0.00232 -0.00017
Cl22 0.00083 0.00092 0.00040
Cl23 -0.00750 0.00216 0.00013
Cl24 0.00036 -0.00016 0.00013
Cl25 -0.00049 0.00010 0.00076
Cl26 0.00045 -0.00012 0.00053
Cl27 -0.00148 0.00287 -0.00791
Cl28 0.00033 -0.00044 0.00063
Cl29 -0.00489 -0.08385 -0.00089
Cl30 -0.00155 -0.00124 -0.00020
Cl31 0.00014 0.00018 0.00022
Cl32 0.00442 0.00234 0.00082
Cl33 0.00055 -0.00069 0.00036
Cl34 0.00002 0.00009 -0.00134
Cl35 -0.00202 0.00199 0.00406
Cl36 -0.00064 0.00042 0.00039
Ca1 -0.00213 0.00029 0.00107
Ca2 -0.00096 -0.00075 -0.00059
Ca3 -0.00041 -0.00016 -0.00069
Ca4 0.00024 -0.00036 -0.00198
Rb1 -0.00084 -0.00057 0.00026
Rb2 0.00018 -0.00027 -0.00017
Rb3 0.00011 -0.00270 -0.00093
Rb4 0.00059 0.00199 0.00079
Rb5 0.00061 0.00220 0.00226
Rb6 0.00024 -0.00109 -0.00161
Rb7 -0.00033 -0.00013 -0.00004
Rb8 -0.00153 -0.00175 -0.00001
Rb9 0.00002 -0.00111 -0.00040
Rb10 -0.00140 0.00329 -0.00153
Rb11 -0.00054 0.00109 -0.00009
Rb12 0.00016 0.00073 -0.00053
Sr1 0.00010 -0.00024 -0.00020
Sr2 -0.00062 -0.00109 0.00026
Sr3 0.00242 0.02352 0.00024
Sr4 -0.00055 0.00074 -0.00005
Cd1 0.00178 -0.00016 -0.00225
Cd2 0.00094 -0.00103 0.00238
Cd3 0.00005 0.00153 0.00161
Cd4 0.00119 0.03029 0.00039

Cl29 moved by -0.00647 -0.01353 0.00000
Cl1 -0.00046 -0.00667 0.00015
Cl2 0.00010 -0.00047 0.00009
Cl3 0.00023 -0.00161 -0.00076
Cl4 -0.00117 -0.00397 -0.00990
Cl5 -0.01218 -0.00522 0.00199
Cl6 0.00032 -0.00074 0.00028
Cl7 0.00037 0.00099 -0.00012
Cl8 -0.00097 0.00073 0.00048
Cl9 -0.00014 -0.00006 0.00088
Cl10 -0.00049 0.00245 -0.00013
Cl11 -0.00126 0.00187 -0.00072
Cl12 0.00034 0.00079 0.00051
Cl13 0.00031 -0.00002 0.00020
Cl14 0.00418 -0.00101 0.00029
Cl15 0.00017 0.00021 0.00053
Cl16 -0.00021 -0.00135 0.00441
Cl17 0.00106 -0.00164 -0.00073
Cl18 -0.00013 0.00019 0.00023
Cl19 0.00069 -0.00338 -0.00054
Cl20 0.00032 -0.00124 0.00090
Cl21 0.00058 0.00054 0.00040
Cl22 0.00049 0.00066 -0.00071
Cl23 0.00841 -0.00196 -0.00246
Cl24 -0.00079 -0.00010 -0.00095
Cl25 -0.00054 0.00014 0.00096
Cl26 0.00148 0.00010 0.00141
Cl27 0.00161 -0.00315 0.00869
Cl28 0.00007 0.00030 0.00077
Cl29 0.00538 0.08397 -0.00021
Cl30 -0.00143 0.00127 -0.00034
Cl31 -0.00055 -0.00016 -0.00068
Cl32 -0.00460 -0.00359 -0.00113
Cl33 0.00043 -0.00071 -0.00003
Cl34 -0.00046 -0.00043 -0.00011
Cl35 0.00005 -0.00135 -0.00387
Cl36 0.00022 0.00049 0.00096
Ca1 -0.00007 0.00128 0.00080
Ca2 0.00180 0.00029 -0.00007
Ca3 -0.00020 0.00047 0.00016
Ca4 0.00090 -0.00077 0.00192
Rb1 -0.00086 0.00000 0.00023
Rb2 -0.00095 0.00243 -0.00028
Rb3 0.00103 0.00110 -0.00103
Rb4 -0.00066 -0.00253 0.00076
Rb5 0.00156 -0.00239 0.00074
Rb6 0.00024 -0.00174 -0.00168
Rb7 -0.00032 0.00061 -0.00009
Rb8 0.00015 0.00167 -0.00006
Rb9 -0.00164 0.00181 -0.00019
Rb10 -0.00101 -0.00126 0.00040
Rb11 -0.00119 -0.00325 -0.00043
Rb12 0.00016 0.00003 -0.00048
Sr1 0.00027 -0.00005 -0.00072
Sr2 -0.00028 -0.00073 0.00078
Sr3 -0.00001 -0.02776 0.00142
Sr4 -0.00029 0.00145 -0.00097
Cd1 0.00001 -0.00130 0.00332
Cd2 -0.00027 -0.00169 -0.00197
Cd3 0.00110 0.00044 -0.00331
Cd4 -0.00096 -0.02390 -0.00003

Cl29 moved by 0.00473 0.00002 0.01423
Cl1 -0.00034 0.00003 -0.00021
Cl2 0.00017 0.00037 0.00065
Cl3 0.00003 0.00001 0.00002
Cl4 0.00034 0.00360 0.00400
Cl5 -0.00070 0.00114 -0.00134
Cl6 -0.00068 -0.00076 0.00073
Cl7 0.00030 0.00099 0.00074
Cl8 -0.00084 0.00060 0.00035
Cl9 0.00052 -0.00038 0.00004
Cl10 -0.00077 0.00085 0.00052
Cl11 -0.00039 0.00027 -0.00143
Cl12 0.00058 0.00043 0.00103
Cl13 -0.00010 0.00004 0.00086
Cl14 0.00209 -0.00150 -0.00100
Cl15 0.00017 0.00014 0.00134
Cl16 -0.00035 -0.00160 0.00081
Cl17 0.00113 -0.00142 -0.00050
Cl18 0.00007 0.00016 0.00019
Cl19 0.00071 -0.00184 -0.00125
Cl20 0.00034 -0.00053 0.00101
Cl21 0.00056 0.00125 0.00044
Cl22 0.00102 0.00104 -0.00052
Cl23 0.00078 -0.00046 -0.00267
Cl24 0.00011 -0.00005 0.00011
Cl25 -0.00055 0.00007 0.00170
Cl26 0.00128 -0.00008 0.00149
Cl27 0.00050 -0.00388 0.00392
Cl28 0.00031 -0.00006 0.00113
Cl29 -0.00343 -0.00018 -0.01225
Cl30 -0.00161 0.00006 0.00045
Cl31 0.00001 0.00029 0.00013
Cl32 0.00089 0.00070 -0.00086
Cl33 0.00053 -0.00063 0.00095
Cl34 -0.00028 -0.00030 -0.00113
Cl35 -0.00153 0.00244 0.00092
Cl36 -0.00005 0.00018 0.00103
Ca1 -0.00228 0.00078 0.00234
Ca2 -0.00007 -0.00020 0.00076
Ca3 -0.00040 0.00015 -0.00088
Ca4 0.00049 -0.00103 -0.00140
Rb1 -0.00082 -0.00028 -0.00025
Rb2 -0.00030 0.00120 0.00004
Rb3 0.00068 -0.00085 -0.00074
Rb4 0.00090 -0.00017 0.00148
Rb5 0.00195 -0.00024 0.00230
Rb6 0.00037 -0.00142 -0.00228
Rb7 -0.00035 0.00025 -0.00064
Rb8 -0.00079 -0.00022 0.00028
Rb9 -0.00090 0.00051 0.00000
Rb10 -0.00192 0.00102 -0.00035
Rb11 -0.00192 -0.00107 -0.00044
Rb12 0.00004 0.00037 -0.00120
Sr1 0.00008 -0.00004 -0.00117
Sr2 -0.00055 -0.00102 -0.00016
Sr3 0.00203 -0.00172 0.00406
Sr4 -0.00051 0.00110 -0.00109
Cd1 0.00128 -0.00095 -0.00140
Cd2 0.00028 -0.00096 -0.00117
Cd3 0.00093 0.00128 -0.00271
Cd4 0.00096 0.00259 0.00324

Cl29 moved by -0.00473 -0.00002 -0.01423
Cl1 -0.00043 0.00028 0.00059
Cl2 0.00010 0.00005 0.00000
Cl3 0.00018 -0.00082 -0.00082
Cl4 -0.00078 -0.00459 -0.00418
Cl5 -0.00125 0.00006 0.00151
Cl6 0.00006 -0.00108 0.00020
Cl7 0.00038 0.00090 -0.00091
Cl8 -0.00010 0.00090 -0.00017
Cl9 -0.00022 0.00014 0.00075
Cl10 -0.00059 0.00109 -0.00084
Cl11 -0.00110 0.00027 0.00000
Cl12 0.00036 0.00038 0.00013
Cl13 0.00020 -0.00007 0.00012
Cl14 -0.00004 0.00110 0.00039
Cl15 0.00015 0.00029 -0.00033
Cl16 0.00055 0.00215 -0.00102
Cl17 0.00122 -0.00161 0.00020
Cl18 0.00039 0.00026 -0.00057
Cl19 0.00060 -0.00180 0.00009
Cl20 0.00044 0.00023 0.00016
Cl21 0.00049 0.00161 -0.00022
Cl22 0.00030 0.00056 0.00020
Cl23 0.00024 0.00065 0.00032
Cl24 -0.00055 -0.00021 -0.00093
Cl25 -0.00048 0.00017 0.00003
Cl26 0.00065 0.00007 0.00046
Cl27 -0.00035 0.00366 -0.00305
Cl28 0.00010 -0.00008 0.00027
Cl29 0.00400 0.00089 0.01128
Cl30 -0.00136 -0.00003 -0.00100
Cl31 -0.00042 -0.00027 -0.00059
Cl32 -0.00100 -0.00190 0.00057
Cl33 0.00046 -0.00077 -0.00062
Cl34 -0.00015 -0.00005 -0.00032
Cl35 -0.00045 -0.00184 -0.00070
Cl36 -0.00038 0.00073 0.00033
Ca1 0.00006 0.00080 -0.00047
Ca2 0.00095 -0.00030 -0.00142
Ca3 -0.00020 0.00017 0.00035
Ca4 0.00065 -0.00009 0.00134
Rb1 -0.00088 -0.00029 0.00073
Rb2 -0.00047 0.00096 -0.00048
Rb3 0.00044 -0.00074 -0.00123
Rb4 -0.00098 -0.00037 0.00008
Rb5 0.00022 0.00006 0.00070
Rb6 0.00011 -0.00141 -0.00101
Rb7 -0.00030 0.00023 0.00052
Rb8 -0.00059 0.00015 -0.00035
Rb9 -0.00071 0.00018 -0.00059
Rb10 -0.00056 0.00102 -0.00086
Rb11 0.00024 -0.00109 -0.00002
Rb12 0.00029 0.00038 0.00019
Sr1 0.00030 -0.00026 0.00024
Sr2 -0.00035 -0.00081 0.00120
Sr3 0.00028 -0.00027 -0.00247
Sr4 -0.00033 0.00109 0.00007
Cd1 0.00050 -0.00052 0.00248
Cd2 0.00040 -0.00175 0.00158
Cd3 0.00022 0.00069 0.00101
Cd4 -0.00053 0.00095 -0.00293

Cl30 moved by 0.01500 0.00000 0.00000
Cl1 -0.00039 0.00009 0.00022
Cl2 0.00033 0.00021 0.00024
Cl3 0.00011 -0.00035 -0.00038
Cl4 -0.00023 -0.00053 -0.00008
Cl5 -0.00111 0.00081 0.00029
Cl6 -0.00027 -0.00090 0.00039
Cl7 0.00074 0.00110 -0.00019
Cl8 0.00316 0.00493 0.00092
Cl9 0.00068 -0.00033 0.00031
Cl10 -0.00043 0.00096 -0.00016
Cl11 -0.00035 0.00027 -0.00070
Cl12 0.00170 0.00040 0.00059
Cl13 0.00209 -0.00297 -0.00009
Cl14 0.00107 -0.00023 -0.00023
Cl15 0.00054 0.00035 0.00060
Cl16 0.00010 0.00029 -0.00013
Cl17 0.00159 -0.00169 -0.00007
Cl18 0.00025 0.00001 -0.00039
Cl19 0.00064 -0.00192 -0.00063
Cl20 0.00040 -0.00016 0.00065
Cl21 0.00052 0.00150 0.00008
Cl22 0.00066 0.00079 -0.00020
Cl23 0.00055 0.00007 -0.00127
Cl24 -0.00020 -0.00027 -0.00021
Cl25 -0.00125 0.00109 -0.00027
Cl26 0.00493 -0.00442 0.00227
Cl27 -0.00067 -0.00093 -0.00057
Cl28 -0.00004 -0.00015 0.00069
Cl29 -0.00004 0.00045 -0.00054
Cl30 -0.01491 0.00049 0.00002
Cl31 0.00177 0.00281 -0.00051
Cl32 -0.00006 -0.00033 -0.00039
Cl33 -0.00014 0.00003 0.00087
Cl34 -0.00021 -0.00019 -0.00073
Cl35 -0.00173 -0.00062 0.00090
Cl36 -0.00018 0.00048 0.00074
Ca1 -0.00143 0.00083 0.00089
Ca2 0.00015 -0.00022 -0.00026
Ca3 -0.00282 0.00020 -0.00070
Ca4 0.00414 -0.00034 -0.00001
Rb1 -0.00095 -0.00067 0.00024
Rb2 -0.00041 0.00109 -0.00021
Rb3 0.00065 -0.00137 -0.00104
Rb4 0.00032 -0.00025 0.00014
Rb5 0.00110 -0.00009 0.00157
Rb6 -0.00014 -0.00149 -0.00028
Rb7 -0.00023 0.00083 -0.00011
Rb8 -0.00066 -0.00005 -0.00003
Rb9 -0.00089 0.00073 -0.00027
Rb10 -0.00018 0.00118 -0.00051
Rb11 -0.00087 -0.00108 -0.00033
Rb12 -0.00054 0.00031 -0.00211
Sr1 -0.00269 -0.00016 0.00002
Sr2 -0.00014 -0.00086 0.00079
Sr3 0.00153 -0.00116 0.00060
Sr4 -0.00014 0.00115 -0.00072
Cd1 0.00065 -0.00077 0.00061
Cd2 0.00009 -0.00139 0.00017
Cd3 0.00326 0.00069 -0.00098
Cd4 0.00056 0.00181 0.00048

Cl30 moved by -0.01500 0.00000 0.00000
Cl1 -0.00038 0.00021 0.00016
Cl2 -0.00006 0.00024 0.00042
Cl3 0.00010 -0.00046 -0.00042
Cl4 -0.00022 -0.00054 -0.00014
Cl5 -0.00079 0.00041 -0.00013
Cl6 -0.00035 -0.00095 0.00054
Cl7 -0.00006 0.00078 0.00002
Cl8 -0.00408 -0.00336 -0.00073
Cl9 -0.00038 0.00010 0.00048
Cl10 -0.00093 0.00097 -0.00016
Cl11 -0.00113 0.00027 -0.00073
Cl12 -0.00076 0.00040 0.00057
Cl13 -0.00198 0.00291 0.00106
Cl14 0.00098 -0.00016 -0.00037
Cl15 -0.00022 0.00008 0.00041
Cl16 0.00011 0.00027 -0.00008
Cl17 0.00076 -0.00134 -0.00024
Cl18 0.00022 0.00041 0.00001
Cl19 0.00067 -0.00173 -0.00053
Cl20 0.00038 -0.00014 0.00052
Cl21 0.00053 0.00136 0.00015
Cl22 0.00066 0.00081 -0.00011
Cl23 0.00042 0.00016 -0.00108
Cl24 -0.00023 0.00001 -0.00061
Cl25 0.00020 -0.00088 0.00203
Cl26 -0.00302 0.00449 -0.00034
Cl27 0.00084 0.00061 0.00143
Cl28 0.00044 0.00001 0.00071
Cl29 0.00057 0.00029 -0.00047
Cl30 0.01196 -0.00052 -0.00071
Cl31 -0.00219 -0.00283 0.00006
Cl32 -0.00005 -0.00087 0.00010
Cl33 0.00113 -0.00142 -0.00052
Cl34 -0.00022 -0.00016 -0.00072
Cl35 -0.00026 0.00125 -0.00071
Cl36 -0.00025 0.00043 0.00062
Ca1 -0.00079 0.00075 0.00098
Ca2 0.00073 -0.00028 -0.00040
Ca3 0.00221 0.00013 0.00017
Ca4 -0.00300 -0.00062 -0.00005
Rb1 -0.00075 0.00010 0.00025
Rb2 -0.00036 0.00107 -0.00024
Rb3 0.00047 -0.00022 -0.00092
Rb4 -0.00034 -0.00029 0.00151
Rb5 0.00110 -0.00009 0.00140
Rb6 0.00065 -0.00134 -0.00305
Rb7 -0.00042 -0.00035 -0.00002
Rb8 -0.00072 -0.00003 -0.00004
Rb9 -0.00072 -0.00004 -0.00032
Rb10 -0.00230 0.00086 -0.00048
Rb11 -0.00088 -0.00108 -0.00022
Rb12 0.00084 0.00045 0.00108
Sr1 0.00307 -0.00014 -0.00094
Sr2 -0.00076 -0.00097 0.00024
Sr3 0.00078 -0.00101 0.00101
Sr4 -0.00070 0.00104 -0.00031
Cd1 0.00114 -0.00070 0.00047
Cd2 0.00059 -0.00132 0.00025
Cd3 -0.00210 0.00110 -0.00071
Cd4 -0.00012 0.00194 -0.00014

Cl30 moved by 0.00647 0.01353 0.00000
Cl1 -0.00033 0.00088 -0.00002
Cl2 0.00008 0.00632 0.00052
Cl3 0.00008 0.00038 -0.00020
Cl4 -0.00021 -0.00056 0.00006
Cl5 -0.00049 0.00064 0.00050
Cl6 0.00002 -0.00096 0.00017
Cl7 0.00055 0.00103 -0.00071
Cl8 0.01015 0.00702 0.00210
Cl9 0.00047 -0.00019 0.00089
Cl10 -0.00057 0.00033 -0.00009
Cl11 -0.00058 -0.00018 -0.00075
Cl12 0.00098 -0.00114 0.00059
Cl13 -0.00385 0.00123 0.00127
Cl14 0.00077 -0.00020 -0.00058
Cl15 0.00036 0.00036 0.00122
Cl16 0.00014 0.00028 -0.00038
Cl17 0.00124 -0.00141 -0.00073
Cl18 -0.00013 0.00016 0.00006
Cl19 0.00073 -0.00067 -0.00026
Cl20 0.00038 0.00207 0.00058
Cl21 0.00046 0.00234 -0.00008
Cl22 0.00059 0.00077 -0.00042
Cl23 -0.00006 0.00002 -0.00072
Cl24 -0.00059 -0.00024 -0.00062
Cl25 0.00085 0.00421 -0.00787
Cl26 -0.00688 0.00242 -0.00092
Cl27 -0.00144 0.00310 0.00852
Cl28 0.00003 -0.00105 0.00077
Cl29 0.00021 -0.00088 -0.00050
Cl30 -0.00684 -0.07754 0.00050
Cl31 0.00535 0.00367 -0.00099
Cl32 0.00033 -0.00042 -0.00062
Cl33 0.00119 0.00191 0.00527
Cl34 -0.00027 -0.00014 -0.00048
Cl35 -0.00260 0.00303 -0.00506
Cl36 0.00009 0.00048 0.00098
Ca1 -0.00126 0.00051 0.00138
Ca2 0.00032 -0.00035 -0.00061
Ca3 -0.00134 -0.00038 -0.00047
Ca4 0.00240 0.02038 0.00028
Rb1 -0.00178 -0.00214 0.00015
Rb2 -0.00035 0.00074 -0.00027
Rb3 0.00007 -0.00281 -0.00103
Rb4 0.00060 0.00214 0.00078
Rb5 0.00111 0.00024 0.00148
Rb6 0.00036 0.00075 -0.00161
Rb7 0.00025 -0.00117 -0.00011
Rb8 -0.00072 -0.00033 -0.00007
Rb9 0.00009 -0.00123 -0.00017
Rb10 -0.00100 0.00347 -0.00001
Rb11 -0.00089 -0.00077 -0.00034
Rb12 -0.00064 0.00244 -0.00148
Sr1 -0.00108 -0.00083 -0.00009
Sr2 0.00023 -0.00063 0.00273
Sr3 0.00083 -0.00089 0.00291
Sr4 0.00013 0.00113 -0.00257
Cd1 0.00079 -0.00079 0.00087
Cd2 0.00028 -0.00152 -0.00026
Cd3 0.00163 0.02274 -0.00112
Cd4 -0.00024 0.00232 -0.00240

Cl30 moved by -0.00647 -0.01353 0.00000
Cl1 -0.00044 -0.00058 0.00040
Cl2 0.00019 -0.00596 0.00012
Cl3 0.00013 -0.00120 -0.00060
Cl4 -0.00023 -0.00051 -0.00028
Cl5 -0.00141 0.00058 -0.00034
Cl6 -0.00064 -0.00089 0.00076
Cl7 0.00013 0.00084 0.00053
Cl8 -0.01085 -0.00538 -0.00186
Cl9 -0.00015 -0.00006 -0.00010
Cl10 -0.00079 0.00161 -0.00023
Cl11 -0.00091 0.00072 -0.00068
Cl12 -0.00005 0.00194 0.00057
Cl13 0.00395 -0.00122 -0.00029
Cl14 0.00128 -0.00019 -0.00002
Cl15 -0.00003 0.00008 -0.00021
Cl16 0.00007 0.00028 0.00016
Cl17 0.00110 -0.00162 0.00042
Cl18 0.00060 0.00027 -0.00043
Cl19 0.00059 -0.00297 -0.00090
Cl20 0.00039 -0.00241 0.00059
Cl21 0.00059 0.00052 0.00031
Cl22 0.00072 0.00082 0.00010
Cl23 0.00103 0.00020 -0.00162
Cl24 0.00016 -0.00002 -0.00019
Cl25 -0.00186 -0.00392 0.00944
Cl26 0.00875 -0.00246 0.00285
Cl27 0.00157 -0.00338 -0.00753
Cl28 0.00038 0.00091 0.00063
Cl29 0.00033 0.00162 -0.00051
Cl30 0.00383 0.07734 -0.00094
Cl31 -0.00585 -0.00371 0.00054
Cl32 -0.00045 -0.00078 0.00032
Cl33 -0.00021 -0.00332 -0.00499
Cl34 -0.00016 -0.00021 -0.00097
Cl35 0.00064 -0.00240 0.00531
Cl36 -0.00052 0.00044 0.00037
Ca1 -0.00096 0.00106 0.00049
Ca2 0.00055 -0.00014 -0.00004
Ca3 0.00076 0.00070 -0.00005
Ca4 -0.00119 -0.02359 -0.00042
Rb1 0.00009 0.00157 0.00034
Rb2 -0.00041 0.00142 -0.00018
Rb3 0.00106 0.00121 -0.00094
Rb4 -0.00066 -0.00268 0.00085
Rb5 0.00109 -0.00042 0.00149
Rb6 0.00015 -0.00358 -0.00172
Rb7 -0.00091 0.00164 -0.00002
Rb8 -0.00067 0.00025 0.00000
Rb9 -0.00171 0.00192 -0.00042
Rb10 -0.00141 -0.00143 -0.00106
Rb11 -0.00087 -0.00139 -0.00022
Rb12 0.00094 -0.00170 0.00044
Sr1 0.00143 0.00057 -0.00083
Sr2 -0.00112 -0.00118 -0.00169
Sr3 0.00148 -0.00128 -0.00130
Sr4 -0.00098 0.00106 0.00155
Cd1 0.00100 -0.00068 0.00022
Cd2 0.00040 -0.00120 0.00067
Cd3 -0.00065 -0.01846 -0.00062
Cd4 0.00067 0.00144 0.00272

Cl30 moved by 0.00473 0.00002 0.01423
Cl1 -0.00042 -0.00004 0.00051
Cl2 0.00025 0.00039 -0.00020
Cl3 0.00008 -0.00017 -0.00006
Cl4 -0.00021 -0.00051 0.00083
Cl5 -0.00075 0.00088 0.00045
Cl6 -0.00052 -0.00095 0.00083
Cl7 0.00027 0.00083 -0.00034
Cl8 0.00165 0.00289 -0.00076
Cl9 0.00012 0.00005 -0.00001
Cl10 -0.00060 0.00093 0.00025
Cl11 -0.00061 0.00026 -0.00027
Cl12 0.00083 0.00039 -0.00015
Cl13 -0.00024 -0.00008 -0.00050
Cl14 0.00117 -0.00027 0.00010
Cl15 0.00043 0.00040 0.00026
Cl16 0.00011 0.00025 0.00075
Cl17 0.00149 -0.00174 -0.00056
Cl18 -0.00005 0.00033 0.00006
Cl19 0.00069 -0.00157 -0.00023
Cl20 0.00031 -0.00014 -0.00002
Cl21 0.00056 0.00122 0.00043
Cl22 0.00068 0.00078 0.00065
Cl23 0.00026 0.00017 -0.00079
Cl24 0.00007 -0.00032 -0.00003
Cl25 -0.00151 -0.00313 0.00331
Cl26 0.00355 -0.00255 0.00039
Cl27 -0.00075 0.00289 0.00265
Cl28 0.00015 -0.00008 0.00139
Cl29 0.00018 0.00046 0.00021
Cl30 -0.00542 0.00063 -0.01258
Cl31 0.00003 0.00044 -0.00129
Cl32 -0.00029 -0.00077 0.00005
Cl33 0.00077 0.00234 0.00202
Cl34 -0.00024 -0.00015 0.00006
Cl35 -0.00058 -0.00336 0.00186
Cl36 -0.00002 0.00050 0.00106
Ca1 -0.00117 0.00089 0.00038
Ca2 0.00036 -0.00036 -0.00088
Ca3 -0.00063 0.00018 0.00081
Ca4 0.00168 0.00025 0.00421
Rb1 -0.00088 -0.00039 0.00050
Rb2 -0.00038 0.00107 -0.00076
Rb3 0.00052 -0.00108 -0.00073
Rb4 -0.00051 -0.00039 0.00138
Rb5 0.00120 -0.00006 0.00088
Rb6 0.00147 -0.00146 -0.00148
Rb7 -0.00031 0.00043 0.00004
Rb8 -0.00070 -0.00006 -0.00049
Rb9 -0.00081 0.00046 0.00007
Rb10 -0.00089 0.00111 0.00082
Rb11 -0.00098 -0.00107 -0.00092
Rb12 -0.00164 0.00047 -0.00153
Sr1 -0.00115 -0.00019 0.00097
Sr2 -0.00060 -0.00055 -0.00102
Sr3 0.00147 -0.00068 -0.00080
Sr4 -0.00011 0.00072 -0.00213
Cd1 0.00080 -0.00071 -0.00017
Cd2 0.00031 -0.00137 -0.00044
Cd3 0.00134 0.00018 0.00234
Cd4 0.00011 0.00150 -0.00137

Cl30 moved by -0.00473 -0.00002 -0.01423
Cl1 -0.00035 0.00034 -0.00013
Cl2 0.00002 0.00005 0.00086
Cl3 0.00013 -0.00065 -0.00075
Cl4 -0.00024 -0.00056 -0.00104
Cl5 -0.00115 0.00034 -0.00029
Cl6 -0.00011 -0.00089 0.00010
Cl7 0.00041 0.00105 0.00017
Cl8 -0.00262 -0.00140 0.00093
Cl9 0.00019 -0.00028 0.00079
Cl10 -0.00076 0.00100 -0.00057
Cl11 -0.00087 0.00028 -0.00116
Cl12 0.00011 0.00042 0.00132
Cl13 0.00032 0.00006 0.00148
Cl14 0.00088 -0.00012 -0.00071
Cl15 -0.00010 0.00003 0.00076
Cl16 0.00010 0.00032 -0.00096
Cl17 0.00086 -0.00130 0.00026
Cl18 0.00051 0.00009 -0.00043
Cl19 0.00062 -0.00208 -0.00093
Cl20 0.00047 -0.00016 0.00119
Cl21 0.00049 0.00164 -0.00020
Cl22 0.00064 0.00082 -0.00096
Cl23 0.00071 0.00006 -0.00155
Cl24 -0.00051 0.00006 -0.00079
Cl25 0.00049 0.00341 -0.00159
Cl26 -0.00160 0.00254 0.00157
Cl27 0.00090 -0.00314 -0.00177
Cl28 0.00026 -0.00006 0.00001
Cl29 0.00035 0.00028 -0.00121
Cl30 0.00237 -0.00060 0.01192
Cl31 -0.00043 -0.00041 0.00082
Cl32 0.00017 -0.00043 -0.00035
Cl33 0.00021 -0.00379 -0.00171
Cl34 -0.00020 -0.00020 -0.00151
Cl35 -0.00140 0.00393 -0.00162
Cl36 -0.00041 0.00041 0.00029
Ca1 -0.00105 0.00069 0.00149
Ca2 0.00051 -0.00014 0.00023
Ca3 0.00002 0.00014 -0.00134
Ca4 -0.00054 -0.00121 -0.00426
Rb1 -0.00082 -0.00017 -0.00002
Rb2 -0.00039 0.00109 0.00031
Rb3 0.00060 -0.00051 -0.00123
Rb4 0.00052 -0.00016 0.00032
Rb5 0.00100 -0.00011 0.00209
Rb6 -0.00098 -0.00137 -0.00184
Rb7 -0.00034 0.00005 -0.00018
Rb8 -0.00068 -0.00002 0.00042
Rb9 -0.00080 0.00023 -0.00066
Rb10 -0.00152 0.00093 -0.00189
Rb11 -0.00077 -0.00109 0.00037
Rb12 0.00194 0.00028 0.00048
Sr1 0.00152 -0.00010 -0.00189
Sr2 -0.00030 -0.00128 0.00205
Sr3 0.00085 -0.00149 0.00241
Sr4 -0.00074 0.00148 0.00111
Cd1 0.00098 -0.00076 0.00125
Cd2 0.00037 -0.00134 0.00085
Cd3 -0.00018 0.00160 -0.00403
Cd4 0.00032 0.00225 0.00170

Cl31 moved by 0.01500 0.00000 0.00000
Cl1 -0.00042 -0.00019 0.00043
Cl2 0.00286 -0.00516 -0.00078
Cl3 0.00012 -0.00068 -0.00057
Cl4 -0.00022 -0.00052 -0.00010
Cl5 -0.00096 0.00072 0.00003
Cl6 -0.00029 -0.00094 0.00046
Cl7 0.00032 0.00051 -0.00010
Cl8 -0.00035 0.00097 0.00013
Cl9 0.00011 -0.00051 0.00040
Cl10 -0.00065 0.00055 0.00004
Cl11 -0.00080 -0.00010 -0.00095
Cl12 0.00305 -0.00509 0.00149
Cl13 0.01079 -0.00036 0.00045
Cl14 0.00164 -0.00022 -0.00034
Cl15 0.00084 0.00007 0.00552
Cl16 0.00007 0.00028 0.00023
Cl17 0.00561 -0.00142 -0.00503
Cl18 0.00118 0.00024 -0.00016
Cl19 0.00064 -0.00144 -0.00082
Cl20 0.00264 0.00522 0.00120
Cl21 0.00057 0.00184 0.00033
Cl22 0.00065 0.00078 -0.00016
Cl23 0.00049 0.00013 -0.00116
Cl24 -0.00022 -0.00015 -0.00042
Cl25 -0.00054 0.00067 0.00083
Cl26 0.00110 0.00020 0.00097
Cl27 0.00009 0.00034 0.00043
Cl28 0.00025 0.00024 0.00049
Cl29 0.00025 0.00077 -0.00027
Cl30 0.00049 0.00530 -0.00070
Cl31 -0.09163 -0.00146 0.00139
Cl32 -0.00134 -0.00065 -0.00012
Cl33 0.00155 -0.00071 -0.00532
Cl34 -0.00023 -0.00017 -0.00121
Cl35 0.00309 0.00040 0.00449
Cl36 -0.00089 0.00047 0.00079
Ca1 -0.00050 0.00086 0.00319
Ca2 0.00048 0.00014 -0.00035
Ca3 0.02812 0.00052 0.00582
Ca4 0.03058 0.00080 -0.00629
Rb1 0.00070 -0.00028 0.00023
Rb2 -0.00040 0.00107 -0.00023
Rb3 0.00239 -0.00067 -0.00096
Rb4 -0.00135 -0.00031 0.00079
Rb5 0.00111 -0.00009 0.00147
Rb6 -0.00064 -0.00143 -0.00167
Rb7 -0.00127 0.00019 -0.00004
Rb8 -0.00067 -0.00004 -0.00004
Rb9 -0.00217 0.00036 -0.00035
Rb10 0.00077 0.00087 -0.00068
Rb11 -0.00088 -0.00107 -0.00029
Rb12 0.00151 0.00036 -0.00054
Sr1 0.00036 0.00365 -0.00048
Sr2 -0.00045 -0.00123 0.00053
Sr3 0.00159 -0.00109 -0.00134
Sr4 -0.00083 0.00116 0.00108
Cd1 0.00089 -0.00039 0.00055
Cd2 -0.00014 -0.00134 -0.00169
Cd3 0.00076 -0.00333 -0.00075
Cd4 0.00017 0.00143 0.00016

Cl31 moved by -0.01500 0.00000 0.00000
Cl1 -0.00036 0.00049 -0.00005
Cl2 -0.00259 0.00553 0.00142
Cl3 0.00009 -0.00013 -0.00023
Cl4 -0.00023 -0.00055 -0.00012
Cl5 -0.00094 0.00051 0.00013
Cl6 -0.00033 -0.00091 0.00046
Cl7 0.00036 0.00137 -0.00008
Cl8 -0.00059 0.00054 0.00006
Cl9 0.00020 0.00026 0.00039
Cl10 -0.00071 0.00138 -0.00036
Cl11 -0.00067 0.00065 -0.00048
Cl12 -0.00211 0.00596 -0.00033
Cl13 -0.01070 0.00034 0.00051
Cl14 0.00041 -0.00018 -0.00026
Cl15 -0.00049 0.00036 -0.00453
Cl16 0.00013 0.00028 -0.00045
Cl17 -0.00333 -0.00162 0.00481
Cl18 -0.00071 0.00018 -0.00022
Cl19 0.00068 -0.00221 -0.00034
Cl20 -0.00185 -0.00558 -0.00003
Cl21 0.00048 0.00102 -0.00010
Cl22 0.00067 0.00081 -0.00016
Cl23 0.00048 0.00009 -0.00119
Cl24 -0.00021 -0.00012 -0.00040
Cl25 -0.00049 -0.00043 0.00089
Cl26 0.00083 -0.00022 0.00097
Cl27 0.00006 -0.00064 0.00047
Cl28 0.00016 -0.00038 0.00091
Cl29 0.00029 -0.00003 -0.00073
Cl30 -0.00347 -0.00521 0.00015
Cl31 0.09128 0.00138 -0.00033
Cl32 0.00123 -0.00055 -0.00024
Cl33 -0.00060 -0.00069 0.00562
Cl34 -0.00020 -0.00018 -0.00024
Cl35 -0.00502 0.00023 -0.00420
Cl36 0.00047 0.00044 0.00056
Ca1 -0.00176 0.00071 -0.00133
Ca2 0.00039 -0.00064 -0.00030
Ca3 -0.03145 -0.00022 -0.00712
Ca4 -0.02676 -0.00180 0.00552
Rb1 -0.00240 -0.00031 0.00023
Rb2 -0.00036 0.00109 -0.00022
Rb3 -0.00127 -0.00095 -0.00099
Rb4 0.00125 -0.00025 0.00079
Rb5 0.00109 -0.00008 0.00151
Rb6 0.00112 -0.00141 -0.00161
Rb7 0.00062 0.00030 -0.00007
Rb8 -0.00071 -0.00005 -0.00002
Rb9 0.00056 0.00035 -0.00025
Rb10 -0.00314 0.00120 -0.00041
Rb11 -0.00088 -0.00109 -0.00026
Rb12 -0.00119 0.00041 -0.00050
Sr1 0.00001 -0.00394 -0.00045
Sr2 -0.00045 -0.00059 0.00051
Sr3 0.00076 -0.00108 0.00293
Sr4 -0.00001 0.00103 -0.00210
Cd1 0.00089 -0.00108 0.00053
Cd2 0.00082 -0.00137 0.00211
Cd3 0.00039 0.00530 -0.00096
Cd4 0.00026 0.00232 0.00017

Cl31 moved by 0.00647 0.01353 0.00000
Cl1 -0.00051 0.00002 0.00017
Cl2 -0.00173 0.00006 0.00064
Cl3 0.00008 -0.00052 -0.00042
Cl4 -0.00020 -0.00047 -0.00013
Cl5 -0.00099 0.00113 -0.00021
Cl6 -0.00030 -0.00087 0.00048
Cl7 0.00026 0.00114 -0.00011
Cl8 -0.00032 0.00186 0.00029
Cl9 -0.00018 0.00035 0.00041
Cl10 -0.00070 0.00078 -0.00013
Cl11 -0.00093 0.00010 -0.00063
Cl12 -0.00165 0.00052 0.00020
Cl13 0.00497 -0.00052 0.00045
Cl14 0.00131 -0.00028 -0.00032
Cl15 0.00045 -0.00066 0.00271
Cl16 0.00009 0.00023 0.00005
Cl17 0.00324 -0.00241 -0.00237
Cl18 0.00066 0.00014 -0.00018
Cl19 0.00085 -0.00163 -0.00092
Cl20 0.00416 0.00462 0.00141
Cl21 0.00058 0.00156 0.00028
Cl22 0.00063 0.00085 -0.00016
Cl23 0.00051 0.00027 -0.00109
Cl24 -0.00023 0.00001 -0.00046
Cl25 -0.00045 0.00084 0.00084
Cl26 0.00113 0.00097 0.00095
Cl27 0.00041 0.00075 0.00040
Cl28 0.00026 0.00007 0.00055
Cl29 0.00044 0.00062 -0.00019
Cl30 0.00195 0.00479 -0.00092
Cl31 -0.04090 -0.01605 0.00110
Cl32 -0.00066 -0.00144 -0.00007
Cl33 0.00104 -0.00181 -0.00247
Cl34 -0.00022 -0.00023 -0.00095
Cl35 0.00087 -0.00048 0.00211
Cl36 -0.00052 0.00040 0.00072
Ca1 -0.00082 0.00122 0.00196
Ca2 0.00077 -0.00041 -0.00044
Ca3 0.01215 0.00403 0.00238
Ca4 0.01397 0.00351 -0.00276
Rb1 -0.00016 -0.00097 -0.00143
Rb2 -0.00040 0.00106 -0.00022
Rb3 0.00176 0.00229 -0.00241
Rb4 -0.00062 -0.00036 0.00043
Rb5 0.00111 -0.00008 0.00142
Rb6 -0.00011 -0.00143 -0.00128
Rb7 -0.00074 0.00024 -0.00046
Rb8 -0.00067 -0.00002 0.00002
Rb9 -0.00143 0.00028 0.00003
Rb10 -0.00024 0.00357 0.00048
Rb11 -0.00088 -0.00110 -0.00029
Rb12 0.00077 -0.00031 0.00101
Sr1 0.00057 -0.00116 -0.00035
Sr2 -0.00051 -0.00122 0.00049
Sr3 0.00134 -0.00072 -0.00018
Sr4 -0.00060 0.00126 0.00022
Cd1 0.00095 -0.00071 0.00055
Cd2 0.00012 -0.00125 -0.00063
Cd3 0.00041 -0.00364 -0.00072
Cd4 -0.00012 0.00127 0.00016

Cl31 moved by -0.00647 -0.01353 0.00000
Cl1 -0.00026 0.00028 0.00021
Cl2 0.00199 0.00039 0.00002
Cl3 0.00014 -0.00029 -0.00038
Cl4 -0.00024 -0.00060 -0.00008
Cl5 -0.00091 0.00009 0.00038
Cl6 -0.00032 -0.00097 0.00044
Cl7 0.00043 0.00074 -0.00007
Cl8 -0.00061 -0.00036 -0.00011
Cl9 0.00048 -0.00059 0.00037
Cl10 -0.00066 0.00115 -0.00019
Cl11 -0.00055 0.00044 -0.00080
Cl12 0.00260 0.00027 0.00097
Cl13 -0.00487 0.00049 0.00053
Cl14 0.00074 -0.00011 -0.00028
Cl15 -0.00011 0.00109 -0.00167
Cl16 0.00012 0.00033 -0.00027
Cl17 -0.00089 -0.00061 0.00207
Cl18 -0.00020 0.00028 -0.00020
Cl19 0.00047 -0.00201 -0.00023
Cl20 -0.00347 -0.00500 -0.00026
Cl21 0.00047 0.00131 -0.00005
Cl22 0.00069 0.00075 -0.00015
Cl23 0.00045 -0.00005 -0.00126
Cl24 -0.00020 -0.00027 -0.00035
Cl25 -0.00058 -0.00060 0.00087
Cl26 0.00078 -0.00099 0.00099
Cl27 -0.00025 -0.00105 0.00049
Cl28 0.00015 -0.00021 0.00085
Cl29 0.00010 0.00011 -0.00081
Cl30 -0.00485 -0.00469 0.00035
Cl31 0.04046 0.01611 -0.00169
Cl32 0.00054 0.00024 -0.00025
Cl33 -0.00008 0.00039 0.00282
Cl34 -0.00021 -0.00011 -0.00050
Cl35 -0.00285 0.00109 -0.00189
Cl36 0.00009 0.00051 0.00063
Ca1 -0.00141 0.00035 -0.00009
Ca2 0.00011 -0.00009 -0.00021
Ca3 -0.01312 -0.00358 -0.00301
Ca4 -0.01240 -0.00475 0.00260
Rb1 -0.00155 0.00038 0.00192
Rb2 -0.00036 0.00109 -0.00023
Rb3 -0.00067 -0.00412 0.00064
Rb4 0.00052 -0.00018 0.00116
Rb5 0.00110 -0.00009 0.00155
Rb6 0.00058 -0.00140 -0.00201
Rb7 0.00009 0.00024 0.00034
Rb8 -0.00071 -0.00006 -0.00009
Rb9 -0.00017 0.00041 -0.00062
Rb10 -0.00213 -0.00133 -0.00143
Rb11 -0.00088 -0.00106 -0.00027
Rb12 -0.00044 0.00107 -0.00202
Sr1 -0.00020 0.00087 -0.00057
Sr2 -0.00038 -0.00060 0.00055
Sr3 0.00098 -0.00145 0.00179
Sr4 -0.00024 0.00093 -0.00125
Cd1 0.00084 -0.00076 0.00053
Cd2 0.00055 -0.00146 0.00103
Cd3 0.00074 0.00561 -0.00097
Cd4 0.00056 0.00248 0.00015

Cl31 moved by 0.00473 0.00002 0.01423
Cl1 -0.00021 -0.00025 0.00056
Cl2 0.00038 -0.00063 -0.00096
Cl3 0.00005 -0.00016 -0.00007
Cl4 -0.00022 -0.00056 0.00067
Cl5 -0.00096 0.00037 0.00033
Cl6 -0.00031 -0.00091 0.00071
Cl7 0.00028 0.00086 -0.00017
Cl8 -0.00043 0.00063 -0.00040
Cl9 -0.00004 -0.00007 -0.00008
Cl10 -0.00061 0.00036 0.00032
Cl11 -0.00097 0.00051 -0.00051
Cl12 0.00187 -0.00226 -0.00012
Cl13 0.00360 -0.00014 0.00037
Cl14 0.00119 -0.00020 0.00016
Cl15 0.00246 0.00005 0.00585
Cl16 0.00021 0.00029 0.00108
Cl17 0.00026 -0.00152 -0.00160
Cl18 0.00070 0.00023 0.00025
Cl19 0.00042 -0.00212 -0.00031
Cl20 0.00161 0.00257 -0.00019
Cl21 0.00062 0.00197 0.00060
Cl22 0.00066 0.00079 0.00042
Cl23 0.00051 0.00017 -0.00098
Cl24 -0.00020 -0.00022 -0.00020
Cl25 -0.00046 0.00038 0.00069
Cl26 0.00099 0.00007 0.00065
Cl27 0.00018 0.00011 -0.00022
Cl28 0.00015 -0.00027 0.00104
Cl29 0.00045 0.00088 -0.00013
Cl30 -0.00114 0.00099 -0.00137
Cl31 -0.02777 0.00062 -0.02212
Cl32 -0.00065 -0.00058 0.00447
Cl33 -0.00237 -0.00077 0.00279
Cl34 -0.00041 -0.00018 0.00036
Cl35 0.00223 0.00040 0.00136
Cl36 -0.00048 0.00046 0.00133
Ca1 0.00034 0.00080 0.00023
Ca2 0.00039 -0.00016 -0.00068
Ca3 0.01762 0.00030 0.00783
Ca4 0.00122 -0.00042 0.00426
Rb1 -0.00037 -0.00196 -0.00063
Rb2 -0.00037 0.00106 -0.00078
Rb3 0.00091 -0.00234 0.00157
Rb4 -0.00046 -0.00060 0.00124
Rb5 0.00108 -0.00020 0.00087
Rb6 -0.00003 -0.00106 -0.00160
Rb7 -0.00063 -0.00012 -0.00002
Rb8 -0.00070 0.00007 -0.00062
Rb9 -0.00122 0.00067 0.00012
Rb10 -0.00052 0.00197 0.00154
Rb11 -0.00086 -0.00104 -0.00081
Rb12 0.00054 0.00190 -0.00135
Sr1 0.00020 0.00103 0.00041
Sr2 -0.00044 -0.00105 0.00002
Sr3 0.00012 -0.00111 -0.00135
Sr4 -0.00019 0.00103 -0.00201
Cd1 0.00088 -0.00056 -0.00003
Cd2 -0.00013 -0.00131 -0.00266
Cd3 0.00075 -0.00048 0.00009
Cd4 0.00029 0.00177 -0.00021

Cl31 moved by -0.00473 -0.00002 -0.01423
Cl1 -0.00056 0.00055 -0.00018
Cl2 -0.00013 0.00108 0.00161
Cl3 0.00016 -0.00065 -0.00073
Cl4 -0.00022 -0.00051 -0.00088
Cl5 -0.00094 0.00085 -0.00017
Cl6 -0.00031 -0.00093 0.00021
Cl7 0.00041 0.00102 0.00001
Cl8 -0.00051 0.00087 0.00058
Cl9 0.00035 -0.00017 0.00086
Cl10 -0.00075 0.00158 -0.00064
Cl11 -0.00052 0.00004 -0.00093
Cl12 -0.00093 0.00307 0.00130
Cl13 -0.00354 0.00012 0.00061
Cl14 0.00086 -0.00020 -0.00076
Cl15 -0.00220 0.00039 -0.00496
Cl16 0.00000 0.00028 -0.00129
Cl17 0.00210 -0.00151 0.00129
Cl18 -0.00025 0.00020 -0.00063
Cl19 0.00090 -0.00153 -0.00085
Cl20 -0.00083 -0.00288 0.00137
Cl21 0.00043 0.00089 -0.00037
Cl22 0.00066 0.00080 -0.00074
Cl23 0.00046 0.00006 -0.00136
Cl24 -0.00024 -0.00004 -0.00061
Cl25 -0.00057 -0.00014 0.00103
Cl26 0.00094 -0.00008 0.00130
Cl27 -0.00002 -0.00041 0.00110
Cl28 0.00026 0.00013 0.00036
Cl29 0.00009 -0.00014 -0.00087
Cl30 -0.00185 -0.00098 0.00082
Cl31 0.02830 -0.00059 0.02146
Cl32 0.00052 -0.00062 -0.00463
Cl33 0.00340 -0.00063 -0.00249
Cl34 -0.00002 -0.00017 -0.00181
Cl35 -0.00415 0.00022 -0.00113
Cl36 0.00006 0.00045 0.00003
Ca1 -0.00255 0.00078 0.00165
Ca2 0.00048 -0.00033 0.00003
Ca3 -0.01894 0.00001 -0.00834
Ca4 -0.00024 -0.00070 -0.00428
Rb1 -0.00134 0.00139 0.00110
Rb2 -0.00039 0.00110 0.00034
Rb3 0.00019 0.00064 -0.00348
Rb4 0.00036 0.00005 0.00035
Rb5 0.00112 0.00003 0.00210
Rb6 0.00051 -0.00177 -0.00169
Rb7 -0.00002 0.00060 -0.00011
Rb8 -0.00068 -0.00015 0.00055
Rb9 -0.00039 0.00002 -0.00071
Rb10 -0.00185 0.00017 -0.00258
Rb11 -0.00089 -0.00112 0.00026
Rb12 -0.00023 -0.00115 0.00032
Sr1 0.00018 -0.00133 -0.00133
Sr2 -0.00045 -0.00077 0.00101
Sr3 0.00218 -0.00106 0.00295
Sr4 -0.00065 0.00117 0.00098
Cd1 0.00091 -0.00091 0.00111
Cd2 0.00081 -0.00141 0.00309
Cd3 0.00041 0.00246 -0.00179
Cd4 0.00014 0.00198 0.00054

Cl32 moved by 0.01500 0.00000 0.00000
Cl1 0.00119 -0.00397 0.00085
Cl2 0.00012 -0.00014 0.00007
Cl3 0.00014 -0.00013 -0.00054
Cl4 -0.00024 -0.00008 -0.00011
Cl5 -0.00083 0.00071 0.00004
Cl6 -0.00031 -0.00090 0.00047
Cl7 0.00034 0.00094 -0.00006
Cl8 -0.00047 0.00085 0.00016
Cl9 0.00009 -0.00053 0.00044
Cl10 -0.00063 0.00132 -0.00001
Cl11 0.00156 -0.00502 -0.00156
Cl12 0.00040 0.00003 0.00085
Cl13 0.00077 -0.00004 0.00054
Cl14 0.01260 -0.00028 -0.00073
Cl15 0.00012 0.00021 0.00081
Cl16 0.00020 0.00036 0.00352
Cl17 0.00644 -0.00128 0.00505
Cl18 -0.00033 0.00020 -0.00008
Cl19 0.00249 0.00314 -0.00136
Cl20 0.00035 0.00025 0.00085
Cl21 0.00057 0.00112 0.00031
Cl22 0.00064 0.00031 -0.00022
Cl23 0.00063 0.00024 -0.00119
Cl24 -0.00021 -0.00012 -0.00041
Cl25 -0.00051 0.00016 0.00088
Cl26 0.00096 0.00002 0.00097
Cl27 0.00010 0.00030 0.00048
Cl28 0.00024 -0.00031 0.00053
Cl29 0.00173 0.00468 0.00000
Cl30 -0.00149 0.00045 -0.00052
Cl31 -0.00149 -0.00004 -0.00039
Cl32 -0.10376 -0.00152 -0.00146
Cl33 0.00048 -0.00072 -0.00028
Cl34 0.00043 -0.00013 -0.00560
Cl35 0.00274 0.00037 -0.00364
Cl36 0.00050 0.00044 0.00068
Ca1 0.03414 0.00089 -0.00816
Ca2 0.00060 0.00347 -0.00025
Ca3 0.00032 0.00020 -0.00261
Ca4 0.00099 -0.00058 0.00214
Rb1 -0.00082 -0.00027 0.00023
Rb2 -0.00119 0.00107 -0.00021
Rb3 0.00224 -0.00038 -0.00079
Rb4 -0.00135 -0.00027 0.00075
Rb5 0.00231 -0.00019 0.00135
Rb6 0.00022 -0.00143 -0.00167
Rb7 -0.00036 0.00024 -0.00010
Rb8 0.00055 -0.00002 -0.00012
Rb9 -0.00211 0.00030 -0.00025
Rb10 0.00057 0.00099 -0.00054
Rb11 -0.00163 -0.00112 -0.00027
Rb12 0.00018 0.00037 -0.00052
Sr1 0.00023 0.00024 -0.00048
Sr2 -0.00044 -0.00065 0.00052
Sr3 0.03912 -0.00078 0.01226
Sr4 -0.00080 0.00109 0.00087
Cd1 0.00090 -0.00103 0.00054
Cd2 -0.00010 -0.00138 -0.00133
Cd3 0.00053 0.00052 -0.00087
Cd4 0.00035 -0.00211 0.00012

Cl32 moved by -0.01500 0.00000 0.00000
Cl1 -0.00197 0.00423 -0.00047
Cl2 0.00015 0.00057 0.00058
Cl3 0.00008 -0.00068 -0.00026
Cl4 -0.00021 -0.00099 -0.00010
Cl5 -0.00107 0.00052 0.00011
Cl6 -0.00031 -0.00094 0.00046
Cl7 0.00035 0.00094 -0.00011
Cl8 -0.00048 0.00065 0.00002
Cl9 0.00022 0.00029 0.00033
Cl10 -0.00073 0.00061 -0.00031
Cl11 -0.00304 0.00562 0.00014
Cl12 0.00055 0.00078 0.00031
Cl13 -0.00068 0.00002 0.00043
Cl14 -0.01054 -0.00011 0.00016
Cl15 0.00021 0.00022 0.00022
Cl16 -0.00001 0.00021 -0.00372
Cl17 -0.00419 -0.00176 -0.00546
Cl18 0.00080 0.00023 -0.00030
Cl19 -0.00117 -0.00684 0.00021
Cl20 0.00043 -0.00056 0.00032
Cl21 0.00049 0.00174 -0.00008
Cl22 0.00068 0.00128 -0.00009
Cl23 0.00034 -0.00002 -0.00116
Cl24 -0.00023 -0.00014 -0.00041
Cl25 -0.00052 0.00008 0.00084
Cl26 0.00097 -0.00004 0.00097
Cl27 0.00006 -0.00060 0.00039
Cl28 0.00017 0.00017 0.00087
Cl29 -0.00120 -0.00391 -0.00101
Cl30 -0.00149 -0.00042 -0.00003
Cl31 0.00108 0.00006 -0.00002
Cl32 0.10398 0.00029 -0.00084
Cl33 0.00050 -0.00069 0.00062
Cl34 -0.00083 -0.00022 0.00416
Cl35 -0.00468 0.00025 0.00379
Cl36 -0.00093 0.00047 0.00068
Ca1 -0.03934 0.00068 0.01103
Ca2 0.00028 -0.00396 -0.00040
Ca3 -0.00097 0.00012 0.00209
Ca4 0.00018 -0.00054 -0.00219
Rb1 -0.00088 -0.00030 0.00026
Rb2 0.00042 0.00111 -0.00025
Rb3 -0.00112 -0.00122 -0.00117
Rb4 0.00125 -0.00029 0.00085
Rb5 -0.00011 0.00003 0.00164
Rb6 0.00026 -0.00140 -0.00163
Rb7 -0.00030 0.00024 -0.00003
Rb8 -0.00193 -0.00008 0.00007
Rb9 0.00050 0.00040 -0.00033
Rb10 -0.00294 0.00106 -0.00056
Rb11 -0.00013 -0.00106 -0.00029
Rb12 0.00014 0.00039 -0.00050
Sr1 0.00014 -0.00053 -0.00044
Sr2 -0.00046 -0.00118 0.00051
Sr3 -0.03411 -0.00137 -0.00968
Sr4 -0.00005 0.00111 -0.00190
Cd1 0.00089 -0.00044 0.00054
Cd2 0.00078 -0.00133 0.00173
Cd3 0.00062 0.00145 -0.00083
Cd4 0.00008 0.00586 0.00021

Cl32 moved by 0.00647 0.01353 0.00000
Cl1 -0.00187 -0.00001 -0.00010
Cl2 0.00001 0.00007 0.00035
Cl3 0.00015 -0.00027 -0.00052
Cl4 -0.00017 0.00007 -0.00013
Cl5 -0.00089 0.00166 -0.00013
Cl6 -0.00030 -0.00076 0.00052
Cl7 0.00032 0.00099 -0.00007
Cl8 -0.00050 0.00138 0.00046
Cl9 -0.00021 0.00041 0.00041
Cl10 -0.00063 0.00111 -0.00004
Cl11 -0.00292 0.00060 -0.00028
Cl12 0.00025 0.00021 0.00049
Cl13 0.00038 -0.00011 0.00052
Cl14 0.00609 -0.00043 -0.00049
Cl15 0.00014 0.00015 0.00065
Cl16 0.00016 -0.00028 0.00152
Cl17 0.00365 -0.00252 0.00222
Cl18 -0.00002 0.00015 -0.00014
Cl19 0.00400 0.00278 -0.00163
Cl20 0.00060 0.00004 0.00096
Cl21 0.00052 0.00126 0.00015
Cl22 0.00057 0.00102 -0.00012
Cl23 0.00069 0.00104 -0.00114
Cl24 -0.00022 -0.00007 -0.00043
Cl25 -0.00049 0.00020 0.00092
Cl26 0.00100 0.00018 0.00087
Cl27 0.00046 0.00076 0.00052
Cl28 0.00020 -0.00018 0.00068
Cl29 0.00304 0.00421 0.00026
Cl30 -0.00125 0.00027 -0.00063
Cl31 -0.00080 -0.00083 -0.00026
Cl32 -0.04559 -0.01729 -0.00107
Cl33 0.00048 -0.00077 -0.00003
Cl34 0.00008 -0.00124 -0.00286
Cl35 0.00067 -0.00047 -0.00154
Cl36 0.00010 0.00038 0.00068
Ca1 0.01444 0.00401 -0.00306
Ca2 0.00079 -0.00126 -0.00047
Ca3 -0.00003 0.00063 -0.00135
Ca4 0.00075 -0.00017 0.00095
Rb1 -0.00083 -0.00026 0.00017
Rb2 -0.00075 0.00106 0.00015
Rb3 0.00187 0.00417 0.00153
Rb4 -0.00057 -0.00033 0.00113
Rb5 0.00158 -0.00082 -0.00007
Rb6 0.00023 -0.00143 -0.00165
Rb7 -0.00035 0.00023 -0.00010
Rb8 -0.00015 -0.00072 0.00141
Rb9 -0.00143 0.00024 -0.00058
Rb10 -0.00031 0.00517 -0.00269
Rb11 -0.00118 -0.00111 -0.00062
Rb12 0.00017 0.00039 -0.00045
Sr1 0.00058 -0.00036 -0.00036
Sr2 -0.00039 -0.00094 0.00051
Sr3 0.01728 0.00109 0.00560
Sr4 -0.00059 0.00121 0.00010
Cd1 0.00083 -0.00098 0.00055
Cd2 0.00014 -0.00128 -0.00048
Cd3 0.00016 0.00032 -0.00087
Cd4 0.00002 -0.00252 0.00009

Cl32 moved by -0.00647 -0.01353 0.00000
Cl1 0.00110 0.00032 0.00048
Cl2 0.00026 0.00036 0.00030
Cl3 0.00006 -0.00053 -0.00028
Cl4 -0.00028 -0.00114 -0.00008
Cl5 -0.00099 -0.00044 0.00030
Cl6 -0.00033 -0.00109 0.00040
Cl7 0.00036 0.00089 -0.00011
Cl8 -0.00044 0.00011 -0.00029
Cl9 0.00051 -0.00064 0.00038
Cl10 -0.00073 0.00082 -0.00028
Cl11 0.00143 -0.00007 -0.00115
Cl12 0.00069 0.00060 0.00067
Cl13 -0.00029 0.00009 0.00046
Cl14 -0.00403 0.00003 -0.00012
Cl15 0.00018 0.00028 0.00037
Cl16 0.00004 0.00084 -0.00174
Cl17 -0.00131 -0.00050 -0.00253
Cl18 0.00048 0.00027 -0.00024
Cl19 -0.00277 -0.00650 0.00049
Cl20 0.00018 -0.00034 0.00021
Cl21 0.00054 0.00161 0.00007
Cl22 0.00075 0.00057 -0.00019
Cl23 0.00026 -0.00082 -0.00120
Cl24 -0.00021 -0.00019 -0.00039
Cl25 -0.00055 0.00003 0.00080
Cl26 0.00093 -0.00020 0.00107
Cl27 -0.00030 -0.00106 0.00036
Cl28 0.00021 0.00004 0.00072
Cl29 -0.00244 -0.00341 -0.00124
Cl30 -0.00173 -0.00024 0.00007
Cl31 0.00039 0.00086 -0.00018
Cl32 0.04556 0.01616 0.00097
Cl33 0.00050 -0.00064 0.00036
Cl34 -0.00049 0.00090 0.00138
Cl35 -0.00265 0.00108 0.00175
Cl36 -0.00053 0.00054 0.00067
Ca1 -0.01702 -0.00226 0.00505
Ca2 0.00009 0.00077 -0.00019
Ca3 -0.00059 -0.00031 0.00081
Ca4 0.00039 -0.00095 -0.00101
Rb1 -0.00088 -0.00031 0.00032
Rb2 -0.00001 0.00109 -0.00060
Rb3 -0.00078 -0.00609 -0.00374
Rb4 0.00046 -0.00021 0.00046
Rb5 0.00063 0.00066 0.00304
Rb6 0.00025 -0.00139 -0.00165
Rb7 -0.00030 0.00025 -0.00003
Rb8 -0.00123 0.00063 -0.00148
Rb9 -0.00018 0.00045 -0.00001
Rb10 -0.00206 -0.00287 0.00139
Rb11 -0.00059 -0.00105 0.00007
Rb12 0.00015 0.00036 -0.00057
Sr1 -0.00021 0.00006 -0.00055
Sr2 -0.00050 -0.00089 0.00053
Sr3 -0.01464 -0.00343 -0.00387
Sr4 -0.00026 0.00098 -0.00111
Cd1 0.00095 -0.00049 0.00052
Cd2 0.00054 -0.00143 0.00090
Cd3 0.00099 0.00165 -0.00082
Cd4 0.00041 0.00627 0.00023

Cl32 moved by 0.00473 0.00002 0.01423
Cl1 0.00052 -0.00197 -0.00040
Cl2 -0.00008 0.00041 0.00054
Cl3 0.00005 -0.00068 -0.00006
Cl4 -0.00027 -0.00044 -0.00019
Cl5 -0.00089 0.00083 -0.00044
Cl6 -0.00031 -0.00083 0.00069
Cl7 0.00031 0.00095 0.00058
Cl8 -0.00048 0.00111 0.00038
Cl9 0.00035 -0.00043 -0.00017
Cl10 -0.00060 0.00146 0.00026
Cl11 -0.00057 -0.00042 -0.00198
Cl12 0.00067 -0.00005 0.00099
Cl13 0.00032 -0.00003 0.00095
Cl14 0.00484 -0.00020 -0.00023
Cl15 0.00028 0.00018 0.00175
Cl16 0.00137 0.00037 0.00341
Cl17 0.00589 -0.00137 0.00170
Cl18 0.00008 0.00021 0.00045
Cl19 0.00072 -0.00138 -0.00171
Cl20 0.00062 0.00038 0.00101
Cl21 0.00060 0.00102 0.00060
Cl22 0.00072 0.00059 -0.00024
Cl23 0.00053 0.00015 -0.00150
Cl24 -0.00018 -0.00015 -0.00015
Cl25 -0.00053 0.00014 0.00153
Cl26 0.00096 -0.00006 0.00117
Cl27 -0.00003 -0.00013 -0.00031
Cl28 0.00015 0.00015 0.00108
Cl29 0.00107 0.00260 -0.00117
Cl30 -0.00172 -0.00023 -0.00007
Cl31 -0.00055 0.00006 0.00417
Cl32 -0.03368 -0.00182 -0.02451
Cl33 0.00029 -0.00068 0.00125
Cl34 -0.00304 -0.00020 0.00232
Cl35 -0.00165 0.00030 -0.00148
Cl36 0.00004 0.00045 0.00111
Ca1 -0.00214 0.00084 0.00534
Ca2 0.00053 0.00093 0.00056
Ca3 -0.00130 0.00018 -0.00248
Ca4 0.00194 -0.00054 -0.00062
Rb1 -0.00083 -0.00042 -0.00038
Rb2 -0.00058 0.00143 -0.00025
Rb3 0.00143 0.00190 0.00204
Rb4 -0.00047 0.00003 0.00132
Rb5 0.00139 -0.00166 0.00061
Rb6 0.00024 -0.00143 -0.00219
Rb7 -0.00034 0.00025 -0.00064
Rb8 -0.00035 0.00149 -0.00088
Rb9 -0.00127 0.00000 0.00021
Rb10 -0.00072 -0.00093 0.00213
Rb11 -0.00108 -0.00145 -0.00031
Rb12 0.00016 0.00050 -0.00114
Sr1 0.00025 0.00001 -0.00085
Sr2 -0.00046 -0.00084 -0.00008
Sr3 0.02655 -0.00092 0.01084
Sr4 -0.00014 0.00109 -0.00217
Cd1 0.00087 -0.00082 0.00002
Cd2 -0.00010 -0.00139 -0.00232
Cd3 0.00046 0.00084 -0.00114
Cd4 0.00016 0.00067 0.00106

Cl32 moved by -0.00473 -0.00002 -0.01423
Cl1 -0.00129 0.00226 0.00077
Cl2 0.00035 0.00002 0.00011
Cl3 0.00017 -0.00014 -0.00074
Cl4 -0.00018 -0.00063 -0.00003
Cl5 -0.00101 0.00040 0.00060
Cl6 -0.00031 -0.00102 0.00023
Cl7 0.00038 0.00093 -0.00075
Cl8 -0.00046 0.00039 -0.00020
Cl9 -0.00004 0.00019 0.00095
Cl10 -0.00076 0.00049 -0.00059
Cl11 -0.00089 0.00093 0.00055
Cl12 0.00027 0.00086 0.00017
Cl13 -0.00022 0.00000 0.00002
Cl14 -0.00274 -0.00020 -0.00038
Cl15 0.00005 0.00025 -0.00074
Cl16 -0.00113 0.00020 -0.00356
Cl17 -0.00364 -0.00167 -0.00203
Cl18 0.00038 0.00021 -0.00083
Cl19 0.00061 -0.00224 0.00055
Cl20 0.00015 -0.00068 0.00017
Cl21 0.00045 0.00183 -0.00037
Cl22 0.00060 0.00100 -0.00008
Cl23 0.00044 0.00007 -0.00085
Cl24 -0.00026 -0.00012 -0.00067
Cl25 -0.00051 0.00010 0.00019
Cl26 0.00097 0.00005 0.00078
Cl27 0.00019 -0.00016 0.00121
Cl28 0.00026 -0.00029 0.00032
Cl29 -0.00053 -0.00185 0.00016
Cl30 -0.00125 0.00027 -0.00047
Cl31 0.00015 -0.00004 -0.00478
Cl32 0.03246 0.00066 0.02448
Cl33 0.00070 -0.00073 -0.00092
Cl34 0.00256 -0.00015 -0.00373
Cl35 -0.00034 0.00032 0.00170
Cl36 -0.00046 0.00046 0.00024
Ca1 0.00013 0.00073 -0.00355
Ca2 0.00035 -0.00142 -0.00121
Ca3 0.00070 0.00014 0.00195
Ca4 -0.00081 -0.00058 0.00055
Rb1 -0.00087 -0.00014 0.00087
Rb2 -0.00018 0.00073 -0.00019
Rb3 -0.00031 -0.00366 -0.00408
Rb4 0.00037 -0.00058 0.00026
Rb5 0.00082 0.00148 0.00237
Rb6 0.00024 -0.00139 -0.00111
Rb7 -0.00031 0.00022 0.00051
Rb8 -0.00103 -0.00157 0.00082
Rb9 -0.00034 0.00069 -0.00080
Rb10 -0.00164 0.00309 -0.00328
Rb11 -0.00068 -0.00071 -0.00024
Rb12 0.00016 0.00025 0.00012
Sr1 0.00013 -0.00030 -0.00007
Sr2 -0.00043 -0.00098 0.00112
Sr3 -0.02334 -0.00124 -0.00921
Sr4 -0.00071 0.00111 0.00115
Cd1 0.00092 -0.00065 0.00107
Cd2 0.00078 -0.00133 0.00272
Cd3 0.00070 0.00113 -0.00056
Cd4 0.00028 0.00307 -0.00074

Cl33 moved by 0.01500 0.00000 0.00000
Cl1 -0.00039 0.00010 0.00023
Cl2 -0.00062 -0.00120 0.00119
Cl3 -0.00039 -0.00107 -0.00063
Cl4 -0.00021 -0.00060 -0.00004
Cl5 -0.00096 0.00064 0.00008
Cl6 -0.00034 -0.00087 0.00052
Cl7 0.00031 0.00109 -0.00009
Cl8 -0.00046 0.00085 0.00002
Cl9 0.00017 -0.00020 0.00038
Cl10 -0.00024 0.00097 0.00005
Cl11 -0.00074 0.00031 -0.00073
Cl12 0.00100 0.00034 0.00037
Cl13 0.00486 -0.00016 0.00304
Cl14 0.00100 -0.00020 -0.00012
Cl15 0.00426 0.00026 0.00077
Cl16 0.00039 0.00029 -0.00030
Cl17 0.00153 -0.00153 -0.00012
Cl18 0.00398 0.00026 -0.00178
Cl19 0.00066 -0.00188 -0.00059
Cl20 0.00084 -0.00012 0.00041
Cl21 0.00100 0.00144 0.00031
Cl22 0.00064 0.00084 -0.00012
Cl23 0.00049 0.00013 -0.00115
Cl24 -0.00021 -0.00050 -0.00019
Cl25 -0.00034 0.00060 0.00078
Cl26 0.00088 -0.00032 0.00074
Cl27 0.00007 -0.00010 0.00043
Cl28 -0.00056 0.00081 0.00015
Cl29 0.00026 0.00044 -0.00046
Cl30 -0.00213 0.00109 0.00023
Cl31 0.00087 0.00012 -0.00361
Cl32 -0.00007 -0.00060 -0.00036
Cl33 -0.02234 0.00082 -0.00091
Cl34 0.00005 -0.00015 -0.00170
Cl35 -0.00080 0.00031 0.00124
Cl36 0.00018 0.00049 0.00289
Ca1 -0.00104 0.00080 0.00116
Ca2 0.00044 -0.00024 -0.00035
Ca3 -0.00325 0.00016 0.00055
Ca4 0.00662 -0.00058 0.01164
Rb1 0.00175 0.00202 0.00030
Rb2 -0.00029 0.00093 -0.00039
Rb3 0.00060 -0.00101 -0.00080
Rb4 -0.00016 -0.00046 0.00066
Rb5 0.00101 -0.00023 0.00155
Rb6 -0.00109 -0.00305 -0.00154
Rb7 -0.00157 0.00164 -0.00001
Rb8 -0.00077 0.00011 0.00001
Rb9 -0.00093 0.00054 -0.00042
Rb10 -0.00108 0.00122 -0.00038
Rb11 -0.00079 -0.00092 -0.00045
Rb12 0.00346 -0.00265 -0.00037
Sr1 0.00014 0.00037 -0.00021
Sr2 -0.00040 -0.00130 0.00030
Sr3 0.00125 -0.00109 0.00052
Sr4 0.00418 0.00048 -0.01185
Cd1 0.00079 -0.00035 0.00034
Cd2 -0.00238 -0.00137 -0.00073
Cd3 0.00064 0.00049 -0.00059
Cd4 0.00021 0.00187 0.00013

Cl33 moved by -0.01500 0.00000 0.00000
Cl1 -0.00038 0.00020 0.00014
Cl2 0.00088 0.00165 -0.00055
Cl3 0.00060 0.00027 -0.00017
Cl4 -0.00024 -0.00047 -0.00018
Cl5 -0.00094 0.00058 0.00008
Cl6 -0.00028 -0.00098 0.00041
Cl7 0.00038 0.00079 -0.00008
Cl8 -0.00048 0.00065 0.00016
Cl9 0.00014 -0.00003 0.00040
Cl10 -0.00112 0.00098 -0.00038
Cl11 -0.00074 0.00023 -0.00070
Cl12 -0.00006 0.00047 0.00080
Cl13 -0.00469 0.00013 -0.00199
Cl14 0.00105 -0.00020 -0.00048
Cl15 -0.00406 0.00017 0.00024
Cl16 -0.00018 0.00028 0.00008
Cl17 0.00082 -0.00151 -0.00018
Cl18 -0.00347 0.00016 0.00137
Cl19 0.00065 -0.00176 -0.00056
Cl20 -0.00006 -0.00019 0.00076
Cl21 0.00005 0.00142 -0.00008
Cl22 0.00068 0.00075 -0.00020
Cl23 0.00048 0.00009 -0.00119
Cl24 -0.00023 0.00024 -0.00063
Cl25 -0.00070 -0.00037 0.00095
Cl26 0.00105 0.00031 0.00120
Cl27 0.00009 -0.00020 0.00045
Cl28 0.00096 -0.00097 0.00127
Cl29 0.00028 0.00030 -0.00054
Cl30 -0.00085 -0.00107 -0.00079
Cl31 -0.00128 -0.00010 0.00319
Cl32 -0.00005 -0.00060 0.00007
Cl33 0.02380 -0.00225 0.00117
Cl34 -0.00049 -0.00020 0.00027
Cl35 -0.00119 0.00032 -0.00105
Cl36 -0.00061 0.00042 -0.00157
Ca1 -0.00118 0.00078 0.00071
Ca2 0.00043 -0.00025 -0.00030
Ca3 0.00264 0.00015 -0.00110
Ca4 -0.00562 -0.00054 -0.01166
Rb1 -0.00353 -0.00274 0.00018
Rb2 -0.00048 0.00123 -0.00005
Rb3 0.00052 -0.00059 -0.00116
Rb4 0.00006 -0.00008 0.00092
Rb5 0.00120 0.00006 0.00142
Rb6 0.00158 0.00021 -0.00175
Rb7 0.00093 -0.00115 -0.00012
Rb8 -0.00061 -0.00019 -0.00008
Rb9 -0.00068 0.00015 -0.00017
Rb10 -0.00130 0.00082 -0.00072
Rb11 -0.00097 -0.00124 -0.00010
Rb12 -0.00324 0.00359 -0.00066
Sr1 0.00024 -0.00067 -0.00072
Sr2 -0.00049 -0.00051 0.00074
Sr3 0.00106 -0.00108 0.00109
Sr4 -0.00516 0.00172 0.01083
Cd1 0.00099 -0.00113 0.00075
Cd2 0.00305 -0.00135 0.00116
Cd3 0.00051 0.00149 -0.00112
Cd4 0.00022 0.00188 0.00020

Cl33 moved by 0.00647 0.01353 0.00000
Cl1 -0.00038 0.00015 0.00018
Cl2 -0.00128 0.00252 -0.00295
Cl3 -0.00052 0.00080 0.00129
Cl4 -0.00027 -0.00034 0.00014
Cl5 -0.00094 0.00068 0.00009
Cl6 0.00012 -0.00052 0.00054
Cl7 0.00018 0.00182 -0.00002
Cl8 0.00004 0.00123 0.00001
Cl9 0.00011 0.00010 0.00017
Cl10 -0.00068 0.00095 -0.00027
Cl11 -0.00073 0.00027 -0.00075
Cl12 0.00052 0.00050 0.00068
Cl13 0.00220 -0.00101 0.00157
Cl14 0.00103 -0.00026 -0.00020
Cl15 0.00199 -0.00051 0.00057
Cl16 0.00023 0.00021 -0.00014
Cl17 0.00133 -0.00160 -0.00011
Cl18 0.00163 -0.00045 -0.00086
Cl19 0.00066 -0.00180 -0.00053
Cl20 0.00075 -0.00002 0.00032
Cl21 0.00091 0.00156 0.00038
Cl22 0.00062 0.00105 -0.00037
Cl23 0.00048 0.00018 -0.00115
Cl24 -0.00069 0.00037 -0.00057
Cl25 -0.00002 0.00128 0.00076
Cl26 0.00054 0.00054 0.00104
Cl27 0.00004 0.00014 0.00075
Cl28 0.00059 0.00232 -0.00268
Cl29 0.00027 0.00041 -0.00042
Cl30 -0.00110 0.00280 0.00267
Cl31 0.00026 -0.00103 -0.00176
Cl32 -0.00008 -0.00066 -0.00021
Cl33 -0.00778 -0.01725 0.00010
Cl34 -0.00019 -0.00027 -0.00077
Cl35 -0.00089 0.00012 0.00069
Cl36 0.00014 -0.00029 0.00174
Ca1 -0.00110 0.00088 0.00094
Ca2 0.00038 -0.00034 -0.00012
Ca3 -0.00160 0.00056 0.00011
Ca4 0.00302 0.00266 0.00453
Rb1 0.00221 0.00474 0.00034
Rb2 -0.00051 0.00100 -0.00054
Rb3 0.00040 -0.00090 -0.00072
Rb4 -0.00031 -0.00034 0.00051
Rb5 0.00088 -0.00013 0.00169
Rb6 -0.00192 -0.00282 -0.00153
Rb7 0.00052 0.00018 -0.00002
Rb8 -0.00054 -0.00003 -0.00018
Rb9 -0.00060 0.00042 -0.00013
Rb10 -0.00090 0.00112 -0.00076
Rb11 -0.00063 -0.00097 -0.00012
Rb12 -0.00137 0.00393 -0.00053
Sr1 0.00040 -0.00168 -0.00027
Sr2 -0.00067 -0.00265 0.00046
Sr3 0.00120 -0.00097 0.00063
Sr4 0.00119 0.00336 -0.00363
Cd1 0.00112 -0.00189 0.00037
Cd2 -0.00084 -0.00101 -0.00017
Cd3 0.00040 -0.00082 -0.00071
Cd4 0.00016 0.00178 -0.00011

Cl33 moved by -0.00647 -0.01353 0.00000
Cl1 -0.00039 0.00015 0.00020
Cl2 0.00158 -0.00211 0.00365
Cl3 0.00075 -0.00162 -0.00211
Cl4 -0.00018 -0.00073 -0.00036
Cl5 -0.00096 0.00055 0.00007
Cl6 -0.00074 -0.00132 0.00038
Cl7 0.00051 0.00006 -0.00016
Cl8 -0.00099 0.00027 0.00017
Cl9 0.00020 -0.00034 0.00061
Cl10 -0.00068 0.00098 -0.00005
Cl11 -0.00075 0.00026 -0.00068
Cl12 0.00042 0.00030 0.00048
Cl13 -0.00211 0.00098 -0.00059
Cl14 0.00102 -0.00013 -0.00040
Cl15 -0.00168 0.00095 0.00044
Cl16 -0.00002 0.00036 -0.00007
Cl17 0.00102 -0.00143 -0.00019
Cl18 -0.00118 0.00087 0.00048
Cl19 0.00065 -0.00185 -0.00063
Cl20 0.00003 -0.00028 0.00086
Cl21 0.00014 0.00130 -0.00015
Cl22 0.00070 0.00054 0.00005
Cl23 0.00048 0.00005 -0.00120
Cl24 0.00025 -0.00063 -0.00025
Cl25 -0.00103 -0.00106 0.00097
Cl26 0.00139 -0.00056 0.00091
Cl27 0.00012 -0.00044 0.00014
Cl28 -0.00018 -0.00242 0.00402
Cl29 0.00027 0.00033 -0.00058
Cl30 -0.00187 -0.00274 -0.00316
Cl31 -0.00065 0.00107 0.00129
Cl32 -0.00004 -0.00054 -0.00008
Cl33 0.00934 0.01629 0.00020
Cl34 -0.00026 -0.00008 -0.00065
Cl35 -0.00110 0.00050 -0.00050
Cl36 -0.00056 0.00121 -0.00039
Ca1 -0.00112 0.00069 0.00093
Ca2 0.00050 -0.00015 -0.00053
Ca3 0.00099 -0.00024 -0.00065
Ca4 -0.00196 -0.00383 -0.00477
Rb1 -0.00425 -0.00578 0.00014
Rb2 -0.00026 0.00116 0.00010
Rb3 0.00072 -0.00070 -0.00125
Rb4 0.00021 -0.00020 0.00107
Rb5 0.00132 -0.00004 0.00128
Rb6 0.00239 0.00000 -0.00176
Rb7 -0.00116 0.00029 -0.00011
Rb8 -0.00084 -0.00006 0.00011
Rb9 -0.00101 0.00027 -0.00046
Rb10 -0.00147 0.00092 -0.00034
Rb11 -0.00112 -0.00119 -0.00043
Rb12 0.00159 -0.00310 -0.00049
Sr1 -0.00003 0.00139 -0.00066
Sr2 -0.00022 0.00083 0.00059
Sr3 0.00111 -0.00120 0.00098
Sr4 -0.00211 -0.00119 0.00282
Cd1 0.00067 0.00042 0.00072
Cd2 0.00152 -0.00171 0.00058
Cd3 0.00076 0.00278 -0.00100
Cd4 0.00027 0.00197 0.00043

Cl33 moved by 0.00473 0.00002 0.01423
Cl1 -0.00042 -0.00005 0.00097
Cl2 0.00095 -0.00576 0.00239
Cl3 -0.00039 0.00330 0.00039
Cl4 -0.00021 -0.00037 0.00108
Cl5 -0.00097 0.00061 0.00066
Cl6 -0.00031 -0.00088 0.00043
Cl7 0.00038 0.00101 -0.00189
Cl8 -0.00037 0.00089 -0.00003
Cl9 0.00009 -0.00036 0.00122
Cl10 -0.00046 0.00019 -0.00035
Cl11 -0.00071 0.00008 0.00007
Cl12 0.00056 0.00075 0.00011
Cl13 0.00604 -0.00019 0.00120
Cl14 0.00140 -0.00019 0.00086
Cl15 0.00166 0.00028 -0.00237
Cl16 0.00028 0.00028 0.00141
Cl17 0.00128 -0.00152 0.00116
Cl18 -0.00245 0.00012 -0.00094
Cl19 0.00067 -0.00161 0.00022
Cl20 0.00047 -0.00074 0.00016
Cl21 0.00077 0.00193 -0.00017
Cl22 0.00061 0.00058 0.00071
Cl23 0.00045 0.00013 -0.00059
Cl24 -0.00031 -0.00020 -0.00082
Cl25 -0.00036 0.00038 -0.00099
Cl26 0.00082 -0.00007 0.00036
Cl27 0.00007 0.00013 0.00160
Cl28 -0.00075 -0.00439 0.00227
Cl29 0.00026 0.00061 0.00030
Cl30 -0.00102 0.00547 0.00153
Cl31 -0.00508 -0.00026 0.00307
Cl32 -0.00049 -0.00060 0.00102
Cl33 -0.00859 0.00025 -0.09934
Cl34 -0.00118 -0.00030 0.00498
Cl35 0.00027 0.00026 0.00628
Cl36 0.00396 0.00039 0.00393
Ca1 -0.00140 0.00075 -0.00211
Ca2 0.00053 -0.00006 -0.00180
Ca3 -0.00049 0.00023 0.00141
Ca4 0.01152 -0.00053 0.04102
Rb1 -0.00008 0.00029 0.00261
Rb2 -0.00066 0.00052 -0.00131
Rb3 0.00092 -0.00028 -0.00192
Rb4 -0.00056 -0.00078 -0.00008
Rb5 0.00150 0.00030 0.00070
Rb6 -0.00019 -0.00193 0.00044
Rb7 -0.00069 0.00062 0.00201
Rb8 -0.00031 -0.00044 -0.00075
Rb9 -0.00132 0.00086 -0.00111
Rb10 -0.00077 0.00047 -0.00151
Rb11 -0.00121 -0.00050 -0.00128
Rb12 0.00134 -0.00066 0.00198
Sr1 0.00030 0.00158 0.00055
Sr2 -0.00037 0.00042 0.00131
Sr3 0.00146 -0.00108 -0.00239
Sr4 -0.00691 0.00282 0.03076
Cd1 0.00086 -0.00204 0.00111
Cd2 -0.00117 -0.00126 0.00092
Cd3 0.00062 -0.00105 0.00003
Cd4 0.00016 0.00166 -0.00147

Cl33 moved by -0.00473 -0.00002 -0.01423
Cl1 -0.00035 0.00035 -0.00059
Cl2 -0.00067 0.00612 -0.00173
Cl3 0.00061 -0.00412 -0.00117
Cl4 -0.00023 -0.00070 -0.00129
Cl5 -0.00093 0.00061 -0.00050
Cl6 -0.00031 -0.00097 0.00050
Cl7 0.00030 0.00087 0.00171
Cl8 -0.00057 0.00061 0.00020
Cl9 0.00022 0.00012 -0.00044
Cl10 -0.00090 0.00174 0.00004
Cl11 -0.00077 0.00047 -0.00150
Cl12 0.00038 0.00005 0.00105
Cl13 -0.00587 0.00017 -0.00022
Cl14 0.00065 -0.00020 -0.00146
Cl15 -0.00131 0.00015 0.00339
Cl16 -0.00007 0.00028 -0.00161
Cl17 0.00107 -0.00151 -0.00147
Cl18 0.00290 0.00030 0.00059
Cl19 0.00065 -0.00205 -0.00138
Cl20 0.00031 0.00044 0.00101
Cl21 0.00028 0.00093 0.00041
Cl22 0.00071 0.00102 -0.00102
Cl23 0.00052 0.00010 -0.00176
Cl24 -0.00013 -0.00006 0.00001
Cl25 -0.00067 -0.00014 0.00270
Cl26 0.00110 0.00005 0.00157
Cl27 0.00009 -0.00043 -0.00072
Cl28 0.00117 0.00428 -0.00086
Cl29 0.00028 0.00014 -0.00130
Cl30 -0.00195 -0.00538 -0.00207
Cl31 0.00461 0.00028 -0.00351
Cl32 0.00038 -0.00060 -0.00131
Cl33 0.00798 -0.00154 0.09835
Cl34 0.00075 -0.00004 -0.00649
Cl35 -0.00223 0.00036 -0.00597
Cl36 -0.00445 0.00052 -0.00265
Ca1 -0.00082 0.00083 0.00399
Ca2 0.00034 -0.00044 0.00114
Ca3 -0.00013 0.00008 -0.00191
Ca4 -0.00954 -0.00059 -0.03789
Rb1 -0.00163 -0.00088 -0.00211
Rb2 -0.00011 0.00165 0.00086
Rb3 0.00021 -0.00130 -0.00004
Rb4 0.00046 0.00023 0.00166
Rb5 0.00070 -0.00048 0.00226
Rb6 0.00069 -0.00088 -0.00373
Rb7 0.00006 -0.00015 -0.00213
Rb8 -0.00107 0.00036 0.00068
Rb9 -0.00030 -0.00016 0.00052
Rb10 -0.00160 0.00156 0.00041
Rb11 -0.00055 -0.00167 0.00073
Rb12 -0.00102 0.00144 -0.00298
Sr1 0.00007 -0.00186 -0.00146
Sr2 -0.00052 -0.00225 -0.00029
Sr3 0.00086 -0.00108 0.00397
Sr4 0.00677 -0.00076 -0.03375
Cd1 0.00092 0.00057 -0.00004
Cd2 0.00187 -0.00146 -0.00054
Cd3 0.00053 0.00300 -0.00171
Cd4 0.00027 0.00209 0.00179

Cl34 moved by 0.01500 0.00000 0.00000
Cl1 0.00009 0.00008 -0.00001
Cl2 0.00013 0.00027 0.00031
Cl3 -0.00044 0.00051 -0.00081
Cl4 -0.00029 -0.00063 -0.00015
Cl5 -0.00101 0.00054 0.00000
Cl6 -0.00030 -0.00053 0.00067
Cl7 0.00036 0.00103 -0.00004
Cl8 -0.00047 0.00072 0.00009
Cl9 0.00014 -0.00018 0.00038
Cl10 -0.00029 0.00109 0.00006
Cl11 -0.00140 -0.00087 -0.00014
Cl12 0.00046 0.00035 0.00063
Cl13 0.00004 -0.00001 0.00065
Cl14 0.00653 -0.00029 0.00276
Cl15 0.00040 0.00022 0.00041
Cl16 0.00624 0.00044 0.00069
Cl17 0.00128 -0.00146 0.00110
Cl18 0.00027 0.00021 0.00166
Cl19 0.00001 -0.00049 0.00008
Cl20 0.00038 -0.00008 0.00063
Cl21 0.00094 0.00133 0.00035
Cl22 0.00085 0.00033 -0.00022
Cl23 0.00052 0.00045 -0.00138
Cl24 -0.00028 -0.00018 -0.00034
Cl25 -0.00053 0.00008 0.00092
Cl26 0.00097 -0.00002 0.00099
Cl27 0.00009 -0.00006 0.00046
Cl28 -0.00035 -0.00088 0.00027
Cl29 0.00070 0.00044 -0.00071
Cl30 -0.00148 -0.00004 -0.00030
Cl31 -0.00022 0.00001 -0.00043
Cl32 0.00057 -0.00058 -0.00333
Cl33 0.00076 -0.00079 -0.00095
Cl34 -0.02563 -0.00020 -0.00284
Cl35 -0.00068 0.00031 0.00011
Cl36 0.00277 0.00037 -0.00044
Ca1 0.00625 0.00078 0.01362
Ca2 0.00046 0.00023 -0.00005
Ca3 -0.00018 0.00016 -0.00060
Ca4 0.00063 -0.00056 0.00022
Rb1 -0.00096 -0.00042 0.00029
Rb2 -0.00159 -0.00050 -0.00012
Rb3 0.00072 -0.00061 -0.00083
Rb4 -0.00017 -0.00007 0.00065
Rb5 0.00358 0.00194 0.00157
Rb6 0.00034 -0.00156 -0.00181
Rb7 -0.00024 0.00037 -0.00025
Rb8 0.00183 -0.00245 0.00010
Rb9 -0.00092 0.00015 -0.00041
Rb10 -0.00110 0.00082 -0.00039
Rb11 -0.00209 0.00027 -0.00013
Rb12 0.00004 0.00052 -0.00045
Sr1 0.00018 -0.00015 -0.00050
Sr2 -0.00043 -0.00048 0.00029
Sr3 -0.00183 -0.00110 0.00182
Sr4 0.00476 0.00155 -0.01292
Cd1 0.00082 -0.00124 0.00035
Cd2 -0.00201 -0.00136 -0.00112
Cd3 0.00058 0.00099 -0.00088
Cd4 0.00017 0.00131 0.00040

Cl34 moved by -0.01500 0.00000 0.00000
Cl1 -0.00086 0.00022 0.00039
Cl2 0.00014 0.00016 0.00034
Cl3 0.00065 -0.00131 0.00000
Cl4 -0.00015 -0.00044 -0.00006
Cl5 -0.00089 0.00068 0.00016
Cl6 -0.00033 -0.00132 0.00026
Cl7 0.00032 0.00085 -0.00014
Cl8 -0.00047 0.00078 0.00009
Cl9 0.00017 -0.00006 0.00040
Cl10 -0.00107 0.00085 -0.00038
Cl11 -0.00008 0.00139 -0.00128
Cl12 0.00048 0.00046 0.00053
Cl13 0.00005 -0.00001 0.00032
Cl14 -0.00459 -0.00010 -0.00346
Cl15 -0.00007 0.00021 0.00061
Cl16 -0.00584 0.00014 -0.00088
Cl17 0.00107 -0.00158 -0.00139
Cl18 0.00019 0.00021 -0.00201
Cl19 0.00131 -0.00314 -0.00123
Cl20 0.00040 -0.00022 0.00054
Cl21 0.00011 0.00152 -0.00011
Cl22 0.00047 0.00126 -0.00010
Cl23 0.00044 -0.00023 -0.00097
Cl24 -0.00016 -0.00008 -0.00048
Cl25 -0.00051 0.00016 0.00080
Cl26 0.00096 0.00001 0.00095
Cl27 0.00007 -0.00024 0.00043
Cl28 0.00076 0.00073 0.00113
Cl29 -0.00016 0.00031 -0.00029
Cl30 -0.00149 0.00008 -0.00025
Cl31 -0.00019 0.00001 -0.00003
Cl32 -0.00069 -0.00061 0.00300
Cl33 0.00023 -0.00061 0.00127
Cl34 0.02470 -0.00015 0.00150
Cl35 -0.00131 0.00031 0.00010
Cl36 -0.00322 0.00054 0.00182
Ca1 -0.00834 0.00079 -0.01185
Ca2 0.00041 -0.00072 -0.00060
Ca3 -0.00043 0.00015 0.00006
Ca4 0.00051 -0.00056 -0.00027
Rb1 -0.00074 -0.00014 0.00019
Rb2 0.00082 0.00267 -0.00033
Rb3 0.00041 -0.00098 -0.00113
Rb4 0.00006 -0.00047 0.00094
Rb5 -0.00131 -0.00198 0.00141
Rb6 0.00014 -0.00127 -0.00148
Rb7 -0.00041 0.00010 0.00012
Rb8 -0.00315 0.00223 -0.00017
Rb9 -0.00069 0.00054 -0.00018
Rb10 -0.00127 0.00122 -0.00071
Rb11 0.00033 -0.00244 -0.00042
Rb12 0.00028 0.00023 -0.00056
Sr1 0.00019 -0.00014 -0.00043
Sr2 -0.00047 -0.00134 0.00075
Sr3 0.00415 -0.00107 -0.00019
Sr4 -0.00546 0.00064 0.01193
Cd1 0.00097 -0.00024 0.00073
Cd2 0.00270 -0.00136 0.00151
Cd3 0.00057 0.00098 -0.00082
Cd4 0.00027 0.00243 -0.00007

Cl34 moved by 0.00647 0.01353 0.00000
Cl1 -0.00037 0.00026 0.00031
Cl2 0.00013 0.00023 0.00028
Cl3 0.00050 0.00182 -0.00278
Cl4 -0.00007 0.00020 -0.00017
Cl5 -0.00152 0.00105 0.00015
Cl6 0.00016 -0.00004 0.00079
Cl7 0.00043 0.00125 -0.00031
Cl8 -0.00050 0.00080 0.00010
Cl9 0.00020 0.00015 0.00014
Cl10 -0.00035 0.00110 0.00010
Cl11 -0.00195 0.00214 -0.00345
Cl12 0.00046 0.00038 0.00055
Cl13 0.00004 -0.00007 0.00056
Cl14 0.00332 -0.00134 0.00100
Cl15 0.00027 0.00014 0.00046
Cl16 0.00280 -0.00056 0.00027
Cl17 0.00121 -0.00167 0.00033
Cl18 0.00024 -0.00048 0.00064
Cl19 0.00125 0.00165 0.00267
Cl20 0.00038 -0.00013 0.00064
Cl21 0.00054 0.00142 0.00005
Cl22 0.00027 0.00158 -0.00012
Cl23 0.00108 0.00099 -0.00148
Cl24 -0.00069 0.00024 -0.00049
Cl25 -0.00049 0.00029 0.00108
Cl26 0.00098 0.00004 0.00099
Cl27 0.00015 0.00018 0.00080
Cl28 -0.00066 0.00108 0.00286
Cl29 0.00064 0.00057 -0.00077
Cl30 -0.00149 0.00003 -0.00025
Cl31 -0.00020 -0.00005 -0.00033
Cl32 0.00024 -0.00168 -0.00154
Cl33 0.00063 -0.00085 -0.00045
Cl34 -0.01138 -0.01675 -0.00082
Cl35 -0.00086 0.00023 0.00009
Cl36 0.00109 -0.00015 0.00021
Ca1 0.00219 0.00406 0.00679
Ca2 0.00066 -0.00171 -0.00027
Ca3 -0.00026 0.00027 -0.00039
Ca4 0.00061 -0.00047 0.00009
Rb1 -0.00107 -0.00033 0.00043
Rb2 -0.00244 -0.00036 -0.00017
Rb3 0.00083 -0.00067 -0.00123
Rb4 0.00014 -0.00021 0.00095
Rb5 0.00425 0.00467 0.00156
Rb6 0.00009 -0.00148 -0.00195
Rb7 -0.00014 0.00033 0.00006
Rb8 -0.00163 0.00330 -0.00012
Rb9 -0.00107 0.00027 -0.00054
Rb10 -0.00138 0.00092 -0.00022
Rb11 -0.00001 -0.00120 -0.00027
Rb12 0.00030 0.00043 -0.00066
Sr1 0.00024 -0.00026 -0.00025
Sr2 -0.00020 -0.00212 0.00040
Sr3 -0.00014 -0.00061 0.00127
Sr4 0.00210 0.00385 -0.00681
Cd1 0.00057 -0.00242 0.00054
Cd2 -0.00071 -0.00105 -0.00042
Cd3 0.00065 0.00090 -0.00111
Cd4 -0.00005 -0.00010 0.00019

Cl34 moved by -0.00647 -0.01353 0.00000
Cl1 -0.00040 0.00005 0.00007
Cl2 0.00014 0.00020 0.00038
Cl3 -0.00029 -0.00265 0.00203
Cl4 -0.00038 -0.00127 -0.00005
Cl5 -0.00038 0.00017 0.00001
Cl6 -0.00078 -0.00179 0.00014
Cl7 0.00026 0.00063 0.00014
Cl8 -0.00044 0.00070 0.00008
Cl9 0.00011 -0.00039 0.00064
Cl10 -0.00100 0.00083 -0.00042
Cl11 0.00044 -0.00159 0.00199
Cl12 0.00048 0.00042 0.00061
Cl13 0.00006 0.00004 0.00042
Cl14 -0.00126 0.00096 -0.00161
Cl15 0.00006 0.00028 0.00055
Cl16 -0.00257 0.00111 -0.00048
Cl17 0.00114 -0.00136 -0.00060
Cl18 0.00021 0.00090 -0.00102
Cl19 0.00005 -0.00534 -0.00389
Cl20 0.00040 -0.00017 0.00053
Cl21 0.00051 0.00144 0.00018
Cl22 0.00105 0.00001 -0.00020
Cl23 -0.00011 -0.00076 -0.00088
Cl24 0.00026 -0.00050 -0.00032
Cl25 -0.00054 -0.00006 0.00065
Cl26 0.00096 -0.00005 0.00095
Cl27 0.00001 -0.00048 0.00008
Cl28 0.00106 -0.00121 -0.00143
Cl29 -0.00010 0.00017 -0.00023
Cl30 -0.00148 0.00000 -0.00029
Cl31 -0.00020 0.00007 -0.00014
Cl32 -0.00037 0.00047 0.00125
Cl33 0.00035 -0.00056 0.00076
Cl34 0.01036 0.01597 -0.00062
Cl35 -0.00112 0.00039 0.00013
Cl36 -0.00151 0.00107 0.00114
Ca1 -0.00432 -0.00241 -0.00476
Ca2 0.00021 0.00121 -0.00038
Ca3 -0.00035 0.00005 -0.00014
Ca4 0.00053 -0.00065 -0.00015
Rb1 -0.00063 -0.00025 0.00005
Rb2 0.00168 0.00251 -0.00028
Rb3 0.00029 -0.00093 -0.00073
Rb4 -0.00024 -0.00033 0.00064
Rb5 -0.00173 -0.00440 0.00142
Rb6 0.00038 -0.00135 -0.00135
Rb7 -0.00051 0.00014 -0.00019
Rb8 0.00035 -0.00348 0.00005
Rb9 -0.00054 0.00042 -0.00005
Rb10 -0.00099 0.00112 -0.00088
Rb11 -0.00175 -0.00095 -0.00028
Rb12 0.00003 0.00033 -0.00036
Sr1 0.00014 -0.00004 -0.00068
Sr2 -0.00069 0.00029 0.00063
Sr3 0.00245 -0.00156 0.00033
Sr4 -0.00286 -0.00158 0.00562
Cd1 0.00121 0.00095 0.00053
Cd2 0.00138 -0.00166 0.00083
Cd3 0.00051 0.00107 -0.00059
Cd4 0.00048 0.00386 0.00014

Cl34 moved by 0.00473 0.00002 0.01423
Cl1 -0.00030 0.00046 -0.00028
Cl2 0.00018 0.00001 0.00110
Cl3 -0.00066 -0.00453 0.00034
Cl4 -0.00027 -0.00052 -0.00229
Cl5 -0.00097 0.00063 -0.00011
Cl6 -0.00038 -0.00087 0.00002
Cl7 0.00032 0.00074 0.00095
Cl8 -0.00049 0.00078 0.00066
Cl9 0.00016 -0.00043 0.00124
Cl10 -0.00047 0.00177 -0.00042
Cl11 -0.00009 -0.00499 0.00107
Cl12 0.00046 0.00018 0.00141
Cl13 0.00050 -0.00004 0.00163
Cl14 0.00744 -0.00029 0.00043
Cl15 0.00032 0.00018 0.00207
Cl16 0.00237 0.00033 -0.00293
Cl17 0.00204 -0.00127 0.00587
Cl18 0.00409 0.00034 0.00284
Cl19 0.00126 0.00406 0.00107
Cl20 0.00039 0.00006 0.00142
Cl21 0.00075 0.00091 -0.00005
Cl22 0.00077 0.00059 -0.00176
Cl23 0.00057 0.00031 -0.00175
Cl24 -0.00018 -0.00021 -0.00047
Cl25 -0.00057 0.00029 0.00180
Cl26 0.00105 -0.00001 0.00156
Cl27 0.00009 0.00016 0.00162
Cl28 -0.00062 0.00359 0.00190
Cl29 0.00033 -0.00022 -0.00094
Cl30 -0.00149 0.00026 0.00050
Cl31 -0.00067 -0.00001 0.00095
Cl32 -0.00446 -0.00062 0.00340
Cl33 -0.00036 -0.00034 0.00589
Cl34 -0.00936 0.00072 -0.09665
Cl35 -0.00084 0.00030 0.00131
Cl36 -0.00279 0.00055 0.00001
Ca1 0.01049 0.00058 0.03814
Ca2 0.00044 0.00158 0.00064
Ca3 -0.00002 0.00023 -0.00347
Ca4 0.00028 -0.00058 -0.00303
Rb1 -0.00045 0.00010 -0.00051
Rb2 -0.00067 0.00060 0.00194
Rb3 0.00092 -0.00146 -0.00204
Rb4 -0.00058 0.00019 -0.00006
Rb5 0.00194 0.00049 0.00396
Rb6 -0.00007 -0.00199 -0.00267
Rb7 -0.00061 0.00080 -0.00114
Rb8 0.00008 -0.00071 0.00229
Rb9 -0.00129 -0.00011 -0.00104
Rb10 -0.00078 0.00158 -0.00149
Rb11 -0.00117 -0.00074 0.00164
Rb12 0.00058 -0.00001 -0.00128
Sr1 0.00010 0.00008 -0.00199
Sr2 -0.00047 -0.00210 0.00107
Sr3 0.00107 -0.00104 0.00253
Sr4 -0.00854 -0.00010 0.03227
Cd1 0.00082 0.00067 0.00138
Cd2 -0.00110 -0.00148 0.00065
Cd3 0.00061 0.00076 -0.00241
Cd4 0.00027 -0.00014 0.00117

Cl34 moved by -0.00473 -0.00002 -0.01423
Cl1 -0.00047 -0.00015 0.00067
Cl2 0.00009 0.00042 -0.00045
Cl3 0.00086 0.00370 -0.00116
Cl4 -0.00018 -0.00055 0.00208
Cl5 -0.00092 0.00059 0.00027
Cl6 -0.00025 -0.00098 0.00090
Cl7 0.00036 0.00114 -0.00114
Cl8 -0.00045 0.00072 -0.00049
Cl9 0.00015 0.00019 -0.00045
Cl10 -0.00089 0.00017 0.00009
Cl11 -0.00140 0.00559 -0.00251
Cl12 0.00048 0.00064 -0.00025
Cl13 -0.00041 0.00001 -0.00066
Cl14 -0.00547 -0.00010 -0.00103
Cl15 0.00001 0.00026 -0.00107
Cl16 -0.00219 0.00023 0.00269
Cl17 0.00029 -0.00177 -0.00627
Cl18 -0.00358 0.00008 -0.00315
Cl19 0.00005 -0.00777 -0.00222
Cl20 0.00039 -0.00037 -0.00025
Cl21 0.00031 0.00195 0.00027
Cl22 0.00054 0.00101 0.00145
Cl23 0.00040 -0.00009 -0.00059
Cl24 -0.00026 -0.00006 -0.00035
Cl25 -0.00046 -0.00006 -0.00009
Cl26 0.00088 0.00000 0.00038
Cl27 0.00007 -0.00046 -0.00073
Cl28 0.00102 -0.00371 -0.00051
Cl29 0.00021 0.00096 -0.00005
Cl30 -0.00148 -0.00022 -0.00105
Cl31 0.00026 0.00003 -0.00141
Cl32 0.00441 -0.00058 -0.00373
Cl33 0.00134 -0.00106 -0.00550
Cl34 0.01068 -0.00102 0.09657
Cl35 -0.00114 0.00033 -0.00109
Cl36 0.00237 0.00036 0.00131
Ca1 -0.01366 0.00100 -0.03941
Ca2 0.00044 -0.00209 -0.00131
Ca3 -0.00060 0.00008 0.00297
Ca4 0.00086 -0.00054 0.00296
Rb1 -0.00125 -0.00066 0.00100
Rb2 -0.00011 0.00154 -0.00240
Rb3 0.00020 -0.00013 0.00007
Rb4 0.00048 -0.00074 0.00165
Rb5 0.00028 -0.00063 -0.00100
Rb6 0.00054 -0.00084 -0.00062
Rb7 -0.00004 -0.00032 0.00102
Rb8 -0.00146 0.00060 -0.00238
Rb9 -0.00032 0.00081 0.00044
Rb10 -0.00160 0.00046 0.00039
Rb11 -0.00061 -0.00141 -0.00220
Rb12 -0.00026 0.00076 0.00027
Sr1 0.00027 -0.00037 0.00108
Sr2 -0.00043 0.00028 -0.00002
Sr3 0.00125 -0.00113 -0.00096
Sr4 0.00696 0.00224 -0.03140
Cd1 0.00096 -0.00214 -0.00029
Cd2 0.00176 -0.00124 -0.00021
Cd3 0.00054 0.00121 0.00071
Cd4 0.00016 0.00390 -0.00087

Cl35 moved by 0.01500 0.00000 0.00000
Cl1 -0.00098 0.00086 -0.00012
Cl2 -0.00057 0.00129 0.00090
Cl3 0.00010 -0.00034 -0.00035
Cl4 -0.00024 -0.00059 -0.00006
Cl5 -0.00104 0.00091 0.00028
Cl6 -0.00031 -0.00095 0.00048
Cl7 0.00036 0.00101 -0.00012
Cl8 -0.00057 0.00107 -0.00015
Cl9 0.00010 -0.00027 0.00037
Cl10 -0.00069 0.00088 -0.00018
Cl11 -0.00026 0.00036 -0.00048
Cl12 0.00095 0.00051 0.00035
Cl13 0.00077 -0.00002 -0.00257
Cl14 0.00135 -0.00020 0.00172
Cl15 0.00047 0.00021 0.00051
Cl16 0.00029 0.00026 -0.00126
Cl17 0.00644 -0.00174 -0.00028
Cl18 0.00029 0.00021 -0.00039
Cl19 0.00104 -0.00193 -0.00039
Cl20 0.00080 -0.00025 0.00038
Cl21 0.00052 0.00150 0.00009
Cl22 0.00067 0.00087 -0.00009
Cl23 0.00051 0.00002 -0.00110
Cl24 -0.00022 -0.00015 -0.00041
Cl25 -0.00054 0.00004 0.00087
Cl26 0.00101 -0.00011 0.00091
Cl27 0.00029 -0.00062 0.00039
Cl28 0.00019 -0.00013 0.00075
Cl29 -0.00030 -0.00051 -0.00088
Cl30 -0.00221 -0.00143 0.00041
Cl31 0.00382 0.00013 0.00176
Cl32 0.00362 -0.00053 -0.00204
Cl33 0.00069 -0.00068 0.00143
Cl34 0.00010 -0.00018 -0.00067
Cl35 -0.02537 0.00029 0.00004
Cl36 -0.00028 0.00046 0.00084
Ca1 -0.00373 0.00079 -0.00014
Ca2 0.00037 -0.00066 -0.00055
Ca3 -0.00301 0.00017 0.00083
Ca4 0.00714 -0.00086 0.01241
Rb1 -0.00098 -0.00049 0.00012
Rb2 -0.00031 0.00124 -0.00041
Rb3 -0.00064 -0.00186 -0.00094
Rb4 0.00302 0.00272 0.00092
Rb5 0.00100 0.00008 0.00156
Rb6 0.00035 -0.00160 -0.00148
Rb7 -0.00023 0.00043 0.00011
Rb8 -0.00079 -0.00021 0.00003
Rb9 0.00180 -0.00218 -0.00022
Rb10 -0.00244 0.00263 -0.00051
Rb11 -0.00077 -0.00123 -0.00045
Rb12 0.00003 0.00056 -0.00062
Sr1 0.00012 -0.00062 -0.00020
Sr2 -0.00045 -0.00091 0.00048
Sr3 0.00680 -0.00113 -0.01138
Sr4 -0.00033 0.00108 -0.00084
Cd1 0.00089 -0.00073 0.00051
Cd2 0.00045 -0.00135 0.00049
Cd3 0.00064 0.00161 -0.00059
Cd4 0.00027 0.00235 -0.00005

Cl35 moved by -0.01500 0.00000 0.00000
Cl1 0.00021 -0.00055 0.00049
Cl2 0.00085 -0.00084 -0.00023
Cl3 0.00011 -0.00047 -0.00045
Cl4 -0.00021 -0.00048 -0.00016
Cl5 -0.00086 0.00031 -0.00012
Cl6 -0.00031 -0.00090 0.00044
Cl7 0.00033 0.00087 -0.00005
Cl8 -0.00037 0.00043 0.00033
Cl9 0.00020 0.00003 0.00042
Cl10 -0.00067 0.00106 -0.00014
Cl11 -0.00122 0.00018 -0.00095
Cl12 -0.00001 0.00031 0.00082
Cl13 -0.00067 -0.00001 0.00352
Cl14 0.00070 -0.00020 -0.00229
Cl15 -0.00014 0.00022 0.00049
Cl16 -0.00008 0.00030 0.00103
Cl17 -0.00392 -0.00130 -0.00003
Cl18 0.00018 0.00021 0.00001
Cl19 0.00027 -0.00172 -0.00076
Cl20 -0.00003 -0.00006 0.00079
Cl21 0.00053 0.00136 0.00014
Cl22 0.00064 0.00073 -0.00023
Cl23 0.00046 0.00020 -0.00124
Cl24 -0.00021 -0.00011 -0.00041
Cl25 -0.00050 0.00020 0.00085
Cl26 0.00092 0.00010 0.00103
Cl27 -0.00013 0.00031 0.00049
Cl28 0.00022 -0.00001 0.00065
Cl29 0.00085 0.00124 -0.00013
Cl30 -0.00075 0.00145 -0.00095
Cl31 -0.00429 -0.00011 -0.00228
Cl32 -0.00380 -0.00066 0.00180
Cl33 0.00030 -0.00073 -0.00107
Cl34 -0.00053 -0.00017 -0.00077
Cl35 0.02289 0.00032 0.00022
Cl36 -0.00015 0.00046 0.00051
Ca1 0.00152 0.00079 0.00200
Ca2 0.00051 0.00016 -0.00010
Ca3 0.00241 0.00015 -0.00134
Ca4 -0.00586 -0.00026 -0.01254
Rb1 -0.00073 -0.00008 0.00037
Rb2 -0.00046 0.00092 -0.00004
Rb3 0.00176 0.00028 -0.00102
Rb4 -0.00304 -0.00310 0.00067
Rb5 0.00120 -0.00025 0.00141
Rb6 0.00013 -0.00123 -0.00181
Rb7 -0.00042 0.00005 -0.00024
Rb8 -0.00060 0.00013 -0.00010
Rb9 -0.00334 0.00274 -0.00037
Rb10 0.00006 -0.00060 -0.00059
Rb11 -0.00098 -0.00093 -0.00010
Rb12 0.00029 0.00020 -0.00039
Sr1 0.00026 0.00031 -0.00072
Sr2 -0.00044 -0.00091 0.00055
Sr3 -0.00435 -0.00104 0.01301
Sr4 -0.00051 0.00111 -0.00019
Cd1 0.00089 -0.00074 0.00057
Cd2 0.00024 -0.00137 -0.00008
Cd3 0.00052 0.00037 -0.00111
Cd4 0.00016 0.00141 0.00037

Cl35 moved by 0.00647 0.01353 0.00000
Cl1 -0.00009 0.00198 -0.00211
Cl2 0.00054 0.00279 0.00355
Cl3 0.00010 -0.00033 -0.00033
Cl4 -0.00019 -0.00032 0.00023
Cl5 -0.00062 0.00137 0.00035
Cl6 -0.00032 -0.00087 0.00047
Cl7 0.00041 0.00120 0.00009
Cl8 -0.00012 0.00158 -0.00020
Cl9 0.00034 0.00067 0.00036
Cl10 -0.00069 0.00091 -0.00014
Cl11 -0.00032 0.00040 -0.00041
Cl12 0.00085 0.00052 0.00030
Cl13 0.00035 -0.00104 -0.00080
Cl14 0.00114 -0.00096 0.00055
Cl15 0.00029 0.00013 0.00052
Cl16 0.00019 0.00019 -0.00068
Cl17 0.00324 -0.00245 -0.00020
Cl18 0.00026 0.00015 -0.00028
Cl19 0.00064 -0.00172 -0.00067
Cl20 0.00038 -0.00004 0.00067
Cl21 0.00052 0.00148 0.00006
Cl22 0.00074 0.00109 -0.00033
Cl23 -0.00002 0.00049 -0.00118
Cl24 -0.00023 -0.00008 -0.00040
Cl25 -0.00047 0.00040 0.00050
Cl26 0.00041 0.00042 0.00095
Cl27 -0.00030 0.00060 0.00048
Cl28 0.00019 -0.00011 0.00067
Cl29 -0.00058 0.00195 0.00158
Cl30 -0.00266 0.00252 -0.00320
Cl31 0.00163 -0.00076 0.00069
Cl32 0.00160 -0.00137 -0.00100
Cl33 0.00058 -0.00088 0.00068
Cl34 -0.00008 -0.00026 -0.00072
Cl35 -0.01173 -0.01782 0.00088
Cl36 -0.00025 0.00040 0.00074
Ca1 -0.00223 0.00119 0.00054
Ca2 0.00012 -0.00188 -0.00034
Ca3 -0.00147 0.00053 0.00012
Ca4 0.00316 0.00259 0.00472
Rb1 -0.00116 -0.00040 0.00000
Rb2 -0.00016 0.00113 -0.00006
Rb3 -0.00102 -0.00180 -0.00096
Rb4 0.00413 0.00624 0.00090
Rb5 0.00123 0.00001 0.00133
Rb6 0.00008 -0.00144 -0.00131
Rb7 -0.00006 0.00030 -0.00024
Rb8 -0.00094 -0.00014 0.00016
Rb9 -0.00178 0.00367 -0.00030
Rb10 -0.00016 0.00097 -0.00056
Rb11 -0.00100 -0.00111 -0.00058
Rb12 0.00029 0.00049 -0.00036
Sr1 -0.00014 -0.00193 -0.00045
Sr2 -0.00039 -0.00102 0.00075
Sr3 0.00351 0.00125 -0.00433
Sr4 -0.00038 0.00120 -0.00066
Cd1 0.00096 -0.00081 0.00030
Cd2 0.00039 -0.00126 0.00035
Cd3 0.00084 -0.00052 -0.00080
Cd4 0.00047 0.00059 0.00007

Cl35 moved by -0.00647 -0.01353 0.00000
Cl1 -0.00068 -0.00169 0.00253
Cl2 -0.00027 -0.00238 -0.00296
Cl3 0.00012 -0.00048 -0.00047
Cl4 -0.00025 -0.00075 -0.00044
Cl5 -0.00128 -0.00014 -0.00018
Cl6 -0.00030 -0.00097 0.00045
Cl7 0.00027 0.00068 -0.00027
Cl8 -0.00083 -0.00008 0.00037
Cl9 -0.00003 -0.00090 0.00042
Cl10 -0.00067 0.00102 -0.00019
Cl11 -0.00116 0.00014 -0.00101
Cl12 0.00009 0.00028 0.00086
Cl13 -0.00028 0.00100 0.00179
Cl14 0.00091 0.00056 -0.00115
Cl15 0.00003 0.00030 0.00049
Cl16 0.00002 0.00037 0.00043
Cl17 -0.00088 -0.00060 -0.00010
Cl18 0.00021 0.00027 -0.00010
Cl19 0.00067 -0.00192 -0.00049
Cl20 0.00040 -0.00026 0.00050
Cl21 0.00053 0.00138 0.00017
Cl22 0.00058 0.00051 0.00002
Cl23 0.00098 -0.00027 -0.00116
Cl24 -0.00020 -0.00018 -0.00042
Cl25 -0.00056 -0.00016 0.00122
Cl26 0.00152 -0.00043 0.00099
Cl27 0.00045 -0.00090 0.00040
Cl28 0.00022 -0.00003 0.00073
Cl29 0.00111 -0.00120 -0.00256
Cl30 -0.00034 -0.00247 0.00260
Cl31 -0.00202 0.00079 -0.00116
Cl32 -0.00171 0.00018 0.00071
Cl33 0.00041 -0.00053 -0.00032
Cl34 -0.00035 -0.00009 -0.00073
Cl35 0.00911 0.01792 -0.00066
Cl36 -0.00018 0.00051 0.00061
Ca1 0.00001 0.00039 0.00133
Ca2 0.00075 0.00138 -0.00032
Ca3 0.00086 -0.00021 -0.00065
Ca4 -0.00194 -0.00366 -0.00459
Rb1 -0.00054 -0.00017 0.00049
Rb2 -0.00061 0.00103 -0.00039
Rb3 0.00216 0.00020 -0.00100
Rb4 -0.00387 -0.00627 0.00070
Rb5 0.00097 -0.00018 0.00164
Rb6 0.00040 -0.00138 -0.00198
Rb7 -0.00060 0.00017 0.00011
Rb8 -0.00044 0.00006 -0.00023
Rb9 0.00027 -0.00308 -0.00029
Rb10 -0.00222 0.00109 -0.00054
Rb11 -0.00075 -0.00105 0.00003
Rb12 0.00003 0.00027 -0.00066
Sr1 0.00051 0.00164 -0.00046
Sr2 -0.00050 -0.00081 0.00029
Sr3 -0.00111 -0.00336 0.00575
Sr4 -0.00046 0.00099 -0.00037
Cd1 0.00083 -0.00066 0.00078
Cd2 0.00029 -0.00145 0.00007
Cd3 0.00032 0.00249 -0.00089
Cd4 -0.00003 0.00315 0.00025

Cl35 moved by 0.00473 0.00002 0.01423
Cl1 -0.00106 -0.00354 0.00117
Cl2 0.00055 0.00538 0.00244
Cl3 0.00010 -0.00018 0.00037
Cl4 -0.00022 -0.00033 0.00101
Cl5 -0.00096 0.00075 -0.00031
Cl6 -0.00032 -0.00094 0.00104
Cl7 0.00029 0.00118 0.00086
Cl8 -0.00058 0.00081 -0.00052
Cl9 0.00017 -0.00018 -0.00120
Cl10 -0.00067 0.00127 0.00061
Cl11 -0.00048 0.00071 -0.00098
Cl12 0.00052 0.00007 0.00018
Cl13 -0.00457 0.00006 0.00383
Cl14 0.00468 -0.00020 0.00311
Cl15 0.00019 0.00018 0.00182
Cl16 -0.00052 0.00038 0.00590
Cl17 0.00297 -0.00161 -0.00284
Cl18 -0.00043 0.00019 0.00100
Cl19 0.00089 -0.00250 -0.00085
Cl20 0.00043 0.00044 0.00013
Cl21 0.00055 0.00113 0.00094
Cl22 0.00068 0.00059 0.00070
Cl23 0.00045 0.00013 -0.00128
Cl24 -0.00013 -0.00010 0.00018
Cl25 -0.00056 -0.00020 0.00190
Cl26 0.00111 -0.00015 0.00086
Cl27 0.00016 -0.00035 -0.00171
Cl28 0.00021 -0.00028 0.00151
Cl29 -0.00049 0.00455 0.00036
Cl30 -0.00096 -0.00622 0.00143
Cl31 0.00517 0.00018 0.00028
Cl32 -0.00240 -0.00062 -0.00119
Cl33 0.00163 -0.00059 0.00627
Cl34 -0.00011 -0.00020 0.00048
Cl35 -0.00787 0.00111 -0.09668
Cl36 0.00025 0.00044 0.00180
Ca1 -0.00277 0.00089 0.00165
Ca2 0.00040 0.00108 0.00040
Ca3 -0.00029 0.00005 0.00120
Ca4 0.01171 -0.00129 0.03807
Rb1 -0.00140 -0.00076 -0.00058
Rb2 -0.00073 0.00172 -0.00129
Rb3 0.00019 -0.00110 0.00085
Rb4 0.00099 0.00061 0.00332
Rb5 0.00148 -0.00046 0.00076
Rb6 0.00064 -0.00087 -0.00263
Rb7 0.00012 -0.00028 -0.00112
Rb8 -0.00027 0.00029 -0.00072
Rb9 -0.00002 -0.00035 0.00201
Rb10 -0.00164 0.00154 0.00148
Rb11 -0.00114 -0.00170 -0.00130
Rb12 -0.00033 0.00085 -0.00137
Sr1 0.00012 -0.00185 0.00037
Sr2 -0.00053 -0.00069 -0.00101
Sr3 -0.00689 -0.00113 0.03375
Sr4 -0.00012 0.00100 -0.00357
Cd1 0.00093 -0.00098 -0.00100
Cd2 0.00004 -0.00135 -0.00306
Cd3 0.00062 0.00313 0.00021
Cd4 0.00023 0.00035 0.00093

Cl35 moved by -0.00473 -0.00002 -0.01423
Cl1 0.00028 0.00382 -0.00080
Cl2 -0.00028 -0.00501 -0.00179
Cl3 0.00011 -0.00064 -0.00118
Cl4 -0.00023 -0.00074 -0.00124
Cl5 -0.00094 0.00047 0.00046
Cl6 -0.00030 -0.00091 -0.00012
Cl7 0.00040 0.00069 -0.00103
Cl8 -0.00037 0.00069 0.00071
Cl9 0.00014 -0.00005 0.00198
Cl10 -0.00069 0.00068 -0.00093
Cl11 -0.00100 -0.00017 -0.00046
Cl12 0.00041 0.00074 0.00099
Cl13 0.00473 -0.00009 -0.00288
Cl14 -0.00257 -0.00019 -0.00364
Cl15 0.00013 0.00025 -0.00080
Cl16 0.00073 0.00019 -0.00605
Cl17 -0.00065 -0.00142 0.00253
Cl18 0.00090 0.00023 -0.00138
Cl19 0.00043 -0.00115 -0.00031
Cl20 0.00034 -0.00075 0.00105
Cl21 0.00051 0.00172 -0.00071
Cl22 0.00064 0.00100 -0.00102
Cl23 0.00052 0.00009 -0.00107
Cl24 -0.00031 -0.00016 -0.00100
Cl25 -0.00047 0.00044 -0.00018
Cl26 0.00082 0.00014 0.00109
Cl27 -0.00001 0.00006 0.00260
Cl28 0.00020 0.00015 -0.00011
Cl29 0.00102 -0.00380 -0.00139
Cl30 -0.00202 0.00632 -0.00198
Cl31 -0.00564 -0.00016 -0.00074
Cl32 0.00231 -0.00058 0.00086
Cl33 -0.00067 -0.00082 -0.00604
Cl34 -0.00032 -0.00015 -0.00195
Cl35 0.00757 -0.00056 0.09830
Cl36 -0.00068 0.00047 -0.00045
Ca1 0.00053 0.00068 0.00026
Ca2 0.00048 -0.00157 -0.00104
Ca3 -0.00031 0.00027 -0.00177
Ca4 -0.01150 0.00023 -0.04134
Rb1 -0.00029 0.00020 0.00107
Rb2 -0.00003 0.00045 0.00084
Rb3 0.00092 -0.00050 -0.00282
Rb4 -0.00108 -0.00113 -0.00175
Rb5 0.00072 0.00028 0.00222
Rb6 -0.00017 -0.00196 -0.00067
Rb7 -0.00077 0.00076 0.00099
Rb8 -0.00111 -0.00037 0.00066
Rb9 -0.00158 0.00102 -0.00261
Rb10 -0.00075 0.00052 -0.00259
Rb11 -0.00062 -0.00047 0.00075
Rb12 0.00066 -0.00010 0.00035
Sr1 0.00026 0.00157 -0.00131
Sr2 -0.00037 -0.00114 0.00205
Sr3 0.00846 -0.00104 -0.03022
Sr4 -0.00074 0.00119 0.00257
Cd1 0.00086 -0.00049 0.00209
Cd2 0.00063 -0.00137 0.00346
Cd3 0.00053 -0.00117 -0.00192
Cd4 0.00020 0.00340 -0.00060

Cl36 moved by 0.01500 0.00000 0.00000
Cl1 -0.00055 0.00058 0.00042
Cl2 0.00019 -0.00013 0.00053
Cl3 0.00174 -0.00537 -0.00003
Cl4 -0.00028 -0.00101 0.00010
Cl5 -0.00097 0.00061 0.00008
Cl6 0.00004 -0.00132 0.00059
Cl7 0.00041 0.00025 -0.00038
Cl8 -0.00046 0.00077 0.00006
Cl9 0.00015 -0.00010 0.00034
Cl10 0.00238 -0.00904 -0.00090
Cl11 -0.00072 0.00065 -0.00099
Cl12 0.00054 -0.00001 0.00033
Cl13 0.00090 -0.00005 0.00056
Cl14 -0.00035 -0.00016 -0.00100
Cl15 0.00154 0.00039 -0.00911
Cl16 0.00855 0.00024 0.01033
Cl17 0.00124 -0.00152 -0.00081
Cl18 0.00631 0.00041 0.00080
Cl19 0.00071 -0.00226 -0.00085
Cl20 0.00043 0.00027 0.00034
Cl21 0.00474 0.01191 -0.00147
Cl22 0.00067 0.00131 -0.00007
Cl23 0.00050 -0.00001 -0.00123
Cl24 -0.00016 -0.00029 -0.00040
Cl25 -0.00056 0.00059 0.00079
Cl26 0.00096 0.00002 0.00096
Cl27 0.00008 -0.00016 0.00037
Cl28 0.00229 0.00505 0.00156
Cl29 0.00015 -0.00005 -0.00029
Cl30 -0.00145 0.00034 -0.00008
Cl31 -0.00088 -0.00001 -0.00029
Cl32 0.00066 -0.00059 -0.00012
Cl33 0.00088 -0.00050 0.00448
Cl34 0.00279 -0.00016 -0.00446
Cl35 -0.00105 0.00031 0.00062
Cl36 -0.09747 0.00118 0.00314
Ca1 -0.00102 0.00081 0.00313
Ca2 0.00046 -0.00068 -0.00030
Ca3 -0.00094 0.00012 0.00187
Ca4 0.00016 -0.00054 -0.00174
Rb1 0.00064 0.00000 -0.00011
Rb2 0.00133 0.00186 0.00027
Rb3 0.00054 -0.00082 -0.00092
Rb4 -0.00004 -0.00030 0.00086
Rb5 -0.00031 0.00013 0.00149
Rb6 -0.00076 -0.00160 -0.00177
Rb7 -0.00132 0.00039 -0.00002
Rb8 -0.00214 -0.00018 -0.00004
Rb9 -0.00079 0.00037 -0.00024
Rb10 -0.00119 0.00105 -0.00053
Rb11 0.00097 -0.00182 0.00006
Rb12 0.00171 0.00017 -0.00079
Sr1 0.00022 0.00020 -0.00037
Sr2 -0.00029 -0.00517 0.00041
Sr3 0.00240 -0.00109 -0.00183
Sr4 0.03183 -0.00004 0.00602
Cd1 0.00104 0.00449 0.00032
Cd2 0.03282 -0.00236 -0.00908
Cd3 0.00058 0.00060 -0.00079
Cd4 0.00016 0.00234 0.00017

Cl36 moved by -0.01500 0.00000 0.00000
Cl1 -0.00022 -0.00028 -0.00004
Cl2 0.00008 0.00056 0.00013
Cl3 -0.00153 0.00452 -0.00077
Cl4 -0.00016 -0.00007 -0.00033
Cl5 -0.00093 0.00061 0.00009
Cl6 -0.00067 -0.00052 0.00033
Cl7 0.00028 0.00163 0.00021
Cl8 -0.00048 0.00073 0.00012
Cl9 0.00016 -0.00014 0.00045
Cl10 -0.00376 0.01113 0.00059
Cl11 -0.00077 -0.00011 -0.00044
Cl12 0.00040 0.00081 0.00084
Cl13 -0.00080 0.00003 0.00042
Cl14 0.00239 -0.00023 0.00045
Cl15 -0.00119 0.00003 0.01023
Cl16 -0.00853 0.00033 -0.01079
Cl17 0.00111 -0.00151 0.00051
Cl18 -0.00566 0.00002 -0.00118
Cl19 0.00059 -0.00139 -0.00030
Cl20 0.00035 -0.00058 0.00083
Cl21 -0.00373 -0.00923 0.00173
Cl22 0.00065 0.00028 -0.00025
Cl23 0.00047 0.00024 -0.00111
Cl24 -0.00028 0.00003 -0.00042
Cl25 -0.00047 -0.00036 0.00093
Cl26 0.00097 -0.00004 0.00098
Cl27 0.00008 -0.00014 0.00052
Cl28 -0.00188 -0.00515 -0.00015
Cl29 0.00039 0.00079 -0.00072
Cl30 -0.00152 -0.00030 -0.00047
Cl31 0.00048 0.00003 -0.00017
Cl32 -0.00077 -0.00061 -0.00018
Cl33 0.00009 -0.00090 -0.00412
Cl34 -0.00320 -0.00019 0.00296
Cl35 -0.00093 0.00032 -0.00040
Cl36 0.09798 -0.00026 -0.00354
Ca1 -0.00117 0.00077 -0.00124
Ca2 0.00041 0.00019 -0.00035
Ca3 0.00034 0.00020 -0.00240
Ca4 0.00098 -0.00058 0.00167
Rb1 -0.00234 -0.00058 0.00062
Rb2 -0.00209 0.00028 -0.00072
Rb3 0.00058 -0.00078 -0.00104
Rb4 -0.00006 -0.00024 0.00072
Rb5 0.00251 -0.00032 0.00148
Rb6 0.00123 -0.00123 -0.00153
Rb7 0.00067 0.00009 -0.00012
Rb8 0.00075 0.00011 -0.00003
Rb9 -0.00082 0.00032 -0.00035
Rb10 -0.00118 0.00099 -0.00057
Rb11 -0.00272 -0.00033 -0.00061
Rb12 -0.00138 0.00060 -0.00020
Sr1 0.00016 -0.00049 -0.00055
Sr2 -0.00060 0.00334 0.00063
Sr3 -0.00012 -0.00108 0.00345
Sr4 -0.03015 0.00216 -0.00641
Cd1 0.00074 -0.00596 0.00076
Cd2 -0.03557 -0.00025 0.01063
Cd3 0.00058 0.00137 -0.00092
Cd4 0.00027 0.00141 0.00015

Cl36 moved by 0.00647 0.01353 0.00000
Cl1 -0.00028 0.00036 0.00047
Cl2 0.00012 0.00006 0.00035
Cl3 -0.00126 -0.00067 -0.00055
Cl4 -0.00056 -0.00005 -0.00010
Cl5 -0.00095 0.00076 -0.00001
Cl6 -0.00049 -0.00011 0.00032
Cl7 0.00027 0.00114 -0.00005
Cl8 -0.00049 0.00081 0.00006
Cl9 0.00017 -0.00005 0.00039
Cl10 -0.00278 0.00123 0.00025
Cl11 -0.00059 0.00041 -0.00099
Cl12 0.00047 0.00020 0.00054
Cl13 0.00040 -0.00011 0.00052
Cl14 0.00047 -0.00097 -0.00060
Cl15 0.00072 -0.00077 -0.00341
Cl16 0.00360 -0.00094 0.00422
Cl17 0.00120 -0.00158 -0.00042
Cl18 0.00266 -0.00016 0.00018
Cl19 0.00051 -0.00195 -0.00050
Cl20 0.00044 0.00002 0.00042
Cl21 0.00652 0.01032 -0.00173
Cl22 0.00100 0.00167 -0.00007
Cl23 0.00045 0.00050 -0.00096
Cl24 -0.00008 0.00067 -0.00037
Cl25 -0.00049 0.00069 0.00077
Cl26 0.00101 0.00015 0.00103
Cl27 0.00006 -0.00010 0.00044
Cl28 0.00363 0.00390 0.00166
Cl29 0.00004 0.00024 -0.00061
Cl30 -0.00145 0.00016 -0.00016
Cl31 -0.00048 -0.00006 -0.00026
Cl32 0.00024 -0.00067 -0.00013
Cl33 0.00069 -0.00138 0.00195
Cl34 0.00100 -0.00074 -0.00221
Cl35 -0.00102 0.00025 0.00032
Cl36 -0.04157 -0.01606 0.00331
Ca1 -0.00109 0.00113 0.00181
Ca2 0.00015 -0.00078 -0.00023
Ca3 -0.00057 0.00025 0.00062
Ca4 0.00040 -0.00045 -0.00074
Rb1 -0.00019 -0.00075 0.00157
Rb2 0.00013 0.00388 0.00101
Rb3 0.00056 -0.00082 -0.00096
Rb4 -0.00004 -0.00027 0.00088
Rb5 0.00058 -0.00003 0.00183
Rb6 -0.00014 -0.00145 -0.00206
Rb7 -0.00084 0.00030 0.00035
Rb8 -0.00134 -0.00019 -0.00038
Rb9 -0.00080 0.00037 -0.00033
Rb10 -0.00119 0.00102 -0.00054
Rb11 -0.00004 0.00296 -0.00258
Rb12 0.00080 -0.00035 -0.00215
Sr1 0.00025 -0.00016 -0.00047
Sr2 -0.00064 -0.00539 0.00035
Sr3 0.00168 -0.00067 -0.00029
Sr4 0.01261 0.00286 0.00216
Cd1 0.00114 -0.00141 0.00043
Cd2 0.01436 0.00044 -0.00383
Cd3 0.00051 0.00071 -0.00079
Cd4 0.00051 0.00170 0.00027

Cl36 moved by -0.00647 -0.01353 0.00000
Cl1 -0.00049 -0.00006 -0.00009
Cl2 0.00015 0.00037 0.00030
Cl3 0.00147 -0.00013 -0.00026
Cl4 0.00011 -0.00101 -0.00011
Cl5 -0.00095 0.00046 0.00017
Cl6 -0.00012 -0.00173 0.00061
Cl7 0.00041 0.00074 -0.00012
Cl8 -0.00046 0.00069 0.00012
Cl9 0.00013 -0.00018 0.00039
Cl10 0.00141 0.00065 -0.00056
Cl11 -0.00089 0.00013 -0.00044
Cl12 0.00047 0.00060 0.00063
Cl13 -0.00030 0.00009 0.00046
Cl14 0.00157 0.00057 0.00002
Cl15 -0.00037 0.00121 0.00438
Cl16 -0.00340 0.00153 -0.00444
Cl17 0.00115 -0.00146 0.00011
Cl18 -0.00219 0.00059 -0.00056
Cl19 0.00080 -0.00169 -0.00065
Cl20 0.00034 -0.00032 0.00075
Cl21 -0.00563 -0.00763 0.00202
Cl22 0.00032 -0.00008 -0.00025
Cl23 0.00052 -0.00028 -0.00139
Cl24 -0.00037 -0.00093 -0.00044
Cl25 -0.00054 -0.00045 0.00096
Cl26 0.00092 -0.00017 0.00092
Cl27 0.00009 -0.00020 0.00044
Cl28 -0.00314 -0.00398 -0.00024
Cl29 0.00049 0.00050 -0.00040
Cl30 -0.00153 -0.00013 -0.00039
Cl31 0.00007 0.00008 -0.00021
Cl32 -0.00035 -0.00053 -0.00016
Cl33 0.00029 -0.00003 -0.00162
Cl34 -0.00142 0.00039 0.00076
Cl35 -0.00097 0.00037 -0.00010
Cl36 0.04133 0.01692 -0.00185
Ca1 -0.00113 0.00045 0.00006
Ca2 0.00072 0.00028 -0.00042
Ca3 -0.00004 0.00007 -0.00114
Ca4 0.00074 -0.00067 0.00069
Rb1 -0.00151 0.00017 -0.00108
Rb2 -0.00087 -0.00189 -0.00160
Rb3 0.00057 -0.00077 -0.00100
Rb4 -0.00006 -0.00027 0.00071
Rb5 0.00162 -0.00014 0.00115
Rb6 0.00061 -0.00137 -0.00124
Rb7 0.00019 0.00018 -0.00048
Rb8 -0.00004 0.00011 0.00031
Rb9 -0.00081 0.00032 -0.00026
Rb10 -0.00119 0.00102 -0.00056
Rb11 -0.00173 -0.00488 0.00183
Rb12 -0.00047 0.00111 0.00113
Sr1 0.00013 -0.00013 -0.00045
Sr2 -0.00025 0.00356 0.00069
Sr3 0.00063 -0.00149 0.00189
Sr4 -0.01320 -0.00079 -0.00313
Cd1 0.00065 -0.00006 0.00065
Cd2 -0.01405 -0.00293 0.00436
Cd3 0.00065 0.00126 -0.00091
Cd4 -0.00008 0.00205 0.00005

Cl36 moved by 0.00473 0.00002 0.01423
Cl1 -0.00022 0.00061 0.00055
Cl2 0.00024 -0.00015 0.00075
Cl3 0.00083 -0.00236 -0.00116
Cl4 -0.00006 -0.00082 -0.00073
Cl5 -0.00092 0.00056 0.00026
Cl6 -0.00030 -0.00082 0.00000
Cl7 0.00041 0.00072 -0.00027
Cl8 -0.00048 0.00073 0.00032
Cl9 0.00015 -0.00011 0.00094
Cl10 -0.00053 -0.00002 -0.00144
Cl11 -0.00094 0.00007 -0.00051
Cl12 0.00040 0.00065 0.00094
Cl13 0.00018 -0.00002 0.00090
Cl14 0.00020 -0.00022 0.00396
Cl15 -0.00232 0.00017 0.00450
Cl16 0.00593 0.00022 0.00365
Cl17 0.00102 -0.00151 0.00086
Cl18 0.00272 0.00032 -0.00035
Cl19 0.00044 -0.00156 -0.00036
Cl20 0.00033 -0.00045 0.00094
Cl21 0.00066 0.00240 -0.00142
Cl22 0.00047 0.00073 -0.00062
Cl23 0.00044 0.00032 -0.00094
Cl24 -0.00022 -0.00015 -0.00071
Cl25 -0.00058 0.00017 0.00079
Cl26 0.00100 0.00008 0.00118
Cl27 0.00007 -0.00015 0.00116
Cl28 0.00127 0.00197 0.00008
Cl29 0.00042 -0.00015 -0.00014
Cl30 -0.00142 0.00041 0.00015
Cl31 -0.00032 0.00000 0.00037
Cl32 0.00017 -0.00059 0.00030
Cl33 0.00277 -0.00053 0.00416
Cl34 -0.00034 -0.00015 -0.00219
Cl35 -0.00085 0.00030 0.00134
Cl36 -0.02826 0.00185 -0.02041
Ca1 0.00020 0.00074 0.00032
Ca2 0.00040 -0.00039 -0.00066
Ca3 -0.00008 0.00022 -0.00190
Ca4 0.00013 -0.00059 -0.00233
Rb1 -0.00046 0.00130 -0.00068
Rb2 -0.00001 0.00228 0.00197
Rb3 0.00056 -0.00079 -0.00150
Rb4 -0.00005 -0.00016 0.00021
Rb5 0.00067 0.00030 0.00191
Rb6 0.00000 -0.00176 -0.00162
Rb7 -0.00052 0.00057 -0.00001
Rb8 -0.00113 -0.00038 0.00037
Rb9 -0.00079 0.00025 -0.00084
Rb10 -0.00119 0.00100 -0.00106
Rb11 -0.00046 -0.00332 0.00261
Rb12 0.00060 -0.00124 -0.00133
Sr1 0.00020 -0.00008 -0.00094
Sr2 -0.00046 -0.00195 0.00134
Sr3 0.00040 -0.00107 -0.00138
Sr4 0.01823 0.00058 0.00613
Cd1 0.00099 0.00047 0.00134
Cd2 -0.00044 -0.00138 0.00279
Cd3 0.00056 0.00092 -0.00140
Cd4 0.00029 0.00201 -0.00016

Cl36 moved by -0.00473 -0.00002 -0.01423
Cl1 -0.00055 -0.00031 -0.00017
Cl2 0.00003 0.00057 -0.00009
Cl3 -0.00062 0.00155 0.00035
Cl4 -0.00039 -0.00025 0.00052
Cl5 -0.00098 0.00066 -0.00009
Cl6 -0.00032 -0.00102 0.00092
Cl7 0.00028 0.00116 0.00008
Cl8 -0.00046 0.00077 -0.00014
Cl9 0.00015 -0.00013 -0.00016
Cl10 -0.00081 0.00190 0.00112
Cl11 -0.00054 0.00047 -0.00092
Cl12 0.00054 0.00016 0.00022
Cl13 -0.00008 0.00000 0.00008
Cl14 0.00188 -0.00017 -0.00469
Cl15 0.00260 0.00026 -0.00347
Cl16 -0.00584 0.00035 -0.00389
Cl17 0.00133 -0.00153 -0.00117
Cl18 -0.00225 0.00011 -0.00002
Cl19 0.00087 -0.00209 -0.00080
Cl20 0.00045 0.00014 0.00023
Cl21 0.00042 0.00052 0.00164
Cl22 0.00085 0.00087 0.00031
Cl23 0.00052 -0.00010 -0.00140
Cl24 -0.00022 -0.00011 -0.00011
Cl25 -0.00045 0.00006 0.00093
Cl26 0.00093 -0.00010 0.00076
Cl27 0.00008 -0.00015 -0.00027
Cl28 -0.00086 -0.00210 0.00131
Cl29 0.00012 0.00089 -0.00086
Cl30 -0.00155 -0.00037 -0.00070
Cl31 -0.00010 0.00002 -0.00083
Cl32 -0.00029 -0.00061 -0.00059
Cl33 -0.00172 -0.00087 -0.00373
Cl34 -0.00010 -0.00020 0.00074
Cl35 -0.00113 0.00032 -0.00112
Cl36 0.02705 -0.00096 0.02208
Ca1 -0.00244 0.00083 0.00155
Ca2 0.00048 -0.00011 0.00001
Ca3 -0.00053 0.00010 0.00138
Ca4 0.00101 -0.00053 0.00226
Rb1 -0.00123 -0.00186 0.00118
Rb2 -0.00074 -0.00021 -0.00247
Rb3 0.00057 -0.00081 -0.00047
Rb4 -0.00005 -0.00038 0.00138
Rb5 0.00153 -0.00048 0.00105
Rb6 0.00047 -0.00107 -0.00167
Rb7 -0.00014 -0.00009 -0.00012
Rb8 -0.00026 0.00031 -0.00044
Rb9 -0.00082 0.00045 0.00025
Rb10 -0.00118 0.00104 -0.00004
Rb11 -0.00128 0.00129 -0.00322
Rb12 -0.00026 0.00199 0.00033
Sr1 0.00018 -0.00021 0.00002
Sr2 -0.00043 0.00012 -0.00030
Sr3 0.00192 -0.00110 0.00298
Sr4 -0.01852 0.00160 -0.00723
Cd1 0.00079 -0.00193 -0.00026
Cd2 0.00135 -0.00134 -0.00245
Cd3 0.00060 0.00105 -0.00029
Cd4 0.00014 0.00174 0.00048

Ca1 moved by 0.01500 0.00000 0.00000
Cl1 -0.00288 0.00007 -0.00030
Cl2 -0.00014 0.00026 0.00032
Cl3 0.00047 0.00014 -0.00055
Cl4 -0.00030 -0.00030 -0.00003
Cl5 -0.00069 0.00086 -0.00005
Cl6 -0.00029 -0.00132 0.00055
Cl7 0.00034 0.00101 -0.00012
Cl8 -0.00049 0.00116 0.00019
Cl9 0.00021 -0.00035 0.00032
Cl10 -0.00098 0.00095 -0.00010
Cl11 0.00350 0.00007 -0.00066
Cl12 0.00083 0.00086 0.00035
Cl13 -0.00036 0.00001 0.00017
Cl14 0.03629 -0.00076 -0.01405
Cl15 0.00021 0.00021 0.00040
Cl16 -0.00214 0.00024 -0.00091
Cl17 0.00716 -0.00134 0.00732
Cl18 -0.00016 0.00020 -0.00051
Cl19 0.00451 -0.00160 -0.00071
Cl20 0.00076 -0.00069 0.00040
Cl21 0.00024 0.00141 0.00014
Cl22 0.00071 0.00103 -0.00015
Cl23 0.00071 -0.00012 -0.00126
Cl24 -0.00022 -0.00005 -0.00038
Cl25 -0.00051 0.00005 0.00083
Cl26 0.00096 -0.00010 0.00100
Cl27 0.00006 -0.00039 0.00042
Cl28 0.00056 -0.00055 0.00049
Cl29 -0.00203 0.00031 -0.00097
Cl30 -0.00181 0.00000 -0.00023
Cl31 0.00043 0.00004 0.00109
Cl32 0.03820 -0.00070 -0.01407
Cl33 0.00056 -0.00073 -0.00015
Cl34 0.00702 -0.00006 0.00959
Cl35 -0.00361 0.00032 -0.00075
Cl36 -0.00015 0.00045 0.00204
Ca1 -0.11060 0.00136 0.00525
Ca2 0.00069 -0.00030 -0.00025
Ca3 -0.00187 0.00011 0.00201
Ca4 0.00174 -0.00058 0.00006
Rb1 -0.00095 -0.00030 0.00011
Rb2 -0.00031 0.00402 -0.00231
Rb3 0.00025 -0.00401 -0.00342
Rb4 0.00087 -0.00248 0.00248
Rb5 0.00202 0.00202 0.00299
Rb6 0.00033 -0.00141 -0.00154
Rb7 -0.00025 0.00024 0.00007
Rb8 0.00018 -0.00220 0.00145
Rb9 0.00014 0.00247 0.00126
Rb10 -0.00087 0.00388 -0.00246
Rb11 -0.00059 -0.00378 -0.00216
Rb12 0.00004 0.00038 -0.00064
Sr1 0.00022 -0.00034 -0.00050
Sr2 -0.00042 -0.00068 0.00043
Sr3 0.02112 -0.00097 0.00570
Sr4 -0.00215 0.00109 0.00163
Cd1 0.00089 -0.00103 0.00042
Cd2 0.00152 -0.00134 0.00036
Cd3 0.00054 0.00125 -0.00095
Cd4 0.00047 0.00208 0.00032

Ca1 moved by -0.01500 0.00000 0.00000
Cl1 0.00211 0.00027 0.00068
Cl2 0.00041 0.00017 0.00033
Cl3 -0.00026 -0.00095 -0.00025
Cl4 -0.00015 -0.00078 -0.00017
Cl5 -0.00120 0.00037 0.00021
Cl6 -0.00033 -0.00052 0.00037
Cl7 0.00034 0.00087 -0.00005
Cl8 -0.00045 0.00034 -0.00001
Cl9 0.00010 0.00012 0.00045
Cl10 -0.00038 0.00098 -0.00022
Cl11 -0.00498 0.00026 -0.00077
Cl12 0.00012 -0.00005 0.00081
Cl13 0.00044 -0.00003 0.00081
Cl14 -0.03722 0.00042 0.01456
Cl15 0.00012 0.00022 0.00060
Cl16 0.00235 0.00032 0.00067
Cl17 -0.00470 -0.00170 -0.00761
Cl18 0.00063 0.00023 0.00013
Cl19 -0.00319 -0.00191 -0.00046
Cl20 0.00002 0.00038 0.00077
Cl21 0.00081 0.00145 0.00008
Cl22 0.00061 0.00057 -0.00016
Cl23 0.00025 0.00034 -0.00108
Cl24 -0.00021 -0.00021 -0.00044
Cl25 -0.00052 0.00019 0.00089
Cl26 0.00097 0.00008 0.00095
Cl27 0.00009 0.00008 0.00045
Cl28 -0.00016 0.00042 0.00091
Cl29 0.00257 0.00039 -0.00004
Cl30 -0.00117 0.00003 -0.00032
Cl31 -0.00083 -0.00002 -0.00154
Cl32 -0.03528 -0.00049 0.01276
Cl33 0.00042 -0.00068 0.00049
Cl34 -0.00758 -0.00029 -0.01098
Cl35 0.00163 0.00030 0.00099
Cl36 -0.00029 0.00047 -0.00070
Ca1 0.10833 0.00021 -0.00356
Ca2 0.00018 -0.00026 -0.00040
Ca3 0.00124 0.00021 -0.00250
Ca4 -0.00059 -0.00054 -0.00014
Rb1 -0.00075 -0.00027 0.00038
Rb2 -0.00044 -0.00189 0.00188
Rb3 0.00085 0.00239 0.00145
Rb4 -0.00096 0.00195 -0.00091
Rb5 0.00017 -0.00218 0.00000
Rb6 0.00014 -0.00142 -0.00176
Rb7 -0.00041 0.00024 -0.00019
Rb8 -0.00157 0.00210 -0.00150
Rb9 -0.00174 -0.00179 -0.00186
Rb10 -0.00152 -0.00181 0.00135
Rb11 -0.00116 0.00165 0.00162
Rb12 0.00028 0.00038 -0.00037
Sr1 0.00016 0.00004 -0.00042
Sr2 -0.00048 -0.00114 0.00060
Sr3 -0.01880 -0.00120 -0.00409
Sr4 0.00133 0.00111 -0.00269
Cd1 0.00090 -0.00044 0.00066
Cd2 -0.00084 -0.00137 0.00007
Cd3 0.00062 0.00073 -0.00075
Cd4 -0.00004 0.00174 0.00000

Ca1 moved by 0.00647 0.01353 0.00000
Cl1 -0.00152 -0.00092 -0.00006
Cl2 0.00001 0.00011 0.00030
Cl3 0.00029 0.00004 -0.00009
Cl4 0.00008 -0.00194 0.00195
Cl5 0.00346 -0.00199 -0.00018
Cl6 -0.00075 -0.00145 0.00052
Cl7 0.00035 0.00088 0.00007
Cl8 0.00002 0.00049 0.00009
Cl9 -0.00025 -0.00191 0.00199
Cl10 -0.00082 0.00069 -0.00018
Cl11 0.00096 0.02702 -0.00109
Cl12 0.00067 0.00086 0.00086
Cl13 -0.00017 0.00011 0.00032
Cl14 0.01622 0.00257 -0.00622
Cl15 0.00019 0.00031 0.00043
Cl16 -0.00087 0.00059 -0.00054
Cl17 0.00404 0.00194 0.00429
Cl18 0.00004 0.00029 -0.00035
Cl19 0.00264 0.01327 -0.00118
Cl20 0.00051 -0.00017 0.00018
Cl21 0.00040 0.00135 0.00016
Cl22 0.00105 -0.00069 -0.00174
Cl23 -0.00374 -0.00269 -0.00108
Cl24 0.00015 -0.00021 -0.00032
Cl25 -0.00052 0.00000 0.00069
Cl26 0.00057 -0.00018 0.00091
Cl27 -0.00024 -0.00174 -0.00169
Cl28 0.00031 -0.00016 0.00024
Cl29 -0.00071 -0.00014 -0.00072
Cl30 -0.00159 -0.00028 -0.00017
Cl31 0.00014 0.00042 0.00032
Cl32 0.01602 0.00237 -0.00596
Cl33 0.00053 -0.00062 -0.00001
Cl34 0.00288 0.00308 0.00341
Cl35 -0.00212 0.00071 -0.00017
Cl36 -0.00017 0.00078 0.00122
Ca1 -0.04774 -0.06616 0.00198
Ca2 0.00057 0.00992 -0.00002
Ca3 -0.00104 -0.00031 0.00092
Ca4 0.00106 -0.00069 -0.00005
Rb1 -0.00090 -0.00031 0.00020
Rb2 0.00182 0.00279 -0.00312
Rb3 -0.00194 -0.00133 0.00061
Rb4 -0.00200 -0.00059 -0.00073
Rb5 0.00359 0.00144 0.00410
Rb6 0.00028 -0.00140 -0.00160
Rb7 -0.00029 0.00022 0.00001
Rb8 -0.00246 -0.00048 -0.00128
Rb9 0.00177 0.00185 0.00224
Rb10 0.00130 0.00278 -0.00324
Rb11 -0.00288 -0.00175 0.00066
Rb12 0.00010 0.00040 -0.00057
Sr1 0.00000 0.00017 -0.00136
Sr2 -0.00025 -0.00042 0.00127
Sr3 0.00963 -0.00129 0.00285
Sr4 -0.00119 0.00054 0.00052
Cd1 0.00116 -0.00053 -0.00048
Cd2 0.00085 -0.00141 0.00037
Cd3 0.00029 0.00148 0.00013
Cd4 0.00025 0.01245 0.00037

Ca1 moved by -0.00647 -0.01353 0.00000
Cl1 0.00076 0.00120 0.00044
Cl2 0.00027 0.00032 0.00035
Cl3 -0.00008 -0.00086 -0.00072
Cl4 -0.00053 0.00088 -0.00217
Cl5 -0.00535 0.00321 0.00034
Cl6 0.00013 -0.00039 0.00040
Cl7 0.00033 0.00100 -0.00024
Cl8 -0.00096 0.00100 0.00009
Cl9 0.00055 0.00167 -0.00119
Cl10 -0.00054 0.00126 -0.00014
Cl11 -0.00255 -0.02422 -0.00036
Cl12 0.00027 -0.00004 0.00030
Cl13 0.00026 -0.00013 0.00065
Cl14 -0.01442 -0.00281 0.00571
Cl15 0.00014 0.00012 0.00058
Cl16 0.00108 -0.00002 0.00034
Cl17 -0.00160 -0.00492 -0.00441
Cl18 0.00043 0.00013 -0.00002
Cl19 -0.00129 -0.01882 0.00008
Cl20 0.00027 -0.00015 0.00099
Cl21 0.00066 0.00151 0.00007
Cl22 0.00027 0.00228 0.00141
Cl23 0.00469 0.00292 -0.00126
Cl24 -0.00058 -0.00005 -0.00050
Cl25 -0.00051 0.00024 0.00103
Cl26 0.00136 0.00017 0.00104
Cl27 0.00040 0.00145 0.00258
Cl28 0.00010 0.00003 0.00116
Cl29 0.00125 0.00090 -0.00029
Cl30 -0.00138 0.00032 -0.00037
Cl31 -0.00054 -0.00040 -0.00079
Cl32 -0.01581 -0.00372 0.00556
Cl33 0.00045 -0.00078 0.00035
Cl34 -0.00341 -0.00348 -0.00507
Cl35 0.00014 -0.00009 0.00038
Cl36 -0.00027 0.00013 0.00014
Ca1 0.04554 0.06725 -0.00011
Ca2 0.00030 -0.01035 -0.00063
Ca3 0.00042 0.00063 -0.00142
Ca4 0.00008 -0.00043 -0.00001
Rb1 -0.00080 -0.00026 0.00029
Rb2 -0.00261 -0.00063 0.00271
Rb3 0.00308 -0.00024 -0.00259
Rb4 0.00189 0.00003 0.00230
Rb5 -0.00137 -0.00162 -0.00110
Rb6 0.00019 -0.00143 -0.00169
Rb7 -0.00037 0.00027 -0.00014
Rb8 0.00109 0.00042 0.00122
Rb9 -0.00341 -0.00116 -0.00286
Rb10 -0.00365 -0.00074 0.00211
Rb11 0.00112 -0.00043 -0.00121
Rb12 0.00022 0.00035 -0.00045
Sr1 0.00037 -0.00046 0.00043
Sr2 -0.00064 -0.00141 -0.00022
Sr3 -0.00732 -0.00088 -0.00125
Sr4 0.00036 0.00166 -0.00159
Cd1 0.00062 -0.00094 0.00157
Cd2 -0.00017 -0.00131 0.00004
Cd3 0.00086 0.00050 -0.00184
Cd4 0.00019 -0.00874 -0.00004

Ca1 moved by 0.00473 0.00002 0.01423
Cl1 -0.00076 0.00023 0.00134
Cl2 -0.00001 -0.00007 -0.00033
Cl3 0.00045 0.00188 -0.00184
Cl4 -0.00007 -0.00042 0.00102
Cl5 -0.00102 0.00077 0.00094
Cl6 -0.00031 -0.00109 0.00009
Cl7 0.00041 0.00116 -0.00180
Cl8 -0.00051 0.00083 -0.00026
Cl9 -0.00009 -0.00025 0.00124
Cl10 -0.00081 0.00044 -0.00075
Cl11 0.00072 0.00013 0.00388
Cl12 0.00081 0.00253 -0.00117
Cl13 -0.00159 0.00008 -0.00165
Cl14 0.00213 -0.00021 0.00317
Cl15 0.00032 0.00030 -0.00290
Cl16 -0.00169 0.00024 0.00042
Cl17 0.01222 -0.00056 0.03287
Cl18 -0.00142 0.00016 -0.00206
Cl19 0.00180 -0.00218 0.00375
Cl20 0.00071 -0.00260 -0.00108
Cl21 0.00041 0.00176 -0.00058
Cl22 0.00042 0.00091 0.00068
Cl23 0.00060 -0.00001 -0.00035
Cl24 -0.00029 -0.00006 -0.00093
Cl25 -0.00045 -0.00014 -0.00084
Cl26 0.00094 -0.00009 0.00050
Cl27 0.00024 -0.00035 0.00176
Cl28 0.00056 -0.00201 -0.00097
Cl29 -0.00008 0.00032 0.00063
Cl30 -0.00163 0.00050 -0.00080
Cl31 0.00213 0.00008 -0.00124
Cl32 0.00228 -0.00055 0.00314
Cl33 0.00073 -0.00081 -0.00306
Cl34 0.01468 0.00016 0.03889
Cl35 -0.00282 0.00039 0.00086
Cl36 0.00189 0.00038 -0.00020
Ca1 -0.03163 0.00007 -0.09758
Ca2 0.00050 -0.00045 -0.00197
Ca3 -0.00290 0.00003 0.01123
Ca4 0.00103 -0.00065 0.00206
Rb1 -0.00120 -0.00028 0.00153
Rb2 -0.00194 -0.00035 -0.00074
Rb3 -0.00148 0.00132 -0.00150
Rb4 0.00225 -0.00379 0.00082
Rb5 0.00332 0.00341 0.00149
Rb6 0.00052 -0.00144 -0.00012
Rb7 -0.00004 0.00028 0.00158
Rb8 0.00159 -0.00365 0.00003
Rb9 0.00160 0.00393 -0.00032
Rb10 -0.00255 -0.00018 -0.00114
Rb11 -0.00218 0.00009 -0.00075
Rb12 -0.00019 0.00038 0.00084
Sr1 0.00019 -0.00099 0.00060
Sr2 -0.00043 -0.00011 0.00162
Sr3 0.00301 -0.00110 -0.00281
Sr4 -0.00321 0.00101 0.01036
Cd1 0.00102 -0.00167 0.00136
Cd2 0.00071 -0.00130 0.00263
Cd3 0.00069 0.00197 -0.00016
Cd4 0.00044 0.00168 -0.00145

Ca1 moved by -0.00473 -0.00002 -0.01423
Cl1 -0.00001 0.00007 -0.00096
Cl2 0.00029 0.00051 0.00098
Cl3 -0.00024 -0.00267 0.00103
Cl4 -0.00037 -0.00065 -0.00121
Cl5 -0.00088 0.00045 -0.00078
Cl6 -0.00031 -0.00076 0.00084
Cl7 0.00028 0.00072 0.00162
Cl8 -0.00044 0.00066 0.00044
Cl9 0.00040 0.00002 -0.00048
Cl10 -0.00055 0.00149 0.00044
Cl11 -0.00220 0.00021 -0.00530
Cl12 0.00012 -0.00174 0.00235
Cl13 0.00169 -0.00011 0.00263
Cl14 0.00022 -0.00019 -0.00388
Cl15 0.00000 0.00013 0.00392
Cl16 0.00188 0.00032 -0.00061
Cl17 -0.01063 -0.00260 -0.03624
Cl18 0.00187 0.00027 0.00168
Cl19 -0.00049 -0.00132 -0.00492
Cl20 0.00006 0.00231 0.00227
Cl21 0.00064 0.00110 0.00081
Cl22 0.00090 0.00069 -0.00097
Cl23 0.00037 0.00023 -0.00200
Cl24 -0.00015 -0.00020 0.00011
Cl25 -0.00058 0.00037 0.00256
Cl26 0.00099 0.00007 0.00144
Cl27 -0.00008 0.00005 -0.00090
Cl28 -0.00015 0.00186 0.00236
Cl29 0.00062 0.00043 -0.00164
Cl30 -0.00134 -0.00047 0.00025
Cl31 -0.00256 -0.00006 0.00077
Cl32 -0.00270 -0.00065 -0.00335
Cl33 0.00026 -0.00060 0.00339
Cl34 -0.01412 -0.00051 -0.03711
Cl35 0.00086 0.00023 -0.00066
Cl36 -0.00230 0.00053 0.00155
Ca1 0.02919 0.00168 0.09931
Ca2 0.00037 -0.00009 0.00131
Ca3 0.00230 0.00029 -0.01184
Ca4 0.00011 -0.00047 -0.00212
Rb1 -0.00050 -0.00029 -0.00105
Rb2 0.00116 0.00251 0.00027
Rb3 0.00262 -0.00292 -0.00043
Rb4 -0.00237 0.00328 0.00078
Rb5 -0.00110 -0.00355 0.00147
Rb6 -0.00004 -0.00138 -0.00318
Rb7 -0.00061 0.00020 -0.00171
Rb8 -0.00295 0.00354 -0.00010
Rb9 -0.00323 -0.00327 -0.00026
Rb10 0.00018 0.00222 0.00006
Rb11 0.00041 -0.00225 0.00017
Rb12 0.00052 0.00038 -0.00186
Sr1 0.00018 0.00071 -0.00151
Sr2 -0.00047 -0.00171 -0.00059
Sr3 -0.00069 -0.00107 0.00441
Sr4 0.00236 0.00119 -0.01131
Cd1 0.00077 0.00019 -0.00030
Cd2 -0.00003 -0.00141 -0.00222
Cd3 0.00047 -0.00001 -0.00153
Cd4 -0.00001 0.00211 0.00178

Ca2 moved by 0.01500 0.00000 0.00000
Cl1 0.00314 0.00074 -0.00005
Cl2 0.00038 -0.00024 0.00057
Cl3 -0.00018 -0.00037 -0.00041
Cl4 -0.00297 -0.00057 0.00055
Cl5 0.01984 0.00012 0.00630
Cl6 -0.00006 -0.00094 -0.00049
Cl7 0.00038 0.00095 0.00028
Cl8 -0.00023 0.00075 -0.00086
Cl9 0.00539 -0.00003 -0.00879
Cl10 -0.00094 0.00091 -0.00014
Cl11 0.00283 0.00026 -0.00080
Cl12 0.00075 0.00089 0.00082
Cl13 0.00005 -0.00007 0.00050
Cl14 0.00111 -0.00048 -0.00029
Cl15 0.00016 0.00028 0.00062
Cl16 0.00003 0.00057 -0.00022
Cl17 0.00113 -0.00170 -0.00017
Cl18 0.00023 0.00027 -0.00018
Cl19 -0.00230 -0.00187 -0.00007
Cl20 0.00011 -0.00019 0.00056
Cl21 0.00077 0.00191 0.00031
Cl22 0.00590 0.00098 -0.00892
Cl23 0.02347 0.00016 0.00545
Cl24 -0.00061 -0.00014 -0.00010
Cl25 -0.00049 0.00011 0.00122
Cl26 0.00056 -0.00001 0.00127
Cl27 -0.00267 -0.00019 0.00103
Cl28 0.00050 -0.00056 0.00098
Cl29 -0.00289 0.00036 0.00001
Cl30 -0.00178 0.00003 -0.00026
Cl31 -0.00016 0.00035 -0.00029
Cl32 0.00010 -0.00029 -0.00011
Cl33 0.00050 -0.00077 0.00027
Cl34 -0.00019 0.00006 -0.00073
Cl35 -0.00106 0.00000 0.00009
Cl36 -0.00019 0.00013 0.00063
Ca1 -0.00086 0.00085 0.00092
Ca2 -0.07664 -0.00086 0.01037
Ca3 -0.00027 -0.00009 -0.00024
Ca4 0.00054 -0.00032 -0.00003
Rb1 -0.00096 -0.00029 0.00027
Rb2 -0.00005 0.00360 0.00177
Rb3 0.00116 -0.00316 0.00086
Rb4 0.00028 0.00238 0.00291
Rb5 0.00149 -0.00274 0.00360
Rb6 0.00013 -0.00142 -0.00162
Rb7 -0.00023 0.00024 -0.00025
Rb8 0.00027 -0.00225 -0.00168
Rb9 0.00017 0.00251 -0.00190
Rb10 -0.00018 -0.00102 -0.00217
Rb11 0.00015 0.00090 -0.00185
Rb12 0.00025 0.00038 -0.00068
Sr1 -0.00106 -0.00014 -0.00259
Sr2 -0.00169 -0.00101 -0.00161
Sr3 0.00130 -0.00098 0.00078
Sr4 -0.00040 0.00134 -0.00049
Cd1 0.00178 -0.00073 0.00023
Cd2 0.00035 -0.00159 0.00026
Cd3 0.00146 0.00099 -0.00113
Cd4 0.02239 0.00209 -0.00431

Ca2 moved by -0.01500 0.00000 0.00000
Cl1 -0.00392 -0.00069 0.00043
Cl2 -0.00011 0.00068 0.00008
Cl3 0.00040 -0.00044 -0.00040
Cl4 0.00254 -0.00050 -0.00078
Cl5 -0.02417 0.00119 -0.00665
Cl6 -0.00055 -0.00091 0.00140
Cl7 0.00030 0.00093 -0.00046
Cl8 -0.00072 0.00075 0.00105
Cl9 -0.00521 -0.00021 0.00961
Cl10 -0.00042 0.00104 -0.00018
Cl11 -0.00431 0.00050 -0.00063
Cl12 0.00019 -0.00009 0.00034
Cl13 0.00005 0.00004 0.00048
Cl14 0.00094 0.00008 -0.00031
Cl15 0.00016 0.00015 0.00039
Cl16 0.00018 0.00001 0.00001
Cl17 0.00122 -0.00134 -0.00014
Cl18 0.00023 0.00015 -0.00019
Cl19 0.00361 -0.00179 -0.00109
Cl20 0.00067 -0.00011 0.00062
Cl21 0.00028 0.00095 -0.00007
Cl22 -0.00447 0.00061 0.00855
Cl23 -0.02008 0.00010 -0.00729
Cl24 0.00016 -0.00012 -0.00071
Cl25 -0.00054 0.00013 0.00051
Cl26 0.00138 -0.00001 0.00067
Cl27 0.00282 -0.00011 -0.00013
Cl28 -0.00009 0.00042 0.00043
Cl29 0.00343 0.00040 -0.00101
Cl30 -0.00120 0.00001 -0.00029
Cl31 -0.00025 -0.00033 -0.00017
Cl32 -0.00021 -0.00091 -0.00019
Cl33 0.00049 -0.00063 0.00007
Cl34 -0.00024 -0.00042 -0.00071
Cl35 -0.00092 0.00064 0.00012
Cl36 -0.00024 0.00078 0.00073
Ca1 -0.00136 0.00079 0.00095
Ca2 0.07755 0.00028 -0.01101
Ca3 -0.00034 0.00042 -0.00029
Ca4 0.00060 -0.00081 -0.00003
Rb1 -0.00074 -0.00028 0.00022
Rb2 -0.00072 -0.00141 -0.00220
Rb3 -0.00004 0.00159 -0.00284
Rb4 -0.00036 -0.00295 -0.00134
Rb5 0.00071 0.00254 -0.00061
Rb6 0.00035 -0.00141 -0.00167
Rb7 -0.00042 0.00024 0.00012
Rb8 -0.00164 0.00219 0.00163
Rb9 -0.00179 -0.00180 0.00129
Rb10 -0.00220 0.00305 0.00105
Rb11 -0.00189 -0.00308 0.00132
Rb12 0.00007 0.00038 -0.00034
Sr1 0.00145 -0.00016 0.00169
Sr2 0.00077 -0.00082 0.00261
Sr3 0.00101 -0.00124 0.00083
Sr4 -0.00044 0.00086 -0.00053
Cd1 0.00001 -0.00074 0.00087
Cd2 0.00033 -0.00113 0.00015
Cd3 -0.00031 0.00098 -0.00059
Cd4 -0.02196 0.00166 0.00464

Ca2 moved by 0.00647 0.01353 0.00000
Cl1 0.00173 0.03253 0.00102
Cl2 0.00025 0.00017 0.00076
Cl3 -0.00004 -0.00052 -0.00053
Cl4 -0.00140 -0.00023 0.00010
Cl5 0.00764 0.00376 0.00270
Cl6 -0.00019 -0.00052 0.00004
Cl7 0.00036 0.00104 0.00002
Cl8 -0.00038 0.00113 -0.00032
Cl9 0.00251 0.00311 -0.00373
Cl10 -0.00083 0.00075 -0.00009
Cl11 0.00088 0.02734 -0.00021
Cl12 0.00065 0.00080 0.00028
Cl13 -0.00022 -0.00017 0.00047
Cl14 -0.00238 -0.00304 -0.00009
Cl15 0.00017 0.00014 0.00037
Cl16 0.00040 -0.00100 -0.00164
Cl17 0.00083 -0.00321 -0.00169
Cl18 0.00054 0.00012 -0.00025
Cl19 -0.00066 -0.00256 -0.00031
Cl20 0.00027 -0.00035 0.00063
Cl21 0.00064 0.00176 -0.00020
Cl22 0.00301 0.00417 -0.00417
Cl23 0.01043 0.00336 0.00168
Cl24 -0.00042 -0.00002 -0.00029
Cl25 -0.00050 0.00021 0.00100
Cl26 0.00081 0.00011 0.00110
Cl27 -0.00109 0.00014 0.00081
Cl28 0.00027 -0.00007 0.00115
Cl29 -0.00108 -0.00018 -0.00023
Cl30 -0.00158 -0.00010 -0.00038
Cl31 0.00017 -0.00017 -0.00029
Cl32 0.00336 -0.00308 -0.00012
Cl33 0.00050 -0.00083 0.00039
Cl34 0.00022 -0.00173 0.00087
Cl35 -0.00139 -0.00128 0.00149
Cl36 -0.00060 -0.00003 0.00065
Ca1 -0.00102 0.01091 0.00075
Ca2 -0.03335 -0.08489 0.00264
Ca3 -0.00046 0.00044 0.00061
Ca4 0.00031 -0.00005 -0.00076
Rb1 -0.00090 -0.00028 0.00029
Rb2 0.00212 0.00262 0.00261
Rb3 -0.00109 -0.00137 -0.00160
Rb4 0.00275 0.00136 0.00391
Rb5 -0.00120 -0.00078 0.00035
Rb6 0.00019 -0.00141 -0.00160
Rb7 -0.00028 0.00024 -0.00011
Rb8 -0.00276 -0.00048 0.00139
Rb9 0.00202 0.00183 -0.00319
Rb10 -0.00292 0.00046 0.00077
Rb11 0.00158 0.00014 -0.00293
Rb12 0.00021 0.00038 -0.00055
Sr1 -0.00036 -0.00067 -0.00136
Sr2 -0.00100 -0.00148 -0.00036
Sr3 0.00109 0.00870 0.00064
Sr4 -0.00020 0.00165 -0.00130
Cd1 0.00126 -0.00089 0.00046
Cd2 0.00057 -0.00110 0.00106
Cd3 0.00098 0.00082 -0.00102
Cd4 0.00956 0.00247 -0.00172

Ca2 moved by -0.00647 -0.01353 0.00000
Cl1 -0.00257 -0.02973 -0.00055
Cl2 0.00002 0.00027 -0.00011
Cl3 0.00026 -0.00029 -0.00027
Cl4 0.00096 -0.00084 -0.00029
Cl5 -0.00979 -0.00245 -0.00257
Cl6 -0.00043 -0.00132 0.00088
Cl7 0.00032 0.00084 -0.00020
Cl8 -0.00057 0.00037 0.00050
Cl9 -0.00230 -0.00339 0.00476
Cl10 -0.00053 0.00118 -0.00023
Cl11 -0.00224 -0.02917 -0.00128
Cl12 0.00028 0.00000 0.00088
Cl13 0.00031 0.00015 0.00051
Cl14 0.00443 0.00265 -0.00052
Cl15 0.00016 0.00029 0.00065
Cl16 -0.00019 0.00155 0.00142
Cl17 0.00151 0.00018 0.00140
Cl18 -0.00008 0.00031 -0.00013
Cl19 0.00196 -0.00106 -0.00085
Cl20 0.00051 0.00005 0.00055
Cl21 0.00041 0.00111 0.00043
Cl22 -0.00160 -0.00253 0.00360
Cl23 -0.00914 -0.00321 -0.00397
Cl24 -0.00002 -0.00024 -0.00052
Cl25 -0.00053 0.00003 0.00072
Cl26 0.00113 -0.00012 0.00084
Cl27 0.00124 -0.00044 0.00006
Cl28 0.00014 -0.00007 0.00025
Cl29 0.00162 0.00089 -0.00077
Cl30 -0.00139 0.00013 -0.00017
Cl31 -0.00057 0.00019 -0.00017
Cl32 -0.00347 0.00188 -0.00017
Cl33 0.00048 -0.00058 -0.00006
Cl34 -0.00066 0.00139 -0.00233
Cl35 -0.00059 0.00190 -0.00126
Cl36 0.00017 0.00094 0.00070
Ca1 -0.00120 -0.00940 0.00112
Ca2 0.03410 0.08421 -0.00334
Ca3 -0.00014 -0.00012 -0.00115
Ca4 0.00082 -0.00107 0.00069
Rb1 -0.00080 -0.00029 0.00020
Rb2 -0.00286 -0.00046 -0.00303
Rb3 0.00221 -0.00024 -0.00037
Rb4 -0.00287 -0.00190 -0.00236
Rb5 0.00341 0.00063 0.00263
Rb6 0.00029 -0.00142 -0.00169
Rb7 -0.00037 0.00024 -0.00002
Rb8 0.00138 0.00038 -0.00145
Rb9 -0.00361 -0.00114 0.00257
Rb10 0.00055 0.00160 -0.00188
Rb11 -0.00336 -0.00230 0.00241
Rb12 0.00012 0.00038 -0.00047
Sr1 0.00074 0.00038 0.00047
Sr2 0.00009 -0.00035 0.00136
Sr3 0.00122 -0.01079 0.00096
Sr4 -0.00064 0.00055 0.00028
Cd1 0.00053 -0.00058 0.00061
Cd2 0.00010 -0.00161 -0.00064
Cd3 0.00017 0.00115 -0.00068
Cd4 -0.00912 0.00128 0.00204

Ca2 moved by 0.00473 0.00002 0.01423
Cl1 0.00046 0.00117 0.00456
Cl2 0.00003 0.00188 -0.00109
Cl3 0.00005 -0.00066 -0.00096
Cl4 -0.00039 -0.00061 0.00177
Cl5 0.00921 0.00040 0.00752
Cl6 -0.00273 -0.00088 -0.00106
Cl7 0.00022 0.00088 -0.00338
Cl8 -0.00289 0.00079 -0.00142
Cl9 -0.00867 -0.00023 0.03425
Cl10 -0.00070 0.00138 -0.00076
Cl11 0.00029 0.00086 0.00376
Cl12 0.00034 -0.00135 -0.00093
Cl13 0.00005 -0.00003 -0.00004
Cl14 0.00086 -0.00025 0.00057
Cl15 0.00015 0.00004 -0.00116
Cl16 -0.00006 0.00027 0.00057
Cl17 0.00139 -0.00152 0.00057
Cl18 0.00024 0.00021 -0.00071
Cl19 -0.00075 -0.00186 0.00079
Cl20 0.00034 0.00015 -0.00002
Cl21 0.00044 -0.00036 -0.00127
Cl22 -0.00867 0.00031 0.03599
Cl23 0.01102 0.00010 0.00617
Cl24 0.00135 -0.00011 -0.00202
Cl25 -0.00062 0.00014 -0.00242
Cl26 0.00256 -0.00001 -0.00064
Cl27 -0.00012 -0.00012 0.00226
Cl28 0.00005 0.00163 -0.00089
Cl29 -0.00121 0.00032 0.00091
Cl30 -0.00151 -0.00031 -0.00085
Cl31 -0.00021 0.00001 -0.00060
Cl32 0.00007 -0.00069 0.00072
Cl33 0.00047 -0.00049 -0.00126
Cl34 0.00006 -0.00017 0.00017
Cl35 -0.00123 0.00030 0.00089
Cl36 -0.00018 0.00044 0.00032
Ca1 -0.00096 0.00112 -0.00073
Ca2 -0.01373 -0.00225 -0.10174
Ca3 -0.00029 0.00092 0.00078
Ca4 0.00054 -0.00122 0.00087
Rb1 -0.00057 -0.00032 0.00149
Rb2 0.00138 0.00379 0.00031
Rb3 0.00208 -0.00306 -0.00064
Rb4 0.00199 0.00278 0.00153
Rb5 0.00306 -0.00303 0.00212
Rb6 0.00052 -0.00141 -0.00029
Rb7 -0.00057 0.00022 0.00141
Rb8 -0.00270 0.00215 -0.00088
Rb9 -0.00272 -0.00196 -0.00114
Rb10 -0.00312 0.00317 -0.00134
Rb11 -0.00276 -0.00327 -0.00104
Rb12 -0.00007 0.00038 0.00091
Sr1 0.00188 -0.00023 0.00931
Sr2 0.00122 -0.00052 0.01025
Sr3 0.00111 -0.00073 -0.00101
Sr4 -0.00037 0.00036 0.00042
Cd1 0.00126 -0.00078 0.00216
Cd2 0.00024 -0.00067 0.00122
Cd3 0.00093 0.00094 0.00078
Cd4 0.01199 0.00205 -0.00510

Ca2 moved by -0.00473 -0.00002 -0.01423
Cl1 -0.00124 -0.00112 -0.00420
Cl2 0.00024 -0.00146 0.00174
Cl3 0.00016 -0.00015 0.00017
Cl4 -0.00004 -0.00046 -0.00196
Cl5 -0.01163 0.00084 -0.00734
Cl6 0.00209 -0.00097 0.00198
Cl7 0.00046 0.00100 0.00320
Cl8 0.00196 0.00071 0.00160
Cl9 0.00979 0.00001 -0.03575
Cl10 -0.00066 0.00056 0.00044
Cl11 -0.00177 -0.00009 -0.00518
Cl12 0.00060 0.00217 0.00210
Cl13 0.00005 0.00000 0.00101
Cl14 0.00119 -0.00014 -0.00117
Cl15 0.00018 0.00039 0.00217
Cl16 0.00027 0.00030 -0.00076
Cl17 0.00096 -0.00152 -0.00089
Cl18 0.00022 0.00022 0.00033
Cl19 0.00206 -0.00178 -0.00195
Cl20 0.00044 -0.00046 0.00119
Cl21 0.00062 0.00322 0.00149
Cl22 0.00920 0.00127 -0.03401
Cl23 -0.00953 0.00013 -0.00855
Cl24 -0.00179 -0.00015 0.00121
Cl25 -0.00041 0.00009 0.00414
Cl26 -0.00063 0.00000 0.00258
Cl27 0.00026 -0.00018 -0.00140
Cl28 0.00036 -0.00176 0.00228
Cl29 0.00175 0.00041 -0.00192
Cl30 -0.00146 0.00035 0.00029
Cl31 -0.00020 0.00002 0.00013
Cl32 -0.00018 -0.00051 -0.00102
Cl33 0.00052 -0.00091 0.00159
Cl34 -0.00049 -0.00018 -0.00160
Cl35 -0.00075 0.00033 -0.00069
Cl36 -0.00025 0.00047 0.00104
Ca1 -0.00126 0.00050 0.00261
Ca2 0.01459 0.00176 0.10108
Ca3 -0.00032 -0.00061 -0.00130
Ca4 0.00060 0.00010 -0.00092
Rb1 -0.00113 -0.00025 -0.00101
Rb2 -0.00212 -0.00161 -0.00076
Rb3 -0.00097 0.00149 -0.00131
Rb4 -0.00211 -0.00335 0.00006
Rb5 -0.00084 0.00282 0.00085
Rb6 -0.00004 -0.00143 -0.00301
Rb7 -0.00008 0.00026 -0.00154
Rb8 0.00132 -0.00222 0.00079
Rb9 0.00111 0.00266 0.00057
Rb10 0.00075 -0.00114 0.00025
Rb11 0.00100 0.00110 0.00047
Rb12 0.00040 0.00037 -0.00193
Sr1 -0.00149 -0.00006 -0.01028
Sr2 -0.00212 -0.00130 -0.00916
Sr3 0.00121 -0.00148 0.00262
Sr4 -0.00047 0.00183 -0.00146
Cd1 0.00054 -0.00069 -0.00109
Cd2 0.00043 -0.00204 -0.00081
Cd3 0.00021 0.00103 -0.00247
Cd4 -0.01156 0.00170 0.00543

Ca3 moved by 0.01500 0.00000 0.00000
Cl1 -0.00063 0.00017 0.00020
Cl2 -0.00287 0.00001 0.00085
Cl3 -0.00013 -0.00038 -0.00043
Cl4 -0.00022 -0.00060 -0.00001
Cl5 -0.00097 0.00095 0.00000
Cl6 -0.00027 -0.00088 0.00044
Cl7 0.00041 0.00120 -0.00016
Cl8 -0.00025 0.00101 0.00021
Cl9 0.00020 -0.00036 0.00042
Cl10 -0.00037 0.00024 0.00008
Cl11 -0.00040 0.00071 -0.00049
Cl12 0.00436 0.00031 0.00062
Cl13 0.03062 -0.00066 0.00983
Cl14 0.00070 -0.00019 0.00005
Cl15 0.00533 0.00023 -0.00451
Cl16 0.00015 0.00028 -0.00020
Cl17 0.00687 -0.00149 -0.00719
Cl18 0.00157 0.00025 -0.00136
Cl19 0.00100 -0.00232 -0.00039
Cl20 0.00419 0.00017 0.00072
Cl21 0.00092 0.00214 0.00036
Cl22 0.00065 0.00085 -0.00011
Cl23 0.00048 0.00004 -0.00117
Cl24 -0.00028 -0.00050 -0.00052
Cl25 -0.00055 0.00035 0.00075
Cl26 0.00115 -0.00024 0.00107
Cl27 0.00007 -0.00037 0.00046
Cl28 -0.00009 -0.00009 0.00066
Cl29 0.00002 0.00037 -0.00052
Cl30 -0.00400 0.00004 0.00022
Cl31 0.03097 -0.00020 0.00952
Cl32 0.00059 -0.00060 -0.00142
Cl33 -0.00245 -0.00073 0.00097
Cl34 -0.00009 -0.00019 -0.00045
Cl35 -0.00370 0.00031 0.00101
Cl36 -0.00085 0.00047 0.00112
Ca1 -0.00268 0.00072 -0.00130
Ca2 0.00047 -0.00045 -0.00032
Ca3 -0.09529 0.00071 -0.00220
Ca4 0.02143 -0.00034 -0.00442
Rb1 0.00014 -0.00265 -0.00161
Rb2 -0.00032 0.00107 -0.00039
Rb3 0.00027 -0.00376 0.00142
Rb4 0.00068 -0.00227 -0.00072
Rb5 0.00102 -0.00008 0.00157
Rb6 0.00043 -0.00429 0.00049
Rb7 -0.00008 0.00335 0.00237
Rb8 -0.00077 -0.00005 0.00004
Rb9 0.00007 0.00244 -0.00187
Rb10 -0.00089 0.00376 0.00128
Rb11 -0.00080 -0.00106 -0.00041
Rb12 0.00090 0.00243 -0.00210
Sr1 0.00040 -0.00009 -0.00052
Sr2 -0.00047 -0.00116 0.00065
Sr3 0.00223 -0.00110 0.00074
Sr4 0.00058 0.00111 -0.00052
Cd1 0.00091 -0.00047 0.00063
Cd2 -0.00131 -0.00133 -0.00265
Cd3 0.00080 0.00112 -0.00098
Cd4 0.00017 0.00210 0.00020

Ca3 moved by -0.01500 0.00000 0.00000
Cl1 -0.00014 0.00013 0.00018
Cl2 0.00315 0.00046 -0.00020
Cl3 0.00034 -0.00043 -0.00036
Cl4 -0.00022 -0.00047 -0.00021
Cl5 -0.00093 0.00027 0.00016
Cl6 -0.00035 -0.00097 0.00048
Cl7 0.00027 0.00069 -0.00002
Cl8 -0.00069 0.00048 -0.00002
Cl9 0.00011 0.00013 0.00037
Cl10 -0.00099 0.00170 -0.00041
Cl11 -0.00108 -0.00017 -0.00094
Cl12 -0.00342 0.00025 0.00055
Cl13 -0.03341 0.00073 -0.00965
Cl14 0.00135 -0.00021 -0.00065
Cl15 -0.00510 0.00020 0.00555
Cl16 0.00006 0.00029 -0.00002
Cl17 -0.00442 -0.00154 0.00687
Cl18 -0.00113 0.00018 0.00100
Cl19 0.00031 -0.00133 -0.00077
Cl20 -0.00341 -0.00029 0.00045
Cl21 0.00012 0.00071 -0.00014
Cl22 0.00067 0.00074 -0.00021
Cl23 0.00049 0.00018 -0.00117
Cl24 -0.00015 0.00024 -0.00030
Cl25 -0.00048 -0.00013 0.00096
Cl26 0.00078 0.00022 0.00088
Cl27 0.00008 0.00006 0.00044
Cl28 0.00050 -0.00005 0.00074
Cl29 0.00052 0.00036 -0.00048
Cl30 0.00103 -0.00004 -0.00077
Cl31 -0.02862 0.00024 -0.00921
Cl32 -0.00070 -0.00060 0.00111
Cl33 0.00343 -0.00068 -0.00061
Cl34 -0.00034 -0.00016 -0.00099
Cl35 0.00172 0.00031 -0.00082
Cl36 0.00043 0.00044 0.00022
Ca1 0.00043 0.00086 0.00315
Ca2 0.00040 -0.00005 -0.00033
Ca3 0.09480 -0.00045 0.00168
Ca4 -0.02029 -0.00077 0.00436
Rb1 -0.00185 0.00206 0.00208
Rb2 -0.00045 0.00109 -0.00006
Rb3 0.00083 0.00215 -0.00336
Rb4 -0.00077 0.00174 0.00232
Rb5 0.00118 -0.00010 0.00140
Rb6 0.00006 0.00149 -0.00380
Rb7 -0.00056 -0.00290 -0.00251
Rb8 -0.00061 -0.00003 -0.00011
Rb9 -0.00167 -0.00176 0.00130
Rb10 -0.00150 -0.00170 -0.00236
Rb11 -0.00095 -0.00110 -0.00014
Rb12 -0.00059 -0.00166 0.00107
Sr1 -0.00002 -0.00026 -0.00040
Sr2 -0.00042 -0.00066 0.00039
Sr3 0.00009 -0.00107 0.00089
Sr4 -0.00143 0.00109 -0.00052
Cd1 0.00087 -0.00101 0.00045
Cd2 0.00202 -0.00138 0.00310
Cd3 0.00036 0.00092 -0.00072
Cd4 0.00027 0.00166 0.00012

Ca3 moved by 0.00647 0.01353 0.00000
Cl1 -0.00049 0.00002 0.00023
Cl2 -0.00124 -0.00077 0.00056
Cl3 -0.00001 -0.00058 -0.00043
Cl4 -0.00022 -0.00065 0.00006
Cl5 -0.00049 0.00036 0.00012
Cl6 0.00002 -0.00103 0.00051
Cl7 0.00070 -0.00029 0.00137
Cl8 0.00353 -0.00173 0.00028
Cl9 -0.00013 -0.00168 -0.00103
Cl10 -0.00059 0.00086 0.00030
Cl11 -0.00055 0.00065 -0.00100
Cl12 0.00218 0.03207 0.00093
Cl13 0.01284 0.00322 0.00438
Cl14 0.00086 -0.00008 -0.00012
Cl15 0.00252 0.00346 -0.00198
Cl16 0.00012 0.00038 -0.00010
Cl17 0.00367 0.00212 -0.00355
Cl18 0.00085 0.00065 -0.00064
Cl19 0.00076 -0.00180 -0.00016
Cl20 0.00238 0.02114 0.00105
Cl21 0.00075 0.00222 -0.00008
Cl22 0.00066 0.00072 -0.00033
Cl23 0.00007 -0.00006 -0.00109
Cl24 -0.00066 -0.00068 -0.00048
Cl25 -0.00004 -0.00154 -0.00109
Cl26 -0.00301 -0.00281 0.00067
Cl27 -0.00021 -0.00174 0.00256
Cl28 0.00004 -0.00027 0.00076
Cl29 0.00019 0.00005 -0.00053
Cl30 -0.00254 -0.00051 -0.00005
Cl31 0.01312 0.00351 0.00387
Cl32 0.00026 -0.00015 -0.00069
Cl33 -0.00077 -0.00031 0.00057
Cl34 -0.00016 -0.00007 -0.00054
Cl35 -0.00215 0.00068 0.00040
Cl36 -0.00052 0.00057 0.00093
Ca1 -0.00183 0.00031 -0.00015
Ca2 0.00022 0.00006 0.00049
Ca3 -0.04074 -0.08005 0.00009
Ca4 0.00933 -0.00037 -0.00178
Rb1 -0.00286 -0.00087 0.00159
Rb2 -0.00035 0.00106 -0.00034
Rb3 -0.00191 -0.00139 -0.00264
Rb4 -0.00185 -0.00051 0.00222
Rb5 0.00107 -0.00006 0.00148
Rb6 -0.00215 -0.00198 -0.00279
Rb7 0.00225 0.00207 0.00336
Rb8 -0.00073 -0.00006 -0.00004
Rb9 0.00177 0.00172 -0.00291
Rb10 0.00131 0.00282 0.00209
Rb11 -0.00085 -0.00104 -0.00038
Rb12 0.00269 0.00195 -0.00337
Sr1 0.00031 0.00959 -0.00060
Sr2 -0.00025 -0.00060 0.00152
Sr3 0.00161 -0.00123 0.00079
Sr4 0.00001 0.00091 -0.00059
Cd1 0.00114 -0.00030 -0.00025
Cd2 -0.00043 -0.00167 -0.00132
Cd3 0.00053 0.01143 -0.00123
Cd4 -0.00002 0.00232 -0.00092

Ca3 moved by -0.00647 -0.01353 0.00000
Cl1 -0.00028 0.00028 0.00015
Cl2 0.00152 0.00119 0.00009
Cl3 0.00023 -0.00024 -0.00036
Cl4 -0.00022 -0.00042 -0.00028
Cl5 -0.00141 0.00086 0.00004
Cl6 -0.00064 -0.00081 0.00042
Cl7 -0.00002 0.00216 -0.00153
Cl8 -0.00446 0.00323 -0.00010
Cl9 0.00044 0.00143 0.00180
Cl10 -0.00077 0.00109 -0.00062
Cl11 -0.00093 -0.00010 -0.00043
Cl12 -0.00136 -0.02881 0.00024
Cl13 -0.01300 -0.00311 -0.00347
Cl14 0.00118 -0.00031 -0.00048
Cl15 -0.00226 -0.00307 0.00315
Cl16 0.00008 0.00019 -0.00011
Cl17 -0.00124 -0.00512 0.00305
Cl18 -0.00040 -0.00023 0.00026
Cl19 0.00056 -0.00187 -0.00100
Cl20 -0.00154 -0.02369 0.00013
Cl21 0.00030 0.00062 0.00031
Cl22 0.00066 0.00087 0.00001
Cl23 0.00090 0.00029 -0.00126
Cl24 0.00023 0.00042 -0.00034
Cl25 -0.00099 0.00179 0.00282
Cl26 0.00493 0.00280 0.00127
Cl27 0.00037 0.00144 -0.00168
Cl28 0.00036 0.00014 0.00064
Cl29 0.00035 0.00070 -0.00047
Cl30 -0.00044 0.00057 -0.00050
Cl31 -0.01321 -0.00360 -0.00425
Cl32 -0.00037 -0.00105 0.00039
Cl33 0.00176 -0.00109 -0.00025
Cl34 -0.00027 -0.00028 -0.00091
Cl35 0.00017 -0.00006 -0.00017
Cl36 0.00010 0.00034 0.00041
Ca1 -0.00040 0.00127 0.00198
Ca2 0.00065 -0.00055 -0.00113
Ca3 0.04011 0.07990 -0.00062
Ca4 -0.00819 -0.00075 0.00171
Rb1 0.00116 0.00033 -0.00111
Rb2 -0.00042 0.00110 -0.00011
Rb3 0.00304 -0.00018 0.00069
Rb4 0.00174 -0.00005 -0.00062
Rb5 0.00113 -0.00011 0.00149
Rb6 0.00262 -0.00087 -0.00051
Rb7 -0.00293 -0.00160 -0.00353
Rb8 -0.00065 -0.00002 -0.00003
Rb9 -0.00340 -0.00102 0.00235
Rb10 -0.00366 -0.00077 -0.00316
Rb11 -0.00091 -0.00112 -0.00017
Rb12 -0.00234 -0.00120 0.00231
Sr1 0.00006 -0.00981 -0.00033
Sr2 -0.00064 -0.00122 -0.00050
Sr3 0.00070 -0.00094 0.00081
Sr4 -0.00086 0.00128 -0.00044
Cd1 0.00065 -0.00118 0.00133
Cd2 0.00112 -0.00104 0.00178
Cd3 0.00063 -0.00948 -0.00047
Cd4 0.00045 0.00144 0.00125

Ca3 moved by 0.00473 0.00002 0.01423
Cl1 -0.00042 0.00041 -0.00048
Cl2 -0.00130 0.00013 0.00180
Cl3 0.00006 -0.00087 -0.00102
Cl4 -0.00023 -0.00024 -0.00216
Cl5 -0.00089 0.00075 -0.00039
Cl6 -0.00034 -0.00086 -0.00007
Cl7 0.00051 0.00109 0.00080
Cl8 -0.00035 0.00079 0.00101
Cl9 0.00039 -0.00018 0.00113
Cl10 -0.00078 0.00349 -0.00167
Cl11 -0.00087 -0.00168 -0.00222
Cl12 0.00168 0.00041 0.00487
Cl13 0.01645 -0.00035 0.00969
Cl14 0.00234 -0.00026 -0.00236
Cl15 -0.00567 -0.00003 0.02428
Cl16 -0.00002 0.00029 -0.00267
Cl17 -0.00615 -0.00189 0.02869
Cl18 -0.00207 0.00018 -0.00186
Cl19 0.00057 0.00035 -0.00216
Cl20 0.00169 0.00016 0.00490
Cl21 0.00039 -0.00086 -0.00150
Cl22 0.00069 0.00057 -0.00167
Cl23 0.00045 0.00013 -0.00168
Cl24 -0.00027 -0.00016 -0.00080
Cl25 -0.00076 0.00014 0.00202
Cl26 0.00112 0.00000 0.00189
Cl27 -0.00007 -0.00004 0.00154
Cl28 0.00016 0.00017 0.00013
Cl29 0.00023 -0.00010 -0.00113
Cl30 -0.00269 0.00000 0.00109
Cl31 0.01569 -0.00015 0.00878
Cl32 -0.00209 -0.00067 -0.00203
Cl33 0.00034 -0.00069 0.00181
Cl34 -0.00049 -0.00016 -0.00376
Cl35 -0.00081 0.00023 0.00154
Cl36 0.00161 0.00042 -0.00150
Ca1 0.00054 0.00097 0.01108
Ca2 0.00047 0.00061 0.00070
Ca3 -0.03206 0.00148 -0.08824
Ca4 0.01151 -0.00045 -0.00578
Rb1 -0.00277 0.00177 -0.00084
Rb2 -0.00068 0.00110 0.00137
Rb3 0.00246 -0.00479 0.00015
Rb4 -0.00176 0.00182 -0.00008
Rb5 0.00146 -0.00011 0.00293
Rb6 0.00189 -0.00456 -0.00103
Rb7 0.00162 0.00379 0.00070
Rb8 -0.00033 -0.00002 0.00135
Rb9 -0.00267 -0.00188 -0.00111
Rb10 0.00035 0.00391 -0.00003
Rb11 -0.00119 -0.00115 0.00121
Rb12 -0.00157 -0.00175 -0.00148
Sr1 0.00027 -0.00005 -0.00232
Sr2 -0.00054 0.00005 0.00139
Sr3 0.00145 -0.00102 0.00313
Sr4 -0.00023 0.00119 0.00143
Cd1 0.00099 -0.00180 0.00161
Cd2 0.00210 -0.00160 0.01037
Cd3 0.00048 0.00107 -0.00256
Cd4 0.00013 0.00094 0.00121

Ca3 moved by -0.00473 -0.00002 -0.01423
Cl1 -0.00036 -0.00011 0.00086
Cl2 0.00157 0.00031 -0.00115
Cl3 0.00015 0.00006 0.00021
Cl4 -0.00021 -0.00083 0.00195
Cl5 -0.00101 0.00047 0.00056
Cl6 -0.00028 -0.00099 0.00099
Cl7 0.00017 0.00080 -0.00099
Cl8 -0.00059 0.00071 -0.00083
Cl9 -0.00008 -0.00005 -0.00034
Cl10 -0.00058 -0.00156 0.00135
Cl11 -0.00061 0.00221 0.00078
Cl12 -0.00074 0.00015 -0.00372
Cl13 -0.01710 0.00035 -0.00872
Cl14 -0.00028 -0.00013 0.00176
Cl15 0.00657 0.00051 -0.02519
Cl16 0.00022 0.00027 0.00246
Cl17 0.00784 -0.00118 -0.02699
Cl18 0.00254 0.00024 0.00149
Cl19 0.00074 -0.00399 0.00099
Cl20 -0.00090 -0.00028 -0.00372
Cl21 0.00066 0.00373 0.00174
Cl22 0.00063 0.00102 0.00136
Cl23 0.00052 0.00009 -0.00066
Cl24 -0.00016 -0.00010 -0.00002
Cl25 -0.00026 0.00009 -0.00032
Cl26 0.00080 -0.00002 0.00005
Cl27 0.00023 -0.00027 -0.00064
Cl28 0.00025 -0.00031 0.00127
Cl29 0.00031 0.00084 0.00013
Cl30 -0.00028 0.00003 -0.00164
Cl31 -0.01537 0.00017 -0.00923
Cl32 0.00196 -0.00053 0.00172
Cl33 0.00063 -0.00072 -0.00148
Cl34 0.00006 -0.00019 0.00230
Cl35 -0.00116 0.00040 -0.00132
Cl36 -0.00203 0.00049 0.00284
Ca1 -0.00277 0.00060 -0.00916
Ca2 0.00041 -0.00110 -0.00136
Ca3 0.03154 -0.00113 0.08760
Ca4 -0.01037 -0.00067 0.00572
Rb1 0.00108 -0.00235 0.00135
Rb2 -0.00008 0.00106 -0.00182
Rb3 -0.00131 0.00315 -0.00212
Rb4 0.00165 -0.00236 0.00165
Rb5 0.00074 -0.00006 0.00004
Rb6 -0.00143 0.00176 -0.00225
Rb7 -0.00230 -0.00335 -0.00082
Rb8 -0.00105 -0.00007 -0.00142
Rb9 0.00105 0.00257 0.00050
Rb10 -0.00271 -0.00184 -0.00107
Rb11 -0.00056 -0.00101 -0.00177
Rb12 0.00190 0.00252 0.00048
Sr1 0.00010 -0.00028 0.00140
Sr2 -0.00036 -0.00188 -0.00034
Sr3 0.00087 -0.00115 -0.00152
Sr4 -0.00063 0.00100 -0.00246
Cd1 0.00080 0.00033 -0.00052
Cd2 -0.00141 -0.00111 -0.00999
Cd3 0.00067 0.00095 0.00086
Cd4 0.00030 0.00281 -0.00090

Ca4 moved by 0.01500 0.00000 0.00000
Cl1 -0.00008 0.00062 -0.00004
Cl2 0.00408 -0.00061 0.00043
Cl3 0.00037 -0.00090 -0.00058
Cl4 -0.00023 -0.00060 -0.00020
Cl5 -0.00092 0.00025 0.00016
Cl6 -0.00031 -0.00099 0.00048
Cl7 0.00026 0.00065 0.00001
Cl8 -0.00021 0.00048 0.00004
Cl9 0.00007 0.00019 0.00039
Cl10 -0.00096 0.00099 -0.00016
Cl11 -0.00105 0.00033 -0.00072
Cl12 -0.00251 0.00043 0.00006
Cl13 0.03031 -0.00012 -0.00949
Cl14 0.00061 -0.00019 -0.00064
Cl15 -0.00243 0.00024 -0.00028
Cl16 0.00014 0.00027 -0.00040
Cl17 -0.00157 -0.00145 -0.00084
Cl18 0.00042 0.00023 0.00102
Cl19 0.00036 -0.00185 -0.00052
Cl20 -0.00223 -0.00013 0.00009
Cl21 0.00021 0.00143 0.00014
Cl22 0.00066 0.00087 -0.00023
Cl23 0.00050 0.00017 -0.00117
Cl24 -0.00019 0.00021 -0.00034
Cl25 -0.00049 -0.00009 0.00082
Cl26 0.00115 0.00022 0.00097
Cl27 0.00004 0.00001 0.00042
Cl28 0.00057 0.00047 0.00043
Cl29 0.00060 -0.00015 -0.00069
Cl30 0.00208 0.00022 -0.00030
Cl31 0.02711 0.00088 -0.00865
Cl32 0.00034 -0.00059 0.00116
Cl33 0.00667 -0.00087 0.00921
Cl34 -0.00015 -0.00016 -0.00105
Cl35 0.00545 0.00003 0.01018
Cl36 -0.00063 0.00046 0.00035
Ca1 0.00005 0.00078 0.00104
Ca2 0.00041 -0.00051 -0.00035
Ca3 0.02056 -0.00011 0.00433
Ca4 -0.09211 -0.00015 -0.00637
Rb1 0.00006 0.00198 0.00188
Rb2 -0.00028 0.00108 -0.00007
Rb3 0.00119 0.00175 -0.00282
Rb4 0.00089 0.00194 0.00241
Rb5 0.00099 -0.00010 0.00141
Rb6 0.00052 0.00146 -0.00386
Rb7 0.00001 -0.00248 -0.00201
Rb8 -0.00081 -0.00003 -0.00011
Rb9 0.00010 -0.00179 0.00116
Rb10 -0.00094 -0.00193 -0.00267
Rb11 -0.00078 -0.00108 -0.00013
Rb12 0.00121 -0.00168 0.00113
Sr1 0.00031 -0.00029 -0.00037
Sr2 -0.00043 -0.00118 0.00047
Sr3 -0.00051 -0.00106 0.00298
Sr4 -0.00197 0.00122 0.00166
Cd1 0.00090 -0.00048 0.00046
Cd2 0.00143 -0.00136 0.00045
Cd3 0.00090 0.00097 -0.00079
Cd4 0.00025 0.00217 0.00012

Ca4 moved by -0.01500 0.00000 0.00000
Cl1 -0.00069 -0.00032 0.00043
Cl2 -0.00382 0.00127 0.00024
Cl3 -0.00015 0.00008 -0.00022
Cl4 -0.00022 -0.00047 -0.00001
Cl5 -0.00098 0.00097 0.00001
Cl6 -0.00031 -0.00086 0.00045
Cl7 0.00042 0.00123 -0.00020
Cl8 -0.00073 0.00102 0.00014
Cl9 0.00024 -0.00044 0.00040
Cl10 -0.00040 0.00094 -0.00016
Cl11 -0.00044 0.00021 -0.00071
Cl12 0.00345 0.00034 0.00110
Cl13 -0.02753 0.00004 0.00968
Cl14 0.00145 -0.00020 0.00004
Cl15 0.00276 0.00019 0.00133
Cl16 0.00006 0.00029 0.00019
Cl17 0.00392 -0.00159 0.00051
Cl18 0.00005 0.00019 -0.00138
Cl19 0.00095 -0.00179 -0.00064
Cl20 0.00301 -0.00014 0.00108
Cl21 0.00084 0.00143 0.00009
Cl22 0.00065 0.00072 -0.00009
Cl23 0.00047 0.00005 -0.00118
Cl24 -0.00025 -0.00048 -0.00048
Cl25 -0.00054 0.00034 0.00089
Cl26 0.00077 -0.00023 0.00097
Cl27 0.00011 -0.00030 0.00048
Cl28 -0.00015 -0.00060 0.00097
Cl29 -0.00007 0.00090 -0.00031
Cl30 -0.00506 -0.00036 -0.00026
Cl31 -0.03024 -0.00097 0.00888
Cl32 -0.00047 -0.00060 -0.00147
Cl33 -0.00557 -0.00054 -0.00887
Cl34 -0.00028 -0.00019 -0.00040
Cl35 -0.00755 0.00059 -0.00992
Cl36 0.00019 0.00045 0.00101
Ca1 -0.00228 0.00080 0.00085
Ca2 0.00047 0.00002 -0.00031
Ca3 -0.02117 0.00042 -0.00486
Ca4 0.09331 -0.00085 0.00636
Rb1 -0.00175 -0.00257 -0.00141
Rb2 -0.00048 0.00108 -0.00038
Rb3 -0.00006 -0.00337 0.00087
Rb4 -0.00100 -0.00247 -0.00081
Rb5 0.00122 -0.00007 0.00156
Rb6 -0.00005 -0.00426 0.00055
Rb7 -0.00067 0.00293 0.00187
Rb8 -0.00057 -0.00006 0.00004
Rb9 -0.00173 0.00247 -0.00173
Rb10 -0.00142 0.00400 0.00159
Rb11 -0.00097 -0.00108 -0.00042
Rb12 -0.00087 0.00244 -0.00216
Sr1 0.00006 0.00006 -0.00055
Sr2 -0.00046 -0.00065 0.00057
Sr3 0.00284 -0.00111 -0.00141
Sr4 0.00110 0.00098 -0.00266
Cd1 0.00089 -0.00099 0.00063
Cd2 -0.00074 -0.00136 -0.00006
Cd3 0.00025 0.00092 -0.00091
Cd4 0.00018 0.00158 0.00020

Ca4 moved by 0.00647 0.01353 0.00000
Cl1 -0.00026 0.00041 0.00044
Cl2 0.00111 0.02708 0.00139
Cl3 0.00021 -0.00057 -0.00088
Cl4 -0.00022 -0.00066 -0.00032
Cl5 -0.00136 0.00015 0.00003
Cl6 -0.00063 -0.00107 0.00042
Cl7 -0.00004 -0.00054 -0.00145
Cl8 -0.00432 -0.00198 -0.00001
Cl9 0.00040 -0.00138 0.00171
Cl10 -0.00076 0.00085 -0.00013
Cl11 -0.00091 0.00020 -0.00080
Cl12 -0.00083 -0.00039 0.00041
Cl13 0.01209 0.00332 -0.00353
Cl14 0.00086 -0.00009 -0.00043
Cl15 -0.00097 0.00056 0.00004
Cl16 0.00012 0.00037 -0.00026
Cl17 -0.00001 -0.00114 -0.00031
Cl18 0.00032 0.00061 0.00029
Cl19 0.00053 -0.00217 -0.00055
Cl20 -0.00066 -0.00075 0.00042
Cl21 0.00041 0.00125 0.00002
Cl22 0.00066 0.00074 -0.00001
Cl23 0.00087 0.00000 -0.00126
Cl24 0.00019 -0.00030 -0.00037
Cl25 -0.00093 -0.00166 0.00277
Cl26 0.00518 -0.00260 0.00144
Cl27 0.00036 -0.00168 -0.00158
Cl28 0.00043 0.00043 0.00090
Cl29 0.00035 0.00038 -0.00101
Cl30 0.00014 0.02316 0.00037
Cl31 0.01311 0.00403 -0.00422
Cl32 0.00009 -0.00020 0.00045
Cl33 0.00316 0.00250 0.00422
Cl34 -0.00019 -0.00008 -0.00089
Cl35 0.00149 0.00343 0.00369
Cl36 -0.00038 0.00056 0.00050
Ca1 -0.00063 0.00066 0.00090
Ca2 0.00065 0.00004 -0.00103
Ca3 0.00888 0.00014 0.00175
Ca4 -0.03905 -0.07685 -0.00451
Rb1 0.00199 0.00132 0.00298
Rb2 -0.00035 0.00111 -0.00011
Rb3 0.00264 0.00093 -0.00306
Rb4 0.00254 0.00100 0.00360
Rb5 0.00105 -0.00012 0.00150
Rb6 0.00267 0.00018 -0.00459
Rb7 -0.00247 -0.00037 0.00091
Rb8 -0.00073 0.00000 -0.00002
Rb9 -0.00274 0.00017 -0.00178
Rb10 -0.00371 0.00023 0.00067
Rb11 -0.00084 -0.00111 -0.00017
Rb12 -0.00128 -0.00024 -0.00167
Sr1 0.00046 0.00944 -0.00061
Sr2 -0.00066 -0.00060 -0.00038
Sr3 0.00048 -0.00163 0.00158
Sr4 -0.00108 0.00062 0.00061
Cd1 0.00068 -0.00028 0.00130
Cd2 0.00081 -0.00147 0.00041
Cd3 0.00065 0.01187 -0.00103
Cd4 0.00043 0.00233 0.00122

Ca4 moved by -0.00647 -0.01353 0.00000
Cl1 -0.00051 -0.00012 -0.00006
Cl2 -0.00065 -0.02893 -0.00086
Cl3 0.00000 -0.00025 0.00008
Cl4 -0.00022 -0.00041 0.00010
Cl5 -0.00054 0.00107 0.00013
Cl6 0.00001 -0.00078 0.00051
Cl7 0.00072 0.00243 0.00128
Cl8 0.00339 0.00348 0.00019
Cl9 -0.00009 0.00115 -0.00094
Cl10 -0.00060 0.00110 -0.00019
Cl11 -0.00057 0.00035 -0.00064
Cl12 0.00177 0.00121 0.00075
Cl13 -0.01172 -0.00346 0.00444
Cl14 0.00119 -0.00030 -0.00017
Cl15 0.00130 -0.00013 0.00096
Cl16 0.00009 0.00020 0.00005
Cl17 0.00236 -0.00189 0.00001
Cl18 0.00015 -0.00018 -0.00066
Cl19 0.00079 -0.00148 -0.00061
Cl20 0.00144 0.00043 0.00075
Cl21 0.00064 0.00160 0.00022
Cl22 0.00066 0.00086 -0.00031
Cl23 0.00009 0.00022 -0.00109
Cl24 -0.00063 0.00004 -0.00045
Cl25 -0.00010 0.00189 -0.00104
Cl26 -0.00326 0.00258 0.00051
Cl27 -0.00020 0.00137 0.00246
Cl28 -0.00002 -0.00055 0.00050
Cl29 0.00019 0.00037 0.00001
Cl30 -0.00319 -0.02093 -0.00084
Cl31 -0.01393 -0.00390 0.00385
Cl32 -0.00022 -0.00100 -0.00074
Cl33 -0.00208 -0.00387 -0.00365
Cl34 -0.00024 -0.00027 -0.00056
Cl35 -0.00358 -0.00284 -0.00372
Cl36 -0.00006 0.00035 0.00085
Ca1 -0.00159 0.00091 0.00097
Ca2 0.00023 -0.00053 0.00039
Ca3 -0.00950 0.00018 -0.00228
Ca4 0.04021 0.07596 0.00448
Rb1 -0.00371 -0.00189 -0.00253
Rb2 -0.00042 0.00105 -0.00034
Rb3 -0.00154 -0.00252 0.00112
Rb4 -0.00262 -0.00155 -0.00198
Rb5 0.00115 -0.00006 0.00147
Rb6 -0.00217 -0.00301 0.00126
Rb7 0.00182 0.00087 -0.00105
Rb8 -0.00065 -0.00008 -0.00005
Rb9 0.00114 0.00055 0.00120
Rb10 0.00133 0.00179 -0.00176
Rb11 -0.00092 -0.00106 -0.00038
Rb12 0.00161 0.00097 0.00065
Sr1 -0.00008 -0.00980 -0.00031
Sr2 -0.00024 -0.00122 0.00140
Sr3 0.00184 -0.00054 -0.00002
Sr4 0.00023 0.00158 -0.00160
Cd1 0.00110 -0.00119 -0.00023
Cd2 -0.00013 -0.00124 0.00000
Cd3 0.00051 -0.00987 -0.00067
Cd4 0.00000 0.00141 -0.00089

Ca4 moved by 0.00473 0.00002 0.01423
Cl1 -0.00008 0.00213 -0.00137
Cl2 0.00153 0.00120 0.00489
Cl3 0.00034 -0.00249 -0.00186
Cl4 -0.00024 -0.00073 -0.00209
Cl5 -0.00087 0.00038 -0.00028
Cl6 -0.00029 -0.00095 -0.00006
Cl7 0.00048 0.00076 0.00061
Cl8 -0.00050 0.00047 0.00092
Cl9 0.00034 0.00006 0.00122
Cl10 -0.00083 0.00149 -0.00082
Cl11 -0.00092 -0.00004 -0.00132
Cl12 -0.00002 0.00041 0.00174
Cl13 0.00240 -0.00005 0.00402
Cl14 -0.00041 -0.00020 -0.00234
Cl15 -0.00149 0.00016 0.00138
Cl16 0.00024 0.00024 -0.00362
Cl17 -0.00074 -0.00144 0.00087
Cl18 0.00262 0.00025 -0.00104
Cl19 0.00052 -0.00134 -0.00116
Cl20 -0.00002 -0.00025 0.00169
Cl21 0.00039 0.00110 -0.00047
Cl22 0.00069 0.00105 -0.00165
Cl23 0.00049 0.00011 -0.00165
Cl24 -0.00026 0.00006 -0.00078
Cl25 -0.00079 -0.00006 0.00202
Cl26 0.00140 0.00003 0.00185
Cl27 -0.00014 -0.00004 0.00145
Cl28 0.00056 0.00202 -0.00102
Cl29 0.00060 -0.00197 -0.00201
Cl30 -0.00034 0.00041 0.00395
Cl31 0.00335 0.00017 0.00312
Cl32 0.00214 -0.00055 -0.00100
Cl33 0.01305 -0.00116 0.03717
Cl34 0.00003 -0.00015 -0.00389
Cl35 0.01340 -0.00057 0.04069
Cl36 -0.00196 0.00048 -0.00119
Ca1 -0.00065 0.00072 0.00302
Ca2 0.00043 -0.00110 0.00056
Ca3 0.00212 0.00023 -0.00319
Ca4 -0.03480 -0.00239 -0.10390
Rb1 0.00160 0.00329 0.00036
Rb2 -0.00008 0.00105 0.00136
Rb3 -0.00044 -0.00158 -0.00179
Rb4 0.00237 0.00342 0.00098
Rb5 0.00076 -0.00010 0.00281
Rb6 -0.00143 -0.00280 -0.00219
Rb7 -0.00167 0.00133 -0.00071
Rb8 -0.00104 -0.00001 0.00119
Rb9 0.00150 -0.00331 -0.00031
Rb10 -0.00292 0.00244 -0.00114
Rb11 -0.00060 -0.00108 0.00124
Rb12 0.00263 -0.00311 -0.00027
Sr1 0.00026 0.00021 -0.00224
Sr2 -0.00051 -0.00184 0.00137
Sr3 -0.00154 -0.00100 0.01193
Sr4 -0.00307 0.00164 0.01027
Cd1 0.00095 0.00004 0.00165
Cd2 0.00067 -0.00142 0.00236
Cd3 0.00058 0.00154 -0.00245
Cd4 0.00019 0.00289 0.00113

Ca4 moved by -0.00473 -0.00002 -0.01423
Cl1 -0.00069 -0.00181 0.00174
Cl2 -0.00126 -0.00054 -0.00422
Cl3 -0.00013 0.00170 0.00106
Cl4 -0.00021 -0.00034 0.00187
Cl5 -0.00103 0.00084 0.00044
Cl6 -0.00033 -0.00090 0.00098
Cl7 0.00021 0.00112 -0.00081
Cl8 -0.00044 0.00103 -0.00073
Cl9 -0.00003 -0.00029 -0.00042
Cl10 -0.00053 0.00044 0.00049
Cl11 -0.00056 0.00058 -0.00011
Cl12 0.00096 0.00040 -0.00058
Cl13 -0.00253 0.00003 -0.00298
Cl14 0.00245 -0.00020 0.00174
Cl15 0.00184 0.00027 -0.00039
Cl16 -0.00003 0.00032 0.00341
Cl17 0.00307 -0.00159 -0.00115
Cl18 -0.00217 0.00017 0.00067
Cl19 0.00079 -0.00230 0.00000
Cl20 0.00080 -0.00007 -0.00051
Cl21 0.00066 0.00176 0.00070
Cl22 0.00063 0.00055 0.00134
Cl23 0.00047 0.00011 -0.00069
Cl24 -0.00018 -0.00033 -0.00004
Cl25 -0.00024 0.00030 -0.00032
Cl26 0.00052 -0.00004 0.00008
Cl27 0.00030 -0.00026 -0.00053
Cl28 -0.00015 -0.00218 0.00243
Cl29 -0.00006 0.00269 0.00100
Cl30 -0.00264 -0.00056 -0.00450
Cl31 -0.00355 -0.00014 -0.00362
Cl32 -0.00223 -0.00065 0.00071
Cl33 -0.01296 -0.00026 -0.04010
Cl34 -0.00047 -0.00020 0.00245
Cl35 -0.01441 0.00113 -0.03719
Cl36 0.00154 0.00043 0.00254
Ca1 -0.00157 0.00085 -0.00116
Ca2 0.00044 0.00060 -0.00122
Ca3 -0.00272 0.00009 0.00266
Ca4 0.03587 0.00129 0.10378
Rb1 -0.00333 -0.00389 0.00014
Rb2 -0.00069 0.00111 -0.00181
Rb3 0.00156 -0.00001 -0.00019
Rb4 -0.00245 -0.00392 0.00060
Rb5 0.00144 -0.00007 0.00016
Rb6 0.00192 -0.00003 -0.00108
Rb7 0.00102 -0.00085 0.00061
Rb8 -0.00034 -0.00007 -0.00126
Rb9 -0.00309 0.00397 -0.00029
Rb10 0.00054 -0.00040 0.00001
Rb11 -0.00116 -0.00108 -0.00179
Rb12 -0.00233 0.00390 -0.00074
Sr1 0.00012 -0.00046 0.00132
Sr2 -0.00038 0.00002 -0.00032
Sr3 0.00384 -0.00117 -0.01024
Sr4 0.00224 0.00054 -0.01138
Cd1 0.00083 -0.00151 -0.00055
Cd2 0.00001 -0.00130 -0.00194
Cd3 0.00058 0.00038 0.00075
Cd4 0.00024 0.00087 -0.00082

Rb1 moved by 0.01500 0.00000 0.00000
Cl1 -0.00037 0.00014 0.00006
Cl2 0.00000 0.00018 -0.00084
Cl3 -0.00035 0.00010 0.00126
Cl4 -0.00027 -0.00029 0.00030
Cl5 -0.00093 0.00060 0.00012
Cl6 0.00100 -0.00092 0.00054
Cl7 0.00240 -0.00068 0.00029
Cl8 0.00103 0.00074 0.00015
Cl9 0.00008 0.00011 -0.00008
Cl10 -0.00077 0.00198 -0.00017
Cl11 -0.00071 0.00029 -0.00072
Cl12 0.00039 0.00136 0.00062
Cl13 -0.00137 -0.00001 0.00052
Cl14 0.00105 -0.00020 -0.00032
Cl15 0.00304 -0.00243 0.00007
Cl16 0.00003 0.00058 -0.00050
Cl17 0.00108 -0.00127 0.00033
Cl18 -0.00132 0.00029 -0.00019
Cl19 0.00066 -0.00182 -0.00045
Cl20 0.00037 -0.00058 0.00175
Cl21 0.00035 0.00177 -0.00116
Cl22 0.00059 0.00059 -0.00058
Cl23 0.00048 0.00012 -0.00114
Cl24 -0.00165 -0.00010 -0.00044
Cl25 0.00190 0.00229 0.00124
Cl26 -0.00056 -0.00010 0.00095
Cl27 0.00003 -0.00040 0.00090
Cl28 0.00012 -0.00101 0.00073
Cl29 0.00029 0.00037 -0.00048
Cl30 -0.00159 -0.00097 -0.00027
Cl31 0.00135 0.00005 -0.00023
Cl32 -0.00003 -0.00059 -0.00014
Cl33 0.00318 0.00169 0.00010
Cl34 -0.00033 -0.00037 -0.00027
Cl35 -0.00112 0.00003 -0.00044
Cl36 0.00127 0.00048 0.00058
Ca1 -0.00121 0.00078 0.00060
Ca2 0.00032 -0.00025 0.00001
Ca3 0.00069 -0.00253 -0.00261
Ca4 0.00147 0.00218 0.00226
Rb1 -0.01900 -0.00116 -0.00039
Rb2 -0.00100 0.00115 -0.00028
Rb3 -0.00007 -0.00084 -0.00118
Rb4 -0.00002 -0.00023 0.00077
Rb5 0.00114 -0.00015 0.00147
Rb6 0.00003 -0.00145 -0.00161
Rb7 0.00296 0.00026 -0.00012
Rb8 0.00000 0.00001 -0.00003
Rb9 -0.00003 0.00032 -0.00025
Rb10 -0.00114 0.00105 -0.00056
Rb11 -0.00085 -0.00114 -0.00028
Rb12 -0.00016 0.00036 -0.00049
Sr1 0.00123 -0.00324 0.00191
Sr2 0.00055 0.00187 0.00284
Sr3 0.00106 -0.00108 0.00121
Sr4 0.00070 0.00368 -0.00305
Cd1 0.00156 -0.00299 -0.00143
Cd2 0.00107 -0.00381 0.00236
Cd3 0.00126 0.00339 -0.00295
Cd4 0.00013 0.00188 -0.00031

Rb1 moved by -0.01500 0.00000 0.00000
Cl1 -0.00040 0.00016 0.00032
Cl2 0.00035 0.00025 0.00155
Cl3 0.00060 -0.00091 -0.00208
Cl4 -0.00017 -0.00078 -0.00052
Cl5 -0.00097 0.00062 0.00004
Cl6 -0.00162 -0.00093 0.00038
Cl7 -0.00164 0.00244 -0.00048
Cl8 -0.00197 0.00075 0.00004
Cl9 0.00023 -0.00035 0.00087
Cl10 -0.00059 -0.00005 -0.00015
Cl11 -0.00077 0.00025 -0.00071
Cl12 0.00055 -0.00056 0.00054
Cl13 0.00147 -0.00002 0.00046
Cl14 0.00100 -0.00019 -0.00029
Cl15 -0.00281 0.00303 0.00094
Cl16 0.00017 -0.00001 0.00029
Cl17 0.00127 -0.00176 -0.00063
Cl18 0.00178 0.00013 -0.00019
Cl19 0.00066 -0.00182 -0.00071
Cl20 0.00033 0.00028 -0.00053
Cl21 0.00063 0.00109 0.00135
Cl22 0.00073 0.00100 0.00027
Cl23 0.00049 0.00011 -0.00121
Cl24 0.00122 -0.00016 -0.00037
Cl25 -0.00301 -0.00220 0.00049
Cl26 0.00249 0.00009 0.00099
Cl27 0.00013 0.00010 -0.00002
Cl28 0.00029 0.00087 0.00067
Cl29 0.00025 0.00037 -0.00053
Cl30 -0.00139 0.00100 -0.00028
Cl31 -0.00175 -0.00002 -0.00023
Cl32 -0.00009 -0.00061 -0.00016
Cl33 -0.00211 -0.00294 0.00023
Cl34 -0.00011 0.00002 -0.00118
Cl35 -0.00087 0.00059 0.00065
Cl36 -0.00170 0.00044 0.00076
Ca1 -0.00101 0.00079 0.00127
Ca2 0.00055 -0.00024 -0.00066
Ca3 -0.00129 0.00287 0.00209
Ca4 -0.00034 -0.00328 -0.00232
Rb1 0.01734 0.00053 0.00083
Rb2 0.00023 0.00101 -0.00017
Rb3 0.00120 -0.00075 -0.00079
Rb4 -0.00008 -0.00031 0.00081
Rb5 0.00107 -0.00002 0.00150
Rb6 0.00045 -0.00138 -0.00168
Rb7 -0.00362 0.00022 0.00000
Rb8 -0.00138 -0.00009 -0.00004
Rb9 -0.00158 0.00038 -0.00033
Rb10 -0.00123 0.00099 -0.00054
Rb11 -0.00091 -0.00102 -0.00027
Rb12 0.00049 0.00039 -0.00052
Sr1 -0.00087 0.00293 -0.00282
Sr2 -0.00143 -0.00371 -0.00181
Sr3 0.00126 -0.00109 0.00040
Sr4 -0.00155 -0.00147 0.00201
Cd1 0.00021 0.00151 0.00251
Cd2 -0.00038 0.00111 -0.00195
Cd3 -0.00009 -0.00144 0.00125
Cd4 0.00030 0.00187 0.00064

Rb1 moved by 0.00647 0.01353 0.00000
Cl1 -0.00038 0.00038 0.00014
Cl2 0.00007 0.00243 -0.00016
Cl3 -0.00006 0.00189 0.00028
Cl4 -0.00013 -0.00045 -0.00016
Cl5 -0.00094 0.00063 0.00019
Cl6 0.00046 -0.00153 -0.00081
Cl7 -0.00011 0.00336 -0.00045
Cl8 -0.00005 0.00010 0.00155
Cl9 0.00027 -0.00004 0.00059
Cl10 -0.00040 -0.00054 -0.00013
Cl11 -0.00072 0.00004 -0.00071
Cl12 0.00077 -0.00053 0.00056
Cl13 -0.00060 -0.00005 0.00019
Cl14 0.00102 -0.00018 -0.00018
Cl15 -0.00108 0.00345 0.00082
Cl16 0.00020 0.00039 -0.00005
Cl17 0.00129 -0.00136 -0.00031
Cl18 -0.00034 0.00020 0.00012
Cl19 0.00066 -0.00153 -0.00052
Cl20 0.00042 0.00193 0.00103
Cl21 0.00037 0.00380 -0.00049
Cl22 0.00050 0.00068 -0.00070
Cl23 0.00048 0.00012 -0.00122
Cl24 -0.00068 -0.00020 -0.00074
Cl25 0.00233 0.00485 0.00153
Cl26 0.00011 -0.00012 0.00127
Cl27 -0.00008 -0.00024 0.00095
Cl28 -0.00014 -0.00176 0.00073
Cl29 0.00028 0.00009 -0.00048
Cl30 -0.00188 -0.00210 -0.00026
Cl31 0.00049 -0.00065 -0.00183
Cl32 -0.00003 -0.00057 -0.00028
Cl33 0.00395 0.00477 -0.00002
Cl34 -0.00039 -0.00024 -0.00013
Cl35 -0.00123 0.00017 -0.00052
Cl36 0.00070 -0.00012 0.00206
Ca1 -0.00117 0.00077 0.00080
Ca2 0.00038 -0.00024 -0.00021
Ca3 -0.00200 -0.00060 0.00138
Ca4 0.00302 0.00124 0.00371
Rb1 -0.00946 -0.02350 0.00001
Rb2 -0.00060 0.00049 -0.00021
Rb3 0.00026 -0.00153 -0.00110
Rb4 -0.00006 0.00021 0.00065
Rb5 0.00112 0.00033 0.00158
Rb6 0.00016 0.00059 -0.00160
Rb7 0.00110 -0.00093 -0.00007
Rb8 -0.00044 -0.00028 -0.00002
Rb9 -0.00044 0.00006 -0.00029
Rb10 -0.00114 0.00153 -0.00043
Rb11 -0.00088 -0.00064 -0.00041
Rb12 -0.00005 0.00249 -0.00052
Sr1 -0.00158 -0.00064 -0.00216
Sr2 0.00201 0.00098 0.00427
Sr3 0.00112 -0.00106 0.00097
Sr4 0.00211 0.00258 -0.00449
Cd1 -0.00036 -0.00117 0.00230
Cd2 -0.00103 -0.00196 -0.00151
Cd3 0.00262 0.00241 -0.00441
Cd4 0.00018 0.00188 -0.00008

Rb1 moved by -0.00647 -0.01353 0.00000
Cl1 -0.00039 -0.00008 0.00024
Cl2 0.00022 -0.00198 0.00083
Cl3 0.00028 -0.00270 -0.00109
Cl4 -0.00031 -0.00062 -0.00005
Cl5 -0.00095 0.00060 -0.00003
Cl6 -0.00109 -0.00032 0.00174
Cl7 0.00086 -0.00156 0.00027
Cl8 -0.00090 0.00139 -0.00138
Cl9 0.00003 -0.00020 0.00019
Cl10 -0.00096 0.00247 -0.00019
Cl11 -0.00076 0.00050 -0.00072
Cl12 0.00017 0.00133 0.00061
Cl13 0.00068 0.00003 0.00078
Cl14 0.00103 -0.00021 -0.00042
Cl15 0.00132 -0.00294 0.00019
Cl16 0.00001 0.00018 -0.00016
Cl17 0.00106 -0.00167 0.00001
Cl18 0.00080 0.00023 -0.00049
Cl19 0.00066 -0.00212 -0.00064
Cl20 0.00034 -0.00225 0.00016
Cl21 0.00066 -0.00095 0.00071
Cl22 0.00082 0.00091 0.00039
Cl23 0.00049 0.00010 -0.00113
Cl24 0.00026 -0.00006 -0.00007
Cl25 -0.00368 -0.00507 0.00020
Cl26 0.00183 0.00010 0.00068
Cl27 0.00024 -0.00006 -0.00007
Cl28 0.00055 0.00162 0.00067
Cl29 0.00026 0.00066 -0.00052
Cl30 -0.00110 0.00214 -0.00029
Cl31 -0.00088 0.00068 0.00136
Cl32 -0.00008 -0.00063 -0.00001
Cl33 -0.00263 -0.00570 0.00036
Cl34 -0.00004 -0.00011 -0.00132
Cl35 -0.00075 0.00046 0.00073
Cl36 -0.00111 0.00104 -0.00070
Ca1 -0.00105 0.00081 0.00107
Ca2 0.00049 -0.00025 -0.00044
Ca3 0.00139 0.00090 -0.00192
Ca4 -0.00186 -0.00236 -0.00373
Rb1 0.00774 0.02290 0.00048
Rb2 -0.00017 0.00167 -0.00023
Rb3 0.00087 -0.00006 -0.00087
Rb4 -0.00004 -0.00076 0.00094
Rb5 0.00108 -0.00051 0.00139
Rb6 0.00033 -0.00343 -0.00169
Rb7 -0.00176 0.00141 -0.00006
Rb8 -0.00094 0.00020 -0.00005
Rb9 -0.00117 0.00063 -0.00030
Rb10 -0.00124 0.00051 -0.00067
Rb11 -0.00088 -0.00152 -0.00014
Rb12 0.00037 -0.00173 -0.00049
Sr1 0.00196 0.00037 0.00123
Sr2 -0.00293 -0.00280 -0.00327
Sr3 0.00119 -0.00110 0.00064
Sr4 -0.00293 -0.00039 0.00342
Cd1 0.00214 -0.00029 -0.00121
Cd2 0.00171 -0.00076 0.00193
Cd3 -0.00149 -0.00044 0.00274
Cd4 0.00025 0.00187 0.00041

Rb1 moved by 0.00473 0.00002 0.01423
Cl1 -0.00043 0.00013 -0.00043
Cl2 -0.00065 0.00020 0.00057
Cl3 0.00120 -0.00079 -0.00018
Cl4 -0.00012 -0.00063 -0.00105
Cl5 -0.00091 0.00067 -0.00049
Cl6 0.00043 -0.00231 -0.00025
Cl7 0.00072 0.00083 0.00245
Cl8 0.00039 0.00232 -0.00064
Cl9 0.00007 0.00013 -0.00048
Cl10 -0.00072 0.00133 0.00009
Cl11 -0.00073 0.00027 -0.00117
Cl12 0.00049 0.00070 0.00095
Cl13 -0.00047 -0.00040 0.00098
Cl14 0.00107 -0.00014 -0.00091
Cl15 0.00123 -0.00093 0.00287
Cl16 -0.00010 0.00059 -0.00119
Cl17 0.00127 -0.00166 -0.00079
Cl18 -0.00025 0.00058 0.00025
Cl19 0.00075 -0.00182 -0.00117
Cl20 0.00108 0.00012 0.00143
Cl21 -0.00045 0.00191 0.00001
Cl22 0.00059 0.00055 -0.00102
Cl23 0.00052 0.00006 -0.00172
Cl24 -0.00064 -0.00047 -0.00002
Cl25 0.00004 0.00057 0.00341
Cl26 0.00046 0.00033 0.00138
Cl27 0.00021 -0.00004 -0.00049
Cl28 0.00019 -0.00034 0.00101
Cl29 0.00027 0.00038 -0.00098
Cl30 -0.00152 -0.00040 -0.00001
Cl31 0.00029 -0.00174 -0.00109
Cl32 -0.00006 -0.00067 -0.00077
Cl33 0.00138 0.00010 0.00248
Cl34 -0.00020 -0.00006 -0.00135
Cl35 -0.00115 0.00002 -0.00085
Cl36 -0.00010 0.00202 -0.00017
Ca1 -0.00127 0.00080 0.00216
Ca2 0.00043 -0.00022 0.00102
Ca3 -0.00175 0.00156 -0.00153
Ca4 0.00243 0.00247 0.00028
Rb1 -0.00717 -0.00056 -0.00492
Rb2 -0.00060 0.00115 0.00143
Rb3 0.00023 -0.00085 0.00077
Rb4 -0.00002 -0.00044 0.00126
Rb5 0.00115 0.00004 0.00195
Rb6 0.00026 -0.00141 -0.00246
Rb7 0.00076 0.00026 -0.00186
Rb8 -0.00048 0.00001 0.00076
Rb9 -0.00056 0.00031 0.00050
Rb10 -0.00118 0.00126 -0.00008
Rb11 -0.00090 -0.00131 0.00018
Rb12 -0.00002 0.00035 -0.00137
Sr1 0.00215 -0.00360 -0.00015
Sr2 0.00146 0.00237 0.00103
Sr3 0.00122 -0.00110 0.00234
Sr4 -0.00183 -0.00044 -0.00135
Cd1 -0.00002 0.00042 -0.00044
Cd2 0.00192 -0.00413 0.00029
Cd3 -0.00050 -0.00016 -0.00201
Cd4 0.00015 0.00185 0.00150

Rb1 moved by -0.00473 -0.00002 -0.01423
Cl1 -0.00035 0.00017 0.00081
Cl2 0.00102 0.00024 0.00019
Cl3 -0.00097 -0.00003 -0.00066
Cl4 -0.00033 -0.00044 0.00083
Cl5 -0.00098 0.00055 0.00065
Cl6 -0.00106 0.00048 0.00117
Cl7 -0.00004 0.00106 -0.00263
Cl8 -0.00133 -0.00081 0.00082
Cl9 0.00024 -0.00037 0.00127
Cl10 -0.00064 0.00060 -0.00042
Cl11 -0.00075 0.00027 -0.00026
Cl12 0.00045 0.00011 0.00022
Cl13 0.00056 0.00037 0.00000
Cl14 0.00098 -0.00026 0.00030
Cl15 -0.00090 0.00136 -0.00185
Cl16 0.00031 -0.00003 0.00098
Cl17 0.00108 -0.00138 0.00048
Cl18 0.00072 -0.00016 -0.00063
Cl19 0.00057 -0.00183 0.00001
Cl20 -0.00032 -0.00042 -0.00023
Cl21 0.00141 0.00094 0.00012
Cl22 0.00073 0.00104 0.00071
Cl23 0.00045 0.00016 -0.00062
Cl24 0.00021 0.00021 -0.00080
Cl25 -0.00107 -0.00032 -0.00168
Cl26 0.00147 -0.00035 0.00056
Cl27 -0.00005 -0.00026 0.00137
Cl28 0.00022 0.00021 0.00038
Cl29 0.00027 0.00036 -0.00002
Cl30 -0.00145 0.00043 -0.00054
Cl31 -0.00069 0.00176 0.00064
Cl32 -0.00005 -0.00053 0.00047
Cl33 -0.00041 -0.00152 -0.00215
Cl34 -0.00023 -0.00029 -0.00010
Cl35 -0.00084 0.00060 0.00106
Cl36 -0.00034 -0.00112 0.00152
Ca1 -0.00095 0.00078 -0.00029
Ca2 0.00045 -0.00028 -0.00167
Ca3 0.00114 -0.00125 0.00098
Ca4 -0.00128 -0.00356 -0.00035
Rb1 0.00546 -0.00001 0.00537
Rb2 -0.00016 0.00101 -0.00189
Rb3 0.00089 -0.00074 -0.00272
Rb4 -0.00008 -0.00010 0.00033
Rb5 0.00106 -0.00021 0.00102
Rb6 0.00021 -0.00141 -0.00083
Rb7 -0.00141 0.00022 0.00174
Rb8 -0.00090 -0.00009 -0.00083
Rb9 -0.00104 0.00038 -0.00109
Rb10 -0.00119 0.00079 -0.00102
Rb11 -0.00086 -0.00085 -0.00074
Rb12 0.00035 0.00040 0.00036
Sr1 -0.00176 0.00328 -0.00078
Sr2 -0.00237 -0.00423 0.00001
Sr3 0.00110 -0.00107 -0.00074
Sr4 0.00099 0.00263 0.00035
Cd1 0.00181 -0.00189 0.00154
Cd2 -0.00126 0.00144 0.00013
Cd3 0.00165 0.00213 0.00029
Cd4 0.00028 0.00190 -0.00117

Rb2 moved by 0.01500 0.00000 0.00000
Cl1 -0.00036 0.00001 -0.00067
Cl2 0.00012 0.00019 0.00021
Cl3 0.00109 -0.00005 -0.00040
Cl4 -0.00116 0.00111 -0.00015
Cl5 -0.00212 0.00067 0.00014
Cl6 0.00134 -0.00092 0.00045
Cl7 0.00044 0.00121 -0.00044
Cl8 -0.00050 0.00076 0.00011
Cl9 0.00024 -0.00036 -0.00002
Cl10 -0.00061 0.00154 -0.00019
Cl11 -0.00064 -0.00037 -0.00074
Cl12 0.00045 0.00042 0.00058
Cl13 0.00003 -0.00001 0.00050
Cl14 0.00272 -0.00019 -0.00040
Cl15 0.00022 0.00044 0.00085
Cl16 -0.00095 0.00174 0.00020
Cl17 0.00127 -0.00173 0.00023
Cl18 -0.00069 0.00026 -0.00013
Cl19 0.00172 -0.00138 -0.00069
Cl20 0.00039 -0.00018 0.00070
Cl21 -0.00008 0.00184 0.00160
Cl22 -0.00064 -0.00082 -0.00017
Cl23 0.00240 0.00021 -0.00115
Cl24 -0.00124 -0.00002 -0.00053
Cl25 -0.00045 -0.00004 0.00122
Cl26 0.00096 -0.00001 0.00098
Cl27 0.00016 0.00008 0.00083
Cl28 0.00030 -0.00070 0.00071
Cl29 0.00035 0.00095 -0.00044
Cl30 -0.00151 0.00006 -0.00026
Cl31 -0.00022 0.00000 -0.00022
Cl32 -0.00086 -0.00062 -0.00009
Cl33 0.00059 -0.00089 -0.00016
Cl34 -0.00142 -0.00189 -0.00061
Cl35 -0.00092 0.00052 -0.00029
Cl36 0.00149 0.00019 0.00049
Ca1 -0.00105 0.00322 -0.00073
Ca2 0.00078 0.00235 0.00139
Ca3 -0.00024 0.00017 -0.00060
Ca4 0.00067 -0.00057 0.00026
Rb1 -0.00147 -0.00023 0.00022
Rb2 -0.00687 0.00009 -0.00116
Rb3 0.00115 -0.00078 -0.00113
Rb4 -0.00006 -0.00031 0.00079
Rb5 0.00116 -0.00009 0.00151
Rb6 0.00021 -0.00147 -0.00165
Rb7 0.00023 0.00031 -0.00009
Rb8 0.00259 -0.00006 -0.00008
Rb9 -0.00151 0.00036 -0.00022
Rb10 -0.00123 0.00102 -0.00055
Rb11 -0.00066 -0.00123 -0.00026
Rb12 0.00014 0.00029 -0.00052
Sr1 0.00028 -0.00014 -0.00010
Sr2 0.00009 0.00152 -0.00142
Sr3 0.00177 -0.00382 0.00250
Sr4 -0.00014 0.00385 0.00148
Cd1 0.00084 -0.00328 0.00214
Cd2 0.00049 -0.00346 -0.00104
Cd3 0.00067 0.00098 -0.00119
Cd4 0.00026 -0.00069 -0.00158

Rb2 moved by -0.01500 0.00000 0.00000
Cl1 -0.00049 0.00029 0.00098
Cl2 0.00015 0.00024 0.00044
Cl3 -0.00079 -0.00076 -0.00031
Cl4 0.00073 -0.00217 -0.00006
Cl5 0.00022 0.00055 0.00003
Cl6 -0.00195 -0.00089 0.00045
Cl7 0.00025 0.00067 0.00026
Cl8 -0.00044 0.00074 0.00007
Cl9 0.00006 0.00013 0.00081
Cl10 -0.00075 0.00040 -0.00013
Cl11 -0.00084 0.00091 -0.00069
Cl12 0.00049 0.00039 0.00058
Cl13 0.00006 -0.00002 0.00048
Cl14 -0.00066 -0.00024 -0.00019
Cl15 0.00011 -0.00001 0.00017
Cl16 0.00116 -0.00119 -0.00042
Cl17 0.00108 -0.00130 -0.00053
Cl18 0.00115 0.00016 -0.00025
Cl19 -0.00031 -0.00227 -0.00056
Cl20 0.00039 -0.00012 0.00047
Cl21 0.00109 0.00102 -0.00135
Cl22 0.00196 0.00243 -0.00014
Cl23 -0.00143 0.00004 -0.00118
Cl24 0.00080 -0.00024 -0.00029
Cl25 -0.00058 0.00028 0.00051
Cl26 0.00097 0.00000 0.00097
Cl27 0.00000 -0.00038 0.00006
Cl28 0.00011 0.00057 0.00069
Cl29 0.00019 -0.00021 -0.00056
Cl30 -0.00146 -0.00003 -0.00028
Cl31 -0.00018 0.00002 -0.00025
Cl32 0.00075 -0.00058 -0.00020
Cl33 0.00040 -0.00052 0.00049
Cl34 0.00099 0.00152 -0.00083
Cl35 -0.00107 0.00010 0.00050
Cl36 -0.00193 0.00071 0.00086
Ca1 -0.00119 -0.00163 0.00259
Ca2 0.00011 -0.00285 -0.00206
Ca3 -0.00037 0.00015 0.00007
Ca4 0.00047 -0.00055 -0.00032
Rb1 -0.00023 -0.00034 0.00027
Rb2 0.00601 0.00206 0.00076
Rb3 -0.00002 -0.00081 -0.00083
Rb4 -0.00004 -0.00024 0.00080
Rb5 0.00105 -0.00008 0.00146
Rb6 0.00026 -0.00136 -0.00164
Rb7 -0.00088 0.00017 -0.00003
Rb8 -0.00397 -0.00003 0.00001
Rb9 -0.00010 0.00033 -0.00036
Rb10 -0.00115 0.00102 -0.00055
Rb11 -0.00110 -0.00094 -0.00030
Rb12 0.00018 0.00046 -0.00050
Sr1 0.00010 -0.00015 -0.00082
Sr2 -0.00097 -0.00336 0.00247
Sr3 0.00056 0.00166 -0.00091
Sr4 -0.00071 -0.00165 -0.00249
Cd1 0.00092 0.00180 -0.00105
Cd2 0.00021 0.00076 0.00146
Cd3 0.00049 0.00099 -0.00051
Cd4 0.00015 0.00443 0.00189

Rb2 moved by 0.00647 0.01353 0.00000
Cl1 -0.00031 0.00221 -0.00010
Cl2 0.00013 0.00048 0.00029
Cl3 0.00050 0.00203 -0.00044
Cl4 0.00075 -0.00051 -0.00012
Cl5 -0.00155 0.00068 -0.00016
Cl6 0.00111 0.00390 -0.00219
Cl7 0.00059 0.00106 0.00041
Cl8 -0.00044 0.00074 0.00012
Cl9 0.00001 -0.00022 -0.00028
Cl10 -0.00013 -0.00075 -0.00009
Cl11 -0.00121 -0.00137 -0.00071
Cl12 0.00046 0.00012 0.00059
Cl13 0.00006 -0.00003 0.00051
Cl14 0.00163 0.00435 -0.00251
Cl15 0.00037 0.00032 0.00002
Cl16 0.00081 0.00022 -0.00015
Cl17 0.00107 -0.00155 0.00059
Cl18 -0.00034 0.00020 -0.00042
Cl19 0.00105 0.00074 -0.00059
Cl20 0.00039 0.00020 0.00061
Cl21 0.00032 0.00357 0.00072
Cl22 -0.00126 -0.00057 -0.00021
Cl23 0.00194 0.00390 0.00081
Cl24 -0.00082 -0.00009 -0.00022
Cl25 -0.00060 0.00008 0.00151
Cl26 0.00093 -0.00002 0.00094
Cl27 0.00029 0.00000 -0.00006
Cl28 -0.00022 -0.00151 0.00068
Cl29 0.00083 -0.00098 -0.00053
Cl30 -0.00149 -0.00031 -0.00028
Cl31 -0.00023 0.00000 -0.00024
Cl32 -0.00042 -0.00062 0.00022
Cl33 0.00040 -0.00080 -0.00047
Cl34 -0.00218 -0.00166 -0.00065
Cl35 -0.00082 0.00039 0.00049
Cl36 0.00122 0.00298 0.00160
Ca1 0.00159 0.00227 -0.00204
Ca2 0.00283 0.00134 0.00222
Ca3 -0.00029 0.00014 -0.00039
Ca4 0.00061 -0.00054 0.00007
Rb1 -0.00105 -0.00088 0.00028
Rb2 -0.00405 -0.02200 0.00176
Rb3 0.00080 -0.00107 -0.00105
Rb4 -0.00009 0.00018 0.00060
Rb5 0.00117 0.00203 0.00150
Rb6 0.00024 -0.00098 -0.00183
Rb7 -0.00015 0.00001 -0.00006
Rb8 0.00067 -0.00122 -0.00006
Rb9 -0.00110 -0.00033 -0.00026
Rb10 -0.00118 0.00148 -0.00035
Rb11 -0.00089 0.00086 -0.00023
Rb12 0.00015 0.00081 -0.00033
Sr1 0.00020 -0.00015 -0.00036
Sr2 0.00215 0.00047 -0.00237
Sr3 -0.00127 -0.00149 -0.00058
Sr4 0.00220 0.00291 0.00270
Cd1 -0.00173 -0.00127 -0.00083
Cd2 -0.00195 -0.00172 0.00135
Cd3 0.00060 0.00099 -0.00089
Cd4 -0.00231 0.00102 0.00148

Rb2 moved by -0.00647 -0.01353 0.00000
Cl1 -0.00047 -0.00192 0.00047
Cl2 0.00014 -0.00005 0.00037
Cl3 -0.00027 -0.00284 -0.00034
Cl4 -0.00120 -0.00057 -0.00010
Cl5 -0.00034 0.00054 0.00033
Cl6 -0.00172 -0.00601 0.00332
Cl7 0.00009 0.00082 -0.00059
Cl8 -0.00050 0.00075 0.00006
Cl9 0.00030 -0.00002 0.00106
Cl10 -0.00123 0.00269 -0.00023
Cl11 -0.00027 0.00191 -0.00071
Cl12 0.00047 0.00068 0.00058
Cl13 0.00004 0.00000 0.00047
Cl14 0.00041 -0.00447 0.00172
Cl15 -0.00004 0.00011 0.00099
Cl16 -0.00060 0.00036 -0.00006
Cl17 0.00128 -0.00148 -0.00089
Cl18 0.00080 0.00022 0.00004
Cl19 0.00028 -0.00438 -0.00059
Cl20 0.00039 -0.00050 0.00056
Cl21 0.00072 -0.00072 -0.00048
Cl22 0.00260 0.00217 -0.00010
Cl23 -0.00098 -0.00389 -0.00334
Cl24 0.00039 -0.00018 -0.00060
Cl25 -0.00043 0.00015 0.00021
Cl26 0.00100 0.00001 0.00100
Cl27 -0.00013 -0.00030 0.00095
Cl28 0.00063 0.00137 0.00071
Cl29 -0.00029 0.00172 -0.00047
Cl30 -0.00148 0.00034 -0.00027
Cl31 -0.00018 0.00003 -0.00022
Cl32 0.00030 -0.00058 -0.00051
Cl33 0.00059 -0.00061 0.00080
Cl34 0.00172 0.00131 -0.00080
Cl35 -0.00117 0.00024 -0.00028
Cl36 -0.00167 -0.00189 -0.00013
Ca1 -0.00380 -0.00070 0.00388
Ca2 -0.00197 -0.00183 -0.00290
Ca3 -0.00032 0.00017 -0.00014
Ca4 0.00053 -0.00059 -0.00013
Rb1 -0.00065 0.00031 0.00020
Rb2 0.00328 0.02421 -0.00217
Rb3 0.00032 -0.00052 -0.00091
Rb4 -0.00001 -0.00072 0.00098
Rb5 0.00104 -0.00221 0.00147
Rb6 0.00024 -0.00185 -0.00147
Rb7 -0.00050 0.00047 -0.00007
Rb8 -0.00205 0.00114 -0.00001
Rb9 -0.00051 0.00102 -0.00032
Rb10 -0.00119 0.00056 -0.00075
Rb11 -0.00087 -0.00302 -0.00033
Rb12 0.00018 -0.00006 -0.00068
Sr1 0.00017 -0.00014 -0.00056
Sr2 -0.00306 -0.00230 0.00344
Sr3 0.00358 -0.00069 0.00218
Sr4 -0.00302 -0.00072 -0.00368
Cd1 0.00352 -0.00019 0.00191
Cd2 0.00262 -0.00100 -0.00094
Cd3 0.00055 0.00098 -0.00081
Cd4 0.00275 0.00274 -0.00115

Rb2 moved by 0.00473 0.00002 0.01423
Cl1 -0.00151 0.00002 0.00035
Cl2 0.00003 0.00019 -0.00039
Cl3 0.00003 0.00018 0.00075
Cl4 -0.00053 -0.00009 0.00284
Cl5 -0.00142 0.00019 0.00021
Cl6 -0.00032 -0.00399 0.00371
Cl7 0.00026 0.00131 -0.00159
Cl8 -0.00042 0.00073 -0.00046
Cl9 0.00001 -0.00046 -0.00084
Cl10 -0.00068 0.00112 0.00004
Cl11 -0.00069 0.00007 -0.00057
Cl12 0.00046 0.00041 0.00002
Cl13 0.00006 -0.00002 -0.00005
Cl14 0.00154 -0.00230 0.00232
Cl15 0.00030 0.00008 -0.00070
Cl16 -0.00009 0.00074 0.00226
Cl17 0.00136 -0.00131 -0.00115
Cl18 -0.00017 -0.00016 -0.00016
Cl19 0.00128 -0.00223 0.00050
Cl20 0.00045 -0.00009 -0.00009
Cl21 0.00192 0.00112 0.00020
Cl22 0.00022 0.00030 0.00195
Cl23 0.00158 0.00236 0.00173
Cl24 -0.00055 0.00032 -0.00037
Cl25 -0.00034 0.00028 -0.00012
Cl26 0.00087 0.00000 0.00040
Cl27 0.00023 -0.00035 -0.00093
Cl28 0.00026 -0.00030 0.00088
Cl29 0.00038 0.00057 -0.00026
Cl30 -0.00148 -0.00002 -0.00081
Cl31 -0.00022 0.00002 -0.00078
Cl32 -0.00029 -0.00022 -0.00017
Cl33 0.00036 -0.00102 -0.00097
Cl34 -0.00050 -0.00070 0.00145
Cl35 -0.00114 0.00063 -0.00102
Cl36 0.00079 0.00158 0.00271
Ca1 -0.00308 -0.00056 0.00058
Ca2 0.00242 0.00263 0.00013
Ca3 -0.00044 0.00011 0.00127
Ca4 0.00075 -0.00051 0.00159
Rb1 -0.00110 -0.00023 0.00192
Rb2 -0.00337 0.00327 -0.01950
Rb3 0.00067 -0.00079 -0.00003
Rb4 -0.00005 -0.00040 0.00135
Rb5 0.00106 -0.00007 0.00014
Rb6 0.00018 -0.00157 -0.00108
Rb7 -0.00014 0.00025 0.00092
Rb8 0.00040 -0.00009 -0.00182
Rb9 -0.00099 0.00032 0.00153
Rb10 -0.00121 0.00119 0.00004
Rb11 -0.00074 -0.00111 -0.00157
Rb12 0.00020 0.00050 0.00006
Sr1 0.00041 -0.00015 0.00133
Sr2 -0.00238 -0.00228 0.00016
Sr3 0.00336 -0.00410 0.00121
Sr4 0.00180 0.00452 0.00030
Cd1 0.00298 -0.00377 0.00074
Cd2 -0.00138 -0.00036 -0.00035
Cd3 0.00046 0.00099 0.00078
Cd4 -0.00190 0.00335 -0.00062

Rb2 moved by -0.00473 -0.00002 -0.01423
Cl1 0.00065 0.00028 -0.00007
Cl2 0.00024 0.00024 0.00105
Cl3 0.00032 -0.00099 -0.00140
Cl4 0.00009 -0.00099 -0.00305
Cl5 -0.00048 0.00103 -0.00005
Cl6 -0.00031 0.00200 -0.00271
Cl7 0.00043 0.00058 0.00141
Cl8 -0.00053 0.00077 0.00064
Cl9 0.00030 0.00022 0.00162
Cl10 -0.00068 0.00082 -0.00036
Cl11 -0.00079 0.00047 -0.00086
Cl12 0.00048 0.00040 0.00114
Cl13 0.00004 0.00000 0.00103
Cl14 0.00051 0.00202 -0.00299
Cl15 0.00003 0.00035 0.00171
Cl16 0.00030 -0.00017 -0.00248
Cl17 0.00099 -0.00172 0.00084
Cl18 0.00063 0.00058 -0.00022
Cl19 0.00006 -0.00142 -0.00170
Cl20 0.00033 -0.00022 0.00126
Cl21 -0.00087 0.00175 0.00005
Cl22 0.00109 0.00129 -0.00228
Cl23 -0.00061 -0.00228 -0.00416
Cl24 0.00011 -0.00058 -0.00045
Cl25 -0.00069 -0.00004 0.00185
Cl26 0.00106 -0.00001 0.00155
Cl27 -0.00008 0.00006 0.00181
Cl28 0.00015 0.00016 0.00052
Cl29 0.00016 0.00017 -0.00075
Cl30 -0.00149 0.00006 0.00026
Cl31 -0.00019 0.00000 0.00032
Cl32 0.00018 -0.00098 -0.00013
Cl33 0.00063 -0.00039 0.00130
Cl34 0.00007 0.00036 -0.00289
Cl35 -0.00084 -0.00001 0.00124
Cl36 -0.00123 -0.00057 -0.00130
Ca1 0.00085 0.00214 0.00131
Ca2 -0.00156 -0.00315 -0.00078
Ca3 -0.00017 0.00021 -0.00180
Ca4 0.00039 -0.00061 -0.00165
Rb1 -0.00061 -0.00033 -0.00141
Rb2 0.00253 -0.00104 0.01903
Rb3 0.00045 -0.00080 -0.00193
Rb4 -0.00005 -0.00015 0.00024
Rb5 0.00114 -0.00010 0.00283
Rb6 0.00030 -0.00126 -0.00222
Rb7 -0.00051 0.00023 -0.00105
Rb8 -0.00178 0.00001 0.00175
Rb9 -0.00062 0.00037 -0.00213
Rb10 -0.00117 0.00085 -0.00113
Rb11 -0.00101 -0.00105 0.00102
Rb12 0.00013 0.00025 -0.00107
Sr1 -0.00004 -0.00014 -0.00225
Sr2 0.00148 0.00045 0.00086
Sr3 -0.00106 0.00197 0.00039
Sr4 -0.00263 -0.00229 -0.00132
Cd1 -0.00118 0.00227 0.00034
Cd2 0.00207 -0.00236 0.00075
Cd3 0.00070 0.00098 -0.00248
Cd4 0.00233 0.00041 0.00096

Rb3 moved by 0.01500 0.00000 0.00000
Cl1 -0.00168 0.00026 -0.00153
Cl2 -0.00117 0.00017 0.00204
Cl3 0.00010 -0.00039 -0.00029
Cl4 -0.00011 -0.00076 0.00018
Cl5 0.00100 0.00007 0.00040
Cl6 -0.00033 -0.00093 0.00049
Cl7 0.00038 0.00109 0.00026
Cl8 0.00128 0.00004 -0.00038
Cl9 -0.00111 0.00118 0.00039
Cl10 -0.00070 0.00095 -0.00016
Cl11 -0.00065 0.00089 -0.00069
Cl12 0.00056 0.00102 0.00053
Cl13 -0.00078 0.00002 0.00041
Cl14 0.00027 -0.00013 -0.00020
Cl15 0.00028 0.00041 0.00018
Cl16 0.00014 0.00012 -0.00048
Cl17 0.00034 0.00038 -0.00015
Cl18 0.00022 0.00022 -0.00021
Cl19 0.00252 -0.00230 -0.00153
Cl20 0.00214 -0.00041 0.00140
Cl21 0.00052 0.00144 0.00001
Cl22 0.00070 0.00100 -0.00052
Cl23 -0.00061 0.00002 -0.00105
Cl24 -0.00023 -0.00014 -0.00042
Cl25 -0.00038 -0.00013 0.00061
Cl26 -0.00001 -0.00013 0.00079
Cl27 -0.00029 -0.00166 0.00039
Cl28 0.00018 -0.00008 0.00070
Cl29 0.00037 -0.00019 -0.00040
Cl30 -0.00140 -0.00057 -0.00034
Cl31 0.00162 0.00048 -0.00046
Cl32 0.00162 0.00005 0.00020
Cl33 0.00054 -0.00090 0.00053
Cl34 -0.00006 0.00005 -0.00040
Cl35 -0.00219 -0.00089 0.00012
Cl36 -0.00023 0.00046 0.00068
Ca1 -0.00140 -0.00185 -0.00111
Ca2 0.00103 -0.00237 0.00109
Ca3 -0.00058 -0.00244 0.00181
Ca4 0.00119 0.00146 -0.00131
Rb1 -0.00148 -0.00032 0.00011
Rb2 0.00020 0.00107 -0.00030
Rb3 -0.00635 -0.00027 -0.00079
Rb4 0.00006 -0.00051 0.00079
Rb5 0.00109 -0.00003 0.00149
Rb6 0.00022 -0.00143 -0.00165
Rb7 0.00025 0.00020 0.00003
Rb8 -0.00133 -0.00004 0.00010
Rb9 0.00259 0.00036 -0.00030
Rb10 -0.00097 0.00133 -0.00055
Rb11 -0.00091 -0.00111 -0.00026
Rb12 0.00014 0.00046 -0.00052
Sr1 0.00091 -0.00226 -0.00201
Sr2 -0.00038 -0.00091 0.00083
Sr3 0.00192 0.00106 0.00224
Sr4 -0.00035 0.00109 -0.00080
Cd1 0.00098 -0.00074 0.00024
Cd2 0.00042 -0.00135 0.00050
Cd3 0.00009 0.00352 0.00101
Cd4 -0.00019 0.00444 -0.00174

Rb3 moved by -0.01500 0.00000 0.00000
Cl1 0.00092 0.00004 0.00191
Cl2 0.00145 0.00026 -0.00138
Cl3 0.00011 -0.00042 -0.00051
Cl4 -0.00034 -0.00031 -0.00039
Cl5 -0.00291 0.00118 -0.00025
Cl6 -0.00029 -0.00092 0.00044
Cl7 0.00031 0.00079 -0.00043
Cl8 -0.00224 0.00149 0.00058
Cl9 0.00141 -0.00140 0.00039
Cl10 -0.00066 0.00099 -0.00016
Cl11 -0.00084 -0.00035 -0.00075
Cl12 0.00037 -0.00021 0.00064
Cl13 0.00087 -0.00005 0.00057
Cl14 0.00178 -0.00027 -0.00041
Cl15 0.00004 0.00002 0.00083
Cl16 0.00007 0.00044 0.00026
Cl17 0.00199 -0.00341 -0.00016
Cl18 0.00024 0.00021 -0.00016
Cl19 -0.00130 -0.00135 0.00049
Cl20 -0.00146 0.00011 -0.00035
Cl21 0.00053 0.00142 0.00022
Cl22 0.00062 0.00059 0.00020
Cl23 0.00157 0.00020 -0.00130
Cl24 -0.00020 -0.00013 -0.00040
Cl25 -0.00066 0.00037 0.00111
Cl26 0.00195 0.00012 0.00115
Cl27 0.00040 0.00134 0.00050
Cl28 0.00022 -0.00006 0.00070
Cl29 0.00017 0.00093 -0.00060
Cl30 -0.00158 0.00061 -0.00020
Cl31 -0.00203 -0.00047 0.00000
Cl32 -0.00174 -0.00128 -0.00051
Cl33 0.00045 -0.00051 -0.00019
Cl34 -0.00038 -0.00040 -0.00105
Cl35 0.00021 0.00149 0.00009
Cl36 -0.00020 0.00045 0.00067
Ca1 -0.00080 0.00343 0.00300
Ca2 -0.00017 0.00186 -0.00173
Ca3 -0.00001 0.00277 -0.00235
Ca4 -0.00007 -0.00257 0.00123
Rb1 -0.00022 -0.00025 0.00038
Rb2 -0.00097 0.00109 -0.00015
Rb3 0.00777 -0.00132 -0.00118
Rb4 -0.00016 -0.00002 0.00080
Rb5 0.00111 -0.00015 0.00147
Rb6 0.00026 -0.00140 -0.00164
Rb7 -0.00090 0.00027 -0.00016
Rb8 -0.00005 -0.00004 -0.00017
Rb9 -0.00422 0.00034 -0.00029
Rb10 -0.00140 0.00070 -0.00055
Rb11 -0.00084 -0.00105 -0.00029
Rb12 0.00018 0.00029 -0.00049
Sr1 -0.00054 0.00195 0.00107
Sr2 -0.00051 -0.00092 0.00021
Sr3 0.00038 -0.00321 -0.00062
Sr4 -0.00049 0.00110 -0.00023
Cd1 0.00080 -0.00073 0.00084
Cd2 0.00026 -0.00136 -0.00009
Cd3 0.00109 -0.00156 -0.00273
Cd4 0.00064 -0.00070 0.00208

Rb3 moved by 0.00647 0.01353 0.00000
Cl1 -0.00096 0.00187 -0.00056
Cl2 -0.00049 0.00181 0.00114
Cl3 0.00010 -0.00005 -0.00034
Cl4 -0.00035 -0.00062 0.00071
Cl5 -0.00089 0.00427 -0.00190
Cl6 -0.00035 -0.00094 0.00046
Cl7 0.00048 0.00099 -0.00045
Cl8 -0.00070 0.00592 0.00308
Cl9 0.00069 -0.00010 0.00042
Cl10 -0.00069 0.00053 -0.00013
Cl11 -0.00020 -0.00091 -0.00079
Cl12 0.00099 -0.00067 0.00066
Cl13 -0.00019 -0.00001 0.00081
Cl14 0.00080 -0.00018 -0.00063
Cl15 0.00035 0.00031 0.00104
Cl16 0.00000 0.00019 -0.00083
Cl17 0.00246 -0.00149 -0.00011
Cl18 0.00025 0.00020 -0.00021
Cl19 0.00153 0.00053 -0.00108
Cl20 0.00122 0.00224 0.00099
Cl21 0.00052 0.00178 0.00006
Cl22 0.00086 0.00089 0.00016
Cl23 0.00002 0.00009 -0.00082
Cl24 -0.00020 -0.00015 -0.00039
Cl25 -0.00066 0.00006 0.00002
Cl26 0.00058 -0.00006 0.00061
Cl27 -0.00138 -0.00129 0.00047
Cl28 0.00019 -0.00036 0.00068
Cl29 -0.00019 -0.00153 -0.00035
Cl30 -0.00196 -0.00200 -0.00040
Cl31 0.00072 0.00348 -0.00188
Cl32 0.00106 0.00480 0.00263
Cl33 0.00032 -0.00080 0.00087
Cl34 0.00002 -0.00003 -0.00127
Cl35 -0.00248 -0.00075 0.00015
Cl36 -0.00024 0.00044 0.00069
Ca1 -0.00413 0.00047 0.00303
Ca2 -0.00145 -0.00070 -0.00117
Ca3 -0.00310 -0.00031 -0.00225
Ca4 0.00316 0.00093 -0.00211
Rb1 -0.00116 -0.00102 0.00015
Rb2 -0.00012 0.00079 -0.00026
Rb3 -0.00203 -0.02551 -0.00357
Rb4 -0.00025 0.00173 0.00077
Rb5 0.00116 0.00043 0.00166
Rb6 0.00018 -0.00095 -0.00148
Rb7 -0.00004 -0.00006 -0.00002
Rb8 -0.00097 -0.00075 0.00000
Rb9 0.00069 -0.00098 -0.00029
Rb10 -0.00083 0.00323 -0.00058
Rb11 -0.00093 -0.00062 -0.00045
Rb12 0.00019 0.00089 -0.00069
Sr1 -0.00169 -0.00063 0.00050
Sr2 -0.00039 -0.00094 0.00074
Sr3 0.00390 0.00041 0.00319
Sr4 -0.00041 0.00106 -0.00060
Cd1 0.00095 -0.00070 0.00030
Cd2 0.00038 -0.00132 0.00029
Cd3 0.00306 0.00270 0.00255
Cd4 0.00261 0.00344 -0.00323

Rb3 moved by -0.00647 -0.01353 0.00000
Cl1 0.00019 -0.00156 0.00094
Cl2 0.00077 -0.00137 -0.00049
Cl3 0.00011 -0.00077 -0.00046
Cl4 -0.00009 -0.00045 -0.00093
Cl5 -0.00098 -0.00323 0.00222
Cl6 -0.00027 -0.00090 0.00047
Cl7 0.00020 0.00089 0.00027
Cl8 -0.00020 -0.00467 -0.00310
Cl9 -0.00038 -0.00015 0.00036
Cl10 -0.00067 0.00141 -0.00019
Cl11 -0.00128 0.00145 -0.00065
Cl12 -0.00005 0.00147 0.00050
Cl13 0.00028 -0.00001 0.00017
Cl14 0.00125 -0.00021 0.00003
Cl15 -0.00003 0.00012 -0.00003
Cl16 0.00021 0.00038 0.00061
Cl17 -0.00011 -0.00152 -0.00019
Cl18 0.00021 0.00023 -0.00016
Cl19 -0.00023 -0.00418 -0.00006
Cl20 -0.00045 -0.00255 0.00016
Cl21 0.00053 0.00108 0.00017
Cl22 0.00045 0.00070 -0.00048
Cl23 0.00094 0.00013 -0.00153
Cl24 -0.00023 -0.00012 -0.00043
Cl25 -0.00037 0.00017 0.00170
Cl26 0.00136 0.00004 0.00134
Cl27 0.00150 0.00094 0.00042
Cl28 0.00022 0.00022 0.00072
Cl29 0.00073 0.00227 -0.00066
Cl30 -0.00101 0.00204 -0.00014
Cl31 -0.00110 -0.00322 0.00124
Cl32 -0.00115 -0.00567 -0.00270
Cl33 0.00066 -0.00061 -0.00053
Cl34 -0.00045 -0.00032 -0.00018
Cl35 0.00048 0.00136 0.00007
Cl36 -0.00019 0.00047 0.00066
Ca1 0.00190 0.00108 -0.00116
Ca2 0.00232 0.00021 0.00052
Ca3 0.00248 0.00061 0.00173
Ca4 -0.00201 -0.00205 0.00202
Rb1 -0.00054 0.00045 0.00034
Rb2 -0.00064 0.00136 -0.00019
Rb3 0.00310 0.02383 0.00159
Rb4 0.00015 -0.00228 0.00081
Rb5 0.00104 -0.00060 0.00131
Rb6 0.00030 -0.00188 -0.00181
Rb7 -0.00061 0.00054 -0.00010
Rb8 -0.00041 0.00067 -0.00008
Rb9 -0.00230 0.00168 -0.00030
Rb10 -0.00155 -0.00118 -0.00052
Rb11 -0.00082 -0.00154 -0.00010
Rb12 0.00014 -0.00013 -0.00032
Sr1 0.00206 0.00035 -0.00141
Sr2 -0.00051 -0.00088 0.00030
Sr3 -0.00157 -0.00258 -0.00156
Sr4 -0.00043 0.00113 -0.00043
Cd1 0.00084 -0.00077 0.00078
Cd2 0.00030 -0.00140 0.00012
Cd3 -0.00192 -0.00073 -0.00429
Cd4 -0.00218 0.00032 0.00359

Rb3 moved by 0.00473 0.00002 0.01423
Cl1 -0.00257 0.00027 -0.00087
Cl2 0.00146 0.00027 0.00030
Cl3 0.00018 -0.00045 -0.00106
Cl4 -0.00008 -0.00026 -0.00154
Cl5 0.00025 -0.00212 0.00330
Cl6 -0.00024 -0.00090 -0.00008
Cl7 0.00052 0.00080 -0.00102
Cl8 -0.00069 0.00408 0.00352
Cl9 -0.00027 0.00028 0.00228
Cl10 -0.00068 0.00106 -0.00069
Cl11 -0.00069 0.00040 -0.00047
Cl12 0.00046 0.00070 0.00074
Cl13 -0.00033 0.00040 0.00046
Cl14 0.00094 -0.00056 -0.00031
Cl15 0.00007 0.00060 -0.00081
Cl16 -0.00004 0.00004 -0.00124
Cl17 0.00091 -0.00089 0.00248
Cl18 0.00021 0.00024 -0.00073
Cl19 0.00072 -0.00131 0.00127
Cl20 0.00124 -0.00066 0.00274
Cl21 0.00045 0.00144 -0.00061
Cl22 0.00049 0.00107 -0.00128
Cl23 0.00019 0.00051 -0.00101
Cl24 -0.00034 -0.00015 -0.00099
Cl25 -0.00058 -0.00030 -0.00063
Cl26 0.00060 -0.00045 0.00101
Cl27 -0.00006 -0.00060 0.00367
Cl28 0.00019 -0.00011 0.00015
Cl29 0.00038 0.00020 -0.00025
Cl30 -0.00151 -0.00019 -0.00003
Cl31 0.00039 -0.00140 0.00218
Cl32 0.00066 0.00238 0.00300
Cl33 0.00068 -0.00057 -0.00072
Cl34 -0.00002 -0.00044 -0.00173
Cl35 -0.00133 -0.00006 0.00193
Cl36 -0.00016 0.00045 0.00014
Ca1 -0.00352 0.00274 0.00052
Ca2 0.00238 -0.00241 -0.00013
Ca3 0.00186 -0.00348 0.00077
Ca4 -0.00098 -0.00129 -0.00064
Rb1 -0.00123 -0.00033 0.00200
Rb2 -0.00034 0.00107 0.00075
Rb3 -0.00137 -0.00345 -0.02269
Rb4 -0.00005 -0.00034 -0.00054
Rb5 0.00112 0.00004 0.00202
Rb6 0.00018 -0.00128 -0.00109
Rb7 0.00001 0.00023 0.00098
Rb8 -0.00071 -0.00003 0.00182
Rb9 0.00028 0.00038 -0.00202
Rb10 -0.00109 0.00112 -0.00187
Rb11 -0.00089 -0.00126 0.00030
Rb12 0.00019 0.00026 0.00007
Sr1 -0.00138 0.00075 -0.00090
Sr2 -0.00024 -0.00087 0.00227
Sr3 0.00316 0.00113 0.00126
Sr4 -0.00057 0.00117 0.00097
Cd1 0.00078 -0.00078 0.00216
Cd2 0.00047 -0.00142 0.00189
Cd3 0.00269 0.00443 -0.00048
Cd4 -0.00214 -0.00007 -0.00056

Rb3 moved by -0.00473 -0.00002 -0.01423
Cl1 0.00179 0.00003 0.00127
Cl2 -0.00119 0.00016 0.00034
Cl3 0.00004 -0.00036 0.00026
Cl4 -0.00037 -0.00081 0.00132
Cl5 -0.00213 0.00318 -0.00304
Cl6 -0.00038 -0.00094 0.00101
Cl7 0.00016 0.00109 0.00084
Cl8 -0.00023 -0.00273 -0.00341
Cl9 0.00058 -0.00052 -0.00149
Cl10 -0.00068 0.00088 0.00037
Cl11 -0.00079 0.00015 -0.00096
Cl12 0.00048 0.00010 0.00042
Cl13 0.00043 -0.00043 0.00051
Cl14 0.00111 0.00017 -0.00029
Cl15 0.00025 -0.00017 0.00183
Cl16 0.00025 0.00052 0.00102
Cl17 0.00143 -0.00214 -0.00280
Cl18 0.00026 0.00019 0.00035
Cl19 0.00054 -0.00234 -0.00236
Cl20 -0.00066 0.00036 -0.00180
Cl21 0.00060 0.00142 0.00084
Cl22 0.00083 0.00053 0.00097
Cl23 0.00077 -0.00029 -0.00134
Cl24 -0.00010 -0.00011 0.00017
Cl25 -0.00046 0.00054 0.00235
Cl26 0.00134 0.00044 0.00093
Cl27 0.00021 0.00030 -0.00280
Cl28 0.00022 -0.00003 0.00125
Cl29 0.00016 0.00054 -0.00075
Cl30 -0.00146 0.00023 -0.00052
Cl31 -0.00079 0.00152 -0.00271
Cl32 -0.00076 -0.00342 -0.00322
Cl33 0.00031 -0.00084 0.00105
Cl34 -0.00041 0.00009 0.00028
Cl35 -0.00065 0.00069 -0.00172
Cl36 -0.00027 0.00047 0.00121
Ca1 0.00130 -0.00117 0.00134
Ca2 -0.00150 0.00189 -0.00053
Ca3 -0.00248 0.00384 -0.00130
Ca4 0.00212 0.00017 0.00059
Rb1 -0.00046 -0.00024 -0.00153
Rb2 -0.00042 0.00109 -0.00120
Rb3 0.00273 0.00190 0.02088
Rb4 -0.00005 -0.00020 0.00213
Rb5 0.00109 -0.00021 0.00095
Rb6 0.00029 -0.00155 -0.00220
Rb7 -0.00066 0.00025 -0.00111
Rb8 -0.00067 -0.00005 -0.00187
Rb9 -0.00189 0.00032 0.00144
Rb10 -0.00129 0.00092 0.00077
Rb11 -0.00086 -0.00090 -0.00086
Rb12 0.00014 0.00049 -0.00108
Sr1 0.00175 -0.00104 -0.00001
Sr2 -0.00065 -0.00096 -0.00124
Sr3 -0.00085 -0.00327 0.00034
Sr4 -0.00027 0.00102 -0.00200
Cd1 0.00101 -0.00069 -0.00107
Cd2 0.00020 -0.00129 -0.00148
Cd3 -0.00155 -0.00250 -0.00122
Cd4 0.00258 0.00381 0.00087

Rb4 moved by 0.01500 0.00000 0.00000
Cl1 -0.00037 -0.00067 0.00022
Cl2 0.00014 -0.00060 0.00023
Cl3 0.00010 -0.00038 -0.00040
Cl4 -0.00015 -0.00029 0.00026
Cl5 0.00104 0.00040 -0.00006
Cl6 -0.00034 -0.00092 0.00047
Cl7 0.00043 0.00075 0.00029
Cl8 0.00130 0.00055 0.00026
Cl9 -0.00117 -0.00192 0.00044
Cl10 -0.00068 0.00095 -0.00005
Cl11 -0.00037 0.00010 -0.00138
Cl12 0.00027 0.00039 0.00190
Cl13 0.00141 -0.00004 0.00047
Cl14 0.00231 -0.00013 -0.00037
Cl15 0.00009 0.00044 0.00099
Cl16 0.00002 0.00012 0.00035
Cl17 0.00282 -0.00231 -0.00009
Cl18 0.00025 0.00022 -0.00018
Cl19 0.00066 -0.00110 -0.00064
Cl20 0.00039 0.00059 0.00067
Cl21 0.00053 0.00145 0.00012
Cl22 0.00077 0.00052 -0.00060
Cl23 -0.00069 0.00014 -0.00116
Cl24 -0.00023 -0.00014 -0.00041
Cl25 -0.00044 0.00040 0.00050
Cl26 -0.00011 0.00010 0.00088
Cl27 -0.00085 0.00140 0.00046
Cl28 0.00020 -0.00008 0.00057
Cl29 0.00029 0.00103 0.00049
Cl30 -0.00120 0.00055 -0.00096
Cl31 -0.00151 0.00001 -0.00023
Cl32 -0.00136 -0.00054 -0.00015
Cl33 0.00038 -0.00094 -0.00033
Cl34 -0.00033 0.00009 -0.00124
Cl35 0.00200 0.00321 0.00018
Cl36 -0.00020 0.00046 0.00068
Ca1 -0.00020 -0.00181 0.00308
Ca2 0.00075 0.00272 0.00173
Ca3 0.00042 -0.00218 -0.00230
Ca4 0.00151 0.00184 0.00219
Rb1 -0.00082 -0.00031 0.00027
Rb2 -0.00039 0.00104 -0.00022
Rb3 0.00067 -0.00107 -0.00101
Rb4 -0.01211 -0.00298 -0.00016
Rb5 0.00179 -0.00005 0.00149
Rb6 -0.00042 -0.00139 -0.00163
Rb7 -0.00035 0.00020 -0.00004
Rb8 -0.00068 -0.00007 -0.00003
Rb9 -0.00103 0.00043 -0.00032
Rb10 0.00211 0.00100 -0.00062
Rb11 -0.00152 -0.00105 -0.00028
Rb12 0.00080 0.00041 -0.00053
Sr1 0.00049 0.00256 -0.00247
Sr2 -0.00036 -0.00091 0.00089
Sr3 0.00212 0.00131 -0.00147
Sr4 -0.00052 0.00109 -0.00012
Cd1 0.00099 -0.00073 0.00021
Cd2 0.00022 -0.00136 -0.00016
Cd3 0.00075 -0.00171 0.00069
Cd4 0.00034 -0.00072 -0.00133

Rb4 moved by -0.01500 0.00000 0.00000
Cl1 -0.00039 0.00097 0.00016
Cl2 0.00014 0.00103 0.00043
Cl3 0.00011 -0.00043 -0.00040
Cl4 -0.00030 -0.00078 -0.00047
Cl5 -0.00294 0.00081 0.00022
Cl6 -0.00029 -0.00092 0.00045
Cl7 0.00025 0.00113 -0.00046
Cl8 -0.00225 0.00093 -0.00007
Cl9 0.00148 0.00167 0.00035
Cl10 -0.00068 0.00099 -0.00027
Cl11 -0.00102 0.00043 0.00002
Cl12 0.00073 0.00041 -0.00077
Cl13 -0.00131 0.00001 0.00050
Cl14 -0.00026 -0.00027 -0.00023
Cl15 0.00024 -0.00001 0.00003
Cl16 0.00019 0.00045 -0.00056
Cl17 -0.00042 -0.00082 -0.00021
Cl18 0.00021 0.00021 -0.00019
Cl19 0.00065 -0.00254 -0.00052
Cl20 0.00039 -0.00089 0.00050
Cl21 0.00052 0.00141 0.00011
Cl22 0.00056 0.00107 0.00029
Cl23 0.00165 0.00008 -0.00119
Cl24 -0.00021 -0.00012 -0.00041
Cl25 -0.00060 -0.00017 0.00122
Cl26 0.00204 -0.00011 0.00106
Cl27 0.00101 -0.00172 0.00043
Cl28 0.00021 -0.00006 0.00083
Cl29 0.00017 -0.00030 -0.00144
Cl30 -0.00186 -0.00052 0.00034
Cl31 0.00110 0.00002 -0.00023
Cl32 0.00125 -0.00065 -0.00014
Cl33 0.00060 -0.00047 0.00067
Cl34 -0.00010 -0.00044 -0.00021
Cl35 -0.00406 -0.00276 0.00003
Cl36 -0.00023 0.00046 0.00068
Ca1 -0.00203 0.00337 -0.00119
Ca2 0.00011 -0.00320 -0.00237
Ca3 -0.00103 0.00249 0.00177
Ca4 -0.00037 -0.00298 -0.00226
Rb1 -0.00088 -0.00026 0.00022
Rb2 -0.00037 0.00112 -0.00023
Rb3 0.00046 -0.00053 -0.00095
Rb4 0.01204 0.00280 0.00172
Rb5 0.00041 -0.00012 0.00148
Rb6 0.00090 -0.00144 -0.00166
Rb7 -0.00031 0.00028 -0.00009
Rb8 -0.00071 -0.00001 -0.00004
Rb9 -0.00058 0.00027 -0.00027
Rb10 -0.00448 0.00104 -0.00048
Rb11 -0.00023 -0.00111 -0.00027
Rb12 -0.00048 0.00034 -0.00049
Sr1 -0.00014 -0.00283 0.00154
Sr2 -0.00053 -0.00092 0.00015
Sr3 0.00020 -0.00349 0.00308
Sr4 -0.00033 0.00110 -0.00090
Cd1 0.00079 -0.00074 0.00087
Cd2 0.00046 -0.00136 0.00057
Cd3 0.00042 0.00370 -0.00241
Cd4 0.00011 0.00448 0.00167

Rb4 moved by 0.00647 0.01353 0.00000
Cl1 -0.00078 -0.00149 0.00026
Cl2 -0.00025 -0.00144 0.00013
Cl3 0.00011 -0.00071 -0.00042
Cl4 -0.00001 -0.00038 -0.00063
Cl5 0.00058 0.00374 0.00156
Cl6 -0.00028 -0.00093 0.00048
Cl7 0.00026 0.00090 0.00059
Cl8 0.00085 0.00540 -0.00240
Cl9 -0.00195 -0.00162 0.00040
Cl10 -0.00068 0.00135 -0.00014
Cl11 -0.00065 0.00242 -0.00092
Cl12 0.00037 0.00243 0.00102
Cl13 0.00068 -0.00068 -0.00098
Cl14 0.00166 -0.00082 0.00117
Cl15 0.00026 0.00031 0.00030
Cl16 -0.00005 0.00023 0.00054
Cl17 0.00124 0.00016 -0.00016
Cl18 0.00026 0.00023 -0.00030
Cl19 0.00110 -0.00315 -0.00053
Cl20 0.00083 -0.00148 0.00058
Cl21 0.00053 0.00113 0.00012
Cl22 0.00053 0.00070 -0.00085
Cl23 -0.00017 0.00014 -0.00144
Cl24 -0.00025 -0.00014 -0.00045
Cl25 -0.00027 0.00025 0.00139
Cl26 0.00033 0.00008 0.00119
Cl27 0.00096 -0.00017 0.00042
Cl28 0.00021 0.00017 0.00064
Cl29 0.00033 0.00289 0.00000
Cl30 -0.00134 0.00265 -0.00068
Cl31 -0.00079 -0.00007 -0.00053
Cl32 -0.00061 -0.00064 0.00014
Cl33 0.00027 -0.00080 -0.00047
Cl34 -0.00009 -0.00009 -0.00057
Cl35 0.00276 0.00633 0.00008
Cl36 -0.00024 0.00047 0.00079
Ca1 -0.00272 0.00032 -0.00084
Ca2 0.00299 0.00151 0.00269
Ca3 -0.00180 -0.00021 0.00145
Ca4 0.00295 0.00080 0.00373
Rb1 -0.00080 0.00017 0.00008
Rb2 -0.00042 0.00153 -0.00033
Rb3 0.00038 0.00120 -0.00099
Rb4 -0.00767 -0.02333 0.00181
Rb5 0.00137 -0.00034 0.00150
Rb6 -0.00001 -0.00207 -0.00163
Rb7 -0.00038 0.00069 0.00008
Rb8 -0.00067 0.00043 0.00019
Rb9 -0.00094 0.00245 -0.00033
Rb10 0.00024 -0.00016 -0.00060
Rb11 -0.00113 -0.00173 -0.00024
Rb12 0.00041 0.00012 -0.00050
Sr1 0.00270 0.00161 -0.00354
Sr2 -0.00043 -0.00088 0.00063
Sr3 0.00361 0.00051 -0.00298
Sr4 -0.00046 0.00113 -0.00034
Cd1 0.00093 -0.00077 0.00050
Cd2 0.00028 -0.00139 0.00006
Cd3 -0.00197 0.00003 -0.00210
Cd4 -0.00220 0.00107 0.00134

Rb4 moved by -0.00647 -0.01353 0.00000
Cl1 0.00001 0.00179 0.00011
Cl2 0.00052 0.00187 0.00052
Cl3 0.00010 -0.00010 -0.00038
Cl4 -0.00043 -0.00069 0.00042
Cl5 -0.00249 -0.00232 -0.00125
Cl6 -0.00034 -0.00091 0.00044
Cl7 0.00042 0.00098 -0.00077
Cl8 -0.00181 -0.00365 0.00239
Cl9 0.00224 0.00139 0.00038
Cl10 -0.00068 0.00059 -0.00018
Cl11 -0.00082 -0.00187 -0.00050
Cl12 0.00059 -0.00162 0.00012
Cl13 -0.00060 0.00065 0.00197
Cl14 0.00038 0.00042 -0.00178
Cl15 0.00006 0.00012 0.00071
Cl16 0.00026 0.00033 -0.00075
Cl17 0.00116 -0.00328 -0.00015
Cl18 0.00021 0.00019 -0.00008
Cl19 0.00021 -0.00049 -0.00063
Cl20 -0.00005 0.00117 0.00059
Cl21 0.00052 0.00173 0.00011
Cl22 0.00079 0.00089 0.00054
Cl23 0.00113 0.00008 -0.00091
Cl24 -0.00019 -0.00012 -0.00037
Cl25 -0.00076 -0.00002 0.00034
Cl26 0.00160 -0.00009 0.00076
Cl27 -0.00080 -0.00012 0.00046
Cl28 0.00020 -0.00031 0.00076
Cl29 0.00019 -0.00216 -0.00099
Cl30 -0.00165 -0.00262 0.00012
Cl31 0.00039 0.00009 0.00007
Cl32 0.00050 -0.00056 -0.00044
Cl33 0.00071 -0.00061 0.00081
Cl34 -0.00035 -0.00027 -0.00088
Cl35 -0.00511 -0.00624 0.00012
Cl36 -0.00019 0.00044 0.00056
Ca1 0.00049 0.00127 0.00271
Ca2 -0.00210 -0.00201 -0.00330
Ca3 0.00119 0.00054 -0.00197
Ca4 -0.00184 -0.00193 -0.00384
Rb1 -0.00090 -0.00074 0.00041
Rb2 -0.00035 0.00063 -0.00012
Rb3 0.00073 -0.00279 -0.00097
Rb4 0.00796 0.02297 -0.00018
Rb5 0.00083 0.00017 0.00147
Rb6 0.00049 -0.00075 -0.00166
Rb7 -0.00027 -0.00021 -0.00021
Rb8 -0.00072 -0.00051 -0.00026
Rb9 -0.00066 -0.00176 -0.00025
Rb10 -0.00262 0.00221 -0.00050
Rb11 -0.00063 -0.00043 -0.00032
Rb12 -0.00009 0.00063 -0.00051
Sr1 -0.00231 -0.00190 0.00258
Sr2 -0.00046 -0.00094 0.00041
Sr3 -0.00133 -0.00269 0.00462
Sr4 -0.00038 0.00107 -0.00069
Cd1 0.00086 -0.00070 0.00058
Cd2 0.00040 -0.00132 0.00036
Cd3 0.00312 0.00193 0.00040
Cd4 0.00263 0.00267 -0.00102

Rb4 moved by 0.00473 0.00002 0.01423
Cl1 -0.00049 -0.00027 0.00042
Cl2 0.00018 0.00006 0.00049
Cl3 0.00011 -0.00043 -0.00091
Cl4 -0.00008 -0.00068 -0.00133
Cl5 0.00022 0.00231 0.00257
Cl6 -0.00028 -0.00093 -0.00007
Cl7 0.00052 0.00109 -0.00103
Cl8 -0.00033 -0.00203 0.00320
Cl9 -0.00032 -0.00073 0.00254
Cl10 -0.00060 0.00102 -0.00076
Cl11 -0.00123 0.00034 -0.00016
Cl12 0.00160 0.00016 0.00101
Cl13 0.00052 -0.00160 -0.00039
Cl14 0.00140 0.00144 -0.00125
Cl15 0.00025 0.00010 -0.00028
Cl16 0.00015 0.00040 -0.00081
Cl17 0.00164 -0.00166 0.00254
Cl18 0.00027 0.00015 -0.00079
Cl19 0.00076 -0.00167 -0.00031
Cl20 0.00030 0.00016 0.00087
Cl21 0.00054 0.00144 -0.00038
Cl22 0.00052 0.00041 -0.00134
Cl23 0.00000 -0.00031 -0.00105
Cl24 -0.00029 -0.00013 -0.00096
Cl25 -0.00061 0.00050 -0.00051
Cl26 0.00071 0.00043 0.00103
Cl27 -0.00023 0.00038 0.00309
Cl28 0.00013 -0.00009 0.00001
Cl29 0.00117 0.00017 0.00022
Cl30 -0.00209 0.00046 0.00021
Cl31 -0.00061 -0.00038 0.00021
Cl32 -0.00052 -0.00021 0.00039
Cl33 0.00033 -0.00101 -0.00082
Cl34 -0.00039 0.00014 -0.00170
Cl35 0.00009 0.00131 0.00263
Cl36 -0.00014 0.00052 0.00007
Ca1 0.00079 -0.00241 0.00109
Ca2 0.00257 0.00304 0.00039
Ca3 -0.00152 0.00161 -0.00128
Ca4 0.00239 0.00239 0.00036
Rb1 -0.00086 -0.00044 0.00072
Rb2 -0.00039 0.00087 0.00033
Rb3 0.00059 -0.00090 -0.00232
Rb4 -0.00477 0.00010 -0.01226
Rb5 0.00134 -0.00008 0.00236
Rb6 0.00002 -0.00143 0.00010
Rb7 -0.00033 0.00043 0.00052
Rb8 -0.00067 0.00013 0.00045
Rb9 -0.00088 0.00041 -0.00112
Rb10 -0.00007 0.00099 -0.00237
Rb11 -0.00114 -0.00104 0.00146
Rb12 0.00035 0.00038 0.00039
Sr1 -0.00167 -0.00152 -0.00083
Sr2 -0.00026 -0.00089 0.00219
Sr3 -0.00022 -0.00254 -0.00020
Sr4 -0.00039 0.00114 0.00100
Cd1 0.00079 -0.00075 0.00206
Cd2 0.00017 -0.00140 0.00150
Cd3 0.00260 -0.00195 -0.00062
Cd4 -0.00165 0.00305 -0.00057

Rb4 moved by -0.00473 -0.00002 -0.01423
Cl1 -0.00028 0.00056 -0.00003
Cl2 0.00009 0.00038 0.00016
Cl3 0.00011 -0.00038 0.00011
Cl4 -0.00037 -0.00039 0.00112
Cl5 -0.00212 -0.00097 -0.00234
Cl6 -0.00034 -0.00091 0.00100
Cl7 0.00016 0.00079 0.00085
Cl8 -0.00062 0.00368 -0.00310
Cl9 0.00063 0.00049 -0.00174
Cl10 -0.00076 0.00092 0.00044
Cl11 -0.00014 0.00021 -0.00114
Cl12 -0.00064 0.00064 0.00012
Cl13 -0.00043 0.00159 0.00136
Cl14 0.00066 -0.00182 0.00065
Cl15 0.00007 0.00033 0.00129
Cl16 0.00006 0.00017 0.00060
Cl17 0.00072 -0.00138 -0.00284
Cl18 0.00019 0.00028 0.00041
Cl19 0.00055 -0.00197 -0.00085
Cl20 0.00048 -0.00046 0.00030
Cl21 0.00051 0.00143 0.00061
Cl22 0.00079 0.00118 0.00103
Cl23 0.00096 0.00053 -0.00129
Cl24 -0.00014 -0.00013 0.00014
Cl25 -0.00042 -0.00027 0.00224
Cl26 0.00123 -0.00045 0.00092
Cl27 0.00039 -0.00067 -0.00221
Cl28 0.00028 -0.00005 0.00139
Cl29 -0.00065 0.00057 -0.00119
Cl30 -0.00100 -0.00043 -0.00088
Cl31 0.00021 0.00040 -0.00068
Cl32 0.00040 -0.00099 -0.00069
Cl33 0.00065 -0.00039 0.00115
Cl34 -0.00004 -0.00049 0.00025
Cl35 -0.00207 -0.00069 -0.00242
Cl36 -0.00028 0.00040 0.00128
Ca1 -0.00299 0.00395 0.00077
Ca2 -0.00168 -0.00350 -0.00104
Ca3 0.00092 -0.00129 0.00077
Ca4 -0.00127 -0.00354 -0.00041
Rb1 -0.00084 -0.00013 -0.00023
Rb2 -0.00038 0.00129 -0.00078
Rb3 0.00053 -0.00070 0.00036
Rb4 0.00466 -0.00095 0.01384
Rb5 0.00086 -0.00009 0.00061
Rb6 0.00046 -0.00140 -0.00341
Rb7 -0.00032 0.00005 -0.00065
Rb8 -0.00071 -0.00021 -0.00052
Rb9 -0.00073 0.00028 0.00053
Rb10 -0.00230 0.00105 0.00127
Rb11 -0.00062 -0.00112 -0.00200
Rb12 -0.00003 0.00037 -0.00140
Sr1 0.00204 0.00123 -0.00008
Sr2 -0.00064 -0.00093 -0.00115
Sr3 0.00253 0.00037 0.00178
Sr4 -0.00045 0.00105 -0.00203
Cd1 0.00099 -0.00072 -0.00098
Cd2 0.00051 -0.00132 -0.00108
Cd3 -0.00145 0.00395 -0.00108
Cd4 0.00208 0.00069 0.00089

Rb5 moved by 0.01500 0.00000 0.00000
Cl1 -0.00037 0.00096 0.00021
Cl2 0.00014 0.00021 0.00032
Cl3 0.00012 -0.00114 -0.00038
Cl4 -0.00120 -0.00219 -0.00011
Cl5 -0.00207 0.00056 0.00013
Cl6 0.00129 -0.00092 0.00052
Cl7 0.00043 0.00069 -0.00038
Cl8 -0.00050 0.00075 0.00010
Cl9 0.00025 0.00014 -0.00003
Cl10 -0.00059 0.00086 -0.00107
Cl11 -0.00133 0.00036 -0.00223
Cl12 0.00047 0.00041 0.00045
Cl13 0.00006 -0.00002 0.00047
Cl14 -0.00024 -0.00022 -0.00027
Cl15 0.00012 0.00043 0.00014
Cl16 0.00333 -0.00332 -0.00030
Cl17 0.00109 -0.00175 -0.00064
Cl18 0.00159 0.00023 -0.00024
Cl19 0.00066 -0.00257 -0.00062
Cl20 0.00039 -0.00016 0.00057
Cl21 0.00050 0.00222 0.00001
Cl22 -0.00069 0.00251 -0.00008
Cl23 0.00241 0.00019 -0.00124
Cl24 -0.00120 -0.00022 -0.00050
Cl25 -0.00044 0.00030 0.00122
Cl26 0.00096 0.00000 0.00097
Cl27 0.00015 -0.00039 0.00075
Cl28 -0.00052 0.00009 0.00238
Cl29 0.00060 -0.00030 0.00028
Cl30 -0.00149 0.00003 -0.00017
Cl31 -0.00019 0.00001 -0.00026
Cl32 0.00115 -0.00066 -0.00025
Cl33 0.00040 -0.00090 0.00062
Cl34 0.00219 0.00190 -0.00067
Cl35 -0.00109 0.00050 0.00054
Cl36 -0.00162 0.00056 0.00069
Ca1 -0.00018 0.00308 0.00295
Ca2 0.00084 -0.00298 0.00160
Ca3 -0.00039 0.00017 0.00014
Ca4 0.00045 -0.00056 -0.00035
Rb1 -0.00081 -0.00028 0.00028
Rb2 -0.00033 0.00112 -0.00028
Rb3 0.00056 -0.00073 -0.00096
Rb4 0.00064 -0.00030 0.00082
Rb5 -0.01004 0.00197 0.00185
Rb6 -0.00038 -0.00140 -0.00165
Rb7 -0.00035 0.00023 -0.00002
Rb8 -0.00086 0.00002 -0.00009
Rb9 -0.00079 0.00035 -0.00028
Rb10 -0.00185 0.00099 -0.00054
Rb11 0.00236 -0.00108 -0.00031
Rb12 0.00083 0.00037 -0.00047
Sr1 0.00026 -0.00015 -0.00011
Sr2 -0.00015 -0.00347 -0.00129
Sr3 0.00211 -0.00370 -0.00144
Sr4 0.00052 0.00347 -0.00261
Cd1 0.00090 0.00177 0.00224
Cd2 0.00102 -0.00344 0.00223
Cd3 0.00067 0.00098 -0.00116
Cd4 0.00018 0.00452 -0.00146

Rb5 moved by -0.01500 0.00000 0.00000
Cl1 -0.00040 -0.00065 0.00017
Cl2 0.00013 0.00023 0.00033
Cl3 0.00009 0.00033 -0.00042
Cl4 0.00077 0.00111 -0.00010
Cl5 0.00018 0.00066 0.00004
Cl6 -0.00191 -0.00096 0.00038
Cl7 0.00025 0.00119 0.00021
Cl8 -0.00045 0.00075 0.00008
Cl9 0.00005 -0.00038 0.00081
Cl10 -0.00070 0.00108 0.00080
Cl11 -0.00020 0.00018 0.00077
Cl12 0.00047 0.00040 0.00072
Cl13 0.00003 -0.00001 0.00051
Cl14 0.00229 -0.00016 -0.00034
Cl15 0.00021 0.00000 0.00087
Cl16 -0.00305 0.00371 0.00010
Cl17 0.00126 -0.00128 0.00034
Cl18 -0.00112 0.00019 -0.00014
Cl19 0.00065 -0.00108 -0.00054
Cl20 0.00039 -0.00014 0.00060
Cl21 0.00055 0.00064 0.00022
Cl22 0.00200 -0.00094 -0.00023
Cl23 -0.00144 0.00001 -0.00109
Cl24 0.00076 -0.00004 -0.00032
Cl25 -0.00059 -0.00007 0.00050
Cl26 0.00097 -0.00001 0.00098
Cl27 0.00001 0.00009 0.00013
Cl28 0.00088 -0.00023 -0.00096
Cl29 0.00001 0.00104 -0.00134
Cl30 -0.00149 0.00001 -0.00038
Cl31 -0.00022 0.00001 -0.00021
Cl32 -0.00127 -0.00055 -0.00005
Cl33 0.00059 -0.00051 -0.00029
Cl34 -0.00270 -0.00239 -0.00078
Cl35 -0.00089 0.00012 -0.00032
Cl36 0.00119 0.00036 0.00066
Ca1 -0.00204 -0.00152 -0.00108
Ca2 0.00006 0.00250 -0.00227
Ca3 -0.00022 0.00015 -0.00067
Ca4 0.00069 -0.00056 0.00029
Rb1 -0.00089 -0.00029 0.00021
Rb2 -0.00044 0.00103 -0.00016
Rb3 0.00057 -0.00086 -0.00100
Rb4 -0.00074 -0.00024 0.00077
Rb5 0.01218 -0.00173 0.00115
Rb6 0.00086 -0.00142 -0.00164
Rb7 -0.00031 0.00024 -0.00011
Rb8 -0.00053 -0.00010 0.00002
Rb9 -0.00082 0.00034 -0.00031
Rb10 -0.00053 0.00105 -0.00056
Rb11 -0.00412 -0.00108 -0.00024
Rb12 -0.00050 0.00038 -0.00054
Sr1 0.00011 -0.00014 -0.00081
Sr2 -0.00073 0.00166 0.00235
Sr3 0.00020 0.00152 0.00304
Sr4 -0.00135 -0.00130 0.00159
Cd1 0.00086 -0.00323 -0.00114
Cd2 -0.00035 0.00071 -0.00181
Cd3 0.00048 0.00099 -0.00054
Cd4 0.00023 -0.00076 0.00178

Rb5 moved by 0.00647 0.01353 0.00000
Cl1 0.00004 -0.00085 0.00013
Cl2 0.00013 -0.00005 0.00033
Cl3 -0.00034 -0.00241 -0.00040
Cl4 -0.00205 -0.00188 -0.00011
Cl5 -0.00131 0.00059 0.00039
Cl6 -0.00023 0.00557 0.00446
Cl7 0.00017 0.00088 -0.00087
Cl8 -0.00052 0.00073 0.00008
Cl9 0.00038 0.00004 0.00073
Cl10 -0.00070 0.00342 -0.00052
Cl11 -0.00099 0.00238 -0.00146
Cl12 0.00047 0.00067 0.00053
Cl13 0.00005 0.00000 0.00059
Cl14 0.00040 -0.00028 -0.00058
Cl15 0.00026 0.00033 0.00061
Cl16 -0.00134 0.00418 0.00025
Cl17 0.00098 -0.00167 -0.00076
Cl18 0.00095 -0.00035 0.00115
Cl19 0.00022 -0.00387 -0.00064
Cl20 0.00039 -0.00049 0.00061
Cl21 0.00090 0.00021 0.00023
Cl22 0.00154 0.00086 -0.00016
Cl23 0.00059 0.00456 -0.00371
Cl24 -0.00047 -0.00013 -0.00071
Cl25 -0.00037 0.00020 0.00053
Cl26 0.00099 -0.00001 0.00102
Cl27 -0.00007 -0.00025 0.00127
Cl28 -0.00008 0.00191 0.00156
Cl29 0.00037 0.00240 -0.00029
Cl30 -0.00149 0.00035 -0.00021
Cl31 -0.00020 0.00002 -0.00035
Cl32 0.00036 -0.00132 -0.00165
Cl33 0.00032 -0.00077 0.00078
Cl34 0.00246 0.00421 -0.00077
Cl35 -0.00088 0.00041 -0.00011
Cl36 -0.00061 0.00046 0.00099
Ca1 0.00117 0.00241 0.00447
Ca2 -0.00178 -0.00100 -0.00148
Ca3 -0.00033 0.00018 -0.00012
Ca4 0.00051 -0.00058 -0.00018
Rb1 -0.00089 0.00016 0.00039
Rb2 -0.00037 0.00323 -0.00024
Rb3 0.00062 -0.00028 -0.00087
Rb4 0.00028 -0.00056 0.00080
Rb5 -0.00189 -0.02597 -0.00013
Rb6 -0.00004 -0.00209 -0.00165
Rb7 -0.00029 0.00069 -0.00019
Rb8 -0.00071 0.00201 -0.00002
Rb9 -0.00081 0.00084 -0.00050
Rb10 -0.00150 0.00033 -0.00059
Rb11 0.00052 -0.00232 -0.00025
Rb12 0.00046 0.00009 -0.00052
Sr1 0.00024 -0.00015 -0.00028
Sr2 -0.00262 -0.00134 0.00178
Sr3 -0.00067 -0.00138 0.00275
Sr4 0.00191 0.00297 -0.00406
Cd1 0.00362 0.00051 0.00342
Cd2 -0.00113 -0.00212 -0.00178
Cd3 0.00063 0.00096 -0.00111
Cd4 0.00276 0.00345 -0.00256

Rb5 moved by -0.00647 -0.01353 0.00000
Cl1 -0.00081 0.00115 0.00025
Cl2 0.00014 0.00048 0.00033
Cl3 0.00055 0.00160 -0.00041
Cl4 0.00159 0.00082 -0.00010
Cl5 -0.00060 0.00063 -0.00022
Cl6 -0.00041 -0.00711 -0.00327
Cl7 0.00052 0.00100 0.00069
Cl8 -0.00042 0.00077 0.00010
Cl9 -0.00007 -0.00027 0.00005
Cl10 -0.00064 -0.00147 0.00021
Cl11 -0.00051 -0.00186 0.00002
Cl12 0.00047 0.00013 0.00064
Cl13 0.00005 -0.00003 0.00039
Cl14 0.00166 -0.00011 -0.00002
Cl15 0.00006 0.00010 0.00040
Cl16 0.00165 -0.00373 -0.00045
Cl17 0.00138 -0.00137 0.00046
Cl18 -0.00050 0.00077 -0.00153
Cl19 0.00110 0.00023 -0.00051
Cl20 0.00039 0.00019 0.00056
Cl21 0.00015 0.00265 0.00000
Cl22 -0.00023 0.00075 -0.00015
Cl23 0.00036 -0.00410 0.00117
Cl24 0.00004 -0.00013 -0.00011
Cl25 -0.00067 0.00003 0.00119
Cl26 0.00094 0.00000 0.00093
Cl27 0.00023 -0.00004 -0.00038
Cl28 0.00048 -0.00207 -0.00015
Cl29 0.00019 -0.00165 -0.00073
Cl30 -0.00149 -0.00032 -0.00034
Cl31 -0.00021 0.00000 -0.00011
Cl32 -0.00048 0.00011 0.00136
Cl33 0.00067 -0.00064 -0.00045
Cl34 -0.00320 -0.00501 -0.00069
Cl35 -0.00110 0.00021 0.00033
Cl36 0.00019 0.00045 0.00037
Ca1 -0.00342 -0.00083 -0.00263
Ca2 0.00265 0.00049 0.00084
Ca3 -0.00028 0.00013 -0.00042
Ca4 0.00063 -0.00054 0.00012
Rb1 -0.00081 -0.00073 0.00009
Rb2 -0.00041 -0.00106 -0.00021
Rb3 0.00051 -0.00131 -0.00109
Rb4 -0.00038 0.00001 0.00079
Rb5 0.00436 0.02583 0.00303
Rb6 0.00052 -0.00074 -0.00165
Rb7 -0.00036 -0.00021 0.00007
Rb8 -0.00067 -0.00209 -0.00005
Rb9 -0.00080 -0.00014 -0.00009
Rb10 -0.00087 0.00171 -0.00051
Rb11 -0.00228 0.00016 -0.00030
Rb12 -0.00014 0.00066 -0.00050
Sr1 0.00013 -0.00014 -0.00064
Sr2 0.00173 -0.00050 -0.00074
Sr3 0.00299 -0.00077 -0.00114
Sr4 -0.00278 -0.00078 0.00308
Cd1 -0.00183 -0.00199 -0.00230
Cd2 0.00181 -0.00058 0.00218
Cd3 0.00052 0.00100 -0.00059
Cd4 -0.00232 0.00029 0.00286

Rb5 moved by 0.00473 0.00002 0.01423
Cl1 -0.00050 0.00059 0.00051
Cl2 0.00013 0.00020 -0.00016
Cl3 -0.00004 -0.00076 -0.00011
Cl4 -0.00053 -0.00111 0.00261
Cl5 -0.00138 0.00101 0.00023
Cl6 -0.00025 0.00363 0.00472
Cl7 0.00024 0.00056 -0.00142
Cl8 -0.00043 0.00076 -0.00043
Cl9 0.00002 0.00024 -0.00076
Cl10 -0.00153 0.00107 -0.00008
Cl11 -0.00234 0.00016 -0.00140
Cl12 0.00040 0.00040 -0.00011
Cl13 0.00006 0.00005 -0.00012
Cl14 0.00057 -0.00056 0.00026
Cl15 0.00000 0.00052 -0.00063
Cl16 0.00145 -0.00121 0.00238
Cl17 0.00104 -0.00179 -0.00113
Cl18 0.00039 0.00166 -0.00095
Cl19 0.00078 -0.00193 -0.00033
Cl20 0.00037 -0.00009 0.00005
Cl21 0.00056 0.00147 0.00028
Cl22 0.00019 0.00140 0.00191
Cl23 0.00163 -0.00260 0.00205
Cl24 -0.00042 -0.00054 -0.00034
Cl25 -0.00035 -0.00003 -0.00006
Cl26 0.00089 -0.00001 0.00042
Cl27 0.00022 0.00002 -0.00080
Cl28 0.00154 0.00008 0.00092
Cl29 0.00115 0.00060 0.00028
Cl30 -0.00140 -0.00002 -0.00088
Cl31 -0.00022 -0.00005 -0.00085
Cl32 0.00019 -0.00218 -0.00102
Cl33 0.00052 -0.00058 -0.00049
Cl34 0.00063 0.00054 0.00175
Cl35 -0.00095 0.00017 -0.00052
Cl36 -0.00066 0.00084 0.00111
Ca1 0.00060 0.00356 0.00112
Ca2 0.00255 -0.00324 0.00026
Ca3 -0.00025 0.00012 0.00128
Ca4 0.00046 -0.00051 0.00122
Rb1 -0.00085 -0.00018 0.00072
Rb2 -0.00035 0.00110 -0.00159
Rb3 0.00057 -0.00059 -0.00044
Rb4 0.00017 -0.00027 0.00168
Rb5 -0.00209 -0.00157 -0.01146
Rb6 0.00001 -0.00140 0.00008
Rb7 -0.00032 0.00005 0.00052
Rb8 -0.00078 -0.00006 -0.00086
Rb9 -0.00078 0.00017 0.00018
Rb10 -0.00141 0.00098 0.00121
Rb11 0.00018 -0.00104 -0.00200
Rb12 0.00041 0.00038 0.00039
Sr1 0.00038 -0.00015 0.00120
Sr2 -0.00221 0.00032 0.00014
Sr3 -0.00028 0.00054 -0.00036
Sr4 -0.00151 -0.00029 -0.00157
Cd1 0.00303 0.00211 0.00089
Cd2 0.00184 -0.00400 0.00042
Cd3 0.00048 0.00097 0.00066
Cd4 -0.00181 0.00056 -0.00060

Rb5 moved by -0.00473 -0.00002 -0.01423
Cl1 -0.00027 -0.00029 -0.00013
Cl2 0.00014 0.00023 0.00081
Cl3 0.00026 -0.00005 -0.00068
Cl4 0.00009 0.00004 -0.00282
Cl5 -0.00052 0.00021 -0.00007
Cl6 -0.00038 -0.00528 -0.00370
Cl7 0.00044 0.00131 0.00125
Cl8 -0.00051 0.00074 0.00061
Cl9 0.00029 -0.00048 0.00154
Cl10 0.00025 0.00087 -0.00014
Cl11 0.00081 0.00039 -0.00010
Cl12 0.00054 0.00040 0.00128
Cl13 0.00003 -0.00008 0.00109
Cl14 0.00148 0.00017 -0.00086
Cl15 0.00032 -0.00009 0.00164
Cl16 -0.00123 0.00177 -0.00260
Cl17 0.00131 -0.00124 0.00082
Cl18 0.00008 -0.00122 0.00058
Cl19 0.00054 -0.00172 -0.00083
Cl20 0.00041 -0.00021 0.00112
Cl21 0.00050 0.00139 -0.00005
Cl22 0.00113 0.00020 -0.00224
Cl23 -0.00066 0.00298 -0.00449
Cl24 -0.00002 0.00027 -0.00048
Cl25 -0.00069 0.00027 0.00178
Cl26 0.00104 0.00000 0.00152
Cl27 -0.00007 -0.00032 0.00168
Cl28 -0.00114 -0.00021 0.00051
Cl29 -0.00058 0.00015 -0.00132
Cl30 -0.00157 0.00006 0.00033
Cl31 -0.00019 0.00007 0.00038
Cl32 -0.00031 0.00100 0.00072
Cl33 0.00046 -0.00083 0.00082
Cl34 -0.00107 -0.00089 -0.00320
Cl35 -0.00103 0.00045 0.00073
Cl36 0.00022 0.00007 0.00025
Ca1 -0.00284 -0.00201 0.00077
Ca2 -0.00169 0.00278 -0.00091
Ca3 -0.00035 0.00020 -0.00181
Ca4 0.00068 -0.00062 -0.00128
Rb1 -0.00085 -0.00039 -0.00024
Rb2 -0.00042 0.00105 0.00114
Rb3 0.00055 -0.00100 -0.00152
Rb4 -0.00028 -0.00027 -0.00009
Rb5 0.00425 0.00100 0.01441
Rb6 0.00047 -0.00143 -0.00336
Rb7 -0.00033 0.00043 -0.00065
Rb8 -0.00060 -0.00002 0.00079
Rb9 -0.00083 0.00052 -0.00076
Rb10 -0.00096 0.00106 -0.00232
Rb11 -0.00194 -0.00112 0.00145
Rb12 -0.00008 0.00037 -0.00140
Sr1 0.00000 -0.00014 -0.00212
Sr2 0.00131 -0.00214 0.00088
Sr3 0.00260 -0.00270 0.00198
Sr4 0.00067 0.00248 0.00052
Cd1 -0.00124 -0.00355 0.00019
Cd2 -0.00115 0.00126 -0.00002
Cd3 0.00067 0.00100 -0.00236
Cd4 0.00225 0.00319 0.00094

Rb6 moved by 0.01500 0.00000 0.00000
Cl1 -0.00038 0.00016 0.00019
Cl2 0.00015 -0.00059 0.00028
Cl3 0.00008 -0.00120 -0.00028
Cl4 -0.00026 -0.00074 0.00031
Cl5 -0.00094 0.00061 0.00012
Cl6 0.00109 -0.00094 0.00052
Cl7 0.00363 0.00452 0.00011
Cl8 0.00091 0.00078 0.00018
Cl9 0.00007 -0.00032 -0.00006
Cl10 -0.00077 0.00101 0.00090
Cl11 -0.00074 0.00027 -0.00082
Cl12 0.00047 0.00064 -0.00052
Cl13 0.00185 -0.00006 0.00049
Cl14 0.00100 -0.00020 -0.00028
Cl15 -0.00091 0.00188 0.00073
Cl16 0.00019 0.00053 0.00020
Cl17 0.00127 -0.00126 -0.00050
Cl18 0.00191 0.00003 -0.00039
Cl19 0.00065 -0.00182 -0.00053
Cl20 0.00037 0.00066 0.00068
Cl21 0.00054 0.00217 0.00007
Cl22 0.00058 0.00100 -0.00062
Cl23 0.00049 0.00011 -0.00114
Cl24 -0.00165 -0.00022 -0.00044
Cl25 0.00202 -0.00225 0.00113
Cl26 -0.00051 0.00004 0.00093
Cl27 0.00003 0.00006 0.00085
Cl28 -0.00009 -0.00021 -0.00059
Cl29 0.00027 0.00037 -0.00036
Cl30 -0.00191 0.00032 0.00116
Cl31 -0.00108 0.00005 -0.00023
Cl32 -0.00008 -0.00060 -0.00014
Cl33 -0.00084 -0.00244 0.00015
Cl34 -0.00011 -0.00038 -0.00108
Cl35 -0.00088 0.00008 0.00050
Cl36 -0.00121 0.00052 0.00076
Ca1 -0.00102 0.00079 0.00120
Ca2 0.00033 -0.00025 0.00000
Ca3 -0.00013 -0.00258 0.00143
Ca4 0.00087 0.00198 -0.00189
Rb1 -0.00106 -0.00028 0.00034
Rb2 -0.00041 0.00109 -0.00028
Rb3 0.00054 -0.00086 -0.00103
Rb4 -0.00071 -0.00024 0.00077
Rb5 0.00048 -0.00010 0.00145
Rb6 -0.01140 -0.00296 -0.00273
Rb7 -0.00021 0.00015 0.00004
Rb8 -0.00066 -0.00005 -0.00008
Rb9 -0.00077 0.00034 -0.00033
Rb10 -0.00051 0.00105 -0.00058
Rb11 -0.00020 -0.00108 -0.00031
Rb12 0.00340 0.00037 -0.00051
Sr1 0.00117 0.00255 0.00180
Sr2 0.00049 -0.00357 0.00270
Sr3 0.00123 -0.00108 0.00046
Sr4 -0.00016 0.00387 0.00134
Cd1 0.00160 0.00136 -0.00156
Cd2 0.00043 -0.00377 -0.00140
Cd3 0.00133 -0.00112 -0.00285
Cd4 0.00013 0.00187 -0.00031

Rb6 moved by -0.01500 0.00000 0.00000
Cl1 -0.00039 0.00014 0.00019
Cl2 0.00011 0.00102 0.00038
Cl3 0.00013 0.00039 -0.00052
Cl4 -0.00018 -0.00034 -0.00052
Cl5 -0.00095 0.00061 0.00004
Cl6 -0.00171 -0.00090 0.00040
Cl7 -0.00286 -0.00246 -0.00030
Cl8 -0.00186 0.00073 0.00001
Cl9 0.00023 0.00008 0.00084
Cl10 -0.00053 0.00093 -0.00126
Cl11 -0.00074 0.00028 -0.00061
Cl12 0.00054 0.00017 0.00173
Cl13 -0.00176 0.00006 0.00047
Cl14 0.00105 -0.00019 -0.00032
Cl15 0.00124 -0.00144 0.00028
Cl16 0.00002 0.00003 -0.00042
Cl17 0.00109 -0.00177 0.00019
Cl18 -0.00145 0.00042 0.00002
Cl19 0.00066 -0.00183 -0.00062
Cl20 0.00041 -0.00096 0.00049
Cl21 0.00051 0.00069 0.00016
Cl22 0.00074 0.00059 0.00030
Cl23 0.00048 0.00011 -0.00121
Cl24 0.00122 -0.00005 -0.00038
Cl25 -0.00314 0.00263 0.00060
Cl26 0.00244 -0.00006 0.00101
Cl27 0.00012 -0.00037 0.00003
Cl28 0.00044 0.00008 0.00195
Cl29 0.00027 0.00037 -0.00064
Cl30 -0.00111 -0.00029 -0.00168
Cl31 0.00068 -0.00003 -0.00024
Cl32 -0.00003 -0.00060 -0.00016
Cl33 0.00182 0.00106 0.00018
Cl34 -0.00032 0.00004 -0.00037
Cl35 -0.00110 0.00055 -0.00028
Cl36 0.00078 0.00039 0.00060
Ca1 -0.00120 0.00078 0.00067
Ca2 0.00055 -0.00025 -0.00065
Ca3 -0.00050 0.00289 -0.00195
Ca4 0.00029 -0.00311 0.00184
Rb1 -0.00064 -0.00029 0.00015
Rb2 -0.00036 0.00107 -0.00017
Rb3 0.00059 -0.00074 -0.00093
Rb4 0.00061 -0.00031 0.00081
Rb5 0.00172 -0.00007 0.00152
Rb6 0.01185 -0.00030 -0.00056
Rb7 -0.00045 0.00033 -0.00017
Rb8 -0.00073 -0.00003 0.00001
Rb9 -0.00084 0.00036 -0.00026
Rb10 -0.00187 0.00100 -0.00052
Rb11 -0.00156 -0.00108 -0.00025
Rb12 -0.00307 0.00038 -0.00051
Sr1 -0.00081 -0.00282 -0.00271
Sr2 -0.00138 0.00177 -0.00167
Sr3 0.00108 -0.00109 0.00115
Sr4 -0.00066 -0.00169 -0.00238
Cd1 0.00017 -0.00282 0.00264
Cd2 0.00023 0.00104 0.00180
Cd3 -0.00017 0.00310 0.00116
Cd4 0.00030 0.00188 0.00063

Rb6 moved by 0.00647 0.01353 0.00000
Cl1 -0.00038 -0.00011 0.00019
Cl2 -0.00030 -0.00153 0.00025
Cl3 -0.00029 -0.00231 -0.00020
Cl4 -0.00036 -0.00060 0.00034
Cl5 -0.00095 0.00062 0.00001
Cl6 0.00011 -0.00150 0.00192
Cl7 0.00474 0.00795 0.00040
Cl8 0.00035 0.00014 -0.00126
Cl9 -0.00002 -0.00019 -0.00021
Cl10 -0.00069 0.00343 0.00034
Cl11 -0.00074 0.00053 -0.00076
Cl12 0.00054 0.00270 0.00002
Cl13 0.00093 0.00482 -0.00222
Cl14 0.00103 -0.00022 -0.00028
Cl15 0.00107 0.00024 0.00051
Cl16 0.00034 0.00045 -0.00067
Cl17 0.00138 -0.00144 0.00027
Cl18 0.00150 0.00580 0.00283
Cl19 0.00066 -0.00214 -0.00056
Cl20 0.00081 -0.00149 0.00056
Cl21 0.00099 0.00010 0.00011
Cl22 0.00077 0.00090 0.00002
Cl23 0.00049 0.00013 -0.00108
Cl24 -0.00103 -0.00020 -0.00009
Cl25 -0.00136 0.00298 0.00055
Cl26 0.00051 -0.00003 0.00064
Cl27 0.00018 -0.00007 0.00031
Cl28 0.00004 0.00190 0.00026
Cl29 0.00027 0.00069 -0.00045
Cl30 -0.00173 0.00234 0.00032
Cl31 -0.00059 0.00002 0.00011
Cl32 -0.00008 -0.00062 -0.00016
Cl33 -0.00154 -0.00216 0.00015
Cl34 -0.00030 -0.00027 -0.00138
Cl35 -0.00111 0.00026 0.00085
Cl36 -0.00081 0.00052 0.00044
Ca1 -0.00107 0.00080 0.00102
Ca2 0.00039 -0.00024 -0.00017
Ca3 -0.00283 -0.00032 -0.00168
Ca4 0.00326 0.00090 -0.00299
Rb1 -0.00097 0.00175 0.00029
Rb2 -0.00045 0.00155 -0.00038
Rb3 0.00054 -0.00035 -0.00087
Rb4 -0.00031 -0.00093 0.00076
Rb5 0.00084 -0.00077 0.00149
Rb6 -0.00617 -0.02897 -0.00243
Rb7 -0.00033 0.00228 -0.00003
Rb8 -0.00061 0.00041 0.00010
Rb9 -0.00081 0.00082 -0.00049
Rb10 -0.00092 0.00076 -0.00055
Rb11 -0.00059 -0.00136 -0.00029
Rb12 0.00157 -0.00086 -0.00051
Sr1 0.00276 0.00187 0.00333
Sr2 -0.00210 -0.00113 -0.00119
Sr3 0.00117 -0.00110 0.00070
Sr4 0.00212 0.00311 0.00244
Cd1 0.00298 0.00026 -0.00315
Cd2 -0.00230 -0.00226 0.00158
Cd3 -0.00078 0.00037 0.00095
Cd4 0.00018 0.00187 -0.00003

Rb6 moved by -0.00647 -0.01353 0.00000
Cl1 -0.00039 0.00041 0.00019
Cl2 0.00057 0.00196 0.00040
Cl3 0.00050 0.00150 -0.00060
Cl4 -0.00008 -0.00047 -0.00056
Cl5 -0.00095 0.00060 0.00015
Cl6 -0.00072 -0.00034 -0.00098
Cl7 -0.00368 -0.00553 -0.00060
Cl8 -0.00128 0.00137 0.00143
Cl9 0.00033 -0.00004 0.00099
Cl10 -0.00066 -0.00148 -0.00067
Cl11 -0.00074 0.00002 -0.00067
Cl12 0.00042 -0.00188 0.00115
Cl13 -0.00082 -0.00512 0.00342
Cl14 0.00102 -0.00018 -0.00032
Cl15 -0.00075 0.00018 0.00050
Cl16 -0.00013 0.00011 0.00046
Cl17 0.00097 -0.00159 -0.00058
Cl18 -0.00101 -0.00566 -0.00343
Cl19 0.00066 -0.00151 -0.00060
Cl20 -0.00003 0.00118 0.00062
Cl21 0.00007 0.00276 0.00012
Cl22 0.00055 0.00069 -0.00034
Cl23 0.00048 0.00010 -0.00127
Cl24 0.00058 -0.00006 -0.00072
Cl25 0.00025 -0.00265 0.00118
Cl26 0.00141 0.00001 0.00130
Cl27 -0.00003 -0.00023 0.00058
Cl28 0.00035 -0.00205 0.00112
Cl29 0.00027 0.00005 -0.00055
Cl30 -0.00126 -0.00231 -0.00085
Cl31 0.00019 0.00000 -0.00058
Cl32 -0.00004 -0.00058 -0.00013
Cl33 0.00255 0.00076 0.00018
Cl34 -0.00014 -0.00008 -0.00007
Cl35 -0.00088 0.00036 -0.00064
Cl36 0.00038 0.00039 0.00092
Ca1 -0.00115 0.00077 0.00085
Ca2 0.00049 -0.00025 -0.00048
Ca3 0.00223 0.00065 0.00114
Ca4 -0.00214 -0.00202 0.00297
Rb1 -0.00073 -0.00231 0.00020
Rb2 -0.00032 0.00061 -0.00007
Rb3 0.00058 -0.00124 -0.00109
Rb4 0.00021 0.00038 0.00082
Rb5 0.00136 0.00060 0.00149
Rb6 0.00626 0.02608 -0.00084
Rb7 -0.00032 -0.00181 -0.00010
Rb8 -0.00077 -0.00049 -0.00017
Rb9 -0.00079 -0.00013 -0.00010
Rb10 -0.00146 0.00128 -0.00055
Rb11 -0.00117 -0.00080 -0.00026
Rb12 -0.00124 0.00162 -0.00051
Sr1 -0.00236 -0.00215 -0.00421
Sr2 0.00121 -0.00071 0.00224
Sr3 0.00114 -0.00106 0.00091
Sr4 -0.00298 -0.00092 -0.00350
Cd1 -0.00118 -0.00173 0.00420
Cd2 0.00299 -0.00045 -0.00117
Cd3 0.00193 0.00159 -0.00266
Cd4 0.00025 0.00188 0.00035

Rb6 moved by 0.00473 0.00002 0.01423
Cl1 -0.00037 0.00014 -0.00030
Cl2 0.00027 0.00013 0.00060
Cl3 0.00008 -0.00088 -0.00016
Cl4 -0.00009 -0.00038 -0.00110
Cl5 -0.00091 0.00055 -0.00050
Cl6 0.00047 0.00056 -0.00032
Cl7 0.00107 0.00171 0.00253
Cl8 0.00035 -0.00072 -0.00061
Cl9 0.00006 -0.00039 -0.00055
Cl10 0.00030 0.00121 0.00034
Cl11 -0.00082 0.00026 -0.00138
Cl12 -0.00059 0.00045 0.00057
Cl13 0.00052 -0.00331 0.00407
Cl14 0.00104 -0.00021 -0.00082
Cl15 -0.00016 0.00071 0.00295
Cl16 0.00024 0.00008 -0.00122
Cl17 0.00105 -0.00118 -0.00128
Cl18 0.00110 0.00383 0.00336
Cl19 0.00067 -0.00181 -0.00109
Cl20 0.00031 0.00036 0.00086
Cl21 0.00066 0.00153 0.00038
Cl22 0.00056 0.00106 -0.00110
Cl23 0.00053 0.00017 -0.00176
Cl24 -0.00069 0.00021 0.00002
Cl25 0.00006 -0.00041 0.00353
Cl26 0.00049 -0.00036 0.00140
Cl27 0.00021 -0.00030 -0.00055
Cl28 -0.00112 0.00003 0.00046
Cl29 0.00034 0.00038 -0.00112
Cl30 -0.00030 -0.00045 -0.00007
Cl31 -0.00051 0.00043 -0.00017
Cl32 -0.00009 -0.00059 -0.00068
Cl33 0.00017 -0.00118 0.00221
Cl34 -0.00034 -0.00048 -0.00181
Cl35 -0.00080 0.00051 -0.00080
Cl36 -0.00064 0.00010 0.00077
Ca1 -0.00098 0.00079 0.00252
Ca2 0.00042 -0.00021 0.00113
Ca3 0.00179 -0.00289 0.00020
Ca4 -0.00143 -0.00183 -0.00049
Rb1 -0.00088 -0.00025 -0.00055
Rb2 -0.00040 0.00090 0.00033
Rb3 0.00055 -0.00064 -0.00044
Rb4 -0.00025 -0.00025 0.00255
Rb5 0.00090 -0.00009 0.00319
Rb6 -0.00447 -0.00203 -0.01464
Rb7 -0.00030 0.00019 -0.00139
Rb8 -0.00067 0.00009 0.00040
Rb9 -0.00081 0.00020 0.00016
Rb10 -0.00099 0.00105 0.00033
Rb11 -0.00068 -0.00110 0.00058
Rb12 0.00118 0.00037 -0.00224
Sr1 0.00212 0.00316 -0.00018
Sr2 0.00138 -0.00410 0.00071
Sr3 0.00104 -0.00109 0.00226
Sr4 0.00154 0.00414 0.00018
Cd1 -0.00025 -0.00204 -0.00050
Cd2 -0.00158 -0.00024 -0.00040
Cd3 -0.00048 0.00232 -0.00192
Cd4 0.00014 0.00186 0.00155

Rb6 moved by -0.00473 -0.00002 -0.01423
Cl1 -0.00040 0.00016 0.00068
Cl2 0.00000 0.00030 0.00006
Cl3 0.00013 0.00007 -0.00065
Cl4 -0.00035 -0.00069 0.00088
Cl5 -0.00099 0.00067 0.00066
Cl6 -0.00110 -0.00241 0.00124
Cl7 -0.00040 0.00015 -0.00271
Cl8 -0.00128 0.00221 0.00079
Cl9 0.00024 0.00015 0.00133
Cl10 -0.00164 0.00072 -0.00069
Cl11 -0.00066 0.00028 -0.00005
Cl12 0.00161 0.00035 0.00069
Cl13 -0.00043 0.00312 -0.00300
Cl14 0.00101 -0.00019 0.00022
Cl15 0.00049 -0.00028 -0.00193
Cl16 -0.00003 0.00049 0.00100
Cl17 0.00130 -0.00186 0.00097
Cl18 -0.00062 -0.00357 -0.00381
Cl19 0.00064 -0.00183 -0.00007
Cl20 0.00047 -0.00066 0.00032
Cl21 0.00039 0.00133 -0.00016
Cl22 0.00076 0.00053 0.00079
Cl23 0.00044 0.00005 -0.00058
Cl24 0.00026 -0.00047 -0.00084
Cl25 -0.00109 0.00063 -0.00180
Cl26 0.00144 0.00034 0.00054
Cl27 -0.00005 0.00000 0.00144
Cl28 0.00145 -0.00017 0.00086
Cl29 0.00020 0.00036 0.00011
Cl30 -0.00268 0.00049 -0.00045
Cl31 0.00010 -0.00040 -0.00029
Cl32 -0.00003 -0.00061 0.00038
Cl33 0.00081 -0.00023 -0.00188
Cl34 -0.00009 0.00013 0.00036
Cl35 -0.00118 0.00011 0.00101
Cl36 0.00022 0.00081 0.00058
Ca1 -0.00124 0.00079 -0.00064
Ca2 0.00045 -0.00028 -0.00178
Ca3 -0.00239 0.00317 -0.00073
Ca4 0.00256 0.00071 0.00041
Rb1 -0.00082 -0.00032 0.00104
Rb2 -0.00037 0.00126 -0.00078
Rb3 0.00058 -0.00095 -0.00152
Rb4 0.00014 -0.00029 -0.00095
Rb5 0.00130 -0.00008 -0.00023
Rb6 0.00493 -0.00040 0.01134
Rb7 -0.00035 0.00028 0.00126
Rb8 -0.00071 -0.00017 -0.00047
Rb9 -0.00080 0.00049 -0.00075
Rb10 -0.00138 0.00099 -0.00143
Rb11 -0.00108 -0.00106 -0.00114
Rb12 -0.00086 0.00038 0.00122
Sr1 -0.00173 -0.00342 -0.00076
Sr2 -0.00229 0.00230 0.00034
Sr3 0.00127 -0.00108 -0.00066
Sr4 -0.00239 -0.00198 -0.00120
Cd1 0.00204 0.00057 0.00161
Cd2 0.00226 -0.00247 0.00083
Cd3 0.00163 -0.00035 0.00020
Cd4 0.00029 0.00190 -0.00123

Rb7 moved by 0.01500 0.00000 0.00000
Cl1 -0.00040 0.00016 0.00031
Cl2 0.00023 0.00031 0.00111
Cl3 -0.00066 -0.00086 -0.00199
Cl4 -0.00018 -0.00073 -0.00047
Cl5 -0.00097 0.00062 0.00005
Cl6 -0.00122 -0.00096 0.00041
Cl7 -0.00080 -0.00051 -0.00043
Cl8 -0.00153 0.00082 -0.00003
Cl9 0.00021 -0.00033 0.00078
Cl10 -0.00060 0.00041 -0.00014
Cl11 -0.00076 0.00025 -0.00071
Cl12 0.00056 -0.00027 0.00055
Cl13 0.00189 -0.00030 0.00032
Cl14 0.00101 -0.00019 -0.00028
Cl15 -0.00085 -0.00155 0.00085
Cl16 0.00020 0.00002 0.00022
Cl17 0.00129 -0.00175 -0.00053
Cl18 0.00195 0.00022 -0.00023
Cl19 0.00066 -0.00182 -0.00069
Cl20 0.00171 0.00028 0.00093
Cl21 0.00134 0.00108 0.00034
Cl22 0.00075 0.00098 0.00018
Cl23 0.00048 0.00011 -0.00120
Cl24 0.00145 0.00024 -0.00011
Cl25 -0.00160 0.00184 0.00051
Cl26 0.00280 -0.00008 0.00114
Cl27 0.00016 0.00008 0.00006
Cl28 0.00029 0.00058 0.00072
Cl29 0.00025 0.00037 -0.00052
Cl30 -0.00139 0.00061 -0.00030
Cl31 -0.00115 0.00000 -0.00025
Cl32 -0.00009 -0.00061 -0.00015
Cl33 -0.00076 0.00082 0.00018
Cl34 -0.00014 -0.00001 -0.00105
Cl35 -0.00090 0.00056 0.00054
Cl36 -0.00121 0.00035 0.00081
Ca1 -0.00103 0.00079 0.00121
Ca2 0.00053 -0.00024 -0.00062
Ca3 -0.00007 0.00292 0.00172
Ca4 0.00092 -0.00310 -0.00155
Rb1 0.00244 -0.00027 0.00029
Rb2 0.00017 0.00101 -0.00021
Rb3 0.00114 -0.00076 -0.00082
Rb4 -0.00007 -0.00032 0.00080
Rb5 0.00108 -0.00004 0.00149
Rb6 0.00036 -0.00148 -0.00166
Rb7 -0.00704 0.00063 0.00053
Rb8 -0.00130 -0.00009 0.00000
Rb9 -0.00152 0.00037 -0.00038
Rb10 -0.00122 0.00101 -0.00055
Rb11 -0.00090 -0.00100 -0.00026
Rb12 0.00032 0.00051 -0.00053
Sr1 0.00091 0.00273 -0.00233
Sr2 -0.00013 -0.00375 -0.00161
Sr3 0.00124 -0.00109 0.00044
Sr4 0.00016 -0.00130 0.00134
Cd1 0.00106 0.00129 0.00182
Cd2 0.00016 0.00108 -0.00135
Cd3 0.00045 -0.00143 0.00073
Cd4 0.00029 0.00187 0.00057

Rb7 moved by -0.01500 0.00000 0.00000
Cl1 -0.00037 0.00014 0.00007
Cl2 -0.00004 0.00012 -0.00039
Cl3 0.00084 0.00005 0.00118
Cl4 -0.00026 -0.00033 0.00025
Cl5 -0.00093 0.00060 0.00012
Cl6 0.00060 -0.00088 0.00052
Cl7 0.00148 0.00241 0.00026
Cl8 0.00058 0.00068 0.00020
Cl9 0.00009 0.00009 0.00000
Cl10 -0.00076 0.00153 -0.00017
Cl11 -0.00072 0.00029 -0.00072
Cl12 0.00038 0.00108 0.00061
Cl13 -0.00179 0.00025 0.00064
Cl14 0.00104 -0.00020 -0.00032
Cl15 0.00118 0.00197 0.00017
Cl16 0.00001 0.00055 -0.00043
Cl17 0.00106 -0.00129 0.00023
Cl18 -0.00148 0.00017 -0.00013
Cl19 0.00065 -0.00183 -0.00047
Cl20 -0.00083 -0.00058 0.00035
Cl21 -0.00020 0.00179 -0.00019
Cl22 0.00057 0.00061 -0.00049
Cl23 0.00048 0.00011 -0.00115
Cl24 -0.00188 -0.00048 -0.00070
Cl25 0.00057 -0.00160 0.00121
Cl26 -0.00087 0.00009 0.00079
Cl27 0.00000 -0.00038 0.00083
Cl28 0.00012 -0.00071 0.00069
Cl29 0.00029 0.00037 -0.00048
Cl30 -0.00158 -0.00058 -0.00025
Cl31 0.00074 0.00002 -0.00022
Cl32 -0.00003 -0.00059 -0.00014
Cl33 0.00174 -0.00224 0.00015
Cl34 -0.00030 -0.00034 -0.00039
Cl35 -0.00109 0.00006 -0.00033
Cl36 0.00078 0.00056 0.00054
Ca1 -0.00119 0.00078 0.00067
Ca2 0.00034 -0.00025 -0.00003
Ca3 -0.00055 -0.00259 -0.00224
Ca4 0.00023 0.00199 0.00150
Rb1 -0.00414 -0.00030 0.00020
Rb2 -0.00094 0.00115 -0.00024
Rb3 -0.00002 -0.00083 -0.00114
Rb4 -0.00003 -0.00022 0.00079
Rb5 0.00112 -0.00013 0.00148
Rb6 0.00012 -0.00135 -0.00163
Rb7 0.00629 -0.00015 -0.00075
Rb8 -0.00008 0.00001 -0.00007
Rb9 -0.00009 0.00032 -0.00021
Rb10 -0.00116 0.00103 -0.00055
Rb11 -0.00086 -0.00116 -0.00029
Rb12 0.00001 0.00025 -0.00048
Sr1 -0.00053 -0.00304 0.00142
Sr2 -0.00079 0.00191 0.00263
Sr3 0.00107 -0.00108 0.00116
Sr4 -0.00099 0.00350 -0.00238
Cd1 0.00075 -0.00277 -0.00075
Cd2 0.00050 -0.00379 0.00175
Cd3 0.00069 0.00340 -0.00242
Cd4 0.00014 0.00188 -0.00024

Rb7 moved by 0.00647 0.01353 0.00000
Cl1 -0.00039 0.00043 0.00025
Cl2 0.00018 0.00239 0.00071
Cl3 -0.00028 0.00131 -0.00109
Cl4 -0.00037 -0.00062 -0.00089
Cl5 -0.00089 0.00061 0.00005
Cl6 -0.00049 -0.00098 0.00019
Cl7 -0.00133 -0.00035 -0.00042
Cl8 -0.00104 0.00079 0.00031
Cl9 0.00003 -0.00021 0.00105
Cl10 -0.00115 -0.00122 -0.00007
Cl11 -0.00076 -0.00001 -0.00071
Cl12 -0.00001 -0.00121 0.00050
Cl13 0.00077 0.00425 0.00269
Cl14 0.00101 -0.00021 -0.00030
Cl15 -0.00173 -0.00130 0.00087
Cl16 -0.00004 0.00016 0.00072
Cl17 0.00106 -0.00154 -0.00091
Cl18 0.00022 0.00484 -0.00268
Cl19 0.00066 -0.00144 -0.00063
Cl20 0.00088 0.00240 0.00059
Cl21 0.00090 0.00355 0.00013
Cl22 0.00084 0.00087 -0.00049
Cl23 0.00042 0.00010 -0.00115
Cl24 -0.00021 0.00275 0.00083
Cl25 0.00047 0.00011 0.00088
Cl26 0.00249 0.00327 -0.00035
Cl27 0.00028 0.00000 0.00098
Cl28 0.00070 -0.00097 0.00069
Cl29 0.00026 0.00000 -0.00050
Cl30 -0.00091 -0.00138 -0.00028
Cl31 -0.00066 0.00003 -0.00056
Cl32 -0.00007 -0.00062 -0.00014
Cl33 0.00121 -0.00070 0.00012
Cl34 -0.00006 -0.00007 -0.00038
Cl35 -0.00078 0.00040 -0.00026
Cl36 -0.00051 0.00041 0.00100
Ca1 -0.00107 0.00076 0.00109
Ca2 0.00048 -0.00024 -0.00047
Ca3 0.00263 0.00184 0.00307
Ca4 -0.00172 -0.00112 0.00116
Rb1 0.00059 -0.00146 0.00028
Rb2 -0.00008 0.00079 -0.00023
Rb3 0.00078 -0.00106 -0.00091
Rb4 -0.00009 0.00017 0.00099
Rb5 0.00109 0.00039 0.00131
Rb6 0.00021 0.00065 -0.00167
Rb7 -0.00283 -0.02159 0.00042
Rb8 -0.00101 -0.00069 0.00001
Rb9 -0.00108 -0.00032 -0.00034
Rb10 -0.00117 0.00150 -0.00076
Rb11 -0.00088 -0.00057 -0.00011
Rb12 0.00035 0.00243 -0.00048
Sr1 0.00303 0.00177 -0.00325
Sr2 -0.00287 -0.00141 0.00205
Sr3 0.00121 -0.00106 0.00059
Sr4 -0.00256 0.00044 -0.00173
Cd1 0.00324 0.00066 0.00270
Cd2 0.00279 0.00024 -0.00258
Cd3 -0.00195 0.00025 -0.00221
Cd4 0.00024 0.00188 0.00030

Rb7 moved by -0.00647 -0.01353 0.00000
Cl1 -0.00038 -0.00013 0.00013
Cl2 0.00007 -0.00197 -0.00004
Cl3 0.00048 -0.00214 0.00028
Cl4 -0.00007 -0.00045 0.00068
Cl5 -0.00101 0.00062 0.00012
Cl6 -0.00013 -0.00087 0.00074
Cl7 0.00204 0.00223 0.00025
Cl8 0.00010 0.00070 -0.00013
Cl9 0.00028 -0.00003 -0.00027
Cl10 -0.00021 0.00316 -0.00025
Cl11 -0.00073 0.00055 -0.00072
Cl12 0.00095 0.00201 0.00065
Cl13 -0.00070 -0.00403 -0.00153
Cl14 0.00105 -0.00018 -0.00030
Cl15 0.00204 0.00174 0.00015
Cl16 0.00025 0.00041 -0.00093
Cl17 0.00129 -0.00149 0.00060
Cl18 0.00023 -0.00416 0.00211
Cl19 0.00066 -0.00220 -0.00053
Cl20 -0.00009 -0.00270 0.00060
Cl21 0.00017 -0.00067 0.00007
Cl22 0.00048 0.00072 0.00018
Cl23 0.00055 0.00013 -0.00120
Cl24 -0.00024 -0.00322 -0.00181
Cl25 -0.00150 0.00011 0.00084
Cl26 -0.00055 -0.00351 0.00246
Cl27 -0.00013 -0.00030 -0.00010
Cl28 -0.00029 0.00083 0.00072
Cl29 0.00028 0.00074 -0.00051
Cl30 -0.00206 0.00142 -0.00027
Cl31 0.00025 -0.00001 0.00010
Cl32 -0.00005 -0.00058 -0.00016
Cl33 -0.00023 -0.00070 0.00021
Cl34 -0.00038 -0.00028 -0.00107
Cl35 -0.00120 0.00022 0.00047
Cl36 0.00008 0.00051 0.00035
Ca1 -0.00115 0.00081 0.00078
Ca2 0.00040 -0.00025 -0.00018
Ca3 -0.00322 -0.00152 -0.00355
Ca4 0.00286 -0.00001 -0.00122
Rb1 -0.00229 0.00089 0.00021
Rb2 -0.00068 0.00137 -0.00022
Rb3 0.00034 -0.00053 -0.00105
Rb4 -0.00001 -0.00072 0.00060
Rb5 0.00111 -0.00056 0.00166
Rb6 0.00027 -0.00347 -0.00162
Rb7 0.00221 0.02199 -0.00058
Rb8 -0.00037 0.00061 -0.00008
Rb9 -0.00053 0.00102 -0.00025
Rb10 -0.00121 0.00054 -0.00034
Rb11 -0.00088 -0.00159 -0.00045
Rb12 -0.00001 -0.00169 -0.00053
Sr1 -0.00267 -0.00207 0.00237
Sr2 0.00198 -0.00039 -0.00101
Sr3 0.00110 -0.00111 0.00101
Sr4 0.00172 0.00174 0.00071
Cd1 -0.00147 -0.00212 -0.00165
Cd2 -0.00210 -0.00296 0.00296
Cd3 0.00312 0.00174 0.00050
Cd4 0.00019 0.00187 0.00002

Rb7 moved by 0.00473 0.00002 0.01423
Cl1 -0.00030 0.00013 -0.00046
Cl2 0.00120 0.00020 0.00114
Cl3 -0.00180 -0.00102 -0.00145
Cl4 -0.00034 -0.00078 -0.00164
Cl5 -0.00096 0.00063 -0.00050
Cl6 -0.00047 -0.00131 0.00047
Cl7 -0.00019 0.00049 0.00207
Cl8 -0.00077 0.00118 0.00009
Cl9 0.00036 0.00006 -0.00049
Cl10 -0.00067 0.00080 0.00000
Cl11 -0.00076 0.00025 -0.00124
Cl12 0.00044 0.00015 0.00083
Cl13 0.00058 0.00222 0.00338
Cl14 0.00106 -0.00018 -0.00086
Cl15 -0.00011 -0.00040 0.00327
Cl16 0.00023 0.00049 -0.00140
Cl17 0.00105 -0.00189 -0.00139
Cl18 0.00126 -0.00227 0.00272
Cl19 0.00060 -0.00182 -0.00133
Cl20 0.00080 0.00045 0.00214
Cl21 0.00141 0.00171 0.00104
Cl22 0.00086 0.00060 -0.00109
Cl23 0.00051 0.00011 -0.00175
Cl24 -0.00014 0.00141 0.00189
Cl25 -0.00096 0.00065 0.00325
Cl26 0.00114 -0.00184 0.00346
Cl27 -0.00002 0.00018 -0.00118
Cl28 0.00023 0.00010 0.00095
Cl29 0.00026 0.00040 -0.00109
Cl30 -0.00150 0.00017 -0.00016
Cl31 -0.00049 -0.00042 -0.00020
Cl32 -0.00010 -0.00063 -0.00071
Cl33 0.00015 -0.00020 0.00222
Cl34 -0.00037 0.00009 -0.00185
Cl35 -0.00080 0.00013 -0.00086
Cl36 -0.00048 0.00083 0.00075
Ca1 -0.00096 0.00081 0.00262
Ca2 0.00029 -0.00021 0.00112
Ca3 0.00210 0.00357 0.00035
Ca4 -0.00117 0.00055 -0.00057
Rb1 0.00013 -0.00026 -0.00152
Rb2 -0.00024 0.00108 0.00077
Rb3 0.00084 -0.00079 0.00009
Rb4 -0.00003 -0.00015 0.00137
Rb5 0.00114 -0.00023 0.00206
Rb6 0.00038 -0.00145 -0.00301
Rb7 -0.00191 0.00054 -0.01863
Rb8 -0.00081 0.00001 0.00165
Rb9 -0.00109 0.00031 0.00151
Rb10 -0.00122 0.00087 0.00003
Rb11 -0.00092 -0.00092 0.00031
Rb12 0.00011 0.00043 -0.00183
Sr1 -0.00164 -0.00150 -0.00127
Sr2 -0.00266 0.00090 -0.00004
Sr3 0.00102 -0.00110 0.00239
Sr4 0.00182 -0.00170 0.00019
Cd1 0.00274 0.00147 0.00093
Cd2 -0.00169 -0.00275 -0.00038
Cd3 0.00243 -0.00189 -0.00031
Cd4 0.00041 0.00184 0.00214

Rb7 moved by -0.00473 -0.00002 -0.01423
Cl1 -0.00047 0.00017 0.00084
Cl2 -0.00095 0.00023 -0.00046
Cl3 0.00200 0.00021 0.00061
Cl4 -0.00011 -0.00029 0.00143
Cl5 -0.00094 0.00060 0.00066
Cl6 -0.00015 -0.00053 0.00046
Cl7 0.00087 0.00139 -0.00225
Cl8 -0.00018 0.00032 0.00010
Cl9 -0.00005 -0.00030 0.00128
Cl10 -0.00069 0.00114 -0.00033
Cl11 -0.00073 0.00029 -0.00018
Cl12 0.00050 0.00066 0.00034
Cl13 -0.00050 -0.00212 -0.00234
Cl14 0.00099 -0.00021 0.00025
Cl15 0.00044 0.00084 -0.00225
Cl16 -0.00002 0.00008 0.00118
Cl17 0.00130 -0.00115 0.00108
Cl18 -0.00079 0.00284 -0.00317
Cl19 0.00072 -0.00183 0.00017
Cl20 0.00015 -0.00075 -0.00078
Cl21 -0.00033 0.00115 -0.00086
Cl22 0.00045 0.00100 0.00077
Cl23 0.00045 0.00012 -0.00059
Cl24 -0.00031 -0.00180 -0.00279
Cl25 -0.00006 -0.00042 -0.00152
Cl26 0.00079 0.00172 -0.00144
Cl27 0.00018 -0.00047 0.00207
Cl28 0.00018 -0.00024 0.00045
Cl29 0.00028 0.00034 0.00008
Cl30 -0.00148 -0.00014 -0.00039
Cl31 0.00008 0.00044 -0.00027
Cl32 -0.00002 -0.00057 0.00042
Cl33 0.00083 -0.00121 -0.00189
Cl34 -0.00007 -0.00045 0.00040
Cl35 -0.00118 0.00050 0.00108
Cl36 0.00005 0.00008 0.00060
Ca1 -0.00126 0.00077 -0.00075
Ca2 0.00058 -0.00028 -0.00177
Ca3 -0.00269 -0.00321 -0.00088
Ca4 0.00231 -0.00168 0.00050
Rb1 -0.00183 -0.00031 0.00201
Rb2 -0.00053 0.00108 -0.00122
Rb3 0.00029 -0.00081 -0.00205
Rb4 -0.00007 -0.00040 0.00021
Rb5 0.00107 0.00005 0.00091
Rb6 0.00010 -0.00138 -0.00028
Rb7 0.00109 -0.00011 0.01839
Rb8 -0.00057 -0.00009 -0.00173
Rb9 -0.00053 0.00038 -0.00209
Rb10 -0.00115 0.00117 -0.00113
Rb11 -0.00084 -0.00124 -0.00086
Rb12 0.00022 0.00032 0.00081
Sr1 0.00201 0.00122 0.00033
Sr2 0.00177 -0.00272 0.00109
Sr3 0.00129 -0.00107 -0.00079
Sr4 -0.00268 0.00392 -0.00122
Cd1 -0.00096 -0.00297 0.00016
Cd2 0.00236 0.00003 0.00081
Cd3 -0.00127 0.00383 -0.00139
Cd4 0.00002 0.00191 -0.00181

Rb8 moved by 0.01500 0.00000 0.00000
Cl1 -0.00054 0.00023 0.00139
Cl2 0.00015 0.00023 0.00045
Cl3 0.00002 -0.00080 0.00076
Cl4 0.00278 0.00226 -0.00005
Cl5 0.00079 0.00058 0.00009
Cl6 -0.00186 -0.00100 0.00048
Cl7 0.00027 0.00064 0.00032
Cl8 -0.00044 0.00074 0.00006
Cl9 0.00005 0.00015 0.00092
Cl10 -0.00075 -0.00003 -0.00014
Cl11 -0.00085 0.00126 -0.00067
Cl12 0.00049 0.00039 0.00057
Cl13 0.00006 -0.00002 0.00047
Cl14 -0.00025 -0.00015 -0.00030
Cl15 0.00010 -0.00006 0.00012
Cl16 0.00189 0.00145 -0.00053
Cl17 0.00108 -0.00128 -0.00065
Cl18 0.00157 0.00020 -0.00026
Cl19 0.00070 -0.00227 -0.00166
Cl20 0.00039 -0.00013 0.00045
Cl21 0.00010 0.00098 -0.00149
Cl22 0.00348 -0.00174 -0.00008
Cl23 -0.00119 0.00006 -0.00119
Cl24 0.00129 -0.00017 -0.00033
Cl25 -0.00060 0.00030 0.00038
Cl26 0.00097 0.00000 0.00096
Cl27 0.00003 -0.00040 -0.00001
Cl28 0.00011 0.00087 0.00067
Cl29 0.00021 -0.00053 -0.00059
Cl30 -0.00146 -0.00002 -0.00029
Cl31 -0.00018 0.00002 -0.00025
Cl32 0.00118 -0.00059 -0.00020
Cl33 0.00041 -0.00050 0.00059
Cl34 0.00223 -0.00239 -0.00074
Cl35 -0.00109 0.00008 0.00058
Cl36 -0.00166 0.00043 0.00070
Ca1 -0.00023 -0.00159 0.00304
Ca2 0.00139 -0.00301 -0.00276
Ca3 -0.00038 0.00015 0.00014
Ca4 0.00045 -0.00055 -0.00036
Rb1 -0.00016 -0.00034 0.00024
Rb2 0.00289 0.00102 -0.00017
Rb3 -0.00008 -0.00080 -0.00079
Rb4 -0.00003 -0.00025 0.00081
Rb5 0.00094 -0.00003 0.00144
Rb6 0.00027 -0.00135 -0.00164
Rb7 -0.00093 0.00017 0.00001
Rb8 -0.01875 0.00238 0.00061
Rb9 -0.00004 0.00034 -0.00033
Rb10 -0.00113 0.00102 -0.00053
Rb11 -0.00125 -0.00103 -0.00030
Rb12 0.00019 0.00044 -0.00050
Sr1 0.00009 -0.00015 -0.00086
Sr2 0.00065 -0.00352 0.00310
Sr3 0.00208 0.00183 -0.00138
Sr4 0.00059 -0.00163 -0.00283
Cd1 0.00158 0.00184 -0.00155
Cd2 0.00101 0.00092 0.00212
Cd3 0.00047 0.00099 -0.00043
Cd4 0.00092 0.00444 0.00238

Rb8 moved by -0.01500 0.00000 0.00000
Cl1 -0.00016 0.00007 -0.00106
Cl2 0.00012 0.00020 0.00020
Cl3 0.00012 -0.00001 -0.00151
Cl4 -0.00333 -0.00350 -0.00016
Cl5 -0.00269 0.00064 0.00007
Cl6 0.00124 -0.00084 0.00044
Cl7 0.00041 0.00124 -0.00049
Cl8 -0.00050 0.00076 0.00012
Cl9 0.00026 -0.00039 -0.00013
Cl10 -0.00061 0.00196 -0.00018
Cl11 -0.00063 -0.00071 -0.00076
Cl12 0.00045 0.00042 0.00059
Cl13 0.00003 -0.00001 0.00051
Cl14 0.00230 -0.00025 -0.00030
Cl15 0.00022 0.00049 0.00089
Cl16 -0.00162 -0.00078 0.00032
Cl17 0.00126 -0.00175 0.00035
Cl18 -0.00110 0.00023 -0.00011
Cl19 0.00054 -0.00137 0.00045
Cl20 0.00039 -0.00017 0.00072
Cl21 0.00100 0.00188 0.00174
Cl22 -0.00206 0.00317 -0.00024
Cl23 0.00216 0.00017 -0.00116
Cl24 -0.00173 -0.00010 -0.00048
Cl25 -0.00043 -0.00007 0.00134
Cl26 0.00096 -0.00001 0.00098
Cl27 0.00013 0.00010 0.00090
Cl28 0.00030 -0.00101 0.00073
Cl29 0.00033 0.00127 -0.00042
Cl30 -0.00151 0.00006 -0.00026
Cl31 -0.00022 0.00000 -0.00021
Cl32 -0.00129 -0.00060 -0.00010
Cl33 0.00057 -0.00091 -0.00026
Cl34 -0.00274 0.00218 -0.00072
Cl35 -0.00090 0.00055 -0.00037
Cl36 0.00123 0.00048 0.00065
Ca1 -0.00198 0.00318 -0.00117
Ca2 -0.00052 0.00249 0.00210
Ca3 -0.00023 0.00017 -0.00067
Ca4 0.00069 -0.00057 0.00030
Rb1 -0.00154 -0.00023 0.00025
Rb2 -0.00366 0.00114 -0.00028
Rb3 0.00120 -0.00079 -0.00117
Rb4 -0.00007 -0.00029 0.00078
Rb5 0.00127 -0.00014 0.00153
Rb6 0.00020 -0.00148 -0.00166
Rb7 0.00028 0.00031 -0.00014
Rb8 0.01741 -0.00238 -0.00065
Rb9 -0.00157 0.00035 -0.00026
Rb10 -0.00124 0.00102 -0.00057
Rb11 -0.00051 -0.00112 -0.00026
Rb12 0.00013 0.00032 -0.00051
Sr1 0.00029 -0.00014 -0.00006
Sr2 -0.00155 0.00167 -0.00205
Sr3 0.00022 -0.00398 0.00297
Sr4 -0.00142 0.00384 0.00181
Cd1 0.00021 -0.00333 0.00264
Cd2 -0.00034 -0.00363 -0.00171
Cd3 0.00069 0.00098 -0.00127
Cd4 -0.00048 -0.00071 -0.00206

Rb8 moved by 0.00647 0.01353 0.00000
Cl1 -0.00046 0.00238 0.00072
Cl2 0.00014 0.00045 0.00037
Cl3 0.00018 0.00167 0.00005
Cl4 0.00347 0.00478 0.00001
Cl5 -0.00052 0.00002 -0.00138
Cl6 -0.00098 -0.00102 0.00080
Cl7 0.00017 0.00081 0.00028
Cl8 -0.00046 0.00077 -0.00004
Cl9 0.00028 -0.00001 0.00020
Cl10 -0.00103 -0.00139 -0.00012
Cl11 -0.00044 -0.00075 -0.00070
Cl12 0.00048 0.00017 0.00057
Cl13 0.00006 -0.00001 0.00037
Cl14 0.00062 -0.00026 -0.00002
Cl15 0.00002 0.00008 0.00009
Cl16 0.00200 0.00357 -0.00083
Cl17 0.00130 -0.00138 0.00002
Cl18 0.00058 -0.00041 -0.00153
Cl19 0.00075 0.00028 -0.00098
Cl20 0.00039 0.00015 0.00050
Cl21 0.00030 0.00332 -0.00063
Cl22 -0.00034 0.00390 -0.00025
Cl23 -0.00022 0.00007 -0.00150
Cl24 0.00009 -0.00073 0.00105
Cl25 -0.00044 0.00021 0.00104
Cl26 0.00099 0.00001 0.00104
Cl27 -0.00008 -0.00022 -0.00007
Cl28 0.00048 -0.00094 0.00069
Cl29 -0.00008 -0.00157 -0.00060
Cl30 -0.00148 -0.00029 -0.00030
Cl31 -0.00019 0.00003 -0.00014
Cl32 0.00051 -0.00128 0.00128
Cl33 0.00059 -0.00066 -0.00008
Cl34 -0.00130 0.00330 -0.00066
Cl35 -0.00118 0.00018 0.00068
Cl36 -0.00097 0.00036 0.00040
Ca1 -0.00267 0.00023 -0.00093
Ca2 -0.00116 -0.00090 0.00138
Ca3 -0.00035 0.00014 -0.00007
Ca4 0.00053 -0.00052 -0.00015
Rb1 -0.00051 -0.00057 0.00028
Rb2 0.00102 -0.00012 -0.00024
Rb3 0.00028 -0.00150 -0.00088
Rb4 -0.00007 0.00022 0.00097
Rb5 0.00108 0.00197 0.00143
Rb6 0.00024 -0.00093 -0.00152
Rb7 -0.00063 -0.00042 0.00003
Rb8 -0.00628 -0.02158 0.00071
Rb9 -0.00048 0.00007 -0.00029
Rb10 -0.00113 0.00148 -0.00063
Rb11 -0.00096 0.00109 -0.00036
Rb12 0.00018 0.00088 -0.00062
Sr1 0.00014 -0.00015 -0.00061
Sr2 -0.00197 -0.00166 -0.00120
Sr3 0.00366 0.00102 -0.00281
Sr4 -0.00208 0.00057 0.00135
Cd1 0.00283 0.00085 -0.00280
Cd2 0.00223 0.00016 0.00363
Cd3 0.00054 0.00099 -0.00060
Cd4 0.00232 0.00318 0.00357

Rb8 moved by -0.00647 -0.01353 0.00000
Cl1 -0.00029 -0.00207 -0.00036
Cl2 0.00013 -0.00002 0.00028
Cl3 0.00002 -0.00250 -0.00084
Cl4 -0.00427 -0.00632 -0.00022
Cl5 -0.00139 0.00119 0.00155
Cl6 0.00036 -0.00083 0.00012
Cl7 0.00051 0.00107 -0.00046
Cl8 -0.00048 0.00073 0.00022
Cl9 0.00003 -0.00023 0.00058
Cl10 -0.00033 0.00332 -0.00020
Cl11 -0.00104 0.00129 -0.00073
Cl12 0.00046 0.00064 0.00060
Cl13 0.00004 -0.00002 0.00061
Cl14 0.00143 -0.00013 -0.00058
Cl15 0.00031 0.00035 0.00092
Cl16 -0.00155 -0.00264 0.00064
Cl17 0.00105 -0.00165 -0.00033
Cl18 -0.00011 0.00084 0.00115
Cl19 0.00054 -0.00394 -0.00019
Cl20 0.00039 -0.00045 0.00067
Cl21 0.00077 -0.00045 0.00087
Cl22 0.00174 -0.00239 -0.00006
Cl23 0.00119 0.00015 -0.00085
Cl24 -0.00053 0.00046 -0.00188
Cl25 -0.00059 0.00002 0.00069
Cl26 0.00094 -0.00002 0.00090
Cl27 0.00023 -0.00008 0.00095
Cl28 -0.00007 0.00080 0.00071
Cl29 0.00062 0.00232 -0.00040
Cl30 -0.00149 0.00032 -0.00025
Cl31 -0.00022 -0.00001 -0.00032
Cl32 -0.00061 0.00009 -0.00157
Cl33 0.00039 -0.00074 0.00041
Cl34 0.00078 -0.00353 -0.00079
Cl35 -0.00080 0.00044 -0.00046
Cl36 0.00054 0.00056 0.00095
Ca1 0.00045 0.00134 0.00281
Ca2 0.00203 0.00042 -0.00202
Ca3 -0.00026 0.00018 -0.00046
Ca4 0.00061 -0.00060 0.00009
Rb1 -0.00119 0.00000 0.00021
Rb2 -0.00178 0.00228 -0.00021
Rb3 0.00084 -0.00009 -0.00107
Rb4 -0.00003 -0.00076 0.00062
Rb5 0.00112 -0.00213 0.00154
Rb6 0.00023 -0.00190 -0.00177
Rb7 -0.00002 0.00090 -0.00016
Rb8 0.00502 0.02157 -0.00078
Rb9 -0.00113 0.00062 -0.00029
Rb10 -0.00125 0.00056 -0.00047
Rb11 -0.00079 -0.00326 -0.00019
Rb12 0.00015 -0.00012 -0.00040
Sr1 0.00023 -0.00014 -0.00031
Sr2 0.00107 -0.00015 0.00222
Sr3 -0.00133 -0.00319 0.00437
Sr4 0.00124 0.00161 -0.00239
Cd1 -0.00107 -0.00231 0.00392
Cd2 -0.00153 -0.00288 -0.00319
Cd3 0.00062 0.00098 -0.00110
Cd4 -0.00191 0.00057 -0.00328

Rb8 moved by 0.00473 0.00002 0.01423
Cl1 0.00038 0.00014 0.00107
Cl2 0.00019 0.00020 -0.00021
Cl3 0.00085 -0.00007 0.00045
Cl4 0.00075 0.00029 0.00257
Cl5 -0.00077 -0.00104 -0.00065
Cl6 -0.00085 -0.00060 0.00093
Cl7 0.00051 0.00106 -0.00091
Cl8 -0.00044 0.00067 -0.00051
Cl9 0.00023 -0.00024 -0.00024
Cl10 -0.00067 0.00065 0.00015
Cl11 -0.00075 0.00051 -0.00043
Cl12 0.00048 0.00039 0.00010
Cl13 0.00007 -0.00008 -0.00008
Cl14 0.00060 0.00017 0.00020
Cl15 0.00001 -0.00006 -0.00058
Cl16 0.00085 0.00087 0.00220
Cl17 0.00104 -0.00124 -0.00109
Cl18 0.00032 -0.00122 -0.00093
Cl19 -0.00001 -0.00237 -0.00046
Cl20 0.00030 -0.00009 -0.00009
Cl21 -0.00077 0.00083 -0.00054
Cl22 0.00148 0.00006 0.00221
Cl23 0.00006 -0.00030 -0.00078
Cl24 0.00065 0.00145 -0.00118
Cl25 -0.00060 0.00034 -0.00013
Cl26 0.00086 0.00005 0.00037
Cl27 -0.00010 -0.00044 -0.00079
Cl28 0.00015 0.00025 0.00096
Cl29 0.00019 0.00014 -0.00020
Cl30 -0.00147 -0.00003 -0.00073
Cl31 -0.00021 0.00008 -0.00082
Cl32 0.00024 0.00096 -0.00099
Cl33 0.00051 -0.00081 -0.00043
Cl34 0.00069 -0.00104 0.00157
Cl35 -0.00096 0.00041 -0.00045
Cl36 -0.00068 0.00009 0.00109
Ca1 0.00055 -0.00194 0.00120
Ca2 -0.00084 0.00113 -0.00139
Ca3 -0.00026 0.00012 0.00123
Ca4 0.00046 -0.00051 0.00111
Rb1 -0.00062 -0.00029 0.00103
Rb2 0.00061 0.00105 -0.00198
Rb3 0.00049 -0.00082 0.00087
Rb4 -0.00004 -0.00003 0.00128
Rb5 0.00100 -0.00002 0.00067
Rb6 0.00020 -0.00122 -0.00119
Rb7 -0.00049 0.00025 0.00165
Rb8 -0.00578 0.00117 -0.00502
Rb9 -0.00057 0.00032 0.00048
Rb10 -0.00118 0.00086 -0.00009
Rb11 -0.00095 -0.00104 -0.00116
Rb12 0.00021 0.00020 -0.00003
Sr1 0.00012 -0.00016 0.00080
Sr2 0.00173 -0.00409 0.00134
Sr3 -0.00010 -0.00250 -0.00035
Sr4 -0.00167 0.00258 -0.00137
Cd1 -0.00030 -0.00198 -0.00094
Cd2 0.00166 0.00124 0.00032
Cd3 0.00063 0.00098 0.00069
Cd4 0.00198 0.00479 0.00022

Rb8 moved by -0.00473 -0.00002 -0.01423
Cl1 -0.00112 0.00016 -0.00072
Cl2 0.00009 0.00023 0.00087
Cl3 -0.00067 -0.00074 -0.00122
Cl4 -0.00119 -0.00135 -0.00278
Cl5 -0.00114 0.00227 0.00080
Cl6 0.00023 -0.00125 0.00000
Cl7 0.00018 0.00082 0.00074
Cl8 -0.00050 0.00082 0.00069
Cl9 0.00007 0.00000 0.00102
Cl10 -0.00068 0.00129 -0.00047
Cl11 -0.00073 0.00002 -0.00101
Cl12 0.00046 0.00041 0.00106
Cl13 0.00002 0.00005 0.00106
Cl14 0.00145 -0.00056 -0.00080
Cl15 0.00032 0.00049 0.00159
Cl16 -0.00064 -0.00030 -0.00241
Cl17 0.00131 -0.00179 0.00078
Cl18 0.00014 0.00163 0.00055
Cl19 0.00122 -0.00127 -0.00080
Cl20 0.00048 -0.00022 0.00126
Cl21 0.00187 0.00203 0.00084
Cl22 -0.00017 0.00155 -0.00253
Cl23 0.00091 0.00053 -0.00157
Cl24 -0.00108 -0.00170 0.00037
Cl25 -0.00044 -0.00011 0.00185
Cl26 0.00107 -0.00006 0.00157
Cl27 0.00026 0.00014 0.00168
Cl28 0.00025 -0.00038 0.00045
Cl29 0.00035 0.00060 -0.00081
Cl30 -0.00150 0.00007 0.00019
Cl31 -0.00020 -0.00006 0.00036
Cl32 -0.00036 -0.00217 0.00069
Cl33 0.00047 -0.00059 0.00076
Cl34 -0.00112 0.00068 -0.00301
Cl35 -0.00102 0.00021 0.00066
Cl36 0.00024 0.00082 0.00027
Ca1 -0.00279 0.00354 0.00068
Ca2 0.00172 -0.00162 0.00076
Ca3 -0.00035 0.00020 -0.00176
Ca4 0.00068 -0.00061 -0.00117
Rb1 -0.00107 -0.00028 -0.00054
Rb2 -0.00138 0.00111 0.00153
Rb3 0.00064 -0.00077 -0.00285
Rb4 -0.00006 -0.00052 0.00031
Rb5 0.00121 -0.00015 0.00230
Rb6 0.00027 -0.00160 -0.00210
Rb7 -0.00017 0.00023 -0.00176
Rb8 0.00443 -0.00125 0.00498
Rb9 -0.00105 0.00037 -0.00106
Rb10 -0.00119 0.00118 -0.00101
Rb11 -0.00081 -0.00112 0.00061
Rb12 0.00011 0.00055 -0.00098
Sr1 0.00025 -0.00014 -0.00172
Sr2 -0.00260 0.00223 -0.00031
Sr3 0.00242 0.00033 0.00198
Sr4 0.00082 -0.00039 0.00032
Cd1 0.00208 0.00051 0.00200
Cd2 -0.00097 -0.00393 0.00008
Cd3 0.00052 0.00098 -0.00240
Cd4 -0.00157 -0.00106 0.00012

Rb9 moved by 0.01500 0.00000 0.00000
Cl1 -0.00066 0.00008 0.00172
Cl2 -0.00008 0.00027 -0.00118
Cl3 0.00012 -0.00042 -0.00053
Cl4 -0.00027 -0.00029 -0.00052
Cl5 -0.00259 0.00071 0.00005
Cl6 -0.00028 -0.00093 0.00044
Cl7 0.00025 0.00073 -0.00058
Cl8 -0.00207 0.00085 0.00015
Cl9 0.00308 0.00262 0.00043
Cl10 -0.00065 0.00099 -0.00017
Cl11 -0.00084 -0.00075 -0.00068
Cl12 0.00039 -0.00058 0.00060
Cl13 0.00140 -0.00004 0.00050
Cl14 0.00225 -0.00025 -0.00037
Cl15 0.00009 -0.00001 0.00098
Cl16 0.00002 0.00050 0.00039
Cl17 0.00436 0.00156 -0.00020
Cl18 0.00025 0.00021 -0.00017
Cl19 0.00046 -0.00135 -0.00187
Cl20 0.00022 0.00012 0.00187
Cl21 0.00054 0.00142 0.00025
Cl22 0.00054 0.00052 0.00035
Cl23 0.00213 0.00016 -0.00119
Cl24 -0.00020 -0.00013 -0.00041
Cl25 -0.00059 0.00040 0.00125
Cl26 0.00245 0.00006 0.00108
Cl27 0.00399 -0.00412 0.00050
Cl28 0.00023 -0.00006 0.00071
Cl29 0.00019 0.00132 -0.00058
Cl30 -0.00157 0.00106 -0.00026
Cl31 -0.00157 -0.00004 -0.00021
Cl32 -0.00136 -0.00067 -0.00020
Cl33 0.00036 -0.00042 -0.00033
Cl34 -0.00033 -0.00042 -0.00120
Cl35 0.00154 -0.00198 0.00008
Cl36 -0.00020 0.00046 0.00068
Ca1 -0.00018 0.00321 0.00317
Ca2 0.00142 0.00240 -0.00267
Ca3 0.00056 0.00261 -0.00252
Ca4 0.00149 -0.00314 0.00209
Rb1 -0.00008 -0.00025 0.00024
Rb2 -0.00108 0.00109 -0.00019
Rb3 0.00397 -0.00076 -0.00097
Rb4 -0.00028 -0.00032 0.00079
Rb5 0.00112 -0.00010 0.00150
Rb6 0.00028 -0.00144 -0.00166
Rb7 -0.00104 0.00028 -0.00012
Rb8 0.00007 -0.00004 -0.00004
Rb9 -0.02127 -0.00015 -0.00034
Rb10 -0.00154 0.00100 -0.00054
Rb11 -0.00083 -0.00109 -0.00026
Rb12 0.00019 0.00034 -0.00053
Sr1 0.00123 0.00258 0.00200
Sr2 -0.00054 -0.00091 0.00012
Sr3 0.00213 -0.00375 -0.00144
Sr4 -0.00052 0.00110 -0.00014
Cd1 0.00077 -0.00073 0.00095
Cd2 0.00023 -0.00137 -0.00018
Cd3 0.00136 -0.00148 -0.00299
Cd4 0.00091 -0.00060 0.00234

Rb9 moved by -0.01500 0.00000 0.00000
Cl1 -0.00017 0.00022 -0.00130
Cl2 0.00029 0.00017 0.00180
Cl3 0.00009 -0.00039 -0.00027
Cl4 -0.00017 -0.00078 0.00030
Cl5 0.00070 0.00052 0.00011
Cl6 -0.00034 -0.00092 0.00049
Cl7 0.00043 0.00115 0.00041
Cl8 0.00112 0.00065 0.00003
Cl9 -0.00287 -0.00303 0.00036
Cl10 -0.00071 0.00095 -0.00015
Cl11 -0.00065 0.00129 -0.00075
Cl12 0.00055 0.00138 0.00056
Cl13 -0.00131 0.00002 0.00047
Cl14 -0.00020 -0.00014 -0.00022
Cl15 0.00024 0.00044 0.00004
Cl16 0.00019 0.00007 -0.00061
Cl17 -0.00191 -0.00442 -0.00011
Cl18 0.00021 0.00021 -0.00021
Cl19 0.00091 -0.00230 0.00075
Cl20 0.00062 -0.00042 -0.00073
Cl21 0.00052 0.00144 -0.00002
Cl22 0.00078 0.00107 -0.00067
Cl23 -0.00116 0.00006 -0.00115
Cl24 -0.00023 -0.00013 -0.00041
Cl25 -0.00044 -0.00016 0.00047
Cl26 -0.00052 -0.00008 0.00086
Cl27 -0.00370 0.00361 0.00039
Cl28 0.00018 -0.00008 0.00070
Cl29 0.00034 -0.00058 -0.00042
Cl30 -0.00140 -0.00102 -0.00029
Cl31 0.00116 0.00006 -0.00025
Cl32 0.00125 -0.00054 -0.00010
Cl33 0.00062 -0.00099 0.00066
Cl34 -0.00010 0.00007 -0.00025
Cl35 -0.00360 0.00275 0.00013
Cl36 -0.00023 0.00045 0.00067
Ca1 -0.00205 -0.00162 -0.00129
Ca2 -0.00054 -0.00291 0.00203
Ca3 -0.00118 -0.00228 0.00199
Ca4 -0.00034 0.00203 -0.00216
Rb1 -0.00162 -0.00032 0.00025
Rb2 0.00032 0.00107 -0.00026
Rb3 -0.00283 -0.00083 -0.00099
Rb4 0.00018 -0.00023 0.00079
Rb5 0.00109 -0.00007 0.00147
Rb6 0.00020 -0.00139 -0.00163
Rb7 0.00039 0.00020 0.00000
Rb8 -0.00145 -0.00004 -0.00003
Rb9 0.01957 0.00090 -0.00025
Rb10 -0.00084 0.00104 -0.00056
Rb11 -0.00093 -0.00107 -0.00029
Rb12 0.00013 0.00042 -0.00049
Sr1 -0.00085 -0.00289 -0.00294
Sr2 -0.00036 -0.00091 0.00092
Sr3 0.00019 0.00160 0.00306
Sr4 -0.00033 0.00110 -0.00089
Cd1 0.00101 -0.00075 0.00013
Cd2 0.00045 -0.00135 0.00059
Cd3 -0.00022 0.00344 0.00128
Cd4 -0.00048 0.00434 -0.00201

Rb9 moved by 0.00647 0.01353 0.00000
Cl1 -0.00050 0.00229 0.00087
Cl2 0.00010 0.00240 -0.00022
Cl3 0.00011 -0.00013 -0.00044
Cl4 -0.00012 -0.00043 0.00003
Cl5 -0.00167 0.00063 0.00040
Cl6 -0.00029 -0.00091 0.00056
Cl7 0.00019 0.00084 -0.00072
Cl8 -0.00111 0.00075 -0.00022
Cl9 0.00384 0.00551 0.00050
Cl10 -0.00067 0.00063 -0.00014
Cl11 -0.00113 -0.00166 -0.00069
Cl12 0.00011 -0.00139 0.00062
Cl13 0.00062 -0.00071 0.00197
Cl14 0.00150 -0.00088 -0.00180
Cl15 -0.00001 0.00010 0.00114
Cl16 0.00019 0.00035 -0.00032
Cl17 0.00539 0.00475 -0.00020
Cl18 0.00023 0.00023 -0.00006
Cl19 0.00052 0.00064 -0.00121
Cl20 0.00021 0.00221 0.00119
Cl21 0.00053 0.00170 0.00018
Cl22 0.00044 0.00069 0.00048
Cl23 0.00150 -0.00049 0.00027
Cl24 -0.00023 -0.00012 -0.00049
Cl25 -0.00040 0.00026 0.00078
Cl26 0.00191 -0.00060 -0.00040
Cl27 -0.00162 0.00328 0.00041
Cl28 0.00022 -0.00028 0.00071
Cl29 0.00057 -0.00084 -0.00049
Cl30 -0.00118 -0.00128 -0.00027
Cl31 -0.00079 -0.00007 0.00009
Cl32 -0.00067 -0.00071 -0.00048
Cl33 0.00061 -0.00059 0.00038
Cl34 -0.00045 -0.00026 -0.00131
Cl35 -0.00215 0.00378 0.00018
Cl36 -0.00019 0.00047 0.00058
Ca1 0.00123 0.00242 0.00470
Ca2 0.00279 0.00145 -0.00417
Ca3 0.00198 0.00168 -0.00400
Ca4 -0.00096 -0.00095 -0.00194
Rb1 -0.00055 -0.00054 0.00022
Rb2 -0.00067 0.00040 -0.00024
Rb3 0.00204 -0.00212 -0.00095
Rb4 -0.00008 0.00178 0.00083
Rb5 0.00111 0.00039 0.00132
Rb6 0.00025 -0.00095 -0.00179
Rb7 -0.00061 -0.00043 -0.00012
Rb8 -0.00037 -0.00031 -0.00006
Rb9 -0.01008 -0.02592 -0.00077
Rb10 -0.00145 0.00316 -0.00051
Rb11 -0.00088 -0.00062 -0.00018
Rb12 0.00020 0.00082 -0.00039
Sr1 0.00262 0.00158 0.00348
Sr2 -0.00048 -0.00094 0.00034
Sr3 -0.00042 -0.00151 0.00270
Sr4 -0.00046 0.00107 -0.00038
Cd1 0.00083 -0.00070 0.00067
Cd2 0.00030 -0.00132 0.00001
Cd3 -0.00075 0.00035 0.00071
Cd4 -0.00117 0.00111 -0.00137

Rb9 moved by -0.00647 -0.01353 0.00000
Cl1 -0.00029 -0.00201 -0.00048
Cl2 0.00016 -0.00199 0.00086
Cl3 0.00010 -0.00068 -0.00036
Cl4 -0.00033 -0.00064 -0.00025
Cl5 -0.00022 0.00060 -0.00024
Cl6 -0.00033 -0.00093 0.00036
Cl7 0.00050 0.00104 0.00055
Cl8 0.00018 0.00074 0.00040
Cl9 -0.00390 -0.00626 0.00029
Cl10 -0.00069 0.00131 -0.00018
Cl11 -0.00036 0.00220 -0.00074
Cl12 0.00083 0.00220 0.00055
Cl13 -0.00052 0.00069 -0.00099
Cl14 0.00056 0.00049 0.00118
Cl15 0.00033 0.00033 -0.00012
Cl16 0.00002 0.00022 0.00011
Cl17 -0.00266 -0.00728 -0.00011
Cl18 0.00024 0.00020 -0.00031
Cl19 0.00081 -0.00428 0.00006
Cl20 0.00058 -0.00250 -0.00002
Cl21 0.00052 0.00116 0.00005
Cl22 0.00088 0.00090 -0.00080
Cl23 -0.00054 0.00071 -0.00262
Cl24 -0.00020 -0.00015 -0.00032
Cl25 -0.00063 -0.00003 0.00094
Cl26 0.00001 0.00058 0.00235
Cl27 0.00186 -0.00364 0.00048
Cl28 0.00019 0.00014 0.00069
Cl29 -0.00003 0.00158 -0.00052
Cl30 -0.00180 0.00131 -0.00028
Cl31 0.00038 0.00010 -0.00055
Cl32 0.00055 -0.00049 0.00019
Cl33 0.00037 -0.00082 -0.00005
Cl34 0.00001 -0.00008 -0.00014
Cl35 0.00007 -0.00305 0.00003
Cl36 -0.00024 0.00045 0.00077
Ca1 -0.00343 -0.00084 -0.00279
Ca2 -0.00194 -0.00194 0.00355
Ca3 -0.00256 -0.00136 0.00343
Ca4 0.00210 -0.00018 0.00188
Rb1 -0.00115 -0.00003 0.00027
Rb2 -0.00009 0.00176 -0.00022
Rb3 -0.00091 0.00052 -0.00101
Rb4 -0.00003 -0.00232 0.00076
Rb5 0.00109 -0.00057 0.00165
Rb6 0.00023 -0.00188 -0.00150
Rb7 -0.00004 0.00090 0.00000
Rb8 -0.00101 0.00023 -0.00001
Rb9 0.00849 0.02659 0.00018
Rb10 -0.00092 -0.00113 -0.00059
Rb11 -0.00087 -0.00154 -0.00037
Rb12 0.00013 -0.00007 -0.00063
Sr1 -0.00227 -0.00187 -0.00444
Sr2 -0.00041 -0.00088 0.00070
Sr3 0.00273 -0.00067 -0.00110
Sr4 -0.00038 0.00112 -0.00065
Cd1 0.00095 -0.00077 0.00041
Cd2 0.00038 -0.00139 0.00040
Cd3 0.00190 0.00163 -0.00241
Cd4 0.00161 0.00265 0.00168

Rb9 moved by 0.00473 0.00002 0.01423
Cl1 0.00054 0.00019 0.00075
Cl2 -0.00096 0.00032 -0.00012
Cl3 0.00004 -0.00045 -0.00105
Cl4 -0.00039 -0.00023 -0.00128
Cl5 -0.00135 0.00101 0.00048
Cl6 -0.00031 -0.00085 -0.00013
Cl7 0.00026 0.00068 -0.00109
Cl8 -0.00111 0.00045 0.00056
Cl9 0.00104 0.00077 0.00271
Cl10 -0.00067 0.00101 -0.00062
Cl11 -0.00076 0.00001 -0.00038
Cl12 0.00046 0.00007 0.00086
Cl13 0.00049 0.00151 -0.00031
Cl14 0.00133 -0.00172 -0.00117
Cl15 0.00023 0.00035 -0.00018
Cl16 0.00013 0.00017 -0.00076
Cl17 0.00213 -0.00059 0.00214
Cl18 0.00029 0.00029 -0.00075
Cl19 -0.00032 -0.00122 -0.00069
Cl20 0.00128 -0.00041 0.00127
Cl21 0.00060 0.00143 -0.00045
Cl22 0.00074 0.00094 -0.00079
Cl23 0.00064 0.00169 -0.00188
Cl24 -0.00031 -0.00020 -0.00100
Cl25 -0.00036 -0.00002 0.00006
Cl26 0.00184 -0.00150 0.00029
Cl27 0.00131 -0.00136 0.00298
Cl28 0.00021 -0.00007 0.00023
Cl29 0.00019 0.00059 -0.00021
Cl30 -0.00149 0.00046 0.00008
Cl31 -0.00068 0.00036 0.00020
Cl32 -0.00043 -0.00094 0.00033
Cl33 0.00033 -0.00038 -0.00076
Cl34 -0.00036 -0.00046 -0.00158
Cl35 -0.00011 -0.00047 0.00239
Cl36 -0.00016 0.00040 0.00011
Ca1 0.00068 0.00354 0.00111
Ca2 -0.00076 -0.00171 -0.00143
Ca3 -0.00153 -0.00112 -0.00127
Ca4 0.00222 -0.00358 0.00018
Rb1 -0.00057 -0.00029 0.00103
Rb2 -0.00054 0.00108 0.00160
Rb3 0.00163 -0.00078 -0.00271
Rb4 -0.00014 -0.00032 -0.00003
Rb5 0.00112 -0.00032 0.00195
Rb6 0.00022 -0.00161 -0.00118
Rb7 -0.00063 0.00024 0.00174
Rb8 -0.00048 -0.00003 0.00074
Rb9 -0.00728 -0.00035 -0.00477
Rb10 -0.00128 0.00100 -0.00142
Rb11 -0.00088 -0.00093 0.00018
Rb12 0.00022 0.00053 -0.00003
Sr1 0.00221 0.00315 0.00024
Sr2 -0.00051 -0.00089 0.00178
Sr3 -0.00010 0.00040 -0.00016
Sr4 -0.00039 0.00114 0.00093
Cd1 0.00094 -0.00075 0.00206
Cd2 0.00019 -0.00140 0.00139
Cd3 -0.00054 0.00212 -0.00239
Cd4 0.00190 -0.00091 0.00018

Rb9 moved by -0.00473 -0.00002 -0.01423
Cl1 -0.00134 0.00011 -0.00033
Cl2 0.00115 0.00011 0.00067
Cl3 0.00017 -0.00036 0.00025
Cl4 -0.00006 -0.00084 0.00107
Cl5 -0.00055 0.00021 -0.00031
Cl6 -0.00032 -0.00099 0.00105
Cl7 0.00042 0.00120 0.00091
Cl8 0.00017 0.00105 -0.00038
Cl9 -0.00073 -0.00099 -0.00192
Cl10 -0.00069 0.00092 0.00030
Cl11 -0.00073 0.00053 -0.00105
Cl12 0.00048 0.00074 0.00030
Cl13 -0.00040 -0.00155 0.00128
Cl14 0.00073 0.00132 0.00056
Cl15 0.00009 0.00008 0.00119
Cl16 0.00008 0.00039 0.00055
Cl17 0.00021 -0.00246 -0.00245
Cl18 0.00018 0.00014 0.00037
Cl19 0.00171 -0.00242 -0.00038
Cl20 -0.00047 0.00010 -0.00013
Cl21 0.00045 0.00143 0.00068
Cl22 0.00058 0.00066 0.00048
Cl23 0.00033 -0.00146 -0.00046
Cl24 -0.00013 -0.00007 0.00018
Cl25 -0.00067 0.00025 0.00166
Cl26 0.00008 0.00150 0.00165
Cl27 -0.00116 0.00107 -0.00210
Cl28 0.00020 -0.00007 0.00117
Cl29 0.00035 0.00015 -0.00079
Cl30 -0.00148 -0.00042 -0.00064
Cl31 0.00028 -0.00034 -0.00067
Cl32 0.00031 -0.00026 -0.00062
Cl33 0.00065 -0.00102 0.00110
Cl34 -0.00007 0.00011 0.00013
Cl35 -0.00187 0.00108 -0.00217
Cl36 -0.00027 0.00052 0.00124
Ca1 -0.00288 -0.00194 0.00075
Ca2 0.00163 0.00122 0.00076
Ca3 0.00092 0.00143 0.00076
Ca4 -0.00110 0.00249 -0.00023
Rb1 -0.00113 -0.00028 -0.00054
Rb2 -0.00023 0.00108 -0.00204
Rb3 -0.00051 -0.00082 0.00074
Rb4 0.00004 -0.00023 0.00161
Rb5 0.00108 0.00014 0.00101
Rb6 0.00026 -0.00122 -0.00211
Rb7 -0.00002 0.00024 -0.00188
Rb8 -0.00090 -0.00005 -0.00082
Rb9 0.00569 0.00104 0.00421
Rb10 -0.00110 0.00105 0.00032
Rb11 -0.00087 -0.00123 -0.00074
Rb12 0.00011 0.00022 -0.00098
Sr1 -0.00186 -0.00348 -0.00116
Sr2 -0.00038 -0.00093 -0.00074
Sr3 0.00241 -0.00258 0.00174
Sr4 -0.00045 0.00105 -0.00196
Cd1 0.00085 -0.00072 -0.00098
Cd2 0.00049 -0.00132 -0.00098
Cd3 0.00170 -0.00015 0.00070
Cd4 -0.00145 0.00464 0.00013

Rb10 moved by 0.01500 0.00000 0.00000
Cl1 -0.00038 0.00095 0.00033
Cl2 0.00016 0.00102 0.00026
Cl3 0.00011 -0.00043 -0.00042
Cl4 -0.00027 -0.00076 -0.00054
Cl5 -0.00252 0.00057 0.00007
Cl6 -0.00029 -0.00092 0.00045
Cl7 0.00025 0.00112 -0.00058
Cl8 -0.00205 0.00063 0.00011
Cl9 0.00325 -0.00288 0.00035
Cl10 -0.00068 0.00099 -0.00027
Cl11 -0.00124 0.00015 0.00069
Cl12 0.00002 0.00016 -0.00086
Cl13 -0.00087 0.00000 0.00052
Cl14 0.00022 -0.00026 -0.00028
Cl15 0.00023 -0.00002 0.00012
Cl16 0.00019 0.00046 -0.00044
Cl17 0.00013 -0.00307 -0.00015
Cl18 0.00021 0.00021 -0.00019
Cl19 0.00065 -0.00256 -0.00070
Cl20 0.00039 -0.00092 0.00069
Cl21 0.00052 0.00140 0.00013
Cl22 0.00055 0.00104 0.00037
Cl23 0.00212 0.00017 -0.00113
Cl24 -0.00020 -0.00013 -0.00041
Cl25 -0.00059 -0.00016 0.00131
Cl26 0.00259 -0.00004 0.00103
Cl27 0.00255 0.00207 0.00042
Cl28 0.00021 -0.00006 0.00083
Cl29 0.00062 0.00000 -0.00130
Cl30 -0.00037 -0.00026 -0.00034
Cl31 0.00175 0.00012 -0.00018
Cl32 0.00170 -0.00046 -0.00025
Cl33 0.00061 -0.00044 0.00056
Cl34 -0.00013 -0.00043 -0.00032
Cl35 -0.00224 0.00206 0.00005
Cl36 -0.00022 0.00046 0.00067
Ca1 -0.00078 0.00337 -0.00060
Ca2 0.00145 -0.00265 -0.00269
Ca3 0.00001 0.00276 0.00124
Ca4 0.00080 -0.00347 -0.00194
Rb1 -0.00081 -0.00025 0.00023
Rb2 -0.00042 0.00110 -0.00023
Rb3 0.00078 -0.00050 -0.00095
Rb4 0.00325 -0.00026 0.00087
Rb5 0.00044 -0.00012 0.00146
Rb6 0.00092 -0.00144 -0.00167
Rb7 -0.00036 0.00027 -0.00009
Rb8 -0.00064 0.00000 -0.00005
Rb9 -0.00115 0.00021 -0.00027
Rb10 -0.01466 0.00242 0.00025
Rb11 -0.00025 -0.00111 -0.00026
Rb12 -0.00049 0.00034 -0.00047
Sr1 0.00123 -0.00263 0.00195
Sr2 -0.00054 -0.00091 0.00011
Sr3 0.00135 -0.00370 0.00267
Sr4 -0.00034 0.00110 -0.00084
Cd1 0.00077 -0.00074 0.00094
Cd2 0.00043 -0.00136 0.00051
Cd3 0.00129 0.00363 -0.00296
Cd4 0.00075 0.00421 0.00220

Rb10 moved by -0.01500 0.00000 0.00000
Cl1 -0.00039 -0.00065 0.00005
Cl2 0.00012 -0.00059 0.00040
Cl3 0.00010 -0.00038 -0.00038
Cl4 -0.00017 -0.00031 0.00032
Cl5 0.00063 0.00065 0.00009
Cl6 -0.00033 -0.00092 0.00047
Cl7 0.00044 0.00076 0.00040
Cl8 0.00111 0.00086 0.00007
Cl9 -0.00305 0.00282 0.00044
Cl10 -0.00068 0.00095 -0.00005
Cl11 -0.00030 0.00039 -0.00208
Cl12 0.00086 0.00065 0.00199
Cl13 0.00097 -0.00002 0.00046
Cl14 0.00183 -0.00013 -0.00033
Cl15 0.00009 0.00045 0.00090
Cl16 0.00002 0.00011 0.00023
Cl17 0.00222 0.00005 -0.00016
Cl18 0.00026 0.00022 -0.00019
Cl19 0.00066 -0.00109 -0.00046
Cl20 0.00038 0.00061 0.00048
Cl21 0.00053 0.00146 0.00010
Cl22 0.00077 0.00056 -0.00068
Cl23 -0.00115 0.00006 -0.00122
Cl24 -0.00023 -0.00014 -0.00041
Cl25 -0.00045 0.00039 0.00042
Cl26 -0.00066 0.00003 0.00091
Cl27 -0.00231 -0.00223 0.00047
Cl28 0.00020 -0.00008 0.00057
Cl29 -0.00001 0.00074 0.00035
Cl30 -0.00249 0.00030 -0.00031
Cl31 -0.00216 -0.00009 -0.00028
Cl32 -0.00181 -0.00072 -0.00005
Cl33 0.00038 -0.00097 -0.00023
Cl34 -0.00030 0.00008 -0.00113
Cl35 0.00026 -0.00142 0.00016
Cl36 -0.00021 0.00046 0.00068
Ca1 -0.00142 -0.00181 0.00249
Ca2 -0.00057 0.00217 0.00205
Ca3 -0.00060 -0.00246 -0.00178
Ca4 0.00032 0.00234 0.00186
Rb1 -0.00089 -0.00032 0.00026
Rb2 -0.00034 0.00105 -0.00022
Rb3 0.00035 -0.00109 -0.00102
Rb4 -0.00335 -0.00028 0.00072
Rb5 0.00176 -0.00005 0.00150
Rb6 -0.00044 -0.00139 -0.00163
Rb7 -0.00030 0.00020 -0.00004
Rb8 -0.00075 -0.00008 -0.00002
Rb9 -0.00046 0.00047 -0.00032
Rb10 0.01226 -0.00078 -0.00130
Rb11 -0.00151 -0.00105 -0.00029
Rb12 0.00082 0.00041 -0.00055
Sr1 -0.00085 0.00236 -0.00288
Sr2 -0.00036 -0.00091 0.00093
Sr3 0.00094 0.00152 -0.00105
Sr4 -0.00050 0.00109 -0.00018
Cd1 0.00101 -0.00073 0.00014
Cd2 0.00025 -0.00136 -0.00010
Cd3 -0.00014 -0.00164 0.00125
Cd4 -0.00032 -0.00045 -0.00186

Rb10 moved by 0.00647 0.01353 0.00000
Cl1 0.00001 -0.00082 0.00013
Cl2 0.00057 -0.00075 0.00033
Cl3 0.00011 -0.00072 -0.00042
Cl4 -0.00037 -0.00061 -0.00060
Cl5 -0.00163 0.00055 -0.00025
Cl6 -0.00031 -0.00090 0.00036
Cl7 0.00042 0.00104 0.00012
Cl8 -0.00120 0.00066 0.00041
Cl9 -0.00102 0.00302 0.00031
Cl10 -0.00068 0.00136 -0.00023
Cl11 -0.00107 0.00237 -0.00013
Cl12 0.00014 0.00234 -0.00007
Cl13 -0.00034 -0.00001 0.00018
Cl14 0.00070 -0.00023 0.00005
Cl15 0.00004 0.00013 -0.00027
Cl16 0.00025 0.00040 0.00031
Cl17 -0.00049 -0.00298 -0.00014
Cl18 0.00019 0.00019 -0.00017
Cl19 0.00024 -0.00376 -0.00073
Cl20 -0.00004 -0.00209 0.00076
Cl21 0.00052 0.00111 0.00012
Cl22 0.00077 0.00092 -0.00033
Cl23 0.00094 -0.00045 -0.00258
Cl24 -0.00018 -0.00011 -0.00031
Cl25 -0.00071 0.00001 0.00133
Cl26 0.00139 -0.00060 0.00247
Cl27 0.00311 0.00455 0.00045
Cl28 0.00020 0.00018 0.00076
Cl29 0.00052 0.00244 -0.00089
Cl30 -0.00088 0.00228 -0.00026
Cl31 0.00049 0.00248 0.00062
Cl32 0.00066 0.00336 -0.00200
Cl33 0.00072 -0.00058 -0.00024
Cl34 -0.00036 -0.00030 0.00004
Cl35 -0.00007 0.00030 0.00009
Cl36 -0.00019 0.00044 0.00065
Ca1 0.00159 0.00244 -0.00171
Ca2 -0.00096 -0.00099 0.00131
Ca3 0.00228 0.00190 0.00229
Ca4 -0.00200 -0.00131 0.00139
Rb1 -0.00081 0.00023 0.00045
Rb2 -0.00040 0.00155 -0.00007
Rb3 0.00094 0.00139 -0.00097
Rb4 0.00136 -0.00145 0.00081
Rb5 0.00079 -0.00078 0.00145
Rb6 0.00056 -0.00170 -0.00163
Rb7 -0.00035 0.00074 -0.00022
Rb8 -0.00066 0.00044 -0.00019
Rb9 -0.00098 0.00245 -0.00031
Rb10 -0.00568 -0.01981 0.00101
Rb11 -0.00058 -0.00136 -0.00026
Rb12 -0.00014 -0.00031 -0.00042
Sr1 -0.00134 -0.00069 -0.00207
Sr2 -0.00049 -0.00089 0.00031
Sr3 -0.00132 -0.00159 -0.00075
Sr4 -0.00038 0.00114 -0.00065
Cd1 0.00084 -0.00078 0.00075
Cd2 0.00037 -0.00139 0.00037
Cd3 0.00277 0.00240 -0.00430
Cd4 0.00211 0.00321 0.00352

Rb10 moved by -0.00647 -0.01353 0.00000
Cl1 -0.00078 0.00112 0.00025
Cl2 -0.00029 0.00118 0.00032
Cl3 0.00011 -0.00009 -0.00038
Cl4 -0.00008 -0.00046 0.00038
Cl5 -0.00027 0.00067 0.00041
Cl6 -0.00031 -0.00095 0.00056
Cl7 0.00027 0.00084 -0.00030
Cl8 0.00024 0.00084 -0.00023
Cl9 0.00125 -0.00318 0.00048
Cl10 -0.00068 0.00058 -0.00009
Cl11 -0.00043 -0.00184 -0.00129
Cl12 0.00078 -0.00155 0.00122
Cl13 0.00044 -0.00001 0.00080
Cl14 0.00135 -0.00017 -0.00065
Cl15 0.00028 0.00030 0.00129
Cl16 -0.00004 0.00017 -0.00053
Cl17 0.00286 -0.00005 -0.00017
Cl18 0.00027 0.00023 -0.00020
Cl19 0.00107 0.00011 -0.00043
Cl20 0.00081 0.00178 0.00042
Cl21 0.00053 0.00175 0.00011
Cl22 0.00055 0.00068 0.00001
Cl23 0.00004 0.00069 0.00022
Cl24 -0.00025 -0.00015 -0.00051
Cl25 -0.00032 0.00023 0.00039
Cl26 0.00055 0.00059 -0.00052
Cl27 -0.00265 -0.00444 0.00044
Cl28 0.00021 -0.00032 0.00065
Cl29 0.00003 -0.00169 -0.00010
Cl30 -0.00208 -0.00224 -0.00031
Cl31 -0.00090 -0.00266 -0.00123
Cl32 -0.00078 -0.00483 0.00190
Cl33 0.00026 -0.00083 0.00057
Cl34 -0.00008 -0.00005 -0.00149
Cl35 -0.00191 0.00031 0.00013
Cl36 -0.00023 0.00047 0.00070
Ca1 -0.00382 -0.00086 0.00361
Ca2 0.00184 0.00048 -0.00197
Ca3 -0.00291 -0.00158 -0.00285
Ca4 0.00314 0.00020 -0.00145
Rb1 -0.00089 -0.00080 0.00003
Rb2 -0.00036 0.00060 -0.00038
Rb3 0.00019 -0.00299 -0.00099
Rb4 -0.00145 0.00090 0.00078
Rb5 0.00142 0.00061 0.00151
Rb6 -0.00008 -0.00113 -0.00166
Rb7 -0.00030 -0.00026 0.00009
Rb8 -0.00072 -0.00052 0.00012
Rb9 -0.00064 -0.00175 -0.00028
Rb10 0.00305 0.02183 -0.00216
Rb11 -0.00118 -0.00080 -0.00029
Rb12 0.00046 0.00107 -0.00059
Sr1 0.00172 0.00038 0.00116
Sr2 -0.00041 -0.00093 0.00072
Sr3 0.00364 -0.00056 0.00235
Sr4 -0.00046 0.00106 -0.00038
Cd1 0.00094 -0.00069 0.00034
Cd2 0.00030 -0.00133 0.00004
Cd3 -0.00160 -0.00044 0.00256
Cd4 -0.00166 0.00054 -0.00317

Rb10 moved by 0.00473 0.00002 0.01423
Cl1 -0.00042 0.00047 0.00043
Cl2 0.00024 0.00037 0.00051
Cl3 0.00010 -0.00045 -0.00091
Cl4 -0.00041 -0.00081 -0.00143
Cl5 -0.00140 0.00020 0.00050
Cl6 -0.00029 -0.00099 -0.00016
Cl7 0.00025 0.00116 -0.00112
Cl8 -0.00101 0.00110 0.00059
Cl9 0.00102 -0.00095 0.00289
Cl10 -0.00075 0.00102 -0.00082
Cl11 0.00041 0.00012 -0.00021
Cl12 -0.00097 0.00031 0.00010
Cl13 -0.00023 -0.00042 0.00050
Cl14 0.00080 0.00016 -0.00035
Cl15 0.00005 -0.00008 -0.00068
Cl16 -0.00001 0.00056 -0.00125
Cl17 0.00087 -0.00199 0.00183
Cl18 0.00024 0.00021 -0.00070
Cl19 0.00068 -0.00183 -0.00035
Cl20 0.00036 -0.00060 0.00093
Cl21 0.00053 0.00143 -0.00039
Cl22 0.00074 0.00064 -0.00085
Cl23 0.00069 -0.00146 -0.00192
Cl24 -0.00033 -0.00007 -0.00105
Cl25 -0.00032 0.00028 -0.00004
Cl26 0.00180 0.00161 0.00022
Cl27 0.00094 0.00069 0.00336
Cl28 0.00027 -0.00008 0.00010
Cl29 -0.00030 -0.00042 -0.00021
Cl30 -0.00114 0.00049 0.00106
Cl31 0.00028 0.00106 0.00185
Cl32 0.00050 -0.00276 0.00255
Cl33 0.00069 -0.00092 -0.00073
Cl34 -0.00004 0.00002 -0.00159
Cl35 -0.00134 0.00083 0.00212
Cl36 -0.00020 0.00046 0.00016
Ca1 -0.00281 -0.00034 0.00044
Ca2 -0.00077 0.00112 -0.00137
Ca3 0.00152 0.00290 0.00016
Ca4 -0.00138 0.00077 -0.00053
Rb1 -0.00085 -0.00014 0.00072
Rb2 -0.00040 0.00130 0.00036
Rb3 0.00063 -0.00073 -0.00228
Rb4 0.00093 -0.00029 -0.00098
Rb5 0.00090 -0.00015 0.00325
Rb6 0.00043 -0.00141 -0.00077
Rb7 -0.00033 0.00003 0.00051
Rb8 -0.00066 -0.00012 0.00042
Rb9 -0.00091 0.00035 -0.00116
Rb10 -0.00473 0.00294 -0.01189
Rb11 -0.00066 -0.00111 0.00062
Rb12 0.00002 0.00043 0.00126
Sr1 0.00222 -0.00311 0.00004
Sr2 -0.00052 -0.00090 0.00185
Sr3 0.00319 -0.00410 0.00170
Sr4 -0.00054 0.00115 0.00086
Cd1 0.00095 -0.00075 0.00216
Cd2 0.00047 -0.00139 0.00183
Cd3 -0.00081 -0.00058 -0.00234
Cd4 0.00184 0.00485 0.00018

Rb10 moved by -0.00473 -0.00002 -0.01423
Cl1 -0.00035 -0.00017 -0.00004
Cl2 0.00004 0.00006 0.00014
Cl3 0.00011 -0.00036 0.00011
Cl4 -0.00004 -0.00027 0.00121
Cl5 -0.00050 0.00102 -0.00033
Cl6 -0.00033 -0.00085 0.00108
Cl7 0.00044 0.00072 0.00094
Cl8 0.00008 0.00039 -0.00042
Cl9 -0.00071 0.00070 -0.00210
Cl10 -0.00061 0.00091 0.00050
Cl11 -0.00191 0.00041 -0.00119
Cl12 0.00184 0.00049 0.00099
Cl13 0.00033 0.00039 0.00048
Cl14 0.00125 -0.00056 -0.00025
Cl15 0.00027 0.00051 0.00170
Cl16 0.00022 0.00001 0.00104
Cl17 0.00148 -0.00104 -0.00214
Cl18 0.00023 0.00022 0.00033
Cl19 0.00063 -0.00181 -0.00081
Cl20 0.00042 0.00030 0.00023
Cl21 0.00052 0.00144 0.00062
Cl22 0.00058 0.00095 0.00054
Cl23 0.00028 0.00168 -0.00042
Cl24 -0.00011 -0.00019 0.00023
Cl25 -0.00071 -0.00005 0.00176
Cl26 0.00012 -0.00164 0.00171
Cl27 -0.00077 -0.00098 -0.00248
Cl28 0.00014 -0.00006 0.00130
Cl29 0.00094 0.00115 -0.00068
Cl30 -0.00179 -0.00046 -0.00164
Cl31 -0.00070 -0.00114 -0.00238
Cl32 -0.00063 0.00144 -0.00279
Cl33 0.00030 -0.00048 0.00106
Cl34 -0.00040 -0.00037 0.00014
Cl35 -0.00063 -0.00021 -0.00189
Cl36 -0.00023 0.00045 0.00119
Ca1 0.00059 0.00192 0.00142
Ca2 0.00164 -0.00162 0.00070
Ca3 -0.00214 -0.00261 -0.00069
Ca4 0.00252 -0.00189 0.00048
Rb1 -0.00085 -0.00043 -0.00023
Rb2 -0.00037 0.00086 -0.00081
Rb3 0.00050 -0.00086 0.00032
Rb4 -0.00103 -0.00025 0.00257
Rb5 0.00130 -0.00003 -0.00026
Rb6 0.00005 -0.00142 -0.00252
Rb7 -0.00032 0.00045 -0.00064
Rb8 -0.00072 0.00004 -0.00049
Rb9 -0.00070 0.00034 0.00057
Rb10 0.00230 -0.00063 0.01076
Rb11 -0.00109 -0.00105 -0.00117
Rb12 0.00031 0.00032 -0.00229
Sr1 -0.00187 0.00285 -0.00095
Sr2 -0.00038 -0.00092 -0.00081
Sr3 -0.00086 0.00189 -0.00009
Sr4 -0.00030 0.00104 -0.00189
Cd1 0.00084 -0.00072 -0.00108
Cd2 0.00021 -0.00132 -0.00142
Cd3 0.00197 0.00254 0.00066
Cd4 -0.00139 -0.00107 0.00012

Rb11 moved by 0.01500 0.00000 0.00000
Cl1 -0.00040 -0.00066 0.00033
Cl2 0.00013 0.00024 0.00035
Cl3 0.00010 0.00039 -0.00026
Cl4 0.00342 -0.00443 -0.00009
Cl5 0.00061 0.00056 0.00011
Cl6 -0.00187 -0.00082 0.00049
Cl7 0.00027 0.00120 0.00032
Cl8 -0.00045 0.00074 0.00008
Cl9 0.00004 -0.00035 0.00089
Cl10 0.00023 0.00080 -0.00001
Cl11 -0.00143 0.00045 0.00095
Cl12 0.00047 0.00040 0.00072
Cl13 0.00002 -0.00001 0.00051
Cl14 0.00270 -0.00041 -0.00050
Cl15 0.00024 -0.00004 0.00083
Cl16 -0.00100 -0.00143 0.00014
Cl17 0.00123 -0.00129 0.00023
Cl18 -0.00076 0.00013 -0.00008
Cl19 0.00065 -0.00106 -0.00071
Cl20 0.00040 -0.00015 0.00059
Cl21 0.00056 0.00069 0.00005
Cl22 0.00395 0.00386 -0.00025
Cl23 -0.00107 0.00016 -0.00118
Cl24 0.00132 -0.00008 -0.00036
Cl25 -0.00060 -0.00007 0.00037
Cl26 0.00098 -0.00001 0.00097
Cl27 0.00004 0.00007 0.00007
Cl28 -0.00014 0.00002 -0.00067
Cl29 0.00022 0.00074 -0.00166
Cl30 -0.00148 0.00001 -0.00039
Cl31 -0.00021 0.00001 -0.00022
Cl32 -0.00081 -0.00057 -0.00011
Cl33 0.00058 -0.00047 -0.00021
Cl34 -0.00143 0.00138 -0.00062
Cl35 -0.00089 0.00012 -0.00020
Cl36 0.00163 0.00052 0.00049
Ca1 -0.00084 -0.00157 -0.00052
Ca2 0.00145 0.00202 -0.00266
Ca3 -0.00023 0.00016 -0.00062
Ca4 0.00066 -0.00056 0.00024
Rb1 -0.00082 -0.00029 0.00021
Rb2 -0.00016 0.00097 -0.00015
Rb3 0.00053 -0.00084 -0.00098
Rb4 -0.00070 -0.00024 0.00073
Rb5 0.00434 -0.00008 0.00153
Rb6 0.00092 -0.00142 -0.00166
Rb7 -0.00035 0.00025 -0.00010
Rb8 -0.00106 0.00004 0.00001
Rb9 -0.00075 0.00032 -0.00032
Rb10 -0.00056 0.00105 -0.00053
Rb11 -0.01449 -0.00067 -0.00026
Rb12 -0.00057 0.00039 -0.00052
Sr1 0.00010 -0.00015 -0.00086
Sr2 0.00055 0.00163 0.00280
Sr3 0.00140 0.00158 0.00269
Sr4 0.00005 -0.00174 0.00120
Cd1 0.00170 -0.00319 -0.00159
Cd2 0.00032 0.00119 -0.00136
Cd3 0.00046 0.00100 -0.00046
Cd4 0.00079 -0.00036 0.00222

Rb11 moved by -0.01500 0.00000 0.00000
Cl1 -0.00037 0.00096 0.00005
Cl2 0.00014 0.00019 0.00031
Cl3 0.00011 -0.00120 -0.00054
Cl4 -0.00397 0.00356 -0.00013
Cl5 -0.00251 0.00067 0.00005
Cl6 0.00124 -0.00103 0.00043
Cl7 0.00042 0.00068 -0.00049
Cl8 -0.00049 0.00075 0.00010
Cl9 0.00027 0.00011 -0.00011
Cl10 -0.00168 0.00114 -0.00023
Cl11 -0.00002 0.00010 -0.00240
Cl12 0.00047 0.00041 0.00045
Cl13 0.00007 -0.00002 0.00046
Cl14 -0.00064 0.00004 -0.00010
Cl15 0.00009 0.00047 0.00019
Cl16 0.00120 0.00201 -0.00035
Cl17 0.00112 -0.00175 -0.00053
Cl18 0.00123 0.00030 -0.00030
Cl19 0.00067 -0.00259 -0.00045
Cl20 0.00038 -0.00016 0.00059
Cl21 0.00048 0.00217 0.00017
Cl22 -0.00252 -0.00208 -0.00007
Cl23 0.00204 0.00006 -0.00116
Cl24 -0.00176 -0.00017 -0.00045
Cl25 -0.00043 0.00031 0.00135
Cl26 0.00095 0.00000 0.00097
Cl27 0.00012 -0.00037 0.00082
Cl28 0.00061 -0.00016 0.00211
Cl29 0.00026 0.00000 0.00061
Cl30 -0.00149 0.00003 -0.00016
Cl31 -0.00020 0.00001 -0.00025
Cl32 0.00069 -0.00063 -0.00018
Cl33 0.00040 -0.00093 0.00054
Cl34 0.00099 -0.00171 -0.00083
Cl35 -0.00110 0.00050 0.00041
Cl36 -0.00206 0.00041 0.00086
Ca1 -0.00141 0.00313 0.00239
Ca2 -0.00058 -0.00249 0.00200
Ca3 -0.00038 0.00016 0.00009
Ca4 0.00048 -0.00056 -0.00030
Rb1 -0.00088 -0.00027 0.00028
Rb2 -0.00060 0.00120 -0.00029
Rb3 0.00060 -0.00075 -0.00098
Rb4 0.00060 -0.00031 0.00086
Rb5 -0.00214 -0.00009 0.00144
Rb6 -0.00044 -0.00141 -0.00163
Rb7 -0.00030 0.00023 -0.00003
Rb8 -0.00032 -0.00012 -0.00008
Rb9 -0.00086 0.00038 -0.00027
Rb10 -0.00182 0.00099 -0.00057
Rb11 0.01279 -0.00196 -0.00036
Rb12 0.00089 0.00037 -0.00050
Sr1 0.00027 -0.00014 -0.00006
Sr2 -0.00145 -0.00344 -0.00175
Sr3 0.00093 -0.00376 -0.00109
Sr4 -0.00091 0.00392 -0.00222
Cd1 0.00009 0.00173 0.00268
Cd2 0.00039 -0.00391 0.00178
Cd3 0.00070 0.00097 -0.00124
Cd4 -0.00035 0.00412 -0.00190

Rb11 moved by 0.00647 0.01353 0.00000
Cl1 -0.00081 -0.00160 0.00036
Cl2 0.00014 -0.00002 0.00033
Cl3 0.00052 -0.00164 -0.00051
Cl4 -0.00208 0.00334 -0.00019
Cl5 -0.00003 -0.00003 0.00148
Cl6 -0.00094 -0.00089 0.00014
Cl7 0.00046 0.00110 -0.00015
Cl8 -0.00046 0.00076 0.00018
Cl9 -0.00005 -0.00019 0.00101
Cl10 -0.00037 0.00340 -0.00023
Cl11 -0.00093 0.00238 0.00005
Cl12 0.00047 0.00066 0.00065
Cl13 0.00002 -0.00003 0.00049
Cl14 0.00178 0.00403 0.00176
Cl15 0.00000 0.00012 0.00132
Cl16 -0.00175 -0.00116 0.00017
Cl17 0.00135 -0.00146 -0.00052
Cl18 -0.00005 0.00020 0.00013
Cl19 0.00107 -0.00315 -0.00051
Cl20 0.00039 -0.00047 0.00061
Cl21 0.00009 -0.00050 0.00008
Cl22 0.00477 0.00663 -0.00022
Cl23 -0.00015 0.00009 -0.00085
Cl24 0.00071 -0.00073 -0.00187
Cl25 -0.00067 0.00004 0.00025
Cl26 0.00095 0.00001 0.00088
Cl27 0.00018 -0.00006 0.00059
Cl28 0.00015 0.00199 0.00011
Cl29 0.00017 0.00274 -0.00097
Cl30 -0.00149 0.00033 -0.00031
Cl31 -0.00020 -0.00001 -0.00019
Cl32 -0.00041 -0.00060 -0.00047
Cl33 0.00068 -0.00056 0.00051
Cl34 0.00048 -0.00023 -0.00077
Cl35 -0.00108 0.00026 -0.00057
Cl36 -0.00008 0.00459 -0.00129
Ca1 -0.00344 0.00029 0.00224
Ca2 0.00268 0.00109 -0.00402
Ca3 -0.00025 0.00019 -0.00049
Ca4 0.00061 -0.00059 0.00008
Rb1 -0.00089 0.00018 0.00003
Rb2 -0.00041 0.00303 -0.00019
Rb3 0.00052 -0.00034 -0.00115
Rb4 -0.00030 -0.00092 0.00080
Rb5 0.00250 -0.00133 0.00154
Rb6 0.00054 -0.00169 -0.00167
Rb7 -0.00027 0.00072 0.00005
Rb8 -0.00081 0.00216 0.00001
Rb9 -0.00079 0.00079 -0.00016
Rb10 -0.00094 0.00077 -0.00056
Rb11 -0.00636 -0.02614 -0.00065
Rb12 -0.00016 -0.00035 -0.00058
Sr1 0.00015 -0.00015 -0.00062
Sr2 0.00193 0.00092 0.00412
Sr3 0.00392 0.00079 0.00401
Sr4 -0.00269 0.00075 -0.00177
Cd1 -0.00066 -0.00161 0.00226
Cd2 0.00293 -0.00010 -0.00253
Cd3 0.00053 0.00098 -0.00074
Cd4 -0.00117 0.00131 -0.00152

Rb11 moved by -0.00647 -0.01353 0.00000
Cl1 0.00004 0.00190 0.00002
Cl2 0.00013 0.00046 0.00032
Cl3 -0.00030 0.00083 -0.00029
Cl4 0.00154 -0.00432 -0.00003
Cl5 -0.00185 0.00126 -0.00131
Cl6 0.00030 -0.00095 0.00078
Cl7 0.00023 0.00078 -0.00002
Cl8 -0.00048 0.00074 0.00000
Cl9 0.00036 -0.00005 -0.00022
Cl10 -0.00101 -0.00147 -0.00006
Cl11 -0.00054 -0.00183 -0.00149
Cl12 0.00047 0.00015 0.00051
Cl13 0.00007 0.00000 0.00049
Cl14 0.00030 -0.00467 -0.00255
Cl15 0.00032 0.00031 -0.00031
Cl16 0.00197 0.00173 -0.00039
Cl17 0.00100 -0.00157 0.00021
Cl18 0.00052 0.00023 -0.00051
Cl19 0.00025 -0.00049 -0.00065
Cl20 0.00039 0.00017 0.00056
Cl21 0.00096 0.00336 0.00014
Cl22 -0.00307 -0.00456 -0.00011
Cl23 0.00111 0.00013 -0.00150
Cl24 -0.00113 0.00048 0.00104
Cl25 -0.00036 0.00020 0.00146
Cl26 0.00098 -0.00003 0.00106
Cl27 -0.00002 -0.00024 0.00029
Cl28 0.00027 -0.00212 0.00129
Cl29 0.00035 -0.00201 -0.00005
Cl30 -0.00149 -0.00029 -0.00024
Cl31 -0.00021 0.00003 -0.00027
Cl32 0.00030 -0.00060 0.00018
Cl33 0.00031 -0.00085 -0.00018
Cl34 -0.00091 -0.00013 -0.00068
Cl35 -0.00091 0.00036 0.00078
Cl36 -0.00033 -0.00394 0.00283
Ca1 0.00122 0.00129 -0.00036
Ca2 -0.00178 -0.00158 0.00333
Ca3 -0.00035 0.00013 -0.00004
Ca4 0.00053 -0.00053 -0.00014
Rb1 -0.00081 -0.00075 0.00046
Rb2 -0.00035 -0.00088 -0.00026
Rb3 0.00060 -0.00125 -0.00082
Rb4 0.00020 0.00037 0.00079
Rb5 -0.00030 0.00116 0.00143
Rb6 -0.00006 -0.00113 -0.00162
Rb7 -0.00039 -0.00024 -0.00017
Rb8 -0.00058 -0.00223 -0.00008
Rb9 -0.00082 -0.00010 -0.00043
Rb10 -0.00143 0.00127 -0.00054
Rb11 0.00424 0.02389 0.00011
Rb12 0.00048 0.00110 -0.00044
Sr1 0.00023 -0.00014 -0.00030
Sr2 -0.00280 -0.00274 -0.00305
Sr3 -0.00163 -0.00296 -0.00245
Sr4 0.00185 0.00146 0.00074
Cd1 0.00244 0.00012 -0.00119
Cd2 -0.00226 -0.00261 0.00297
Cd3 0.00062 0.00099 -0.00096
Cd4 0.00160 0.00243 0.00186

Rb11 moved by 0.00473 0.00002 0.01423
Cl1 -0.00044 -0.00021 0.00050
Cl2 0.00012 0.00021 -0.00016
Cl3 0.00010 0.00009 0.00001
Cl4 0.00110 -0.00207 0.00269
Cl5 -0.00077 0.00212 -0.00063
Cl6 -0.00089 -0.00126 0.00100
Cl7 0.00052 0.00076 -0.00095
Cl8 -0.00045 0.00081 -0.00051
Cl9 0.00023 0.00004 -0.00030
Cl10 -0.00032 0.00073 0.00111
Cl11 0.00060 0.00039 -0.00064
Cl12 0.00054 0.00039 -0.00003
Cl13 0.00006 0.00000 -0.00002
Cl14 0.00149 0.00232 0.00264
Cl15 0.00031 0.00044 -0.00062
Cl16 -0.00015 -0.00024 0.00224
Cl17 0.00133 -0.00169 -0.00105
Cl18 -0.00016 0.00056 -0.00012
Cl19 0.00070 -0.00185 -0.00039
Cl20 0.00037 -0.00009 0.00006
Cl21 0.00065 0.00131 0.00031
Cl22 0.00156 0.00170 0.00226
Cl23 0.00002 0.00050 -0.00077
Cl24 0.00056 -0.00171 -0.00111
Cl25 -0.00060 -0.00011 -0.00015
Cl26 0.00086 -0.00008 0.00034
Cl27 -0.00008 0.00012 -0.00082
Cl28 -0.00113 -0.00016 0.00040
Cl29 -0.00084 0.00118 -0.00076
Cl30 -0.00154 -0.00002 -0.00094
Cl31 -0.00022 0.00001 -0.00076
Cl32 -0.00028 -0.00095 -0.00017
Cl33 0.00035 -0.00039 -0.00090
Cl34 -0.00046 0.00025 0.00119
Cl35 -0.00112 0.00001 -0.00096
Cl36 0.00068 -0.00205 0.00346
Ca1 -0.00282 0.00188 0.00062
Ca2 -0.00074 -0.00162 -0.00130
Ca3 -0.00041 0.00011 0.00115
Ca4 0.00074 -0.00051 0.00152
Rb1 -0.00084 -0.00043 0.00069
Rb2 -0.00029 0.00109 -0.00150
Rb3 0.00057 -0.00100 -0.00041
Rb4 -0.00026 -0.00022 0.00250
Rb5 0.00209 -0.00005 -0.00022
Rb6 0.00043 -0.00142 -0.00078
Rb7 -0.00032 0.00042 0.00050
Rb8 -0.00083 -0.00009 -0.00090
Rb9 -0.00078 0.00043 0.00016
Rb10 -0.00098 0.00104 0.00035
Rb11 -0.00513 -0.00118 -0.01192
Rb12 -0.00005 0.00033 0.00139
Sr1 0.00012 -0.00014 0.00086
Sr2 0.00147 0.00205 0.00086
Sr3 0.00336 0.00200 0.00152
Sr4 0.00154 -0.00192 -0.00013
Cd1 -0.00045 0.00073 -0.00104
Cd2 -0.00154 -0.00252 -0.00033
Cd3 0.00063 0.00098 0.00074
Cd4 0.00176 -0.00095 0.00020

Rb11 moved by -0.00473 -0.00002 -0.01423
Cl1 -0.00033 0.00051 -0.00012
Cl2 0.00015 0.00022 0.00081
Cl3 0.00011 -0.00090 -0.00081
Cl4 -0.00155 0.00100 -0.00290
Cl5 -0.00113 -0.00091 0.00079
Cl6 0.00026 -0.00059 -0.00007
Cl7 0.00016 0.00112 0.00078
Cl8 -0.00049 0.00069 0.00069
Cl9 0.00008 -0.00027 0.00108
Cl10 -0.00107 0.00120 -0.00139
Cl11 -0.00207 0.00015 -0.00081
Cl12 0.00040 0.00041 0.00120
Cl13 0.00004 -0.00002 0.00100
Cl14 0.00058 -0.00285 -0.00331
Cl15 0.00001 -0.00001 0.00163
Cl16 0.00036 0.00080 -0.00246
Cl17 0.00102 -0.00135 0.00074
Cl18 0.00062 -0.00014 -0.00026
Cl19 0.00061 -0.00180 -0.00078
Cl20 0.00041 -0.00021 0.00112
Cl21 0.00040 0.00155 -0.00007
Cl22 -0.00025 -0.00011 -0.00258
Cl23 0.00095 -0.00028 -0.00158
Cl24 -0.00099 0.00144 0.00030
Cl25 -0.00043 0.00035 0.00187
Cl26 0.00107 0.00006 0.00160
Cl27 0.00024 -0.00043 0.00171
Cl28 0.00160 0.00002 0.00108
Cl29 0.00130 -0.00044 -0.00033
Cl30 -0.00143 0.00006 0.00039
Cl31 -0.00019 0.00001 0.00029
Cl32 0.00017 -0.00024 -0.00013
Cl33 0.00063 -0.00102 0.00123
Cl34 0.00002 -0.00060 -0.00263
Cl35 -0.00086 0.00061 0.00117
Cl36 -0.00111 0.00283 -0.00205
Ca1 0.00060 -0.00031 0.00126
Ca2 0.00162 0.00113 0.00068
Ca3 -0.00020 0.00021 -0.00168
Ca4 0.00040 -0.00061 -0.00158
Rb1 -0.00086 -0.00014 -0.00021
Rb2 -0.00047 0.00107 0.00105
Rb3 0.00056 -0.00059 -0.00155
Rb4 0.00016 -0.00032 -0.00093
Rb5 0.00011 -0.00013 0.00319
Rb6 0.00005 -0.00141 -0.00251
Rb7 -0.00033 0.00006 -0.00063
Rb8 -0.00055 0.00001 0.00083
Rb9 -0.00083 0.00026 -0.00075
Rb10 -0.00140 0.00100 -0.00145
Rb11 0.00339 -0.00066 0.01136
Rb12 0.00037 0.00042 -0.00239
Sr1 0.00025 -0.00015 -0.00179
Sr2 -0.00235 -0.00384 0.00016
Sr3 -0.00106 -0.00421 0.00009
Sr4 -0.00238 0.00408 -0.00090
Cd1 0.00223 -0.00220 0.00210
Cd2 0.00222 -0.00019 0.00073
Cd3 0.00052 0.00099 -0.00244
Cd4 -0.00134 0.00473 0.00014

Rb12 moved by 0.01500 0.00000 0.00000
Cl1 -0.00039 0.00013 0.00017
Cl2 0.00011 0.00106 0.00021
Cl3 0.00015 0.00033 -0.00036
Cl4 -0.00016 -0.00030 -0.00048
Cl5 -0.00095 0.00061 0.00005
Cl6 -0.00133 -0.00086 0.00036
Cl7 -0.00082 0.00263 -0.00036
Cl8 -0.00140 0.00070 0.00002
Cl9 0.00025 0.00009 0.00073
Cl10 -0.00008 0.00122 -0.00064
Cl11 -0.00074 0.00028 -0.00060
Cl12 0.00040 0.00045 0.00177
Cl13 -0.00128 -0.00004 0.00050
Cl14 0.00106 -0.00019 -0.00032
Cl15 0.00337 0.00357 0.00013
Cl16 0.00003 0.00003 -0.00050
Cl17 0.00109 -0.00175 0.00029
Cl18 -0.00131 0.00012 -0.00020
Cl19 0.00066 -0.00182 -0.00061
Cl20 0.00040 -0.00090 0.00067
Cl21 0.00051 0.00059 -0.00001
Cl22 0.00074 0.00056 0.00022
Cl23 0.00047 0.00011 -0.00121
Cl24 0.00161 -0.00024 -0.00018
Cl25 -0.00165 -0.00145 0.00053
Cl26 0.00271 0.00024 0.00125
Cl27 0.00012 -0.00036 0.00011
Cl28 0.00013 -0.00018 0.00180
Cl29 0.00027 0.00037 -0.00064
Cl30 -0.00216 -0.00053 -0.00192
Cl31 0.00115 0.00003 -0.00027
Cl32 -0.00004 -0.00060 -0.00015
Cl33 0.00389 -0.00404 0.00031
Cl34 -0.00034 0.00003 -0.00024
Cl35 -0.00112 0.00052 -0.00037
Cl36 0.00133 0.00042 0.00062
Ca1 -0.00123 0.00078 0.00060
Ca2 0.00053 -0.00024 -0.00061
Ca3 0.00044 0.00259 -0.00234
Ca4 0.00161 -0.00266 0.00225
Rb1 -0.00118 -0.00036 0.00016
Rb2 -0.00040 0.00107 -0.00018
Rb3 0.00054 -0.00076 -0.00095
Rb4 0.00059 -0.00030 0.00078
Rb5 0.00177 -0.00007 0.00152
Rb6 0.00348 -0.00141 -0.00165
Rb7 -0.00017 0.00036 -0.00017
Rb8 -0.00066 -0.00004 0.00001
Rb9 -0.00078 0.00037 -0.00025
Rb10 -0.00184 0.00100 -0.00049
Rb11 -0.00161 -0.00109 -0.00025
Rb12 -0.01302 0.00069 0.00054
Sr1 0.00048 -0.00300 -0.00243
Sr2 0.00007 0.00210 -0.00133
Sr3 0.00107 -0.00108 0.00120
Sr4 0.00059 -0.00150 -0.00275
Cd1 0.00093 -0.00323 0.00215
Cd2 0.00115 0.00096 0.00238
Cd3 0.00067 0.00319 0.00055
Cd4 0.00029 0.00187 0.00057

Rb12 moved by -0.01500 0.00000 0.00000
Cl1 -0.00038 0.00017 0.00021
Cl2 0.00016 -0.00063 0.00044
Cl3 0.00006 -0.00114 -0.00044
Cl4 -0.00028 -0.00077 0.00026
Cl5 -0.00095 0.00061 0.00011
Cl6 0.00071 -0.00099 0.00056
Cl7 0.00150 -0.00077 0.00019
Cl8 0.00046 0.00079 0.00016
Cl9 0.00006 -0.00033 0.00005
Cl10 -0.00136 0.00071 0.00025
Cl11 -0.00074 0.00026 -0.00082
Cl12 0.00047 0.00035 -0.00056
Cl13 0.00137 0.00002 0.00048
Cl14 0.00100 -0.00020 -0.00028
Cl15 -0.00314 -0.00331 0.00088
Cl16 0.00018 0.00054 0.00029
Cl17 0.00126 -0.00128 -0.00060
Cl18 0.00178 0.00031 -0.00018
Cl19 0.00065 -0.00183 -0.00055
Cl20 0.00038 0.00060 0.00051
Cl21 0.00054 0.00227 0.00024
Cl22 0.00058 0.00103 -0.00054
Cl23 0.00050 0.00011 -0.00114
Cl24 -0.00204 -0.00004 -0.00063
Cl25 0.00062 0.00167 0.00118
Cl26 -0.00078 -0.00027 0.00069
Cl27 0.00004 0.00006 0.00078
Cl28 0.00035 0.00004 -0.00046
Cl29 0.00027 0.00037 -0.00037
Cl30 -0.00078 0.00056 0.00138
Cl31 -0.00155 -0.00002 -0.00019
Cl32 -0.00008 -0.00060 -0.00014
Cl33 -0.00280 0.00244 0.00003
Cl34 -0.00010 -0.00038 -0.00121
Cl35 -0.00086 0.00011 0.00059
Cl36 -0.00176 0.00048 0.00073
Ca1 -0.00099 0.00080 0.00127
Ca2 0.00035 -0.00025 -0.00004
Ca3 -0.00104 -0.00228 0.00182
Ca4 -0.00047 0.00153 -0.00230
Rb1 -0.00052 -0.00021 0.00033
Rb2 -0.00036 0.00109 -0.00027
Rb3 0.00058 -0.00083 -0.00102
Rb4 -0.00069 -0.00024 0.00081
Rb5 0.00043 -0.00010 0.00145
Rb6 -0.00300 -0.00142 -0.00164
Rb7 -0.00048 0.00011 0.00005
Rb8 -0.00072 -0.00004 -0.00008
Rb9 -0.00083 0.00032 -0.00034
Rb10 -0.00054 0.00104 -0.00062
Rb11 -0.00015 -0.00107 -0.00030
Rb12 0.01338 0.00053 -0.00150
Sr1 -0.00008 0.00272 0.00153
Sr2 -0.00099 -0.00391 0.00236
Sr3 0.00124 -0.00109 0.00041
Sr4 -0.00143 0.00367 0.00171
Cd1 0.00088 0.00177 -0.00108
Cd2 -0.00046 -0.00369 -0.00198
Cd3 0.00046 -0.00121 -0.00225
Cd4 0.00014 0.00188 -0.00025

Rb12 moved by 0.00647 0.01353 0.00000
Cl1 -0.00039 -0.00011 0.00017
Cl2 0.00053 -0.00078 0.00041
Cl3 0.00057 -0.00170 -0.00040
Cl4 -0.00002 -0.00041 0.00039
Cl5 -0.00101 0.00060 0.00010
Cl6 -0.00092 -0.00086 0.00069
Cl7 0.00125 0.00099 -0.00002
Cl8 -0.00071 0.00072 -0.00021
Cl9 0.00034 0.00000 0.00005
Cl10 -0.00030 0.00358 -0.00047
Cl11 -0.00074 0.00053 -0.00067
Cl12 0.00048 0.00252 0.00116
Cl13 -0.00049 -0.00008 0.00081
Cl14 0.00106 -0.00017 -0.00045
Cl15 0.00431 0.00665 -0.00015
Cl16 -0.00007 0.00023 -0.00055
Cl17 0.00100 -0.00165 0.00042
Cl18 -0.00056 0.00014 -0.00051
Cl19 0.00066 -0.00218 -0.00059
Cl20 -0.00003 -0.00210 0.00073
Cl21 0.00011 -0.00054 -0.00010
Cl22 0.00054 0.00073 0.00048
Cl23 0.00054 0.00010 -0.00122
Cl24 0.00124 0.00423 -0.00244
Cl25 -0.00229 -0.00125 0.00057
Cl26 0.00110 0.00376 0.00292
Cl27 -0.00008 -0.00026 -0.00039
Cl28 0.00007 0.00198 0.00117
Cl29 0.00027 0.00072 -0.00056
Cl30 -0.00184 0.00189 -0.00088
Cl31 0.00035 -0.00066 0.00120
Cl32 -0.00006 -0.00058 -0.00003
Cl33 -0.00083 0.00271 0.00016
Cl34 -0.00014 -0.00010 -0.00093
Cl35 -0.00089 0.00043 0.00030
Cl36 0.00025 -0.00020 -0.00082
Ca1 -0.00116 0.00081 0.00079
Ca2 0.00048 -0.00025 -0.00044
Ca3 0.00185 0.00190 -0.00379
Ca4 -0.00084 -0.00118 -0.00177
Rb1 -0.00100 0.00180 0.00018
Rb2 -0.00046 0.00155 -0.00006
Rb3 0.00063 -0.00031 -0.00110
Rb4 0.00025 -0.00055 0.00078
Rb5 0.00138 -0.00036 0.00151
Rb6 0.00163 -0.00265 -0.00165
Rb7 -0.00015 0.00230 -0.00010
Rb8 -0.00062 0.00043 -0.00020
Rb9 -0.00083 0.00082 -0.00011
Rb10 -0.00150 0.00034 -0.00046
Rb11 -0.00118 -0.00181 -0.00031
Rb12 -0.00528 -0.02418 0.00064
Sr1 -0.00216 -0.00055 0.00093
Sr2 0.00234 0.00128 -0.00237
Sr3 0.00112 -0.00111 0.00101
Sr4 -0.00195 0.00078 0.00118
Cd1 -0.00165 -0.00173 -0.00078
Cd2 0.00259 -0.00018 0.00394
Cd3 0.00299 0.00220 0.00152
Cd4 0.00025 0.00188 0.00034

Rb12 moved by -0.00647 -0.01353 0.00000
Cl1 -0.00038 0.00041 0.00021
Cl2 -0.00026 0.00121 0.00025
Cl3 -0.00036 0.00089 -0.00040
Cl4 -0.00042 -0.00066 -0.00061
Cl5 -0.00088 0.00063 0.00007
Cl6 0.00030 -0.00098 0.00024
Cl7 -0.00057 0.00091 -0.00015
Cl8 -0.00023 0.00078 0.00039
Cl9 -0.00003 -0.00023 0.00073
Cl10 -0.00107 -0.00165 0.00014
Cl11 -0.00074 0.00001 -0.00076
Cl12 0.00045 -0.00173 0.00001
Cl13 0.00060 0.00005 0.00016
Cl14 0.00099 -0.00022 -0.00015
Cl15 -0.00437 -0.00675 0.00118
Cl16 0.00028 0.00033 0.00033
Cl17 0.00135 -0.00138 -0.00073
Cl18 0.00104 0.00028 0.00013
Cl19 0.00065 -0.00146 -0.00057
Cl20 0.00081 0.00180 0.00044
Cl21 0.00094 0.00340 0.00034
Cl22 0.00078 0.00087 -0.00080
Cl23 0.00042 0.00013 -0.00112
Cl24 -0.00169 -0.00425 0.00144
Cl25 0.00124 0.00148 0.00114
Cl26 0.00084 -0.00355 -0.00079
Cl27 0.00023 -0.00004 0.00128
Cl28 0.00036 -0.00210 0.00021
Cl29 0.00027 0.00002 -0.00044
Cl30 -0.00112 -0.00184 0.00034
Cl31 -0.00077 0.00067 -0.00168
Cl32 -0.00006 -0.00062 -0.00026
Cl33 0.00191 -0.00421 0.00018
Cl34 -0.00030 -0.00025 -0.00053
Cl35 -0.00110 0.00019 -0.00008
Cl36 -0.00069 0.00110 0.00218
Ca1 -0.00106 0.00077 0.00108
Ca2 0.00040 -0.00025 -0.00021
Ca3 -0.00248 -0.00159 0.00329
Ca4 0.00198 0.00007 0.00170
Rb1 -0.00069 -0.00238 0.00031
Rb2 -0.00030 0.00061 -0.00039
Rb3 0.00050 -0.00129 -0.00086
Rb4 -0.00035 0.00001 0.00080
Rb5 0.00082 0.00019 0.00146
Rb6 -0.00115 -0.00018 -0.00164
Rb7 -0.00051 -0.00181 -0.00003
Rb8 -0.00076 -0.00051 0.00013
Rb9 -0.00078 -0.00013 -0.00048
Rb10 -0.00087 0.00171 -0.00064
Rb11 -0.00057 -0.00035 -0.00024
Rb12 0.00596 0.02511 -0.00164
Sr1 0.00253 0.00025 -0.00186
Sr2 -0.00321 -0.00310 0.00337
Sr3 0.00119 -0.00105 0.00060
Sr4 0.00111 0.00143 -0.00219
Cd1 0.00342 0.00025 0.00187
Cd2 -0.00193 -0.00253 -0.00356
Cd3 -0.00183 -0.00024 -0.00320
Cd4 0.00019 0.00187 -0.00002

Rb12 moved by 0.00473 0.00002 0.01423
Cl1 -0.00038 0.00013 -0.00031
Cl2 0.00017 0.00033 0.00058
Cl3 -0.00001 -0.00008 -0.00020
Cl4 -0.00033 -0.00018 -0.00156
Cl5 -0.00093 0.00061 -0.00047
Cl6 -0.00054 -0.00052 0.00047
Cl7 -0.00013 0.00151 0.00211
Cl8 -0.00063 0.00036 0.00011
Cl9 0.00036 -0.00030 -0.00049
Cl10 -0.00091 0.00099 0.00050
Cl11 -0.00069 0.00027 -0.00131
Cl12 0.00153 0.00061 0.00120
Cl13 -0.00032 0.00034 0.00098
Cl14 0.00109 -0.00027 -0.00094
Cl15 0.00122 0.00125 0.00307
Cl16 -0.00012 -0.00005 -0.00122
Cl17 0.00126 -0.00138 -0.00086
Cl18 -0.00018 -0.00017 0.00031
Cl19 0.00067 -0.00182 -0.00112
Cl20 0.00030 -0.00053 0.00085
Cl21 0.00054 0.00138 0.00042
Cl22 0.00087 0.00097 -0.00099
Cl23 0.00049 0.00012 -0.00172
Cl24 0.00004 -0.00267 0.00253
Cl25 -0.00105 -0.00044 0.00293
Cl26 0.00115 0.00236 0.00386
Cl27 -0.00003 -0.00046 -0.00099
Cl28 0.00122 -0.00021 0.00147
Cl29 0.00019 0.00038 -0.00121
Cl30 -0.00321 -0.00043 -0.00128
Cl31 0.00021 0.00163 -0.00108
Cl32 -0.00006 -0.00053 -0.00078
Cl33 0.00168 -0.00181 0.00264
Cl34 -0.00020 -0.00029 -0.00136
Cl35 -0.00114 0.00059 -0.00086
Cl36 -0.00001 -0.00114 -0.00008
Ca1 -0.00128 0.00079 0.00223
Ca2 0.00031 -0.00021 0.00106
Ca3 -0.00158 -0.00134 -0.00142
Ca4 0.00246 -0.00321 0.00039
Rb1 -0.00094 -0.00033 -0.00065
Rb2 -0.00040 0.00127 0.00036
Rb3 0.00054 -0.00097 -0.00039
Rb4 0.00014 -0.00027 0.00169
Rb5 0.00135 -0.00011 0.00238
Rb6 0.00126 -0.00142 -0.00338
Rb7 -0.00030 0.00032 -0.00141
Rb8 -0.00068 -0.00016 0.00045
Rb9 -0.00081 0.00049 0.00020
Rb10 -0.00136 0.00108 0.00124
Rb11 -0.00112 -0.00115 0.00162
Rb12 -0.00299 0.00093 -0.01185
Sr1 -0.00182 0.00135 -0.00109
Sr2 -0.00223 -0.00219 -0.00027
Sr3 0.00123 -0.00109 0.00240
Sr4 -0.00162 0.00243 -0.00165
Cd1 0.00277 -0.00346 0.00112
Cd2 0.00212 0.00151 0.00016
Cd3 0.00244 0.00344 -0.00034
Cd4 0.00038 0.00185 0.00200

Rb12 moved by -0.00473 -0.00002 -0.01423
Cl1 -0.00039 0.00017 0.00069
Cl2 0.00010 0.00010 0.00008
Cl3 0.00022 -0.00073 -0.00061
Cl4 -0.00011 -0.00089 0.00135
Cl5 -0.00097 0.00061 0.00063
Cl6 -0.00007 -0.00133 0.00045
Cl7 0.00081 0.00037 -0.00229
Cl8 -0.00031 0.00113 0.00007
Cl9 -0.00005 0.00006 0.00128
Cl10 -0.00058 0.00095 -0.00095
Cl11 -0.00080 0.00027 -0.00012
Cl12 -0.00061 0.00020 0.00000
Cl13 0.00041 -0.00036 0.00000
Cl14 0.00097 -0.00012 0.00034
Cl15 -0.00089 -0.00081 -0.00205
Cl16 0.00033 0.00062 0.00101
Cl17 0.00109 -0.00165 0.00056
Cl18 0.00065 0.00060 -0.00069
Cl19 0.00064 -0.00183 -0.00004
Cl20 0.00048 0.00022 0.00033
Cl21 0.00051 0.00148 -0.00019
Cl22 0.00045 0.00063 0.00068
Cl23 0.00048 0.00011 -0.00062
Cl24 -0.00048 0.00255 -0.00342
Cl25 0.00002 0.00068 -0.00120
Cl26 0.00079 -0.00223 -0.00182
Cl27 0.00019 0.00016 0.00188
Cl28 -0.00078 0.00008 -0.00010
Cl29 0.00034 0.00036 0.00021
Cl30 0.00025 0.00047 0.00077
Cl31 -0.00061 -0.00159 0.00061
Cl32 -0.00006 -0.00067 0.00048
Cl33 -0.00069 0.00039 -0.00231
Cl34 -0.00023 -0.00006 -0.00009
Cl35 -0.00084 0.00004 0.00108
Cl36 -0.00043 0.00206 0.00143
Ca1 -0.00095 0.00079 -0.00035
Ca2 0.00057 -0.00028 -0.00171
Ca3 0.00096 0.00166 0.00086
Ca4 -0.00131 0.00206 -0.00047
Rb1 -0.00076 -0.00024 0.00114
Rb2 -0.00037 0.00089 -0.00081
Rb3 0.00058 -0.00062 -0.00157
Rb4 -0.00023 -0.00028 -0.00010
Rb5 0.00085 -0.00006 0.00059
Rb6 -0.00078 -0.00141 0.00009
Rb7 -0.00035 0.00016 0.00128
Rb8 -0.00070 0.00008 -0.00052
Rb9 -0.00080 0.00020 -0.00079
Rb10 -0.00102 0.00096 -0.00232
Rb11 -0.00064 -0.00101 -0.00219
Rb12 0.00341 -0.00050 0.01092
Sr1 0.00219 -0.00165 0.00016
Sr2 0.00133 0.00036 0.00132
Sr3 0.00109 -0.00108 -0.00079
Sr4 0.00078 -0.00024 0.00065
Cd1 -0.00099 0.00202 -0.00004
Cd2 -0.00146 -0.00425 0.00027
Cd3 -0.00128 -0.00144 -0.00137
Cd4 0.00005 0.00191 -0.00167

Sr1 moved by 0.01500 0.00000 0.00000
Cl1 -0.00011 -0.00027 -0.00009
Cl2 0.00266 0.00120 0.00044
Cl3 0.00045 0.00022 -0.00069
Cl4 -0.00021 -0.00054 -0.00008
Cl5 -0.00074 0.00061 0.00099
Cl6 -0.00088 -0.00092 -0.00001
Cl7 0.00469 0.00098 0.00789
Cl8 0.03011 0.00044 -0.01064
Cl9 0.00439 -0.00019 0.00882
Cl10 -0.00033 0.00026 -0.00038
Cl11 -0.00042 0.00076 -0.00095
Cl12 0.00297 0.00034 0.00064
Cl13 0.00014 -0.00035 0.00047
Cl14 0.00103 -0.00025 -0.00032
Cl15 0.00019 0.00046 0.00057
Cl16 0.00009 0.00022 -0.00023
Cl17 0.00114 -0.00172 -0.00016
Cl18 0.00020 -0.00021 -0.00011
Cl19 0.00037 -0.00189 -0.00056
Cl20 -0.00240 -0.00031 0.00010
Cl21 0.00024 0.00147 0.00015
Cl22 0.00072 0.00079 -0.00052
Cl23 0.00011 0.00011 -0.00150
Cl24 0.00098 -0.00010 0.00060
Cl25 -0.00362 0.00010 0.00012
Cl26 0.03453 -0.00095 -0.00770
Cl27 -0.00258 -0.00020 -0.00031
Cl28 -0.00009 -0.00009 0.00072
Cl29 -0.00001 0.00041 -0.00053
Cl30 -0.00437 0.00002 -0.00072
Cl31 -0.00003 0.00035 -0.00028
Cl32 -0.00001 -0.00018 -0.00010
Cl33 0.00044 -0.00043 0.00030
Cl34 -0.00022 -0.00012 -0.00081
Cl35 -0.00106 -0.00001 0.00006
Cl36 -0.00018 0.00051 0.00068
Ca1 -0.00108 0.00057 0.00093
Ca2 -0.00081 -0.00026 0.00185
Ca3 -0.00009 0.00022 -0.00024
Ca4 0.00069 -0.00035 0.00000
Rb1 0.00021 -0.00274 0.00195
Rb2 -0.00029 0.00105 -0.00002
Rb3 0.00129 -0.00321 -0.00286
Rb4 0.00027 0.00234 -0.00126
Rb5 0.00118 -0.00006 0.00166
Rb6 0.00124 0.00094 0.00004
Rb7 0.00039 0.00307 -0.00224
Rb8 -0.00079 -0.00004 -0.00007
Rb9 0.00023 0.00256 0.00151
Rb10 -0.00015 -0.00118 0.00127
Rb11 -0.00097 -0.00108 -0.00031
Rb12 0.00044 -0.00237 -0.00272
Sr1 -0.09316 -0.00038 -0.00348
Sr2 0.00055 -0.00090 0.00059
Sr3 0.00113 -0.00087 0.00084
Sr4 -0.00044 0.00085 -0.00060
Cd1 -0.00068 -0.00068 0.00327
Cd2 0.00036 -0.00109 0.00014
Cd3 0.02122 0.00130 0.00345
Cd4 0.00106 0.00188 0.00043

Sr1 moved by -0.01500 0.00000 0.00000
Cl1 -0.00067 0.00058 0.00048
Cl2 -0.00241 -0.00103 0.00022
Cl3 -0.00023 -0.00103 -0.00011
Cl4 -0.00023 -0.00053 -0.00014
Cl5 -0.00117 0.00062 -0.00084
Cl6 0.00025 -0.00093 0.00093
Cl7 -0.00389 0.00090 -0.00805
Cl8 -0.03365 0.00108 0.01163
Cl9 -0.00421 -0.00004 -0.00812
Cl10 -0.00103 0.00166 0.00005
Cl11 -0.00107 -0.00023 -0.00047
Cl12 -0.00203 0.00072 0.00052
Cl13 -0.00004 0.00033 0.00050
Cl14 0.00102 -0.00015 -0.00028
Cl15 0.00014 -0.00003 0.00044
Cl16 0.00011 0.00035 0.00002
Cl17 0.00121 -0.00132 -0.00014
Cl18 0.00026 0.00063 -0.00026
Cl19 0.00094 -0.00176 -0.00060
Cl20 0.00318 -0.00002 0.00107
Cl21 0.00081 0.00139 0.00008
Cl22 0.00059 0.00080 0.00022
Cl23 0.00087 0.00012 -0.00085
Cl24 -0.00140 -0.00016 -0.00141
Cl25 0.00261 0.00014 0.00162
Cl26 -0.02989 0.00087 0.00908
Cl27 0.00272 -0.00010 0.00118
Cl28 0.00050 -0.00005 0.00068
Cl29 0.00055 0.00033 -0.00048
Cl30 0.00140 0.00004 0.00017
Cl31 -0.00038 -0.00033 -0.00018
Cl32 -0.00010 -0.00102 -0.00020
Cl33 0.00054 -0.00096 0.00003
Cl34 -0.00021 -0.00023 -0.00064
Cl35 -0.00092 0.00064 0.00016
Cl36 -0.00024 0.00040 0.00067
Ca1 -0.00114 0.00101 0.00094
Ca2 0.00170 -0.00024 -0.00253
Ca3 -0.00052 0.00015 -0.00029
Ca4 0.00045 -0.00083 -0.00007
Rb1 -0.00189 0.00219 -0.00148
Rb2 -0.00047 0.00111 -0.00043
Rb3 -0.00016 0.00164 0.00091
Rb4 -0.00036 -0.00291 0.00286
Rb5 0.00103 -0.00011 0.00131
Rb6 -0.00074 -0.00379 -0.00335
Rb7 -0.00105 -0.00256 0.00209
Rb8 -0.00059 -0.00004 0.00000
Rb9 -0.00185 -0.00186 -0.00208
Rb10 -0.00223 0.00320 -0.00235
Rb11 -0.00079 -0.00108 -0.00024
Rb12 -0.00013 0.00310 0.00168
Sr1 0.09344 0.00014 0.00236
Sr2 -0.00144 -0.00092 0.00043
Sr3 0.00119 -0.00130 0.00076
Sr4 -0.00040 0.00134 -0.00042
Cd1 0.00244 -0.00079 -0.00215
Cd2 0.00032 -0.00162 0.00027
Cd3 -0.02007 0.00067 -0.00514
Cd4 -0.00063 0.00187 -0.00009

Sr1 moved by 0.00647 0.01353 0.00000
Cl1 -0.00026 0.00019 -0.00026
Cl2 0.00226 0.03742 0.00001
Cl3 0.00029 0.00024 -0.00015
Cl4 -0.00022 -0.00043 -0.00009
Cl5 -0.00088 0.00096 0.00048
Cl6 -0.00057 -0.00079 0.00025
Cl7 0.00237 0.00325 0.00410
Cl8 0.01294 0.00277 -0.00462
Cl9 0.00185 0.00215 0.00340
Cl10 -0.00059 0.00093 -0.00063
Cl11 -0.00054 0.00067 -0.00043
Cl12 0.00161 0.03186 -0.00006
Cl13 -0.00345 -0.00296 0.00046
Cl14 0.00080 -0.00036 -0.00031
Cl15 0.00049 -0.00121 -0.00105
Cl16 0.00011 0.00015 -0.00029
Cl17 0.00080 -0.00314 0.00121
Cl18 -0.00021 -0.00043 -0.00016
Cl19 0.00053 -0.00197 -0.00065
Cl20 -0.00085 -0.00084 0.00034
Cl21 0.00038 0.00121 0.00024
Cl22 0.00069 0.00091 -0.00030
Cl23 0.00034 0.00024 -0.00131
Cl24 0.00032 0.00033 0.00002
Cl25 -0.00182 0.00055 0.00053
Cl26 0.01431 0.00169 -0.00246
Cl27 -0.00105 0.00019 0.00013
Cl28 0.00005 -0.00026 0.00063
Cl29 0.00018 0.00028 -0.00042
Cl30 -0.00273 -0.00069 -0.00051
Cl31 0.00330 -0.00249 -0.00027
Cl32 0.00031 -0.00080 -0.00010
Cl33 0.00094 -0.00236 0.00172
Cl34 -0.00022 -0.00026 -0.00054
Cl35 -0.00144 -0.00142 -0.00141
Cl36 0.00011 0.00031 0.00064
Ca1 -0.00127 0.00109 0.00019
Ca2 -0.00009 -0.00078 0.00052
Ca3 -0.00013 0.00981 -0.00019
Ca4 0.00046 0.00927 0.00034
Rb1 -0.00318 -0.00054 -0.00136
Rb2 -0.00034 0.00106 -0.00014
Rb3 -0.00103 -0.00143 -0.00031
Rb4 0.00251 0.00145 -0.00220
Rb5 0.00113 -0.00007 0.00156
Rb6 0.00307 0.00046 0.00139
Rb7 0.00260 0.00213 -0.00317
Rb8 -0.00074 -0.00005 -0.00006
Rb9 0.00213 0.00184 0.00283
Rb10 -0.00299 0.00063 -0.00186
Rb11 -0.00092 -0.00108 -0.00028
Rb12 -0.00230 0.00004 0.00082
Sr1 -0.04028 -0.09026 -0.00090
Sr2 -0.00002 -0.00117 0.00053
Sr3 0.00092 -0.00058 0.00159
Sr4 -0.00022 0.00145 -0.00145
Cd1 0.00019 -0.00118 0.00182
Cd2 0.00058 -0.00085 0.00102
Cd3 0.00914 0.00126 0.00088
Cd4 0.00059 0.00171 0.00030

Sr1 moved by -0.00647 -0.01353 0.00000
Cl1 -0.00051 0.00012 0.00065
Cl2 -0.00205 -0.03441 0.00063
Cl3 -0.00007 -0.00103 -0.00065
Cl4 -0.00023 -0.00064 -0.00013
Cl5 -0.00102 0.00027 -0.00031
Cl6 -0.00006 -0.00105 0.00067
Cl7 -0.00160 -0.00132 -0.00408
Cl8 -0.01416 -0.00114 0.00488
Cl9 -0.00163 -0.00241 -0.00286
Cl10 -0.00077 0.00099 0.00031
Cl11 -0.00095 -0.00014 -0.00100
Cl12 -0.00054 -0.03341 0.00128
Cl13 0.00354 0.00294 0.00052
Cl14 0.00125 -0.00004 -0.00030
Cl15 -0.00017 0.00165 0.00207
Cl16 0.00009 0.00041 0.00008
Cl17 0.00154 0.00011 -0.00153
Cl18 0.00067 0.00086 -0.00021
Cl19 0.00078 -0.00167 -0.00051
Cl20 0.00162 0.00056 0.00084
Cl21 0.00067 0.00165 -0.00001
Cl22 0.00063 0.00068 -0.00001
Cl23 0.00063 -0.00001 -0.00103
Cl24 -0.00075 -0.00059 -0.00084
Cl25 0.00079 -0.00031 0.00118
Cl26 -0.01212 -0.00183 0.00435
Cl27 0.00121 -0.00048 0.00077
Cl28 0.00035 0.00011 0.00077
Cl29 0.00036 0.00046 -0.00059
Cl30 -0.00023 0.00070 -0.00004
Cl31 -0.00371 0.00251 -0.00020
Cl32 -0.00042 -0.00040 -0.00020
Cl33 0.00004 0.00094 -0.00137
Cl34 -0.00021 -0.00009 -0.00091
Cl35 -0.00054 0.00203 0.00161
Cl36 -0.00054 0.00060 0.00071
Ca1 -0.00095 0.00049 0.00169
Ca2 0.00097 0.00029 -0.00121
Ca3 -0.00047 -0.00955 -0.00034
Ca4 0.00067 -0.01033 -0.00040
Rb1 0.00148 -0.00006 0.00185
Rb2 -0.00042 0.00109 -0.00031
Rb3 0.00215 -0.00018 -0.00165
Rb4 -0.00263 -0.00199 0.00382
Rb5 0.00107 -0.00010 0.00141
Rb6 -0.00262 -0.00329 -0.00472
Rb7 -0.00322 -0.00165 0.00301
Rb8 -0.00065 -0.00003 -0.00001
Rb9 -0.00371 -0.00115 -0.00338
Rb10 0.00062 0.00144 0.00076
Rb11 -0.00084 -0.00107 -0.00027
Rb12 0.00263 0.00073 -0.00185
Sr1 0.04059 0.08974 -0.00004
Sr2 -0.00087 -0.00065 0.00051
Sr3 0.00139 -0.00159 0.00002
Sr4 -0.00062 0.00074 0.00042
Cd1 0.00158 -0.00029 -0.00069
Cd2 0.00010 -0.00186 -0.00062
Cd3 -0.00799 0.00072 -0.00258
Cd4 -0.00016 0.00204 0.00002

Sr1 moved by 0.00473 0.00002 0.01423
Cl1 -0.00010 -0.00185 -0.00164
Cl2 0.00107 0.00049 0.00355
Cl3 0.00045 0.00196 -0.00224
Cl4 -0.00020 -0.00049 -0.00309
Cl5 0.00156 0.00054 -0.00102
Cl6 -0.00218 -0.00091 -0.00185
Cl7 0.01160 0.00127 0.03531
Cl8 0.00159 0.00071 0.00200
Cl9 0.01222 -0.00061 0.04195
Cl10 -0.00030 -0.00178 -0.00176
Cl11 -0.00043 0.00248 -0.00247
Cl12 0.00134 -0.00021 0.00390
Cl13 0.00014 -0.00020 0.00140
Cl14 0.00110 -0.00018 -0.00093
Cl15 -0.00002 0.00024 0.00158
Cl16 0.00002 -0.00001 -0.00190
Cl17 0.00093 -0.00162 0.00060
Cl18 0.00024 -0.00005 -0.00047
Cl19 0.00055 -0.00213 -0.00124
Cl20 -0.00001 -0.00033 0.00176
Cl21 0.00042 0.00185 -0.00040
Cl22 0.00093 0.00075 -0.00331
Cl23 -0.00148 0.00008 -0.00316
Cl24 0.00265 -0.00008 -0.00152
Cl25 -0.00227 0.00013 0.00255
Cl26 0.00597 -0.00010 0.00269
Cl27 -0.00129 -0.00017 0.00138
Cl28 0.00007 -0.00030 0.00013
Cl29 0.00015 0.00067 -0.00120
Cl30 -0.00194 0.00018 0.00086
Cl31 -0.00016 0.00024 0.00063
Cl32 -0.00006 -0.00036 -0.00051
Cl33 0.00072 -0.00053 0.00113
Cl34 -0.00025 0.00009 -0.00228
Cl35 -0.00076 0.00009 0.00085
Cl36 -0.00012 0.00042 0.00016
Ca1 -0.00114 -0.00021 0.00199
Ca2 -0.00199 -0.00025 0.01088
Ca3 -0.00030 0.00009 -0.00210
Ca4 0.00069 -0.00068 -0.00183
Rb1 0.00171 -0.00390 0.00036
Rb2 -0.00002 0.00101 0.00152
Rb3 -0.00068 0.00014 -0.00155
Rb4 -0.00185 -0.00175 0.00039
Rb5 0.00145 -0.00005 0.00309
Rb6 0.00269 0.00225 -0.00153
Rb7 -0.00187 -0.00097 -0.00094
Rb8 -0.00110 -0.00001 0.00134
Rb9 0.00189 0.00411 0.00019
Rb10 0.00144 -0.00247 -0.00025
Rb11 -0.00128 -0.00107 0.00116
Rb12 -0.00163 0.00188 -0.00119
Sr1 -0.03207 0.00057 -0.09911
Sr2 -0.00006 -0.00094 0.00227
Sr3 0.00115 -0.00023 0.00202
Sr4 -0.00042 0.00008 0.00039
Cd1 -0.00162 -0.00048 0.01206
Cd2 0.00029 -0.00018 0.00101
Cd3 0.00212 0.00098 -0.00394
Cd4 0.00044 0.00188 0.00231

Sr1 moved by -0.00473 -0.00002 -0.01423
Cl1 -0.00067 0.00214 0.00201
Cl2 -0.00081 -0.00033 -0.00290
Cl3 -0.00024 -0.00278 0.00145
Cl4 -0.00025 -0.00058 0.00288
Cl5 -0.00344 0.00068 0.00118
Cl6 0.00155 -0.00094 0.00276
Cl7 -0.01161 0.00055 -0.03847
Cl8 -0.00230 0.00079 -0.00189
Cl9 -0.01121 0.00033 -0.03808
Cl10 -0.00106 0.00373 0.00144
Cl11 -0.00105 -0.00192 0.00103
Cl12 -0.00040 0.00128 -0.00275
Cl13 -0.00004 0.00018 -0.00042
Cl14 0.00095 -0.00022 0.00033
Cl15 0.00035 0.00018 -0.00059
Cl16 0.00019 0.00058 0.00168
Cl17 0.00142 -0.00142 -0.00089
Cl18 0.00022 0.00048 0.00009
Cl19 0.00076 -0.00152 0.00009
Cl20 0.00079 0.00004 -0.00058
Cl21 0.00064 0.00101 0.00062
Cl22 0.00039 0.00084 0.00299
Cl23 0.00244 0.00015 0.00082
Cl24 -0.00311 -0.00018 0.00071
Cl25 0.00126 0.00011 -0.00086
Cl26 -0.00423 0.00009 -0.00074
Cl27 0.00143 -0.00013 -0.00046
Cl28 0.00034 0.00017 0.00127
Cl29 0.00039 0.00007 0.00020
Cl30 -0.00103 -0.00016 -0.00141
Cl31 -0.00025 -0.00021 -0.00109
Cl32 -0.00005 -0.00084 0.00022
Cl33 0.00026 -0.00087 -0.00081
Cl34 -0.00018 -0.00044 0.00083
Cl35 -0.00122 0.00053 -0.00062
Cl36 -0.00031 0.00049 0.00119
Ca1 -0.00108 0.00177 -0.00013
Ca2 0.00286 -0.00025 -0.01145
Ca3 -0.00031 0.00026 0.00157
Ca4 0.00044 -0.00047 0.00176
Rb1 -0.00343 0.00337 0.00014
Rb2 -0.00075 0.00115 -0.00197
Rb3 0.00180 -0.00174 -0.00044
Rb4 0.00174 0.00121 0.00118
Rb5 0.00075 -0.00013 -0.00012
Rb6 -0.00223 -0.00512 -0.00175
Rb7 0.00122 0.00145 0.00084
Rb8 -0.00028 -0.00006 -0.00141
Rb9 -0.00347 -0.00338 -0.00078
Rb10 -0.00379 0.00448 -0.00086
Rb11 -0.00047 -0.00109 -0.00172
Rb12 0.00196 -0.00113 0.00020
Sr1 0.03243 -0.00075 0.09814
Sr2 -0.00083 -0.00088 -0.00122
Sr3 0.00116 -0.00193 -0.00043
Sr4 -0.00042 0.00212 -0.00141
Cd1 0.00340 -0.00099 -0.01103
Cd2 0.00039 -0.00254 -0.00058
Cd3 -0.00096 0.00099 0.00223
Cd4 -0.00001 0.00187 -0.00200

Sr2 moved by 0.01500 0.00000 0.00000
Cl1 -0.00001 0.00062 -0.00004
Cl2 -0.00016 0.00019 0.00037
Cl3 -0.00297 -0.00042 -0.00092
Cl4 -0.00282 -0.00055 -0.00086
Cl5 -0.00132 0.00061 -0.00024
Cl6 0.03342 -0.00218 -0.01133
Cl7 -0.00272 0.00095 -0.00086
Cl8 -0.00103 0.00075 -0.00036
Cl9 0.00022 -0.00011 0.00003
Cl10 -0.00331 0.00084 -0.00059
Cl11 -0.00047 -0.00018 -0.00097
Cl12 0.00020 0.00044 0.00060
Cl13 0.00002 0.00039 0.00056
Cl14 0.00104 -0.00060 -0.00025
Cl15 0.00012 -0.00005 0.00061
Cl16 0.00004 0.00055 -0.00013
Cl17 0.00117 -0.00158 -0.00024
Cl18 0.00039 0.00054 -0.00024
Cl19 0.00037 -0.00177 -0.00057
Cl20 0.00077 -0.00080 0.00038
Cl21 0.00261 0.00114 0.00017
Cl22 0.00503 0.00118 0.00806
Cl23 0.00071 0.00012 -0.00026
Cl24 0.03068 0.00013 -0.00853
Cl25 0.00357 -0.00007 0.00846
Cl26 0.00218 0.00000 0.00196
Cl27 0.00009 -0.00015 0.00048
Cl28 0.00246 0.00059 0.00078
Cl29 0.00000 0.00031 -0.00051
Cl30 -0.00118 0.00061 -0.00053
Cl31 -0.00020 -0.00006 -0.00023
Cl32 -0.00005 -0.00054 -0.00016
Cl33 0.00054 -0.00098 0.00023
Cl34 -0.00020 0.00008 -0.00075
Cl35 -0.00100 0.00037 0.00003
Cl36 -0.00006 0.00017 0.00061
Ca1 -0.00108 0.00099 0.00095
Ca2 -0.00080 -0.00027 0.00186
Ca3 -0.00033 0.00038 -0.00035
Ca4 0.00058 -0.00079 -0.00010
Rb1 0.00013 0.00199 0.00194
Rb2 0.00014 0.00373 -0.00245
Rb3 0.00063 -0.00076 -0.00079
Rb4 0.00003 -0.00030 0.00097
Rb5 0.00139 -0.00265 -0.00047
Rb6 0.00117 -0.00371 -0.00001
Rb7 0.00001 -0.00259 -0.00250
Rb8 0.00042 -0.00224 0.00187
Rb9 -0.00089 0.00035 -0.00033
Rb10 -0.00128 0.00102 -0.00060
Rb11 0.00013 0.00105 0.00139
Rb12 0.00070 0.00319 -0.00256
Sr1 0.00118 -0.00015 -0.00037
Sr2 -0.09319 -0.00058 -0.00078
Sr3 0.00114 -0.00130 0.00080
Sr4 -0.00022 0.00121 -0.00048
Cd1 0.02142 -0.00054 0.00483
Cd2 0.00047 -0.00136 0.00026
Cd3 -0.00095 0.00098 0.00177
Cd4 0.00106 0.00188 0.00042

Sr2 moved by -0.01500 0.00000 0.00000
Cl1 -0.00076 -0.00031 0.00042
Cl2 0.00044 0.00023 0.00028
Cl3 0.00318 -0.00042 0.00012
Cl4 0.00239 -0.00051 0.00066
Cl5 -0.00059 0.00061 0.00040
Cl6 -0.03144 0.00022 0.01143
Cl7 0.00339 0.00093 0.00067
Cl8 0.00010 0.00075 0.00055
Cl9 0.00009 -0.00012 0.00075
Cl10 0.00195 0.00112 0.00027
Cl11 -0.00101 0.00071 -0.00046
Cl12 0.00074 0.00037 0.00056
Cl13 0.00007 -0.00041 0.00041
Cl14 0.00102 0.00021 -0.00035
Cl15 0.00021 0.00048 0.00041
Cl16 0.00017 0.00002 -0.00009
Cl17 0.00117 -0.00146 -0.00006
Cl18 0.00007 -0.00011 -0.00014
Cl19 0.00095 -0.00188 -0.00059
Cl20 0.00001 0.00050 0.00079
Cl21 -0.00156 0.00146 0.00006
Cl22 -0.00360 0.00042 -0.00830
Cl23 0.00027 0.00011 -0.00208
Cl24 -0.03383 -0.00045 0.00828
Cl25 -0.00472 0.00030 -0.00676
Cl26 -0.00027 -0.00001 -0.00003
Cl27 0.00006 -0.00015 0.00041
Cl28 -0.00205 -0.00043 0.00062
Cl29 0.00054 0.00043 -0.00049
Cl30 -0.00180 -0.00059 -0.00001
Cl31 -0.00020 0.00008 -0.00024
Cl32 -0.00007 -0.00066 -0.00013
Cl33 0.00045 -0.00043 0.00011
Cl34 -0.00024 -0.00044 -0.00070
Cl35 -0.00099 0.00025 0.00019
Cl36 -0.00037 0.00075 0.00074
Ca1 -0.00114 0.00059 0.00093
Ca2 0.00166 -0.00023 -0.00248
Ca3 -0.00028 -0.00007 -0.00018
Ca4 0.00055 -0.00032 0.00004
Rb1 -0.00185 -0.00254 -0.00143
Rb2 -0.00092 -0.00155 0.00198
Rb3 0.00050 -0.00083 -0.00118
Rb4 -0.00013 -0.00025 0.00062
Rb5 0.00081 0.00245 0.00342
Rb6 -0.00071 0.00086 -0.00326
Rb7 -0.00065 0.00310 0.00239
Rb8 -0.00178 0.00218 -0.00196
Rb9 -0.00072 0.00034 -0.00026
Rb10 -0.00110 0.00102 -0.00051
Rb11 -0.00187 -0.00323 -0.00196
Rb12 -0.00036 -0.00246 0.00156
Sr1 -0.00081 -0.00014 -0.00053
Sr2 0.09239 -0.00110 0.00205
Sr3 0.00117 -0.00087 0.00080
Sr4 -0.00062 0.00104 -0.00055
Cd1 -0.01964 -0.00094 -0.00376
Cd2 0.00021 -0.00142 0.00015
Cd3 0.00213 0.00099 -0.00351
Cd4 -0.00062 0.00187 -0.00011

Sr2 moved by 0.00647 0.01353 0.00000
Cl1 -0.00019 0.00072 0.00046
Cl2 0.00005 0.00005 0.00023
Cl3 -0.00126 -0.00092 -0.00063
Cl4 -0.00134 -0.00019 -0.00053
Cl5 -0.00117 0.00074 -0.00012
Cl6 0.01241 0.00062 -0.00400
Cl7 -0.00096 0.00137 -0.00030
Cl8 -0.00071 0.00087 -0.00010
Cl9 0.00019 0.00000 0.00017
Cl10 -0.00183 0.00047 -0.00034
Cl11 -0.00068 0.00014 -0.00118
Cl12 0.00038 0.00017 0.00065
Cl13 0.00043 -0.00032 0.00048
Cl14 0.00068 -0.00078 -0.00026
Cl15 -0.00024 -0.00162 -0.00122
Cl16 0.00050 -0.00130 0.00163
Cl17 0.00118 -0.00165 -0.00042
Cl18 0.00405 -0.00228 -0.00038
Cl19 0.00051 -0.00186 -0.00048
Cl20 0.00050 -0.00002 0.00007
Cl21 0.00130 0.03766 -0.00004
Cl22 0.00304 0.00347 0.00517
Cl23 0.00065 0.00048 -0.00084
Cl24 0.01435 0.00226 -0.00410
Cl25 0.00096 0.00233 0.00307
Cl26 0.00148 0.00045 0.00143
Cl27 0.00009 -0.00004 0.00041
Cl28 0.00173 0.03714 0.00106
Cl29 0.00013 0.00017 -0.00060
Cl30 -0.00130 0.00052 -0.00006
Cl31 -0.00049 -0.00019 -0.00027
Cl32 0.00019 -0.00071 -0.00016
Cl33 0.00016 -0.00239 0.00158
Cl34 0.00018 -0.00145 -0.00199
Cl35 -0.00099 0.00023 0.00028
Cl36 -0.00398 -0.00231 0.00094
Ca1 -0.00089 0.00127 0.00163
Ca2 -0.00019 -0.00078 0.00103
Ca3 -0.00054 0.00067 0.00069
Ca4 0.00033 -0.00024 -0.00086
Rb1 0.00211 0.00138 0.00329
Rb2 0.00206 0.00255 -0.00322
Rb3 0.00059 -0.00081 -0.00085
Rb4 -0.00001 -0.00025 0.00089
Rb5 -0.00109 -0.00049 0.00258
Rb6 -0.00177 -0.00145 -0.00318
Rb7 -0.00274 -0.00029 0.00145
Rb8 -0.00256 -0.00064 -0.00144
Rb9 -0.00084 0.00032 -0.00029
Rb10 -0.00123 0.00104 -0.00056
Rb11 0.00183 0.00058 0.00247
Rb12 0.00309 0.00249 -0.00350
Sr1 0.00062 -0.00041 -0.00046
Sr2 -0.04010 -0.09694 -0.00183
Sr3 0.00136 -0.00074 -0.00008
Sr4 -0.00043 0.01054 -0.00033
Cd1 0.00950 -0.00049 0.00229
Cd2 0.00037 0.00868 0.00013
Cd3 -0.00007 0.00052 0.00018
Cd4 0.00058 0.00170 0.00036

Sr2 moved by -0.00647 -0.01353 0.00000
Cl1 -0.00057 -0.00040 -0.00008
Cl2 0.00022 0.00038 0.00042
Cl3 0.00147 0.00013 -0.00017
Cl4 0.00089 -0.00088 0.00030
Cl5 -0.00073 0.00048 0.00028
Cl6 -0.01283 -0.00259 0.00487
Cl7 0.00164 0.00051 0.00014
Cl8 -0.00023 0.00062 0.00029
Cl9 0.00012 -0.00024 0.00060
Cl10 0.00048 0.00143 0.00002
Cl11 -0.00081 0.00038 -0.00025
Cl12 0.00056 0.00063 0.00051
Cl13 -0.00034 0.00029 0.00050
Cl14 0.00137 0.00038 -0.00034
Cl15 0.00057 0.00204 0.00223
Cl16 -0.00029 0.00186 -0.00184
Cl17 0.00117 -0.00138 0.00012
Cl18 -0.00360 0.00270 0.00000
Cl19 0.00080 -0.00178 -0.00067
Cl20 0.00028 -0.00027 0.00110
Cl21 -0.00040 -0.03227 0.00026
Cl22 -0.00164 -0.00181 -0.00528
Cl23 0.00032 -0.00026 -0.00151
Cl24 -0.01514 -0.00240 0.00335
Cl25 -0.00207 -0.00211 -0.00156
Cl26 0.00044 -0.00047 0.00052
Cl27 0.00007 -0.00026 0.00047
Cl28 -0.00120 -0.03994 0.00030
Cl29 0.00041 0.00056 -0.00041
Cl30 -0.00167 -0.00050 -0.00049
Cl31 0.00009 0.00021 -0.00020
Cl32 -0.00030 -0.00049 -0.00013
Cl33 0.00083 0.00099 -0.00126
Cl34 -0.00061 0.00111 0.00055
Cl35 -0.00099 0.00039 -0.00007
Cl36 0.00356 0.00322 0.00041
Ca1 -0.00133 0.00031 0.00024
Ca2 0.00105 0.00029 -0.00165
Ca3 -0.00007 -0.00036 -0.00121
Ca4 0.00081 -0.00088 0.00081
Rb1 -0.00379 -0.00195 -0.00276
Rb2 -0.00280 -0.00039 0.00274
Rb3 0.00053 -0.00078 -0.00111
Rb4 -0.00009 -0.00029 0.00070
Rb5 0.00329 0.00034 0.00038
Rb6 0.00225 -0.00136 -0.00010
Rb7 0.00208 0.00075 -0.00158
Rb8 0.00118 0.00054 0.00137
Rb9 -0.00077 0.00037 -0.00030
Rb10 -0.00115 0.00100 -0.00054
Rb11 -0.00361 -0.00274 -0.00306
Rb12 -0.00279 -0.00174 0.00252
Sr1 -0.00025 0.00012 -0.00047
Sr2 0.03939 0.09520 0.00293
Sr3 0.00095 -0.00143 0.00168
Sr4 -0.00040 -0.00842 -0.00069
Cd1 -0.00772 -0.00097 -0.00121
Cd2 0.00030 -0.01138 0.00028
Cd3 0.00124 0.00145 -0.00192
Cd4 -0.00014 0.00205 -0.00003

Sr2 moved by 0.00473 0.00002 0.01423
Cl1 0.00001 0.00228 -0.00158
Cl2 0.00001 -0.00008 -0.00020
Cl3 -0.00033 -0.00025 0.00074
Cl4 -0.00156 -0.00057 0.00076
Cl5 -0.00291 0.00067 -0.00189
Cl6 0.00152 -0.00097 0.00243
Cl7 -0.00144 0.00102 0.00161
Cl8 -0.00239 0.00074 -0.00222
Cl9 0.00043 -0.00011 -0.00276
Cl10 -0.00109 0.00076 0.00095
Cl11 -0.00047 -0.00175 -0.00246
Cl12 0.00034 0.00070 0.00004
Cl13 0.00004 0.00014 0.00019
Cl14 0.00103 -0.00039 -0.00067
Cl15 0.00035 -0.00001 0.00166
Cl16 0.00031 0.00043 0.00087
Cl17 0.00118 -0.00180 -0.00176
Cl18 0.00026 0.00038 0.00070
Cl19 0.00057 -0.00153 -0.00128
Cl20 0.00075 -0.00268 -0.00114
Cl21 0.00124 0.00096 0.00297
Cl22 0.01167 0.00246 0.03711
Cl23 0.00295 0.00015 -0.00227
Cl24 0.00501 -0.00001 0.00132
Cl25 0.01096 -0.00062 0.03832
Cl26 0.00394 0.00004 -0.00013
Cl27 0.00012 -0.00018 -0.00256
Cl28 0.00104 0.00089 0.00365
Cl29 0.00016 0.00009 -0.00118
Cl30 -0.00113 0.00241 -0.00198
Cl31 -0.00020 -0.00005 -0.00073
Cl32 -0.00005 -0.00059 -0.00076
Cl33 0.00030 -0.00077 0.00107
Cl34 -0.00043 -0.00012 -0.00013
Cl35 -0.00103 0.00059 -0.00144
Cl36 -0.00027 0.00023 0.00151
Ca1 -0.00118 0.00167 0.00208
Ca2 -0.00195 -0.00021 0.01069
Ca3 -0.00019 0.00124 0.00053
Ca4 0.00052 -0.00155 0.00081
Rb1 0.00169 0.00336 0.00055
Rb2 -0.00205 -0.00026 -0.00064
Rb3 0.00088 -0.00069 0.00074
Rb4 0.00033 -0.00033 0.00240
Rb5 -0.00053 0.00126 0.00109
Rb6 0.00262 -0.00494 -0.00164
Rb7 -0.00224 0.00191 -0.00074
Rb8 0.00208 -0.00368 0.00058
Rb9 -0.00121 0.00034 0.00108
Rb10 -0.00161 0.00099 0.00090
Rb11 0.00159 0.00232 -0.00011
Rb12 -0.00142 -0.00092 -0.00138
Sr1 0.00058 -0.00018 0.00128
Sr2 -0.03109 -0.00275 -0.09535
Sr3 0.00126 -0.00204 0.00186
Sr4 -0.00039 0.00119 -0.00240
Cd1 0.00237 -0.00071 -0.00255
Cd2 0.00057 -0.00120 -0.00154
Cd3 -0.00193 0.00095 0.01068
Cd4 0.00042 0.00184 0.00232

Sr2 moved by -0.00473 -0.00002 -0.01423
Cl1 -0.00078 -0.00199 0.00197
Cl2 0.00026 0.00051 0.00086
Cl3 0.00054 -0.00055 -0.00155
Cl4 0.00114 -0.00049 -0.00101
Cl5 0.00102 0.00056 0.00205
Cl6 -0.00237 -0.00087 -0.00144
Cl7 0.00210 0.00087 -0.00175
Cl8 0.00146 0.00076 0.00240
Cl9 -0.00013 -0.00013 0.00354
Cl10 -0.00027 0.00116 -0.00127
Cl11 -0.00102 0.00231 0.00104
Cl12 0.00059 0.00011 0.00113
Cl13 0.00006 -0.00016 0.00080
Cl14 0.00102 0.00000 0.00006
Cl15 -0.00002 0.00044 -0.00062
Cl16 -0.00011 0.00013 -0.00110
Cl17 0.00117 -0.00124 0.00145
Cl18 0.00020 0.00005 -0.00107
Cl19 0.00074 -0.00212 0.00012
Cl20 0.00004 0.00237 0.00230
Cl21 -0.00019 0.00164 -0.00274
Cl22 -0.01104 -0.00102 -0.04044
Cl23 -0.00200 0.00007 -0.00008
Cl24 -0.00525 -0.00025 -0.00214
Cl25 -0.01133 0.00079 -0.03367
Cl26 -0.00199 -0.00006 0.00207
Cl27 0.00004 -0.00012 0.00344
Cl28 -0.00062 -0.00072 -0.00223
Cl29 0.00038 0.00065 0.00017
Cl30 -0.00184 -0.00237 0.00143
Cl31 -0.00021 0.00007 0.00027
Cl32 -0.00007 -0.00060 0.00046
Cl33 0.00069 -0.00064 -0.00072
Cl34 0.00000 -0.00024 -0.00134
Cl35 -0.00096 0.00003 0.00165
Cl36 -0.00015 0.00069 -0.00016
Ca1 -0.00104 -0.00010 -0.00019
Ca2 0.00283 -0.00029 -0.01142
Ca3 -0.00041 -0.00092 -0.00107
Ca4 0.00061 0.00042 -0.00088
Rb1 -0.00336 -0.00389 -0.00007
Rb2 0.00129 0.00242 0.00022
Rb3 0.00025 -0.00090 -0.00270
Rb4 -0.00042 -0.00021 -0.00082
Rb5 0.00275 -0.00143 0.00191
Rb6 -0.00212 0.00208 -0.00166
Rb7 0.00158 -0.00143 0.00059
Rb8 -0.00349 0.00364 -0.00065
Rb9 -0.00040 0.00035 -0.00167
Rb10 -0.00077 0.00105 -0.00200
Rb11 -0.00337 -0.00451 -0.00043
Rb12 0.00174 0.00167 0.00034
Sr1 -0.00020 -0.00011 -0.00221
Sr2 0.03022 0.00110 0.09641
Sr3 0.00105 -0.00012 -0.00025
Sr4 -0.00045 0.00103 0.00138
Cd1 -0.00059 -0.00076 0.00363
Cd2 0.00011 -0.00156 0.00195
Cd3 0.00309 0.00101 -0.01233
Cd4 0.00001 0.00191 -0.00198

Sr3 moved by 0.01500 0.00000 0.00000
Cl1 0.00253 -0.00037 0.00022
Cl2 0.00045 0.00065 0.00061
Cl3 -0.00020 -0.00043 -0.00046
Cl4 -0.00018 -0.00075 -0.00011
Cl5 -0.00070 0.00031 0.00014
Cl6 -0.00035 -0.00047 0.00039
Cl7 0.00033 0.00101 -0.00001
Cl8 -0.00045 0.00033 0.00002
Cl9 0.00008 0.00018 0.00044
Cl10 -0.00029 0.00167 0.00002
Cl11 -0.00352 0.00023 -0.00022
Cl12 0.00017 0.00044 0.00057
Cl13 -0.00035 0.00000 0.00084
Cl14 0.03957 0.00023 0.01267
Cl15 0.00019 0.00023 0.00037
Cl16 0.00478 0.00031 -0.00777
Cl17 -0.00150 -0.00147 0.00059
Cl18 -0.00036 0.00020 0.00028
Cl19 -0.00180 -0.00170 -0.00010
Cl20 0.00009 -0.00016 0.00053
Cl21 0.00089 0.00082 0.00037
Cl22 0.00059 0.00053 -0.00024
Cl23 0.00066 0.00042 -0.00114
Cl24 -0.00018 -0.00019 -0.00043
Cl25 -0.00052 0.00005 0.00092
Cl26 0.00099 0.00005 0.00097
Cl27 0.00005 0.00004 0.00049
Cl28 -0.00010 -0.00006 0.00066
Cl29 0.00289 0.00037 -0.00045
Cl30 -0.00111 -0.00052 -0.00007
Cl31 0.00021 0.00001 -0.00145
Cl32 0.03519 -0.00041 0.01348
Cl33 0.00059 -0.00070 0.00045
Cl34 -0.00320 -0.00019 0.00016
Cl35 0.00452 0.00021 -0.00984
Cl36 0.00106 0.00043 -0.00055
Ca1 0.01885 0.00064 -0.00375
Ca2 0.00058 -0.00036 -0.00042
Ca3 0.00076 0.00015 -0.00032
Ca4 -0.00110 -0.00051 -0.00229
Rb1 -0.00095 -0.00027 0.00034
Rb2 0.00022 -0.00191 0.00192
Rb3 0.00134 0.00185 0.00086
Rb4 0.00091 0.00202 -0.00099
Rb5 0.00206 -0.00256 -0.00034
Rb6 0.00031 -0.00143 -0.00179
Rb7 -0.00024 0.00026 -0.00024
Rb8 0.00024 0.00227 -0.00166
Rb9 0.00016 -0.00187 -0.00195
Rb10 -0.00097 -0.00182 0.00152
Rb11 -0.00065 0.00190 0.00198
Rb12 0.00008 0.00038 -0.00041
Sr1 0.00016 -0.00039 -0.00046
Sr2 -0.00046 -0.00067 0.00063
Sr3 -0.10358 -0.00060 -0.00186
Sr4 0.00073 0.00109 -0.00056
Cd1 0.00091 -0.00100 0.00063
Cd2 -0.00144 -0.00139 -0.00246
Cd3 0.00060 0.00125 -0.00081
Cd4 0.00048 0.00177 0.00009

Sr3 moved by -0.01500 0.00000 0.00000
Cl1 -0.00331 0.00091 0.00015
Cl2 -0.00018 -0.00023 0.00004
Cl3 0.00041 -0.00038 -0.00034
Cl4 -0.00027 -0.00031 -0.00010
Cl5 -0.00120 0.00092 0.00002
Cl6 -0.00027 -0.00137 0.00054
Cl7 0.00035 0.00087 -0.00017
Cl8 -0.00050 0.00117 0.00016
Cl9 0.00023 -0.00043 0.00034
Cl10 -0.00106 0.00028 -0.00034
Cl11 0.00204 0.00027 -0.00120
Cl12 0.00077 0.00036 0.00060
Cl13 0.00045 -0.00002 0.00013
Cl14 -0.03468 -0.00061 -0.01240
Cl15 0.00014 0.00020 0.00065
Cl16 -0.00446 0.00025 0.00754
Cl17 0.00384 -0.00157 -0.00086
Cl18 0.00081 0.00023 -0.00065
Cl19 0.00311 -0.00191 -0.00106
Cl20 0.00069 -0.00013 0.00065
Cl21 0.00016 0.00203 -0.00013
Cl22 0.00073 0.00106 -0.00007
Cl23 0.00031 -0.00019 -0.00120
Cl24 -0.00025 -0.00007 -0.00039
Cl25 -0.00051 0.00018 0.00080
Cl26 0.00094 -0.00006 0.00098
Cl27 0.00011 -0.00033 0.00039
Cl28 0.00050 -0.00008 0.00074
Cl29 -0.00235 0.00017 -0.00055
Cl30 -0.00187 0.00056 -0.00048
Cl31 -0.00062 0.00001 0.00100
Cl32 -0.03805 -0.00081 -0.01477
Cl33 0.00040 -0.00071 -0.00012
Cl34 0.00278 -0.00016 -0.00164
Cl35 -0.00663 0.00041 0.01005
Cl36 -0.00147 0.00048 0.00189
Ca1 -0.02107 0.00093 0.00562
Ca2 0.00029 -0.00007 -0.00022
Ca3 -0.00137 0.00017 -0.00023
Ca4 0.00226 -0.00061 0.00226
Rb1 -0.00075 -0.00030 0.00015
Rb2 -0.00099 0.00405 -0.00235
Rb3 -0.00021 -0.00347 -0.00284
Rb4 -0.00102 -0.00254 0.00256
Rb5 0.00016 0.00240 0.00333
Rb6 0.00017 -0.00140 -0.00150
Rb7 -0.00041 0.00022 0.00011
Rb8 -0.00161 -0.00237 0.00161
Rb9 -0.00178 0.00255 0.00134
Rb10 -0.00139 0.00388 -0.00263
Rb11 -0.00112 -0.00403 -0.00252
Rb12 0.00025 0.00038 -0.00061
Sr1 0.00022 0.00010 -0.00046
Sr2 -0.00044 -0.00114 0.00041
Sr3 0.10583 -0.00160 0.00362
Sr4 -0.00157 0.00111 -0.00045
Cd1 0.00088 -0.00047 0.00045
Cd2 0.00210 -0.00132 0.00283
Cd3 0.00055 0.00071 -0.00089
Cd4 -0.00005 0.00192 0.00023

Sr3 moved by 0.00647 0.01353 0.00000
Cl1 0.00033 0.03112 -0.00021
Cl2 0.00027 0.00054 0.00010
Cl3 0.00001 -0.00072 -0.00034
Cl4 -0.00053 -0.00212 -0.00203
Cl5 -0.00486 -0.00209 0.00019
Cl6 0.00012 -0.00117 0.00038
Cl7 0.00032 0.00087 -0.00018
Cl8 -0.00089 0.00022 0.00012
Cl9 0.00047 -0.00153 -0.00100
Cl10 -0.00045 0.00162 -0.00044
Cl11 -0.00196 -0.00059 -0.00054
Cl12 0.00032 0.00033 0.00064
Cl13 -0.00012 0.00011 0.00062
Cl14 0.01744 0.00204 0.00526
Cl15 0.00017 0.00032 0.00046
Cl16 0.00211 0.00251 -0.00317
Cl17 0.00004 -0.00110 0.00010
Cl18 -0.00003 0.00032 0.00003
Cl19 -0.00037 -0.00220 -0.00040
Cl20 0.00026 -0.00043 0.00052
Cl21 0.00066 0.00145 0.00060
Cl22 0.00022 -0.00100 0.00124
Cl23 0.00470 -0.00242 -0.00134
Cl24 -0.00054 -0.00031 -0.00048
Cl25 -0.00051 -0.00001 0.00106
Cl26 0.00132 -0.00012 0.00105
Cl27 0.00035 -0.00153 0.00223
Cl28 0.00009 -0.00020 0.00064
Cl29 0.00134 0.02711 -0.00124
Cl30 -0.00139 0.00002 0.00022
Cl31 -0.00004 0.00038 -0.00078
Cl32 0.01584 0.00170 0.00594
Cl33 0.00053 -0.00059 0.00029
Cl34 -0.00152 0.00030 -0.00029
Cl35 0.00132 0.00258 -0.00409
Cl36 0.00033 0.00086 0.00017
Ca1 0.00760 0.00047 -0.00113
Ca2 0.00062 0.00935 -0.00007
Ca3 0.00015 0.00002 -0.00022
Ca4 -0.00012 -0.00109 -0.00092
Rb1 -0.00089 -0.00026 0.00027
Rb2 -0.00259 0.00059 -0.00137
Rb3 0.00281 0.00093 0.00125
Rb4 0.00254 0.00128 -0.00210
Rb5 -0.00084 -0.00035 0.00302
Rb6 0.00027 -0.00145 -0.00172
Rb7 -0.00029 0.00028 -0.00015
Rb8 0.00231 0.00181 -0.00294
Rb9 -0.00280 0.00014 0.00121
Rb10 -0.00345 0.00039 -0.00173
Rb11 0.00164 0.00093 0.00286
Rb12 0.00013 0.00034 -0.00047
Sr1 0.00037 0.00017 0.00028
Sr2 -0.00065 -0.00037 -0.00028
Sr3 -0.04354 -0.08116 0.00040
Sr4 0.00008 0.00089 -0.00060
Cd1 0.00066 -0.00050 0.00154
Cd2 -0.00042 -0.00184 -0.00099
Cd3 0.00080 0.00144 -0.00175
Cd4 0.00028 0.01179 0.00026

Sr3 moved by -0.00647 -0.01353 0.00000
Cl1 -0.00092 -0.03313 0.00062
Cl2 0.00000 -0.00012 0.00055
Cl3 0.00021 -0.00010 -0.00046
Cl4 0.00009 0.00105 0.00181
Cl5 0.00298 0.00331 -0.00003
Cl6 -0.00074 -0.00067 0.00054
Cl7 0.00036 0.00101 0.00000
Cl8 -0.00005 0.00128 0.00007
Cl9 -0.00017 0.00130 0.00180
Cl10 -0.00090 0.00034 0.00012
Cl11 0.00047 0.00114 -0.00089
Cl12 0.00062 0.00048 0.00052
Cl13 0.00022 -0.00014 0.00035
Cl14 -0.01508 -0.00259 -0.00576
Cl15 0.00015 0.00011 0.00055
Cl16 -0.00181 -0.00192 0.00275
Cl17 0.00230 -0.00194 -0.00041
Cl18 0.00049 0.00010 -0.00040
Cl19 0.00169 -0.00147 -0.00076
Cl20 0.00052 0.00012 0.00066
Cl21 0.00040 0.00140 -0.00037
Cl22 0.00110 0.00260 -0.00157
Cl23 -0.00374 0.00265 -0.00101
Cl24 0.00011 0.00005 -0.00034
Cl25 -0.00052 0.00024 0.00066
Cl26 0.00061 0.00011 0.00090
Cl27 -0.00019 0.00123 -0.00134
Cl28 0.00031 0.00007 0.00076
Cl29 -0.00091 -0.02426 0.00018
Cl30 -0.00158 0.00003 -0.00077
Cl31 -0.00038 -0.00036 0.00032
Cl32 -0.01625 -0.00274 -0.00635
Cl33 0.00046 -0.00082 0.00004
Cl34 0.00108 -0.00065 -0.00116
Cl35 -0.00340 -0.00200 0.00453
Cl36 -0.00075 0.00006 0.00119
Ca1 -0.00982 0.00111 0.00300
Ca2 0.00026 -0.00990 -0.00058
Ca3 -0.00076 0.00030 -0.00031
Ca4 0.00127 -0.00003 0.00089
Rb1 -0.00081 -0.00030 0.00022
Rb2 0.00183 0.00159 0.00092
Rb3 -0.00171 -0.00252 -0.00324
Rb4 -0.00262 -0.00182 0.00364
Rb5 0.00304 0.00015 -0.00004
Rb6 0.00020 -0.00139 -0.00157
Rb7 -0.00036 0.00021 0.00003
Rb8 -0.00372 -0.00190 0.00291
Rb9 0.00119 0.00058 -0.00181
Rb10 0.00107 0.00163 0.00062
Rb11 -0.00337 -0.00309 -0.00338
Rb12 0.00020 0.00041 -0.00055
Sr1 0.00001 -0.00046 -0.00121
Sr2 -0.00025 -0.00145 0.00133
Sr3 0.04578 0.07924 0.00123
Sr4 -0.00092 0.00130 -0.00043
Cd1 0.00112 -0.00098 -0.00045
Cd2 0.00109 -0.00088 0.00135
Cd3 0.00035 0.00053 0.00004
Cd4 0.00015 -0.00802 0.00006

Sr3 moved by 0.00473 0.00002 0.01423
Cl1 0.00051 -0.00006 0.00356
Cl2 0.00005 -0.00150 -0.00131
Cl3 0.00002 0.00009 -0.00094
Cl4 0.00000 -0.00065 0.00129
Cl5 -0.00088 0.00064 0.00098
Cl6 -0.00033 -0.00091 0.00010
Cl7 0.00042 0.00068 -0.00185
Cl8 -0.00049 0.00074 -0.00035
Cl9 -0.00012 -0.00013 0.00119
Cl10 -0.00080 -0.00149 -0.00158
Cl11 -0.00207 0.00034 0.00081
Cl12 0.00042 0.00070 -0.00015
Cl13 0.00136 -0.00004 -0.00146
Cl14 0.02182 0.00008 0.00949
Cl15 0.00011 0.00026 -0.00221
Cl16 -0.00882 0.00036 0.03122
Cl17 0.00122 -0.00153 0.00095
Cl18 0.00178 0.00025 -0.00223
Cl19 -0.00055 -0.00184 0.00091
Cl20 0.00031 -0.00058 -0.00011
Cl21 0.00041 0.00349 -0.00153
Cl22 0.00040 0.00077 0.00074
Cl23 0.00035 0.00017 -0.00024
Cl24 -0.00031 -0.00022 -0.00093
Cl25 -0.00045 0.00035 -0.00089
Cl26 0.00088 0.00007 0.00040
Cl27 0.00028 -0.00011 0.00147
Cl28 0.00013 -0.00035 0.00005
Cl29 0.00109 -0.00027 0.00278
Cl30 -0.00157 0.00215 -0.00175
Cl31 -0.00209 -0.00006 -0.00209
Cl32 0.02143 -0.00052 0.01084
Cl33 0.00025 -0.00075 -0.00283
Cl34 -0.00020 -0.00014 0.00099
Cl35 -0.01043 0.00050 0.03183
Cl36 -0.00233 0.00050 -0.00106
Ca1 0.00983 0.00068 -0.00569
Ca2 0.00046 -0.00041 -0.00216
Ca3 -0.00004 0.00018 0.00207
Ca4 0.00213 -0.00070 0.00962
Rb1 -0.00050 -0.00029 0.00169
Rb2 0.00143 -0.00210 0.00032
Rb3 0.00216 0.00188 -0.00039
Rb4 -0.00190 -0.00251 -0.00003
Rb5 -0.00073 0.00220 0.00043
Rb6 -0.00007 -0.00137 -0.00012
Rb7 -0.00064 0.00019 0.00158
Rb8 -0.00246 -0.00210 -0.00104
Rb9 -0.00264 0.00266 -0.00105
Rb10 0.00063 -0.00233 0.00041
Rb11 0.00100 0.00241 0.00055
Rb12 0.00051 0.00041 0.00100
Sr1 0.00022 0.00058 0.00076
Sr2 -0.00045 -0.00176 0.00160
Sr3 -0.03443 -0.00028 -0.09681
Sr4 -0.00015 0.00106 0.00149
Cd1 0.00098 0.00031 0.00128
Cd2 0.00181 -0.00120 0.00995
Cd3 0.00067 0.00003 0.00013
Cd4 0.00038 0.00154 -0.00170

Sr3 moved by -0.00473 -0.00002 -0.01423
Cl1 -0.00129 0.00060 -0.00319
Cl2 0.00022 0.00194 0.00196
Cl3 0.00019 -0.00090 0.00015
Cl4 -0.00044 -0.00041 -0.00148
Cl5 -0.00102 0.00059 -0.00082
Cl6 -0.00029 -0.00093 0.00083
Cl7 0.00027 0.00120 0.00168
Cl8 -0.00045 0.00076 0.00053
Cl9 0.00043 -0.00011 -0.00042
Cl10 -0.00056 0.00342 0.00125
Cl11 0.00059 0.00019 -0.00224
Cl12 0.00052 0.00011 0.00131
Cl13 -0.00126 0.00001 0.00244
Cl14 -0.01897 -0.00047 -0.01009
Cl15 0.00021 0.00017 0.00322
Cl16 0.00838 0.00023 -0.02950
Cl17 0.00113 -0.00150 -0.00127
Cl18 -0.00133 0.00017 0.00186
Cl19 0.00187 -0.00181 -0.00207
Cl20 0.00047 0.00028 0.00128
Cl21 0.00064 -0.00062 0.00176
Cl22 0.00092 0.00081 -0.00104
Cl23 0.00061 0.00005 -0.00210
Cl24 -0.00013 -0.00005 0.00011
Cl25 -0.00058 -0.00011 0.00261
Cl26 0.00105 -0.00009 0.00154
Cl27 -0.00012 -0.00018 -0.00061
Cl28 0.00028 0.00021 0.00136
Cl29 -0.00055 0.00081 -0.00378
Cl30 -0.00141 -0.00212 0.00121
Cl31 0.00170 0.00008 0.00164
Cl32 -0.02247 -0.00068 -0.01120
Cl33 0.00073 -0.00065 0.00317
Cl34 -0.00023 -0.00021 -0.00243
Cl35 0.00919 0.00012 -0.03356
Cl36 0.00189 0.00041 0.00241
Ca1 -0.01206 0.00089 0.00757
Ca2 0.00042 -0.00004 0.00151
Ca3 -0.00058 0.00014 -0.00260
Ca4 -0.00098 -0.00042 -0.00973
Rb1 -0.00120 -0.00028 -0.00120
Rb2 -0.00218 0.00423 -0.00078
Rb3 -0.00105 -0.00350 -0.00157
Rb4 0.00180 0.00198 0.00164
Rb5 0.00293 -0.00236 0.00252
Rb6 0.00054 -0.00146 -0.00317
Rb7 -0.00001 0.00029 -0.00171
Rb8 0.00107 0.00201 0.00095
Rb9 0.00103 -0.00198 0.00047
Rb10 -0.00302 0.00440 -0.00151
Rb11 -0.00274 -0.00454 -0.00111
Rb12 -0.00018 0.00034 -0.00201
Sr1 0.00016 -0.00088 -0.00167
Sr2 -0.00045 -0.00006 -0.00057
Sr3 0.03680 -0.00195 0.09849
Sr4 -0.00068 0.00113 -0.00252
Cd1 0.00080 -0.00178 -0.00021
Cd2 -0.00116 -0.00152 -0.00952
Cd3 0.00048 0.00194 -0.00183
Cd4 0.00005 0.00216 0.00202

Sr4 moved by 0.01500 0.00000 0.00000
Cl1 -0.00069 0.00014 0.00016
Cl2 0.00056 -0.00028 0.00056
Cl3 0.00223 0.00022 -0.00050
Cl4 -0.00027 -0.00029 -0.00023
Cl5 -0.00096 0.00069 0.00008
Cl6 -0.00016 -0.00123 0.00050
Cl7 0.00028 0.00066 -0.00008
Cl8 -0.00046 0.00070 0.00011
Cl9 0.00015 -0.00018 0.00047
Cl10 -0.00320 0.00107 0.00026
Cl11 -0.00040 -0.00021 -0.00047
Cl12 0.00018 0.00038 0.00058
Cl13 0.00055 -0.00004 -0.00062
Cl14 0.00170 -0.00020 -0.00152
Cl15 -0.00266 0.00022 0.00123
Cl16 -0.00284 0.00025 0.00068
Cl17 0.00125 -0.00150 0.00013
Cl18 0.03277 0.00113 0.01089
Cl19 0.00102 -0.00128 -0.00039
Cl20 0.00008 -0.00014 0.00055
Cl21 -0.00251 0.00145 0.00064
Cl22 0.00069 0.00105 -0.00022
Cl23 0.00049 -0.00023 -0.00124
Cl24 -0.00004 0.00016 -0.00033
Cl25 -0.00050 -0.00011 0.00087
Cl26 0.00096 0.00035 0.00092
Cl27 0.00008 -0.00009 0.00056
Cl28 0.00255 -0.00089 0.00059
Cl29 0.00001 0.00034 -0.00051
Cl30 -0.00121 0.00050 -0.00004
Cl31 -0.00062 0.00000 0.00015
Cl32 -0.00043 -0.00060 0.00028
Cl33 0.00523 -0.00111 -0.00861
Cl34 0.00483 0.00013 -0.01060
Cl35 -0.00090 0.00031 0.00041
Cl36 0.02946 0.00000 0.00944
Ca1 -0.00284 0.00076 -0.00141
Ca2 0.00045 -0.00002 -0.00028
Ca3 0.00071 0.00016 -0.00038
Ca4 -0.00098 -0.00055 -0.00234
Rb1 0.00028 0.00196 -0.00161
Rb2 -0.00009 0.00382 0.00200
Rb3 0.00063 -0.00082 -0.00116
Rb4 -0.00015 -0.00027 0.00086
Rb5 0.00203 0.00207 0.00001
Rb6 0.00048 0.00131 0.00034
Rb7 0.00025 -0.00242 0.00213
Rb8 0.00031 -0.00237 -0.00168
Rb9 -0.00090 0.00035 -0.00024
Rb10 -0.00110 0.00103 -0.00071
Rb11 -0.00040 -0.00381 0.00163
Rb12 0.00118 -0.00180 -0.00210
Sr1 0.00017 0.00009 -0.00046
Sr2 -0.00025 -0.00105 0.00049
Sr3 0.00230 -0.00108 0.00069
Sr4 -0.09206 0.00105 0.00378
Cd1 0.00102 -0.00067 0.00050
Cd2 0.02090 -0.00144 -0.00418
Cd3 0.00061 0.00074 -0.00085
Cd4 0.00020 0.00163 0.00023

Sr4 moved by -0.01500 0.00000 0.00000
Cl1 -0.00008 0.00016 0.00022
Cl2 -0.00029 0.00070 0.00010
Cl3 -0.00201 -0.00079 -0.00030
Cl4 -0.00017 -0.00079 0.00000
Cl5 -0.00094 0.00053 0.00008
Cl6 -0.00047 -0.00061 0.00043
Cl7 0.00040 0.00121 -0.00009
Cl8 -0.00049 0.00080 0.00007
Cl9 0.00016 -0.00006 0.00032
Cl10 0.00184 0.00085 -0.00058
Cl11 -0.00109 0.00075 -0.00097
Cl12 0.00076 0.00042 0.00058
Cl13 -0.00045 0.00002 0.00158
Cl14 0.00034 -0.00020 0.00093
Cl15 0.00300 0.00021 -0.00022
Cl16 0.00303 0.00031 -0.00088
Cl17 0.00110 -0.00153 -0.00044
Cl18 -0.02974 -0.00061 -0.01049
Cl19 0.00029 -0.00237 -0.00077
Cl20 0.00070 -0.00016 0.00062
Cl21 0.00356 0.00143 -0.00041
Cl22 0.00063 0.00054 -0.00011
Cl23 0.00048 0.00045 -0.00111
Cl24 -0.00040 -0.00042 -0.00048
Cl25 -0.00053 0.00035 0.00086
Cl26 0.00097 -0.00036 0.00102
Cl27 0.00008 -0.00021 0.00033
Cl28 -0.00213 0.00046 0.00081
Cl29 0.00053 0.00039 -0.00049
Cl30 -0.00177 -0.00046 -0.00051
Cl31 0.00021 0.00002 -0.00061
Cl32 0.00032 -0.00059 -0.00057
Cl33 -0.00412 -0.00030 0.00891
Cl34 -0.00539 -0.00048 0.00913
Cl35 -0.00108 0.00031 -0.00019
Cl36 -0.03252 0.00099 -0.00871
Ca1 0.00064 0.00082 0.00331
Ca2 0.00042 -0.00048 -0.00037
Ca3 -0.00131 0.00016 -0.00013
Ca4 0.00210 -0.00057 0.00225
Rb1 -0.00197 -0.00254 0.00212
Rb2 -0.00066 -0.00169 -0.00247
Rb3 0.00049 -0.00078 -0.00080
Rb4 0.00005 -0.00027 0.00073
Rb5 0.00016 -0.00223 0.00294
Rb6 -0.00002 -0.00411 -0.00362
Rb7 -0.00091 0.00287 -0.00224
Rb8 -0.00170 0.00227 0.00160
Rb9 -0.00071 0.00035 -0.00035
Rb10 -0.00127 0.00101 -0.00039
Rb11 -0.00135 0.00168 -0.00220
Rb12 -0.00084 0.00257 0.00110
Sr1 0.00021 -0.00038 -0.00047
Sr2 -0.00065 -0.00083 0.00055
Sr3 0.00001 -0.00109 0.00089
Sr4 0.09125 0.00100 -0.00491
Cd1 0.00076 -0.00074 0.00058
Cd2 -0.02022 -0.00127 0.00459
Cd3 0.00054 0.00122 -0.00085
Cd4 0.00023 0.00213 0.00010

Sr4 moved by 0.00647 0.01353 0.00000
Cl1 -0.00055 0.00000 0.00008
Cl2 0.00028 0.00036 0.00081
Cl3 0.00140 0.03178 0.00009
Cl4 0.00005 -0.00198 -0.00207
Cl5 -0.00056 0.00048 -0.00001
Cl6 -0.00401 -0.00366 0.00039
Cl7 -0.00011 -0.00088 0.00169
Cl8 -0.00078 0.00058 0.00005
Cl9 0.00015 -0.00026 0.00061
Cl10 -0.00174 0.00061 0.00004
Cl11 -0.00064 0.00019 -0.00025
Cl12 0.00037 0.00021 0.00049
Cl13 0.00018 0.00040 -0.00006
Cl14 0.00133 0.00031 -0.00080
Cl15 -0.00104 0.00059 0.00076
Cl16 -0.00117 0.00065 0.00034
Cl17 0.00121 -0.00139 -0.00009
Cl18 0.01502 0.00280 0.00485
Cl19 0.00086 -0.00134 -0.00094
Cl20 0.00028 -0.00030 0.00064
Cl21 -0.00077 0.00084 0.00036
Cl22 0.00096 -0.00059 0.00119
Cl23 0.00004 -0.00044 -0.00126
Cl24 0.00371 -0.00261 -0.00001
Cl25 -0.00081 -0.00132 -0.00049
Cl26 0.00136 -0.00022 0.00095
Cl27 0.00008 -0.00023 0.00033
Cl28 0.00056 0.03788 0.00130
Cl29 0.00012 0.00002 -0.00049
Cl30 -0.00132 0.00024 -0.00055
Cl31 -0.00033 0.00014 -0.00015
Cl32 -0.00023 -0.00048 0.00003
Cl33 0.00199 0.00167 -0.00184
Cl34 0.00235 0.00244 -0.00612
Cl35 -0.00096 0.00042 0.00015
Cl36 0.01202 0.00260 0.00440
Ca1 -0.00186 0.00022 -0.00014
Ca2 0.00066 0.00030 -0.00108
Ca3 0.00014 -0.00003 -0.00023
Ca4 0.00001 -0.00109 -0.00055
Rb1 0.00194 0.00107 -0.00277
Rb2 0.00221 0.00290 0.00313
Rb3 0.00059 -0.00083 -0.00098
Rb4 -0.00010 -0.00024 0.00086
Rb5 0.00367 0.00169 -0.00120
Rb6 0.00287 0.00057 0.00130
Rb7 -0.00224 -0.00051 -0.00107
Rb8 -0.00272 -0.00037 0.00149
Rb9 -0.00085 0.00032 -0.00023
Rb10 -0.00115 0.00106 -0.00057
Rb11 -0.00323 -0.00140 -0.00146
Rb12 -0.00174 0.00021 0.00085
Sr1 -0.00004 0.00042 -0.00135
Sr2 -0.00029 0.00851 0.00054
Sr3 0.00164 -0.00129 0.00073
Sr4 -0.03989 -0.09248 -0.00161
Cd1 0.00096 0.00932 0.00050
Cd2 0.00929 -0.00122 -0.00178
Cd3 0.00039 0.00126 -0.00006
Cd4 0.00043 0.00215 0.00126

Sr4 moved by -0.00647 -0.01353 0.00000
Cl1 -0.00022 0.00030 0.00031
Cl2 -0.00001 0.00006 -0.00016
Cl3 -0.00108 -0.03508 -0.00096
Cl4 -0.00050 0.00091 0.00185
Cl5 -0.00134 0.00074 0.00017
Cl6 0.00337 0.00181 0.00054
Cl7 0.00079 0.00276 -0.00187
Cl8 -0.00016 0.00091 0.00013
Cl9 0.00016 0.00002 0.00017
Cl10 0.00037 0.00135 -0.00036
Cl11 -0.00084 0.00036 -0.00118
Cl12 0.00057 0.00060 0.00068
Cl13 -0.00008 -0.00043 0.00104
Cl14 0.00072 -0.00070 0.00019
Cl15 0.00137 -0.00016 0.00027
Cl16 0.00137 -0.00008 -0.00056
Cl17 0.00114 -0.00164 -0.00022
Cl18 -0.01419 -0.00249 -0.00513
Cl19 0.00045 -0.00231 -0.00021
Cl20 0.00050 -0.00001 0.00053
Cl21 0.00183 0.00199 -0.00013
Cl22 0.00036 0.00218 -0.00150
Cl23 0.00093 0.00067 -0.00108
Cl24 -0.00414 0.00235 -0.00081
Cl25 -0.00022 0.00154 0.00220
Cl26 0.00057 0.00020 0.00100
Cl27 0.00008 -0.00007 0.00055
Cl28 -0.00035 -0.03551 0.00017
Cl29 0.00042 0.00072 -0.00051
Cl30 -0.00165 -0.00019 0.00000
Cl31 -0.00009 -0.00012 -0.00031
Cl32 0.00012 -0.00072 -0.00033
Cl33 -0.00092 -0.00307 0.00192
Cl34 -0.00288 -0.00286 0.00487
Cl35 -0.00102 0.00020 0.00007
Cl36 -0.01270 -0.00157 -0.00310
Ca1 -0.00035 0.00136 0.00205
Ca2 0.00021 -0.00080 0.00042
Ca3 -0.00075 0.00035 -0.00030
Ca4 0.00112 -0.00003 0.00045
Rb1 -0.00367 -0.00163 0.00330
Rb2 -0.00300 -0.00074 -0.00362
Rb3 0.00054 -0.00075 -0.00098
Rb4 0.00000 -0.00030 0.00072
Rb5 -0.00144 -0.00186 0.00413
Rb6 -0.00236 -0.00340 -0.00456
Rb7 0.00159 0.00100 0.00095
Rb8 0.00134 0.00031 -0.00156
Rb9 -0.00077 0.00038 -0.00036
Rb10 -0.00123 0.00098 -0.00053
Rb11 0.00147 -0.00077 0.00090
Rb12 0.00206 0.00052 -0.00186
Sr1 0.00042 -0.00071 0.00044
Sr2 -0.00061 -0.01027 0.00050
Sr3 0.00067 -0.00088 0.00087
Sr4 0.03903 0.09468 0.00059
Cd1 0.00084 -0.01082 0.00058
Cd2 -0.00861 -0.00149 0.00219
Cd3 0.00076 0.00070 -0.00163
Cd4 0.00001 0.00160 -0.00094

Sr4 moved by 0.00473 0.00002 0.01423
Cl1 -0.00044 -0.00013 -0.00041
Cl2 -0.00004 0.00209 -0.00124
Cl3 0.00067 0.00038 0.00246
Cl4 -0.00040 -0.00061 0.00087
Cl5 -0.00097 0.00058 -0.00041
Cl6 -0.00035 -0.00099 0.00136
Cl7 0.00007 0.00091 0.00106
Cl8 -0.00044 0.00071 -0.00044
Cl9 0.00019 0.00010 -0.00108
Cl10 -0.00186 0.00093 0.00123
Cl11 -0.00091 0.00202 -0.00219
Cl12 0.00041 0.00013 -0.00003
Cl13 -0.00192 0.00001 -0.00122
Cl14 -0.00094 -0.00015 -0.00208
Cl15 -0.00007 0.00018 0.00205
Cl16 0.00010 0.00033 0.00189
Cl17 0.00099 -0.00157 -0.00309
Cl18 0.01808 0.00073 0.00866
Cl19 0.00057 -0.00389 -0.00204
Cl20 0.00030 0.00030 -0.00010
Cl21 -0.00094 0.00148 0.00162
Cl22 0.00089 0.00088 0.00063
Cl23 0.00054 0.00002 -0.00161
Cl24 0.00006 -0.00022 0.00053
Cl25 -0.00033 0.00001 0.00158
Cl26 0.00089 0.00003 0.00055
Cl27 0.00008 -0.00038 -0.00151
Cl28 0.00081 0.00032 0.00369
Cl29 0.00024 0.00082 -0.00111
Cl30 -0.00159 -0.00191 -0.00176
Cl31 0.00117 0.00006 -0.00210
Cl32 0.00114 -0.00059 -0.00212
Cl33 -0.00915 0.00098 0.03423
Cl34 -0.01002 -0.00096 0.03096
Cl35 -0.00127 0.00031 -0.00277
Cl36 0.01514 0.00028 0.00828
Ca1 0.00040 0.00091 0.01033
Ca2 0.00046 -0.00101 0.00063
Ca3 0.00002 0.00008 0.00164
Ca4 0.00213 -0.00037 0.00941
Rb1 -0.00289 -0.00259 -0.00040
Rb2 0.00158 0.00438 0.00067
Rb3 0.00031 -0.00077 0.00054
Rb4 0.00029 -0.00026 0.00221
Rb5 -0.00059 -0.00220 0.00065
Rb6 0.00209 0.00174 -0.00092
Rb7 0.00163 -0.00273 0.00074
Rb8 -0.00258 0.00225 -0.00066
Rb9 -0.00048 0.00032 0.00105
Rb10 -0.00148 0.00103 0.00088
Rb11 0.00088 -0.00403 0.00017
Rb12 -0.00164 0.00248 -0.00147
Sr1 0.00009 -0.00102 0.00046
Sr2 -0.00035 -0.00078 -0.00139
Sr3 0.00146 -0.00115 0.00279
Sr4 -0.02529 -0.00226 -0.09605
Cd1 0.00075 -0.00031 -0.00122
Cd2 0.01180 -0.00136 -0.00590
Cd3 0.00063 0.00178 0.00030
Cd4 0.00011 0.00276 0.00118

Sr4 moved by -0.00473 -0.00002 -0.01423
Cl1 -0.00033 0.00044 0.00078
Cl2 0.00031 -0.00165 0.00189
Cl3 -0.00045 -0.00094 -0.00325
Cl4 -0.00004 -0.00047 -0.00110
Cl5 -0.00093 0.00064 0.00057
Cl6 -0.00027 -0.00086 -0.00044
Cl7 0.00061 0.00097 -0.00122
Cl8 -0.00050 0.00079 0.00062
Cl9 0.00012 -0.00034 0.00187
Cl10 0.00050 0.00101 -0.00155
Cl11 -0.00057 -0.00149 0.00076
Cl12 0.00053 0.00067 0.00120
Cl13 0.00200 -0.00003 0.00219
Cl14 0.00301 -0.00025 0.00149
Cl15 0.00041 0.00025 -0.00101
Cl16 0.00010 0.00023 -0.00213
Cl17 0.00136 -0.00147 0.00279
Cl18 -0.01687 -0.00028 -0.00903
Cl19 0.00074 0.00026 0.00089
Cl20 0.00048 -0.00060 0.00128
Cl21 0.00199 0.00138 -0.00139
Cl22 0.00043 0.00071 -0.00096
Cl23 0.00043 0.00020 -0.00074
Cl24 -0.00049 -0.00005 -0.00134
Cl25 -0.00070 0.00023 0.00016
Cl26 0.00104 -0.00004 0.00140
Cl27 0.00008 0.00008 0.00239
Cl28 -0.00040 -0.00076 -0.00230
Cl29 0.00030 -0.00008 0.00010
Cl30 -0.00138 0.00194 0.00120
Cl31 -0.00158 -0.00004 0.00164
Cl32 -0.00125 -0.00061 0.00182
Cl33 0.00942 -0.00225 -0.03191
Cl34 0.01034 0.00067 -0.03434
Cl35 -0.00071 0.00031 0.00298
Cl36 -0.01619 0.00065 -0.00689
Ca1 -0.00261 0.00067 -0.00849
Ca2 0.00041 0.00052 -0.00127
Ca3 -0.00062 0.00024 -0.00217
Ca4 -0.00100 -0.00075 -0.00943
Rb1 0.00119 0.00202 0.00087
Rb2 -0.00237 -0.00226 -0.00111
Rb3 0.00081 -0.00083 -0.00250
Rb4 -0.00039 -0.00028 -0.00062
Rb5 0.00280 0.00204 0.00234
Rb6 -0.00160 -0.00454 -0.00238
Rb7 -0.00226 0.00318 -0.00087
Rb8 0.00120 -0.00233 0.00060
Rb9 -0.00113 0.00037 -0.00164
Rb10 -0.00090 0.00101 -0.00198
Rb11 -0.00265 0.00189 -0.00072
Rb12 0.00197 -0.00172 0.00043
Sr1 0.00028 0.00072 -0.00140
Sr2 -0.00054 -0.00109 0.00243
Sr3 0.00084 -0.00102 -0.00118
Sr4 0.02426 0.00427 0.09492
Cd1 0.00104 -0.00111 0.00230
Cd2 -0.01111 -0.00135 0.00631
Cd3 0.00052 0.00019 -0.00201
Cd4 0.00032 0.00098 -0.00085

Cd1 moved by 0.01500 0.00000 0.00000
Cl1 -0.00069 0.00019 0.00012
Cl2 0.00048 0.00072 0.00049
Cl3 0.00256 -0.00050 -0.00040
Cl4 0.00370 -0.00060 -0.00373
Cl5 -0.00173 0.00062 0.00048
Cl6 0.03512 -0.00067 0.01273
Cl7 0.00521 0.00078 -0.00822
Cl8 -0.00090 0.00076 0.00041
Cl9 0.00023 -0.00013 0.00084
Cl10 0.00175 0.00080 -0.00017
Cl11 -0.00100 0.00025 -0.00078
Cl12 0.00080 -0.00011 0.00078
Cl13 0.00008 -0.00040 0.00041
Cl14 0.00101 0.00023 -0.00040
Cl15 0.00020 0.00043 0.00051
Cl16 0.00020 0.00007 0.00004
Cl17 0.00118 -0.00159 -0.00012
Cl18 0.00050 -0.00002 -0.00015
Cl19 0.00101 -0.00262 -0.00036
Cl20 0.00010 -0.00015 0.00052
Cl21 -0.00181 0.00139 0.00062
Cl22 -0.00219 0.00081 0.00038
Cl23 0.00176 0.00016 -0.00223
Cl24 0.03572 0.00078 0.01223
Cl25 -0.00271 0.00015 0.00154
Cl26 0.00108 -0.00001 -0.00019
Cl27 0.00008 -0.00015 0.00031
Cl28 -0.00254 -0.00003 0.00127
Cl29 0.00064 0.00117 -0.00022
Cl30 -0.00173 0.00002 -0.00029
Cl31 -0.00020 0.00007 -0.00025
Cl32 -0.00005 -0.00067 -0.00018
Cl33 0.00039 -0.00040 0.00017
Cl34 -0.00029 -0.00049 -0.00078
Cl35 -0.00099 0.00038 0.00015
Cl36 -0.00006 0.00066 0.00073
Ca1 -0.00111 0.00108 0.00107
Ca2 0.00132 -0.00026 -0.00025
Ca3 -0.00028 0.00042 -0.00017
Ca4 0.00057 -0.00080 0.00003
Rb1 -0.00017 -0.00199 -0.00094
Rb2 -0.00041 -0.00180 0.00198
Rb3 0.00065 -0.00078 -0.00113
Rb4 0.00005 -0.00028 0.00066
Rb5 0.00113 0.00291 0.00371
Rb6 0.00096 0.00055 -0.00309
Rb7 -0.00018 0.00278 0.00184
Rb8 -0.00001 0.00180 -0.00153
Rb9 -0.00092 0.00034 -0.00021
Rb10 -0.00131 0.00102 -0.00045
Rb11 -0.00008 -0.00319 -0.00196
Rb12 0.00018 -0.00246 0.00147
Sr1 -0.00139 -0.00017 -0.00260
Sr2 0.02008 -0.00117 -0.00475
Sr3 0.00117 -0.00135 0.00089
Sr4 -0.00029 0.00107 -0.00071
Cd1 -0.09780 -0.00090 -0.00632
Cd2 0.00069 -0.00155 0.00007
Cd3 0.00159 0.00098 -0.00095
Cd4 -0.00136 0.00193 -0.00296

Cd1 moved by -0.01500 0.00000 0.00000
Cl1 -0.00008 0.00011 0.00027
Cl2 -0.00021 -0.00028 0.00017
Cl3 -0.00234 -0.00050 -0.00040
Cl4 -0.00426 -0.00046 0.00350
Cl5 -0.00015 0.00060 -0.00033
Cl6 -0.03918 -0.00114 -0.01285
Cl7 -0.00439 0.00110 0.00812
Cl8 -0.00006 0.00074 -0.00023
Cl9 0.00008 -0.00011 -0.00005
Cl10 -0.00312 0.00128 -0.00015
Cl11 -0.00049 0.00029 -0.00065
Cl12 0.00014 0.00091 0.00039
Cl13 0.00002 0.00038 0.00056
Cl14 0.00105 -0.00062 -0.00021
Cl15 0.00012 -0.00001 0.00051
Cl16 0.00000 0.00048 -0.00026
Cl17 0.00117 -0.00144 -0.00019
Cl18 -0.00005 0.00044 -0.00023
Cl19 0.00030 -0.00102 -0.00081
Cl20 0.00067 -0.00016 0.00065
Cl21 0.00286 0.00144 -0.00039
Cl22 0.00350 0.00078 -0.00067
Cl23 -0.00080 0.00007 -0.00010
Cl24 -0.03292 -0.00093 -0.01196
Cl25 0.00168 0.00008 0.00015
Cl26 0.00086 0.00000 0.00212
Cl27 0.00007 -0.00015 0.00057
Cl28 0.00295 -0.00007 0.00013
Cl29 -0.00011 -0.00044 -0.00079
Cl30 -0.00124 0.00002 -0.00026
Cl31 -0.00021 -0.00005 -0.00021
Cl32 -0.00006 -0.00053 -0.00012
Cl33 0.00059 -0.00100 0.00016
Cl34 -0.00014 0.00015 -0.00068
Cl35 -0.00099 0.00024 0.00007
Cl36 -0.00036 0.00025 0.00062
Ca1 -0.00111 0.00049 0.00081
Ca2 -0.00045 -0.00023 -0.00042
Ca3 -0.00032 -0.00010 -0.00036
Ca4 0.00056 -0.00032 -0.00009
Rb1 -0.00152 0.00143 0.00143
Rb2 -0.00034 0.00398 -0.00244
Rb3 0.00047 -0.00081 -0.00083
Rb4 -0.00015 -0.00026 0.00093
Rb5 0.00108 -0.00310 -0.00076
Rb6 -0.00047 -0.00338 -0.00019
Rb7 -0.00048 -0.00228 -0.00195
Rb8 -0.00138 -0.00187 0.00144
Rb9 -0.00069 0.00036 -0.00038
Rb10 -0.00106 0.00102 -0.00065
Rb11 -0.00169 0.00102 0.00139
Rb12 0.00013 0.00319 -0.00248
Sr1 0.00174 -0.00012 0.00165
Sr2 -0.02097 -0.00065 0.00579
Sr3 0.00114 -0.00082 0.00072
Sr4 -0.00055 0.00107 -0.00032
Cd1 0.09975 -0.00067 0.00730
Cd2 -0.00001 -0.00110 0.00034
Cd3 -0.00043 0.00099 -0.00073
Cd4 0.00181 0.00182 0.00332

Cd1 moved by 0.00647 0.01353 0.00000
Cl1 -0.00049 -0.00005 0.00024
Cl2 0.00029 0.00050 0.00003
Cl3 0.00111 0.02559 -0.00064
Cl4 0.00158 0.00166 -0.00211
Cl5 -0.00130 0.00072 0.00029
Cl6 0.01501 0.00120 0.00583
Cl7 0.00225 0.00324 -0.00323
Cl8 -0.00063 0.00084 0.00020
Cl9 0.00018 -0.00003 0.00058
Cl10 0.00007 0.01673 -0.00018
Cl11 -0.00082 0.00015 -0.00078
Cl12 0.00054 0.00047 0.00100
Cl13 -0.00032 -0.00049 0.00054
Cl14 0.00142 -0.00043 -0.00040
Cl15 0.00059 -0.00139 0.00283
Cl16 -0.00046 -0.00165 -0.00244
Cl17 0.00117 -0.00164 0.00012
Cl18 -0.00408 -0.00260 0.00009
Cl19 0.00077 -0.00185 -0.00015
Cl20 0.00025 -0.00040 0.00053
Cl21 -0.00046 0.00067 0.00033
Cl22 -0.00057 0.00117 0.00016
Cl23 0.00107 0.00049 -0.00160
Cl24 0.01592 0.00211 0.00525
Cl25 -0.00147 0.00042 0.00106
Cl26 0.00098 0.00029 0.00045
Cl27 0.00008 -0.00007 0.00042
Cl28 -0.00093 -0.00129 0.00090
Cl29 0.00050 0.00124 -0.00061
Cl30 -0.00162 -0.00003 -0.00025
Cl31 0.00011 -0.00008 -0.00018
Cl32 -0.00032 -0.00075 -0.00015
Cl33 0.00080 -0.00190 -0.00120
Cl34 -0.00070 -0.00178 0.00075
Cl35 -0.00099 0.00026 -0.00011
Cl36 0.00456 -0.00238 0.00028
Ca1 -0.00138 0.00125 0.00019
Ca2 0.00082 -0.00041 -0.00033
Ca3 -0.00005 0.00059 -0.00131
Ca4 0.00080 -0.00032 0.00066
Rb1 -0.00259 -0.00050 0.00151
Rb2 -0.00270 0.00038 -0.00139
Rb3 0.00060 -0.00076 -0.00108
Rb4 0.00000 -0.00031 0.00072
Rb5 0.00336 0.00139 0.00437
Rb6 0.00242 -0.00047 -0.00412
Rb7 0.00158 0.00184 0.00226
Rb8 0.00194 0.00121 -0.00265
Rb9 -0.00085 0.00037 -0.00027
Rb10 -0.00125 0.00099 -0.00052
Rb11 -0.00275 -0.00178 0.00112
Rb12 -0.00208 -0.00075 -0.00150
Sr1 -0.00044 -0.00063 -0.00117
Sr2 0.00859 -0.00087 -0.00179
Sr3 0.00093 -0.00084 0.00191
Sr4 -0.00033 0.01119 -0.00025
Cd1 -0.04182 -0.06396 -0.00201
Cd2 0.00060 0.01099 0.00000
Cd3 0.00099 0.00091 -0.00086
Cd4 -0.00048 0.00162 -0.00137

Cd1 moved by -0.00647 -0.01353 0.00000
Cl1 -0.00028 0.00035 0.00015
Cl2 -0.00001 -0.00006 0.00063
Cl3 -0.00107 -0.02402 -0.00018
Cl4 -0.00210 -0.00277 0.00200
Cl5 -0.00058 0.00051 -0.00013
Cl6 -0.01603 -0.00282 -0.00503
Cl7 -0.00149 -0.00132 0.00288
Cl8 -0.00032 0.00066 -0.00001
Cl9 0.00013 -0.00021 0.00021
Cl10 -0.00125 -0.01684 -0.00008
Cl11 -0.00067 0.00038 -0.00065
Cl12 0.00040 0.00032 0.00016
Cl13 0.00042 0.00047 0.00043
Cl14 0.00063 0.00004 -0.00020
Cl15 -0.00026 0.00182 -0.00183
Cl16 0.00067 0.00223 0.00224
Cl17 0.00118 -0.00140 -0.00042
Cl18 0.00454 0.00302 -0.00048
Cl19 0.00054 -0.00178 -0.00100
Cl20 0.00053 0.00010 0.00064
Cl21 0.00151 0.00222 -0.00010
Cl22 0.00189 0.00043 -0.00048
Cl23 -0.00012 -0.00027 -0.00075
Cl24 -0.01584 -0.00258 -0.00590
Cl25 0.00044 -0.00019 0.00067
Cl26 0.00095 -0.00031 0.00149
Cl27 0.00007 -0.00023 0.00046
Cl28 0.00134 0.00113 0.00050
Cl29 0.00004 -0.00052 -0.00040
Cl30 -0.00135 0.00006 -0.00031
Cl31 -0.00052 0.00011 -0.00029
Cl32 0.00020 -0.00045 -0.00014
Cl33 0.00019 0.00049 0.00151
Cl34 0.00027 0.00143 -0.00218
Cl35 -0.00099 0.00036 0.00032
Cl36 -0.00499 0.00330 0.00108
Ca1 -0.00084 0.00032 0.00167
Ca2 0.00005 -0.00009 -0.00032
Ca3 -0.00056 -0.00028 0.00079
Ca4 0.00034 -0.00080 -0.00071
Rb1 0.00089 -0.00009 -0.00101
Rb2 0.00192 0.00176 0.00093
Rb3 0.00053 -0.00084 -0.00088
Rb4 -0.00010 -0.00022 0.00086
Rb5 -0.00117 -0.00155 -0.00143
Rb6 -0.00196 -0.00235 0.00086
Rb7 -0.00222 -0.00137 -0.00237
Rb8 -0.00331 -0.00130 0.00255
Rb9 -0.00076 0.00031 -0.00032
Rb10 -0.00113 0.00106 -0.00058
Rb11 0.00100 -0.00036 -0.00169
Rb12 0.00242 0.00152 0.00050
Sr1 0.00080 0.00033 0.00021
Sr2 -0.00948 -0.00095 0.00283
Sr3 0.00139 -0.00132 -0.00032
Sr4 -0.00051 -0.00893 -0.00078
Cd1 0.04348 0.06214 0.00307
Cd2 0.00008 -0.01377 0.00041
Cd3 0.00016 0.00106 -0.00085
Cd4 0.00093 0.00213 0.00175

Cd1 moved by 0.00473 0.00002 0.01423
Cl1 -0.00043 0.00049 -0.00033
Cl2 -0.00005 -0.00163 -0.00113
Cl3 0.00085 -0.00055 0.00265
Cl4 -0.00677 -0.00047 0.01943
Cl5 0.00141 0.00061 -0.00233
Cl6 0.01999 -0.00073 0.00994
Cl7 -0.00885 0.00140 0.02838
Cl8 0.00118 0.00072 -0.00178
Cl9 -0.00001 -0.00010 -0.00292
Cl10 0.00005 0.00039 0.00287
Cl11 -0.00078 -0.00006 -0.00131
Cl12 0.00032 0.00221 -0.00094
Cl13 0.00003 -0.00003 0.00005
Cl14 0.00101 -0.00010 -0.00058
Cl15 0.00040 0.00023 0.00141
Cl16 0.00041 0.00029 0.00127
Cl17 0.00117 -0.00129 -0.00174
Cl18 0.00025 0.00026 0.00065
Cl19 0.00050 0.00072 -0.00224
Cl20 0.00032 -0.00045 -0.00015
Cl21 -0.00058 0.00131 0.00146
Cl22 0.00044 0.00085 0.00125
Cl23 -0.00187 0.00009 -0.00287
Cl24 0.02069 0.00040 0.00910
Cl25 -0.00019 0.00009 0.00179
Cl26 -0.00121 -0.00002 -0.00071
Cl27 0.00005 -0.00018 -0.00272
Cl28 -0.00109 0.00005 0.00217
Cl29 0.00006 -0.00215 -0.00223
Cl30 -0.00150 0.00033 -0.00101
Cl31 -0.00019 0.00003 -0.00081
Cl32 -0.00006 -0.00061 -0.00068
Cl33 0.00027 -0.00070 0.00081
Cl34 -0.00042 -0.00018 0.00015
Cl35 -0.00102 0.00009 -0.00141
Cl36 -0.00037 0.00050 0.00156
Ca1 -0.00122 -0.00014 0.00185
Ca2 0.00041 -0.00019 0.00143
Ca3 -0.00021 -0.00063 0.00080
Ca4 0.00049 0.00021 0.00111
Rb1 -0.00251 0.00192 -0.00050
Rb2 0.00111 -0.00198 0.00018
Rb3 0.00030 -0.00090 0.00068
Rb4 -0.00033 -0.00017 0.00238
Rb5 0.00271 0.00309 0.00201
Rb6 -0.00152 -0.00372 -0.00250
Rb7 0.00095 0.00275 0.00051
Rb8 -0.00246 -0.00204 -0.00130
Rb9 -0.00046 0.00029 0.00112
Rb10 -0.00085 0.00105 0.00097
Rb11 -0.00265 0.00103 -0.00170
Rb12 0.00170 -0.00265 0.00018
Sr1 0.00227 -0.00007 0.00958
Sr2 0.01011 -0.00110 -0.00559
Sr3 0.00125 -0.00017 0.00155
Sr4 -0.00042 0.00107 -0.00233
Cd1 -0.03663 -0.00050 -0.07952
Cd2 0.00057 -0.00162 -0.00140
Cd3 0.00078 0.00104 0.00167
Cd4 0.00261 0.00165 0.01178

Cd1 moved by -0.00473 -0.00002 -0.01423
Cl1 -0.00034 -0.00019 0.00071
Cl2 0.00032 0.00205 0.00178
Cl3 -0.00064 -0.00046 -0.00345
Cl4 0.00697 -0.00057 -0.02158
Cl5 -0.00331 0.00061 0.00249
Cl6 -0.02161 -0.00110 -0.00896
Cl7 0.00870 0.00052 -0.02646
Cl8 -0.00212 0.00078 0.00196
Cl9 0.00031 -0.00014 0.00370
Cl10 -0.00142 0.00168 -0.00320
Cl11 -0.00070 0.00061 -0.00012
Cl12 0.00062 -0.00139 0.00210
Cl13 0.00007 0.00000 0.00093
Cl14 0.00105 -0.00029 -0.00002
Cl15 -0.00007 0.00020 -0.00037
Cl16 -0.00020 0.00027 -0.00151
Cl17 0.00118 -0.00174 0.00144
Cl18 0.00021 0.00016 -0.00102
Cl19 0.00081 -0.00437 0.00108
Cl20 0.00046 0.00014 0.00133
Cl21 0.00163 0.00155 -0.00123
Cl22 0.00087 0.00075 -0.00158
Cl23 0.00285 0.00013 0.00054
Cl24 -0.02006 -0.00063 -0.00992
Cl25 -0.00084 0.00015 -0.00005
Cl26 0.00312 0.00001 0.00265
Cl27 0.00011 -0.00012 0.00361
Cl28 0.00150 -0.00018 -0.00077
Cl29 0.00048 0.00290 0.00124
Cl30 -0.00148 -0.00029 0.00046
Cl31 -0.00021 -0.00001 0.00035
Cl32 -0.00006 -0.00059 0.00039
Cl33 0.00072 -0.00070 -0.00046
Cl34 -0.00001 -0.00016 -0.00161
Cl35 -0.00096 0.00053 0.00163
Cl36 -0.00006 0.00041 -0.00021
Ca1 -0.00100 0.00172 0.00003
Ca2 0.00046 -0.00031 -0.00208
Ca3 -0.00039 0.00094 -0.00134
Ca4 0.00065 -0.00133 -0.00118
Rb1 0.00081 -0.00248 0.00098
Rb2 -0.00189 0.00416 -0.00061
Rb3 0.00082 -0.00069 -0.00264
Rb4 0.00023 -0.00038 -0.00079
Rb5 -0.00052 -0.00329 0.00097
Rb6 0.00200 0.00088 -0.00081
Rb7 -0.00159 -0.00226 -0.00065
Rb8 0.00108 0.00197 0.00125
Rb9 -0.00116 0.00040 -0.00171
Rb10 -0.00153 0.00099 -0.00208
Rb11 0.00090 -0.00320 0.00116
Rb12 -0.00136 0.00338 -0.00120
Sr1 -0.00189 -0.00023 -0.01046
Sr2 -0.01100 -0.00073 0.00662
Sr3 0.00107 -0.00201 0.00006
Sr4 -0.00043 0.00108 0.00130
Cd1 0.03855 -0.00104 0.08039
Cd2 0.00011 -0.00104 0.00181
Cd3 0.00038 0.00093 -0.00338
Cd4 -0.00218 0.00210 -0.01150

Cd2 moved by 0.01500 0.00000 0.00000
Cl1 -0.00002 -0.00036 0.00003
Cl2 -0.00019 0.00014 0.00039
Cl3 -0.00218 -0.00027 -0.00090
Cl4 -0.00017 -0.00074 -0.00008
Cl5 -0.00093 0.00056 0.00011
Cl6 -0.00005 -0.00069 0.00042
Cl7 0.00043 0.00115 -0.00024
Cl8 -0.00047 0.00082 0.00011
Cl9 0.00015 -0.00019 0.00038
Cl10 0.00177 0.00099 -0.00014
Cl11 -0.00102 0.00022 -0.00068
Cl12 0.00086 -0.00011 0.00034
Cl13 0.00069 -0.00003 0.00177
Cl14 0.00141 -0.00019 0.00115
Cl15 0.00442 0.00029 0.00676
Cl16 0.00510 0.00048 0.00896
Cl17 0.00126 -0.00151 -0.00038
Cl18 0.03331 0.00027 -0.01249
Cl19 0.00037 -0.00178 -0.00050
Cl20 0.00074 0.00038 0.00042
Cl21 0.00305 0.00141 0.00012
Cl22 0.00057 0.00051 -0.00013
Cl23 0.00048 0.00047 -0.00109
Cl24 -0.00004 -0.00033 -0.00047
Cl25 -0.00059 0.00041 0.00087
Cl26 0.00096 -0.00037 0.00104
Cl27 0.00008 -0.00008 0.00041
Cl28 -0.00251 -0.00013 0.00012
Cl29 0.00058 0.00089 -0.00067
Cl30 -0.00173 0.00007 -0.00022
Cl31 -0.00068 0.00000 -0.00056
Cl32 -0.00050 -0.00061 -0.00046
Cl33 -0.00222 -0.00071 -0.00055
Cl34 -0.00257 -0.00021 -0.00143
Cl35 -0.00089 0.00032 -0.00024
Cl36 0.03560 -0.00016 -0.01218
Ca1 0.00007 0.00079 0.00093
Ca2 0.00044 0.00001 -0.00043
Ca3 -0.00196 0.00009 0.00212
Ca4 0.00165 -0.00056 -0.00003
Rb1 -0.00014 -0.00215 0.00169
Rb2 -0.00024 -0.00153 -0.00209
Rb3 0.00065 -0.00080 -0.00087
Rb4 -0.00017 -0.00028 0.00066
Rb5 0.00179 -0.00204 0.00283
Rb6 0.00034 -0.00438 -0.00369
Rb7 -0.00049 0.00302 -0.00214
Rb8 -0.00001 0.00172 0.00112
Rb9 -0.00092 0.00036 -0.00042
Rb10 -0.00109 0.00101 -0.00045
Rb11 -0.00092 0.00183 -0.00226
Rb12 0.00096 0.00250 0.00111
Sr1 0.00021 0.00011 -0.00052
Sr2 -0.00032 -0.00090 0.00072
Sr3 -0.00062 -0.00108 0.00297
Sr4 0.02014 0.00119 0.00472
Cd1 0.00124 -0.00065 0.00067
Cd2 -0.09648 -0.00139 0.00425
Cd3 0.00057 0.00072 -0.00094
Cd4 0.00024 0.00159 0.00005

Cd2 moved by -0.01500 0.00000 0.00000
Cl1 -0.00075 0.00065 0.00034
Cl2 0.00047 0.00029 0.00026
Cl3 0.00240 -0.00051 0.00010
Cl4 -0.00027 -0.00033 -0.00014
Cl5 -0.00097 0.00067 0.00005
Cl6 -0.00057 -0.00115 0.00050
Cl7 0.00025 0.00074 0.00008
Cl8 -0.00047 0.00068 0.00007
Cl9 0.00016 -0.00005 0.00041
Cl10 -0.00314 0.00082 -0.00018
Cl11 -0.00047 0.00032 -0.00075
Cl12 0.00008 0.00093 0.00083
Cl13 -0.00061 0.00001 -0.00080
Cl14 0.00065 -0.00020 -0.00174
Cl15 -0.00422 0.00014 -0.00571
Cl16 -0.00475 0.00009 -0.00927
Cl17 0.00109 -0.00153 0.00008
Cl18 -0.03610 0.00009 0.01320
Cl19 0.00094 -0.00186 -0.00065
Cl20 0.00003 -0.00069 0.00075
Cl21 -0.00200 0.00163 0.00010
Cl22 0.00075 0.00107 -0.00019
Cl23 0.00048 -0.00024 -0.00126
Cl24 -0.00039 0.00007 -0.00035
Cl25 -0.00044 -0.00018 0.00085
Cl26 0.00097 0.00035 0.00090
Cl27 0.00008 -0.00022 0.00048
Cl28 0.00292 -0.00004 0.00128
Cl29 -0.00004 -0.00014 -0.00033
Cl30 -0.00124 -0.00003 -0.00033
Cl31 0.00028 0.00002 0.00010
Cl32 0.00038 -0.00059 0.00017
Cl33 0.00321 -0.00070 0.00085
Cl34 0.00214 -0.00014 0.00001
Cl35 -0.00110 0.00031 0.00045
Cl36 -0.03278 0.00099 0.01245
Ca1 -0.00229 0.00078 0.00093
Ca2 0.00043 -0.00050 -0.00022
Ca3 0.00137 0.00023 -0.00268
Ca4 -0.00052 -0.00056 -0.00001
Rb1 -0.00158 0.00157 -0.00119
Rb2 -0.00053 0.00367 0.00163
Rb3 0.00048 -0.00080 -0.00109
Rb4 0.00007 -0.00026 0.00093
Rb5 0.00042 0.00187 0.00012
Rb6 0.00015 0.00158 0.00041
Rb7 -0.00015 -0.00257 0.00202
Rb8 -0.00135 -0.00181 -0.00120
Rb9 -0.00069 0.00034 -0.00017
Rb10 -0.00128 0.00103 -0.00065
Rb11 -0.00085 -0.00397 0.00169
Rb12 -0.00065 -0.00173 -0.00211
Sr1 0.00017 -0.00040 -0.00041
Sr2 -0.00057 -0.00087 0.00032
Sr3 0.00291 -0.00109 -0.00133
Sr4 -0.02098 0.00100 -0.00575
Cd1 0.00054 -0.00089 0.00041
Cd2 0.09716 -0.00122 -0.00378
Cd3 0.00058 0.00126 -0.00076
Cd4 0.00020 0.00216 0.00028

Cd2 moved by 0.00647 0.01353 0.00000
Cl1 -0.00024 0.00000 -0.00025
Cl2 -0.00004 -0.00004 0.00043
Cl3 -0.00088 -0.00110 -0.00062
Cl4 -0.00051 -0.00220 0.00244
Cl5 -0.00137 0.00047 0.00021
Cl6 0.00429 -0.00352 0.00065
Cl7 0.00096 -0.00079 -0.00254
Cl8 -0.00011 0.00066 0.00014
Cl9 0.00015 -0.00023 0.00017
Cl10 0.00054 0.01580 0.00003
Cl11 -0.00083 0.00017 -0.00067
Cl12 0.00057 0.00056 0.00019
Cl13 0.00029 0.00036 0.00109
Cl14 0.00122 0.00016 0.00029
Cl15 0.00183 0.00269 0.00244
Cl16 0.00244 0.00276 0.00422
Cl17 0.00121 -0.00142 -0.00020
Cl18 0.01573 0.00253 -0.00586
Cl19 0.00056 -0.00218 -0.00054
Cl20 0.00057 0.00020 0.00089
Cl21 0.00155 0.02304 0.00008
Cl22 0.00031 -0.00067 -0.00154
Cl23 0.00095 -0.00003 -0.00105
Cl24 -0.00487 -0.00311 -0.00093
Cl25 -0.00022 -0.00109 0.00244
Cl26 0.00051 -0.00052 0.00096
Cl27 0.00008 -0.00020 0.00057
Cl28 -0.00101 -0.00132 0.00042
Cl29 0.00047 0.00090 -0.00022
Cl30 -0.00163 -0.00010 -0.00025
Cl31 -0.00040 0.00011 -0.00033
Cl32 -0.00028 -0.00051 -0.00031
Cl33 -0.00069 -0.00035 -0.00003
Cl34 -0.00123 0.00012 -0.00115
Cl35 -0.00094 0.00041 -0.00004
Cl36 0.01373 0.00224 -0.00439
Ca1 -0.00059 0.00073 0.00099
Ca2 0.00023 0.00022 0.00034
Ca3 -0.00099 -0.00020 0.00051
Ca4 0.00104 -0.00068 -0.00009
Rb1 -0.00276 -0.00061 -0.00104
Rb2 -0.00222 0.00052 0.00055
Rb3 0.00061 -0.00075 -0.00100
Rb4 -0.00010 -0.00031 0.00070
Rb5 -0.00048 -0.00082 0.00018
Rb6 -0.00190 -0.00258 -0.00074
Rb7 0.00178 0.00200 -0.00300
Rb8 0.00164 0.00127 0.00223
Rb9 -0.00087 0.00039 -0.00038
Rb10 -0.00114 0.00098 -0.00054
Rb11 0.00142 0.00032 -0.00302
Rb12 0.00262 0.00145 0.00224
Sr1 0.00043 0.00035 0.00057
Sr2 -0.00037 0.00906 0.00075
Sr3 0.00035 -0.00155 0.00192
Sr4 0.00836 0.00131 0.00176
Cd1 0.00084 0.01183 0.00037
Cd2 -0.04143 -0.05987 0.00282
Cd3 0.00083 0.00118 -0.00174
Cd4 -0.00004 0.00204 -0.00113

Cd2 moved by -0.00647 -0.01353 0.00000
Cl1 -0.00053 0.00029 0.00063
Cl2 0.00031 0.00046 0.00022
Cl3 0.00110 0.00026 -0.00018
Cl4 0.00007 0.00112 -0.00264
Cl5 -0.00052 0.00075 -0.00004
Cl6 -0.00492 0.00168 0.00028
Cl7 -0.00028 0.00266 0.00235
Cl8 -0.00083 0.00083 0.00003
Cl9 0.00016 0.00000 0.00061
Cl10 -0.00200 -0.01193 -0.00039
Cl11 -0.00065 0.00038 -0.00076
Cl12 0.00037 0.00026 0.00097
Cl13 -0.00020 -0.00038 -0.00011
Cl14 0.00084 -0.00055 -0.00090
Cl15 -0.00158 -0.00230 -0.00157
Cl16 -0.00215 -0.00213 -0.00429
Cl17 0.00114 -0.00161 -0.00010
Cl18 -0.01574 -0.00190 0.00563
Cl19 0.00075 -0.00147 -0.00062
Cl20 0.00020 -0.00051 0.00028
Cl21 -0.00033 -0.02243 0.00017
Cl22 0.00100 0.00227 0.00124
Cl23 0.00002 0.00025 -0.00129
Cl24 0.00444 0.00284 0.00011
Cl25 -0.00081 0.00133 -0.00073
Cl26 0.00142 0.00050 0.00098
Cl27 0.00008 -0.00010 0.00031
Cl28 0.00141 0.00121 0.00098
Cl29 0.00007 -0.00015 -0.00078
Cl30 -0.00135 0.00015 -0.00030
Cl31 0.00000 -0.00009 -0.00013
Cl32 0.00015 -0.00068 0.00001
Cl33 0.00167 -0.00105 0.00037
Cl34 0.00080 -0.00047 -0.00030
Cl35 -0.00104 0.00022 0.00024
Cl36 -0.01381 -0.00154 0.00563
Ca1 -0.00163 0.00085 0.00089
Ca2 0.00064 -0.00071 -0.00100
Ca3 0.00040 0.00052 -0.00109
Ca4 0.00010 -0.00044 0.00003
Rb1 0.00106 0.00007 0.00154
Rb2 0.00146 0.00166 -0.00101
Rb3 0.00052 -0.00083 -0.00097
Rb4 0.00000 -0.00024 0.00089
Rb5 0.00267 0.00062 0.00277
Rb6 0.00236 -0.00027 -0.00254
Rb7 -0.00246 -0.00151 0.00290
Rb8 -0.00304 -0.00134 -0.00233
Rb9 -0.00074 0.00030 -0.00021
Rb10 -0.00123 0.00105 -0.00056
Rb11 -0.00315 -0.00249 0.00244
Rb12 -0.00228 -0.00071 -0.00322
Sr1 -0.00006 -0.00065 -0.00147
Sr2 -0.00053 -0.01096 0.00029
Sr3 0.00194 -0.00062 -0.00027
Sr4 -0.00921 0.00088 -0.00279
Cd1 0.00094 -0.01323 0.00071
Cd2 0.04214 0.05744 -0.00243
Cd3 0.00032 0.00079 0.00005
Cd4 0.00047 0.00171 0.00144

Cd2 moved by 0.00473 0.00002 0.01423
Cl1 0.00001 -0.00203 -0.00130
Cl2 -0.00002 0.00050 -0.00022
Cl3 -0.00026 -0.00042 0.00064
Cl4 -0.00039 -0.00063 0.00094
Cl5 -0.00098 0.00061 -0.00041
Cl6 -0.00019 -0.00072 0.00131
Cl7 0.00009 0.00110 0.00110
Cl8 -0.00044 0.00081 -0.00041
Cl9 0.00018 -0.00037 -0.00112
Cl10 0.00013 0.00035 0.00293
Cl11 -0.00090 0.00056 -0.00138
Cl12 0.00090 -0.00198 -0.00118
Cl13 0.00252 -0.00006 -0.00038
Cl14 0.00313 -0.00023 -0.00107
Cl15 0.01111 0.00029 0.03140
Cl16 0.01245 0.00088 0.03303
Cl17 0.00144 -0.00150 -0.00351
Cl18 0.00215 0.00026 0.00147
Cl19 0.00055 -0.00231 -0.00120
Cl20 0.00072 0.00244 -0.00107
Cl21 0.00137 0.00132 0.00327
Cl22 0.00082 0.00063 0.00058
Cl23 0.00058 0.00034 -0.00157
Cl24 0.00007 -0.00022 0.00047
Cl25 -0.00039 0.00033 0.00171
Cl26 0.00090 -0.00015 0.00062
Cl27 0.00008 0.00009 -0.00157
Cl28 -0.00021 -0.00002 0.00184
Cl29 0.00059 0.00271 -0.00200
Cl30 -0.00160 -0.00044 -0.00089
Cl31 -0.00217 0.00000 -0.00261
Cl32 -0.00164 -0.00064 -0.00229
Cl33 -0.00127 -0.00067 0.00098
Cl34 -0.00219 -0.00024 -0.00012
Cl35 -0.00069 0.00033 -0.00334
Cl36 0.00111 0.00043 0.00255
Ca1 -0.00060 0.00089 0.00332
Ca2 0.00049 0.00070 0.00064
Ca3 -0.00356 -0.00019 0.01162
Ca4 0.00115 -0.00046 0.00203
Rb1 0.00143 -0.00367 0.00009
Rb2 -0.00153 0.00203 -0.00095
Rb3 0.00087 -0.00084 0.00065
Rb4 -0.00043 -0.00027 0.00215
Rb5 0.00323 -0.00369 0.00150
Rb6 -0.00126 -0.00018 -0.00242
Rb7 -0.00186 -0.00109 -0.00084
Rb8 0.00134 0.00322 -0.00015
Rb9 -0.00121 0.00032 0.00097
Rb10 -0.00087 0.00106 0.00101
Rb11 -0.00237 -0.00235 -0.00092
Rb12 0.00250 0.00402 -0.00075
Sr1 0.00013 0.00083 0.00033
Sr2 -0.00036 -0.00099 -0.00118
Sr3 -0.00190 -0.00112 0.01202
Sr4 0.00190 0.00103 -0.00358
Cd1 0.00087 -0.00085 -0.00098
Cd2 -0.02634 -0.00050 -0.08310
Cd3 0.00067 -0.00004 0.00019
Cd4 0.00015 0.00087 0.00113

Cd2 moved by -0.00473 -0.00002 -0.01423
Cl1 -0.00079 0.00235 0.00169
Cl2 0.00029 -0.00006 0.00087
Cl3 0.00047 -0.00040 -0.00144
Cl4 -0.00005 -0.00044 -0.00119
Cl5 -0.00092 0.00061 0.00057
Cl6 -0.00043 -0.00112 -0.00039
Cl7 0.00059 0.00079 -0.00125
Cl8 -0.00050 0.00069 0.00059
Cl9 0.00013 0.00013 0.00190
Cl10 -0.00149 0.00146 -0.00325
Cl11 -0.00058 -0.00002 -0.00006
Cl12 0.00004 0.00276 0.00233
Cl13 -0.00240 0.00004 0.00136
Cl14 -0.00110 -0.00016 0.00047
Cl15 -0.01004 0.00009 -0.02736
Cl16 -0.01319 -0.00036 -0.03660
Cl17 0.00092 -0.00154 0.00319
Cl18 -0.00146 0.00017 -0.00190
Cl19 0.00076 -0.00133 0.00004
Cl20 0.00006 -0.00273 0.00224
Cl21 -0.00032 0.00173 -0.00304
Cl22 0.00050 0.00096 -0.00092
Cl23 0.00038 -0.00012 -0.00078
Cl24 -0.00050 -0.00004 -0.00128
Cl25 -0.00064 -0.00009 0.00004
Cl26 0.00103 0.00014 0.00133
Cl27 0.00008 -0.00039 0.00246
Cl28 0.00062 -0.00011 -0.00044
Cl29 -0.00005 -0.00199 0.00100
Cl30 -0.00137 0.00047 0.00034
Cl31 0.00175 0.00003 0.00214
Cl32 0.00154 -0.00056 0.00199
Cl33 0.00223 -0.00073 -0.00063
Cl34 0.00178 -0.00011 -0.00135
Cl35 -0.00130 0.00029 0.00357
Cl36 -0.00177 0.00048 -0.00114
Ca1 -0.00162 0.00068 -0.00144
Ca2 0.00038 -0.00120 -0.00128
Ca3 0.00294 0.00051 -0.01207
Ca4 -0.00002 -0.00066 -0.00210
Rb1 -0.00311 0.00308 0.00038
Rb2 0.00077 0.00013 0.00053
Rb3 0.00026 -0.00076 -0.00261
Rb4 0.00033 -0.00027 -0.00057
Rb5 -0.00104 0.00355 0.00148
Rb6 0.00173 -0.00265 -0.00090
Rb7 0.00119 0.00157 0.00068
Rb8 -0.00273 -0.00333 0.00009
Rb9 -0.00040 0.00037 -0.00156
Rb10 -0.00150 0.00099 -0.00211
Rb11 0.00062 0.00019 0.00039
Rb12 -0.00216 -0.00323 -0.00028
Sr1 0.00024 -0.00111 -0.00127
Sr2 -0.00054 -0.00080 0.00222
Sr3 0.00423 -0.00105 -0.01048
Sr4 -0.00275 0.00116 0.00256
Cd1 0.00091 -0.00067 0.00206
Cd2 0.02723 -0.00218 0.08383
Cd3 0.00048 0.00200 -0.00191
Cd4 0.00029 0.00289 -0.00079

Cd3 moved by 0.01500 0.00000 0.00000
Cl1 -0.00064 0.00012 0.00016
Cl2 -0.00237 0.00034 0.00084
Cl3 -0.00015 -0.00040 -0.00041
Cl4 -0.00021 -0.00053 -0.00024
Cl5 0.00035 0.00058 -0.00099
Cl6 -0.00071 -0.00091 0.00078
Cl7 -0.00188 0.00100 0.00067
Cl8 0.03888 0.00176 0.01345
Cl9 -0.00269 -0.00009 0.00094
Cl10 -0.00095 0.00100 -0.00021
Cl11 -0.00103 0.00029 -0.00079
Cl12 -0.00205 0.00043 0.00112
Cl13 0.00013 0.00023 0.00056
Cl14 0.00103 -0.00012 -0.00033
Cl15 0.00010 -0.00004 0.00044
Cl16 0.00011 0.00021 -0.00006
Cl17 0.00115 -0.00126 -0.00014
Cl18 0.00024 0.00059 -0.00027
Cl19 0.00102 -0.00099 -0.00034
Cl20 0.00336 -0.00058 0.00068
Cl21 0.00085 0.00089 0.00027
Cl22 0.00073 0.00082 0.00027
Cl23 -0.00029 0.00008 -0.00078
Cl24 -0.00010 -0.00011 -0.00157
Cl25 0.00423 0.00006 -0.00765
Cl26 0.03544 0.00066 0.01310
Cl27 0.00411 -0.00042 -0.00346
Cl28 0.00055 0.00042 0.00091
Cl29 0.00062 -0.00039 -0.00024
Cl30 0.00119 0.00009 -0.00037
Cl31 -0.00002 -0.00026 -0.00012
Cl32 -0.00010 -0.00104 -0.00026
Cl33 0.00056 -0.00094 0.00019
Cl34 -0.00021 -0.00010 -0.00069
Cl35 -0.00093 0.00057 0.00014
Cl36 -0.00022 0.00038 0.00066
Ca1 -0.00115 0.00049 0.00106
Ca2 0.00133 -0.00022 -0.00024
Ca3 -0.00009 -0.00003 -0.00044
Ca4 0.00090 -0.00061 -0.00014
Rb1 -0.00018 0.00167 -0.00112
Rb2 -0.00029 0.00107 -0.00038
Rb3 0.00005 0.00221 0.00142
Rb4 0.00011 -0.00318 0.00289
Rb5 0.00120 -0.00007 0.00135
Rb6 0.00098 -0.00328 -0.00301
Rb7 -0.00044 -0.00250 0.00192
Rb8 -0.00080 -0.00003 0.00006
Rb9 -0.00001 -0.00149 -0.00173
Rb10 -0.00047 0.00309 -0.00224
Rb11 -0.00100 -0.00108 -0.00018
Rb12 0.00028 0.00299 0.00141
Sr1 0.02083 -0.00051 -0.00570
Sr2 -0.00198 -0.00091 -0.00160
Sr3 0.00118 -0.00085 0.00089
Sr4 -0.00039 0.00088 -0.00046
Cd1 0.00190 -0.00076 0.00040
Cd2 0.00033 -0.00108 0.00031
Cd3 -0.10107 -0.00005 -0.00776
Cd4 -0.00133 0.00198 -0.00297

Cd3 moved by -0.01500 0.00000 0.00000
Cl1 -0.00014 0.00018 0.00022
Cl2 0.00265 0.00005 -0.00018
Cl3 0.00036 -0.00041 -0.00039
Cl4 -0.00023 -0.00054 0.00003
Cl5 -0.00223 0.00065 0.00114
Cl6 0.00009 -0.00094 0.00015
Cl7 0.00257 0.00088 -0.00081
Cl8 -0.03636 -0.00018 -0.01223
Cl9 0.00300 -0.00015 -0.00019
Cl10 -0.00041 0.00094 -0.00010
Cl11 -0.00045 0.00026 -0.00064
Cl12 0.00299 0.00041 0.00004
Cl13 -0.00003 -0.00026 0.00042
Cl14 0.00103 -0.00027 -0.00027
Cl15 0.00022 0.00048 0.00057
Cl16 0.00010 0.00036 -0.00015
Cl17 0.00120 -0.00177 -0.00016
Cl18 0.00022 -0.00017 -0.00010
Cl19 0.00030 -0.00265 -0.00082
Cl20 -0.00257 0.00015 0.00050
Cl21 0.00020 0.00198 -0.00005
Cl22 0.00059 0.00077 -0.00060
Cl23 0.00124 0.00014 -0.00156
Cl24 -0.00035 -0.00015 0.00077
Cl25 -0.00541 0.00017 0.00930
Cl26 -0.03685 -0.00073 -0.01229
Cl27 -0.00383 0.00012 0.00435
Cl28 -0.00014 -0.00056 0.00048
Cl29 -0.00008 0.00112 -0.00076
Cl30 -0.00417 0.00011 -0.00019
Cl31 -0.00039 0.00028 -0.00035
Cl32 -0.00001 -0.00016 -0.00004
Cl33 0.00043 -0.00047 0.00014
Cl34 -0.00022 -0.00025 -0.00076
Cl35 -0.00105 0.00005 0.00008
Cl36 -0.00021 0.00053 0.00069
Ca1 -0.00107 0.00108 0.00081
Ca2 -0.00045 -0.00027 -0.00040
Ca3 -0.00052 0.00029 -0.00009
Ca4 0.00024 -0.00045 0.00008
Rb1 -0.00153 -0.00223 0.00159
Rb2 -0.00047 0.00109 -0.00007
Rb3 0.00105 -0.00378 -0.00337
Rb4 -0.00022 0.00261 -0.00129
Rb5 0.00100 -0.00010 0.00162
Rb6 -0.00052 0.00044 -0.00029
Rb7 -0.00020 0.00300 -0.00206
Rb8 -0.00058 -0.00005 -0.00013
Rb9 -0.00159 0.00220 0.00116
Rb10 -0.00189 -0.00107 0.00116
Rb11 -0.00076 -0.00108 -0.00037
Rb12 0.00006 -0.00225 -0.00244
Sr1 -0.02046 0.00022 0.00478
Sr2 0.00110 -0.00092 0.00267
Sr3 0.00113 -0.00131 0.00071
Sr4 -0.00046 0.00132 -0.00056
Cd1 -0.00012 -0.00072 0.00066
Cd2 0.00035 -0.00164 0.00010
Cd3 0.10212 0.00196 0.00622
Cd4 0.00174 0.00177 0.00325

Cd3 moved by 0.00647 0.01353 0.00000
Cl1 -0.00049 -0.00003 0.00015
Cl2 -0.00086 -0.00103 0.00047
Cl3 0.00000 -0.00050 -0.00037
Cl4 -0.00022 -0.00044 -0.00017
Cl5 -0.00052 0.00099 -0.00042
Cl6 -0.00047 -0.00083 0.00059
Cl7 -0.00064 0.00127 0.00019
Cl8 0.01660 0.00323 0.00593
Cl9 -0.00111 0.00026 0.00068
Cl10 -0.00078 0.00078 -0.00022
Cl11 -0.00088 0.00012 -0.00065
Cl12 -0.00060 -0.00086 0.00080
Cl13 0.00396 -0.00267 0.00045
Cl14 0.00128 -0.00029 -0.00030
Cl15 -0.00020 -0.00136 0.00224
Cl16 0.00009 0.00017 0.00010
Cl17 0.00159 -0.00300 -0.00191
Cl18 0.00067 0.00002 -0.00021
Cl19 0.00087 -0.00118 -0.00074
Cl20 0.00102 0.01529 0.00014
Cl21 0.00064 0.00137 0.00054
Cl22 0.00069 0.00090 0.00001
Cl23 0.00028 0.00021 -0.00109
Cl24 -0.00016 0.00020 -0.00093
Cl25 0.00156 0.00252 -0.00305
Cl26 0.01681 0.00245 0.00654
Cl27 0.00148 0.00220 -0.00049
Cl28 0.00041 0.00034 0.00046
Cl29 0.00035 0.00062 -0.00008
Cl30 -0.00044 0.01961 -0.00094
Cl31 -0.00401 -0.00288 -0.00029
Cl32 -0.00050 -0.00126 -0.00020
Cl33 0.00007 -0.00238 -0.00158
Cl34 -0.00021 -0.00023 -0.00092
Cl35 -0.00041 -0.00134 0.00197
Cl36 -0.00056 0.00031 0.00072
Ca1 -0.00089 0.00104 0.00187
Ca2 0.00082 -0.00040 -0.00033
Ca3 -0.00012 0.01054 -0.00033
Ca4 0.00073 0.01023 0.00045
Rb1 0.00163 0.00093 -0.00217
Rb2 -0.00035 0.00108 -0.00029
Rb3 0.00265 0.00111 0.00260
Rb4 -0.00242 -0.00130 -0.00030
Rb5 0.00114 -0.00009 0.00142
Rb6 -0.00134 -0.00190 -0.00033
Rb7 -0.00256 -0.00066 -0.00121
Rb8 -0.00074 -0.00003 0.00001
Rb9 -0.00269 -0.00004 0.00091
Rb10 0.00149 0.00221 -0.00354
Rb11 -0.00092 -0.00109 -0.00025
Rb12 0.00219 0.00178 0.00197
Sr1 0.00937 -0.00017 -0.00282
Sr2 -0.00111 -0.00137 -0.00041
Sr3 0.00141 -0.00064 -0.00014
Sr4 -0.00062 0.00138 0.00033
Cd1 0.00132 -0.00081 0.00054
Cd2 0.00009 -0.00092 -0.00065
Cd3 -0.04410 -0.05500 -0.00404
Cd4 -0.00032 0.00162 -0.00072

Cd3 moved by -0.00647 -0.01353 0.00000
Cl1 -0.00028 0.00034 0.00022
Cl2 0.00113 0.00148 0.00019
Cl3 0.00021 -0.00030 -0.00043
Cl4 -0.00023 -0.00063 -0.00004
Cl5 -0.00137 0.00024 0.00058
Cl6 -0.00014 -0.00101 0.00033
Cl7 0.00132 0.00062 -0.00037
Cl8 -0.01704 -0.00195 -0.00561
Cl9 0.00142 -0.00050 0.00011
Cl10 -0.00058 0.00115 -0.00009
Cl11 -0.00060 0.00041 -0.00078
Cl12 0.00154 0.00164 0.00037
Cl13 -0.00387 0.00264 0.00054
Cl14 0.00077 -0.00010 -0.00031
Cl15 0.00053 0.00178 -0.00120
Cl16 0.00011 0.00039 -0.00031
Cl17 0.00077 -0.00005 0.00158
Cl18 -0.00021 0.00040 -0.00016
Cl19 0.00045 -0.00244 -0.00042
Cl20 -0.00040 -0.01383 0.00096
Cl21 0.00041 0.00151 -0.00031
Cl22 0.00063 0.00069 -0.00033
Cl23 0.00067 0.00002 -0.00125
Cl24 -0.00028 -0.00046 0.00011
Cl25 -0.00268 -0.00234 0.00493
Cl26 -0.01535 -0.00224 -0.00476
Cl27 -0.00126 -0.00248 0.00123
Cl28 0.00000 -0.00049 0.00094
Cl29 0.00019 0.00010 -0.00092
Cl30 -0.00237 -0.02176 0.00044
Cl31 0.00360 0.00290 -0.00018
Cl32 0.00038 0.00006 -0.00011
Cl33 0.00091 0.00099 0.00194
Cl34 -0.00022 -0.00012 -0.00053
Cl35 -0.00158 0.00198 -0.00178
Cl36 0.00013 0.00060 0.00063
Ca1 -0.00133 0.00054 0.00002
Ca2 0.00005 -0.00009 -0.00032
Ca3 -0.00049 -0.01015 -0.00020
Ca4 0.00040 -0.01142 -0.00051
Rb1 -0.00331 -0.00151 0.00263
Rb2 -0.00042 0.00107 -0.00016
Rb3 -0.00150 -0.00271 -0.00452
Rb4 0.00232 0.00078 0.00190
Rb5 0.00107 -0.00007 0.00155
Rb6 0.00182 -0.00090 -0.00297
Rb7 0.00190 0.00112 0.00107
Rb8 -0.00065 -0.00005 -0.00008
Rb9 0.00107 0.00071 -0.00148
Rb10 -0.00388 -0.00016 0.00247
Rb11 -0.00084 -0.00107 -0.00031
Rb12 -0.00188 -0.00101 -0.00300
Sr1 -0.00900 -0.00012 0.00190
Sr2 0.00023 -0.00046 0.00148
Sr3 0.00090 -0.00152 0.00176
Sr4 -0.00022 0.00081 -0.00137
Cd1 0.00047 -0.00066 0.00054
Cd2 0.00059 -0.00180 0.00104
Cd3 0.04525 0.05744 0.00236
Cd4 0.00073 0.00213 0.00099

Cd3 moved by 0.00473 0.00002 0.01423
Cl1 -0.00040 -0.00018 -0.00041
Cl2 -0.00102 0.00043 0.00172
Cl3 0.00007 -0.00014 -0.00115
Cl4 -0.00027 -0.00045 -0.00326
Cl5 -0.00335 0.00066 -0.00165
Cl6 0.00129 -0.00098 -0.00140
Cl7 0.00067 0.00095 0.00084
Cl8 0.02093 0.00133 0.00949
Cl9 -0.00005 -0.00006 0.00186
Cl10 -0.00072 0.00056 -0.00086
Cl11 -0.00079 0.00061 -0.00124
Cl12 -0.00072 0.00034 0.00201
Cl13 -0.00005 0.00004 0.00136
Cl14 0.00107 -0.00022 -0.00085
Cl15 -0.00002 0.00025 0.00124
Cl16 0.00003 0.00049 -0.00185
Cl17 0.00099 -0.00157 0.00099
Cl18 0.00025 0.00029 -0.00063
Cl19 0.00050 -0.00440 -0.00230
Cl20 0.00142 -0.00099 0.00418
Cl21 0.00039 0.00341 -0.00132
Cl22 0.00050 0.00072 -0.00344
Cl23 0.00285 0.00023 -0.00356
Cl24 -0.00237 -0.00019 -0.00211
Cl25 -0.00920 0.00017 0.02851
Cl26 0.02199 0.00041 0.01074
Cl27 -0.00736 0.00098 0.02324
Cl28 0.00004 -0.00184 -0.00087
Cl29 0.00010 0.00286 -0.00220
Cl30 -0.00077 -0.00006 0.00292
Cl31 -0.00005 0.00000 0.00072
Cl32 -0.00009 -0.00076 -0.00046
Cl33 0.00076 -0.00074 0.00095
Cl34 -0.00025 -0.00041 -0.00226
Cl35 -0.00072 0.00032 0.00111
Cl36 -0.00016 0.00047 0.00009
Ca1 -0.00121 0.00178 0.00169
Ca2 0.00046 -0.00030 0.00141
Ca3 -0.00036 -0.00024 -0.00199
Ca4 0.00073 -0.00076 -0.00168
Rb1 -0.00263 -0.00247 -0.00066
Rb2 -0.00068 0.00119 0.00146
Rb3 0.00219 0.00291 -0.00045
Rb4 0.00148 -0.00321 0.00119
Rb5 0.00084 -0.00022 0.00306
Rb6 -0.00143 0.00080 -0.00249
Rb7 0.00112 -0.00276 0.00061
Rb8 -0.00033 0.00003 0.00141
Rb9 -0.00259 0.00238 -0.00163
Rb10 -0.00296 -0.00098 -0.00193
Rb11 -0.00055 -0.00114 0.00122
Rb12 0.00152 0.00304 0.00018
Sr1 0.01078 -0.00039 -0.00655
Sr2 0.00157 -0.00100 0.01050
Sr3 0.00120 -0.00197 0.00179
Sr4 -0.00041 0.00185 0.00066
Cd1 0.00110 -0.00070 0.00306
Cd2 0.00025 -0.00216 0.00132
Cd3 -0.03812 0.00028 -0.08412
Cd4 0.00252 0.00158 0.01181

Cd3 moved by -0.00473 -0.00002 -0.01423
Cl1 -0.00037 0.00048 0.00079
Cl2 0.00130 0.00000 -0.00107
Cl3 0.00015 -0.00067 0.00035
Cl4 -0.00018 -0.00062 0.00304
Cl5 0.00144 0.00056 0.00180
Cl6 -0.00192 -0.00086 0.00232
Cl7 0.00001 0.00093 -0.00102
Cl8 -0.02088 0.00019 -0.00937
Cl9 0.00037 -0.00017 -0.00106
Cl10 -0.00064 0.00138 0.00054
Cl11 -0.00070 -0.00007 -0.00019
Cl12 0.00165 0.00047 -0.00084
Cl13 0.00015 -0.00006 -0.00039
Cl14 0.00098 -0.00018 0.00025
Cl15 0.00034 0.00019 -0.00024
Cl16 0.00018 0.00007 0.00164
Cl17 0.00136 -0.00146 -0.00128
Cl18 0.00021 0.00014 0.00025
Cl19 0.00081 0.00075 0.00114
Cl20 -0.00063 0.00057 -0.00299
Cl21 0.00066 -0.00056 0.00156
Cl22 0.00082 0.00087 0.00312
Cl23 -0.00188 -0.00001 0.00121
Cl24 0.00195 -0.00007 0.00130
Cl25 0.00903 0.00009 -0.02896
Cl26 -0.02117 -0.00044 -0.00880
Cl27 0.00686 -0.00118 -0.02034
Cl28 0.00037 0.00171 0.00228
Cl29 0.00044 -0.00211 0.00119
Cl30 -0.00221 0.00027 -0.00348
Cl31 -0.00035 0.00002 -0.00118
Cl32 -0.00002 -0.00044 0.00017
Cl33 0.00022 -0.00066 -0.00063
Cl34 -0.00019 0.00006 0.00081
Cl35 -0.00126 0.00030 -0.00088
Cl36 -0.00027 0.00044 0.00126
Ca1 -0.00101 -0.00020 0.00017
Ca2 0.00041 -0.00020 -0.00206
Ca3 -0.00025 0.00051 0.00146
Ca4 0.00041 -0.00032 0.00162
Rb1 0.00093 0.00191 0.00116
Rb2 -0.00009 0.00098 -0.00191
Rb3 -0.00105 -0.00447 -0.00152
Rb4 -0.00156 0.00265 0.00039
Rb5 0.00137 0.00004 -0.00009
Rb6 0.00191 -0.00364 -0.00078
Rb7 -0.00179 0.00326 -0.00073
Rb8 -0.00105 -0.00011 -0.00148
Rb9 0.00097 -0.00167 0.00103
Rb10 0.00058 0.00300 0.00082
Rb11 -0.00121 -0.00103 -0.00178
Rb12 -0.00121 -0.00230 -0.00118
Sr1 -0.01040 0.00010 0.00564
Sr2 -0.00247 -0.00082 -0.00950
Sr3 0.00111 -0.00020 -0.00020
Sr4 -0.00043 0.00034 -0.00168
Cd1 0.00067 -0.00077 -0.00197
Cd2 0.00043 -0.00055 -0.00090
Cd3 0.03918 0.00149 0.08263
Cd4 -0.00209 0.00217 -0.01145

Cd4 moved by 0.01500 0.00000 0.00000
Cl1 -0.00346 0.00029 -0.00038
Cl2 -0.00009 0.00022 0.00033
Cl3 0.00048 -0.00115 -0.00065
Cl4 0.00361 -0.00050 0.00382
Cl5 0.02848 0.00114 -0.00915
Cl6 0.00094 -0.00095 0.00152
Cl7 0.00038 0.00094 -0.00006
Cl8 0.00080 0.00075 0.00114
Cl9 -0.00280 -0.00011 -0.00024
Cl10 -0.00038 0.00174 -0.00041
Cl11 -0.00348 0.00031 -0.00128
Cl12 0.00023 0.00039 0.00062
Cl13 0.00005 0.00005 0.00050
Cl14 0.00114 0.00006 -0.00038
Cl15 0.00016 0.00029 0.00041
Cl16 0.00018 0.00004 -0.00005
Cl17 0.00117 -0.00128 -0.00014
Cl18 0.00027 0.00018 -0.00018
Cl19 0.00346 -0.00225 -0.00072
Cl20 0.00073 0.00058 0.00035
Cl21 0.00030 0.00141 0.00016
Cl22 -0.00232 0.00082 -0.00078
Cl23 0.02797 0.00028 -0.00944
Cl24 -0.00088 -0.00015 -0.00086
Cl25 -0.00047 0.00012 0.00089
Cl26 0.00030 -0.00003 0.00052
Cl27 0.00390 -0.00035 0.00378
Cl28 -0.00004 -0.00006 0.00073
Cl29 0.00277 0.00047 -0.00055
Cl30 -0.00114 -0.00066 -0.00050
Cl31 -0.00025 -0.00034 -0.00013
Cl32 0.00008 -0.00088 -0.00026
Cl33 0.00048 -0.00076 0.00011
Cl34 -0.00027 -0.00044 -0.00065
Cl35 -0.00094 0.00056 0.00010
Cl36 -0.00027 0.00081 0.00077
Ca1 -0.00085 0.00066 0.00109
Ca2 0.02261 -0.00049 0.00471
Ca3 -0.00035 -0.00008 -0.00034
Ca4 0.00061 -0.00034 -0.00007
Rb1 -0.00093 -0.00028 0.00020
Rb2 -0.00032 -0.00174 -0.00246
Rb3 0.00014 0.00207 -0.00334
Rb4 0.00006 -0.00301 -0.00121
Rb5 0.00108 0.00273 -0.00064
Rb6 0.00015 -0.00141 -0.00170
Rb7 -0.00025 0.00024 0.00012
Rb8 0.00000 0.00198 0.00161
Rb9 -0.00010 -0.00152 0.00123
Rb10 -0.00064 0.00285 0.00096
Rb11 -0.00031 -0.00289 0.00118
Rb12 0.00024 0.00037 -0.00036
Sr1 0.00103 -0.00013 -0.00051
Sr2 0.00039 -0.00092 0.00047
Sr3 0.00142 -0.00111 0.00089
Sr4 -0.00044 0.00133 -0.00062
Cd1 -0.00068 -0.00076 0.00357
Cd2 0.00036 -0.00165 0.00013
Cd3 -0.00097 0.00114 0.00210
Cd4 -0.08335 0.00151 0.00403

Cd4 moved by -0.01500 0.00000 0.00000
Cl1 0.00269 -0.00003 0.00076
Cl2 0.00036 0.00021 0.00032
Cl3 -0.00027 0.00035 -0.00015
Cl4 -0.00416 -0.00057 -0.00403
Cl5 -0.02737 0.00010 0.00853
Cl6 -0.00157 -0.00090 -0.00061
Cl7 0.00030 0.00094 -0.00011
Cl8 -0.00173 0.00075 -0.00095
Cl9 0.00311 -0.00013 0.00106
Cl10 -0.00098 0.00019 0.00010
Cl11 0.00200 0.00027 -0.00015
Cl12 0.00070 0.00042 0.00054
Cl13 0.00004 -0.00007 0.00048
Cl14 0.00091 -0.00046 -0.00022
Cl15 0.00017 0.00014 0.00060
Cl16 0.00002 0.00052 -0.00016
Cl17 0.00118 -0.00174 -0.00017
Cl18 0.00020 0.00025 -0.00020
Cl19 -0.00213 -0.00155 -0.00045
Cl20 0.00005 -0.00087 0.00082
Cl21 0.00075 0.00144 0.00007
Cl22 0.00364 0.00078 0.00043
Cl23 -0.03009 -0.00012 0.00786
Cl24 0.00046 -0.00011 0.00005
Cl25 -0.00056 0.00011 0.00082
Cl26 0.00162 0.00001 0.00142
Cl27 -0.00364 0.00005 -0.00290
Cl28 0.00045 -0.00007 0.00066
Cl29 -0.00224 0.00047 -0.00045
Cl30 -0.00183 0.00068 -0.00005
Cl31 -0.00016 0.00036 -0.00033
Cl32 -0.00019 -0.00032 -0.00004
Cl33 0.00050 -0.00065 0.00022
Cl34 -0.00016 0.00010 -0.00080
Cl35 -0.00104 0.00005 0.00011
Cl36 -0.00016 0.00010 0.00058
Ca1 -0.00137 0.00085 0.00079
Ca2 -0.02174 -0.00001 -0.00536
Ca3 -0.00025 0.00039 -0.00019
Ca4 0.00053 -0.00077 0.00001
Rb1 -0.00077 -0.00029 0.00029
Rb2 -0.00043 0.00392 0.00203
Rb3 0.00096 -0.00364 0.00137
Rb4 -0.00017 0.00245 0.00279
Rb5 0.00113 -0.00293 0.00363
Rb6 0.00032 -0.00142 -0.00159
Rb7 -0.00040 0.00024 -0.00024
Rb8 -0.00140 -0.00204 -0.00166
Rb9 -0.00149 0.00223 -0.00184
Rb10 -0.00171 -0.00082 -0.00208
Rb11 -0.00146 0.00072 -0.00172
Rb12 0.00009 0.00038 -0.00066
Sr1 -0.00065 -0.00016 -0.00043
Sr2 -0.00129 -0.00091 0.00059
Sr3 0.00089 -0.00100 0.00071
Sr4 -0.00040 0.00085 -0.00041
Cd1 0.00249 -0.00071 -0.00253
Cd2 0.00032 -0.00106 0.00028
Cd3 0.00210 0.00083 -0.00376
Cd4 0.08386 0.00225 -0.00370

Cd4 moved by 0.00647 0.01353 0.00000
Cl1 -0.00166 -0.00094 -0.00003
Cl2 0.00004 0.00005 0.00036
Cl3 0.00021 -0.00023 -0.00079
Cl4 0.00127 0.00183 0.00093
Cl5 0.01114 0.00328 -0.00378
Cl6 0.00019 -0.00053 0.00096
Cl7 0.00036 0.00104 -0.00005
Cl8 0.00000 0.00117 0.00057
Cl9 -0.00114 0.00022 0.00006
Cl10 -0.00050 0.00160 0.00003
Cl11 -0.00191 -0.00090 -0.00094
Cl12 0.00034 0.00020 0.00055
Cl13 0.00034 -0.00012 0.00051
Cl14 0.00473 -0.00280 -0.00046
Cl15 0.00015 0.00016 0.00062
Cl16 -0.00019 -0.00112 0.00156
Cl17 0.00154 -0.00300 0.00168
Cl18 -0.00007 0.00007 -0.00013
Cl19 0.00136 0.02040 0.00010
Cl20 0.00059 0.00050 0.00076
Cl21 0.00045 0.00122 0.00010
Cl22 -0.00063 0.00115 -0.00039
Cl23 0.01338 0.00268 -0.00498
Cl24 -0.00047 -0.00003 -0.00055
Cl25 -0.00050 0.00022 0.00091
Cl26 0.00076 0.00009 0.00084
Cl27 0.00159 0.00224 0.00171
Cl28 0.00014 -0.00023 0.00077
Cl29 0.00130 0.02627 0.00024
Cl30 -0.00140 0.00019 -0.00071
Cl31 -0.00063 -0.00056 -0.00015
Cl32 -0.00359 -0.00340 -0.00013
Cl33 0.00048 -0.00082 -0.00006
Cl34 -0.00075 -0.00203 -0.00245
Cl35 -0.00055 -0.00105 -0.00147
Cl36 0.00018 0.00024 0.00071
Ca1 -0.00085 0.01130 0.00073
Ca2 0.01019 0.00015 0.00195
Ca3 -0.00013 0.00040 -0.00126
Ca4 0.00085 -0.00013 0.00082
Rb1 -0.00088 -0.00028 0.00020
Rb2 -0.00267 0.00009 0.00098
Rb3 0.00271 0.00088 -0.00463
Rb4 -0.00234 -0.00112 0.00183
Rb5 0.00346 0.00158 -0.00146
Rb6 0.00020 -0.00141 -0.00169
Rb7 -0.00030 0.00024 -0.00002
Rb8 0.00195 0.00102 0.00269
Rb9 -0.00274 -0.00018 -0.00153
Rb10 0.00114 0.00214 0.00221
Rb11 -0.00265 -0.00144 -0.00168
Rb12 0.00019 0.00038 -0.00047
Sr1 0.00056 -0.00031 -0.00047
Sr2 -0.00008 -0.00109 0.00046
Sr3 0.00120 0.00880 0.00055
Sr4 -0.00065 0.00158 0.00037
Cd1 0.00027 -0.00102 0.00161
Cd2 0.00009 -0.00119 -0.00070
Cd3 0.00000 0.00075 0.00013
Cd4 -0.03610 -0.06816 0.00247

Cd4 moved by -0.00647 -0.01353 0.00000
Cl1 0.00089 0.00126 0.00041
Cl2 0.00023 0.00038 0.00030
Cl3 0.00000 -0.00057 -0.00001
Cl4 -0.00178 -0.00293 -0.00128
Cl5 -0.01263 -0.00224 0.00385
Cl6 -0.00082 -0.00132 -0.00004
Cl7 0.00032 0.00084 -0.00013
Cl8 -0.00093 0.00033 -0.00040
Cl9 0.00145 -0.00046 0.00072
Cl10 -0.00087 0.00032 -0.00035
Cl11 0.00043 0.00142 -0.00049
Cl12 0.00060 0.00060 0.00061
Cl13 -0.00024 0.00010 0.00048
Cl14 -0.00267 0.00240 -0.00015
Cl15 0.00018 0.00027 0.00040
Cl16 0.00040 0.00169 -0.00179
Cl17 0.00081 -0.00004 -0.00197
Cl18 0.00053 0.00035 -0.00025
Cl19 -0.00023 -0.02185 -0.00122
Cl20 0.00019 -0.00079 0.00041
Cl21 0.00060 0.00165 0.00013
Cl22 0.00195 0.00045 0.00008
Cl23 -0.01288 -0.00227 0.00275
Cl24 0.00004 -0.00023 -0.00025
Cl25 -0.00054 0.00001 0.00081
Cl26 0.00116 -0.00011 0.00109
Cl27 -0.00138 -0.00252 -0.00071
Cl28 0.00027 0.00009 0.00063
Cl29 -0.00057 -0.02805 -0.00128
Cl30 -0.00158 -0.00017 0.00016
Cl31 0.00022 0.00058 -0.00031
Cl32 0.00348 0.00220 -0.00016
Cl33 0.00050 -0.00059 0.00039
Cl34 0.00031 0.00167 0.00098
Cl35 -0.00144 0.00168 0.00170
Cl36 -0.00061 0.00067 0.00064
Ca1 -0.00137 -0.00966 0.00114
Ca2 -0.00932 -0.00065 -0.00260
Ca3 -0.00048 -0.00008 0.00071
Ca4 0.00029 -0.00098 -0.00089
Rb1 -0.00082 -0.00029 0.00029
Rb2 0.00190 0.00205 -0.00142
Rb3 -0.00157 -0.00248 0.00263
Rb4 0.00225 0.00059 -0.00025
Rb5 -0.00128 -0.00174 0.00446
Rb6 0.00028 -0.00141 -0.00160
Rb7 -0.00035 0.00023 -0.00011
Rb8 -0.00331 -0.00110 -0.00273
Rb9 0.00112 0.00085 0.00093
Rb10 -0.00353 -0.00010 -0.00334
Rb11 0.00090 -0.00070 0.00113
Rb12 0.00013 0.00037 -0.00055
Sr1 -0.00018 0.00002 -0.00045
Sr2 -0.00081 -0.00073 0.00058
Sr3 0.00111 -0.01103 0.00105
Sr4 -0.00019 0.00061 -0.00138
Cd1 0.00154 -0.00045 -0.00058
Cd2 0.00059 -0.00152 0.00112
Cd3 0.00114 0.00122 -0.00178
Cd4 0.03658 0.07224 -0.00213

Cd4 moved by 0.00473 0.00002 0.01423
Cl1 -0.00090 0.00016 0.00125
Cl2 0.00000 0.00049 -0.00031
Cl3 0.00055 -0.00347 -0.00230
Cl4 0.00876 -0.00057 0.02360
Cl5 0.00212 0.00065 0.00191
Cl6 0.00304 -0.00097 -0.00062
Cl7 0.00047 0.00093 -0.00281
Cl8 0.00294 0.00071 -0.00101
Cl9 -0.00146 -0.00017 0.00149
Cl10 -0.00034 0.00431 -0.00196
Cl11 -0.00118 0.00023 0.00030
Cl12 0.00035 0.00010 -0.00003
Cl13 0.00008 0.00002 -0.00008
Cl14 0.00108 -0.00006 0.00057
Cl15 0.00013 0.00060 -0.00148
Cl16 0.00000 0.00029 0.00088
Cl17 0.00134 -0.00127 0.00079
Cl18 0.00032 0.00027 -0.00075
Cl19 0.00142 -0.00175 0.00270
Cl20 0.00074 0.00293 -0.00135
Cl21 0.00042 0.00101 -0.00050
Cl22 -0.00102 0.00080 0.00100
Cl23 0.00407 0.00016 0.00052
Cl24 -0.00294 -0.00022 -0.00332
Cl25 -0.00038 0.00013 -0.00188
Cl26 -0.00183 -0.00013 -0.00196
Cl27 0.00793 -0.00092 0.01919
Cl28 0.00007 0.00015 0.00008
Cl29 0.00104 0.00074 0.00258
Cl30 -0.00109 -0.00302 -0.00197
Cl31 -0.00023 -0.00009 -0.00058
Cl32 -0.00006 -0.00074 0.00073
Cl33 0.00046 -0.00099 -0.00147
Cl34 -0.00001 -0.00035 0.00025
Cl35 -0.00117 0.00039 0.00092
Cl36 -0.00022 0.00068 0.00038
Ca1 -0.00088 0.00090 -0.00068
Ca2 0.00319 -0.00027 -0.00259
Ca3 -0.00028 -0.00107 0.00076
Ca4 0.00054 0.00063 0.00095
Rb1 -0.00133 -0.00032 0.00171
Rb2 -0.00202 0.00235 -0.00119
Rb3 -0.00137 -0.00261 -0.00182
Rb4 -0.00144 0.00079 -0.00008
Rb5 -0.00045 -0.00131 0.00054
Rb6 -0.00023 -0.00140 -0.00013
Rb7 0.00008 0.00020 0.00184
Rb8 0.00165 0.00320 -0.00018
Rb9 0.00147 -0.00282 -0.00046
Rb10 0.00090 0.00418 -0.00067
Rb11 0.00126 -0.00438 -0.00045
Rb12 0.00058 0.00038 0.00125
Sr1 0.00070 -0.00011 0.00160
Sr2 0.00007 -0.00083 0.00256
Sr3 0.00117 -0.00093 -0.00101
Sr4 -0.00036 0.00230 0.00044
Cd1 -0.00259 -0.00096 0.01417
Cd2 0.00024 -0.00275 0.00117
Cd3 -0.00285 0.00154 0.01264
Cd4 -0.02255 0.00231 -0.06516

Cd4 moved by -0.00473 -0.00002 -0.01423
Cl1 0.00013 0.00015 -0.00087
Cl2 0.00027 -0.00007 0.00096
Cl3 -0.00034 0.00265 0.00149
Cl4 -0.00862 -0.00056 -0.02109
Cl5 -0.00418 0.00057 -0.00175
Cl6 -0.00364 -0.00088 0.00155
Cl7 0.00021 0.00095 0.00263
Cl8 -0.00391 0.00079 0.00119
Cl9 0.00179 -0.00007 -0.00073
Cl10 -0.00101 -0.00236 0.00163
Cl11 -0.00030 0.00030 -0.00173
Cl12 0.00059 0.00071 0.00118
Cl13 0.00001 -0.00004 0.00106
Cl14 0.00097 -0.00033 -0.00117
Cl15 0.00019 -0.00017 0.00249
Cl16 0.00021 0.00027 -0.00107
Cl17 0.00101 -0.00177 -0.00112
Cl18 0.00015 0.00016 0.00038
Cl19 -0.00011 -0.00205 -0.00387
Cl20 0.00004 -0.00325 0.00253
Cl21 0.00063 0.00185 0.00073
Cl22 0.00231 0.00079 -0.00129
Cl23 -0.00294 0.00006 -0.00287
Cl24 0.00250 -0.00004 0.00250
Cl25 -0.00065 0.00010 0.00360
Cl26 0.00377 0.00011 0.00391
Cl27 -0.00830 0.00068 -0.02086
Cl28 0.00034 -0.00028 0.00132
Cl29 -0.00050 0.00020 -0.00357
Cl30 -0.00189 0.00307 0.00143
Cl31 -0.00018 0.00011 0.00011
Cl32 -0.00005 -0.00045 -0.00103
Cl33 0.00053 -0.00042 0.00180
Cl34 -0.00042 0.00000 -0.00168
Cl35 -0.00081 0.00023 -0.00073
Cl36 -0.00021 0.00023 0.00098
Ca1 -0.00134 0.00063 0.00256
Ca2 -0.00231 -0.00022 0.00194
Ca3 -0.00032 0.00140 -0.00128
Ca4 0.00060 -0.00176 -0.00100
Rb1 -0.00038 -0.00024 -0.00122
Rb2 0.00125 -0.00019 0.00071
Rb3 0.00251 0.00103 -0.00011
Rb4 0.00135 -0.00133 0.00170
Rb5 0.00264 0.00113 0.00240
Rb6 0.00071 -0.00143 -0.00317
Rb7 -0.00073 0.00028 -0.00197
Rb8 -0.00301 -0.00325 0.00009
Rb9 -0.00310 0.00355 -0.00011
Rb10 -0.00330 -0.00217 -0.00041
Rb11 -0.00300 0.00218 -0.00012
Rb12 -0.00025 0.00037 -0.00226
Sr1 -0.00033 -0.00018 -0.00251
Sr2 -0.00096 -0.00099 -0.00154
Sr3 0.00114 -0.00120 0.00261
Sr4 -0.00048 -0.00010 -0.00148
Cd1 0.00436 -0.00051 -0.01301
Cd2 0.00044 0.00003 -0.00078
Cd3 0.00402 0.00042 -0.01443
Cd4 0.02293 0.00139 0.06532
```

### The modes' shifts

Each relaxed mode's eigenvector was applied to the two cells' dynamical matrices, which gives its frequency in each to first order and keeps the modes paired. The bulk modulus from the two cells is 0.6748/0.02400 = 28.1 GPa. For the highest mode the slope is (299.51 − 289.11)/0.6748 = 15.41 cm⁻¹ per GPa, and its Grüneisen parameter, the modulus times the slope over the frequency, is 28.1 × 15.41/294.3 = 1.47. An error bar is half the difference between the slopes from squeezing and from stretching, so it holds both the noise and the curvature.

| cm⁻¹ | Symmetry | Squeezed | Stretched | Slope (cm⁻¹ per GPa) | Grüneisen parameter | Kinetic energy and motion |
| --- | --- | --- | --- | --- | --- | --- |
| 8.07 | A | 8.61 | 8.00 | 0.90 ± 0.66 | 3.12 | Rb 61%, Cl 37% |
| 9.22 | A | 8.99 | 10.17 | -1.76 ± 1.13 | -5.35 | Rb 60%, Cl 37% |
| 17.06 | A | 17.98 | 17.95 | 0.05 ± 2.70 | 0.08 | Rb 71%, Cl 28% |
| 17.52 | A | 18.15 | 17.17 | 1.45 ± 0.39 | 2.33 | Rb 81%, Cl 18% |
| 22.25 | A | 23.33 | 21.35 | 2.93 ± 0.20 | 3.70 | Cl 52%, Rb 41% |
| 22.86 | A | 24.22 | 21.69 | 3.75 ± 0.17 | 4.61 | Rb 48%, Cl 47% |
| 24.51 | A | 25.38 | 23.85 | 2.28 ± 0.24 | 2.61 | Rb 70%, Cl 27% |
| 25.61 | A | 26.86 | 24.41 | 3.64 ± 0.04 | 3.99 | Rb 83%, Cl 16% |
| 26.53 | A | 26.99 | 26.15 | 1.25 ± 0.06 | 1.32 | Rb 70%, Cl 24% |
| 27.38 | A | 28.17 | 26.66 | 2.23 ± 0.05 | 2.29 | Rb 59%, Cl 33% |
| 27.96 | A | 28.58 | 27.49 | 1.61 ± 0.17 | 1.62 | Rb 53%, Cl 41% |
| 28.02 | A | 28.96 | 27.19 | 2.63 ± 0.09 | 2.64 | Rb 63%, Cl 28% |
| 29.17 | A | 29.86 | 28.60 | 1.87 ± 0.13 | 1.80 | Rb 46%, Cl 43% |
| 30.15 | A | 30.93 | 29.48 | 2.15 ± 0.11 | 2.00 | Rb 49%, Cl 42% |
| 31.66 | A | 32.22 | 31.27 | 1.40 ± 0.19 | 1.25 | Rb 55%, Cl 36% |
| 33.49 | A | 34.32 | 32.85 | 2.17 ± 0.23 | 1.82 | Cl 49%, Rb 41% |
| 33.60 | A | 34.88 | 32.46 | 3.59 ± 0.09 | 3.01 | Rb 56%, Cl 40% |
| 34.42 | A | 35.25 | 33.70 | 2.29 ± 0.09 | 1.87 | Rb 57%, Cl 34% |
| 35.44 | A | 36.27 | 34.70 | 2.33 ± 0.07 | 1.85 | Rb 56%, Cl 34% |
| 36.48 | A | 37.32 | 35.75 | 2.32 ± 0.09 | 1.79 | Rb 51%, Cl 40% |
| 40.43 | A | 41.54 | 39.43 | 3.12 ± 0.09 | 2.17 | Rb 55%, Cl 33% |
| 42.35 | A | 43.05 | 41.70 | 2.00 ± 0.04 | 1.33 | Rb 53%, Cl 34% |
| 42.56 | A | 43.25 | 41.94 | 1.94 ± 0.06 | 1.28 | Rb 56%, Cl 33% |
| 43.65 | A | 44.19 | 43.16 | 1.52 ± 0.03 | 0.98 | Rb 48%, Cl 35% |
| 44.90 | A | 45.83 | 44.04 | 2.67 ± 0.04 | 1.67 | Cl 58%, Rb 22% |
| 45.51 | A | 46.23 | 44.88 | 2.00 ± 0.07 | 1.24 | Cl 45%, Rb 41% |
| 46.66 | A | 47.16 | 46.22 | 1.40 ± 0.04 | 0.85 | Rb 50%, Cl 37% |
| 48.40 | A | 49.45 | 47.45 | 2.97 ± 0.05 | 1.72 | Rb 53%, Cl 32% |
| 48.99 | A | 49.68 | 48.36 | 1.96 ± 0.05 | 1.12 | Cl 48%, Rb 38% |
| 49.35 | A | 50.47 | 48.37 | 3.12 ± 0.12 | 1.78 | Rb 53%, Cl 33% |
| 52.03 | A | 53.13 | 51.09 | 3.02 ± 0.16 | 1.63 | Rb 45%, Cl 39% |
| 52.27 | A | 53.43 | 51.20 | 3.30 ± 0.05 | 1.78 | Rb 59%, Cl 35% |
| 53.02 | A | 54.53 | 51.61 | 4.32 ± 0.02 | 2.29 | Rb 55%, Cl 35% |
| 53.52 | A | 55.16 | 52.00 | 4.68 ± 0.04 | 2.46 | Rb 57%, Cl 34% |
| 53.57 | A | 54.90 | 52.36 | 3.77 ± 0.08 | 1.98 | Rb 49%, Cl 38% |
| 54.61 | A | 55.86 | 53.44 | 3.59 ± 0.04 | 1.85 | Rb 54%, Cl 31% |
| 55.01 | A | 56.25 | 53.85 | 3.56 ± 0.01 | 1.82 | Rb 54%, Cl 38% |
| 55.16 | A | 56.06 | 54.35 | 2.53 ± 0.08 | 1.29 | Rb 53%, Cl 34% |
| 56.06 | A | 57.06 | 55.13 | 2.87 ± 0.03 | 1.44 | Rb 57%, Cl 35% |
| 56.46 | A | 57.49 | 55.50 | 2.95 ± 0.04 | 1.47 | Cl 56%, Rb 27% |
| 57.56 | A | 58.46 | 56.76 | 2.53 ± 0.07 | 1.24 | Rb 45%, Cl 44% |
| 57.99 | A | 58.71 | 57.34 | 2.03 ± 0.04 | 0.98 | Cl 47%, Rb 28%, Cd 16% |
| 58.79 | A | 60.02 | 57.65 | 3.52 ± 0.04 | 1.68 | Cl 50%, Rb 35% |
| 58.96 | A | 60.00 | 58.00 | 2.96 ± 0.02 | 1.41 | Cl 47%, Rb 38% |
| 59.93 | A | 60.76 | 59.15 | 2.38 ± 0.02 | 1.12 | Cl 40%, Rb 31%, Cd 17% |
| 60.46 | A | 61.35 | 59.65 | 2.51 ± 0.05 | 1.17 | Cl 48%, Rb 27% |
| 60.82 | A | 61.64 | 60.06 | 2.35 ± 0.02 | 1.08 | Cl 49%, Rb 28% |
| 62.10 | A | 63.04 | 61.23 | 2.69 ± 0.03 | 1.22 | Cl 44%, Rb 34% |
| 62.74 | A | 63.86 | 61.70 | 3.21 ± 0.02 | 1.44 | Cl 42%, Rb 32% |
| 63.24 | A | 64.46 | 62.09 | 3.53 ± 0.01 | 1.57 | Cl 48%, Rb 37% |
| 64.52 | A | 64.98 | 64.10 | 1.30 ± 0.04 | 0.57 | Cl 46%, Rb 23% |
| 66.51 | A | 67.25 | 65.83 | 2.11 ± 0.04 | 0.89 | Cl 60%, Rb 18% |
| 67.24 | A | 69.12 | 65.55 | 5.29 ± 0.11 | 2.21 | Rb 48%, Cl 48% |
| 69.11 | A | 70.09 | 68.22 | 2.77 ± 0.06 | 1.13 | Cl 66% |
| 70.35 | A | 71.52 | 69.29 | 3.30 ± 0.07 | 1.32 | Cl 69%, Rb 17% |
| 71.26 | A | 72.31 | 70.30 | 2.99 ± 0.06 | 1.18 | Cl 72%, Rb 18% |
| 73.13 | A | 74.55 | 71.82 | 4.06 ± 0.05 | 1.56 | Cl 71%, Rb 22% |
| 73.54 | A | 74.87 | 72.29 | 3.82 ± 0.01 | 1.46 | Cl 42%, Rb 37% |
| 74.33 | A | 75.76 | 72.99 | 4.11 ± 0.01 | 1.56 | Cl 51%, Rb 33% |
| 74.59 | A | 76.11 | 73.19 | 4.34 ± 0.06 | 1.63 | Cl 58%, Rb 30% |
| 75.04 | A | 76.81 | 73.37 | 5.09 ± 0.01 | 1.91 | Cl 51%, Rb 39% |
| 76.83 | A | 78.50 | 75.26 | 4.81 ± 0.01 | 1.76 | Rb 44%, Cl 38% |
| 77.67 | A | 78.44 | 76.99 | 2.15 ± 0.08 | 0.78 | Cl 73% |
| 78.85 | A | 79.54 | 78.29 | 1.85 ± 0.12 | 0.66 | Cl 82% |
| 80.15 | A | 80.89 | 79.47 | 2.11 ± 0.02 | 0.74 | Cl 67%; bends Cd₄Cl₂₁ groups |
| 80.77 | A | 81.61 | 79.99 | 2.39 ± 0.01 | 0.83 | Cl 66%, Rb 16%; bends Cd₄Cl₂₁ groups |
| 83.43 | A | 84.42 | 82.51 | 2.83 ± 0.05 | 0.95 | Cl 58%, Rb 15% |
| 84.51 | A | 85.60 | 83.52 | 3.08 ± 0.06 | 1.02 | Cl 64% |
| 85.89 | A | 86.90 | 84.94 | 2.91 ± 0.01 | 0.95 | Cl 57%, Rb 19% |
| 86.86 | A | 88.14 | 85.68 | 3.64 ± 0.03 | 1.18 | Cl 65%, Rb 16% |
| 88.74 | A | 90.06 | 87.49 | 3.81 ± 0.02 | 1.21 | Cl 60%, Cd 20% |
| 90.08 | A | 91.22 | 89.03 | 3.25 ± 0.03 | 1.01 | Cl 67% |
| 91.83 | A | 93.52 | 90.25 | 4.85 ± 0.04 | 1.48 | Cl 62% |
| 92.91 | A | 95.07 | 90.83 | 6.27 ± 0.06 | 1.90 | Cl 56%, Cd 24% |
| 93.67 | A | 95.41 | 92.07 | 4.94 ± 0.05 | 1.48 | Cl 78%; bends Cd₄Cl₂₁ groups |
| 94.73 | A | 96.87 | 92.70 | 6.18 ± 0.03 | 1.83 | Cl 59%, Cd 16% |
| 95.38 | A | 97.51 | 93.39 | 6.10 ± 0.04 | 1.80 | Cl 68% |
| 96.87 | A | 98.78 | 95.05 | 5.53 ± 0.03 | 1.60 | Cl 68% |
| 97.73 | A | 99.76 | 95.80 | 5.87 ± 0.05 | 1.69 | Cl 65%, Rb 15% |
| 97.78 | A | 100.03 | 95.65 | 6.48 ± 0.02 | 1.86 | Cl 76% |
| 98.92 | A | 101.08 | 96.83 | 6.30 ± 0.09 | 1.79 | Cl 63% |
| 99.57 | A | 101.82 | 97.40 | 6.56 ± 0.06 | 1.85 | Cl 66% |
| 100.38 | A | 102.93 | 97.98 | 7.34 ± 0.01 | 2.06 | Cl 80% |
| 100.47 | A | 102.74 | 98.34 | 6.52 ± 0.02 | 1.83 | Cl 72% |
| 101.20 | A | 103.10 | 99.39 | 5.50 ± 0.03 | 1.53 | Cl 73% |
| 102.88 | A | 105.19 | 100.66 | 6.72 ± 0.07 | 1.84 | Cl 69% |
| 104.00 | A | 106.70 | 101.44 | 7.79 ± 0.03 | 2.11 | Cl 76%; bends Cd₄Cl₂₁ groups |
| 104.44 | A | 107.07 | 101.93 | 7.62 ± 0.05 | 2.05 | Cl 77% |
| 105.10 | A | 107.81 | 102.51 | 7.85 ± 0.06 | 2.10 | Cl 64% |
| 105.56 | A | 107.40 | 103.79 | 5.35 ± 0.04 | 1.43 | Cl 73% |
| 106.10 | A | 108.68 | 103.63 | 7.49 ± 0.05 | 1.99 | Cl 71% |
| 106.32 | A | 109.32 | 103.48 | 8.65 ± 0.02 | 2.29 | Cl 72% |
| 107.20 | A | 109.18 | 105.32 | 5.73 ± 0.04 | 1.50 | Cl 66% |
| 107.61 | A | 110.64 | 104.72 | 8.77 ± 0.04 | 2.29 | Cl 71%, Rb 17% |
| 108.90 | A | 111.68 | 106.24 | 8.07 ± 0.06 | 2.08 | Cl 75%, Rb 16% |
| 109.54 | A | 111.96 | 107.23 | 7.00 ± 0.07 | 1.80 | Cl 70% |
| 109.63 | A | 112.07 | 107.28 | 7.09 ± 0.06 | 1.82 | Cl 70% |
| 110.15 | A | 112.64 | 107.75 | 7.24 ± 0.07 | 1.85 | Cl 73% |
| 110.82 | A | 113.80 | 107.92 | 8.72 ± 0.13 | 2.21 | Cl 70%, Rb 18% |
| 111.37 | A | 113.73 | 109.12 | 6.83 ± 0.05 | 1.73 | Cl 74% |
| 112.75 | A | 115.08 | 110.50 | 6.79 ± 0.08 | 1.69 | Cl 76% |
| 113.77 | A | 115.50 | 112.12 | 5.01 ± 0.04 | 1.24 | Cl 77% |
| 114.33 | A | 116.27 | 112.47 | 5.63 ± 0.05 | 1.39 | Cl 73% |
| 114.46 | A | 117.16 | 111.86 | 7.85 ± 0.08 | 1.93 | Cl 75% |
| 115.38 | A | 117.07 | 113.75 | 4.92 ± 0.06 | 1.20 | Cl 62%, Sr 20% |
| 115.62 | A | 118.48 | 112.86 | 8.33 ± 0.09 | 2.02 | Cl 74%, Rb 16% |
| 116.56 | A | 118.53 | 114.67 | 5.72 ± 0.05 | 1.38 | Cl 78% |
| 117.15 | A | 119.21 | 115.16 | 6.01 ± 0.07 | 1.44 | Cl 79% |
| 117.77 | A | 119.94 | 115.70 | 6.27 ± 0.03 | 1.50 | Cl 72% |
| 118.32 | A | 120.12 | 116.56 | 5.28 ± 0.08 | 1.25 | Cl 78% |
| 119.71 | A | 121.71 | 117.80 | 5.79 ± 0.06 | 1.36 | Cl 84% |
| 121.31 | A | 123.21 | 119.46 | 5.56 ± 0.08 | 1.29 | Cl 87%; bends Cd₄Cl₂₁ groups |
| 121.62 | A | 123.74 | 119.57 | 6.18 ± 0.07 | 1.43 | Cl 86% |
| 122.93 | A | 124.92 | 121.03 | 5.77 ± 0.03 | 1.32 | Cl 80%; bends Cd₄Cl₂₁ groups |
| 123.95 | A | 126.46 | 121.57 | 7.24 ± 0.03 | 1.64 | Cl 81% |
| 125.42 | A | 127.94 | 123.00 | 7.31 ± 0.08 | 1.64 | Cl 82% |
| 125.76 | A | 127.76 | 123.83 | 5.82 ± 0.08 | 1.30 | Cl 76%; bends Cd₄Cl₂₁ groups |
| 126.43 | A | 129.06 | 123.87 | 7.70 ± 0.14 | 1.71 | Cl 84%; bends Cd₄Cl₂₁ groups |
| 128.10 | A | 130.81 | 125.50 | 7.87 ± 0.07 | 1.73 | Cl 83%; bends Cd₄Cl₂₁ groups |
| 129.00 | A | 131.15 | 126.95 | 6.24 ± 0.05 | 1.36 | Cl 81% |
| 129.84 | A | 131.74 | 128.04 | 5.49 ± 0.01 | 1.19 | Cl 88%; bends Cd₄Cl₂₁ groups |
| 130.56 | A | 132.46 | 128.75 | 5.50 ± 0.06 | 1.18 | Cl 87%; bends Cd₄Cl₂₁ groups |
| 136.81 | A | 137.51 | 136.11 | 2.07 ± 0.07 | 0.43 | Cl 44%, Ca 42% |
| 141.64 | A | 144.73 | 138.72 | 8.91 ± 0.01 | 1.77 | Cl 96%; bends Cd₄Cl₂₁ groups |
| 143.74 | A | 146.91 | 140.69 | 9.22 ± 0.11 | 1.80 | Cl 52%, Cd 43%; stretches Cd–Cl |
| 145.13 | A | 148.57 | 141.89 | 9.90 ± 0.01 | 1.92 | Cl 95% |
| 150.33 | A | 151.98 | 148.73 | 4.83 ± 0.08 | 0.90 | Cl 54%, Ca 25% |
| 152.56 | A | 153.55 | 151.58 | 2.93 ± 0.08 | 0.54 | Sr 44%, Cl 29%, Cd 16% |
| 154.01 | A | 156.45 | 151.66 | 7.10 ± 0.09 | 1.30 | Cl 53%, Sr 21% |
| 162.15 | A | 165.20 | 159.14 | 8.98 ± 0.20 | 1.56 | Sr 39%, Cd 33%, Cl 24% |
| 165.16 | A | 168.27 | 162.13 | 9.11 ± 0.15 | 1.55 | Cl 41%, Sr 28%, Cd 23% |
| 165.41 | A | 168.59 | 162.32 | 9.29 ± 0.16 | 1.58 | Cl 38%, Sr 31%, Cd 25% |
| 170.35 | A | 173.55 | 167.23 | 9.37 ± 0.17 | 1.55 | Sr 36%, Cl 33%, Cd 30% |
| 178.27 | A | 183.79 | 172.71 | 16.41 ± 0.55 | 2.59 | Cl 87%; stretches Cd–Cl |
| 183.48 | A | 187.01 | 179.96 | 10.45 ± 0.31 | 1.60 | Cl 68%, Ca 20% |
| 185.08 | A | 188.19 | 181.97 | 9.22 ± 0.27 | 1.40 | Cl 60%, Ca 23% |
| 185.90 | A | 189.02 | 182.84 | 9.16 ± 0.20 | 1.39 | Ca 40%, Cl 31%, Cd 27% |
| 188.23 | A | 191.72 | 184.72 | 10.38 ± 0.33 | 1.55 | Cl 67%, Ca 16% |
| 192.19 | A | 195.07 | 189.35 | 8.47 ± 0.19 | 1.24 | Cl 53%, Ca 28%, Sr 18% |
| 193.83 | A | 197.72 | 189.96 | 11.50 ± 0.30 | 1.67 | Cl 57%, Ca 21%, Sr 20% |
| 198.12 | A | 202.25 | 193.98 | 12.26 ± 0.38 | 1.74 | Cl 68%, Ca 19% |
| 200.96 | A | 204.53 | 197.39 | 10.57 ± 0.32 | 1.48 | Cl 52%, Ca 39% |
| 206.22 | A | 211.43 | 200.97 | 15.49 ± 0.52 | 2.11 | Cl 84%; stretches Cd–Cl out of phase |
| 208.76 | A | 213.10 | 204.42 | 12.85 ± 0.37 | 1.73 | Cl 63%, Ca 23% |
| 211.41 | A | 216.27 | 206.50 | 14.48 ± 0.49 | 1.93 | Cl 84%; stretches Cd–Cl out of phase |
| 212.87 | A | 216.73 | 209.02 | 11.43 ± 0.32 | 1.51 | Cl 44%, Sr 32%, Ca 23% |
| 216.58 | A | 221.29 | 211.85 | 13.99 ± 0.45 | 1.82 | Cl 85% |
| 219.56 | A | 224.16 | 214.94 | 13.66 ± 0.44 | 1.75 | Cl 84%; stretches Cd–Cl out of phase |
| 223.48 | A | 228.08 | 218.87 | 13.66 ± 0.43 | 1.72 | Cl 82% |
| 226.88 | A | 231.76 | 221.99 | 14.47 ± 0.47 | 1.79 | Cl 86%; stretches Cd–Cl out of phase |
| 231.56 | A | 236.61 | 226.49 | 14.99 ± 0.49 | 1.82 | Cl 82% |
| 233.91 | A | 238.61 | 229.17 | 14.00 ± 0.49 | 1.68 | Cl 82% |
| 236.97 | A | 241.63 | 232.29 | 13.84 ± 0.43 | 1.64 | Cl 77% |
| 240.02 | A | 244.66 | 235.44 | 13.68 ± 0.33 | 1.60 | Ca 75%, Cl 24% |
| 241.17 | A | 247.55 | 234.78 | 18.93 ± 0.60 | 2.21 | Cl 72%, Ca 23% |
| 241.40 | A | 246.80 | 235.99 | 16.02 ± 0.50 | 1.87 | Cl 76%, Ca 17% |
| 244.60 | A | 249.32 | 239.87 | 14.01 ± 0.44 | 1.61 | Cl 75%, Ca 18% |
| 246.25 | A | 251.80 | 240.67 | 16.49 ± 0.55 | 1.88 | Cl 82%; stretches Cd–Cl out of phase |
| 249.33 | A | 254.41 | 244.22 | 15.10 ± 0.49 | 1.70 | Cl 77%, Ca 15% |
| 249.69 | A | 254.90 | 244.42 | 15.53 ± 0.55 | 1.75 | Cl 81%; stretches Cd–Cl out of phase |
| 250.96 | A | 256.25 | 245.60 | 15.79 ± 0.57 | 1.77 | Cl 82%; stretches Cd–Cl out of phase |
| 253.17 | A | 257.68 | 248.62 | 13.43 ± 0.47 | 1.49 | Cl 76%, Ca 17% |
| 256.03 | A | 259.76 | 252.26 | 11.12 ± 0.39 | 1.22 | Cl 89% |
| 258.97 | A | 263.58 | 254.32 | 13.71 ± 0.48 | 1.49 | Cl 72%, Ca 21% |
| 260.75 | A | 265.04 | 256.46 | 12.71 ± 0.39 | 1.37 | Cl 78%, Ca 15% |
| 265.41 | A | 269.70 | 261.12 | 12.71 ± 0.38 | 1.35 | Cl 90% |
| 265.99 | A | 272.49 | 259.47 | 19.30 ± 0.61 | 2.04 | Cl 65%, Ca 33% |
| 269.98 | A | 274.39 | 265.55 | 13.10 ± 0.43 | 1.36 | Cl 82% |
| 272.90 | A | 277.04 | 268.76 | 12.27 ± 0.39 | 1.26 | Cl 87% |
| 274.83 | A | 279.18 | 270.42 | 12.97 ± 0.47 | 1.33 | Cl 78%, Ca 20% |
| 277.54 | A | 281.67 | 273.42 | 12.22 ± 0.37 | 1.24 | Cl 92%; stretches Cd–Cl |
| 280.14 | A | 284.98 | 275.27 | 14.40 ± 0.46 | 1.44 | Cl 70%, Ca 28% |
| 281.17 | A | 285.89 | 276.45 | 13.99 ± 0.43 | 1.40 | Cl 77%, Ca 21% |
| 282.25 | A | 286.89 | 277.59 | 13.78 ± 0.44 | 1.37 | Cl 80%, Ca 16%; stretches Cd–Cl |
| 284.19 | A | 289.69 | 278.67 | 16.33 ± 0.54 | 1.62 | Cl 54%, Ca 45% |
| 290.89 | A | 296.16 | 285.64 | 15.59 ± 0.45 | 1.51 | Cl 57%, Ca 41% |
| 294.32 | A | 299.51 | 289.11 | 15.41 ± 0.47 | 1.47 | Cl 55%, Ca 45% |

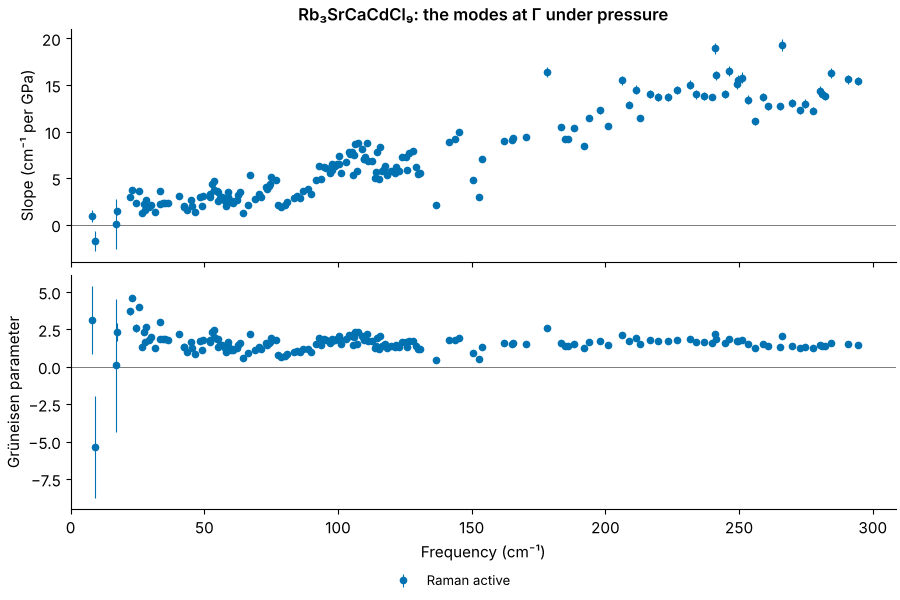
The slope with pressure (top) and the Grüneisen parameter (bottom) of each mode at Γ of ordering F4-294 (P1). An error bar is half the difference between the slopes from squeezing and from stretching.

The error bars are numerical, and rounded up. They leave out the functional's own error, which is usually the larger, and all effects of temperature.

```
Our DFT code, r²SCAN+rVV10, the forces in the squeezed cell: 60 atoms (P1 at rest), 3×2×2 k-points, 500 eV, 6 s (median of 361 runs) on one NVIDIA GB200 GPU
Our DFT code, r²SCAN+rVV10, the forces in the stretched cell: 60 atoms (P1 at rest), 3×2×2 k-points, 500 eV, 6 s (median of 361 runs) on one NVIDIA GB200 GPU
```

## The linear electro-optic effect: polymorph F4 of Rb3SrCaCdCl9

### Ordering F4-294 (P1)

It stands for 46% of the polymorph at 300 K. Its modes are its own, so what follows isn't averaged with other orderings.

The modes are from r²SCAN+rVV10, and the response to a field from r²SCAN, in our DFT code.

A field changes the inverse of ε∞ by r times the field, which is the linear electro-optic effect. In a field too fast for the crystal to change its shape, r has two parts. The electrons' is −4d/n⁴ along a principal axis, from the second-harmonic tensor d that was calculated with the piezoelectricity. In pm/V, with the light's pairs xx, yy, zz, yz, xz and xy as rows and the field along x, y and z as columns, it is:

```
 0.000   0.003  -0.005
 0.000   0.000  -0.003
-0.011   0.003  -0.005
 0.000  -0.003   0.003
-0.005   0.000  -0.011
 0.003   0.000   0.000
```

The ions' part comes from modes that both carry a dipole p and have a Raman tensor R. A field E moves the mode by p·E/ω², which changes ε∞ by 4πR/V times that. The dipoles and tensors are those calculated for the infrared and Raman spectra. Each mode gives the following to r₂₁, the largest entry of the whole, and to its own largest entry, in pm/V:

| cm⁻¹ | Symmetry | Size of p (e/√amu) | Size of R (Å²/√amu) | To r₂₁ | Its largest |
| --- | --- | --- | --- | --- | --- |
| 8.1 | A | 0.0246 | 0.024 | -0.0468 | 0.1290 |
| 9.2 | A | 0.0279 | 0.025 | 0.0108 | 0.1186 |
| 17.1 | A | 0.1920 | 0.043 | -0.5793 | 0.5793 |
| 17.5 | A | 0.1243 | 0.044 | -0.0588 | 0.2889 |
| 22.2 | A | 0.1067 | 0.021 | 0.0929 | 0.0929 |
| 22.9 | A | 0.0902 | 0.014 | -0.0103 | 0.0353 |
| 24.5 | A | 0.1402 | 0.021 | 0.0159 | 0.0536 |
| 25.6 | A | 0.0179 | 0.035 | -0.0063 | 0.0112 |
| 26.5 | A | 0.1174 | 0.028 | -0.0357 | 0.0496 |
| 27.4 | A | 0.0387 | 0.025 | -0.0040 | 0.0157 |
| 28.0 | A | 0.1185 | 0.017 | -0.0102 | 0.0444 |
| 28.0 | A | 0.0948 | 0.027 | -0.0536 | 0.0595 |
| 29.2 | A | 0.0395 | 0.045 | 0.0205 | 0.0240 |
| 30.1 | A | 0.1064 | 0.032 | 0.0200 | 0.0563 |
| 31.7 | A | 0.0685 | 0.025 | 0.0070 | 0.0255 |
| 33.5 | A | 0.0301 | 0.031 | 0.0020 | 0.0099 |
| 33.6 | A | 0.1181 | 0.021 | -0.0035 | 0.0273 |
| 34.4 | A | 0.0502 | 0.026 | 0.0122 | 0.0179 |
| 35.4 | A | 0.0908 | 0.063 | 0.0451 | 0.0516 |
| 36.5 | A | 0.0576 | 0.047 | -0.0002 | 0.0331 |
| 40.4 | A | 0.1256 | 0.045 | 0.0484 | 0.0706 |
| 42.3 | A | 0.1008 | 0.033 | -0.0166 | 0.0273 |
| 42.6 | A | 0.0597 | 0.047 | 0.0127 | 0.0208 |
| 43.7 | A | 0.0521 | 0.047 | 0.0030 | 0.0190 |
| 44.9 | A | 0.1551 | 0.084 | -0.0008 | 0.1223 |
| 45.5 | A | 0.0490 | 0.070 | -0.0003 | 0.0210 |
| 46.7 | A | 0.0526 | 0.068 | -0.0017 | 0.0141 |
| 48.4 | A | 0.1137 | 0.043 | 0.0161 | 0.0269 |
| 49.0 | A | 0.0348 | 0.085 | 0.0007 | 0.0202 |
| 49.4 | A | 0.0458 | 0.056 | -0.0095 | 0.0108 |
| 52.0 | A | 0.2212 | 0.040 | 0.0140 | 0.0404 |
| 52.3 | A | 0.1565 | 0.043 | -0.0066 | 0.0332 |
| 53.0 | A | 0.2156 | 0.055 | -0.0335 | 0.0577 |
| 53.5 | A | 0.2034 | 0.074 | 0.0284 | 0.0823 |
| 53.6 | A | 0.2029 | 0.034 | -0.0164 | 0.0251 |
| 54.6 | A | 0.0618 | 0.044 | 0.0028 | 0.0123 |
| 55.0 | A | 0.1553 | 0.081 | 0.0014 | 0.0614 |
| 55.2 | A | 0.1277 | 0.045 | 0.0023 | 0.0321 |
| 56.1 | A | 0.1049 | 0.059 | 0.0006 | 0.0356 |
| 56.5 | A | 0.0921 | 0.067 | -0.0017 | 0.0237 |
| 57.6 | A | 0.1559 | 0.053 | -0.0178 | 0.0311 |
| 58.0 | A | 0.1084 | 0.073 | -0.0011 | 0.0318 |
| 58.8 | A | 0.1060 | 0.049 | 0.0348 | 0.0348 |
| 59.0 | A | 0.0700 | 0.077 | 0.0014 | 0.0229 |
| 59.9 | A | 0.0957 | 0.042 | -0.0040 | 0.0144 |
| 60.5 | A | 0.0871 | 0.051 | -0.0014 | 0.0139 |
| 60.8 | A | 0.1073 | 0.072 | -0.0076 | 0.0318 |
| 62.1 | A | 0.0666 | 0.015 | -0.0011 | 0.0033 |
| 62.7 | A | 0.0608 | 0.089 | -0.0003 | 0.0138 |
| 63.2 | A | 0.1022 | 0.061 | 0.0007 | 0.0219 |
| 64.5 | A | 0.0911 | 0.058 | 0.0004 | 0.0154 |
| 66.5 | A | 0.0468 | 0.031 | -0.0049 | 0.0049 |
| 67.2 | A | 0.0660 | 0.112 | 0.0114 | 0.0392 |
| 69.1 | A | 0.1154 | 0.061 | 0.0139 | 0.0243 |
| 70.4 | A | 0.1162 | 0.080 | -0.0231 | 0.0320 |
| 71.3 | A | 0.1093 | 0.055 | -0.0136 | 0.0164 |
| 73.1 | A | 0.0431 | 0.069 | -0.0025 | 0.0086 |
| 73.5 | A | 0.0435 | 0.069 | -0.0009 | 0.0059 |
| 74.3 | A | 0.1223 | 0.054 | 0.0112 | 0.0152 |
| 74.6 | A | 0.0422 | 0.091 | -0.0004 | 0.0095 |
| 75.0 | A | 0.0873 | 0.028 | 0.0058 | 0.0058 |
| 76.8 | A | 0.0968 | 0.025 | 0.0012 | 0.0050 |
| 77.7 | A | 0.0576 | 0.098 | 0.0071 | 0.0096 |
| 78.9 | A | 0.0803 | 0.077 | 0.0002 | 0.0181 |
| 80.1 | A | 0.3377 | 0.037 | -0.0007 | 0.0232 |
| 80.8 | A | 0.1609 | 0.029 | 0.0040 | 0.0068 |
| 83.4 | A | 0.1323 | 0.067 | 0.0007 | 0.0155 |
| 84.5 | A | 0.2972 | 0.040 | 0.0146 | 0.0248 |
| 85.9 | A | 0.1778 | 0.091 | -0.0390 | 0.0390 |
| 86.9 | A | 0.1667 | 0.023 | -0.0003 | 0.0075 |
| 88.7 | A | 0.2549 | 0.099 | 0.0000 | 0.0437 |
| 90.1 | A | 0.1394 | 0.067 | -0.0121 | 0.0141 |
| 91.8 | A | 0.2994 | 0.029 | 0.0179 | 0.0179 |
| 92.9 | A | 0.1467 | 0.175 | 0.0193 | 0.0300 |
| 93.7 | A | 0.1461 | 0.153 | -0.0409 | 0.0409 |
| 94.7 | A | 0.1144 | 0.133 | -0.0062 | 0.0201 |
| 95.4 | A | 0.2101 | 0.048 | -0.0007 | 0.0164 |
| 96.9 | A | 0.3507 | 0.138 | 0.0858 | 0.0864 |
| 97.7 | A | 0.1827 | 0.182 | -0.0214 | 0.0697 |
| 97.8 | A | 0.1126 | 0.165 | 0.0355 | 0.0355 |
| 98.9 | A | 0.2184 | 0.064 | -0.0018 | 0.0160 |
| 99.6 | A | 0.1582 | 0.154 | -0.0042 | 0.0374 |
| 100.4 | A | 0.1187 | 0.257 | -0.0650 | 0.0650 |
| 100.5 | A | 0.2283 | 0.245 | -0.0043 | 0.1296 |
| 101.2 | A | 0.2160 | 0.108 | 0.0025 | 0.0473 |
| 102.9 | A | 0.2601 | 0.091 | -0.0035 | 0.0303 |
| 104.0 | A | 0.1134 | 0.131 | 0.0171 | 0.0171 |
| 104.4 | A | 0.3023 | 0.176 | 0.0063 | 0.0718 |
| 105.1 | A | 0.4149 | 0.068 | -0.0174 | 0.0396 |
| 105.6 | A | 0.1710 | 0.095 | 0.0266 | 0.0266 |
| 106.1 | A | 0.1592 | 0.086 | -0.0206 | 0.0206 |
| 106.3 | A | 0.4981 | 0.081 | -0.0092 | 0.0431 |
| 107.2 | A | 0.1459 | 0.069 | -0.0188 | 0.0188 |
| 107.6 | A | 0.1110 | 0.110 | -0.0106 | 0.0106 |
| 108.9 | A | 0.0563 | 0.097 | 0.0014 | 0.0072 |
| 109.5 | A | 0.2139 | 0.127 | 0.0006 | 0.0322 |
| 109.6 | A | 0.2602 | 0.146 | 0.0488 | 0.0531 |
| 110.1 | A | 0.0597 | 0.158 | -0.0025 | 0.0107 |
| 110.8 | A | 0.1010 | 0.109 | 0.0007 | 0.0215 |
| 111.4 | A | 0.3491 | 0.108 | -0.0064 | 0.0384 |
| 112.7 | A | 0.5228 | 0.205 | -0.0003 | 0.1418 |
| 113.8 | A | 0.1614 | 0.208 | -0.0012 | 0.0324 |
| 114.3 | A | 0.1646 | 0.139 | 0.0023 | 0.0228 |
| 114.5 | A | 0.1806 | 0.187 | 0.0041 | 0.0369 |
| 115.4 | A | 0.3908 | 0.163 | 0.0018 | 0.0800 |
| 115.6 | A | 0.1374 | 0.163 | -0.0027 | 0.0265 |
| 116.6 | A | 0.2623 | 0.199 | -0.0076 | 0.0578 |
| 117.1 | A | 0.0501 | 0.245 | -0.0004 | 0.0112 |
| 117.8 | A | 0.0316 | 0.150 | 0.0023 | 0.0038 |
| 118.3 | A | 0.1341 | 0.166 | 0.0006 | 0.0215 |
| 119.7 | A | 0.1452 | 0.125 | -0.0067 | 0.0157 |
| 121.3 | A | 0.0837 | 0.247 | -0.0013 | 0.0251 |
| 121.6 | A | 0.0953 | 0.121 | -0.0003 | 0.0139 |
| 122.9 | A | 0.1182 | 0.025 | -0.0009 | 0.0024 |
| 124.0 | A | 0.1404 | 0.067 | -0.0029 | 0.0074 |
| 125.4 | A | 0.1475 | 0.032 | 0.0001 | 0.0060 |
| 125.8 | A | 0.0621 | 0.079 | -0.0001 | 0.0033 |
| 126.4 | A | 0.0757 | 0.186 | -0.0007 | 0.0143 |
| 128.1 | A | 0.1161 | 0.141 | 0.0001 | 0.0171 |
| 129.0 | A | 0.0993 | 0.166 | -0.0008 | 0.0103 |
| 129.8 | A | 0.0914 | 0.112 | 0.0023 | 0.0058 |
| 130.6 | A | 0.0902 | 0.132 | 0.0002 | 0.0102 |
| 136.8 | A | 0.2024 | 0.109 | 0.0003 | 0.0223 |
| 141.6 | A | 0.0243 | 0.813 | -0.0018 | 0.0213 |
| 143.7 | A | 0.2799 | 0.133 | 0.0004 | 0.0332 |
| 145.1 | A | 0.0597 | 0.756 | 0.0002 | 0.0408 |
| 150.3 | A | 0.0142 | 0.188 | -0.0001 | 0.0022 |
| 152.6 | A | 0.0237 | 0.045 | 0.0001 | 0.0006 |
| 154.0 | A | 0.0203 | 0.157 | -0.0014 | 0.0019 |
| 162.1 | A | 0.2686 | 0.037 | 0.0005 | 0.0063 |
| 165.2 | A | 0.1764 | 0.104 | 0.0013 | 0.0116 |
| 165.4 | A | 0.1723 | 0.071 | -0.0011 | 0.0060 |
| 170.3 | A | 0.0495 | 0.095 | -0.0006 | 0.0024 |
| 178.3 | A | 0.0666 | 0.584 | -0.0009 | 0.0155 |
| 183.5 | A | 0.0742 | 0.216 | 0.0037 | 0.0053 |
| 185.1 | A | 0.0294 | 0.284 | 0.0014 | 0.0043 |
| 185.9 | A | 0.0729 | 0.110 | 0.0002 | 0.0042 |
| 188.2 | A | 0.0820 | 0.212 | -0.0001 | 0.0074 |
| 192.2 | A | 0.1746 | 0.145 | -0.0033 | 0.0106 |
| 193.8 | A | 0.0903 | 0.125 | -0.0012 | 0.0040 |
| 198.1 | A | 0.1538 | 0.496 | 0.0001 | 0.0333 |
| 201.0 | A | 0.1007 | 0.131 | 0.0017 | 0.0044 |
| 206.2 | A | 0.2109 | 0.181 | -0.0037 | 0.0125 |
| 208.8 | A | 0.1220 | 0.522 | 0.0048 | 0.0203 |
| 211.4 | A | 0.0886 | 0.439 | -0.0036 | 0.0146 |
| 212.9 | A | 0.1965 | 0.292 | 0.0043 | 0.0166 |
| 216.6 | A | 0.0970 | 0.370 | 0.0029 | 0.0113 |
| 219.6 | A | 0.0852 | 0.392 | 0.0028 | 0.0085 |
| 223.5 | A | 0.2532 | 0.095 | -0.0001 | 0.0071 |
| 226.9 | A | 0.3228 | 0.299 | 0.0000 | 0.0315 |
| 231.6 | A | 0.4299 | 0.122 | -0.0003 | 0.0152 |
| 233.9 | A | 0.2873 | 0.184 | -0.0002 | 0.0167 |
| 237.0 | A | 0.2141 | 0.080 | 0.0001 | 0.0065 |
| 240.0 | A | 0.0860 | 0.076 | 0.0000 | 0.0012 |
| 241.2 | A | 0.5629 | 0.105 | -0.0092 | 0.0099 |
| 241.4 | A | 0.5420 | 0.152 | 0.0096 | 0.0155 |
| 244.6 | A | 0.3847 | 0.118 | 0.0008 | 0.0110 |
| 246.2 | A | 0.4573 | 0.065 | -0.0042 | 0.0067 |
| 249.3 | A | 0.7527 | 0.079 | 0.0056 | 0.0181 |
| 249.7 | A | 0.4691 | 0.089 | -0.0003 | 0.0096 |
| 251.0 | A | 0.6339 | 0.052 | -0.0029 | 0.0106 |
| 253.2 | A | 0.5843 | 0.276 | 0.0057 | 0.0336 |
| 256.0 | A | 0.1649 | 0.531 | 0.0014 | 0.0210 |
| 259.0 | A | 0.5366 | 0.301 | -0.0014 | 0.0404 |
| 260.7 | A | 0.2674 | 0.060 | 0.0000 | 0.0042 |
| 265.4 | A | 0.2376 | 0.318 | 0.0078 | 0.0121 |
| 266.0 | A | 0.5400 | 0.059 | -0.0078 | 0.0086 |
| 270.0 | A | 0.4742 | 0.145 | -0.0062 | 0.0122 |
| 272.9 | A | 0.1170 | 0.738 | -0.0007 | 0.0214 |
| 274.8 | A | 0.3678 | 0.224 | -0.0037 | 0.0163 |
| 277.5 | A | 0.2171 | 0.467 | 0.0004 | 0.0177 |
| 280.1 | A | 0.3909 | 0.497 | -0.0217 | 0.0321 |
| 281.2 | A | 0.3660 | 0.917 | 0.0286 | 0.0651 |
| 282.2 | A | 0.2940 | 0.156 | -0.0047 | 0.0077 |
| 284.2 | A | 0.5119 | 0.037 | -0.0001 | 0.0029 |
| 290.9 | A | 0.4146 | 0.085 | -0.0003 | 0.0102 |
| 294.3 | A | 0.4362 | 0.065 | 0.0006 | 0.0058 |

Together with the electrons' part, the tensor at zero strain is:

```
-0.290   0.005  -0.026
-0.541  -0.097  -0.035
-0.244  -0.008  -0.004
 0.106  -0.022   0.080
-0.019   0.015   0.064
 0.065  -0.032  -0.238
```

So r₂₁ is -0.000 from the electrons plus -0.541 from the ions, or -0.541 pm/V. The estimate for d gives an error of 0.001, an error of 0.196 Å² in each atom's Raman slopes 0.572, the tests of the frequencies 0.004 and the error of ε∞ 0.003, which is 0.572 in quadrature. A slow field also strains the crystal, which adds a part that isn't included. The light's frequency is taken as zero.

The error bars are numerical, and rounded up. They leave out the functional's own error, which is usually the larger, and all effects of temperature.

### Ordering F4-1518 (P1)

It stands for 21% of the polymorph at 300 K. Its modes are its own, so what follows isn't averaged with other orderings.

The modes are from r²SCAN+rVV10, and the response to a field from r²SCAN, in our DFT code.

A field changes the inverse of ε∞ by r times the field, which is the linear electro-optic effect. In a field too fast for the crystal to change its shape, r has two parts. The electrons' is −4d/n⁴ along a principal axis, from the second-harmonic tensor d that was calculated with the piezoelectricity. In pm/V, with the light's pairs xx, yy, zz, yz, xz and xy as rows and the field along x, y and z as columns, it is:

```
-0.006   0.004   0.047
 0.004   0.020  -0.029
-0.016   0.005  -0.027
 0.000  -0.029   0.005
 0.047   0.000  -0.016
 0.004   0.004   0.000
```

The ions' part comes from modes that both carry a dipole p and have a Raman tensor R. A field E moves the mode by p·E/ω², which changes ε∞ by 4πR/V times that. The dipoles and tensors are those calculated for the infrared and Raman spectra. Each mode gives the following to r₃₃, the largest entry of the whole, and to its own largest entry, in pm/V:

| cm⁻¹ | Symmetry | Size of p (e/√amu) | Size of R (Å²/√amu) | To r₃₃ | Its largest |
| --- | --- | --- | --- | --- | --- |
| 14.5 | A | 0.0856 | 0.054 | -0.0062 | 0.3112 |
| 16.7 | A | 0.0525 | 0.045 | -0.0701 | 0.0999 |
| 17.9 | A | 0.0797 | 0.036 | -0.1044 | 0.1044 |
| 20.3 | A | 0.0713 | 0.041 | -0.0815 | 0.1220 |
| 20.9 | A | 0.0349 | 0.060 | -0.0916 | 0.0916 |
| 22.2 | A | 0.0998 | 0.071 | -0.0021 | 0.1616 |
| 26.0 | A | 0.0293 | 0.030 | 0.0066 | 0.0199 |
| 27.3 | A | 0.0586 | 0.046 | -0.0293 | 0.0573 |
| 28.0 | A | 0.0595 | 0.058 | 0.0006 | 0.1038 |
| 30.3 | A | 0.0995 | 0.046 | -0.0406 | 0.0590 |
| 32.5 | A | 0.0546 | 0.049 | 0.0264 | 0.0342 |
| 33.0 | A | 0.0532 | 0.053 | 0.0243 | 0.0269 |
| 34.1 | A | 0.0939 | 0.058 | -0.0189 | 0.0835 |
| 35.3 | A | 0.0460 | 0.027 | 0.0084 | 0.0118 |
| 36.8 | A | 0.0895 | 0.052 | -0.0087 | 0.0461 |
| 37.5 | A | 0.0538 | 0.071 | 0.0062 | 0.0449 |
| 37.7 | A | 0.1209 | 0.068 | -0.0448 | 0.0879 |
| 38.9 | A | 0.1950 | 0.035 | 0.0099 | 0.0535 |
| 39.6 | A | 0.1561 | 0.109 | 0.0360 | 0.2429 |
| 40.6 | A | 0.0681 | 0.068 | -0.0095 | 0.0326 |
| 42.0 | A | 0.1039 | 0.039 | -0.0303 | 0.0474 |
| 43.7 | A | 0.0836 | 0.056 | -0.0128 | 0.0322 |
| 44.3 | A | 0.0346 | 0.053 | 0.0051 | 0.0120 |
| 44.5 | A | 0.1394 | 0.024 | -0.0074 | 0.0213 |
| 45.7 | A | 0.0431 | 0.026 | 0.0004 | 0.0084 |
| 47.7 | A | 0.0657 | 0.053 | -0.0100 | 0.0290 |
| 48.6 | A | 0.0355 | 0.098 | -0.0086 | 0.0216 |
| 48.7 | A | 0.0630 | 0.070 | -0.0241 | 0.0334 |
| 49.2 | A | 0.0630 | 0.070 | -0.0043 | 0.0194 |
| 50.2 | A | 0.0826 | 0.054 | -0.0019 | 0.0244 |
| 50.4 | A | 0.0374 | 0.107 | -0.0001 | 0.0263 |
| 50.6 | A | 0.1211 | 0.083 | 0.0200 | 0.0464 |
| 51.7 | A | 0.0775 | 0.072 | 0.0041 | 0.0246 |
| 52.6 | A | 0.0612 | 0.056 | -0.0040 | 0.0182 |
| 53.2 | A | 0.1442 | 0.081 | 0.0130 | 0.0600 |
| 54.6 | A | 0.1172 | 0.111 | -0.0141 | 0.0871 |
| 55.4 | A | 0.0623 | 0.094 | -0.0095 | 0.0224 |
| 56.9 | A | 0.0896 | 0.076 | -0.0053 | 0.0404 |
| 57.8 | A | 0.1181 | 0.047 | -0.0034 | 0.0228 |
| 58.1 | A | 0.1258 | 0.131 | 0.0204 | 0.0596 |
| 59.0 | A | 0.1499 | 0.045 | -0.0021 | 0.0221 |
| 59.3 | A | 0.1848 | 0.065 | 0.0055 | 0.0389 |
| 59.8 | A | 0.1053 | 0.068 | 0.0143 | 0.0253 |
| 60.3 | A | 0.1669 | 0.100 | -0.0260 | 0.0586 |
| 62.2 | A | 0.1875 | 0.139 | 0.0204 | 0.1008 |
| 62.4 | A | 0.0973 | 0.035 | -0.0020 | 0.0133 |
| 63.6 | A | 0.1866 | 0.037 | 0.0260 | 0.0295 |
| 63.8 | A | 0.1038 | 0.107 | -0.0023 | 0.0323 |
| 64.5 | A | 0.0211 | 0.086 | -0.0011 | 0.0085 |
| 64.8 | A | 0.1343 | 0.043 | -0.0255 | 0.0255 |
| 65.8 | A | 0.0145 | 0.122 | 0.0022 | 0.0052 |
| 67.1 | A | 0.0591 | 0.087 | -0.0197 | 0.0197 |
| 70.0 | A | 0.0857 | 0.061 | 0.0000 | 0.0180 |
| 70.9 | A | 0.0609 | 0.073 | 0.0009 | 0.0099 |
| 71.5 | A | 0.1463 | 0.092 | -0.0034 | 0.0314 |
| 72.3 | A | 0.0883 | 0.091 | 0.0153 | 0.0153 |
| 73.5 | A | 0.1998 | 0.069 | -0.0079 | 0.0343 |
| 74.3 | A | 0.3365 | 0.067 | 0.0040 | 0.0663 |
| 75.0 | A | 0.1069 | 0.100 | 0.0005 | 0.0264 |
| 75.6 | A | 0.0699 | 0.098 | 0.0007 | 0.0117 |
| 76.4 | A | 0.2007 | 0.104 | -0.0301 | 0.0491 |
| 76.9 | A | 0.0615 | 0.122 | -0.0041 | 0.0168 |
| 79.1 | A | 0.3242 | 0.080 | -0.0474 | 0.0542 |
| 79.6 | A | 0.2496 | 0.069 | -0.0097 | 0.0531 |
| 80.3 | A | 0.0660 | 0.171 | -0.0082 | 0.0139 |
| 82.0 | A | 0.2021 | 0.095 | 0.0050 | 0.0278 |
| 82.9 | A | 0.2176 | 0.108 | -0.0310 | 0.0510 |
| 83.9 | A | 0.1788 | 0.054 | 0.0011 | 0.0208 |
| 84.6 | A | 0.1396 | 0.107 | 0.0062 | 0.0181 |
| 85.1 | A | 0.2356 | 0.072 | 0.0205 | 0.0309 |
| 87.1 | A | 0.1089 | 0.107 | 0.0000 | 0.0171 |
| 89.0 | A | 0.2819 | 0.098 | 0.0460 | 0.0460 |
| 89.4 | A | 0.1493 | 0.137 | -0.0059 | 0.0382 |
| 90.5 | A | 0.2461 | 0.072 | -0.0397 | 0.0397 |
| 90.9 | A | 0.0757 | 0.044 | -0.0006 | 0.0057 |
| 92.3 | A | 0.0742 | 0.087 | -0.0072 | 0.0132 |
| 92.8 | A | 0.3041 | 0.093 | 0.0033 | 0.0244 |
| 93.5 | A | 0.1167 | 0.094 | -0.0046 | 0.0117 |
| 94.1 | A | 0.1708 | 0.127 | -0.0133 | 0.0319 |
| 95.9 | A | 0.1941 | 0.097 | 0.0107 | 0.0269 |
| 96.2 | A | 0.2767 | 0.058 | 0.0011 | 0.0223 |
| 96.9 | A | 0.2080 | 0.073 | 0.0012 | 0.0262 |
| 97.3 | A | 0.1501 | 0.067 | 0.0004 | 0.0118 |
| 97.9 | A | 0.0735 | 0.065 | 0.0042 | 0.0058 |
| 99.7 | A | 0.2627 | 0.093 | 0.0105 | 0.0332 |
| 100.2 | A | 0.1996 | 0.092 | -0.0023 | 0.0171 |
| 101.7 | A | 0.1674 | 0.126 | -0.0051 | 0.0247 |
| 102.5 | A | 0.3254 | 0.074 | 0.0488 | 0.0488 |
| 103.1 | A | 0.4707 | 0.108 | -0.0038 | 0.0658 |
| 104.1 | A | 0.4584 | 0.084 | -0.0101 | 0.0559 |
| 104.3 | A | 0.3076 | 0.066 | -0.0010 | 0.0240 |
| 105.8 | A | 0.2807 | 0.091 | 0.0022 | 0.0314 |
| 105.9 | A | 0.1476 | 0.095 | -0.0063 | 0.0131 |
| 106.4 | A | 0.1630 | 0.123 | -0.0063 | 0.0211 |
| 107.7 | A | 0.1456 | 0.117 | -0.0058 | 0.0245 |
| 108.1 | A | 0.1080 | 0.074 | 0.0037 | 0.0084 |
| 108.9 | A | 0.1804 | 0.096 | -0.0129 | 0.0215 |
| 109.4 | A | 0.1282 | 0.065 | -0.0007 | 0.0103 |
| 110.2 | A | 0.2380 | 0.192 | 0.0080 | 0.0499 |
| 112.1 | A | 0.1541 | 0.157 | 0.0000 | 0.0239 |
| 112.2 | A | 0.1994 | 0.153 | -0.0028 | 0.0312 |
| 113.0 | A | 0.1815 | 0.100 | 0.0199 | 0.0241 |
| 113.2 | A | 0.0616 | 0.222 | -0.0002 | 0.0126 |
| 113.7 | A | 0.3897 | 0.098 | -0.0024 | 0.0608 |
| 115.0 | A | 0.2108 | 0.094 | 0.0003 | 0.0298 |
| 115.6 | A | 0.1439 | 0.094 | -0.0114 | 0.0146 |
| 116.7 | A | 0.3051 | 0.145 | 0.0030 | 0.0484 |
| 117.0 | A | 0.1586 | 0.187 | 0.0017 | 0.0325 |
| 118.7 | A | 0.2077 | 0.154 | 0.0123 | 0.0340 |
| 120.9 | A | 0.1894 | 0.242 | 0.0000 | 0.0749 |
| 121.2 | A | 0.0927 | 0.119 | -0.0002 | 0.0099 |
| 122.0 | A | 0.1533 | 0.361 | 0.0002 | 0.0523 |
| 123.2 | A | 0.1393 | 0.166 | -0.0030 | 0.0187 |
| 123.4 | A | 0.1108 | 0.283 | 0.0011 | 0.0168 |
| 125.2 | A | 0.0421 | 0.195 | 0.0011 | 0.0091 |
| 126.9 | A | 0.0993 | 0.106 | -0.0028 | 0.0065 |
| 128.2 | A | 0.1084 | 0.074 | -0.0016 | 0.0071 |
| 128.8 | A | 0.0482 | 0.143 | 0.0011 | 0.0044 |
| 129.6 | A | 0.1041 | 0.199 | -0.0017 | 0.0245 |
| 130.1 | A | 0.2412 | 0.084 | -0.0012 | 0.0213 |
| 132.6 | A | 0.1849 | 0.082 | -0.0011 | 0.0138 |
| 133.3 | A | 0.0707 | 0.055 | -0.0020 | 0.0031 |
| 135.8 | A | 0.0869 | 0.589 | -0.0389 | 0.0398 |
| 137.0 | A | 0.1521 | 0.245 | 0.0136 | 0.0338 |
| 138.0 | A | 0.1920 | 0.242 | 0.0266 | 0.0370 |
| 139.5 | A | 0.1083 | 0.329 | -0.0046 | 0.0320 |
| 146.8 | A | 0.1200 | 0.067 | 0.0001 | 0.0073 |
| 149.1 | A | 0.0270 | 0.819 | 0.0173 | 0.0173 |
| 151.8 | A | 0.0301 | 0.127 | -0.0004 | 0.0030 |
| 155.1 | A | 0.0286 | 0.039 | -0.0002 | 0.0006 |
| 163.7 | A | 0.1121 | 0.473 | 0.0051 | 0.0303 |
| 165.3 | A | 0.1550 | 0.313 | -0.0042 | 0.0247 |
| 169.9 | A | 0.1447 | 0.145 | -0.0058 | 0.0123 |
| 175.8 | A | 0.1059 | 0.127 | -0.0046 | 0.0079 |
| 185.9 | A | 0.1017 | 0.078 | -0.0002 | 0.0039 |
| 187.0 | A | 0.0600 | 0.203 | 0.0010 | 0.0038 |
| 187.5 | A | 0.1236 | 0.173 | -0.0076 | 0.0077 |
| 189.3 | A | 0.1780 | 0.136 | 0.0052 | 0.0073 |
| 192.4 | A | 0.1768 | 0.152 | 0.0012 | 0.0133 |
| 197.2 | A | 0.0493 | 0.173 | -0.0020 | 0.0024 |
| 198.2 | A | 0.0677 | 0.294 | -0.0017 | 0.0081 |
| 199.3 | A | 0.1800 | 0.187 | -0.0171 | 0.0171 |
| 203.9 | A | 0.2294 | 0.143 | 0.0015 | 0.0117 |
| 207.0 | A | 0.1826 | 0.096 | -0.0006 | 0.0070 |
| 210.7 | A | 0.2809 | 0.143 | -0.0001 | 0.0135 |
| 214.1 | A | 0.2233 | 0.473 | -0.0015 | 0.0402 |
| 214.5 | A | 0.1838 | 0.539 | 0.0001 | 0.0406 |
| 218.8 | A | 0.2514 | 0.327 | -0.0189 | 0.0226 |
| 225.8 | A | 0.2357 | 0.312 | 0.0002 | 0.0256 |
| 229.1 | A | 0.1424 | 0.157 | 0.0000 | 0.0068 |
| 232.3 | A | 0.1954 | 0.185 | -0.0004 | 0.0094 |
| 234.4 | A | 0.3237 | 0.461 | -0.0390 | 0.0481 |
| 235.5 | A | 0.2240 | 0.257 | -0.0027 | 0.0168 |
| 237.2 | A | 0.2407 | 0.122 | -0.0085 | 0.0099 |
| 239.0 | A | 0.3432 | 0.147 | -0.0045 | 0.0143 |
| 247.5 | A | 0.8301 | 0.112 | -0.0052 | 0.0170 |
| 248.0 | A | 0.4305 | 0.170 | 0.0026 | 0.0202 |
| 250.4 | A | 0.7063 | 0.068 | -0.0095 | 0.0128 |
| 251.9 | A | 0.4190 | 0.368 | 0.0018 | 0.0415 |
| 253.9 | A | 0.4638 | 0.385 | 0.0097 | 0.0485 |
| 255.1 | A | 0.3283 | 0.524 | 0.0066 | 0.0458 |
| 255.9 | A | 0.4761 | 0.141 | 0.0030 | 0.0178 |
| 256.5 | A | 0.3677 | 0.119 | 0.0002 | 0.0111 |
| 257.3 | A | 0.4512 | 0.284 | -0.0280 | 0.0283 |
| 259.1 | A | 0.6800 | 0.131 | -0.0011 | 0.0249 |
| 262.4 | A | 0.5132 | 0.267 | -0.0037 | 0.0301 |
| 264.4 | A | 0.4814 | 0.527 | -0.0124 | 0.0653 |
| 267.3 | A | 0.3166 | 0.968 | 0.0041 | 0.0617 |
| 269.7 | A | 0.4836 | 0.308 | 0.0160 | 0.0252 |
| 271.0 | A | 0.3528 | 0.304 | 0.0257 | 0.0271 |
| 273.9 | A | 0.3506 | 0.145 | 0.0003 | 0.0078 |
| 275.4 | A | 0.3587 | 0.069 | 0.0021 | 0.0035 |
| 278.7 | A | 0.1221 | 0.383 | 0.0077 | 0.0079 |
| 282.5 | A | 0.0888 | 0.749 | 0.0050 | 0.0106 |
| 284.1 | A | 0.2872 | 0.142 | 0.0044 | 0.0060 |
| 288.7 | A | 0.1895 | 0.486 | 0.0005 | 0.0178 |
| 290.6 | A | 0.5316 | 0.163 | -0.0059 | 0.0200 |

Together with the electrons' part, the tensor at zero strain is:

```
-0.197   0.019   0.098
 0.117   0.164  -0.368
-0.213   0.029  -0.629
 0.180  -0.103   0.159
 0.021   0.020   0.011
 0.394  -0.188  -0.120
```

So r₃₃ is -0.027 from the electrons plus -0.603 from the ions, or -0.629 pm/V. The estimate for d gives an error of 0.003, an error of 0.224 Å² in each atom's Raman slopes 0.323, the tests of the frequencies 0.009 and the error of ε∞ 0.003, which is 0.323 in quadrature. A slow field also strains the crystal, which adds a part that isn't included. The light's frequency is taken as zero.

The error bars are numerical, and rounded up. They leave out the functional's own error, which is usually the larger, and all effects of temperature.

### Ordering F4-916 (P1)

It stands for 17% of the polymorph at 300 K. Its modes are its own, so what follows isn't averaged with other orderings.

The modes are from r²SCAN+rVV10, and the response to a field from r²SCAN, in our DFT code.

A field changes the inverse of ε∞ by r times the field, which is the linear electro-optic effect. In a field too fast for the crystal to change its shape, r has two parts. The electrons' is −4d/n⁴ along a principal axis, from the second-harmonic tensor d that was calculated with the piezoelectricity. In pm/V, with the light's pairs xx, yy, zz, yz, xz and xy as rows and the field along x, y and z as columns, it is:

```
 0.017   0.006   0.031
-0.011  -0.002  -0.013
 0.026   0.005  -0.003
 0.000  -0.013   0.005
 0.031   0.000   0.026
 0.006  -0.011   0.000
```

The ions' part comes from modes that both carry a dipole p and have a Raman tensor R. A field E moves the mode by p·E/ω², which changes ε∞ by 4πR/V times that. The dipoles and tensors are those calculated for the infrared and Raman spectra. Each mode gives the following to r₆₁, the largest entry of the whole, and to its own largest entry, in pm/V:

| cm⁻¹ | Symmetry | Size of p (e/√amu) | Size of R (Å²/√amu) | To r₆₁ | Its largest |
| --- | --- | --- | --- | --- | --- |
| 12.7 | A | 0.0836 | 0.063 | 0.3190 | 0.3247 |
| 13.5 | A | 0.0441 | 0.075 | 0.2005 | 0.2176 |
| 16.5 | A | 0.1111 | 0.053 | -0.0968 | 0.3292 |
| 17.5 | A | 0.0316 | 0.058 | -0.0075 | 0.0771 |
| 20.8 | A | 0.0455 | 0.040 | 0.0043 | 0.0571 |
| 22.3 | A | 0.0789 | 0.044 | -0.0033 | 0.0972 |
| 22.8 | A | 0.0785 | 0.020 | -0.0007 | 0.0403 |
| 24.8 | A | 0.0352 | 0.052 | -0.0113 | 0.0422 |
| 27.7 | A | 0.0385 | 0.051 | -0.0190 | 0.0399 |
| 28.8 | A | 0.0781 | 0.058 | -0.0016 | 0.1115 |
| 30.1 | A | 0.0406 | 0.053 | 0.0066 | 0.0418 |
| 30.9 | A | 0.1404 | 0.039 | 0.0570 | 0.0570 |
| 31.5 | A | 0.1687 | 0.027 | -0.0018 | 0.0922 |
| 32.4 | A | 0.0980 | 0.049 | 0.0046 | 0.0801 |
| 33.6 | A | 0.1735 | 0.037 | 0.0010 | 0.1391 |
| 34.6 | A | 0.0966 | 0.037 | -0.0140 | 0.0461 |
| 35.7 | A | 0.1153 | 0.058 | 0.0294 | 0.1003 |
| 36.3 | A | 0.0452 | 0.018 | 0.0029 | 0.0111 |
| 37.5 | A | 0.1095 | 0.077 | 0.0126 | 0.1219 |
| 39.7 | A | 0.0500 | 0.057 | -0.0007 | 0.0260 |
| 40.9 | A | 0.0871 | 0.037 | 0.0046 | 0.0294 |
| 42.0 | A | 0.0854 | 0.096 | -0.0071 | 0.0651 |
| 42.3 | A | 0.0482 | 0.039 | -0.0127 | 0.0132 |
| 43.6 | A | 0.1064 | 0.092 | 0.0023 | 0.0767 |
| 44.9 | A | 0.0312 | 0.058 | 0.0017 | 0.0099 |
| 45.4 | A | 0.0497 | 0.079 | 0.0190 | 0.0247 |
| 46.2 | A | 0.1110 | 0.059 | -0.0030 | 0.0417 |
| 48.0 | A | 0.1464 | 0.073 | 0.0289 | 0.0514 |
| 48.4 | A | 0.0677 | 0.073 | -0.0001 | 0.0240 |
| 48.7 | A | 0.2326 | 0.063 | -0.0575 | 0.0834 |
| 49.1 | A | 0.0383 | 0.059 | -0.0092 | 0.0144 |
| 49.9 | A | 0.0549 | 0.094 | 0.0077 | 0.0372 |
| 51.1 | A | 0.1860 | 0.046 | -0.0105 | 0.0645 |
| 52.0 | A | 0.1106 | 0.132 | 0.0029 | 0.0897 |
| 52.4 | A | 0.0393 | 0.085 | 0.0002 | 0.0219 |
| 53.2 | A | 0.0758 | 0.074 | -0.0261 | 0.0261 |
| 53.9 | A | 0.1723 | 0.073 | -0.0009 | 0.0546 |
| 54.6 | A | 0.0632 | 0.086 | -0.0091 | 0.0193 |
| 55.0 | A | 0.0921 | 0.084 | 0.0344 | 0.0344 |
| 56.0 | A | 0.0700 | 0.083 | -0.0045 | 0.0231 |
| 56.5 | A | 0.1559 | 0.138 | 0.0105 | 0.1000 |
| 57.6 | A | 0.1325 | 0.139 | -0.0386 | 0.0758 |
| 58.0 | A | 0.1876 | 0.059 | 0.0048 | 0.0463 |
| 58.2 | A | 0.0403 | 0.065 | 0.0007 | 0.0099 |
| 58.8 | A | 0.1311 | 0.061 | 0.0275 | 0.0296 |
| 59.0 | A | 0.1512 | 0.045 | 0.0277 | 0.0277 |
| 60.7 | A | 0.0940 | 0.080 | 0.0164 | 0.0231 |
| 60.7 | A | 0.0621 | 0.072 | -0.0001 | 0.0241 |
| 61.5 | A | 0.0415 | 0.043 | -0.0001 | 0.0058 |
| 62.2 | A | 0.1822 | 0.071 | 0.0143 | 0.0392 |
| 63.0 | A | 0.1496 | 0.067 | 0.0072 | 0.0381 |
| 65.6 | A | 0.0819 | 0.056 | -0.0032 | 0.0195 |
| 67.0 | A | 0.2298 | 0.077 | -0.0560 | 0.0560 |
| 68.1 | A | 0.0727 | 0.053 | -0.0037 | 0.0136 |
| 69.4 | A | 0.0676 | 0.054 | -0.0028 | 0.0114 |
| 71.0 | A | 0.1441 | 0.059 | -0.0099 | 0.0220 |
| 71.8 | A | 0.0524 | 0.053 | 0.0002 | 0.0068 |
| 72.8 | A | 0.0908 | 0.041 | -0.0011 | 0.0085 |
| 73.6 | A | 0.0588 | 0.071 | 0.0061 | 0.0069 |
| 74.6 | A | 0.0671 | 0.066 | -0.0088 | 0.0095 |
| 75.4 | A | 0.0655 | 0.041 | -0.0024 | 0.0037 |
| 77.0 | A | 0.1119 | 0.094 | -0.0257 | 0.0257 |
| 77.6 | A | 0.3255 | 0.080 | -0.0028 | 0.0466 |
| 78.3 | A | 0.2731 | 0.144 | -0.0917 | 0.0917 |
| 79.7 | A | 0.0917 | 0.079 | -0.0122 | 0.0132 |
| 79.8 | A | 0.1650 | 0.059 | 0.0071 | 0.0208 |
| 81.7 | A | 0.1777 | 0.138 | 0.0486 | 0.0486 |
| 82.0 | A | 0.1123 | 0.129 | 0.0024 | 0.0267 |
| 84.5 | A | 0.1534 | 0.059 | 0.0060 | 0.0191 |
| 85.0 | A | 0.0627 | 0.050 | -0.0035 | 0.0073 |
| 86.1 | A | 0.2002 | 0.086 | 0.0163 | 0.0342 |
| 87.2 | A | 0.1827 | 0.086 | -0.0165 | 0.0189 |
| 88.2 | A | 0.2933 | 0.038 | -0.0001 | 0.0190 |
| 88.5 | A | 0.1917 | 0.074 | 0.0241 | 0.0241 |
| 88.9 | A | 0.1801 | 0.048 | 0.0028 | 0.0120 |
| 89.6 | A | 0.1590 | 0.061 | -0.0009 | 0.0159 |
| 91.6 | A | 0.1874 | 0.088 | -0.0001 | 0.0254 |
| 93.0 | A | 0.2676 | 0.047 | -0.0001 | 0.0198 |
| 93.5 | A | 0.4018 | 0.059 | 0.0195 | 0.0380 |
| 94.2 | A | 0.1711 | 0.130 | 0.0289 | 0.0315 |
| 94.4 | A | 0.1457 | 0.048 | -0.0020 | 0.0103 |
| 95.9 | A | 0.2434 | 0.080 | -0.0097 | 0.0359 |
| 97.0 | A | 0.0372 | 0.125 | 0.0024 | 0.0084 |
| 97.5 | A | 0.3003 | 0.080 | -0.0012 | 0.0374 |
| 98.0 | A | 0.1953 | 0.072 | -0.0034 | 0.0250 |
| 98.5 | A | 0.2374 | 0.083 | -0.0116 | 0.0201 |
| 99.6 | A | 0.1325 | 0.093 | -0.0097 | 0.0101 |
| 100.5 | A | 0.4698 | 0.062 | 0.0073 | 0.0362 |
| 102.0 | A | 0.4353 | 0.098 | -0.0202 | 0.0655 |
| 102.8 | A | 0.1020 | 0.134 | 0.0029 | 0.0123 |
| 103.1 | A | 0.2508 | 0.095 | 0.0017 | 0.0247 |
| 104.2 | A | 0.1369 | 0.107 | -0.0001 | 0.0137 |
| 105.2 | A | 0.2006 | 0.135 | 0.0019 | 0.0327 |
| 105.7 | A | 0.2324 | 0.082 | -0.0081 | 0.0283 |
| 106.1 | A | 0.2680 | 0.074 | -0.0038 | 0.0226 |
| 106.9 | A | 0.2020 | 0.091 | 0.0100 | 0.0326 |
| 107.7 | A | 0.3224 | 0.143 | -0.0195 | 0.0685 |
| 109.0 | A | 0.2632 | 0.119 | -0.0202 | 0.0363 |
| 109.7 | A | 0.0695 | 0.199 | 0.0038 | 0.0167 |
| 110.0 | A | 0.1149 | 0.072 | 0.0084 | 0.0084 |
| 111.1 | A | 0.3487 | 0.130 | 0.0002 | 0.0572 |
| 111.4 | A | 0.1023 | 0.131 | 0.0067 | 0.0149 |
| 112.1 | A | 0.3652 | 0.129 | 0.0040 | 0.0481 |
| 113.2 | A | 0.1509 | 0.123 | -0.0018 | 0.0181 |
| 113.6 | A | 0.1015 | 0.080 | -0.0003 | 0.0114 |
| 114.9 | A | 0.2935 | 0.153 | 0.0189 | 0.0403 |
| 115.0 | A | 0.2429 | 0.068 | 0.0066 | 0.0210 |
| 116.8 | A | 0.1811 | 0.212 | 0.0299 | 0.0327 |
| 117.1 | A | 0.1828 | 0.112 | -0.0001 | 0.0283 |
| 119.0 | A | 0.0160 | 0.207 | -0.0001 | 0.0051 |
| 120.1 | A | 0.0422 | 0.195 | -0.0021 | 0.0126 |
| 120.2 | A | 0.1346 | 0.236 | -0.0024 | 0.0243 |
| 120.4 | A | 0.1890 | 0.165 | -0.0030 | 0.0354 |
| 121.8 | A | 0.1701 | 0.190 | -0.0141 | 0.0307 |
| 123.1 | A | 0.0870 | 0.129 | 0.0001 | 0.0091 |
| 124.4 | A | 0.0750 | 0.226 | 0.0000 | 0.0184 |
| 125.0 | A | 0.0757 | 0.245 | -0.0053 | 0.0124 |
| 126.4 | A | 0.0900 | 0.086 | -0.0001 | 0.0042 |
| 126.9 | A | 0.0904 | 0.142 | 0.0072 | 0.0072 |
| 127.9 | A | 0.0887 | 0.203 | -0.0018 | 0.0167 |
| 129.0 | A | 0.1426 | 0.227 | -0.0001 | 0.0456 |
| 129.8 | A | 0.1511 | 0.190 | -0.0001 | 0.0277 |
| 131.4 | A | 0.0679 | 0.138 | -0.0006 | 0.0064 |
| 134.2 | A | 0.0405 | 0.569 | -0.0006 | 0.0229 |
| 138.0 | A | 0.1552 | 0.149 | 0.0008 | 0.0182 |
| 147.6 | A | 0.0882 | 0.086 | 0.0006 | 0.0058 |
| 151.3 | A | 0.0187 | 0.172 | 0.0002 | 0.0033 |
| 152.3 | A | 0.0237 | 0.920 | 0.0004 | 0.0143 |
| 161.2 | A | 0.2147 | 0.132 | -0.0001 | 0.0144 |
| 162.4 | A | 0.2086 | 0.070 | 0.0002 | 0.0097 |
| 166.5 | A | 0.0580 | 0.312 | 0.0003 | 0.0101 |
| 170.1 | A | 0.1592 | 0.204 | -0.0020 | 0.0221 |
| 171.5 | A | 0.0986 | 0.347 | -0.0006 | 0.0201 |
| 174.6 | A | 0.1290 | 0.085 | -0.0006 | 0.0061 |
| 182.6 | A | 0.0993 | 0.047 | 0.0000 | 0.0016 |
| 184.8 | A | 0.0755 | 0.037 | -0.0001 | 0.0011 |
| 188.9 | A | 0.1046 | 0.113 | 0.0019 | 0.0070 |
| 189.3 | A | 0.1247 | 0.077 | -0.0006 | 0.0029 |
| 190.0 | A | 0.1578 | 0.044 | 0.0009 | 0.0021 |
| 192.4 | A | 0.2274 | 0.165 | 0.0002 | 0.0165 |
| 193.0 | A | 0.0914 | 0.304 | 0.0000 | 0.0110 |
| 200.6 | A | 0.0995 | 0.722 | -0.0002 | 0.0301 |
| 204.7 | A | 0.0400 | 0.272 | 0.0012 | 0.0040 |
| 209.0 | A | 0.1537 | 0.229 | -0.0007 | 0.0118 |
| 210.4 | A | 0.0584 | 0.255 | -0.0003 | 0.0050 |
| 216.8 | A | 0.3942 | 0.124 | 0.0023 | 0.0185 |
| 218.1 | A | 0.2079 | 0.209 | -0.0030 | 0.0159 |
| 222.8 | A | 0.1688 | 0.340 | 0.0001 | 0.0139 |
| 228.0 | A | 0.0518 | 0.170 | 0.0009 | 0.0018 |
| 230.2 | A | 0.1723 | 0.530 | -0.0003 | 0.0261 |
| 230.7 | A | 0.2589 | 0.452 | 0.0002 | 0.0358 |
| 235.0 | A | 0.5776 | 0.134 | 0.0009 | 0.0224 |
| 235.5 | A | 0.5115 | 0.066 | -0.0015 | 0.0071 |
| 236.3 | A | 0.3035 | 0.245 | 0.0013 | 0.0154 |
| 240.3 | A | 0.1944 | 0.582 | -0.0001 | 0.0315 |
| 243.8 | A | 0.1832 | 0.138 | 0.0001 | 0.0057 |
| 247.1 | A | 0.5801 | 0.297 | 0.0012 | 0.0618 |
| 248.2 | A | 0.4034 | 0.103 | 0.0001 | 0.0156 |
| 249.6 | A | 0.4707 | 0.087 | -0.0022 | 0.0117 |
| 250.7 | A | 0.3539 | 0.064 | -0.0004 | 0.0062 |
| 253.8 | A | 0.5335 | 0.102 | 0.0008 | 0.0112 |
| 255.6 | A | 0.7650 | 0.373 | -0.0001 | 0.0967 |
| 259.1 | A | 0.3515 | 0.427 | -0.0005 | 0.0382 |
| 263.5 | A | 0.2944 | 0.207 | -0.0012 | 0.0128 |
| 265.4 | A | 0.3730 | 0.212 | 0.0000 | 0.0236 |
| 266.8 | A | 0.6160 | 0.200 | 0.0000 | 0.0297 |
| 267.0 | A | 0.1767 | 0.160 | -0.0001 | 0.0083 |
| 271.1 | A | 0.3257 | 0.750 | 0.0000 | 0.0525 |
| 277.6 | A | 0.5589 | 0.040 | 0.0012 | 0.0052 |
| 278.7 | A | 0.4978 | 0.273 | 0.0022 | 0.0208 |
| 280.1 | A | 0.2872 | 0.915 | -0.0001 | 0.0431 |
| 281.0 | A | 0.2705 | 0.348 | -0.0005 | 0.0253 |
| 284.3 | A | 0.2420 | 0.083 | 0.0001 | 0.0042 |
| 286.0 | A | 0.3496 | 0.506 | 0.0004 | 0.0351 |
| 287.4 | A | 0.6137 | 0.061 | -0.0006 | 0.0085 |
| 290.5 | A | 0.3829 | 0.250 | 0.0010 | 0.0214 |
| 295.6 | A | 0.3948 | 0.147 | -0.0002 | 0.0128 |

Together with the electrons' part, the tensor at zero strain is:

```
-0.212   0.008  -0.010
 0.086   0.078  -0.229
-0.192   0.016  -0.200
 0.412   0.003   0.237
-0.095  -0.008  -0.203
 0.412  -0.071   0.118
```

So r₆₁ is 0.006 from the electrons plus 0.406 from the ions, or 0.412 pm/V. The estimate for d gives an error under 0.001, an error of 0.0301 Å² in each atom's Raman slopes 0.074, the tests of the frequencies 0.004 and the error of ε∞ 0.000, which is 0.074 in quadrature. A slow field also strains the crystal, which adds a part that isn't included. The light's frequency is taken as zero.

The error bars are numerical, and rounded up. They leave out the functional's own error, which is usually the larger, and all effects of temperature.

## Photoelasticity: polymorph F4 of Rb3SrCaCdCl9

### Ordering F4-294 (P1)

It stands for 46% of the polymorph at 300 K. Its modes are its own, so what follows isn't averaged with other orderings.

The modes are from r²SCAN+rVV10, and the response to a field from r²SCAN, in our DFT code.

A strain changes the refractive indices. The photoelastic tensor p is the slope of the inverse of ε∞ against the strain.

The relaxed cell was strained in each of the six ways, in both senses, with the atoms held at their fractional places. The stress in GPa, positive in tension, and the forces in eV/Å are from r²SCAN+rVV10 on a mesh of 3×3×2 k-points. ε∞ is from r²SCAN on a mesh of 2×2×2. Shears are engineering strains, and tensors are listed as xx, yy, zz, yz, xz and xy. Our DFT code returned:

```
strain xx +1%
stress 0.5857 0.1538 0.1545 0.0007 -0.0002 -0.0009
ε∞ 2.627438 2.663446 2.641499 -0.001195 -0.000041 -0.000347
Cl1 0.00125 -0.00193 0.00216
Cl2 0.00194 0.00637 -0.00203
Cl3 -0.00126 -0.02425 -0.00370
Cl4 -0.00551 -0.00077 0.00255
Cl5 -0.00537 -0.00169 0.03151
Cl6 0.00061 0.00207 0.04491
Cl7 -0.00062 -0.00023 -0.02231
Cl8 -0.00228 -0.00197 -0.04376
Cl9 0.00806 0.00046 0.00198
Cl10 0.00190 0.00245 -0.00107
Cl11 -0.00199 -0.00228 -0.00193
Cl12 0.00025 -0.00558 -0.00066
Cl13 0.00474 -0.00031 0.04080
Cl14 0.00025 -0.00083 -0.05209
Cl15 -0.00313 0.00059 -0.01876
Cl16 -0.00064 0.00161 0.02034
Cl17 -0.00095 -0.00291 0.00089
Cl18 0.00063 -0.00159 -0.04357
Cl19 0.00204 -0.02091 -0.00127
Cl20 0.00183 -0.01590 0.00142
Cl21 -0.00080 0.02443 0.00224
Cl22 -0.00741 0.00174 -0.00147
Cl23 0.00644 -0.00059 -0.03239
Cl24 0.00162 0.00013 -0.03777
Cl25 -0.00013 0.00052 0.02455
Cl26 0.00116 0.00168 0.03857
Cl27 0.00680 0.00098 -0.00296
Cl28 -0.00048 -0.00031 0.00187
Cl29 -0.00111 0.02332 -0.00026
Cl30 -0.00299 0.01787 0.00323
Cl31 -0.00310 0.00234 -0.03870
Cl32 -0.00005 0.00067 0.05278
Cl33 -0.00615 -0.00136 0.00434
Cl34 0.00651 -0.00140 -0.00510
Cl35 0.00531 0.00028 -0.00112
Cl36 -0.00063 -0.00065 0.04101
Ca1 0.00032 0.00515 0.00560
Ca2 -0.00003 0.00241 -0.00070
Ca3 -0.00467 0.00415 0.00021
Ca4 0.00058 -0.00651 -0.00301
Rb1 -0.00240 0.00178 0.00136
Rb2 0.00249 0.00030 -0.00048
Rb3 -0.00762 -0.00285 -0.00073
Rb4 -0.00184 -0.00718 0.00145
Rb5 0.00354 -0.00815 0.00049
Rb6 0.00210 0.00783 -0.00213
Rb7 0.00285 -0.00029 0.00145
Rb8 -0.00219 -0.00335 -0.00093
Rb9 0.00211 -0.00183 -0.00029
Rb10 -0.00076 0.01129 -0.00222
Rb11 -0.00244 0.01015 0.00187
Rb12 -0.00071 -0.00947 -0.00225
Sr1 0.00358 -0.00104 0.00854
Sr2 -0.00331 -0.00750 -0.00920
Sr3 0.00492 -0.00321 -0.00524
Sr4 -0.00090 0.00773 0.00339
Cd1 -0.00559 0.00515 0.00450
Cd2 -0.00066 -0.00798 -0.00026
Cd3 0.00513 0.00076 -0.00593
Cd4 -0.00123 0.00064 0.00023

strain xx -1%
stress -0.6499 -0.1568 -0.1679 0.0008 -0.0001 0.0003
ε∞ 2.654312 2.684172 2.665330 -0.001124 -0.000051 -0.000328
Cl1 -0.00252 0.00259 -0.00199
Cl2 -0.00211 -0.00602 0.00261
Cl3 0.00170 0.02490 0.00320
Cl4 0.00550 0.00000 -0.00246
Cl5 0.00533 0.00284 -0.03598
Cl6 -0.00209 -0.00402 -0.04989
Cl7 0.00095 0.00260 0.02420
Cl8 0.00299 0.00325 0.04984
Cl9 -0.00807 -0.00128 -0.00139
Cl10 -0.00335 -0.00094 0.00087
Cl11 0.00047 0.00296 0.00112
Cl12 0.00073 0.00670 0.00187
Cl13 -0.00551 0.00049 -0.04577
Cl14 0.00209 0.00059 0.05912
Cl15 0.00380 -0.00031 0.02071
Cl16 0.00035 -0.00160 -0.02249
Cl17 0.00297 0.00098 -0.00116
Cl18 -0.00085 0.00203 0.04926
Cl19 -0.00098 0.01903 0.00044
Cl20 -0.00099 0.01611 -0.00038
Cl21 0.00224 -0.02280 -0.00241
Cl22 0.00872 -0.00025 0.00132
Cl23 -0.00717 0.00069 0.03470
Cl24 -0.00185 0.00020 0.04260
Cl25 -0.00039 -0.00021 -0.02502
Cl26 0.00009 -0.00210 -0.04247
Cl27 -0.00647 -0.00152 0.00392
Cl28 0.00102 0.00009 -0.00055
Cl29 0.00156 -0.02441 -0.00051
Cl30 0.00002 -0.01941 -0.00434
Cl31 0.00334 -0.00225 0.04442
Cl32 0.00074 -0.00141 -0.06085
Cl33 0.00726 -0.00001 -0.00427
Cl34 -0.00689 0.00113 0.00439
Cl35 -0.00758 0.00073 0.00128
Cl36 0.00086 0.00098 -0.04558
Ca1 -0.00340 -0.00408 -0.00423
Ca2 0.00084 -0.00375 -0.00022
Ca3 0.00423 -0.00404 -0.00069
Ca4 0.00077 0.00649 0.00373
Rb1 0.00104 -0.00266 -0.00131
Rb2 -0.00369 0.00234 0.00012
Rb3 0.00856 0.00147 -0.00119
Rb4 0.00269 0.00668 0.00016
Rb5 -0.00207 0.00825 0.00208
Rb6 -0.00196 -0.01114 -0.00079
Rb7 -0.00395 0.00034 -0.00195
Rb8 0.00141 0.00380 0.00106
Rb9 -0.00411 0.00276 -0.00023
Rb10 -0.00159 -0.01049 0.00134
Rb11 0.00125 -0.01321 -0.00305
Rb12 0.00127 0.01120 0.00193
Sr1 -0.00373 0.00036 -0.01010
Sr2 0.00314 0.00687 0.01128
Sr3 -0.00308 0.00188 0.00699
Sr4 0.00046 -0.00656 -0.00490
Cd1 0.00795 -0.00725 -0.00416
Cd2 0.00135 0.00604 0.00099
Cd3 -0.00490 0.00143 0.00526
Cd4 0.00161 0.00298 -0.00051

strain yy +1%
stress 0.1500 0.6563 0.1454 0.0012 0.0003 0.0000
ε∞ 2.631159 2.658236 2.643908 -0.001139 -0.000046 -0.000326
Cl1 -0.00214 0.00077 -0.00096
Cl2 -0.00301 -0.01586 0.00142
Cl3 0.00106 0.02338 0.00122
Cl4 0.01066 -0.00129 -0.00195
Cl5 -0.02031 0.00155 -0.00769
Cl6 0.01943 -0.00205 -0.01203
Cl7 -0.00782 -0.00253 -0.01599
Cl8 -0.02018 0.00129 0.01184
Cl9 0.01209 -0.00053 0.00329
Cl10 -0.00173 0.00676 -0.00053
Cl11 -0.00024 0.00955 0.00091
Cl12 0.00048 0.00962 -0.00146
Cl13 0.00047 0.00012 -0.01225
Cl14 0.00392 -0.00110 0.01209
Cl15 0.01148 0.00088 -0.01398
Cl16 -0.00787 0.00501 0.01746
Cl17 -0.00917 -0.00597 -0.00095
Cl18 0.01879 0.00198 0.01059
Cl19 0.00144 -0.00314 -0.00310
Cl20 0.00193 0.01784 0.00177
Cl21 0.00038 -0.03126 0.00074
Cl22 -0.01128 0.00138 -0.00370
Cl23 0.01979 0.00033 0.00754
Cl24 -0.02113 -0.00286 0.00539
Cl25 0.00753 0.00172 0.01823
Cl26 0.02142 0.00117 -0.00463
Cl27 -0.00938 0.00156 0.00167
Cl28 0.00199 0.00390 0.00054
Cl29 0.00003 -0.00735 0.00268
Cl30 -0.00201 -0.00799 -0.00292
Cl31 -0.00179 -0.00048 0.00855
Cl32 -0.00327 -0.00186 -0.01299
Cl33 -0.01206 -0.00048 0.00220
Cl34 0.01106 -0.00268 -0.00292
Cl35 0.01143 0.00232 -0.00276
Cl36 -0.01963 0.00305 -0.00515
Ca1 -0.00183 0.01125 0.00123
Ca2 0.00133 0.00435 0.00073
Ca3 -0.00160 0.01036 0.00079
Ca4 0.00293 -0.00754 -0.00020
Rb1 -0.00202 0.00296 -0.00121
Rb2 -0.00045 0.00000 -0.00072
Rb3 0.00287 -0.00083 -0.00068
Rb4 -0.00445 -0.00174 -0.00126
Rb5 0.00348 0.00012 0.00473
Rb6 0.00216 -0.00517 -0.00264
Rb7 -0.00119 0.00594 -0.00008
Rb8 -0.00286 -0.00048 0.00067
Rb9 0.00020 0.00179 -0.00023
Rb10 -0.00194 0.00087 0.00188
Rb11 -0.00215 -0.00064 -0.00119
Rb12 0.00016 -0.00495 -0.00127
Sr1 0.00286 0.00362 0.00066
Sr2 -0.00220 -0.00432 -0.00132
Sr3 0.00285 -0.00813 -0.00149
Sr4 -0.00294 0.00524 -0.00060
Cd1 0.00057 0.00484 0.00319
Cd2 0.00105 -0.00817 -0.00023
Cd3 0.00115 -0.00848 -0.00335
Cd4 -0.00034 -0.00759 0.00036

strain yy -1%
stress -0.1608 -0.7306 -0.1565 0.0003 -0.0005 -0.0006
ε∞ 2.650367 2.689480 2.662795 -0.001178 -0.000043 -0.000348
Cl1 0.00124 -0.00046 0.00166
Cl2 0.00346 0.01794 -0.00151
Cl3 -0.00083 -0.02583 -0.00234
Cl4 -0.01229 0.00061 0.00229
Cl5 0.02095 -0.00067 0.00843
Cl6 -0.02147 0.00050 0.01441
Cl7 0.00912 0.00505 0.01742
Cl8 0.02151 -0.00031 -0.01293
Cl9 -0.01322 -0.00045 -0.00278
Cl10 0.00064 -0.00568 0.00031
Cl11 -0.00138 -0.00966 -0.00214
Cl12 0.00053 -0.00951 0.00284
Cl13 -0.00074 0.00001 0.01422
Cl14 -0.00241 0.00083 -0.01334
Cl15 -0.01236 -0.00069 0.01565
Cl16 0.00836 -0.00529 -0.01938
Cl17 0.01212 0.00417 0.00077
Cl18 -0.01996 -0.00189 -0.01203
Cl19 -0.00046 0.00072 0.00259
Cl20 -0.00125 -0.02010 -0.00091
Cl21 0.00103 0.03660 -0.00067
Cl22 0.01369 -0.00006 0.00368
Cl23 -0.02094 -0.00026 -0.01049
Cl24 0.02270 0.00347 -0.00652
Cl25 -0.00902 -0.00156 -0.01837
Cl26 -0.02190 -0.00141 0.00669
Cl27 0.01123 -0.00193 -0.00091
Cl28 -0.00188 -0.00437 0.00097
Cl29 0.00036 0.00780 -0.00384
Cl30 -0.00093 0.00784 0.00260
Cl31 0.00209 0.00080 -0.00914
Cl32 0.00406 0.00125 0.01339
Cl33 0.01425 -0.00075 -0.00203
Cl34 -0.01213 0.00266 0.00209
Cl35 -0.01463 -0.00139 0.00300
Cl36 0.02122 -0.00310 0.00682
Ca1 -0.00074 -0.01130 0.00026
Ca2 -0.00071 -0.00571 -0.00178
Ca3 0.00096 -0.01109 -0.00136
Ca4 -0.00221 0.00789 0.00070
Rb1 0.00064 -0.00391 0.00148
Rb2 -0.00046 0.00253 0.00038
Rb3 -0.00299 -0.00079 -0.00124
Rb4 0.00567 0.00093 0.00316
Rb5 -0.00206 -0.00038 -0.00258
Rb6 -0.00214 0.00273 -0.00021
Rb7 0.00047 -0.00639 -0.00029
Rb8 0.00219 0.00052 -0.00067
Rb9 -0.00194 -0.00131 -0.00027
Rb10 -0.00019 0.00084 -0.00316
Rb11 0.00095 -0.00145 0.00033
Rb12 0.00032 0.00636 0.00082
Sr1 -0.00245 -0.00486 -0.00151
Sr2 0.00132 0.00367 0.00268
Sr3 -0.00055 0.00786 0.00304
Sr4 0.00239 -0.00414 -0.00041
Cd1 0.00096 -0.00697 -0.00294
Cd2 -0.00058 0.00636 0.00106
Cd3 -0.00023 0.01183 0.00266
Cd4 0.00061 0.01190 -0.00069

strain zz +1%
stress 0.1547 0.1495 0.5856 0.0016 0.0001 -0.0004
ε∞ 2.628531 2.663228 2.639468 -0.001192 -0.000042 -0.000338
Cl1 -0.00006 -0.00339 0.00247
Cl2 0.00037 0.00437 -0.00228
Cl3 -0.00097 -0.01969 -0.00468
Cl4 -0.03282 -0.00023 0.00196
Cl5 -0.01569 0.00145 -0.00012
Cl6 0.02286 -0.00145 0.00062
Cl7 0.04205 0.00133 0.01271
Cl8 -0.02456 0.00159 -0.00109
Cl9 -0.04429 -0.00103 0.00210
Cl10 0.00061 0.00003 -0.00076
Cl11 -0.00144 0.00040 -0.00215
Cl12 0.00036 -0.00288 -0.00103
Cl13 -0.00043 0.00016 -0.00365
Cl14 0.00350 -0.00100 0.00531
Cl15 -0.03574 -0.00087 0.00373
Cl16 0.04295 0.00075 -0.00725
Cl17 0.04216 0.00184 0.00382
Cl18 0.02309 0.00083 -0.00079
Cl19 0.00247 -0.01578 -0.00312
Cl20 0.00176 -0.01557 0.00268
Cl21 -0.00028 0.02215 0.00353
Cl22 0.04405 0.00373 -0.00310
Cl23 0.01441 0.00032 0.00011
Cl24 -0.01829 -0.00105 -0.00044
Cl25 -0.04163 0.00154 -0.00987
Cl26 0.01999 0.00086 0.00111
Cl27 0.03257 -0.00338 -0.00590
Cl28 -0.00074 -0.00088 0.00225
Cl29 -0.00032 0.01874 0.00058
Cl30 -0.00171 0.01370 0.00331
Cl31 0.00105 -0.00028 0.00379
Cl32 -0.00403 -0.00184 -0.00453
Cl33 0.04657 -0.00405 -0.00084
Cl34 -0.05141 -0.00170 0.00177
Cl35 -0.05049 0.00338 -0.00097
Cl36 -0.02014 0.00141 0.00027
Ca1 0.00209 -0.00197 0.00336
Ca2 0.00139 -0.00054 -0.00100
Ca3 -0.00075 0.00055 0.00363
Ca4 0.00275 -0.00216 0.00036
Rb1 -0.00180 -0.00172 0.00163
Rb2 0.00347 -0.00145 -0.00237
Rb3 -0.00891 -0.00243 -0.00097
Rb4 -0.00001 0.00891 0.00036
Rb5 0.00378 0.01115 0.00150
Rb6 0.00101 -0.01098 -0.00091
Rb7 0.00404 0.00167 0.00284
Rb8 -0.00147 -0.00008 -0.00136
Rb9 -0.00033 -0.00067 -0.00057
Rb10 0.00267 -0.00636 -0.00074
Rb11 -0.00414 -0.00919 0.00090
Rb12 -0.00221 0.00937 -0.00199
Sr1 -0.00292 -0.00383 0.00337
Sr2 0.00279 -0.00626 -0.00155
Sr3 0.00155 -0.00001 -0.00179
Sr4 0.00276 0.00795 0.00020
Cd1 -0.00249 0.00353 0.00775
Cd2 -0.00361 -0.00586 -0.00657
Cd3 0.00320 0.00522 -0.00744
Cd4 0.00134 0.00170 0.00176

strain zz -1%
stress -0.1676 -0.1522 -0.6506 -0.0001 -0.0003 -0.0002
ε∞ 2.653107 2.684381 2.667456 -0.001126 -0.000045 -0.000336
Cl1 -0.00127 0.00406 -0.00219
Cl2 -0.00063 -0.00395 0.00267
Cl3 0.00151 0.02018 0.00410
Cl4 0.03678 -0.00060 -0.00171
Cl5 0.01593 -0.00059 -0.00017
Cl6 -0.02524 -0.00004 0.00016
Cl7 -0.04740 0.00091 -0.01325
Cl8 0.02618 -0.00057 0.00152
Cl9 0.05063 -0.00001 -0.00144
Cl10 -0.00208 0.00159 0.00054
Cl11 -0.00005 0.00020 0.00125
Cl12 0.00064 0.00393 0.00227
Cl13 0.00027 -0.00009 0.00441
Cl14 -0.00191 0.00054 -0.00566
Cl15 0.04094 0.00126 -0.00313
Cl16 -0.04920 -0.00072 0.00693
Cl17 -0.04591 -0.00430 -0.00421
Cl18 -0.02454 -0.00066 0.00066
Cl19 -0.00155 0.01374 0.00251
Cl20 -0.00100 0.01578 -0.00182
Cl21 0.00178 -0.02047 -0.00371
Cl22 -0.04892 -0.00280 0.00312
Cl23 -0.01517 -0.00028 -0.00196
Cl24 0.01959 0.00145 0.00026
Cl25 0.04665 -0.00143 0.01165
Cl26 -0.02016 -0.00090 0.00004
Cl27 -0.03608 0.00347 0.00710
Cl28 0.00127 0.00070 -0.00088
Cl29 0.00079 -0.01968 -0.00142
Cl30 -0.00133 -0.01506 -0.00421
Cl31 -0.00104 0.00067 -0.00370
Cl32 0.00486 0.00109 0.00390
Cl33 -0.05205 0.00332 0.00131
Cl34 0.05845 0.00171 -0.00320
Cl35 0.05546 -0.00254 0.00103
Cl36 0.02168 -0.00128 0.00072
Ca1 -0.00525 0.00369 -0.00133
Ca2 -0.00072 -0.00036 0.00002
Ca3 0.00019 -0.00012 -0.00447
Ca4 -0.00186 0.00171 0.00015
Rb1 0.00043 0.00095 -0.00153
Rb2 -0.00475 0.00420 0.00203
Rb3 0.01001 0.00107 -0.00092
Rb4 0.00083 -0.01062 0.00128
Rb5 -0.00240 -0.01241 0.00107
Rb6 -0.00086 0.00900 -0.00210
Rb7 -0.00524 -0.00165 -0.00327
Rb8 0.00070 0.00036 0.00148
Rb9 -0.00145 0.00148 0.00006
Rb10 -0.00522 0.00846 -0.00024
Rb11 0.00311 0.00753 -0.00199
Rb12 0.00290 -0.00904 0.00157
Sr1 0.00373 0.00340 -0.00434
Sr2 -0.00389 0.00566 0.00285
Sr3 0.00061 -0.00144 0.00304
Sr4 -0.00391 -0.00699 -0.00139
Cd1 0.00455 -0.00551 -0.00751
Cd2 0.00466 0.00376 0.00756
Cd3 -0.00275 -0.00350 0.00674
Cd4 -0.00129 0.00178 -0.00228

strain yz +2%
stress -0.0022 -0.0046 -0.0006 0.2464 -0.0001 -0.0002
ε∞ 2.640790 2.674065 2.653530 0.003879 -0.000029 -0.000338
Cl1 0.00065 -0.00141 -0.00663
Cl2 0.00036 0.00233 0.00768
Cl3 -0.00051 0.00329 -0.01543
Cl4 -0.00005 -0.00006 0.00082
Cl5 0.00159 -0.02175 0.00268
Cl6 -0.00218 -0.03190 0.00105
Cl7 0.00074 -0.00831 0.00147
Cl8 -0.00286 0.02964 0.00068
Cl9 0.00170 0.00515 -0.00021
Cl10 0.00090 0.00011 0.00078
Cl11 -0.00098 0.00283 0.00106
Cl12 0.00013 -0.00322 -0.00575
Cl13 -0.00068 -0.02480 0.00311
Cl14 0.00065 0.02332 -0.00190
Cl15 0.00010 -0.00361 -0.00197
Cl16 0.00048 0.00944 -0.00087
Cl17 0.00189 -0.00121 0.00295
Cl18 -0.00243 0.02761 -0.00031
Cl19 0.00108 -0.00369 -0.00412
Cl20 0.00066 0.00097 -0.00492
Cl21 0.00019 0.00172 0.01328
Cl22 0.00089 -0.00457 0.00552
Cl23 -0.00070 0.02442 -0.00317
Cl24 0.00112 0.02075 -0.00408
Cl25 0.00133 0.00979 0.00121
Cl26 -0.00015 -0.02037 0.00287
Cl27 0.00077 -0.00046 -0.00194
Cl28 0.00092 -0.00089 0.00058
Cl29 -0.00090 0.00345 0.01147
Cl30 -0.00102 -0.00330 0.00309
Cl31 0.00128 0.01803 -0.00163
Cl32 -0.00187 -0.02522 -0.00130
Cl33 0.00097 0.00379 -0.00616
Cl34 0.00156 -0.00620 -0.00318
Cl35 0.00061 -0.00496 0.00343
Cl36 0.00139 -0.01893 0.00451
Ca1 -0.00179 -0.00093 -0.00583
Ca2 -0.00195 0.00129 -0.00060
Ca3 -0.00120 -0.00026 -0.00140
Ca4 -0.00195 -0.00288 -0.00040
Rb1 -0.01022 -0.00109 0.00010
Rb2 0.00501 -0.00088 -0.00472
Rb3 0.00219 -0.00009 -0.00256
Rb4 0.00045 -0.00693 0.02408
Rb5 0.00418 0.00220 0.03050
Rb6 0.00334 0.00077 -0.03142
Rb7 0.00912 0.00082 0.00450
Rb8 -0.00637 -0.00038 0.00160
Rb9 -0.00340 0.00036 0.00171
Rb10 -0.00044 0.00776 -0.02398
Rb11 -0.00381 -0.00085 -0.02713
Rb12 -0.00321 -0.00200 0.02465
Sr1 0.00190 0.00068 -0.00593
Sr2 -0.00045 -0.00276 -0.00570
Sr3 0.00301 -0.00121 0.00394
Sr4 -0.00087 0.00214 0.00792
Cd1 -0.00043 -0.00170 0.00188
Cd2 -0.00024 -0.00012 -0.00084
Cd3 0.00015 0.00328 0.00514
Cd4 -0.00066 0.00103 -0.00020

strain yz -2%
stress -0.0022 -0.0064 -0.0040 -0.2446 -0.0002 -0.0004
ε∞ 2.640880 2.674003 2.653622 -0.006199 -0.000060 -0.000337
Cl1 -0.00175 0.00277 0.00688
Cl2 -0.00032 -0.00285 -0.00729
Cl3 0.00081 -0.00213 0.01477
Cl4 0.00072 -0.00083 -0.00041
Cl5 -0.00211 0.02223 0.00023
Cl6 0.00151 0.03067 0.00370
Cl7 -0.00147 0.01057 0.00006
Cl8 0.00296 -0.02904 -0.00396
Cl9 -0.00065 -0.00568 0.00032
Cl10 -0.00194 0.00161 -0.00103
Cl11 -0.00068 -0.00225 -0.00193
Cl12 0.00082 0.00472 0.00688
Cl13 0.00036 0.02469 0.00076
Cl14 0.00102 -0.02382 -0.00084
Cl15 0.00135 0.00395 0.00302
Cl16 -0.00192 -0.00933 -0.00097
Cl17 -0.00093 -0.00072 -0.00292
Cl18 0.00259 -0.02756 -0.00325
Cl19 -0.00007 0.00099 0.00350
Cl20 0.00014 -0.00061 0.00571
Cl21 0.00113 -0.00083 -0.01338
Cl22 -0.00069 0.00621 -0.00533
Cl23 0.00081 -0.02434 -0.00212
Cl24 -0.00103 -0.02020 0.00084
Cl25 -0.00084 -0.00965 -0.00101
Cl26 0.00112 0.02049 0.00134
Cl27 -0.00098 0.00009 0.00244
Cl28 -0.00037 0.00076 0.00075
Cl29 0.00122 -0.00445 -0.01231
Cl30 -0.00216 0.00216 -0.00384
Cl31 -0.00091 -0.01727 -0.00056
Cl32 0.00262 0.02471 0.00314
Cl33 -0.00112 -0.00534 0.00623
Cl34 -0.00043 0.00602 0.00255
Cl35 -0.00152 0.00573 -0.00276
Cl36 -0.00123 0.01881 -0.00092
Ca1 -0.00093 0.00261 0.00772
Ca2 0.00272 -0.00205 -0.00034
Ca3 0.00039 0.00118 0.00109
Ca4 0.00304 0.00194 0.00079
Rb1 0.00861 0.00025 -0.00006
Rb2 -0.00577 0.00406 0.00439
Rb3 -0.00289 -0.00105 0.00083
Rb4 0.00028 0.00081 -0.02222
Rb5 -0.00238 -0.00865 -0.02830
Rb6 -0.00311 0.00263 0.02839
Rb7 -0.00962 -0.00161 -0.00466
Rb8 0.00536 0.00067 -0.00146
Rb9 0.00195 0.00038 -0.00227
Rb10 -0.00159 -0.00134 0.02274
Rb11 0.00222 0.00400 0.02628
Rb12 0.00354 -0.00214 -0.02527
Sr1 -0.00115 -0.00153 0.00545
Sr2 -0.00060 0.00115 0.00673
Sr3 -0.00055 -0.00034 -0.00281
Sr4 0.00000 0.00002 -0.00906
Cd1 0.00204 0.00050 -0.00091
Cd2 0.00084 -0.00278 0.00130
Cd3 0.00069 -0.00118 -0.00661
Cd4 0.00084 0.00215 -0.00003

strain xz +2%
stress -0.0124 -0.0003 -0.0121 0.0008 0.2503 -0.0002
ε∞ 2.640940 2.673775 2.653478 -0.001150 0.001010 -0.000371
Cl1 0.00313 -0.00014 0.00092
Cl2 -0.00508 0.00145 0.00156
Cl3 -0.00615 -0.00037 -0.00283
Cl4 0.00219 -0.00234 -0.02101
Cl5 0.03410 0.00338 -0.00513
Cl6 0.05949 -0.00134 0.01029
Cl7 -0.01157 0.00119 0.05831
Cl8 -0.05813 -0.00311 -0.01154
Cl9 0.00455 0.00123 -0.07471
Cl10 -0.00255 0.00293 0.00242
Cl11 -0.00323 0.00139 -0.00065
Cl12 -0.00213 0.00028 0.00126
Cl13 0.06751 0.00037 -0.00021
Cl14 -0.09457 -0.00191 0.00737
Cl15 -0.00238 -0.00193 -0.04380
Cl16 0.00691 0.00078 0.06090
Cl17 0.00086 0.00011 0.07429
Cl18 -0.06052 -0.00094 0.01123
Cl19 -0.00156 -0.00283 0.00421
Cl20 0.00110 -0.00097 0.00360
Cl21 0.00586 -0.00034 -0.00280
Cl22 -0.00357 0.00165 0.07393
Cl23 -0.03406 0.00053 0.00229
Cl24 -0.05381 0.00177 -0.00785
Cl25 0.01382 0.00053 -0.05680
Cl26 0.05440 -0.00217 0.00958
Cl27 -0.00264 -0.00039 0.02052
Cl28 0.00233 -0.00151 -0.00227
Cl29 0.00075 0.00084 -0.00139
Cl30 0.00536 0.00019 -0.00097
Cl31 -0.06508 0.00240 0.00100
Cl32 0.09454 -0.00380 -0.01034
Cl33 0.00768 0.00056 0.08044
Cl34 -0.00870 0.00087 -0.08947
Cl35 -0.00356 0.00185 -0.08718
Cl36 0.06061 0.00173 -0.01032
Ca1 0.00690 0.00296 0.00296
Ca2 -0.00021 -0.00351 0.00083
Ca3 0.00047 -0.00095 -0.00774
Ca4 -0.00265 -0.00315 0.00538
Rb1 0.00133 -0.00788 0.00078
Rb2 -0.00351 0.00563 0.00756
Rb3 0.00245 0.00243 -0.01850
Rb4 0.00223 -0.00084 -0.00029
Rb5 -0.00174 0.00207 0.00540
Rb6 0.00105 0.00179 0.00002
Rb7 0.00470 0.00623 0.00787
Rb8 -0.00150 -0.00437 0.00136
Rb9 -0.00102 -0.00127 -0.00568
Rb10 -0.00547 0.00065 0.00296
Rb11 0.00259 -0.00308 -0.00272
Rb12 -0.00359 -0.00109 -0.00240
Sr1 0.01368 0.00058 -0.00656
Sr2 -0.01526 -0.00063 0.00675
Sr3 -0.00805 0.00000 0.00360
Sr4 0.00474 0.00026 0.00730
Cd1 0.00741 -0.00128 -0.00828
Cd2 -0.00295 -0.00082 -0.00519
Cd3 -0.00807 0.00380 0.00761
Cd4 0.00057 0.00055 0.00213

strain xz -2%
stress -0.0120 -0.0019 -0.0130 0.0007 -0.2505 -0.0004
ε∞ 2.640750 2.673670 2.653389 -0.001170 -0.001098 -0.000304
Cl1 -0.00481 0.00061 -0.00123
Cl2 0.00443 -0.00103 -0.00043
Cl3 0.00700 0.00103 0.00315
Cl4 0.00005 0.00153 0.02140
Cl5 -0.03454 -0.00245 0.00299
Cl6 -0.06001 -0.00040 -0.01134
Cl7 0.00984 0.00106 -0.05715
Cl8 0.05780 0.00417 0.01378
Cl9 -0.00368 -0.00215 0.07465
Cl10 0.00058 -0.00131 -0.00249
Cl11 0.00196 -0.00059 0.00021
Cl12 0.00317 0.00067 0.00018
Cl13 -0.06751 -0.00029 -0.00112
Cl14 0.09482 0.00150 -0.00529
Cl15 0.00524 0.00228 0.04446
Cl16 -0.00969 -0.00070 -0.06252
Cl17 -0.00090 -0.00237 -0.07444
Cl18 0.06012 0.00124 -0.00921
Cl19 0.00223 0.00063 -0.00473
Cl20 -0.00047 0.00144 -0.00268
Cl21 -0.00410 0.00182 0.00199
Cl22 0.00401 -0.00036 -0.07356
Cl23 0.03410 -0.00041 -0.00228
Cl24 0.05596 -0.00146 0.00912
Cl25 -0.01235 -0.00027 0.05702
Cl26 -0.05550 0.00209 -0.00988
Cl27 0.00076 0.00017 -0.01975
Cl28 -0.00156 0.00132 0.00330
Cl29 -0.00009 -0.00151 0.00059
Cl30 -0.00825 -0.00181 -0.00096
Cl31 0.06554 -0.00205 0.00100
Cl32 -0.09400 0.00311 0.00742
Cl33 -0.00809 -0.00167 -0.08084
Cl34 0.01091 -0.00107 0.08911
Cl35 0.00345 -0.00090 0.08794
Cl36 -0.05891 -0.00147 0.00930
Ca1 -0.00936 -0.00157 -0.00242
Ca2 0.00092 0.00258 -0.00160
Ca3 -0.00135 0.00136 0.00708
Ca4 0.00302 0.00268 -0.00518
Rb1 -0.00264 0.00705 -0.00103
Rb2 0.00153 -0.00307 -0.00768
Rb3 0.00030 -0.00401 0.01650
Rb4 -0.00148 -0.00012 0.00175
Rb5 0.00284 -0.00248 -0.00249
Rb6 -0.00099 -0.00443 -0.00302
Rb7 -0.00664 -0.00625 -0.00890
Rb8 0.00085 0.00455 -0.00095
Rb9 -0.00061 0.00195 0.00519
Rb10 0.00233 0.00100 -0.00357
Rb11 -0.00327 0.00088 0.00112
Rb12 0.00466 0.00213 0.00248
Sr1 -0.01101 -0.00122 0.00568
Sr2 0.01227 -0.00036 -0.00531
Sr3 0.01147 -0.00145 -0.00144
Sr4 -0.00678 0.00120 -0.00820
Cd1 -0.00629 -0.00057 0.00801
Cd2 0.00356 -0.00140 0.00659
Cd3 0.00962 -0.00173 -0.00783
Cd4 -0.00047 0.00289 -0.00251

strain xy +2%
stress -0.0033 -0.0052 -0.0027 0.0010 0.0000 0.2480
ε∞ 2.640953 2.674041 2.653443 -0.001152 -0.000070 0.004712
Cl1 -0.01074 -0.00114 0.00131
Cl2 0.00965 -0.00373 0.00008
Cl3 -0.01454 0.00101 -0.00226
Cl4 -0.00322 0.02905 -0.00103
Cl5 -0.00178 -0.00747 0.00061
Cl6 0.00347 0.00999 -0.00167
Cl7 -0.00119 -0.02059 0.00087
Cl8 -0.00290 -0.01230 -0.00187
Cl9 0.00001 0.02605 0.00141
Cl10 0.00045 -0.00015 -0.00019
Cl11 -0.00274 0.00166 -0.00109
Cl12 -0.00828 0.00092 0.00074
Cl13 -0.00281 0.00053 -0.00086
Cl14 -0.00178 0.00637 -0.00036
Cl15 -0.00112 0.02773 -0.00106
Cl16 0.00410 -0.02091 0.00140
Cl17 -0.00044 -0.02103 0.00099
Cl18 -0.00295 0.01067 -0.00171
Cl19 -0.00634 -0.00049 0.00013
Cl20 -0.00350 0.00158 0.00006
Cl21 0.01505 -0.00058 -0.00124
Cl22 0.00309 -0.02527 -0.00005
Cl23 0.00055 0.00648 -0.00100
Cl24 0.00055 -0.01149 0.00050
Cl25 -0.00226 0.02197 0.00188
Cl26 0.00365 0.01166 -0.00133
Cl27 0.00587 -0.02787 0.00063
Cl28 0.00036 0.00207 0.00169
Cl29 0.01495 -0.00014 -0.00075
Cl30 0.00569 0.00038 -0.00046
Cl31 0.00272 -0.00267 0.00133
Cl32 0.00126 -0.00765 -0.00283
Cl33 0.00165 -0.02634 0.00038
Cl34 -0.00116 0.02151 0.00026
Cl35 -0.00308 0.02517 0.00070
Cl36 -0.00085 -0.01062 0.00023
Ca1 0.00102 0.00069 0.00216
Ca2 0.00421 0.00109 -0.00063
Ca3 0.00305 0.00070 -0.00074
Ca4 -0.00499 0.00173 0.00038
Rb1 0.00402 -0.00156 -0.00876
Rb2 0.00110 -0.00088 0.00565
Rb3 0.00186 0.00679 0.00160
Rb4 -0.02333 -0.00410 0.00144
Rb5 -0.02642 0.00345 0.00451
Rb6 0.02654 -0.00150 0.00125
Rb7 -0.00012 -0.00326 0.01015
Rb8 -0.00546 -0.00241 -0.00535
Rb9 -0.00387 -0.00081 -0.00254
Rb10 0.02331 -0.00681 0.00033
Rb11 0.02811 -0.00224 -0.00352
Rb12 -0.02920 0.00524 -0.00430
Sr1 -0.00033 0.00322 -0.00019
Sr2 -0.00837 -0.00339 -0.00044
Sr3 0.00080 0.00057 0.00019
Sr4 0.00675 -0.00326 -0.00138
Cd1 0.00466 0.00135 0.00229
Cd2 -0.00355 -0.00040 0.00214
Cd3 0.00048 0.00004 0.00061
Cd4 -0.00169 0.00143 -0.00032

strain xy -2%
stress -0.0008 -0.0064 -0.0023 0.0007 -0.0002 -0.2488
ε∞ 2.641004 2.674019 2.653419 -0.001169 -0.000019 -0.005386
Cl1 0.00937 0.00224 -0.00087
Cl2 -0.01002 0.00329 0.00023
Cl3 0.01492 0.00047 0.00129
Cl4 -0.00085 -0.02966 0.00119
Cl5 0.00155 0.00843 -0.00174
Cl6 -0.00503 -0.01154 0.00155
Cl7 0.00437 0.02336 -0.00074
Cl8 0.00361 0.01347 0.00300
Cl9 -0.00331 -0.02692 -0.00070
Cl10 -0.00191 0.00174 -0.00012
Cl11 0.00123 -0.00051 0.00001
Cl12 0.00927 0.00085 0.00034
Cl13 0.00265 -0.00034 0.00039
Cl14 0.00297 -0.00694 0.00138
Cl15 -0.00188 -0.02746 0.00165
Cl16 -0.00194 0.02042 -0.00197
Cl17 0.00497 0.02006 -0.00123
Cl18 0.00220 -0.01041 0.00256
Cl19 0.00754 -0.00184 -0.00106
Cl20 0.00439 -0.00111 0.00108
Cl21 -0.01363 0.00123 0.00146
Cl22 0.00157 0.02674 -0.00020
Cl23 -0.00087 -0.00654 0.00009
Cl24 0.00070 0.01173 0.00020
Cl25 -0.00113 -0.02183 -0.00062
Cl26 -0.00354 -0.01158 0.00165
Cl27 -0.00172 0.02647 0.00022
Cl28 0.00015 -0.00225 -0.00017
Cl29 -0.01448 -0.00120 0.00001
Cl30 -0.00858 -0.00205 -0.00008
Cl31 -0.00258 0.00307 -0.00013
Cl32 -0.00037 0.00671 0.00102
Cl33 0.00254 0.02481 -0.00003
Cl34 -0.00137 -0.02161 -0.00125
Cl35 -0.00165 -0.02423 -0.00066
Cl36 0.00194 0.01092 -0.00033
Ca1 -0.00367 0.00110 -0.00028
Ca2 -0.00342 -0.00183 -0.00035
Ca3 -0.00381 0.00029 0.00035
Ca4 0.00612 -0.00273 0.00004
Rb1 -0.00523 0.00016 0.00899
Rb2 -0.00216 0.00345 -0.00599
Rb3 -0.00090 -0.00826 -0.00351
Rb4 0.02446 0.00810 0.00025
Rb5 0.02794 0.00155 -0.00200
Rb6 -0.02648 -0.00659 -0.00428
Rb7 -0.00088 0.00331 -0.01057
Rb8 0.00480 0.00320 0.00542
Rb9 0.00141 0.00174 0.00204
Rb10 -0.02507 0.00315 -0.00142
Rb11 -0.02947 -0.00584 0.00276
Rb12 0.02951 0.00171 0.00361
Sr1 0.00117 -0.00400 -0.00020
Sr2 0.00719 0.00172 0.00138
Sr3 0.00173 -0.00221 0.00089
Sr4 -0.00771 0.00546 0.00039
Cd1 -0.00307 -0.00248 -0.00145
Cd2 0.00420 -0.00258 -0.00162
Cd3 0.00037 0.00191 -0.00189
Cd4 0.00185 0.00171 0.00001
```

For the strain xx, ε∞ xx has the slope (2.627438 − 2.654312)/0.02 = -1.3437. The slope of the inverse is −ε∞⁻¹ (slope) ε∞⁻¹. Here and for the indices, ε∞ is the unstrained one of the permittivity's run, from a mesh of 2×2×2, whose xx, yy, zz, yz, xz and xy are 2.6451, 2.6763, 2.6547, -0.0013, 0.0004, -0.0004. With the light's pairs xx, yy, zz, yz, xz and xy as rows and the strains as columns, and averaged over the symmetry, p with the atoms held is:

```
 0.192   0.137   0.176   0.000  -0.001   0.000
 0.145   0.218   0.148   0.000   0.000   0.000
 0.169   0.134   0.199   0.000   0.000   0.000
 0.001   0.000   0.001  -0.035   0.000   0.000
 0.000   0.000   0.000   0.000  -0.008   0.000
 0.000   0.000   0.000   0.000   0.000  -0.036
```

The strain's forces shift the atoms by the inverse of the force constants times those forces, and the Raman tensors turn the shifts into a further change of ε∞, 4π/V times their product. That adds:

```
-0.013   0.005   0.026   0.000   0.000   0.000
 0.036  -0.011   0.033   0.000   0.000   0.000
 0.029   0.003  -0.015  -0.001   0.000   0.000
 0.002   0.000   0.001  -0.007   0.001   0.001
 0.001   0.000   0.000   0.000  -0.012   0.000
 0.000   0.000  -0.001   0.000   0.002  -0.005
```

So the whole tensor is:

```
 0.179   0.142   0.202   0.000  -0.001   0.000
 0.181   0.207   0.180   0.000   0.000   0.000
 0.198   0.137   0.183   0.000   0.000   0.000
 0.003   0.000   0.002  -0.043   0.001   0.001
 0.001   0.000   0.000   0.000  -0.020   0.000
 0.000   0.000  -0.001   0.000   0.003  -0.041
```

The strain yy was repeated from a mesh of 3×3×2, which returned these values of ε∞ for its two senses:

```
2.634332 2.659399 2.644136 -0.001138 -0.000103 -0.000333
2.653539 2.690844 2.663020 -0.001178 -0.000098 -0.000356
```

Its largest entry is p₂₂ = 0.207. The tests of the frequencies move the ions' part by up to 0.0003, and the Raman tensors' error by up to 0.0039. That repeat moves its column by up to 0.0014. In quadrature, and rounded up, that is ±0.005. The cutoff and the size of the strains weren't tested.

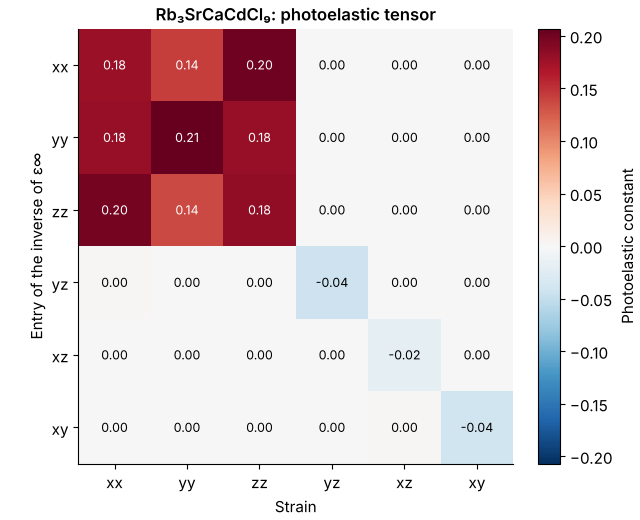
The photoelastic constants of ordering F4-294 (P1), with the atoms free: the change of each entry of the inverse of ε∞ for each strain.

The same stresses and forces give the elastic constants in GPa, with the atoms free:

```
47.5  19.7  12.7   0.0  -0.1   0.1
19.7  64.8  19.3   0.0   0.2  -0.2
12.7  19.3  47.8   0.1   0.0   0.0
 0.0   0.0   0.1   8.9  -0.2   0.0
-0.1   0.2   0.0  -0.2   7.5  -0.3
 0.1  -0.2   0.0   0.0  -0.3   8.6
```

Their inverse gives the strains for a pressure of 1 GPa as -1.4400, -0.6782, -1.4360, 0.0283, -0.0185, -0.0067%. Through p, ε∞ then changes by 0.04505, 0.04722 and 0.04520 along x, y and z, and over 2n that is 0.01385, 0.01443 and 0.01387 in the index for each GPa.

Sound bends light in proportion to n⁶p²/ρv³. The density ρ is 3021 kg/m³, and the speed v of a compression along each axis, taken as √(C/ρ) with that axis's own constant, is 3965, 4630 and 3977 m/s. With the light's polarisation as rows and the sound's direction as columns, the figures in 10⁻¹⁵ s³/kg are:

```
3.14  1.25  3.97
3.32  2.74  3.28
3.90  1.17  3.31
```

That leaves out the coupling to shear waves along an axis of low symmetry.

The error bars are numerical, and rounded up. They leave out the functional's own error, which is usually the larger, and all effects of temperature.

These are this log's own runs. The modes and the unstrained crystal's tensors are from those of the earlier logs, whose wall times name their builds.

```
Our DFT code, r²SCAN+rVV10, the stress and forces of a strained cell: 60 atoms (P1 at rest), 3×3×2 k-points, 500 eV, 26 s (median of 12 runs) on one NVIDIA GB200 GPU
Our DFT code, r²SCAN, ε∞ of a strained cell: 60 atoms (P1 at rest), 2×2×2 k-points, 500 eV, 96 s (median of 12 runs) on one NVIDIA GB200 GPU
Our DFT code, r²SCAN, ε∞ of a strained cell, from a finer mesh: 60 atoms (P1 at rest), 3×3×2 k-points, 500 eV, 169 s (median of 2 runs) on one NVIDIA GB200 GPU
```
